# Simulated properties of Cs3K4Hg9Au2Cl27, polymorph F1 (part 3 of 5)

The nominal charges in Cs3K4Hg9Au2Cl27 are Cs +1, K +1, Hg +2, Au +1 and Cl -1. A structure search gave the polymorphs and their orderings their names. Our DFT code, like VASP, is a plane-wave DFT code. These logs supplement a report on the compound, whose other calculations supply the inputs that aren't derived here.

F1-1, one ordering of polymorph F1, as relaxed in r²SCAN+rVV10 with no U, in fractional coordinates:
P1; a 9.210, b 9.327, c 15.559, α 101.5, β 97.2, γ 92.1
Cs 0.130 0.401 0.781
Cs 0.596 0.719 0.344
Cs 0.442 0.281 0.484
K 0.711 0.122 0.194
K 0.784 0.490 0.050
K 0.017 0.995 0.929
K 0.269 0.828 0.635
Hg 0.645 0.421 0.783
Hg 0.228 0.994 0.203
Hg 0.409 0.745 0.025
Hg 0.312 0.389 0.099
Hg 0.877 0.062 0.563
Hg 0.095 0.718 0.337
Hg 0.952 0.433 0.477
Hg 0.487 0.120 0.912
Hg 0.775 0.700 0.644
Au 0.653 0.929 0.781
Au 0.073 0.206 0.335
Cl 0.921 0.739 0.496
Cl 0.357 0.065 0.058
Cl 0.220 0.388 0.306
Cl 0.734 0.364 0.378
Cl 0.990 0.963 0.125
Cl 0.814 0.116 0.769
Cl 0.459 0.046 0.292
Cl 0.833 0.569 0.874
Cl 0.289 0.848 0.434
Cl 0.448 0.275 0.701
Cl 0.896 0.587 0.246
Cl 0.809 0.387 0.623
Cl 0.539 0.646 0.563
Cl 0.628 0.997 0.534
Cl 0.079 0.338 0.015
Cl 0.127 0.120 0.595
Cl 0.550 0.411 0.178
Cl 0.000 0.767 0.736
Cl 0.272 0.690 0.181
Cl 0.496 0.745 0.800
Cl 0.463 0.426 0.942
Cl 0.178 0.710 0.941
Cl 0.261 0.061 0.818
Cl 0.923 0.019 0.359
Cl 0.726 0.144 0.996
Cl 0.181 0.491 0.566
Cl 0.644 0.786 0.103
Cs has 9 or 11 Cl at 3.36–3.99 Å; K has 7 or 8 Cl at 3.03–3.61 Å; Hg has 2 or 4 Cl at 2.30–2.83 Å (uncounted ones from 2.84); Au has 2 Cl at 2.29–2.30 Å.
By those neighbours, the Cs polyhedra share corners, edges and faces with one another and form sheets; the K polyhedra share corners and edges with one another and form sheets; no two Hg share an anion; no two Au share an anion. All the bonds between cations and anions together form a three-dimensional network.

F1-2, an ordering of polymorph F1, as relaxed in r²SCAN+rVV10 with no U, in fractional coordinates:
P1; a 9.213, b 9.313, c 15.596, α 101.4, β 97.3, γ 92.3
Cs 0.286 0.844 0.635
Cs 0.135 0.408 0.777
Cs 0.599 0.722 0.341
K 0.712 0.127 0.197
K 0.785 0.496 0.051
K 0.018 0.996 0.933
K 0.456 0.294 0.485
Hg 0.641 0.407 0.776
Hg 0.233 0.001 0.210
Hg 0.410 0.749 0.025
Hg 0.313 0.392 0.096
Hg 0.855 0.063 0.556
Hg 0.094 0.697 0.329
Hg 0.950 0.429 0.475
Hg 0.491 0.125 0.918
Hg 0.776 0.696 0.643
Au 0.655 0.924 0.787
Au 0.075 0.203 0.340
Cl 0.919 0.739 0.497
Cl 0.362 0.066 0.063
Cl 0.235 0.384 0.319
Cl 0.722 0.360 0.385
Cl 0.996 0.964 0.128
Cl 0.806 0.112 0.765
Cl 0.461 0.063 0.301
Cl 0.834 0.545 0.871
Cl 0.279 0.850 0.418
Cl 0.439 0.277 0.686
Cl 0.894 0.552 0.247
Cl 0.809 0.387 0.624
Cl 0.546 0.632 0.555
Cl 0.604 0.005 0.526
Cl 0.079 0.340 0.015
Cl 0.103 0.129 0.589
Cl 0.550 0.413 0.177
Cl 0.994 0.766 0.742
Cl 0.272 0.692 0.181
Cl 0.507 0.740 0.814
Cl 0.466 0.430 0.941
Cl 0.178 0.710 0.942
Cl 0.262 0.076 0.828
Cl 0.915 0.017 0.356
Cl 0.732 0.147 0.999
Cl 0.187 0.479 0.555
Cl 0.645 0.790 0.106
Cs has 9 or 11 Cl at 3.35–3.98 Å; K has 7 or 8 Cl at 3.02–3.63 Å; Hg has 2 or 4 Cl at 2.30–2.82 Å (uncounted ones from 2.85); Au has 2 Cl at 2.29–2.30 Å.
By those neighbours, the Cs polyhedra share corners, edges and faces with one another and form sheets; the K polyhedra share corners and edges with one another and form sheets; no two Hg share an anion; no two Au share an anion. All the bonds between cations and anions together form a three-dimensional network.

A calculation below may use another cell or other axes, or relax the structure again.

## The vibrations under pressure: polymorph F1 of Cs3K4Hg9Au2Cl27

### Ordering F1-1 (P1)

It stands for 51% of the polymorph at 300 K. Its modes are its own, so what follows isn't averaged with other orderings.

The modes are from r²SCAN+rVV10, in our DFT code.

Pressure shortens bonds and usually raises their frequencies, and a mode that falls instead may point to a coming distortion. The elastic constants and the atoms' shifts under strain, from strained cells, gave the cell and the atoms for a small pressure of each sign. Each of those cells then had its force constants calculated as the relaxed one had, by displacements of 0.015 Å in r²SCAN+rVV10, in our DFT code.

### The squeezed cell

Its vectors, as rows in Å, are:

```
 9.1889  -0.0244   0.0134
-0.3686   9.2365   0.0124
-1.9054  -3.1236  15.0681
```

It returned this stress in GPa, positive in tension:

```
-0.2001   0.0024   0.0018
 0.0024  -0.2011   0.0015
 0.0018   0.0015  -0.2009
```

So its pressure is +0.2012 GPa from the relaxed cell's -0.0005, at a volume -1.20% from it. The largest force left on an atom is 4.2 meV/Å. Its displaced cells returned these forces in eV/Å, with the shifts in Å:

```
at rest
Cl1 0.00057 -0.00031 0.00023
Cl2 0.00040 0.00008 -0.00088
Cl3 -0.00168 -0.00206 0.00025
Cl4 0.00185 0.00014 0.00292
Cl5 0.00069 0.00016 -0.00005
Cl6 -0.00141 -0.00103 0.00004
Cl7 -0.00054 -0.00019 -0.00002
Cl8 -0.00275 -0.00193 -0.00047
Cl9 -0.00045 -0.00118 -0.00098
Cl10 0.00150 0.00122 0.00161
Cl11 0.00359 0.00155 0.00166
Cl12 0.00013 0.00162 -0.00040
Cl13 0.00190 0.00019 0.00071
Cl14 0.00076 0.00019 -0.00018
Cl15 0.00069 -0.00052 -0.00004
Cl16 -0.00096 -0.00040 0.00022
Cl17 -0.00083 -0.00037 -0.00136
Cl18 -0.00067 -0.00010 -0.00219
Cl19 -0.00024 0.00081 -0.00020
Cl20 0.00120 0.00200 -0.00016
Cl21 0.00127 -0.00075 0.00035
Cl22 0.00194 0.00052 0.00093
Cl23 -0.00019 -0.00028 0.00116
Cl24 0.00062 0.00084 0.00078
Cl25 -0.00056 0.00062 0.00001
Cl26 -0.00260 -0.00046 -0.00161
Cl27 -0.00013 -0.00024 0.00051
K1 0.00021 0.00074 -0.00072
K2 -0.00106 -0.00007 -0.00013
K3 0.00081 -0.00049 0.00092
K4 -0.00026 0.00029 -0.00061
Cs1 0.00061 0.00028 -0.00021
Cs2 -0.00070 0.00026 0.00006
Cs3 0.00065 0.00016 -0.00045
Au1 0.00036 -0.00021 -0.00008
Au2 0.00081 0.00138 -0.00035
Hg1 0.00071 0.00028 -0.00072
Hg2 0.00044 0.00002 0.00103
Hg3 -0.00225 0.00026 -0.00004
Hg4 -0.00051 0.00028 0.00022
Hg5 -0.00074 -0.00126 -0.00010
Hg6 -0.00231 -0.00119 -0.00107
Hg7 -0.00024 -0.00041 -0.00078
Hg8 -0.00050 0.00002 -0.00014
Hg9 -0.00013 -0.00044 0.00028

Cl1 moved by 0.01500 -0.00004 0.00002
Cl1 -0.02910 0.00365 0.00806
Cl2 0.00061 0.00012 -0.00132
Cl3 -0.00147 -0.00242 0.00015
Cl4 0.00094 0.00086 0.00360
Cl5 0.00063 0.00022 -0.00035
Cl6 -0.00144 -0.00127 -0.00009
Cl7 -0.00016 -0.00016 -0.00011
Cl8 -0.00276 -0.00176 -0.00078
Cl9 0.00745 0.00236 -0.00063
Cl10 0.00169 0.00114 0.00167
Cl11 0.00138 0.00019 -0.00250
Cl12 -0.00056 0.00234 0.00012
Cl13 0.01059 0.00228 0.00083
Cl14 0.00590 -0.00310 -0.00045
Cl15 0.00063 -0.00060 -0.00033
Cl16 -0.00197 0.00043 0.00081
Cl17 -0.00097 -0.00028 -0.00143
Cl18 -0.00436 -0.00032 -0.00540
Cl19 0.00115 0.00085 -0.00134
Cl20 0.00171 0.00209 -0.00053
Cl21 0.00144 -0.00082 -0.00003
Cl22 0.00165 0.00059 0.00045
Cl23 -0.00015 -0.00037 0.00105
Cl24 0.00007 0.00159 0.00063
Cl25 -0.00076 0.00050 -0.00051
Cl26 0.00338 -0.00596 0.00235
Cl27 -0.00015 -0.00023 0.00038
K1 0.00036 0.00081 -0.00051
K2 -0.00092 -0.00004 0.00062
K3 0.00085 -0.00034 0.00154
K4 -0.00149 0.00029 -0.00237
Cs1 0.00090 0.00019 -0.00044
Cs2 0.00380 -0.00006 0.00314
Cs3 -0.00022 -0.00022 -0.00103
Au1 0.00022 -0.00001 0.00018
Au2 0.00074 0.00155 -0.00025
Hg1 0.00040 -0.00014 -0.00032
Hg2 0.00012 -0.00033 0.00161
Hg3 -0.00227 0.00020 0.00076
Hg4 -0.00070 0.00049 0.00082
Hg5 0.00079 -0.00262 -0.00122
Hg6 -0.00196 -0.00133 -0.00096
Hg7 0.00080 -0.00107 -0.00270
Hg8 -0.00077 0.00022 0.00064
Hg9 0.00400 0.00053 -0.00382

Cl1 moved by -0.01500 0.00004 -0.00002
Cl1 0.03047 -0.00428 -0.00765
Cl2 0.00018 0.00003 -0.00044
Cl3 -0.00190 -0.00171 0.00036
Cl4 0.00278 -0.00055 0.00228
Cl5 0.00075 0.00010 0.00025
Cl6 -0.00137 -0.00079 0.00017
Cl7 -0.00092 -0.00023 0.00006
Cl8 -0.00273 -0.00210 -0.00016
Cl9 -0.00815 -0.00462 -0.00134
Cl10 0.00130 0.00130 0.00156
Cl11 0.00576 0.00289 0.00579
Cl12 0.00083 0.00091 -0.00093
Cl13 -0.00696 -0.00195 0.00061
Cl14 -0.00443 0.00356 0.00012
Cl15 0.00075 -0.00045 0.00025
Cl16 0.00003 -0.00124 -0.00037
Cl17 -0.00068 -0.00046 -0.00128
Cl18 0.00302 0.00013 0.00099
Cl19 -0.00162 0.00078 0.00093
Cl20 0.00070 0.00191 0.00022
Cl21 0.00111 -0.00069 0.00073
Cl22 0.00224 0.00045 0.00141
Cl23 -0.00023 -0.00019 0.00127
Cl24 0.00114 0.00008 0.00096
Cl25 -0.00037 0.00074 0.00053
Cl26 -0.00855 0.00493 -0.00553
Cl27 -0.00011 -0.00025 0.00065
K1 0.00006 0.00066 -0.00094
K2 -0.00119 -0.00009 -0.00088
K3 0.00077 -0.00064 0.00030
K4 0.00103 0.00030 0.00117
Cs1 0.00032 0.00036 0.00002
Cs2 -0.00544 0.00063 -0.00323
Cs3 0.00151 0.00054 0.00013
Au1 0.00050 -0.00042 -0.00034
Au2 0.00090 0.00121 -0.00046
Hg1 0.00102 0.00071 -0.00112
Hg2 0.00077 0.00035 0.00046
Hg3 -0.00222 0.00032 -0.00083
Hg4 -0.00033 0.00008 -0.00037
Hg5 -0.00225 0.00012 0.00103
Hg6 -0.00258 -0.00104 -0.00133
Hg7 -0.00130 0.00029 0.00113
Hg8 -0.00024 -0.00017 -0.00092
Hg9 -0.00437 -0.00150 0.00475

Cl1 moved by -0.00060 0.01499 0.00002
Cl1 0.00551 -0.04736 0.00310
Cl2 0.00035 0.00009 -0.00074
Cl3 -0.00145 -0.00186 0.00067
Cl4 0.00831 0.00755 0.01002
Cl5 0.00091 0.00025 0.00005
Cl6 -0.00168 -0.00125 0.00063
Cl7 -0.00041 0.00009 0.00004
Cl8 -0.00273 -0.00191 -0.00052
Cl9 0.00140 -0.00134 -0.00175
Cl10 0.00172 0.00197 0.00185
Cl11 0.00328 0.00064 0.00179
Cl12 0.00084 0.00547 -0.00195
Cl13 0.00374 -0.00026 0.00035
Cl14 -0.00975 0.00344 0.00013
Cl15 0.00072 -0.00053 -0.00001
Cl16 0.00565 0.00577 0.00315
Cl17 -0.00057 -0.00059 -0.00119
Cl18 -0.00130 -0.00141 -0.00419
Cl19 -0.00009 0.00097 -0.00065
Cl20 0.00126 0.00185 -0.00029
Cl21 0.00121 -0.00073 0.00051
Cl22 0.00190 0.00056 0.00088
Cl23 -0.00001 -0.00027 0.00137
Cl24 0.00243 0.00659 -0.00191
Cl25 -0.00061 0.00062 0.00012
Cl26 -0.01505 0.00596 -0.00851
Cl27 -0.00010 -0.00020 0.00051
K1 0.00050 0.00018 -0.00133
K2 -0.00104 -0.00005 -0.00014
K3 0.00076 -0.00038 0.00088
K4 -0.00087 0.00247 -0.00122
Cs1 0.00058 -0.00055 -0.00011
Cs2 -0.00124 0.00139 0.00051
Cs3 0.00074 -0.00173 -0.00005
Au1 0.00049 0.00029 -0.00013
Au2 -0.00022 0.00009 -0.00131
Hg1 0.00032 -0.00011 -0.00054
Hg2 0.00047 -0.00032 0.00075
Hg3 -0.00226 0.00021 0.00005
Hg4 -0.00072 0.00037 0.00007
Hg5 -0.00026 -0.00156 -0.00014
Hg6 -0.00299 0.00013 0.00073
Hg7 -0.00197 0.01296 0.00232
Hg8 -0.00063 -0.00001 -0.00030
Hg9 0.00285 0.00248 -0.00347

Cl1 moved by 0.00060 -0.01499 -0.00002
Cl1 -0.00455 0.04780 -0.00273
Cl2 0.00044 0.00006 -0.00102
Cl3 -0.00191 -0.00225 -0.00016
Cl4 -0.00481 -0.00744 -0.00438
Cl5 0.00046 0.00006 -0.00016
Cl6 -0.00114 -0.00082 -0.00054
Cl7 -0.00067 -0.00049 -0.00009
Cl8 -0.00276 -0.00194 -0.00042
Cl9 -0.00235 -0.00107 -0.00023
Cl10 0.00128 0.00048 0.00139
Cl11 0.00391 0.00247 0.00159
Cl12 -0.00059 -0.00222 0.00118
Cl13 0.00012 0.00067 0.00108
Cl14 0.01099 -0.00303 -0.00047
Cl15 0.00066 -0.00052 -0.00007
Cl16 -0.00735 -0.00642 -0.00260
Cl17 -0.00109 -0.00016 -0.00152
Cl18 -0.00007 0.00123 -0.00027
Cl19 -0.00039 0.00066 0.00027
Cl20 0.00115 0.00215 -0.00003
Cl21 0.00133 -0.00078 0.00020
Cl22 0.00199 0.00049 0.00099
Cl23 -0.00037 -0.00030 0.00096
Cl24 -0.00117 -0.00481 0.00338
Cl25 -0.00051 0.00062 -0.00010
Cl26 0.01019 -0.00698 0.00548
Cl27 -0.00016 -0.00028 0.00052
K1 -0.00008 0.00130 -0.00009
K2 -0.00108 -0.00008 -0.00013
K3 0.00086 -0.00060 0.00096
K4 0.00037 -0.00187 0.00001
Cs1 0.00064 0.00109 -0.00033
Cs2 -0.00017 -0.00086 -0.00038
Cs3 0.00055 0.00204 -0.00085
Au1 0.00023 -0.00070 -0.00003
Au2 0.00181 0.00267 0.00062
Hg1 0.00110 0.00065 -0.00091
Hg2 0.00042 0.00037 0.00133
Hg3 -0.00223 0.00031 -0.00013
Hg4 -0.00030 0.00018 0.00037
Hg5 -0.00131 -0.00051 0.00013
Hg6 -0.00159 -0.00250 -0.00291
Hg7 0.00175 -0.01538 -0.00409
Hg8 -0.00038 0.00006 0.00002
Hg9 -0.00320 -0.00335 0.00417

Cl1 moved by -0.00184 -0.00302 0.01458
Cl1 0.01139 0.01209 -0.03779
Cl2 -0.00008 0.00001 0.00037
Cl3 -0.00220 -0.00173 0.00004
Cl4 0.00309 0.00156 0.00242
Cl5 0.00074 -0.00002 0.00061
Cl6 -0.00145 -0.00052 0.00003
Cl7 -0.00047 -0.00053 0.00021
Cl8 -0.00288 -0.00233 0.00022
Cl9 -0.00726 -0.00430 -0.00352
Cl10 0.00141 0.00119 0.00157
Cl11 0.00578 0.00424 0.01037
Cl12 0.00054 -0.00043 -0.00118
Cl13 -0.00661 -0.00169 -0.00087
Cl14 -0.00150 0.00106 -0.00164
Cl15 0.00087 -0.00032 0.00075
Cl16 0.00034 0.00054 -0.00037
Cl17 -0.00037 -0.00017 -0.00065
Cl18 0.00447 -0.00056 0.01255
Cl19 -0.00156 0.00051 0.00236
Cl20 0.00060 0.00183 0.00055
Cl21 0.00090 -0.00055 0.00149
Cl22 0.00281 0.00043 0.00220
Cl23 0.00009 -0.00003 0.00189
Cl24 -0.00038 -0.00336 0.00179
Cl25 -0.00018 0.00087 0.00117
Cl26 -0.00078 -0.00269 -0.00317
Cl27 0.00011 -0.00028 0.00123
K1 0.00001 0.00066 -0.00144
K2 -0.00128 -0.00012 -0.00190
K3 0.00085 -0.00100 -0.00080
K4 -0.00071 -0.00055 0.00112
Cs1 0.00025 0.00086 -0.00071
Cs2 0.00194 0.00000 0.00355
Cs3 0.00084 0.00099 0.00117
Au1 0.00059 -0.00064 -0.00034
Au2 0.00181 0.00165 -0.00010
Hg1 0.00130 0.00086 -0.00152
Hg2 0.00062 0.00078 -0.00015
Hg3 -0.00267 0.00030 -0.00219
Hg4 -0.00062 -0.00028 -0.00152
Hg5 -0.00146 0.00085 0.00306
Hg6 -0.00148 -0.00121 -0.00043
Hg7 -0.00020 -0.00444 0.00246
Hg8 -0.00040 -0.00038 -0.00225
Hg9 -0.00683 -0.00315 0.00938

Cl1 moved by 0.00184 0.00302 -0.01458
Cl1 -0.00979 -0.01248 0.03771
Cl2 0.00088 0.00014 -0.00213
Cl3 -0.00116 -0.00240 0.00048
Cl4 0.00063 -0.00124 0.00348
Cl5 0.00063 0.00034 -0.00071
Cl6 -0.00137 -0.00153 0.00005
Cl7 -0.00060 0.00015 -0.00025
Cl8 -0.00262 -0.00154 -0.00117
Cl9 0.00649 0.00200 0.00165
Cl10 0.00158 0.00125 0.00165
Cl11 0.00132 -0.00124 -0.00733
Cl12 -0.00027 0.00364 0.00036
Cl13 0.01028 0.00204 0.00225
Cl14 0.00309 -0.00070 0.00128
Cl15 0.00052 -0.00072 -0.00083
Cl16 -0.00228 -0.00136 0.00079
Cl17 -0.00128 -0.00057 -0.00206
Cl18 -0.00564 0.00035 -0.01648
Cl19 0.00109 0.00112 -0.00277
Cl20 0.00180 0.00217 -0.00086
Cl21 0.00164 -0.00096 -0.00079
Cl22 0.00108 0.00061 -0.00033
Cl23 -0.00047 -0.00053 0.00044
Cl24 0.00162 0.00515 -0.00025
Cl25 -0.00094 0.00037 -0.00115
Cl26 -0.00447 0.00179 -0.00010
Cl27 -0.00037 -0.00020 -0.00020
K1 0.00041 0.00082 -0.00001
K2 -0.00084 -0.00001 0.00164
K3 0.00078 0.00001 0.00263
K4 0.00023 0.00114 -0.00231
Cs1 0.00096 -0.00030 0.00030
Cs2 -0.00349 0.00053 -0.00352
Cs3 0.00045 -0.00067 -0.00208
Au1 0.00014 0.00020 0.00018
Au2 -0.00020 0.00111 -0.00061
Hg1 0.00013 -0.00029 0.00010
Hg2 0.00026 -0.00076 0.00221
Hg3 -0.00183 0.00022 0.00212
Hg4 -0.00041 0.00084 0.00197
Hg5 -0.00004 -0.00332 -0.00325
Hg6 -0.00289 -0.00114 -0.00198
Hg7 -0.00027 0.00361 -0.00407
Hg8 -0.00061 0.00043 0.00197
Hg9 0.00584 0.00197 -0.00803

Cl2 moved by 0.01500 -0.00004 0.00002
Cl1 0.00078 -0.00034 -0.00025
Cl2 -0.02617 -0.00498 0.01427
Cl3 -0.00158 -0.00235 -0.00007
Cl4 0.00199 0.00005 0.00277
Cl5 0.01045 0.00223 -0.00044
Cl6 -0.00092 -0.00090 -0.00035
Cl7 -0.00419 -0.00003 -0.00266
Cl8 -0.00254 -0.00197 -0.00039
Cl9 -0.00050 -0.00106 -0.00134
Cl10 0.00149 0.00142 0.00123
Cl11 0.00382 0.00158 0.00177
Cl12 0.00034 0.00159 -0.00087
Cl13 0.00172 0.00006 0.00025
Cl14 0.00068 0.00025 -0.00050
Cl15 0.00544 -0.00402 0.00244
Cl16 -0.00108 -0.00031 -0.00016
Cl17 -0.00238 0.00165 -0.00032
Cl18 -0.00061 -0.00021 -0.00235
Cl19 -0.00082 0.00169 0.00026
Cl20 0.00132 0.00169 -0.00040
Cl21 0.00082 0.00029 0.00065
Cl22 0.00034 0.00211 0.00160
Cl23 -0.00367 -0.00014 -0.00212
Cl24 0.00105 0.00096 0.00033
Cl25 0.01053 0.00279 -0.00001
Cl26 -0.00274 -0.00059 -0.00205
Cl27 0.00388 -0.00323 0.00264
K1 -0.00090 0.00104 -0.00253
K2 -0.00198 -0.00044 -0.00056
K3 0.00084 -0.00015 -0.00016
K4 -0.00025 0.00049 0.00010
Cs1 0.00088 0.00007 -0.00030
Cs2 -0.00048 0.00005 0.00006
Cs3 0.00068 0.00033 0.00032
Au1 0.00004 -0.00010 0.00021
Au2 0.00056 0.00142 -0.00014
Hg1 0.00022 0.00005 -0.00035
Hg2 0.00366 0.00133 -0.00355
Hg3 -0.00075 -0.00056 -0.00139
Hg4 0.00116 -0.00023 -0.00127
Hg5 -0.00070 -0.00118 0.00066
Hg6 -0.00271 -0.00155 -0.00056
Hg7 -0.00047 -0.00019 0.00005
Hg8 0.00309 0.00160 -0.00568
Hg9 -0.00035 -0.00023 0.00113

Cl2 moved by -0.01500 0.00004 -0.00002
Cl1 0.00036 -0.00027 0.00070
Cl2 0.02699 0.00511 -0.01590
Cl3 -0.00179 -0.00178 0.00058
Cl4 0.00170 0.00023 0.00307
Cl5 -0.00929 -0.00199 0.00036
Cl6 -0.00190 -0.00115 0.00042
Cl7 0.00312 -0.00036 0.00258
Cl8 -0.00295 -0.00189 -0.00055
Cl9 -0.00041 -0.00131 -0.00061
Cl10 0.00151 0.00102 0.00200
Cl11 0.00335 0.00152 0.00154
Cl12 -0.00007 0.00165 0.00007
Cl13 0.00208 0.00032 0.00117
Cl14 0.00084 0.00013 0.00015
Cl15 -0.00407 0.00304 -0.00253
Cl16 -0.00083 -0.00049 0.00060
Cl17 0.00068 -0.00240 -0.00241
Cl18 -0.00073 0.00001 -0.00202
Cl19 0.00035 -0.00007 -0.00066
Cl20 0.00109 0.00230 0.00009
Cl21 0.00171 -0.00179 0.00006
Cl22 0.00359 -0.00105 0.00029
Cl23 0.00327 -0.00043 0.00447
Cl24 0.00018 0.00071 0.00124
Cl25 -0.01141 -0.00148 0.00000
Cl26 -0.00245 -0.00034 -0.00117
Cl27 -0.00412 0.00269 -0.00160
K1 0.00139 0.00043 0.00112
K2 -0.00013 0.00030 0.00029
K3 0.00064 -0.00084 0.00191
K4 -0.00028 0.00010 -0.00133
Cs1 0.00034 0.00048 -0.00013
Cs2 -0.00093 0.00048 0.00007
Cs3 0.00062 -0.00001 -0.00122
Au1 0.00069 -0.00032 -0.00037
Au2 0.00107 0.00133 -0.00056
Hg1 0.00121 0.00052 -0.00109
Hg2 -0.00281 -0.00141 0.00588
Hg3 -0.00377 0.00106 0.00130
Hg4 -0.00217 0.00080 0.00173
Hg5 -0.00078 -0.00135 -0.00087
Hg6 -0.00192 -0.00083 -0.00158
Hg7 -0.00001 -0.00063 -0.00161
Hg8 -0.00403 -0.00144 0.00508
Hg9 0.00009 -0.00064 -0.00056

Cl2 moved by -0.00060 0.01499 0.00002
Cl1 0.00060 -0.00028 0.00019
Cl2 -0.00368 -0.04488 0.00512
Cl3 -0.00201 -0.00256 0.00076
Cl4 0.00224 0.00008 0.00312
Cl5 0.00472 -0.00010 -0.00047
Cl6 -0.00129 -0.00110 -0.00029
Cl7 -0.00233 -0.00040 -0.00459
Cl8 -0.00241 -0.00125 -0.00013
Cl9 -0.00042 -0.00104 -0.00112
Cl10 0.00152 0.00136 0.00147
Cl11 0.00392 0.00214 0.00208
Cl12 0.00015 0.00164 -0.00042
Cl13 0.00179 0.00014 0.00059
Cl14 0.00070 0.00025 -0.00034
Cl15 -0.00921 0.00434 -0.00432
Cl16 -0.00105 -0.00031 0.00004
Cl17 0.00815 0.00652 0.00598
Cl18 -0.00037 -0.00017 -0.00207
Cl19 -0.00010 0.00494 -0.00065
Cl20 0.00097 0.00142 0.00013
Cl21 0.00173 0.00393 -0.00019
Cl22 0.00956 0.00811 0.00865
Cl23 -0.00152 -0.00095 -0.00282
Cl24 0.00076 0.00079 0.00042
Cl25 0.00308 0.00007 -0.00017
Cl26 -0.00265 -0.00051 -0.00173
Cl27 -0.00812 0.00421 -0.00264
K1 -0.00002 0.00300 -0.00088
K2 -0.00060 -0.00213 -0.00031
K3 0.00055 0.00188 0.00073
K4 -0.00031 0.00054 -0.00029
Cs1 0.00072 -0.00082 -0.00025
Cs2 -0.00054 -0.00079 -0.00003
Cs3 0.00062 0.00041 -0.00010
Au1 0.00036 0.00031 0.00005
Au2 0.00087 0.00190 -0.00031
Hg1 0.00028 -0.00020 -0.00066
Hg2 0.00285 0.00207 -0.00201
Hg3 -0.00428 0.00461 0.00002
Hg4 -0.00228 0.00478 0.00079
Hg5 -0.00069 -0.00123 0.00030
Hg6 -0.00278 -0.00167 -0.00097
Hg7 -0.00050 -0.00037 -0.00060
Hg8 0.00137 0.00173 -0.00257
Hg9 -0.00033 -0.00038 0.00051

Cl2 moved by 0.00060 -0.01499 -0.00002
Cl1 0.00054 -0.00033 0.00027
Cl2 0.00449 0.04510 -0.00694
Cl3 -0.00136 -0.00157 -0.00024
Cl4 0.00146 0.00020 0.00273
Cl5 -0.00332 0.00045 0.00036
Cl6 -0.00153 -0.00096 0.00038
Cl7 0.00124 0.00005 0.00451
Cl8 -0.00309 -0.00261 -0.00083
Cl9 -0.00048 -0.00132 -0.00083
Cl10 0.00147 0.00107 0.00175
Cl11 0.00326 0.00096 0.00125
Cl12 0.00011 0.00161 -0.00038
Cl13 0.00202 0.00025 0.00084
Cl14 0.00083 0.00013 -0.00002
Cl15 0.01031 -0.00531 0.00411
Cl16 -0.00086 -0.00050 0.00041
Cl17 -0.00953 -0.00712 -0.00847
Cl18 -0.00097 -0.00002 -0.00230
Cl19 -0.00039 -0.00332 0.00027
Cl20 0.00143 0.00259 -0.00045
Cl21 0.00083 -0.00544 0.00086
Cl22 -0.00592 -0.00724 -0.00702
Cl23 0.00115 0.00035 0.00521
Cl24 0.00047 0.00089 0.00115
Cl25 -0.00425 0.00113 0.00019
Cl26 -0.00254 -0.00042 -0.00148
Cl27 0.00810 -0.00477 0.00377
K1 0.00047 -0.00152 -0.00054
K2 -0.00152 0.00201 0.00004
K3 0.00105 -0.00287 0.00108
K4 -0.00022 0.00005 -0.00094
Cs1 0.00049 0.00139 -0.00016
Cs2 -0.00087 0.00130 0.00014
Cs3 0.00068 -0.00008 -0.00080
Au1 0.00036 -0.00074 -0.00020
Au2 0.00076 0.00086 -0.00040
Hg1 0.00115 0.00078 -0.00075
Hg2 -0.00209 -0.00210 0.00427
Hg3 0.00002 -0.00494 -0.00022
Hg4 0.00106 -0.00341 -0.00016
Hg5 -0.00078 -0.00130 -0.00050
Hg6 -0.00185 -0.00072 -0.00118
Hg7 0.00002 -0.00045 -0.00096
Hg8 -0.00227 -0.00163 0.00214
Hg9 0.00008 -0.00049 0.00005

Cl2 moved by -0.00184 -0.00302 0.01458
Cl1 0.00011 -0.00019 0.00152
Cl2 0.01943 0.01638 -0.04712
Cl3 -0.00187 -0.00149 0.00055
Cl4 0.00189 0.00043 0.00362
Cl5 -0.00990 -0.00133 -0.00169
Cl6 -0.00194 -0.00127 0.00088
Cl7 0.00592 -0.00266 0.01387
Cl8 -0.00295 -0.00198 -0.00063
Cl9 -0.00054 -0.00153 -0.00019
Cl10 0.00138 0.00078 0.00235
Cl11 0.00339 0.00142 0.00152
Cl12 -0.00029 0.00172 0.00088
Cl13 0.00230 0.00047 0.00177
Cl14 0.00110 0.00009 0.00071
Cl15 0.00087 -0.00159 -0.00203
Cl16 -0.00052 -0.00058 0.00126
Cl17 0.00079 0.00163 -0.00186
Cl18 -0.00047 0.00021 -0.00144
Cl19 0.00035 -0.00205 -0.00133
Cl20 0.00097 0.00269 0.00010
Cl21 0.00148 -0.00394 -0.00063
Cl22 0.00299 0.00244 0.00030
Cl23 0.00533 -0.00169 0.01478
Cl24 0.00009 0.00061 0.00173
Cl25 -0.01126 -0.00077 -0.00232
Cl26 -0.00232 -0.00020 -0.00057
Cl27 0.00001 -0.00118 -0.00127
K1 -0.00065 -0.00032 0.00088
K2 -0.00089 0.00105 0.00131
K3 0.00062 -0.00149 0.00310
K4 -0.00014 -0.00032 -0.00252
Cs1 0.00016 0.00114 -0.00072
Cs2 -0.00116 0.00110 -0.00057
Cs3 0.00078 -0.00038 -0.00250
Au1 0.00085 -0.00053 -0.00047
Au2 0.00120 0.00119 -0.00059
Hg1 0.00153 0.00064 -0.00139
Hg2 -0.00581 -0.00323 0.01072
Hg3 -0.00254 0.00049 0.00348
Hg4 -0.00102 0.00084 0.00406
Hg5 -0.00116 -0.00157 -0.00195
Hg6 -0.00159 -0.00062 -0.00201
Hg7 -0.00013 -0.00083 -0.00291
Hg8 -0.00630 -0.00273 0.00924
Hg9 -0.00009 -0.00084 -0.00189

Cl2 moved by 0.00184 0.00302 -0.01458
Cl1 0.00103 -0.00042 -0.00106
Cl2 -0.01870 -0.01617 0.04543
Cl3 -0.00150 -0.00263 -0.00005
Cl4 0.00180 -0.00015 0.00222
Cl5 0.01109 0.00161 0.00153
Cl6 -0.00087 -0.00078 -0.00080
Cl7 -0.00678 0.00219 -0.01350
Cl8 -0.00254 -0.00187 -0.00029
Cl9 -0.00037 -0.00085 -0.00177
Cl10 0.00161 0.00167 0.00088
Cl11 0.00378 0.00167 0.00178
Cl12 0.00056 0.00153 -0.00168
Cl13 0.00150 -0.00008 -0.00035
Cl14 0.00043 0.00028 -0.00105
Cl15 0.00058 0.00051 0.00199
Cl16 -0.00139 -0.00021 -0.00082
Cl17 -0.00249 -0.00241 -0.00091
Cl18 -0.00087 -0.00041 -0.00294
Cl19 -0.00081 0.00363 0.00092
Cl20 0.00143 0.00130 -0.00041
Cl21 0.00105 0.00249 0.00136
Cl22 0.00094 -0.00136 0.00163
Cl23 -0.00591 0.00117 -0.01287
Cl24 0.00114 0.00107 -0.00016
Cl25 0.01031 0.00203 0.00243
Cl26 -0.00288 -0.00072 -0.00264
Cl27 -0.00033 0.00073 0.00226
K1 0.00111 0.00179 -0.00228
K2 -0.00123 -0.00118 -0.00158
K3 0.00094 0.00051 -0.00132
K4 -0.00039 0.00092 0.00130
Cs1 0.00106 -0.00060 0.00028
Cs2 -0.00025 -0.00055 0.00072
Cs3 0.00052 0.00069 0.00159
Au1 -0.00014 0.00013 0.00033
Au2 0.00043 0.00156 -0.00012
Hg1 -0.00011 -0.00009 -0.00006
Hg2 0.00601 0.00281 -0.00782
Hg3 -0.00194 -0.00002 -0.00356
Hg4 -0.00002 -0.00024 -0.00360
Hg5 -0.00032 -0.00096 0.00174
Hg6 -0.00303 -0.00174 -0.00011
Hg7 -0.00034 0.00001 0.00135
Hg8 0.00606 0.00320 -0.01043
Hg9 -0.00017 -0.00003 0.00246

Cl3 moved by 0.01500 -0.00004 0.00002
Cl1 0.00079 -0.00006 -0.00023
Cl2 0.00050 -0.00025 -0.00112
Cl3 -0.07976 -0.07215 0.01735
Cl4 0.00367 0.00008 0.00315
Cl5 0.00056 0.00072 0.00091
Cl6 -0.00134 -0.00101 -0.00009
Cl7 0.00001 -0.00192 -0.00010
Cl8 -0.00272 -0.00191 -0.00058
Cl9 -0.00115 -0.00128 -0.00118
Cl10 0.00152 0.00124 0.00178
Cl11 0.00824 -0.00135 0.00403
Cl12 0.00064 0.00176 -0.00099
Cl13 0.00219 0.00026 0.00077
Cl14 0.00132 0.00009 -0.00020
Cl15 0.00018 -0.00056 -0.00053
Cl16 -0.00122 -0.00039 -0.00007
Cl17 0.00260 0.00034 -0.00259
Cl18 -0.00066 -0.00013 -0.00240
Cl19 -0.00034 0.00287 -0.00092
Cl20 0.00121 0.00201 -0.00021
Cl21 0.00160 -0.00067 -0.00010
Cl22 0.00178 0.00053 0.00072
Cl23 -0.00027 -0.00032 0.00099
Cl24 0.00147 0.01042 -0.00150
Cl25 -0.00047 0.00054 -0.00005
Cl26 -0.00345 -0.00080 -0.00311
Cl27 0.00026 -0.00019 0.00065
K1 -0.00079 0.00093 -0.00132
K2 -0.00128 -0.00024 -0.00043
K3 0.00091 -0.00037 0.00095
K4 -0.00012 0.00039 -0.00047
Cs1 0.00065 0.00023 0.00013
Cs2 -0.00207 -0.00048 -0.00026
Cs3 0.00190 -0.00118 0.00137
Au1 0.00032 -0.00024 -0.00009
Au2 0.06613 0.06853 -0.01579
Hg1 0.00043 0.00024 -0.00040
Hg2 0.00176 0.00051 0.00115
Hg3 -0.00258 0.00015 0.00032
Hg4 -0.00103 -0.00010 0.00212
Hg5 -0.00126 -0.00126 0.00096
Hg6 0.00083 -0.00386 -0.00229
Hg7 0.00035 -0.00091 -0.00119
Hg8 -0.00065 0.00015 0.00022
Hg9 -0.00066 -0.00039 0.00066

Cl3 moved by -0.01500 0.00004 -0.00002
Cl1 0.00036 -0.00055 0.00069
Cl2 0.00029 0.00039 -0.00063
Cl3 0.07810 0.07152 -0.01779
Cl4 0.00003 0.00020 0.00270
Cl5 0.00082 -0.00040 -0.00100
Cl6 -0.00148 -0.00104 0.00017
Cl7 -0.00108 0.00149 0.00004
Cl8 -0.00277 -0.00195 -0.00036
Cl9 0.00023 -0.00110 -0.00079
Cl10 0.00147 0.00120 0.00145
Cl11 -0.00117 0.00454 -0.00076
Cl12 -0.00037 0.00148 0.00019
Cl13 0.00163 0.00012 0.00066
Cl14 0.00021 0.00028 -0.00015
Cl15 0.00120 -0.00049 0.00045
Cl16 -0.00070 -0.00041 0.00051
Cl17 -0.00416 -0.00106 -0.00018
Cl18 -0.00068 -0.00007 -0.00198
Cl19 -0.00015 -0.00122 0.00052
Cl20 0.00120 0.00198 -0.00011
Cl21 0.00095 -0.00084 0.00081
Cl22 0.00210 0.00051 0.00115
Cl23 -0.00012 -0.00025 0.00134
Cl24 -0.00027 -0.00901 0.00311
Cl25 -0.00065 0.00070 0.00007
Cl26 -0.00174 -0.00013 -0.00011
Cl27 -0.00052 -0.00029 0.00038
K1 0.00119 0.00054 -0.00012
K2 -0.00085 0.00011 0.00016
K3 0.00071 -0.00061 0.00088
K4 -0.00041 0.00019 -0.00076
Cs1 0.00057 0.00032 -0.00055
Cs2 0.00065 0.00099 0.00038
Cs3 -0.00057 0.00147 -0.00221
Au1 0.00040 -0.00018 -0.00007
Au2 -0.06614 -0.06916 0.01596
Hg1 0.00099 0.00032 -0.00103
Hg2 -0.00084 -0.00048 0.00092
Hg3 -0.00191 0.00036 -0.00039
Hg4 0.00001 0.00066 -0.00164
Hg5 -0.00023 -0.00127 -0.00116
Hg6 -0.00547 0.00158 0.00018
Hg7 -0.00087 0.00010 -0.00033
Hg8 -0.00036 -0.00010 -0.00050
Hg9 0.00040 -0.00048 -0.00009

Cl3 moved by -0.00060 0.01499 0.00002
Cl1 0.00020 -0.00014 0.00059
Cl2 0.00010 -0.00042 -0.00042
Cl3 -0.06817 -0.11802 0.02760
Cl4 0.00299 -0.00028 0.00313
Cl5 0.00128 0.00119 0.00165
Cl6 -0.00136 -0.00100 -0.00007
Cl7 -0.00322 0.00230 0.00007
Cl8 -0.00274 -0.00192 -0.00061
Cl9 0.00056 0.00183 0.00089
Cl10 0.00147 0.00117 0.00130
Cl11 -0.00258 0.00353 -0.00122
Cl12 0.00014 0.00149 -0.00062
Cl13 0.00208 0.00014 0.00080
Cl14 0.00116 0.00050 -0.00039
Cl15 0.00056 -0.00070 -0.00047
Cl16 -0.00123 -0.00031 -0.00006
Cl17 0.00023 -0.00053 -0.00225
Cl18 -0.00065 -0.00011 -0.00219
Cl19 0.00064 0.00591 -0.00233
Cl20 0.00122 0.00202 -0.00016
Cl21 0.00150 -0.00072 -0.00009
Cl22 0.00175 0.00061 0.00071
Cl23 -0.00018 -0.00030 0.00117
Cl24 0.01052 0.00764 -0.00214
Cl25 -0.00057 0.00046 -0.00001
Cl26 -0.00328 -0.00121 -0.00198
Cl27 0.00012 0.00002 0.00063
K1 -0.00018 0.00143 -0.00148
K2 -0.00102 -0.00016 0.00054
K3 0.00088 -0.00033 0.00071
K4 -0.00017 0.00030 -0.00096
Cs1 0.00061 0.00031 0.00002
Cs2 -0.00164 -0.00113 -0.00040
Cs3 -0.00171 0.00231 -0.00353
Au1 0.00032 -0.00026 -0.00008
Au2 0.06477 0.09875 -0.02125
Hg1 0.00069 0.00041 -0.00037
Hg2 0.00023 -0.00040 0.00147
Hg3 -0.00251 -0.00013 0.00037
Hg4 -0.00098 0.00070 0.00225
Hg5 -0.00100 -0.00149 0.00119
Hg6 -0.00052 -0.00382 -0.00109
Hg7 0.00046 0.00042 -0.00102
Hg8 -0.00046 0.00025 -0.00012
Hg9 -0.00031 -0.00033 0.00025

Cl3 moved by 0.00060 -0.01499 -0.00002
Cl1 0.00093 -0.00048 -0.00013
Cl2 0.00069 0.00057 -0.00133
Cl3 0.06980 0.11860 -0.02865
Cl4 0.00072 0.00055 0.00271
Cl5 0.00008 -0.00088 -0.00175
Cl6 -0.00145 -0.00106 0.00015
Cl7 0.00220 -0.00274 -0.00011
Cl8 -0.00275 -0.00194 -0.00033
Cl9 -0.00143 -0.00410 -0.00278
Cl10 0.00152 0.00127 0.00192
Cl11 0.00958 -0.00043 0.00444
Cl12 0.00013 0.00176 -0.00019
Cl13 0.00173 0.00024 0.00062
Cl14 0.00037 -0.00012 0.00004
Cl15 0.00083 -0.00036 0.00040
Cl16 -0.00068 -0.00048 0.00050
Cl17 -0.00190 -0.00024 -0.00046
Cl18 -0.00069 -0.00009 -0.00219
Cl19 -0.00108 -0.00415 0.00184
Cl20 0.00119 0.00198 -0.00015
Cl21 0.00104 -0.00079 0.00080
Cl22 0.00213 0.00043 0.00115
Cl23 -0.00020 -0.00026 0.00116
Cl24 -0.00962 -0.00616 0.00380
Cl25 -0.00056 0.00078 0.00004
Cl26 -0.00191 0.00027 -0.00125
Cl27 -0.00037 -0.00050 0.00040
K1 0.00058 0.00003 0.00004
K2 -0.00110 0.00003 -0.00080
K3 0.00074 -0.00065 0.00112
K4 -0.00036 0.00030 -0.00027
Cs1 0.00061 0.00024 -0.00044
Cs2 0.00022 0.00166 0.00052
Cs3 0.00308 -0.00201 0.00273
Au1 0.00041 -0.00016 -0.00008
Au2 -0.06779 -0.10067 0.02206
Hg1 0.00073 0.00015 -0.00106
Hg2 0.00070 0.00030 0.00050
Hg3 -0.00199 0.00064 -0.00042
Hg4 -0.00004 -0.00011 -0.00179
Hg5 -0.00048 -0.00105 -0.00140
Hg6 -0.00413 0.00156 -0.00101
Hg7 -0.00096 -0.00121 -0.00052
Hg8 -0.00055 -0.00020 -0.00016
Hg9 0.00005 -0.00054 0.00032

Cl3 moved by -0.00184 -0.00302 0.01458
Cl1 0.00052 0.00003 0.00006
Cl2 0.00013 0.00068 -0.00058
Cl3 0.04014 0.05996 -0.03121
Cl4 0.00080 0.00023 0.00241
Cl5 0.00086 0.00012 -0.00054
Cl6 -0.00146 -0.00104 0.00036
Cl7 -0.00082 -0.00013 -0.00096
Cl8 -0.00268 -0.00193 -0.00004
Cl9 -0.00023 -0.00116 -0.00136
Cl10 0.00159 0.00129 0.00231
Cl11 0.00481 0.00024 0.00065
Cl12 -0.00022 0.00154 0.00048
Cl13 0.00206 0.00033 0.00089
Cl14 0.00093 -0.00014 -0.00009
Cl15 0.00179 -0.00063 0.00211
Cl16 -0.00095 -0.00050 0.00044
Cl17 -0.00463 -0.00099 -0.00084
Cl18 -0.00071 0.00001 -0.00188
Cl19 -0.00058 -0.00212 0.00043
Cl20 0.00117 0.00201 0.00007
Cl21 0.00057 -0.00090 0.00148
Cl22 0.00213 0.00053 0.00129
Cl23 -0.00015 -0.00023 0.00158
Cl24 -0.00353 -0.00430 -0.00488
Cl25 -0.00045 0.00078 0.00039
Cl26 -0.00304 -0.00017 0.00125
Cl27 -0.00034 -0.00032 0.00044
K1 0.00050 0.00029 0.00004
K2 -0.00117 0.00023 -0.00040
K3 0.00068 -0.00080 0.00044
K4 -0.00035 -0.00003 -0.00098
Cs1 0.00064 0.00041 -0.00115
Cs2 -0.00008 0.00080 0.00101
Cs3 0.00359 -0.00251 0.00473
Au1 0.00035 -0.00012 -0.00003
Au2 -0.03775 -0.05100 0.02452
Hg1 0.00080 0.00008 -0.00183
Hg2 0.00008 -0.00024 0.00217
Hg3 -0.00199 0.00031 -0.00056
Hg4 0.00141 0.00145 -0.00138
Hg5 -0.00060 -0.00116 -0.00066
Hg6 -0.00332 -0.00009 0.00100
Hg7 0.00004 0.00006 0.00026
Hg8 -0.00038 -0.00019 -0.00110
Hg9 -0.00015 -0.00069 -0.00034

Cl3 moved by 0.00184 0.00302 -0.01458
Cl1 0.00062 -0.00064 0.00039
Cl2 0.00067 -0.00055 -0.00118
Cl3 -0.04275 -0.06276 0.03208
Cl4 0.00290 0.00004 0.00343
Cl5 0.00051 0.00020 0.00046
Cl6 -0.00136 -0.00102 -0.00028
Cl7 -0.00027 -0.00024 0.00093
Cl8 -0.00281 -0.00193 -0.00091
Cl9 -0.00068 -0.00122 -0.00060
Cl10 0.00140 0.00115 0.00091
Cl11 0.00239 0.00285 0.00270
Cl12 0.00049 0.00171 -0.00128
Cl13 0.00175 0.00005 0.00053
Cl14 0.00061 0.00051 -0.00027
Cl15 -0.00044 -0.00041 -0.00226
Cl16 -0.00097 -0.00030 0.00000
Cl17 0.00310 0.00026 -0.00188
Cl18 -0.00064 -0.00020 -0.00250
Cl19 0.00011 0.00385 -0.00084
Cl20 0.00124 0.00199 -0.00039
Cl21 0.00198 -0.00060 -0.00079
Cl22 0.00175 0.00051 0.00058
Cl23 -0.00023 -0.00034 0.00075
Cl24 0.00469 0.00588 0.00637
Cl25 -0.00067 0.00046 -0.00037
Cl26 -0.00218 -0.00076 -0.00440
Cl27 0.00009 -0.00015 0.00060
K1 -0.00009 0.00119 -0.00149
K2 -0.00094 -0.00036 0.00013
K3 0.00094 -0.00018 0.00140
K4 -0.00018 0.00062 -0.00024
Cs1 0.00058 0.00014 0.00073
Cs2 -0.00133 -0.00028 -0.00090
Cs3 -0.00213 0.00269 -0.00543
Au1 0.00038 -0.00030 -0.00012
Au2 0.03847 0.05256 -0.02561
Hg1 0.00062 0.00048 0.00040
Hg2 0.00082 0.00028 -0.00013
Hg3 -0.00252 0.00020 0.00049
Hg4 -0.00243 -0.00089 0.00174
Hg5 -0.00088 -0.00137 0.00047
Hg6 -0.00131 -0.00228 -0.00317
Hg7 -0.00055 -0.00087 -0.00178
Hg8 -0.00063 0.00024 0.00083
Hg9 -0.00010 -0.00018 0.00092

Cl4 moved by 0.01500 -0.00004 0.00002
Cl1 -0.00034 0.00621 0.00272
Cl2 0.00054 0.00047 -0.00073
Cl3 0.00015 -0.00085 -0.00035
Cl4 -0.10248 -0.01621 -0.05899
Cl5 0.00002 -0.00022 -0.00125
Cl6 -0.00153 -0.00115 0.00010
Cl7 0.00366 0.00072 0.00191
Cl8 -0.00274 -0.00186 -0.00016
Cl9 0.00013 -0.00110 -0.00087
Cl10 0.00114 0.00104 0.00127
Cl11 0.00437 0.00378 -0.00063
Cl12 -0.00296 0.00090 0.00390
Cl13 0.00179 -0.00048 -0.00069
Cl14 -0.00031 0.00033 -0.00051
Cl15 0.00091 -0.00047 -0.00002
Cl16 -0.00037 -0.00018 0.00049
Cl17 0.00193 -0.00128 0.00189
Cl18 -0.00069 -0.00004 -0.00190
Cl19 0.00023 0.00064 -0.00030
Cl20 0.00122 0.00202 -0.00023
Cl21 0.00105 -0.00087 0.00095
Cl22 0.00209 0.00052 0.00103
Cl23 -0.00009 -0.00026 0.00128
Cl24 0.00075 -0.00371 0.00039
Cl25 -0.00060 0.00066 0.00020
Cl26 -0.00977 -0.00067 -0.00311
Cl27 -0.00021 -0.00023 0.00063
K1 0.00145 -0.00116 -0.00321
K2 -0.00077 0.00011 -0.00019
K3 0.00076 -0.00060 0.00095
K4 -0.00065 0.00017 -0.00075
Cs1 0.00048 0.00035 -0.00054
Cs2 -0.00036 0.00079 0.00026
Cs3 0.00619 0.00284 -0.00371
Au1 0.00046 -0.00019 -0.00006
Au2 0.00752 -0.00319 -0.00511
Hg1 0.00142 0.00037 -0.00121
Hg2 -0.00200 0.00113 0.00150
Hg3 -0.00242 0.00031 -0.00020
Hg4 -0.00226 0.00005 0.00008
Hg5 0.00035 -0.00183 -0.00063
Hg6 -0.00324 -0.00110 -0.00061
Hg7 0.09426 0.01472 0.06650
Hg8 -0.00055 -0.00010 -0.00040
Hg9 0.00148 -0.00041 0.00032

Cl4 moved by -0.01500 0.00004 -0.00002
Cl1 0.00147 -0.00682 -0.00227
Cl2 0.00025 -0.00032 -0.00103
Cl3 -0.00350 -0.00327 0.00085
Cl4 0.10246 0.01571 0.06056
Cl5 0.00134 0.00054 0.00115
Cl6 -0.00128 -0.00090 -0.00003
Cl7 -0.00478 -0.00116 -0.00199
Cl8 -0.00275 -0.00200 -0.00078
Cl9 -0.00105 -0.00127 -0.00109
Cl10 0.00186 0.00140 0.00197
Cl11 0.00280 -0.00065 0.00391
Cl12 0.00324 0.00235 -0.00475
Cl13 0.00203 0.00088 0.00214
Cl14 0.00186 0.00005 0.00016
Cl15 0.00047 -0.00058 -0.00006
Cl16 -0.00156 -0.00063 -0.00005
Cl17 -0.00359 0.00055 -0.00466
Cl18 -0.00066 -0.00016 -0.00248
Cl19 -0.00071 0.00099 -0.00010
Cl20 0.00119 0.00197 -0.00009
Cl21 0.00149 -0.00063 -0.00025
Cl22 0.00179 0.00051 0.00084
Cl23 -0.00029 -0.00030 0.00104
Cl24 0.00047 0.00532 0.00118
Cl25 -0.00052 0.00057 -0.00017
Cl26 0.00466 -0.00020 0.00009
Cl27 -0.00005 -0.00025 0.00041
K1 -0.00107 0.00264 0.00179
K2 -0.00135 -0.00024 -0.00009
K3 0.00086 -0.00038 0.00089
K4 0.00012 0.00041 -0.00048
Cs1 0.00074 0.00021 0.00012
Cs2 -0.00106 -0.00025 -0.00014
Cs3 -0.00523 -0.00268 0.00300
Au1 0.00026 -0.00023 -0.00010
Au2 -0.00578 0.00591 0.00435
Hg1 -0.00001 0.00019 -0.00022
Hg2 0.00290 -0.00110 0.00059
Hg3 -0.00208 0.00020 0.00013
Hg4 0.00124 0.00051 0.00037
Hg5 -0.00183 -0.00071 0.00044
Hg6 -0.00136 -0.00128 -0.00153
Hg7 -0.09079 -0.01459 -0.06401
Hg8 -0.00046 0.00015 0.00012
Hg9 -0.00176 -0.00045 0.00026

Cl4 moved by -0.00060 0.01499 0.00002
Cl1 0.00135 0.00698 0.00324
Cl2 0.00030 0.00000 -0.00061
Cl3 -0.00182 -0.00253 0.00028
Cl4 -0.00993 -0.02396 -0.00775
Cl5 0.00071 0.00026 0.00023
Cl6 -0.00142 -0.00101 0.00008
Cl7 0.00039 0.00066 0.00059
Cl8 -0.00276 -0.00196 -0.00048
Cl9 -0.00059 -0.00097 -0.00113
Cl10 0.00151 0.00121 0.00158
Cl11 0.00629 0.00486 -0.00096
Cl12 0.00016 0.00063 -0.00116
Cl13 0.00132 0.00050 0.00146
Cl14 0.00037 0.00057 -0.00032
Cl15 0.00073 -0.00056 0.00000
Cl16 -0.00059 -0.00001 0.00027
Cl17 -0.00129 -0.00037 -0.00199
Cl18 -0.00059 -0.00015 -0.00185
Cl19 -0.00015 0.00112 -0.00040
Cl20 0.00117 0.00198 -0.00004
Cl21 0.00125 -0.00077 0.00044
Cl22 0.00196 0.00054 0.00099
Cl23 -0.00016 -0.00026 0.00127
Cl24 -0.00271 0.00644 0.00132
Cl25 -0.00050 0.00059 0.00029
Cl26 -0.00374 -0.00385 -0.00249
Cl27 -0.00007 -0.00011 0.00055
K1 -0.00044 0.00266 0.00233
K2 -0.00095 0.00002 0.00002
K3 0.00082 -0.00050 0.00072
K4 -0.00046 0.00025 -0.00081
Cs1 0.00061 0.00030 -0.00029
Cs2 -0.00140 0.00353 -0.00003
Cs3 0.00343 0.00130 -0.00159
Au1 0.00034 -0.00022 -0.00007
Au2 -0.00031 0.00189 0.00025
Hg1 0.00072 0.00034 -0.00075
Hg2 0.00063 -0.00026 0.00044
Hg3 -0.00231 0.00017 -0.00012
Hg4 -0.00059 0.00038 0.00001
Hg5 -0.00020 -0.00297 0.00047
Hg6 -0.00312 -0.00221 -0.00093
Hg7 0.01241 0.00561 0.00851
Hg8 -0.00054 0.00001 -0.00044
Hg9 0.00019 -0.00015 -0.00111

Cl4 moved by 0.00060 -0.01499 -0.00002
Cl1 -0.00017 -0.00756 -0.00274
Cl2 0.00049 0.00016 -0.00115
Cl3 -0.00156 -0.00160 0.00023
Cl4 0.01402 0.02423 0.01422
Cl5 0.00066 0.00006 -0.00033
Cl6 -0.00140 -0.00104 0.00000
Cl7 -0.00151 -0.00107 -0.00066
Cl8 -0.00274 -0.00190 -0.00047
Cl9 -0.00032 -0.00140 -0.00083
Cl10 0.00149 0.00124 0.00164
Cl11 0.00095 -0.00171 0.00420
Cl12 0.00014 0.00264 0.00028
Cl13 0.00248 -0.00011 -0.00002
Cl14 0.00116 -0.00020 -0.00002
Cl15 0.00066 -0.00049 -0.00008
Cl16 -0.00132 -0.00079 0.00018
Cl17 -0.00036 -0.00037 -0.00073
Cl18 -0.00076 -0.00005 -0.00252
Cl19 -0.00033 0.00051 0.00001
Cl20 0.00124 0.00201 -0.00027
Cl21 0.00129 -0.00074 0.00027
Cl22 0.00192 0.00050 0.00088
Cl23 -0.00022 -0.00030 0.00106
Cl24 0.00408 -0.00492 0.00022
Cl25 -0.00063 0.00065 -0.00027
Cl26 -0.00132 0.00291 -0.00065
Cl27 -0.00019 -0.00037 0.00047
K1 0.00086 -0.00120 -0.00387
K2 -0.00116 -0.00015 -0.00028
K3 0.00081 -0.00048 0.00112
K4 -0.00007 0.00034 -0.00042
Cs1 0.00061 0.00025 -0.00013
Cs2 -0.00010 -0.00276 0.00012
Cs3 -0.00214 -0.00095 0.00068
Au1 0.00039 -0.00021 -0.00009
Au2 0.00191 0.00089 -0.00092
Hg1 0.00070 0.00023 -0.00068
Hg2 0.00026 0.00029 0.00162
Hg3 -0.00219 0.00034 0.00005
Hg4 -0.00044 0.00018 0.00044
Hg5 -0.00128 0.00043 -0.00069
Hg6 -0.00151 -0.00016 -0.00121
Hg7 -0.01350 -0.00665 -0.01049
Hg8 -0.00047 0.00004 0.00016
Hg9 -0.00045 -0.00071 0.00167

Cl4 moved by -0.00184 -0.00302 0.01458
Cl1 0.00120 0.00438 0.00029
Cl2 0.00025 0.00022 -0.00023
Cl3 -0.00168 -0.00192 -0.00010
Cl4 -0.04107 -0.00599 -0.06270
Cl5 0.00048 0.00002 -0.00012
Cl6 -0.00160 -0.00134 0.00032
Cl7 0.00088 0.00029 0.00062
Cl8 -0.00258 -0.00164 0.00061
Cl9 -0.00049 -0.00121 -0.00169
Cl10 0.00097 0.00100 0.00171
Cl11 0.00032 -0.00287 0.00325
Cl12 -0.00287 -0.00024 0.01157
Cl13 0.00118 0.00077 0.00101
Cl14 0.00022 0.00001 -0.00054
Cl15 0.00092 -0.00047 0.00033
Cl16 -0.00055 -0.00040 0.00017
Cl17 0.00220 -0.00136 0.00237
Cl18 -0.00042 0.00018 -0.00186
Cl19 -0.00034 0.00068 0.00002
Cl20 0.00104 0.00202 0.00006
Cl21 0.00081 -0.00084 0.00148
Cl22 0.00221 0.00058 0.00137
Cl23 -0.00010 -0.00028 0.00157
Cl24 0.00073 0.00131 -0.00046
Cl25 -0.00036 0.00066 0.00080
Cl26 -0.00679 -0.00015 -0.00705
Cl27 0.00005 -0.00001 0.00094
K1 -0.00027 0.00315 0.00332
K2 -0.00103 0.00007 -0.00099
K3 0.00073 -0.00058 0.00034
K4 -0.00033 0.00025 -0.00059
Cs1 0.00015 0.00032 -0.00094
Cs2 -0.00067 0.00007 0.00122
Cs3 -0.00573 -0.00235 0.00437
Au1 0.00048 -0.00006 -0.00005
Au2 0.00182 0.00030 -0.00148
Hg1 0.00209 0.00020 -0.00278
Hg2 -0.00003 0.00029 0.00050
Hg3 -0.00253 0.00016 -0.00093
Hg4 -0.00154 0.00005 -0.00055
Hg5 -0.00107 -0.00032 0.00039
Hg6 -0.00164 -0.00079 0.00115
Hg7 0.05539 0.00801 0.04500
Hg8 -0.00057 -0.00003 -0.00128
Hg9 0.00016 -0.00215 -0.00041

Cl4 moved by 0.00184 0.00302 -0.01458
Cl1 -0.00006 -0.00504 0.00014
Cl2 0.00054 -0.00008 -0.00153
Cl3 -0.00169 -0.00221 0.00062
Cl4 0.04328 0.00591 0.06815
Cl5 0.00090 0.00029 0.00003
Cl6 -0.00122 -0.00072 -0.00024
Cl7 -0.00197 -0.00069 -0.00067
Cl8 -0.00291 -0.00222 -0.00154
Cl9 -0.00042 -0.00116 -0.00026
Cl10 0.00202 0.00144 0.00151
Cl11 0.00695 0.00609 0.00002
Cl12 0.00313 0.00345 -0.01216
Cl13 0.00262 -0.00037 0.00042
Cl14 0.00131 0.00036 0.00019
Cl15 0.00046 -0.00058 -0.00041
Cl16 -0.00137 -0.00040 0.00027
Cl17 -0.00395 0.00066 -0.00521
Cl18 -0.00092 -0.00037 -0.00252
Cl19 -0.00013 0.00095 -0.00041
Cl20 0.00137 0.00197 -0.00038
Cl21 0.00174 -0.00067 -0.00078
Cl22 0.00167 0.00046 0.00049
Cl23 -0.00028 -0.00028 0.00075
Cl24 0.00048 0.00038 0.00204
Cl25 -0.00077 0.00058 -0.00078
Cl26 0.00174 -0.00074 0.00385
Cl27 -0.00031 -0.00047 0.00009
K1 0.00070 -0.00185 -0.00500
K2 -0.00108 -0.00020 0.00072
K3 0.00090 -0.00040 0.00150
K4 -0.00020 0.00034 -0.00063
Cs1 0.00107 0.00023 0.00052
Cs2 -0.00075 0.00045 -0.00111
Cs3 0.00683 0.00261 -0.00523
Au1 0.00024 -0.00037 -0.00011
Au2 -0.00025 0.00250 0.00081
Hg1 -0.00066 0.00036 0.00134
Hg2 0.00092 -0.00027 0.00156
Hg3 -0.00196 0.00036 0.00086
Hg4 0.00052 0.00052 0.00100
Hg5 -0.00041 -0.00220 -0.00058
Hg6 -0.00299 -0.00158 -0.00332
Hg7 -0.05425 -0.00842 -0.04602
Hg8 -0.00044 0.00008 0.00101
Hg9 -0.00043 0.00127 0.00100

Cl5 moved by 0.01500 -0.00004 0.00002
Cl1 0.00051 -0.00008 0.00033
Cl2 0.01036 0.00455 -0.00957
Cl3 -0.00181 -0.00146 0.00055
Cl4 0.00119 0.00014 0.00263
Cl5 -0.12857 -0.00292 -0.05556
Cl6 -0.00147 -0.00107 0.00022
Cl7 -0.00863 -0.00161 -0.00509
Cl8 -0.00247 -0.00171 -0.00014
Cl9 -0.00050 -0.00108 -0.00076
Cl10 0.00157 0.00125 0.00172
Cl11 0.00317 0.00178 0.00113
Cl12 -0.00004 0.00157 -0.00008
Cl13 0.00200 0.00025 0.00087
Cl14 0.00089 0.00020 -0.00009
Cl15 -0.00044 -0.00083 -0.00080
Cl16 -0.00111 -0.00042 0.00015
Cl17 0.00086 -0.00085 -0.00104
Cl18 -0.00073 -0.00006 -0.00202
Cl19 0.00450 -0.00945 -0.00104
Cl20 0.00130 0.00200 -0.00005
Cl21 0.00172 -0.00058 0.00024
Cl22 0.00229 -0.00015 -0.00019
Cl23 -0.00068 -0.00025 0.00031
Cl24 0.00012 0.00040 -0.00178
Cl25 0.00389 -0.00025 0.00248
Cl26 -0.00238 -0.00030 -0.00118
Cl27 0.00674 0.00150 0.00265
K1 0.00424 -0.00142 -0.00229
K2 -0.00128 -0.00090 -0.00024
K3 0.00260 0.00104 -0.00310
K4 -0.00031 0.00027 -0.00073
Cs1 0.00068 0.00023 -0.00030
Cs2 -0.00124 0.00007 -0.00002
Cs3 0.00056 0.00023 -0.00068
Au1 0.00022 -0.00011 -0.00006
Au2 -0.00105 0.00478 0.00424
Hg1 0.00038 0.00014 -0.00110
Hg2 0.11360 0.00808 0.06991
Hg3 -0.00488 0.00148 0.00015
Hg4 -0.00087 0.00082 0.00141
Hg5 -0.00077 -0.00131 0.00003
Hg6 -0.00089 -0.00162 -0.00122
Hg7 0.00027 -0.00070 -0.00122
Hg8 -0.00342 -0.00111 0.00137
Hg9 -0.00012 -0.00052 -0.00004

Cl5 moved by -0.01500 0.00004 -0.00002
Cl1 0.00063 -0.00053 0.00013
Cl2 -0.00942 -0.00431 0.00769
Cl3 -0.00155 -0.00265 -0.00003
Cl4 0.00251 0.00014 0.00322
Cl5 0.12432 0.00277 0.05104
Cl6 -0.00134 -0.00099 -0.00014
Cl7 0.00761 0.00122 0.00515
Cl8 -0.00302 -0.00215 -0.00080
Cl9 -0.00041 -0.00129 -0.00120
Cl10 0.00142 0.00119 0.00150
Cl11 0.00401 0.00131 0.00219
Cl12 0.00031 0.00168 -0.00073
Cl13 0.00180 0.00013 0.00055
Cl14 0.00064 0.00017 -0.00026
Cl15 0.00182 -0.00023 0.00072
Cl16 -0.00080 -0.00038 0.00030
Cl17 -0.00252 0.00011 -0.00167
Cl18 -0.00061 -0.00013 -0.00235
Cl19 -0.00495 0.01096 0.00065
Cl20 0.00111 0.00200 -0.00027
Cl21 0.00082 -0.00092 0.00046
Cl22 0.00157 0.00118 0.00203
Cl23 0.00028 -0.00032 0.00201
Cl24 0.00112 0.00128 0.00336
Cl25 -0.00506 0.00153 -0.00250
Cl26 -0.00282 -0.00062 -0.00204
Cl27 -0.00723 -0.00206 -0.00168
K1 -0.00419 0.00309 0.00100
K2 -0.00084 0.00077 -0.00003
K3 -0.00102 -0.00202 0.00494
K4 -0.00022 0.00032 -0.00049
Cs1 0.00054 0.00032 -0.00013
Cs2 -0.00017 0.00047 0.00015
Cs3 0.00074 0.00009 -0.00023
Au1 0.00051 -0.00032 -0.00010
Au2 0.00266 -0.00204 -0.00497
Hg1 0.00104 0.00042 -0.00033
Hg2 -0.10665 -0.00766 -0.06346
Hg3 0.00043 -0.00099 -0.00020
Hg4 -0.00014 -0.00026 -0.00097
Hg5 -0.00072 -0.00122 -0.00023
Hg6 -0.00374 -0.00077 -0.00091
Hg7 -0.00076 -0.00012 -0.00034
Hg8 0.00243 0.00116 -0.00163
Hg9 -0.00014 -0.00034 0.00061

Cl5 moved by -0.00060 0.01499 0.00002
Cl1 0.00063 -0.00022 0.00007
Cl2 0.00209 -0.00031 -0.00180
Cl3 -0.00111 -0.00103 0.00049
Cl4 0.00149 0.00022 0.00276
Cl5 0.00316 -0.01101 -0.00053
Cl6 -0.00143 -0.00101 0.00000
Cl7 0.00020 -0.00315 0.00058
Cl8 -0.00268 -0.00189 -0.00041
Cl9 -0.00050 -0.00126 -0.00128
Cl10 0.00152 0.00126 0.00168
Cl11 0.00379 0.00216 0.00124
Cl12 0.00006 0.00161 -0.00026
Cl13 0.00192 0.00022 0.00071
Cl14 0.00073 0.00015 -0.00018
Cl15 0.00150 0.00069 -0.00008
Cl16 -0.00099 -0.00044 0.00026
Cl17 -0.00148 0.00012 -0.00151
Cl18 -0.00064 -0.00012 -0.00220
Cl19 -0.00401 0.00701 -0.00032
Cl20 0.00115 0.00187 -0.00010
Cl21 0.00119 -0.00030 0.00051
Cl22 0.00097 0.00096 0.00207
Cl23 -0.00016 -0.00026 0.00113
Cl24 0.00043 -0.00036 0.00054
Cl25 -0.00163 0.00103 -0.00085
Cl26 -0.00243 -0.00027 -0.00128
Cl27 0.00133 0.00004 0.00092
K1 -0.00351 0.00270 0.00095
K2 -0.00139 -0.00100 -0.00046
K3 0.00148 0.00078 -0.00227
K4 -0.00029 0.00026 -0.00057
Cs1 0.00061 0.00013 -0.00037
Cs2 -0.00055 0.00025 0.00047
Cs3 0.00047 0.00026 -0.00054
Au1 0.00044 -0.00015 -0.00010
Au2 0.00032 0.00250 0.00182
Hg1 0.00063 0.00015 -0.00092
Hg2 0.00232 0.00379 0.00137
Hg3 -0.00133 0.00073 -0.00065
Hg4 -0.00089 -0.00171 -0.00059
Hg5 -0.00065 -0.00122 -0.00013
Hg6 -0.00249 -0.00167 0.00054
Hg7 0.00018 -0.00086 -0.00107
Hg8 -0.00027 -0.00019 0.00007
Hg9 -0.00015 -0.00047 0.00028

Cl5 moved by 0.00060 -0.01499 -0.00002
Cl1 0.00051 -0.00040 0.00039
Cl2 -0.00134 0.00043 0.00009
Cl3 -0.00225 -0.00310 0.00002
Cl4 0.00220 0.00006 0.00308
Cl5 -0.00104 0.01153 0.00084
Cl6 -0.00138 -0.00104 0.00008
Cl7 -0.00117 0.00279 -0.00054
Cl8 -0.00282 -0.00197 -0.00053
Cl9 -0.00040 -0.00110 -0.00067
Cl10 0.00147 0.00118 0.00154
Cl11 0.00339 0.00091 0.00209
Cl12 0.00020 0.00163 -0.00054
Cl13 0.00189 0.00017 0.00071
Cl14 0.00080 0.00023 -0.00017
Cl15 -0.00010 -0.00171 -0.00001
Cl16 -0.00093 -0.00036 0.00018
Cl17 -0.00017 -0.00087 -0.00120
Cl18 -0.00070 -0.00008 -0.00217
Cl19 0.00359 -0.00537 -0.00005
Cl20 0.00126 0.00213 -0.00022
Cl21 0.00135 -0.00121 0.00019
Cl22 0.00293 0.00007 -0.00022
Cl23 -0.00022 -0.00030 0.00120
Cl24 0.00082 0.00204 0.00102
Cl25 0.00048 0.00022 0.00085
Cl26 -0.00276 -0.00065 -0.00194
Cl27 -0.00162 -0.00053 0.00010
K1 0.00384 -0.00124 -0.00236
K2 -0.00072 0.00087 0.00019
K3 0.00014 -0.00179 0.00409
K4 -0.00024 0.00033 -0.00065
Cs1 0.00061 0.00043 -0.00006
Cs2 -0.00086 0.00028 -0.00034
Cs3 0.00083 0.00006 -0.00037
Au1 0.00029 -0.00027 -0.00006
Au2 0.00132 0.00023 -0.00255
Hg1 0.00080 0.00042 -0.00051
Hg2 -0.00221 -0.00390 0.00020
Hg3 -0.00316 -0.00022 0.00057
Hg4 -0.00015 0.00227 0.00104
Hg5 -0.00083 -0.00131 -0.00007
Hg6 -0.00214 -0.00071 -0.00268
Hg7 -0.00066 0.00004 -0.00049
Hg8 -0.00074 0.00024 -0.00036
Hg9 -0.00011 -0.00040 0.00029

Cl5 moved by -0.00184 -0.00302 0.01458
Cl1 0.00027 -0.00026 0.00088
Cl2 -0.00164 -0.00086 -0.00126
Cl3 -0.00084 -0.00066 0.00014
Cl4 0.00084 0.00035 0.00281
Cl5 -0.03541 -0.00008 -0.05345
Cl6 -0.00140 -0.00122 0.00070
Cl7 -0.00139 -0.00016 -0.00497
Cl8 -0.00251 -0.00176 -0.00005
Cl9 -0.00033 -0.00121 -0.00085
Cl10 0.00159 0.00123 0.00209
Cl11 0.00325 0.00122 0.00119
Cl12 -0.00029 0.00170 0.00059
Cl13 0.00209 0.00033 0.00122
Cl14 0.00052 0.00008 0.00020
Cl15 -0.00016 -0.00157 -0.00059
Cl16 -0.00074 -0.00044 0.00081
Cl17 -0.00055 -0.00067 -0.00190
Cl18 -0.00052 0.00011 -0.00143
Cl19 0.00253 -0.00332 -0.00239
Cl20 0.00116 0.00204 0.00013
Cl21 0.00133 -0.00088 0.00033
Cl22 0.00014 0.00156 0.00174
Cl23 -0.00051 -0.00036 0.00149
Cl24 -0.00233 -0.00032 0.00691
Cl25 0.00129 -0.00004 0.00143
Cl26 -0.00205 -0.00005 -0.00050
Cl27 0.00079 0.00003 0.00044
K1 -0.00332 0.00278 0.00234
K2 -0.00124 -0.00037 0.00045
K3 -0.00139 -0.00335 0.00971
K4 -0.00034 0.00020 -0.00135
Cs1 0.00061 0.00023 -0.00105
Cs2 -0.00063 0.00035 0.00028
Cs3 0.00035 0.00023 -0.00105
Au1 0.00024 -0.00007 -0.00007
Au2 -0.00109 0.00517 0.00514
Hg1 0.00058 0.00008 -0.00171
Hg2 0.04650 0.00225 0.03551
Hg3 -0.00198 -0.00023 0.00100
Hg4 -0.00008 0.00178 0.00237
Hg5 -0.00031 -0.00127 -0.00183
Hg6 -0.00246 -0.00067 -0.00111
Hg7 0.00059 -0.00126 -0.00233
Hg8 -0.00097 0.00007 -0.00095
Hg9 -0.00017 -0.00069 -0.00104

Cl5 moved by 0.00184 0.00302 -0.01458
Cl1 0.00087 -0.00035 -0.00043
Cl2 0.00241 0.00099 -0.00041
Cl3 -0.00252 -0.00346 0.00037
Cl4 0.00285 -0.00007 0.00302
Cl5 0.03573 -0.00009 0.05393
Cl6 -0.00142 -0.00084 -0.00062
Cl7 0.00048 -0.00019 0.00497
Cl8 -0.00299 -0.00210 -0.00089
Cl9 -0.00058 -0.00115 -0.00111
Cl10 0.00140 0.00121 0.00113
Cl11 0.00393 0.00187 0.00213
Cl12 0.00056 0.00155 -0.00140
Cl13 0.00171 0.00005 0.00020
Cl14 0.00100 0.00030 -0.00056
Cl15 0.00156 0.00053 0.00052
Cl16 -0.00117 -0.00036 -0.00036
Cl17 -0.00111 -0.00008 -0.00081
Cl18 -0.00083 -0.00031 -0.00295
Cl19 -0.00304 0.00501 0.00200
Cl20 0.00125 0.00195 -0.00044
Cl21 0.00121 -0.00062 0.00039
Cl22 0.00379 -0.00054 0.00011
Cl23 0.00014 -0.00021 0.00084
Cl24 0.00348 0.00198 -0.00512
Cl25 -0.00246 0.00131 -0.00143
Cl26 -0.00314 -0.00088 -0.00272
Cl27 -0.00105 -0.00051 0.00061
K1 0.00370 -0.00128 -0.00381
K2 -0.00087 0.00024 -0.00072
K3 0.00315 0.00259 -0.00858
K4 -0.00019 0.00039 0.00013
Cs1 0.00061 0.00032 0.00063
Cs2 -0.00077 0.00018 -0.00014
Cs3 0.00095 0.00009 0.00015
Au1 0.00049 -0.00035 -0.00009
Au2 0.00273 -0.00236 -0.00580
Hg1 0.00085 0.00049 0.00028
Hg2 -0.04475 -0.00210 -0.03360
Hg3 -0.00252 0.00074 -0.00109
Hg4 -0.00095 -0.00123 -0.00194
Hg5 -0.00117 -0.00125 0.00162
Hg6 -0.00217 -0.00171 -0.00101
Hg7 -0.00106 0.00044 0.00078
Hg8 -0.00002 -0.00002 0.00065
Hg9 -0.00008 -0.00018 0.00162

Cl6 moved by 0.01500 -0.00004 0.00002
Cl1 0.00053 -0.00058 0.00013
Cl2 0.00089 0.00022 -0.00133
Cl3 -0.00161 -0.00201 0.00023
Cl4 0.00172 0.00013 0.00271
Cl5 0.00062 0.00013 -0.00005
Cl6 -0.07873 -0.06931 0.00775
Cl7 -0.00052 -0.00018 -0.00013
Cl8 -0.00377 -0.00214 -0.00088
Cl9 -0.00046 -0.00129 -0.00111
Cl10 0.00540 -0.00031 0.00366
Cl11 0.00353 0.00152 0.00152
Cl12 -0.00048 0.00317 -0.00105
Cl13 0.00182 0.00045 0.00129
Cl14 -0.00068 -0.00017 0.00112
Cl15 0.00121 -0.00040 0.00035
Cl16 0.00159 0.00012 -0.00078
Cl17 -0.00076 -0.00040 -0.00154
Cl18 -0.00058 -0.00328 -0.00292
Cl19 -0.00011 0.00094 -0.00035
Cl20 0.00263 0.01210 -0.00106
Cl21 0.00160 -0.00057 0.00004
Cl22 0.00237 0.00051 0.00095
Cl23 0.00204 -0.00025 0.00189
Cl24 0.00078 0.00091 0.00036
Cl25 -0.00079 0.00047 -0.00400
Cl26 -0.00229 -0.00036 -0.00156
Cl27 -0.00015 -0.00022 0.00033
K1 0.00023 0.00068 -0.00032
K2 -0.00081 0.00003 0.00001
K3 0.00213 -0.00096 0.00178
K4 -0.00116 0.00060 -0.00120
Cs1 0.00012 0.00018 -0.00046
Cs2 -0.00064 0.00031 0.00019
Cs3 0.00063 0.00005 -0.00070
Au1 0.06575 0.06325 -0.00624
Au2 0.00073 0.00124 -0.00034
Hg1 0.00343 -0.00130 -0.00130
Hg2 0.00027 0.00000 0.00131
Hg3 -0.00277 0.00019 0.00061
Hg4 -0.00122 0.00027 0.00038
Hg5 -0.00027 -0.00114 0.00216
Hg6 -0.00236 -0.00110 -0.00080
Hg7 -0.00046 -0.00052 -0.00042
Hg8 -0.00086 -0.00048 -0.00062
Hg9 0.00147 -0.00049 0.00041

Cl6 moved by -0.01500 0.00004 -0.00002
Cl1 0.00061 -0.00003 0.00033
Cl2 -0.00010 -0.00007 -0.00042
Cl3 -0.00176 -0.00211 0.00028
Cl4 0.00197 0.00015 0.00314
Cl5 0.00075 0.00018 -0.00005
Cl6 0.07798 0.07099 -0.00813
Cl7 -0.00056 -0.00021 0.00008
Cl8 -0.00173 -0.00173 -0.00006
Cl9 -0.00045 -0.00108 -0.00085
Cl10 -0.00251 0.00280 -0.00049
Cl11 0.00364 0.00158 0.00180
Cl12 0.00073 0.00007 0.00027
Cl13 0.00199 -0.00006 0.00014
Cl14 0.00222 0.00054 -0.00146
Cl15 0.00018 -0.00065 -0.00042
Cl16 -0.00346 -0.00092 0.00119
Cl17 -0.00089 -0.00035 -0.00118
Cl18 -0.00077 0.00302 -0.00147
Cl19 -0.00037 0.00069 -0.00004
Cl20 -0.00027 -0.00840 0.00079
Cl21 0.00094 -0.00094 0.00067
Cl22 0.00152 0.00053 0.00092
Cl23 -0.00237 -0.00032 0.00046
Cl24 0.00045 0.00076 0.00121
Cl25 -0.00032 0.00076 0.00403
Cl26 -0.00290 -0.00057 -0.00166
Cl27 -0.00011 -0.00026 0.00070
K1 0.00019 0.00080 -0.00112
K2 -0.00130 -0.00016 -0.00028
K3 -0.00047 -0.00006 0.00011
K4 0.00063 -0.00001 -0.00002
Cs1 0.00114 0.00041 0.00003
Cs2 -0.00076 0.00022 -0.00007
Cs3 0.00066 0.00027 -0.00020
Au1 -0.06701 -0.06719 0.00640
Au2 0.00089 0.00152 -0.00036
Hg1 -0.00205 0.00196 -0.00012
Hg2 0.00061 0.00004 0.00076
Hg3 -0.00174 0.00032 -0.00068
Hg4 0.00018 0.00029 0.00007
Hg5 -0.00120 -0.00138 -0.00235
Hg6 -0.00226 -0.00128 -0.00134
Hg7 -0.00001 -0.00031 -0.00114
Hg8 -0.00022 0.00054 0.00037
Hg9 -0.00170 -0.00039 0.00015

Cl6 moved by -0.00060 0.01499 0.00002
Cl1 0.00033 -0.00051 0.00068
Cl2 0.00051 0.00001 -0.00111
Cl3 -0.00167 -0.00203 0.00025
Cl4 0.00173 0.00015 0.00259
Cl5 0.00065 0.00017 -0.00025
Cl6 -0.06636 -0.10906 0.01253
Cl7 -0.00053 -0.00021 -0.00009
Cl8 -0.00221 0.00118 0.00095
Cl9 -0.00046 -0.00126 -0.00097
Cl10 -0.00227 0.00161 -0.00018
Cl11 0.00361 0.00160 0.00172
Cl12 0.00075 0.00661 -0.00359
Cl13 0.00208 0.00078 0.00146
Cl14 0.00071 -0.00061 0.00061
Cl15 0.00110 -0.00055 0.00029
Cl16 -0.00075 -0.00066 -0.00019
Cl17 -0.00076 -0.00041 -0.00136
Cl18 -0.00476 0.00504 -0.00083
Cl19 -0.00019 0.00100 -0.00025
Cl20 0.01067 0.00833 -0.00103
Cl21 0.00105 -0.00085 0.00071
Cl22 0.00224 0.00078 0.00081
Cl23 0.00071 -0.00063 0.00140
Cl24 0.00065 0.00084 0.00062
Cl25 -0.00087 -0.00078 -0.00187
Cl26 -0.00227 -0.00017 -0.00144
Cl27 -0.00021 -0.00018 0.00043
K1 0.00020 0.00074 -0.00053
K2 -0.00086 -0.00003 -0.00070
K3 -0.00053 0.00184 -0.00108
K4 -0.00047 0.00088 -0.00138
Cs1 0.00058 -0.00026 -0.00040
Cs2 -0.00068 0.00027 -0.00002
Cs3 0.00067 -0.00002 -0.00004
Au1 0.06142 0.08992 -0.00834
Au2 0.00080 0.00136 -0.00034
Hg1 0.00271 -0.00269 -0.00093
Hg2 0.00046 0.00001 0.00123
Hg3 -0.00236 -0.00001 0.00060
Hg4 -0.00089 0.00031 0.00005
Hg5 -0.00067 0.00000 0.00158
Hg6 -0.00231 -0.00121 -0.00113
Hg7 -0.00077 -0.00084 -0.00020
Hg8 -0.00033 0.00088 -0.00012
Hg9 -0.00045 -0.00133 -0.00015

Cl6 moved by 0.00060 -0.01499 -0.00002
Cl1 0.00081 -0.00009 -0.00022
Cl2 0.00029 0.00015 -0.00065
Cl3 -0.00170 -0.00209 0.00026
Cl4 0.00196 0.00013 0.00324
Cl5 0.00072 0.00014 0.00014
Cl6 0.06822 0.11146 -0.01301
Cl7 -0.00054 -0.00018 0.00004
Cl8 -0.00326 -0.00493 -0.00183
Cl9 -0.00045 -0.00110 -0.00099
Cl10 0.00516 0.00082 0.00335
Cl11 0.00356 0.00150 0.00160
Cl12 -0.00047 -0.00324 0.00268
Cl13 0.00173 -0.00039 -0.00003
Cl14 0.00083 0.00099 -0.00093
Cl15 0.00029 -0.00050 -0.00036
Cl16 -0.00119 -0.00015 0.00064
Cl17 -0.00088 -0.00033 -0.00135
Cl18 0.00351 -0.00537 -0.00357
Cl19 -0.00029 0.00063 -0.00014
Cl20 -0.00860 -0.00451 0.00077
Cl21 0.00148 -0.00068 0.00001
Cl22 0.00165 0.00027 0.00106
Cl23 -0.00109 0.00006 0.00093
Cl24 0.00058 0.00083 0.00095
Cl25 -0.00025 0.00201 0.00186
Cl26 -0.00292 -0.00076 -0.00178
Cl27 -0.00005 -0.00030 0.00060
K1 0.00022 0.00073 -0.00090
K2 -0.00126 -0.00009 0.00042
K3 0.00222 -0.00287 0.00302
K4 -0.00007 -0.00030 0.00015
Cs1 0.00067 0.00086 -0.00002
Cs2 -0.00073 0.00026 0.00014
Cs3 0.00063 0.00034 -0.00085
Au1 -0.06517 -0.09471 0.00871
Au2 0.00082 0.00140 -0.00036
Hg1 -0.00130 0.00331 -0.00049
Hg2 0.00043 0.00002 0.00083
Hg3 -0.00214 0.00052 -0.00068
Hg4 -0.00014 0.00025 0.00039
Hg5 -0.00080 -0.00250 -0.00178
Hg6 -0.00232 -0.00117 -0.00101
Hg7 0.00028 0.00001 -0.00134
Hg8 -0.00071 -0.00080 -0.00014
Hg9 0.00022 0.00037 0.00067

Cl6 moved by -0.00184 -0.00302 0.01458
Cl1 0.00050 0.00033 0.00025
Cl2 -0.00007 -0.00027 -0.00005
Cl3 -0.00182 -0.00219 0.00054
Cl4 0.00195 0.00018 0.00331
Cl5 0.00087 0.00012 0.00066
Cl6 0.03032 0.04341 -0.03125
Cl7 -0.00033 -0.00018 0.00049
Cl8 -0.00253 -0.00191 -0.00083
Cl9 -0.00024 -0.00090 -0.00043
Cl10 0.00213 0.00056 0.00089
Cl11 0.00370 0.00167 0.00212
Cl12 0.00000 -0.00202 0.00082
Cl13 0.00200 0.00014 0.00022
Cl14 0.00546 0.00130 0.00595
Cl15 0.00109 -0.00037 0.00027
Cl16 -0.00454 -0.00115 0.00102
Cl17 -0.00087 -0.00021 -0.00097
Cl18 -0.00059 0.00021 -0.00329
Cl19 -0.00047 0.00093 0.00044
Cl20 -0.00249 -0.00248 -0.00646
Cl21 0.00116 -0.00026 0.00020
Cl22 0.00198 0.00029 0.00094
Cl23 -0.00072 -0.00019 0.00077
Cl24 0.00019 0.00059 0.00181
Cl25 -0.00373 0.00018 0.00714
Cl26 -0.00283 -0.00059 -0.00174
Cl27 -0.00012 -0.00032 0.00077
K1 0.00019 0.00089 -0.00173
K2 -0.00110 -0.00062 -0.00061
K3 0.00214 -0.00230 0.00417
K4 -0.00001 -0.00020 0.00026
Cs1 0.00067 0.00034 0.00064
Cs2 -0.00074 -0.00006 -0.00075
Cs3 0.00045 0.00071 -0.00075
Au1 -0.02717 -0.03595 0.01622
Au2 0.00098 0.00176 -0.00035
Hg1 0.00009 0.00090 0.00100
Hg2 0.00031 0.00001 -0.00006
Hg3 -0.00210 0.00042 -0.00053
Hg4 -0.00071 0.00000 -0.00050
Hg5 -0.00093 -0.00104 0.00020
Hg6 -0.00232 -0.00149 -0.00204
Hg7 0.00011 -0.00038 -0.00136
Hg8 0.00070 0.00008 0.00091
Hg9 -0.00056 0.00007 0.00170

Cl6 moved by 0.00184 0.00302 -0.01458
Cl1 0.00064 -0.00095 0.00022
Cl2 0.00086 0.00042 -0.00171
Cl3 -0.00154 -0.00194 -0.00003
Cl4 0.00174 0.00010 0.00253
Cl5 0.00050 0.00019 -0.00077
Cl6 -0.03294 -0.04501 0.03197
Cl7 -0.00075 -0.00020 -0.00054
Cl8 -0.00297 -0.00196 -0.00011
Cl9 -0.00067 -0.00147 -0.00153
Cl10 0.00089 0.00188 0.00236
Cl11 0.00347 0.00142 0.00120
Cl12 0.00027 0.00536 -0.00166
Cl13 0.00181 0.00025 0.00122
Cl14 -0.00411 -0.00097 -0.00652
Cl15 0.00029 -0.00068 -0.00036
Cl16 0.00274 0.00037 -0.00060
Cl17 -0.00079 -0.00054 -0.00175
Cl18 -0.00078 -0.00038 -0.00106
Cl19 0.00000 0.00069 -0.00085
Cl20 0.00485 0.00642 0.00609
Cl21 0.00139 -0.00124 0.00050
Cl22 0.00190 0.00075 0.00093
Cl23 0.00035 -0.00037 0.00156
Cl24 0.00105 0.00109 -0.00026
Cl25 0.00249 0.00103 -0.00690
Cl26 -0.00236 -0.00033 -0.00147
Cl27 -0.00014 -0.00016 0.00026
K1 0.00023 0.00058 0.00029
K2 -0.00102 0.00049 0.00035
K3 -0.00038 0.00118 -0.00216
K4 -0.00052 0.00080 -0.00150
Cs1 0.00055 0.00021 -0.00108
Cs2 -0.00067 0.00060 0.00089
Cs3 0.00085 -0.00040 -0.00016
Au1 0.02770 0.03523 -0.01683
Au2 0.00064 0.00099 -0.00035
Hg1 0.00133 -0.00033 -0.00245
Hg2 0.00057 0.00003 0.00213
Hg3 -0.00240 0.00009 0.00048
Hg4 -0.00031 0.00056 0.00096
Hg5 -0.00043 -0.00150 -0.00068
Hg6 -0.00231 -0.00089 -0.00009
Hg7 -0.00059 -0.00044 -0.00020
Hg8 -0.00173 -0.00003 -0.00115
Hg9 0.00031 -0.00094 -0.00116

Cl7 moved by 0.01500 -0.00004 0.00002
Cl1 0.00095 -0.00016 0.00037
Cl2 -0.00327 -0.00188 0.00483
Cl3 -0.00114 -0.00473 -0.00052
Cl4 0.00609 0.00128 0.00517
Cl5 -0.00748 0.00052 -0.00206
Cl6 -0.00139 -0.00102 0.00026
Cl7 -0.11126 -0.01270 -0.04791
Cl8 -0.00270 -0.00193 -0.00040
Cl9 0.00053 0.00099 -0.00356
Cl10 0.00151 0.00126 0.00180
Cl11 0.00429 0.00157 0.00167
Cl12 0.00015 0.00178 -0.00009
Cl13 0.00187 0.00015 0.00098
Cl14 0.00151 0.00000 0.00091
Cl15 0.00127 -0.00025 0.00060
Cl16 -0.00076 -0.00034 0.00024
Cl17 -0.00252 0.00029 -0.00230
Cl18 -0.00056 -0.00007 -0.00204
Cl19 -0.00153 0.01028 0.00302
Cl20 0.00113 0.00201 -0.00010
Cl21 0.00107 -0.00106 0.00039
Cl22 0.00193 0.00057 0.00121
Cl23 0.00001 -0.00032 0.00179
Cl24 0.00251 0.00176 0.00059
Cl25 -0.00108 0.00064 -0.00047
Cl26 -0.00304 -0.00063 -0.00207
Cl27 -0.00010 -0.00128 -0.00154
K1 0.00950 0.00484 -0.00632
K2 -0.00142 0.00008 -0.00006
K3 0.00067 -0.00054 0.00056
K4 -0.00021 0.00032 -0.00065
Cs1 0.00057 0.00031 -0.00042
Cs2 -0.00014 -0.00031 0.00059
Cs3 0.00206 -0.00274 -0.00536
Au1 0.00039 -0.00016 -0.00010
Au2 0.00519 -0.00235 -0.00372
Hg1 0.00077 0.00024 -0.00098
Hg2 0.10137 0.00607 0.05855
Hg3 -0.00032 0.00040 0.00014
Hg4 0.00105 -0.00083 -0.00030
Hg5 -0.00183 -0.00150 -0.00038
Hg6 -0.00352 -0.00093 -0.00025
Hg7 -0.00222 0.00041 -0.00100
Hg8 0.00043 0.00039 -0.00100
Hg9 -0.00032 -0.00041 -0.00010

Cl7 moved by -0.01500 0.00004 -0.00002
Cl1 0.00019 -0.00044 0.00009
Cl2 0.00407 0.00202 -0.00655
Cl3 -0.00222 0.00066 0.00103
Cl4 -0.00235 -0.00095 0.00071
Cl5 0.00876 -0.00023 0.00178
Cl6 -0.00143 -0.00103 -0.00018
Cl7 0.11478 0.01272 0.05246
Cl8 -0.00280 -0.00193 -0.00054
Cl9 -0.00144 -0.00340 0.00164
Cl10 0.00148 0.00118 0.00142
Cl11 0.00289 0.00153 0.00165
Cl12 0.00011 0.00146 -0.00070
Cl13 0.00193 0.00023 0.00044
Cl14 0.00001 0.00037 -0.00124
Cl15 0.00012 -0.00080 -0.00068
Cl16 -0.00115 -0.00046 0.00020
Cl17 0.00085 -0.00104 -0.00042
Cl18 -0.00078 -0.00013 -0.00233
Cl19 0.00108 -0.00867 -0.00342
Cl20 0.00128 0.00198 -0.00021
Cl21 0.00147 -0.00045 0.00032
Cl22 0.00195 0.00047 0.00066
Cl23 -0.00039 -0.00024 0.00054
Cl24 -0.00125 -0.00008 0.00098
Cl25 -0.00006 0.00060 0.00048
Cl26 -0.00214 -0.00030 -0.00114
Cl27 -0.00018 0.00079 0.00254
K1 -0.00854 -0.00311 0.00453
K2 -0.00070 -0.00021 -0.00021
K3 0.00095 -0.00044 0.00128
K4 -0.00031 0.00027 -0.00058
Cs1 0.00065 0.00025 -0.00001
Cs2 -0.00126 0.00082 -0.00045
Cs3 -0.00070 0.00305 0.00442
Au1 0.00034 -0.00026 -0.00006
Au2 -0.00362 0.00512 0.00305
Hg1 0.00066 0.00033 -0.00045
Hg2 -0.10564 -0.00667 -0.06063
Hg3 -0.00414 0.00011 -0.00023
Hg4 -0.00207 0.00140 0.00074
Hg5 0.00034 -0.00103 0.00016
Hg6 -0.00113 -0.00145 -0.00188
Hg7 0.00173 -0.00123 -0.00059
Hg8 -0.00142 -0.00034 0.00071
Hg9 0.00006 -0.00046 0.00067

Cl7 moved by -0.00060 0.01499 0.00002
Cl1 0.00059 -0.00002 -0.00006
Cl2 0.00069 -0.00009 -0.00357
Cl3 -0.00343 0.00052 0.00064
Cl4 0.00264 0.00100 0.00365
Cl5 -0.00048 -0.00288 -0.00081
Cl6 -0.00139 -0.00105 0.00004
Cl7 -0.00918 -0.02604 -0.00641
Cl8 -0.00271 -0.00188 -0.00035
Cl9 0.00193 0.00144 -0.00350
Cl10 0.00156 0.00120 0.00202
Cl11 0.00348 0.00176 0.00161
Cl12 0.00012 0.00164 -0.00023
Cl13 0.00198 0.00035 0.00063
Cl14 0.00075 0.00007 -0.00021
Cl15 0.00109 -0.00009 0.00044
Cl16 -0.00097 -0.00047 0.00023
Cl17 -0.00131 0.00091 -0.00197
Cl18 -0.00066 -0.00008 -0.00219
Cl19 0.00103 0.00909 0.00355
Cl20 0.00119 0.00198 -0.00012
Cl21 0.00118 -0.00056 0.00050
Cl22 0.00204 0.00038 0.00116
Cl23 -0.00028 -0.00026 0.00099
Cl24 0.00062 0.00054 0.00084
Cl25 -0.00040 0.00066 0.00000
Cl26 -0.00266 -0.00031 -0.00148
Cl27 -0.00083 0.00015 0.00152
K1 0.00467 0.00222 -0.00329
K2 -0.00115 -0.00022 -0.00022
K3 0.00087 -0.00050 0.00095
K4 -0.00028 0.00024 -0.00039
Cs1 0.00064 0.00024 -0.00037
Cs2 -0.00251 0.00651 -0.00118
Cs3 -0.00115 0.00317 0.00641
Au1 0.00037 -0.00018 -0.00007
Au2 0.00024 0.00191 0.00008
Hg1 0.00060 0.00013 -0.00097
Hg2 0.00782 0.00422 0.00502
Hg3 -0.00219 0.00073 -0.00122
Hg4 0.00043 -0.00195 0.00005
Hg5 -0.00068 -0.00111 -0.00012
Hg6 -0.00328 -0.00195 -0.00088
Hg7 -0.00010 -0.00064 -0.00115
Hg8 -0.00071 -0.00022 0.00010
Hg9 -0.00017 -0.00055 0.00036

Cl7 moved by 0.00060 -0.01499 -0.00002
Cl1 0.00055 -0.00059 0.00052
Cl2 0.00007 0.00020 0.00188
Cl3 0.00000 -0.00459 -0.00012
Cl4 0.00109 -0.00071 0.00221
Cl5 0.00173 0.00320 0.00064
Cl6 -0.00142 -0.00101 0.00004
Cl7 0.00745 0.02602 0.00571
Cl8 -0.00278 -0.00198 -0.00059
Cl9 -0.00289 -0.00385 0.00160
Cl10 0.00143 0.00124 0.00121
Cl11 0.00369 0.00133 0.00170
Cl12 0.00015 0.00161 -0.00057
Cl13 0.00183 0.00003 0.00079
Cl14 0.00078 0.00030 -0.00013
Cl15 0.00030 -0.00096 -0.00052
Cl16 -0.00094 -0.00033 0.00022
Cl17 -0.00034 -0.00163 -0.00076
Cl18 -0.00068 -0.00011 -0.00218
Cl19 -0.00157 -0.00752 -0.00401
Cl20 0.00122 0.00202 -0.00019
Cl21 0.00136 -0.00095 0.00021
Cl22 0.00185 0.00066 0.00070
Cl23 -0.00010 -0.00031 0.00134
Cl24 0.00062 0.00114 0.00073
Cl25 -0.00073 0.00058 0.00002
Cl26 -0.00253 -0.00062 -0.00173
Cl27 0.00057 -0.00063 -0.00051
K1 -0.00424 -0.00080 0.00186
K2 -0.00097 0.00009 -0.00005
K3 0.00075 -0.00048 0.00089
K4 -0.00025 0.00035 -0.00084
Cs1 0.00057 0.00031 -0.00005
Cs2 0.00125 -0.00633 0.00142
Cs3 0.00243 -0.00286 -0.00719
Au1 0.00035 -0.00024 -0.00009
Au2 0.00141 0.00083 -0.00080
Hg1 0.00082 0.00043 -0.00046
Hg2 -0.00618 -0.00408 -0.00251
Hg3 -0.00230 -0.00023 0.00115
Hg4 -0.00145 0.00252 0.00040
Hg5 -0.00081 -0.00142 -0.00008
Hg6 -0.00134 -0.00043 -0.00125
Hg7 -0.00038 -0.00017 -0.00041
Hg8 -0.00029 0.00028 -0.00040
Hg9 -0.00008 -0.00032 0.00020

Cl7 moved by -0.00184 -0.00302 0.01458
Cl1 0.00043 -0.00032 0.00050
Cl2 -0.00178 -0.00415 0.01124
Cl3 -0.00147 -0.00215 -0.00066
Cl4 0.00304 0.00051 0.00351
Cl5 -0.00307 0.00106 -0.00518
Cl6 -0.00151 -0.00109 0.00050
Cl7 -0.03220 -0.00107 -0.06488
Cl8 -0.00268 -0.00184 -0.00009
Cl9 -0.00394 -0.00553 0.00104
Cl10 0.00165 0.00119 0.00255
Cl11 0.00363 0.00148 0.00099
Cl12 0.00012 0.00176 0.00020
Cl13 0.00232 0.00061 0.00133
Cl14 0.00141 0.00003 0.00053
Cl15 0.00120 -0.00060 0.00026
Cl16 -0.00100 -0.00039 0.00045
Cl17 -0.00165 -0.00089 -0.00182
Cl18 -0.00056 -0.00001 -0.00178
Cl19 0.00046 0.00609 -0.00030
Cl20 0.00108 0.00205 0.00018
Cl21 0.00102 -0.00094 0.00084
Cl22 0.00227 0.00078 0.00133
Cl23 0.00027 -0.00035 0.00262
Cl24 0.00099 0.00108 0.00054
Cl25 -0.00128 0.00056 0.00027
Cl26 -0.00306 -0.00047 -0.00161
Cl27 -0.00100 0.00061 0.00130
K1 -0.00924 -0.00337 0.00604
K2 -0.00094 0.00000 -0.00004
K3 0.00032 -0.00066 0.00043
K4 -0.00020 0.00024 -0.00143
Cs1 0.00054 0.00033 -0.00092
Cs2 -0.00015 -0.00141 0.00143
Cs3 -0.00194 0.00640 0.01080
Au1 0.00039 -0.00005 -0.00009
Au2 0.00152 0.00062 -0.00100
Hg1 0.00071 0.00003 -0.00179
Hg2 0.05031 0.00183 0.03688
Hg3 -0.00223 -0.00107 -0.00096
Hg4 -0.00056 0.00101 0.00042
Hg5 -0.00129 -0.00147 -0.00057
Hg6 -0.00179 -0.00058 0.00129
Hg7 -0.00055 -0.00010 -0.00100
Hg8 0.00086 0.00080 -0.00263
Hg9 -0.00046 -0.00058 -0.00073

Cl7 moved by 0.00184 0.00302 -0.01458
Cl1 0.00071 -0.00029 -0.00005
Cl2 0.00254 0.00437 -0.01322
Cl3 -0.00189 -0.00199 0.00116
Cl4 0.00067 -0.00022 0.00233
Cl5 0.00430 -0.00077 0.00508
Cl6 -0.00130 -0.00096 -0.00042
Cl7 0.03218 0.00057 0.06475
Cl8 -0.00282 -0.00202 -0.00085
Cl9 0.00293 0.00303 -0.00293
Cl10 0.00135 0.00125 0.00068
Cl11 0.00355 0.00161 0.00232
Cl12 0.00015 0.00149 -0.00099
Cl13 0.00149 -0.00022 0.00010
Cl14 0.00013 0.00034 -0.00086
Cl15 0.00019 -0.00044 -0.00034
Cl16 -0.00092 -0.00041 -0.00001
Cl17 -0.00001 0.00015 -0.00090
Cl18 -0.00079 -0.00019 -0.00259
Cl19 -0.00094 -0.00440 -0.00006
Cl20 0.00133 0.00194 -0.00049
Cl21 0.00152 -0.00057 -0.00013
Cl22 0.00162 0.00026 0.00055
Cl23 -0.00065 -0.00021 -0.00029
Cl24 0.00025 0.00060 0.00102
Cl25 0.00015 0.00069 -0.00024
Cl26 -0.00214 -0.00046 -0.00161
Cl27 0.00076 -0.00110 -0.00029
K1 0.01000 0.00496 -0.00756
K2 -0.00118 -0.00013 -0.00023
K3 0.00131 -0.00032 0.00140
K4 -0.00032 0.00035 0.00020
Cs1 0.00068 0.00022 0.00049
Cs2 -0.00125 0.00192 -0.00130
Cs3 0.00314 -0.00577 -0.01126
Au1 0.00034 -0.00037 -0.00007
Au2 0.00013 0.00211 0.00028
Hg1 0.00071 0.00053 0.00034
Hg2 -0.05055 -0.00204 -0.03495
Hg3 -0.00226 0.00159 0.00087
Hg4 -0.00046 -0.00046 0.00001
Hg5 -0.00020 -0.00106 0.00037
Hg6 -0.00283 -0.00180 -0.00339
Hg7 0.00007 -0.00072 -0.00055
Hg8 -0.00188 -0.00076 0.00235
Hg9 0.00020 -0.00029 0.00129

Cl8 moved by 0.01500 -0.00004 0.00002
Cl1 0.00056 -0.00029 0.00009
Cl2 0.00060 0.00042 -0.00099
Cl3 -0.00166 -0.00206 0.00033
Cl4 0.00185 0.00013 0.00309
Cl5 0.00096 0.00023 0.00025
Cl6 -0.00244 -0.00055 0.00024
Cl7 -0.00049 -0.00016 0.00006
Cl8 -0.10234 -0.05558 -0.05620
Cl9 -0.00039 -0.00115 -0.00087
Cl10 -0.00318 -0.00025 0.00130
Cl11 0.00357 0.00152 0.00175
Cl12 -0.00164 0.00145 0.00119
Cl13 0.00181 0.00017 0.00083
Cl14 0.00064 0.00020 -0.00014
Cl15 0.00241 -0.00075 0.00090
Cl16 -0.00067 -0.00041 0.00012
Cl17 -0.00100 -0.00028 -0.00167
Cl18 0.00077 0.00316 -0.00570
Cl19 -0.00025 0.00076 0.00004
Cl20 0.00623 -0.00381 0.00119
Cl21 0.00699 0.00146 -0.00406
Cl22 0.00875 0.00198 0.00374
Cl23 0.00052 -0.00048 0.00118
Cl24 0.00057 0.00084 0.00089
Cl25 -0.00098 0.00072 -0.00030
Cl26 -0.00270 -0.00050 -0.00176
Cl27 0.00000 -0.00040 0.00049
K1 0.00027 0.00063 -0.00078
K2 0.00065 0.00297 -0.00516
K3 0.00043 -0.00153 0.00091
K4 -0.00074 0.00023 -0.00086
Cs1 0.00509 -0.00172 -0.00247
Cs2 -0.00070 0.00030 -0.00004
Cs3 0.00063 0.00021 -0.00081
Au1 0.00129 0.00020 -0.00010
Au2 0.00080 0.00140 -0.00034
Hg1 0.08122 0.05421 0.06304
Hg2 0.00013 -0.00006 0.00078
Hg3 -0.00329 0.00125 -0.00018
Hg4 -0.00197 -0.00031 0.00090
Hg5 -0.00058 -0.00143 -0.00010
Hg6 -0.00234 -0.00122 -0.00127
Hg7 0.00000 -0.00022 -0.00101
Hg8 -0.00048 -0.00085 0.00026
Hg9 0.00112 -0.00044 0.00127

Cl8 moved by -0.01500 0.00004 -0.00002
Cl1 0.00058 -0.00032 0.00036
Cl2 0.00019 -0.00027 -0.00077
Cl3 -0.00171 -0.00207 0.00018
Cl4 0.00184 0.00015 0.00276
Cl5 0.00041 0.00008 -0.00035
Cl6 -0.00039 -0.00150 -0.00015
Cl7 -0.00059 -0.00023 -0.00011
Cl8 0.09893 0.05439 0.05880
Cl9 -0.00051 -0.00122 -0.00109
Cl10 0.00611 0.00253 0.00175
Cl11 0.00361 0.00158 0.00157
Cl12 0.00189 0.00179 -0.00196
Cl13 0.00200 0.00022 0.00060
Cl14 0.00089 0.00018 -0.00021
Cl15 -0.00101 -0.00031 -0.00096
Cl16 -0.00125 -0.00040 0.00032
Cl17 -0.00065 -0.00047 -0.00104
Cl18 -0.00211 -0.00330 0.00127
Cl19 -0.00022 0.00087 -0.00043
Cl20 -0.00392 0.00791 -0.00154
Cl21 -0.00450 -0.00300 0.00481
Cl22 -0.00462 -0.00086 -0.00177
Cl23 -0.00089 -0.00008 0.00115
Cl24 0.00066 0.00083 0.00068
Cl25 -0.00014 0.00052 0.00032
Cl26 -0.00250 -0.00042 -0.00146
Cl27 -0.00024 -0.00008 0.00056
K1 0.00015 0.00084 -0.00066
K2 -0.00270 -0.00310 0.00488
K3 0.00120 0.00054 0.00093
K4 0.00021 0.00036 -0.00037
Cs1 -0.00359 0.00214 0.00190
Cs2 -0.00071 0.00023 0.00017
Cs3 0.00067 0.00011 -0.00009
Au1 -0.00057 -0.00062 -0.00006
Au2 0.00082 0.00136 -0.00036
Hg1 -0.08226 -0.05622 -0.06774
Hg2 0.00076 0.00009 0.00128
Hg3 -0.00122 -0.00072 0.00009
Hg4 0.00093 0.00086 -0.00046
Hg5 -0.00089 -0.00110 -0.00010
Hg6 -0.00228 -0.00116 -0.00087
Hg7 -0.00047 -0.00060 -0.00056
Hg8 -0.00054 0.00090 -0.00054
Hg9 -0.00136 -0.00042 -0.00070

Cl8 moved by -0.00060 0.01499 0.00002
Cl1 0.00075 -0.00028 -0.00015
Cl2 0.00035 0.00075 -0.00079
Cl3 -0.00166 -0.00205 0.00026
Cl4 0.00191 0.00011 0.00322
Cl5 0.00090 0.00020 0.00015
Cl6 -0.00157 0.00199 0.00066
Cl7 -0.00054 -0.00015 0.00007
Cl8 -0.05319 -0.05369 -0.03428
Cl9 -0.00043 -0.00114 -0.00093
Cl10 0.00142 -0.00364 0.00194
Cl11 0.00348 0.00143 0.00157
Cl12 -0.00126 0.00091 0.00237
Cl13 0.00195 0.00004 0.00055
Cl14 0.00085 0.00031 -0.00011
Cl15 0.00017 -0.00037 -0.00063
Cl16 -0.00068 -0.00022 0.00030
Cl17 -0.00086 -0.00035 -0.00150
Cl18 0.00219 0.00332 -0.00646
Cl19 -0.00036 0.00050 0.00008
Cl20 -0.00177 0.00327 -0.00163
Cl21 0.00426 -0.00045 -0.00206
Cl22 0.00492 0.00053 0.00239
Cl23 -0.00023 0.00001 0.00118
Cl24 0.00059 0.00087 0.00091
Cl25 -0.00044 0.00096 0.00005
Cl26 -0.00278 -0.00064 -0.00164
Cl27 -0.00038 -0.00029 0.00105
K1 0.00022 0.00050 -0.00084
K2 0.00151 0.00412 -0.00771
K3 0.00042 -0.00163 0.00075
K4 -0.00033 0.00009 -0.00024
Cs1 -0.00311 0.00230 0.00185
Cs2 -0.00072 0.00033 -0.00001
Cs3 0.00063 0.00022 -0.00077
Au1 -0.00048 -0.00110 0.00041
Au2 0.00079 0.00137 -0.00034
Hg1 0.04927 0.04452 0.04091
Hg2 0.00025 -0.00006 0.00075
Hg3 -0.00226 0.00099 -0.00086
Hg4 -0.00056 0.00033 0.00076
Hg5 -0.00076 -0.00167 -0.00037
Hg6 -0.00225 -0.00113 -0.00115
Hg7 0.00009 -0.00004 -0.00123
Hg8 -0.00063 -0.00109 -0.00030
Hg9 0.00034 0.00003 0.00186

Cl8 moved by 0.00060 -0.01499 -0.00002
Cl1 0.00040 -0.00033 0.00060
Cl2 0.00045 -0.00058 -0.00096
Cl3 -0.00170 -0.00208 0.00025
Cl4 0.00178 0.00017 0.00263
Cl5 0.00048 0.00011 -0.00025
Cl6 -0.00125 -0.00406 -0.00059
Cl7 -0.00054 -0.00024 -0.00012
Cl8 0.04897 0.04976 0.03448
Cl9 -0.00048 -0.00123 -0.00102
Cl10 0.00142 0.00607 0.00118
Cl11 0.00369 0.00166 0.00174
Cl12 0.00150 0.00234 -0.00312
Cl13 0.00186 0.00034 0.00087
Cl14 0.00068 0.00007 -0.00024
Cl15 0.00123 -0.00068 0.00055
Cl16 -0.00124 -0.00058 0.00015
Cl17 -0.00079 -0.00039 -0.00121
Cl18 -0.00345 -0.00346 0.00198
Cl19 -0.00012 0.00113 -0.00046
Cl20 0.00412 0.00070 0.00129
Cl21 -0.00169 -0.00105 0.00273
Cl22 -0.00100 0.00049 -0.00049
Cl23 -0.00015 -0.00057 0.00114
Cl24 0.00064 0.00080 0.00066
Cl25 -0.00069 0.00028 -0.00002
Cl26 -0.00242 -0.00029 -0.00157
Cl27 0.00012 -0.00020 -0.00001
K1 0.00020 0.00097 -0.00060
K2 -0.00367 -0.00422 0.00759
K3 0.00120 0.00064 0.00109
K4 -0.00020 0.00050 -0.00098
Cs1 0.00440 -0.00174 -0.00231
Cs2 -0.00069 0.00020 0.00014
Cs3 0.00067 0.00010 -0.00014
Au1 0.00121 0.00068 -0.00057
Au2 0.00084 0.00139 -0.00036
Hg1 -0.04907 -0.04395 -0.04340
Hg2 0.00063 0.00009 0.00131
Hg3 -0.00225 -0.00046 0.00076
Hg4 -0.00047 0.00023 -0.00030
Hg5 -0.00072 -0.00087 0.00017
Hg6 -0.00237 -0.00124 -0.00098
Hg7 -0.00056 -0.00077 -0.00035
Hg8 -0.00037 0.00112 0.00002
Hg9 -0.00059 -0.00088 -0.00128

Cl8 moved by -0.00184 -0.00302 0.01458
Cl1 0.00023 -0.00037 0.00097
Cl2 0.00046 0.00024 -0.00097
Cl3 -0.00180 -0.00221 0.00064
Cl4 0.00213 0.00015 0.00396
Cl5 0.00093 0.00021 0.00035
Cl6 -0.00164 -0.00035 -0.00024
Cl7 -0.00048 -0.00009 0.00036
Cl8 -0.03457 -0.01923 -0.06796
Cl9 -0.00034 -0.00109 -0.00049
Cl10 0.00069 0.00086 -0.00308
Cl11 0.00403 0.00182 0.00267
Cl12 -0.00315 0.00226 0.00642
Cl13 0.00207 0.00003 0.00085
Cl14 0.00099 0.00037 0.00002
Cl15 0.00195 -0.00089 0.00069
Cl16 -0.00097 -0.00024 0.00030
Cl17 -0.00109 -0.00044 -0.00104
Cl18 -0.00429 -0.00441 0.00079
Cl19 -0.00051 0.00100 0.00047
Cl20 0.00392 -0.00055 -0.00080
Cl21 0.00015 -0.00186 -0.00074
Cl22 0.00421 0.00092 0.00160
Cl23 -0.00019 -0.00037 0.00037
Cl24 0.00048 0.00086 0.00117
Cl25 -0.00101 0.00009 -0.00075
Cl26 -0.00297 -0.00055 -0.00140
Cl27 -0.00080 0.00012 0.00113
K1 0.00016 0.00063 -0.00129
K2 -0.00567 -0.00809 0.01501
K3 0.00055 -0.00119 0.00161
K4 -0.00020 0.00036 -0.00077
Cs1 -0.00278 0.00201 0.00271
Cs2 -0.00074 0.00030 -0.00073
Cs3 0.00043 0.00007 -0.00118
Au1 0.00052 -0.00032 -0.00005
Au2 0.00088 0.00157 -0.00033
Hg1 0.04383 0.03041 0.04404
Hg2 0.00029 -0.00023 0.00027
Hg3 -0.00168 0.00025 -0.00024
Hg4 -0.00099 0.00003 -0.00038
Hg5 -0.00061 -0.00215 -0.00058
Hg6 -0.00246 -0.00148 -0.00227
Hg7 0.00054 0.00007 -0.00267
Hg8 -0.00012 0.00080 0.00161
Hg9 -0.00036 0.00071 -0.00005

Cl8 moved by 0.00184 0.00302 -0.01458
Cl1 0.00091 -0.00024 -0.00050
Cl2 0.00034 -0.00009 -0.00079
Cl3 -0.00156 -0.00192 -0.00012
Cl4 0.00156 0.00013 0.00189
Cl5 0.00044 0.00010 -0.00044
Cl6 -0.00118 -0.00169 0.00033
Cl7 -0.00060 -0.00029 -0.00041
Cl8 0.03015 0.01660 0.06624
Cl9 -0.00057 -0.00128 -0.00146
Cl10 0.00218 0.00147 0.00630
Cl11 0.00316 0.00128 0.00065
Cl12 0.00342 0.00096 -0.00728
Cl13 0.00174 0.00036 0.00058
Cl14 0.00054 0.00000 -0.00037
Cl15 -0.00054 -0.00017 -0.00076
Cl16 -0.00094 -0.00056 0.00014
Cl17 -0.00057 -0.00030 -0.00167
Cl18 0.00306 0.00435 -0.00523
Cl19 0.00003 0.00063 -0.00086
Cl20 -0.00149 0.00452 0.00050
Cl21 0.00240 0.00035 0.00140
Cl22 -0.00030 0.00012 0.00028
Cl23 -0.00019 -0.00020 0.00196
Cl24 0.00075 0.00082 0.00041
Cl25 -0.00012 0.00115 0.00077
Cl26 -0.00222 -0.00038 -0.00181
Cl27 0.00053 -0.00060 -0.00009
K1 0.00025 0.00084 -0.00016
K2 0.00327 0.00745 -0.01435
K3 0.00107 0.00020 0.00024
K4 -0.00033 0.00023 -0.00046
Cs1 0.00406 -0.00150 -0.00313
Cs2 -0.00067 0.00023 0.00085
Cs3 0.00087 0.00025 0.00027
Au1 0.00020 -0.00009 -0.00011
Au2 0.00074 0.00119 -0.00038
Hg1 -0.04329 -0.03052 -0.04548
Hg2 0.00060 0.00026 0.00179
Hg3 -0.00281 0.00027 0.00016
Hg4 -0.00004 0.00052 0.00083
Hg5 -0.00087 -0.00038 0.00037
Hg6 -0.00217 -0.00090 0.00012
Hg7 -0.00102 -0.00089 0.00110
Hg8 -0.00089 -0.00075 -0.00187
Hg9 0.00009 -0.00156 0.00058

Cl9 moved by 0.01500 -0.00004 0.00002
Cl1 0.00832 0.00187 -0.00537
Cl2 0.00035 0.00010 -0.00097
Cl3 -0.00237 -0.00109 0.00060
Cl4 0.00244 0.00003 0.00294
Cl5 0.00065 0.00010 0.00006
Cl6 -0.00142 -0.00104 0.00026
Cl7 0.00045 0.00227 -0.00294
Cl8 -0.00269 -0.00190 -0.00034
Cl9 -0.09866 -0.04379 -0.05941
Cl10 0.00162 0.00130 0.00180
Cl11 -0.00096 0.00075 0.00134
Cl12 0.00038 0.00178 -0.00045
Cl13 0.00482 -0.00026 0.00237
Cl14 0.00558 0.00127 0.00148
Cl15 0.00066 -0.00047 0.00007
Cl16 -0.00039 -0.00177 -0.00165
Cl17 -0.00069 -0.00038 -0.00146
Cl18 -0.00091 -0.00007 -0.00274
Cl19 -0.00238 0.00048 0.00182
Cl20 0.00120 0.00197 -0.00001
Cl21 0.00120 -0.00069 0.00054
Cl22 0.00202 0.00049 0.00112
Cl23 -0.00021 -0.00025 0.00129
Cl24 0.00427 -0.00270 0.00097
Cl25 -0.00048 0.00067 0.00016
Cl26 -0.00301 -0.00036 -0.00194
Cl27 -0.00024 -0.00031 0.00043
K1 -0.00021 0.00067 -0.00084
K2 -0.00118 -0.00006 -0.00058
K3 0.00078 -0.00045 0.00081
K4 0.00078 0.00150 -0.00361
Cs1 0.00063 0.00020 -0.00033
Cs2 0.00661 -0.00187 -0.00340
Cs3 0.00064 -0.00080 -0.00052
Au1 0.00030 -0.00012 -0.00006
Au2 0.00121 0.00179 -0.00044
Hg1 0.00053 0.00018 -0.00102
Hg2 0.00167 0.00016 0.00193
Hg3 -0.00204 0.00044 -0.00036
Hg4 -0.00028 0.00004 0.00004
Hg5 -0.00217 -0.00065 0.00091
Hg6 0.07607 0.04377 0.06683
Hg7 -0.00024 -0.00143 -0.00039
Hg8 -0.00055 -0.00005 -0.00036
Hg9 -0.00209 -0.00134 0.00142

Cl9 moved by -0.01500 0.00004 -0.00002
Cl1 -0.00728 -0.00253 0.00588
Cl2 0.00044 0.00004 -0.00079
Cl3 -0.00100 -0.00303 -0.00009
Cl4 0.00126 0.00025 0.00291
Cl5 0.00073 0.00021 -0.00016
Cl6 -0.00140 -0.00102 -0.00018
Cl7 -0.00153 -0.00261 0.00284
Cl8 -0.00281 -0.00196 -0.00060
Cl9 0.09971 0.04382 0.06119
Cl10 0.00137 0.00114 0.00142
Cl11 0.00806 0.00221 0.00178
Cl12 -0.00011 0.00147 -0.00035
Cl13 -0.00098 0.00062 -0.00091
Cl14 -0.00389 -0.00084 -0.00175
Cl15 0.00073 -0.00057 -0.00015
Cl16 -0.00148 0.00098 0.00211
Cl17 -0.00097 -0.00037 -0.00126
Cl18 -0.00043 -0.00012 -0.00163
Cl19 0.00187 0.00115 -0.00218
Cl20 0.00121 0.00203 -0.00030
Cl21 0.00134 -0.00082 0.00017
Cl22 0.00187 0.00055 0.00075
Cl23 -0.00017 -0.00032 0.00103
Cl24 -0.00309 0.00442 0.00058
Cl25 -0.00064 0.00057 -0.00014
Cl26 -0.00218 -0.00056 -0.00127
Cl27 -0.00002 -0.00017 0.00060
K1 0.00062 0.00081 -0.00059
K2 -0.00093 -0.00007 0.00031
K3 0.00084 -0.00053 0.00102
K4 -0.00127 -0.00090 0.00236
Cs1 0.00059 0.00035 -0.00010
Cs2 -0.00759 0.00226 0.00332
Cs3 0.00067 0.00111 -0.00038
Au1 0.00042 -0.00030 -0.00010
Au2 0.00041 0.00097 -0.00026
Hg1 0.00089 0.00038 -0.00042
Hg2 -0.00077 -0.00011 0.00014
Hg3 -0.00245 0.00008 0.00028
Hg4 -0.00074 0.00051 0.00040
Hg5 0.00066 -0.00188 -0.00111
Hg6 -0.08307 -0.04837 -0.07242
Hg7 -0.00025 0.00060 -0.00117
Hg8 -0.00046 0.00010 0.00008
Hg9 0.00183 0.00046 -0.00086

Cl9 moved by -0.00060 0.01499 0.00002
Cl1 0.00377 -0.00038 -0.00237
Cl2 0.00052 0.00022 -0.00118
Cl3 -0.00174 0.00085 0.00087
Cl4 0.00191 0.00036 0.00295
Cl5 0.00080 0.00008 -0.00009
Cl6 -0.00151 -0.00111 0.00030
Cl7 0.00166 0.00246 -0.00350
Cl8 -0.00271 -0.00188 -0.00036
Cl9 -0.04001 -0.03994 -0.03822
Cl10 0.00158 0.00132 0.00176
Cl11 0.00262 -0.00303 0.00144
Cl12 0.00008 0.00232 -0.00033
Cl13 0.00095 0.00063 -0.00021
Cl14 0.00299 0.00037 0.00043
Cl15 0.00072 -0.00045 0.00009
Cl16 -0.00319 0.00095 0.00232
Cl17 -0.00073 -0.00021 -0.00126
Cl18 -0.00081 -0.00015 -0.00241
Cl19 -0.00165 -0.00019 0.00245
Cl20 0.00121 0.00195 -0.00014
Cl21 0.00120 -0.00067 0.00054
Cl22 0.00207 0.00048 0.00120
Cl23 -0.00015 -0.00029 0.00121
Cl24 -0.00073 0.00146 0.00003
Cl25 -0.00054 0.00067 0.00005
Cl26 -0.00231 0.00023 -0.00189
Cl27 -0.00025 -0.00039 0.00050
K1 0.00011 0.00058 -0.00044
K2 -0.00109 -0.00013 -0.00046
K3 0.00078 -0.00045 0.00090
K4 0.00061 0.00165 -0.00376
Cs1 0.00062 0.00007 -0.00041
Cs2 -0.00475 0.00169 0.00215
Cs3 0.00066 -0.00040 -0.00062
Au1 0.00043 -0.00010 -0.00011
Au2 0.00017 0.00074 0.00022
Hg1 0.00061 0.00008 -0.00094
Hg2 0.00103 0.00029 0.00258
Hg3 -0.00204 0.00052 -0.00043
Hg4 -0.00041 -0.00004 -0.00015
Hg5 -0.00055 -0.00078 0.00011
Hg6 0.03964 0.03253 0.03744
Hg7 -0.00070 -0.00135 -0.00086
Hg8 -0.00058 -0.00006 -0.00021
Hg9 -0.00027 -0.00048 0.00081

Cl9 moved by 0.00060 -0.01499 -0.00002
Cl1 -0.00259 -0.00022 0.00279
Cl2 0.00027 -0.00007 -0.00058
Cl3 -0.00163 -0.00499 -0.00037
Cl4 0.00178 -0.00008 0.00289
Cl5 0.00058 0.00023 -0.00001
Cl6 -0.00131 -0.00094 -0.00021
Cl7 -0.00267 -0.00280 0.00337
Cl8 -0.00278 -0.00198 -0.00058
Cl9 0.03985 0.03711 0.03703
Cl10 0.00141 0.00113 0.00146
Cl11 0.00442 0.00613 0.00177
Cl12 0.00019 0.00094 -0.00047
Cl13 0.00288 -0.00025 0.00164
Cl14 -0.00142 0.00000 -0.00078
Cl15 0.00067 -0.00059 -0.00016
Cl16 0.00123 -0.00173 -0.00183
Cl17 -0.00093 -0.00053 -0.00145
Cl18 -0.00053 -0.00005 -0.00197
Cl19 0.00114 0.00182 -0.00279
Cl20 0.00120 0.00205 -0.00017
Cl21 0.00134 -0.00083 0.00016
Cl22 0.00181 0.00056 0.00068
Cl23 -0.00023 -0.00028 0.00112
Cl24 0.00194 0.00020 0.00152
Cl25 -0.00059 0.00057 -0.00002
Cl26 -0.00289 -0.00117 -0.00131
Cl27 -0.00001 -0.00009 0.00053
K1 0.00031 0.00090 -0.00099
K2 -0.00103 -0.00001 0.00019
K3 0.00084 -0.00053 0.00093
K4 -0.00114 -0.00102 0.00253
Cs1 0.00060 0.00048 -0.00002
Cs2 0.00337 -0.00113 -0.00204
Cs3 0.00065 0.00077 -0.00028
Au1 0.00030 -0.00032 -0.00005
Au2 0.00146 0.00203 -0.00092
Hg1 0.00082 0.00047 -0.00050
Hg2 -0.00014 -0.00024 -0.00050
Hg3 -0.00245 0.00000 0.00035
Hg4 -0.00062 0.00059 0.00059
Hg5 -0.00094 -0.00175 -0.00030
Hg6 -0.04498 -0.03463 -0.04025
Hg7 0.00023 0.00052 -0.00070
Hg8 -0.00043 0.00011 -0.00008
Hg9 0.00001 -0.00039 -0.00023

Cl9 moved by -0.00184 -0.00302 0.01458
Cl1 -0.00074 -0.00130 -0.00124
Cl2 0.00002 -0.00011 -0.00009
Cl3 -0.00177 -0.00099 0.00005
Cl4 0.00186 -0.00003 0.00218
Cl5 0.00089 -0.00011 0.00004
Cl6 -0.00151 -0.00101 0.00050
Cl7 -0.00359 -0.00358 0.00215
Cl8 -0.00265 -0.00189 0.00000
Cl9 -0.03728 -0.02593 -0.07321
Cl10 0.00163 0.00133 0.00195
Cl11 0.00217 0.00148 -0.00314
Cl12 0.00014 0.00175 -0.00035
Cl13 0.00397 -0.00038 0.00206
Cl14 0.00338 0.00083 0.00017
Cl15 0.00108 -0.00026 0.00056
Cl16 -0.00335 0.00147 0.00192
Cl17 -0.00100 -0.00017 -0.00128
Cl18 -0.00089 -0.00010 -0.00200
Cl19 -0.00430 0.00126 0.00790
Cl20 0.00126 0.00183 0.00036
Cl21 0.00093 -0.00049 0.00115
Cl22 0.00242 0.00043 0.00194
Cl23 -0.00001 -0.00007 0.00195
Cl24 0.00273 -0.00081 -0.00012
Cl25 -0.00045 0.00072 0.00059
Cl26 -0.00328 -0.00119 -0.00207
Cl27 -0.00053 -0.00033 0.00071
K1 0.00031 0.00083 -0.00079
K2 -0.00114 -0.00015 -0.00081
K3 0.00070 -0.00046 0.00022
K4 -0.00206 -0.00224 0.00781
Cs1 0.00059 0.00014 -0.00103
Cs2 -0.00575 0.00200 0.00371
Cs3 0.00044 -0.00060 0.00042
Au1 0.00029 -0.00008 -0.00005
Au2 0.00073 0.00125 -0.00034
Hg1 0.00068 0.00016 -0.00164
Hg2 0.00010 0.00153 0.00067
Hg3 -0.00160 0.00072 -0.00195
Hg4 -0.00025 -0.00104 -0.00083
Hg5 -0.00053 -0.00139 0.00086
Hg6 0.04739 0.02772 0.05177
Hg7 0.00037 0.00024 0.00094
Hg8 -0.00053 -0.00019 -0.00148
Hg9 -0.00083 -0.00080 -0.00016

Cl9 moved by 0.00184 0.00302 -0.01458
Cl1 0.00189 0.00068 0.00163
Cl2 0.00077 0.00026 -0.00166
Cl3 -0.00160 -0.00312 0.00046
Cl4 0.00183 0.00031 0.00365
Cl5 0.00049 0.00042 -0.00014
Cl6 -0.00131 -0.00105 -0.00041
Cl7 0.00261 0.00329 -0.00225
Cl8 -0.00284 -0.00197 -0.00093
Cl9 0.03777 0.02470 0.07114
Cl10 0.00136 0.00112 0.00128
Cl11 0.00486 0.00152 0.00644
Cl12 0.00013 0.00150 -0.00045
Cl13 -0.00012 0.00075 -0.00062
Cl14 -0.00181 -0.00045 -0.00054
Cl15 0.00031 -0.00078 -0.00064
Cl16 0.00139 -0.00223 -0.00145
Cl17 -0.00065 -0.00058 -0.00143
Cl18 -0.00046 -0.00010 -0.00238
Cl19 0.00384 0.00034 -0.00838
Cl20 0.00116 0.00217 -0.00066
Cl21 0.00161 -0.00101 -0.00044
Cl22 0.00147 0.00061 -0.00007
Cl23 -0.00037 -0.00049 0.00039
Cl24 -0.00148 0.00247 0.00169
Cl25 -0.00068 0.00052 -0.00057
Cl26 -0.00192 0.00026 -0.00116
Cl27 0.00027 -0.00015 0.00033
K1 0.00011 0.00065 -0.00065
K2 -0.00097 0.00001 0.00054
K3 0.00093 -0.00052 0.00161
K4 0.00142 0.00266 -0.00840
Cs1 0.00063 0.00042 0.00060
Cs2 0.00444 -0.00152 -0.00357
Cs3 0.00085 0.00091 -0.00130
Au1 0.00044 -0.00034 -0.00011
Au2 0.00089 0.00152 -0.00036
Hg1 0.00075 0.00040 0.00020
Hg2 0.00078 -0.00148 0.00136
Hg3 -0.00289 -0.00021 0.00186
Hg4 -0.00077 0.00159 0.00127
Hg5 -0.00096 -0.00114 -0.00104
Hg6 -0.05339 -0.03101 -0.05430
Hg7 -0.00085 -0.00107 -0.00248
Hg8 -0.00048 0.00024 0.00119
Hg9 0.00057 -0.00008 0.00074

Cl10 moved by 0.01500 -0.00004 0.00002
Cl1 0.00077 -0.00008 0.00021
Cl2 0.00039 0.00010 -0.00099
Cl3 -0.00165 -0.00209 0.00036
Cl4 0.00149 0.00013 0.00234
Cl5 0.00077 0.00018 0.00006
Cl6 0.00258 -0.00462 0.00046
Cl7 -0.00052 -0.00012 0.00015
Cl8 -0.00736 -0.00202 -0.00177
Cl9 -0.00033 -0.00110 -0.00080
Cl10 -0.10394 -0.06121 -0.05738
Cl11 0.00365 0.00158 0.00176
Cl12 0.00734 0.00327 -0.00643
Cl13 0.00153 0.00024 0.00042
Cl14 0.00109 -0.00063 -0.00132
Cl15 0.00063 -0.00057 -0.00015
Cl16 0.00445 0.00100 0.00231
Cl17 -0.00080 -0.00040 -0.00123
Cl18 -0.00016 -0.00017 -0.00222
Cl19 -0.00031 0.00088 -0.00004
Cl20 0.00038 0.00315 0.00013
Cl21 -0.00106 -0.00143 0.00172
Cl22 0.00221 0.00048 0.00092
Cl23 0.00194 0.00355 -0.00218
Cl24 0.00061 0.00081 0.00097
Cl25 -0.00062 0.00057 0.00011
Cl26 -0.00054 -0.00034 -0.00052
Cl27 -0.00022 -0.00021 0.00059
K1 0.00020 0.00078 -0.00079
K2 -0.00099 0.00010 -0.00054
K3 0.00036 -0.00062 0.00079
K4 -0.00051 -0.00057 -0.00072
Cs1 0.00705 -0.00148 -0.00284
Cs2 -0.00067 0.00019 -0.00002
Cs3 0.00070 0.00084 -0.00317
Au1 0.00085 0.00005 -0.00006
Au2 0.00076 0.00145 -0.00032
Hg1 0.08790 0.06218 0.06813
Hg2 0.00034 -0.00004 0.00089
Hg3 -0.00206 0.00015 -0.00018
Hg4 -0.00032 0.00041 -0.00003
Hg5 -0.00219 -0.00046 0.00077
Hg6 -0.00248 -0.00128 -0.00131
Hg7 -0.00192 -0.00128 0.00035
Hg8 0.00076 -0.00001 0.00094
Hg9 -0.00006 -0.00137 0.00065

Cl10 moved by -0.01500 0.00004 -0.00002
Cl1 0.00037 -0.00054 0.00025
Cl2 0.00041 0.00005 -0.00077
Cl3 -0.00171 -0.00204 0.00015
Cl4 0.00220 0.00014 0.00350
Cl5 0.00061 0.00013 -0.00016
Cl6 -0.00533 0.00250 -0.00035
Cl7 -0.00055 -0.00026 -0.00019
Cl8 0.00192 -0.00168 0.00102
Cl9 -0.00058 -0.00127 -0.00115
Cl10 0.10472 0.06055 0.05707
Cl11 0.00352 0.00151 0.00155
Cl12 -0.00699 0.00002 0.00558
Cl13 0.00227 0.00014 0.00100
Cl14 0.00040 0.00099 0.00095
Cl15 0.00076 -0.00048 0.00007
Cl16 -0.00655 -0.00187 -0.00196
Cl17 -0.00086 -0.00035 -0.00149
Cl18 -0.00119 -0.00003 -0.00215
Cl19 -0.00016 0.00075 -0.00035
Cl20 0.00203 0.00084 -0.00045
Cl21 0.00362 -0.00008 -0.00106
Cl22 0.00169 0.00056 0.00096
Cl23 -0.00233 -0.00419 0.00458
Cl24 0.00062 0.00087 0.00059
Cl25 -0.00051 0.00068 -0.00009
Cl26 -0.00467 -0.00057 -0.00272
Cl27 -0.00004 -0.00027 0.00044
K1 0.00022 0.00069 -0.00064
K2 -0.00112 -0.00022 0.00027
K3 0.00127 -0.00036 0.00104
K4 -0.00003 0.00117 -0.00051
Cs1 -0.00625 0.00217 0.00259
Cs2 -0.00074 0.00033 0.00014
Cs3 0.00057 -0.00054 0.00235
Au1 -0.00011 -0.00048 -0.00010
Au2 0.00086 0.00130 -0.00038
Hg1 -0.08382 -0.05860 -0.06635
Hg2 0.00055 0.00008 0.00118
Hg3 -0.00244 0.00038 0.00010
Hg4 -0.00072 0.00015 0.00048
Hg5 0.00075 -0.00207 -0.00098
Hg6 -0.00214 -0.00110 -0.00083
Hg7 0.00145 0.00046 -0.00190
Hg8 -0.00179 0.00004 -0.00122
Hg9 -0.00018 0.00050 -0.00008

Cl10 moved by -0.00060 0.01499 0.00002
Cl1 0.00048 0.00042 0.00034
Cl2 0.00059 0.00023 -0.00127
Cl3 -0.00167 -0.00211 0.00031
Cl4 0.00168 0.00012 0.00270
Cl5 0.00071 0.00019 -0.00003
Cl6 -0.00309 -0.00054 -0.00078
Cl7 -0.00050 -0.00022 -0.00006
Cl8 -0.00389 -0.00685 -0.00187
Cl9 -0.00038 -0.00109 -0.00085
Cl10 -0.05618 -0.05375 -0.04261
Cl11 0.00363 0.00160 0.00177
Cl12 0.00342 0.00133 -0.00340
Cl13 0.00217 0.00065 0.00047
Cl14 -0.00063 0.00092 0.00106
Cl15 0.00055 -0.00067 -0.00007
Cl16 0.00211 -0.00007 0.00116
Cl17 -0.00071 -0.00044 -0.00108
Cl18 -0.00065 0.00013 -0.00216
Cl19 -0.00034 0.00089 0.00000
Cl20 0.00104 0.00592 0.00039
Cl21 -0.00035 -0.00230 0.00340
Cl22 0.00222 0.00066 0.00113
Cl23 0.00358 0.00393 -0.00277
Cl24 0.00052 0.00074 0.00105
Cl25 -0.00043 0.00051 -0.00004
Cl26 -0.00294 -0.00033 -0.00216
Cl27 -0.00014 -0.00018 0.00062
K1 0.00018 0.00077 -0.00072
K2 -0.00107 0.00011 -0.00044
K3 0.00071 -0.00072 0.00125
K4 -0.00044 -0.00081 -0.00073
Cs1 -0.00336 0.00177 0.00165
Cs2 -0.00070 0.00009 -0.00013
Cs3 0.00114 0.00085 -0.00460
Au1 -0.00048 -0.00079 0.00053
Au2 0.00086 0.00149 -0.00037
Hg1 0.05880 0.05096 0.04754
Hg2 0.00040 -0.00008 0.00102
Hg3 -0.00219 0.00001 -0.00043
Hg4 -0.00024 0.00052 -0.00019
Hg5 -0.00095 -0.00062 0.00001
Hg6 -0.00239 -0.00134 -0.00131
Hg7 -0.00038 -0.00066 -0.00018
Hg8 -0.00019 0.00011 0.00162
Hg9 -0.00051 -0.00136 0.00022

Cl10 moved by 0.00060 -0.01499 -0.00002
Cl1 0.00066 -0.00105 0.00011
Cl2 0.00020 -0.00008 -0.00048
Cl3 -0.00170 -0.00201 0.00020
Cl4 0.00201 0.00016 0.00315
Cl5 0.00066 0.00012 -0.00007
Cl6 0.00032 -0.00149 0.00088
Cl7 -0.00058 -0.00017 0.00001
Cl8 -0.00146 0.00296 0.00105
Cl9 -0.00053 -0.00128 -0.00111
Cl10 0.05745 0.05603 0.04430
Cl11 0.00354 0.00150 0.00154
Cl12 -0.00318 0.00191 0.00264
Cl13 0.00164 -0.00026 0.00095
Cl14 0.00218 -0.00056 -0.00144
Cl15 0.00084 -0.00038 -0.00001
Cl16 -0.00408 -0.00072 -0.00072
Cl17 -0.00095 -0.00031 -0.00164
Cl18 -0.00069 -0.00033 -0.00221
Cl19 -0.00014 0.00074 -0.00040
Cl20 0.00137 -0.00191 -0.00069
Cl21 0.00291 0.00079 -0.00275
Cl22 0.00166 0.00038 0.00074
Cl23 -0.00408 -0.00458 0.00520
Cl24 0.00071 0.00094 0.00051
Cl25 -0.00069 0.00074 0.00006
Cl26 -0.00226 -0.00059 -0.00106
Cl27 -0.00012 -0.00030 0.00041
K1 0.00024 0.00070 -0.00071
K2 -0.00105 -0.00024 0.00017
K3 0.00092 -0.00026 0.00058
K4 -0.00008 0.00141 -0.00049
Cs1 0.00455 -0.00125 -0.00206
Cs2 -0.00070 0.00044 0.00026
Cs3 0.00015 -0.00059 0.00374
Au1 0.00120 0.00036 -0.00070
Au2 0.00076 0.00127 -0.00034
Hg1 -0.05567 -0.05006 -0.04766
Hg2 0.00049 0.00012 0.00104
Hg3 -0.00231 0.00051 0.00035
Hg4 -0.00079 0.00004 0.00065
Hg5 -0.00052 -0.00192 -0.00022
Hg6 -0.00223 -0.00103 -0.00082
Hg7 -0.00010 -0.00016 -0.00140
Hg8 -0.00082 -0.00008 -0.00191
Hg9 0.00025 0.00051 0.00035

Cl10 moved by -0.00184 -0.00302 0.01458
Cl1 0.00062 -0.00026 0.00022
Cl2 -0.00002 -0.00011 -0.00014
Cl3 -0.00153 -0.00234 0.00089
Cl4 0.00159 0.00010 0.00310
Cl5 0.00078 0.00022 0.00044
Cl6 0.00042 -0.00228 -0.00066
Cl7 -0.00036 0.00020 0.00100
Cl8 -0.00204 -0.00050 -0.00461
Cl9 -0.00030 -0.00106 -0.00064
Cl10 -0.02924 -0.02445 -0.06308
Cl11 0.00371 0.00158 0.00209
Cl12 -0.00147 0.00070 -0.00081
Cl13 0.00140 -0.00028 0.00025
Cl14 -0.00052 0.00107 0.00058
Cl15 0.00038 -0.00061 0.00014
Cl16 0.00157 0.00033 0.00072
Cl17 -0.00044 -0.00053 -0.00039
Cl18 -0.00073 -0.00023 -0.00287
Cl19 -0.00058 0.00111 0.00058
Cl20 0.00112 0.00284 -0.00044
Cl21 -0.00223 -0.00032 0.00952
Cl22 0.00197 0.00066 0.00107
Cl23 -0.00430 -0.00460 0.00278
Cl24 0.00056 0.00087 0.00110
Cl25 -0.00034 0.00034 0.00011
Cl26 -0.00168 -0.00064 -0.00098
Cl27 0.00010 0.00001 0.00100
K1 0.00013 0.00076 -0.00137
K2 -0.00143 -0.00010 -0.00079
K3 0.00084 -0.00048 0.00081
K4 -0.00045 -0.00011 -0.00004
Cs1 -0.00373 0.00178 0.00262
Cs2 -0.00070 0.00019 -0.00057
Cs3 -0.00089 -0.00321 0.01428
Au1 0.00042 -0.00048 -0.00003
Au2 0.00073 0.00146 -0.00032
Hg1 0.04168 0.02992 0.03785
Hg2 0.00029 -0.00019 -0.00017
Hg3 -0.00204 -0.00067 -0.00093
Hg4 0.00027 0.00062 -0.00167
Hg5 -0.00063 -0.00134 0.00070
Hg6 -0.00237 -0.00126 -0.00189
Hg7 -0.00058 -0.00049 -0.00119
Hg8 -0.00033 0.00166 0.00002
Hg9 0.00039 0.00013 0.00174

Cl10 moved by 0.00184 0.00302 -0.01458
Cl1 0.00052 -0.00036 0.00024
Cl2 0.00081 0.00027 -0.00163
Cl3 -0.00184 -0.00178 -0.00039
Cl4 0.00211 0.00018 0.00275
Cl5 0.00059 0.00010 -0.00055
Cl6 -0.00326 0.00025 0.00074
Cl7 -0.00072 -0.00060 -0.00106
Cl8 -0.00332 -0.00326 0.00371
Cl9 -0.00061 -0.00131 -0.00132
Cl10 0.03171 0.02621 0.06727
Cl11 0.00346 0.00151 0.00122
Cl12 0.00172 0.00256 0.00008
Cl13 0.00241 0.00067 0.00118
Cl14 0.00207 -0.00072 -0.00095
Cl15 0.00100 -0.00044 -0.00023
Cl16 -0.00354 -0.00115 -0.00027
Cl17 -0.00121 -0.00022 -0.00233
Cl18 -0.00061 0.00003 -0.00150
Cl19 0.00010 0.00052 -0.00098
Cl20 0.00129 0.00113 0.00012
Cl21 0.00476 -0.00113 -0.00865
Cl22 0.00191 0.00038 0.00079
Cl23 0.00382 0.00394 -0.00045
Cl24 0.00068 0.00080 0.00047
Cl25 -0.00079 0.00090 -0.00010
Cl26 -0.00353 -0.00028 -0.00224
Cl27 -0.00036 -0.00049 0.00003
K1 0.00029 0.00071 -0.00006
K2 -0.00068 -0.00003 0.00053
K3 0.00079 -0.00050 0.00103
K4 -0.00008 0.00071 -0.00120
Cs1 0.00489 -0.00120 -0.00306
Cs2 -0.00071 0.00034 0.00070
Cs3 0.00225 0.00370 -0.01606
Au1 0.00032 0.00005 -0.00013
Au2 0.00089 0.00131 -0.00038
Hg1 -0.03972 -0.02888 -0.03962
Hg2 0.00060 0.00022 0.00225
Hg3 -0.00245 0.00118 0.00087
Hg4 -0.00130 -0.00006 0.00213
Hg5 -0.00083 -0.00120 -0.00092
Hg6 -0.00225 -0.00111 -0.00024
Hg7 0.00011 -0.00033 -0.00038
Hg8 -0.00065 -0.00163 -0.00024
Hg9 -0.00065 -0.00100 -0.00119

Cl11 moved by 0.01500 -0.00004 0.00002
Cl1 -0.00161 -0.00071 0.00215
Cl2 0.00063 0.00041 -0.00098
Cl3 0.00306 -0.00802 0.00089
Cl4 0.00263 0.00281 0.00020
Cl5 0.00027 0.00034 -0.00042
Cl6 -0.00146 -0.00100 0.00016
Cl7 0.00016 -0.00027 0.00008
Cl8 -0.00277 -0.00204 -0.00005
Cl9 -0.00494 -0.00219 -0.00307
Cl10 0.00156 0.00127 0.00176
Cl11 -0.10221 -0.04604 -0.06745
Cl12 0.00010 0.00163 -0.00043
Cl13 0.00180 0.00017 0.00061
Cl14 0.00091 0.00019 -0.00026
Cl15 0.00038 -0.00073 -0.00028
Cl16 -0.00108 -0.00038 0.00029
Cl17 0.00469 0.00060 0.00078
Cl18 -0.00064 -0.00012 -0.00194
Cl19 0.00790 0.00255 -0.00637
Cl20 0.00124 0.00198 -0.00009
Cl21 0.00146 -0.00075 0.00063
Cl22 0.00183 0.00066 0.00051
Cl23 -0.00013 -0.00024 0.00125
Cl24 -0.00075 0.00185 0.00123
Cl25 -0.00033 0.00085 0.00035
Cl26 -0.00263 -0.00052 -0.00149
Cl27 0.00222 -0.00061 0.00165
K1 0.00003 -0.00006 -0.00063
K2 -0.00125 0.00029 0.00181
K3 0.00089 -0.00058 0.00088
K4 -0.00026 0.00038 -0.00101
Cs1 0.00062 0.00031 -0.00035
Cs2 0.00549 -0.00155 -0.00319
Cs3 0.00027 0.00004 -0.00065
Au1 0.00035 -0.00018 -0.00008
Au2 0.00164 0.00179 -0.00054
Hg1 0.00060 0.00020 -0.00108
Hg2 0.00045 -0.00102 0.00139
Hg3 -0.00409 -0.00059 0.00099
Hg4 -0.00201 0.00186 0.00054
Hg5 -0.00054 -0.00144 -0.00023
Hg6 0.08530 0.04946 0.07297
Hg7 0.00092 -0.00024 0.00000
Hg8 -0.00082 -0.00012 -0.00043
Hg9 0.00016 -0.00024 -0.00011

Cl11 moved by -0.01500 0.00004 -0.00002
Cl1 0.00278 0.00010 -0.00173
Cl2 0.00016 -0.00027 -0.00078
Cl3 -0.00634 0.00379 -0.00035
Cl4 0.00106 -0.00258 0.00568
Cl5 0.00111 -0.00003 0.00031
Cl6 -0.00135 -0.00105 -0.00008
Cl7 -0.00124 -0.00011 -0.00014
Cl8 -0.00273 -0.00182 -0.00089
Cl9 0.00408 -0.00005 0.00130
Cl10 0.00143 0.00117 0.00146
Cl11 0.10668 0.04651 0.06677
Cl12 0.00017 0.00162 -0.00037
Cl13 0.00202 0.00021 0.00082
Cl14 0.00063 0.00019 -0.00009
Cl15 0.00099 -0.00032 0.00019
Cl16 -0.00084 -0.00043 0.00015
Cl17 -0.00652 -0.00141 -0.00358
Cl18 -0.00071 -0.00008 -0.00244
Cl19 -0.00828 -0.00088 0.00591
Cl20 0.00117 0.00201 -0.00022
Cl21 0.00109 -0.00076 0.00007
Cl22 0.00205 0.00038 0.00136
Cl23 -0.00025 -0.00032 0.00108
Cl24 0.00199 -0.00018 0.00033
Cl25 -0.00079 0.00039 -0.00032
Cl26 -0.00256 -0.00040 -0.00173
Cl27 -0.00250 0.00015 -0.00065
K1 0.00038 0.00153 -0.00081
K2 -0.00086 -0.00042 -0.00203
K3 0.00074 -0.00040 0.00096
K4 -0.00027 0.00021 -0.00022
Cs1 0.00060 0.00025 -0.00008
Cs2 -0.00728 0.00222 0.00353
Cs3 0.00103 0.00028 -0.00025
Au1 0.00038 -0.00024 -0.00008
Au2 -0.00001 0.00097 -0.00016
Hg1 0.00082 0.00037 -0.00036
Hg2 0.00045 0.00105 0.00067
Hg3 -0.00040 0.00111 -0.00105
Hg4 0.00101 -0.00132 -0.00008
Hg5 -0.00095 -0.00109 0.00003
Hg6 -0.08692 -0.04930 -0.07145
Hg7 -0.00140 -0.00059 -0.00155
Hg8 -0.00019 0.00017 0.00016
Hg9 -0.00043 -0.00063 0.00069

Cl11 moved by -0.00060 0.01499 0.00002
Cl1 -0.00069 -0.00126 0.00258
Cl2 0.00042 0.00065 -0.00088
Cl3 -0.00476 0.00003 -0.00108
Cl4 0.00400 0.00337 -0.00054
Cl5 0.00094 0.00079 -0.00021
Cl6 -0.00144 -0.00098 0.00017
Cl7 -0.00054 0.00002 -0.00005
Cl8 -0.00278 -0.00205 -0.00024
Cl9 -0.00096 -0.00575 -0.00190
Cl10 0.00153 0.00127 0.00166
Cl11 -0.03903 -0.03539 -0.03710
Cl12 0.00023 0.00164 -0.00062
Cl13 0.00183 0.00006 0.00078
Cl14 0.00087 0.00029 -0.00009
Cl15 0.00023 -0.00052 0.00024
Cl16 -0.00087 -0.00032 0.00034
Cl17 0.00194 -0.00010 -0.00022
Cl18 -0.00060 -0.00012 -0.00189
Cl19 0.00296 0.00054 -0.00288
Cl20 0.00122 0.00199 -0.00013
Cl21 0.00130 -0.00091 0.00060
Cl22 0.00181 0.00052 0.00076
Cl23 -0.00018 -0.00023 0.00124
Cl24 0.00016 0.00477 0.00183
Cl25 -0.00037 0.00076 0.00024
Cl26 -0.00253 -0.00060 -0.00167
Cl27 -0.00063 -0.00012 -0.00013
K1 -0.00008 -0.00053 -0.00073
K2 -0.00096 -0.00068 -0.00033
K3 0.00083 -0.00069 0.00087
K4 -0.00026 0.00037 -0.00090
Cs1 0.00061 0.00032 -0.00034
Cs2 -0.00452 0.00158 0.00230
Cs3 0.00060 -0.00006 -0.00019
Au1 0.00033 -0.00021 -0.00008
Au2 -0.00013 0.00021 0.00028
Hg1 0.00067 0.00028 -0.00091
Hg2 0.00007 -0.00091 0.00093
Hg3 -0.00234 0.00024 0.00042
Hg4 -0.00054 0.00122 -0.00017
Hg5 -0.00068 -0.00154 -0.00053
Hg6 0.04268 0.03240 0.03855
Hg7 0.00023 -0.00008 0.00063
Hg8 -0.00068 -0.00011 -0.00038
Hg9 0.00012 -0.00017 -0.00020

Cl11 moved by 0.00060 -0.01499 -0.00002
Cl1 0.00186 0.00065 -0.00217
Cl2 0.00038 -0.00051 -0.00088
Cl3 0.00147 -0.00416 0.00162
Cl4 -0.00039 -0.00316 0.00648
Cl5 0.00044 -0.00046 0.00010
Cl6 -0.00138 -0.00108 -0.00009
Cl7 -0.00053 -0.00041 0.00000
Cl8 -0.00272 -0.00181 -0.00071
Cl9 0.00017 0.00337 0.00007
Cl10 0.00146 0.00117 0.00156
Cl11 0.04535 0.03883 0.03947
Cl12 0.00004 0.00161 -0.00018
Cl13 0.00199 0.00033 0.00064
Cl14 0.00066 0.00008 -0.00026
Cl15 0.00117 -0.00053 -0.00033
Cl16 -0.00105 -0.00048 0.00010
Cl17 -0.00366 -0.00064 -0.00253
Cl18 -0.00075 -0.00007 -0.00249
Cl19 -0.00348 0.00108 0.00252
Cl20 0.00119 0.00200 -0.00018
Cl21 0.00124 -0.00059 0.00010
Cl22 0.00208 0.00052 0.00111
Cl23 -0.00020 -0.00033 0.00109
Cl24 0.00108 -0.00306 -0.00024
Cl25 -0.00075 0.00048 -0.00022
Cl26 -0.00266 -0.00032 -0.00154
Cl27 0.00036 -0.00036 0.00116
K1 0.00050 0.00202 -0.00070
K2 -0.00113 0.00054 0.00017
K3 0.00080 -0.00029 0.00097
K4 -0.00027 0.00022 -0.00032
Cs1 0.00061 0.00023 -0.00008
Cs2 0.00308 -0.00109 -0.00216
Cs3 0.00070 0.00038 -0.00072
Au1 0.00039 -0.00022 -0.00008
Au2 0.00175 0.00254 -0.00097
Hg1 0.00076 0.00029 -0.00052
Hg2 0.00082 0.00096 0.00114
Hg3 -0.00216 0.00028 -0.00051
Hg4 -0.00048 -0.00068 0.00063
Hg5 -0.00080 -0.00098 0.00033
Hg6 -0.04650 -0.03504 -0.04006
Hg7 -0.00071 -0.00076 -0.00220
Hg8 -0.00033 0.00016 0.00010
Hg9 -0.00038 -0.00071 0.00078

Cl11 moved by -0.00184 -0.00302 0.01458
Cl1 -0.00293 -0.00012 0.00787
Cl2 0.00047 0.00032 -0.00090
Cl3 0.00064 -0.00436 -0.00084
Cl4 -0.00095 -0.00352 0.00480
Cl5 0.00018 -0.00042 -0.00059
Cl6 -0.00153 -0.00099 0.00045
Cl7 -0.00062 -0.00027 -0.00071
Cl8 -0.00265 -0.00197 0.00043
Cl9 0.00011 -0.00024 -0.00532
Cl10 0.00158 0.00132 0.00206
Cl11 -0.03975 -0.02498 -0.06832
Cl12 -0.00017 0.00157 0.00026
Cl13 0.00156 0.00013 0.00098
Cl14 0.00075 0.00038 -0.00006
Cl15 0.00003 -0.00034 0.00033
Cl16 -0.00074 -0.00021 0.00046
Cl17 0.00153 -0.00011 -0.00067
Cl18 -0.00036 -0.00011 -0.00107
Cl19 -0.00117 -0.00014 -0.00164
Cl20 0.00112 0.00190 0.00019
Cl21 0.00134 -0.00057 0.00113
Cl22 0.00212 0.00056 0.00118
Cl23 -0.00010 -0.00017 0.00156
Cl24 0.00029 0.00217 0.00067
Cl25 -0.00023 0.00097 0.00060
Cl26 -0.00244 -0.00068 -0.00144
Cl27 0.00133 -0.00070 0.00143
K1 0.00002 0.00018 0.00010
K2 0.00197 0.00094 0.01476
K3 0.00080 -0.00064 0.00035
K4 -0.00051 0.00023 -0.00135
Cs1 0.00056 0.00031 -0.00101
Cs2 -0.00575 0.00221 0.00386
Cs3 0.00065 0.00012 -0.00053
Au1 0.00037 -0.00007 -0.00007
Au2 0.00073 0.00122 -0.00030
Hg1 0.00070 0.00007 -0.00196
Hg2 0.00091 0.00066 0.00257
Hg3 -0.00313 -0.00001 -0.00051
Hg4 -0.00042 0.00046 0.00025
Hg5 -0.00064 -0.00219 -0.00069
Hg6 0.04477 0.02628 0.04568
Hg7 -0.00042 0.00108 -0.00117
Hg8 -0.00075 -0.00032 -0.00111
Hg9 0.00074 0.00004 -0.00171

Cl11 moved by 0.00184 0.00302 -0.01458
Cl1 0.00406 -0.00046 -0.00731
Cl2 0.00032 -0.00018 -0.00086
Cl3 -0.00403 0.00026 0.00134
Cl4 0.00457 0.00371 0.00107
Cl5 0.00120 0.00074 0.00050
Cl6 -0.00129 -0.00107 -0.00037
Cl7 -0.00046 -0.00012 0.00066
Cl8 -0.00284 -0.00189 -0.00138
Cl9 -0.00087 -0.00203 0.00341
Cl10 0.00141 0.00112 0.00116
Cl11 0.04626 0.02740 0.07222
Cl12 0.00043 0.00167 -0.00106
Cl13 0.00225 0.00025 0.00044
Cl14 0.00078 0.00000 -0.00029
Cl15 0.00137 -0.00071 -0.00042
Cl16 -0.00117 -0.00059 -0.00001
Cl17 -0.00322 -0.00064 -0.00205
Cl18 -0.00099 -0.00008 -0.00330
Cl19 0.00067 0.00178 0.00132
Cl20 0.00129 0.00209 -0.00050
Cl21 0.00120 -0.00093 -0.00043
Cl22 0.00177 0.00048 0.00069
Cl23 -0.00028 -0.00039 0.00076
Cl24 0.00095 -0.00052 0.00089
Cl25 -0.00090 0.00026 -0.00058
Cl26 -0.00276 -0.00024 -0.00178
Cl27 -0.00162 0.00023 -0.00042
K1 0.00039 0.00130 -0.00156
K2 -0.00434 -0.00118 -0.01586
K3 0.00083 -0.00034 0.00148
K4 -0.00002 0.00036 0.00012
Cs1 0.00066 0.00024 0.00059
Cs2 0.00424 -0.00163 -0.00373
Cs3 0.00065 0.00020 -0.00037
Au1 0.00035 -0.00036 -0.00009
Au2 0.00090 0.00154 -0.00040
Hg1 0.00073 0.00050 0.00054
Hg2 -0.00002 -0.00062 -0.00052
Hg3 -0.00135 0.00053 0.00042
Hg4 -0.00060 0.00008 0.00019
Hg5 -0.00084 -0.00034 0.00050
Hg6 -0.04837 -0.02799 -0.04777
Hg7 -0.00005 -0.00191 -0.00036
Hg8 -0.00026 0.00037 0.00083
Hg9 -0.00100 -0.00091 0.00228

Cl12 moved by 0.01500 -0.00004 0.00002
Cl1 -0.00013 0.00037 0.00070
Cl2 0.00060 0.00010 -0.00128
Cl3 -0.00118 -0.00204 -0.00004
Cl4 -0.00125 0.00003 -0.00054
Cl5 0.00052 0.00008 -0.00052
Cl6 -0.00201 -0.00045 -0.00005
Cl7 -0.00052 -0.00021 -0.00004
Cl8 -0.00449 -0.00337 -0.00435
Cl9 -0.00021 -0.00123 -0.00095
Cl10 0.00857 0.00476 0.00163
Cl11 0.00355 0.00164 0.00137
Cl12 -0.02983 0.00168 0.00758
Cl13 0.00746 -0.00425 0.00372
Cl14 -0.00070 0.00051 0.00024
Cl15 0.00065 -0.00052 -0.00015
Cl16 0.00353 -0.00266 0.00047
Cl17 -0.00112 -0.00027 -0.00189
Cl18 -0.00171 0.00045 -0.00166
Cl19 -0.00005 0.00079 -0.00058
Cl20 0.00142 0.00163 -0.00023
Cl21 0.00265 -0.00049 -0.00081
Cl22 0.00178 0.00066 0.00084
Cl23 0.00029 -0.00019 0.00105
Cl24 0.00067 0.00065 0.00066
Cl25 -0.00065 0.00066 -0.00030
Cl26 0.00765 0.00263 -0.00121
Cl27 -0.00015 -0.00032 0.00024
K1 0.00025 0.00093 -0.00011
K2 -0.00107 -0.00026 0.00070
K3 0.00098 -0.00035 0.00114
K4 -0.00107 -0.00004 -0.00124
Cs1 0.00469 -0.00015 0.00265
Cs2 -0.00040 0.00015 -0.00010
Cs3 0.00071 0.00037 -0.00107
Au1 0.00037 0.00001 0.00008
Au2 0.00062 0.00150 -0.00014
Hg1 0.00051 -0.00035 -0.00036
Hg2 0.00020 0.00016 0.00168
Hg3 -0.00243 0.00040 0.00054
Hg4 -0.00059 0.00024 0.00105
Hg5 0.00060 -0.00192 -0.00096
Hg6 -0.00268 -0.00151 -0.00064
Hg7 0.00387 0.00065 -0.00624
Hg8 -0.00082 -0.00035 0.00049
Hg9 0.00095 -0.00013 -0.00135

Cl12 moved by -0.01500 0.00004 -0.00002
Cl1 0.00126 -0.00098 -0.00024
Cl2 0.00019 0.00005 -0.00047
Cl3 -0.00219 -0.00209 0.00055
Cl4 0.00493 0.00025 0.00642
Cl5 0.00086 0.00023 0.00042
Cl6 -0.00079 -0.00159 0.00012
Cl7 -0.00056 -0.00018 -0.00001
Cl8 -0.00097 -0.00048 0.00344
Cl9 -0.00070 -0.00114 -0.00100
Cl10 -0.00576 -0.00241 0.00161
Cl11 0.00362 0.00145 0.00195
Cl12 0.02992 0.00149 -0.00829
Cl13 -0.00368 0.00472 -0.00232
Cl14 0.00226 -0.00012 -0.00059
Cl15 0.00074 -0.00053 0.00007
Cl16 -0.00540 0.00181 -0.00003
Cl17 -0.00053 -0.00048 -0.00082
Cl18 0.00033 -0.00067 -0.00275
Cl19 -0.00043 0.00084 0.00019
Cl20 0.00100 0.00238 -0.00009
Cl21 -0.00011 -0.00102 0.00153
Cl22 0.00210 0.00038 0.00103
Cl23 -0.00067 -0.00037 0.00128
Cl24 0.00056 0.00102 0.00091
Cl25 -0.00047 0.00058 0.00032
Cl26 -0.01263 -0.00348 -0.00202
Cl27 -0.00011 -0.00016 0.00079
K1 0.00017 0.00054 -0.00134
K2 -0.00104 0.00014 -0.00097
K3 0.00065 -0.00063 0.00070
K4 0.00055 0.00063 0.00001
Cs1 -0.00327 0.00066 -0.00287
Cs2 -0.00101 0.00038 0.00022
Cs3 0.00047 -0.00007 0.00011
Au1 0.00034 -0.00043 -0.00024
Au2 0.00100 0.00127 -0.00056
Hg1 0.00084 0.00093 -0.00091
Hg2 0.00069 -0.00013 0.00039
Hg3 -0.00207 0.00012 -0.00061
Hg4 -0.00044 0.00032 -0.00061
Hg5 -0.00210 -0.00066 0.00074
Hg6 -0.00194 -0.00087 -0.00150
Hg7 -0.00423 -0.00136 0.00430
Hg8 -0.00020 0.00041 -0.00077
Hg9 -0.00120 -0.00075 0.00193

Cl12 moved by -0.00060 0.01499 0.00002
Cl1 0.00133 0.00354 -0.00101
Cl2 0.00036 0.00009 -0.00076
Cl3 -0.00157 -0.00219 0.00017
Cl4 0.00126 -0.00089 0.00091
Cl5 0.00064 0.00015 0.00004
Cl6 0.00017 0.00389 -0.00247
Cl7 -0.00038 -0.00017 0.00014
Cl8 -0.00285 -0.00261 0.00017
Cl9 -0.00031 -0.00049 -0.00069
Cl10 0.00285 0.00087 0.00082
Cl11 0.00360 0.00156 0.00162
Cl12 0.00137 -0.03808 0.00393
Cl13 -0.00934 0.00609 -0.00439
Cl14 0.00741 0.00729 0.00257
Cl15 0.00070 -0.00050 -0.00008
Cl16 -0.00948 0.00235 -0.00012
Cl17 -0.00088 -0.00033 -0.00140
Cl18 0.00536 0.00669 0.00372
Cl19 -0.00030 0.00084 -0.00006
Cl20 0.00140 0.00215 0.00036
Cl21 0.00126 -0.00058 0.00010
Cl22 0.00213 0.00036 0.00102
Cl23 -0.00004 0.00005 0.00125
Cl24 0.00033 0.00063 0.00136
Cl25 -0.00029 0.00070 0.00013
Cl26 -0.00020 -0.00092 -0.00198
Cl27 -0.00011 -0.00023 0.00056
K1 0.00016 0.00086 -0.00077
K2 -0.00104 -0.00003 -0.00014
K3 0.00107 -0.00097 0.00039
K4 -0.00022 -0.00148 -0.00028
Cs1 0.00013 0.00142 0.00018
Cs2 -0.00071 -0.00047 0.00009
Cs3 0.00021 0.00217 -0.00095
Au1 -0.00056 -0.00147 -0.00106
Au2 0.00091 0.00184 -0.00033
Hg1 -0.00007 0.00187 0.00077
Hg2 0.00035 0.00001 0.00089
Hg3 -0.00237 0.00028 -0.00020
Hg4 -0.00048 0.00025 0.00027
Hg5 -0.00060 -0.00378 -0.00099
Hg6 -0.00265 -0.00151 -0.00101
Hg7 0.00295 0.00255 -0.00509
Hg8 -0.00046 -0.00026 -0.00046
Hg9 -0.00103 0.00849 0.00277

Cl12 moved by 0.00060 -0.01499 -0.00002
Cl1 -0.00017 -0.00415 0.00143
Cl2 0.00044 0.00006 -0.00099
Cl3 -0.00180 -0.00193 0.00034
Cl4 0.00245 0.00116 0.00500
Cl5 0.00073 0.00017 -0.00014
Cl6 -0.00301 -0.00603 0.00265
Cl7 -0.00070 -0.00021 -0.00019
Cl8 -0.00265 -0.00128 -0.00116
Cl9 -0.00061 -0.00189 -0.00128
Cl10 0.00019 0.00162 0.00242
Cl11 0.00357 0.00153 0.00169
Cl12 -0.00101 0.04068 -0.00466
Cl13 0.01284 -0.00562 0.00567
Cl14 -0.00610 -0.00710 -0.00302
Cl15 0.00069 -0.00055 0.00000
Cl16 0.00781 -0.00319 0.00057
Cl17 -0.00077 -0.00042 -0.00132
Cl18 -0.00653 -0.00673 -0.00792
Cl19 -0.00018 0.00079 -0.00034
Cl20 0.00100 0.00183 -0.00067
Cl21 0.00129 -0.00092 0.00059
Cl22 0.00175 0.00068 0.00084
Cl23 -0.00033 -0.00060 0.00109
Cl24 0.00090 0.00105 0.00020
Cl25 -0.00083 0.00055 -0.00009
Cl26 -0.00504 -0.00004 -0.00124
Cl27 -0.00015 -0.00025 0.00047
K1 0.00026 0.00061 -0.00068
K2 -0.00108 -0.00010 -0.00013
K3 0.00055 -0.00001 0.00143
K4 -0.00031 0.00208 -0.00095
Cs1 0.00109 -0.00087 -0.00060
Cs2 -0.00071 0.00101 0.00006
Cs3 0.00107 -0.00186 0.00004
Au1 0.00131 0.00104 0.00088
Au2 0.00071 0.00092 -0.00037
Hg1 0.00144 -0.00132 -0.00215
Hg2 0.00054 0.00003 0.00118
Hg3 -0.00212 0.00024 0.00013
Hg4 -0.00055 0.00031 0.00018
Hg5 -0.00073 0.00082 0.00065
Hg6 -0.00197 -0.00086 -0.00111
Hg7 -0.00332 -0.00337 0.00339
Hg8 -0.00054 0.00029 0.00016
Hg9 0.00058 -0.00816 -0.00204

Cl12 moved by -0.00184 -0.00302 0.01458
Cl1 0.00101 -0.00265 -0.00060
Cl2 -0.00008 0.00003 0.00036
Cl3 -0.00235 -0.00228 0.00107
Cl4 0.00648 -0.00019 0.01589
Cl5 0.00103 0.00032 0.00106
Cl6 -0.00231 -0.00523 0.00110
Cl7 -0.00028 -0.00002 0.00062
Cl8 -0.00094 0.00117 0.00763
Cl9 -0.00057 -0.00125 -0.00098
Cl10 -0.00563 -0.00238 -0.00010
Cl11 0.00356 0.00132 0.00232
Cl12 0.01135 0.01395 -0.03617
Cl13 0.00300 -0.00122 -0.00100
Cl14 0.00184 0.00104 -0.00106
Cl15 0.00100 -0.00057 0.00076
Cl16 -0.00254 0.00003 -0.00108
Cl17 0.00000 -0.00056 -0.00001
Cl18 0.00032 0.00104 -0.00310
Cl19 -0.00070 0.00097 0.00098
Cl20 0.00071 0.00240 -0.00057
Cl21 -0.00009 -0.00136 0.00285
Cl22 0.00248 0.00071 0.00174
Cl23 -0.00026 -0.00068 0.00149
Cl24 0.00050 0.00133 0.00074
Cl25 -0.00049 0.00049 0.00071
Cl26 -0.01199 -0.00297 -0.00416
Cl27 -0.00001 -0.00003 0.00129
K1 0.00021 0.00016 -0.00243
K2 -0.00096 0.00034 -0.00200
K3 0.00056 -0.00065 0.00020
K4 -0.00003 0.00116 0.00096
Cs1 0.00314 -0.00010 0.00333
Cs2 -0.00114 0.00091 -0.00038
Cs3 0.00109 -0.00054 0.00175
Au1 0.00130 0.00003 0.00034
Au2 0.00115 0.00106 -0.00061
Hg1 0.00188 0.00047 -0.00020
Hg2 0.00055 -0.00034 -0.00090
Hg3 -0.00239 -0.00013 -0.00179
Hg4 -0.00087 0.00024 -0.00211
Hg5 -0.00142 0.00005 0.00313
Hg6 -0.00165 -0.00075 -0.00195
Hg7 -0.00596 -0.00262 0.00838
Hg8 -0.00038 0.00083 -0.00142
Hg9 -0.00013 -0.00350 0.00394

Cl12 moved by 0.00184 0.00302 -0.01458
Cl1 0.00012 0.00208 0.00107
Cl2 0.00088 0.00012 -0.00212
Cl3 -0.00101 -0.00185 -0.00056
Cl4 -0.00294 0.00048 -0.01043
Cl5 0.00034 0.00000 -0.00116
Cl6 -0.00052 0.00307 -0.00099
Cl7 -0.00080 -0.00036 -0.00066
Cl8 -0.00450 -0.00492 -0.00834
Cl9 -0.00034 -0.00111 -0.00097
Cl10 0.00848 0.00474 0.00326
Cl11 0.00362 0.00178 0.00101
Cl12 -0.01156 -0.01101 0.03589
Cl13 0.00086 0.00158 0.00246
Cl14 -0.00028 -0.00063 0.00074
Cl15 0.00039 -0.00048 -0.00084
Cl16 0.00056 -0.00081 0.00153
Cl17 -0.00166 -0.00019 -0.00271
Cl18 -0.00170 -0.00127 -0.00132
Cl19 0.00022 0.00067 -0.00137
Cl20 0.00169 0.00160 0.00025
Cl21 0.00262 -0.00015 -0.00214
Cl22 0.00140 0.00033 0.00013
Cl23 -0.00013 0.00011 0.00083
Cl24 0.00073 0.00034 0.00083
Cl25 -0.00064 0.00075 -0.00069
Cl26 0.00695 0.00208 0.00101
Cl27 -0.00025 -0.00045 -0.00025
K1 0.00020 0.00132 0.00100
K2 -0.00116 -0.00046 0.00172
K3 0.00107 -0.00033 0.00165
K4 -0.00050 -0.00058 -0.00218
Cs1 -0.00178 0.00065 -0.00364
Cs2 -0.00026 -0.00040 0.00049
Cs3 0.00016 0.00086 -0.00269
Au1 -0.00056 -0.00046 -0.00049
Au2 0.00047 0.00172 -0.00008
Hg1 -0.00071 0.00010 -0.00094
Hg2 0.00033 0.00038 0.00296
Hg3 -0.00211 0.00064 0.00171
Hg4 -0.00015 0.00032 0.00255
Hg5 -0.00003 -0.00264 -0.00334
Hg6 -0.00298 -0.00164 -0.00020
Hg7 0.00622 0.00214 -0.01077
Hg8 -0.00063 -0.00077 0.00115
Hg9 -0.00014 0.00266 -0.00333

Cl13 moved by 0.01500 -0.00004 0.00002
Cl1 0.00942 0.00190 -0.00695
Cl2 0.00022 -0.00004 -0.00051
Cl3 -0.00140 -0.00188 0.00049
Cl4 0.00172 -0.00045 0.00203
Cl5 0.00079 0.00018 0.00016
Cl6 -0.00149 -0.00086 0.00016
Cl7 -0.00057 -0.00012 0.00042
Cl8 -0.00285 -0.00189 -0.00031
Cl9 0.00243 -0.00202 0.00129
Cl10 0.00113 0.00147 0.00110
Cl11 0.00348 0.00146 0.00127
Cl12 0.00571 -0.00935 -0.00084
Cl13 -0.12166 -0.01458 -0.05860
Cl14 -0.00127 0.00264 -0.00130
Cl15 0.00083 -0.00049 0.00013
Cl16 0.00037 -0.00055 0.00023
Cl17 -0.00089 -0.00034 -0.00120
Cl18 -0.00808 -0.00167 -0.00766
Cl19 -0.00028 0.00089 0.00009
Cl20 0.00010 0.00104 -0.00246
Cl21 0.00122 -0.00059 0.00045
Cl22 0.00212 0.00050 0.00116
Cl23 -0.00044 -0.00025 0.00096
Cl24 0.00096 0.00106 0.00065
Cl25 -0.00029 0.00080 0.00074
Cl26 0.00376 0.00129 0.00051
Cl27 -0.00014 -0.00023 0.00060
K1 0.00024 0.00080 -0.00091
K2 -0.00104 -0.00014 -0.00028
K3 0.00070 -0.00048 0.00060
K4 0.00226 -0.00134 -0.00164
Cs1 0.00005 0.00017 -0.00026
Cs2 0.00083 0.00113 -0.00169
Cs3 0.00133 0.00048 -0.00003
Au1 -0.00058 0.00290 0.00307
Au2 0.00044 0.00118 -0.00019
Hg1 0.00205 -0.00002 -0.00067
Hg2 0.00031 -0.00003 0.00049
Hg3 -0.00237 0.00021 -0.00021
Hg4 -0.00051 0.00021 -0.00020
Hg5 -0.00105 -0.00084 0.00069
Hg6 -0.00442 -0.00182 -0.00069
Hg7 -0.00306 0.00120 -0.00034
Hg8 0.00007 -0.00016 -0.00069
Hg9 0.10989 0.01864 0.07037

Cl13 moved by -0.01500 0.00004 -0.00002
Cl1 -0.00815 -0.00245 0.00730
Cl2 0.00058 0.00019 -0.00124
Cl3 -0.00196 -0.00225 0.00002
Cl4 0.00196 0.00072 0.00380
Cl5 0.00059 0.00014 -0.00027
Cl6 -0.00133 -0.00119 -0.00008
Cl7 -0.00051 -0.00027 -0.00046
Cl8 -0.00265 -0.00197 -0.00063
Cl9 -0.00336 -0.00031 -0.00329
Cl10 0.00187 0.00097 0.00213
Cl11 0.00369 0.00163 0.00204
Cl12 -0.00541 0.01245 0.00007
Cl13 0.11993 0.01377 0.05565
Cl14 0.00276 -0.00229 0.00095
Cl15 0.00056 -0.00056 -0.00021
Cl16 -0.00229 -0.00025 0.00021
Cl17 -0.00076 -0.00041 -0.00152
Cl18 0.00679 0.00149 0.00339
Cl19 -0.00019 0.00074 -0.00048
Cl20 0.00232 0.00296 0.00215
Cl21 0.00132 -0.00092 0.00026
Cl22 0.00177 0.00054 0.00071
Cl23 0.00007 -0.00031 0.00137
Cl24 0.00026 0.00061 0.00092
Cl25 -0.00084 0.00044 -0.00072
Cl26 -0.00917 -0.00230 -0.00377
Cl27 -0.00012 -0.00025 0.00043
K1 0.00018 0.00068 -0.00052
K2 -0.00107 0.00001 0.00001
K3 0.00093 -0.00050 0.00123
K4 -0.00305 0.00210 0.00053
Cs1 0.00117 0.00039 -0.00017
Cs2 -0.00225 -0.00059 0.00180
Cs3 -0.00002 -0.00011 -0.00086
Au1 0.00130 -0.00334 -0.00325
Au2 0.00118 0.00158 -0.00052
Hg1 -0.00063 0.00058 -0.00075
Hg2 0.00058 0.00006 0.00158
Hg3 -0.00213 0.00030 0.00014
Hg4 -0.00052 0.00035 0.00065
Hg5 -0.00041 -0.00168 -0.00089
Hg6 -0.00020 -0.00055 -0.00142
Hg7 0.00262 -0.00203 -0.00120
Hg8 -0.00109 0.00021 0.00041
Hg9 -0.10431 -0.01839 -0.06549

Cl13 moved by -0.00060 0.01499 0.00002
Cl1 0.00231 -0.00078 -0.00119
Cl2 0.00028 0.00002 -0.00064
Cl3 -0.00163 -0.00212 0.00039
Cl4 0.00117 0.00045 0.00351
Cl5 0.00074 0.00018 0.00009
Cl6 -0.00115 -0.00044 0.00014
Cl7 -0.00058 -0.00004 0.00041
Cl8 -0.00277 -0.00208 -0.00068
Cl9 -0.00101 -0.00072 -0.00162
Cl10 0.00156 0.00166 0.00125
Cl11 0.00357 0.00142 0.00158
Cl12 -0.00451 0.00773 -0.00119
Cl13 -0.00727 -0.03422 -0.00987
Cl14 0.00467 0.01069 -0.00170
Cl15 0.00076 -0.00049 0.00002
Cl16 -0.00102 -0.00013 0.00022
Cl17 -0.00083 -0.00041 -0.00130
Cl18 -0.00048 -0.00338 -0.00245
Cl19 -0.00027 0.00086 -0.00014
Cl20 0.00073 0.00077 0.00037
Cl21 0.00133 -0.00066 0.00025
Cl22 0.00194 0.00047 0.00103
Cl23 -0.00046 -0.00017 0.00109
Cl24 0.00074 0.00108 0.00067
Cl25 -0.00039 0.00083 0.00056
Cl26 -0.00149 -0.00025 -0.00127
Cl27 -0.00011 -0.00023 0.00056
K1 0.00023 0.00068 -0.00099
K2 -0.00107 -0.00013 -0.00014
K3 0.00068 -0.00046 0.00076
K4 -0.00372 0.00248 0.00133
Cs1 0.00070 0.00028 0.00015
Cs2 -0.00025 0.00128 -0.00095
Cs3 0.00287 0.01026 0.00342
Au1 -0.00013 0.00104 0.00151
Au2 0.00070 0.00125 -0.00032
Hg1 0.00062 0.00016 0.00078
Hg2 0.00036 -0.00011 0.00068
Hg3 -0.00222 0.00029 -0.00023
Hg4 -0.00053 0.00026 0.00005
Hg5 -0.00224 -0.00231 -0.00089
Hg6 -0.00254 -0.00094 -0.00092
Hg7 0.00059 0.00039 -0.00136
Hg8 -0.00008 -0.00038 -0.00052
Hg9 0.01024 0.00592 0.00757

Cl13 moved by 0.00060 -0.01499 -0.00002
Cl1 -0.00122 0.00015 0.00169
Cl2 0.00052 0.00013 -0.00112
Cl3 -0.00174 -0.00201 0.00012
Cl4 0.00253 -0.00017 0.00232
Cl5 0.00063 0.00013 -0.00020
Cl6 -0.00168 -0.00162 -0.00006
Cl7 -0.00050 -0.00035 -0.00047
Cl8 -0.00273 -0.00178 -0.00026
Cl9 0.00008 -0.00164 -0.00035
Cl10 0.00143 0.00077 0.00198
Cl11 0.00361 0.00168 0.00174
Cl12 0.00486 -0.00449 0.00044
Cl13 0.01171 0.03505 0.01190
Cl14 -0.00299 -0.00994 0.00130
Cl15 0.00063 -0.00056 -0.00011
Cl16 -0.00090 -0.00067 0.00023
Cl17 -0.00083 -0.00034 -0.00141
Cl18 -0.00075 0.00320 -0.00183
Cl19 -0.00021 0.00077 -0.00025
Cl20 0.00169 0.00322 -0.00071
Cl21 0.00121 -0.00085 0.00046
Cl22 0.00195 0.00057 0.00084
Cl23 0.00009 -0.00040 0.00124
Cl24 0.00050 0.00059 0.00090
Cl25 -0.00073 0.00040 -0.00054
Cl26 -0.00374 -0.00068 -0.00195
Cl27 -0.00015 -0.00025 0.00047
K1 0.00019 0.00080 -0.00044
K2 -0.00104 0.00000 -0.00013
K3 0.00095 -0.00052 0.00108
K4 0.00307 -0.00188 -0.00251
Cs1 0.00052 0.00027 -0.00058
Cs2 -0.00116 -0.00075 0.00105
Cs3 -0.00171 -0.01045 -0.00456
Au1 0.00088 -0.00148 -0.00169
Au2 0.00093 0.00151 -0.00038
Hg1 0.00080 0.00040 -0.00223
Hg2 0.00053 0.00015 0.00140
Hg3 -0.00228 0.00022 0.00016
Hg4 -0.00050 0.00030 0.00040
Hg5 0.00074 -0.00019 0.00067
Hg6 -0.00208 -0.00145 -0.00122
Hg7 -0.00105 -0.00123 -0.00020
Hg8 -0.00093 0.00043 0.00025
Hg9 -0.01114 -0.00707 -0.00744

Cl13 moved by -0.00184 -0.00302 0.01458
Cl1 -0.00084 -0.00085 -0.00013
Cl2 0.00000 -0.00004 0.00000
Cl3 -0.00168 -0.00199 0.00040
Cl4 0.00064 0.00081 0.00317
Cl5 0.00082 0.00015 0.00042
Cl6 -0.00089 -0.00042 -0.00027
Cl7 -0.00027 -0.00030 0.00047
Cl8 -0.00262 -0.00206 -0.00033
Cl9 0.00085 -0.00199 0.00021
Cl10 0.00125 0.00085 0.00120
Cl11 0.00350 0.00165 0.00200
Cl12 0.00327 -0.00293 -0.00253
Cl13 -0.03624 -0.00394 -0.04161
Cl14 -0.00109 -0.00335 -0.00112
Cl15 0.00088 -0.00045 0.00034
Cl16 -0.00076 -0.00045 -0.00015
Cl17 -0.00065 -0.00021 -0.00079
Cl18 -0.00039 0.00003 -0.00682
Cl19 -0.00042 0.00082 0.00067
Cl20 -0.00104 0.00220 0.00623
Cl21 0.00102 -0.00062 0.00091
Cl22 0.00187 0.00047 0.00133
Cl23 -0.00063 -0.00008 0.00127
Cl24 0.00062 0.00081 0.00077
Cl25 -0.00017 0.00094 0.00113
Cl26 -0.00189 -0.00022 -0.00181
Cl27 0.00003 -0.00026 0.00112
K1 0.00022 0.00072 -0.00142
K2 -0.00110 -0.00015 -0.00077
K3 0.00060 -0.00047 0.00038
K4 -0.00275 0.00206 0.00200
Cs1 0.00058 0.00035 -0.00001
Cs2 -0.00149 -0.00063 0.00167
Cs3 0.00100 0.00112 0.00020
Au1 -0.00109 0.00206 0.00312
Au2 0.00077 0.00136 -0.00029
Hg1 0.00047 0.00122 -0.00101
Hg2 0.00029 0.00007 -0.00001
Hg3 -0.00216 0.00036 -0.00144
Hg4 -0.00066 0.00007 -0.00087
Hg5 -0.00016 -0.00032 0.00145
Hg6 -0.00249 -0.00145 -0.00185
Hg7 -0.00004 -0.00102 0.00041
Hg8 0.00014 -0.00062 -0.00150
Hg9 0.04270 0.00673 0.03386

Cl13 moved by 0.00184 0.00302 -0.01458
Cl1 0.00195 0.00023 0.00066
Cl2 0.00079 0.00019 -0.00176
Cl3 -0.00169 -0.00214 0.00011
Cl4 0.00308 -0.00054 0.00267
Cl5 0.00056 0.00016 -0.00052
Cl6 -0.00193 -0.00164 0.00035
Cl7 -0.00082 -0.00009 -0.00051
Cl8 -0.00288 -0.00181 -0.00061
Cl9 -0.00179 -0.00035 -0.00219
Cl10 0.00174 0.00158 0.00202
Cl11 0.00368 0.00145 0.00132
Cl12 -0.00302 0.00623 0.00172
Cl13 0.03921 0.00383 0.04313
Cl14 0.00262 0.00372 0.00080
Cl15 0.00051 -0.00060 -0.00042
Cl16 -0.00115 -0.00035 0.00060
Cl17 -0.00101 -0.00054 -0.00193
Cl18 -0.00079 -0.00018 0.00250
Cl19 -0.00005 0.00081 -0.00106
Cl20 0.00339 0.00183 -0.00632
Cl21 0.00153 -0.00089 -0.00021
Cl22 0.00202 0.00057 0.00053
Cl23 0.00025 -0.00048 0.00106
Cl24 0.00061 0.00086 0.00081
Cl25 -0.00096 0.00030 -0.00112
Cl26 -0.00330 -0.00070 -0.00138
Cl27 -0.00029 -0.00022 -0.00010
K1 0.00020 0.00075 -0.00002
K2 -0.00102 0.00002 0.00051
K3 0.00102 -0.00051 0.00145
K4 0.00220 -0.00145 -0.00326
Cs1 0.00064 0.00021 -0.00041
Cs2 0.00014 0.00126 -0.00175
Cs3 0.00030 -0.00074 -0.00109
Au1 0.00182 -0.00248 -0.00327
Au2 0.00086 0.00140 -0.00042
Hg1 0.00094 -0.00065 -0.00041
Hg2 0.00060 -0.00004 0.00209
Hg3 -0.00233 0.00016 0.00137
Hg4 -0.00037 0.00049 0.00132
Hg5 -0.00132 -0.00221 -0.00166
Hg6 -0.00212 -0.00092 -0.00029
Hg7 -0.00044 0.00019 -0.00200
Hg8 -0.00115 0.00067 0.00122
Hg9 -0.04222 -0.00741 -0.03352

Cl14 moved by 0.01500 -0.00004 0.00002
Cl1 0.00575 -0.01053 -0.00361
Cl2 0.00032 0.00000 -0.00056
Cl3 -0.00113 -0.00165 0.00057
Cl4 0.00076 -0.00030 0.00214
Cl5 0.00081 0.00013 -0.00028
Cl6 -0.00287 -0.00115 0.00476
Cl7 0.00021 -0.00018 0.00073
Cl8 -0.00287 -0.00185 -0.00024
Cl9 0.00420 0.00116 0.00271
Cl10 0.00185 -0.00015 0.00006
Cl11 0.00371 0.00165 0.00167
Cl12 -0.00134 0.00831 0.00188
Cl13 -0.00007 0.00393 -0.00067
Cl14 -0.17246 -0.03133 -0.03279
Cl15 0.00083 -0.00049 0.00011
Cl16 -0.00675 -0.00024 -0.00015
Cl17 -0.00084 -0.00025 -0.00124
Cl18 -0.00039 0.00013 -0.00162
Cl19 -0.00038 0.00092 0.00024
Cl20 0.00106 0.00184 -0.00033
Cl21 0.00129 -0.00070 0.00031
Cl22 0.00209 0.00054 0.00110
Cl23 0.00011 -0.00026 0.00131
Cl24 0.00304 0.00134 -0.00268
Cl25 -0.00073 0.00054 0.00013
Cl26 -0.00099 -0.00076 -0.00119
Cl27 -0.00019 -0.00025 0.00060
K1 0.00049 0.00072 -0.00060
K2 -0.00101 -0.00009 -0.00027
K3 0.00075 -0.00041 0.00069
K4 -0.00242 -0.00034 -0.00012
Cs1 0.00025 0.00010 -0.00075
Cs2 0.00030 -0.00132 -0.00187
Cs3 0.00342 -0.00564 0.00152
Au1 0.00104 0.00012 0.00047
Au2 0.00031 0.00054 -0.00058
Hg1 0.00220 0.00045 -0.00067
Hg2 -0.00049 0.00006 0.00066
Hg3 -0.00231 0.00026 -0.00027
Hg4 -0.00063 0.00018 0.00001
Hg5 0.16547 0.03769 0.02988
Hg6 -0.00414 -0.00178 -0.00142
Hg7 -0.00081 0.00112 0.00005
Hg8 -0.00046 0.00001 -0.00019
Hg9 0.00304 -0.00202 0.00052

Cl14 moved by -0.01500 0.00004 -0.00002
Cl1 -0.00455 0.00981 0.00404
Cl2 0.00048 0.00015 -0.00120
Cl3 -0.00225 -0.00248 -0.00007
Cl4 0.00293 0.00058 0.00371
Cl5 0.00056 0.00019 0.00018
Cl6 0.00004 -0.00091 -0.00467
Cl7 -0.00129 -0.00020 -0.00078
Cl8 -0.00262 -0.00201 -0.00070
Cl9 -0.00527 -0.00361 -0.00481
Cl10 0.00116 0.00263 0.00321
Cl11 0.00344 0.00143 0.00163
Cl12 0.00159 -0.00506 -0.00268
Cl13 0.00394 -0.00352 0.00209
Cl14 0.16365 0.02861 0.03021
Cl15 0.00056 -0.00056 -0.00019
Cl16 0.00508 -0.00046 0.00068
Cl17 -0.00081 -0.00049 -0.00147
Cl18 -0.00096 -0.00033 -0.00276
Cl19 -0.00008 0.00071 -0.00065
Cl20 0.00136 0.00216 0.00002
Cl21 0.00125 -0.00081 0.00040
Cl22 0.00179 0.00050 0.00077
Cl23 -0.00048 -0.00030 0.00103
Cl24 -0.00180 0.00035 0.00421
Cl25 -0.00040 0.00070 -0.00011
Cl26 -0.00421 -0.00016 -0.00203
Cl27 -0.00007 -0.00023 0.00043
K1 -0.00007 0.00076 -0.00084
K2 -0.00110 -0.00004 0.00000
K3 0.00088 -0.00057 0.00115
K4 0.00193 0.00096 -0.00112
Cs1 0.00098 0.00045 0.00033
Cs2 -0.00174 0.00187 0.00203
Cs3 -0.00218 0.00612 -0.00247
Au1 -0.00032 -0.00054 -0.00063
Au2 0.00131 0.00223 -0.00012
Hg1 -0.00080 0.00012 -0.00076
Hg2 0.00138 -0.00003 0.00141
Hg3 -0.00219 0.00025 0.00020
Hg4 -0.00040 0.00039 0.00043
Hg5 -0.15673 -0.03728 -0.02775
Hg6 -0.00046 -0.00058 -0.00069
Hg7 0.00036 -0.00193 -0.00162
Hg8 -0.00056 0.00005 -0.00009
Hg9 -0.00331 0.00112 0.00007

Cl14 moved by -0.00060 0.01499 0.00002
Cl1 -0.00293 0.00321 0.00150
Cl2 0.00046 0.00014 -0.00097
Cl3 -0.00180 -0.00177 -0.00004
Cl4 0.00203 0.00055 0.00287
Cl5 0.00070 0.00012 -0.00016
Cl6 -0.00171 -0.00184 0.00078
Cl7 -0.00075 -0.00032 -0.00026
Cl8 -0.00273 -0.00181 -0.00026
Cl9 0.00040 -0.00105 -0.00030
Cl10 0.00066 0.00198 0.00265
Cl11 0.00358 0.00165 0.00187
Cl12 0.00054 0.00859 0.00191
Cl13 0.00441 0.01027 -0.00038
Cl14 -0.02219 -0.04077 -0.00907
Cl15 0.00069 -0.00052 -0.00003
Cl16 -0.00224 -0.00444 0.00010
Cl17 -0.00072 -0.00014 -0.00109
Cl18 -0.00057 0.00031 -0.00216
Cl19 -0.00019 0.00068 -0.00005
Cl20 0.00123 0.00210 -0.00028
Cl21 0.00122 -0.00078 0.00052
Cl22 0.00198 0.00054 0.00096
Cl23 -0.00010 -0.00034 0.00122
Cl24 0.00125 0.00069 -0.00013
Cl25 -0.00062 0.00055 -0.00008
Cl26 -0.00297 0.00003 -0.00156
Cl27 -0.00013 -0.00027 0.00057
K1 0.00025 0.00070 -0.00055
K2 -0.00104 -0.00005 -0.00024
K3 0.00085 -0.00047 0.00096
K4 -0.00048 0.00036 -0.00050
Cs1 0.00049 0.00025 -0.00043
Cs2 -0.00121 0.00290 0.00394
Cs3 -0.00702 0.01225 -0.00428
Au1 0.00072 0.00002 -0.00024
Au2 0.00081 0.00126 -0.00035
Hg1 0.00094 -0.00008 -0.00147
Hg2 0.00049 0.00025 0.00122
Hg3 -0.00230 0.00026 -0.00009
Hg4 -0.00065 0.00023 0.00015
Hg5 0.03151 0.01015 0.00464
Hg6 -0.00208 -0.00103 -0.00166
Hg7 -0.00069 -0.00199 -0.00027
Hg8 -0.00067 0.00019 -0.00008
Hg9 0.00059 -0.00254 0.00109

Cl14 moved by 0.00060 -0.01499 -0.00002
Cl1 0.00413 -0.00381 -0.00105
Cl2 0.00034 0.00001 -0.00079
Cl3 -0.00157 -0.00236 0.00054
Cl4 0.00166 -0.00027 0.00298
Cl5 0.00068 0.00020 0.00006
Cl6 -0.00111 -0.00022 -0.00076
Cl7 -0.00033 -0.00007 0.00021
Cl8 -0.00276 -0.00205 -0.00068
Cl9 -0.00133 -0.00132 -0.00168
Cl10 0.00231 0.00046 0.00059
Cl11 0.00359 0.00145 0.00144
Cl12 -0.00024 -0.00529 -0.00269
Cl13 -0.00073 -0.01026 0.00184
Cl14 0.02450 0.04154 0.00907
Cl15 0.00070 -0.00053 -0.00006
Cl16 0.00046 0.00361 0.00038
Cl17 -0.00093 -0.00061 -0.00162
Cl18 -0.00077 -0.00050 -0.00221
Cl19 -0.00028 0.00096 -0.00035
Cl20 0.00118 0.00190 -0.00003
Cl21 0.00133 -0.00073 0.00018
Cl22 0.00190 0.00050 0.00090
Cl23 -0.00028 -0.00022 0.00111
Cl24 -0.00003 0.00098 0.00172
Cl25 -0.00051 0.00069 0.00010
Cl26 -0.00223 -0.00096 -0.00166
Cl27 -0.00013 -0.00020 0.00046
K1 0.00017 0.00077 -0.00089
K2 -0.00108 -0.00008 -0.00002
K3 0.00078 -0.00051 0.00087
K4 -0.00005 0.00023 -0.00073
Cs1 0.00074 0.00031 0.00000
Cs2 -0.00019 -0.00242 -0.00395
Cs3 0.00793 -0.01146 0.00320
Au1 0.00000 -0.00045 0.00009
Au2 0.00081 0.00151 -0.00035
Hg1 0.00049 0.00065 0.00003
Hg2 0.00039 -0.00022 0.00084
Hg3 -0.00220 0.00025 0.00002
Hg4 -0.00038 0.00033 0.00030
Hg5 -0.03348 -0.01313 -0.00496
Hg6 -0.00254 -0.00134 -0.00047
Hg7 0.00022 0.00117 -0.00129
Hg8 -0.00035 -0.00014 -0.00020
Hg9 -0.00082 0.00164 -0.00050

Cl14 moved by -0.00184 -0.00302 0.01458
Cl1 0.00032 0.00063 -0.00095
Cl2 0.00008 -0.00010 -0.00010
Cl3 -0.00176 -0.00239 0.00032
Cl4 0.00163 -0.00004 0.00260
Cl5 0.00075 0.00016 0.00039
Cl6 0.00013 -0.00003 0.00589
Cl7 0.00044 -0.00017 0.00074
Cl8 -0.00270 -0.00190 -0.00033
Cl9 0.00031 -0.00088 -0.00092
Cl10 0.00051 0.00243 0.00249
Cl11 0.00349 0.00159 0.00173
Cl12 0.00066 0.00204 -0.00146
Cl13 0.00055 -0.00389 -0.00030
Cl14 -0.00266 0.00260 -0.01799
Cl15 0.00092 -0.00047 0.00030
Cl16 -0.00002 0.00060 -0.00385
Cl17 -0.00070 -0.00011 -0.00076
Cl18 -0.00044 -0.00023 -0.00236
Cl19 -0.00026 0.00098 0.00022
Cl20 0.00091 0.00159 -0.00004
Cl21 0.00107 -0.00065 0.00083
Cl22 0.00205 0.00053 0.00122
Cl23 -0.00030 -0.00024 0.00130
Cl24 -0.00092 0.00023 0.00216
Cl25 -0.00058 0.00075 0.00074
Cl26 -0.00259 -0.00058 -0.00214
Cl27 -0.00003 -0.00021 0.00087
K1 0.00023 0.00090 -0.00132
K2 -0.00104 -0.00016 -0.00060
K3 0.00047 -0.00028 0.00028
K4 -0.00009 0.00024 -0.00005
Cs1 0.00047 0.00014 -0.00017
Cs2 -0.00121 0.00362 0.00538
Cs3 0.00363 -0.00452 0.00120
Au1 0.00037 0.00017 0.00023
Au2 0.00099 0.00198 -0.00026
Hg1 0.00068 -0.00016 -0.00097
Hg2 0.00004 -0.00020 0.00019
Hg3 -0.00231 0.00019 -0.00079
Hg4 -0.00075 0.00019 -0.00057
Hg5 0.00027 -0.00266 0.00708
Hg6 -0.00210 -0.00133 -0.00082
Hg7 -0.00011 -0.00028 0.00031
Hg8 0.00008 -0.00020 -0.00111
Hg9 -0.00049 0.00010 0.00138

Cl14 moved by 0.00184 0.00302 -0.01458
Cl1 0.00079 -0.00118 0.00144
Cl2 0.00072 0.00025 -0.00166
Cl3 -0.00160 -0.00174 0.00020
Cl4 0.00207 0.00033 0.00325
Cl5 0.00062 0.00015 -0.00049
Cl6 -0.00287 -0.00198 -0.00568
Cl7 -0.00154 -0.00022 -0.00081
Cl8 -0.00280 -0.00196 -0.00061
Cl9 -0.00124 -0.00150 -0.00104
Cl10 0.00246 0.00004 0.00075
Cl11 0.00369 0.00150 0.00158
Cl12 -0.00039 0.00113 0.00063
Cl13 0.00325 0.00424 0.00170
Cl14 0.00511 -0.00183 0.01786
Cl15 0.00047 -0.00058 -0.00038
Cl16 -0.00177 -0.00138 0.00432
Cl17 -0.00095 -0.00064 -0.00195
Cl18 -0.00091 0.00002 -0.00203
Cl19 -0.00022 0.00065 -0.00061
Cl20 0.00149 0.00240 -0.00027
Cl21 0.00147 -0.00085 -0.00013
Cl22 0.00183 0.00051 0.00065
Cl23 -0.00008 -0.00033 0.00102
Cl24 0.00216 0.00146 -0.00058
Cl25 -0.00055 0.00049 -0.00071
Cl26 -0.00261 -0.00034 -0.00108
Cl27 -0.00023 -0.00027 0.00016
K1 0.00019 0.00057 -0.00012
K2 -0.00108 0.00003 0.00033
K3 0.00115 -0.00070 0.00156
K4 -0.00044 0.00034 -0.00118
Cs1 0.00075 0.00042 -0.00024
Cs2 -0.00019 -0.00327 -0.00545
Cs3 -0.00236 0.00486 -0.00207
Au1 0.00034 -0.00061 -0.00036
Au2 0.00063 0.00077 -0.00045
Hg1 0.00075 0.00072 -0.00046
Hg2 0.00085 0.00024 0.00188
Hg3 -0.00218 0.00033 0.00072
Hg4 -0.00028 0.00036 0.00101
Hg5 -0.00278 -0.00012 -0.00751
Hg6 -0.00251 -0.00104 -0.00133
Hg7 -0.00037 -0.00056 -0.00189
Hg8 -0.00109 0.00024 0.00083
Hg9 0.00024 -0.00096 -0.00080

Cl15 moved by 0.01500 -0.00004 0.00002
Cl1 0.00051 -0.00028 0.00041
Cl2 0.00515 -0.00956 -0.00211
Cl3 -0.00220 -0.00222 0.00130
Cl4 0.00207 0.00018 0.00319
Cl5 -0.00044 0.00091 -0.00092
Cl6 -0.00090 -0.00061 0.00060
Cl7 0.00003 0.00022 0.00066
Cl8 -0.00105 -0.00239 0.00092
Cl9 -0.00049 -0.00116 -0.00058
Cl10 0.00143 0.00108 0.00126
Cl11 0.00329 0.00107 0.00084
Cl12 0.00009 0.00162 -0.00009
Cl13 0.00204 0.00026 0.00093
Cl14 0.00090 0.00019 0.00007
Cl15 -0.12359 -0.00491 -0.06345
Cl16 -0.00106 -0.00039 0.00034
Cl17 -0.00791 0.00106 -0.00390
Cl18 -0.00082 -0.00005 -0.00199
Cl19 -0.00150 0.00739 0.00357
Cl20 0.00158 0.00225 -0.00022
Cl21 0.00893 0.00090 -0.00515
Cl22 0.00070 0.00067 -0.00013
Cl23 -0.00040 -0.00079 0.00027
Cl24 0.00052 0.00070 0.00082
Cl25 0.00550 0.00203 0.00213
Cl26 -0.00259 -0.00043 -0.00139
Cl27 0.00117 -0.00075 0.00070
K1 -0.00071 0.00037 -0.00033
K2 0.00458 -0.00302 -0.00131
K3 0.00177 -0.00201 0.00081
K4 -0.00028 0.00033 -0.00078
Cs1 0.00190 0.00085 -0.00148
Cs2 -0.00104 0.00027 -0.00035
Cs3 0.00064 0.00012 -0.00075
Au1 -0.00012 -0.00052 0.00015
Au2 0.00100 0.00150 -0.00021
Hg1 -0.00113 -0.00019 -0.00048
Hg2 0.00211 -0.00107 0.00057
Hg3 -0.00273 0.00077 0.00100
Hg4 0.10867 0.00705 0.06794
Hg5 -0.00066 -0.00130 -0.00060
Hg6 -0.00106 -0.00086 -0.00143
Hg7 -0.00024 -0.00052 -0.00115
Hg8 -0.00350 0.00179 0.00056
Hg9 -0.00017 -0.00055 -0.00021

Cl15 moved by -0.01500 0.00004 -0.00002
Cl1 0.00063 -0.00033 0.00005
Cl2 -0.00434 0.00962 0.00037
Cl3 -0.00117 -0.00191 -0.00080
Cl4 0.00163 0.00010 0.00265
Cl5 0.00182 -0.00059 0.00082
Cl6 -0.00192 -0.00145 -0.00053
Cl7 -0.00112 -0.00061 -0.00071
Cl8 -0.00446 -0.00145 -0.00188
Cl9 -0.00042 -0.00121 -0.00138
Cl10 0.00156 0.00136 0.00197
Cl11 0.00390 0.00203 0.00249
Cl12 0.00018 0.00162 -0.00071
Cl13 0.00177 0.00012 0.00049
Cl14 0.00063 0.00019 -0.00043
Cl15 0.11989 0.00296 0.05886
Cl16 -0.00086 -0.00041 0.00010
Cl17 0.00634 -0.00178 0.00134
Cl18 -0.00052 -0.00014 -0.00238
Cl19 0.00101 -0.00576 -0.00396
Cl20 0.00083 0.00175 -0.00009
Cl21 -0.00631 -0.00236 0.00578
Cl22 0.00318 0.00036 0.00200
Cl23 0.00000 0.00023 0.00205
Cl24 0.00071 0.00097 0.00075
Cl25 -0.00680 -0.00086 -0.00216
Cl26 -0.00260 -0.00049 -0.00182
Cl27 -0.00144 0.00028 0.00034
K1 0.00113 0.00112 -0.00111
K2 -0.00719 0.00315 0.00113
K3 -0.00016 0.00106 0.00104
K4 -0.00025 0.00026 -0.00045
Cs1 -0.00069 -0.00029 0.00104
Cs2 -0.00036 0.00026 0.00048
Cs3 0.00066 0.00020 -0.00015
Au1 0.00085 0.00010 -0.00031
Au2 0.00062 0.00126 -0.00049
Hg1 0.00256 0.00076 -0.00093
Hg2 -0.00122 0.00110 0.00151
Hg3 -0.00174 -0.00025 -0.00108
Hg4 -0.10414 -0.00582 -0.06311
Hg5 -0.00083 -0.00123 0.00040
Hg6 -0.00358 -0.00152 -0.00070
Hg7 -0.00025 -0.00030 -0.00041
Hg8 0.00254 -0.00175 -0.00082
Hg9 -0.00009 -0.00032 0.00078

Cl15 moved by -0.00060 0.01499 0.00002
Cl1 0.00049 -0.00032 0.00041
Cl2 -0.00327 0.00513 -0.00137
Cl3 -0.00170 -0.00223 0.00006
Cl4 0.00189 0.00010 0.00297
Cl5 0.00044 0.00130 -0.00088
Cl6 -0.00131 -0.00107 0.00019
Cl7 -0.00029 0.00023 -0.00001
Cl8 -0.00303 -0.00176 -0.00089
Cl9 -0.00040 -0.00111 -0.00071
Cl10 0.00146 0.00108 0.00151
Cl11 0.00340 0.00156 0.00186
Cl12 0.00014 0.00165 -0.00045
Cl13 0.00193 0.00022 0.00079
Cl14 0.00079 0.00019 -0.00013
Cl15 0.00186 -0.02370 -0.00758
Cl16 -0.00096 -0.00044 0.00024
Cl17 -0.00247 -0.00348 -0.00237
Cl18 -0.00066 0.00001 -0.00198
Cl19 -0.00011 0.00564 0.00288
Cl20 0.00122 0.00226 -0.00016
Cl21 0.00263 -0.00122 -0.00074
Cl22 0.00292 0.00336 0.00036
Cl23 -0.00087 -0.00008 0.00175
Cl24 0.00062 0.00090 0.00073
Cl25 0.00075 0.00075 0.00059
Cl26 -0.00260 -0.00045 -0.00165
Cl27 -0.00035 0.00016 0.00044
K1 0.00017 0.00073 -0.00039
K2 -0.00587 0.00229 0.00108
K3 0.00114 0.00628 0.00352
K4 -0.00025 0.00023 -0.00081
Cs1 0.00076 0.00097 -0.00039
Cs2 -0.00087 0.00031 -0.00009
Cs3 0.00066 0.00014 -0.00046
Au1 0.00024 -0.00030 -0.00004
Au2 0.00084 0.00134 -0.00026
Hg1 0.00072 0.00050 -0.00038
Hg2 0.00087 -0.00202 0.00220
Hg3 -0.00311 -0.00142 -0.00016
Hg4 0.00520 0.00471 0.00369
Hg5 -0.00073 -0.00127 -0.00020
Hg6 -0.00201 -0.00123 -0.00174
Hg7 -0.00028 -0.00036 -0.00080
Hg8 0.00016 0.00095 -0.00073
Hg9 -0.00015 -0.00054 0.00009

Cl15 moved by 0.00060 -0.01499 -0.00002
Cl1 0.00065 -0.00030 0.00004
Cl2 0.00413 -0.00499 -0.00036
Cl3 -0.00166 -0.00190 0.00044
Cl4 0.00180 0.00017 0.00287
Cl5 0.00094 -0.00102 0.00079
Cl6 -0.00151 -0.00099 -0.00011
Cl7 -0.00079 -0.00063 -0.00004
Cl8 -0.00247 -0.00209 -0.00005
Cl9 -0.00051 -0.00125 -0.00125
Cl10 0.00154 0.00136 0.00172
Cl11 0.00378 0.00153 0.00146
Cl12 0.00013 0.00160 -0.00035
Cl13 0.00188 0.00016 0.00063
Cl14 0.00073 0.00018 -0.00023
Cl15 0.00028 0.02326 0.00815
Cl16 -0.00095 -0.00036 0.00020
Cl17 0.00093 0.00271 -0.00028
Cl18 -0.00068 -0.00020 -0.00240
Cl19 -0.00034 -0.00404 -0.00326
Cl20 0.00119 0.00174 -0.00015
Cl21 -0.00013 -0.00030 0.00148
Cl22 0.00101 -0.00223 0.00149
Cl23 0.00049 -0.00048 0.00057
Cl24 0.00061 0.00077 0.00084
Cl25 -0.00191 0.00048 -0.00057
Cl26 -0.00259 -0.00047 -0.00157
Cl27 0.00009 -0.00064 0.00060
K1 0.00025 0.00075 -0.00106
K2 0.00364 -0.00243 -0.00134
K3 0.00043 -0.00771 -0.00192
K4 -0.00027 0.00035 -0.00042
Cs1 0.00046 -0.00042 -0.00004
Cs2 -0.00054 0.00022 0.00021
Cs3 0.00064 0.00018 -0.00045
Au1 0.00049 -0.00012 -0.00012
Au2 0.00078 0.00142 -0.00044
Hg1 0.00072 0.00006 -0.00106
Hg2 0.00001 0.00207 -0.00014
Hg3 -0.00140 0.00194 0.00007
Hg4 -0.00698 -0.00426 -0.00373
Hg5 -0.00075 -0.00126 0.00000
Hg6 -0.00262 -0.00115 -0.00039
Hg7 -0.00020 -0.00047 -0.00076
Hg8 -0.00116 -0.00092 0.00045
Hg9 -0.00010 -0.00032 0.00049

Cl15 moved by -0.00184 -0.00302 0.01458
Cl1 0.00031 -0.00029 0.00092
Cl2 0.00292 -0.00367 -0.00315
Cl3 -0.00209 -0.00246 0.00219
Cl4 0.00182 0.00018 0.00326
Cl5 0.00015 -0.00025 -0.00043
Cl6 -0.00112 -0.00075 0.00036
Cl7 -0.00004 0.00015 0.00036
Cl8 -0.00202 -0.00243 0.00015
Cl9 -0.00035 -0.00108 -0.00045
Cl10 0.00141 0.00123 0.00184
Cl11 0.00343 0.00188 0.00213
Cl12 0.00003 0.00158 0.00035
Cl13 0.00205 0.00025 0.00108
Cl14 0.00088 0.00020 0.00014
Cl15 -0.04352 -0.00540 -0.03921
Cl16 -0.00089 -0.00029 0.00060
Cl17 -0.00243 0.00086 -0.00596
Cl18 -0.00056 -0.00011 -0.00181
Cl19 -0.00003 0.00627 0.00183
Cl20 0.00127 0.00208 -0.00015
Cl21 0.00030 -0.00116 -0.00041
Cl22 0.00082 -0.00098 0.00021
Cl23 -0.00149 0.00035 0.00147
Cl24 0.00037 0.00067 0.00105
Cl25 0.00032 0.00096 -0.00025
Cl26 -0.00250 -0.00044 -0.00090
Cl27 0.00013 -0.00043 0.00017
K1 0.00036 0.00091 -0.00051
K2 -0.00375 0.00156 0.00149
K3 0.00096 -0.00018 0.00203
K4 -0.00026 0.00023 -0.00119
Cs1 0.00040 0.00024 -0.00026
Cs2 -0.00089 0.00024 -0.00043
Cs3 0.00055 0.00018 -0.00115
Au1 0.00018 -0.00039 0.00005
Au2 0.00117 0.00194 -0.00045
Hg1 0.00041 0.00015 -0.00130
Hg2 0.00049 -0.00065 0.00096
Hg3 -0.00202 0.00104 0.00210
Hg4 0.04673 0.00215 0.03780
Hg5 -0.00079 -0.00148 -0.00095
Hg6 -0.00204 -0.00155 -0.00226
Hg7 -0.00015 -0.00047 -0.00186
Hg8 -0.00025 -0.00043 0.00113
Hg9 -0.00024 -0.00042 -0.00060

Cl15 moved by 0.00184 0.00302 -0.01458
Cl1 0.00083 -0.00032 -0.00047
Cl2 -0.00215 0.00387 0.00139
Cl3 -0.00127 -0.00167 -0.00167
Cl4 0.00187 0.00010 0.00258
Cl5 0.00123 0.00055 0.00033
Cl6 -0.00170 -0.00132 -0.00029
Cl7 -0.00104 -0.00054 -0.00041
Cl8 -0.00349 -0.00141 -0.00110
Cl9 -0.00056 -0.00129 -0.00151
Cl10 0.00159 0.00121 0.00138
Cl11 0.00374 0.00122 0.00119
Cl12 0.00023 0.00167 -0.00115
Cl13 0.00176 0.00014 0.00034
Cl14 0.00064 0.00017 -0.00050
Cl15 0.04368 0.00400 0.03926
Cl16 -0.00103 -0.00051 -0.00016
Cl17 0.00094 -0.00159 0.00326
Cl18 -0.00079 -0.00008 -0.00257
Cl19 -0.00044 -0.00466 -0.00225
Cl20 0.00114 0.00192 -0.00016
Cl21 0.00222 -0.00035 0.00117
Cl22 0.00308 0.00204 0.00167
Cl23 0.00113 -0.00093 0.00085
Cl24 0.00087 0.00100 0.00052
Cl25 -0.00144 0.00028 0.00029
Cl26 -0.00269 -0.00048 -0.00233
Cl27 -0.00039 -0.00005 0.00086
K1 0.00006 0.00057 -0.00093
K2 0.00168 -0.00170 -0.00180
K3 0.00066 -0.00077 -0.00019
K4 -0.00027 0.00036 -0.00003
Cs1 0.00085 0.00036 -0.00029
Cs2 -0.00052 0.00029 0.00056
Cs3 0.00075 0.00015 0.00025
Au1 0.00055 -0.00002 -0.00021
Au2 0.00046 0.00082 -0.00025
Hg1 0.00103 0.00041 -0.00014
Hg2 0.00039 0.00069 0.00111
Hg3 -0.00247 -0.00053 -0.00219
Hg4 -0.04673 -0.00136 -0.03734
Hg5 -0.00068 -0.00104 0.00075
Hg6 -0.00260 -0.00083 0.00013
Hg7 -0.00032 -0.00035 0.00031
Hg8 -0.00076 0.00047 -0.00143
Hg9 -0.00001 -0.00045 0.00118

Cl16 moved by 0.01500 -0.00004 0.00002
Cl1 -0.00041 0.00614 0.00278
Cl2 0.00027 -0.00003 -0.00047
Cl3 -0.00195 -0.00235 0.00017
Cl4 0.00245 0.00053 0.00350
Cl5 0.00053 0.00012 0.00014
Cl6 0.00111 -0.00071 -0.00330
Cl7 -0.00035 -0.00020 -0.00004
Cl8 -0.00244 -0.00163 -0.00038
Cl9 0.00008 -0.00339 -0.00383
Cl10 0.00708 0.00459 0.00569
Cl11 0.00346 0.00163 0.00188
Cl12 0.00458 -0.00681 -0.00318
Cl13 0.00324 0.00018 0.00108
Cl14 -0.00527 -0.00143 -0.00040
Cl15 0.00059 -0.00054 0.00002
Cl16 -0.16413 -0.02714 -0.02914
Cl17 -0.00068 -0.00037 -0.00119
Cl18 -0.00160 -0.00030 -0.00288
Cl19 -0.00016 0.00084 -0.00033
Cl20 0.00166 0.00247 -0.00002
Cl21 0.00111 -0.00065 0.00080
Cl22 0.00194 0.00056 0.00097
Cl23 0.00083 -0.00050 0.00302
Cl24 -0.00049 0.00068 0.00537
Cl25 -0.00041 0.00061 -0.00027
Cl26 -0.00437 0.00113 -0.00270
Cl27 -0.00001 -0.00020 0.00063
K1 0.00009 0.00081 -0.00096
K2 -0.00109 -0.00003 -0.00024
K3 0.00114 -0.00053 0.00105
K4 0.00072 -0.00134 -0.00012
Cs1 0.00180 -0.00168 -0.00251
Cs2 -0.00117 0.00011 -0.00049
Cs3 -0.00051 0.00008 -0.00019
Au1 -0.00011 -0.00099 -0.00034
Au2 0.00141 0.00184 -0.00016
Hg1 -0.00123 -0.00084 -0.00069
Hg2 0.00069 -0.00003 0.00094
Hg3 -0.00235 0.00020 -0.00017
Hg4 -0.00052 0.00029 -0.00002
Hg5 0.15544 0.03075 0.02722
Hg6 -0.00051 -0.00100 -0.00083
Hg7 0.00203 -0.00150 -0.00105
Hg8 -0.00172 0.00001 -0.00058
Hg9 -0.00075 0.00062 0.00120

Cl16 moved by -0.01500 0.00004 -0.00002
Cl1 0.00156 -0.00676 -0.00233
Cl2 0.00052 0.00018 -0.00129
Cl3 -0.00143 -0.00178 0.00033
Cl4 0.00126 -0.00024 0.00235
Cl5 0.00084 0.00019 -0.00024
Cl6 -0.00394 -0.00136 0.00341
Cl7 -0.00073 -0.00019 -0.00001
Cl8 -0.00303 -0.00222 -0.00054
Cl9 -0.00101 0.00098 0.00182
Cl10 -0.00392 -0.00203 -0.00233
Cl11 0.00371 0.00146 0.00143
Cl12 -0.00434 0.01014 0.00240
Cl13 0.00058 0.00020 0.00035
Cl14 0.00656 0.00172 -0.00004
Cl15 0.00079 -0.00051 -0.00010
Cl16 0.17272 0.02885 0.03195
Cl17 -0.00097 -0.00037 -0.00152
Cl18 0.00026 0.00010 -0.00151
Cl19 -0.00031 0.00079 -0.00006
Cl20 0.00075 0.00154 -0.00029
Cl21 0.00142 -0.00086 -0.00008
Cl22 0.00194 0.00048 0.00089
Cl23 -0.00123 -0.00007 -0.00070
Cl24 0.00173 0.00100 -0.00382
Cl25 -0.00072 0.00063 0.00029
Cl26 -0.00084 -0.00209 -0.00052
Cl27 -0.00025 -0.00028 0.00040
K1 0.00033 0.00067 -0.00048
K2 -0.00103 -0.00010 -0.00003
K3 0.00048 -0.00045 0.00078
K4 -0.00121 0.00185 -0.00109
Cs1 -0.00054 0.00222 0.00207
Cs2 -0.00025 0.00042 0.00062
Cs3 0.00185 0.00025 -0.00073
Au1 0.00083 0.00057 0.00018
Au2 0.00022 0.00093 -0.00054
Hg1 0.00263 0.00138 -0.00076
Hg2 0.00021 0.00006 0.00113
Hg3 -0.00214 0.00031 0.00009
Hg4 -0.00050 0.00027 0.00046
Hg5 -0.16741 -0.03574 -0.02980
Hg6 -0.00408 -0.00138 -0.00131
Hg7 -0.00251 0.00069 -0.00053
Hg8 0.00072 0.00005 0.00030
Hg9 0.00047 -0.00150 -0.00062

Cl16 moved by -0.00060 0.01499 0.00002
Cl1 0.00144 0.00555 0.00247
Cl2 0.00049 0.00018 -0.00105
Cl3 -0.00167 -0.00197 0.00017
Cl4 0.00205 0.00052 0.00301
Cl5 0.00068 0.00012 -0.00011
Cl6 -0.00098 -0.00127 -0.00060
Cl7 -0.00049 -0.00026 -0.00002
Cl8 -0.00276 -0.00176 -0.00027
Cl9 -0.00184 0.00018 0.00112
Cl10 0.00272 0.00148 0.00248
Cl11 0.00362 0.00162 0.00187
Cl12 -0.00228 0.00462 0.00041
Cl13 0.00170 0.00046 0.00068
Cl14 0.00103 -0.00378 0.00001
Cl15 0.00071 -0.00057 0.00007
Cl16 -0.02274 -0.03451 -0.00978
Cl17 -0.00079 -0.00035 -0.00132
Cl18 -0.00028 0.00061 -0.00238
Cl19 -0.00033 0.00081 0.00005
Cl20 0.00113 0.00222 -0.00029
Cl21 0.00132 -0.00097 0.00047
Cl22 0.00209 0.00081 0.00127
Cl23 -0.00097 -0.00030 -0.00003
Cl24 0.00049 0.00016 0.00097
Cl25 -0.00057 0.00057 -0.00006
Cl26 -0.00179 0.00712 -0.00270
Cl27 -0.00014 -0.00024 0.00054
K1 0.00026 0.00074 -0.00068
K2 -0.00104 -0.00003 -0.00024
K3 0.00081 -0.00052 0.00107
K4 -0.00352 0.00828 -0.00236
Cs1 -0.00028 0.00342 0.00418
Cs2 -0.00080 0.00023 -0.00014
Cs3 0.00095 0.00062 -0.00061
Au1 0.00035 -0.00027 -0.00006
Au2 0.00096 0.00147 -0.00033
Hg1 0.00103 0.00030 -0.00122
Hg2 0.00031 0.00015 0.00107
Hg3 -0.00238 0.00023 -0.00019
Hg4 -0.00059 0.00027 0.00014
Hg5 0.02460 0.00970 0.00318
Hg6 -0.00233 -0.00146 -0.00189
Hg7 0.00083 -0.00264 0.00041
Hg8 -0.00024 0.00033 0.00005
Hg9 -0.00075 -0.00184 0.00063

Cl16 moved by 0.00060 -0.01499 -0.00002
Cl1 -0.00034 -0.00619 -0.00203
Cl2 0.00030 -0.00003 -0.00071
Cl3 -0.00170 -0.00216 0.00034
Cl4 0.00164 -0.00025 0.00283
Cl5 0.00070 0.00020 0.00001
Cl6 -0.00182 -0.00078 0.00066
Cl7 -0.00059 -0.00012 -0.00003
Cl8 -0.00273 -0.00210 -0.00066
Cl9 0.00096 -0.00256 -0.00311
Cl10 0.00029 0.00097 0.00076
Cl11 0.00356 0.00147 0.00145
Cl12 0.00252 -0.00141 -0.00122
Cl13 0.00211 -0.00007 0.00074
Cl14 0.00036 0.00414 -0.00039
Cl15 0.00068 -0.00048 -0.00014
Cl16 0.01994 0.03348 0.00987
Cl17 -0.00086 -0.00039 -0.00139
Cl18 -0.00107 -0.00082 -0.00200
Cl19 -0.00015 0.00082 -0.00044
Cl20 0.00129 0.00178 -0.00002
Cl21 0.00122 -0.00054 0.00024
Cl22 0.00180 0.00023 0.00060
Cl23 0.00059 -0.00026 0.00236
Cl24 0.00074 0.00152 0.00064
Cl25 -0.00055 0.00067 0.00008
Cl26 -0.00335 -0.00776 -0.00056
Cl27 -0.00013 -0.00024 0.00049
K1 0.00016 0.00074 -0.00076
K2 -0.00107 -0.00010 -0.00003
K3 0.00082 -0.00046 0.00077
K4 0.00326 -0.00818 0.00126
Cs1 0.00148 -0.00279 -0.00444
Cs2 -0.00061 0.00029 0.00027
Cs3 0.00036 -0.00030 -0.00029
Au1 0.00037 -0.00016 -0.00010
Au2 0.00067 0.00130 -0.00037
Hg1 0.00038 0.00026 -0.00022
Hg2 0.00058 -0.00011 0.00099
Hg3 -0.00211 0.00028 0.00011
Hg4 -0.00044 0.00029 0.00030
Hg5 -0.02538 -0.01179 -0.00323
Hg6 -0.00229 -0.00092 -0.00024
Hg7 -0.00130 0.00183 -0.00197
Hg8 -0.00077 -0.00028 -0.00033
Hg9 0.00050 0.00098 -0.00006

Cl16 moved by -0.00184 -0.00302 0.01458
Cl1 0.00110 0.00052 -0.00047
Cl2 0.00002 -0.00013 0.00006
Cl3 -0.00194 -0.00233 0.00041
Cl4 0.00199 0.00007 0.00283
Cl5 0.00064 0.00021 0.00052
Cl6 -0.00279 -0.00146 0.00120
Cl7 -0.00056 -0.00018 0.00021
Cl8 -0.00288 -0.00193 -0.00044
Cl9 -0.00205 0.00074 0.00081
Cl10 0.00262 0.00174 0.00188
Cl11 0.00367 0.00164 0.00186
Cl12 0.00029 0.00177 -0.00155
Cl13 0.00179 0.00013 0.00029
Cl14 0.00101 0.00103 -0.00437
Cl15 0.00082 -0.00049 0.00033
Cl16 -0.00476 -0.00076 -0.02048
Cl17 -0.00075 -0.00036 -0.00109
Cl18 -0.00104 -0.00055 -0.00248
Cl19 -0.00047 0.00090 0.00034
Cl20 0.00117 0.00167 -0.00024
Cl21 0.00131 -0.00051 0.00067
Cl22 0.00214 0.00079 0.00151
Cl23 0.00201 -0.00072 0.00431
Cl24 0.00173 0.00118 0.00557
Cl25 -0.00047 0.00068 0.00041
Cl26 -0.00312 -0.00325 -0.00220
Cl27 0.00002 -0.00020 0.00079
K1 -0.00008 0.00090 -0.00132
K2 -0.00109 -0.00014 -0.00052
K3 0.00088 -0.00033 0.00041
K4 0.00084 -0.00242 0.00060
Cs1 -0.00036 0.00414 0.00544
Cs2 -0.00079 0.00017 0.00004
Cs3 0.00009 -0.00042 0.00050
Au1 0.00059 0.00024 0.00003
Au2 0.00106 0.00195 -0.00047
Hg1 0.00089 0.00024 -0.00032
Hg2 0.00087 -0.00008 0.00013
Hg3 -0.00250 0.00027 -0.00072
Hg4 -0.00056 0.00012 -0.00056
Hg5 0.00301 -0.00260 0.00734
Hg6 -0.00240 -0.00175 -0.00160
Hg7 -0.00082 0.00011 -0.00018
Hg8 -0.00126 -0.00048 -0.00095
Hg9 0.00014 -0.00014 0.00147

Cl16 moved by 0.00184 0.00302 -0.01458
Cl1 0.00004 -0.00106 0.00095
Cl2 0.00077 0.00028 -0.00181
Cl3 -0.00143 -0.00180 0.00010
Cl4 0.00170 0.00022 0.00302
Cl5 0.00074 0.00011 -0.00062
Cl6 -0.00004 -0.00060 -0.00114
Cl7 -0.00052 -0.00021 -0.00026
Cl8 -0.00261 -0.00193 -0.00050
Cl9 0.00118 -0.00315 -0.00279
Cl10 0.00040 0.00072 0.00135
Cl11 0.00351 0.00146 0.00146
Cl12 0.00000 0.00142 0.00073
Cl13 0.00203 0.00025 0.00113
Cl14 0.00040 -0.00069 0.00400
Cl15 0.00057 -0.00056 -0.00041
Cl16 0.00185 -0.00039 0.02055
Cl17 -0.00090 -0.00039 -0.00162
Cl18 -0.00031 0.00035 -0.00190
Cl19 0.00000 0.00073 -0.00073
Cl20 0.00124 0.00233 -0.00008
Cl21 0.00123 -0.00100 0.00004
Cl22 0.00175 0.00025 0.00036
Cl23 -0.00234 0.00013 -0.00188
Cl24 -0.00057 0.00047 -0.00410
Cl25 -0.00065 0.00056 -0.00039
Cl26 -0.00208 0.00235 -0.00100
Cl27 -0.00029 -0.00028 0.00024
K1 0.00050 0.00057 -0.00011
K2 -0.00103 0.00001 0.00025
K3 0.00074 -0.00065 0.00143
K4 -0.00135 0.00300 -0.00185
Cs1 0.00155 -0.00339 -0.00568
Cs2 -0.00062 0.00036 0.00009
Cs3 0.00124 0.00075 -0.00140
Au1 0.00013 -0.00066 -0.00018
Au2 0.00057 0.00082 -0.00024
Hg1 0.00052 0.00031 -0.00111
Hg2 0.00002 0.00011 0.00193
Hg3 -0.00200 0.00024 0.00065
Hg4 -0.00046 0.00044 0.00100
Hg5 -0.00346 0.00032 -0.00731
Hg6 -0.00222 -0.00063 -0.00055
Hg7 0.00035 -0.00095 -0.00139
Hg8 0.00025 0.00052 0.00067
Hg9 -0.00040 -0.00072 -0.00089

Cl17 moved by 0.01500 -0.00004 0.00002
Cl1 0.00042 -0.00005 0.00073
Cl2 -0.00111 0.00884 0.00243
Cl3 0.00168 -0.00087 -0.00302
Cl4 0.00461 -0.00023 0.00639
Cl5 0.00238 -0.00044 0.00032
Cl6 -0.00135 -0.00097 0.00002
Cl7 -0.00222 -0.00075 -0.00120
Cl8 -0.00293 -0.00197 -0.00077
Cl9 -0.00031 -0.00107 -0.00111
Cl10 0.00153 0.00134 0.00204
Cl11 0.00928 0.00462 0.00549
Cl12 -0.00017 0.00155 0.00041
Cl13 0.00184 0.00019 0.00089
Cl14 0.00074 0.00029 -0.00003
Cl15 -0.00647 -0.00250 -0.00317
Cl16 -0.00081 -0.00036 0.00033
Cl17 -0.11518 0.00349 -0.05853
Cl18 -0.00049 -0.00007 -0.00195
Cl19 0.00581 -0.01167 -0.00483
Cl20 0.00104 0.00184 -0.00006
Cl21 -0.00257 -0.00169 0.00458
Cl22 0.00246 0.00087 0.00164
Cl23 -0.00011 -0.00020 0.00163
Cl24 0.00107 0.00132 0.00092
Cl25 -0.00064 -0.00068 -0.00254
Cl26 -0.00246 -0.00044 -0.00168
Cl27 -0.00157 0.00062 -0.00044
K1 0.00229 -0.00193 -0.00033
K2 0.00065 0.00045 -0.00092
K3 0.00023 -0.00053 0.00057
K4 -0.00028 0.00025 -0.00082
Cs1 0.00047 0.00028 -0.00069
Cs2 -0.00007 -0.00150 -0.00121
Cs3 0.00094 0.00020 -0.00037
Au1 0.00050 -0.00016 -0.00004
Au2 0.00034 0.00030 -0.00079
Hg1 0.00140 0.00034 -0.00138
Hg2 -0.00033 0.00211 0.00242
Hg3 -0.00018 -0.00046 -0.00049
Hg4 0.10559 0.00430 0.05882
Hg5 -0.00087 -0.00133 -0.00029
Hg6 -0.00486 -0.00192 -0.00110
Hg7 -0.00181 -0.00083 -0.00144
Hg8 0.00164 -0.00009 -0.00028
Hg9 -0.00013 -0.00048 -0.00017

Cl17 moved by -0.01500 0.00004 -0.00002
Cl1 0.00071 -0.00056 -0.00027
Cl2 0.00193 -0.00871 -0.00419
Cl3 -0.00510 -0.00328 0.00358
Cl4 -0.00091 0.00050 -0.00050
Cl5 -0.00100 0.00075 -0.00043
Cl6 -0.00147 -0.00109 0.00006
Cl7 0.00115 0.00037 0.00115
Cl8 -0.00257 -0.00189 -0.00018
Cl9 -0.00058 -0.00129 -0.00083
Cl10 0.00147 0.00110 0.00119
Cl11 -0.00193 -0.00142 -0.00206
Cl12 0.00043 0.00170 -0.00120
Cl13 0.00197 0.00019 0.00053
Cl14 0.00078 0.00008 -0.00032
Cl15 0.00779 0.00145 0.00294
Cl16 -0.00110 -0.00044 0.00012
Cl17 0.11919 -0.00429 0.06012
Cl18 -0.00085 -0.00013 -0.00243
Cl19 -0.00632 0.01343 0.00445
Cl20 0.00137 0.00215 -0.00026
Cl21 0.00512 0.00018 -0.00385
Cl22 0.00144 0.00018 0.00023
Cl23 -0.00026 -0.00036 0.00071
Cl24 0.00016 0.00036 0.00065
Cl25 -0.00050 0.00190 0.00253
Cl26 -0.00272 -0.00048 -0.00153
Cl27 0.00130 -0.00111 0.00146
K1 -0.00181 0.00327 -0.00109
K2 -0.00259 -0.00049 0.00051
K3 0.00138 -0.00044 0.00126
K4 -0.00025 0.00034 -0.00041
Cs1 0.00074 0.00027 0.00026
Cs2 -0.00132 0.00198 0.00129
Cs3 0.00036 0.00012 -0.00053
Au1 0.00023 -0.00026 -0.00012
Au2 0.00127 0.00246 0.00009
Hg1 0.00003 0.00023 -0.00006
Hg2 0.00119 -0.00209 -0.00035
Hg3 -0.00431 0.00099 0.00041
Hg4 -0.11256 -0.00373 -0.06256
Hg5 -0.00061 -0.00120 0.00008
Hg6 0.00021 -0.00047 -0.00106
Hg7 0.00132 0.00000 -0.00012
Hg8 -0.00262 0.00013 -0.00002
Hg9 -0.00012 -0.00039 0.00073

Cl17 moved by -0.00060 0.01499 0.00002
Cl1 0.00067 -0.00053 0.00038
Cl2 0.00245 0.00661 0.00272
Cl3 -0.00111 -0.00222 -0.00020
Cl4 0.00083 0.00012 0.00164
Cl5 0.00014 0.00065 -0.00033
Cl6 -0.00144 -0.00107 0.00020
Cl7 0.00019 0.00111 -0.00016
Cl8 -0.00265 -0.00191 -0.00051
Cl9 -0.00046 -0.00103 -0.00073
Cl10 0.00147 0.00115 0.00143
Cl11 0.00438 0.00174 0.00198
Cl12 0.00025 0.00167 -0.00060
Cl13 0.00194 0.00016 0.00087
Cl14 0.00088 0.00042 0.00016
Cl15 0.00233 -0.00350 0.00085
Cl16 -0.00096 -0.00038 0.00024
Cl17 0.00712 -0.03188 -0.00568
Cl18 -0.00067 -0.00008 -0.00214
Cl19 -0.00470 0.00744 0.00166
Cl20 0.00122 0.00211 -0.00014
Cl21 0.00186 -0.00128 -0.00254
Cl22 0.00208 0.00100 0.00104
Cl23 -0.00020 -0.00041 0.00137
Cl24 0.00056 0.00107 0.00062
Cl25 -0.00123 0.00123 0.00149
Cl26 -0.00264 -0.00053 -0.00167
Cl27 0.00003 0.00232 -0.00030
K1 -0.00429 0.00902 -0.00120
K2 0.00023 0.00140 -0.00144
K3 0.00063 -0.00058 0.00073
K4 -0.00024 0.00031 -0.00074
Cs1 0.00070 0.00031 -0.00019
Cs2 -0.00097 0.00652 0.00690
Cs3 0.00064 0.00011 -0.00021
Au1 0.00029 -0.00022 -0.00010
Au2 0.00086 0.00124 -0.00032
Hg1 0.00047 0.00028 -0.00044
Hg2 -0.00027 -0.00245 0.00145
Hg3 -0.00147 -0.00177 0.00101
Hg4 -0.00558 0.00400 -0.00336
Hg5 -0.00093 -0.00139 -0.00017
Hg6 -0.00166 -0.00107 -0.00163
Hg7 -0.00002 -0.00008 -0.00054
Hg8 -0.00056 0.00085 -0.00149
Hg9 -0.00018 -0.00043 0.00010

Cl17 moved by 0.00060 -0.01499 -0.00002
Cl1 0.00048 -0.00008 0.00008
Cl2 -0.00174 -0.00650 -0.00455
Cl3 -0.00224 -0.00189 0.00069
Cl4 0.00287 0.00016 0.00422
Cl5 0.00124 -0.00034 0.00023
Cl6 -0.00138 -0.00098 -0.00012
Cl7 -0.00128 -0.00153 0.00011
Cl8 -0.00285 -0.00196 -0.00043
Cl9 -0.00045 -0.00134 -0.00123
Cl10 0.00152 0.00129 0.00181
Cl11 0.00281 0.00135 0.00135
Cl12 0.00002 0.00157 -0.00020
Cl13 0.00187 0.00023 0.00055
Cl14 0.00065 -0.00005 -0.00051
Cl15 -0.00105 0.00242 -0.00100
Cl16 -0.00095 -0.00042 0.00021
Cl17 -0.00968 0.03151 0.00232
Cl18 -0.00067 -0.00012 -0.00223
Cl19 0.00416 -0.00582 -0.00207
Cl20 0.00119 0.00188 -0.00018
Cl21 0.00065 -0.00025 0.00330
Cl22 0.00181 0.00003 0.00083
Cl23 -0.00018 -0.00015 0.00096
Cl24 0.00067 0.00060 0.00095
Cl25 0.00011 0.00001 -0.00149
Cl26 -0.00255 -0.00039 -0.00154
Cl27 -0.00028 -0.00272 0.00129
K1 0.00504 -0.00801 -0.00018
K2 -0.00232 -0.00154 0.00117
K3 0.00100 -0.00040 0.00111
K4 -0.00029 0.00028 -0.00049
Cs1 0.00052 0.00024 -0.00024
Cs2 -0.00044 -0.00583 -0.00650
Cs3 0.00067 0.00021 -0.00069
Au1 0.00043 -0.00020 -0.00006
Au2 0.00075 0.00151 -0.00038
Hg1 0.00096 0.00029 -0.00101
Hg2 0.00116 0.00250 0.00062
Hg3 -0.00301 0.00230 -0.00107
Hg4 0.00531 -0.00344 0.00426
Hg5 -0.00055 -0.00114 -0.00004
Hg6 -0.00298 -0.00130 -0.00050
Hg7 -0.00046 -0.00074 -0.00102
Hg8 -0.00044 -0.00081 0.00121
Hg9 -0.00008 -0.00044 0.00046

Cl17 moved by -0.00184 -0.00302 0.01458
Cl1 0.00050 -0.00014 0.00086
Cl2 0.00120 0.00470 -0.00091
Cl3 -0.00343 -0.00311 0.00096
Cl4 0.00491 -0.00032 0.00689
Cl5 0.00089 -0.00001 -0.00058
Cl6 -0.00159 -0.00104 0.00038
Cl7 -0.00139 -0.00102 -0.00055
Cl8 -0.00305 -0.00208 -0.00018
Cl9 -0.00057 -0.00114 -0.00093
Cl10 0.00162 0.00150 0.00264
Cl11 0.00482 0.00232 0.00231
Cl12 -0.00037 0.00156 0.00081
Cl13 0.00206 0.00026 0.00126
Cl14 0.00085 0.00039 0.00040
Cl15 -0.00133 -0.00080 -0.00500
Cl16 -0.00081 -0.00037 0.00050
Cl17 -0.04437 -0.00070 -0.05470
Cl18 -0.00060 -0.00006 -0.00178
Cl19 0.00136 -0.00146 -0.00292
Cl20 0.00107 0.00183 0.00009
Cl21 -0.00051 -0.00321 0.01069
Cl22 0.00232 0.00056 0.00105
Cl23 0.00008 -0.00003 0.00154
Cl24 0.00058 0.00055 0.00082
Cl25 -0.00164 0.00185 0.00100
Cl26 -0.00239 -0.00033 -0.00113
Cl27 -0.00068 -0.00137 0.00003
K1 0.00097 -0.00026 0.00017
K2 -0.00418 -0.00197 0.00417
K3 0.00076 -0.00053 0.00086
K4 -0.00032 0.00019 -0.00119
Cs1 0.00022 0.00031 -0.00092
Cs2 -0.00048 0.00548 0.00525
Cs3 0.00073 0.00039 -0.00129
Au1 0.00045 -0.00006 -0.00009
Au2 0.00086 0.00210 -0.00035
Hg1 0.00179 0.00030 -0.00253
Hg2 0.00063 0.00075 0.00287
Hg3 -0.00262 0.00085 0.00063
Hg4 0.04687 0.00042 0.03463
Hg5 -0.00091 -0.00147 -0.00084
Hg6 -0.00278 -0.00157 -0.00098
Hg7 -0.00090 -0.00098 -0.00194
Hg8 -0.00047 -0.00178 -0.00124
Hg9 -0.00015 -0.00052 -0.00077

Cl17 moved by 0.00184 0.00302 -0.01458
Cl1 0.00065 -0.00047 -0.00041
Cl2 -0.00041 -0.00450 -0.00082
Cl3 0.00003 -0.00103 -0.00045
Cl4 -0.00113 0.00056 -0.00091
Cl5 0.00050 0.00031 0.00047
Cl6 -0.00123 -0.00102 -0.00029
Cl7 0.00029 0.00061 0.00049
Cl8 -0.00244 -0.00178 -0.00076
Cl9 -0.00034 -0.00123 -0.00103
Cl10 0.00137 0.00094 0.00058
Cl11 0.00236 0.00078 0.00101
Cl12 0.00063 0.00169 -0.00160
Cl13 0.00175 0.00013 0.00016
Cl14 0.00068 -0.00001 -0.00075
Cl15 0.00257 -0.00029 0.00490
Cl16 -0.00110 -0.00043 -0.00005
Cl17 0.04348 -0.00027 0.05206
Cl18 -0.00074 -0.00014 -0.00259
Cl19 -0.00180 0.00301 0.00250
Cl20 0.00134 0.00216 -0.00040
Cl21 0.00304 0.00177 -0.01021
Cl22 0.00157 0.00048 0.00082
Cl23 -0.00046 -0.00054 0.00079
Cl24 0.00065 0.00112 0.00074
Cl25 0.00054 -0.00063 -0.00099
Cl26 -0.00280 -0.00059 -0.00208
Cl27 0.00042 0.00090 0.00100
K1 -0.00056 0.00177 -0.00161
K2 0.00228 0.00194 -0.00458
K3 0.00086 -0.00045 0.00097
K4 -0.00021 0.00040 -0.00004
Cs1 0.00100 0.00024 0.00049
Cs2 -0.00091 -0.00477 -0.00500
Cs3 0.00057 -0.00007 0.00038
Au1 0.00027 -0.00036 -0.00006
Au2 0.00076 0.00067 -0.00035
Hg1 -0.00037 0.00026 0.00109
Hg2 0.00025 -0.00070 -0.00078
Hg3 -0.00187 -0.00034 -0.00072
Hg4 -0.04882 0.00009 -0.03411
Hg5 -0.00057 -0.00106 0.00063
Hg6 -0.00185 -0.00081 -0.00115
Hg7 0.00041 0.00015 0.00038
Hg8 -0.00054 0.00184 0.00094
Hg9 -0.00011 -0.00035 0.00134

Cl18 moved by 0.01500 -0.00004 0.00002
Cl1 -0.00314 -0.00107 0.00485
Cl2 0.00046 0.00038 -0.00060
Cl3 -0.00168 -0.00204 0.00023
Cl4 0.00183 0.00023 0.00320
Cl5 0.00062 0.00018 0.00010
Cl6 -0.00131 -0.00514 -0.00071
Cl7 -0.00043 -0.00018 0.00011
Cl8 -0.00131 0.00091 -0.00343
Cl9 -0.00070 -0.00133 -0.00127
Cl10 0.00201 0.00126 0.00162
Cl11 0.00362 0.00163 0.00201
Cl12 -0.00087 0.00752 0.00173
Cl13 -0.00559 0.00001 -0.00016
Cl14 0.00105 0.00030 0.00012
Cl15 0.00055 -0.00052 0.00006
Cl16 -0.00190 -0.00005 -0.00020
Cl17 -0.00065 -0.00037 -0.00126
Cl18 -0.10857 -0.01869 -0.05688
Cl19 -0.00045 0.00069 0.00039
Cl20 0.00302 0.00312 -0.00053
Cl21 0.00171 -0.00059 0.00039
Cl22 0.00416 -0.00003 0.00348
Cl23 0.00574 0.00217 0.00455
Cl24 0.00048 0.00068 0.00085
Cl25 -0.00120 0.00026 -0.00122
Cl26 -0.00250 -0.00184 -0.00412
Cl27 0.00014 -0.00017 0.00061
K1 0.00016 0.00063 -0.00071
K2 -0.00108 0.00008 -0.00004
K3 0.00218 -0.00208 -0.00146
K4 0.00467 0.00211 -0.00372
Cs1 0.00090 0.00146 -0.00020
Cs2 -0.00082 0.00033 -0.00033
Cs3 0.00022 0.00010 -0.00060
Au1 0.00650 -0.00448 -0.00439
Au2 0.00093 0.00140 -0.00036
Hg1 -0.00015 0.00028 -0.00028
Hg2 0.00043 -0.00004 0.00074
Hg3 -0.00368 -0.00009 -0.00044
Hg4 -0.00065 0.00032 0.00002
Hg5 0.00081 -0.00201 -0.00025
Hg6 -0.00165 -0.00114 -0.00160
Hg7 0.00166 -0.00052 -0.00060
Hg8 -0.00321 0.00104 0.00003
Hg9 0.09769 0.01530 0.06027

Cl18 moved by -0.01500 0.00004 -0.00002
Cl1 0.00427 0.00046 -0.00434
Cl2 0.00033 -0.00023 -0.00115
Cl3 -0.00169 -0.00208 0.00028
Cl4 0.00186 0.00006 0.00265
Cl5 0.00075 0.00013 -0.00021
Cl6 -0.00149 0.00315 0.00079
Cl7 -0.00065 -0.00021 -0.00016
Cl8 -0.00418 -0.00482 0.00254
Cl9 -0.00022 -0.00104 -0.00070
Cl10 0.00099 0.00118 0.00160
Cl11 0.00355 0.00147 0.00131
Cl12 0.00114 -0.00428 -0.00253
Cl13 0.00929 0.00032 0.00138
Cl14 0.00049 0.00008 -0.00047
Cl15 0.00084 -0.00053 -0.00014
Cl16 -0.00003 -0.00075 0.00064
Cl17 -0.00100 -0.00038 -0.00145
Cl18 0.11149 0.01939 0.05686
Cl19 -0.00003 0.00094 -0.00077
Cl20 -0.00061 0.00087 0.00023
Cl21 0.00084 -0.00091 0.00031
Cl22 -0.00028 0.00105 -0.00157
Cl23 -0.00604 -0.00265 -0.00215
Cl24 0.00075 0.00099 0.00072
Cl25 0.00008 0.00098 0.00125
Cl26 -0.00271 0.00090 0.00087
Cl27 -0.00040 -0.00031 0.00042
K1 0.00026 0.00084 -0.00073
K2 -0.00104 -0.00021 -0.00023
K3 -0.00052 0.00110 0.00329
K4 -0.00481 -0.00138 0.00226
Cs1 0.00034 -0.00091 -0.00022
Cs2 -0.00060 0.00020 0.00045
Cs3 0.00107 0.00023 -0.00030
Au1 -0.00587 0.00408 0.00427
Au2 0.00070 0.00136 -0.00034
Hg1 0.00154 0.00027 -0.00115
Hg2 0.00046 0.00007 0.00133
Hg3 -0.00083 0.00060 0.00037
Hg4 -0.00038 0.00024 0.00042
Hg5 -0.00228 -0.00050 0.00004
Hg6 -0.00296 -0.00123 -0.00054
Hg7 -0.00211 -0.00032 -0.00097
Hg8 0.00218 -0.00099 -0.00034
Hg9 -0.10252 -0.01725 -0.06382

Cl18 moved by -0.00060 0.01499 0.00002
Cl1 0.00047 -0.00162 -0.00067
Cl2 0.00029 -0.00002 -0.00060
Cl3 -0.00172 -0.00207 0.00036
Cl4 0.00190 0.00009 0.00319
Cl5 0.00072 0.00013 0.00016
Cl6 -0.00462 0.00429 0.00105
Cl7 -0.00051 -0.00018 0.00007
Cl8 0.00039 0.00145 -0.00367
Cl9 -0.00042 -0.00123 -0.00098
Cl10 0.00140 0.00145 0.00151
Cl11 0.00357 0.00152 0.00163
Cl12 0.00073 0.00810 0.00215
Cl13 0.00054 -0.00315 -0.00009
Cl14 0.00098 0.00059 -0.00020
Cl15 0.00075 -0.00042 -0.00003
Cl16 -0.00111 0.00030 -0.00011
Cl17 -0.00080 -0.00035 -0.00131
Cl18 -0.01561 -0.02230 -0.01319
Cl19 -0.00025 0.00080 -0.00014
Cl20 0.00114 0.00158 -0.00015
Cl21 0.00137 -0.00034 0.00025
Cl22 0.00160 0.00053 0.00045
Cl23 0.00198 0.00142 0.00266
Cl24 0.00063 0.00086 0.00076
Cl25 -0.00050 0.00071 0.00033
Cl26 -0.00354 0.00031 -0.00015
Cl27 -0.00009 -0.00028 0.00054
K1 0.00021 0.00072 -0.00089
K2 -0.00109 -0.00022 0.00000
K3 0.00028 0.00076 0.00289
K4 0.00172 0.00112 -0.00157
Cs1 0.00058 0.00157 -0.00015
Cs2 -0.00069 0.00031 0.00002
Cs3 0.00047 0.00003 -0.00061
Au1 -0.00044 0.00029 0.00044
Au2 0.00079 0.00136 -0.00033
Hg1 -0.00019 -0.00064 -0.00064
Hg2 0.00043 0.00001 0.00079
Hg3 -0.00227 0.00034 -0.00020
Hg4 -0.00055 0.00020 0.00014
Hg5 0.00001 -0.00313 0.00077
Hg6 -0.00232 -0.00115 -0.00108
Hg7 -0.00011 -0.00009 -0.00214
Hg8 -0.00031 -0.00018 -0.00075
Hg9 0.01422 0.00649 0.00947

Cl18 moved by 0.00060 -0.01499 -0.00002
Cl1 0.00064 0.00099 0.00121
Cl2 0.00051 0.00017 -0.00116
Cl3 -0.00165 -0.00205 0.00015
Cl4 0.00179 0.00019 0.00265
Cl5 0.00065 0.00018 -0.00026
Cl6 0.00167 -0.00620 -0.00093
Cl7 -0.00057 -0.00021 -0.00012
Cl8 -0.00596 -0.00536 0.00282
Cl9 -0.00049 -0.00114 -0.00098
Cl10 0.00159 0.00100 0.00171
Cl11 0.00361 0.00158 0.00170
Cl12 -0.00050 -0.00489 -0.00299
Cl13 0.00314 0.00354 0.00145
Cl14 0.00055 -0.00022 -0.00015
Cl15 0.00064 -0.00063 -0.00005
Cl16 -0.00079 -0.00109 0.00054
Cl17 -0.00085 -0.00040 -0.00141
Cl18 0.01388 0.02200 0.00823
Cl19 -0.00023 0.00083 -0.00025
Cl20 0.00128 0.00242 -0.00017
Cl21 0.00118 -0.00117 0.00046
Cl22 0.00229 0.00051 0.00142
Cl23 -0.00230 -0.00194 -0.00030
Cl24 0.00060 0.00081 0.00081
Cl25 -0.00063 0.00052 -0.00031
Cl26 -0.00163 -0.00124 -0.00309
Cl27 -0.00017 -0.00020 0.00049
K1 0.00020 0.00075 -0.00055
K2 -0.00103 0.00009 -0.00027
K3 0.00134 -0.00174 -0.00100
K4 -0.00226 -0.00056 0.00036
Cs1 0.00069 -0.00118 -0.00024
Cs2 -0.00072 0.00022 0.00010
Cs3 0.00083 0.00029 -0.00029
Au1 0.00119 -0.00073 -0.00062
Au2 0.00084 0.00140 -0.00037
Hg1 0.00163 0.00120 -0.00079
Hg2 0.00046 0.00002 0.00127
Hg3 -0.00222 0.00017 0.00012
Hg4 -0.00048 0.00035 0.00031
Hg5 -0.00148 0.00061 -0.00096
Hg6 -0.00230 -0.00123 -0.00106
Hg7 -0.00037 -0.00075 0.00058
Hg8 -0.00070 0.00024 0.00047
Hg9 -0.01386 -0.00712 -0.00851

Cl18 moved by -0.00184 -0.00302 0.01458
Cl1 -0.00207 -0.00198 0.01338
Cl2 0.00025 0.00016 -0.00022
Cl3 -0.00188 -0.00207 0.00052
Cl4 0.00211 0.00047 0.00327
Cl5 0.00085 0.00015 0.00066
Cl6 -0.00148 -0.00025 -0.00100
Cl7 -0.00042 -0.00020 0.00037
Cl8 -0.00705 -0.00732 0.00232
Cl9 -0.00097 -0.00139 -0.00086
Cl10 0.00141 0.00119 0.00094
Cl11 0.00383 0.00184 0.00283
Cl12 0.00068 0.00525 -0.00083
Cl13 -0.00229 0.00036 -0.00448
Cl14 0.00124 0.00014 -0.00029
Cl15 0.00090 -0.00034 0.00040
Cl16 -0.00147 -0.00079 -0.00007
Cl17 -0.00062 -0.00033 -0.00093
Cl18 -0.03789 -0.00549 -0.06457
Cl19 -0.00072 0.00077 0.00093
Cl20 0.00126 0.00216 -0.00045
Cl21 0.00110 -0.00078 0.00069
Cl22 0.00420 -0.00011 0.00378
Cl23 0.00161 0.00063 0.00216
Cl24 0.00041 0.00054 0.00105
Cl25 -0.00071 0.00054 -0.00001
Cl26 -0.00375 0.00071 -0.00081
Cl27 0.00007 -0.00015 0.00090
K1 0.00012 0.00065 -0.00130
K2 -0.00105 0.00004 -0.00090
K3 0.00026 0.00122 0.00416
K4 -0.00598 -0.00171 0.00439
Cs1 0.00046 0.00044 0.00087
Cs2 -0.00122 0.00031 -0.00063
Cs3 0.00065 0.00017 -0.00038
Au1 0.00119 -0.00112 -0.00095
Au2 0.00098 0.00157 -0.00034
Hg1 0.00146 0.00082 0.00154
Hg2 0.00039 -0.00001 -0.00002
Hg3 -0.00304 -0.00004 -0.00089
Hg4 -0.00072 0.00012 -0.00076
Hg5 -0.00120 -0.00012 0.00060
Hg6 -0.00097 -0.00117 -0.00311
Hg7 -0.00010 -0.00244 -0.00139
Hg8 -0.00097 0.00028 -0.00080
Hg9 0.05114 0.00725 0.04024

Cl18 moved by 0.00184 0.00302 -0.01458
Cl1 0.00319 0.00140 -0.01319
Cl2 0.00055 -0.00001 -0.00154
Cl3 -0.00148 -0.00206 -0.00001
Cl4 0.00158 -0.00020 0.00258
Cl5 0.00053 0.00016 -0.00076
Cl6 -0.00133 -0.00183 0.00107
Cl7 -0.00066 -0.00019 -0.00041
Cl8 0.00142 0.00330 -0.00318
Cl9 0.00006 -0.00098 -0.00109
Cl10 0.00158 0.00125 0.00228
Cl11 0.00334 0.00125 0.00049
Cl12 -0.00042 -0.00195 0.00005
Cl13 0.00597 -0.00002 0.00591
Cl14 0.00029 0.00024 -0.00006
Cl15 0.00049 -0.00071 -0.00047
Cl16 -0.00045 0.00000 0.00051
Cl17 -0.00103 -0.00042 -0.00178
Cl18 0.03772 0.00563 0.06041
Cl19 0.00024 0.00086 -0.00132
Cl20 0.00115 0.00184 0.00013
Cl21 0.00144 -0.00073 0.00002
Cl22 -0.00025 0.00112 -0.00182
Cl23 -0.00197 -0.00119 0.00016
Cl24 0.00082 0.00114 0.00052
Cl25 -0.00042 0.00070 0.00002
Cl26 -0.00142 -0.00166 -0.00241
Cl27 -0.00032 -0.00033 0.00014
K1 0.00029 0.00082 -0.00014
K2 -0.00106 -0.00017 0.00062
K3 0.00135 -0.00206 -0.00211
K4 0.00569 0.00236 -0.00568
Cs1 0.00077 0.00011 -0.00128
Cs2 -0.00019 0.00022 0.00075
Cs3 0.00065 0.00015 -0.00053
Au1 -0.00042 0.00066 0.00076
Au2 0.00064 0.00119 -0.00036
Hg1 -0.00004 -0.00025 -0.00293
Hg2 0.00049 0.00004 0.00207
Hg3 -0.00147 0.00055 0.00082
Hg4 -0.00031 0.00044 0.00120
Hg5 -0.00028 -0.00242 -0.00081
Hg6 -0.00367 -0.00121 0.00097
Hg7 -0.00037 0.00162 -0.00019
Hg8 -0.00005 -0.00022 0.00052
Hg9 -0.05267 -0.00844 -0.03995

Cl19 moved by 0.01500 -0.00004 0.00002
Cl1 0.00196 -0.00010 -0.00090
Cl2 -0.00019 0.00018 -0.00032
Cl3 -0.00178 -0.00122 0.00007
Cl4 0.00231 0.00024 0.00290
Cl5 0.00541 -0.00345 0.00266
Cl6 -0.00128 -0.00097 -0.00017
Cl7 -0.00188 0.00103 0.00076
Cl8 -0.00276 -0.00205 -0.00077
Cl9 -0.00255 -0.00265 -0.00570
Cl10 0.00142 0.00112 0.00123
Cl11 0.01157 0.00504 0.00247
Cl12 0.00032 0.00157 -0.00086
Cl13 0.00186 0.00016 0.00051
Cl14 0.00062 0.00022 -0.00021
Cl15 -0.00055 -0.00046 0.00003
Cl16 -0.00088 -0.00049 -0.00003
Cl17 0.00528 -0.00462 0.00017
Cl18 -0.00088 -0.00011 -0.00271
Cl19 -0.02392 0.00455 0.00633
Cl20 0.00144 0.00221 -0.00067
Cl21 0.00166 -0.00152 -0.00030
Cl22 -0.00091 0.00087 -0.00129
Cl23 -0.00033 -0.00036 0.00092
Cl24 0.00095 0.00057 0.00066
Cl25 -0.00024 0.00053 0.00003
Cl26 -0.00263 -0.00041 -0.00190
Cl27 0.00704 0.00164 0.00046
K1 -0.00066 0.00058 -0.00133
K2 -0.00250 -0.00005 -0.00104
K3 0.00109 -0.00058 0.00059
K4 -0.00027 0.00016 0.00023
Cs1 0.00069 0.00048 0.00040
Cs2 0.00208 -0.00004 0.00180
Cs3 0.00084 0.00038 -0.00021
Au1 0.00021 -0.00046 -0.00009
Au2 0.00054 0.00153 -0.00018
Hg1 0.00049 0.00047 0.00008
Hg2 0.00153 -0.00088 -0.00082
Hg3 -0.00029 0.00060 -0.00142
Hg4 -0.00021 -0.00032 -0.00179
Hg5 -0.00093 -0.00107 0.00037
Hg6 -0.00203 -0.00145 -0.00117
Hg7 -0.00061 -0.00077 -0.00022
Hg8 -0.00069 0.00034 0.00029
Hg9 -0.00032 -0.00047 0.00118

Cl19 moved by -0.01500 0.00004 -0.00002
Cl1 -0.00082 -0.00051 0.00137
Cl2 0.00098 -0.00003 -0.00143
Cl3 -0.00158 -0.00290 0.00043
Cl4 0.00138 0.00003 0.00295
Cl5 -0.00406 0.00382 -0.00278
Cl6 -0.00154 -0.00108 0.00026
Cl7 0.00076 -0.00143 -0.00083
Cl8 -0.00273 -0.00181 -0.00017
Cl9 0.00168 0.00029 0.00379
Cl10 0.00157 0.00132 0.00199
Cl11 -0.00460 -0.00204 0.00085
Cl12 -0.00006 0.00167 0.00006
Cl13 0.00195 0.00022 0.00091
Cl14 0.00091 0.00015 -0.00014
Cl15 0.00198 -0.00058 -0.00008
Cl16 -0.00103 -0.00031 0.00047
Cl17 -0.00688 0.00380 -0.00288
Cl18 -0.00046 -0.00008 -0.00166
Cl19 0.02332 -0.00287 -0.00694
Cl20 0.00097 0.00178 0.00035
Cl21 0.00088 0.00001 0.00101
Cl22 0.00479 0.00016 0.00319
Cl23 -0.00005 -0.00020 0.00141
Cl24 0.00029 0.00111 0.00091
Cl25 -0.00089 0.00071 -0.00001
Cl26 -0.00256 -0.00052 -0.00132
Cl27 -0.00715 -0.00207 0.00055
K1 0.00108 0.00089 -0.00010
K2 0.00038 -0.00007 0.00079
K3 0.00054 -0.00040 0.00124
K4 -0.00026 0.00043 -0.00147
Cs1 0.00053 0.00007 -0.00083
Cs2 -0.00333 0.00055 -0.00151
Cs3 0.00046 -0.00006 -0.00069
Au1 0.00051 0.00004 -0.00007
Au2 0.00108 0.00123 -0.00052
Hg1 0.00093 0.00009 -0.00151
Hg2 -0.00060 0.00090 0.00291
Hg3 -0.00415 -0.00002 0.00116
Hg4 -0.00085 0.00086 0.00221
Hg5 -0.00055 -0.00147 -0.00058
Hg6 -0.00269 -0.00092 -0.00076
Hg7 0.00013 -0.00004 -0.00134
Hg8 -0.00031 -0.00029 -0.00058
Hg9 0.00006 -0.00040 -0.00062

Cl19 moved by -0.00060 0.01499 0.00002
Cl1 0.00055 -0.00015 -0.00001
Cl2 0.00132 0.00425 -0.00286
Cl3 0.00035 0.00298 -0.00145
Cl4 0.00166 0.00044 0.00283
Cl5 -0.00981 0.00614 -0.00459
Cl6 -0.00129 -0.00084 0.00023
Cl7 0.00914 0.00853 0.00846
Cl8 -0.00281 -0.00224 -0.00034
Cl9 -0.00071 -0.00215 -0.00059
Cl10 0.00156 0.00130 0.00196
Cl11 0.00500 0.00122 0.00082
Cl12 0.00010 0.00165 -0.00022
Cl13 0.00198 0.00024 0.00074
Cl14 0.00088 0.00005 -0.00002
Cl15 0.00724 0.00453 0.00737
Cl16 -0.00094 -0.00040 0.00032
Cl17 -0.01343 0.00588 -0.00399
Cl18 -0.00079 -0.00012 -0.00223
Cl19 0.00431 -0.04584 -0.00415
Cl20 0.00132 0.00208 -0.00030
Cl21 0.00039 -0.00122 0.00165
Cl22 0.00096 0.00014 -0.00189
Cl23 -0.00044 -0.00010 0.00102
Cl24 0.00101 0.00104 0.00130
Cl25 -0.00031 0.00125 0.00015
Cl26 -0.00253 -0.00037 -0.00144
Cl27 0.00180 -0.00070 0.00004
K1 0.00046 -0.00134 -0.00033
K2 -0.00140 0.00115 -0.00059
K3 0.00071 -0.00192 0.00162
K4 -0.00025 0.00028 -0.00070
Cs1 0.00067 0.00064 -0.00079
Cs2 -0.00112 0.00197 0.00067
Cs3 0.00090 -0.00043 -0.00134
Au1 0.00026 -0.00035 -0.00003
Au2 -0.00017 0.00016 -0.00121
Hg1 0.00088 0.00034 -0.00126
Hg2 -0.00324 0.01123 0.00289
Hg3 -0.00055 0.00269 -0.00160
Hg4 0.00080 0.00075 0.00097
Hg5 -0.00080 -0.00125 -0.00043
Hg6 -0.00286 0.00045 0.00030
Hg7 -0.00004 -0.00065 -0.00111
Hg8 -0.00063 -0.00087 -0.00006
Hg9 -0.00014 -0.00042 0.00023

Cl19 moved by 0.00060 -0.01499 -0.00002
Cl1 0.00060 -0.00045 0.00045
Cl2 -0.00052 -0.00407 0.00108
Cl3 -0.00376 -0.00717 0.00203
Cl4 0.00204 -0.00015 0.00302
Cl5 0.01091 -0.00573 0.00437
Cl6 -0.00153 -0.00121 -0.00015
Cl7 -0.00994 -0.00873 -0.00826
Cl8 -0.00269 -0.00162 -0.00060
Cl9 -0.00022 -0.00025 -0.00144
Cl10 0.00143 0.00114 0.00127
Cl11 0.00223 0.00191 0.00252
Cl12 0.00017 0.00160 -0.00057
Cl13 0.00183 0.00014 0.00068
Cl14 0.00065 0.00032 -0.00033
Cl15 -0.00601 -0.00566 -0.00764
Cl16 -0.00097 -0.00040 0.00013
Cl17 0.01211 -0.00673 0.00136
Cl18 -0.00056 -0.00008 -0.00215
Cl19 -0.00479 0.04669 0.00399
Cl20 0.00109 0.00191 -0.00001
Cl21 0.00215 -0.00027 -0.00095
Cl22 0.00294 0.00088 0.00380
Cl23 0.00006 -0.00047 0.00130
Cl24 0.00021 0.00062 0.00027
Cl25 -0.00083 -0.00001 -0.00014
Cl26 -0.00266 -0.00055 -0.00177
Cl27 -0.00210 0.00019 0.00099
K1 -0.00005 0.00282 -0.00110
K2 -0.00072 -0.00130 0.00031
K3 0.00091 0.00095 0.00023
K4 -0.00028 0.00031 -0.00051
Cs1 0.00054 -0.00010 0.00037
Cs2 -0.00028 -0.00144 -0.00054
Cs3 0.00040 0.00075 0.00042
Au1 0.00047 -0.00007 -0.00013
Au2 0.00183 0.00261 0.00050
Hg1 0.00055 0.00022 -0.00017
Hg2 0.00376 -0.00976 -0.00063
Hg3 -0.00386 -0.00214 0.00140
Hg4 -0.00168 -0.00087 -0.00093
Hg5 -0.00068 -0.00127 0.00022
Hg6 -0.00183 -0.00283 -0.00236
Hg7 -0.00044 -0.00019 -0.00046
Hg8 -0.00037 0.00092 -0.00020
Hg9 -0.00012 -0.00045 0.00035

Cl19 moved by -0.00184 -0.00302 0.01458
Cl1 -0.00072 -0.00086 0.00275
Cl2 0.00073 -0.00120 -0.00170
Cl3 -0.00280 -0.00529 0.00075
Cl4 0.00172 -0.00014 0.00310
Cl5 0.00137 -0.00075 -0.00182
Cl6 -0.00160 -0.00113 0.00065
Cl7 0.00082 0.00169 -0.00078
Cl8 -0.00250 -0.00158 0.00030
Cl9 0.00184 0.00187 0.00863
Cl10 0.00164 0.00142 0.00243
Cl11 -0.00379 -0.00174 -0.00114
Cl12 -0.00026 0.00175 0.00078
Cl13 0.00217 0.00025 0.00164
Cl14 0.00119 0.00038 0.00030
Cl15 0.00319 0.00157 0.00161
Cl16 -0.00110 -0.00016 0.00080
Cl17 -0.00358 0.00057 -0.00396
Cl18 -0.00006 -0.00002 -0.00090
Cl19 0.00837 0.00595 -0.03041
Cl20 0.00076 0.00157 0.00083
Cl21 0.00068 0.00058 0.00097
Cl22 0.00659 -0.00157 0.01128
Cl23 -0.00011 -0.00020 0.00174
Cl24 0.00010 0.00120 0.00062
Cl25 -0.00065 0.00068 0.00008
Cl26 -0.00256 -0.00063 -0.00103
Cl27 -0.00768 -0.00180 -0.00094
K1 0.00048 0.00135 0.00082
K2 -0.00082 -0.00067 0.00118
K3 0.00025 0.00008 0.00058
K4 -0.00022 0.00055 -0.00250
Cs1 0.00055 -0.00033 -0.00188
Cs2 0.00098 0.00019 0.00286
Cs3 0.00045 -0.00018 -0.00113
Au1 0.00057 0.00029 -0.00005
Au2 0.00171 0.00157 -0.00027
Hg1 0.00083 -0.00023 -0.00247
Hg2 0.00018 -0.00247 0.00448
Hg3 -0.00442 -0.00096 0.00352
Hg4 -0.00124 0.00217 0.00433
Hg5 -0.00077 -0.00188 -0.00125
Hg6 -0.00194 -0.00152 0.00006
Hg7 -0.00003 0.00040 -0.00184
Hg8 -0.00016 -0.00030 -0.00098
Hg9 -0.00021 -0.00046 -0.00205

Cl19 moved by 0.00184 0.00302 -0.01458
Cl1 0.00185 0.00024 -0.00229
Cl2 0.00005 0.00137 -0.00004
Cl3 -0.00058 0.00109 -0.00024
Cl4 0.00196 0.00041 0.00274
Cl5 0.00007 0.00102 0.00175
Cl6 -0.00122 -0.00092 -0.00056
Cl7 -0.00194 -0.00211 0.00067
Cl8 -0.00299 -0.00228 -0.00123
Cl9 -0.00268 -0.00413 -0.01031
Cl10 0.00135 0.00103 0.00079
Cl11 0.01083 0.00477 0.00438
Cl12 0.00052 0.00150 -0.00158
Cl13 0.00164 0.00013 -0.00022
Cl14 0.00034 0.00000 -0.00066
Cl15 -0.00180 -0.00262 -0.00166
Cl16 -0.00081 -0.00064 -0.00036
Cl17 0.00186 -0.00127 0.00124
Cl18 -0.00129 -0.00018 -0.00348
Cl19 -0.00896 -0.00445 0.03016
Cl20 0.00165 0.00243 -0.00115
Cl21 0.00186 -0.00210 -0.00026
Cl22 -0.00286 0.00268 -0.00974
Cl23 -0.00027 -0.00036 0.00059
Cl24 0.00113 0.00048 0.00094
Cl25 -0.00047 0.00056 -0.00004
Cl26 -0.00264 -0.00030 -0.00220
Cl27 0.00756 0.00135 0.00201
K1 -0.00006 0.00012 -0.00226
K2 -0.00131 0.00054 -0.00145
K3 0.00138 -0.00108 0.00123
K4 -0.00031 0.00004 0.00126
Cs1 0.00067 0.00089 0.00146
Cs2 -0.00228 0.00034 -0.00264
Cs3 0.00084 0.00049 0.00024
Au1 0.00015 -0.00072 -0.00011
Au2 -0.00008 0.00118 -0.00043
Hg1 0.00060 0.00079 0.00103
Hg2 0.00070 0.00252 -0.00238
Hg3 0.00034 0.00170 -0.00409
Hg4 0.00026 -0.00174 -0.00390
Hg5 -0.00071 -0.00065 0.00105
Hg6 -0.00302 -0.00089 -0.00187
Hg7 -0.00045 -0.00122 0.00029
Hg8 -0.00085 0.00035 0.00068
Hg9 -0.00004 -0.00040 0.00262

Cl20 moved by 0.01500 -0.00004 0.00002
Cl1 0.00107 -0.00022 -0.00031
Cl2 0.00051 -0.00015 -0.00115
Cl3 -0.00168 -0.00205 0.00022
Cl4 0.00186 0.00010 0.00275
Cl5 0.00078 0.00010 -0.00009
Cl6 0.00007 0.00880 -0.00156
Cl7 -0.00061 -0.00021 -0.00017
Cl8 0.00239 -0.00473 0.00242
Cl9 -0.00046 -0.00118 -0.00093
Cl10 0.00067 0.00101 0.00138
Cl11 0.00362 0.00156 0.00158
Cl12 0.00034 0.00183 -0.00084
Cl13 0.00079 -0.00033 -0.00181
Cl14 0.00061 0.00020 -0.00049
Cl15 0.00107 -0.00050 0.00008
Cl16 -0.00051 -0.00046 0.00023
Cl17 -0.00099 -0.00036 -0.00151
Cl18 0.00113 -0.00010 -0.00191
Cl19 -0.00001 0.00094 -0.00060
Cl20 -0.08405 -0.07029 0.01211
Cl21 0.00102 0.00015 -0.00006
Cl22 0.00436 0.00108 -0.00016
Cl23 0.00122 -0.00368 0.00059
Cl24 0.00069 0.00088 0.00068
Cl25 -0.00064 0.00112 0.00095
Cl26 -0.00213 -0.00034 -0.00135
Cl27 -0.00046 -0.00025 0.00025
K1 0.00029 0.00083 -0.00070
K2 -0.00082 -0.00009 -0.00051
K3 -0.00012 -0.00032 0.00047
K4 0.00063 -0.00001 -0.00010
Cs1 -0.00085 -0.00054 -0.00041
Cs2 -0.00068 0.00023 0.00035
Cs3 0.00081 0.00020 -0.00036
Au1 0.07105 0.07066 -0.00975
Au2 0.00076 0.00135 -0.00034
Hg1 0.00420 -0.00269 -0.00170
Hg2 0.00032 0.00008 0.00133
Hg3 -0.00234 0.00002 0.00165
Hg4 -0.00076 0.00021 0.00047
Hg5 -0.00133 -0.00123 0.00082
Hg6 -0.00254 -0.00120 -0.00080
Hg7 -0.00091 -0.00034 -0.00054
Hg8 0.00076 0.00096 0.00044
Hg9 0.00086 -0.00106 -0.00062

Cl20 moved by -0.01500 0.00004 -0.00002
Cl1 0.00006 -0.00038 0.00077
Cl2 0.00029 0.00030 -0.00061
Cl3 -0.00169 -0.00208 0.00029
Cl4 0.00183 0.00018 0.00310
Cl5 0.00059 0.00021 -0.00001
Cl6 -0.00283 -0.01057 0.00162
Cl7 -0.00046 -0.00018 0.00012
Cl8 -0.00777 0.00078 -0.00329
Cl9 -0.00045 -0.00119 -0.00103
Cl10 0.00233 0.00144 0.00186
Cl11 0.00355 0.00153 0.00174
Cl12 -0.00008 0.00142 0.00004
Cl13 0.00300 0.00071 0.00323
Cl14 0.00091 0.00017 0.00014
Cl15 0.00032 -0.00055 -0.00016
Cl16 -0.00141 -0.00034 0.00021
Cl17 -0.00066 -0.00038 -0.00120
Cl18 -0.00248 -0.00010 -0.00247
Cl19 -0.00047 0.00069 0.00021
Cl20 0.08435 0.07049 -0.01176
Cl21 0.00153 -0.00167 0.00077
Cl22 -0.00054 -0.00006 0.00208
Cl23 -0.00162 0.00321 0.00175
Cl24 0.00054 0.00080 0.00089
Cl25 -0.00049 0.00011 -0.00095
Cl26 -0.00308 -0.00059 -0.00187
Cl27 0.00020 -0.00023 0.00078
K1 0.00013 0.00064 -0.00074
K2 -0.00129 -0.00004 0.00024
K3 0.00176 -0.00066 0.00137
K4 -0.00120 0.00063 -0.00118
Cs1 0.00208 0.00111 -0.00001
Cs2 -0.00073 0.00030 -0.00022
Cs3 0.00049 0.00012 -0.00055
Au1 -0.06833 -0.06745 0.00897
Au2 0.00086 0.00141 -0.00036
Hg1 -0.00274 0.00312 0.00023
Hg2 0.00057 -0.00005 0.00074
Hg3 -0.00217 0.00050 -0.00174
Hg4 -0.00027 0.00035 -0.00002
Hg5 -0.00014 -0.00129 -0.00102
Hg6 -0.00208 -0.00118 -0.00133
Hg7 0.00044 -0.00048 -0.00102
Hg8 -0.00181 -0.00092 -0.00072
Hg9 -0.00105 0.00017 0.00113

Cl20 moved by -0.00060 0.01499 0.00002
Cl1 0.00063 -0.00046 0.00006
Cl2 0.00008 -0.00051 -0.00032
Cl3 -0.00167 -0.00204 0.00027
Cl4 0.00187 0.00013 0.00295
Cl5 0.00068 0.00003 -0.00003
Cl6 0.00896 0.00550 -0.00179
Cl7 -0.00052 -0.00022 0.00004
Cl8 -0.00872 -0.00076 -0.00366
Cl9 -0.00048 -0.00124 -0.00117
Cl10 0.00267 0.00513 0.00343
Cl11 0.00357 0.00154 0.00156
Cl12 -0.00025 0.00177 0.00001
Cl13 0.00098 -0.00104 0.00065
Cl14 0.00061 0.00028 -0.00058
Cl15 0.00093 -0.00026 0.00013
Cl16 -0.00051 -0.00016 -0.00001
Cl17 -0.00097 -0.00026 -0.00151
Cl18 0.00037 -0.00047 -0.00197
Cl19 -0.00003 0.00091 -0.00057
Cl20 -0.06855 -0.11270 0.01647
Cl21 0.00180 0.00263 -0.00077
Cl22 0.00270 0.00042 -0.00007
Cl23 -0.00475 0.00399 0.00158
Cl24 0.00067 0.00088 0.00069
Cl25 0.00017 0.00172 0.00199
Cl26 -0.00236 -0.00048 -0.00144
Cl27 -0.00024 -0.00038 0.00016
K1 0.00027 0.00089 -0.00096
K2 -0.00107 -0.00076 0.00043
K3 0.00052 0.00041 0.00014
K4 -0.00142 0.00220 -0.00222
Cs1 -0.00028 -0.00138 -0.00054
Cs2 -0.00071 0.00031 0.00023
Cs3 0.00073 0.00006 -0.00085
Au1 0.06833 0.09673 -0.01453
Au2 0.00077 0.00133 -0.00034
Hg1 0.00241 -0.00235 -0.00067
Hg2 0.00048 0.00023 0.00096
Hg3 -0.00248 0.00069 0.00176
Hg4 -0.00076 -0.00009 0.00043
Hg5 -0.00111 -0.00145 0.00116
Hg6 -0.00234 -0.00108 -0.00081
Hg7 -0.00049 -0.00027 -0.00089
Hg8 -0.00109 0.00025 0.00047
Hg9 0.00060 0.00033 0.00013

Cl20 moved by 0.00060 -0.01499 -0.00002
Cl1 0.00050 -0.00015 0.00041
Cl2 0.00071 0.00066 -0.00144
Cl3 -0.00170 -0.00208 0.00024
Cl4 0.00182 0.00015 0.00289
Cl5 0.00069 0.00028 -0.00007
Cl6 -0.01145 -0.00739 0.00183
Cl7 -0.00056 -0.00017 -0.00009
Cl8 0.00338 -0.00309 0.00282
Cl9 -0.00042 -0.00113 -0.00078
Cl10 0.00028 -0.00282 -0.00028
Cl11 0.00360 0.00155 0.00176
Cl12 0.00052 0.00149 -0.00082
Cl13 0.00282 0.00145 0.00081
Cl14 0.00091 0.00009 0.00023
Cl15 0.00046 -0.00079 -0.00020
Cl16 -0.00141 -0.00064 0.00045
Cl17 -0.00068 -0.00049 -0.00119
Cl18 -0.00172 0.00028 -0.00241
Cl19 -0.00045 0.00072 0.00018
Cl20 0.06605 0.11219 -0.01588
Cl21 0.00072 -0.00421 0.00153
Cl22 0.00120 0.00064 0.00195
Cl23 0.00426 -0.00446 0.00075
Cl24 0.00056 0.00079 0.00088
Cl25 -0.00129 -0.00048 -0.00197
Cl26 -0.00283 -0.00044 -0.00178
Cl27 -0.00002 -0.00010 0.00087
K1 0.00014 0.00059 -0.00048
K2 -0.00104 0.00064 -0.00071
K3 0.00112 -0.00139 0.00170
K4 0.00083 -0.00160 0.00091
Cs1 0.00151 0.00193 0.00012
Cs2 -0.00070 0.00022 -0.00011
Cs3 0.00057 0.00025 -0.00004
Au1 -0.06300 -0.09275 0.01341
Au2 0.00086 0.00143 -0.00036
Hg1 -0.00093 0.00278 -0.00080
Hg2 0.00040 -0.00020 0.00110
Hg3 -0.00202 -0.00020 -0.00184
Hg4 -0.00027 0.00065 0.00001
Hg5 -0.00036 -0.00107 -0.00136
Hg6 -0.00229 -0.00130 -0.00133
Hg7 0.00001 -0.00056 -0.00067
Hg8 0.00003 -0.00005 -0.00065
Hg9 -0.00083 -0.00123 0.00043

Cl20 moved by -0.00184 -0.00302 0.01458
Cl1 0.00013 -0.00043 0.00096
Cl2 0.00021 0.00050 -0.00068
Cl3 -0.00174 -0.00208 0.00048
Cl4 0.00177 0.00026 0.00317
Cl5 0.00078 0.00025 0.00026
Cl6 -0.00453 -0.00447 -0.00592
Cl7 -0.00048 -0.00015 0.00033
Cl8 -0.00087 -0.00317 -0.00097
Cl9 -0.00031 -0.00115 -0.00041
Cl10 0.00165 0.00099 0.00114
Cl11 0.00365 0.00157 0.00205
Cl12 0.00012 0.00207 -0.00074
Cl13 0.00002 0.00093 0.00703
Cl14 0.00064 0.00003 0.00002
Cl15 0.00053 -0.00059 -0.00010
Cl16 -0.00098 -0.00056 0.00018
Cl17 -0.00068 -0.00037 -0.00104
Cl18 -0.00149 -0.00002 -0.00260
Cl19 -0.00081 0.00061 0.00084
Cl20 0.03727 0.04980 -0.02539
Cl21 0.00108 -0.00220 0.00070
Cl22 -0.00084 -0.00005 0.00142
Cl23 -0.00041 -0.00015 0.00001
Cl24 0.00055 0.00079 0.00102
Cl25 -0.00038 0.00065 -0.00030
Cl26 -0.00246 -0.00032 -0.00148
Cl27 0.00054 -0.00031 0.00184
K1 0.00011 0.00051 -0.00116
K2 -0.00127 0.00028 -0.00035
K3 0.00102 -0.00091 0.00150
K4 0.00096 -0.00108 0.00245
Cs1 0.00112 0.00081 0.00054
Cs2 -0.00068 0.00042 -0.00080
Cs3 0.00056 -0.00020 -0.00075
Au1 -0.03153 -0.04305 0.01890
Au2 0.00083 0.00148 -0.00030
Hg1 -0.00030 0.00137 0.00114
Hg2 0.00051 -0.00016 0.00027
Hg3 -0.00065 0.00106 -0.00200
Hg4 -0.00031 0.00033 -0.00028
Hg5 -0.00042 -0.00109 -0.00040
Hg6 -0.00222 -0.00135 -0.00209
Hg7 -0.00025 -0.00069 -0.00125
Hg8 -0.00077 -0.00020 0.00098
Hg9 0.00032 0.00006 0.00178

Cl20 moved by 0.00184 0.00302 -0.01458
Cl1 0.00101 -0.00019 -0.00050
Cl2 0.00059 -0.00034 -0.00108
Cl3 -0.00163 -0.00205 0.00003
Cl4 0.00192 0.00002 0.00267
Cl5 0.00059 0.00006 -0.00036
Cl6 0.00176 0.00247 0.00609
Cl7 -0.00060 -0.00023 -0.00038
Cl8 -0.00464 -0.00069 0.00000
Cl9 -0.00060 -0.00121 -0.00154
Cl10 0.00135 0.00147 0.00209
Cl11 0.00353 0.00152 0.00127
Cl12 0.00015 0.00118 -0.00006
Cl13 0.00386 -0.00056 -0.00583
Cl14 0.00089 0.00034 -0.00036
Cl15 0.00085 -0.00046 0.00001
Cl16 -0.00093 -0.00024 0.00027
Cl17 -0.00097 -0.00037 -0.00167
Cl18 0.00014 -0.00017 -0.00177
Cl19 0.00033 0.00101 -0.00121
Cl20 -0.03529 -0.04648 0.02487
Cl21 0.00146 0.00064 0.00001
Cl22 0.00464 0.00108 0.00046
Cl23 0.00004 -0.00043 0.00230
Cl24 0.00068 0.00088 0.00055
Cl25 -0.00074 0.00059 0.00030
Cl26 -0.00272 -0.00060 -0.00173
Cl27 -0.00078 -0.00017 -0.00077
K1 0.00030 0.00096 -0.00028
K2 -0.00086 -0.00040 0.00008
K3 0.00061 -0.00008 0.00035
K4 -0.00163 0.00177 -0.00385
Cs1 0.00011 -0.00025 -0.00094
Cs2 -0.00074 0.00011 0.00092
Cs3 0.00074 0.00052 -0.00016
Au1 0.03272 0.04323 -0.01861
Au2 0.00079 0.00128 -0.00040
Hg1 0.00171 -0.00080 -0.00254
Hg2 0.00038 0.00019 0.00179
Hg3 -0.00384 -0.00054 0.00195
Hg4 -0.00072 0.00023 0.00072
Hg5 -0.00105 -0.00144 0.00018
Hg6 -0.00240 -0.00103 -0.00006
Hg7 -0.00024 -0.00013 -0.00032
Hg8 -0.00024 0.00023 -0.00124
Hg9 -0.00054 -0.00094 -0.00125

Cl21 moved by 0.01500 -0.00004 0.00002
Cl1 0.00074 -0.00036 -0.00014
Cl2 -0.00005 0.00049 -0.00062
Cl3 -0.00136 -0.00182 -0.00037
Cl4 0.00163 0.00011 0.00241
Cl5 0.00114 0.00009 0.00005
Cl6 -0.00108 -0.00123 -0.00008
Cl7 -0.00074 -0.00029 -0.00033
Cl8 0.00306 0.00131 -0.00024
Cl9 -0.00052 -0.00126 -0.00135
Cl10 -0.00086 -0.00050 -0.00263
Cl11 0.00377 0.00158 0.00176
Cl12 0.00151 0.00166 -0.00161
Cl13 0.00186 0.00025 0.00045
Cl14 0.00078 0.00013 -0.00039
Cl15 0.00823 0.00114 0.00029
Cl16 -0.00111 -0.00036 0.00025
Cl17 -0.00465 0.00008 -0.00357
Cl18 -0.00024 0.00002 -0.00229
Cl19 0.00015 -0.00004 -0.00094
Cl20 0.00094 0.00252 -0.00027
Cl21 -0.02588 0.00216 0.00182
Cl22 0.00626 -0.00277 0.00224
Cl23 -0.00069 0.00073 0.00241
Cl24 0.00076 0.00095 0.00061
Cl25 0.00365 -0.00354 0.00262
Cl26 -0.00255 -0.00049 -0.00171
Cl27 -0.00155 0.00006 0.00056
K1 0.00050 0.00062 -0.00109
K2 0.00476 0.00072 0.00225
K3 -0.00013 -0.00084 0.00040
K4 -0.00010 0.00037 -0.00049
Cs1 0.00223 0.00020 0.00036
Cs2 -0.00058 0.00044 0.00060
Cs3 0.00070 0.00010 0.00032
Au1 0.00030 -0.00019 0.00006
Au2 0.00062 0.00109 -0.00037
Hg1 0.00187 0.00064 -0.00037
Hg2 0.00009 0.00028 0.00148
Hg3 -0.00105 0.00017 -0.00094
Hg4 0.00123 0.00001 0.00034
Hg5 -0.00092 -0.00109 0.00028
Hg6 -0.00274 -0.00112 -0.00035
Hg7 -0.00046 -0.00044 0.00004
Hg8 0.00097 -0.00078 -0.00227
Hg9 -0.00045 -0.00081 0.00084

Cl21 moved by -0.01500 0.00004 -0.00002
Cl1 0.00040 -0.00025 0.00060
Cl2 0.00085 -0.00034 -0.00114
Cl3 -0.00201 -0.00231 0.00088
Cl4 0.00206 0.00017 0.00343
Cl5 0.00024 0.00022 -0.00015
Cl6 -0.00174 -0.00083 0.00016
Cl7 -0.00034 -0.00010 0.00028
Cl8 -0.00842 -0.00508 -0.00070
Cl9 -0.00039 -0.00111 -0.00061
Cl10 0.00381 0.00292 0.00584
Cl11 0.00340 0.00151 0.00156
Cl12 -0.00124 0.00158 0.00080
Cl13 0.00195 0.00014 0.00097
Cl14 0.00074 0.00024 0.00004
Cl15 -0.00700 -0.00223 -0.00036
Cl16 -0.00080 -0.00044 0.00020
Cl17 0.00301 -0.00082 0.00082
Cl18 -0.00110 -0.00021 -0.00209
Cl19 -0.00063 0.00168 0.00055
Cl20 0.00145 0.00148 -0.00004
Cl21 0.02820 -0.00379 -0.00130
Cl22 -0.00242 0.00388 -0.00037
Cl23 0.00036 -0.00127 -0.00005
Cl24 0.00047 0.00073 0.00096
Cl25 -0.00478 0.00472 -0.00259
Cl26 -0.00264 -0.00043 -0.00150
Cl27 0.00126 -0.00055 0.00045
K1 -0.00008 0.00085 -0.00035
K2 -0.00645 -0.00080 -0.00224
K3 0.00175 -0.00014 0.00143
K4 -0.00043 0.00021 -0.00075
Cs1 -0.00115 0.00038 -0.00090
Cs2 -0.00083 0.00009 -0.00047
Cs3 0.00060 0.00022 -0.00122
Au1 0.00044 -0.00023 -0.00022
Au2 0.00100 0.00167 -0.00033
Hg1 -0.00034 -0.00006 -0.00123
Hg2 0.00079 -0.00025 0.00059
Hg3 -0.00343 0.00038 0.00089
Hg4 -0.00233 0.00050 0.00030
Hg5 -0.00056 -0.00143 -0.00048
Hg6 -0.00188 -0.00126 -0.00179
Hg7 -0.00002 -0.00038 -0.00159
Hg8 -0.00201 0.00084 0.00198
Hg9 0.00020 -0.00007 -0.00027

Cl21 moved by -0.00060 0.01499 0.00002
Cl1 0.00050 -0.00028 0.00045
Cl2 0.00146 0.00478 -0.00307
Cl3 -0.00161 -0.00203 0.00014
Cl4 0.00173 0.00012 0.00283
Cl5 0.00085 0.00062 -0.00006
Cl6 -0.00124 -0.00109 0.00055
Cl7 -0.00084 -0.00001 -0.00020
Cl8 -0.00077 -0.00169 -0.00126
Cl9 -0.00039 -0.00110 -0.00067
Cl10 0.00092 -0.00026 0.00183
Cl11 0.00358 0.00138 0.00181
Cl12 0.00034 0.00180 -0.00089
Cl13 0.00207 0.00029 0.00090
Cl14 0.00082 0.00017 -0.00006
Cl15 0.00203 -0.00098 -0.00035
Cl16 -0.00084 -0.00061 0.00044
Cl17 -0.00161 -0.00092 -0.00407
Cl18 -0.00053 0.00032 -0.00210
Cl19 -0.00103 0.00033 0.00101
Cl20 0.00215 0.00545 -0.00080
Cl21 0.00520 -0.04072 -0.00228
Cl22 -0.00691 0.00541 -0.00138
Cl23 0.00715 0.00643 0.00844
Cl24 0.00067 0.00095 0.00091
Cl25 -0.01143 0.00710 -0.00518
Cl26 -0.00253 -0.00041 -0.00159
Cl27 0.00477 0.00427 0.00643
K1 0.00004 -0.00047 0.00001
K2 -0.00173 0.00224 -0.00028
K3 0.00118 -0.00226 0.00122
K4 0.00000 -0.00024 -0.00140
Cs1 0.00046 0.00187 0.00056
Cs2 -0.00068 0.00053 -0.00041
Cs3 0.00066 0.00014 -0.00046
Au1 -0.00015 -0.00101 -0.00093
Au2 0.00077 0.00131 -0.00032
Hg1 0.00004 0.00189 0.00144
Hg2 0.00043 -0.00081 0.00117
Hg3 -0.00087 -0.00176 -0.00064
Hg4 0.00113 0.00267 -0.00135
Hg5 -0.00086 -0.00119 -0.00045
Hg6 -0.00214 -0.00125 -0.00164
Hg7 -0.00027 -0.00045 -0.00076
Hg8 -0.00250 0.01030 0.00261
Hg9 -0.00005 -0.00080 -0.00016

Cl21 moved by 0.00060 -0.01499 -0.00002
Cl1 0.00064 -0.00033 0.00000
Cl2 -0.00069 -0.00464 0.00134
Cl3 -0.00176 -0.00209 0.00036
Cl4 0.00195 0.00016 0.00301
Cl5 0.00054 -0.00031 -0.00003
Cl6 -0.00158 -0.00095 -0.00048
Cl7 -0.00024 -0.00038 0.00016
Cl8 -0.00476 -0.00221 0.00031
Cl9 -0.00052 -0.00127 -0.00128
Cl10 0.00208 0.00273 0.00146
Cl11 0.00359 0.00171 0.00151
Cl12 -0.00008 0.00144 0.00011
Cl13 0.00173 0.00009 0.00052
Cl14 0.00071 0.00021 -0.00029
Cl15 -0.00060 -0.00005 0.00027
Cl16 -0.00107 -0.00018 0.00000
Cl17 -0.00006 0.00021 0.00131
Cl18 -0.00082 -0.00052 -0.00228
Cl19 0.00055 0.00127 -0.00140
Cl20 0.00028 -0.00142 0.00045
Cl21 -0.00272 0.04046 0.00303
Cl22 0.01054 -0.00428 0.00318
Cl23 -0.00773 -0.00714 -0.00631
Cl24 0.00056 0.00073 0.00066
Cl25 0.01060 -0.00598 0.00534
Cl26 -0.00266 -0.00052 -0.00163
Cl27 -0.00489 -0.00467 -0.00524
K1 0.00038 0.00193 -0.00146
K2 -0.00039 -0.00236 0.00001
K3 0.00045 0.00127 0.00061
K4 -0.00054 0.00083 0.00019
Cs1 0.00074 -0.00131 -0.00099
Cs2 -0.00073 0.00001 0.00054
Cs3 0.00064 0.00018 -0.00046
Au1 0.00085 0.00059 0.00079
Au2 0.00085 0.00145 -0.00038
Hg1 0.00142 -0.00131 -0.00293
Hg2 0.00045 0.00085 0.00087
Hg3 -0.00372 0.00263 0.00075
Hg4 -0.00224 -0.00212 0.00190
Hg5 -0.00061 -0.00134 0.00025
Hg6 -0.00249 -0.00112 -0.00050
Hg7 -0.00020 -0.00037 -0.00081
Hg8 0.00174 -0.01180 -0.00321
Hg9 -0.00021 -0.00005 0.00074

Cl21 moved by -0.00184 -0.00302 0.01458
Cl1 0.00019 -0.00017 0.00135
Cl2 0.00054 -0.00144 -0.00154
Cl3 -0.00219 -0.00256 0.00134
Cl4 0.00248 0.00025 0.00423
Cl5 0.00049 0.00022 -0.00008
Cl6 -0.00179 -0.00066 -0.00016
Cl7 -0.00042 -0.00008 0.00057
Cl8 -0.00816 -0.00487 -0.00245
Cl9 -0.00028 -0.00100 -0.00013
Cl10 0.00323 0.00471 0.01186
Cl11 0.00383 0.00183 0.00248
Cl12 -0.00123 0.00130 0.00215
Cl13 0.00197 0.00007 0.00126
Cl14 0.00071 0.00036 0.00034
Cl15 -0.00594 -0.00195 -0.00177
Cl16 -0.00053 -0.00024 0.00057
Cl17 0.00399 -0.00305 0.01007
Cl18 -0.00072 -0.00029 -0.00187
Cl19 -0.00076 0.00226 0.00045
Cl20 0.00065 0.00012 0.00004
Cl21 0.00560 0.00464 -0.03305
Cl22 0.00031 0.00082 -0.00122
Cl23 0.00135 0.00126 0.00090
Cl24 0.00039 0.00067 0.00134
Cl25 0.00010 -0.00051 -0.00193
Cl26 -0.00244 -0.00042 -0.00080
Cl27 0.00131 0.00138 0.00133
K1 -0.00034 0.00140 -0.00100
K2 0.00179 -0.00055 0.00365
K3 0.00103 0.00017 0.00235
K4 -0.00044 0.00010 -0.00127
Cs1 0.00139 0.00021 0.00181
Cs2 -0.00078 -0.00030 -0.00148
Cs3 0.00063 0.00029 -0.00227
Au1 0.00096 -0.00004 0.00006
Au2 0.00107 0.00194 -0.00030
Hg1 0.00102 -0.00034 0.00002
Hg2 0.00082 -0.00034 0.00041
Hg3 -0.00252 0.00148 0.00324
Hg4 -0.00283 -0.00067 0.00384
Hg5 -0.00082 -0.00183 -0.00115
Hg6 -0.00223 -0.00162 -0.00282
Hg7 -0.00032 -0.00046 -0.00302
Hg8 -0.00118 -0.00236 0.00349
Hg9 0.00007 0.00028 -0.00082

Cl21 moved by 0.00184 0.00302 -0.01458
Cl1 0.00095 -0.00044 -0.00090
Cl2 0.00027 0.00157 -0.00024
Cl3 -0.00118 -0.00157 -0.00083
Cl4 0.00122 0.00003 0.00161
Cl5 0.00088 0.00009 -0.00004
Cl6 -0.00102 -0.00140 0.00025
Cl7 -0.00066 -0.00031 -0.00062
Cl8 0.00277 0.00107 0.00156
Cl9 -0.00063 -0.00137 -0.00182
Cl10 -0.00030 -0.00240 -0.00896
Cl11 0.00334 0.00127 0.00084
Cl12 0.00150 0.00195 -0.00296
Cl13 0.00184 0.00032 0.00017
Cl14 0.00082 0.00001 -0.00069
Cl15 0.00721 0.00087 0.00165
Cl16 -0.00138 -0.00056 -0.00012
Cl17 -0.00548 0.00222 -0.01242
Cl18 -0.00062 0.00010 -0.00250
Cl19 0.00029 -0.00062 -0.00085
Cl20 0.00177 0.00391 -0.00036
Cl21 -0.00302 -0.00604 0.03361
Cl22 0.00362 0.00020 0.00309
Cl23 -0.00169 -0.00179 0.00148
Cl24 0.00084 0.00100 0.00023
Cl25 -0.00130 0.00180 0.00191
Cl26 -0.00275 -0.00051 -0.00241
Cl27 -0.00157 -0.00186 -0.00032
K1 0.00075 0.00009 -0.00042
K2 -0.00380 0.00043 -0.00388
K3 0.00059 -0.00115 -0.00051
K4 -0.00009 0.00049 0.00003
Cs1 -0.00026 0.00035 -0.00230
Cs2 -0.00063 0.00082 0.00161
Cs3 0.00067 0.00003 0.00137
Au1 -0.00024 -0.00038 -0.00022
Au2 0.00056 0.00082 -0.00040
Hg1 0.00068 0.00098 -0.00173
Hg2 0.00007 0.00037 0.00167
Hg3 -0.00200 -0.00090 -0.00330
Hg4 0.00139 0.00108 -0.00296
Hg5 -0.00066 -0.00069 0.00094
Hg6 -0.00239 -0.00076 0.00069
Hg7 -0.00016 -0.00037 0.00146
Hg8 0.00017 0.00239 -0.00379
Hg9 -0.00033 -0.00116 0.00138

Cl22 moved by 0.01500 -0.00004 0.00002
Cl1 0.00027 -0.00036 0.00107
Cl2 -0.00122 0.00775 0.00155
Cl3 -0.00184 -0.00226 0.00039
Cl4 0.00200 0.00017 0.00322
Cl5 0.00105 -0.00079 -0.00207
Cl6 -0.00098 -0.00072 0.00020
Cl7 -0.00055 -0.00010 0.00033
Cl8 0.00381 0.00123 0.00329
Cl9 -0.00038 -0.00105 -0.00045
Cl10 0.00174 0.00150 0.00173
Cl11 0.00348 0.00141 0.00180
Cl12 -0.00002 0.00181 0.00017
Cl13 0.00208 0.00019 0.00066
Cl14 0.00091 0.00023 -0.00004
Cl15 -0.00053 0.00038 -0.00116
Cl16 -0.00096 -0.00025 0.00046
Cl17 -0.00032 -0.00022 -0.00087
Cl18 0.00155 -0.00036 0.00032
Cl19 -0.00310 -0.00030 0.00408
Cl20 0.00367 0.00286 -0.00251
Cl21 0.00561 -0.00937 -0.00258
Cl22 -0.13397 -0.00016 -0.07909
Cl23 -0.00140 -0.00062 0.00025
Cl24 0.00063 0.00090 0.00084
Cl25 0.00069 0.00014 0.00021
Cl26 -0.00263 -0.00045 -0.00134
Cl27 -0.00668 -0.00085 0.00049
K1 -0.00022 0.00049 -0.00103
K2 -0.00251 -0.00047 0.00038
K3 0.00315 -0.00449 0.00152
K4 0.00004 0.00035 -0.00070
Cs1 0.00076 -0.00135 -0.00133
Cs2 -0.00081 0.00031 -0.00052
Cs3 0.00065 0.00012 -0.00077
Au1 -0.00004 -0.00101 -0.00046
Au2 0.00094 0.00146 -0.00030
Hg1 -0.00086 -0.00057 -0.00102
Hg2 0.00215 -0.00003 0.00115
Hg3 0.12789 0.00695 0.07464
Hg4 0.00118 -0.00024 0.00033
Hg5 -0.00087 -0.00135 -0.00042
Hg6 -0.00172 -0.00128 -0.00200
Hg7 -0.00028 -0.00046 -0.00138
Hg8 -0.00091 0.00162 0.00140
Hg9 -0.00147 -0.00075 -0.00043

Cl22 moved by -0.01500 0.00004 -0.00002
Cl1 0.00087 -0.00025 -0.00062
Cl2 0.00200 -0.00759 -0.00331
Cl3 -0.00152 -0.00186 0.00012
Cl4 0.00169 0.00011 0.00262
Cl5 0.00033 0.00113 0.00200
Cl6 -0.00184 -0.00134 -0.00012
Cl7 -0.00053 -0.00029 -0.00038
Cl8 -0.00956 -0.00522 -0.00438
Cl9 -0.00053 -0.00132 -0.00151
Cl10 0.00123 0.00092 0.00148
Cl11 0.00370 0.00168 0.00152
Cl12 0.00030 0.00144 -0.00098
Cl13 0.00173 0.00019 0.00076
Cl14 0.00062 0.00014 -0.00032
Cl15 0.00194 -0.00142 0.00109
Cl16 -0.00095 -0.00054 -0.00001
Cl17 -0.00134 -0.00053 -0.00184
Cl18 -0.00289 0.00017 -0.00472
Cl19 0.00262 0.00193 -0.00450
Cl20 -0.00123 0.00116 0.00216
Cl21 -0.00305 0.00777 0.00329
Cl22 0.13167 0.00071 0.07593
Cl23 0.00101 0.00005 0.00209
Cl24 0.00060 0.00078 0.00073
Cl25 -0.00182 0.00110 -0.00018
Cl26 -0.00256 -0.00048 -0.00188
Cl27 0.00657 0.00039 0.00076
K1 0.00064 0.00098 -0.00041
K2 0.00040 0.00036 -0.00066
K3 -0.00159 0.00367 0.00029
K4 -0.00057 0.00024 -0.00053
Cs1 0.00043 0.00197 0.00097
Cs2 -0.00060 0.00022 0.00065
Cs3 0.00065 0.00020 -0.00013
Au1 0.00076 0.00059 0.00030
Au2 0.00068 0.00129 -0.00040
Hg1 0.00230 0.00115 -0.00039
Hg2 -0.00129 0.00007 0.00093
Hg3 -0.12606 -0.00606 -0.06974
Hg4 -0.00221 0.00078 0.00012
Hg5 -0.00061 -0.00118 0.00022
Hg6 -0.00292 -0.00110 -0.00013
Hg7 -0.00020 -0.00036 -0.00017
Hg8 -0.00008 -0.00156 -0.00170
Hg9 0.00122 -0.00012 0.00101

Cl22 moved by -0.00060 0.01499 0.00002
Cl1 0.00066 -0.00027 0.00012
Cl2 0.00210 0.00755 0.00282
Cl3 -0.00167 -0.00197 0.00028
Cl4 0.00184 0.00016 0.00298
Cl5 0.00000 0.00061 0.00112
Cl6 -0.00143 -0.00079 -0.00015
Cl7 -0.00049 -0.00033 0.00021
Cl8 -0.00160 -0.00198 -0.00002
Cl9 -0.00049 -0.00123 -0.00111
Cl10 0.00145 0.00135 0.00177
Cl11 0.00373 0.00156 0.00171
Cl12 0.00028 0.00146 -0.00024
Cl13 0.00188 0.00014 0.00065
Cl14 0.00077 0.00020 -0.00017
Cl15 0.00090 0.00220 -0.00093
Cl16 -0.00092 -0.00012 0.00055
Cl17 -0.00050 0.00012 -0.00119
Cl18 -0.00130 -0.00009 -0.00299
Cl19 0.00024 0.00052 -0.00260
Cl20 0.00167 0.00187 -0.00059
Cl21 -0.00219 0.00429 0.00135
Cl22 0.00719 -0.03286 -0.00968
Cl23 0.00036 0.00097 0.00083
Cl24 0.00059 0.00080 0.00092
Cl25 -0.00097 0.00110 -0.00025
Cl26 -0.00256 -0.00050 -0.00143
Cl27 0.00038 -0.00423 0.00050
K1 0.00003 0.00072 -0.00088
K2 -0.00111 -0.00001 0.00010
K3 -0.00510 0.01025 0.00051
K4 -0.00025 0.00029 -0.00042
Cs1 0.00050 0.00750 0.00768
Cs2 -0.00063 0.00028 0.00008
Cs3 0.00067 0.00016 -0.00058
Au1 0.00042 -0.00033 -0.00006
Au2 0.00076 0.00138 -0.00036
Hg1 0.00120 0.00052 -0.00098
Hg2 0.00045 0.00077 -0.00029
Hg3 -0.00183 0.00531 0.00082
Hg4 0.00023 -0.00189 0.00117
Hg5 -0.00095 -0.00139 -0.00020
Hg6 -0.00258 -0.00118 -0.00086
Hg7 -0.00030 -0.00041 -0.00098
Hg8 -0.00141 -0.00230 0.00036
Hg9 -0.00003 -0.00020 0.00044

Cl22 moved by 0.00060 -0.01499 -0.00002
Cl1 0.00049 -0.00035 0.00033
Cl2 -0.00122 -0.00733 -0.00450
Cl3 -0.00170 -0.00216 0.00023
Cl4 0.00185 0.00012 0.00286
Cl5 0.00136 -0.00030 -0.00121
Cl6 -0.00139 -0.00127 0.00023
Cl7 -0.00059 -0.00006 -0.00026
Cl8 -0.00390 -0.00188 -0.00093
Cl9 -0.00042 -0.00114 -0.00086
Cl10 0.00154 0.00110 0.00145
Cl11 0.00345 0.00154 0.00160
Cl12 -0.00001 0.00179 -0.00056
Cl13 0.00193 0.00024 0.00078
Cl14 0.00075 0.00017 -0.00019
Cl15 0.00047 -0.00334 0.00088
Cl16 -0.00100 -0.00069 -0.00011
Cl17 -0.00115 -0.00086 -0.00153
Cl18 -0.00005 -0.00010 -0.00139
Cl19 -0.00069 0.00114 0.00214
Cl20 0.00073 0.00212 0.00029
Cl21 0.00478 -0.00580 -0.00063
Cl22 -0.00219 0.03361 0.01234
Cl23 -0.00073 -0.00150 0.00149
Cl24 0.00064 0.00087 0.00065
Cl25 -0.00017 0.00014 0.00028
Cl26 -0.00263 -0.00043 -0.00178
Cl27 -0.00052 0.00376 0.00059
K1 0.00039 0.00075 -0.00056
K2 -0.00101 -0.00012 -0.00037
K3 0.00633 -0.01069 0.00127
K4 -0.00028 0.00030 -0.00081
Cs1 0.00071 -0.00714 -0.00842
Cs2 -0.00077 0.00025 0.00006
Cs3 0.00062 0.00016 -0.00032
Au1 0.00031 -0.00009 -0.00009
Au2 0.00086 0.00138 -0.00034
Hg1 0.00023 0.00004 -0.00045
Hg2 0.00043 -0.00072 0.00235
Hg3 -0.00360 -0.00489 -0.00142
Hg4 -0.00127 0.00244 -0.00074
Hg5 -0.00052 -0.00113 0.00000
Hg6 -0.00205 -0.00120 -0.00127
Hg7 -0.00018 -0.00041 -0.00057
Hg8 0.00039 0.00234 -0.00065
Hg9 -0.00022 -0.00067 0.00013

Cl22 moved by -0.00184 -0.00302 0.01458
Cl1 0.00013 -0.00038 0.00132
Cl2 0.00093 0.00520 -0.00094
Cl3 -0.00188 -0.00228 0.00051
Cl4 0.00192 0.00019 0.00333
Cl5 -0.00031 0.00127 0.00089
Cl6 -0.00145 -0.00124 0.00004
Cl7 -0.00028 0.00006 0.00035
Cl8 -0.00117 -0.00084 0.00025
Cl9 -0.00028 -0.00093 0.00006
Cl10 0.00145 0.00135 0.00174
Cl11 0.00316 0.00138 0.00178
Cl12 0.00003 0.00172 0.00030
Cl13 0.00210 0.00030 0.00118
Cl14 0.00090 0.00021 0.00012
Cl15 -0.00022 -0.00180 -0.00070
Cl16 -0.00093 -0.00015 0.00077
Cl17 -0.00027 -0.00037 -0.00123
Cl18 0.00158 -0.00043 0.00063
Cl19 -0.00215 -0.00187 0.00945
Cl20 -0.00028 0.00089 0.00036
Cl21 0.00266 -0.00279 -0.00190
Cl22 -0.05754 -0.00631 -0.05451
Cl23 -0.00094 -0.00107 0.00064
Cl24 0.00043 0.00081 0.00112
Cl25 -0.00035 0.00043 -0.00052
Cl26 -0.00244 -0.00040 -0.00105
Cl27 -0.00230 -0.00002 -0.00440
K1 0.00013 0.00062 -0.00081
K2 -0.00101 0.00002 0.00056
K3 0.00182 -0.00166 0.00159
K4 -0.00020 0.00049 -0.00136
Cs1 0.00105 0.00639 0.00551
Cs2 -0.00108 0.00032 -0.00068
Cs3 0.00061 0.00005 -0.00109
Au1 0.00047 0.00046 0.00003
Au2 0.00095 0.00156 -0.00035
Hg1 0.00033 -0.00034 -0.00090
Hg2 0.00064 -0.00153 0.00004
Hg3 0.05791 0.00286 0.04134
Hg4 -0.00076 0.00109 0.00102
Hg5 -0.00091 -0.00148 -0.00085
Hg6 -0.00110 -0.00123 -0.00297
Hg7 -0.00029 -0.00050 -0.00185
Hg8 -0.00036 0.00080 0.00192
Hg9 -0.00069 -0.00084 -0.00078

Cl22 moved by 0.00184 0.00302 -0.01458
Cl1 0.00102 -0.00023 -0.00088
Cl2 -0.00013 -0.00509 -0.00084
Cl3 -0.00149 -0.00184 -0.00001
Cl4 0.00177 0.00009 0.00251
Cl5 0.00167 -0.00094 -0.00098
Cl6 -0.00137 -0.00082 0.00004
Cl7 -0.00080 -0.00044 -0.00040
Cl8 -0.00432 -0.00303 -0.00119
Cl9 -0.00063 -0.00143 -0.00201
Cl10 0.00154 0.00110 0.00148
Cl11 0.00402 0.00172 0.00153
Cl12 0.00023 0.00153 -0.00111
Cl13 0.00170 0.00008 0.00024
Cl14 0.00062 0.00016 -0.00047
Cl15 0.00161 0.00073 0.00062
Cl16 -0.00099 -0.00065 -0.00033
Cl17 -0.00138 -0.00038 -0.00149
Cl18 -0.00299 0.00025 -0.00510
Cl19 0.00169 0.00346 -0.00967
Cl20 0.00273 0.00312 -0.00068
Cl21 -0.00015 0.00133 0.00262
Cl22 0.06007 0.00740 0.05633
Cl23 0.00057 0.00053 0.00169
Cl24 0.00080 0.00087 0.00044
Cl25 -0.00078 0.00082 0.00055
Cl26 -0.00275 -0.00053 -0.00217
Cl27 0.00219 -0.00043 0.00543
K1 0.00030 0.00086 -0.00062
K2 -0.00111 -0.00015 -0.00083
K3 -0.00018 0.00063 0.00024
K4 -0.00032 0.00009 0.00013
Cs1 0.00014 -0.00604 -0.00606
Cs2 -0.00033 0.00021 0.00082
Cs3 0.00069 0.00027 0.00019
Au1 0.00025 -0.00089 -0.00019
Au2 0.00067 0.00120 -0.00035
Hg1 0.00110 0.00090 -0.00053
Hg2 0.00024 0.00156 0.00205
Hg3 -0.06115 -0.00218 -0.04134
Hg4 -0.00027 -0.00053 -0.00057
Hg5 -0.00057 -0.00105 0.00065
Hg6 -0.00352 -0.00115 0.00083
Hg7 -0.00019 -0.00032 0.00030
Hg8 -0.00064 -0.00077 -0.00223
Hg9 0.00044 -0.00002 0.00135

Cl23 moved by 0.01500 -0.00004 0.00002
Cl1 0.00062 -0.00012 0.00055
Cl2 -0.00309 -0.00140 0.00416
Cl3 -0.00176 -0.00206 0.00029
Cl4 0.00195 0.00017 0.00303
Cl5 0.00021 0.00016 -0.00044
Cl6 0.00078 -0.00003 -0.00003
Cl7 -0.00034 -0.00028 0.00045
Cl8 -0.00205 -0.00195 -0.00039
Cl9 -0.00048 -0.00114 -0.00079
Cl10 0.00364 0.00517 -0.00150
Cl11 0.00365 0.00156 0.00176
Cl12 0.00061 0.00178 -0.00037
Cl13 0.00165 -0.00009 0.00016
Cl14 0.00106 0.00029 -0.00023
Cl15 0.00050 -0.00120 -0.00154
Cl16 0.00008 -0.00114 0.00243
Cl17 -0.00075 -0.00038 -0.00107
Cl18 0.00518 0.00223 0.00086
Cl19 -0.00038 0.00056 -0.00018
Cl20 0.00262 -0.00251 -0.00114
Cl21 0.00075 0.00667 0.00339
Cl22 0.00075 0.00102 0.00011
Cl23 -0.10857 -0.01464 -0.05544
Cl24 0.00062 0.00083 0.00101
Cl25 -0.00855 0.00208 -0.00233
Cl26 -0.00264 -0.00051 -0.00139
Cl27 0.00015 -0.00003 0.00092
K1 0.00007 0.00069 -0.00094
K2 -0.00166 -0.00003 -0.00035
K3 0.00697 0.00193 -0.00350
K4 0.00129 -0.00180 -0.00339
Cs1 0.00119 -0.00022 0.00017
Cs2 -0.00076 0.00027 -0.00008
Cs3 0.00078 0.00024 -0.00043
Au1 0.00577 -0.00409 -0.00387
Au2 0.00086 0.00145 -0.00037
Hg1 -0.00070 0.00074 -0.00040
Hg2 0.00118 0.00042 0.00040
Hg3 -0.00100 -0.00029 -0.00022
Hg4 0.00106 0.00039 0.00032
Hg5 -0.00225 -0.00150 -0.00043
Hg6 -0.00226 -0.00124 -0.00134
Hg7 -0.00043 -0.00043 -0.00108
Hg8 0.09615 0.00782 0.06313
Hg9 -0.00249 0.00060 0.00008

Cl23 moved by -0.01500 0.00004 -0.00002
Cl1 0.00053 -0.00049 -0.00011
Cl2 0.00389 0.00157 -0.00596
Cl3 -0.00161 -0.00207 0.00022
Cl4 0.00175 0.00011 0.00281
Cl5 0.00117 0.00015 0.00035
Cl6 -0.00364 -0.00203 0.00010
Cl7 -0.00074 -0.00011 -0.00051
Cl8 -0.00345 -0.00191 -0.00055
Cl9 -0.00043 -0.00123 -0.00117
Cl10 -0.00063 -0.00265 0.00467
Cl11 0.00353 0.00153 0.00155
Cl12 -0.00035 0.00146 -0.00043
Cl13 0.00215 0.00048 0.00125
Cl14 0.00047 0.00008 -0.00013
Cl15 0.00090 0.00017 0.00149
Cl16 -0.00198 0.00035 -0.00200
Cl17 -0.00090 -0.00037 -0.00165
Cl18 -0.00660 -0.00251 -0.00530
Cl19 -0.00010 0.00107 -0.00021
Cl20 -0.00021 0.00642 0.00082
Cl21 0.00177 -0.00815 -0.00268
Cl22 0.00315 0.00002 0.00176
Cl23 0.10416 0.01356 0.05346
Cl24 0.00061 0.00085 0.00055
Cl25 0.00749 -0.00081 0.00252
Cl26 -0.00255 -0.00041 -0.00183
Cl27 -0.00042 -0.00045 0.00011
K1 0.00036 0.00079 -0.00050
K2 -0.00045 -0.00011 0.00008
K3 -0.00574 -0.00309 0.00563
K4 -0.00185 0.00239 0.00217
Cs1 0.00002 0.00079 -0.00061
Cs2 -0.00065 0.00025 0.00021
Cs3 0.00052 0.00008 -0.00047
Au1 -0.00497 0.00366 0.00367
Au2 0.00077 0.00131 -0.00033
Hg1 0.00215 -0.00017 -0.00104
Hg2 -0.00031 -0.00039 0.00168
Hg3 -0.00350 0.00079 0.00015
Hg4 -0.00210 0.00018 0.00013
Hg5 0.00078 -0.00104 0.00025
Hg6 -0.00236 -0.00114 -0.00079
Hg7 -0.00006 -0.00039 -0.00048
Hg8 -0.09276 -0.00706 -0.05940
Hg9 0.00225 -0.00148 0.00052

Cl23 moved by -0.00060 0.01499 0.00002
Cl1 0.00048 -0.00030 0.00046
Cl2 0.00069 -0.00050 -0.00268
Cl3 -0.00172 -0.00209 0.00030
Cl4 0.00186 0.00016 0.00293
Cl5 0.00075 0.00018 -0.00010
Cl6 -0.00147 -0.00141 0.00007
Cl7 -0.00059 -0.00017 -0.00012
Cl8 -0.00297 -0.00165 -0.00053
Cl9 -0.00042 -0.00119 -0.00077
Cl10 0.00533 0.00551 -0.00129
Cl11 0.00363 0.00160 0.00178
Cl12 0.00021 0.00195 -0.00073
Cl13 0.00194 0.00032 0.00097
Cl14 0.00077 0.00012 -0.00014
Cl15 0.00019 -0.00032 0.00066
Cl16 -0.00121 -0.00040 -0.00033
Cl17 -0.00075 -0.00050 -0.00112
Cl18 0.00148 0.00157 -0.00072
Cl19 -0.00031 0.00101 -0.00009
Cl20 -0.00223 0.00621 0.00043
Cl21 0.00233 0.00578 0.00336
Cl22 0.00166 0.00171 0.00037
Cl23 -0.00989 -0.02716 -0.00303
Cl24 0.00061 0.00081 0.00079
Cl25 -0.00266 -0.00196 -0.00147
Cl26 -0.00250 -0.00032 -0.00167
Cl27 0.00008 0.00010 0.00080
K1 0.00021 0.00072 -0.00066
K2 -0.00135 0.00003 -0.00034
K3 0.00387 0.00070 -0.00111
K4 -0.00125 0.00214 0.00232
Cs1 -0.00131 0.00673 -0.00106
Cs2 -0.00069 0.00024 -0.00009
Cs3 0.00065 0.00013 -0.00028
Au1 -0.00007 0.00040 0.00024
Au2 0.00084 0.00142 -0.00034
Hg1 0.00003 -0.00083 -0.00090
Hg2 0.00038 -0.00018 0.00120
Hg3 -0.00153 -0.00126 0.00018
Hg4 -0.00036 0.00057 -0.00090
Hg5 -0.00071 -0.00109 -0.00021
Hg6 -0.00236 -0.00129 -0.00130
Hg7 -0.00028 -0.00055 -0.00074
Hg8 0.00866 0.00365 0.00612
Hg9 -0.00001 -0.00060 -0.00028

Cl23 moved by 0.00060 -0.01499 -0.00002
Cl1 0.00066 -0.00031 -0.00001
Cl2 0.00013 0.00068 0.00085
Cl3 -0.00165 -0.00204 0.00021
Cl4 0.00183 0.00012 0.00291
Cl5 0.00064 0.00013 0.00000
Cl6 -0.00136 -0.00065 0.00001
Cl7 -0.00049 -0.00022 0.00006
Cl8 -0.00252 -0.00221 -0.00041
Cl9 -0.00049 -0.00118 -0.00119
Cl10 -0.00225 -0.00299 0.00443
Cl11 0.00355 0.00150 0.00154
Cl12 0.00006 0.00130 -0.00008
Cl13 0.00186 0.00007 0.00045
Cl14 0.00075 0.00025 -0.00022
Cl15 0.00120 -0.00073 -0.00073
Cl16 -0.00070 -0.00040 0.00077
Cl17 -0.00091 -0.00024 -0.00159
Cl18 -0.00288 -0.00180 -0.00369
Cl19 -0.00017 0.00062 -0.00030
Cl20 0.00475 -0.00231 -0.00076
Cl21 0.00025 -0.00728 -0.00262
Cl22 0.00222 -0.00069 0.00152
Cl23 0.01006 0.02636 0.00606
Cl24 0.00062 0.00086 0.00078
Cl25 0.00166 0.00317 0.00156
Cl26 -0.00269 -0.00061 -0.00155
Cl27 -0.00035 -0.00058 0.00023
K1 0.00021 0.00075 -0.00078
K2 -0.00077 -0.00016 0.00007
K3 -0.00225 -0.00164 0.00294
K4 0.00073 -0.00157 -0.00365
Cs1 0.00237 -0.00580 0.00056
Cs2 -0.00072 0.00029 0.00022
Cs3 0.00065 0.00019 -0.00062
Au1 0.00076 -0.00080 -0.00038
Au2 0.00079 0.00134 -0.00036
Hg1 0.00139 0.00141 -0.00055
Hg2 0.00050 0.00021 0.00088
Hg3 -0.00297 0.00177 -0.00026
Hg4 -0.00067 -0.00001 0.00134
Hg5 -0.00076 -0.00144 0.00001
Hg6 -0.00226 -0.00109 -0.00084
Hg7 -0.00020 -0.00027 -0.00081
Hg8 -0.01035 -0.00372 -0.00685
Hg9 -0.00024 -0.00028 0.00085

Cl23 moved by -0.00184 -0.00302 0.01458
Cl1 0.00048 -0.00014 0.00089
Cl2 -0.00243 -0.00369 0.01151
Cl3 -0.00184 -0.00206 0.00063
Cl4 0.00195 0.00024 0.00335
Cl5 -0.00009 0.00008 0.00021
Cl6 -0.00100 -0.00083 -0.00021
Cl7 0.00005 -0.00034 0.00144
Cl8 -0.00278 -0.00196 -0.00125
Cl9 -0.00033 -0.00114 -0.00024
Cl10 -0.00279 -0.00409 0.00295
Cl11 0.00365 0.00161 0.00205
Cl12 -0.00006 0.00161 0.00000
Cl13 0.00173 0.00012 0.00080
Cl14 0.00086 0.00024 -0.00001
Cl15 -0.00005 0.00007 0.00034
Cl16 0.00073 -0.00138 0.00308
Cl17 -0.00041 -0.00013 -0.00097
Cl18 0.00137 0.00082 -0.00115
Cl19 -0.00045 0.00066 0.00029
Cl20 0.00115 0.00212 -0.00128
Cl21 0.00234 0.00415 0.00069
Cl22 0.00126 -0.00015 0.00045
Cl23 -0.03767 0.00046 -0.06261
Cl24 0.00048 0.00075 0.00132
Cl25 -0.00459 0.00197 -0.00520
Cl26 -0.00235 -0.00022 -0.00108
Cl27 0.00029 -0.00030 0.00075
K1 -0.00025 0.00058 -0.00114
K2 -0.00122 -0.00007 -0.00001
K3 -0.00711 -0.00385 0.00793
K4 -0.00124 0.00264 0.00358
Cs1 0.00101 -0.00083 0.00108
Cs2 -0.00081 0.00033 -0.00062
Cs3 0.00073 0.00015 -0.00132
Au1 0.00144 -0.00103 -0.00099
Au2 0.00090 0.00160 -0.00035
Hg1 0.00123 0.00067 0.00176
Hg2 0.00170 0.00098 -0.00132
Hg3 -0.00239 0.00119 0.00018
Hg4 -0.00039 -0.00104 -0.00071
Hg5 -0.00169 -0.00160 -0.00057
Hg6 -0.00223 -0.00134 -0.00218
Hg7 -0.00044 -0.00055 -0.00183
Hg8 0.05191 0.00375 0.04009
Hg9 -0.00067 -0.00005 -0.00032

Cl23 moved by 0.00184 0.00302 -0.01458
Cl1 0.00066 -0.00048 -0.00043
Cl2 0.00323 0.00379 -0.01304
Cl3 -0.00153 -0.00206 -0.00013
Cl4 0.00174 0.00004 0.00249
Cl5 0.00146 0.00023 -0.00032
Cl6 -0.00183 -0.00124 0.00030
Cl7 -0.00113 -0.00005 -0.00148
Cl8 -0.00272 -0.00190 0.00032
Cl9 -0.00058 -0.00123 -0.00172
Cl10 0.00589 0.00667 0.00025
Cl11 0.00352 0.00148 0.00127
Cl12 0.00032 0.00164 -0.00080
Cl13 0.00208 0.00026 0.00063
Cl14 0.00067 0.00013 -0.00034
Cl15 0.00143 -0.00111 -0.00041
Cl16 -0.00270 0.00062 -0.00275
Cl17 -0.00125 -0.00062 -0.00175
Cl18 -0.00273 -0.00102 -0.00322
Cl19 -0.00003 0.00096 -0.00069
Cl20 0.00124 0.00190 0.00098
Cl21 0.00020 -0.00570 -0.00002
Cl22 0.00262 0.00118 0.00143
Cl23 0.03609 -0.00116 0.06461
Cl24 0.00075 0.00092 0.00024
Cl25 0.00360 -0.00071 0.00523
Cl26 -0.00285 -0.00071 -0.00214
Cl27 -0.00055 -0.00018 0.00028
K1 0.00067 0.00089 -0.00029
K2 -0.00090 -0.00006 -0.00026
K3 0.00839 0.00275 -0.00595
K4 0.00076 -0.00223 -0.00507
Cs1 0.00021 0.00138 -0.00150
Cs2 -0.00060 0.00020 0.00075
Cs3 0.00056 0.00017 0.00042
Au1 -0.00075 0.00064 0.00086
Au2 0.00073 0.00116 -0.00035
Hg1 0.00019 -0.00010 -0.00323
Hg2 -0.00081 -0.00094 0.00338
Hg3 -0.00211 -0.00066 -0.00024
Hg4 -0.00064 0.00159 0.00117
Hg5 0.00023 -0.00092 0.00036
Hg6 -0.00240 -0.00103 0.00005
Hg7 -0.00003 -0.00028 0.00028
Hg8 -0.05154 -0.00340 -0.04004
Hg9 0.00042 -0.00083 0.00089

Cl24 moved by 0.01500 -0.00004 0.00002
Cl1 0.00005 0.00146 -0.00049
Cl2 0.00083 0.00023 -0.00133
Cl3 -0.00080 0.00816 -0.00180
Cl4 0.00200 -0.00323 0.00237
Cl5 0.00018 -0.00005 -0.00313
Cl6 -0.00124 -0.00098 -0.00037
Cl7 0.00132 -0.00012 0.00060
Cl8 -0.00279 -0.00196 -0.00062
Cl9 0.00328 -0.00240 0.00144
Cl10 0.00149 0.00112 0.00153
Cl11 0.00222 0.00102 0.00103
Cl12 0.00018 0.00134 -0.00057
Cl13 0.00225 0.00032 0.00079
Cl14 0.00316 0.00092 -0.00128
Cl15 0.00060 -0.00052 -0.00031
Cl16 -0.00206 -0.00057 0.00124
Cl17 -0.00038 -0.00041 -0.00134
Cl18 -0.00080 -0.00009 -0.00242
Cl19 0.00009 0.00123 -0.00060
Cl20 0.00128 0.00206 -0.00020
Cl21 0.00141 -0.00070 0.00015
Cl22 0.00196 0.00050 0.00074
Cl23 -0.00019 -0.00029 0.00103
Cl24 -0.07367 -0.07048 0.01685
Cl25 -0.00059 0.00057 0.00000
Cl26 -0.00268 -0.00021 -0.00115
Cl27 0.00023 -0.00012 0.00070
K1 0.00125 0.00054 -0.00036
K2 -0.00092 -0.00009 0.00004
K3 0.00084 -0.00054 0.00130
K4 -0.00020 0.00022 -0.00087
Cs1 0.00068 0.00033 -0.00002
Cs2 -0.00164 -0.00025 -0.00023
Cs3 -0.00036 0.00042 -0.00102
Au1 0.00028 -0.00036 -0.00004
Au2 0.06515 0.06811 -0.01313
Hg1 0.00063 0.00037 -0.00043
Hg2 0.00047 -0.00052 0.00029
Hg3 -0.00283 0.00025 0.00025
Hg4 -0.00112 0.00025 0.00109
Hg5 -0.00042 -0.00142 0.00206
Hg6 0.00073 -0.00321 -0.00214
Hg7 0.00124 -0.00038 -0.00055
Hg8 -0.00070 0.00004 0.00021
Hg9 -0.00039 -0.00059 0.00070

Cl24 moved by -0.01500 0.00004 -0.00002
Cl1 0.00111 -0.00206 0.00094
Cl2 -0.00004 -0.00008 -0.00043
Cl3 -0.00254 -0.01202 0.00225
Cl4 0.00170 0.00358 0.00349
Cl5 0.00118 0.00037 0.00303
Cl6 -0.00157 -0.00107 0.00045
Cl7 -0.00243 -0.00027 -0.00067
Cl8 -0.00270 -0.00191 -0.00032
Cl9 -0.00410 -0.00001 -0.00334
Cl10 0.00150 0.00132 0.00169
Cl11 0.00496 0.00207 0.00229
Cl12 0.00008 0.00190 -0.00023
Cl13 0.00156 0.00006 0.00064
Cl14 -0.00167 -0.00056 0.00096
Cl15 0.00079 -0.00052 0.00023
Cl16 0.00014 -0.00023 -0.00080
Cl17 -0.00128 -0.00034 -0.00137
Cl18 -0.00054 -0.00010 -0.00196
Cl19 -0.00057 0.00041 0.00020
Cl20 0.00113 0.00194 -0.00011
Cl21 0.00113 -0.00081 0.00055
Cl22 0.00193 0.00054 0.00112
Cl23 -0.00020 -0.00028 0.00130
Cl24 0.07322 0.06873 -0.01449
Cl25 -0.00053 0.00067 0.00002
Cl26 -0.00252 -0.00072 -0.00208
Cl27 -0.00049 -0.00036 0.00032
K1 -0.00087 0.00096 -0.00113
K2 -0.00120 -0.00004 -0.00030
K3 0.00079 -0.00044 0.00054
K4 -0.00032 0.00037 -0.00036
Cs1 0.00054 0.00022 -0.00040
Cs2 0.00022 0.00077 0.00036
Cs3 0.00168 -0.00011 0.00011
Au1 0.00044 -0.00006 -0.00012
Au2 -0.06194 -0.06212 0.01177
Hg1 0.00079 0.00019 -0.00101
Hg2 0.00048 0.00053 0.00175
Hg3 -0.00166 0.00026 -0.00032
Hg4 0.00010 0.00032 -0.00065
Hg5 -0.00106 -0.00112 -0.00229
Hg6 -0.00531 0.00072 -0.00004
Hg7 -0.00174 -0.00043 -0.00100
Hg8 -0.00031 0.00001 -0.00049
Hg9 0.00013 -0.00028 -0.00013

Cl24 moved by -0.00060 0.01499 0.00002
Cl1 0.00135 0.00528 -0.00277
Cl2 0.00050 0.00002 -0.00108
Cl3 0.00818 0.00492 -0.00222
Cl4 -0.00271 0.00585 0.00400
Cl5 0.00026 -0.00105 -0.00140
Cl6 -0.00134 -0.00102 -0.00019
Cl7 0.00030 -0.00046 0.00026
Cl8 -0.00274 -0.00190 -0.00043
Cl9 -0.00410 -0.00064 -0.00308
Cl10 0.00146 0.00112 0.00163
Cl11 0.00464 0.00545 0.00397
Cl12 -0.00006 0.00141 0.00005
Cl13 0.00211 0.00044 0.00076
Cl14 0.00117 0.00004 -0.00073
Cl15 0.00056 -0.00047 -0.00021
Cl16 -0.00107 -0.00108 0.00038
Cl17 -0.00037 -0.00012 -0.00154
Cl18 -0.00082 -0.00007 -0.00250
Cl19 -0.00052 0.00101 0.00019
Cl20 0.00124 0.00204 -0.00018
Cl21 0.00138 -0.00064 0.00022
Cl22 0.00200 0.00049 0.00091
Cl23 -0.00020 -0.00031 0.00108
Cl24 -0.06875 -0.11946 0.02395
Cl25 -0.00059 0.00063 -0.00020
Cl26 -0.00238 0.00019 -0.00087
Cl27 0.00007 -0.00029 0.00064
K1 -0.00092 0.00269 -0.00234
K2 -0.00114 -0.00020 -0.00052
K3 0.00081 -0.00049 0.00112
K4 -0.00029 0.00001 -0.00019
Cs1 0.00064 0.00033 -0.00022
Cs2 -0.00111 -0.00068 -0.00022
Cs3 0.00048 0.00085 -0.00116
Au1 0.00034 -0.00027 -0.00006
Au2 0.06705 0.10096 -0.01824
Hg1 0.00073 0.00027 -0.00074
Hg2 0.00073 0.00067 0.00088
Hg3 -0.00253 0.00033 -0.00008
Hg4 -0.00074 -0.00007 0.00117
Hg5 -0.00075 -0.00022 0.00149
Hg6 -0.00112 -0.00354 -0.00143
Hg7 -0.00072 -0.00126 -0.00108
Hg8 -0.00052 0.00005 0.00012
Hg9 -0.00053 -0.00083 0.00087

Cl24 moved by 0.00060 -0.01499 -0.00002
Cl1 -0.00024 -0.00604 0.00335
Cl2 0.00029 0.00012 -0.00067
Cl3 -0.01121 -0.00885 0.00262
Cl4 0.00630 -0.00543 0.00186
Cl5 0.00111 0.00137 0.00133
Cl6 -0.00148 -0.00103 0.00027
Cl7 -0.00138 0.00008 -0.00031
Cl8 -0.00276 -0.00197 -0.00051
Cl9 0.00329 -0.00172 0.00119
Cl10 0.00153 0.00132 0.00160
Cl11 0.00249 -0.00249 -0.00074
Cl12 0.00032 0.00183 -0.00085
Cl13 0.00169 -0.00005 0.00066
Cl14 0.00038 0.00035 0.00037
Cl15 0.00083 -0.00058 0.00012
Cl16 -0.00086 0.00028 0.00004
Cl17 -0.00129 -0.00063 -0.00118
Cl18 -0.00052 -0.00012 -0.00187
Cl19 0.00004 0.00064 -0.00060
Cl20 0.00117 0.00195 -0.00013
Cl21 0.00117 -0.00087 0.00048
Cl22 0.00188 0.00055 0.00096
Cl23 -0.00018 -0.00025 0.00125
Cl24 0.06518 0.11636 -0.02111
Cl25 -0.00053 0.00061 0.00023
Cl26 -0.00281 -0.00112 -0.00235
Cl27 -0.00033 -0.00019 0.00039
K1 0.00128 -0.00119 0.00082
K2 -0.00098 0.00007 0.00026
K3 0.00081 -0.00049 0.00071
K4 -0.00024 0.00057 -0.00105
Cs1 0.00058 0.00023 -0.00021
Cs2 -0.00031 0.00118 0.00035
Cs3 0.00083 -0.00052 0.00027
Au1 0.00038 -0.00015 -0.00010
Au2 -0.06090 -0.09346 0.01633
Hg1 0.00070 0.00030 -0.00069
Hg2 0.00019 -0.00067 0.00116
Hg3 -0.00197 0.00018 0.00001
Hg4 -0.00028 0.00064 -0.00071
Hg5 -0.00073 -0.00234 -0.00170
Hg6 -0.00344 0.00107 -0.00073
Hg7 0.00021 0.00053 -0.00042
Hg8 -0.00049 0.00000 -0.00040
Hg9 0.00028 -0.00004 -0.00032

Cl24 moved by -0.00184 -0.00302 0.01458
Cl1 0.00031 -0.00432 0.00142
Cl2 -0.00013 -0.00031 0.00004
Cl3 -0.00596 -0.00770 -0.00548
Cl4 0.00237 -0.00005 0.00158
Cl5 -0.00163 0.00010 0.00616
Cl6 -0.00186 -0.00121 0.00109
Cl7 -0.00115 -0.00010 -0.00042
Cl8 -0.00264 -0.00181 -0.00004
Cl9 -0.00001 -0.00185 -0.00190
Cl10 0.00169 0.00153 0.00202
Cl11 0.00399 0.00185 0.00143
Cl12 0.00004 0.00227 -0.00041
Cl13 0.00168 0.00000 0.00063
Cl14 -0.00304 -0.00093 0.00083
Cl15 0.00077 -0.00059 0.00029
Cl16 0.00376 0.00010 0.00562
Cl17 -0.00085 -0.00057 -0.00130
Cl18 -0.00056 -0.00012 -0.00183
Cl19 -0.00035 0.00122 -0.00029
Cl20 0.00108 0.00188 0.00006
Cl21 0.00106 -0.00067 0.00097
Cl22 0.00198 0.00066 0.00134
Cl23 0.00004 -0.00026 0.00177
Cl24 0.03875 0.05581 -0.03579
Cl25 -0.00036 0.00061 0.00078
Cl26 -0.00253 -0.00058 -0.00209
Cl27 0.00009 -0.00011 0.00074
K1 0.00115 -0.00055 0.00197
K2 -0.00111 -0.00014 -0.00050
K3 0.00081 -0.00030 -0.00009
K4 -0.00044 0.00087 -0.00081
Cs1 0.00058 -0.00009 -0.00104
Cs2 -0.00034 0.00058 0.00102
Cs3 0.00087 -0.00041 0.00056
Au1 0.00051 0.00016 -0.00012
Au2 -0.03280 -0.04420 0.02181
Hg1 0.00070 -0.00006 -0.00157
Hg2 0.00145 0.00019 0.00201
Hg3 -0.00242 0.00004 -0.00073
Hg4 -0.00034 0.00040 -0.00048
Hg5 -0.00093 -0.00064 0.00077
Hg6 -0.00310 -0.00051 0.00089
Hg7 -0.00068 0.00012 0.00074
Hg8 -0.00062 -0.00002 -0.00138
Hg9 0.00017 -0.00029 -0.00026

Cl24 moved by 0.00184 0.00302 -0.01458
Cl1 0.00083 0.00359 -0.00093
Cl2 0.00092 0.00046 -0.00179
Cl3 0.00266 0.00367 0.00606
Cl4 0.00135 0.00030 0.00424
Cl5 0.00309 0.00024 -0.00646
Cl6 -0.00096 -0.00085 -0.00100
Cl7 0.00006 -0.00028 0.00037
Cl8 -0.00285 -0.00205 -0.00090
Cl9 -0.00092 -0.00051 -0.00008
Cl10 0.00130 0.00092 0.00121
Cl11 0.00319 0.00127 0.00190
Cl12 0.00022 0.00099 -0.00039
Cl13 0.00212 0.00038 0.00079
Cl14 0.00445 0.00127 -0.00115
Cl15 0.00062 -0.00045 -0.00036
Cl16 -0.00550 -0.00088 -0.00499
Cl17 -0.00080 -0.00017 -0.00141
Cl18 -0.00078 -0.00007 -0.00255
Cl19 -0.00013 0.00041 -0.00009
Cl20 0.00132 0.00211 -0.00037
Cl21 0.00148 -0.00084 -0.00025
Cl22 0.00191 0.00038 0.00053
Cl23 -0.00041 -0.00030 0.00056
Cl24 -0.03818 -0.05515 0.03670
Cl25 -0.00077 0.00063 -0.00075
Cl26 -0.00266 -0.00035 -0.00114
Cl27 -0.00035 -0.00037 0.00030
K1 -0.00085 0.00214 -0.00358
K2 -0.00101 0.00001 0.00022
K3 0.00081 -0.00068 0.00192
K4 -0.00009 -0.00027 -0.00041
Cs1 0.00064 0.00063 0.00060
Cs2 -0.00107 -0.00005 -0.00088
Cs3 0.00044 0.00072 -0.00144
Au1 0.00021 -0.00058 -0.00004
Au2 0.03507 0.04788 -0.02209
Hg1 0.00073 0.00062 0.00013
Hg2 -0.00054 -0.00017 0.00002
Hg3 -0.00208 0.00047 0.00064
Hg4 -0.00068 0.00016 0.00091
Hg5 -0.00065 -0.00188 -0.00069
Hg6 -0.00151 -0.00188 -0.00300
Hg7 0.00019 -0.00094 -0.00226
Hg8 -0.00039 0.00006 0.00109
Hg9 -0.00043 -0.00058 0.00083

Cl25 moved by 0.01500 -0.00004 0.00002
Cl1 0.00037 -0.00036 0.00058
Cl2 0.01130 0.00415 -0.00967
Cl3 -0.00159 -0.00206 0.00038
Cl4 0.00180 0.00020 0.00314
Cl5 0.00519 -0.00075 0.00229
Cl6 -0.00165 -0.00134 -0.00325
Cl7 -0.00104 -0.00005 -0.00079
Cl8 -0.00317 -0.00182 -0.00096
Cl9 -0.00037 -0.00116 -0.00084
Cl10 0.00144 0.00135 0.00186
Cl11 0.00382 0.00175 0.00207
Cl12 0.00004 0.00189 -0.00028
Cl13 0.00218 0.00037 0.00119
Cl14 0.00060 0.00013 -0.00023
Cl15 0.00692 0.00109 0.00199
Cl16 -0.00080 -0.00040 0.00033
Cl17 -0.00088 -0.00104 -0.00262
Cl18 -0.00132 -0.00006 -0.00241
Cl19 0.00009 0.00108 -0.00019
Cl20 0.00113 0.00272 0.00017
Cl21 0.00547 -0.01156 -0.00065
Cl22 0.00320 0.00017 0.00124
Cl23 -0.00822 -0.00274 -0.00463
Cl24 0.00058 0.00080 0.00099
Cl25 -0.10348 0.00366 -0.04320
Cl26 -0.00248 -0.00040 -0.00143
Cl27 -0.00122 -0.00031 -0.00020
K1 0.00181 0.00203 -0.00468
K2 -0.00015 -0.00148 0.00001
K3 0.00423 -0.00195 -0.00030
K4 -0.00036 0.00038 -0.00085
Cs1 0.00008 0.00006 -0.00023
Cs2 -0.00064 0.00024 -0.00007
Cs3 0.00061 0.00012 -0.00061
Au1 -0.00203 0.00313 0.00494
Au2 0.00070 0.00147 -0.00034
Hg1 0.00204 -0.00009 -0.00093
Hg2 -0.00235 -0.00148 0.00255
Hg3 -0.00236 0.00036 0.00098
Hg4 -0.00321 0.00140 0.00023
Hg5 -0.00079 -0.00129 0.00006
Hg6 -0.00262 -0.00130 -0.00150
Hg7 -0.00026 -0.00052 -0.00117
Hg8 0.08698 0.00436 0.05724
Hg9 0.00042 -0.00075 -0.00024

Cl25 moved by -0.01500 0.00004 -0.00002
Cl1 0.00076 -0.00025 -0.00013
Cl2 -0.01068 -0.00409 0.00805
Cl3 -0.00178 -0.00206 0.00013
Cl4 0.00189 0.00008 0.00270
Cl5 -0.00376 0.00102 -0.00234
Cl6 -0.00118 -0.00071 0.00331
Cl7 -0.00002 -0.00034 0.00075
Cl8 -0.00233 -0.00204 0.00002
Cl9 -0.00053 -0.00121 -0.00111
Cl10 0.00155 0.00109 0.00136
Cl11 0.00336 0.00135 0.00124
Cl12 0.00022 0.00136 -0.00052
Cl13 0.00163 0.00001 0.00023
Cl14 0.00093 0.00025 -0.00013
Cl15 -0.00537 -0.00206 -0.00202
Cl16 -0.00111 -0.00040 0.00011
Cl17 -0.00075 0.00030 -0.00008
Cl18 -0.00004 -0.00014 -0.00197
Cl19 -0.00056 0.00055 -0.00020
Cl20 0.00128 0.00126 -0.00049
Cl21 -0.00294 0.01019 0.00136
Cl22 0.00069 0.00087 0.00062
Cl23 0.00783 0.00220 0.00688
Cl24 0.00064 0.00087 0.00058
Cl25 0.10684 -0.00232 0.04706
Cl26 -0.00271 -0.00053 -0.00179
Cl27 0.00097 -0.00016 0.00123
K1 -0.00134 -0.00056 0.00322
K2 -0.00196 0.00131 -0.00029
K3 -0.00227 0.00081 0.00201
K4 -0.00017 0.00021 -0.00038
Cs1 0.00114 0.00049 -0.00019
Cs2 -0.00077 0.00029 0.00019
Cs3 0.00069 0.00020 -0.00030
Au1 0.00276 -0.00352 -0.00505
Au2 0.00093 0.00130 -0.00037
Hg1 -0.00061 0.00065 -0.00051
Hg2 0.00322 0.00151 -0.00051
Hg3 -0.00215 0.00014 -0.00105
Hg4 0.00214 -0.00082 0.00019
Hg5 -0.00069 -0.00124 -0.00026
Hg6 -0.00200 -0.00107 -0.00064
Hg7 -0.00022 -0.00030 -0.00039
Hg8 -0.09284 -0.00435 -0.06135
Hg9 -0.00067 -0.00012 0.00081

Cl25 moved by -0.00060 0.01499 0.00002
Cl1 0.00046 -0.00031 0.00046
Cl2 0.00212 -0.00052 -0.00182
Cl3 -0.00177 -0.00223 0.00037
Cl4 0.00189 0.00011 0.00295
Cl5 -0.00036 0.00055 -0.00086
Cl6 -0.00156 -0.00242 -0.00055
Cl7 -0.00050 -0.00016 -0.00005
Cl8 -0.00263 -0.00159 -0.00091
Cl9 -0.00040 -0.00113 -0.00086
Cl10 0.00144 0.00110 0.00129
Cl11 0.00381 0.00169 0.00207
Cl12 0.00018 0.00169 -0.00052
Cl13 0.00207 0.00041 0.00109
Cl14 0.00069 0.00012 -0.00006
Cl15 0.00191 -0.00039 0.00045
Cl16 -0.00097 -0.00045 0.00027
Cl17 -0.00212 0.00021 -0.00007
Cl18 -0.00101 -0.00002 -0.00229
Cl19 -0.00034 0.00143 -0.00002
Cl20 0.00171 0.00309 0.00015
Cl21 -0.00304 0.00606 -0.00001
Cl22 0.00142 0.00100 0.00076
Cl23 0.00151 -0.00271 0.00238
Cl24 0.00057 0.00085 0.00077
Cl25 0.00619 -0.02164 0.00031
Cl26 -0.00255 -0.00042 -0.00156
Cl27 0.00051 0.00180 0.00017
K1 0.00070 0.00186 -0.00358
K2 -0.00047 0.00955 0.00215
K3 -0.00170 0.00075 0.00210
K4 -0.00044 0.00033 -0.00081
Cs1 0.00078 0.00033 0.00024
Cs2 -0.00069 0.00009 -0.00015
Cs3 0.00063 0.00015 -0.00047
Au1 -0.00007 0.00068 0.00200
Au2 0.00089 0.00149 -0.00037
Hg1 0.00048 -0.00026 0.00079
Hg2 0.00070 -0.00019 0.00123
Hg3 -0.00274 -0.00161 -0.00059
Hg4 0.00043 0.00071 -0.00054
Hg5 -0.00063 -0.00123 -0.00018
Hg6 -0.00250 -0.00141 -0.00140
Hg7 -0.00028 -0.00045 -0.00089
Hg8 -0.00463 0.00399 -0.00329
Hg9 0.00032 -0.00091 -0.00011

Cl25 moved by 0.00060 -0.01499 -0.00002
Cl1 0.00068 -0.00030 0.00000
Cl2 -0.00127 0.00070 0.00001
Cl3 -0.00160 -0.00190 0.00014
Cl4 0.00180 0.00017 0.00289
Cl5 0.00176 -0.00025 0.00078
Cl6 -0.00127 0.00036 0.00065
Cl7 -0.00058 -0.00023 0.00000
Cl8 -0.00287 -0.00227 -0.00003
Cl9 -0.00051 -0.00123 -0.00110
Cl10 0.00155 0.00134 0.00194
Cl11 0.00337 0.00140 0.00125
Cl12 0.00009 0.00156 -0.00028
Cl13 0.00174 -0.00002 0.00033
Cl14 0.00083 0.00025 -0.00029
Cl15 -0.00050 -0.00065 -0.00053
Cl16 -0.00094 -0.00035 0.00017
Cl17 0.00045 -0.00096 -0.00263
Cl18 -0.00034 -0.00018 -0.00209
Cl19 -0.00014 0.00020 -0.00037
Cl20 0.00069 0.00090 -0.00047
Cl21 0.00551 -0.00755 0.00068
Cl22 0.00247 0.00005 0.00111
Cl23 -0.00199 0.00211 -0.00014
Cl24 0.00067 0.00082 0.00080
Cl25 -0.00793 0.02217 -0.00086
Cl26 -0.00264 -0.00050 -0.00165
Cl27 -0.00080 -0.00233 0.00089
K1 -0.00027 -0.00036 0.00213
K2 -0.00157 -0.00904 -0.00222
K3 0.00338 -0.00171 -0.00028
K4 -0.00009 0.00026 -0.00041
Cs1 0.00044 0.00022 -0.00066
Cs2 -0.00072 0.00044 0.00028
Cs3 0.00067 0.00017 -0.00044
Au1 0.00077 -0.00107 -0.00212
Au2 0.00073 0.00128 -0.00033
Hg1 0.00095 0.00082 -0.00221
Hg2 0.00018 0.00021 0.00085
Hg3 -0.00174 0.00212 0.00052
Hg4 -0.00146 -0.00014 0.00099
Hg5 -0.00085 -0.00130 -0.00003
Hg6 -0.00212 -0.00097 -0.00074
Hg7 -0.00020 -0.00037 -0.00067
Hg8 0.00423 -0.00391 0.00345
Hg9 -0.00057 0.00004 0.00067

Cl25 moved by -0.00184 -0.00302 0.01458
Cl1 0.00011 -0.00021 0.00125
Cl2 -0.00138 -0.00050 -0.00199
Cl3 -0.00173 -0.00206 0.00058
Cl4 0.00202 0.00041 0.00376
Cl5 0.00276 -0.00055 0.00141
Cl6 -0.00521 -0.00267 0.00659
Cl7 -0.00094 -0.00025 0.00026
Cl8 -0.00301 -0.00199 -0.00111
Cl9 -0.00033 -0.00116 -0.00041
Cl10 0.00161 0.00118 0.00176
Cl11 0.00384 0.00173 0.00220
Cl12 -0.00017 0.00167 0.00030
Cl13 0.00254 0.00069 0.00190
Cl14 0.00092 0.00012 0.00053
Cl15 0.00173 -0.00011 -0.00029
Cl16 -0.00124 -0.00047 0.00055
Cl17 -0.00304 0.00096 -0.00048
Cl18 -0.00172 0.00014 -0.00225
Cl19 -0.00024 0.00080 -0.00014
Cl20 0.00204 0.00364 -0.00004
Cl21 0.00412 -0.00574 -0.00208
Cl22 0.00208 0.00022 0.00037
Cl23 -0.00193 -0.00105 -0.00419
Cl24 0.00062 0.00063 0.00149
Cl25 -0.03140 0.00380 -0.05565
Cl26 -0.00241 -0.00030 -0.00107
Cl27 -0.00113 -0.00165 0.00011
K1 -0.00169 -0.00195 0.00955
K2 -0.00095 -0.00116 0.00072
K3 -0.00234 0.00107 0.00393
K4 -0.00058 0.00038 -0.00121
Cs1 0.00067 0.00041 0.00008
Cs2 -0.00071 0.00022 -0.00086
Cs3 0.00057 0.00007 -0.00130
Au1 -0.00200 0.00399 0.00673
Au2 0.00073 0.00155 -0.00032
Hg1 0.00085 0.00071 -0.00073
Hg2 -0.00020 -0.00013 0.00049
Hg3 -0.00152 0.00163 0.00194
Hg4 -0.00017 -0.00025 0.00135
Hg5 -0.00016 -0.00129 -0.00189
Hg6 -0.00246 -0.00133 -0.00220
Hg7 -0.00032 -0.00072 -0.00222
Hg8 0.04099 0.00090 0.03391
Hg9 0.00081 -0.00137 -0.00134

Cl25 moved by 0.00184 0.00302 -0.01458
Cl1 0.00103 -0.00040 -0.00079
Cl2 0.00219 0.00068 0.00014
Cl3 -0.00163 -0.00207 -0.00007
Cl4 0.00167 -0.00013 0.00209
Cl5 -0.00133 0.00084 -0.00149
Cl6 0.00251 0.00065 -0.00675
Cl7 -0.00015 -0.00014 -0.00032
Cl8 -0.00248 -0.00187 0.00017
Cl9 -0.00058 -0.00121 -0.00154
Cl10 0.00138 0.00126 0.00148
Cl11 0.00334 0.00137 0.00111
Cl12 0.00043 0.00158 -0.00109
Cl13 0.00127 -0.00030 -0.00048
Cl14 0.00061 0.00025 -0.00088
Cl15 -0.00035 -0.00094 0.00019
Cl16 -0.00067 -0.00033 -0.00010
Cl17 0.00135 -0.00168 -0.00222
Cl18 0.00037 -0.00034 -0.00212
Cl19 -0.00023 0.00083 -0.00026
Cl20 0.00036 0.00035 -0.00027
Cl21 -0.00155 0.00418 0.00279
Cl22 0.00181 0.00082 0.00150
Cl23 0.00140 0.00045 0.00649
Cl24 0.00061 0.00105 0.00009
Cl25 0.03143 -0.00208 0.05532
Cl26 -0.00278 -0.00063 -0.00214
Cl27 0.00085 0.00114 0.00091
K1 0.00200 0.00321 -0.01023
K2 -0.00116 0.00097 -0.00098
K3 0.00399 -0.00208 -0.00207
K4 0.00005 0.00021 -0.00002
Cs1 0.00055 0.00014 -0.00052
Cs2 -0.00070 0.00031 0.00099
Cs3 0.00073 0.00025 0.00039
Au1 0.00271 -0.00448 -0.00698
Au2 0.00089 0.00121 -0.00038
Hg1 0.00058 -0.00015 -0.00073
Hg2 0.00106 0.00016 0.00159
Hg3 -0.00297 -0.00111 -0.00200
Hg4 -0.00085 0.00082 -0.00088
Hg5 -0.00132 -0.00124 0.00169
Hg6 -0.00217 -0.00104 0.00006
Hg7 -0.00016 -0.00010 0.00065
Hg8 -0.04303 -0.00090 -0.03424
Hg9 -0.00107 0.00050 0.00190

Cl26 moved by 0.01500 -0.00004 0.00002
Cl1 0.00651 -0.01265 0.00029
Cl2 0.00025 0.00001 -0.00062
Cl3 -0.00254 -0.00278 -0.00044
Cl4 -0.00538 -0.00135 -0.00275
Cl5 0.00091 0.00033 0.00057
Cl6 -0.00110 -0.00069 -0.00009
Cl7 -0.00100 -0.00028 -0.00058
Cl8 -0.00284 -0.00211 -0.00090
Cl9 -0.00087 -0.00091 -0.00167
Cl10 0.00357 0.00094 0.00278
Cl11 0.00355 0.00161 0.00183
Cl12 0.01020 0.00442 -0.00821
Cl13 0.00847 0.00161 0.00256
Cl14 0.00238 -0.00013 -0.00002
Cl15 0.00070 -0.00052 0.00006
Cl16 -0.00272 0.00031 -0.00039
Cl17 -0.00070 -0.00041 -0.00114
Cl18 -0.00056 -0.00104 -0.00356
Cl19 -0.00028 0.00088 -0.00014
Cl20 0.00168 0.00225 0.00009
Cl21 0.00131 -0.00068 0.00053
Cl22 0.00191 0.00056 0.00109
Cl23 -0.00024 -0.00019 0.00144
Cl24 0.00054 0.00105 0.00089
Cl25 -0.00045 0.00067 0.00023
Cl26 -0.11674 -0.00622 -0.05641
Cl27 -0.00002 -0.00023 0.00063
K1 0.00003 0.00073 -0.00096
K2 -0.00110 -0.00011 -0.00024
K3 0.00085 -0.00043 0.00075
K4 0.00024 -0.00014 -0.00030
Cs1 0.00203 0.00131 -0.00204
Cs2 -0.00134 0.00019 0.00003
Cs3 0.00851 -0.00564 -0.00441
Au1 -0.00007 -0.00049 0.00013
Au2 -0.00004 0.00387 0.00246
Hg1 -0.00136 0.00001 0.00012
Hg2 0.00116 -0.00024 0.00068
Hg3 -0.00228 0.00024 -0.00038
Hg4 -0.00060 0.00024 0.00003
Hg5 -0.00086 -0.00107 0.00074
Hg6 -0.00093 -0.00135 -0.00096
Hg7 0.09279 0.01747 0.06811
Hg8 -0.00058 -0.00009 -0.00064
Hg9 -0.00299 0.00104 0.00083

Cl26 moved by -0.01500 0.00004 -0.00002
Cl1 -0.00540 0.01219 0.00013
Cl2 0.00054 0.00014 -0.00114
Cl3 -0.00083 -0.00135 0.00095
Cl4 0.00904 0.00162 0.00849
Cl5 0.00047 -0.00002 -0.00067
Cl6 -0.00171 -0.00137 0.00017
Cl7 -0.00009 -0.00011 0.00052
Cl8 -0.00265 -0.00175 -0.00003
Cl9 -0.00004 -0.00146 -0.00028
Cl10 -0.00056 0.00147 0.00047
Cl11 0.00362 0.00148 0.00148
Cl12 -0.01009 -0.00126 0.00753
Cl13 -0.00446 -0.00116 -0.00110
Cl14 -0.00084 0.00049 -0.00033
Cl15 0.00069 -0.00052 -0.00014
Cl16 0.00082 -0.00107 0.00083
Cl17 -0.00096 -0.00033 -0.00158
Cl18 -0.00077 0.00086 -0.00079
Cl19 -0.00020 0.00075 -0.00025
Cl20 0.00073 0.00175 -0.00040
Cl21 0.00122 -0.00082 0.00017
Cl22 0.00197 0.00048 0.00077
Cl23 -0.00015 -0.00037 0.00089
Cl24 0.00069 0.00062 0.00068
Cl25 -0.00067 0.00057 -0.00021
Cl26 0.11607 0.00644 0.05762
Cl27 -0.00024 -0.00025 0.00040
K1 0.00038 0.00074 -0.00048
K2 -0.00102 -0.00002 -0.00003
K3 0.00078 -0.00055 0.00109
K4 -0.00076 0.00070 -0.00093
Cs1 -0.00080 -0.00076 0.00163
Cs2 -0.00007 0.00033 0.00010
Cs3 -0.00688 0.00568 0.00332
Au1 0.00079 0.00007 -0.00028
Au2 0.00166 -0.00109 -0.00315
Hg1 0.00278 0.00055 -0.00158
Hg2 -0.00026 0.00027 0.00139
Hg3 -0.00222 0.00027 0.00030
Hg4 -0.00043 0.00032 0.00042
Hg5 -0.00064 -0.00147 -0.00094
Hg6 -0.00369 -0.00102 -0.00118
Hg7 -0.09812 -0.01928 -0.07395
Hg8 -0.00043 0.00014 0.00036
Hg9 0.00269 -0.00190 -0.00027

Cl26 moved by -0.00060 0.01499 0.00002
Cl1 -0.00514 0.00644 -0.00151
Cl2 0.00028 0.00002 -0.00064
Cl3 -0.00199 -0.00279 0.00040
Cl4 0.00184 -0.00319 0.00266
Cl5 0.00084 0.00035 0.00042
Cl6 -0.00132 -0.00074 -0.00002
Cl7 -0.00069 -0.00004 0.00000
Cl8 -0.00279 -0.00211 -0.00058
Cl9 -0.00033 -0.00049 -0.00155
Cl10 0.00153 0.00136 0.00143
Cl11 0.00353 0.00140 0.00139
Cl12 0.00281 0.00121 -0.00239
Cl13 0.00346 0.00043 0.00118
Cl14 0.00041 0.00068 -0.00024
Cl15 0.00072 -0.00051 -0.00002
Cl16 0.00071 0.00693 -0.00085
Cl17 -0.00081 -0.00044 -0.00124
Cl18 -0.00206 0.00067 -0.00093
Cl19 -0.00018 0.00090 -0.00034
Cl20 0.00131 0.00197 -0.00001
Cl21 0.00124 -0.00071 0.00040
Cl22 0.00196 0.00048 0.00099
Cl23 -0.00024 -0.00014 0.00144
Cl24 0.00088 0.00150 0.00083
Cl25 -0.00050 0.00066 0.00019
Cl26 -0.00479 -0.03591 -0.01358
Cl27 -0.00008 -0.00021 0.00057
K1 0.00008 0.00073 -0.00091
K2 -0.00106 -0.00007 -0.00013
K3 0.00082 -0.00056 0.00060
K4 0.00151 0.01003 0.00277
Cs1 0.00116 0.00145 -0.00144
Cs2 -0.00060 0.00029 0.00049
Cs3 -0.00691 0.00489 0.00343
Au1 0.00022 -0.00036 -0.00001
Au2 0.00019 0.00235 0.00108
Hg1 0.00040 0.00050 -0.00037
Hg2 0.00074 -0.00037 0.00070
Hg3 -0.00227 0.00022 -0.00019
Hg4 -0.00049 0.00033 0.00005
Hg5 -0.00180 -0.00281 -0.00070
Hg6 -0.00236 -0.00140 0.00056
Hg7 0.00953 0.00663 0.00696
Hg8 -0.00050 -0.00012 -0.00050
Hg9 0.00075 0.00051 -0.00037

Cl26 moved by 0.00060 -0.01499 -0.00002
Cl1 0.00617 -0.00704 0.00189
Cl2 0.00051 0.00012 -0.00111
Cl3 -0.00138 -0.00134 0.00012
Cl4 0.00175 0.00346 0.00308
Cl5 0.00054 -0.00003 -0.00051
Cl6 -0.00150 -0.00131 0.00010
Cl7 -0.00039 -0.00034 -0.00005
Cl8 -0.00271 -0.00176 -0.00036
Cl9 -0.00058 -0.00187 -0.00042
Cl10 0.00147 0.00108 0.00180
Cl11 0.00365 0.00169 0.00193
Cl12 -0.00249 0.00206 0.00154
Cl13 0.00039 -0.00004 0.00025
Cl14 0.00112 -0.00030 -0.00011
Cl15 0.00067 -0.00054 -0.00006
Cl16 -0.00269 -0.00802 0.00134
Cl17 -0.00084 -0.00030 -0.00147
Cl18 0.00069 -0.00085 -0.00343
Cl19 -0.00030 0.00073 -0.00005
Cl20 0.00110 0.00202 -0.00030
Cl21 0.00130 -0.00080 0.00031
Cl22 0.00192 0.00056 0.00088
Cl23 -0.00014 -0.00042 0.00090
Cl24 0.00036 0.00018 0.00074
Cl25 -0.00062 0.00058 -0.00016
Cl26 -0.00113 0.03438 0.00978
Cl27 -0.00018 -0.00027 0.00046
K1 0.00033 0.00074 -0.00053
K2 -0.00106 -0.00006 -0.00013
K3 0.00081 -0.00042 0.00123
K4 -0.00189 -0.00887 -0.00375
Cs1 0.00006 -0.00089 0.00104
Cs2 -0.00081 0.00023 -0.00036
Cs3 0.00843 -0.00462 -0.00442
Au1 0.00050 -0.00007 -0.00014
Au2 0.00142 0.00043 -0.00176
Hg1 0.00101 0.00007 -0.00106
Hg2 0.00015 0.00040 0.00136
Hg3 -0.00222 0.00029 0.00012
Hg4 -0.00053 0.00023 0.00039
Hg5 0.00034 0.00026 0.00051
Hg6 -0.00226 -0.00098 -0.00268
Hg7 -0.00942 -0.00717 -0.00802
Hg8 -0.00051 0.00017 0.00022
Hg9 -0.00102 -0.00136 0.00094

Cl26 moved by -0.00184 -0.00302 0.01458
Cl1 0.00476 -0.00671 -0.00186
Cl2 0.00001 -0.00005 -0.00001
Cl3 -0.00296 -0.00225 0.00284
Cl4 0.00115 0.00003 -0.00217
Cl5 0.00104 0.00043 0.00101
Cl6 -0.00142 -0.00096 -0.00003
Cl7 -0.00091 -0.00011 0.00001
Cl8 -0.00287 -0.00191 -0.00021
Cl9 -0.00075 -0.00165 -0.00133
Cl10 0.00230 0.00073 0.00217
Cl11 0.00372 0.00151 0.00186
Cl12 -0.00132 0.00101 -0.00162
Cl13 0.00282 0.00038 0.00050
Cl14 0.00104 0.00019 -0.00065
Cl15 0.00090 -0.00056 0.00068
Cl16 -0.00213 -0.00308 -0.00044
Cl17 -0.00092 -0.00042 -0.00095
Cl18 -0.00285 0.00122 -0.00148
Cl19 -0.00053 0.00094 0.00041
Cl20 0.00137 0.00215 -0.00003
Cl21 0.00117 -0.00076 0.00111
Cl22 0.00221 0.00070 0.00154
Cl23 0.00004 -0.00037 0.00162
Cl24 0.00103 0.00142 0.00050
Cl25 -0.00041 0.00065 0.00051
Cl26 -0.04165 -0.00576 -0.04795
Cl27 0.00002 -0.00017 0.00088
K1 -0.00004 0.00074 -0.00129
K2 -0.00110 -0.00007 -0.00074
K3 0.00083 -0.00050 0.00018
K4 -0.00009 0.00015 0.00003
Cs1 -0.00026 -0.00086 0.00184
Cs2 -0.00081 0.00032 0.00017
Cs3 -0.00422 0.00394 0.00288
Au1 0.00025 -0.00032 0.00005
Au2 -0.00055 0.00362 0.00271
Hg1 0.00046 0.00015 -0.00127
Hg2 0.00106 -0.00053 -0.00019
Hg3 -0.00245 0.00012 -0.00111
Hg4 -0.00043 0.00030 -0.00122
Hg5 -0.00016 -0.00003 0.00165
Hg6 -0.00225 -0.00047 -0.00155
Hg7 0.04550 0.00775 0.04030
Hg8 -0.00064 0.00004 -0.00127
Hg9 0.00006 -0.00095 0.00192

Cl26 moved by 0.00184 0.00302 -0.01458
Cl1 -0.00360 0.00605 0.00234
Cl2 0.00078 0.00019 -0.00175
Cl3 -0.00039 -0.00189 -0.00241
Cl4 0.00238 0.00020 0.00796
Cl5 0.00033 -0.00012 -0.00110
Cl6 -0.00140 -0.00109 0.00011
Cl7 -0.00017 -0.00028 -0.00005
Cl8 -0.00262 -0.00195 -0.00073
Cl9 -0.00016 -0.00071 -0.00062
Cl10 0.00072 0.00170 0.00107
Cl11 0.00346 0.00159 0.00146
Cl12 0.00161 0.00225 0.00074
Cl13 0.00097 0.00000 0.00090
Cl14 0.00049 0.00018 0.00030
Cl15 0.00049 -0.00049 -0.00075
Cl16 0.00021 0.00228 0.00087
Cl17 -0.00073 -0.00032 -0.00176
Cl18 0.00146 -0.00138 -0.00288
Cl19 0.00005 0.00069 -0.00080
Cl20 0.00104 0.00185 -0.00029
Cl21 0.00138 -0.00075 -0.00041
Cl22 0.00168 0.00034 0.00033
Cl23 -0.00042 -0.00020 0.00071
Cl24 0.00020 0.00026 0.00107
Cl25 -0.00071 0.00059 -0.00049
Cl26 0.03783 0.00538 0.04473
Cl27 -0.00028 -0.00031 0.00015
K1 0.00045 0.00073 -0.00015
K2 -0.00102 -0.00007 0.00047
K3 0.00080 -0.00047 0.00165
K4 -0.00044 0.00038 -0.00126
Cs1 0.00141 0.00130 -0.00204
Cs2 -0.00060 0.00020 -0.00005
Cs3 0.00555 -0.00365 -0.00374
Au1 0.00047 -0.00010 -0.00021
Au2 0.00217 -0.00087 -0.00341
Hg1 0.00095 0.00041 -0.00016
Hg2 -0.00017 0.00057 0.00225
Hg3 -0.00205 0.00039 0.00103
Hg4 -0.00061 0.00026 0.00166
Hg5 -0.00132 -0.00249 -0.00184
Hg6 -0.00236 -0.00191 -0.00060
Hg7 -0.04716 -0.00884 -0.04196
Hg8 -0.00037 0.00001 0.00098
Hg9 -0.00032 0.00009 -0.00132

Cl27 moved by 0.01500 -0.00004 0.00002
Cl1 0.00054 -0.00028 0.00048
Cl2 0.00438 -0.00785 -0.00186
Cl3 -0.00129 -0.00180 0.00014
Cl4 0.00176 0.00020 0.00311
Cl5 0.00779 0.00196 0.00218
Cl6 -0.00143 -0.00111 0.00003
Cl7 -0.00049 -0.00089 -0.00106
Cl8 -0.00263 -0.00218 -0.00119
Cl9 -0.00056 -0.00130 -0.00143
Cl10 0.00141 0.00121 0.00184
Cl11 0.00595 0.00113 0.00341
Cl12 0.00011 0.00165 -0.00028
Cl13 0.00189 0.00021 0.00087
Cl14 0.00070 0.00019 -0.00008
Cl15 0.00200 -0.00070 0.00036
Cl16 -0.00084 -0.00040 0.00040
Cl17 -0.00226 -0.00028 -0.00209
Cl18 -0.00041 -0.00005 -0.00195
Cl19 0.00682 0.00303 -0.00663
Cl20 0.00087 0.00187 0.00046
Cl21 -0.00012 0.00402 0.00264
Cl22 -0.00473 0.00071 -0.00226
Cl23 0.00010 -0.00006 0.00168
Cl24 0.00098 0.00106 0.00110
Cl25 -0.00166 0.00122 -0.00102
Cl26 -0.00249 -0.00041 -0.00143
Cl27 -0.13139 -0.00306 -0.06315
K1 0.00068 -0.00028 -0.00085
K2 0.00147 -0.00473 -0.00138
K3 -0.00013 -0.00063 0.00113
K4 -0.00027 0.00026 -0.00081
Cs1 0.00039 0.00016 -0.00064
Cs2 0.00040 0.00071 -0.00089
Cs3 0.00065 0.00018 -0.00058
Au1 0.00052 -0.00014 0.00002
Au2 0.00041 0.00115 -0.00015
Hg1 0.00160 0.00055 -0.00074
Hg2 -0.00206 0.00172 0.00156
Hg3 0.11630 0.00748 0.07082
Hg4 -0.00046 0.00029 0.00080
Hg5 -0.00074 -0.00128 -0.00045
Hg6 -0.00438 -0.00169 -0.00044
Hg7 -0.00032 -0.00051 -0.00118
Hg8 0.00113 -0.00078 -0.00051
Hg9 -0.00018 -0.00053 0.00002

Cl27 moved by -0.01500 0.00004 -0.00002
Cl1 0.00059 -0.00034 -0.00002
Cl2 -0.00360 0.00809 0.00009
Cl3 -0.00207 -0.00232 0.00037
Cl4 0.00193 0.00008 0.00273
Cl5 -0.00619 -0.00155 -0.00221
Cl6 -0.00139 -0.00095 0.00005
Cl7 -0.00057 0.00051 0.00103
Cl8 -0.00287 -0.00169 0.00024
Cl9 -0.00034 -0.00106 -0.00052
Cl10 0.00158 0.00123 0.00139
Cl11 0.00124 0.00194 -0.00006
Cl12 0.00016 0.00160 -0.00052
Cl13 0.00192 0.00018 0.00055
Cl14 0.00082 0.00019 -0.00027
Cl15 -0.00061 -0.00035 -0.00043
Cl16 -0.00107 -0.00040 0.00005
Cl17 0.00061 -0.00045 -0.00063
Cl18 -0.00094 -0.00015 -0.00243
Cl19 -0.00739 -0.00146 0.00632
Cl20 0.00154 0.00212 -0.00077
Cl21 0.00267 -0.00553 -0.00194
Cl22 0.00850 0.00031 0.00396
Cl23 -0.00047 -0.00051 0.00065
Cl24 0.00026 0.00062 0.00047
Cl25 0.00053 0.00001 0.00104
Cl26 -0.00270 -0.00052 -0.00179
Cl27 0.13766 0.00334 0.06900
K1 -0.00025 0.00171 -0.00061
K2 -0.00354 0.00444 0.00106
K3 0.00175 -0.00036 0.00070
K4 -0.00026 0.00033 -0.00042
Cs1 0.00082 0.00040 0.00022
Cs2 -0.00180 -0.00019 0.00104
Cs3 0.00065 0.00014 -0.00033
Au1 0.00021 -0.00028 -0.00017
Au2 0.00121 0.00161 -0.00055
Hg1 -0.00016 0.00002 -0.00069
Hg2 0.00291 -0.00166 0.00050
Hg3 -0.12738 -0.00760 -0.07565
Hg4 -0.00059 0.00026 -0.00035
Hg5 -0.00074 -0.00125 0.00025
Hg6 -0.00025 -0.00069 -0.00172
Hg7 -0.00016 -0.00032 -0.00038
Hg8 -0.00213 0.00083 0.00022
Hg9 -0.00007 -0.00034 0.00055

Cl27 moved by -0.00060 0.01499 0.00002
Cl1 0.00058 -0.00026 0.00019
Cl2 -0.00273 0.00476 -0.00130
Cl3 -0.00165 -0.00181 0.00023
Cl4 0.00186 0.00027 0.00318
Cl5 0.00221 0.00045 0.00044
Cl6 -0.00139 -0.00096 -0.00002
Cl7 -0.00159 0.00018 0.00084
Cl8 -0.00291 -0.00197 -0.00010
Cl9 -0.00052 -0.00133 -0.00109
Cl10 0.00153 0.00129 0.00187
Cl11 0.00313 0.00166 0.00109
Cl12 0.00005 0.00163 -0.00019
Cl13 0.00191 0.00020 0.00069
Cl14 0.00076 0.00015 -0.00016
Cl15 0.00014 -0.00014 -0.00023
Cl16 -0.00093 -0.00040 0.00026
Cl17 0.00009 0.00214 -0.00185
Cl18 -0.00062 -0.00013 -0.00211
Cl19 0.00135 0.00036 -0.00142
Cl20 0.00121 0.00186 -0.00028
Cl21 0.00163 0.00355 0.00289
Cl22 0.00152 -0.00351 0.00030
Cl23 0.00001 0.00006 0.00118
Cl24 0.00072 0.00078 0.00091
Cl25 -0.00059 0.00268 -0.00098
Cl26 -0.00259 -0.00043 -0.00153
Cl27 0.00128 -0.03516 -0.01165
K1 0.00091 0.00953 0.00336
K2 -0.00674 0.01050 0.00358
K3 0.00082 -0.00044 0.00124
K4 -0.00025 0.00028 -0.00062
Cs1 0.00047 0.00029 -0.00037
Cs2 -0.00066 0.00083 0.00023
Cs3 0.00067 0.00010 -0.00066
Au1 0.00040 -0.00024 0.00000
Au2 0.00070 0.00129 -0.00030
Hg1 0.00087 0.00024 -0.00138
Hg2 0.00123 0.00085 0.00067
Hg3 0.00220 0.00718 0.00357
Hg4 -0.00140 -0.00123 0.00018
Hg5 -0.00073 -0.00127 -0.00021
Hg6 -0.00234 -0.00091 -0.00071
Hg7 -0.00027 -0.00052 -0.00099
Hg8 -0.00014 -0.00204 0.00102
Hg9 -0.00019 -0.00038 0.00023

Cl27 moved by 0.00060 -0.01499 -0.00002
Cl1 0.00056 -0.00035 0.00027
Cl2 0.00348 -0.00462 -0.00048
Cl3 -0.00172 -0.00231 0.00028
Cl4 0.00183 0.00001 0.00266
Cl5 -0.00080 -0.00013 -0.00054
Cl6 -0.00143 -0.00110 0.00010
Cl7 0.00050 -0.00057 -0.00088
Cl8 -0.00258 -0.00189 -0.00084
Cl9 -0.00039 -0.00104 -0.00087
Cl10 0.00146 0.00116 0.00135
Cl11 0.00406 0.00142 0.00223
Cl12 0.00021 0.00162 -0.00060
Cl13 0.00189 0.00018 0.00073
Cl14 0.00077 0.00022 -0.00019
Cl15 0.00126 -0.00091 0.00015
Cl16 -0.00099 -0.00040 0.00019
Cl17 -0.00177 -0.00296 -0.00085
Cl18 -0.00073 -0.00006 -0.00227
Cl19 -0.00178 0.00129 0.00098
Cl20 0.00120 0.00213 -0.00003
Cl21 0.00089 -0.00504 -0.00220
Cl22 0.00226 0.00455 0.00148
Cl23 -0.00039 -0.00062 0.00115
Cl24 0.00052 0.00089 0.00066
Cl25 -0.00054 -0.00139 0.00097
Cl26 -0.00260 -0.00049 -0.00168
Cl27 -0.00274 0.03461 0.01218
K1 -0.00041 -0.00756 -0.00451
K2 0.00502 -0.01118 -0.00406
K3 0.00081 -0.00054 0.00060
K4 -0.00028 0.00031 -0.00060
Cs1 0.00075 0.00026 -0.00006
Cs2 -0.00075 -0.00031 -0.00010
Cs3 0.00064 0.00022 -0.00024
Au1 0.00033 -0.00018 -0.00015
Au2 0.00092 0.00147 -0.00040
Hg1 0.00056 0.00032 -0.00006
Hg2 -0.00036 -0.00080 0.00140
Hg3 -0.00587 -0.00655 -0.00310
Hg4 0.00038 0.00178 0.00027
Hg5 -0.00074 -0.00126 0.00000
Hg6 -0.00229 -0.00146 -0.00142
Hg7 -0.00021 -0.00030 -0.00057
Hg8 -0.00086 0.00208 -0.00129
Hg9 -0.00007 -0.00049 0.00033

Cl27 moved by -0.00184 -0.00302 0.01458
Cl1 0.00044 -0.00033 0.00090
Cl2 0.00257 -0.00289 -0.00281
Cl3 -0.00161 -0.00203 0.00023
Cl4 0.00196 0.00015 0.00329
Cl5 0.00158 0.00035 -0.00016
Cl6 -0.00160 -0.00113 0.00027
Cl7 -0.00233 0.00074 0.00068
Cl8 -0.00276 -0.00138 0.00026
Cl9 -0.00051 -0.00116 -0.00072
Cl10 0.00157 0.00131 0.00205
Cl11 0.00450 0.00098 0.00251
Cl12 -0.00012 0.00166 0.00029
Cl13 0.00199 0.00023 0.00133
Cl14 0.00086 0.00025 0.00019
Cl15 0.00081 -0.00065 -0.00039
Cl16 -0.00087 -0.00037 0.00049
Cl17 -0.00176 -0.00172 -0.00193
Cl18 -0.00062 -0.00007 -0.00184
Cl19 -0.00152 0.00016 -0.00071
Cl20 0.00098 0.00168 0.00098
Cl21 0.00144 0.00344 0.00156
Cl22 0.00267 0.00126 -0.00350
Cl23 0.00013 -0.00008 0.00144
Cl24 0.00073 0.00095 0.00099
Cl25 -0.00111 -0.00024 -0.00023
Cl26 -0.00250 -0.00041 -0.00125
Cl27 -0.04656 -0.00674 -0.03866
K1 0.00040 0.00204 0.00045
K2 -0.00229 0.00281 0.00146
K3 0.00083 -0.00021 0.00114
K4 -0.00036 0.00032 -0.00121
Cs1 0.00051 0.00013 -0.00073
Cs2 -0.00078 0.00051 -0.00070
Cs3 0.00066 0.00008 -0.00104
Au1 0.00062 0.00023 -0.00022
Au2 0.00070 0.00129 -0.00024
Hg1 0.00079 -0.00016 -0.00180
Hg2 0.00069 -0.00031 0.00220
Hg3 0.04430 0.00246 0.03830
Hg4 -0.00021 0.00111 0.00222
Hg5 -0.00079 -0.00146 -0.00083
Hg6 -0.00250 -0.00140 -0.00167
Hg7 -0.00034 -0.00040 -0.00163
Hg8 -0.00052 -0.00052 -0.00027
Hg9 -0.00009 -0.00047 -0.00069

Cl27 moved by 0.00184 0.00302 -0.01458
Cl1 0.00070 -0.00028 -0.00044
Cl2 -0.00175 0.00299 0.00105
Cl3 -0.00175 -0.00210 0.00027
Cl4 0.00173 0.00013 0.00255
Cl5 -0.00020 -0.00004 0.00005
Cl6 -0.00122 -0.00093 -0.00019
Cl7 0.00122 -0.00110 -0.00071
Cl8 -0.00273 -0.00248 -0.00121
Cl9 -0.00040 -0.00121 -0.00124
Cl10 0.00142 0.00113 0.00118
Cl11 0.00270 0.00209 0.00083
Cl12 0.00038 0.00159 -0.00108
Cl13 0.00182 0.00015 0.00010
Cl14 0.00067 0.00012 -0.00053
Cl15 0.00058 -0.00040 0.00031
Cl16 -0.00104 -0.00043 -0.00004
Cl17 0.00009 0.00095 -0.00079
Cl18 -0.00072 -0.00013 -0.00254
Cl19 0.00106 0.00148 0.00026
Cl20 0.00142 0.00231 -0.00130
Cl21 0.00109 -0.00492 -0.00084
Cl22 0.00103 -0.00024 0.00533
Cl23 -0.00050 -0.00048 0.00089
Cl24 0.00050 0.00073 0.00058
Cl25 -0.00002 0.00150 0.00024
Cl26 -0.00269 -0.00051 -0.00196
Cl27 0.04735 0.00650 0.03944
K1 0.00002 -0.00059 -0.00191
K2 0.00014 -0.00289 -0.00168
K3 0.00079 -0.00077 0.00069
K4 -0.00016 0.00027 -0.00002
Cs1 0.00071 0.00042 0.00031
Cs2 -0.00065 -0.00001 0.00089
Cs3 0.00064 0.00024 0.00014
Au1 0.00011 -0.00065 0.00006
Au2 0.00092 0.00146 -0.00046
Hg1 0.00064 0.00073 0.00035
Hg2 0.00019 0.00034 -0.00011
Hg3 -0.04965 -0.00214 -0.03818
Hg4 -0.00082 -0.00055 -0.00176
Hg5 -0.00069 -0.00107 0.00062
Hg6 -0.00214 -0.00099 -0.00047
Hg7 -0.00014 -0.00042 0.00006
Hg8 -0.00048 0.00056 -0.00002
Hg9 -0.00017 -0.00040 0.00126

K1 moved by 0.01500 -0.00004 0.00002
Cl1 0.00072 -0.00001 0.00010
Cl2 -0.00078 -0.00022 -0.00199
Cl3 -0.00267 -0.00249 0.00035
Cl4 0.00312 -0.00047 0.00245
Cl5 0.00510 -0.00346 -0.00395
Cl6 -0.00139 -0.00104 0.00002
Cl7 0.00820 0.00449 -0.00757
Cl8 -0.00269 -0.00192 -0.00051
Cl9 -0.00087 -0.00130 -0.00096
Cl10 0.00148 0.00119 0.00152
Cl11 0.00341 0.00125 0.00139
Cl12 0.00018 0.00157 -0.00040
Cl13 0.00194 0.00021 0.00073
Cl14 0.00105 0.00024 -0.00011
Cl15 -0.00023 -0.00061 -0.00002
Cl16 -0.00107 -0.00035 -0.00008
Cl17 0.00119 -0.00490 -0.00127
Cl18 -0.00072 -0.00009 -0.00228
Cl19 -0.00111 0.00105 0.00002
Cl20 0.00128 0.00207 -0.00023
Cl21 0.00156 -0.00091 -0.00021
Cl22 0.00151 0.00033 0.00075
Cl23 -0.00033 -0.00029 0.00068
Cl24 0.00169 -0.00025 0.00176
Cl25 0.00099 0.00116 -0.00154
Cl26 -0.00277 -0.00060 -0.00191
Cl27 0.00034 0.00044 0.00091
K1 -0.02606 0.00348 0.00785
K2 -0.00179 0.00036 -0.00045
K3 0.00142 -0.00036 0.00044
K4 -0.00022 0.00031 -0.00049
Cs1 0.00066 0.00029 -0.00002
Cs2 -0.00115 0.00053 -0.00058
Cs3 0.00118 -0.00007 -0.00088
Au1 0.00025 -0.00022 -0.00003
Au2 0.00373 0.00239 0.00152
Hg1 0.00055 0.00031 -0.00051
Hg2 0.00783 0.00067 0.00275
Hg3 -0.00181 0.00171 0.00081
Hg4 0.00215 -0.00095 0.00102
Hg5 -0.00119 -0.00133 0.00061
Hg6 -0.00134 -0.00148 -0.00088
Hg7 -0.00112 0.00002 -0.00046
Hg8 -0.00198 -0.00027 0.00122
Hg9 -0.00021 -0.00046 0.00042

K1 moved by -0.01500 0.00004 -0.00002
Cl1 0.00042 -0.00060 0.00035
Cl2 0.00152 0.00037 0.00022
Cl3 -0.00069 -0.00164 0.00016
Cl4 0.00060 0.00073 0.00337
Cl5 -0.00333 0.00355 0.00367
Cl6 -0.00143 -0.00101 0.00006
Cl7 -0.00985 -0.00515 0.00791
Cl8 -0.00281 -0.00195 -0.00043
Cl9 -0.00004 -0.00107 -0.00100
Cl10 0.00151 0.00126 0.00170
Cl11 0.00377 0.00184 0.00193
Cl12 0.00009 0.00167 -0.00040
Cl13 0.00187 0.00017 0.00069
Cl14 0.00048 0.00014 -0.00024
Cl15 0.00162 -0.00045 -0.00005
Cl16 -0.00084 -0.00045 0.00053
Cl17 -0.00291 0.00432 -0.00146
Cl18 -0.00062 -0.00010 -0.00210
Cl19 0.00063 0.00059 -0.00041
Cl20 0.00113 0.00193 -0.00008
Cl21 0.00098 -0.00060 0.00091
Cl22 0.00237 0.00071 0.00112
Cl23 -0.00005 -0.00028 0.00166
Cl24 -0.00042 0.00188 -0.00013
Cl25 -0.00215 0.00007 0.00159
Cl26 -0.00242 -0.00033 -0.00131
Cl27 -0.00060 -0.00088 0.00013
K1 0.02667 -0.00163 -0.00963
K2 -0.00034 -0.00050 0.00019
K3 0.00020 -0.00062 0.00138
K4 -0.00030 0.00028 -0.00074
Cs1 0.00056 0.00026 -0.00040
Cs2 -0.00025 0.00000 0.00070
Cs3 0.00012 0.00039 -0.00001
Au1 0.00047 -0.00020 -0.00013
Au2 -0.00203 0.00037 -0.00215
Hg1 0.00087 0.00025 -0.00093
Hg2 -0.00695 -0.00067 -0.00068
Hg3 -0.00266 -0.00120 -0.00088
Hg4 -0.00317 0.00153 -0.00057
Hg5 -0.00029 -0.00120 -0.00082
Hg6 -0.00329 -0.00090 -0.00126
Hg7 0.00062 -0.00084 -0.00110
Hg8 0.00100 0.00032 -0.00151
Hg9 -0.00004 -0.00041 0.00015

K1 moved by -0.00060 0.01499 0.00002
Cl1 0.00064 -0.00087 0.00004
Cl2 0.00075 0.00236 -0.00141
Cl3 -0.00145 -0.00134 -0.00004
Cl4 -0.00011 0.00203 0.00572
Cl5 -0.00168 0.00217 0.00228
Cl6 -0.00147 -0.00102 0.00019
Cl7 0.00305 0.00130 -0.00313
Cl8 -0.00285 -0.00217 -0.00064
Cl9 -0.00051 -0.00134 -0.00093
Cl10 0.00154 0.00126 0.00166
Cl11 0.00279 0.00025 0.00071
Cl12 0.00032 0.00175 -0.00095
Cl13 0.00196 0.00013 0.00069
Cl14 0.00073 0.00015 -0.00002
Cl15 0.00036 -0.00055 0.00008
Cl16 -0.00088 -0.00040 0.00041
Cl17 -0.00366 0.00847 -0.00102
Cl18 -0.00077 -0.00012 -0.00229
Cl19 -0.00036 -0.00129 -0.00003
Cl20 0.00130 0.00215 -0.00034
Cl21 0.00114 -0.00195 0.00079
Cl22 0.00171 0.00050 0.00078
Cl23 -0.00023 -0.00030 0.00101
Cl24 0.00039 0.00279 -0.00022
Cl25 0.00066 0.00175 -0.00216
Cl26 -0.00259 -0.00047 -0.00159
Cl27 -0.00116 0.00797 0.00335
K1 0.00395 -0.02719 -0.00063
K2 -0.00095 0.00245 -0.00124
K3 0.00090 -0.00097 0.00126
K4 -0.00025 0.00036 -0.00060
Cs1 0.00062 0.00038 -0.00016
Cs2 -0.00060 0.00214 -0.00038
Cs3 0.00046 -0.00016 -0.00050
Au1 0.00022 -0.00028 -0.00006
Au2 0.00011 -0.00008 0.00026
Hg1 0.00077 0.00042 -0.00059
Hg2 -0.00004 0.00029 0.00093
Hg3 0.00108 0.00092 0.00151
Hg4 -0.00319 0.00075 -0.00146
Hg5 -0.00059 -0.00127 -0.00072
Hg6 -0.00159 -0.00035 -0.00066
Hg7 0.00117 -0.00023 0.00024
Hg8 -0.00156 -0.00009 -0.00053
Hg9 -0.00011 -0.00032 0.00042

K1 moved by 0.00060 -0.01499 -0.00002
Cl1 0.00050 0.00027 0.00041
Cl2 0.00004 -0.00221 -0.00036
Cl3 -0.00192 -0.00278 0.00055
Cl4 0.00379 -0.00172 0.00025
Cl5 0.00316 -0.00187 -0.00242
Cl6 -0.00135 -0.00103 -0.00011
Cl7 -0.00417 -0.00165 0.00309
Cl8 -0.00264 -0.00169 -0.00029
Cl9 -0.00040 -0.00103 -0.00103
Cl10 0.00145 0.00118 0.00157
Cl11 0.00437 0.00284 0.00258
Cl12 -0.00006 0.00149 0.00015
Cl13 0.00185 0.00025 0.00073
Cl14 0.00079 0.00022 -0.00033
Cl15 0.00103 -0.00050 -0.00016
Cl16 -0.00103 -0.00040 0.00004
Cl17 0.00167 -0.00872 -0.00176
Cl18 -0.00057 -0.00008 -0.00209
Cl19 -0.00011 0.00291 -0.00037
Cl20 0.00111 0.00184 0.00003
Cl21 0.00140 0.00045 -0.00007
Cl22 0.00217 0.00054 0.00109
Cl23 -0.00015 -0.00026 0.00131
Cl24 0.00088 -0.00115 0.00186
Cl25 -0.00180 -0.00053 0.00218
Cl26 -0.00260 -0.00046 -0.00162
Cl27 0.00083 -0.00898 -0.00261
K1 -0.00314 0.02868 -0.00058
K2 -0.00116 -0.00256 0.00095
K3 0.00072 -0.00001 0.00058
K4 -0.00027 0.00023 -0.00062
Cs1 0.00060 0.00017 -0.00027
Cs2 -0.00082 -0.00162 0.00053
Cs3 0.00084 0.00048 -0.00040
Au1 0.00051 -0.00014 -0.00010
Au2 0.00149 0.00284 -0.00097
Hg1 0.00066 0.00014 -0.00085
Hg2 0.00094 -0.00025 0.00115
Hg3 -0.00560 -0.00041 -0.00160
Hg4 0.00214 -0.00018 0.00189
Hg5 -0.00088 -0.00125 0.00051
Hg6 -0.00302 -0.00202 -0.00146
Hg7 -0.00165 -0.00060 -0.00180
Hg8 0.00057 0.00013 0.00026
Hg9 -0.00015 -0.00055 0.00015

K1 moved by -0.00184 -0.00302 0.01458
Cl1 0.00074 -0.00083 -0.00053
Cl2 -0.00130 -0.00058 0.00067
Cl3 -0.00218 -0.00292 0.00083
Cl4 -0.00037 0.00284 0.00701
Cl5 -0.00095 0.00174 0.00317
Cl6 -0.00101 -0.00083 -0.00091
Cl7 -0.00791 -0.00391 0.00724
Cl8 -0.00279 -0.00200 -0.00103
Cl9 -0.00051 -0.00087 -0.00102
Cl10 0.00142 0.00121 0.00095
Cl11 0.00386 0.00183 0.00273
Cl12 0.00069 0.00159 -0.00193
Cl13 0.00170 -0.00007 -0.00007
Cl14 0.00085 0.00036 -0.00077
Cl15 0.00126 -0.00017 0.00026
Cl16 -0.00119 -0.00037 -0.00040
Cl17 -0.00019 -0.00200 -0.00060
Cl18 -0.00063 -0.00026 -0.00277
Cl19 -0.00070 0.00156 0.00128
Cl20 0.00120 0.00173 -0.00060
Cl21 0.00090 0.00020 0.00014
Cl22 0.00175 0.00038 0.00082
Cl23 -0.00038 -0.00023 0.00082
Cl24 0.00095 -0.00100 0.00346
Cl25 -0.00481 -0.00252 0.00905
Cl26 -0.00280 -0.00064 -0.00221
Cl27 -0.00011 0.00178 0.00183
K1 0.01154 0.00633 -0.03138
K2 -0.00145 -0.00172 -0.00017
K3 0.00027 -0.00012 0.00157
K4 -0.00012 0.00040 0.00022
Cs1 0.00072 0.00018 0.00065
Cs2 -0.00108 -0.00058 -0.00035
Cs3 0.00026 0.00025 0.00068
Au1 0.00059 -0.00044 -0.00010
Au2 0.00322 0.00303 0.00002
Hg1 0.00047 0.00037 0.00067
Hg2 -0.00190 -0.00059 -0.00416
Hg3 -0.00124 0.00100 -0.00017
Hg4 0.00005 -0.00079 -0.00106
Hg5 -0.00093 -0.00126 0.00173
Hg6 -0.00199 -0.00193 -0.00212
Hg7 0.00143 0.00028 0.00184
Hg8 0.00299 -0.00046 0.00280
Hg9 -0.00031 0.00003 0.00190

K1 moved by 0.00184 0.00302 -0.01458
Cl1 0.00039 0.00021 0.00099
Cl2 0.00209 0.00074 -0.00245
Cl3 -0.00119 -0.00121 -0.00032
Cl4 0.00403 -0.00238 -0.00091
Cl5 0.00236 -0.00144 -0.00326
Cl6 -0.00181 -0.00123 0.00099
Cl7 0.00648 0.00340 -0.00718
Cl8 -0.00270 -0.00186 0.00009
Cl9 -0.00040 -0.00150 -0.00094
Cl10 0.00158 0.00123 0.00227
Cl11 0.00332 0.00126 0.00060
Cl12 -0.00042 0.00166 0.00113
Cl13 0.00211 0.00045 0.00149
Cl14 0.00068 0.00002 0.00041
Cl15 0.00012 -0.00088 -0.00035
Cl16 -0.00073 -0.00043 0.00085
Cl17 -0.00146 0.00122 -0.00210
Cl18 -0.00071 0.00006 -0.00160
Cl19 0.00022 0.00008 -0.00167
Cl20 0.00121 0.00227 0.00028
Cl21 0.00164 -0.00172 0.00055
Cl22 0.00214 0.00066 0.00105
Cl23 -0.00001 -0.00034 0.00151
Cl24 0.00040 0.00257 -0.00172
Cl25 0.00382 0.00398 -0.00982
Cl26 -0.00239 -0.00029 -0.00100
Cl27 -0.00017 -0.00226 -0.00079
K1 -0.01102 -0.00500 0.03019
K2 -0.00067 0.00161 -0.00010
K3 0.00136 -0.00086 0.00026
K4 -0.00040 0.00019 -0.00145
Cs1 0.00050 0.00037 -0.00107
Cs2 -0.00033 0.00110 0.00047
Cs3 0.00103 0.00007 -0.00158
Au1 0.00013 0.00002 -0.00006
Au2 -0.00158 -0.00026 -0.00072
Hg1 0.00095 0.00019 -0.00211
Hg2 0.00278 0.00062 0.00623
Hg3 -0.00325 -0.00048 0.00011
Hg4 -0.00106 0.00135 0.00152
Hg5 -0.00055 -0.00127 -0.00193
Hg6 -0.00263 -0.00046 -0.00002
Hg7 -0.00190 -0.00110 -0.00339
Hg8 -0.00402 0.00052 -0.00311
Hg9 0.00005 -0.00090 -0.00134

K2 moved by 0.01500 -0.00004 0.00002
Cl1 0.00071 -0.00028 0.00003
Cl2 -0.00053 0.00050 -0.00073
Cl3 -0.00190 -0.00203 0.00011
Cl4 0.00213 0.00026 0.00300
Cl5 0.00047 -0.00019 -0.00034
Cl6 -0.00116 -0.00082 0.00008
Cl7 -0.00090 -0.00030 0.00003
Cl8 -0.00110 0.00071 -0.00426
Cl9 -0.00058 -0.00122 -0.00109
Cl10 0.00156 0.00121 0.00123
Cl11 0.00338 0.00162 0.00490
Cl12 0.00012 0.00164 -0.00030
Cl13 0.00192 0.00018 0.00067
Cl14 0.00081 0.00021 -0.00015
Cl15 0.00684 -0.00520 -0.00309
Cl16 -0.00099 -0.00039 0.00019
Cl17 0.00071 0.00092 -0.00411
Cl18 -0.00069 -0.00013 -0.00219
Cl19 -0.00168 0.00041 -0.00022
Cl20 0.00144 0.00199 -0.00034
Cl21 0.00666 -0.00123 0.00372
Cl22 0.00048 0.00041 0.00078
Cl23 -0.00079 -0.00060 0.00086
Cl24 0.00075 0.00076 0.00073
Cl25 0.00035 0.00120 0.00036
Cl26 -0.00263 -0.00047 -0.00166
Cl27 0.00234 -0.00595 -0.00160
K1 -0.00051 0.00081 -0.00120
K2 -0.02581 0.00618 0.00234
K3 0.00075 -0.00091 0.00051
K4 -0.00022 0.00032 -0.00047
Cs1 0.00132 0.00027 -0.00055
Cs2 -0.00069 0.00008 -0.00063
Cs3 0.00071 0.00017 -0.00042
Au1 0.00017 -0.00036 0.00000
Au2 0.00076 0.00132 -0.00030
Hg1 -0.00119 -0.00047 0.00040
Hg2 0.00134 0.00036 0.00118
Hg3 0.00181 -0.00145 0.00045
Hg4 0.00705 0.00084 0.00178
Hg5 -0.00078 -0.00124 -0.00005
Hg6 -0.00162 -0.00093 -0.00008
Hg7 -0.00038 -0.00052 -0.00070
Hg8 -0.00014 0.00270 0.00080
Hg9 -0.00028 -0.00039 0.00034

K2 moved by -0.01500 0.00004 -0.00002
Cl1 0.00043 -0.00034 0.00043
Cl2 0.00132 -0.00035 -0.00102
Cl3 -0.00147 -0.00209 0.00039
Cl4 0.00156 0.00002 0.00284
Cl5 0.00091 0.00050 0.00024
Cl6 -0.00165 -0.00124 0.00000
Cl7 -0.00018 -0.00009 -0.00008
Cl8 -0.00445 -0.00458 0.00332
Cl9 -0.00033 -0.00115 -0.00087
Cl10 0.00144 0.00123 0.00199
Cl11 0.00377 0.00148 -0.00161
Cl12 0.00015 0.00161 -0.00050
Cl13 0.00189 0.00021 0.00075
Cl14 0.00072 0.00017 -0.00021
Cl15 -0.00493 0.00386 0.00290
Cl16 -0.00092 -0.00041 0.00026
Cl17 -0.00255 -0.00176 0.00156
Cl18 -0.00065 -0.00006 -0.00218
Cl19 0.00120 0.00121 -0.00019
Cl20 0.00097 0.00200 0.00003
Cl21 -0.00454 -0.00032 -0.00328
Cl22 0.00339 0.00062 0.00109
Cl23 0.00041 0.00004 0.00147
Cl24 0.00048 0.00091 0.00084
Cl25 -0.00147 0.00008 -0.00033
Cl26 -0.00256 -0.00046 -0.00156
Cl27 -0.00267 0.00566 0.00268
K1 0.00094 0.00067 -0.00024
K2 0.02390 -0.00608 -0.00244
K3 0.00086 -0.00008 0.00132
K4 -0.00030 0.00027 -0.00076
Cs1 -0.00011 0.00028 0.00012
Cs2 -0.00072 0.00045 0.00076
Cs3 0.00059 0.00015 -0.00048
Au1 0.00056 -0.00006 -0.00016
Au2 0.00086 0.00144 -0.00040
Hg1 0.00264 0.00104 -0.00182
Hg2 -0.00046 -0.00032 0.00089
Hg3 -0.00630 0.00200 -0.00051
Hg4 -0.00808 -0.00030 -0.00133
Hg5 -0.00070 -0.00129 -0.00015
Hg6 -0.00303 -0.00146 -0.00205
Hg7 -0.00010 -0.00030 -0.00086
Hg8 -0.00084 -0.00267 -0.00108
Hg9 0.00002 -0.00048 0.00024

K2 moved by -0.00060 0.01499 0.00002
Cl1 0.00059 -0.00029 0.00018
Cl2 0.00006 -0.00203 -0.00022
Cl3 -0.00185 -0.00217 0.00052
Cl4 0.00201 0.00022 0.00309
Cl5 -0.00015 -0.00080 -0.00067
Cl6 -0.00132 -0.00100 -0.00051
Cl7 -0.00038 -0.00034 0.00002
Cl8 0.00025 0.00225 -0.00708
Cl9 -0.00044 -0.00124 -0.00107
Cl10 0.00165 0.00140 0.00165
Cl11 0.00395 0.00094 0.00252
Cl12 -0.00007 0.00165 -0.00002
Cl13 0.00182 0.00012 0.00060
Cl14 0.00074 0.00020 -0.00027
Cl15 -0.00256 0.00188 0.00182
Cl16 -0.00092 -0.00037 0.00016
Cl17 -0.00043 0.00106 -0.00288
Cl18 -0.00053 -0.00025 -0.00209
Cl19 -0.00017 0.00206 -0.00056
Cl20 0.00116 0.00130 0.00005
Cl21 0.00183 0.00159 0.00031
Cl22 0.00159 0.00057 0.00099
Cl23 -0.00013 -0.00017 0.00119
Cl24 0.00059 0.00070 0.00068
Cl25 -0.00200 0.00951 0.00056
Cl26 -0.00264 -0.00047 -0.00161
Cl27 -0.00500 0.01094 0.00528
K1 0.00067 0.00325 -0.00182
K2 0.00616 -0.02927 0.00078
K3 0.00047 0.00091 0.00094
K4 -0.00025 0.00036 -0.00052
Cs1 0.00077 -0.00017 -0.00010
Cs2 -0.00087 -0.00006 0.00047
Cs3 0.00064 0.00020 -0.00050
Au1 0.00083 0.00006 -0.00016
Au2 0.00096 0.00155 -0.00041
Hg1 -0.00063 -0.00117 -0.00141
Hg2 0.00115 0.00029 0.00121
Hg3 -0.00573 0.00019 -0.00132
Hg4 -0.00105 -0.00056 -0.00047
Hg5 -0.00080 -0.00132 0.00015
Hg6 -0.00240 -0.00101 -0.00061
Hg7 -0.00027 -0.00043 -0.00088
Hg8 0.00299 0.00006 0.00171
Hg9 -0.00029 -0.00015 0.00032

K2 moved by 0.00060 -0.01499 -0.00002
Cl1 0.00055 -0.00032 0.00028
Cl2 0.00074 0.00218 -0.00154
Cl3 -0.00151 -0.00196 -0.00001
Cl4 0.00168 0.00005 0.00275
Cl5 0.00151 0.00111 0.00055
Cl6 -0.00150 -0.00106 0.00060
Cl7 -0.00070 -0.00005 -0.00007
Cl8 -0.00571 -0.00612 0.00599
Cl9 -0.00046 -0.00112 -0.00089
Cl10 0.00134 0.00104 0.00157
Cl11 0.00322 0.00215 0.00072
Cl12 0.00033 0.00160 -0.00079
Cl13 0.00198 0.00026 0.00082
Cl14 0.00079 0.00018 -0.00008
Cl15 0.00407 -0.00295 -0.00192
Cl16 -0.00099 -0.00044 0.00028
Cl17 -0.00125 -0.00181 0.00018
Cl18 -0.00082 0.00006 -0.00228
Cl19 -0.00030 -0.00042 0.00016
Cl20 0.00124 0.00270 -0.00036
Cl21 0.00074 -0.00310 0.00042
Cl22 0.00230 0.00048 0.00088
Cl23 -0.00025 -0.00039 0.00113
Cl24 0.00064 0.00097 0.00089
Cl25 0.00081 -0.00893 -0.00072
Cl26 -0.00255 -0.00046 -0.00160
Cl27 0.00433 -0.01084 -0.00403
K1 -0.00026 -0.00179 0.00041
K2 -0.00792 0.02928 -0.00086
K3 0.00117 -0.00189 0.00089
K4 -0.00028 0.00023 -0.00071
Cs1 0.00044 0.00073 -0.00032
Cs2 -0.00053 0.00059 -0.00035
Cs3 0.00066 0.00012 -0.00040
Au1 -0.00010 -0.00048 0.00001
Au2 0.00066 0.00121 -0.00029
Hg1 0.00207 0.00174 -0.00001
Hg2 -0.00025 -0.00026 0.00087
Hg3 0.00121 0.00032 0.00125
Hg4 0.00002 0.00112 0.00092
Hg5 -0.00068 -0.00121 -0.00035
Hg6 -0.00224 -0.00138 -0.00153
Hg7 -0.00021 -0.00038 -0.00068
Hg8 -0.00403 -0.00001 -0.00201
Hg9 0.00004 -0.00073 0.00025

K2 moved by -0.00184 -0.00302 0.01458
Cl1 0.00128 -0.00029 -0.00140
Cl2 0.00017 0.00026 0.00033
Cl3 -0.00191 -0.00141 0.00005
Cl4 0.00173 0.00026 0.00204
Cl5 0.00079 0.00007 0.00062
Cl6 -0.00132 -0.00159 -0.00043
Cl7 -0.00045 -0.00023 0.00005
Cl8 -0.00835 -0.01053 0.01334
Cl9 -0.00087 -0.00150 -0.00174
Cl10 0.00107 0.00087 0.00088
Cl11 0.00552 0.00153 0.01701
Cl12 0.00099 0.00165 -0.00224
Cl13 0.00178 0.00020 0.00008
Cl14 0.00063 0.00007 -0.00066
Cl15 -0.00060 0.00071 0.00172
Cl16 -0.00106 -0.00051 -0.00018
Cl17 -0.00193 -0.00219 0.00342
Cl18 -0.00060 0.00007 -0.00293
Cl19 -0.00096 0.00014 0.00099
Cl20 0.00082 0.00267 -0.00032
Cl21 0.00257 -0.00123 0.00392
Cl22 0.00271 0.00077 0.00175
Cl23 -0.00033 -0.00048 0.00125
Cl24 0.00077 0.00050 0.00039
Cl25 -0.00025 0.00083 0.00115
Cl26 -0.00268 -0.00047 -0.00222
Cl27 -0.00068 0.00196 0.00202
K1 -0.00011 -0.00087 -0.00073
K2 0.00303 0.00574 -0.04336
K3 0.00047 -0.00078 0.00037
K4 -0.00017 0.00030 0.00020
Cs1 0.00006 0.00047 0.00052
Cs2 -0.00134 0.00075 0.00123
Cs3 0.00074 0.00017 0.00050
Au1 0.00036 -0.00029 -0.00006
Au2 0.00073 0.00113 -0.00036
Hg1 0.00342 0.00166 0.00421
Hg2 0.00048 0.00043 0.00026
Hg3 -0.00266 -0.00053 -0.00265
Hg4 -0.00281 0.00011 -0.00390
Hg5 -0.00084 -0.00078 0.00107
Hg6 0.00040 0.00040 0.00175
Hg7 -0.00021 -0.00071 0.00106
Hg8 -0.00013 0.00147 -0.00103
Hg9 -0.00021 -0.00082 0.00204

K2 moved by 0.00184 0.00302 -0.01458
Cl1 -0.00014 -0.00032 0.00186
Cl2 0.00062 -0.00011 -0.00208
Cl3 -0.00147 -0.00272 0.00046
Cl4 0.00196 0.00003 0.00380
Cl5 0.00059 0.00024 -0.00072
Cl6 -0.00150 -0.00045 0.00051
Cl7 -0.00063 -0.00016 -0.00009
Cl8 0.00314 0.00718 -0.01524
Cl9 -0.00003 -0.00087 -0.00022
Cl10 0.00193 0.00157 0.00235
Cl11 0.00192 0.00169 -0.01279
Cl12 -0.00073 0.00160 0.00144
Cl13 0.00203 0.00019 0.00134
Cl14 0.00090 0.00030 0.00031
Cl15 0.00197 -0.00175 -0.00177
Cl16 -0.00085 -0.00029 0.00063
Cl17 0.00007 0.00135 -0.00598
Cl18 -0.00074 -0.00027 -0.00145
Cl19 0.00048 0.00149 -0.00137
Cl20 0.00159 0.00132 0.00001
Cl21 -0.00009 -0.00028 -0.00324
Cl22 0.00117 0.00027 0.00011
Cl23 -0.00005 -0.00009 0.00107
Cl24 0.00046 0.00117 0.00118
Cl25 -0.00088 0.00044 -0.00113
Cl26 -0.00251 -0.00046 -0.00100
Cl27 0.00045 -0.00249 -0.00103
K1 0.00052 0.00233 -0.00071
K2 -0.00542 -0.00640 0.04303
K3 0.00116 -0.00020 0.00147
K4 -0.00036 0.00029 -0.00143
Cs1 0.00117 0.00008 -0.00094
Cs2 -0.00008 -0.00022 -0.00109
Cs3 0.00056 0.00015 -0.00140
Au1 0.00036 -0.00014 -0.00010
Au2 0.00089 0.00163 -0.00034
Hg1 -0.00202 -0.00109 -0.00570
Hg2 0.00041 -0.00039 0.00179
Hg3 -0.00182 0.00104 0.00259
Hg4 0.00177 0.00045 0.00432
Hg5 -0.00064 -0.00175 -0.00128
Hg6 -0.00502 -0.00279 -0.00385
Hg7 -0.00026 -0.00011 -0.00262
Hg8 -0.00086 -0.00141 0.00077
Hg9 -0.00004 -0.00005 -0.00147

K3 moved by 0.01500 -0.00004 0.00002
Cl1 0.00061 -0.00035 0.00026
Cl2 0.00056 -0.00017 -0.00104
Cl3 -0.00158 -0.00199 0.00015
Cl4 0.00179 0.00014 0.00283
Cl5 0.00251 0.00090 -0.00198
Cl6 -0.00013 -0.00234 0.00120
Cl7 -0.00068 -0.00014 -0.00054
Cl8 -0.00313 -0.00233 -0.00087
Cl9 -0.00048 -0.00121 -0.00111
Cl10 0.00104 0.00110 0.00156
Cl11 0.00366 0.00157 0.00165
Cl12 0.00030 0.00189 -0.00059
Cl13 0.00179 0.00005 0.00045
Cl14 0.00070 0.00022 -0.00053
Cl15 0.00167 -0.00016 0.00031
Cl16 -0.00063 -0.00039 0.00034
Cl17 -0.00140 -0.00058 -0.00153
Cl18 0.00067 -0.00057 -0.00267
Cl19 0.00004 0.00073 -0.00076
Cl20 0.00027 0.00166 -0.00013
Cl21 0.00033 -0.00042 0.00053
Cl22 0.00435 -0.00522 0.00111
Cl23 0.00638 0.00314 -0.00547
Cl24 0.00064 0.00084 0.00079
Cl25 0.00251 -0.00170 -0.00326
Cl26 -0.00256 -0.00046 -0.00159
Cl27 -0.00107 -0.00027 0.00041
K1 0.00082 0.00085 -0.00117
K2 -0.00111 -0.00042 -0.00057
K3 -0.02400 0.00476 0.00748
K4 0.00013 0.00007 -0.00098
Cs1 0.00015 0.00048 -0.00085
Cs2 -0.00065 0.00027 0.00026
Cs3 0.00070 0.00017 -0.00030
Au1 0.00271 0.00060 0.00153
Au2 0.00070 0.00134 -0.00031
Hg1 0.00172 0.00009 -0.00035
Hg2 -0.00122 -0.00051 0.00261
Hg3 0.00052 -0.00117 0.00111
Hg4 -0.00028 0.00176 0.00097
Hg5 -0.00130 -0.00129 0.00057
Hg6 -0.00250 -0.00115 -0.00084
Hg7 -0.00033 -0.00045 -0.00063
Hg8 0.00678 0.00077 0.00134
Hg9 -0.00098 -0.00008 0.00064

K3 moved by -0.01500 0.00004 -0.00002
Cl1 0.00053 -0.00026 0.00020
Cl2 0.00037 0.00034 -0.00064
Cl3 -0.00178 -0.00214 0.00036
Cl4 0.00189 0.00014 0.00302
Cl5 -0.00110 -0.00058 0.00187
Cl6 -0.00273 0.00033 -0.00119
Cl7 -0.00040 -0.00025 0.00049
Cl8 -0.00237 -0.00153 -0.00007
Cl9 -0.00043 -0.00116 -0.00085
Cl10 0.00195 0.00134 0.00167
Cl11 0.00351 0.00153 0.00166
Cl12 -0.00003 0.00135 -0.00021
Cl13 0.00202 0.00033 0.00097
Cl14 0.00083 0.00015 0.00018
Cl15 -0.00027 -0.00092 -0.00040
Cl16 -0.00129 -0.00041 0.00011
Cl17 -0.00025 -0.00017 -0.00119
Cl18 -0.00203 0.00038 -0.00169
Cl19 -0.00051 0.00090 0.00037
Cl20 0.00214 0.00234 -0.00018
Cl21 0.00222 -0.00110 0.00017
Cl22 -0.00039 0.00608 0.00078
Cl23 -0.00634 -0.00351 0.00746
Cl24 0.00059 0.00084 0.00079
Cl25 -0.00399 0.00312 0.00343
Cl26 -0.00263 -0.00047 -0.00163
Cl27 0.00081 -0.00021 0.00062
K1 -0.00039 0.00062 -0.00026
K2 -0.00100 0.00029 0.00030
K3 0.02545 -0.00597 -0.00541
K4 -0.00066 0.00052 -0.00026
Cs1 0.00107 0.00008 0.00042
Cs2 -0.00076 0.00026 -0.00013
Cs3 0.00060 0.00015 -0.00061
Au1 -0.00203 -0.00101 -0.00174
Au2 0.00092 0.00142 -0.00039
Hg1 -0.00029 0.00047 -0.00108
Hg2 0.00208 0.00054 -0.00054
Hg3 -0.00503 0.00166 -0.00118
Hg4 -0.00078 -0.00119 -0.00052
Hg5 -0.00018 -0.00124 -0.00078
Hg6 -0.00213 -0.00123 -0.00130
Hg7 -0.00015 -0.00037 -0.00093
Hg8 -0.00779 -0.00069 -0.00163
Hg9 0.00074 -0.00079 -0.00007

K3 moved by -0.00060 0.01499 0.00002
Cl1 0.00072 -0.00019 -0.00025
Cl2 0.00074 0.00247 -0.00136
Cl3 -0.00156 -0.00190 -0.00001
Cl4 0.00174 0.00012 0.00281
Cl5 0.00215 0.00148 -0.00253
Cl6 -0.00193 0.00139 -0.00141
Cl7 -0.00058 -0.00021 -0.00019
Cl8 -0.00376 -0.00309 -0.00154
Cl9 -0.00041 -0.00114 -0.00093
Cl10 0.00138 0.00100 0.00156
Cl11 0.00350 0.00134 0.00145
Cl12 0.00027 0.00114 -0.00064
Cl13 0.00192 0.00023 0.00075
Cl14 0.00085 0.00021 0.00007
Cl15 -0.00084 0.00663 0.00161
Cl16 -0.00101 -0.00043 0.00037
Cl17 -0.00085 -0.00046 -0.00142
Cl18 -0.00232 0.00110 -0.00047
Cl19 -0.00034 -0.00062 0.00011
Cl20 0.00142 0.00291 -0.00038
Cl21 0.00095 -0.00254 0.00061
Cl22 -0.00201 0.01077 0.00140
Cl23 0.00208 0.00085 -0.00138
Cl24 0.00056 0.00084 0.00097
Cl25 -0.00210 0.00189 0.00185
Cl26 -0.00254 -0.00053 -0.00163
Cl27 -0.00023 -0.00019 0.00080
K1 0.00031 0.00026 -0.00041
K2 -0.00147 0.00133 -0.00018
K3 0.00690 -0.02687 0.00300
K4 -0.00048 -0.00001 -0.00069
Cs1 0.00073 0.00224 -0.00065
Cs2 -0.00068 0.00035 0.00009
Cs3 0.00065 0.00021 -0.00045
Au1 -0.00058 -0.00172 0.00037
Au2 0.00066 0.00128 -0.00033
Hg1 0.00181 0.00125 0.00014
Hg2 -0.00080 -0.00022 0.00056
Hg3 -0.00474 0.00019 -0.00222
Hg4 0.00265 0.00130 0.00217
Hg5 -0.00056 -0.00129 -0.00080
Hg6 -0.00226 -0.00107 -0.00100
Hg7 -0.00021 -0.00033 -0.00065
Hg8 -0.00086 0.00041 -0.00025
Hg9 0.00115 -0.00039 0.00107

K3 moved by 0.00060 -0.01499 -0.00002
Cl1 0.00042 -0.00043 0.00071
Cl2 0.00005 -0.00233 -0.00040
Cl3 -0.00180 -0.00222 0.00052
Cl4 0.00195 0.00016 0.00303
Cl5 -0.00076 -0.00115 0.00245
Cl6 -0.00095 -0.00339 0.00139
Cl7 -0.00049 -0.00018 0.00014
Cl8 -0.00172 -0.00077 0.00062
Cl9 -0.00050 -0.00122 -0.00103
Cl10 0.00161 0.00145 0.00167
Cl11 0.00368 0.00175 0.00186
Cl12 0.00000 0.00210 -0.00016
Cl13 0.00189 0.00016 0.00067
Cl14 0.00068 0.00017 -0.00042
Cl15 0.00227 -0.00721 -0.00146
Cl16 -0.00090 -0.00037 0.00007
Cl17 -0.00080 -0.00028 -0.00130
Cl18 0.00098 -0.00132 -0.00398
Cl19 -0.00013 0.00224 -0.00051
Cl20 0.00099 0.00107 0.00006
Cl21 0.00159 0.00104 0.00010
Cl22 0.00629 -0.01030 0.00052
Cl23 -0.00243 -0.00144 0.00371
Cl24 0.00067 0.00084 0.00060
Cl25 0.00091 -0.00065 -0.00181
Cl26 -0.00265 -0.00039 -0.00158
Cl27 -0.00003 -0.00029 0.00023
K1 0.00011 0.00121 -0.00104
K2 -0.00065 -0.00146 -0.00009
K3 -0.00567 0.02596 -0.00134
K4 -0.00005 0.00060 -0.00053
Cs1 0.00050 -0.00168 0.00021
Cs2 -0.00073 0.00018 0.00004
Cs3 0.00065 0.00011 -0.00046
Au1 0.00132 0.00130 -0.00052
Au2 0.00096 0.00147 -0.00037
Hg1 -0.00041 -0.00070 -0.00159
Hg2 0.00167 0.00026 0.00149
Hg3 0.00026 0.00032 0.00216
Hg4 -0.00365 -0.00074 -0.00171
Hg5 -0.00092 -0.00124 0.00060
Hg6 -0.00236 -0.00131 -0.00113
Hg7 -0.00027 -0.00050 -0.00091
Hg8 -0.00016 -0.00037 -0.00003
Hg9 -0.00140 -0.00048 -0.00050

K3 moved by -0.00184 -0.00302 0.01458
Cl1 0.00114 -0.00034 -0.00132
Cl2 -0.00068 -0.00059 0.00130
Cl3 -0.00169 -0.00230 -0.00019
Cl4 0.00191 -0.00005 0.00234
Cl5 -0.00386 -0.00359 0.00905
Cl6 -0.00074 -0.00324 0.00294
Cl7 -0.00086 -0.00018 -0.00045
Cl8 -0.00251 -0.00181 0.00045
Cl9 -0.00056 -0.00121 -0.00168
Cl10 0.00146 0.00160 0.00157
Cl11 0.00356 0.00154 0.00112
Cl12 0.00029 0.00119 -0.00113
Cl13 0.00161 0.00003 0.00013
Cl14 0.00053 0.00022 -0.00084
Cl15 0.00078 0.00067 0.00125
Cl16 -0.00086 -0.00024 -0.00028
Cl17 -0.00108 -0.00052 -0.00146
Cl18 -0.00281 0.00145 0.00062
Cl19 -0.00057 0.00179 -0.00041
Cl20 0.00084 0.00108 0.00024
Cl21 0.00096 -0.00016 0.00170
Cl22 0.00306 -0.00119 0.00150
Cl23 -0.00576 -0.00305 0.00838
Cl24 0.00099 0.00105 -0.00017
Cl25 -0.00182 0.00179 0.00316
Cl26 -0.00278 -0.00076 -0.00242
Cl27 0.00023 0.00007 0.00079
K1 -0.00035 0.00113 -0.00006
K2 -0.00136 -0.00029 -0.00067
K3 0.00906 0.00659 -0.02794
K4 -0.00059 0.00037 0.00041
Cs1 0.00027 -0.00064 -0.00067
Cs2 -0.00058 0.00016 0.00094
Cs3 0.00077 0.00025 0.00048
Au1 0.00241 0.00125 0.00035
Au2 0.00096 0.00113 -0.00041
Hg1 0.00084 -0.00033 -0.00166
Hg2 0.00414 -0.00035 0.00403
Hg3 -0.00177 -0.00079 -0.00108
Hg4 0.00025 0.00100 0.00006
Hg5 -0.00094 -0.00130 0.00174
Hg6 -0.00252 -0.00120 0.00046
Hg7 -0.00038 0.00011 0.00088
Hg8 -0.00263 -0.00057 -0.00581
Hg9 0.00165 0.00023 0.00280

K3 moved by 0.00184 0.00302 -0.01458
Cl1 0.00000 -0.00028 0.00178
Cl2 0.00150 0.00074 -0.00302
Cl3 -0.00168 -0.00183 0.00070
Cl4 0.00179 0.00033 0.00350
Cl5 0.00507 0.00366 -0.00842
Cl6 -0.00220 0.00131 -0.00304
Cl7 -0.00022 -0.00020 0.00041
Cl8 -0.00299 -0.00205 -0.00140
Cl9 -0.00035 -0.00116 -0.00027
Cl10 0.00153 0.00084 0.00165
Cl11 0.00362 0.00156 0.00220
Cl12 -0.00003 0.00206 0.00033
Cl13 0.00219 0.00035 0.00129
Cl14 0.00099 0.00016 0.00049
Cl15 0.00062 -0.00172 -0.00133
Cl16 -0.00106 -0.00056 0.00073
Cl17 -0.00057 -0.00022 -0.00125
Cl18 0.00150 -0.00178 -0.00524
Cl19 0.00009 -0.00014 0.00002
Cl20 0.00157 0.00292 -0.00056
Cl21 0.00159 -0.00135 -0.00100
Cl22 0.00082 0.00227 0.00036
Cl23 0.00572 0.00260 -0.00621
Cl24 0.00024 0.00062 0.00174
Cl25 0.00066 -0.00054 -0.00315
Cl26 -0.00241 -0.00017 -0.00079
Cl27 -0.00048 -0.00055 0.00024
K1 0.00076 0.00035 -0.00138
K2 -0.00075 0.00016 0.00040
K3 -0.00750 -0.00748 0.02961
K4 0.00007 0.00022 -0.00164
Cs1 0.00095 0.00120 0.00026
Cs2 -0.00083 0.00037 -0.00081
Cs3 0.00053 0.00007 -0.00138
Au1 -0.00170 -0.00168 -0.00051
Au2 0.00067 0.00163 -0.00029
Hg1 0.00059 0.00090 0.00023
Hg2 -0.00322 0.00037 -0.00194
Hg3 -0.00274 0.00130 0.00099
Hg4 -0.00129 -0.00044 0.00037
Hg5 -0.00054 -0.00123 -0.00194
Hg6 -0.00211 -0.00117 -0.00260
Hg7 -0.00010 -0.00094 -0.00244
Hg8 0.00162 0.00062 0.00555
Hg9 -0.00191 -0.00110 -0.00224

K4 moved by 0.01500 -0.00004 0.00002
Cl1 -0.00073 -0.00098 -0.00056
Cl2 0.00041 0.00003 -0.00076
Cl3 -0.00154 -0.00197 0.00020
Cl4 0.00146 -0.00007 0.00276
Cl5 0.00064 0.00013 -0.00014
Cl6 -0.00231 -0.00127 0.00014
Cl7 -0.00049 -0.00021 0.00004
Cl8 -0.00322 -0.00202 -0.00048
Cl9 0.00055 -0.00028 -0.00243
Cl10 0.00126 0.00103 0.00136
Cl11 0.00359 0.00155 0.00141
Cl12 -0.00068 0.00164 -0.00026
Cl13 0.00470 -0.00320 -0.00225
Cl14 -0.00142 -0.00012 -0.00033
Cl15 0.00068 -0.00051 -0.00003
Cl16 -0.00002 -0.00373 0.00077
Cl17 -0.00084 -0.00035 -0.00141
Cl18 0.00387 0.00201 -0.00700
Cl19 -0.00024 0.00083 -0.00016
Cl20 0.00214 0.00088 0.00111
Cl21 0.00143 -0.00048 0.00025
Cl22 0.00225 0.00055 0.00104
Cl23 0.00139 -0.00121 0.00014
Cl24 0.00067 0.00082 0.00061
Cl25 -0.00066 0.00044 -0.00037
Cl26 -0.00209 0.00125 -0.00101
Cl27 -0.00014 -0.00023 0.00041
K1 0.00025 0.00075 -0.00057
K2 -0.00102 -0.00005 -0.00002
K3 0.00121 -0.00068 0.00059
K4 -0.01895 0.00438 0.00459
Cs1 0.00042 0.00049 -0.00075
Cs2 -0.00022 0.00023 -0.00021
Cs3 0.00027 0.00009 -0.00080
Au1 0.00235 0.00074 0.00088
Au2 0.00072 0.00128 -0.00031
Hg1 0.00162 -0.00020 -0.00044
Hg2 0.00034 0.00010 0.00107
Hg3 -0.00262 0.00018 0.00030
Hg4 -0.00057 0.00024 0.00031
Hg5 0.00334 -0.00252 0.00061
Hg6 -0.00343 -0.00166 -0.00032
Hg7 0.00049 0.00118 -0.00015
Hg8 -0.00160 0.00045 0.00016
Hg9 0.00670 0.00044 0.00201

K4 moved by -0.01500 0.00004 -0.00002
Cl1 0.00180 0.00038 0.00100
Cl2 0.00038 0.00012 -0.00100
Cl3 -0.00183 -0.00216 0.00031
Cl4 0.00223 0.00035 0.00309
Cl5 0.00073 0.00018 0.00004
Cl6 -0.00051 -0.00079 -0.00007
Cl7 -0.00059 -0.00018 -0.00009
Cl8 -0.00227 -0.00185 -0.00046
Cl9 -0.00149 -0.00210 0.00048
Cl10 0.00174 0.00141 0.00187
Cl11 0.00358 0.00154 0.00191
Cl12 0.00094 0.00161 -0.00054
Cl13 -0.00061 0.00338 0.00354
Cl14 0.00293 0.00049 -0.00002
Cl15 0.00071 -0.00053 -0.00005
Cl16 -0.00193 0.00303 -0.00035
Cl17 -0.00081 -0.00039 -0.00130
Cl18 -0.00562 -0.00236 0.00288
Cl19 -0.00024 0.00080 -0.00024
Cl20 0.00032 0.00307 -0.00135
Cl21 0.00111 -0.00103 0.00045
Cl22 0.00164 0.00049 0.00083
Cl23 -0.00175 0.00064 0.00218
Cl24 0.00055 0.00085 0.00096
Cl25 -0.00047 0.00080 0.00038
Cl26 -0.00310 -0.00215 -0.00221
Cl27 -0.00012 -0.00025 0.00062
K1 0.00017 0.00073 -0.00087
K2 -0.00110 -0.00008 -0.00024
K3 0.00042 -0.00030 0.00125
K4 0.01856 -0.00349 -0.00603
Cs1 0.00081 0.00006 0.00032
Cs2 -0.00119 0.00030 0.00033
Cs3 0.00102 0.00023 -0.00011
Au1 -0.00159 -0.00117 -0.00101
Au2 0.00090 0.00149 -0.00040
Hg1 -0.00021 0.00076 -0.00100
Hg2 0.00055 -0.00007 0.00100
Hg3 -0.00187 0.00034 -0.00037
Hg4 -0.00046 0.00032 0.00013
Hg5 -0.00480 0.00002 -0.00082
Hg6 -0.00118 -0.00072 -0.00181
Hg7 -0.00094 -0.00202 -0.00141
Hg8 0.00057 -0.00040 -0.00044
Hg9 -0.00697 -0.00133 -0.00143

K4 moved by -0.00060 0.01499 0.00002
Cl1 0.00062 0.00189 -0.00016
Cl2 0.00059 0.00033 -0.00144
Cl3 -0.00159 -0.00206 -0.00006
Cl4 0.00174 0.00010 0.00286
Cl5 0.00067 0.00012 -0.00016
Cl6 -0.00106 -0.00041 -0.00031
Cl7 -0.00052 -0.00024 -0.00009
Cl8 -0.00279 -0.00214 -0.00045
Cl9 0.00070 0.00015 -0.00299
Cl10 0.00063 0.00008 0.00085
Cl11 0.00367 0.00162 0.00162
Cl12 -0.00017 -0.00018 0.00008
Cl13 0.00014 0.00241 0.00283
Cl14 0.00021 0.00024 -0.00030
Cl15 0.00073 -0.00058 -0.00012
Cl16 -0.00270 0.00815 -0.00116
Cl17 -0.00087 -0.00036 -0.00147
Cl18 0.00087 0.00074 -0.00367
Cl19 -0.00037 0.00080 0.00004
Cl20 0.00088 0.00392 -0.00129
Cl21 0.00135 -0.00130 0.00006
Cl22 0.00198 0.00052 0.00114
Cl23 -0.00236 0.00154 0.00387
Cl24 0.00054 0.00056 0.00131
Cl25 -0.00048 0.00067 0.00013
Cl26 -0.00308 0.00861 0.00004
Cl27 -0.00016 -0.00026 0.00054
K1 0.00022 0.00080 -0.00060
K2 -0.00103 0.00000 -0.00012
K3 0.00057 -0.00079 0.00091
K4 0.00453 -0.02680 -0.00173
Cs1 0.00061 0.00203 -0.00051
Cs2 -0.00059 -0.00010 0.00024
Cs3 0.00059 0.00178 -0.00067
Au1 -0.00031 -0.00144 0.00052
Au2 0.00107 0.00153 -0.00057
Hg1 0.00153 0.00131 -0.00037
Hg2 0.00028 0.00010 0.00124
Hg3 -0.00223 0.00031 -0.00036
Hg4 -0.00053 0.00033 0.00049
Hg5 -0.00372 -0.00166 -0.00062
Hg6 -0.00316 -0.00193 -0.00114
Hg7 0.00301 0.00012 0.00080
Hg8 0.00103 0.00006 0.00091
Hg9 -0.00101 -0.00055 -0.00012

K4 moved by 0.00060 -0.01499 -0.00002
Cl1 0.00052 -0.00251 0.00062
Cl2 0.00020 -0.00018 -0.00031
Cl3 -0.00178 -0.00207 0.00057
Cl4 0.00195 0.00018 0.00299
Cl5 0.00071 0.00019 0.00006
Cl6 -0.00175 -0.00163 0.00039
Cl7 -0.00056 -0.00014 0.00004
Cl8 -0.00270 -0.00173 -0.00049
Cl9 -0.00162 -0.00254 0.00102
Cl10 0.00235 0.00235 0.00236
Cl11 0.00350 0.00147 0.00169
Cl12 0.00044 0.00341 -0.00088
Cl13 0.00378 -0.00207 -0.00146
Cl14 0.00132 0.00014 -0.00006
Cl15 0.00066 -0.00047 0.00004
Cl16 0.00052 -0.00845 0.00148
Cl17 -0.00078 -0.00038 -0.00124
Cl18 -0.00223 -0.00091 -0.00072
Cl19 -0.00011 0.00083 -0.00043
Cl20 0.00157 0.00006 0.00103
Cl21 0.00120 -0.00021 0.00065
Cl22 0.00190 0.00052 0.00072
Cl23 0.00196 -0.00207 -0.00143
Cl24 0.00069 0.00112 0.00027
Cl25 -0.00065 0.00058 -0.00011
Cl26 -0.00225 -0.01013 -0.00350
Cl27 -0.00010 -0.00022 0.00050
K1 0.00020 0.00067 -0.00084
K2 -0.00108 -0.00013 -0.00015
K3 0.00105 -0.00019 0.00092
K4 -0.00471 0.02754 0.00078
Cs1 0.00060 -0.00149 0.00010
Cs2 -0.00082 0.00063 -0.00011
Cs3 0.00071 -0.00146 -0.00025
Au1 0.00103 0.00101 -0.00069
Au2 0.00055 0.00123 -0.00014
Hg1 -0.00009 -0.00073 -0.00104
Hg2 0.00061 -0.00007 0.00083
Hg3 -0.00226 0.00020 0.00029
Hg4 -0.00050 0.00023 -0.00004
Hg5 0.00222 -0.00087 0.00040
Hg6 -0.00146 -0.00044 -0.00098
Hg7 -0.00351 -0.00095 -0.00238
Hg8 -0.00204 -0.00001 -0.00120
Hg9 0.00076 -0.00031 0.00071

K4 moved by -0.00184 -0.00302 0.01458
Cl1 -0.00100 -0.00133 0.00176
Cl2 0.00105 0.00037 -0.00253
Cl3 -0.00158 -0.00240 -0.00010
Cl4 0.00178 -0.00002 0.00291
Cl5 0.00058 0.00020 -0.00076
Cl6 -0.00194 -0.00189 0.00075
Cl7 -0.00058 0.00003 -0.00079
Cl8 -0.00291 -0.00153 -0.00058
Cl9 -0.00369 -0.00467 0.00636
Cl10 0.00160 0.00136 0.00234
Cl11 0.00319 0.00123 0.00085
Cl12 -0.00031 0.00228 0.00104
Cl13 0.00088 0.00198 0.00354
Cl14 0.00164 0.00035 0.00052
Cl15 0.00053 -0.00071 -0.00067
Cl16 -0.00030 -0.00337 0.00135
Cl17 -0.00101 -0.00051 -0.00195
Cl18 -0.00464 -0.00164 0.00324
Cl19 0.00062 0.00076 -0.00204
Cl20 0.00174 0.00019 0.00291
Cl21 0.00136 -0.00145 -0.00037
Cl22 0.00181 0.00070 0.00016
Cl23 -0.00269 0.00236 0.00546
Cl24 0.00038 0.00130 0.00055
Cl25 -0.00080 0.00043 -0.00063
Cl26 -0.00227 0.00063 -0.00070
Cl27 -0.00031 -0.00025 -0.00010
K1 0.00032 0.00073 0.00009
K2 -0.00093 0.00002 0.00070
K3 0.00045 -0.00050 0.00192
K4 0.00647 0.00416 -0.02642
Cs1 0.00024 -0.00028 -0.00086
Cs2 -0.00116 0.00048 0.00083
Cs3 0.00033 -0.00041 -0.00078
Au1 0.00191 0.00147 -0.00007
Au2 0.00078 0.00120 -0.00035
Hg1 0.00118 -0.00067 -0.00163
Hg2 0.00041 -0.00037 0.00277
Hg3 -0.00219 0.00009 0.00182
Hg4 -0.00050 0.00078 0.00175
Hg5 -0.00002 -0.00187 -0.00164
Hg6 0.00005 0.00034 0.00265
Hg7 0.00016 0.00064 -0.00116
Hg8 0.00126 0.00103 0.00271
Hg9 -0.00188 -0.00127 -0.00488

K4 moved by 0.00184 0.00302 -0.01458
Cl1 0.00213 0.00072 -0.00133
Cl2 -0.00026 -0.00022 0.00077
Cl3 -0.00178 -0.00172 0.00061
Cl4 0.00191 0.00030 0.00292
Cl5 0.00079 0.00011 0.00066
Cl6 -0.00088 -0.00017 -0.00067
Cl7 -0.00050 -0.00042 0.00074
Cl8 -0.00258 -0.00233 -0.00036
Cl9 0.00290 0.00248 -0.00899
Cl10 0.00140 0.00109 0.00089
Cl11 0.00399 0.00186 0.00246
Cl12 0.00057 0.00096 -0.00184
Cl13 0.00295 -0.00162 -0.00210
Cl14 -0.00012 0.00003 -0.00087
Cl15 0.00086 -0.00034 0.00059
Cl16 -0.00164 0.00258 -0.00088
Cl17 -0.00064 -0.00024 -0.00076
Cl18 0.00306 0.00138 -0.00754
Cl19 -0.00109 0.00087 0.00165
Cl20 0.00080 0.00370 -0.00305
Cl21 0.00118 -0.00006 0.00108
Cl22 0.00208 0.00034 0.00171
Cl23 0.00225 -0.00274 -0.00286
Cl24 0.00086 0.00037 0.00101
Cl25 -0.00033 0.00081 0.00065
Cl26 -0.00293 -0.00151 -0.00251
Cl27 0.00005 -0.00023 0.00113
K1 0.00010 0.00074 -0.00153
K2 -0.00119 -0.00015 -0.00097
K3 0.00117 -0.00048 -0.00009
K4 -0.00696 -0.00383 0.02534
Cs1 0.00098 0.00083 0.00043
Cs2 -0.00025 0.00005 -0.00070
Cs3 0.00097 0.00074 -0.00012
Au1 -0.00118 -0.00189 -0.00009
Au2 0.00084 0.00156 -0.00036
Hg1 0.00025 0.00123 0.00019
Hg2 0.00047 0.00041 -0.00070
Hg3 -0.00230 0.00042 -0.00190
Hg4 -0.00052 -0.00022 -0.00131
Hg5 -0.00144 -0.00066 0.00145
Hg6 -0.00469 -0.00272 -0.00482
Hg7 -0.00062 -0.00146 -0.00039
Hg8 -0.00226 -0.00097 -0.00298
Hg9 0.00161 0.00039 0.00544

Cs1 moved by 0.01500 -0.00004 0.00002
Cl1 0.00086 -0.00032 -0.00011
Cl2 0.00067 0.00021 -0.00128
Cl3 -0.00164 -0.00206 0.00028
Cl4 0.00172 0.00013 0.00243
Cl5 0.00075 0.00016 -0.00004
Cl6 -0.00195 -0.00112 0.00003
Cl7 -0.00058 -0.00016 -0.00009
Cl8 0.00144 -0.00544 -0.00410
Cl9 -0.00043 -0.00117 -0.00099
Cl10 0.00838 -0.00255 -0.00285
Cl11 0.00359 0.00155 0.00161
Cl12 0.00401 0.00131 0.00248
Cl13 0.00135 0.00026 0.00063
Cl14 0.00040 0.00005 -0.00039
Cl15 0.00199 -0.00033 -0.00006
Cl16 0.00020 -0.00122 -0.00077
Cl17 -0.00096 -0.00029 -0.00176
Cl18 -0.00040 -0.00014 -0.00232
Cl19 -0.00015 0.00088 -0.00023
Cl20 -0.00026 0.00104 -0.00002
Cl21 0.00303 -0.00084 0.00146
Cl22 0.00211 0.00039 0.00137
Cl23 0.00040 -0.00213 0.00128
Cl24 0.00068 0.00087 0.00077
Cl25 -0.00109 0.00077 0.00003
Cl26 -0.00119 0.00014 -0.00216
Cl27 -0.00034 -0.00039 0.00035
K1 0.00026 0.00075 -0.00060
K2 -0.00034 0.00013 -0.00057
K3 0.00036 -0.00040 0.00053
K4 -0.00046 0.00029 -0.00102
Cs1 -0.02598 0.00876 0.00142
Cs2 -0.00066 0.00026 0.00023
Cs3 0.00111 0.00022 -0.00089
Au1 0.00171 0.00114 -0.00032
Au2 0.00075 0.00138 -0.00033
Hg1 0.00817 0.00220 0.00061
Hg2 0.00030 -0.00004 0.00120
Hg3 -0.00262 0.00126 0.00070
Hg4 -0.00173 -0.00008 0.00105
Hg5 -0.00154 -0.00009 0.00126
Hg6 -0.00245 -0.00119 -0.00094
Hg7 -0.00167 -0.00086 0.00036
Hg8 0.00112 -0.00162 0.00070
Hg9 0.00113 -0.00171 0.00109

Cs1 moved by -0.01500 0.00004 -0.00002
Cl1 0.00028 -0.00029 0.00056
Cl2 0.00013 -0.00005 -0.00047
Cl3 -0.00172 -0.00206 0.00023
Cl4 0.00198 0.00015 0.00342
Cl5 0.00062 0.00015 -0.00006
Cl6 -0.00093 -0.00099 0.00005
Cl7 -0.00049 -0.00023 0.00005
Cl8 -0.00725 0.00174 0.00333
Cl9 -0.00048 -0.00120 -0.00097
Cl10 -0.00492 0.00483 0.00587
Cl11 0.00358 0.00154 0.00170
Cl12 -0.00395 0.00196 -0.00347
Cl13 0.00246 0.00012 0.00080
Cl14 0.00113 0.00033 0.00004
Cl15 -0.00060 -0.00072 -0.00001
Cl16 -0.00214 0.00044 0.00125
Cl17 -0.00069 -0.00045 -0.00096
Cl18 -0.00096 -0.00005 -0.00206
Cl19 -0.00032 0.00075 -0.00016
Cl20 0.00267 0.00295 -0.00030
Cl21 -0.00035 -0.00068 -0.00065
Cl22 0.00178 0.00060 0.00045
Cl23 -0.00077 0.00154 0.00106
Cl24 0.00055 0.00080 0.00080
Cl25 -0.00003 0.00047 -0.00002
Cl26 -0.00401 -0.00107 -0.00106
Cl27 0.00008 -0.00009 0.00068
K1 0.00016 0.00072 -0.00084
K2 -0.00177 -0.00026 0.00031
K3 0.00128 -0.00058 0.00130
K4 -0.00007 0.00030 -0.00021
Cs1 0.02720 -0.00811 -0.00171
Cs2 -0.00075 0.00027 -0.00010
Cs3 0.00018 0.00010 -0.00002
Au1 -0.00098 -0.00156 0.00016
Au2 0.00087 0.00138 -0.00037
Hg1 -0.00675 -0.00163 -0.00204
Hg2 0.00059 0.00007 0.00086
Hg3 -0.00190 -0.00074 -0.00078
Hg4 0.00069 0.00064 -0.00061
Hg5 0.00008 -0.00244 -0.00147
Hg6 -0.00217 -0.00119 -0.00119
Hg7 0.00121 0.00004 -0.00192
Hg8 -0.00214 0.00165 -0.00098
Hg9 -0.00138 0.00086 -0.00053

Cs1 moved by -0.00060 0.01499 0.00002
Cl1 0.00047 -0.00113 0.00066
Cl2 0.00018 -0.00105 -0.00023
Cl3 -0.00173 -0.00203 0.00039
Cl4 0.00192 0.00017 0.00300
Cl5 0.00064 0.00000 -0.00014
Cl6 -0.00153 -0.00162 -0.00002
Cl7 -0.00051 -0.00023 0.00003
Cl8 -0.00487 0.00016 0.00166
Cl9 -0.00053 -0.00140 -0.00118
Cl10 -0.00059 0.00281 0.00339
Cl11 0.00362 0.00159 0.00171
Cl12 -0.00042 0.00276 -0.00071
Cl13 0.00182 0.00019 0.00077
Cl14 0.00060 0.00016 -0.00034
Cl15 0.00121 0.00018 0.00013
Cl16 -0.00294 0.00262 0.00444
Cl17 -0.00081 -0.00034 -0.00130
Cl18 0.00048 0.00142 -0.00158
Cl19 -0.00003 0.00119 -0.00072
Cl20 0.00043 0.00035 -0.00007
Cl21 0.00111 0.00083 0.00056
Cl22 0.00028 0.00789 0.00878
Cl23 -0.00063 0.00584 0.00129
Cl24 0.00067 0.00089 0.00043
Cl25 -0.00076 0.00066 0.00013
Cl26 -0.00161 0.00073 -0.00233
Cl27 -0.00024 -0.00023 0.00036
K1 0.00022 0.00084 -0.00080
K2 -0.00110 -0.00052 -0.00002
K3 0.00103 0.00147 0.00043
K4 -0.00003 0.00206 -0.00078
Cs1 0.01002 -0.02502 -0.01233
Cs2 -0.00072 0.00035 0.00011
Cs3 0.00056 -0.00024 -0.00026
Au1 0.00130 0.00143 -0.00064
Au2 0.00073 0.00131 -0.00028
Hg1 -0.00089 -0.00190 -0.00213
Hg2 0.00057 0.00027 0.00104
Hg3 -0.00032 0.00035 0.00163
Hg4 -0.00109 -0.00010 -0.00046
Hg5 0.00122 -0.00067 0.00127
Hg6 -0.00227 -0.00104 -0.00098
Hg7 -0.00103 -0.00063 -0.00154
Hg8 -0.00254 -0.00005 -0.00219
Hg9 -0.00190 -0.00033 -0.00119

Cs1 moved by 0.00060 -0.01499 -0.00002
Cl1 0.00067 0.00052 -0.00019
Cl2 0.00062 0.00120 -0.00154
Cl3 -0.00164 -0.00210 0.00011
Cl4 0.00177 0.00011 0.00284
Cl5 0.00074 0.00031 0.00003
Cl6 -0.00134 -0.00049 0.00010
Cl7 -0.00057 -0.00016 -0.00008
Cl8 -0.00068 -0.00402 -0.00257
Cl9 -0.00038 -0.00097 -0.00078
Cl10 0.00359 -0.00036 -0.00017
Cl11 0.00356 0.00150 0.00161
Cl12 0.00069 0.00049 -0.00008
Cl13 0.00199 0.00020 0.00065
Cl14 0.00093 0.00022 -0.00001
Cl15 0.00018 -0.00124 -0.00019
Cl16 0.00106 -0.00350 -0.00416
Cl17 -0.00084 -0.00040 -0.00141
Cl18 -0.00186 -0.00144 -0.00281
Cl19 -0.00044 0.00044 0.00032
Cl20 0.00197 0.00365 -0.00024
Cl21 0.00142 -0.00235 0.00014
Cl22 0.00360 -0.00662 -0.00657
Cl23 0.00040 -0.00680 0.00110
Cl24 0.00056 0.00078 0.00114
Cl25 -0.00037 0.00058 -0.00011
Cl26 -0.00357 -0.00164 -0.00093
Cl27 -0.00002 -0.00025 0.00067
K1 0.00020 0.00064 -0.00064
K2 -0.00102 0.00039 -0.00026
K3 0.00058 -0.00246 0.00142
K4 -0.00049 -0.00147 -0.00046
Cs1 -0.00886 0.02569 0.01169
Cs2 -0.00069 0.00018 0.00001
Cs3 0.00074 0.00056 -0.00064
Au1 -0.00057 -0.00184 0.00048
Au2 0.00089 0.00145 -0.00042
Hg1 0.00231 0.00246 0.00069
Hg2 0.00031 -0.00023 0.00103
Hg3 -0.00417 0.00016 -0.00170
Hg4 0.00006 0.00066 0.00090
Hg5 -0.00270 -0.00185 -0.00148
Hg6 -0.00236 -0.00134 -0.00115
Hg7 0.00056 -0.00019 -0.00001
Hg8 0.00155 0.00011 0.00193
Hg9 0.00162 -0.00056 0.00174

Cs1 moved by -0.00184 -0.00302 0.01458
Cl1 0.00034 -0.00004 -0.00033
Cl2 0.00032 0.00024 -0.00147
Cl3 -0.00134 -0.00183 -0.00063
Cl4 0.00153 0.00005 0.00218
Cl5 0.00061 0.00004 -0.00092
Cl6 -0.00156 -0.00110 0.00084
Cl7 -0.00074 -0.00035 -0.00079
Cl8 -0.00504 0.00007 0.00265
Cl9 -0.00055 -0.00134 -0.00181
Cl10 -0.00156 0.00307 0.00468
Cl11 0.00345 0.00141 0.00081
Cl12 0.00234 0.00192 0.00315
Cl13 0.00195 0.00053 0.00097
Cl14 0.00032 -0.00002 -0.00020
Cl15 -0.00083 -0.00094 -0.00018
Cl16 -0.00291 0.00310 0.00552
Cl17 -0.00127 -0.00039 -0.00208
Cl18 -0.00094 -0.00033 -0.00121
Cl19 0.00030 0.00019 -0.00179
Cl20 0.00136 0.00213 0.00045
Cl21 0.00173 -0.00029 0.00250
Cl22 0.00116 0.00695 0.00665
Cl23 0.00022 -0.00210 0.00231
Cl24 0.00078 0.00083 0.00006
Cl25 -0.00047 0.00103 0.00038
Cl26 -0.00473 -0.00200 -0.00006
Cl27 -0.00050 -0.00039 -0.00004
K1 0.00038 0.00077 0.00018
K2 -0.00148 0.00009 0.00060
K3 0.00021 -0.00134 0.00043
K4 -0.00080 -0.00037 -0.00130
Cs1 0.00370 -0.00734 -0.02797
Cs2 -0.00053 0.00027 0.00109
Cs3 0.00022 0.00041 0.00053
Au1 0.00024 -0.00009 0.00044
Au2 0.00075 0.00096 -0.00044
Hg1 0.00004 -0.00105 -0.00520
Hg2 0.00032 0.00044 0.00272
Hg3 -0.00065 0.00101 0.00188
Hg4 0.00153 0.00045 0.00322
Hg5 0.00155 0.00016 0.00066
Hg6 -0.00253 -0.00100 0.00080
Hg7 0.00183 -0.00056 0.00232
Hg8 0.00051 -0.00142 -0.00105
Hg9 0.00077 -0.00181 -0.00057

Cs1 moved by 0.00184 0.00302 -0.01458
Cl1 0.00081 -0.00058 0.00078
Cl2 0.00047 -0.00009 -0.00028
Cl3 -0.00202 -0.00229 0.00113
Cl4 0.00216 0.00023 0.00366
Cl5 0.00077 0.00028 0.00082
Cl6 -0.00126 -0.00096 -0.00076
Cl7 -0.00034 -0.00004 0.00074
Cl8 -0.00051 -0.00389 -0.00358
Cl9 -0.00036 -0.00103 -0.00015
Cl10 0.00461 -0.00065 -0.00146
Cl11 0.00373 0.00168 0.00251
Cl12 -0.00220 0.00133 -0.00405
Cl13 0.00186 -0.00015 0.00044
Cl14 0.00121 0.00039 -0.00016
Cl15 0.00217 -0.00016 0.00024
Cl16 0.00104 -0.00408 -0.00527
Cl17 -0.00038 -0.00036 -0.00063
Cl18 -0.00041 0.00015 -0.00317
Cl19 -0.00078 0.00144 0.00140
Cl20 0.00105 0.00187 -0.00077
Cl21 0.00089 -0.00122 -0.00173
Cl22 0.00274 -0.00570 -0.00465
Cl23 -0.00058 0.00151 0.00002
Cl24 0.00045 0.00085 0.00151
Cl25 -0.00065 0.00021 -0.00034
Cl26 -0.00038 0.00119 -0.00340
Cl27 0.00024 -0.00009 0.00107
K1 0.00004 0.00070 -0.00162
K2 -0.00065 -0.00022 -0.00087
K3 0.00141 0.00035 0.00140
K4 0.00028 0.00097 0.00008
Cs1 -0.00251 0.00779 0.02775
Cs2 -0.00088 0.00026 -0.00096
Cs3 0.00109 -0.00010 -0.00143
Au1 0.00048 -0.00033 -0.00060
Au2 0.00087 0.00180 -0.00026
Hg1 0.00139 0.00161 0.00376
Hg2 0.00057 -0.00040 -0.00066
Hg3 -0.00385 -0.00048 -0.00196
Hg4 -0.00253 0.00011 -0.00276
Hg5 -0.00304 -0.00270 -0.00086
Hg6 -0.00209 -0.00138 -0.00293
Hg7 -0.00233 -0.00025 -0.00390
Hg8 -0.00153 0.00146 0.00074
Hg9 -0.00103 0.00095 0.00116

Cs2 moved by 0.01500 -0.00004 0.00002
Cl1 0.00531 -0.00068 0.00365
Cl2 0.00062 0.00025 -0.00128
Cl3 -0.00304 -0.00304 0.00052
Cl4 0.00220 -0.00052 0.00288
Cl5 0.00015 0.00029 -0.00002
Cl6 -0.00135 -0.00100 0.00002
Cl7 0.00001 -0.00206 0.00023
Cl8 -0.00275 -0.00194 -0.00051
Cl9 0.00641 -0.00488 -0.00599
Cl10 0.00153 0.00122 0.00162
Cl11 0.01017 -0.00208 -0.00353
Cl12 0.00044 0.00164 -0.00081
Cl13 0.00345 0.00070 0.00019
Cl14 0.00180 -0.00030 -0.00068
Cl15 0.00035 -0.00070 -0.00031
Cl16 -0.00142 -0.00051 0.00005
Cl17 -0.00021 -0.00060 -0.00109
Cl18 -0.00078 -0.00009 -0.00273
Cl19 0.00238 0.00050 0.00169
Cl20 0.00123 0.00200 -0.00012
Cl21 0.00140 -0.00073 0.00030
Cl22 0.00184 0.00058 0.00054
Cl23 -0.00024 -0.00027 0.00105
Cl24 -0.00030 0.00042 0.00095
Cl25 -0.00049 0.00063 0.00002
Cl26 -0.00323 -0.00038 -0.00178
Cl27 0.00096 -0.00015 0.00060
K1 -0.00025 0.00082 -0.00115
K2 -0.00105 -0.00023 -0.00082
K3 0.00087 -0.00047 0.00106
K4 0.00022 0.00043 -0.00099
Cs1 0.00065 0.00026 -0.00002
Cs2 -0.03121 0.01045 0.00146
Cs3 0.00047 0.00005 -0.00096
Au1 0.00030 -0.00021 -0.00006
Au2 0.00196 0.00276 -0.00090
Hg1 0.00054 0.00030 -0.00058
Hg2 0.00218 -0.00144 0.00184
Hg3 -0.00336 -0.00012 0.00093
Hg4 -0.00096 0.00157 0.00118
Hg5 -0.00125 -0.00018 0.00120
Hg6 0.00556 0.00048 0.00051
Hg7 0.00121 -0.00191 0.00021
Hg8 -0.00064 -0.00002 0.00007
Hg9 -0.00170 -0.00088 0.00158

Cs2 moved by -0.01500 0.00004 -0.00002
Cl1 -0.00393 0.00004 -0.00298
Cl2 0.00017 -0.00011 -0.00048
Cl3 -0.00033 -0.00108 -0.00001
Cl4 0.00151 0.00078 0.00297
Cl5 0.00122 0.00002 -0.00008
Cl6 -0.00147 -0.00106 0.00006
Cl7 -0.00110 0.00170 -0.00028
Cl8 -0.00275 -0.00192 -0.00043
Cl9 -0.00779 0.00268 0.00427
Cl10 0.00146 0.00122 0.00160
Cl11 -0.00258 0.00501 0.00661
Cl12 -0.00017 0.00161 0.00001
Cl13 0.00037 -0.00032 0.00125
Cl14 -0.00025 0.00065 0.00030
Cl15 0.00104 -0.00035 0.00023
Cl16 -0.00050 -0.00029 0.00039
Cl17 -0.00145 -0.00010 -0.00158
Cl18 -0.00056 -0.00011 -0.00165
Cl19 -0.00302 0.00115 -0.00223
Cl20 0.00118 0.00200 -0.00019
Cl21 0.00114 -0.00078 0.00040
Cl22 0.00205 0.00045 0.00133
Cl23 -0.00014 -0.00029 0.00127
Cl24 0.00156 0.00129 0.00061
Cl25 -0.00063 0.00061 0.00000
Cl26 -0.00197 -0.00054 -0.00144
Cl27 -0.00123 -0.00033 0.00042
K1 0.00066 0.00065 -0.00029
K2 -0.00108 0.00010 0.00055
K3 0.00076 -0.00051 0.00078
K4 -0.00075 0.00016 -0.00023
Cs1 0.00057 0.00029 -0.00040
Cs2 0.02974 -0.00999 -0.00142
Cs3 0.00084 0.00027 0.00005
Au1 0.00043 -0.00021 -0.00010
Au2 -0.00034 0.00000 0.00020
Hg1 0.00088 0.00027 -0.00086
Hg2 -0.00129 0.00149 0.00023
Hg3 -0.00112 0.00064 -0.00100
Hg4 -0.00005 -0.00102 -0.00073
Hg5 -0.00025 -0.00234 -0.00140
Hg6 -0.01019 -0.00286 -0.00266
Hg7 -0.00169 0.00107 -0.00176
Hg8 -0.00036 0.00007 -0.00035
Hg9 0.00142 0.00001 -0.00101

Cs2 moved by -0.00060 0.01499 0.00002
Cl1 0.00004 0.00082 0.00001
Cl2 0.00017 -0.00099 -0.00025
Cl3 -0.00237 -0.00345 0.00041
Cl4 0.00240 0.00320 0.00346
Cl5 0.00051 0.00013 0.00001
Cl6 -0.00136 -0.00102 -0.00029
Cl7 -0.00119 0.00647 -0.00054
Cl8 -0.00271 -0.00186 -0.00042
Cl9 -0.00281 0.00029 0.00106
Cl10 0.00142 0.00104 0.00148
Cl11 0.00145 0.00296 0.00386
Cl12 0.00001 0.00088 0.00012
Cl13 0.00270 0.00122 0.00011
Cl14 -0.00088 0.00284 0.00381
Cl15 0.00071 -0.00048 -0.00004
Cl16 -0.00109 -0.00043 0.00011
Cl17 -0.00258 0.00565 0.00482
Cl18 -0.00060 -0.00006 -0.00210
Cl19 -0.00063 0.00252 -0.00003
Cl20 0.00117 0.00204 0.00001
Cl21 0.00144 -0.00049 -0.00015
Cl22 0.00199 0.00053 0.00101
Cl23 -0.00018 -0.00031 0.00123
Cl24 0.00016 -0.00008 0.00084
Cl25 -0.00059 0.00045 -0.00007
Cl26 -0.00264 -0.00044 -0.00154
Cl27 0.00028 0.00035 0.00095
K1 0.00050 0.00263 -0.00114
K2 -0.00125 -0.00039 0.00030
K3 0.00082 -0.00041 0.00082
K4 -0.00032 -0.00007 -0.00045
Cs1 0.00060 0.00036 -0.00020
Cs2 0.01070 -0.02421 -0.01018
Cs3 0.00075 0.00216 -0.00048
Au1 0.00029 -0.00030 0.00000
Au2 0.00152 0.00286 -0.00111
Hg1 0.00077 0.00041 -0.00072
Hg2 -0.00168 -0.00001 -0.00086
Hg3 -0.00282 0.00000 -0.00064
Hg4 0.00148 -0.00004 0.00150
Hg5 0.00100 -0.00074 0.00089
Hg6 -0.00391 -0.00307 -0.00246
Hg7 -0.00211 -0.00039 -0.00250
Hg8 -0.00038 0.00027 -0.00018
Hg9 -0.00078 -0.00083 -0.00041

Cs2 moved by 0.00060 -0.01499 -0.00002
Cl1 0.00108 -0.00144 0.00043
Cl2 0.00062 0.00113 -0.00149
Cl3 -0.00100 -0.00068 0.00010
Cl4 0.00138 -0.00318 0.00240
Cl5 0.00087 0.00019 -0.00011
Cl6 -0.00146 -0.00104 0.00037
Cl7 -0.00005 -0.00647 0.00039
Cl8 -0.00278 -0.00200 -0.00052
Cl9 0.00188 -0.00267 -0.00301
Cl10 0.00157 0.00140 0.00174
Cl11 0.00574 0.00015 -0.00055
Cl12 0.00026 0.00237 -0.00093
Cl13 0.00110 -0.00084 0.00135
Cl14 0.00239 -0.00240 -0.00401
Cl15 0.00067 -0.00057 -0.00004
Cl16 -0.00082 -0.00037 0.00034
Cl17 0.00094 -0.00658 -0.00782
Cl18 -0.00074 -0.00014 -0.00227
Cl19 0.00016 -0.00089 -0.00036
Cl20 0.00124 0.00195 -0.00032
Cl21 0.00110 -0.00102 0.00085
Cl22 0.00189 0.00051 0.00086
Cl23 -0.00020 -0.00025 0.00110
Cl24 0.00110 0.00179 0.00073
Cl25 -0.00054 0.00079 0.00010
Cl26 -0.00255 -0.00049 -0.00167
Cl27 -0.00054 -0.00082 0.00006
K1 -0.00007 -0.00115 -0.00031
K2 -0.00087 0.00026 -0.00056
K3 0.00081 -0.00057 0.00101
K4 -0.00021 0.00066 -0.00078
Cs1 0.00062 0.00020 -0.00023
Cs2 -0.01205 0.02469 0.01050
Cs3 0.00054 -0.00184 -0.00040
Au1 0.00044 -0.00013 -0.00016
Au2 0.00011 -0.00011 0.00041
Hg1 0.00066 0.00016 -0.00071
Hg2 0.00254 0.00004 0.00291
Hg3 -0.00167 0.00051 0.00057
Hg4 -0.00251 0.00060 -0.00106
Hg5 -0.00248 -0.00179 -0.00108
Hg6 -0.00071 0.00069 0.00033
Hg7 0.00166 -0.00041 0.00097
Hg8 -0.00063 -0.00022 -0.00010
Hg9 0.00052 -0.00004 0.00097

Cs2 moved by -0.00184 -0.00302 0.01458
Cl1 0.00322 0.00006 0.00393
Cl2 0.00041 0.00018 -0.00162
Cl3 -0.00168 -0.00212 0.00101
Cl4 0.00189 -0.00049 0.00400
Cl5 0.00071 0.00053 0.00021
Cl6 -0.00130 -0.00111 -0.00071
Cl7 -0.00002 -0.00248 0.00120
Cl8 -0.00285 -0.00202 -0.00129
Cl9 -0.00422 0.00094 0.00291
Cl10 0.00143 0.00107 0.00095
Cl11 -0.00003 0.00374 0.00568
Cl12 -0.00004 0.00179 -0.00090
Cl13 -0.00020 -0.00118 0.00230
Cl14 -0.00094 0.00356 0.00516
Cl15 0.00033 -0.00067 -0.00058
Cl16 -0.00141 -0.00060 0.00013
Cl17 -0.00176 0.00480 0.00358
Cl18 -0.00105 -0.00016 -0.00288
Cl19 0.00105 0.00117 0.00256
Cl20 0.00149 0.00217 -0.00098
Cl21 0.00174 -0.00125 -0.00111
Cl22 0.00138 0.00050 0.00014
Cl23 -0.00032 -0.00043 0.00043
Cl24 0.00055 0.00080 0.00161
Cl25 -0.00069 0.00044 -0.00096
Cl26 -0.00253 -0.00006 -0.00141
Cl27 -0.00128 -0.00023 -0.00052
K1 -0.00041 -0.00012 -0.00116
K2 -0.00170 0.00039 0.00102
K3 0.00099 -0.00048 0.00182
K4 -0.00059 0.00051 0.00017
Cs1 0.00076 0.00031 0.00082
Cs2 0.00242 -0.00607 -0.02813
Cs3 0.00014 -0.00045 -0.00123
Au1 0.00041 -0.00054 -0.00010
Au2 0.00086 0.00168 0.00013
Hg1 0.00054 0.00043 0.00098
Hg2 0.00154 -0.00142 0.00056
Hg3 -0.00036 0.00021 0.00255
Hg4 0.00119 0.00115 0.00206
Hg5 0.00152 0.00007 0.00048
Hg6 -0.00315 -0.00244 -0.00612
Hg7 0.00061 -0.00198 -0.00173
Hg8 -0.00066 0.00046 0.00172
Hg9 0.00203 -0.00064 0.00331

Cs2 moved by 0.00184 0.00302 -0.01458
Cl1 -0.00196 -0.00067 -0.00338
Cl2 0.00039 -0.00004 -0.00015
Cl3 -0.00169 -0.00201 -0.00050
Cl4 0.00181 0.00076 0.00185
Cl5 0.00066 -0.00022 -0.00032
Cl6 -0.00152 -0.00095 0.00079
Cl7 -0.00109 0.00213 -0.00125
Cl8 -0.00264 -0.00184 0.00035
Cl9 0.00323 -0.00327 -0.00486
Cl10 0.00156 0.00138 0.00227
Cl11 0.00731 -0.00070 -0.00238
Cl12 0.00030 0.00147 0.00011
Cl13 0.00393 0.00146 -0.00065
Cl14 0.00245 -0.00301 -0.00530
Cl15 0.00106 -0.00038 0.00050
Cl16 -0.00051 -0.00020 0.00032
Cl17 0.00010 -0.00573 -0.00644
Cl18 -0.00029 -0.00003 -0.00149
Cl19 -0.00162 0.00047 -0.00304
Cl20 0.00092 0.00183 0.00066
Cl21 0.00080 -0.00025 0.00181
Cl22 0.00251 0.00054 0.00172
Cl23 -0.00006 -0.00013 0.00189
Cl24 0.00069 0.00088 -0.00004
Cl25 -0.00043 0.00080 0.00098
Cl26 -0.00265 -0.00086 -0.00180
Cl27 0.00105 -0.00022 0.00147
K1 0.00083 0.00160 -0.00027
K2 -0.00041 -0.00053 -0.00129
K3 0.00063 -0.00050 0.00001
K4 0.00005 0.00008 -0.00140
Cs1 0.00046 0.00024 -0.00125
Cs2 -0.00380 0.00667 0.02804
Cs3 0.00116 0.00076 0.00031
Au1 0.00031 0.00012 -0.00006
Au2 0.00076 0.00108 -0.00083
Hg1 0.00089 0.00014 -0.00242
Hg2 -0.00065 0.00146 0.00153
Hg3 -0.00416 0.00031 -0.00263
Hg4 -0.00222 -0.00060 -0.00161
Hg5 -0.00299 -0.00259 -0.00069
Hg6 -0.00147 0.00006 0.00399
Hg7 -0.00109 0.00116 0.00015
Hg8 -0.00035 -0.00042 -0.00199
Hg9 -0.00225 -0.00023 -0.00272

Cs3 moved by 0.01500 -0.00004 0.00002
Cl1 -0.00029 -0.00024 0.00033
Cl2 0.00043 0.00004 -0.00075
Cl3 -0.00046 -0.00439 0.00283
Cl4 0.00774 0.00325 -0.00230
Cl5 0.00060 -0.00003 -0.00041
Cl6 -0.00142 -0.00101 -0.00017
Cl7 0.00081 -0.00191 -0.00281
Cl8 -0.00277 -0.00195 -0.00071
Cl9 -0.00047 -0.00118 -0.00119
Cl10 0.00158 0.00173 0.00011
Cl11 0.00320 0.00148 0.00160
Cl12 0.00031 0.00120 0.00004
Cl13 0.00258 0.00247 0.00163
Cl14 0.00360 -0.00732 0.00177
Cl15 0.00068 -0.00051 -0.00015
Cl16 -0.00217 -0.00017 -0.00044
Cl17 -0.00053 -0.00037 -0.00124
Cl18 -0.00110 -0.00030 -0.00229
Cl19 -0.00005 0.00107 -0.00032
Cl20 0.00136 0.00208 -0.00021
Cl21 0.00132 -0.00074 0.00034
Cl22 0.00194 0.00054 0.00090
Cl23 -0.00006 -0.00028 0.00127
Cl24 -0.00041 0.00062 0.00084
Cl25 -0.00060 0.00060 -0.00008
Cl26 0.00492 -0.00767 -0.00709
Cl27 -0.00013 -0.00023 0.00053
K1 0.00074 0.00057 -0.00108
K2 -0.00100 -0.00007 -0.00004
K3 0.00086 -0.00049 0.00105
K4 -0.00063 0.00022 -0.00101
Cs1 0.00108 0.00021 -0.00061
Cs2 -0.00089 0.00036 -0.00047
Cs3 -0.03010 0.01187 0.00490
Au1 0.00029 -0.00032 0.00000
Au2 0.00469 0.00243 0.00197
Hg1 -0.00015 0.00003 0.00016
Hg2 -0.00075 0.00037 0.00120
Hg3 -0.00233 0.00023 0.00003
Hg4 -0.00095 0.00019 0.00057
Hg5 0.00402 -0.00218 0.00064
Hg6 -0.00157 -0.00140 -0.00064
Hg7 0.00628 0.00023 0.00057
Hg8 -0.00065 0.00006 -0.00011
Hg9 0.00048 0.00094 0.00082

Cs3 moved by -0.01500 0.00004 -0.00002
Cl1 0.00144 -0.00038 0.00012
Cl2 0.00037 0.00011 -0.00101
Cl3 -0.00292 0.00033 -0.00240
Cl4 -0.00368 -0.00279 0.00790
Cl5 0.00078 0.00034 0.00031
Cl6 -0.00139 -0.00104 0.00025
Cl7 -0.00194 0.00154 0.00279
Cl8 -0.00272 -0.00191 -0.00023
Cl9 -0.00044 -0.00119 -0.00077
Cl10 0.00145 0.00074 0.00305
Cl11 0.00397 0.00161 0.00172
Cl12 0.00008 0.00206 -0.00078
Cl13 0.00122 -0.00211 -0.00021
Cl14 -0.00199 0.00749 -0.00206
Cl15 0.00070 -0.00054 0.00007
Cl16 0.00019 -0.00066 0.00092
Cl17 -0.00112 -0.00037 -0.00148
Cl18 -0.00025 0.00010 -0.00209
Cl19 -0.00042 0.00056 -0.00007
Cl20 0.00104 0.00191 -0.00010
Cl21 0.00122 -0.00077 0.00036
Cl22 0.00194 0.00049 0.00097
Cl23 -0.00032 -0.00029 0.00106
Cl24 0.00163 0.00106 0.00074
Cl25 -0.00052 0.00064 0.00010
Cl26 -0.01047 0.00707 0.00409
Cl27 -0.00013 -0.00026 0.00050
K1 -0.00032 0.00090 -0.00036
K2 -0.00112 -0.00006 -0.00023
K3 0.00076 -0.00049 0.00079
K4 0.00011 0.00038 -0.00022
Cs1 0.00015 0.00034 0.00020
Cs2 -0.00052 0.00017 0.00060
Cs3 0.03144 -0.01190 -0.00573
Au1 0.00044 -0.00010 -0.00016
Au2 -0.00317 0.00033 -0.00277
Hg1 0.00155 0.00053 -0.00160
Hg2 0.00166 -0.00034 0.00087
Hg3 -0.00217 0.00029 -0.00010
Hg4 -0.00008 0.00037 -0.00013
Hg5 -0.00551 -0.00037 -0.00083
Hg6 -0.00304 -0.00098 -0.00150
Hg7 -0.00677 -0.00102 -0.00214
Hg8 -0.00036 -0.00001 -0.00017
Hg9 -0.00076 -0.00179 -0.00024

Cs3 moved by -0.00060 0.01499 0.00002
Cl1 0.00022 -0.00221 0.00064
Cl2 0.00057 0.00033 -0.00137
Cl3 -0.00307 0.00015 -0.00229
Cl4 0.00439 0.00125 0.00119
Cl5 0.00076 0.00027 0.00006
Cl6 -0.00152 -0.00122 0.00057
Cl7 -0.00348 0.00277 0.00651
Cl8 -0.00270 -0.00187 -0.00054
Cl9 -0.00141 -0.00184 -0.00199
Cl10 0.00219 0.00197 -0.00162
Cl11 0.00348 0.00133 0.00156
Cl12 0.00035 0.00367 -0.00068
Cl13 0.00227 0.01075 0.00395
Cl14 -0.00499 0.01185 -0.00331
Cl15 0.00066 -0.00055 -0.00003
Cl16 -0.00100 0.00005 -0.00026
Cl17 -0.00080 -0.00042 -0.00113
Cl18 -0.00072 -0.00023 -0.00221
Cl19 -0.00003 0.00022 -0.00063
Cl20 0.00124 0.00190 -0.00054
Cl21 0.00121 -0.00077 0.00047
Cl22 0.00190 0.00052 0.00082
Cl23 -0.00012 -0.00031 0.00115
Cl24 0.00092 0.00154 0.00039
Cl25 -0.00060 0.00061 -0.00008
Cl26 -0.00866 0.00440 0.00280
Cl27 -0.00011 -0.00030 0.00042
K1 -0.00004 0.00041 -0.00071
K2 -0.00105 -0.00003 -0.00012
K3 0.00082 -0.00044 0.00102
K4 -0.00032 0.00192 -0.00086
Cs1 0.00065 -0.00012 -0.00001
Cs2 -0.00080 0.00226 -0.00015
Cs3 0.01349 -0.03689 -0.00414
Au1 0.00065 0.00001 -0.00029
Au2 0.00001 0.00007 0.00008
Hg1 0.00016 -0.00042 -0.00050
Hg2 0.00181 -0.00006 0.00215
Hg3 -0.00226 0.00032 0.00026
Hg4 -0.00051 0.00046 -0.00011
Hg5 -0.00289 -0.00165 -0.00055
Hg6 -0.00118 -0.00008 -0.00013
Hg7 -0.00148 -0.00029 -0.00134
Hg8 -0.00067 0.00006 0.00006
Hg9 0.00266 0.00059 0.00148

Cs3 moved by 0.00060 -0.01499 -0.00002
Cl1 0.00092 0.00160 -0.00018
Cl2 0.00023 -0.00018 -0.00039
Cl3 -0.00035 -0.00425 0.00271
Cl4 -0.00066 -0.00099 0.00465
Cl5 0.00061 0.00005 -0.00017
Cl6 -0.00130 -0.00084 -0.00049
Cl7 0.00243 -0.00317 -0.00672
Cl8 -0.00279 -0.00199 -0.00040
Cl9 0.00050 -0.00059 0.00004
Cl10 0.00081 0.00052 0.00483
Cl11 0.00369 0.00177 0.00176
Cl12 -0.00009 -0.00042 -0.00012
Cl13 0.00167 -0.00980 -0.00228
Cl14 0.00691 -0.01198 0.00314
Cl15 0.00073 -0.00050 -0.00005
Cl16 -0.00093 -0.00085 0.00071
Cl17 -0.00085 -0.00032 -0.00158
Cl18 -0.00062 0.00003 -0.00216
Cl19 -0.00045 0.00140 0.00024
Cl20 0.00117 0.00209 0.00023
Cl21 0.00133 -0.00074 0.00024
Cl22 0.00199 0.00052 0.00105
Cl23 -0.00026 -0.00026 0.00118
Cl24 0.00031 0.00013 0.00119
Cl25 -0.00053 0.00063 0.00011
Cl26 0.00325 -0.00524 -0.00591
Cl27 -0.00015 -0.00018 0.00061
K1 0.00046 0.00106 -0.00073
K2 -0.00106 -0.00010 -0.00015
K3 0.00081 -0.00054 0.00081
K4 -0.00022 -0.00133 -0.00036
Cs1 0.00057 0.00067 -0.00042
Cs2 -0.00060 -0.00173 0.00025
Cs3 -0.01254 0.03711 0.00294
Au1 0.00008 -0.00044 0.00013
Au2 0.00163 0.00270 -0.00076
Hg1 0.00125 0.00097 -0.00095
Hg2 -0.00092 0.00010 -0.00009
Hg3 -0.00223 0.00020 -0.00034
Hg4 -0.00052 0.00010 0.00056
Hg5 0.00144 -0.00089 0.00036
Hg6 -0.00346 -0.00232 -0.00203
Hg7 0.00099 -0.00055 -0.00023
Hg8 -0.00034 -0.00001 -0.00034
Hg9 -0.00289 -0.00144 -0.00089

Cs3 moved by -0.00184 -0.00302 0.01458
Cl1 0.00019 0.00044 0.00176
Cl2 0.00111 0.00040 -0.00267
Cl3 0.00008 -0.00511 0.00499
Cl4 -0.00257 -0.00169 0.00804
Cl5 0.00046 0.00006 -0.00068
Cl6 -0.00163 -0.00060 -0.00028
Cl7 -0.00481 0.00569 0.01053
Cl8 -0.00311 -0.00226 -0.00126
Cl9 -0.00033 -0.00123 0.00006
Cl10 -0.00141 -0.00327 0.01688
Cl11 0.00346 0.00185 0.00163
Cl12 -0.00049 0.00076 0.00166
Cl13 0.00217 0.00170 0.00146
Cl14 0.00355 -0.00483 0.00135
Cl15 0.00041 -0.00054 -0.00077
Cl16 -0.00055 -0.00068 0.00137
Cl17 -0.00079 -0.00013 -0.00219
Cl18 -0.00075 -0.00021 -0.00214
Cl19 -0.00007 0.00005 -0.00093
Cl20 0.00127 0.00161 -0.00043
Cl21 0.00203 -0.00072 -0.00139
Cl22 0.00164 0.00037 0.00025
Cl23 -0.00020 -0.00010 0.00032
Cl24 0.00013 0.00001 0.00164
Cl25 -0.00070 0.00061 -0.00083
Cl26 -0.00618 0.00321 0.00182
Cl27 -0.00026 -0.00044 -0.00012
K1 -0.00023 0.00076 0.00039
K2 -0.00104 -0.00012 0.00079
K3 0.00095 -0.00049 0.00183
K4 -0.00054 -0.00025 -0.00093
Cs1 0.00011 0.00054 0.00076
Cs2 -0.00115 -0.00020 -0.00067
Cs3 0.00725 0.00308 -0.04546
Au1 0.00039 -0.00042 -0.00007
Au2 0.00383 0.00307 0.00061
Hg1 0.00296 0.00208 0.00273
Hg2 0.00229 0.00107 0.00413
Hg3 -0.00217 0.00064 0.00151
Hg4 -0.00048 0.00019 0.00229
Hg5 -0.00067 -0.00191 -0.00176
Hg6 -0.00200 -0.00184 -0.00212
Hg7 -0.00193 -0.00119 -0.00583
Hg8 -0.00059 -0.00034 0.00192
Hg9 0.00036 0.00039 -0.00019

Cs3 moved by 0.00184 0.00302 -0.01458
Cl1 0.00095 -0.00105 -0.00130
Cl2 -0.00032 -0.00025 0.00091
Cl3 -0.00360 0.00113 -0.00470
Cl4 0.00648 0.00204 -0.00226
Cl5 0.00091 0.00025 0.00057
Cl6 -0.00119 -0.00145 0.00037
Cl7 0.00386 -0.00640 -0.01106
Cl8 -0.00239 -0.00160 0.00032
Cl9 -0.00058 -0.00114 -0.00203
Cl10 0.00432 0.00552 -0.01274
Cl11 0.00371 0.00125 0.00168
Cl12 0.00078 0.00249 -0.00243
Cl13 0.00165 -0.00134 -0.00005
Cl14 -0.00198 0.00517 -0.00174
Cl15 0.00098 -0.00051 0.00069
Cl16 -0.00139 -0.00014 -0.00091
Cl17 -0.00086 -0.00062 -0.00052
Cl18 -0.00059 0.00001 -0.00223
Cl19 -0.00040 0.00158 0.00053
Cl20 0.00114 0.00238 0.00012
Cl21 0.00052 -0.00079 0.00209
Cl22 0.00224 0.00067 0.00162
Cl23 -0.00018 -0.00046 0.00201
Cl24 0.00110 0.00167 -0.00007
Cl25 -0.00043 0.00064 0.00085
Cl26 0.00094 -0.00410 -0.00507
Cl27 0.00000 -0.00004 0.00115
K1 0.00066 0.00071 -0.00183
K2 -0.00108 -0.00001 -0.00106
K3 0.00067 -0.00049 0.00001
K4 0.00001 0.00083 -0.00030
Cs1 0.00110 0.00002 -0.00118
Cs2 -0.00026 0.00074 0.00081
Cs3 -0.00599 -0.00241 0.04441
Au1 0.00034 0.00000 -0.00008
Au2 -0.00225 -0.00032 -0.00132
Hg1 -0.00151 -0.00150 -0.00413
Hg2 -0.00142 -0.00105 -0.00208
Hg3 -0.00233 -0.00013 -0.00159
Hg4 -0.00055 0.00037 -0.00185
Hg5 -0.00083 -0.00062 0.00155
Hg6 -0.00262 -0.00053 0.00000
Hg7 0.00146 0.00037 0.00429
Hg8 -0.00041 0.00038 -0.00220
Hg9 -0.00063 -0.00126 0.00074

Au1 moved by 0.01500 -0.00004 0.00002
Cl1 0.00043 -0.00018 0.00047
Cl2 0.00007 0.00007 -0.00042
Cl3 -0.00172 -0.00211 0.00023
Cl4 0.00195 0.00012 0.00305
Cl5 0.00054 0.00023 -0.00018
Cl6 0.06597 0.06663 -0.00625
Cl7 -0.00052 -0.00018 0.00001
Cl8 -0.00182 -0.00273 -0.00035
Cl9 -0.00051 -0.00112 -0.00105
Cl10 0.00197 0.00039 0.00155
Cl11 0.00357 0.00152 0.00166
Cl12 0.00014 0.00069 0.00036
Cl13 0.00097 -0.00034 -0.00100
Cl14 0.00143 0.00057 0.00000
Cl15 0.00021 -0.00067 -0.00032
Cl16 -0.00142 -0.00043 0.00039
Cl17 -0.00069 -0.00044 -0.00126
Cl18 0.00557 -0.00070 -0.00070
Cl19 -0.00039 0.00070 -0.00002
Cl20 0.06988 0.06825 -0.00980
Cl21 0.00120 -0.00127 0.00086
Cl22 0.00154 0.00056 0.00101
Cl23 0.00513 -0.00047 0.00291
Cl24 0.00054 0.00082 0.00092
Cl25 -0.00296 0.00010 -0.00284
Cl26 -0.00303 -0.00062 -0.00181
Cl27 0.00003 -0.00020 0.00081
K1 0.00010 0.00059 -0.00052
K2 -0.00125 0.00039 -0.00006
K3 0.00321 -0.00134 0.00318
K4 0.00168 -0.00030 0.00108
Cs1 0.00195 0.00126 0.00004
Cs2 -0.00077 0.00019 0.00009
Cs3 0.00058 0.00044 -0.00037
Au1 -0.14839 -0.12786 0.02202
Au2 0.00087 0.00143 -0.00037
Hg1 -0.00318 0.00520 -0.00002
Hg2 0.00064 0.00000 0.00095
Hg3 -0.00166 0.00034 -0.00143
Hg4 -0.00010 0.00040 0.00014
Hg5 -0.00001 -0.00127 -0.00256
Hg6 -0.00217 -0.00119 -0.00112
Hg7 0.00015 -0.00030 -0.00099
Hg8 0.00152 -0.00428 -0.00496
Hg9 -0.00126 -0.00288 -0.00331

Au1 moved by -0.01500 0.00004 -0.00002
Cl1 0.00071 -0.00043 -0.00001
Cl2 0.00072 0.00009 -0.00135
Cl3 -0.00165 -0.00202 0.00028
Cl4 0.00174 0.00016 0.00279
Cl5 0.00083 0.00009 0.00008
Cl6 -0.06678 -0.06482 0.00595
Cl7 -0.00056 -0.00021 -0.00005
Cl8 -0.00367 -0.00112 -0.00058
Cl9 -0.00040 -0.00124 -0.00091
Cl10 0.00102 0.00204 0.00167
Cl11 0.00360 0.00158 0.00165
Cl12 0.00012 0.00257 -0.00116
Cl13 0.00286 0.00074 0.00245
Cl14 0.00007 -0.00020 -0.00036
Cl15 0.00118 -0.00038 0.00024
Cl16 -0.00048 -0.00037 0.00005
Cl17 -0.00096 -0.00031 -0.00145
Cl18 -0.00679 0.00045 -0.00368
Cl19 -0.00009 0.00093 -0.00037
Cl20 -0.06950 -0.06819 0.01014
Cl21 0.00135 -0.00026 -0.00015
Cl22 0.00234 0.00049 0.00087
Cl23 -0.00563 -0.00006 -0.00061
Cl24 0.00069 0.00086 0.00065
Cl25 0.00183 0.00112 0.00283
Cl26 -0.00216 -0.00030 -0.00141
Cl27 -0.00029 -0.00028 0.00023
K1 0.00032 0.00088 -0.00091
K2 -0.00087 -0.00052 -0.00021
K3 -0.00152 0.00037 -0.00129
K4 -0.00226 0.00088 -0.00234
Cs1 -0.00073 -0.00071 -0.00046
Cs2 -0.00064 0.00034 0.00003
Cs3 0.00072 -0.00013 -0.00053
Au1 0.14926 0.12748 -0.02261
Au2 0.00075 0.00133 -0.00033
Hg1 0.00461 -0.00463 -0.00141
Hg2 0.00025 0.00003 0.00112
Hg3 -0.00283 0.00018 0.00134
Hg4 -0.00093 0.00016 0.00030
Hg5 -0.00147 -0.00125 0.00239
Hg6 -0.00246 -0.00119 -0.00102
Hg7 -0.00062 -0.00053 -0.00057
Hg8 -0.00277 0.00457 0.00507
Hg9 0.00108 0.00183 0.00364

Au1 moved by -0.00060 0.01499 0.00002
Cl1 0.00078 0.00019 -0.00008
Cl2 0.00052 0.00061 -0.00112
Cl3 -0.00171 -0.00211 0.00033
Cl4 0.00186 0.00014 0.00308
Cl5 0.00080 0.00022 0.00012
Cl6 0.06371 0.09347 -0.00863
Cl7 -0.00049 -0.00016 0.00016
Cl8 -0.00237 -0.00278 -0.00071
Cl9 -0.00036 -0.00107 -0.00081
Cl10 0.00173 0.00070 0.00124
Cl11 0.00361 0.00155 0.00181
Cl12 0.00035 0.00043 -0.00042
Cl13 0.00505 0.00160 0.00377
Cl14 0.00106 0.00042 0.00030
Cl15 0.00040 -0.00063 -0.00028
Cl16 -0.00171 -0.00049 0.00056
Cl17 -0.00078 -0.00038 -0.00120
Cl18 -0.00520 0.00028 -0.00362
Cl19 -0.00048 0.00067 0.00026
Cl20 0.06534 0.09458 -0.01466
Cl21 0.00129 -0.00154 0.00035
Cl22 0.00115 0.00037 0.00150
Cl23 -0.00427 0.00017 -0.00017
Cl24 0.00047 0.00077 0.00113
Cl25 0.00286 0.00163 0.00514
Cl26 -0.00286 -0.00061 -0.00178
Cl27 -0.00007 -0.00027 0.00096
K1 0.00020 0.00067 -0.00098
K2 -0.00120 0.00018 -0.00018
K3 0.00152 -0.00193 0.00213
K4 0.00060 -0.00087 0.00091
Cs1 0.00190 0.00192 0.00042
Cs2 -0.00070 0.00018 -0.00030
Cs3 0.00055 0.00037 -0.00064
Au1 -0.12176 -0.19647 0.01214
Au2 0.00087 0.00150 -0.00035
Hg1 -0.00092 0.00543 0.00044
Hg2 0.00044 -0.00012 0.00068
Hg3 -0.00172 0.00060 -0.00199
Hg4 -0.00017 0.00036 0.00002
Hg5 0.00045 -0.00109 -0.00331
Hg6 -0.00228 -0.00129 -0.00143
Hg7 0.00009 -0.00034 -0.00104
Hg8 -0.00502 0.00159 0.00244
Hg9 -0.00353 0.00157 0.00381

Au1 moved by 0.00060 -0.01499 -0.00002
Cl1 0.00036 -0.00081 0.00054
Cl2 0.00028 -0.00045 -0.00065
Cl3 -0.00166 -0.00201 0.00018
Cl4 0.00183 0.00014 0.00276
Cl5 0.00058 0.00009 -0.00022
Cl6 -0.06186 -0.09113 0.00816
Cl7 -0.00059 -0.00023 -0.00021
Cl8 -0.00311 -0.00110 -0.00020
Cl9 -0.00055 -0.00130 -0.00115
Cl10 0.00124 0.00175 0.00196
Cl11 0.00356 0.00154 0.00150
Cl12 -0.00008 0.00285 -0.00040
Cl13 -0.00127 -0.00121 -0.00241
Cl14 0.00045 -0.00005 -0.00067
Cl15 0.00099 -0.00042 0.00020
Cl16 -0.00019 -0.00031 -0.00012
Cl17 -0.00087 -0.00037 -0.00151
Cl18 0.00385 -0.00045 -0.00074
Cl19 0.00000 0.00096 -0.00065
Cl20 -0.06765 -0.09496 0.01530
Cl21 0.00124 0.00002 0.00037
Cl22 0.00272 0.00068 0.00037
Cl23 0.00391 -0.00074 0.00249
Cl24 0.00076 0.00090 0.00044
Cl25 -0.00399 -0.00042 -0.00507
Cl26 -0.00233 -0.00031 -0.00144
Cl27 -0.00019 -0.00021 0.00007
K1 0.00022 0.00080 -0.00046
K2 -0.00092 -0.00031 -0.00009
K3 0.00011 0.00096 -0.00029
K4 -0.00114 0.00145 -0.00215
Cs1 -0.00069 -0.00137 -0.00085
Cs2 -0.00071 0.00035 0.00042
Cs3 0.00075 -0.00005 -0.00027
Au1 0.12260 0.19610 -0.01268
Au2 0.00075 0.00126 -0.00035
Hg1 0.00234 -0.00486 -0.00187
Hg2 0.00045 0.00015 0.00139
Hg3 -0.00277 -0.00009 0.00189
Hg4 -0.00086 0.00020 0.00042
Hg5 -0.00193 -0.00142 0.00314
Hg6 -0.00234 -0.00109 -0.00071
Hg7 -0.00057 -0.00048 -0.00052
Hg8 0.00379 -0.00140 -0.00247
Hg9 0.00347 -0.00266 -0.00351

Au1 moved by -0.00184 -0.00302 0.01458
Cl1 0.00079 -0.00046 0.00002
Cl2 0.00070 0.00011 -0.00123
Cl3 -0.00168 -0.00204 0.00029
Cl4 0.00185 0.00015 0.00291
Cl5 0.00070 0.00012 -0.00006
Cl6 -0.02872 -0.03654 0.01677
Cl7 -0.00057 -0.00019 -0.00007
Cl8 -0.00296 -0.00118 -0.00031
Cl9 -0.00045 -0.00124 -0.00098
Cl10 0.00140 0.00203 0.00186
Cl11 0.00358 0.00155 0.00164
Cl12 0.00024 0.00106 -0.00027
Cl13 0.00444 0.00165 0.00423
Cl14 0.00114 -0.00004 0.00002
Cl15 0.00104 -0.00044 0.00021
Cl16 -0.00100 -0.00037 0.00020
Cl17 -0.00081 -0.00038 -0.00141
Cl18 -0.00478 0.00025 -0.00340
Cl19 -0.00018 0.00091 -0.00027
Cl20 -0.03084 -0.04046 0.01865
Cl21 0.00141 -0.00138 0.00028
Cl22 0.00179 0.00055 0.00088
Cl23 -0.00373 -0.00018 -0.00016
Cl24 0.00069 0.00087 0.00067
Cl25 0.00395 0.00269 0.00732
Cl26 -0.00229 -0.00034 -0.00138
Cl27 -0.00007 -0.00016 0.00028
K1 0.00027 0.00079 -0.00070
K2 -0.00093 -0.00025 -0.00012
K3 0.00197 0.00041 0.00111
K4 0.00021 0.00123 -0.00089
Cs1 -0.00007 -0.00074 0.00000
Cs2 -0.00068 0.00037 0.00013
Cs3 0.00076 -0.00012 -0.00045
Au1 0.06645 0.06923 -0.05136
Au2 0.00077 0.00134 -0.00034
Hg1 0.00187 -0.00242 -0.00102
Hg2 0.00040 -0.00001 0.00111
Hg3 -0.00247 0.00013 0.00023
Hg4 -0.00084 0.00024 0.00015
Hg5 -0.00175 -0.00181 0.00061
Hg6 -0.00236 -0.00117 -0.00103
Hg7 -0.00050 -0.00043 -0.00087
Hg8 -0.00648 0.00449 0.00346
Hg9 -0.00227 0.00219 0.00330

Au1 moved by 0.00184 0.00302 -0.01458
Cl1 0.00034 -0.00015 0.00043
Cl2 0.00010 0.00005 -0.00053
Cl3 -0.00168 -0.00208 0.00022
Cl4 0.00184 0.00013 0.00293
Cl5 0.00067 0.00020 -0.00004
Cl6 0.02637 0.03504 -0.01616
Cl7 -0.00050 -0.00020 0.00003
Cl8 -0.00253 -0.00268 -0.00062
Cl9 -0.00046 -0.00113 -0.00098
Cl10 0.00159 0.00040 0.00135
Cl11 0.00359 0.00154 0.00168
Cl12 0.00003 0.00220 -0.00055
Cl13 -0.00067 -0.00128 -0.00283
Cl14 0.00037 0.00043 -0.00041
Cl15 0.00034 -0.00061 -0.00029
Cl16 -0.00092 -0.00043 0.00024
Cl17 -0.00084 -0.00037 -0.00130
Cl18 0.00343 -0.00045 -0.00096
Cl19 -0.00030 0.00072 -0.00012
Cl20 0.03256 0.04361 -0.01942
Cl21 0.00114 -0.00016 0.00044
Cl22 0.00210 0.00050 0.00100
Cl23 0.00334 -0.00037 0.00247
Cl24 0.00054 0.00080 0.00090
Cl25 -0.00499 -0.00141 -0.00721
Cl26 -0.00290 -0.00058 -0.00184
Cl27 -0.00019 -0.00032 0.00075
K1 0.00015 0.00068 -0.00073
K2 -0.00119 0.00013 -0.00015
K3 -0.00030 -0.00139 0.00073
K4 -0.00077 -0.00065 -0.00033
Cs1 0.00128 0.00129 -0.00043
Cs2 -0.00073 0.00016 -0.00001
Cs3 0.00054 0.00044 -0.00045
Au1 -0.06540 -0.06941 0.05108
Au2 0.00085 0.00142 -0.00036
Hg1 -0.00044 0.00299 -0.00041
Hg2 0.00048 0.00004 0.00096
Hg3 -0.00204 0.00038 -0.00033
Hg4 -0.00019 0.00032 0.00029
Hg5 0.00030 -0.00070 -0.00080
Hg6 -0.00226 -0.00121 -0.00111
Hg7 0.00002 -0.00039 -0.00069
Hg8 0.00510 -0.00422 -0.00352
Hg9 0.00224 -0.00329 -0.00293

Au2 moved by 0.01500 -0.00004 0.00002
Cl1 0.00049 -0.00134 0.00104
Cl2 0.00014 0.00011 -0.00050
Cl3 0.06529 0.06846 -0.01666
Cl4 0.00843 -0.00068 0.00465
Cl5 -0.00117 -0.00041 -0.00235
Cl6 -0.00149 -0.00104 0.00020
Cl7 0.00391 -0.00062 0.00118
Cl8 -0.00276 -0.00196 -0.00041
Cl9 -0.00006 -0.00180 -0.00113
Cl10 0.00145 0.00127 0.00153
Cl11 0.00441 0.00064 0.00149
Cl12 -0.00005 0.00172 -0.00006
Cl13 0.00153 0.00006 0.00059
Cl14 0.00026 0.00017 -0.00006
Cl15 0.00088 -0.00048 0.00035
Cl16 -0.00036 -0.00023 0.00058
Cl17 -0.00128 -0.00034 -0.00137
Cl18 -0.00056 -0.00012 -0.00201
Cl19 -0.00051 -0.00018 0.00048
Cl20 0.00115 0.00195 -0.00015
Cl21 0.00108 -0.00080 0.00058
Cl22 0.00207 0.00048 0.00108
Cl23 -0.00015 -0.00026 0.00126
Cl24 0.06336 0.06532 -0.01185
Cl25 -0.00068 0.00070 -0.00007
Cl26 -0.00346 -0.00112 -0.00326
Cl27 -0.00053 -0.00037 0.00032
K1 0.00304 0.00015 0.00195
K2 -0.00111 0.00008 -0.00019
K3 0.00070 -0.00065 0.00102
K4 -0.00035 0.00055 -0.00060
Cs1 0.00055 0.00020 -0.00030
Cs2 0.00044 0.00101 0.00042
Cs3 0.00464 -0.00049 0.00309
Au1 0.00042 -0.00015 -0.00010
Au2 -0.14310 -0.12730 0.03081
Hg1 0.00088 0.00028 -0.00087
Hg2 0.00158 -0.00307 -0.00214
Hg3 -0.00184 0.00037 -0.00029
Hg4 0.00044 0.00039 -0.00151
Hg5 -0.00004 -0.00125 -0.00239
Hg6 -0.00595 0.00363 0.00019
Hg7 -0.00162 -0.00251 -0.00418
Hg8 -0.00033 -0.00003 -0.00032
Hg9 0.00024 -0.00034 -0.00005

Au2 moved by -0.01500 0.00004 -0.00002
Cl1 0.00066 0.00071 -0.00058
Cl2 0.00065 0.00003 -0.00125
Cl3 -0.06698 -0.06889 0.01624
Cl4 -0.00488 0.00102 0.00119
Cl5 0.00254 0.00074 0.00228
Cl6 -0.00133 -0.00101 -0.00012
Cl7 -0.00490 0.00020 -0.00120
Cl8 -0.00274 -0.00191 -0.00053
Cl9 -0.00085 -0.00055 -0.00082
Cl10 0.00155 0.00117 0.00169
Cl11 0.00276 0.00244 0.00182
Cl12 0.00033 0.00153 -0.00075
Cl13 0.00227 0.00032 0.00083
Cl14 0.00126 0.00021 -0.00029
Cl15 0.00050 -0.00057 -0.00044
Cl16 -0.00154 -0.00057 -0.00013
Cl17 -0.00036 -0.00041 -0.00136
Cl18 -0.00079 -0.00008 -0.00237
Cl19 0.00003 0.00183 -0.00088
Cl20 0.00126 0.00205 -0.00016
Cl21 0.00146 -0.00071 0.00012
Cl22 0.00182 0.00056 0.00078
Cl23 -0.00023 -0.00031 0.00107
Cl24 -0.06374 -0.06723 0.01415
Cl25 -0.00045 0.00054 0.00010
Cl26 -0.00175 0.00017 0.00002
Cl27 0.00026 -0.00011 0.00071
K1 -0.00271 0.00131 -0.00347
K2 -0.00101 -0.00021 -0.00008
K3 0.00093 -0.00033 0.00082
K4 -0.00018 0.00004 -0.00062
Cs1 0.00067 0.00036 -0.00012
Cs2 -0.00185 -0.00048 -0.00029
Cs3 -0.00321 0.00082 -0.00388
Au1 0.00030 -0.00027 -0.00006
Au2 0.14457 0.12995 -0.03130
Hg1 0.00055 0.00028 -0.00056
Hg2 -0.00054 0.00292 0.00392
Hg3 -0.00265 0.00014 0.00022
Hg4 -0.00148 0.00017 0.00198
Hg5 -0.00144 -0.00129 0.00215
Hg6 0.00132 -0.00601 -0.00233
Hg7 0.00108 0.00185 0.00286
Hg8 -0.00068 0.00008 0.00004
Hg9 -0.00050 -0.00052 0.00062

Au2 moved by -0.00060 0.01499 0.00002
Cl1 0.00074 -0.00156 0.00024
Cl2 0.00045 0.00059 -0.00097
Cl3 0.06714 0.09998 -0.02311
Cl4 -0.00297 0.00048 0.00120
Cl5 0.00417 0.00146 0.00459
Cl6 -0.00155 -0.00106 0.00041
Cl7 -0.00446 0.00022 -0.00123
Cl8 -0.00273 -0.00194 -0.00028
Cl9 -0.00005 -0.00179 -0.00118
Cl10 0.00157 0.00133 0.00172
Cl11 0.00396 0.00044 0.00131
Cl12 0.00026 0.00209 -0.00064
Cl13 0.00172 0.00006 0.00064
Cl14 -0.00007 0.00003 0.00030
Cl15 0.00080 -0.00056 0.00053
Cl16 -0.00052 -0.00030 0.00088
Cl17 -0.00188 -0.00055 -0.00079
Cl18 -0.00065 -0.00012 -0.00200
Cl19 -0.00008 -0.00035 -0.00027
Cl20 0.00118 0.00195 -0.00007
Cl21 0.00099 -0.00083 0.00086
Cl22 0.00202 0.00052 0.00112
Cl23 -0.00012 -0.00024 0.00141
Cl24 0.06109 0.09561 -0.01644
Cl25 -0.00047 0.00072 0.00023
Cl26 -0.00007 0.00061 0.00132
Cl27 -0.00034 -0.00034 0.00039
K1 0.00109 -0.00066 0.00069
K2 -0.00112 0.00010 -0.00036
K3 0.00078 -0.00058 0.00063
K4 -0.00036 0.00043 -0.00079
Cs1 0.00061 0.00021 -0.00066
Cs2 0.00063 0.00177 0.00085
Cs3 0.00154 -0.00109 0.00103
Au1 0.00041 -0.00009 -0.00008
Au2 -0.12262 -0.20307 0.03084
Hg1 0.00077 0.00019 -0.00112
Hg2 -0.00338 0.00125 0.00274
Hg3 -0.00195 0.00030 -0.00035
Hg4 0.00036 0.00087 -0.00236
Hg5 0.00018 -0.00107 -0.00346
Hg6 -0.00420 0.00391 0.00034
Hg7 -0.00256 0.00154 0.00258
Hg8 -0.00048 -0.00014 -0.00062
Hg9 0.00016 -0.00033 -0.00007

Au2 moved by 0.00060 -0.01499 -0.00002
Cl1 0.00040 0.00092 0.00024
Cl2 0.00034 -0.00044 -0.00078
Cl3 -0.06575 -0.09946 0.02208
Cl4 0.00666 -0.00023 0.00462
Cl5 -0.00280 -0.00113 -0.00475
Cl6 -0.00127 -0.00100 -0.00032
Cl7 0.00336 -0.00059 0.00118
Cl8 -0.00277 -0.00192 -0.00066
Cl9 -0.00084 -0.00059 -0.00076
Cl10 0.00142 0.00111 0.00150
Cl11 0.00321 0.00266 0.00199
Cl12 0.00001 0.00116 -0.00017
Cl13 0.00209 0.00032 0.00078
Cl14 0.00158 0.00034 -0.00065
Cl15 0.00058 -0.00049 -0.00061
Cl16 -0.00138 -0.00050 -0.00042
Cl17 0.00024 -0.00020 -0.00192
Cl18 -0.00069 -0.00008 -0.00237
Cl19 -0.00040 0.00201 -0.00015
Cl20 0.00123 0.00204 -0.00024
Cl21 0.00156 -0.00068 -0.00016
Cl22 0.00186 0.00052 0.00074
Cl23 -0.00026 -0.00033 0.00092
Cl24 -0.06456 -0.09871 0.01927
Cl25 -0.00065 0.00052 -0.00020
Cl26 -0.00510 -0.00155 -0.00450
Cl27 0.00008 -0.00014 0.00064
K1 -0.00069 0.00213 -0.00214
K2 -0.00100 -0.00023 0.00009
K3 0.00084 -0.00040 0.00120
K4 -0.00016 0.00016 -0.00044
Cs1 0.00061 0.00034 0.00024
Cs2 -0.00204 -0.00124 -0.00072
Cs3 -0.00023 0.00141 -0.00192
Au1 0.00031 -0.00033 -0.00007
Au2 0.12414 0.20595 -0.03125
Hg1 0.00066 0.00038 -0.00032
Hg2 0.00448 -0.00138 -0.00092
Hg3 -0.00255 0.00021 0.00028
Hg4 -0.00140 -0.00031 0.00284
Hg5 -0.00166 -0.00147 0.00322
Hg6 -0.00042 -0.00630 -0.00248
Hg7 0.00191 -0.00216 -0.00388
Hg8 -0.00053 0.00019 0.00034
Hg9 -0.00041 -0.00054 0.00063

Au2 moved by -0.00184 -0.00302 0.01458
Cl1 0.00065 -0.00087 0.00021
Cl2 0.00063 0.00001 -0.00111
Cl3 -0.03873 -0.05219 0.02577
Cl4 -0.00265 0.00057 0.00138
Cl5 0.00466 0.00225 0.00580
Cl6 -0.00136 -0.00101 -0.00005
Cl7 -0.00361 0.00007 -0.00092
Cl8 -0.00274 -0.00192 -0.00049
Cl9 -0.00067 -0.00043 -0.00080
Cl10 0.00152 0.00118 0.00163
Cl11 0.00322 0.00249 0.00189
Cl12 0.00034 0.00154 -0.00063
Cl13 0.00215 0.00027 0.00083
Cl14 0.00077 0.00021 -0.00022
Cl15 0.00078 -0.00043 -0.00027
Cl16 -0.00093 -0.00042 -0.00003
Cl17 -0.00098 -0.00033 -0.00153
Cl18 -0.00070 -0.00007 -0.00223
Cl19 -0.00007 0.00038 -0.00035
Cl20 0.00122 0.00202 -0.00013
Cl21 0.00133 -0.00070 0.00027
Cl22 0.00196 0.00052 0.00088
Cl23 -0.00023 -0.00029 0.00110
Cl24 -0.03299 -0.04534 0.02269
Cl25 -0.00055 0.00057 0.00001
Cl26 -0.00025 0.00089 0.00174
Cl27 0.00016 -0.00015 0.00071
K1 0.00142 0.00176 -0.00063
K2 -0.00099 -0.00018 -0.00009
K3 0.00087 -0.00043 0.00091
K4 -0.00019 0.00003 -0.00061
Cs1 0.00064 0.00037 -0.00019
Cs2 -0.00166 -0.00090 0.00012
Cs3 0.00228 0.00100 0.00015
Au1 0.00032 -0.00025 -0.00007
Au2 0.07476 0.09085 -0.06066
Hg1 0.00064 0.00030 -0.00068
Hg2 -0.00358 0.00298 0.00316
Hg3 -0.00255 0.00020 -0.00008
Hg4 -0.00070 0.00010 0.00063
Hg5 -0.00143 -0.00167 0.00088
Hg6 -0.00047 -0.00447 -0.00153
Hg7 -0.00139 0.00192 0.00232
Hg8 -0.00055 0.00002 -0.00008
Hg9 -0.00034 -0.00050 0.00030

Au2 moved by 0.00184 0.00302 -0.01458
Cl1 0.00050 0.00023 0.00027
Cl2 0.00017 0.00013 -0.00065
Cl3 0.03644 0.04946 -0.02488
Cl4 0.00634 -0.00028 0.00444
Cl5 -0.00337 -0.00197 -0.00596
Cl6 -0.00146 -0.00105 0.00013
Cl7 0.00254 -0.00047 0.00089
Cl8 -0.00275 -0.00194 -0.00045
Cl9 -0.00024 -0.00193 -0.00115
Cl10 0.00147 0.00126 0.00159
Cl11 0.00395 0.00060 0.00141
Cl12 -0.00007 0.00171 -0.00017
Cl13 0.00166 0.00011 0.00059
Cl14 0.00076 0.00017 -0.00012
Cl15 0.00061 -0.00062 0.00019
Cl16 -0.00098 -0.00039 0.00049
Cl17 -0.00067 -0.00041 -0.00120
Cl18 -0.00064 -0.00013 -0.00214
Cl19 -0.00040 0.00128 -0.00006
Cl20 0.00119 0.00197 -0.00019
Cl21 0.00121 -0.00081 0.00043
Cl22 0.00192 0.00052 0.00098
Cl23 -0.00015 -0.00028 0.00122
Cl24 0.03335 0.04587 -0.02158
Cl25 -0.00057 0.00067 0.00002
Cl26 -0.00491 -0.00181 -0.00494
Cl27 -0.00042 -0.00033 0.00031
K1 -0.00104 -0.00029 -0.00081
K2 -0.00113 0.00004 -0.00017
K3 0.00076 -0.00055 0.00092
K4 -0.00034 0.00056 -0.00061
Cs1 0.00058 0.00018 -0.00024
Cs2 0.00026 0.00143 0.00001
Cs3 -0.00094 -0.00068 -0.00105
Au1 0.00040 -0.00018 -0.00009
Au2 -0.07339 -0.08832 0.06003
Hg1 0.00078 0.00027 -0.00075
Hg2 0.00475 -0.00313 -0.00128
Hg3 -0.00194 0.00031 0.00001
Hg4 -0.00032 0.00046 -0.00016
Hg5 -0.00007 -0.00087 -0.00110
Hg6 -0.00416 0.00208 -0.00061
Hg7 0.00071 -0.00253 -0.00366
Hg8 -0.00046 0.00003 -0.00020
Hg9 0.00009 -0.00036 0.00027

Hg1 moved by 0.01500 -0.00004 0.00002
Cl1 0.00026 -0.00071 0.00071
Cl2 -0.00010 -0.00038 -0.00020
Cl3 -0.00197 -0.00209 0.00031
Cl4 0.00256 0.00017 0.00444
Cl5 0.00036 0.00006 -0.00025
Cl6 0.00135 0.00110 0.00019
Cl7 -0.00048 -0.00030 -0.00004
Cl8 0.08026 0.05182 0.06736
Cl9 -0.00064 -0.00130 -0.00106
Cl10 0.08598 0.06013 0.06513
Cl11 0.00348 0.00150 0.00162
Cl12 -0.00001 0.00083 0.00070
Cl13 0.00325 0.00016 0.00063
Cl14 0.00227 0.00047 0.00004
Cl15 -0.00114 -0.00060 -0.00061
Cl16 -0.00290 -0.00016 0.00022
Cl17 -0.00015 -0.00059 -0.00021
Cl18 -0.00152 -0.00104 -0.00172
Cl19 -0.00046 0.00097 -0.00008
Cl20 0.00468 0.00381 -0.00037
Cl21 0.00233 -0.00140 0.00062
Cl22 0.00039 0.00094 0.00043
Cl23 -0.00162 -0.00102 0.00137
Cl24 0.00054 0.00085 0.00076
Cl25 0.00076 0.00044 0.00028
Cl26 -0.00467 -0.00085 -0.00220
Cl27 0.00075 -0.00005 0.00075
K1 0.00005 0.00078 -0.00097
K2 -0.00297 -0.00148 0.00211
K3 0.00182 0.00065 0.00141
K4 0.00065 0.00115 0.00016
Cs1 0.00807 -0.00103 -0.00024
Cs2 -0.00087 0.00032 -0.00013
Cs3 -0.00021 -0.00043 0.00164
Au1 -0.00355 -0.00201 0.00025
Au2 0.00098 0.00144 -0.00039
Hg1 -0.17601 -0.11607 -0.13045
Hg2 0.00106 0.00007 0.00079
Hg3 -0.00139 -0.00147 -0.00102
Hg4 0.00175 0.00107 -0.00195
Hg5 0.00039 -0.00326 -0.00152
Hg6 -0.00181 -0.00108 -0.00125
Hg7 0.00251 0.00088 -0.00372
Hg8 -0.00189 0.00414 -0.00192
Hg9 -0.00211 0.00356 -0.00160

Hg1 moved by -0.01500 0.00004 -0.00002
Cl1 0.00088 0.00009 -0.00025
Cl2 0.00090 0.00054 -0.00156
Cl3 -0.00140 -0.00203 0.00020
Cl4 0.00114 0.00011 0.00142
Cl5 0.00102 0.00025 0.00015
Cl6 -0.00416 -0.00316 -0.00011
Cl7 -0.00060 -0.00009 -0.00001
Cl8 -0.08320 -0.05286 -0.06466
Cl9 -0.00027 -0.00107 -0.00089
Cl10 -0.08574 -0.06101 -0.06545
Cl11 0.00370 0.00160 0.00170
Cl12 0.00032 0.00238 -0.00162
Cl13 0.00057 0.00023 0.00080
Cl14 -0.00074 -0.00010 -0.00039
Cl15 0.00254 -0.00045 0.00053
Cl16 0.00095 -0.00065 0.00022
Cl17 -0.00151 -0.00015 -0.00251
Cl18 0.00017 0.00084 -0.00266
Cl19 -0.00002 0.00066 -0.00032
Cl20 -0.00228 0.00018 0.00007
Cl21 0.00013 -0.00010 0.00024
Cl22 0.00353 0.00010 0.00145
Cl23 0.00124 0.00046 0.00097
Cl24 0.00070 0.00083 0.00081
Cl25 -0.00189 0.00080 -0.00026
Cl26 -0.00053 -0.00008 -0.00101
Cl27 -0.00101 -0.00043 0.00029
K1 0.00037 0.00069 -0.00046
K2 0.00087 0.00137 -0.00241
K3 -0.00019 -0.00165 0.00043
K4 -0.00118 -0.00054 -0.00139
Cs1 -0.00684 0.00158 -0.00019
Cs2 -0.00054 0.00022 0.00025
Cs3 0.00150 0.00073 -0.00251
Au1 0.00428 0.00158 -0.00041
Au2 0.00065 0.00132 -0.00031
Hg1 0.17766 0.11716 0.12888
Hg2 -0.00018 -0.00004 0.00128
Hg3 -0.00312 0.00201 0.00094
Hg4 -0.00279 -0.00051 0.00241
Hg5 -0.00184 0.00071 0.00130
Hg6 -0.00281 -0.00130 -0.00089
Hg7 -0.00296 -0.00169 0.00213
Hg8 0.00088 -0.00411 0.00163
Hg9 0.00184 -0.00440 0.00217

Hg1 moved by -0.00060 0.01499 0.00002
Cl1 0.00015 -0.00069 0.00067
Cl2 0.00018 -0.00040 -0.00067
Cl3 -0.00171 -0.00193 0.00007
Cl4 0.00191 0.00020 0.00280
Cl5 0.00056 0.00002 -0.00030
Cl6 -0.00314 -0.00421 -0.00016
Cl7 -0.00059 -0.00034 -0.00032
Cl8 0.05011 0.04243 0.04561
Cl9 -0.00055 -0.00138 -0.00115
Cl10 0.05751 0.05149 0.04709
Cl11 0.00351 0.00154 0.00142
Cl12 -0.00051 0.00323 0.00001
Cl13 0.00155 0.00007 0.00162
Cl14 0.00087 -0.00019 -0.00069
Cl15 0.00030 -0.00032 -0.00017
Cl16 -0.00201 -0.00044 0.00004
Cl17 -0.00080 -0.00037 -0.00137
Cl18 -0.00064 -0.00097 -0.00184
Cl19 -0.00004 0.00087 -0.00069
Cl20 -0.00191 -0.00068 0.00004
Cl21 0.00160 0.00089 0.00004
Cl22 0.00116 0.00071 0.00026
Cl23 0.00033 -0.00137 0.00138
Cl24 0.00071 0.00082 0.00045
Cl25 -0.00099 0.00007 0.00027
Cl26 -0.00277 -0.00024 -0.00171
Cl27 0.00010 -0.00027 0.00007
K1 0.00024 0.00087 -0.00058
K2 -0.00174 -0.00148 0.00077
K3 0.00059 0.00042 0.00045
K4 -0.00078 0.00128 -0.00149
Cs1 0.00223 -0.00177 -0.00178
Cs2 -0.00068 0.00039 0.00025
Cs3 0.00043 -0.00052 0.00115
Au1 0.00545 0.00522 -0.00115
Au2 0.00080 0.00128 -0.00035
Hg1 -0.10877 -0.09637 -0.08872
Hg2 0.00059 0.00024 0.00144
Hg3 -0.00249 -0.00047 0.00145
Hg4 -0.00009 0.00044 0.00016
Hg5 -0.00081 -0.00135 0.00118
Hg6 -0.00222 -0.00109 -0.00072
Hg7 -0.00011 -0.00049 -0.00056
Hg8 0.00066 0.00340 -0.00183
Hg9 0.00181 0.00144 -0.00245

Hg1 moved by 0.00060 -0.01499 -0.00002
Cl1 0.00098 0.00007 -0.00020
Cl2 0.00062 0.00056 -0.00110
Cl3 -0.00166 -0.00219 0.00044
Cl4 0.00178 0.00008 0.00304
Cl5 0.00082 0.00029 0.00020
Cl6 0.00036 0.00209 0.00027
Cl7 -0.00049 -0.00005 0.00027
Cl8 -0.05396 -0.04626 -0.04514
Cl9 -0.00036 -0.00099 -0.00080
Cl10 -0.05661 -0.04952 -0.04551
Cl11 0.00367 0.00155 0.00190
Cl12 0.00074 0.00003 -0.00077
Cl13 0.00226 0.00033 -0.00018
Cl14 0.00066 0.00056 0.00035
Cl15 0.00109 -0.00073 0.00009
Cl16 0.00006 -0.00037 0.00040
Cl17 -0.00085 -0.00038 -0.00134
Cl18 -0.00072 0.00080 -0.00253
Cl19 -0.00044 0.00076 0.00030
Cl20 0.00420 0.00482 -0.00036
Cl21 0.00097 -0.00239 0.00065
Cl22 0.00276 0.00033 0.00162
Cl23 -0.00069 0.00078 0.00095
Cl24 0.00052 0.00085 0.00112
Cl25 -0.00014 0.00116 -0.00027
Cl26 -0.00241 -0.00068 -0.00150
Cl27 -0.00036 -0.00020 0.00096
K1 0.00017 0.00060 -0.00085
K2 -0.00037 0.00138 -0.00108
K3 0.00105 -0.00143 0.00141
K4 0.00024 -0.00067 0.00024
Cs1 -0.00100 0.00233 0.00136
Cs2 -0.00073 0.00014 -0.00013
Cs3 0.00087 0.00083 -0.00202
Au1 -0.00472 -0.00562 0.00099
Au2 0.00082 0.00148 -0.00035
Hg1 0.11071 0.09723 0.08748
Hg2 0.00029 -0.00021 0.00063
Hg3 -0.00202 0.00097 -0.00151
Hg4 -0.00093 0.00013 0.00028
Hg5 -0.00064 -0.00116 -0.00142
Hg6 -0.00241 -0.00129 -0.00143
Hg7 -0.00037 -0.00035 -0.00099
Hg8 -0.00171 -0.00331 0.00159
Hg9 -0.00203 -0.00235 0.00297

Hg1 moved by -0.00184 -0.00302 0.01458
Cl1 0.00108 0.00001 -0.00065
Cl2 0.00087 0.00030 -0.00161
Cl3 -0.00133 -0.00174 -0.00072
Cl4 0.00126 0.00007 0.00062
Cl5 0.00038 -0.00002 -0.00106
Cl6 -0.00200 -0.00090 0.00167
Cl7 -0.00079 -0.00041 -0.00111
Cl8 0.04028 0.02623 0.04369
Cl9 -0.00070 -0.00136 -0.00194
Cl10 0.04361 0.03151 0.04094
Cl11 0.00327 0.00135 0.00037
Cl12 0.00064 0.00283 -0.00003
Cl13 0.00184 0.00168 0.00055
Cl14 0.00059 -0.00050 -0.00050
Cl15 0.00125 -0.00022 -0.00042
Cl16 -0.00050 -0.00091 0.00055
Cl17 -0.00156 -0.00009 -0.00335
Cl18 -0.00015 0.00028 -0.00002
Cl19 0.00052 0.00028 -0.00187
Cl20 0.00043 0.00233 0.00155
Cl21 0.00140 0.00112 0.00185
Cl22 0.00203 0.00015 0.00087
Cl23 0.00021 -0.00012 0.00361
Cl24 0.00089 0.00083 0.00004
Cl25 -0.00085 0.00221 0.00020
Cl26 -0.00147 -0.00009 -0.00189
Cl27 -0.00032 -0.00090 -0.00064
K1 0.00043 0.00083 0.00073
K2 0.00043 -0.00022 0.00435
K3 0.00108 0.00002 0.00022
K4 0.00000 0.00034 -0.00134
Cs1 0.00060 -0.00045 -0.00448
Cs2 -0.00056 0.00023 0.00177
Cs3 0.00165 0.00061 0.00256
Au1 0.00052 0.00008 0.00011
Au2 0.00064 0.00099 -0.00041
Hg1 -0.08022 -0.05552 -0.09483
Hg2 0.00040 0.00045 0.00308
Hg3 -0.00329 0.00273 0.00177
Hg4 -0.00221 -0.00050 0.00449
Hg5 -0.00174 0.00171 0.00031
Hg6 -0.00251 -0.00088 0.00117
Hg7 -0.00264 -0.00188 0.00409
Hg8 -0.00155 -0.00608 -0.00291
Hg9 -0.00189 -0.00640 -0.00138

Hg1 moved by 0.00184 0.00302 -0.01458
Cl1 0.00006 -0.00064 0.00110
Cl2 -0.00007 -0.00014 -0.00014
Cl3 -0.00203 -0.00239 0.00123
Cl4 0.00243 0.00020 0.00524
Cl5 0.00100 0.00033 0.00097
Cl6 -0.00083 -0.00114 -0.00158
Cl7 -0.00028 0.00002 0.00107
Cl8 -0.04446 -0.02910 -0.04437
Cl9 -0.00021 -0.00101 -0.00002
Cl10 -0.04164 -0.02992 -0.03756
Cl11 0.00390 0.00174 0.00294
Cl12 -0.00019 0.00042 -0.00096
Cl13 0.00197 -0.00132 0.00087
Cl14 0.00095 0.00088 0.00015
Cl15 0.00017 -0.00083 0.00035
Cl16 -0.00148 0.00011 -0.00012
Cl17 -0.00010 -0.00066 0.00062
Cl18 -0.00120 -0.00049 -0.00437
Cl19 -0.00100 0.00134 0.00148
Cl20 0.00200 0.00164 -0.00188
Cl21 0.00096 -0.00267 -0.00097
Cl22 0.00190 0.00088 0.00103
Cl23 -0.00058 -0.00043 -0.00126
Cl24 0.00034 0.00085 0.00153
Cl25 -0.00028 -0.00095 -0.00017
Cl26 -0.00375 -0.00084 -0.00134
Cl27 0.00005 0.00041 0.00167
K1 -0.00001 0.00064 -0.00217
K2 -0.00250 0.00012 -0.00460
K3 0.00054 -0.00102 0.00160
K4 -0.00052 0.00027 0.00013
Cs1 0.00062 0.00101 0.00406
Cs2 -0.00085 0.00030 -0.00164
Cs3 -0.00037 -0.00031 -0.00344
Au1 0.00020 -0.00050 -0.00027
Au2 0.00098 0.00176 -0.00029
Hg1 0.08130 0.05599 0.09297
Hg2 0.00048 -0.00042 -0.00102
Hg3 -0.00123 -0.00217 -0.00186
Hg4 0.00114 0.00104 -0.00401
Hg5 0.00030 -0.00428 -0.00051
Hg6 -0.00211 -0.00150 -0.00330
Hg7 0.00221 0.00109 -0.00570
Hg8 0.00054 0.00603 0.00257
Hg9 0.00164 0.00563 0.00200

Hg2 moved by 0.01500 -0.00004 0.00002
Cl1 0.00025 -0.00029 0.00037
Cl2 0.00365 0.00274 -0.00615
Cl3 -0.00038 -0.00225 0.00000
Cl4 -0.00060 0.00023 0.00214
Cl5 0.10773 0.00657 0.06002
Cl6 -0.00158 -0.00102 -0.00012
Cl7 0.10552 0.01121 0.06961
Cl8 -0.00306 -0.00213 -0.00071
Cl9 0.00077 -0.00055 -0.00104
Cl10 0.00139 0.00117 0.00143
Cl11 0.00359 0.00117 0.00206
Cl12 -0.00011 0.00152 -0.00034
Cl13 0.00177 0.00010 0.00052
Cl14 -0.00017 0.00020 -0.00071
Cl15 0.00236 -0.00002 0.00033
Cl16 -0.00072 -0.00053 0.00066
Cl17 -0.00159 -0.00111 -0.00141
Cl18 -0.00069 -0.00012 -0.00225
Cl19 0.00078 -0.00267 -0.00105
Cl20 0.00108 0.00203 -0.00010
Cl21 0.00092 -0.00077 0.00069
Cl22 0.00366 0.00060 0.00137
Cl23 0.00055 -0.00031 0.00254
Cl24 0.00059 0.00109 0.00187
Cl25 -0.00334 0.00077 -0.00096
Cl26 -0.00189 -0.00014 -0.00082
Cl27 -0.00263 0.00046 0.00061
K1 0.00761 0.00054 -0.00224
K2 -0.00016 0.00067 0.00016
K3 -0.00085 -0.00180 0.00423
K4 -0.00037 0.00013 -0.00069
Cs1 0.00047 0.00040 -0.00033
Cs2 0.00103 -0.00178 0.00099
Cs3 -0.00055 0.00148 0.00157
Au1 0.00056 -0.00021 -0.00009
Au2 0.00180 -0.00240 -0.00518
Hg1 0.00133 0.00046 -0.00064
Hg2 -0.22551 -0.01217 -0.11480
Hg3 -0.00102 -0.00338 -0.00360
Hg4 -0.00244 0.00165 -0.00028
Hg5 0.00036 -0.00100 -0.00103
Hg6 -0.00438 0.00016 -0.00248
Hg7 0.00130 -0.00148 -0.00159
Hg8 0.00267 0.00128 -0.00285
Hg9 0.00030 -0.00050 0.00029

Hg2 moved by -0.01500 0.00004 -0.00002
Cl1 0.00089 -0.00032 0.00008
Cl2 -0.00282 -0.00246 0.00406
Cl3 -0.00298 -0.00189 0.00051
Cl4 0.00430 0.00005 0.00370
Cl5 -0.11252 -0.00657 -0.06462
Cl6 -0.00124 -0.00103 0.00020
Cl7 -0.10149 -0.01089 -0.06511
Cl8 -0.00243 -0.00173 -0.00023
Cl9 -0.00168 -0.00182 -0.00091
Cl10 0.00160 0.00127 0.00180
Cl11 0.00358 0.00192 0.00125
Cl12 0.00038 0.00173 -0.00046
Cl13 0.00204 0.00029 0.00091
Cl14 0.00170 0.00017 0.00036
Cl15 -0.00098 -0.00103 -0.00041
Cl16 -0.00120 -0.00027 -0.00022
Cl17 -0.00006 0.00036 -0.00130
Cl18 -0.00065 -0.00008 -0.00213
Cl19 -0.00133 0.00429 0.00064
Cl20 0.00133 0.00196 -0.00021
Cl21 0.00162 -0.00073 0.00001
Cl22 0.00022 0.00045 0.00049
Cl23 -0.00094 -0.00025 -0.00021
Cl24 0.00061 0.00056 -0.00028
Cl25 0.00221 0.00047 0.00098
Cl26 -0.00330 -0.00079 -0.00240
Cl27 0.00235 -0.00093 0.00043
K1 -0.00718 0.00093 0.00080
K2 -0.00196 -0.00080 -0.00044
K3 0.00247 0.00081 -0.00239
K4 -0.00016 0.00046 -0.00054
Cs1 0.00075 0.00015 -0.00009
Cs2 -0.00244 0.00232 -0.00086
Cs3 0.00186 -0.00117 -0.00249
Au1 0.00017 -0.00021 -0.00006
Au2 -0.00032 0.00538 0.00474
Hg1 0.00009 0.00011 -0.00079
Hg2 0.22766 0.01149 0.11689
Hg3 -0.00348 0.00386 0.00351
Hg4 0.00140 -0.00106 0.00074
Hg5 -0.00184 -0.00153 0.00084
Hg6 -0.00022 -0.00255 0.00034
Hg7 -0.00178 0.00066 0.00003
Hg8 -0.00368 -0.00123 0.00257
Hg9 -0.00055 -0.00037 0.00028

Hg2 moved by -0.00060 0.01499 0.00002
Cl1 0.00024 -0.00067 0.00089
Cl2 0.00164 0.00211 -0.00316
Cl3 -0.00123 -0.00235 -0.00002
Cl4 0.00307 -0.00009 0.00334
Cl5 0.00435 0.00416 0.00170
Cl6 -0.00142 -0.00103 0.00003
Cl7 0.00172 0.00380 0.00103
Cl8 -0.00281 -0.00200 -0.00074
Cl9 -0.00038 -0.00096 0.00063
Cl10 0.00144 0.00112 0.00138
Cl11 0.00256 0.00059 0.00197
Cl12 0.00029 0.00163 -0.00076
Cl13 0.00186 0.00007 0.00074
Cl14 0.00085 0.00042 -0.00032
Cl15 -0.00045 -0.00262 -0.00130
Cl16 -0.00101 -0.00027 0.00013
Cl17 0.00127 -0.00272 -0.00084
Cl18 -0.00073 -0.00010 -0.00222
Cl19 -0.00102 0.01081 -0.00073
Cl20 0.00127 0.00221 -0.00028
Cl21 0.00154 -0.00157 -0.00016
Cl22 0.00184 0.00125 -0.00051
Cl23 0.00018 -0.00046 0.00211
Cl24 0.00011 0.00148 0.00100
Cl25 -0.00196 0.00036 -0.00035
Cl26 -0.00288 -0.00087 -0.00232
Cl27 0.00164 0.00061 0.00057
K1 0.00058 0.00101 -0.00113
K2 -0.00076 0.00020 0.00037
K3 0.00035 -0.00071 0.00032
K4 -0.00018 0.00039 -0.00098
Cs1 0.00056 0.00052 0.00027
Cs2 -0.00223 0.00028 -0.00164
Cs3 0.00107 0.00003 0.00057
Au1 0.00034 -0.00035 -0.00014
Au2 -0.00230 0.00273 0.00291
Hg1 0.00074 0.00050 -0.00022
Hg2 -0.00268 -0.03050 -0.00217
Hg3 -0.00636 -0.00290 0.00558
Hg4 -0.00229 0.01141 0.00291
Hg5 -0.00087 -0.00149 0.00023
Hg6 0.00215 0.00168 -0.00681
Hg7 -0.00126 0.00079 0.00014
Hg8 0.00117 0.00177 -0.00224
Hg9 -0.00002 -0.00028 0.00022

Hg2 moved by 0.00060 -0.01499 -0.00002
Cl1 0.00091 0.00006 -0.00045
Cl2 -0.00084 -0.00196 0.00138
Cl3 -0.00211 -0.00170 0.00051
Cl4 0.00065 0.00038 0.00252
Cl5 -0.00278 -0.00362 -0.00164
Cl6 -0.00140 -0.00102 0.00005
Cl7 -0.00292 -0.00413 -0.00114
Cl8 -0.00269 -0.00186 -0.00020
Cl9 -0.00054 -0.00144 -0.00262
Cl10 0.00155 0.00132 0.00185
Cl11 0.00464 0.00251 0.00134
Cl12 -0.00002 0.00162 -0.00004
Cl13 0.00195 0.00032 0.00068
Cl14 0.00068 -0.00005 -0.00002
Cl15 0.00186 0.00159 0.00125
Cl16 -0.00090 -0.00053 0.00032
Cl17 -0.00297 0.00200 -0.00188
Cl18 -0.00062 -0.00009 -0.00216
Cl19 0.00080 -0.01039 0.00021
Cl20 0.00113 0.00178 -0.00003
Cl21 0.00098 0.00007 0.00087
Cl22 0.00207 -0.00023 0.00240
Cl23 -0.00056 -0.00010 0.00022
Cl24 0.00115 0.00020 0.00058
Cl25 0.00081 0.00089 0.00036
Cl26 -0.00231 -0.00006 -0.00090
Cl27 -0.00195 -0.00112 0.00044
K1 -0.00017 0.00041 -0.00029
K2 -0.00137 -0.00032 -0.00065
K3 0.00126 -0.00029 0.00156
K4 -0.00035 0.00020 -0.00024
Cs1 0.00066 0.00003 -0.00070
Cs2 0.00083 0.00029 0.00179
Cs3 0.00026 0.00026 -0.00151
Au1 0.00039 -0.00007 -0.00002
Au2 0.00378 0.00003 -0.00351
Hg1 0.00069 0.00006 -0.00122
Hg2 0.00333 0.03146 0.00418
Hg3 0.00194 0.00346 -0.00573
Hg4 0.00131 -0.01093 -0.00254
Hg5 -0.00062 -0.00104 -0.00043
Hg6 -0.00686 -0.00405 0.00478
Hg7 0.00077 -0.00162 -0.00170
Hg8 -0.00216 -0.00172 0.00197
Hg9 -0.00024 -0.00060 0.00036

Hg2 moved by -0.00184 -0.00302 0.01458
Cl1 0.00124 -0.00049 -0.00108
Cl2 -0.00459 -0.00371 0.00791
Cl3 -0.00184 -0.00150 0.00160
Cl4 0.00238 -0.00038 0.00236
Cl5 0.04956 0.00150 0.03490
Cl6 -0.00111 -0.00082 -0.00096
Cl7 0.04410 0.00361 0.03561
Cl8 -0.00294 -0.00217 -0.00123
Cl9 0.00025 0.00022 -0.00120
Cl10 0.00138 0.00123 0.00045
Cl11 0.00414 0.00170 0.00312
Cl12 0.00076 0.00153 -0.00221
Cl13 0.00140 -0.00014 -0.00046
Cl14 0.00051 0.00031 -0.00093
Cl15 0.00026 0.00095 0.00027
Cl16 -0.00106 -0.00037 -0.00072
Cl17 0.00019 0.00065 0.00062
Cl18 -0.00094 -0.00034 -0.00330
Cl19 -0.00202 0.00083 0.00355
Cl20 0.00149 0.00189 -0.00088
Cl21 0.00169 -0.00042 -0.00013
Cl22 0.00185 -0.00091 -0.00008
Cl23 -0.00098 -0.00011 -0.00160
Cl24 0.00002 0.00051 0.00148
Cl25 0.00155 0.00090 -0.00011
Cl26 -0.00298 -0.00076 -0.00290
Cl27 0.00033 -0.00084 0.00162
K1 0.00084 0.00065 -0.00542
K2 -0.00109 -0.00004 -0.00098
K3 0.00263 -0.00068 0.00371
K4 -0.00023 0.00049 0.00125
Cs1 0.00080 0.00022 0.00142
Cs2 0.00015 -0.00125 -0.00048
Cs3 0.00090 0.00110 0.00241
Au1 0.00026 -0.00053 -0.00008
Au2 -0.00174 0.00334 0.00190
Hg1 0.00039 0.00059 0.00127
Hg2 -0.08198 0.00003 -0.08772
Hg3 -0.00513 0.00633 0.00052
Hg4 -0.00021 -0.00601 -0.00369
Hg5 -0.00079 -0.00100 0.00197
Hg6 -0.00449 -0.00405 -0.00244
Hg7 -0.00077 0.00026 0.00179
Hg8 -0.00415 -0.00230 0.00611
Hg9 -0.00003 0.00000 0.00276

Hg2 moved by 0.00184 0.00302 -0.01458
Cl1 -0.00010 -0.00012 0.00154
Cl2 0.00598 0.00429 -0.01037
Cl3 -0.00154 -0.00262 -0.00110
Cl4 0.00134 0.00066 0.00350
Cl5 -0.04964 -0.00140 -0.03491
Cl6 -0.00170 -0.00124 0.00104
Cl7 -0.04356 -0.00373 -0.03526
Cl8 -0.00256 -0.00170 0.00029
Cl9 -0.00115 -0.00258 -0.00073
Cl10 0.00161 0.00121 0.00277
Cl11 0.00303 0.00139 0.00020
Cl12 -0.00050 0.00172 0.00141
Cl13 0.00241 0.00053 0.00189
Cl14 0.00102 0.00006 0.00059
Cl15 0.00114 -0.00201 -0.00035
Cl16 -0.00085 -0.00043 0.00117
Cl17 -0.00185 -0.00141 -0.00335
Cl18 -0.00040 0.00014 -0.00107
Cl19 0.00151 0.00093 -0.00394
Cl20 0.00091 0.00210 0.00056
Cl21 0.00084 -0.00109 0.00083
Cl22 0.00204 0.00197 0.00195
Cl23 0.00060 -0.00046 0.00395
Cl24 0.00122 0.00117 0.00010
Cl25 -0.00271 0.00034 0.00012
Cl26 -0.00222 -0.00017 -0.00031
Cl27 -0.00063 0.00036 -0.00063
K1 -0.00042 0.00079 0.00400
K2 -0.00102 -0.00008 0.00072
K3 -0.00104 -0.00031 -0.00187
K4 -0.00030 0.00009 -0.00248
Cs1 0.00042 0.00033 -0.00184
Cs2 -0.00157 0.00181 0.00059
Cs3 0.00043 -0.00079 -0.00334
Au1 0.00047 0.00011 -0.00008
Au2 0.00319 -0.00045 -0.00248
Hg1 0.00104 -0.00003 -0.00271
Hg2 0.08231 -0.00071 0.08991
Hg3 0.00069 -0.00591 -0.00057
Hg4 -0.00083 0.00666 0.00418
Hg5 -0.00070 -0.00153 -0.00218
Hg6 -0.00015 0.00165 0.00027
Hg7 0.00027 -0.00108 -0.00335
Hg8 0.00320 0.00238 -0.00644
Hg9 -0.00023 -0.00087 -0.00220

Hg3 moved by 0.01500 -0.00004 0.00002
Cl1 0.00055 -0.00032 -0.00021
Cl2 0.00192 -0.00201 -0.00142
Cl3 -0.00202 -0.00233 0.00043
Cl4 0.00167 0.00007 0.00259
Cl5 -0.00196 0.00096 0.00006
Cl6 -0.00192 -0.00115 0.00010
Cl7 0.00137 -0.00007 0.00027
Cl8 -0.00379 -0.00198 -0.00003
Cl9 -0.00025 -0.00097 -0.00025
Cl10 0.00169 0.00129 0.00186
Cl11 0.00175 0.00139 0.00048
Cl12 -0.00005 0.00149 -0.00060
Cl13 0.00179 0.00022 0.00079
Cl14 0.00071 0.00013 -0.00026
Cl15 0.00019 -0.00139 -0.00005
Cl16 -0.00106 -0.00054 -0.00008
Cl17 0.00125 0.00049 -0.00130
Cl18 -0.00210 -0.00018 -0.00319
Cl19 0.00169 0.00250 -0.00193
Cl20 0.00112 0.00176 0.00143
Cl21 0.00245 0.00072 0.00054
Cl22 0.12576 0.00617 0.07688
Cl23 0.00107 0.00049 0.00134
Cl24 0.00003 0.00053 0.00047
Cl25 -0.00067 0.00012 0.00065
Cl26 -0.00263 -0.00049 -0.00183
Cl27 0.12504 0.00890 0.06863
K1 0.00064 0.00409 0.00106
K2 0.00300 -0.00338 -0.00074
K3 0.00358 -0.00289 0.00127
K4 -0.00064 0.00029 -0.00060
Cs1 0.00025 0.00219 0.00179
Cs2 -0.00182 -0.00036 0.00175
Cs3 0.00057 0.00014 -0.00038
Au1 0.00095 0.00033 -0.00011
Au2 0.00122 0.00169 -0.00055
Hg1 0.00158 0.00009 -0.00171
Hg2 0.00167 -0.00405 -0.00266
Hg3 -0.25848 -0.01223 -0.14228
Hg4 -0.00418 0.00237 0.00040
Hg5 -0.00049 -0.00123 0.00018
Hg6 0.00024 -0.00071 -0.00238
Hg7 0.00008 -0.00029 -0.00036
Hg8 -0.00284 -0.00170 -0.00077
Hg9 0.00108 -0.00018 0.00074

Hg3 moved by -0.01500 0.00004 -0.00002
Cl1 0.00059 -0.00029 0.00066
Cl2 -0.00109 0.00219 -0.00032
Cl3 -0.00135 -0.00179 0.00008
Cl4 0.00202 0.00021 0.00325
Cl5 0.00335 -0.00066 -0.00017
Cl6 -0.00090 -0.00090 -0.00002
Cl7 -0.00245 -0.00033 -0.00031
Cl8 -0.00171 -0.00188 -0.00091
Cl9 -0.00066 -0.00140 -0.00171
Cl10 0.00130 0.00115 0.00136
Cl11 0.00543 0.00171 0.00284
Cl12 0.00032 0.00175 -0.00020
Cl13 0.00202 0.00017 0.00063
Cl14 0.00082 0.00024 -0.00009
Cl15 0.00119 0.00035 -0.00003
Cl16 -0.00085 -0.00026 0.00052
Cl17 -0.00290 -0.00123 -0.00141
Cl18 0.00075 -0.00002 -0.00119
Cl19 -0.00218 -0.00095 0.00173
Cl20 0.00129 0.00223 -0.00172
Cl21 0.00007 -0.00224 0.00016
Cl22 -0.12817 -0.00550 -0.08036
Cl23 -0.00145 -0.00105 0.00099
Cl24 0.00121 0.00114 0.00110
Cl25 -0.00046 0.00112 -0.00062
Cl26 -0.00256 -0.00044 -0.00139
Cl27 -0.11867 -0.00870 -0.06271
K1 -0.00022 -0.00263 -0.00250
K2 -0.00510 0.00324 0.00048
K3 -0.00196 0.00190 0.00056
K4 0.00011 0.00030 -0.00062
Cs1 0.00097 -0.00163 -0.00221
Cs2 0.00042 0.00089 -0.00162
Cs3 0.00073 0.00018 -0.00052
Au1 -0.00022 -0.00075 -0.00005
Au2 0.00041 0.00106 -0.00015
Hg1 -0.00015 0.00048 0.00028
Hg2 -0.00079 0.00413 0.00475
Hg3 0.25363 0.01248 0.14242
Hg4 0.00317 -0.00183 0.00004
Hg5 -0.00099 -0.00130 -0.00038
Hg6 -0.00488 -0.00167 0.00025
Hg7 -0.00056 -0.00053 -0.00120
Hg8 0.00182 0.00174 0.00049
Hg9 -0.00133 -0.00069 -0.00016

Hg3 moved by -0.00060 0.01499 0.00002
Cl1 0.00051 -0.00036 0.00026
Cl2 -0.00054 0.00522 0.00034
Cl3 -0.00177 -0.00244 0.00021
Cl4 0.00191 0.00006 0.00282
Cl5 0.00206 0.00066 -0.00028
Cl6 -0.00146 -0.00129 0.00014
Cl7 -0.00048 0.00029 -0.00130
Cl8 -0.00174 -0.00119 -0.00023
Cl9 -0.00028 -0.00092 -0.00045
Cl10 0.00137 0.00096 0.00059
Cl11 0.00282 0.00149 0.00131
Cl12 0.00028 0.00166 -0.00077
Cl13 0.00186 0.00022 0.00081
Cl14 0.00077 0.00020 -0.00024
Cl15 0.00124 -0.00216 0.00049
Cl16 -0.00101 -0.00043 0.00024
Cl17 -0.00166 -0.00249 -0.00128
Cl18 -0.00097 -0.00002 -0.00249
Cl19 0.00000 0.00317 -0.00094
Cl20 0.00097 0.00245 0.00067
Cl21 0.00114 -0.00313 0.00104
Cl22 0.00361 0.00568 0.00246
Cl23 -0.00077 -0.00184 0.00174
Cl24 0.00064 0.00093 0.00059
Cl25 -0.00048 -0.00122 0.00102
Cl26 -0.00261 -0.00050 -0.00175
Cl27 0.00254 0.00654 0.00270
K1 0.00166 0.00130 0.00031
K2 -0.00294 -0.00003 -0.00116
K3 -0.00072 -0.00055 -0.00038
K4 -0.00033 0.00034 -0.00078
Cs1 0.00162 0.00037 0.00064
Cs2 -0.00103 0.00002 -0.00016
Cs3 0.00062 0.00022 -0.00005
Au1 0.00042 0.00011 -0.00013
Au2 0.00091 0.00141 -0.00037
Hg1 -0.00103 -0.00049 0.00145
Hg2 -0.00329 -0.00318 0.00636
Hg3 -0.00459 -0.02907 -0.00498
Hg4 0.00117 0.01132 -0.00180
Hg5 -0.00071 -0.00122 0.00001
Hg6 -0.00124 -0.00109 -0.00214
Hg7 -0.00032 -0.00029 -0.00044
Hg8 0.00171 0.00985 -0.00438
Hg9 0.00014 -0.00056 0.00027

Hg3 moved by 0.00060 -0.01499 -0.00002
Cl1 0.00063 -0.00025 0.00019
Cl2 0.00119 -0.00442 -0.00200
Cl3 -0.00159 -0.00168 0.00029
Cl4 0.00178 0.00022 0.00302
Cl5 -0.00062 -0.00032 0.00020
Cl6 -0.00136 -0.00076 -0.00006
Cl7 -0.00062 -0.00067 0.00122
Cl8 -0.00380 -0.00271 -0.00074
Cl9 -0.00063 -0.00144 -0.00150
Cl10 0.00162 0.00148 0.00265
Cl11 0.00436 0.00159 0.00201
Cl12 -0.00002 0.00159 -0.00003
Cl13 0.00195 0.00016 0.00061
Cl14 0.00076 0.00018 -0.00011
Cl15 0.00019 0.00109 -0.00056
Cl16 -0.00090 -0.00038 0.00021
Cl17 -0.00003 0.00171 -0.00147
Cl18 -0.00040 -0.00017 -0.00190
Cl19 -0.00047 -0.00154 0.00055
Cl20 0.00144 0.00156 -0.00097
Cl21 0.00147 0.00139 -0.00045
Cl22 0.00051 -0.00457 -0.00046
Cl23 0.00042 0.00130 0.00063
Cl24 0.00060 0.00075 0.00098
Cl25 -0.00070 0.00247 -0.00100
Cl26 -0.00258 -0.00043 -0.00147
Cl27 -0.00303 -0.00709 -0.00180
K1 -0.00121 0.00012 -0.00174
K2 0.00084 -0.00003 0.00091
K3 0.00233 -0.00050 0.00220
K4 -0.00020 0.00024 -0.00045
Cs1 -0.00042 0.00024 -0.00105
Cs2 -0.00037 0.00052 0.00027
Cs3 0.00068 0.00010 -0.00086
Au1 0.00030 -0.00054 -0.00003
Au2 0.00071 0.00134 -0.00033
Hg1 0.00252 0.00109 -0.00291
Hg2 0.00409 0.00314 -0.00422
Hg3 0.00018 0.02922 0.00489
Hg4 -0.00228 -0.01073 0.00234
Hg5 -0.00076 -0.00131 -0.00022
Hg6 -0.00339 -0.00129 -0.00001
Hg7 -0.00016 -0.00052 -0.00112
Hg8 -0.00265 -0.00983 0.00399
Hg9 -0.00039 -0.00031 0.00030

Hg3 moved by -0.00184 -0.00302 0.01458
Cl1 0.00136 -0.00017 -0.00176
Cl2 -0.00093 -0.00061 0.00232
Cl3 -0.00127 -0.00155 -0.00016
Cl4 0.00170 0.00008 0.00205
Cl5 0.00095 -0.00064 0.00094
Cl6 -0.00071 -0.00031 -0.00028
Cl7 -0.00063 -0.00147 -0.00094
Cl8 -0.00296 -0.00288 -0.00098
Cl9 -0.00083 -0.00165 -0.00321
Cl10 0.00136 0.00088 0.00078
Cl11 0.00499 0.00207 0.00165
Cl12 0.00069 0.00150 -0.00201
Cl13 0.00176 -0.00001 -0.00078
Cl14 0.00054 0.00013 -0.00095
Cl15 0.00166 -0.00015 0.00212
Cl16 -0.00106 -0.00053 -0.00048
Cl17 -0.00138 0.00094 -0.00055
Cl18 -0.00083 -0.00027 -0.00295
Cl19 -0.00196 -0.00150 0.00371
Cl20 0.00291 0.00375 -0.00192
Cl21 0.00025 -0.00120 0.00320
Cl22 0.05420 0.00244 0.04121
Cl23 -0.00041 0.00014 0.00126
Cl24 0.00097 0.00083 0.00021
Cl25 0.00041 0.00055 0.00171
Cl26 -0.00292 -0.00061 -0.00270
Cl27 0.05518 0.00341 0.03988
K1 0.00069 0.00170 -0.00089
K2 -0.00075 -0.00084 -0.00266
K3 0.00187 -0.00228 -0.00019
K4 0.00011 -0.00002 0.00126
Cs1 0.00117 0.00167 0.00173
Cs2 0.00046 -0.00016 0.00248
Cs3 0.00073 0.00044 0.00108
Au1 -0.00106 -0.00227 -0.00035
Au2 0.00049 0.00101 -0.00046
Hg1 0.00002 0.00186 0.00097
Hg2 -0.00244 0.00662 0.00166
Hg3 -0.10610 -0.00234 -0.08778
Hg4 -0.00016 -0.00563 -0.00528
Hg5 -0.00074 -0.00081 0.00157
Hg6 -0.00547 -0.00125 0.00360
Hg7 -0.00021 -0.00038 0.00140
Hg8 -0.00112 -0.00021 -0.00228
Hg9 -0.00052 -0.00027 0.00279

Hg3 moved by 0.00184 0.00302 -0.01458
Cl1 -0.00022 -0.00044 0.00221
Cl2 0.00174 0.00068 -0.00409
Cl3 -0.00209 -0.00257 0.00066
Cl4 0.00199 0.00021 0.00379
Cl5 0.00047 0.00095 -0.00101
Cl6 -0.00212 -0.00176 0.00036
Cl7 -0.00046 0.00106 0.00089
Cl8 -0.00256 -0.00099 0.00001
Cl9 -0.00008 -0.00072 0.00124
Cl10 0.00163 0.00156 0.00243
Cl11 0.00221 0.00103 0.00168
Cl12 -0.00042 0.00175 0.00120
Cl13 0.00204 0.00040 0.00221
Cl14 0.00099 0.00024 0.00060
Cl15 -0.00027 -0.00089 -0.00218
Cl16 -0.00085 -0.00028 0.00092
Cl17 -0.00029 -0.00167 -0.00215
Cl18 -0.00053 0.00008 -0.00144
Cl19 0.00118 0.00293 -0.00374
Cl20 -0.00051 0.00023 0.00161
Cl21 0.00229 -0.00029 -0.00246
Cl22 -0.05208 -0.00160 -0.03965
Cl23 0.00004 -0.00071 0.00106
Cl24 0.00027 0.00085 0.00136
Cl25 -0.00154 0.00069 -0.00170
Cl26 -0.00227 -0.00031 -0.00052
Cl27 -0.05400 -0.00358 -0.03901
K1 -0.00027 -0.00027 -0.00057
K2 -0.00139 0.00075 0.00239
K3 -0.00023 0.00126 0.00204
K4 -0.00065 0.00061 -0.00248
Cs1 0.00004 -0.00109 -0.00212
Cs2 -0.00184 0.00069 -0.00235
Cs3 0.00057 -0.00012 -0.00198
Au1 0.00182 0.00188 0.00020
Au2 0.00113 0.00175 -0.00024
Hg1 0.00143 -0.00130 -0.00238
Hg2 0.00327 -0.00646 0.00038
Hg3 0.10224 0.00300 0.08777
Hg4 -0.00084 0.00610 0.00565
Hg5 -0.00074 -0.00172 -0.00177
Hg6 0.00079 -0.00114 -0.00569
Hg7 -0.00027 -0.00045 -0.00295
Hg8 0.00010 0.00028 0.00204
Hg9 0.00029 -0.00060 -0.00221

Hg4 moved by 0.01500 -0.00004 0.00002
Cl1 0.00038 -0.00053 0.00005
Cl2 0.00204 -0.00155 -0.00153
Cl3 -0.00220 -0.00255 0.00205
Cl4 0.00010 0.00000 0.00161
Cl5 0.00032 -0.00022 0.00027
Cl6 -0.00211 -0.00143 -0.00034
Cl7 0.00103 0.00082 0.00033
Cl8 -0.00420 -0.00203 -0.00116
Cl9 -0.00022 -0.00107 -0.00065
Cl10 0.00170 0.00150 0.00250
Cl11 0.00208 0.00145 0.00154
Cl12 0.00006 0.00166 -0.00077
Cl13 0.00190 0.00017 0.00056
Cl14 0.00065 0.00005 -0.00046
Cl15 0.10436 0.00935 0.06145
Cl16 -0.00097 -0.00047 0.00015
Cl17 0.11122 -0.00162 0.06375
Cl18 -0.00081 -0.00014 -0.00243
Cl19 0.00011 0.00206 -0.00067
Cl20 0.00096 0.00174 -0.00003
Cl21 0.00309 0.00104 -0.00133
Cl22 0.00364 0.00134 0.00107
Cl23 0.00139 -0.00006 0.00154
Cl24 0.00000 0.00059 0.00083
Cl25 -0.00325 0.00147 0.00020
Cl26 -0.00268 -0.00045 -0.00153
Cl27 -0.00007 -0.00113 0.00065
K1 0.00287 -0.00183 -0.00034
K2 0.00652 -0.00030 -0.00159
K3 0.00107 0.00267 0.00239
K4 -0.00032 0.00028 -0.00061
Cs1 -0.00061 -0.00035 0.00160
Cs2 -0.00116 0.00224 0.00216
Cs3 0.00022 0.00015 -0.00047
Au1 0.00078 0.00015 -0.00029
Au2 0.00177 0.00229 -0.00023
Hg1 0.00299 0.00079 -0.00204
Hg2 -0.00148 -0.00189 0.00072
Hg3 -0.00593 0.00182 0.00018
Hg4 -0.22535 -0.00853 -0.12390
Hg5 -0.00053 -0.00124 0.00011
Hg6 -0.00105 -0.00155 -0.00225
Hg7 0.00122 -0.00009 -0.00032
Hg8 0.00032 -0.00430 -0.00338
Hg9 0.00014 -0.00030 0.00060

Hg4 moved by -0.01500 0.00004 -0.00002
Cl1 0.00076 -0.00008 0.00041
Cl2 -0.00128 0.00167 -0.00025
Cl3 -0.00116 -0.00157 -0.00156
Cl4 0.00359 0.00028 0.00423
Cl5 0.00105 0.00054 -0.00037
Cl6 -0.00071 -0.00063 0.00042
Cl7 -0.00211 -0.00120 -0.00038
Cl8 -0.00130 -0.00183 0.00022
Cl9 -0.00069 -0.00130 -0.00130
Cl10 0.00130 0.00094 0.00073
Cl11 0.00511 0.00164 0.00177
Cl12 0.00021 0.00159 -0.00003
Cl13 0.00190 0.00021 0.00087
Cl14 0.00088 0.00033 0.00011
Cl15 -0.10847 -0.01116 -0.06608
Cl16 -0.00094 -0.00033 0.00029
Cl17 -0.10689 0.00078 -0.06199
Cl18 -0.00054 -0.00006 -0.00195
Cl19 -0.00053 -0.00046 0.00028
Cl20 0.00145 0.00225 -0.00028
Cl21 -0.00049 -0.00246 0.00181
Cl22 0.00024 -0.00031 0.00080
Cl23 -0.00177 -0.00049 0.00079
Cl24 0.00123 0.00109 0.00074
Cl25 0.00210 -0.00021 -0.00017
Cl26 -0.00251 -0.00048 -0.00169
Cl27 -0.00019 0.00064 0.00038
K1 -0.00245 0.00331 -0.00109
K2 -0.00862 0.00016 0.00132
K3 0.00056 -0.00365 -0.00056
K4 -0.00021 0.00031 -0.00061
Cs1 0.00182 0.00090 -0.00202
Cs2 -0.00025 -0.00172 -0.00204
Cs3 0.00109 0.00017 -0.00043
Au1 -0.00005 -0.00057 0.00013
Au2 -0.00015 0.00047 -0.00047
Hg1 -0.00155 -0.00023 0.00060
Hg2 0.00238 0.00192 0.00134
Hg3 0.00142 -0.00128 -0.00024
Hg4 0.22375 0.00993 0.12470
Hg5 -0.00095 -0.00129 -0.00032
Hg6 -0.00357 -0.00082 0.00011
Hg7 -0.00170 -0.00074 -0.00125
Hg8 -0.00134 0.00431 0.00308
Hg9 -0.00040 -0.00057 -0.00004

Hg4 moved by -0.00060 0.01499 0.00002
Cl1 0.00079 -0.00019 -0.00029
Cl2 -0.00012 0.00389 0.00043
Cl3 -0.00204 -0.00166 0.00141
Cl4 0.00170 0.00024 0.00273
Cl5 0.00126 -0.00180 0.00115
Cl6 -0.00140 -0.00098 -0.00023
Cl7 -0.00174 -0.00252 0.00008
Cl8 -0.00327 -0.00189 -0.00077
Cl9 -0.00070 -0.00151 -0.00245
Cl10 0.00161 0.00145 0.00199
Cl11 0.00526 0.00258 0.00229
Cl12 0.00010 0.00159 -0.00044
Cl13 0.00183 0.00017 0.00048
Cl14 0.00066 0.00014 -0.00028
Cl15 0.00307 0.00380 0.00113
Cl16 -0.00095 -0.00041 0.00006
Cl17 -0.00110 0.00351 -0.00237
Cl18 -0.00063 -0.00017 -0.00235
Cl19 -0.00091 0.00181 0.00207
Cl20 0.00114 0.00163 -0.00019
Cl21 0.00095 0.00155 0.00000
Cl22 0.00137 -0.00168 0.00127
Cl23 -0.00013 0.00000 -0.00011
Cl24 0.00061 0.00049 0.00082
Cl25 0.00062 0.00104 -0.00032
Cl26 -0.00263 -0.00041 -0.00159
Cl27 -0.00014 -0.00170 0.00105
K1 -0.00113 0.00129 -0.00190
K2 -0.00079 -0.00091 -0.00035
K3 0.00226 0.00049 0.00200
K4 -0.00030 0.00034 -0.00009
Cs1 0.00029 -0.00010 -0.00022
Cs2 0.00062 -0.00011 0.00098
Cs3 0.00058 0.00034 -0.00052
Au1 0.00047 -0.00014 -0.00008
Au2 0.00088 0.00194 -0.00040
Hg1 0.00141 0.00045 -0.00130
Hg2 0.00187 0.01134 -0.00292
Hg3 0.00007 0.01130 -0.00356
Hg4 -0.00106 -0.02828 -0.00482
Hg5 -0.00069 -0.00114 0.00016
Hg6 -0.00543 -0.00204 0.00236
Hg7 -0.00008 -0.00063 -0.00074
Hg8 -0.00398 -0.00275 0.00505
Hg9 -0.00020 -0.00036 0.00080

Hg4 moved by 0.00060 -0.01499 -0.00002
Cl1 0.00036 -0.00042 0.00075
Cl2 0.00103 -0.00438 -0.00230
Cl3 -0.00132 -0.00248 -0.00092
Cl4 0.00202 0.00004 0.00313
Cl5 0.00016 0.00210 -0.00125
Cl6 -0.00143 -0.00108 0.00031
Cl7 0.00063 0.00212 -0.00017
Cl8 -0.00222 -0.00195 -0.00018
Cl9 -0.00021 -0.00086 0.00047
Cl10 0.00138 0.00099 0.00123
Cl11 0.00196 0.00055 0.00106
Cl12 0.00016 0.00166 -0.00036
Cl13 0.00197 0.00022 0.00094
Cl14 0.00086 0.00023 -0.00008
Cl15 -0.00148 -0.00487 -0.00113
Cl16 -0.00096 -0.00039 0.00038
Cl17 -0.00062 -0.00433 -0.00044
Cl18 -0.00071 -0.00003 -0.00202
Cl19 0.00030 0.00034 -0.00218
Cl20 0.00126 0.00236 -0.00011
Cl21 0.00157 -0.00307 0.00072
Cl22 0.00254 0.00275 0.00064
Cl23 -0.00023 -0.00057 0.00247
Cl24 0.00063 0.00118 0.00074
Cl25 -0.00181 0.00017 0.00032
Cl26 -0.00256 -0.00051 -0.00163
Cl27 -0.00016 0.00124 -0.00003
K1 0.00156 0.00025 0.00048
K2 -0.00132 0.00071 0.00009
K3 -0.00067 -0.00142 -0.00018
K4 -0.00023 0.00025 -0.00114
Cs1 0.00092 0.00064 -0.00018
Cs2 -0.00201 0.00059 -0.00087
Cs3 0.00072 -0.00001 -0.00038
Au1 0.00026 -0.00028 -0.00008
Au2 0.00075 0.00083 -0.00030
Hg1 0.00002 0.00012 -0.00012
Hg2 -0.00106 -0.01128 0.00509
Hg3 -0.00448 -0.01080 0.00339
Hg4 -0.00008 0.02899 0.00511
Hg5 -0.00079 -0.00138 -0.00036
Hg6 0.00073 -0.00037 -0.00446
Hg7 -0.00042 -0.00020 -0.00082
Hg8 0.00306 0.00287 -0.00541
Hg9 -0.00005 -0.00052 -0.00023

Hg4 moved by -0.00184 -0.00302 0.01458
Cl1 0.00113 -0.00042 -0.00134
Cl2 -0.00118 -0.00011 0.00267
Cl3 0.00029 -0.00003 -0.00110
Cl4 0.00198 -0.00007 0.00231
Cl5 0.00178 -0.00015 0.00182
Cl6 -0.00117 -0.00115 -0.00061
Cl7 -0.00102 -0.00004 0.00001
Cl8 -0.00180 -0.00139 -0.00073
Cl9 -0.00061 -0.00150 -0.00187
Cl10 0.00120 0.00073 -0.00059
Cl11 0.00376 0.00098 0.00155
Cl12 0.00096 0.00170 -0.00255
Cl13 0.00150 0.00002 -0.00041
Cl14 0.00059 0.00014 -0.00095
Cl15 0.04915 0.00318 0.03823
Cl16 -0.00119 -0.00047 -0.00056
Cl17 0.04458 -0.00239 0.03220
Cl18 -0.00086 -0.00017 -0.00314
Cl19 -0.00211 0.00134 0.00346
Cl20 0.00148 0.00231 -0.00059
Cl21 0.00124 -0.00295 0.00355
Cl22 0.00194 0.00178 0.00185
Cl23 -0.00031 -0.00144 0.00023
Cl24 0.00156 0.00190 0.00039
Cl25 -0.00046 -0.00032 0.00100
Cl26 -0.00276 -0.00065 -0.00313
Cl27 0.00042 0.00014 0.00244
K1 0.00089 -0.00061 -0.00206
K2 -0.00057 -0.00050 -0.00393
K3 0.00121 0.00084 0.00085
K4 -0.00016 0.00055 0.00087
Cs1 0.00162 -0.00020 0.00252
Cs2 0.00002 0.00134 0.00180
Cs3 0.00106 -0.00019 0.00161
Au1 0.00021 -0.00047 -0.00017
Au2 -0.00105 -0.00147 -0.00072
Hg1 -0.00182 0.00004 0.00352
Hg2 -0.00008 0.00060 -0.00159
Hg3 -0.00206 -0.00414 -0.00519
Hg4 -0.09175 -0.00222 -0.07936
Hg5 -0.00074 -0.00080 0.00174
Hg6 -0.00332 0.00031 0.00068
Hg7 -0.00086 -0.00019 0.00193
Hg8 -0.00262 0.00653 0.00084
Hg9 -0.00009 -0.00039 0.00256

Hg4 moved by 0.00184 0.00302 -0.01458
Cl1 0.00001 -0.00019 0.00180
Cl2 0.00195 0.00034 -0.00441
Cl3 -0.00366 -0.00407 0.00165
Cl4 0.00174 0.00035 0.00356
Cl5 -0.00040 0.00046 -0.00191
Cl6 -0.00165 -0.00091 0.00068
Cl7 -0.00007 -0.00034 -0.00005
Cl8 -0.00371 -0.00248 -0.00022
Cl9 -0.00030 -0.00087 -0.00008
Cl10 0.00179 0.00172 0.00383
Cl11 0.00344 0.00212 0.00180
Cl12 -0.00070 0.00154 0.00176
Cl13 0.00230 0.00036 0.00183
Cl14 0.00093 0.00024 0.00060
Cl15 -0.04930 -0.00456 -0.03842
Cl16 -0.00072 -0.00032 0.00101
Cl17 -0.04477 0.00171 -0.03482
Cl18 -0.00048 -0.00003 -0.00123
Cl19 0.00162 0.00029 -0.00389
Cl20 0.00092 0.00167 0.00028
Cl21 0.00157 0.00161 -0.00315
Cl22 0.00195 -0.00076 0.00001
Cl23 -0.00006 0.00090 0.00211
Cl24 -0.00031 -0.00020 0.00119
Cl25 -0.00070 0.00157 -0.00101
Cl26 -0.00242 -0.00028 -0.00009
Cl27 -0.00068 -0.00063 -0.00142
K1 -0.00049 0.00212 0.00061
K2 -0.00151 0.00034 0.00369
K3 0.00041 -0.00178 0.00101
K4 -0.00036 0.00004 -0.00210
Cs1 -0.00043 0.00075 -0.00294
Cs2 -0.00142 -0.00083 -0.00171
Cs3 0.00025 0.00051 -0.00251
Au1 0.00052 0.00005 0.00001
Au2 0.00264 0.00418 0.00001
Hg1 0.00330 0.00053 -0.00498
Hg2 0.00098 -0.00060 0.00362
Hg3 -0.00246 0.00472 0.00518
Hg4 0.09056 0.00283 0.08009
Hg5 -0.00074 -0.00173 -0.00194
Hg6 -0.00133 -0.00267 -0.00284
Hg7 0.00035 -0.00064 -0.00349
Hg8 0.00165 -0.00661 -0.00110
Hg9 -0.00017 -0.00047 -0.00199

Hg5 moved by 0.01500 -0.00004 0.00002
Cl1 0.00208 0.00028 -0.00019
Cl2 0.00044 0.00012 -0.00130
Cl3 -0.00220 -0.00234 0.00028
Cl4 0.00293 0.00073 0.00284
Cl5 0.00066 0.00024 0.00040
Cl6 -0.00094 -0.00095 -0.00012
Cl7 -0.00162 -0.00017 -0.00071
Cl8 -0.00259 -0.00194 -0.00032
Cl9 -0.00187 -0.00104 -0.00090
Cl10 0.00003 0.00094 0.00147
Cl11 0.00379 0.00161 0.00180
Cl12 0.00150 0.00177 -0.00091
Cl13 0.00158 -0.00131 0.00095
Cl14 0.15679 0.03758 0.02865
Cl15 0.00078 -0.00051 -0.00009
Cl16 0.16568 0.03227 0.03173
Cl17 -0.00095 -0.00057 -0.00159
Cl18 0.00088 0.00071 -0.00230
Cl19 -0.00042 0.00075 -0.00027
Cl20 0.00061 0.00160 0.00000
Cl21 0.00109 -0.00089 0.00022
Cl22 0.00181 0.00030 0.00069
Cl23 -0.00171 -0.00031 -0.00002
Cl24 0.00094 0.00084 0.00066
Cl25 -0.00061 0.00072 0.00062
Cl26 -0.00270 -0.00154 -0.00125
Cl27 -0.00013 -0.00024 0.00046
K1 -0.00024 0.00086 -0.00094
K2 -0.00110 -0.00013 -0.00026
K3 0.00025 -0.00033 0.00067
K4 0.00381 -0.00252 0.00005
Cs1 -0.00020 0.00221 0.00244
Cs2 -0.00120 0.00198 0.00268
Cs3 0.00540 -0.00182 -0.00018
Au1 0.00109 0.00100 -0.00079
Au2 0.00151 0.00232 -0.00077
Hg1 0.00183 0.00025 -0.00164
Hg2 0.00154 -0.00007 0.00111
Hg3 -0.00200 0.00029 0.00000
Hg4 -0.00030 0.00034 0.00027
Hg5 -0.32898 -0.07126 -0.06035
Hg6 -0.00158 -0.00161 -0.00187
Hg7 -0.00328 -0.00060 -0.00081
Hg8 0.00113 0.00001 0.00001
Hg9 -0.00351 0.00040 -0.00047

Hg5 moved by -0.01500 0.00004 -0.00002
Cl1 -0.00097 -0.00091 0.00064
Cl2 0.00035 0.00003 -0.00046
Cl3 -0.00117 -0.00179 0.00023
Cl4 0.00075 -0.00045 0.00300
Cl5 0.00071 0.00007 -0.00051
Cl6 -0.00188 -0.00111 0.00025
Cl7 0.00055 -0.00022 0.00067
Cl8 -0.00290 -0.00192 -0.00062
Cl9 0.00095 -0.00132 -0.00105
Cl10 0.00297 0.00150 0.00175
Cl11 0.00338 0.00148 0.00151
Cl12 -0.00120 0.00152 0.00012
Cl13 0.00223 0.00170 0.00047
Cl14 -0.16541 -0.04026 -0.03141
Cl15 0.00061 -0.00054 0.00000
Cl16 -0.15715 -0.03056 -0.02883
Cl17 -0.00070 -0.00018 -0.00112
Cl18 -0.00221 -0.00091 -0.00207
Cl19 -0.00005 0.00089 -0.00013
Cl20 0.00180 0.00240 -0.00032
Cl21 0.00145 -0.00062 0.00049
Cl22 0.00208 0.00074 0.00117
Cl23 0.00132 -0.00025 0.00234
Cl24 0.00029 0.00083 0.00087
Cl25 -0.00051 0.00052 -0.00060
Cl26 -0.00249 0.00060 -0.00197
Cl27 -0.00013 -0.00024 0.00057
K1 0.00066 0.00061 -0.00050
K2 -0.00102 0.00000 -0.00001
K3 0.00137 -0.00065 0.00116
K4 -0.00431 0.00310 -0.00127
Cs1 0.00142 -0.00165 -0.00287
Cs2 -0.00021 -0.00145 -0.00254
Cs3 -0.00412 0.00213 -0.00073
Au1 -0.00037 -0.00143 0.00063
Au2 0.00011 0.00043 0.00006
Hg1 -0.00041 0.00032 0.00021
Hg2 -0.00065 0.00010 0.00096
Hg3 -0.00250 0.00022 -0.00007
Hg4 -0.00073 0.00022 0.00018
Hg5 0.32720 0.06926 0.06007
Hg6 -0.00304 -0.00077 -0.00026
Hg7 0.00279 -0.00022 -0.00076
Hg8 -0.00214 0.00004 -0.00029
Hg9 0.00326 -0.00127 0.00103

Hg5 moved by -0.00060 0.01499 0.00002
Cl1 -0.00081 -0.00109 0.00202
Cl2 0.00048 0.00011 -0.00116
Cl3 -0.00166 -0.00227 0.00032
Cl4 0.00125 -0.00160 0.00349
Cl5 0.00064 0.00020 -0.00008
Cl6 -0.00130 0.00022 0.00055
Cl7 -0.00074 -0.00005 -0.00021
Cl8 -0.00292 -0.00233 -0.00150
Cl9 0.00020 -0.00070 -0.00094
Cl10 0.00239 0.00194 0.00181
Cl11 0.00340 0.00126 0.00063
Cl12 -0.00062 -0.00057 0.00049
Cl13 0.00236 -0.00080 0.00152
Cl14 0.03169 0.01195 0.00477
Cl15 0.00066 -0.00053 -0.00027
Cl16 0.02586 0.01019 0.00422
Cl17 -0.00088 -0.00049 -0.00159
Cl18 -0.00150 -0.00204 -0.00151
Cl19 -0.00003 0.00084 -0.00080
Cl20 0.00126 0.00182 -0.00002
Cl21 0.00145 -0.00067 -0.00019
Cl22 0.00186 0.00039 0.00068
Cl23 -0.00035 -0.00012 0.00087
Cl24 0.00045 0.00190 0.00164
Cl25 -0.00059 0.00065 -0.00004
Cl26 -0.00242 -0.00194 -0.00065
Cl27 -0.00015 -0.00024 0.00031
K1 0.00016 0.00071 -0.00072
K2 -0.00104 -0.00012 0.00036
K3 0.00081 -0.00052 0.00088
K4 -0.00167 0.00000 -0.00152
Cs1 0.00184 0.00082 0.00143
Cs2 0.00038 0.00078 0.00158
Cs3 -0.00045 -0.00022 -0.00132
Au1 0.00032 -0.00009 -0.00059
Au2 0.00080 0.00153 -0.00070
Hg1 -0.00136 0.00009 0.00213
Hg2 0.00067 -0.00019 0.00130
Hg3 -0.00222 0.00030 0.00045
Hg4 -0.00050 0.00040 0.00073
Hg5 -0.05784 -0.03767 -0.01117
Hg6 -0.00402 -0.00151 0.00158
Hg7 0.00199 0.00969 -0.00512
Hg8 -0.00029 -0.00018 0.00011
Hg9 0.00244 0.01016 -0.00379

Hg5 moved by 0.00060 -0.01499 -0.00002
Cl1 0.00207 0.00013 -0.00172
Cl2 0.00031 0.00004 -0.00060
Cl3 -0.00171 -0.00185 0.00019
Cl4 0.00246 0.00190 0.00240
Cl5 0.00074 0.00012 -0.00002
Cl6 -0.00151 -0.00229 -0.00049
Cl7 -0.00035 -0.00034 0.00016
Cl8 -0.00257 -0.00152 0.00054
Cl9 -0.00115 -0.00171 -0.00105
Cl10 0.00065 0.00055 0.00145
Cl11 0.00377 0.00183 0.00270
Cl12 0.00077 0.00410 -0.00120
Cl13 0.00150 0.00116 -0.00008
Cl14 -0.03042 -0.01122 -0.00516
Cl15 0.00073 -0.00052 0.00019
Cl16 -0.02776 -0.01143 -0.00379
Cl17 -0.00076 -0.00026 -0.00112
Cl18 0.00015 0.00182 -0.00291
Cl19 -0.00045 0.00079 0.00041
Cl20 0.00115 0.00217 -0.00029
Cl21 0.00109 -0.00084 0.00090
Cl22 0.00202 0.00065 0.00119
Cl23 -0.00002 -0.00045 0.00147
Cl24 0.00077 -0.00021 -0.00004
Cl25 -0.00054 0.00059 0.00007
Cl26 -0.00282 0.00103 -0.00258
Cl27 -0.00011 -0.00024 0.00071
K1 0.00026 0.00075 -0.00072
K2 -0.00108 -0.00001 -0.00063
K3 0.00082 -0.00045 0.00096
K4 0.00118 0.00066 0.00029
Cs1 -0.00058 -0.00030 -0.00186
Cs2 -0.00182 -0.00022 -0.00145
Cs3 0.00173 0.00046 0.00043
Au1 0.00040 -0.00031 0.00042
Au2 0.00082 0.00121 0.00000
Hg1 0.00271 0.00043 -0.00353
Hg2 0.00023 0.00023 0.00077
Hg3 -0.00227 0.00022 -0.00052
Hg4 -0.00053 0.00016 -0.00028
Hg5 0.05660 0.03530 0.01105
Hg6 -0.00053 -0.00084 -0.00374
Hg7 -0.00238 -0.01055 0.00346
Hg8 -0.00072 0.00023 -0.00040
Hg9 -0.00280 -0.01099 0.00445

Hg5 moved by -0.00184 -0.00302 0.01458
Cl1 -0.00045 -0.00042 0.00290
Cl2 0.00112 0.00048 -0.00243
Cl3 -0.00060 -0.00070 0.00007
Cl4 0.00131 0.00095 0.00335
Cl5 0.00083 0.00012 -0.00181
Cl6 0.00069 0.00044 0.00113
Cl7 -0.00062 -0.00026 -0.00041
Cl8 -0.00273 -0.00211 -0.00081
Cl9 0.00056 -0.00107 0.00010
Cl10 0.00238 0.00127 0.00256
Cl11 0.00347 0.00117 0.00114
Cl12 -0.00073 0.00122 0.00245
Cl13 0.00263 -0.00015 0.00203
Cl14 0.00160 -0.00142 0.00699
Cl15 0.00020 -0.00065 -0.00092
Cl16 -0.00001 -0.00254 0.00710
Cl17 -0.00098 -0.00040 -0.00205
Cl18 -0.00085 0.00103 -0.00144
Cl19 0.00021 0.00052 -0.00123
Cl20 0.00218 0.00336 -0.00011
Cl21 0.00163 -0.00108 -0.00058
Cl22 0.00167 0.00046 0.00020
Cl23 -0.00029 -0.00043 0.00086
Cl24 0.00273 0.00225 0.00186
Cl25 -0.00039 0.00053 -0.00185
Cl26 -0.00181 -0.00058 -0.00012
Cl27 -0.00046 -0.00035 -0.00022
K1 0.00096 0.00016 0.00110
K2 -0.00101 0.00020 0.00101
K3 0.00155 -0.00117 0.00275
K4 0.00018 0.00029 -0.00209
Cs1 0.00181 0.00130 0.00030
Cs2 0.00039 0.00095 0.00040
Cs3 0.00096 0.00005 -0.00194
Au1 -0.00217 -0.00366 -0.00015
Au2 -0.00147 -0.00208 -0.00021
Hg1 -0.00040 0.00154 -0.00070
Hg2 -0.00064 0.00035 0.00299
Hg3 -0.00202 0.00037 0.00159
Hg4 -0.00033 0.00051 0.00204
Hg5 -0.00473 0.00219 -0.01985
Hg6 -0.00384 0.00035 -0.00076
Hg7 -0.00036 -0.00142 -0.00385
Hg8 -0.00165 0.00042 0.00194
Hg9 -0.00050 -0.00201 -0.00327

Hg5 moved by 0.00184 0.00302 -0.01458
Cl1 0.00158 -0.00015 -0.00242
Cl2 -0.00033 -0.00033 0.00067
Cl3 -0.00279 -0.00346 0.00043
Cl4 0.00239 -0.00069 0.00247
Cl5 0.00054 0.00019 0.00172
Cl6 -0.00353 -0.00248 -0.00087
Cl7 -0.00046 -0.00013 0.00035
Cl8 -0.00276 -0.00175 -0.00012
Cl9 -0.00150 -0.00131 -0.00211
Cl10 0.00065 0.00119 0.00071
Cl11 0.00370 0.00192 0.00216
Cl12 0.00101 0.00198 -0.00326
Cl13 0.00119 0.00052 -0.00059
Cl14 0.00034 0.00189 -0.00722
Cl15 0.00118 -0.00041 0.00084
Cl16 -0.00231 0.00163 -0.00677
Cl17 -0.00067 -0.00035 -0.00067
Cl18 -0.00050 -0.00121 -0.00291
Cl19 -0.00068 0.00111 0.00082
Cl20 0.00025 0.00066 -0.00019
Cl21 0.00091 -0.00043 0.00130
Cl22 0.00222 0.00058 0.00167
Cl23 -0.00009 -0.00013 0.00148
Cl24 -0.00149 -0.00059 -0.00049
Cl25 -0.00072 0.00071 0.00186
Cl26 -0.00338 -0.00034 -0.00311
Cl27 0.00021 -0.00013 0.00126
K1 -0.00056 0.00133 -0.00255
K2 -0.00111 -0.00032 -0.00128
K3 0.00009 0.00017 -0.00091
K4 -0.00072 0.00035 0.00083
Cs1 -0.00057 -0.00075 -0.00077
Cs2 -0.00182 -0.00041 -0.00022
Cs3 0.00035 0.00022 0.00109
Au1 0.00284 0.00318 0.00000
Au2 0.00314 0.00491 -0.00050
Hg1 0.00180 -0.00097 -0.00078
Hg2 0.00156 -0.00032 -0.00092
Hg3 -0.00248 0.00015 -0.00166
Hg4 -0.00069 0.00006 -0.00159
Hg5 0.00324 -0.00472 0.01965
Hg6 -0.00075 -0.00275 -0.00133
Hg7 -0.00011 0.00061 0.00236
Hg8 0.00061 -0.00036 -0.00223
Hg9 0.00023 0.00113 0.00377

Hg6 moved by 0.01500 -0.00004 0.00002
Cl1 0.00085 -0.00099 0.00093
Cl2 0.00000 -0.00041 -0.00029
Cl3 0.00149 -0.00012 0.00002
Cl4 0.00090 -0.00070 0.00333
Cl5 0.00212 0.00004 -0.00004
Cl6 -0.00146 -0.00102 0.00003
Cl7 -0.00174 -0.00122 0.00015
Cl8 -0.00277 -0.00187 -0.00062
Cl9 0.08033 0.04544 0.07229
Cl10 0.00133 0.00113 0.00151
Cl11 0.08813 0.04812 0.06842
Cl12 -0.00024 0.00127 0.00016
Cl13 -0.00019 -0.00012 0.00019
Cl14 -0.00106 0.00034 -0.00016
Cl15 0.00196 -0.00017 0.00048
Cl16 0.00083 -0.00035 0.00037
Cl17 -0.00338 0.00019 -0.00205
Cl18 -0.00002 -0.00009 -0.00072
Cl19 0.00012 0.00030 0.00022
Cl20 0.00097 0.00196 -0.00010
Cl21 0.00084 -0.00060 0.00041
Cl22 0.00254 0.00028 0.00221
Cl23 -0.00014 -0.00033 0.00125
Cl24 0.00364 0.00214 0.00063
Cl25 -0.00087 0.00042 -0.00022
Cl26 -0.00122 -0.00045 -0.00138
Cl27 -0.00220 -0.00035 0.00005
K1 0.00119 0.00149 -0.00011
K2 -0.00036 -0.00012 0.00275
K3 0.00063 -0.00044 0.00069
K4 -0.00139 -0.00059 0.00148
Cs1 0.00047 0.00032 -0.00045
Cs2 0.00717 -0.00102 -0.00007
Cs3 0.00139 0.00131 0.00020
Au1 0.00051 -0.00018 -0.00011
Au2 -0.00284 -0.00067 0.00067
Hg1 0.00121 0.00040 -0.00083
Hg2 -0.00163 0.00445 -0.00054
Hg3 0.00033 0.00144 -0.00269
Hg4 0.00075 -0.00276 -0.00127
Hg5 -0.00002 -0.00297 -0.00195
Hg6 -0.17893 -0.09753 -0.13918
Hg7 -0.00193 0.00327 -0.00271
Hg8 0.00006 0.00010 -0.00040
Hg9 0.00267 0.00064 -0.00252

Hg6 moved by -0.01500 0.00004 -0.00002
Cl1 0.00024 0.00040 -0.00033
Cl2 0.00079 0.00055 -0.00146
Cl3 -0.00484 -0.00400 0.00048
Cl4 0.00279 0.00098 0.00252
Cl5 -0.00073 0.00027 -0.00005
Cl6 -0.00136 -0.00103 0.00005
Cl7 0.00066 0.00082 -0.00020
Cl8 -0.00272 -0.00199 -0.00033
Cl9 -0.07880 -0.04537 -0.07039
Cl10 0.00167 0.00131 0.00171
Cl11 -0.08409 -0.04780 -0.06912
Cl12 0.00051 0.00198 -0.00096
Cl13 0.00402 0.00051 0.00123
Cl14 0.00262 0.00003 -0.00019
Cl15 -0.00056 -0.00088 -0.00056
Cl16 -0.00275 -0.00045 0.00007
Cl17 0.00168 -0.00093 -0.00068
Cl18 -0.00132 -0.00011 -0.00366
Cl19 -0.00054 0.00131 -0.00078
Cl20 0.00143 0.00203 -0.00021
Cl21 0.00170 -0.00091 0.00029
Cl22 0.00135 0.00076 -0.00033
Cl23 -0.00024 -0.00024 0.00108
Cl24 -0.00242 -0.00043 0.00096
Cl25 -0.00025 0.00082 0.00024
Cl26 -0.00398 -0.00047 -0.00184
Cl27 0.00193 -0.00013 0.00098
K1 -0.00077 -0.00001 -0.00133
K2 -0.00175 -0.00001 -0.00298
K3 0.00100 -0.00053 0.00114
K4 0.00087 0.00120 -0.00274
Cs1 0.00075 0.00023 0.00002
Cs2 -0.00857 0.00155 0.00020
Cs3 -0.00009 -0.00101 -0.00110
Au1 0.00022 -0.00024 -0.00005
Au2 0.00447 0.00344 -0.00137
Hg1 0.00021 0.00017 -0.00060
Hg2 0.00250 -0.00438 0.00260
Hg3 -0.00480 -0.00091 0.00260
Hg4 -0.00176 0.00329 0.00171
Hg5 -0.00147 0.00045 0.00176
Hg6 0.17499 0.09545 0.13723
Hg7 0.00147 -0.00412 0.00115
Hg8 -0.00107 -0.00005 0.00012
Hg9 -0.00295 -0.00152 0.00311

Hg6 moved by -0.00060 0.01499 0.00002
Cl1 0.00044 0.00104 0.00040
Cl2 0.00005 -0.00040 -0.00046
Cl3 -0.00450 -0.00500 0.00047
Cl4 0.00198 -0.00086 0.00311
Cl5 0.00020 -0.00033 0.00033
Cl6 -0.00132 -0.00105 -0.00026
Cl7 -0.00024 -0.00089 0.00048
Cl8 -0.00277 -0.00188 -0.00076
Cl9 0.04307 0.03231 0.04014
Cl10 0.00142 0.00107 0.00149
Cl11 0.04898 0.03541 0.04002
Cl12 -0.00017 0.00130 -0.00008
Cl13 0.00136 0.00043 0.00042
Cl14 0.00025 0.00032 -0.00037
Cl15 0.00098 -0.00057 -0.00039
Cl16 -0.00084 -0.00066 -0.00040
Cl17 -0.00147 -0.00031 -0.00180
Cl18 -0.00065 -0.00006 -0.00221
Cl19 -0.00053 0.00247 -0.00021
Cl20 0.00121 0.00211 -0.00030
Cl21 0.00136 -0.00082 -0.00010
Cl22 0.00183 0.00054 0.00083
Cl23 -0.00024 -0.00038 0.00097
Cl24 -0.00151 -0.00155 0.00075
Cl25 -0.00066 0.00040 -0.00019
Cl26 -0.00282 -0.00069 -0.00095
Cl27 -0.00055 0.00002 0.00031
K1 -0.00013 0.00154 -0.00138
K2 -0.00082 0.00013 0.00149
K3 0.00086 -0.00037 0.00094
K4 -0.00069 -0.00043 0.00064
Cs1 0.00062 0.00043 0.00003
Cs2 0.00065 -0.00150 -0.00139
Cs3 0.00042 0.00121 -0.00094
Au1 0.00036 -0.00031 -0.00007
Au2 0.00579 0.00677 -0.00205
Hg1 0.00080 0.00038 -0.00035
Hg2 0.00191 0.00273 -0.00108
Hg3 -0.00188 0.00032 0.00011
Hg4 -0.00093 -0.00044 0.00158
Hg5 -0.00120 -0.00156 0.00146
Hg6 -0.09183 -0.07254 -0.07790
Hg7 0.00132 0.00172 -0.00285
Hg8 -0.00038 0.00029 0.00016
Hg9 0.00029 -0.00033 0.00035

Hg6 moved by 0.00060 -0.01499 -0.00002
Cl1 0.00075 -0.00165 0.00001
Cl2 0.00074 0.00054 -0.00128
Cl3 0.00122 0.00075 0.00004
Cl4 0.00173 0.00112 0.00273
Cl5 0.00117 0.00066 -0.00041
Cl6 -0.00150 -0.00101 0.00034
Cl7 -0.00085 0.00053 -0.00052
Cl8 -0.00272 -0.00198 -0.00019
Cl9 -0.04287 -0.03489 -0.04106
Cl10 0.00158 0.00138 0.00173
Cl11 -0.04306 -0.03214 -0.03773
Cl12 0.00044 0.00195 -0.00073
Cl13 0.00245 -0.00005 0.00100
Cl14 0.00131 0.00007 0.00002
Cl15 0.00042 -0.00048 0.00031
Cl16 -0.00108 -0.00013 0.00083
Cl17 -0.00022 -0.00044 -0.00092
Cl18 -0.00069 -0.00014 -0.00216
Cl19 0.00001 -0.00084 -0.00014
Cl20 0.00120 0.00189 -0.00001
Cl21 0.00118 -0.00069 0.00080
Cl22 0.00206 0.00050 0.00104
Cl23 -0.00014 -0.00018 0.00136
Cl24 0.00268 0.00332 0.00080
Cl25 -0.00046 0.00083 0.00022
Cl26 -0.00237 -0.00025 -0.00228
Cl27 0.00029 -0.00050 0.00072
K1 0.00053 -0.00005 -0.00009
K2 -0.00129 -0.00026 -0.00172
K3 0.00076 -0.00061 0.00089
K4 0.00017 0.00103 -0.00190
Cs1 0.00060 0.00013 -0.00045
Cs2 -0.00206 0.00202 0.00152
Cs3 0.00089 -0.00092 0.00006
Au1 0.00037 -0.00011 -0.00008
Au2 -0.00418 -0.00400 0.00135
Hg1 0.00062 0.00019 -0.00108
Hg2 -0.00098 -0.00274 0.00311
Hg3 -0.00262 0.00018 -0.00017
Hg4 -0.00008 0.00102 -0.00115
Hg5 -0.00030 -0.00099 -0.00162
Hg6 0.08734 0.07023 0.07575
Hg7 -0.00183 -0.00250 0.00134
Hg8 -0.00063 -0.00024 -0.00045
Hg9 -0.00055 -0.00054 0.00021

Hg6 moved by -0.00184 -0.00302 0.01458
Cl1 0.00065 0.00128 0.00136
Cl2 0.00102 0.00035 -0.00190
Cl3 -0.00273 -0.00182 0.00216
Cl4 0.00239 0.00061 0.00516
Cl5 0.00046 0.00182 0.00012
Cl6 -0.00116 -0.00107 -0.00085
Cl7 0.00034 0.00028 0.00233
Cl8 -0.00293 -0.00204 -0.00163
Cl9 0.04903 0.02710 0.05180
Cl10 0.00130 0.00102 0.00074
Cl11 0.05244 0.02890 0.04882
Cl12 0.00067 0.00181 -0.00134
Cl13 0.00266 0.00035 0.00014
Cl14 0.00078 -0.00045 -0.00005
Cl15 0.00012 -0.00123 -0.00141
Cl16 -0.00099 -0.00115 -0.00033
Cl17 -0.00042 -0.00100 -0.00122
Cl18 -0.00128 -0.00014 -0.00450
Cl19 -0.00030 0.00185 0.00084
Cl20 0.00149 0.00224 -0.00106
Cl21 0.00201 -0.00128 -0.00134
Cl22 0.00098 0.00071 -0.00118
Cl23 -0.00045 -0.00049 0.00000
Cl24 -0.00037 0.00077 0.00255
Cl25 -0.00092 0.00036 -0.00117
Cl26 -0.00263 0.00117 -0.00190
Cl27 0.00083 0.00009 0.00017
K1 0.00034 0.00088 -0.00161
K2 -0.00025 0.00038 0.00221
K3 0.00105 -0.00045 0.00252
K4 0.00070 0.00052 0.00266
Cs1 0.00074 0.00032 0.00167
Cs2 -0.00046 -0.00050 -0.00475
Cs3 0.00102 0.00072 -0.00126
Au1 0.00030 -0.00055 -0.00012
Au2 0.00152 0.00198 -0.00015
Hg1 0.00045 0.00058 0.00151
Hg2 -0.00096 -0.00675 -0.00102
Hg3 -0.00392 -0.00099 0.00452
Hg4 -0.00172 0.00406 0.00244
Hg5 -0.00153 0.00160 0.00055
Hg6 -0.09553 -0.05417 -0.11022
Hg7 -0.00177 -0.00654 -0.00276
Hg8 -0.00062 0.00049 0.00234
Hg9 -0.00233 -0.00162 0.00518

Hg6 moved by 0.00184 0.00302 -0.01458
Cl1 0.00029 -0.00191 -0.00072
Cl2 -0.00023 -0.00021 0.00014
Cl3 -0.00065 -0.00229 -0.00164
Cl4 0.00130 -0.00031 0.00070
Cl5 0.00093 -0.00153 -0.00024
Cl6 -0.00166 -0.00098 0.00093
Cl7 -0.00143 -0.00068 -0.00239
Cl8 -0.00256 -0.00182 0.00069
Cl9 -0.04813 -0.02826 -0.05310
Cl10 0.00169 0.00143 0.00249
Cl11 -0.04681 -0.02681 -0.04570
Cl12 -0.00040 0.00145 0.00055
Cl13 0.00118 0.00004 0.00129
Cl14 0.00080 0.00082 -0.00030
Cl15 0.00128 0.00019 0.00134
Cl16 -0.00093 0.00034 0.00078
Cl17 -0.00130 0.00027 -0.00152
Cl18 -0.00007 -0.00006 0.00011
Cl19 0.00007 -0.00019 -0.00145
Cl20 0.00091 0.00175 0.00075
Cl21 0.00053 -0.00022 0.00204
Cl22 0.00291 0.00032 0.00307
Cl23 0.00007 -0.00008 0.00233
Cl24 0.00162 0.00089 -0.00098
Cl25 -0.00021 0.00088 0.00119
Cl26 -0.00258 -0.00208 -0.00131
Cl27 -0.00112 -0.00058 0.00085
K1 0.00009 0.00061 0.00018
K2 -0.00188 -0.00052 -0.00244
K3 0.00058 -0.00053 -0.00068
K4 -0.00120 0.00010 -0.00390
Cs1 0.00048 0.00022 -0.00210
Cs2 -0.00095 0.00103 0.00488
Cs3 0.00028 -0.00042 0.00034
Au1 0.00043 0.00013 -0.00004
Au2 0.00011 0.00078 -0.00055
Hg1 0.00097 -0.00002 -0.00295
Hg2 0.00185 0.00689 0.00314
Hg3 -0.00053 0.00153 -0.00463
Hg4 0.00073 -0.00357 -0.00199
Hg5 0.00003 -0.00409 -0.00075
Hg6 0.09060 0.05158 0.10763
Hg7 0.00128 0.00563 0.00116
Hg8 -0.00038 -0.00044 -0.00262
Hg9 0.00202 0.00072 -0.00456

Hg7 moved by 0.01500 -0.00004 0.00002
Cl1 0.00164 -0.00218 0.00004
Cl2 0.00016 -0.00019 -0.00085
Cl3 -0.00107 -0.00133 0.00078
Cl4 0.09242 0.01618 0.07231
Cl5 0.00120 0.00060 0.00096
Cl6 -0.00163 -0.00156 0.00026
Cl7 -0.00252 -0.00014 -0.00059
Cl8 -0.00252 -0.00160 0.00043
Cl9 -0.00045 -0.00165 -0.00044
Cl10 -0.00018 0.00101 0.00100
Cl11 0.00475 0.00206 0.00171
Cl12 0.00415 0.00485 -0.00526
Cl13 -0.00093 0.00089 0.00071
Cl14 0.00017 -0.00028 -0.00022
Cl15 0.00070 -0.00056 0.00004
Cl16 0.00132 0.00076 0.00015
Cl17 -0.00240 -0.00021 -0.00220
Cl18 0.00121 0.00010 -0.00176
Cl19 -0.00060 0.00101 0.00001
Cl20 0.00053 0.00172 -0.00030
Cl21 0.00105 -0.00080 0.00023
Cl22 0.00190 0.00046 0.00087
Cl23 -0.00037 -0.00033 0.00092
Cl24 0.00211 0.00045 0.00044
Cl25 -0.00058 0.00058 -0.00008
Cl26 0.09534 0.01323 0.06316
Cl27 -0.00021 -0.00027 0.00040
K1 -0.00067 0.00211 0.00118
K2 -0.00120 -0.00010 -0.00013
K3 0.00073 -0.00046 0.00076
K4 0.00045 0.00357 0.00056
Cs1 -0.00083 -0.00057 0.00157
Cs2 0.00075 -0.00157 0.00074
Cs3 0.00718 -0.00081 -0.00157
Au1 0.00075 0.00013 -0.00023
Au2 -0.00054 -0.00097 -0.00215
Hg1 0.00344 0.00052 -0.00280
Hg2 0.00199 -0.00095 0.00049
Hg3 -0.00193 0.00019 0.00003
Hg4 0.00095 0.00051 -0.00017
Hg5 -0.00376 0.00076 -0.00020
Hg6 -0.00403 0.00032 -0.00253
Hg7 -0.19956 -0.03031 -0.12492
Hg8 -0.00011 0.00020 0.00002
Hg9 0.00119 -0.00538 -0.00335

Hg7 moved by -0.01500 0.00004 -0.00002
Cl1 -0.00045 0.00152 0.00044
Cl2 0.00063 0.00034 -0.00090
Cl3 -0.00228 -0.00279 -0.00029
Cl4 -0.09261 -0.01696 -0.07092
Cl5 0.00018 -0.00028 -0.00105
Cl6 -0.00119 -0.00049 -0.00018
Cl7 0.00143 -0.00025 0.00053
Cl8 -0.00298 -0.00226 -0.00137
Cl9 -0.00046 -0.00072 -0.00151
Cl10 0.00318 0.00143 0.00222
Cl11 0.00243 0.00103 0.00160
Cl12 -0.00396 -0.00173 0.00483
Cl13 0.00475 -0.00052 0.00071
Cl14 0.00135 0.00066 -0.00014
Cl15 0.00069 -0.00049 -0.00012
Cl16 -0.00323 -0.00156 0.00030
Cl17 0.00073 -0.00053 -0.00052
Cl18 -0.00255 -0.00030 -0.00261
Cl19 0.00013 0.00063 -0.00040
Cl20 0.00188 0.00227 -0.00001
Cl21 0.00149 -0.00071 0.00047
Cl22 0.00198 0.00058 0.00100
Cl23 -0.00001 -0.00023 0.00141
Cl24 -0.00087 0.00125 0.00113
Cl25 -0.00054 0.00066 0.00011
Cl26 -0.09556 -0.01318 -0.06196
Cl27 -0.00005 -0.00021 0.00063
K1 0.00107 -0.00063 -0.00260
K2 -0.00092 -0.00003 -0.00014
K3 0.00090 -0.00052 0.00107
K4 -0.00099 -0.00300 -0.00179
Cs1 0.00205 0.00113 -0.00200
Cs2 -0.00215 0.00209 -0.00062
Cs3 -0.00587 0.00114 0.00068
Au1 -0.00002 -0.00055 0.00007
Au2 0.00217 0.00361 0.00130
Hg1 -0.00202 0.00004 0.00137
Hg2 -0.00109 0.00097 0.00156
Hg3 -0.00257 0.00033 -0.00010
Hg4 -0.00197 0.00005 0.00060
Hg5 0.00230 -0.00331 -0.00001
Hg6 -0.00062 -0.00269 0.00040
Hg7 0.19794 0.02981 0.12318
Hg8 -0.00090 -0.00015 -0.00030
Hg9 -0.00143 0.00455 0.00393

Hg7 moved by -0.00060 0.01499 0.00002
Cl1 -0.00022 0.01461 -0.00100
Cl2 0.00062 0.00013 -0.00128
Cl3 -0.00222 -0.00130 0.00081
Cl4 0.01292 0.00622 0.01184
Cl5 0.00038 -0.00032 -0.00109
Cl6 -0.00150 -0.00144 -0.00004
Cl7 0.00034 -0.00041 0.00037
Cl8 -0.00256 -0.00157 0.00009
Cl9 -0.00148 -0.00214 -0.00065
Cl10 0.00070 0.00094 0.00139
Cl11 0.00372 0.00189 0.00330
Cl12 0.00100 0.00450 -0.00190
Cl13 0.00366 0.00105 0.00048
Cl14 0.00232 -0.00132 -0.00015
Cl15 0.00058 -0.00047 -0.00011
Cl16 -0.00216 -0.00273 0.00016
Cl17 -0.00119 -0.00006 -0.00190
Cl18 -0.00085 0.00023 -0.00425
Cl19 -0.00060 0.00056 0.00054
Cl20 0.00131 0.00216 -0.00040
Cl21 0.00125 -0.00079 0.00030
Cl22 0.00190 0.00052 0.00084
Cl23 -0.00021 -0.00042 0.00100
Cl24 0.00058 -0.00007 0.00116
Cl25 -0.00067 0.00058 -0.00033
Cl26 0.01204 0.00646 0.00837
Cl27 -0.00022 -0.00035 0.00049
K1 0.00066 0.00090 0.00003
K2 -0.00117 -0.00009 -0.00046
K3 0.00078 -0.00041 0.00148
K4 0.00132 0.00073 0.00075
Cs1 0.00023 0.00008 -0.00056
Cs2 -0.00226 0.00027 -0.00179
Cs3 0.00102 0.00038 -0.00111
Au1 0.00046 -0.00015 -0.00006
Au2 -0.00127 0.00321 0.00204
Hg1 0.00188 0.00025 -0.00200
Hg2 -0.00068 0.00122 0.00185
Hg3 -0.00214 0.00038 0.00003
Hg4 -0.00024 0.00007 0.00047
Hg5 -0.00081 0.00878 0.00096
Hg6 0.00150 0.00101 -0.00638
Hg7 -0.02253 -0.03973 -0.02139
Hg8 -0.00060 0.00022 0.00042
Hg9 -0.00559 -0.00357 0.00768

Hg7 moved by 0.00060 -0.01499 -0.00002
Cl1 0.00115 -0.01384 0.00155
Cl2 0.00017 0.00001 -0.00048
Cl3 -0.00117 -0.00283 -0.00030
Cl4 -0.00915 -0.00587 -0.00597
Cl5 0.00099 0.00063 0.00100
Cl6 -0.00131 -0.00062 0.00012
Cl7 -0.00145 0.00000 -0.00043
Cl8 -0.00293 -0.00229 -0.00103
Cl9 0.00055 -0.00023 -0.00130
Cl10 0.00230 0.00149 0.00185
Cl11 0.00346 0.00123 0.00004
Cl12 -0.00069 -0.00123 0.00106
Cl13 0.00020 -0.00064 0.00096
Cl14 -0.00076 0.00168 -0.00020
Cl15 0.00080 -0.00058 0.00003
Cl16 0.00023 0.00191 0.00027
Cl17 -0.00048 -0.00067 -0.00083
Cl18 -0.00051 -0.00041 -0.00016
Cl19 0.00011 0.00107 -0.00092
Cl20 0.00111 0.00184 0.00009
Cl21 0.00129 -0.00072 0.00041
Cl22 0.00199 0.00052 0.00103
Cl23 -0.00017 -0.00015 0.00132
Cl24 0.00065 0.00169 0.00041
Cl25 -0.00045 0.00066 0.00035
Cl26 -0.01725 -0.00773 -0.01163
Cl27 -0.00004 -0.00013 0.00054
K1 -0.00026 0.00061 -0.00144
K2 -0.00096 -0.00004 0.00018
K3 0.00085 -0.00057 0.00036
K4 -0.00182 -0.00020 -0.00196
Cs1 0.00100 0.00049 0.00011
Cs2 0.00083 0.00022 0.00189
Cs3 0.00029 -0.00001 0.00020
Au1 0.00026 -0.00028 -0.00009
Au2 0.00299 -0.00050 -0.00286
Hg1 -0.00046 0.00031 0.00055
Hg2 0.00159 -0.00118 0.00022
Hg3 -0.00235 0.00014 -0.00011
Hg4 -0.00077 0.00049 -0.00003
Hg5 -0.00073 -0.01127 -0.00111
Hg6 -0.00605 -0.00339 0.00415
Hg7 0.02213 0.03787 0.01987
Hg8 -0.00041 -0.00017 -0.00070
Hg9 0.00524 0.00264 -0.00701

Hg7 moved by -0.00184 -0.00302 0.01458
Cl1 -0.00127 0.00003 0.00417
Cl2 0.00120 0.00031 -0.00279
Cl3 -0.00207 -0.00257 0.00098
Cl4 0.04986 0.00818 0.04731
Cl5 0.00026 -0.00010 -0.00164
Cl6 -0.00101 -0.00030 -0.00039
Cl7 -0.00068 -0.00053 -0.00037
Cl8 -0.00303 -0.00248 -0.00271
Cl9 0.00013 -0.00099 0.00063
Cl10 0.00299 0.00194 0.00161
Cl11 0.00416 0.00281 0.00129
Cl12 -0.00604 -0.00391 0.00892
Cl13 0.00236 -0.00062 0.00192
Cl14 0.00134 0.00109 0.00114
Cl15 0.00035 -0.00056 -0.00117
Cl16 -0.00127 0.00106 0.00106
Cl17 -0.00120 -0.00024 -0.00235
Cl18 -0.00071 -0.00151 -0.00268
Cl19 0.00042 0.00054 -0.00143
Cl20 0.00151 0.00191 -0.00054
Cl21 0.00210 -0.00068 -0.00176
Cl22 0.00137 0.00031 -0.00023
Cl23 -0.00045 -0.00022 0.00014
Cl24 0.00065 0.00074 0.00222
Cl25 -0.00091 0.00051 -0.00142
Cl26 0.05181 0.00658 0.04019
Cl27 -0.00049 -0.00043 -0.00040
K1 0.00053 0.00154 0.00176
K2 -0.00095 -0.00015 0.00176
K3 0.00097 -0.00038 0.00253
K4 -0.00006 0.00132 -0.00103
Cs1 0.00199 -0.00027 0.00273
Cs2 0.00037 -0.00116 -0.00081
Cs3 0.00104 -0.00021 -0.00518
Au1 0.00009 -0.00053 -0.00023
Au2 -0.00193 0.00422 0.00247
Hg1 -0.00275 0.00034 0.00439
Hg2 -0.00031 0.00076 0.00359
Hg3 -0.00190 0.00059 0.00224
Hg4 -0.00030 0.00034 0.00300
Hg5 -0.00035 -0.00777 -0.00429
Hg6 -0.00472 -0.00392 -0.00244
Hg7 -0.08978 -0.01299 -0.10486
Hg8 -0.00055 -0.00002 0.00245
Hg9 -0.00276 0.00744 0.00021

Hg7 moved by 0.00184 0.00302 -0.01458
Cl1 0.00244 -0.00079 -0.00372
Cl2 -0.00040 -0.00016 0.00103
Cl3 -0.00128 -0.00155 -0.00048
Cl4 -0.04819 -0.00844 -0.04229
Cl5 0.00111 0.00041 0.00154
Cl6 -0.00180 -0.00174 0.00047
Cl7 -0.00043 0.00014 0.00031
Cl8 -0.00246 -0.00138 0.00176
Cl9 -0.00103 -0.00137 -0.00259
Cl10 0.00003 0.00050 0.00163
Cl11 0.00301 0.00027 0.00201
Cl12 0.00566 0.00679 -0.00905
Cl13 0.00149 0.00100 -0.00047
Cl14 0.00019 -0.00070 -0.00148
Cl15 0.00103 -0.00049 0.00109
Cl16 -0.00066 -0.00186 -0.00061
Cl17 -0.00048 -0.00050 -0.00039
Cl18 -0.00064 0.00130 -0.00169
Cl19 -0.00090 0.00108 0.00104
Cl20 0.00090 0.00209 0.00023
Cl21 0.00045 -0.00082 0.00245
Cl22 0.00251 0.00073 0.00210
Cl23 0.00007 -0.00034 0.00218
Cl24 0.00060 0.00091 -0.00065
Cl25 -0.00021 0.00073 0.00144
Cl26 -0.05523 -0.00705 -0.04326
Cl27 0.00023 -0.00005 0.00143
K1 -0.00013 -0.00005 -0.00317
K2 -0.00117 0.00002 -0.00203
K3 0.00065 -0.00060 -0.00069
K4 -0.00047 -0.00077 -0.00021
Cs1 -0.00074 0.00083 -0.00315
Cs2 -0.00178 0.00167 0.00095
Cs3 0.00025 0.00057 0.00426
Au1 0.00063 0.00010 0.00007
Au2 0.00369 -0.00163 -0.00335
Hg1 0.00413 0.00022 -0.00578
Hg2 0.00121 -0.00073 -0.00151
Hg3 -0.00259 -0.00007 -0.00231
Hg4 -0.00070 0.00022 -0.00255
Hg5 -0.00111 0.00515 0.00405
Hg6 0.00011 0.00158 0.00033
Hg7 0.09001 0.01289 0.10351
Hg8 -0.00046 0.00007 -0.00272
Hg9 0.00246 -0.00820 0.00032

Hg8 moved by 0.01500 -0.00004 0.00002
Cl1 0.00031 -0.00044 0.00027
Cl2 0.00394 0.00197 -0.00617
Cl3 -0.00183 -0.00203 0.00037
Cl4 0.00180 0.00011 0.00284
Cl5 -0.00223 0.00028 -0.00089
Cl6 -0.00171 -0.00084 0.00127
Cl7 0.00038 -0.00037 0.00146
Cl8 -0.00271 -0.00205 -0.00009
Cl9 -0.00050 -0.00126 -0.00103
Cl10 0.00277 0.00158 0.00201
Cl11 0.00328 0.00136 0.00133
Cl12 -0.00018 0.00165 -0.00031
Cl13 0.00248 0.00064 0.00154
Cl14 0.00081 0.00003 0.00040
Cl15 -0.00232 0.00001 -0.00005
Cl16 -0.00218 -0.00018 -0.00066
Cl17 0.00131 -0.00035 -0.00104
Cl18 -0.00337 -0.00001 -0.00298
Cl19 -0.00043 0.00068 0.00011
Cl20 0.00249 0.00149 -0.00037
Cl21 0.00278 -0.00287 -0.00057
Cl22 0.00152 -0.00039 0.00083
Cl23 0.09212 0.01250 0.06696
Cl24 0.00042 0.00082 0.00063
Cl25 0.09184 -0.00036 0.05647
Cl26 -0.00267 -0.00046 -0.00176
Cl27 0.00150 0.00020 0.00079
K1 -0.00128 -0.00039 0.00247
K2 -0.00071 0.00346 0.00101
K3 0.00809 -0.00055 -0.00037
K4 -0.00136 0.00179 0.00138
Cs1 0.00224 -0.00171 0.00063
Cs2 -0.00084 0.00039 -0.00009
Cs3 0.00050 -0.00001 -0.00059
Au1 0.00262 -0.00466 -0.00685
Au2 0.00099 0.00141 -0.00037
Hg1 -0.00069 0.00140 -0.00172
Hg2 0.00362 0.00181 -0.00196
Hg3 -0.00456 0.00230 -0.00054
Hg4 0.00032 -0.00318 -0.00259
Hg5 0.00091 -0.00098 -0.00100
Hg6 -0.00175 -0.00104 -0.00109
Hg7 0.00016 -0.00049 -0.00079
Hg8 -0.19958 -0.00962 -0.10844
Hg9 0.00173 -0.00162 -0.00044

Hg8 moved by -0.01500 0.00004 -0.00002
Cl1 0.00083 -0.00017 0.00018
Cl2 -0.00319 -0.00195 0.00478
Cl3 -0.00153 -0.00210 0.00014
Cl4 0.00189 0.00017 0.00300
Cl5 0.00361 0.00004 0.00078
Cl6 -0.00107 -0.00119 -0.00121
Cl7 -0.00146 -0.00002 -0.00151
Cl8 -0.00278 -0.00181 -0.00085
Cl9 -0.00041 -0.00111 -0.00093
Cl10 0.00022 0.00086 0.00121
Cl11 0.00390 0.00173 0.00199
Cl12 0.00044 0.00159 -0.00049
Cl13 0.00132 -0.00026 -0.00012
Cl14 0.00072 0.00035 -0.00075
Cl15 0.00372 -0.00106 -0.00003
Cl16 0.00026 -0.00062 0.00110
Cl17 -0.00296 -0.00040 -0.00167
Cl18 0.00202 -0.00018 -0.00139
Cl19 -0.00005 0.00095 -0.00050
Cl20 -0.00008 0.00252 0.00006
Cl21 -0.00018 0.00129 0.00129
Cl22 0.00236 0.00144 0.00103
Cl23 -0.09680 -0.01389 -0.06902
Cl24 0.00081 0.00086 0.00094
Cl25 -0.08796 0.00152 -0.05249
Cl26 -0.00252 -0.00046 -0.00145
Cl27 -0.00176 -0.00067 0.00024
K1 0.00171 0.00187 -0.00391
K2 -0.00141 -0.00359 -0.00128
K3 -0.00648 -0.00043 0.00220
K4 0.00082 -0.00120 -0.00260
Cs1 -0.00101 0.00226 -0.00106
Cs2 -0.00057 0.00014 0.00021
Cs3 0.00080 0.00033 -0.00031
Au1 -0.00168 0.00397 0.00633
Au2 0.00064 0.00135 -0.00033
Hg1 0.00210 -0.00083 0.00029
Hg2 -0.00274 -0.00178 0.00403
Hg3 0.00008 -0.00181 0.00046
Hg4 -0.00134 0.00376 0.00305
Hg5 -0.00237 -0.00155 0.00079
Hg6 -0.00288 -0.00134 -0.00105
Hg7 -0.00064 -0.00033 -0.00077
Hg8 0.19761 0.01101 0.10859
Hg9 -0.00199 0.00075 0.00101

Hg8 moved by -0.00060 0.01499 0.00002
Cl1 0.00077 -0.00033 -0.00018
Cl2 0.00178 0.00174 -0.00315
Cl3 -0.00155 -0.00183 0.00009
Cl4 0.00173 0.00012 0.00284
Cl5 -0.00032 -0.00012 -0.00016
Cl6 -0.00192 -0.00022 0.00015
Cl7 -0.00021 -0.00043 0.00072
Cl8 -0.00364 -0.00307 -0.00003
Cl9 -0.00053 -0.00127 -0.00123
Cl10 0.00143 0.00132 0.00332
Cl11 0.00345 0.00142 0.00126
Cl12 -0.00024 0.00133 0.00032
Cl13 0.00169 -0.00024 -0.00009
Cl14 0.00074 0.00035 -0.00039
Cl15 0.00261 0.00047 -0.00006
Cl16 -0.00093 -0.00010 -0.00021
Cl17 -0.00103 0.00046 -0.00309
Cl18 0.00043 -0.00028 -0.00182
Cl19 0.00009 -0.00007 -0.00070
Cl20 0.00208 0.00216 -0.00021
Cl21 0.00034 0.01100 0.00024
Cl22 0.00356 -0.00171 0.00148
Cl23 0.00366 0.00313 0.00402
Cl24 0.00064 0.00086 0.00076
Cl25 0.00025 0.00469 0.00018
Cl26 -0.00270 -0.00061 -0.00163
Cl27 -0.00102 -0.00236 -0.00060
K1 -0.00002 0.00067 -0.00143
K2 0.00163 -0.00009 0.00168
K3 0.00125 -0.00005 0.00053
K4 0.00019 0.00030 0.00042
Cs1 -0.00110 0.00019 -0.00198
Cs2 -0.00074 0.00050 0.00057
Cs3 0.00069 0.00021 -0.00081
Au1 -0.00407 0.00128 0.00433
Au2 0.00075 0.00121 -0.00039
Hg1 0.00495 0.00376 -0.00570
Hg2 0.00157 0.00174 -0.00072
Hg3 -0.00387 0.00996 0.00157
Hg4 -0.00490 -0.00259 0.00596
Hg5 -0.00081 -0.00148 0.00029
Hg6 -0.00226 -0.00092 -0.00052
Hg7 -0.00008 -0.00021 -0.00076
Hg8 -0.00313 -0.03171 -0.00610
Hg9 -0.00118 0.00079 0.00123

Hg8 moved by 0.00060 -0.01499 -0.00002
Cl1 0.00037 -0.00028 0.00063
Cl2 -0.00097 -0.00158 0.00137
Cl3 -0.00182 -0.00229 0.00042
Cl4 0.00196 0.00016 0.00300
Cl5 0.00172 0.00042 0.00008
Cl6 -0.00093 -0.00184 -0.00008
Cl7 -0.00087 0.00004 -0.00076
Cl8 -0.00188 -0.00080 -0.00091
Cl9 -0.00038 -0.00110 -0.00073
Cl10 0.00158 0.00115 -0.00007
Cl11 0.00372 0.00168 0.00205
Cl12 0.00050 0.00191 -0.00110
Cl13 0.00211 0.00062 0.00152
Cl14 0.00078 0.00002 0.00004
Cl15 -0.00118 -0.00149 0.00000
Cl16 -0.00099 -0.00069 0.00064
Cl17 -0.00064 -0.00119 0.00035
Cl18 -0.00181 0.00007 -0.00258
Cl19 -0.00055 0.00169 0.00029
Cl20 0.00030 0.00174 -0.00010
Cl21 0.00202 -0.01121 0.00067
Cl22 0.00036 0.00273 0.00039
Cl23 -0.00384 -0.00378 -0.00158
Cl24 0.00059 0.00081 0.00082
Cl25 -0.00147 -0.00362 -0.00025
Cl26 -0.00249 -0.00031 -0.00158
Cl27 0.00074 0.00186 0.00161
K1 0.00045 0.00082 -0.00005
K2 -0.00371 -0.00009 -0.00193
K3 0.00037 -0.00089 0.00130
K4 -0.00074 0.00032 -0.00162
Cs1 0.00230 0.00033 0.00153
Cs2 -0.00067 0.00003 -0.00044
Cs3 0.00061 0.00011 -0.00011
Au1 0.00496 -0.00169 -0.00459
Au2 0.00087 0.00155 -0.00031
Hg1 -0.00344 -0.00319 0.00417
Hg2 -0.00070 -0.00170 0.00278
Hg3 -0.00066 -0.00940 -0.00158
Hg4 0.00381 0.00310 -0.00545
Hg5 -0.00065 -0.00105 -0.00049
Hg6 -0.00236 -0.00145 -0.00162
Hg7 -0.00040 -0.00062 -0.00080
Hg8 0.00207 0.03075 0.00573
Hg9 0.00095 -0.00165 -0.00065

Hg8 moved by -0.00184 -0.00302 0.01458
Cl1 0.00133 -0.00041 -0.00174
Cl2 -0.00595 -0.00323 0.00933
Cl3 -0.00134 -0.00208 -0.00064
Cl4 0.00162 -0.00015 0.00171
Cl5 0.00275 0.00046 -0.00047
Cl6 -0.00175 -0.00123 0.00082
Cl7 -0.00155 0.00009 -0.00293
Cl8 -0.00219 -0.00183 0.00115
Cl9 -0.00064 -0.00123 -0.00230
Cl10 0.00239 0.00291 0.00183
Cl11 0.00337 0.00135 0.00072
Cl12 0.00086 0.00140 -0.00182
Cl13 0.00134 -0.00017 -0.00074
Cl14 0.00071 0.00023 -0.00117
Cl15 0.00140 -0.00134 0.00123
Cl16 -0.00124 -0.00031 -0.00042
Cl17 -0.00120 -0.00187 -0.00243
Cl18 -0.00039 -0.00066 -0.00293
Cl19 0.00015 0.00110 -0.00089
Cl20 0.00142 0.00258 0.00119
Cl21 -0.00080 -0.00005 0.00445
Cl22 0.00318 0.00165 0.00322
Cl23 0.04526 0.00572 0.04081
Cl24 0.00098 0.00110 -0.00033
Cl25 0.04585 -0.00107 0.03406
Cl26 -0.00305 -0.00080 -0.00284
Cl27 -0.00053 0.00125 0.00076
K1 0.00179 0.00057 0.00205
K2 -0.00072 0.00130 -0.00106
K3 0.00122 -0.00059 -0.00435
K4 0.00006 0.00114 0.00203
Cs1 0.00156 -0.00143 -0.00116
Cs2 -0.00048 0.00017 0.00186
Cs3 0.00069 0.00037 0.00174
Au1 -0.00376 0.00216 0.00313
Au2 0.00063 0.00093 -0.00040
Hg1 -0.00167 -0.00228 -0.00289
Hg2 -0.00288 -0.00274 0.00730
Hg3 -0.00223 -0.00610 -0.00339
Hg4 -0.00289 0.00631 0.00104
Hg5 -0.00079 -0.00100 0.00209
Hg6 -0.00265 -0.00098 0.00133
Hg7 -0.00017 0.00011 0.00194
Hg8 -0.07897 -0.00164 -0.09406
Hg9 -0.00072 0.00029 0.00318

Hg8 moved by 0.00184 0.00302 -0.01458
Cl1 -0.00019 -0.00020 0.00219
Cl2 0.00606 0.00299 -0.01031
Cl3 -0.00202 -0.00204 0.00115
Cl4 0.00207 0.00043 0.00413
Cl5 -0.00134 -0.00015 0.00038
Cl6 -0.00108 -0.00083 -0.00075
Cl7 0.00047 -0.00048 0.00286
Cl8 -0.00331 -0.00203 -0.00210
Cl9 -0.00026 -0.00114 0.00034
Cl10 0.00059 -0.00047 0.00136
Cl11 0.00381 0.00174 0.00260
Cl12 -0.00060 0.00184 0.00102
Cl13 0.00247 0.00056 0.00217
Cl14 0.00081 0.00014 0.00082
Cl15 0.00003 0.00029 -0.00129
Cl16 -0.00069 -0.00048 0.00084
Cl17 -0.00047 0.00110 -0.00029
Cl18 -0.00100 0.00046 -0.00146
Cl19 -0.00062 0.00053 0.00050
Cl20 0.00100 0.00140 -0.00149
Cl21 0.00338 -0.00159 -0.00378
Cl22 0.00071 -0.00059 -0.00134
Cl23 -0.04746 -0.00667 -0.03905
Cl24 0.00025 0.00057 0.00190
Cl25 -0.04538 0.00244 -0.03390
Cl26 -0.00214 -0.00012 -0.00037
Cl27 0.00025 -0.00171 0.00027
K1 -0.00134 0.00092 -0.00350
K2 -0.00140 -0.00147 0.00077
K3 0.00040 -0.00036 0.00617
K4 -0.00061 -0.00054 -0.00323
Cs1 -0.00033 0.00196 0.00075
Cs2 -0.00093 0.00036 -0.00173
Cs3 0.00061 -0.00005 -0.00264
Au1 0.00473 -0.00275 -0.00346
Au2 0.00099 0.00183 -0.00030
Hg1 0.00312 0.00287 0.00149
Hg2 0.00371 0.00274 -0.00519
Hg3 -0.00225 0.00653 0.00329
Hg4 0.00182 -0.00567 -0.00061
Hg5 -0.00067 -0.00152 -0.00229
Hg6 -0.00198 -0.00140 -0.00347
Hg7 -0.00031 -0.00093 -0.00350
Hg8 0.07858 0.00266 0.09362
Hg9 0.00049 -0.00116 -0.00260

Hg9 moved by 0.01500 -0.00004 0.00002
Cl1 0.00482 0.00294 -0.00527
Cl2 0.00018 -0.00014 -0.00091
Cl3 -0.00222 -0.00227 0.00012
Cl4 0.00346 0.00052 0.00351
Cl5 0.00069 0.00013 -0.00011
Cl6 0.00017 -0.00131 -0.00026
Cl7 -0.00073 -0.00025 -0.00040
Cl8 -0.00151 -0.00141 -0.00044
Cl9 -0.00241 -0.00140 -0.00199
Cl10 0.00156 0.00085 0.00208
Cl11 0.00388 0.00181 0.00264
Cl12 0.00119 0.00085 -0.00041
Cl13 0.10602 0.01453 0.05889
Cl14 0.00394 0.00103 0.00002
Cl15 0.00065 -0.00055 -0.00017
Cl16 -0.00157 -0.00105 0.00029
Cl17 -0.00083 -0.00042 -0.00139
Cl18 0.10167 0.01846 0.06994
Cl19 -0.00043 0.00080 -0.00031
Cl20 0.00214 0.00274 0.00057
Cl21 0.00095 -0.00069 0.00053
Cl22 0.00060 0.00057 0.00020
Cl23 -0.00255 -0.00026 0.00031
Cl24 0.00036 0.00042 0.00097
Cl25 -0.00002 0.00109 0.00114
Cl26 -0.00545 0.00031 -0.00161
Cl27 -0.00019 -0.00030 0.00054
K1 0.00013 0.00075 -0.00091
K2 -0.00121 -0.00024 -0.00028
K3 -0.00004 0.00075 0.00289
K4 0.00657 -0.00031 -0.00168
Cs1 0.00186 -0.00143 0.00052
Cs2 -0.00227 -0.00045 0.00193
Cs3 0.00127 0.00297 0.00071
Au1 -0.00082 -0.00368 -0.00319
Au2 0.00118 0.00168 -0.00046
Hg1 -0.00125 0.00212 -0.00240
Hg2 0.00087 0.00014 0.00122
Hg3 -0.00104 0.00057 -0.00023
Hg4 -0.00024 0.00022 0.00029
Hg5 -0.00413 0.00120 -0.00040
Hg6 0.00050 -0.00065 -0.00283
Hg7 0.00107 -0.00578 -0.00444
Hg8 0.00135 -0.00097 -0.00073
Hg9 -0.21817 -0.03389 -0.11850

Hg9 moved by -0.01500 0.00004 -0.00002
Cl1 -0.00357 -0.00343 0.00532
Cl2 0.00062 0.00029 -0.00085
Cl3 -0.00115 -0.00186 0.00039
Cl4 0.00023 -0.00024 0.00233
Cl5 0.00068 0.00018 0.00000
Cl6 -0.00300 -0.00077 0.00034
Cl7 -0.00035 -0.00014 0.00035
Cl8 -0.00399 -0.00245 -0.00050
Cl9 0.00150 -0.00096 0.00003
Cl10 0.00143 0.00160 0.00115
Cl11 0.00329 0.00129 0.00068
Cl12 -0.00096 0.00241 -0.00040
Cl13 -0.10818 -0.01527 -0.06191
Cl14 -0.00242 -0.00065 -0.00038
Cl15 0.00074 -0.00050 0.00009
Cl16 -0.00034 0.00024 0.00015
Cl17 -0.00082 -0.00032 -0.00132
Cl18 -0.09851 -0.01746 -0.06978
Cl19 -0.00005 0.00083 -0.00008
Cl20 0.00022 0.00124 -0.00086
Cl21 0.00159 -0.00082 0.00017
Cl22 0.00329 0.00047 0.00168
Cl23 0.00219 -0.00030 0.00202
Cl24 0.00087 0.00125 0.00060
Cl25 -0.00111 0.00015 -0.00112
Cl26 0.00024 -0.00123 -0.00160
Cl27 -0.00007 -0.00018 0.00049
K1 0.00029 0.00072 -0.00053
K2 -0.00091 0.00011 0.00001
K3 0.00168 -0.00173 -0.00107
K4 -0.00710 0.00090 0.00045
Cs1 -0.00065 0.00199 -0.00095
Cs2 0.00085 0.00097 -0.00179
Cs3 0.00003 -0.00263 -0.00162
Au1 0.00152 0.00341 0.00322
Au2 0.00044 0.00108 -0.00024
Hg1 0.00270 -0.00156 0.00095
Hg2 0.00002 -0.00011 0.00085
Hg3 -0.00346 -0.00006 0.00016
Hg4 -0.00079 0.00034 0.00016
Hg5 0.00264 -0.00371 0.00020
Hg6 -0.00512 -0.00172 0.00070
Hg7 -0.00156 0.00491 0.00286
Hg8 -0.00237 0.00103 0.00046
Hg9 0.21938 0.03268 0.11919

Hg9 moved by -0.00060 0.01499 0.00002
Cl1 0.00140 0.00251 -0.00142
Cl2 0.00062 0.00015 -0.00126
Cl3 -0.00161 -0.00195 0.00002
Cl4 0.00181 0.00040 0.00122
Cl5 0.00060 0.00012 -0.00033
Cl6 -0.00152 -0.00184 0.00039
Cl7 -0.00050 -0.00030 -0.00018
Cl8 -0.00281 -0.00151 0.00078
Cl9 -0.00128 -0.00125 -0.00144
Cl10 0.00057 0.00026 0.00186
Cl11 0.00377 0.00181 0.00218
Cl12 0.00050 0.00949 -0.00182
Cl13 0.01624 0.00699 0.00950
Cl14 -0.00094 -0.00198 -0.00028
Cl15 0.00058 -0.00064 -0.00006
Cl16 0.00011 -0.00173 0.00037
Cl17 -0.00087 -0.00036 -0.00145
Cl18 0.01164 0.00658 0.00675
Cl19 -0.00026 0.00083 -0.00023
Cl20 0.00057 0.00273 0.00041
Cl21 0.00092 -0.00115 0.00095
Cl22 0.00169 0.00074 0.00055
Cl23 0.00096 -0.00039 0.00172
Cl24 0.00047 0.00046 0.00083
Cl25 -0.00090 0.00011 -0.00114
Cl26 -0.00104 0.00048 -0.00176
Cl27 -0.00022 -0.00019 0.00047
K1 0.00018 0.00085 -0.00021
K2 -0.00101 0.00023 -0.00045
K3 0.00121 -0.00049 0.00157
K4 0.00035 0.00021 -0.00133
Cs1 -0.00071 0.00043 -0.00180
Cs2 -0.00109 -0.00013 -0.00035
Cs3 0.00198 0.00114 0.00074
Au1 -0.00201 0.00198 0.00306
Au2 0.00089 0.00148 -0.00039
Hg1 0.00474 0.00227 -0.00586
Hg2 0.00036 0.00017 0.00150
Hg3 -0.00205 0.00013 0.00015
Hg4 -0.00039 0.00037 0.00030
Hg5 0.00030 0.00922 0.00058
Hg6 -0.00134 -0.00106 -0.00202
Hg7 -0.00523 -0.00347 0.00604
Hg8 -0.00177 0.00123 0.00072
Hg9 -0.02487 -0.03493 -0.01889

Hg9 moved by 0.00060 -0.01499 -0.00002
Cl1 -0.00030 -0.00315 0.00191
Cl2 0.00018 0.00000 -0.00050
Cl3 -0.00176 -0.00218 0.00049
Cl4 0.00189 -0.00013 0.00466
Cl5 0.00078 0.00019 0.00023
Cl6 -0.00129 -0.00016 -0.00031
Cl7 -0.00057 -0.00008 0.00013
Cl8 -0.00269 -0.00237 -0.00174
Cl9 0.00036 -0.00110 -0.00053
Cl10 0.00244 0.00218 0.00136
Cl11 0.00340 0.00128 0.00113
Cl12 -0.00007 -0.00725 0.00095
Cl13 -0.01240 -0.00628 -0.00802
Cl14 0.00246 0.00239 -0.00006
Cl15 0.00080 -0.00041 -0.00002
Cl16 -0.00205 0.00095 0.00007
Cl17 -0.00078 -0.00038 -0.00127
Cl18 -0.01306 -0.00689 -0.01115
Cl19 -0.00022 0.00080 -0.00017
Cl20 0.00187 0.00127 -0.00071
Cl21 0.00163 -0.00036 -0.00026
Cl22 0.00221 0.00029 0.00133
Cl23 -0.00131 -0.00015 0.00063
Cl24 0.00075 0.00122 0.00075
Cl25 -0.00023 0.00112 0.00115
Cl26 -0.00421 -0.00144 -0.00148
Cl27 -0.00004 -0.00029 0.00056
K1 0.00023 0.00062 -0.00123
K2 -0.00111 -0.00036 0.00019
K3 0.00043 -0.00052 0.00023
K4 -0.00089 0.00033 0.00011
Cs1 0.00195 0.00015 0.00139
Cs2 -0.00033 0.00064 0.00050
Cs3 -0.00070 -0.00077 -0.00165
Au1 0.00261 -0.00235 -0.00308
Au2 0.00074 0.00129 -0.00032
Hg1 -0.00339 -0.00170 0.00452
Hg2 0.00053 -0.00014 0.00057
Hg3 -0.00246 0.00038 -0.00023
Hg4 -0.00064 0.00019 0.00015
Hg5 -0.00169 -0.01178 -0.00082
Hg6 -0.00328 -0.00132 -0.00010
Hg7 0.00485 0.00272 -0.00770
Hg8 0.00074 -0.00119 -0.00101
Hg9 0.02459 0.03475 0.01933

Hg9 moved by -0.00184 -0.00302 0.01458
Cl1 -0.00405 -0.00503 0.00832
Cl2 0.00120 0.00035 -0.00281
Cl3 -0.00126 -0.00208 -0.00027
Cl4 0.00167 -0.00130 0.00221
Cl5 0.00039 0.00015 -0.00136
Cl6 -0.00148 -0.00121 0.00137
Cl7 -0.00089 -0.00010 -0.00099
Cl8 -0.00193 -0.00052 -0.00058
Cl9 0.00107 -0.00059 -0.00096
Cl10 0.00203 0.00141 0.00301
Cl11 0.00312 0.00097 -0.00072
Cl12 -0.00167 0.00235 0.00379
Cl13 0.05030 0.00660 0.03523
Cl14 0.00091 0.00130 0.00109
Cl15 0.00024 -0.00071 -0.00101
Cl16 -0.00021 0.00032 0.00155
Cl17 -0.00125 -0.00056 -0.00248
Cl18 0.04483 0.00750 0.03718
Cl19 0.00067 0.00079 -0.00240
Cl20 0.00035 0.00157 0.00102
Cl21 0.00193 -0.00110 -0.00091
Cl22 0.00148 0.00059 -0.00001
Cl23 -0.00031 -0.00082 0.00043
Cl24 0.00108 0.00155 0.00038
Cl25 -0.00107 0.00026 -0.00167
Cl26 -0.00204 -0.00138 -0.00004
Cl27 -0.00036 -0.00030 -0.00050
K1 0.00036 0.00084 0.00087
K2 -0.00100 -0.00007 0.00172
K3 0.00120 0.00012 0.00323
K4 0.00040 0.00004 -0.00534
Cs1 0.00150 -0.00091 -0.00105
Cs2 0.00082 -0.00019 0.00295
Cs3 0.00082 0.00080 -0.00099
Au1 -0.00247 0.00333 0.00321
Au2 0.00042 0.00097 -0.00043
Hg1 -0.00170 -0.00309 -0.00195
Hg2 0.00041 -0.00010 0.00338
Hg3 -0.00202 0.00024 0.00251
Hg4 -0.00027 0.00078 0.00262
Hg5 -0.00123 -0.00769 -0.00463
Hg6 -0.00559 -0.00133 0.00385
Hg7 -0.00289 0.00785 -0.00072
Hg8 -0.00121 0.00079 0.00274
Hg9 -0.08226 -0.01242 -0.09082

Hg9 moved by 0.00184 0.00302 -0.01458
Cl1 0.00577 0.00473 -0.00848
Cl2 -0.00041 -0.00020 0.00106
Cl3 -0.00211 -0.00205 0.00077
Cl4 0.00203 0.00160 0.00364
Cl5 0.00098 0.00016 0.00126
Cl6 -0.00135 -0.00082 -0.00130
Cl7 -0.00019 -0.00029 0.00094
Cl8 -0.00355 -0.00334 -0.00033
Cl9 -0.00200 -0.00178 -0.00101
Cl10 0.00096 0.00103 0.00022
Cl11 0.00405 0.00213 0.00405
Cl12 0.00192 0.00099 -0.00458
Cl13 -0.04780 -0.00658 -0.03361
Cl14 0.00063 -0.00092 -0.00146
Cl15 0.00114 -0.00034 0.00094
Cl16 -0.00171 -0.00113 -0.00111
Cl17 -0.00040 -0.00019 -0.00023
Cl18 -0.04446 -0.00725 -0.04098
Cl19 -0.00115 0.00084 0.00202
Cl20 0.00204 0.00242 -0.00131
Cl21 0.00062 -0.00040 0.00162
Cl22 0.00242 0.00044 0.00190
Cl23 -0.00004 0.00026 0.00192
Cl24 0.00015 0.00011 0.00119
Cl25 -0.00005 0.00098 0.00169
Cl26 -0.00320 0.00045 -0.00322
Cl27 0.00010 -0.00018 0.00153
K1 0.00006 0.00063 -0.00231
K2 -0.00111 -0.00007 -0.00199
K3 0.00045 -0.00111 -0.00143
K4 -0.00092 0.00052 0.00413
Cs1 -0.00028 0.00148 0.00061
Cs2 -0.00226 0.00071 -0.00283
Cs3 0.00048 -0.00044 0.00011
Au1 0.00304 -0.00357 -0.00319
Au2 0.00121 0.00180 -0.00027
Hg1 0.00310 0.00361 0.00048
Hg2 0.00048 0.00014 -0.00132
Hg3 -0.00249 0.00027 -0.00259
Hg4 -0.00076 -0.00022 -0.00218
Hg5 -0.00025 0.00525 0.00448
Hg6 0.00102 -0.00104 -0.00603
Hg7 0.00246 -0.00880 -0.00080
Hg8 0.00018 -0.00074 -0.00303
Hg9 0.08120 0.01091 0.09101
```

### The stretched cell

Its vectors, as rows in Å, are:

```
 9.2443   0.0027   0.0124
-0.3432   9.3411  -0.0145
-1.9280  -3.2092  15.1776
```

It returned this stress in GPa, positive in tension:

```
0.1918  0.0025  0.0022
0.0025  0.1907  0.0014
0.0022  0.0014  0.1907
```

So its pressure is -0.1906 GPa from the relaxed cell's -0.0005, at a volume +1.20% from it. The largest force left on an atom is 4.3 meV/Å. Its displaced cells returned these forces in eV/Å, with the shifts in Å:

```
at rest
Cl1 0.00055 -0.00023 0.00021
Cl2 0.00039 0.00010 -0.00088
Cl3 -0.00152 -0.00196 0.00012
Cl4 0.00179 0.00009 0.00293
Cl5 0.00064 0.00010 -0.00009
Cl6 -0.00127 -0.00093 0.00001
Cl7 -0.00048 -0.00016 -0.00004
Cl8 -0.00273 -0.00182 -0.00048
Cl9 -0.00043 -0.00092 -0.00093
Cl10 0.00156 0.00105 0.00166
Cl11 0.00363 0.00146 0.00173
Cl12 0.00016 0.00154 -0.00041
Cl13 0.00181 0.00009 0.00070
Cl14 0.00070 0.00011 -0.00018
Cl15 0.00067 -0.00053 -0.00008
Cl16 -0.00071 -0.00027 0.00017
Cl17 -0.00080 -0.00037 -0.00130
Cl18 -0.00063 -0.00004 -0.00215
Cl19 -0.00022 0.00069 -0.00021
Cl20 0.00101 0.00189 -0.00002
Cl21 0.00125 -0.00061 0.00035
Cl22 0.00193 0.00050 0.00093
Cl23 -0.00020 -0.00032 0.00114
Cl24 0.00046 0.00071 0.00086
Cl25 -0.00052 0.00060 0.00002
Cl26 -0.00252 -0.00037 -0.00159
Cl27 -0.00003 -0.00022 0.00057
K1 0.00019 0.00072 -0.00069
K2 -0.00110 -0.00002 -0.00019
K3 0.00080 -0.00052 0.00088
K4 -0.00025 0.00034 -0.00060
Cs1 0.00060 0.00030 -0.00021
Cs2 -0.00068 0.00027 0.00006
Cs3 0.00040 -0.00015 -0.00042
Au1 0.00039 -0.00024 -0.00013
Au2 0.00079 0.00140 -0.00034
Hg1 0.00066 0.00032 -0.00070
Hg2 0.00041 0.00010 0.00108
Hg3 -0.00222 0.00021 -0.00014
Hg4 -0.00053 0.00031 0.00027
Hg5 -0.00077 -0.00124 -0.00009
Hg6 -0.00233 -0.00116 -0.00106
Hg7 -0.00018 -0.00051 -0.00084
Hg8 -0.00049 -0.00003 -0.00023
Hg9 -0.00016 -0.00029 0.00032

Cl1 moved by 0.01500 0.00000 0.00002
Cl1 -0.02726 0.00292 0.00715
Cl2 0.00059 0.00015 -0.00128
Cl3 -0.00131 -0.00233 0.00002
Cl4 0.00090 0.00083 0.00362
Cl5 0.00057 0.00016 -0.00039
Cl6 -0.00131 -0.00117 -0.00011
Cl7 -0.00010 -0.00012 -0.00011
Cl8 -0.00274 -0.00167 -0.00075
Cl9 0.00713 0.00230 -0.00071
Cl10 0.00177 0.00099 0.00173
Cl11 0.00154 0.00032 -0.00211
Cl12 -0.00054 0.00231 0.00010
Cl13 0.01069 0.00211 0.00086
Cl14 0.00527 -0.00304 -0.00032
Cl15 0.00061 -0.00061 -0.00035
Cl16 -0.00168 0.00059 0.00073
Cl17 -0.00091 -0.00029 -0.00136
Cl18 -0.00419 -0.00024 -0.00543
Cl19 0.00109 0.00074 -0.00133
Cl20 0.00153 0.00196 -0.00039
Cl21 0.00141 -0.00067 0.00000
Cl22 0.00162 0.00057 0.00045
Cl23 -0.00013 -0.00040 0.00107
Cl24 0.00000 0.00139 0.00075
Cl25 -0.00070 0.00049 -0.00048
Cl26 0.00292 -0.00557 0.00209
Cl27 -0.00005 -0.00020 0.00044
K1 0.00033 0.00077 -0.00049
K2 -0.00096 0.00002 0.00052
K3 0.00085 -0.00036 0.00148
K4 -0.00137 0.00037 -0.00229
Cs1 0.00089 0.00021 -0.00044
Cs2 0.00303 0.00000 0.00245
Cs3 -0.00046 -0.00050 -0.00096
Au1 0.00027 -0.00005 0.00009
Au2 0.00073 0.00156 -0.00026
Hg1 0.00035 -0.00008 -0.00034
Hg2 0.00009 -0.00023 0.00162
Hg3 -0.00224 0.00014 0.00064
Hg4 -0.00072 0.00051 0.00083
Hg5 0.00089 -0.00234 -0.00108
Hg6 -0.00230 -0.00139 -0.00030
Hg7 0.00107 -0.00077 -0.00265
Hg8 -0.00077 0.00017 0.00052
Hg9 0.00359 0.00043 -0.00321

Cl1 moved by -0.01500 0.00000 -0.00002
Cl1 0.02856 -0.00340 -0.00682
Cl2 0.00019 0.00005 -0.00047
Cl3 -0.00174 -0.00159 0.00022
Cl4 0.00271 -0.00062 0.00228
Cl5 0.00070 0.00005 0.00020
Cl6 -0.00123 -0.00069 0.00013
Cl7 -0.00085 -0.00020 0.00001
Cl8 -0.00273 -0.00198 -0.00020
Cl9 -0.00779 -0.00405 -0.00117
Cl10 0.00134 0.00110 0.00158
Cl11 0.00568 0.00259 0.00554
Cl12 0.00088 0.00077 -0.00093
Cl13 -0.00725 -0.00198 0.00055
Cl14 -0.00393 0.00334 -0.00003
Cl15 0.00072 -0.00045 0.00019
Cl16 0.00023 -0.00114 -0.00039
Cl17 -0.00069 -0.00045 -0.00123
Cl18 0.00294 0.00016 0.00110
Cl19 -0.00152 0.00063 0.00091
Cl20 0.00050 0.00181 0.00035
Cl21 0.00110 -0.00054 0.00070
Cl22 0.00223 0.00043 0.00140
Cl23 -0.00027 -0.00024 0.00122
Cl24 0.00091 0.00004 0.00099
Cl25 -0.00034 0.00072 0.00052
Cl26 -0.00793 0.00472 -0.00525
Cl27 0.00000 -0.00023 0.00070
K1 0.00005 0.00067 -0.00089
K2 -0.00124 -0.00007 -0.00091
K3 0.00076 -0.00068 0.00028
K4 0.00093 0.00032 0.00112
Cs1 0.00031 0.00039 0.00002
Cs2 -0.00459 0.00056 -0.00251
Cs3 0.00126 0.00021 0.00013
Au1 0.00051 -0.00043 -0.00035
Au2 0.00086 0.00125 -0.00042
Hg1 0.00097 0.00072 -0.00106
Hg2 0.00072 0.00042 0.00055
Hg3 -0.00221 0.00027 -0.00092
Hg4 -0.00034 0.00011 -0.00028
Hg5 -0.00241 -0.00011 0.00092
Hg6 -0.00229 -0.00094 -0.00195
Hg7 -0.00146 -0.00021 0.00097
Hg8 -0.00021 -0.00022 -0.00097
Hg9 -0.00403 -0.00112 0.00420

Cl1 moved by -0.00055 0.01499 -0.00002
Cl1 0.00465 -0.04431 0.00288
Cl2 0.00035 0.00013 -0.00075
Cl3 -0.00134 -0.00179 0.00054
Cl4 0.00818 0.00739 0.01017
Cl5 0.00084 0.00020 0.00002
Cl6 -0.00157 -0.00116 0.00061
Cl7 -0.00042 0.00011 -0.00002
Cl8 -0.00271 -0.00180 -0.00054
Cl9 0.00144 -0.00107 -0.00165
Cl10 0.00174 0.00175 0.00185
Cl11 0.00328 0.00056 0.00159
Cl12 0.00093 0.00534 -0.00201
Cl13 0.00378 -0.00038 0.00041
Cl14 -0.00929 0.00352 -0.00014
Cl15 0.00070 -0.00054 -0.00005
Cl16 0.00566 0.00571 0.00319
Cl17 -0.00052 -0.00059 -0.00111
Cl18 -0.00126 -0.00129 -0.00421
Cl19 -0.00005 0.00082 -0.00069
Cl20 0.00108 0.00172 -0.00016
Cl21 0.00120 -0.00058 0.00049
Cl22 0.00187 0.00054 0.00086
Cl23 0.00000 -0.00030 0.00136
Cl24 0.00211 0.00567 -0.00136
Cl25 -0.00057 0.00060 0.00013
Cl26 -0.01454 0.00594 -0.00832
Cl27 0.00000 -0.00017 0.00055
K1 0.00045 0.00013 -0.00131
K2 -0.00107 0.00000 -0.00018
K3 0.00076 -0.00040 0.00085
K4 -0.00092 0.00258 -0.00121
Cs1 0.00057 -0.00055 -0.00012
Cs2 -0.00108 0.00150 0.00058
Cs3 0.00055 -0.00200 -0.00006
Au1 0.00053 0.00026 -0.00017
Au2 -0.00013 0.00013 -0.00118
Hg1 0.00026 -0.00004 -0.00050
Hg2 0.00047 -0.00026 0.00082
Hg3 -0.00223 0.00016 -0.00003
Hg4 -0.00076 0.00042 0.00012
Hg5 -0.00010 -0.00235 -0.00051
Hg6 -0.00304 0.00027 0.00081
Hg7 -0.00167 0.01148 0.00197
Hg8 -0.00062 -0.00007 -0.00039
Hg9 0.00252 0.00273 -0.00313

Cl1 moved by 0.00055 -0.01499 0.00002
Cl1 -0.00372 0.04490 -0.00254
Cl2 0.00043 0.00008 -0.00101
Cl3 -0.00170 -0.00210 -0.00030
Cl4 -0.00479 -0.00736 -0.00450
Cl5 0.00043 0.00000 -0.00021
Cl6 -0.00097 -0.00071 -0.00059
Cl7 -0.00054 -0.00045 -0.00007
Cl8 -0.00275 -0.00183 -0.00041
Cl9 -0.00233 -0.00081 -0.00022
Cl10 0.00138 0.00035 0.00148
Cl11 0.00399 0.00239 0.00192
Cl12 -0.00062 -0.00226 0.00122
Cl13 -0.00011 0.00059 0.00099
Cl14 0.01041 -0.00327 -0.00023
Cl15 0.00063 -0.00052 -0.00011
Cl16 -0.00687 -0.00610 -0.00275
Cl17 -0.00109 -0.00014 -0.00148
Cl18 -0.00003 0.00123 -0.00018
Cl19 -0.00039 0.00055 0.00029
Cl20 0.00095 0.00205 0.00011
Cl21 0.00131 -0.00063 0.00021
Cl22 0.00198 0.00047 0.00100
Cl23 -0.00040 -0.00034 0.00092
Cl24 -0.00116 -0.00416 0.00300
Cl25 -0.00048 0.00060 -0.00009
Cl26 0.00983 -0.00679 0.00531
Cl27 -0.00006 -0.00027 0.00059
K1 -0.00007 0.00131 -0.00006
K2 -0.00113 -0.00004 -0.00022
K3 0.00085 -0.00064 0.00091
K4 0.00044 -0.00187 0.00002
Cs1 0.00063 0.00114 -0.00033
Cs2 -0.00028 -0.00096 -0.00046
Cs3 0.00025 0.00170 -0.00077
Au1 0.00025 -0.00073 -0.00009
Au2 0.00169 0.00267 0.00051
Hg1 0.00105 0.00066 -0.00091
Hg2 0.00034 0.00046 0.00136
Hg3 -0.00221 0.00026 -0.00026
Hg4 -0.00030 0.00020 0.00042
Hg5 -0.00152 0.00031 0.00050
Hg6 -0.00158 -0.00258 -0.00297
Hg7 0.00155 -0.01402 -0.00385
Hg8 -0.00036 0.00002 -0.00006
Hg9 -0.00294 -0.00333 0.00390

Cl1 moved by -0.00185 -0.00308 0.01456
Cl1 0.01039 0.01147 -0.03434
Cl2 -0.00006 0.00003 0.00033
Cl3 -0.00200 -0.00159 -0.00009
Cl4 0.00300 0.00153 0.00246
Cl5 0.00069 -0.00007 0.00055
Cl6 -0.00130 -0.00041 -0.00002
Cl7 -0.00042 -0.00049 0.00018
Cl8 -0.00287 -0.00218 0.00016
Cl9 -0.00702 -0.00375 -0.00334
Cl10 0.00145 0.00100 0.00160
Cl11 0.00570 0.00374 0.00989
Cl12 0.00057 -0.00058 -0.00121
Cl13 -0.00681 -0.00168 -0.00104
Cl14 -0.00108 0.00079 -0.00165
Cl15 0.00084 -0.00033 0.00067
Cl16 0.00039 0.00055 -0.00045
Cl17 -0.00039 -0.00016 -0.00062
Cl18 0.00419 -0.00053 0.01187
Cl19 -0.00152 0.00036 0.00230
Cl20 0.00041 0.00174 0.00067
Cl21 0.00091 -0.00041 0.00145
Cl22 0.00282 0.00041 0.00218
Cl23 0.00004 -0.00008 0.00183
Cl24 -0.00041 -0.00280 0.00156
Cl25 -0.00017 0.00084 0.00114
Cl26 -0.00070 -0.00254 -0.00305
Cl27 0.00022 -0.00026 0.00127
K1 0.00001 0.00069 -0.00139
K2 -0.00132 -0.00013 -0.00191
K3 0.00081 -0.00104 -0.00081
K4 -0.00064 -0.00051 0.00119
Cs1 0.00024 0.00088 -0.00069
Cs2 0.00131 0.00001 0.00309
Cs3 0.00059 0.00066 0.00114
Au1 0.00058 -0.00065 -0.00034
Au2 0.00168 0.00169 -0.00014
Hg1 0.00123 0.00086 -0.00145
Hg2 0.00058 0.00084 -0.00006
Hg3 -0.00266 0.00027 -0.00227
Hg4 -0.00062 -0.00022 -0.00140
Hg5 -0.00145 0.00065 0.00311
Hg6 -0.00075 -0.00106 -0.00118
Hg7 -0.00026 -0.00451 0.00253
Hg8 -0.00036 -0.00044 -0.00227
Hg9 -0.00582 -0.00258 0.00851

Cl1 moved by 0.00185 0.00308 -0.01456
Cl1 -0.00885 -0.01170 0.03423
Cl2 0.00084 0.00018 -0.00208
Cl3 -0.00104 -0.00233 0.00033
Cl4 0.00061 -0.00131 0.00346
Cl5 0.00058 0.00028 -0.00073
Cl6 -0.00124 -0.00144 0.00003
Cl7 -0.00053 0.00017 -0.00027
Cl8 -0.00260 -0.00147 -0.00112
Cl9 0.00629 0.00196 0.00156
Cl10 0.00166 0.00109 0.00170
Cl11 0.00149 -0.00090 -0.00669
Cl12 -0.00023 0.00362 0.00037
Cl13 0.01030 0.00183 0.00239
Cl14 0.00254 -0.00060 0.00127
Cl15 0.00050 -0.00073 -0.00084
Cl16 -0.00183 -0.00111 0.00076
Cl17 -0.00122 -0.00057 -0.00197
Cl18 -0.00530 0.00044 -0.01576
Cl19 0.00109 0.00102 -0.00273
Cl20 0.00161 0.00204 -0.00072
Cl21 0.00160 -0.00081 -0.00075
Cl22 0.00104 0.00059 -0.00032
Cl23 -0.00044 -0.00057 0.00045
Cl24 0.00134 0.00432 0.00015
Cl25 -0.00088 0.00036 -0.00110
Cl26 -0.00438 0.00182 -0.00019
Cl27 -0.00027 -0.00018 -0.00013
K1 0.00037 0.00075 0.00000
K2 -0.00087 0.00008 0.00154
K3 0.00079 0.00000 0.00256
K4 0.00018 0.00120 -0.00236
Cs1 0.00095 -0.00027 0.00028
Cs2 -0.00279 0.00053 -0.00306
Cs3 0.00021 -0.00095 -0.00198
Au1 0.00020 0.00016 0.00008
Au2 -0.00010 0.00112 -0.00055
Hg1 0.00010 -0.00021 0.00007
Hg2 0.00023 -0.00066 0.00221
Hg3 -0.00179 0.00015 0.00198
Hg4 -0.00044 0.00085 0.00195
Hg5 -0.00011 -0.00307 -0.00328
Hg6 -0.00370 -0.00124 -0.00118
Hg7 -0.00010 0.00348 -0.00425
Hg8 -0.00061 0.00038 0.00182
Hg9 0.00481 0.00170 -0.00713

Cl2 moved by 0.01500 0.00000 0.00002
Cl1 0.00074 -0.00026 -0.00024
Cl2 -0.02519 -0.00512 0.01254
Cl3 -0.00142 -0.00224 -0.00019
Cl4 0.00195 0.00001 0.00281
Cl5 0.01024 0.00202 -0.00046
Cl6 -0.00078 -0.00079 -0.00037
Cl7 -0.00405 0.00002 -0.00281
Cl8 -0.00251 -0.00184 -0.00039
Cl9 -0.00046 -0.00081 -0.00126
Cl10 0.00155 0.00121 0.00132
Cl11 0.00388 0.00151 0.00186
Cl12 0.00035 0.00151 -0.00086
Cl13 0.00163 -0.00004 0.00025
Cl14 0.00061 0.00016 -0.00050
Cl15 0.00494 -0.00379 0.00215
Cl16 -0.00085 -0.00018 -0.00020
Cl17 -0.00228 0.00158 -0.00030
Cl18 -0.00054 -0.00014 -0.00229
Cl19 -0.00082 0.00159 0.00025
Cl20 0.00112 0.00157 -0.00028
Cl21 0.00076 0.00048 0.00068
Cl22 0.00046 0.00210 0.00162
Cl23 -0.00358 -0.00017 -0.00214
Cl24 0.00090 0.00085 0.00042
Cl25 0.01046 0.00279 -0.00001
Cl26 -0.00265 -0.00049 -0.00202
Cl27 0.00359 -0.00311 0.00250
K1 -0.00082 0.00105 -0.00245
K2 -0.00200 -0.00043 -0.00061
K3 0.00077 -0.00018 -0.00026
K4 -0.00023 0.00054 0.00009
Cs1 0.00086 0.00008 -0.00030
Cs2 -0.00045 0.00004 0.00005
Cs3 0.00044 0.00003 0.00032
Au1 0.00009 -0.00016 0.00014
Au2 0.00056 0.00142 -0.00015
Hg1 0.00020 0.00009 -0.00034
Hg2 0.00330 0.00102 -0.00250
Hg3 -0.00058 -0.00024 -0.00134
Hg4 0.00131 0.00018 -0.00102
Hg5 -0.00071 -0.00115 0.00065
Hg6 -0.00272 -0.00151 -0.00057
Hg7 -0.00042 -0.00029 -0.00004
Hg8 0.00273 0.00116 -0.00487
Hg9 -0.00040 -0.00007 0.00113

Cl2 moved by -0.01500 0.00000 -0.00002
Cl1 0.00035 -0.00020 0.00065
Cl2 0.02599 0.00530 -0.01418
Cl3 -0.00162 -0.00166 0.00043
Cl4 0.00162 0.00017 0.00306
Cl5 -0.00918 -0.00188 0.00030
Cl6 -0.00176 -0.00107 0.00038
Cl7 0.00310 -0.00034 0.00269
Cl8 -0.00295 -0.00180 -0.00056
Cl9 -0.00039 -0.00104 -0.00060
Cl10 0.00156 0.00088 0.00200
Cl11 0.00337 0.00141 0.00160
Cl12 -0.00003 0.00157 0.00004
Cl13 0.00199 0.00022 0.00114
Cl14 0.00079 0.00005 0.00013
Cl15 -0.00362 0.00280 -0.00233
Cl16 -0.00057 -0.00035 0.00055
Cl17 0.00062 -0.00233 -0.00231
Cl18 -0.00073 0.00006 -0.00201
Cl19 0.00040 -0.00022 -0.00067
Cl20 0.00091 0.00221 0.00023
Cl21 0.00173 -0.00168 0.00003
Cl22 0.00343 -0.00109 0.00026
Cl23 0.00317 -0.00048 0.00445
Cl24 0.00002 0.00058 0.00131
Cl25 -0.01126 -0.00152 0.00003
Cl26 -0.00237 -0.00025 -0.00117
Cl27 -0.00363 0.00263 -0.00135
K1 0.00127 0.00039 0.00110
K2 -0.00019 0.00038 0.00022
K3 0.00069 -0.00087 0.00193
K4 -0.00028 0.00014 -0.00130
Cs1 0.00034 0.00052 -0.00012
Cs2 -0.00090 0.00049 0.00008
Cs3 0.00036 -0.00032 -0.00115
Au1 0.00070 -0.00032 -0.00040
Au2 0.00103 0.00138 -0.00053
Hg1 0.00113 0.00055 -0.00106
Hg2 -0.00254 -0.00094 0.00493
Hg3 -0.00389 0.00064 0.00104
Hg4 -0.00236 0.00045 0.00157
Hg5 -0.00083 -0.00132 -0.00082
Hg6 -0.00195 -0.00082 -0.00154
Hg7 0.00006 -0.00073 -0.00164
Hg8 -0.00364 -0.00111 0.00410
Hg9 0.00008 -0.00051 -0.00049

Cl2 moved by -0.00055 0.01499 -0.00002
Cl1 0.00058 -0.00020 0.00016
Cl2 -0.00389 -0.04069 0.00466
Cl3 -0.00185 -0.00244 0.00059
Cl4 0.00219 0.00003 0.00314
Cl5 0.00468 -0.00019 -0.00042
Cl6 -0.00115 -0.00099 -0.00033
Cl7 -0.00219 -0.00036 -0.00452
Cl8 -0.00245 -0.00122 -0.00019
Cl9 -0.00040 -0.00080 -0.00109
Cl10 0.00158 0.00117 0.00150
Cl11 0.00392 0.00199 0.00209
Cl12 0.00019 0.00155 -0.00045
Cl13 0.00170 0.00003 0.00056
Cl14 0.00062 0.00016 -0.00035
Cl15 -0.00857 0.00408 -0.00400
Cl16 -0.00082 -0.00018 -0.00003
Cl17 0.00755 0.00622 0.00571
Cl18 -0.00030 -0.00012 -0.00202
Cl19 -0.00007 0.00483 -0.00069
Cl20 0.00078 0.00131 0.00025
Cl21 0.00171 0.00399 -0.00023
Cl22 0.00912 0.00765 0.00844
Cl23 -0.00154 -0.00095 -0.00285
Cl24 0.00060 0.00067 0.00050
Cl25 0.00328 0.00009 -0.00010
Cl26 -0.00257 -0.00041 -0.00172
Cl27 -0.00773 0.00420 -0.00243
K1 -0.00003 0.00300 -0.00084
K2 -0.00064 -0.00205 -0.00038
K3 0.00055 0.00186 0.00069
K4 -0.00029 0.00060 -0.00027
Cs1 0.00071 -0.00080 -0.00024
Cs2 -0.00051 -0.00077 0.00000
Cs3 0.00038 0.00011 -0.00006
Au1 0.00040 0.00026 -0.00001
Au2 0.00086 0.00188 -0.00031
Hg1 0.00023 -0.00012 -0.00062
Hg2 0.00231 0.00209 -0.00126
Hg3 -0.00377 0.00326 -0.00034
Hg4 -0.00179 0.00298 0.00032
Hg5 -0.00071 -0.00119 0.00032
Hg6 -0.00279 -0.00158 -0.00092
Hg7 -0.00045 -0.00048 -0.00067
Hg8 0.00093 0.00177 -0.00215
Hg9 -0.00039 -0.00024 0.00055

Cl2 moved by 0.00055 -0.01499 0.00002
Cl1 0.00050 -0.00026 0.00026
Cl2 0.00467 0.04098 -0.00646
Cl3 -0.00120 -0.00147 -0.00035
Cl4 0.00139 0.00015 0.00272
Cl5 -0.00338 0.00043 0.00023
Cl6 -0.00139 -0.00087 0.00035
Cl7 0.00122 0.00007 0.00440
Cl8 -0.00302 -0.00243 -0.00078
Cl9 -0.00045 -0.00104 -0.00077
Cl10 0.00153 0.00091 0.00181
Cl11 0.00335 0.00094 0.00139
Cl12 0.00014 0.00152 -0.00038
Cl13 0.00192 0.00015 0.00083
Cl14 0.00078 0.00005 -0.00002
Cl15 0.00963 -0.00505 0.00371
Cl16 -0.00059 -0.00036 0.00037
Cl17 -0.00891 -0.00682 -0.00809
Cl18 -0.00096 0.00004 -0.00229
Cl19 -0.00038 -0.00346 0.00030
Cl20 0.00125 0.00248 -0.00029
Cl21 0.00081 -0.00520 0.00090
Cl22 -0.00549 -0.00681 -0.00681
Cl23 0.00115 0.00027 0.00519
Cl24 0.00032 0.00077 0.00123
Cl25 -0.00437 0.00107 0.00015
Cl26 -0.00246 -0.00033 -0.00147
Cl27 0.00790 -0.00472 0.00366
K1 0.00043 -0.00155 -0.00051
K2 -0.00155 0.00202 0.00000
K3 0.00103 -0.00291 0.00104
K4 -0.00022 0.00008 -0.00094
Cs1 0.00048 0.00142 -0.00017
Cs2 -0.00083 0.00129 0.00011
Cs3 0.00043 -0.00040 -0.00076
Au1 0.00038 -0.00073 -0.00024
Au2 0.00073 0.00092 -0.00037
Hg1 0.00110 0.00077 -0.00076
Hg2 -0.00162 -0.00197 0.00361
Hg3 -0.00048 -0.00362 -0.00006
Hg4 0.00058 -0.00164 0.00037
Hg5 -0.00084 -0.00128 -0.00049
Hg6 -0.00188 -0.00076 -0.00121
Hg7 0.00008 -0.00054 -0.00101
Hg8 -0.00180 -0.00177 0.00154
Hg9 0.00007 -0.00035 0.00009

Cl2 moved by -0.00185 -0.00308 0.01456
Cl1 0.00011 -0.00012 0.00145
Cl2 0.01761 0.01502 -0.04330
Cl3 -0.00170 -0.00138 0.00041
Cl4 0.00181 0.00038 0.00361
Cl5 -0.00971 -0.00121 -0.00178
Cl6 -0.00179 -0.00119 0.00083
Cl7 0.00550 -0.00252 0.01327
Cl8 -0.00293 -0.00189 -0.00063
Cl9 -0.00052 -0.00124 -0.00019
Cl10 0.00145 0.00067 0.00234
Cl11 0.00342 0.00132 0.00159
Cl12 -0.00024 0.00163 0.00084
Cl13 0.00220 0.00037 0.00174
Cl14 0.00106 0.00003 0.00068
Cl15 0.00089 -0.00159 -0.00196
Cl16 -0.00023 -0.00043 0.00119
Cl17 0.00063 0.00150 -0.00187
Cl18 -0.00048 0.00028 -0.00143
Cl19 0.00038 -0.00218 -0.00135
Cl20 0.00078 0.00259 0.00025
Cl21 0.00149 -0.00378 -0.00067
Cl22 0.00283 0.00229 0.00025
Cl23 0.00507 -0.00171 0.01419
Cl24 -0.00006 0.00047 0.00181
Cl25 -0.01115 -0.00081 -0.00233
Cl26 -0.00225 -0.00012 -0.00059
Cl27 0.00026 -0.00121 -0.00110
K1 -0.00067 -0.00034 0.00093
K2 -0.00094 0.00110 0.00123
K3 0.00057 -0.00154 0.00304
K4 -0.00017 -0.00028 -0.00248
Cs1 0.00015 0.00116 -0.00071
Cs2 -0.00113 0.00109 -0.00057
Cs3 0.00050 -0.00070 -0.00240
Au1 0.00085 -0.00050 -0.00048
Au2 0.00115 0.00126 -0.00054
Hg1 0.00143 0.00067 -0.00137
Hg2 -0.00449 -0.00234 0.00901
Hg3 -0.00254 0.00049 0.00352
Hg4 -0.00099 0.00077 0.00421
Hg5 -0.00124 -0.00153 -0.00187
Hg6 -0.00165 -0.00063 -0.00197
Hg7 -0.00006 -0.00094 -0.00292
Hg8 -0.00514 -0.00220 0.00793
Hg9 -0.00010 -0.00072 -0.00181

Cl2 moved by 0.00185 0.00308 -0.01456
Cl1 0.00098 -0.00034 -0.00104
Cl2 -0.01691 -0.01478 0.04163
Cl3 -0.00134 -0.00253 -0.00017
Cl4 0.00176 -0.00020 0.00225
Cl5 0.01080 0.00139 0.00153
Cl6 -0.00075 -0.00066 -0.00081
Cl7 -0.00626 0.00212 -0.01296
Cl8 -0.00253 -0.00176 -0.00031
Cl9 -0.00034 -0.00062 -0.00168
Cl10 0.00168 0.00143 0.00098
Cl11 0.00383 0.00160 0.00186
Cl12 0.00057 0.00145 -0.00166
Cl13 0.00142 -0.00019 -0.00035
Cl14 0.00033 0.00018 -0.00105
Cl15 0.00050 0.00050 0.00184
Cl16 -0.00119 -0.00010 -0.00085
Cl17 -0.00229 -0.00227 -0.00078
Cl18 -0.00078 -0.00036 -0.00287
Cl19 -0.00080 0.00351 0.00091
Cl20 0.00125 0.00118 -0.00030
Cl21 0.00100 0.00262 0.00139
Cl22 0.00107 -0.00125 0.00167
Cl23 -0.00565 0.00111 -0.01230
Cl24 0.00098 0.00096 -0.00008
Cl25 0.01028 0.00203 0.00245
Cl26 -0.00278 -0.00063 -0.00260
Cl27 -0.00037 0.00081 0.00221
K1 0.00109 0.00177 -0.00226
K2 -0.00126 -0.00115 -0.00162
K3 0.00097 0.00050 -0.00135
K4 -0.00034 0.00098 0.00128
Cs1 0.00104 -0.00058 0.00027
Cs2 -0.00023 -0.00054 0.00071
Cs3 0.00031 0.00040 0.00156
Au1 -0.00008 0.00005 0.00024
Au2 0.00045 0.00153 -0.00015
Hg1 -0.00011 -0.00004 -0.00005
Hg2 0.00468 0.00212 -0.00610
Hg3 -0.00190 -0.00012 -0.00382
Hg4 -0.00007 -0.00009 -0.00366
Hg5 -0.00030 -0.00094 0.00170
Hg6 -0.00301 -0.00168 -0.00013
Hg7 -0.00030 -0.00008 0.00124
Hg8 0.00487 0.00254 -0.00924
Hg9 -0.00023 0.00013 0.00245

Cl3 moved by 0.01500 0.00000 0.00002
Cl1 0.00076 -0.00005 -0.00023
Cl2 0.00048 -0.00022 -0.00111
Cl3 -0.07679 -0.07205 0.01684
Cl4 0.00368 0.00000 0.00314
Cl5 0.00049 0.00063 0.00084
Cl6 -0.00120 -0.00091 -0.00012
Cl7 -0.00007 -0.00177 -0.00014
Cl8 -0.00271 -0.00180 -0.00059
Cl9 -0.00111 -0.00093 -0.00109
Cl10 0.00158 0.00106 0.00182
Cl11 0.00761 -0.00112 0.00389
Cl12 0.00069 0.00167 -0.00099
Cl13 0.00210 0.00016 0.00077
Cl14 0.00127 0.00001 -0.00021
Cl15 0.00016 -0.00057 -0.00056
Cl16 -0.00095 -0.00026 -0.00012
Cl17 0.00223 0.00027 -0.00239
Cl18 -0.00062 -0.00007 -0.00236
Cl19 -0.00029 0.00247 -0.00082
Cl20 0.00102 0.00190 -0.00007
Cl21 0.00157 -0.00052 -0.00010
Cl22 0.00178 0.00051 0.00073
Cl23 -0.00027 -0.00036 0.00097
Cl24 0.00113 0.01041 -0.00146
Cl25 -0.00042 0.00052 -0.00003
Cl26 -0.00337 -0.00069 -0.00304
Cl27 0.00035 -0.00017 0.00070
K1 -0.00080 0.00091 -0.00127
K2 -0.00132 -0.00020 -0.00046
K3 0.00090 -0.00039 0.00091
K4 -0.00010 0.00044 -0.00047
Cs1 0.00063 0.00026 0.00012
Cs2 -0.00201 -0.00048 -0.00025
Cs3 0.00166 -0.00132 0.00124
Au1 0.00035 -0.00027 -0.00014
Au2 0.06455 0.06808 -0.01563
Hg1 0.00039 0.00028 -0.00041
Hg2 0.00176 0.00060 0.00121
Hg3 -0.00254 0.00011 0.00020
Hg4 -0.00100 -0.00010 0.00227
Hg5 -0.00130 -0.00124 0.00095
Hg6 0.00074 -0.00368 -0.00220
Hg7 0.00036 -0.00100 -0.00116
Hg8 -0.00064 0.00010 0.00012
Hg9 -0.00069 -0.00024 0.00067

Cl3 moved by -0.01500 0.00000 -0.00002
Cl1 0.00034 -0.00042 0.00064
Cl2 0.00029 0.00042 -0.00064
Cl3 0.07531 0.07158 -0.01754
Cl4 -0.00010 0.00018 0.00273
Cl5 0.00078 -0.00042 -0.00102
Cl6 -0.00134 -0.00095 0.00013
Cl7 -0.00088 0.00140 0.00004
Cl8 -0.00275 -0.00184 -0.00036
Cl9 0.00025 -0.00093 -0.00078
Cl10 0.00154 0.00103 0.00149
Cl11 -0.00043 0.00413 -0.00047
Cl12 -0.00036 0.00140 0.00017
Cl13 0.00152 0.00002 0.00063
Cl14 0.00013 0.00020 -0.00016
Cl15 0.00118 -0.00049 0.00040
Cl16 -0.00046 -0.00028 0.00046
Cl17 -0.00375 -0.00098 -0.00026
Cl18 -0.00064 -0.00001 -0.00195
Cl19 -0.00016 -0.00107 0.00040
Cl20 0.00101 0.00188 0.00002
Cl21 0.00094 -0.00069 0.00080
Cl22 0.00207 0.00049 0.00113
Cl23 -0.00013 -0.00029 0.00131
Cl24 -0.00023 -0.00924 0.00322
Cl25 -0.00062 0.00068 0.00007
Cl26 -0.00165 -0.00006 -0.00015
Cl27 -0.00040 -0.00027 0.00044
K1 0.00116 0.00054 -0.00011
K2 -0.00088 0.00015 0.00008
K3 0.00070 -0.00065 0.00084
K4 -0.00040 0.00025 -0.00074
Cs1 0.00056 0.00034 -0.00054
Cs2 0.00065 0.00100 0.00037
Cs3 -0.00083 0.00100 -0.00201
Au1 0.00043 -0.00021 -0.00012
Au2 -0.06447 -0.06859 0.01579
Hg1 0.00093 0.00036 -0.00099
Hg2 -0.00092 -0.00041 0.00096
Hg3 -0.00191 0.00031 -0.00048
Hg4 -0.00005 0.00073 -0.00171
Hg5 -0.00024 -0.00123 -0.00113
Hg6 -0.00542 0.00145 0.00011
Hg7 -0.00077 0.00000 -0.00047
Hg8 -0.00034 -0.00015 -0.00057
Hg9 0.00037 -0.00035 -0.00003

Cl3 moved by -0.00055 0.01499 -0.00002
Cl1 0.00017 -0.00010 0.00059
Cl2 0.00009 -0.00038 -0.00042
Cl3 -0.06803 -0.11803 0.02719
Cl4 0.00298 -0.00037 0.00312
Cl5 0.00119 0.00108 0.00157
Cl6 -0.00122 -0.00090 -0.00010
Cl7 -0.00300 0.00218 0.00008
Cl8 -0.00273 -0.00181 -0.00062
Cl9 0.00062 0.00204 0.00097
Cl10 0.00154 0.00100 0.00137
Cl11 -0.00217 0.00350 -0.00104
Cl12 0.00017 0.00139 -0.00064
Cl13 0.00200 0.00002 0.00079
Cl14 0.00111 0.00040 -0.00040
Cl15 0.00052 -0.00070 -0.00053
Cl16 -0.00099 -0.00018 -0.00012
Cl17 0.00022 -0.00053 -0.00211
Cl18 -0.00061 -0.00005 -0.00215
Cl19 0.00052 0.00504 -0.00198
Cl20 0.00103 0.00191 -0.00003
Cl21 0.00148 -0.00058 -0.00010
Cl22 0.00174 0.00059 0.00071
Cl23 -0.00020 -0.00035 0.00114
Cl24 0.01043 0.00791 -0.00213
Cl25 -0.00052 0.00044 0.00001
Cl26 -0.00317 -0.00112 -0.00202
Cl27 0.00018 0.00004 0.00067
K1 -0.00022 0.00137 -0.00147
K2 -0.00104 -0.00008 0.00048
K3 0.00087 -0.00036 0.00067
K4 -0.00015 0.00036 -0.00097
Cs1 0.00059 0.00033 0.00003
Cs2 -0.00162 -0.00111 -0.00038
Cs3 -0.00173 0.00183 -0.00309
Au1 0.00035 -0.00029 -0.00012
Au2 0.06396 0.10022 -0.02160
Hg1 0.00065 0.00044 -0.00036
Hg2 0.00025 -0.00047 0.00138
Hg3 -0.00246 -0.00017 0.00026
Hg4 -0.00107 0.00074 0.00235
Hg5 -0.00104 -0.00148 0.00123
Hg6 -0.00042 -0.00424 -0.00119
Hg7 0.00053 0.00040 -0.00110
Hg8 -0.00045 0.00021 -0.00022
Hg9 -0.00035 -0.00017 0.00027

Cl3 moved by 0.00055 -0.01499 0.00002
Cl1 0.00092 -0.00037 -0.00017
Cl2 0.00068 0.00059 -0.00133
Cl3 0.07003 0.11906 -0.02856
Cl4 0.00061 0.00054 0.00274
Cl5 0.00007 -0.00087 -0.00175
Cl6 -0.00132 -0.00096 0.00012
Cl7 0.00209 -0.00255 -0.00016
Cl8 -0.00273 -0.00183 -0.00033
Cl9 -0.00144 -0.00379 -0.00276
Cl10 0.00158 0.00109 0.00194
Cl11 0.00926 -0.00057 0.00440
Cl12 0.00016 0.00169 -0.00019
Cl13 0.00162 0.00015 0.00060
Cl14 0.00029 -0.00018 0.00003
Cl15 0.00081 -0.00036 0.00037
Cl16 -0.00042 -0.00035 0.00046
Cl17 -0.00184 -0.00023 -0.00048
Cl18 -0.00065 -0.00003 -0.00216
Cl19 -0.00093 -0.00356 0.00149
Cl20 0.00100 0.00187 -0.00002
Cl21 0.00102 -0.00063 0.00080
Cl22 0.00211 0.00041 0.00114
Cl23 -0.00021 -0.00030 0.00114
Cl24 -0.00984 -0.00668 0.00395
Cl25 -0.00052 0.00076 0.00004
Cl26 -0.00186 0.00036 -0.00118
Cl27 -0.00024 -0.00048 0.00047
K1 0.00059 0.00007 0.00008
K2 -0.00116 0.00004 -0.00085
K3 0.00073 -0.00068 0.00107
K4 -0.00036 0.00034 -0.00025
Cs1 0.00060 0.00027 -0.00044
Cs2 0.00026 0.00165 0.00051
Cs3 0.00260 -0.00214 0.00234
Au1 0.00043 -0.00019 -0.00013
Au2 -0.06706 -0.10231 0.02247
Hg1 0.00067 0.00020 -0.00104
Hg2 0.00061 0.00053 0.00071
Hg3 -0.00200 0.00059 -0.00053
Hg4 0.00002 -0.00009 -0.00180
Hg5 -0.00050 -0.00100 -0.00142
Hg6 -0.00426 0.00201 -0.00089
Hg7 -0.00092 -0.00138 -0.00056
Hg8 -0.00053 -0.00026 -0.00024
Hg9 0.00002 -0.00042 0.00037

Cl3 moved by -0.00185 -0.00308 0.01456
Cl1 0.00049 0.00012 0.00004
Cl2 0.00014 0.00068 -0.00059
Cl3 0.03970 0.06012 -0.03010
Cl4 0.00071 0.00019 0.00241
Cl5 0.00080 0.00007 -0.00058
Cl6 -0.00131 -0.00095 0.00030
Cl7 -0.00069 -0.00012 -0.00094
Cl8 -0.00266 -0.00182 -0.00005
Cl9 -0.00022 -0.00098 -0.00137
Cl10 0.00166 0.00110 0.00231
Cl11 0.00486 0.00017 0.00086
Cl12 -0.00018 0.00146 0.00046
Cl13 0.00194 0.00023 0.00086
Cl14 0.00082 -0.00020 -0.00011
Cl15 0.00165 -0.00062 0.00190
Cl16 -0.00068 -0.00037 0.00038
Cl17 -0.00418 -0.00091 -0.00086
Cl18 -0.00066 0.00007 -0.00185
Cl19 -0.00049 -0.00169 0.00025
Cl20 0.00098 0.00190 0.00019
Cl21 0.00060 -0.00075 0.00143
Cl22 0.00211 0.00051 0.00127
Cl23 -0.00015 -0.00027 0.00154
Cl24 -0.00373 -0.00463 -0.00474
Cl25 -0.00042 0.00075 0.00038
Cl26 -0.00292 -0.00010 0.00114
Cl27 -0.00023 -0.00030 0.00050
K1 0.00049 0.00029 0.00006
K2 -0.00122 0.00026 -0.00048
K3 0.00068 -0.00082 0.00040
K4 -0.00035 0.00001 -0.00095
Cs1 0.00062 0.00044 -0.00112
Cs2 -0.00005 0.00081 0.00098
Cs3 0.00308 -0.00245 0.00426
Au1 0.00037 -0.00015 -0.00007
Au2 -0.03731 -0.05183 0.02473
Hg1 0.00073 0.00014 -0.00177
Hg2 0.00005 -0.00025 0.00218
Hg3 -0.00198 0.00026 -0.00065
Hg4 0.00144 0.00148 -0.00172
Hg5 -0.00064 -0.00112 -0.00063
Hg6 -0.00343 0.00009 0.00100
Hg7 0.00013 -0.00004 0.00018
Hg8 -0.00037 -0.00024 -0.00115
Hg9 -0.00016 -0.00056 -0.00028

Cl3 moved by 0.00185 0.00308 -0.01456
Cl1 0.00060 -0.00058 0.00036
Cl2 0.00064 -0.00049 -0.00116
Cl3 -0.04195 -0.06265 0.03068
Cl4 0.00288 -0.00002 0.00345
Cl5 0.00047 0.00014 0.00042
Cl6 -0.00123 -0.00091 -0.00029
Cl7 -0.00028 -0.00019 0.00087
Cl8 -0.00281 -0.00183 -0.00091
Cl9 -0.00064 -0.00089 -0.00050
Cl10 0.00146 0.00099 0.00100
Cl11 0.00241 0.00275 0.00263
Cl12 0.00051 0.00162 -0.00129
Cl13 0.00167 -0.00005 0.00053
Cl14 0.00058 0.00041 -0.00026
Cl15 -0.00035 -0.00043 -0.00213
Cl16 -0.00074 -0.00017 -0.00005
Cl17 0.00268 0.00018 -0.00175
Cl18 -0.00061 -0.00015 -0.00246
Cl19 0.00006 0.00315 -0.00068
Cl20 0.00105 0.00187 -0.00024
Cl21 0.00192 -0.00046 -0.00074
Cl22 0.00174 0.00049 0.00058
Cl23 -0.00025 -0.00038 0.00074
Cl24 0.00458 0.00596 0.00639
Cl25 -0.00062 0.00045 -0.00034
Cl26 -0.00213 -0.00065 -0.00426
Cl27 0.00018 -0.00013 0.00065
K1 -0.00012 0.00116 -0.00145
K2 -0.00097 -0.00031 0.00009
K3 0.00093 -0.00021 0.00135
K4 -0.00016 0.00068 -0.00025
Cs1 0.00057 0.00016 0.00071
Cs2 -0.00130 -0.00028 -0.00086
Cs3 -0.00213 0.00204 -0.00490
Au1 0.00041 -0.00032 -0.00018
Au2 0.03799 0.05339 -0.02579
Hg1 0.00059 0.00050 0.00038
Hg2 0.00077 0.00044 -0.00004
Hg3 -0.00247 0.00016 0.00036
Hg4 -0.00250 -0.00086 0.00221
Hg5 -0.00091 -0.00135 0.00047
Hg6 -0.00124 -0.00242 -0.00315
Hg7 -0.00053 -0.00096 -0.00181
Hg8 -0.00061 0.00019 0.00070
Hg9 -0.00015 -0.00003 0.00093

Cl4 moved by 0.01500 0.00000 0.00002
Cl1 -0.00037 0.00624 0.00269
Cl2 0.00055 0.00051 -0.00075
Cl3 0.00038 -0.00069 -0.00050
Cl4 -0.09829 -0.01431 -0.05951
Cl5 0.00000 -0.00024 -0.00125
Cl6 -0.00139 -0.00104 0.00008
Cl7 0.00323 0.00045 0.00159
Cl8 -0.00273 -0.00177 -0.00017
Cl9 0.00013 -0.00085 -0.00085
Cl10 0.00123 0.00088 0.00132
Cl11 0.00415 0.00330 -0.00024
Cl12 -0.00282 0.00086 0.00362
Cl13 0.00162 -0.00056 -0.00065
Cl14 -0.00038 0.00026 -0.00053
Cl15 0.00090 -0.00047 -0.00005
Cl16 -0.00021 -0.00006 0.00045
Cl17 0.00204 -0.00124 0.00192
Cl18 -0.00066 0.00002 -0.00186
Cl19 0.00024 0.00044 -0.00032
Cl20 0.00103 0.00191 -0.00008
Cl21 0.00103 -0.00072 0.00096
Cl22 0.00208 0.00051 0.00103
Cl23 -0.00010 -0.00030 0.00127
Cl24 0.00042 -0.00348 0.00058
Cl25 -0.00056 0.00065 0.00022
Cl26 -0.00940 -0.00038 -0.00286
Cl27 -0.00009 -0.00020 0.00069
K1 0.00136 -0.00106 -0.00289
K2 -0.00082 0.00015 -0.00026
K3 0.00075 -0.00063 0.00090
K4 -0.00065 0.00021 -0.00076
Cs1 0.00048 0.00037 -0.00055
Cs2 -0.00036 0.00089 0.00026
Cs3 0.00536 0.00228 -0.00337
Au1 0.00049 -0.00022 -0.00011
Au2 0.00744 -0.00326 -0.00507
Hg1 0.00134 0.00042 -0.00120
Hg2 -0.00193 0.00117 0.00160
Hg3 -0.00241 0.00027 -0.00031
Hg4 -0.00229 0.00011 0.00008
Hg5 0.00034 -0.00182 -0.00059
Hg6 -0.00317 -0.00111 -0.00054
Hg7 0.09115 0.01297 0.06620
Hg8 -0.00054 -0.00016 -0.00050
Hg9 0.00144 -0.00028 0.00034

Cl4 moved by -0.01500 0.00000 -0.00002
Cl1 0.00145 -0.00670 -0.00228
Cl2 0.00023 -0.00031 -0.00101
Cl3 -0.00341 -0.00321 0.00073
Cl4 0.09836 0.01380 0.06116
Cl5 0.00126 0.00045 0.00106
Cl6 -0.00115 -0.00082 -0.00006
Cl7 -0.00422 -0.00081 -0.00171
Cl8 -0.00273 -0.00188 -0.00079
Cl9 -0.00099 -0.00100 -0.00102
Cl10 0.00189 0.00122 0.00200
Cl11 0.00310 -0.00035 0.00368
Cl12 0.00316 0.00222 -0.00449
Cl13 0.00201 0.00075 0.00207
Cl14 0.00179 -0.00005 0.00016
Cl15 0.00043 -0.00059 -0.00011
Cl16 -0.00122 -0.00048 -0.00011
Cl17 -0.00366 0.00052 -0.00457
Cl18 -0.00061 -0.00010 -0.00245
Cl19 -0.00068 0.00093 -0.00009
Cl20 0.00100 0.00186 0.00004
Cl21 0.00148 -0.00049 -0.00026
Cl22 0.00177 0.00050 0.00083
Cl23 -0.00030 -0.00035 0.00101
Cl24 0.00049 0.00484 0.00115
Cl25 -0.00048 0.00055 -0.00018
Cl26 0.00445 -0.00032 -0.00013
Cl27 0.00003 -0.00024 0.00045
K1 -0.00102 0.00251 0.00153
K2 -0.00138 -0.00020 -0.00013
K3 0.00085 -0.00041 0.00086
K4 0.00015 0.00047 -0.00045
Cs1 0.00072 0.00023 0.00013
Cs2 -0.00100 -0.00035 -0.00014
Cs3 -0.00486 -0.00271 0.00273
Au1 0.00029 -0.00026 -0.00014
Au2 -0.00573 0.00602 0.00433
Hg1 -0.00003 0.00022 -0.00020
Hg2 0.00276 -0.00098 0.00059
Hg3 -0.00204 0.00015 0.00003
Hg4 0.00125 0.00052 0.00047
Hg5 -0.00188 -0.00066 0.00043
Hg6 -0.00146 -0.00121 -0.00158
Hg7 -0.08780 -0.01314 -0.06388
Hg8 -0.00044 0.00010 0.00005
Hg9 -0.00179 -0.00029 0.00031

Cl4 moved by -0.00055 0.01499 -0.00002
Cl1 0.00132 0.00694 0.00325
Cl2 0.00030 0.00003 -0.00060
Cl3 -0.00168 -0.00246 0.00015
Cl4 -0.00832 -0.02247 -0.00676
Cl5 0.00066 0.00020 0.00019
Cl6 -0.00128 -0.00090 0.00005
Cl7 0.00013 0.00046 0.00040
Cl8 -0.00274 -0.00185 -0.00048
Cl9 -0.00054 -0.00072 -0.00108
Cl10 0.00157 0.00104 0.00163
Cl11 0.00599 0.00444 -0.00054
Cl12 0.00021 0.00058 -0.00118
Cl13 0.00125 0.00036 0.00139
Cl14 0.00030 0.00051 -0.00035
Cl15 0.00070 -0.00056 -0.00004
Cl16 -0.00037 0.00012 0.00022
Cl17 -0.00123 -0.00037 -0.00187
Cl18 -0.00055 -0.00009 -0.00181
Cl19 -0.00014 0.00098 -0.00041
Cl20 0.00098 0.00187 0.00009
Cl21 0.00123 -0.00062 0.00044
Cl22 0.00195 0.00053 0.00099
Cl23 -0.00017 -0.00030 0.00125
Cl24 -0.00252 0.00593 0.00125
Cl25 -0.00046 0.00057 0.00029
Cl26 -0.00366 -0.00373 -0.00246
Cl27 0.00003 -0.00008 0.00061
K1 -0.00034 0.00254 0.00187
K2 -0.00099 0.00007 -0.00005
K3 0.00081 -0.00053 0.00067
K4 -0.00047 0.00031 -0.00082
Cs1 0.00060 0.00032 -0.00029
Cs2 -0.00125 0.00316 0.00005
Cs3 0.00296 0.00099 -0.00146
Au1 0.00036 -0.00024 -0.00011
Au2 -0.00041 0.00194 0.00029
Hg1 0.00067 0.00036 -0.00073
Hg2 0.00059 -0.00021 0.00047
Hg3 -0.00228 0.00012 -0.00023
Hg4 -0.00061 0.00041 0.00006
Hg5 -0.00024 -0.00294 0.00049
Hg6 -0.00315 -0.00215 -0.00088
Hg7 0.01116 0.00547 0.00766
Hg8 -0.00052 -0.00005 -0.00054
Hg9 0.00018 0.00003 -0.00108

Cl4 moved by 0.00055 -0.01499 0.00002
Cl1 -0.00019 -0.00737 -0.00280
Cl2 0.00048 0.00018 -0.00115
Cl3 -0.00137 -0.00145 0.00010
Cl4 0.01231 0.02263 0.01324
Cl5 0.00062 0.00001 -0.00036
Cl6 -0.00126 -0.00095 -0.00004
Cl7 -0.00112 -0.00080 -0.00051
Cl8 -0.00272 -0.00180 -0.00048
Cl9 -0.00031 -0.00113 -0.00077
Cl10 0.00155 0.00106 0.00169
Cl11 0.00132 -0.00146 0.00393
Cl12 0.00015 0.00251 0.00027
Cl13 0.00236 -0.00018 0.00002
Cl14 0.00109 -0.00030 -0.00002
Cl15 0.00064 -0.00050 -0.00013
Cl16 -0.00104 -0.00065 0.00012
Cl17 -0.00039 -0.00036 -0.00073
Cl18 -0.00072 0.00001 -0.00250
Cl19 -0.00030 0.00039 -0.00001
Cl20 0.00105 0.00190 -0.00014
Cl21 0.00127 -0.00059 0.00026
Cl22 0.00190 0.00048 0.00087
Cl23 -0.00023 -0.00035 0.00103
Cl24 0.00356 -0.00464 0.00046
Cl25 -0.00058 0.00063 -0.00025
Cl26 -0.00125 0.00296 -0.00066
Cl27 -0.00009 -0.00036 0.00053
K1 0.00071 -0.00112 -0.00335
K2 -0.00120 -0.00011 -0.00033
K3 0.00080 -0.00051 0.00108
K4 -0.00004 0.00038 -0.00039
Cs1 0.00060 0.00028 -0.00013
Cs2 -0.00018 -0.00240 0.00004
Cs3 -0.00216 -0.00126 0.00062
Au1 0.00042 -0.00024 -0.00014
Au2 0.00197 0.00089 -0.00094
Hg1 0.00064 0.00027 -0.00066
Hg2 0.00023 0.00040 0.00170
Hg3 -0.00216 0.00029 -0.00005
Hg4 -0.00044 0.00022 0.00048
Hg5 -0.00130 0.00046 -0.00067
Hg6 -0.00152 -0.00016 -0.00124
Hg7 -0.01213 -0.00667 -0.00978
Hg8 -0.00046 -0.00001 0.00008
Hg9 -0.00051 -0.00060 0.00171

Cl4 moved by -0.00185 -0.00308 0.01456
Cl1 0.00115 0.00459 0.00034
Cl2 0.00026 0.00026 -0.00024
Cl3 -0.00154 -0.00183 -0.00026
Cl4 -0.04246 -0.00562 -0.06239
Cl5 0.00043 -0.00002 -0.00017
Cl6 -0.00145 -0.00122 0.00028
Cl7 0.00075 0.00021 0.00049
Cl8 -0.00257 -0.00157 0.00059
Cl9 -0.00046 -0.00094 -0.00163
Cl10 0.00105 0.00085 0.00176
Cl11 0.00078 -0.00241 0.00299
Cl12 -0.00296 -0.00030 0.01105
Cl13 0.00108 0.00063 0.00091
Cl14 0.00017 -0.00006 -0.00057
Cl15 0.00091 -0.00047 0.00030
Cl16 -0.00030 -0.00025 0.00014
Cl17 0.00225 -0.00132 0.00237
Cl18 -0.00037 0.00025 -0.00179
Cl19 -0.00029 0.00051 -0.00001
Cl20 0.00086 0.00192 0.00019
Cl21 0.00079 -0.00070 0.00148
Cl22 0.00220 0.00056 0.00137
Cl23 -0.00011 -0.00031 0.00155
Cl24 0.00059 0.00114 -0.00035
Cl25 -0.00033 0.00064 0.00080
Cl26 -0.00687 0.00011 -0.00706
Cl27 0.00015 0.00001 0.00098
K1 -0.00008 0.00259 0.00234
K2 -0.00107 0.00012 -0.00105
K3 0.00072 -0.00061 0.00029
K4 -0.00034 0.00028 -0.00060
Cs1 0.00014 0.00035 -0.00095
Cs2 -0.00068 0.00022 0.00123
Cs3 -0.00552 -0.00250 0.00431
Au1 0.00050 -0.00009 -0.00009
Au2 0.00190 0.00025 -0.00156
Hg1 0.00200 0.00029 -0.00274
Hg2 -0.00004 0.00034 0.00058
Hg3 -0.00251 0.00012 -0.00102
Hg4 -0.00159 0.00011 -0.00056
Hg5 -0.00106 -0.00040 0.00038
Hg6 -0.00166 -0.00078 0.00109
Hg7 0.05600 0.00717 0.04699
Hg8 -0.00055 -0.00010 -0.00137
Hg9 0.00017 -0.00202 -0.00041

Cl4 moved by 0.00185 0.00308 -0.01456
Cl1 -0.00006 -0.00508 0.00005
Cl2 0.00052 -0.00006 -0.00151
Cl3 -0.00150 -0.00209 0.00050
Cl4 0.04445 0.00541 0.06770
Cl5 0.00085 0.00023 -0.00001
Cl6 -0.00109 -0.00064 -0.00027
Cl7 -0.00172 -0.00054 -0.00057
Cl8 -0.00289 -0.00207 -0.00155
Cl9 -0.00040 -0.00091 -0.00023
Cl10 0.00207 0.00125 0.00155
Cl11 0.00656 0.00545 0.00044
Cl12 0.00328 0.00334 -0.01168
Cl13 0.00253 -0.00045 0.00048
Cl14 0.00123 0.00027 0.00020
Cl15 0.00042 -0.00059 -0.00046
Cl16 -0.00112 -0.00029 0.00020
Cl17 -0.00396 0.00062 -0.00509
Cl18 -0.00090 -0.00033 -0.00252
Cl19 -0.00015 0.00087 -0.00039
Cl20 0.00117 0.00186 -0.00024
Cl21 0.00172 -0.00051 -0.00079
Cl22 0.00165 0.00044 0.00049
Cl23 -0.00029 -0.00033 0.00073
Cl24 0.00032 0.00031 0.00208
Cl25 -0.00072 0.00056 -0.00076
Cl26 0.00197 -0.00081 0.00388
Cl27 -0.00021 -0.00045 0.00015
K1 0.00046 -0.00129 -0.00391
K2 -0.00113 -0.00017 0.00066
K3 0.00089 -0.00043 0.00146
K4 -0.00016 0.00041 -0.00061
Cs1 0.00105 0.00025 0.00053
Cs2 -0.00068 0.00032 -0.00112
Cs3 0.00613 0.00214 -0.00509
Au1 0.00028 -0.00039 -0.00016
Au2 -0.00036 0.00259 0.00090
Hg1 -0.00067 0.00035 0.00134
Hg2 0.00086 -0.00016 0.00158
Hg3 -0.00193 0.00030 0.00074
Hg4 0.00055 0.00052 0.00109
Hg5 -0.00048 -0.00206 -0.00055
Hg6 -0.00300 -0.00155 -0.00324
Hg7 -0.05462 -0.00777 -0.04799
Hg8 -0.00042 0.00004 0.00092
Hg9 -0.00049 0.00143 0.00106

Cl5 moved by 0.01500 0.00000 0.00002
Cl1 0.00049 -0.00002 0.00030
Cl2 0.01018 0.00452 -0.00934
Cl3 -0.00166 -0.00139 0.00039
Cl4 0.00116 0.00009 0.00264
Cl5 -0.12609 -0.00181 -0.05658
Cl6 -0.00133 -0.00097 0.00018
Cl7 -0.00823 -0.00165 -0.00510
Cl8 -0.00248 -0.00163 -0.00017
Cl9 -0.00048 -0.00083 -0.00072
Cl10 0.00164 0.00107 0.00177
Cl11 0.00321 0.00167 0.00120
Cl12 0.00000 0.00149 -0.00011
Cl13 0.00191 0.00015 0.00086
Cl14 0.00083 0.00012 -0.00009
Cl15 -0.00047 -0.00084 -0.00082
Cl16 -0.00085 -0.00028 0.00009
Cl17 0.00080 -0.00083 -0.00098
Cl18 -0.00069 0.00000 -0.00199
Cl19 0.00424 -0.00913 -0.00101
Cl20 0.00111 0.00190 0.00008
Cl21 0.00172 -0.00052 0.00021
Cl22 0.00218 -0.00010 -0.00015
Cl23 -0.00065 -0.00028 0.00030
Cl24 -0.00006 0.00031 -0.00151
Cl25 0.00407 -0.00029 0.00257
Cl26 -0.00232 -0.00023 -0.00120
Cl27 0.00557 0.00108 0.00238
K1 0.00340 -0.00092 -0.00197
K2 -0.00131 -0.00074 -0.00027
K3 0.00271 0.00100 -0.00304
K4 -0.00029 0.00032 -0.00072
Cs1 0.00066 0.00026 -0.00028
Cs2 -0.00121 0.00010 -0.00003
Cs3 0.00032 -0.00009 -0.00065
Au1 0.00024 -0.00014 -0.00009
Au2 -0.00098 0.00468 0.00412
Hg1 0.00034 0.00019 -0.00107
Hg2 0.11313 0.00668 0.07035
Hg3 -0.00482 0.00138 0.00019
Hg4 -0.00086 0.00085 0.00141
Hg5 -0.00081 -0.00129 0.00004
Hg6 -0.00094 -0.00155 -0.00120
Hg7 0.00030 -0.00078 -0.00125
Hg8 -0.00350 -0.00117 0.00126
Hg9 -0.00016 -0.00039 0.00000

Cl5 moved by -0.01500 0.00000 -0.00002
Cl1 0.00061 -0.00044 0.00011
Cl2 -0.00926 -0.00423 0.00747
Cl3 -0.00138 -0.00251 -0.00015
Cl4 0.00243 0.00009 0.00323
Cl5 0.12170 0.00169 0.05195
Cl6 -0.00120 -0.00089 -0.00017
Cl7 0.00733 0.00131 0.00512
Cl8 -0.00298 -0.00201 -0.00079
Cl9 -0.00038 -0.00102 -0.00115
Cl10 0.00148 0.00102 0.00154
Cl11 0.00406 0.00125 0.00226
Cl12 0.00032 0.00159 -0.00072
Cl13 0.00171 0.00003 0.00054
Cl14 0.00057 0.00009 -0.00028
Cl15 0.00179 -0.00023 0.00066
Cl16 -0.00057 -0.00025 0.00024
Cl17 -0.00242 0.00010 -0.00161
Cl18 -0.00057 -0.00008 -0.00231
Cl19 -0.00466 0.01039 0.00060
Cl20 0.00091 0.00188 -0.00013
Cl21 0.00078 -0.00069 0.00049
Cl22 0.00166 0.00110 0.00198
Cl23 0.00024 -0.00037 0.00198
Cl24 0.00099 0.00112 0.00324
Cl25 -0.00516 0.00153 -0.00257
Cl26 -0.00272 -0.00052 -0.00200
Cl27 -0.00580 -0.00158 -0.00129
K1 -0.00337 0.00253 0.00073
K2 -0.00090 0.00069 -0.00011
K3 -0.00114 -0.00204 0.00479
K4 -0.00022 0.00036 -0.00049
Cs1 0.00053 0.00034 -0.00014
Cs2 -0.00014 0.00044 0.00015
Cs3 0.00049 -0.00020 -0.00018
Au1 0.00054 -0.00034 -0.00016
Au2 0.00256 -0.00190 -0.00484
Hg1 0.00098 0.00044 -0.00033
Hg2 -0.10628 -0.00622 -0.06377
Hg3 0.00042 -0.00098 -0.00046
Hg4 -0.00018 -0.00021 -0.00087
Hg5 -0.00073 -0.00118 -0.00021
Hg6 -0.00373 -0.00079 -0.00090
Hg7 -0.00067 -0.00023 -0.00042
Hg8 0.00254 0.00111 -0.00170
Hg9 -0.00017 -0.00020 0.00064

Cl5 moved by -0.00055 0.01499 -0.00002
Cl1 0.00060 -0.00014 0.00005
Cl2 0.00196 -0.00031 -0.00168
Cl3 -0.00099 -0.00098 0.00036
Cl4 0.00147 0.00017 0.00279
Cl5 0.00388 -0.01031 0.00056
Cl6 -0.00130 -0.00091 -0.00004
Cl7 0.00046 -0.00313 0.00074
Cl8 -0.00267 -0.00180 -0.00042
Cl9 -0.00048 -0.00099 -0.00122
Cl10 0.00158 0.00108 0.00172
Cl11 0.00381 0.00201 0.00134
Cl12 0.00010 0.00153 -0.00028
Cl13 0.00182 0.00011 0.00069
Cl14 0.00067 0.00007 -0.00019
Cl15 0.00146 0.00063 -0.00009
Cl16 -0.00074 -0.00030 0.00020
Cl17 -0.00143 0.00011 -0.00145
Cl18 -0.00060 -0.00006 -0.00217
Cl19 -0.00378 0.00670 -0.00026
Cl20 0.00096 0.00177 0.00003
Cl21 0.00118 -0.00017 0.00050
Cl22 0.00106 0.00089 0.00196
Cl23 -0.00017 -0.00030 0.00111
Cl24 0.00031 -0.00041 0.00057
Cl25 -0.00162 0.00102 -0.00084
Cl26 -0.00237 -0.00020 -0.00129
Cl27 0.00097 -0.00004 0.00089
K1 -0.00283 0.00230 0.00067
K2 -0.00137 -0.00089 -0.00046
K3 0.00145 0.00073 -0.00206
K4 -0.00028 0.00031 -0.00056
Cs1 0.00060 0.00015 -0.00035
Cs2 -0.00052 0.00025 0.00046
Cs3 0.00023 -0.00006 -0.00050
Au1 0.00046 -0.00018 -0.00015
Au2 0.00036 0.00240 0.00163
Hg1 0.00058 0.00020 -0.00089
Hg2 0.00077 0.00400 0.00039
Hg3 -0.00130 0.00068 -0.00077
Hg4 -0.00091 -0.00162 -0.00053
Hg5 -0.00070 -0.00120 -0.00010
Hg6 -0.00250 -0.00164 0.00046
Hg7 0.00021 -0.00092 -0.00111
Hg8 -0.00025 -0.00024 -0.00003
Hg9 -0.00018 -0.00032 0.00033

Cl5 moved by 0.00055 -0.01499 0.00002
Cl1 0.00048 -0.00032 0.00036
Cl2 -0.00122 0.00048 -0.00002
Cl3 -0.00205 -0.00293 -0.00011
Cl4 0.00211 0.00001 0.00307
Cl5 -0.00189 0.01068 -0.00032
Cl6 -0.00125 -0.00095 0.00005
Cl7 -0.00130 0.00283 -0.00074
Cl8 -0.00280 -0.00185 -0.00053
Cl9 -0.00038 -0.00086 -0.00064
Cl10 0.00153 0.00101 0.00159
Cl11 0.00344 0.00090 0.00213
Cl12 0.00023 0.00155 -0.00054
Cl13 0.00180 0.00007 0.00071
Cl14 0.00072 0.00014 -0.00017
Cl15 -0.00012 -0.00167 -0.00008
Cl16 -0.00068 -0.00023 0.00014
Cl17 -0.00018 -0.00085 -0.00115
Cl18 -0.00066 -0.00002 -0.00214
Cl19 0.00340 -0.00532 -0.00013
Cl20 0.00107 0.00201 -0.00008
Cl21 0.00133 -0.00105 0.00020
Cl22 0.00280 0.00011 -0.00011
Cl23 -0.00023 -0.00035 0.00118
Cl24 0.00062 0.00184 0.00114
Cl25 0.00055 0.00020 0.00087
Cl26 -0.00266 -0.00055 -0.00190
Cl27 -0.00105 -0.00040 0.00024
K1 0.00315 -0.00087 -0.00204
K2 -0.00082 0.00085 0.00008
K3 0.00014 -0.00181 0.00380
K4 -0.00023 0.00037 -0.00065
Cs1 0.00060 0.00045 -0.00007
Cs2 -0.00083 0.00028 -0.00033
Cs3 0.00057 -0.00023 -0.00033
Au1 0.00032 -0.00030 -0.00011
Au2 0.00124 0.00038 -0.00234
Hg1 0.00074 0.00044 -0.00051
Hg2 -0.00074 -0.00393 0.00127
Hg3 -0.00314 -0.00027 0.00048
Hg4 -0.00015 0.00225 0.00107
Hg5 -0.00085 -0.00128 -0.00007
Hg6 -0.00217 -0.00069 -0.00259
Hg7 -0.00057 -0.00009 -0.00057
Hg8 -0.00072 0.00019 -0.00044
Hg9 -0.00014 -0.00026 0.00031

Cl5 moved by -0.00185 -0.00308 0.01456
Cl1 0.00026 -0.00018 0.00084
Cl2 -0.00158 -0.00074 -0.00134
Cl3 -0.00071 -0.00058 0.00000
Cl4 0.00081 0.00030 0.00282
Cl5 -0.03685 0.00066 -0.05291
Cl6 -0.00126 -0.00111 0.00064
Cl7 -0.00113 -0.00013 -0.00500
Cl8 -0.00250 -0.00168 -0.00007
Cl9 -0.00030 -0.00095 -0.00080
Cl10 0.00166 0.00106 0.00212
Cl11 0.00329 0.00115 0.00126
Cl12 -0.00024 0.00162 0.00055
Cl13 0.00199 0.00023 0.00119
Cl14 0.00046 0.00001 0.00017
Cl15 -0.00019 -0.00155 -0.00063
Cl16 -0.00049 -0.00030 0.00074
Cl17 -0.00056 -0.00067 -0.00183
Cl18 -0.00047 0.00018 -0.00140
Cl19 0.00245 -0.00333 -0.00233
Cl20 0.00098 0.00195 0.00025
Cl21 0.00132 -0.00078 0.00030
Cl22 0.00024 0.00149 0.00160
Cl23 -0.00051 -0.00040 0.00146
Cl24 -0.00223 -0.00049 0.00647
Cl25 0.00139 -0.00008 0.00146
Cl26 -0.00201 0.00002 -0.00052
Cl27 0.00077 0.00003 0.00047
K1 -0.00309 0.00247 0.00231
K2 -0.00127 -0.00024 0.00038
K3 -0.00128 -0.00313 0.00878
K4 -0.00033 0.00024 -0.00133
Cs1 0.00060 0.00026 -0.00103
Cs2 -0.00061 0.00036 0.00026
Cs3 0.00011 -0.00009 -0.00101
Au1 0.00027 -0.00011 -0.00010
Au2 -0.00106 0.00503 0.00503
Hg1 0.00052 0.00014 -0.00167
Hg2 0.04698 0.00161 0.03670
Hg3 -0.00194 -0.00032 0.00100
Hg4 -0.00007 0.00179 0.00234
Hg5 -0.00036 -0.00124 -0.00175
Hg6 -0.00246 -0.00065 -0.00111
Hg7 0.00063 -0.00134 -0.00235
Hg8 -0.00098 0.00003 -0.00102
Hg9 -0.00021 -0.00056 -0.00098

Cl5 moved by 0.00185 0.00308 -0.01456
Cl1 0.00084 -0.00029 -0.00044
Cl2 0.00234 0.00092 -0.00034
Cl3 -0.00233 -0.00333 0.00024
Cl4 0.00276 -0.00012 0.00304
Cl5 0.03701 -0.00091 0.05325
Cl6 -0.00129 -0.00074 -0.00062
Cl7 0.00034 -0.00016 0.00495
Cl8 -0.00296 -0.00197 -0.00088
Cl9 -0.00055 -0.00090 -0.00107
Cl10 0.00146 0.00104 0.00119
Cl11 0.00397 0.00177 0.00220
Cl12 0.00057 0.00146 -0.00138
Cl13 0.00163 -0.00005 0.00020
Cl14 0.00093 0.00021 -0.00055
Cl15 0.00153 0.00050 0.00048
Cl16 -0.00092 -0.00023 -0.00040
Cl17 -0.00106 -0.00007 -0.00077
Cl18 -0.00080 -0.00026 -0.00291
Cl19 -0.00291 0.00477 0.00192
Cl20 0.00105 0.00183 -0.00030
Cl21 0.00118 -0.00043 0.00041
Cl22 0.00365 -0.00051 0.00025
Cl23 0.00012 -0.00025 0.00083
Cl24 0.00308 0.00190 -0.00455
Cl25 -0.00248 0.00130 -0.00144
Cl26 -0.00302 -0.00077 -0.00267
Cl27 -0.00082 -0.00047 0.00068
K1 0.00343 -0.00101 -0.00372
K2 -0.00093 0.00020 -0.00078
K3 0.00302 0.00230 -0.00769
K4 -0.00017 0.00044 0.00012
Cs1 0.00059 0.00034 0.00061
Cs2 -0.00074 0.00017 -0.00012
Cs3 0.00070 -0.00020 0.00019
Au1 0.00052 -0.00037 -0.00015
Au2 0.00266 -0.00219 -0.00568
Hg1 0.00080 0.00050 0.00027
Hg2 -0.04525 -0.00131 -0.03466
Hg3 -0.00251 0.00073 -0.00131
Hg4 -0.00099 -0.00117 -0.00182
Hg5 -0.00117 -0.00123 0.00157
Hg6 -0.00221 -0.00168 -0.00099
Hg7 -0.00099 0.00033 0.00068
Hg8 0.00002 -0.00008 0.00054
Hg9 -0.00011 -0.00003 0.00163

Cl6 moved by 0.01500 0.00000 0.00002
Cl1 0.00051 -0.00053 0.00011
Cl2 0.00088 0.00024 -0.00132
Cl3 -0.00145 -0.00191 0.00009
Cl4 0.00167 0.00008 0.00273
Cl5 0.00057 0.00008 -0.00009
Cl6 -0.07652 -0.06965 0.00798
Cl7 -0.00046 -0.00015 -0.00015
Cl8 -0.00381 -0.00201 -0.00091
Cl9 -0.00043 -0.00102 -0.00105
Cl10 0.00519 -0.00032 0.00362
Cl11 0.00357 0.00143 0.00159
Cl12 -0.00039 0.00299 -0.00099
Cl13 0.00173 0.00036 0.00129
Cl14 -0.00070 -0.00021 0.00078
Cl15 0.00117 -0.00041 0.00029
Cl16 0.00170 0.00021 -0.00077
Cl17 -0.00074 -0.00039 -0.00147
Cl18 -0.00074 -0.00288 -0.00280
Cl19 -0.00009 0.00081 -0.00036
Cl20 0.00230 0.01208 -0.00100
Cl21 0.00159 -0.00046 0.00004
Cl22 0.00234 0.00050 0.00095
Cl23 0.00193 -0.00029 0.00182
Cl24 0.00063 0.00080 0.00044
Cl25 -0.00080 0.00046 -0.00360
Cl26 -0.00221 -0.00027 -0.00153
Cl27 -0.00004 -0.00020 0.00039
K1 0.00020 0.00066 -0.00030
K2 -0.00086 0.00006 -0.00005
K3 0.00189 -0.00067 0.00130
K4 -0.00117 0.00067 -0.00117
Cs1 -0.00005 0.00000 -0.00044
Cs2 -0.00062 0.00032 0.00019
Cs3 0.00040 -0.00027 -0.00067
Au1 0.06502 0.06295 -0.00634
Au2 0.00071 0.00126 -0.00033
Hg1 0.00335 -0.00119 -0.00126
Hg2 0.00024 0.00008 0.00135
Hg3 -0.00272 0.00014 0.00046
Hg4 -0.00122 0.00030 0.00042
Hg5 -0.00032 -0.00115 0.00228
Hg6 -0.00238 -0.00108 -0.00080
Hg7 -0.00040 -0.00059 -0.00051
Hg8 -0.00090 -0.00047 -0.00062
Hg9 0.00144 -0.00034 0.00041

Cl6 moved by -0.01500 0.00000 -0.00002
Cl1 0.00058 0.00007 0.00031
Cl2 -0.00010 -0.00004 -0.00043
Cl3 -0.00159 -0.00201 0.00015
Cl4 0.00191 0.00011 0.00313
Cl5 0.00070 0.00013 -0.00009
Cl6 0.07597 0.07149 -0.00842
Cl7 -0.00049 -0.00018 0.00006
Cl8 -0.00166 -0.00164 -0.00005
Cl9 -0.00043 -0.00083 -0.00081
Cl10 -0.00216 0.00246 -0.00035
Cl11 0.00368 0.00149 0.00186
Cl12 0.00070 0.00008 0.00018
Cl13 0.00189 -0.00017 0.00011
Cl14 0.00210 0.00042 -0.00114
Cl15 0.00017 -0.00065 -0.00044
Cl16 -0.00308 -0.00074 0.00108
Cl17 -0.00087 -0.00034 -0.00113
Cl18 -0.00054 0.00274 -0.00152
Cl19 -0.00034 0.00057 -0.00005
Cl20 -0.00031 -0.00859 0.00100
Cl21 0.00092 -0.00075 0.00066
Cl22 0.00152 0.00051 0.00092
Cl23 -0.00229 -0.00035 0.00048
Cl24 0.00030 0.00063 0.00128
Cl25 -0.00023 0.00073 0.00365
Cl26 -0.00282 -0.00047 -0.00166
Cl27 -0.00001 -0.00024 0.00075
K1 0.00017 0.00078 -0.00107
K2 -0.00134 -0.00011 -0.00034
K3 -0.00025 -0.00040 0.00050
K4 0.00065 0.00002 -0.00003
Cs1 0.00128 0.00063 0.00002
Cs2 -0.00073 0.00021 -0.00007
Cs3 0.00039 -0.00002 -0.00016
Au1 -0.06616 -0.06691 0.00643
Au2 0.00088 0.00155 -0.00035
Hg1 -0.00207 0.00192 -0.00012
Hg2 0.00057 0.00011 0.00082
Hg3 -0.00173 0.00028 -0.00075
Hg4 0.00016 0.00033 0.00012
Hg5 -0.00121 -0.00131 -0.00243
Hg6 -0.00228 -0.00125 -0.00132
Hg7 0.00004 -0.00042 -0.00116
Hg8 -0.00014 0.00043 0.00019
Hg9 -0.00174 -0.00027 0.00022

Cl6 moved by -0.00055 0.01499 -0.00002
Cl1 0.00031 -0.00045 0.00066
Cl2 0.00051 0.00005 -0.00113
Cl3 -0.00151 -0.00192 0.00011
Cl4 0.00168 0.00011 0.00262
Cl5 0.00059 0.00012 -0.00029
Cl6 -0.06663 -0.10903 0.01242
Cl7 -0.00048 -0.00018 -0.00012
Cl8 -0.00214 0.00137 0.00108
Cl9 -0.00043 -0.00100 -0.00092
Cl10 -0.00214 0.00150 -0.00014
Cl11 0.00365 0.00151 0.00179
Cl12 0.00073 0.00596 -0.00314
Cl13 0.00199 0.00068 0.00148
Cl14 0.00057 -0.00063 0.00034
Cl15 0.00105 -0.00057 0.00022
Cl16 -0.00045 -0.00053 -0.00024
Cl17 -0.00074 -0.00041 -0.00130
Cl18 -0.00438 0.00472 -0.00092
Cl19 -0.00017 0.00087 -0.00027
Cl20 0.01071 0.00860 -0.00098
Cl21 0.00102 -0.00076 0.00073
Cl22 0.00221 0.00076 0.00081
Cl23 0.00074 -0.00069 0.00136
Cl24 0.00051 0.00073 0.00069
Cl25 -0.00080 -0.00071 -0.00189
Cl26 -0.00221 -0.00008 -0.00144
Cl27 -0.00011 -0.00015 0.00048
K1 0.00017 0.00072 -0.00049
K2 -0.00089 0.00004 -0.00078
K3 -0.00023 0.00152 -0.00061
K4 -0.00050 0.00091 -0.00140
Cs1 0.00036 -0.00036 -0.00040
Cs2 -0.00065 0.00029 -0.00001
Cs3 0.00042 -0.00036 0.00000
Au1 0.06111 0.09083 -0.00877
Au2 0.00078 0.00137 -0.00034
Hg1 0.00269 -0.00278 -0.00091
Hg2 0.00041 0.00008 0.00130
Hg3 -0.00233 -0.00007 0.00047
Hg4 -0.00089 0.00036 0.00009
Hg5 -0.00074 0.00003 0.00158
Hg6 -0.00233 -0.00119 -0.00112
Hg7 -0.00067 -0.00093 -0.00030
Hg8 -0.00037 0.00091 -0.00014
Hg9 -0.00043 -0.00125 -0.00022

Cl6 moved by 0.00055 -0.01499 0.00002
Cl1 0.00078 0.00000 -0.00024
Cl2 0.00027 0.00016 -0.00063
Cl3 -0.00154 -0.00199 0.00013
Cl4 0.00189 0.00007 0.00323
Cl5 0.00067 0.00009 0.00010
Cl6 0.06884 0.11178 -0.01301
Cl7 -0.00048 -0.00015 0.00003
Cl8 -0.00329 -0.00491 -0.00197
Cl9 -0.00042 -0.00084 -0.00094
Cl10 0.00516 0.00058 0.00340
Cl11 0.00360 0.00142 0.00167
Cl12 -0.00039 -0.00278 0.00221
Cl13 0.00163 -0.00049 -0.00008
Cl14 0.00084 0.00084 -0.00068
Cl15 0.00029 -0.00049 -0.00038
Cl16 -0.00098 -0.00002 0.00059
Cl17 -0.00087 -0.00033 -0.00130
Cl18 0.00320 -0.00492 -0.00341
Cl19 -0.00027 0.00051 -0.00014
Cl20 -0.00901 -0.00501 0.00099
Cl21 0.00148 -0.00047 -0.00002
Cl22 0.00165 0.00025 0.00105
Cl23 -0.00113 0.00004 0.00091
Cl24 0.00042 0.00070 0.00104
Cl25 -0.00024 0.00190 0.00190
Cl26 -0.00282 -0.00066 -0.00175
Cl27 0.00005 -0.00029 0.00066
K1 0.00020 0.00072 -0.00089
K2 -0.00131 -0.00008 0.00039
K3 0.00190 -0.00260 0.00246
K4 -0.00002 -0.00023 0.00018
Cs1 0.00086 0.00100 -0.00002
Cs2 -0.00070 0.00024 0.00014
Cs3 0.00038 0.00007 -0.00082
Au1 -0.06484 -0.09582 0.00909
Au2 0.00081 0.00143 -0.00035
Hg1 -0.00139 0.00347 -0.00048
Hg2 0.00039 0.00010 0.00087
Hg3 -0.00213 0.00048 -0.00077
Hg4 -0.00017 0.00027 0.00045
Hg5 -0.00080 -0.00248 -0.00174
Hg6 -0.00233 -0.00115 -0.00100
Hg7 0.00030 -0.00009 -0.00136
Hg8 -0.00064 -0.00094 -0.00029
Hg9 0.00014 0.00058 0.00080

Cl6 moved by -0.00185 -0.00308 0.01456
Cl1 0.00048 0.00043 0.00022
Cl2 -0.00006 -0.00024 -0.00007
Cl3 -0.00165 -0.00208 0.00038
Cl4 0.00189 0.00013 0.00331
Cl5 0.00082 0.00007 0.00059
Cl6 0.03072 0.04381 -0.02858
Cl7 -0.00026 -0.00015 0.00046
Cl8 -0.00252 -0.00180 -0.00086
Cl9 -0.00024 -0.00068 -0.00043
Cl10 0.00220 0.00039 0.00100
Cl11 0.00375 0.00158 0.00217
Cl12 0.00005 -0.00154 0.00053
Cl13 0.00189 0.00002 0.00020
Cl14 0.00488 0.00097 0.00548
Cl15 0.00104 -0.00038 0.00019
Cl16 -0.00410 -0.00094 0.00085
Cl17 -0.00084 -0.00021 -0.00093
Cl18 -0.00045 0.00011 -0.00324
Cl19 -0.00044 0.00080 0.00040
Cl20 -0.00274 -0.00269 -0.00633
Cl21 0.00113 -0.00011 0.00020
Cl22 0.00195 0.00028 0.00093
Cl23 -0.00074 -0.00023 0.00074
Cl24 0.00004 0.00046 0.00185
Cl25 -0.00339 0.00016 0.00641
Cl26 -0.00274 -0.00050 -0.00173
Cl27 -0.00002 -0.00029 0.00081
K1 0.00017 0.00088 -0.00166
K2 -0.00113 -0.00058 -0.00066
K3 0.00172 -0.00185 0.00349
K4 0.00004 -0.00014 0.00024
Cs1 0.00073 0.00044 0.00065
Cs2 -0.00071 -0.00006 -0.00072
Cs3 0.00019 0.00040 -0.00070
Au1 -0.02739 -0.03700 0.01651
Au2 0.00096 0.00178 -0.00033
Hg1 -0.00001 0.00102 0.00102
Hg2 0.00027 0.00008 0.00003
Hg3 -0.00209 0.00037 -0.00062
Hg4 -0.00072 0.00004 -0.00041
Hg5 -0.00061 -0.00100 -0.00047
Hg6 -0.00234 -0.00143 -0.00198
Hg7 0.00015 -0.00049 -0.00138
Hg8 0.00073 0.00003 0.00076
Hg9 -0.00060 0.00016 0.00170

Cl6 moved by 0.00185 0.00308 -0.01456
Cl1 0.00061 -0.00090 0.00020
Cl2 0.00084 0.00045 -0.00169
Cl3 -0.00139 -0.00183 -0.00015
Cl4 0.00168 0.00005 0.00255
Cl5 0.00045 0.00014 -0.00078
Cl6 -0.03302 -0.04519 0.02922
Cl7 -0.00069 -0.00018 -0.00056
Cl8 -0.00295 -0.00186 -0.00010
Cl9 -0.00062 -0.00117 -0.00143
Cl10 0.00094 0.00170 0.00234
Cl11 0.00351 0.00135 0.00129
Cl12 0.00027 0.00470 -0.00138
Cl13 0.00173 0.00016 0.00121
Cl14 -0.00365 -0.00079 -0.00605
Cl15 0.00029 -0.00068 -0.00036
Cl16 0.00279 0.00043 -0.00053
Cl17 -0.00078 -0.00052 -0.00167
Cl18 -0.00083 -0.00017 -0.00105
Cl19 0.00001 0.00057 -0.00082
Cl20 0.00471 0.00642 0.00622
Cl21 0.00137 -0.00110 0.00049
Cl22 0.00190 0.00072 0.00092
Cl23 0.00035 -0.00041 0.00154
Cl24 0.00089 0.00097 -0.00014
Cl25 0.00225 0.00100 -0.00617
Cl26 -0.00228 -0.00024 -0.00145
Cl27 -0.00004 -0.00015 0.00032
K1 0.00020 0.00056 0.00029
K2 -0.00106 0.00054 0.00029
K3 0.00000 0.00070 -0.00158
K4 -0.00055 0.00084 -0.00147
Cs1 0.00046 0.00016 -0.00108
Cs2 -0.00064 0.00060 0.00085
Cs3 0.00061 -0.00070 -0.00013
Au1 0.02793 0.03618 -0.01721
Au2 0.00063 0.00102 -0.00035
Hg1 0.00133 -0.00037 -0.00244
Hg2 0.00054 0.00011 0.00215
Hg3 -0.00237 0.00005 0.00035
Hg4 -0.00033 0.00058 0.00097
Hg5 -0.00082 -0.00148 0.00008
Hg6 -0.00232 -0.00090 -0.00013
Hg7 -0.00051 -0.00052 -0.00030
Hg8 -0.00172 -0.00008 -0.00118
Hg9 0.00029 -0.00076 -0.00109

Cl7 moved by 0.01500 0.00000 0.00002
Cl1 0.00092 -0.00016 0.00033
Cl2 -0.00319 -0.00174 0.00437
Cl3 -0.00112 -0.00446 -0.00058
Cl4 0.00553 0.00087 0.00486
Cl5 -0.00720 0.00069 -0.00181
Cl6 -0.00126 -0.00093 0.00023
Cl7 -0.10737 -0.01136 -0.04951
Cl8 -0.00267 -0.00182 -0.00040
Cl9 0.00029 0.00090 -0.00315
Cl10 0.00158 0.00108 0.00188
Cl11 0.00432 0.00148 0.00174
Cl12 0.00020 0.00171 -0.00013
Cl13 0.00180 0.00006 0.00098
Cl14 0.00157 -0.00007 0.00095
Cl15 0.00122 -0.00026 0.00054
Cl16 -0.00050 -0.00020 0.00019
Cl17 -0.00244 0.00030 -0.00222
Cl18 -0.00052 -0.00001 -0.00201
Cl19 -0.00160 0.01001 0.00295
Cl20 0.00094 0.00191 0.00004
Cl21 0.00105 -0.00090 0.00040
Cl22 0.00190 0.00055 0.00121
Cl23 -0.00002 -0.00036 0.00174
Cl24 0.00228 0.00166 0.00063
Cl25 -0.00100 0.00061 -0.00042
Cl26 -0.00299 -0.00054 -0.00207
Cl27 -0.00011 -0.00123 -0.00136
K1 0.00845 0.00430 -0.00568
K2 -0.00145 0.00013 -0.00012
K3 0.00068 -0.00056 0.00048
K4 -0.00021 0.00037 -0.00065
Cs1 0.00056 0.00032 -0.00042
Cs2 -0.00015 -0.00006 0.00053
Cs3 0.00162 -0.00281 -0.00460
Au1 0.00041 -0.00018 -0.00014
Au2 0.00512 -0.00230 -0.00373
Hg1 0.00069 0.00026 -0.00098
Hg2 0.09933 0.00525 0.05879
Hg3 -0.00030 0.00038 -0.00001
Hg4 0.00101 -0.00084 -0.00021
Hg5 -0.00193 -0.00148 -0.00031
Hg6 -0.00344 -0.00094 -0.00022
Hg7 -0.00203 0.00029 -0.00097
Hg8 0.00040 0.00032 -0.00106
Hg9 -0.00036 -0.00028 -0.00006

Cl7 moved by -0.01500 0.00000 -0.00002
Cl1 0.00017 -0.00030 0.00009
Cl2 0.00397 0.00193 -0.00609
Cl3 -0.00193 0.00060 0.00082
Cl4 -0.00191 -0.00066 0.00104
Cl5 0.00837 -0.00050 0.00144
Cl6 -0.00128 -0.00093 -0.00021
Cl7 0.11089 0.01142 0.05401
Cl8 -0.00279 -0.00183 -0.00056
Cl9 -0.00114 -0.00278 0.00132
Cl10 0.00154 0.00101 0.00143
Cl11 0.00294 0.00144 0.00172
Cl12 0.00012 0.00137 -0.00068
Cl13 0.00181 0.00011 0.00042
Cl14 -0.00018 0.00028 -0.00130
Cl15 0.00012 -0.00080 -0.00070
Cl16 -0.00091 -0.00033 0.00015
Cl17 0.00081 -0.00104 -0.00038
Cl18 -0.00074 -0.00007 -0.00230
Cl19 0.00119 -0.00865 -0.00337
Cl20 0.00109 0.00187 -0.00009
Cl21 0.00145 -0.00031 0.00030
Cl22 0.00195 0.00046 0.00066
Cl23 -0.00038 -0.00029 0.00055
Cl24 -0.00134 -0.00022 0.00110
Cl25 -0.00006 0.00059 0.00045
Cl26 -0.00203 -0.00021 -0.00111
Cl27 0.00005 0.00078 0.00247
K1 -0.00757 -0.00262 0.00397
K2 -0.00075 -0.00017 -0.00026
K3 0.00091 -0.00049 0.00127
K4 -0.00030 0.00032 -0.00056
Cs1 0.00064 0.00028 0.00000
Cs2 -0.00118 0.00058 -0.00039
Cs3 -0.00076 0.00250 0.00372
Au1 0.00037 -0.00030 -0.00011
Au2 -0.00359 0.00511 0.00307
Hg1 0.00063 0.00038 -0.00042
Hg2 -0.10348 -0.00564 -0.06075
Hg3 -0.00412 0.00002 -0.00029
Hg4 -0.00206 0.00146 0.00075
Hg5 0.00039 -0.00099 0.00012
Hg6 -0.00125 -0.00139 -0.00189
Hg7 0.00166 -0.00131 -0.00073
Hg8 -0.00136 -0.00038 0.00060
Hg9 0.00005 -0.00031 0.00069

Cl7 moved by -0.00055 0.01499 -0.00002
Cl1 0.00057 0.00005 -0.00007
Cl2 0.00069 -0.00006 -0.00347
Cl3 -0.00315 0.00047 0.00047
Cl4 0.00229 0.00072 0.00347
Cl5 -0.00061 -0.00294 -0.00087
Cl6 -0.00126 -0.00095 0.00001
Cl7 -0.00807 -0.02474 -0.00627
Cl8 -0.00269 -0.00178 -0.00036
Cl9 0.00165 0.00146 -0.00314
Cl10 0.00162 0.00102 0.00204
Cl11 0.00354 0.00166 0.00168
Cl12 0.00016 0.00156 -0.00024
Cl13 0.00188 0.00026 0.00063
Cl14 0.00067 -0.00001 -0.00022
Cl15 0.00106 -0.00009 0.00039
Cl16 -0.00071 -0.00033 0.00018
Cl17 -0.00132 0.00081 -0.00188
Cl18 -0.00062 -0.00002 -0.00215
Cl19 0.00098 0.00890 0.00357
Cl20 0.00100 0.00187 0.00001
Cl21 0.00116 -0.00041 0.00050
Cl22 0.00203 0.00036 0.00117
Cl23 -0.00028 -0.00029 0.00098
Cl24 0.00046 0.00040 0.00091
Cl25 -0.00036 0.00064 0.00001
Cl26 -0.00259 -0.00023 -0.00148
Cl27 -0.00066 0.00011 0.00147
K1 0.00423 0.00216 -0.00304
K2 -0.00119 -0.00018 -0.00027
K3 0.00085 -0.00053 0.00090
K4 -0.00027 0.00029 -0.00039
Cs1 0.00063 0.00027 -0.00038
Cs2 -0.00227 0.00580 -0.00096
Cs3 -0.00110 0.00294 0.00602
Au1 0.00040 -0.00021 -0.00011
Au2 0.00021 0.00191 0.00008
Hg1 0.00055 0.00018 -0.00097
Hg2 0.00725 0.00459 0.00479
Hg3 -0.00213 0.00071 -0.00136
Hg4 0.00040 -0.00190 0.00011
Hg5 -0.00072 -0.00109 -0.00012
Hg6 -0.00331 -0.00191 -0.00084
Hg7 -0.00006 -0.00076 -0.00121
Hg8 -0.00069 -0.00029 0.00001
Hg9 -0.00021 -0.00041 0.00038

Cl7 moved by 0.00055 -0.01499 0.00002
Cl1 0.00052 -0.00051 0.00048
Cl2 0.00006 0.00022 0.00178
Cl3 0.00005 -0.00433 -0.00023
Cl4 0.00131 -0.00053 0.00241
Cl5 0.00176 0.00317 0.00063
Cl6 -0.00129 -0.00091 0.00001
Cl7 0.00648 0.02476 0.00554
Cl8 -0.00277 -0.00187 -0.00060
Cl9 -0.00255 -0.00335 0.00134
Cl10 0.00150 0.00107 0.00128
Cl11 0.00371 0.00126 0.00178
Cl12 0.00017 0.00152 -0.00058
Cl13 0.00174 -0.00008 0.00077
Cl14 0.00073 0.00022 -0.00015
Cl15 0.00028 -0.00097 -0.00055
Cl16 -0.00070 -0.00020 0.00017
Cl17 -0.00029 -0.00152 -0.00073
Cl18 -0.00064 -0.00006 -0.00215
Cl19 -0.00148 -0.00758 -0.00405
Cl20 0.00103 0.00191 -0.00006
Cl21 0.00134 -0.00080 0.00020
Cl22 0.00182 0.00064 0.00069
Cl23 -0.00012 -0.00035 0.00131
Cl24 0.00047 0.00104 0.00081
Cl25 -0.00069 0.00056 0.00004
Cl26 -0.00244 -0.00052 -0.00171
Cl27 0.00061 -0.00055 -0.00035
K1 -0.00383 -0.00077 0.00167
K2 -0.00101 0.00014 -0.00011
K3 0.00075 -0.00051 0.00085
K4 -0.00024 0.00040 -0.00082
Cs1 0.00056 0.00034 -0.00005
Cs2 0.00107 -0.00558 0.00118
Cs3 0.00189 -0.00323 -0.00673
Au1 0.00038 -0.00027 -0.00014
Au2 0.00141 0.00087 -0.00079
Hg1 0.00077 0.00046 -0.00044
Hg2 -0.00570 -0.00432 -0.00217
Hg3 -0.00231 -0.00030 0.00107
Hg4 -0.00145 0.00253 0.00045
Hg5 -0.00082 -0.00139 -0.00006
Hg6 -0.00136 -0.00042 -0.00127
Hg7 -0.00031 -0.00025 -0.00046
Hg8 -0.00028 0.00024 -0.00048
Hg9 -0.00011 -0.00018 0.00025

Cl7 moved by -0.00185 -0.00308 0.01456
Cl1 0.00043 -0.00027 0.00047
Cl2 -0.00190 -0.00401 0.01071
Cl3 -0.00133 -0.00201 -0.00076
Cl4 0.00281 0.00037 0.00341
Cl5 -0.00312 0.00117 -0.00522
Cl6 -0.00137 -0.00100 0.00046
Cl7 -0.03426 -0.00131 -0.06357
Cl8 -0.00266 -0.00174 -0.00010
Cl9 -0.00348 -0.00481 0.00072
Cl10 0.00170 0.00102 0.00254
Cl11 0.00366 0.00139 0.00106
Cl12 0.00017 0.00167 0.00018
Cl13 0.00223 0.00052 0.00132
Cl14 0.00143 -0.00004 0.00057
Cl15 0.00117 -0.00060 0.00022
Cl16 -0.00070 -0.00025 0.00040
Cl17 -0.00160 -0.00081 -0.00179
Cl18 -0.00051 0.00006 -0.00174
Cl19 0.00043 0.00601 -0.00030
Cl20 0.00089 0.00195 0.00031
Cl21 0.00101 -0.00080 0.00082
Cl22 0.00225 0.00076 0.00133
Cl23 0.00025 -0.00039 0.00256
Cl24 0.00081 0.00095 0.00061
Cl25 -0.00124 0.00052 0.00027
Cl26 -0.00295 -0.00038 -0.00160
Cl27 -0.00083 0.00056 0.00123
K1 -0.00853 -0.00304 0.00587
K2 -0.00098 0.00005 -0.00009
K3 0.00031 -0.00068 0.00038
K4 -0.00020 0.00029 -0.00140
Cs1 0.00053 0.00035 -0.00091
Cs2 -0.00021 -0.00109 0.00139
Cs3 -0.00154 0.00560 0.00944
Au1 0.00041 -0.00007 -0.00012
Au2 0.00152 0.00062 -0.00104
Hg1 0.00064 0.00009 -0.00176
Hg2 0.05078 0.00143 0.03847
Hg3 -0.00219 -0.00108 -0.00104
Hg4 -0.00054 0.00097 0.00045
Hg5 -0.00138 -0.00144 -0.00053
Hg6 -0.00179 -0.00058 0.00123
Hg7 -0.00047 -0.00023 -0.00105
Hg8 0.00088 0.00074 -0.00268
Hg9 -0.00050 -0.00046 -0.00069

Cl7 moved by 0.00185 0.00308 -0.01456
Cl1 0.00066 -0.00019 -0.00006
Cl2 0.00266 0.00427 -0.01267
Cl3 -0.00171 -0.00191 0.00099
Cl4 0.00078 -0.00018 0.00245
Cl5 0.00425 -0.00098 0.00503
Cl6 -0.00117 -0.00086 -0.00044
Cl7 0.03442 0.00091 0.06353
Cl8 -0.00280 -0.00190 -0.00085
Cl9 0.00254 0.00285 -0.00253
Cl10 0.00142 0.00107 0.00079
Cl11 0.00360 0.00153 0.00239
Cl12 0.00016 0.00140 -0.00100
Cl13 0.00140 -0.00033 0.00008
Cl14 -0.00002 0.00025 -0.00091
Cl15 0.00017 -0.00046 -0.00037
Cl16 -0.00071 -0.00028 -0.00006
Cl17 -0.00001 0.00008 -0.00081
Cl18 -0.00075 -0.00014 -0.00256
Cl19 -0.00086 -0.00458 -0.00008
Cl20 0.00114 0.00183 -0.00035
Cl21 0.00149 -0.00041 -0.00011
Cl22 0.00160 0.00024 0.00054
Cl23 -0.00065 -0.00025 -0.00028
Cl24 0.00013 0.00049 0.00111
Cl25 0.00020 0.00068 -0.00022
Cl26 -0.00209 -0.00036 -0.00159
Cl27 0.00079 -0.00100 -0.00010
K1 0.00923 0.00460 -0.00733
K2 -0.00122 -0.00009 -0.00030
K3 0.00129 -0.00036 0.00137
K4 -0.00031 0.00040 0.00019
Cs1 0.00067 0.00025 0.00048
Cs2 -0.00113 0.00161 -0.00125
Cs3 0.00227 -0.00562 -0.00988
Au1 0.00037 -0.00041 -0.00013
Au2 0.00010 0.00215 0.00033
Hg1 0.00068 0.00054 0.00034
Hg2 -0.05118 -0.00149 -0.03652
Hg3 -0.00225 0.00150 0.00074
Hg4 -0.00051 -0.00036 0.00008
Hg5 -0.00017 -0.00103 0.00036
Hg6 -0.00287 -0.00175 -0.00330
Hg7 0.00011 -0.00077 -0.00061
Hg8 -0.00186 -0.00081 0.00223
Hg9 0.00017 -0.00013 0.00133

Cl8 moved by 0.01500 0.00000 0.00002
Cl1 0.00054 -0.00021 0.00007
Cl2 0.00061 0.00040 -0.00099
Cl3 -0.00150 -0.00196 0.00020
Cl4 0.00179 0.00008 0.00310
Cl5 0.00088 0.00018 0.00019
Cl6 -0.00235 -0.00039 0.00021
Cl7 -0.00042 -0.00012 0.00005
Cl8 -0.10238 -0.05372 -0.05776
Cl9 -0.00036 -0.00089 -0.00082
Cl10 -0.00294 -0.00002 0.00172
Cl11 0.00361 0.00144 0.00183
Cl12 -0.00156 0.00131 0.00107
Cl13 0.00171 0.00006 0.00081
Cl14 0.00057 0.00012 -0.00014
Cl15 0.00247 -0.00078 0.00090
Cl16 -0.00041 -0.00029 0.00006
Cl17 -0.00095 -0.00027 -0.00161
Cl18 0.00046 0.00277 -0.00518
Cl19 -0.00022 0.00065 0.00003
Cl20 0.00521 -0.00353 0.00123
Cl21 0.00669 0.00156 -0.00389
Cl22 0.00743 0.00171 0.00321
Cl23 0.00049 -0.00049 0.00117
Cl24 0.00042 0.00072 0.00096
Cl25 -0.00094 0.00070 -0.00028
Cl26 -0.00261 -0.00041 -0.00175
Cl27 0.00005 -0.00037 0.00054
K1 0.00024 0.00062 -0.00075
K2 0.00078 0.00293 -0.00508
K3 0.00047 -0.00145 0.00088
K4 -0.00071 0.00027 -0.00081
Cs1 0.00533 -0.00174 -0.00261
Cs2 -0.00067 0.00030 -0.00004
Cs3 0.00039 -0.00008 -0.00081
Au1 0.00128 0.00019 -0.00018
Au2 0.00079 0.00143 -0.00033
Hg1 0.08333 0.05251 0.06439
Hg2 0.00010 0.00002 0.00083
Hg3 -0.00321 0.00113 -0.00033
Hg4 -0.00204 -0.00029 0.00093
Hg5 -0.00062 -0.00137 -0.00010
Hg6 -0.00236 -0.00120 -0.00127
Hg7 0.00005 -0.00032 -0.00106
Hg8 -0.00047 -0.00091 0.00016
Hg9 0.00106 -0.00028 0.00124

Cl8 moved by -0.01500 0.00000 -0.00002
Cl1 0.00055 -0.00025 0.00034
Cl2 0.00017 -0.00020 -0.00076
Cl3 -0.00154 -0.00195 0.00004
Cl4 0.00179 0.00010 0.00277
Cl5 0.00039 0.00003 -0.00038
Cl6 -0.00020 -0.00146 -0.00019
Cl7 -0.00054 -0.00020 -0.00014
Cl8 0.09913 0.05275 0.06049
Cl9 -0.00049 -0.00096 -0.00104
Cl10 0.00599 0.00196 0.00141
Cl11 0.00364 0.00148 0.00163
Cl12 0.00186 0.00176 -0.00187
Cl13 0.00191 0.00012 0.00059
Cl14 0.00083 0.00009 -0.00022
Cl15 -0.00112 -0.00030 -0.00105
Cl16 -0.00101 -0.00024 0.00028
Cl17 -0.00065 -0.00047 -0.00099
Cl18 -0.00173 -0.00280 0.00082
Cl19 -0.00022 0.00073 -0.00044
Cl20 -0.00326 0.00739 -0.00132
Cl21 -0.00423 -0.00280 0.00462
Cl22 -0.00337 -0.00064 -0.00127
Cl23 -0.00089 -0.00015 0.00112
Cl24 0.00051 0.00071 0.00076
Cl25 -0.00010 0.00051 0.00032
Cl26 -0.00243 -0.00034 -0.00145
Cl27 -0.00009 -0.00007 0.00061
K1 0.00013 0.00082 -0.00063
K2 -0.00291 -0.00297 0.00469
K3 0.00114 0.00040 0.00087
K4 0.00020 0.00042 -0.00039
Cs1 -0.00384 0.00220 0.00203
Cs2 -0.00068 0.00023 0.00017
Cs3 0.00041 -0.00021 -0.00001
Au1 -0.00050 -0.00067 -0.00008
Au2 0.00080 0.00138 -0.00035
Hg1 -0.08458 -0.05441 -0.06918
Hg2 0.00071 0.00017 0.00133
Hg3 -0.00125 -0.00070 0.00003
Hg4 0.00098 0.00091 -0.00040
Hg5 -0.00091 -0.00110 -0.00008
Hg6 -0.00230 -0.00113 -0.00085
Hg7 -0.00040 -0.00069 -0.00062
Hg8 -0.00052 0.00085 -0.00062
Hg9 -0.00137 -0.00029 -0.00061

Cl8 moved by -0.00055 0.01499 -0.00002
Cl1 0.00070 -0.00021 -0.00014
Cl2 0.00036 0.00070 -0.00081
Cl3 -0.00150 -0.00194 0.00013
Cl4 0.00184 0.00007 0.00318
Cl5 0.00082 0.00014 0.00008
Cl6 -0.00142 0.00217 0.00066
Cl7 -0.00048 -0.00012 0.00004
Cl8 -0.05149 -0.05080 -0.03474
Cl9 -0.00041 -0.00088 -0.00089
Cl10 0.00145 -0.00385 0.00202
Cl11 0.00353 0.00136 0.00166
Cl12 -0.00102 0.00074 0.00194
Cl13 0.00185 -0.00004 0.00055
Cl14 0.00077 0.00020 -0.00010
Cl15 0.00017 -0.00043 -0.00063
Cl16 -0.00047 -0.00012 0.00024
Cl17 -0.00084 -0.00035 -0.00144
Cl18 0.00174 0.00304 -0.00586
Cl19 -0.00032 0.00039 0.00004
Cl20 -0.00168 0.00342 -0.00142
Cl21 0.00392 -0.00033 -0.00181
Cl22 0.00445 0.00061 0.00216
Cl23 -0.00024 -0.00005 0.00117
Cl24 0.00044 0.00074 0.00097
Cl25 -0.00040 0.00093 0.00004
Cl26 -0.00266 -0.00054 -0.00162
Cl27 -0.00029 -0.00026 0.00104
K1 0.00020 0.00050 -0.00080
K2 0.00140 0.00391 -0.00723
K3 0.00045 -0.00165 0.00073
K4 -0.00032 0.00015 -0.00026
Cs1 -0.00318 0.00223 0.00188
Cs2 -0.00069 0.00032 -0.00001
Cs3 0.00039 -0.00008 -0.00071
Au1 -0.00049 -0.00125 0.00037
Au2 0.00077 0.00140 -0.00033
Hg1 0.04846 0.04247 0.04039
Hg2 0.00023 0.00002 0.00083
Hg3 -0.00217 0.00087 -0.00089
Hg4 -0.00058 0.00037 0.00076
Hg5 -0.00078 -0.00154 -0.00037
Hg6 -0.00228 -0.00112 -0.00114
Hg7 0.00009 -0.00019 -0.00122
Hg8 -0.00065 -0.00106 -0.00037
Hg9 0.00030 0.00003 0.00189

Cl8 moved by 0.00055 -0.01499 0.00002
Cl1 0.00039 -0.00025 0.00054
Cl2 0.00042 -0.00049 -0.00094
Cl3 -0.00154 -0.00197 0.00011
Cl4 0.00174 0.00012 0.00269
Cl5 0.00046 0.00007 -0.00026
Cl6 -0.00112 -0.00405 -0.00066
Cl7 -0.00048 -0.00021 -0.00013
Cl8 0.04717 0.04698 0.03482
Cl9 -0.00045 -0.00096 -0.00097
Cl10 0.00152 0.00594 0.00119
Cl11 0.00372 0.00156 0.00179
Cl12 0.00132 0.00233 -0.00272
Cl13 0.00177 0.00022 0.00084
Cl14 0.00063 0.00002 -0.00027
Cl15 0.00118 -0.00063 0.00047
Cl16 -0.00095 -0.00041 0.00010
Cl17 -0.00077 -0.00038 -0.00116
Cl18 -0.00293 -0.00306 0.00146
Cl19 -0.00012 0.00098 -0.00045
Cl20 0.00365 0.00034 0.00135
Cl21 -0.00139 -0.00087 0.00248
Cl22 -0.00056 0.00038 -0.00027
Cl23 -0.00016 -0.00059 0.00111
Cl24 0.00048 0.00069 0.00075
Cl25 -0.00065 0.00028 0.00001
Cl26 -0.00238 -0.00021 -0.00157
Cl27 0.00023 -0.00018 0.00011
K1 0.00018 0.00094 -0.00058
K2 -0.00364 -0.00392 0.00698
K3 0.00115 0.00060 0.00102
K4 -0.00020 0.00053 -0.00095
Cs1 0.00444 -0.00162 -0.00233
Cs2 -0.00066 0.00021 0.00013
Cs3 0.00041 -0.00021 -0.00012
Au1 0.00128 0.00077 -0.00062
Au2 0.00082 0.00141 -0.00035
Hg1 -0.04822 -0.04173 -0.04275
Hg2 0.00058 0.00017 0.00133
Hg3 -0.00229 -0.00044 0.00059
Hg4 -0.00047 0.00026 -0.00021
Hg5 -0.00076 -0.00094 0.00020
Hg6 -0.00238 -0.00121 -0.00098
Hg7 -0.00045 -0.00082 -0.00047
Hg8 -0.00032 0.00098 -0.00008
Hg9 -0.00061 -0.00060 -0.00123

Cl8 moved by -0.00185 -0.00308 0.01456
Cl1 0.00025 -0.00031 0.00089
Cl2 0.00045 0.00023 -0.00097
Cl3 -0.00164 -0.00210 0.00050
Cl4 0.00208 0.00011 0.00397
Cl5 0.00087 0.00015 0.00029
Cl6 -0.00152 -0.00017 -0.00027
Cl7 -0.00041 -0.00006 0.00034
Cl8 -0.03608 -0.02021 -0.06801
Cl9 -0.00030 -0.00084 -0.00045
Cl10 0.00086 0.00091 -0.00304
Cl11 0.00407 0.00173 0.00270
Cl12 -0.00301 0.00192 0.00629
Cl13 0.00197 -0.00008 0.00084
Cl14 0.00090 0.00029 0.00002
Cl15 0.00197 -0.00089 0.00068
Cl16 -0.00068 -0.00011 0.00025
Cl17 -0.00104 -0.00043 -0.00098
Cl18 -0.00364 -0.00374 0.00024
Cl19 -0.00047 0.00088 0.00044
Cl20 0.00347 -0.00061 -0.00057
Cl21 0.00014 -0.00165 -0.00073
Cl22 0.00373 0.00079 0.00152
Cl23 -0.00022 -0.00042 0.00037
Cl24 0.00033 0.00074 0.00124
Cl25 -0.00098 0.00006 -0.00072
Cl26 -0.00291 -0.00046 -0.00140
Cl27 -0.00069 0.00014 0.00113
K1 0.00014 0.00061 -0.00125
K2 -0.00550 -0.00732 0.01378
K3 0.00058 -0.00108 0.00159
K4 -0.00021 0.00042 -0.00074
Cs1 -0.00300 0.00207 0.00281
Cs2 -0.00071 0.00029 -0.00072
Cs3 0.00017 -0.00023 -0.00116
Au1 0.00051 -0.00026 -0.00014
Au2 0.00086 0.00159 -0.00031
Hg1 0.04512 0.02973 0.04607
Hg2 0.00026 -0.00016 0.00033
Hg3 -0.00163 0.00020 -0.00036
Hg4 -0.00104 0.00005 -0.00032
Hg5 -0.00066 -0.00207 -0.00056
Hg6 -0.00251 -0.00143 -0.00223
Hg7 0.00062 -0.00001 -0.00273
Hg8 -0.00010 0.00075 0.00149
Hg9 -0.00038 0.00096 -0.00013

Cl8 moved by 0.00185 0.00308 -0.01456
Cl1 0.00084 -0.00015 -0.00047
Cl2 0.00033 -0.00003 -0.00079
Cl3 -0.00141 -0.00181 -0.00025
Cl4 0.00150 0.00007 0.00190
Cl5 0.00041 0.00005 -0.00047
Cl6 -0.00102 -0.00167 0.00029
Cl7 -0.00055 -0.00027 -0.00043
Cl8 0.03178 0.01781 0.06638
Cl9 -0.00055 -0.00101 -0.00140
Cl10 0.00213 0.00108 0.00635
Cl11 0.00320 0.00120 0.00077
Cl12 0.00334 0.00113 -0.00718
Cl13 0.00164 0.00026 0.00056
Cl14 0.00050 -0.00008 -0.00039
Cl15 -0.00062 -0.00018 -0.00083
Cl16 -0.00073 -0.00042 0.00010
Cl17 -0.00058 -0.00030 -0.00161
Cl18 0.00247 0.00377 -0.00460
Cl19 0.00004 0.00049 -0.00085
Cl20 -0.00142 0.00436 0.00053
Cl21 0.00238 0.00044 0.00138
Cl22 0.00014 0.00021 0.00035
Cl23 -0.00018 -0.00023 0.00191
Cl24 0.00059 0.00069 0.00049
Cl25 -0.00007 0.00114 0.00076
Cl26 -0.00212 -0.00028 -0.00179
Cl27 0.00062 -0.00057 0.00002
K1 0.00024 0.00083 -0.00013
K2 0.00303 0.00681 -0.01329
K3 0.00102 0.00004 0.00017
K4 -0.00031 0.00027 -0.00047
Cs1 0.00426 -0.00151 -0.00322
Cs2 -0.00064 0.00024 0.00084
Cs3 0.00063 -0.00006 0.00032
Au1 0.00026 -0.00021 -0.00012
Au2 0.00073 0.00122 -0.00038
Hg1 -0.04476 -0.02980 -0.04753
Hg2 0.00055 0.00035 0.00183
Hg3 -0.00281 0.00022 0.00007
Hg4 -0.00002 0.00057 0.00087
Hg5 -0.00088 -0.00041 0.00038
Hg6 -0.00216 -0.00090 0.00010
Hg7 -0.00098 -0.00100 0.00104
Hg8 -0.00088 -0.00081 -0.00193
Hg9 0.00005 -0.00154 0.00074

Cl9 moved by 0.01500 0.00000 0.00002
Cl1 0.00796 0.00190 -0.00522
Cl2 0.00035 0.00012 -0.00096
Cl3 -0.00220 -0.00094 0.00046
Cl4 0.00235 -0.00001 0.00295
Cl5 0.00059 0.00005 0.00002
Cl6 -0.00127 -0.00094 0.00020
Cl7 0.00024 0.00198 -0.00262
Cl8 -0.00267 -0.00180 -0.00034
Cl9 -0.09937 -0.04204 -0.06162
Cl10 0.00168 0.00112 0.00184
Cl11 -0.00071 0.00089 0.00171
Cl12 0.00042 0.00163 -0.00049
Cl13 0.00496 -0.00044 0.00251
Cl14 0.00477 0.00100 0.00111
Cl15 0.00062 -0.00048 0.00003
Cl16 -0.00025 -0.00146 -0.00146
Cl17 -0.00068 -0.00038 -0.00141
Cl18 -0.00084 0.00000 -0.00269
Cl19 -0.00223 0.00034 0.00164
Cl20 0.00100 0.00186 0.00012
Cl21 0.00119 -0.00054 0.00054
Cl22 0.00200 0.00047 0.00111
Cl23 -0.00022 -0.00029 0.00127
Cl24 0.00384 -0.00274 0.00103
Cl25 -0.00044 0.00066 0.00018
Cl26 -0.00293 -0.00029 -0.00192
Cl27 -0.00012 -0.00029 0.00049
K1 -0.00022 0.00066 -0.00080
K2 -0.00124 -0.00004 -0.00068
K3 0.00078 -0.00048 0.00077
K4 0.00094 0.00155 -0.00349
Cs1 0.00062 0.00022 -0.00033
Cs2 0.00633 -0.00162 -0.00329
Cs3 0.00036 -0.00113 -0.00048
Au1 0.00033 -0.00015 -0.00010
Au2 0.00115 0.00182 -0.00044
Hg1 0.00048 0.00023 -0.00100
Hg2 0.00161 0.00024 0.00193
Hg3 -0.00204 0.00038 -0.00046
Hg4 -0.00029 0.00010 0.00010
Hg5 -0.00216 -0.00059 0.00086
Hg6 0.07825 0.04222 0.06842
Hg7 -0.00020 -0.00151 -0.00044
Hg8 -0.00054 -0.00011 -0.00045
Hg9 -0.00220 -0.00121 0.00139

Cl9 moved by -0.01500 0.00000 -0.00002
Cl1 -0.00697 -0.00240 0.00568
Cl2 0.00042 0.00008 -0.00079
Cl3 -0.00084 -0.00296 -0.00022
Cl4 0.00123 0.00019 0.00292
Cl5 0.00069 0.00015 -0.00020
Cl6 -0.00127 -0.00092 -0.00018
Cl7 -0.00120 -0.00227 0.00249
Cl8 -0.00279 -0.00185 -0.00062
Cl9 0.10063 0.04255 0.06364
Cl10 0.00144 0.00097 0.00148
Cl11 0.00789 0.00191 0.00154
Cl12 -0.00009 0.00144 -0.00034
Cl13 -0.00131 0.00059 -0.00107
Cl14 -0.00324 -0.00074 -0.00141
Cl15 0.00071 -0.00058 -0.00019
Cl16 -0.00113 0.00094 0.00182
Cl17 -0.00094 -0.00035 -0.00120
Cl18 -0.00042 -0.00007 -0.00162
Cl19 0.00177 0.00103 -0.00202
Cl20 0.00102 0.00192 -0.00017
Cl21 0.00131 -0.00068 0.00017
Cl22 0.00185 0.00053 0.00075
Cl23 -0.00018 -0.00036 0.00101
Cl24 -0.00296 0.00421 0.00067
Cl25 -0.00061 0.00054 -0.00014
Cl26 -0.00210 -0.00045 -0.00127
Cl27 0.00006 -0.00015 0.00064
K1 0.00059 0.00079 -0.00058
K2 -0.00096 -0.00001 0.00030
K3 0.00083 -0.00056 0.00098
K4 -0.00141 -0.00086 0.00227
Cs1 0.00058 0.00038 -0.00010
Cs2 -0.00726 0.00202 0.00321
Cs3 0.00046 0.00083 -0.00035
Au1 0.00045 -0.00033 -0.00015
Au2 0.00043 0.00098 -0.00025
Hg1 0.00084 0.00040 -0.00041
Hg2 -0.00079 -0.00003 0.00024
Hg3 -0.00241 0.00004 0.00017
Hg4 -0.00076 0.00051 0.00044
Hg5 0.00058 -0.00189 -0.00103
Hg6 -0.08542 -0.04672 -0.07413
Hg7 -0.00018 0.00050 -0.00124
Hg8 -0.00044 0.00005 0.00000
Hg9 0.00187 0.00062 -0.00076

Cl9 moved by -0.00055 0.01499 -0.00002
Cl1 0.00346 -0.00032 -0.00214
Cl2 0.00050 0.00022 -0.00116
Cl3 -0.00150 0.00092 0.00068
Cl4 0.00185 0.00030 0.00297
Cl5 0.00073 0.00004 -0.00013
Cl6 -0.00137 -0.00101 0.00022
Cl7 0.00137 0.00225 -0.00318
Cl8 -0.00270 -0.00178 -0.00038
Cl9 -0.03853 -0.03633 -0.03698
Cl10 0.00164 0.00113 0.00178
Cl11 0.00282 -0.00308 0.00161
Cl12 0.00013 0.00217 -0.00036
Cl13 0.00081 0.00047 -0.00025
Cl14 0.00256 0.00026 0.00033
Cl15 0.00068 -0.00047 0.00003
Cl16 -0.00269 0.00091 0.00201
Cl17 -0.00073 -0.00023 -0.00122
Cl18 -0.00076 -0.00008 -0.00236
Cl19 -0.00141 -0.00032 0.00202
Cl20 0.00102 0.00184 -0.00002
Cl21 0.00119 -0.00053 0.00052
Cl22 0.00204 0.00046 0.00116
Cl23 -0.00015 -0.00033 0.00119
Cl24 -0.00082 0.00145 0.00014
Cl25 -0.00050 0.00065 0.00005
Cl26 -0.00225 0.00023 -0.00184
Cl27 -0.00012 -0.00036 0.00056
K1 0.00009 0.00057 -0.00042
K2 -0.00113 -0.00010 -0.00050
K3 0.00078 -0.00049 0.00087
K4 0.00063 0.00169 -0.00346
Cs1 0.00061 0.00010 -0.00039
Cs2 -0.00440 0.00152 0.00200
Cs3 0.00027 -0.00119 -0.00064
Au1 0.00045 -0.00014 -0.00015
Au2 0.00014 0.00070 0.00025
Hg1 0.00055 0.00015 -0.00090
Hg2 0.00099 0.00028 0.00259
Hg3 -0.00205 0.00044 -0.00049
Hg4 -0.00043 0.00006 -0.00006
Hg5 -0.00053 -0.00073 0.00008
Hg6 0.03828 0.03055 0.03637
Hg7 -0.00065 -0.00138 -0.00090
Hg8 -0.00056 -0.00011 -0.00028
Hg9 -0.00030 -0.00036 0.00080

Cl9 moved by 0.00055 -0.01499 0.00002
Cl1 -0.00234 -0.00013 0.00252
Cl2 0.00028 -0.00002 -0.00060
Cl3 -0.00155 -0.00484 -0.00044
Cl4 0.00173 -0.00012 0.00289
Cl5 0.00054 0.00016 -0.00006
Cl6 -0.00118 -0.00085 -0.00020
Cl7 -0.00227 -0.00253 0.00301
Cl8 -0.00276 -0.00186 -0.00057
Cl9 0.03831 0.03398 0.03576
Cl10 0.00148 0.00097 0.00153
Cl11 0.00431 0.00601 0.00175
Cl12 0.00020 0.00092 -0.00046
Cl13 0.00282 -0.00029 0.00165
Cl14 -0.00112 -0.00004 -0.00069
Cl15 0.00065 -0.00059 -0.00019
Cl16 0.00124 -0.00143 -0.00163
Cl17 -0.00088 -0.00050 -0.00138
Cl18 -0.00050 0.00001 -0.00195
Cl19 0.00095 0.00169 -0.00238
Cl20 0.00101 0.00194 -0.00003
Cl21 0.00131 -0.00068 0.00018
Cl22 0.00182 0.00054 0.00071
Cl23 -0.00025 -0.00032 0.00109
Cl24 0.00172 -0.00004 0.00157
Cl25 -0.00054 0.00055 0.00000
Cl26 -0.00278 -0.00098 -0.00134
Cl27 0.00006 -0.00008 0.00057
K1 0.00029 0.00087 -0.00095
K2 -0.00106 0.00005 0.00012
K3 0.00082 -0.00055 0.00088
K4 -0.00114 -0.00096 0.00225
Cs1 0.00059 0.00050 -0.00004
Cs2 0.00307 -0.00094 -0.00188
Cs3 0.00054 0.00092 -0.00019
Au1 0.00033 -0.00033 -0.00010
Au2 0.00145 0.00211 -0.00093
Hg1 0.00077 0.00048 -0.00050
Hg2 -0.00018 -0.00007 -0.00040
Hg3 -0.00239 -0.00002 0.00019
Hg4 -0.00063 0.00055 0.00060
Hg5 -0.00102 -0.00173 -0.00024
Hg6 -0.04352 -0.03252 -0.03903
Hg7 0.00029 0.00036 -0.00077
Hg8 -0.00042 0.00005 -0.00017
Hg9 -0.00002 -0.00023 -0.00014

Cl9 moved by -0.00185 -0.00308 0.01456
Cl1 -0.00080 -0.00119 -0.00120
Cl2 0.00004 -0.00009 -0.00013
Cl3 -0.00159 -0.00086 -0.00011
Cl4 0.00178 -0.00009 0.00220
Cl5 0.00083 -0.00015 0.00000
Cl6 -0.00137 -0.00090 0.00043
Cl7 -0.00307 -0.00314 0.00177
Cl8 -0.00264 -0.00179 -0.00002
Cl9 -0.03934 -0.02529 -0.07296
Cl10 0.00170 0.00115 0.00198
Cl11 0.00243 0.00159 -0.00302
Cl12 0.00018 0.00159 -0.00038
Cl13 0.00404 -0.00051 0.00216
Cl14 0.00284 0.00061 0.00000
Cl15 0.00103 -0.00028 0.00049
Cl16 -0.00286 0.00140 0.00165
Cl17 -0.00096 -0.00017 -0.00122
Cl18 -0.00082 -0.00003 -0.00194
Cl19 -0.00408 0.00093 0.00751
Cl20 0.00106 0.00173 0.00046
Cl21 0.00093 -0.00034 0.00113
Cl22 0.00241 0.00041 0.00193
Cl23 -0.00001 -0.00012 0.00191
Cl24 0.00248 -0.00093 -0.00002
Cl25 -0.00041 0.00070 0.00059
Cl26 -0.00317 -0.00107 -0.00206
Cl27 -0.00044 -0.00031 0.00076
K1 0.00028 0.00082 -0.00075
K2 -0.00118 -0.00012 -0.00089
K3 0.00069 -0.00049 0.00019
K4 -0.00196 -0.00188 0.00659
Cs1 0.00058 0.00016 -0.00101
Cs2 -0.00567 0.00188 0.00371
Cs3 0.00022 -0.00075 0.00047
Au1 0.00031 -0.00011 -0.00008
Au2 0.00068 0.00131 -0.00035
Hg1 0.00061 0.00021 -0.00160
Hg2 0.00007 0.00164 0.00066
Hg3 -0.00159 0.00070 -0.00204
Hg4 -0.00028 -0.00094 -0.00075
Hg5 -0.00054 -0.00132 0.00085
Hg6 0.04861 0.02678 0.05394
Hg7 0.00042 0.00017 0.00086
Hg8 -0.00052 -0.00026 -0.00154
Hg9 -0.00090 -0.00066 -0.00018

Cl9 moved by 0.00185 0.00308 -0.01456
Cl1 0.00190 0.00072 0.00156
Cl2 0.00073 0.00029 -0.00161
Cl3 -0.00146 -0.00303 0.00035
Cl4 0.00179 0.00027 0.00366
Cl5 0.00044 0.00036 -0.00018
Cl6 -0.00117 -0.00095 -0.00041
Cl7 0.00220 0.00290 -0.00191
Cl8 -0.00283 -0.00186 -0.00093
Cl9 0.03999 0.02459 0.07111
Cl10 0.00142 0.00095 0.00134
Cl11 0.00468 0.00124 0.00646
Cl12 0.00014 0.00149 -0.00045
Cl13 -0.00038 0.00067 -0.00074
Cl14 -0.00141 -0.00039 -0.00038
Cl15 0.00031 -0.00078 -0.00065
Cl16 0.00141 -0.00190 -0.00129
Cl17 -0.00065 -0.00057 -0.00138
Cl18 -0.00045 -0.00005 -0.00237
Cl19 0.00365 0.00042 -0.00800
Cl20 0.00097 0.00204 -0.00051
Cl21 0.00158 -0.00087 -0.00042
Cl22 0.00145 0.00059 -0.00006
Cl23 -0.00039 -0.00052 0.00038
Cl24 -0.00154 0.00234 0.00174
Cl25 -0.00064 0.00050 -0.00054
Cl26 -0.00187 0.00032 -0.00114
Cl27 0.00039 -0.00013 0.00039
K1 0.00010 0.00062 -0.00063
K2 -0.00101 0.00007 0.00050
K3 0.00091 -0.00055 0.00156
K4 0.00134 0.00242 -0.00722
Cs1 0.00062 0.00044 0.00058
Cs2 0.00442 -0.00139 -0.00357
Cs3 0.00059 0.00046 -0.00128
Au1 0.00047 -0.00036 -0.00017
Au2 0.00090 0.00149 -0.00033
Hg1 0.00071 0.00042 0.00019
Hg2 0.00074 -0.00144 0.00149
Hg3 -0.00286 -0.00029 0.00175
Hg4 -0.00078 0.00156 0.00128
Hg5 -0.00100 -0.00114 -0.00101
Hg6 -0.05473 -0.03005 -0.05653
Hg7 -0.00077 -0.00119 -0.00251
Hg8 -0.00046 0.00020 0.00107
Hg9 0.00057 0.00006 0.00083

Cl10 moved by 0.01500 0.00000 0.00002
Cl1 0.00076 -0.00004 0.00017
Cl2 0.00038 0.00013 -0.00099
Cl3 -0.00150 -0.00198 0.00022
Cl4 0.00146 0.00009 0.00236
Cl5 0.00072 0.00013 0.00003
Cl6 0.00244 -0.00448 0.00039
Cl7 -0.00046 -0.00010 0.00011
Cl8 -0.00716 -0.00195 -0.00165
Cl9 -0.00031 -0.00084 -0.00076
Cl10 -0.10569 -0.05963 -0.05997
Cl11 0.00370 0.00150 0.00184
Cl12 0.00703 0.00324 -0.00625
Cl13 0.00142 0.00012 0.00041
Cl14 0.00100 -0.00058 -0.00116
Cl15 0.00062 -0.00057 -0.00018
Cl16 0.00410 0.00101 0.00199
Cl17 -0.00078 -0.00039 -0.00117
Cl18 -0.00013 -0.00009 -0.00218
Cl19 -0.00029 0.00075 -0.00005
Cl20 0.00022 0.00305 0.00023
Cl21 -0.00094 -0.00126 0.00162
Cl22 0.00218 0.00045 0.00091
Cl23 0.00139 0.00290 -0.00173
Cl24 0.00046 0.00068 0.00104
Cl25 -0.00058 0.00055 0.00012
Cl26 -0.00030 -0.00031 -0.00039
Cl27 -0.00012 -0.00019 0.00065
K1 0.00018 0.00076 -0.00077
K2 -0.00101 0.00016 -0.00063
K3 0.00035 -0.00064 0.00075
K4 -0.00046 -0.00041 -0.00067
Cs1 0.00678 -0.00123 -0.00278
Cs2 -0.00064 0.00020 -0.00002
Cs3 0.00066 0.00062 -0.00326
Au1 0.00083 0.00009 -0.00012
Au2 0.00075 0.00148 -0.00031
Hg1 0.09103 0.06062 0.07044
Hg2 0.00030 0.00003 0.00093
Hg3 -0.00203 0.00012 -0.00028
Hg4 -0.00035 0.00043 0.00002
Hg5 -0.00219 -0.00048 0.00065
Hg6 -0.00250 -0.00124 -0.00130
Hg7 -0.00195 -0.00138 0.00025
Hg8 0.00076 -0.00007 0.00079
Hg9 -0.00010 -0.00123 0.00071

Cl10 moved by -0.01500 0.00000 -0.00002
Cl1 0.00033 -0.00042 0.00024
Cl2 0.00040 0.00008 -0.00076
Cl3 -0.00154 -0.00193 0.00002
Cl4 0.00211 0.00009 0.00350
Cl5 0.00055 0.00008 -0.00021
Cl6 -0.00492 0.00256 -0.00035
Cl7 -0.00050 -0.00022 -0.00020
Cl8 0.00176 -0.00154 0.00089
Cl9 -0.00055 -0.00101 -0.00110
Cl10 0.10635 0.05862 0.05955
Cl11 0.00356 0.00142 0.00162
Cl12 -0.00664 -0.00012 0.00538
Cl13 0.00219 0.00005 0.00099
Cl14 0.00036 0.00078 0.00078
Cl15 0.00072 -0.00049 0.00002
Cl16 -0.00567 -0.00160 -0.00173
Cl17 -0.00083 -0.00034 -0.00142
Cl18 -0.00114 0.00001 -0.00212
Cl19 -0.00014 0.00062 -0.00036
Cl20 0.00181 0.00072 -0.00028
Cl21 0.00346 0.00005 -0.00095
Cl22 0.00168 0.00056 0.00096
Cl23 -0.00180 -0.00360 0.00407
Cl24 0.00047 0.00075 0.00068
Cl25 -0.00047 0.00065 -0.00008
Cl26 -0.00475 -0.00042 -0.00283
Cl27 0.00006 -0.00025 0.00049
K1 0.00020 0.00068 -0.00061
K2 -0.00118 -0.00020 0.00024
K3 0.00125 -0.00040 0.00100
K4 -0.00005 0.00110 -0.00053
Cs1 -0.00601 0.00195 0.00254
Cs2 -0.00071 0.00033 0.00015
Cs3 0.00010 -0.00093 0.00249
Au1 -0.00004 -0.00057 -0.00013
Au2 0.00084 0.00132 -0.00038
Hg1 -0.08681 -0.05698 -0.06843
Hg2 0.00050 0.00016 0.00124
Hg3 -0.00242 0.00030 -0.00001
Hg4 -0.00072 0.00020 0.00052
Hg5 0.00069 -0.00199 -0.00083
Hg6 -0.00216 -0.00109 -0.00081
Hg7 0.00160 0.00037 -0.00192
Hg8 -0.00175 -0.00001 -0.00125
Hg9 -0.00021 0.00064 -0.00007

Cl10 moved by -0.00055 0.01499 -0.00002
Cl1 0.00048 0.00045 0.00030
Cl2 0.00056 0.00023 -0.00121
Cl3 -0.00151 -0.00200 0.00017
Cl4 0.00163 0.00007 0.00272
Cl5 0.00066 0.00014 -0.00008
Cl6 -0.00278 -0.00038 -0.00076
Cl7 -0.00044 -0.00019 -0.00008
Cl8 -0.00349 -0.00676 -0.00162
Cl9 -0.00036 -0.00084 -0.00081
Cl10 -0.05421 -0.04935 -0.04125
Cl11 0.00367 0.00151 0.00183
Cl12 0.00315 0.00133 -0.00313
Cl13 0.00203 0.00045 0.00050
Cl14 -0.00048 0.00069 0.00086
Cl15 0.00057 -0.00066 -0.00010
Cl16 0.00199 0.00006 0.00104
Cl17 -0.00071 -0.00042 -0.00106
Cl18 -0.00061 0.00018 -0.00213
Cl19 -0.00030 0.00075 -0.00003
Cl20 0.00100 0.00552 0.00041
Cl21 -0.00008 -0.00207 0.00280
Cl22 0.00217 0.00062 0.00110
Cl23 0.00281 0.00332 -0.00227
Cl24 0.00037 0.00062 0.00110
Cl25 -0.00040 0.00050 -0.00001
Cl26 -0.00290 -0.00025 -0.00215
Cl27 -0.00004 -0.00017 0.00066
K1 0.00016 0.00075 -0.00069
K2 -0.00108 0.00015 -0.00049
K3 0.00070 -0.00072 0.00118
K4 -0.00040 -0.00069 -0.00069
Cs1 -0.00308 0.00160 0.00155
Cs2 -0.00067 0.00010 -0.00011
Cs3 0.00098 0.00065 -0.00442
Au1 -0.00043 -0.00090 0.00048
Au2 0.00084 0.00150 -0.00036
Hg1 0.05663 0.04753 0.04608
Hg2 0.00036 0.00001 0.00107
Hg3 -0.00217 0.00003 -0.00049
Hg4 -0.00031 0.00050 -0.00009
Hg5 -0.00091 -0.00064 -0.00005
Hg6 -0.00242 -0.00130 -0.00128
Hg7 -0.00032 -0.00075 -0.00027
Hg8 -0.00012 -0.00005 0.00149
Hg9 -0.00052 -0.00116 0.00028

Cl10 moved by 0.00055 -0.01499 0.00002
Cl1 0.00061 -0.00093 0.00011
Cl2 0.00022 -0.00003 -0.00053
Cl3 -0.00154 -0.00191 0.00007
Cl4 0.00194 0.00011 0.00314
Cl5 0.00061 0.00007 -0.00011
Cl6 0.00027 -0.00146 0.00079
Cl7 -0.00051 -0.00014 -0.00001
Cl8 -0.00184 0.00309 0.00078
Cl9 -0.00050 -0.00101 -0.00105
Cl10 0.05581 0.05146 0.04322
Cl11 0.00358 0.00142 0.00162
Cl12 -0.00286 0.00174 0.00234
Cl13 0.00159 -0.00027 0.00089
Cl14 0.00190 -0.00049 -0.00125
Cl15 0.00077 -0.00040 -0.00006
Cl16 -0.00346 -0.00058 -0.00071
Cl17 -0.00090 -0.00031 -0.00154
Cl18 -0.00065 -0.00026 -0.00218
Cl19 -0.00013 0.00062 -0.00039
Cl20 0.00103 -0.00173 -0.00045
Cl21 0.00261 0.00086 -0.00215
Cl22 0.00169 0.00038 0.00076
Cl23 -0.00332 -0.00405 0.00465
Cl24 0.00056 0.00082 0.00062
Cl25 -0.00064 0.00070 0.00006
Cl26 -0.00214 -0.00049 -0.00104
Cl27 -0.00001 -0.00027 0.00048
K1 0.00022 0.00069 -0.00068
K2 -0.00111 -0.00020 0.00011
K3 0.00090 -0.00031 0.00057
K4 -0.00010 0.00139 -0.00052
Cs1 0.00426 -0.00104 -0.00197
Cs2 -0.00068 0.00044 0.00024
Cs3 -0.00018 -0.00099 0.00363
Au1 0.00120 0.00041 -0.00074
Au2 0.00074 0.00130 -0.00033
Hg1 -0.05381 -0.04674 -0.04633
Hg2 0.00045 0.00019 0.00110
Hg3 -0.00228 0.00040 0.00021
Hg4 -0.00076 0.00011 0.00063
Hg5 -0.00061 -0.00184 -0.00013
Hg6 -0.00224 -0.00103 -0.00083
Hg7 -0.00004 -0.00026 -0.00142
Hg8 -0.00086 -0.00003 -0.00196
Hg9 0.00020 0.00059 0.00036

Cl10 moved by -0.00185 -0.00308 0.01456
Cl1 0.00060 -0.00021 0.00019
Cl2 0.00002 -0.00009 -0.00019
Cl3 -0.00137 -0.00221 0.00072
Cl4 0.00154 0.00006 0.00311
Cl5 0.00073 0.00016 0.00038
Cl6 0.00048 -0.00222 -0.00066
Cl7 -0.00027 0.00021 0.00092
Cl8 -0.00175 -0.00034 -0.00463
Cl9 -0.00029 -0.00082 -0.00061
Cl10 -0.03145 -0.02451 -0.06239
Cl11 0.00376 0.00150 0.00216
Cl12 -0.00133 0.00068 -0.00087
Cl13 0.00133 -0.00035 0.00021
Cl14 -0.00045 0.00085 0.00045
Cl15 0.00036 -0.00062 0.00010
Cl16 0.00148 0.00038 0.00054
Cl17 -0.00042 -0.00052 -0.00034
Cl18 -0.00069 -0.00018 -0.00282
Cl19 -0.00055 0.00099 0.00055
Cl20 0.00095 0.00269 -0.00032
Cl21 -0.00200 -0.00050 0.00889
Cl22 0.00198 0.00063 0.00109
Cl23 -0.00356 -0.00399 0.00250
Cl24 0.00040 0.00075 0.00116
Cl25 -0.00031 0.00033 0.00012
Cl26 -0.00151 -0.00057 -0.00090
Cl27 0.00018 0.00002 0.00103
K1 0.00011 0.00074 -0.00133
K2 -0.00146 -0.00004 -0.00087
K3 0.00083 -0.00050 0.00078
K4 -0.00041 0.00004 -0.00001
Cs1 -0.00379 0.00172 0.00265
Cs2 -0.00068 0.00019 -0.00056
Cs3 -0.00128 -0.00338 0.01297
Au1 0.00041 -0.00041 -0.00011
Au2 0.00072 0.00148 -0.00030
Hg1 0.04296 0.02927 0.04010
Hg2 0.00026 -0.00012 -0.00008
Hg3 -0.00204 -0.00063 -0.00102
Hg4 0.00023 0.00066 -0.00159
Hg5 -0.00066 -0.00130 0.00066
Hg6 -0.00239 -0.00123 -0.00186
Hg7 -0.00055 -0.00060 -0.00126
Hg8 -0.00043 0.00168 -0.00031
Hg9 0.00033 0.00029 0.00176

Cl10 moved by 0.00185 0.00308 -0.01456
Cl1 0.00049 -0.00025 0.00023
Cl2 0.00076 0.00029 -0.00157
Cl3 -0.00168 -0.00169 -0.00048
Cl4 0.00204 0.00013 0.00276
Cl5 0.00054 0.00005 -0.00057
Cl6 -0.00304 0.00038 0.00067
Cl7 -0.00069 -0.00055 -0.00102
Cl8 -0.00357 -0.00321 0.00372
Cl9 -0.00057 -0.00103 -0.00125
Cl10 0.03393 0.02586 0.06658
Cl11 0.00350 0.00142 0.00130
Cl12 0.00164 0.00241 0.00010
Cl13 0.00230 0.00054 0.00119
Cl14 0.00186 -0.00066 -0.00083
Cl15 0.00098 -0.00044 -0.00027
Cl16 -0.00295 -0.00092 -0.00019
Cl17 -0.00119 -0.00022 -0.00226
Cl18 -0.00058 0.00010 -0.00148
Cl19 0.00012 0.00038 -0.00097
Cl20 0.00108 0.00106 0.00027
Cl21 0.00449 -0.00067 -0.00804
Cl22 0.00187 0.00037 0.00077
Cl23 0.00307 0.00327 -0.00021
Cl24 0.00052 0.00068 0.00056
Cl25 -0.00073 0.00087 -0.00008
Cl26 -0.00354 -0.00017 -0.00229
Cl27 -0.00023 -0.00045 0.00011
K1 0.00026 0.00070 -0.00004
K2 -0.00074 0.00000 0.00049
K3 0.00078 -0.00054 0.00098
K4 -0.00010 0.00066 -0.00121
Cs1 0.00491 -0.00109 -0.00309
Cs2 -0.00067 0.00034 0.00069
Cs3 0.00216 0.00325 -0.01460
Au1 0.00038 -0.00007 -0.00015
Au2 0.00087 0.00133 -0.00039
Hg1 -0.04102 -0.02812 -0.04178
Hg2 0.00056 0.00031 0.00226
Hg3 -0.00241 0.00105 0.00074
Hg4 -0.00128 -0.00003 0.00214
Hg5 -0.00086 -0.00118 -0.00085
Hg6 -0.00227 -0.00110 -0.00025
Hg7 0.00020 -0.00041 -0.00044
Hg8 -0.00053 -0.00175 -0.00010
Hg9 -0.00065 -0.00088 -0.00114

Cl11 moved by 0.01500 0.00000 0.00002
Cl1 -0.00152 -0.00065 0.00202
Cl2 0.00064 0.00039 -0.00099
Cl3 0.00253 -0.00758 0.00073
Cl4 0.00232 0.00242 0.00053
Cl5 0.00021 0.00027 -0.00046
Cl6 -0.00133 -0.00091 0.00013
Cl7 0.00021 -0.00022 0.00006
Cl8 -0.00275 -0.00192 -0.00005
Cl9 -0.00470 -0.00177 -0.00274
Cl10 0.00163 0.00110 0.00181
Cl11 -0.10294 -0.04416 -0.06910
Cl12 0.00013 0.00154 -0.00044
Cl13 0.00173 0.00007 0.00060
Cl14 0.00082 0.00008 -0.00029
Cl15 0.00034 -0.00072 -0.00031
Cl16 -0.00084 -0.00024 0.00025
Cl17 0.00381 0.00037 0.00049
Cl18 -0.00060 -0.00006 -0.00191
Cl19 0.00760 0.00239 -0.00622
Cl20 0.00104 0.00187 0.00005
Cl21 0.00146 -0.00059 0.00064
Cl22 0.00185 0.00064 0.00051
Cl23 -0.00014 -0.00028 0.00124
Cl24 -0.00093 0.00179 0.00131
Cl25 -0.00030 0.00084 0.00035
Cl26 -0.00256 -0.00044 -0.00148
Cl27 0.00248 -0.00062 0.00180
K1 0.00005 0.00008 -0.00057
K2 -0.00123 0.00036 0.00154
K3 0.00087 -0.00061 0.00083
K4 -0.00023 0.00044 -0.00105
Cs1 0.00060 0.00033 -0.00036
Cs2 0.00558 -0.00143 -0.00323
Cs3 0.00002 -0.00027 -0.00060
Au1 0.00038 -0.00021 -0.00012
Au2 0.00160 0.00180 -0.00054
Hg1 0.00054 0.00023 -0.00108
Hg2 0.00040 -0.00094 0.00147
Hg3 -0.00417 -0.00067 0.00090
Hg4 -0.00197 0.00184 0.00052
Hg5 -0.00055 -0.00138 -0.00022
Hg6 0.08762 0.04739 0.07467
Hg7 0.00095 -0.00032 -0.00010
Hg8 -0.00080 -0.00019 -0.00053
Hg9 0.00012 -0.00012 -0.00007

Cl11 moved by -0.01500 0.00000 -0.00002
Cl1 0.00263 0.00020 -0.00164
Cl2 0.00013 -0.00020 -0.00076
Cl3 -0.00551 0.00357 -0.00046
Cl4 0.00126 -0.00228 0.00536
Cl5 0.00106 -0.00007 0.00028
Cl6 -0.00121 -0.00095 -0.00011
Cl7 -0.00117 -0.00010 -0.00015
Cl8 -0.00272 -0.00173 -0.00091
Cl9 0.00389 0.00004 0.00107
Cl10 0.00149 0.00100 0.00150
Cl11 0.10733 0.04450 0.06839
Cl12 0.00020 0.00153 -0.00039
Cl13 0.00189 0.00011 0.00080
Cl14 0.00058 0.00013 -0.00008
Cl15 0.00098 -0.00033 0.00014
Cl16 -0.00058 -0.00030 0.00009
Cl17 -0.00557 -0.00116 -0.00315
Cl18 -0.00066 -0.00002 -0.00240
Cl19 -0.00795 -0.00098 0.00575
Cl20 0.00099 0.00191 -0.00010
Cl21 0.00105 -0.00063 0.00006
Cl22 0.00200 0.00036 0.00135
Cl23 -0.00027 -0.00037 0.00104
Cl24 0.00186 -0.00037 0.00041
Cl25 -0.00074 0.00036 -0.00031
Cl26 -0.00248 -0.00031 -0.00171
Cl27 -0.00256 0.00020 -0.00068
K1 0.00032 0.00137 -0.00081
K2 -0.00096 -0.00040 -0.00189
K3 0.00073 -0.00043 0.00092
K4 -0.00027 0.00025 -0.00016
Cs1 0.00059 0.00027 -0.00006
Cs2 -0.00731 0.00209 0.00357
Cs3 0.00078 -0.00002 -0.00023
Au1 0.00040 -0.00027 -0.00013
Au2 0.00000 0.00100 -0.00014
Hg1 0.00078 0.00041 -0.00032
Hg2 0.00043 0.00113 0.00070
Hg3 -0.00027 0.00109 -0.00118
Hg4 0.00094 -0.00123 0.00003
Hg5 -0.00100 -0.00108 0.00005
Hg6 -0.08911 -0.04725 -0.07298
Hg7 -0.00132 -0.00070 -0.00157
Hg8 -0.00018 0.00013 0.00008
Hg9 -0.00045 -0.00048 0.00072

Cl11 moved by -0.00055 0.01499 -0.00002
Cl1 -0.00050 -0.00117 0.00214
Cl2 0.00043 0.00061 -0.00090
Cl3 -0.00426 0.00019 -0.00114
Cl4 0.00357 0.00299 -0.00012
Cl5 0.00087 0.00067 -0.00026
Cl6 -0.00130 -0.00089 0.00013
Cl7 -0.00048 0.00004 -0.00007
Cl8 -0.00275 -0.00192 -0.00024
Cl9 -0.00072 -0.00546 -0.00165
Cl10 0.00159 0.00109 0.00171
Cl11 -0.03697 -0.03224 -0.03626
Cl12 0.00024 0.00155 -0.00060
Cl13 0.00178 -0.00003 0.00078
Cl14 0.00077 0.00019 -0.00011
Cl15 0.00021 -0.00051 0.00017
Cl16 -0.00063 -0.00020 0.00030
Cl17 0.00145 -0.00009 -0.00038
Cl18 -0.00057 -0.00006 -0.00190
Cl19 0.00266 0.00041 -0.00263
Cl20 0.00103 0.00188 0.00001
Cl21 0.00130 -0.00074 0.00059
Cl22 0.00180 0.00050 0.00076
Cl23 -0.00019 -0.00027 0.00122
Cl24 0.00009 0.00462 0.00189
Cl25 -0.00034 0.00075 0.00023
Cl26 -0.00245 -0.00050 -0.00165
Cl27 -0.00050 -0.00014 -0.00004
K1 -0.00002 -0.00043 -0.00066
K2 -0.00093 -0.00058 0.00013
K3 0.00082 -0.00071 0.00083
K4 -0.00024 0.00042 -0.00089
Cs1 0.00060 0.00034 -0.00034
Cs2 -0.00431 0.00141 0.00221
Cs3 0.00035 -0.00034 -0.00018
Au1 0.00036 -0.00023 -0.00012
Au2 -0.00014 0.00018 0.00031
Hg1 0.00061 0.00031 -0.00090
Hg2 0.00002 -0.00076 0.00103
Hg3 -0.00234 0.00018 0.00027
Hg4 -0.00049 0.00115 -0.00007
Hg5 -0.00070 -0.00144 -0.00052
Hg6 0.04064 0.02975 0.03696
Hg7 0.00028 -0.00027 0.00052
Hg8 -0.00066 -0.00016 -0.00045
Hg9 0.00003 -0.00007 -0.00011

Cl11 moved by 0.00055 -0.01499 0.00002
Cl1 0.00162 0.00071 -0.00178
Cl2 0.00035 -0.00042 -0.00085
Cl3 0.00128 -0.00410 0.00141
Cl4 -0.00006 -0.00287 0.00606
Cl5 0.00041 -0.00045 0.00007
Cl6 -0.00124 -0.00097 -0.00011
Cl7 -0.00047 -0.00037 -0.00002
Cl8 -0.00271 -0.00172 -0.00071
Cl9 -0.00002 0.00360 -0.00010
Cl10 0.00153 0.00100 0.00161
Cl11 0.04353 0.03560 0.03893
Cl12 0.00008 0.00153 -0.00022
Cl13 0.00184 0.00022 0.00062
Cl14 0.00063 0.00003 -0.00026
Cl15 0.00113 -0.00054 -0.00034
Cl16 -0.00078 -0.00033 0.00004
Cl17 -0.00311 -0.00064 -0.00224
Cl18 -0.00069 -0.00002 -0.00241
Cl19 -0.00313 0.00095 0.00225
Cl20 0.00100 0.00189 -0.00006
Cl21 0.00120 -0.00046 0.00011
Cl22 0.00206 0.00050 0.00110
Cl23 -0.00021 -0.00037 0.00106
Cl24 0.00084 -0.00316 -0.00014
Cl25 -0.00071 0.00045 -0.00019
Cl26 -0.00258 -0.00025 -0.00154
Cl27 0.00044 -0.00030 0.00118
K1 0.00040 0.00189 -0.00072
K2 -0.00125 0.00054 -0.00042
K3 0.00079 -0.00032 0.00092
K4 -0.00027 0.00026 -0.00031
Cs1 0.00059 0.00026 -0.00008
Cs2 0.00294 -0.00091 -0.00208
Cs3 0.00045 0.00005 -0.00065
Au1 0.00042 -0.00024 -0.00014
Au2 0.00172 0.00262 -0.00099
Hg1 0.00071 0.00033 -0.00050
Hg2 0.00079 0.00096 0.00114
Hg3 -0.00211 0.00024 -0.00057
Hg4 -0.00056 -0.00055 0.00062
Hg5 -0.00084 -0.00102 0.00034
Hg6 -0.04467 -0.03243 -0.03858
Hg7 -0.00065 -0.00076 -0.00221
Hg8 -0.00031 0.00010 0.00000
Hg9 -0.00036 -0.00053 0.00076

Cl11 moved by -0.00185 -0.00308 0.01456
Cl1 -0.00270 -0.00025 0.00737
Cl2 0.00048 0.00030 -0.00090
Cl3 0.00063 -0.00422 -0.00086
Cl4 -0.00059 -0.00310 0.00446
Cl5 0.00013 -0.00043 -0.00063
Cl6 -0.00139 -0.00089 0.00040
Cl7 -0.00056 -0.00024 -0.00072
Cl8 -0.00263 -0.00185 0.00038
Cl9 0.00037 0.00010 -0.00524
Cl10 0.00165 0.00114 0.00209
Cl11 -0.04132 -0.02521 -0.06793
Cl12 -0.00011 0.00147 0.00021
Cl13 0.00148 0.00003 0.00096
Cl14 0.00071 0.00028 -0.00009
Cl15 0.00002 -0.00035 0.00026
Cl16 -0.00051 -0.00008 0.00041
Cl17 0.00122 -0.00016 -0.00069
Cl18 -0.00033 -0.00005 -0.00107
Cl19 -0.00110 -0.00019 -0.00163
Cl20 0.00093 0.00180 0.00031
Cl21 0.00133 -0.00042 0.00110
Cl22 0.00212 0.00054 0.00118
Cl23 -0.00011 -0.00021 0.00154
Cl24 0.00014 0.00210 0.00074
Cl25 -0.00020 0.00095 0.00060
Cl26 -0.00235 -0.00059 -0.00142
Cl27 0.00153 -0.00068 0.00155
K1 0.00004 0.00030 0.00013
K2 0.00170 0.00138 0.01312
K3 0.00078 -0.00067 0.00032
K4 -0.00050 0.00029 -0.00135
Cs1 0.00055 0.00033 -0.00099
Cs2 -0.00589 0.00216 0.00394
Cs3 0.00040 -0.00017 -0.00048
Au1 0.00040 -0.00010 -0.00010
Au2 0.00069 0.00130 -0.00032
Hg1 0.00062 0.00011 -0.00191
Hg2 0.00087 0.00074 0.00260
Hg3 -0.00316 -0.00007 -0.00060
Hg4 -0.00040 0.00050 0.00028
Hg5 -0.00069 -0.00211 -0.00065
Hg6 0.04614 0.02542 0.04771
Hg7 -0.00035 0.00101 -0.00130
Hg8 -0.00072 -0.00038 -0.00117
Hg9 0.00068 0.00016 -0.00162

Cl11 moved by 0.00185 0.00308 -0.01456
Cl1 0.00377 -0.00018 -0.00686
Cl2 0.00030 -0.00010 -0.00085
Cl3 -0.00369 0.00034 0.00109
Cl4 0.00410 0.00320 0.00144
Cl5 0.00114 0.00065 0.00045
Cl6 -0.00115 -0.00097 -0.00039
Cl7 -0.00040 -0.00008 0.00063
Cl8 -0.00284 -0.00180 -0.00135
Cl9 -0.00107 -0.00185 0.00343
Cl10 0.00146 0.00095 0.00122
Cl11 0.04779 0.02746 0.07183
Cl12 0.00044 0.00160 -0.00104
Cl13 0.00214 0.00015 0.00042
Cl14 0.00069 -0.00007 -0.00028
Cl15 0.00132 -0.00071 -0.00043
Cl16 -0.00091 -0.00046 -0.00007
Cl17 -0.00286 -0.00057 -0.00191
Cl18 -0.00093 -0.00003 -0.00323
Cl19 0.00063 0.00157 0.00128
Cl20 0.00110 0.00198 -0.00036
Cl21 0.00117 -0.00080 -0.00040
Cl22 0.00173 0.00046 0.00068
Cl23 -0.00029 -0.00043 0.00074
Cl24 0.00079 -0.00069 0.00098
Cl25 -0.00085 0.00024 -0.00056
Cl26 -0.00268 -0.00015 -0.00178
Cl27 -0.00162 0.00026 -0.00042
K1 0.00033 0.00115 -0.00152
K2 -0.00413 -0.00156 -0.01425
K3 0.00082 -0.00037 0.00143
K4 -0.00001 0.00040 0.00015
Cs1 0.00064 0.00027 0.00058
Cs2 0.00443 -0.00157 -0.00381
Cs3 0.00041 -0.00012 -0.00034
Au1 0.00039 -0.00038 -0.00015
Au2 0.00090 0.00151 -0.00037
Hg1 0.00071 0.00053 0.00052
Hg2 -0.00006 -0.00055 -0.00045
Hg3 -0.00128 0.00050 0.00030
Hg4 -0.00065 0.00011 0.00026
Hg5 -0.00085 -0.00036 0.00048
Hg6 -0.04969 -0.02706 -0.04972
Hg7 -0.00001 -0.00203 -0.00035
Hg8 -0.00025 0.00033 0.00072
Hg9 -0.00100 -0.00075 0.00226

Cl12 moved by 0.01500 0.00000 0.00002
Cl1 -0.00017 0.00052 0.00069
Cl2 0.00058 0.00013 -0.00126
Cl3 -0.00100 -0.00194 -0.00017
Cl4 -0.00119 0.00000 -0.00065
Cl5 0.00048 0.00003 -0.00055
Cl6 -0.00181 -0.00039 -0.00007
Cl7 -0.00044 -0.00017 -0.00003
Cl8 -0.00442 -0.00306 -0.00420
Cl9 -0.00017 -0.00095 -0.00088
Cl10 0.00830 0.00426 0.00169
Cl11 0.00360 0.00154 0.00146
Cl12 -0.02825 0.00058 0.00661
Cl13 0.00689 -0.00408 0.00355
Cl14 -0.00073 0.00046 0.00019
Cl15 0.00062 -0.00052 -0.00019
Cl16 0.00319 -0.00236 0.00047
Cl17 -0.00111 -0.00027 -0.00182
Cl18 -0.00166 0.00057 -0.00160
Cl19 -0.00004 0.00067 -0.00057
Cl20 0.00123 0.00150 -0.00010
Cl21 0.00255 -0.00034 -0.00079
Cl22 0.00179 0.00063 0.00084
Cl23 0.00026 -0.00025 0.00107
Cl24 0.00051 0.00052 0.00074
Cl25 -0.00061 0.00064 -0.00029
Cl26 0.00797 0.00266 -0.00116
Cl27 -0.00004 -0.00030 0.00031
K1 0.00024 0.00092 -0.00009
K2 -0.00112 -0.00022 0.00062
K3 0.00096 -0.00041 0.00108
K4 -0.00106 -0.00002 -0.00121
Cs1 0.00403 -0.00007 0.00205
Cs2 -0.00037 0.00015 -0.00010
Cs3 0.00068 0.00013 -0.00091
Au1 0.00041 -0.00003 0.00001
Au2 0.00062 0.00150 -0.00016
Hg1 0.00024 -0.00031 0.00021
Hg2 0.00014 0.00025 0.00170
Hg3 -0.00241 0.00034 0.00040
Hg4 -0.00059 0.00027 0.00108
Hg5 0.00070 -0.00137 -0.00075
Hg6 -0.00270 -0.00148 -0.00065
Hg7 0.00355 0.00031 -0.00566
Hg8 -0.00080 -0.00038 0.00035
Hg9 0.00117 0.00031 -0.00128

Cl12 moved by -0.01500 0.00000 -0.00002
Cl1 0.00125 -0.00098 -0.00027
Cl2 0.00020 0.00007 -0.00049
Cl3 -0.00204 -0.00197 0.00041
Cl4 0.00476 0.00018 0.00654
Cl5 0.00079 0.00017 0.00036
Cl6 -0.00072 -0.00146 0.00007
Cl7 -0.00052 -0.00016 -0.00006
Cl8 -0.00101 -0.00058 0.00327
Cl9 -0.00069 -0.00090 -0.00098
Cl10 -0.00535 -0.00225 0.00164
Cl11 0.00366 0.00138 0.00200
Cl12 0.02841 0.00243 -0.00731
Cl13 -0.00329 0.00434 -0.00218
Cl14 0.00215 -0.00024 -0.00055
Cl15 0.00071 -0.00054 0.00003
Cl16 -0.00457 0.00178 -0.00014
Cl17 -0.00049 -0.00047 -0.00077
Cl18 0.00036 -0.00067 -0.00273
Cl19 -0.00040 0.00070 0.00016
Cl20 0.00081 0.00228 0.00005
Cl21 -0.00005 -0.00088 0.00150
Cl22 0.00206 0.00038 0.00102
Cl23 -0.00066 -0.00040 0.00122
Cl24 0.00041 0.00091 0.00099
Cl25 -0.00044 0.00056 0.00033
Cl26 -0.01278 -0.00333 -0.00204
Cl27 -0.00001 -0.00014 0.00083
K1 0.00013 0.00052 -0.00129
K2 -0.00108 0.00017 -0.00101
K3 0.00065 -0.00063 0.00068
K4 0.00056 0.00071 0.00000
Cs1 -0.00266 0.00064 -0.00230
Cs2 -0.00099 0.00038 0.00022
Cs3 0.00000 -0.00044 0.00001
Au1 0.00036 -0.00045 -0.00027
Au2 0.00098 0.00131 -0.00053
Hg1 0.00101 0.00096 -0.00147
Hg2 0.00067 -0.00005 0.00047
Hg3 -0.00204 0.00008 -0.00069
Hg4 -0.00047 0.00035 -0.00055
Hg5 -0.00225 -0.00114 0.00056
Hg6 -0.00196 -0.00085 -0.00147
Hg7 -0.00380 -0.00121 0.00361
Hg8 -0.00018 0.00033 -0.00080
Hg9 -0.00149 -0.00090 0.00193

Cl12 moved by -0.00055 0.01499 -0.00002
Cl1 0.00135 0.00357 -0.00108
Cl2 0.00035 0.00012 -0.00077
Cl3 -0.00140 -0.00210 0.00004
Cl4 0.00122 -0.00090 0.00091
Cl5 0.00059 0.00009 0.00000
Cl6 0.00019 0.00344 -0.00204
Cl7 -0.00031 -0.00014 0.00012
Cl8 -0.00290 -0.00260 -0.00017
Cl9 -0.00035 -0.00030 -0.00074
Cl10 0.00302 0.00081 0.00096
Cl11 0.00363 0.00146 0.00167
Cl12 0.00033 -0.03491 0.00378
Cl13 -0.00903 0.00582 -0.00434
Cl14 0.00684 0.00666 0.00263
Cl15 0.00067 -0.00050 -0.00013
Cl16 -0.00836 0.00242 -0.00027
Cl17 -0.00088 -0.00033 -0.00136
Cl18 0.00547 0.00669 0.00396
Cl19 -0.00026 0.00071 -0.00010
Cl20 0.00117 0.00202 0.00051
Cl21 0.00129 -0.00042 0.00003
Cl22 0.00213 0.00033 0.00103
Cl23 -0.00012 0.00000 0.00118
Cl24 0.00015 0.00050 0.00146
Cl25 -0.00027 0.00069 0.00016
Cl26 -0.00001 -0.00086 -0.00189
Cl27 0.00000 -0.00022 0.00061
K1 0.00014 0.00085 -0.00073
K2 -0.00108 -0.00001 -0.00015
K3 0.00104 -0.00101 0.00032
K4 -0.00017 -0.00136 -0.00031
Cs1 0.00024 0.00149 0.00024
Cs2 -0.00069 -0.00048 0.00012
Cs3 -0.00010 0.00186 -0.00091
Au1 -0.00049 -0.00148 -0.00102
Au2 0.00090 0.00185 -0.00032
Hg1 -0.00023 0.00200 0.00094
Hg2 0.00031 0.00007 0.00094
Hg3 -0.00237 0.00024 -0.00029
Hg4 -0.00049 0.00028 0.00036
Hg5 -0.00023 -0.00500 -0.00145
Hg6 -0.00264 -0.00143 -0.00095
Hg7 0.00278 0.00264 -0.00495
Hg8 -0.00039 -0.00035 -0.00055
Hg9 -0.00104 0.00777 0.00255

Cl12 moved by 0.00055 -0.01499 0.00002
Cl1 -0.00024 -0.00404 0.00146
Cl2 0.00042 0.00009 -0.00098
Cl3 -0.00164 -0.00181 0.00021
Cl4 0.00237 0.00107 0.00502
Cl5 0.00068 0.00011 -0.00018
Cl6 -0.00276 -0.00536 0.00214
Cl7 -0.00065 -0.00019 -0.00021
Cl8 -0.00257 -0.00107 -0.00084
Cl9 -0.00052 -0.00155 -0.00113
Cl10 0.00014 0.00132 0.00237
Cl11 0.00362 0.00145 0.00178
Cl12 0.00010 0.03725 -0.00455
Cl13 0.01236 -0.00556 0.00560
Cl14 -0.00564 -0.00661 -0.00310
Cl15 0.00067 -0.00056 -0.00003
Cl16 0.00717 -0.00299 0.00062
Cl17 -0.00073 -0.00041 -0.00124
Cl18 -0.00655 -0.00662 -0.00809
Cl19 -0.00017 0.00066 -0.00032
Cl20 0.00085 0.00174 -0.00055
Cl21 0.00122 -0.00078 0.00065
Cl22 0.00173 0.00067 0.00083
Cl23 -0.00028 -0.00064 0.00110
Cl24 0.00077 0.00094 0.00026
Cl25 -0.00077 0.00051 -0.00010
Cl26 -0.00508 0.00008 -0.00131
Cl27 -0.00006 -0.00022 0.00053
K1 0.00024 0.00059 -0.00065
K2 -0.00111 -0.00004 -0.00023
K3 0.00056 -0.00003 0.00142
K4 -0.00034 0.00206 -0.00090
Cs1 0.00096 -0.00089 -0.00066
Cs2 -0.00067 0.00102 0.00003
Cs3 0.00089 -0.00216 0.00007
Au1 0.00130 0.00100 0.00075
Au2 0.00069 0.00094 -0.00036
Hg1 0.00150 -0.00138 -0.00228
Hg2 0.00051 0.00012 0.00122
Hg3 -0.00208 0.00018 0.00001
Hg4 -0.00056 0.00034 0.00019
Hg5 -0.00120 0.00219 0.00117
Hg6 -0.00202 -0.00089 -0.00115
Hg7 -0.00303 -0.00364 0.00313
Hg8 -0.00058 0.00028 0.00008
Hg9 0.00052 -0.00719 -0.00176

Cl12 moved by -0.00185 -0.00308 0.01456
Cl1 0.00097 -0.00264 -0.00064
Cl2 -0.00007 0.00004 0.00033
Cl3 -0.00217 -0.00217 0.00093
Cl4 0.00614 -0.00023 0.01539
Cl5 0.00096 0.00025 0.00098
Cl6 -0.00207 -0.00457 0.00078
Cl7 -0.00025 0.00001 0.00058
Cl8 -0.00103 0.00087 0.00746
Cl9 -0.00055 -0.00101 -0.00094
Cl10 -0.00534 -0.00223 -0.00004
Cl11 0.00361 0.00126 0.00236
Cl12 0.01042 0.01317 -0.03348
Cl13 0.00294 -0.00131 -0.00091
Cl14 0.00162 0.00084 -0.00103
Cl15 0.00098 -0.00057 0.00072
Cl16 -0.00201 0.00004 -0.00109
Cl17 0.00004 -0.00055 0.00004
Cl18 0.00037 0.00113 -0.00304
Cl19 -0.00067 0.00083 0.00095
Cl20 0.00055 0.00231 -0.00043
Cl21 -0.00009 -0.00123 0.00280
Cl22 0.00244 0.00069 0.00172
Cl23 -0.00025 -0.00069 0.00145
Cl24 0.00036 0.00122 0.00081
Cl25 -0.00045 0.00046 0.00070
Cl26 -0.01203 -0.00278 -0.00426
Cl27 0.00007 -0.00001 0.00131
K1 0.00016 0.00013 -0.00237
K2 -0.00098 0.00038 -0.00205
K3 0.00057 -0.00063 0.00017
K4 -0.00003 0.00122 0.00094
Cs1 0.00255 -0.00008 0.00293
Cs2 -0.00111 0.00092 -0.00038
Cs3 0.00097 -0.00084 0.00186
Au1 0.00125 0.00004 0.00022
Au2 0.00111 0.00110 -0.00057
Hg1 0.00249 0.00053 -0.00092
Hg2 0.00053 -0.00027 -0.00080
Hg3 -0.00235 -0.00015 -0.00185
Hg4 -0.00090 0.00029 -0.00203
Hg5 -0.00140 -0.00009 0.00316
Hg6 -0.00170 -0.00074 -0.00191
Hg7 -0.00499 -0.00237 0.00745
Hg8 -0.00037 0.00075 -0.00146
Hg9 -0.00030 -0.00335 0.00414

Cl12 moved by 0.00185 0.00308 -0.01456
Cl1 0.00011 0.00222 0.00107
Cl2 0.00085 0.00016 -0.00208
Cl3 -0.00086 -0.00174 -0.00069
Cl4 -0.00271 0.00043 -0.00989
Cl5 0.00031 -0.00004 -0.00117
Cl6 -0.00048 0.00262 -0.00074
Cl7 -0.00070 -0.00034 -0.00067
Cl8 -0.00438 -0.00442 -0.00819
Cl9 -0.00030 -0.00084 -0.00091
Cl10 0.00832 0.00425 0.00330
Cl11 0.00365 0.00166 0.00110
Cl12 -0.01056 -0.01040 0.03316
Cl13 0.00073 0.00146 0.00235
Cl14 -0.00020 -0.00059 0.00069
Cl15 0.00035 -0.00049 -0.00088
Cl16 0.00054 -0.00056 0.00143
Cl17 -0.00165 -0.00019 -0.00263
Cl18 -0.00167 -0.00124 -0.00132
Cl19 0.00023 0.00055 -0.00135
Cl20 0.00148 0.00147 0.00037
Cl21 0.00259 0.00001 -0.00209
Cl22 0.00141 0.00031 0.00014
Cl23 -0.00016 0.00004 0.00083
Cl24 0.00056 0.00020 0.00093
Cl25 -0.00060 0.00074 -0.00067
Cl26 0.00715 0.00207 0.00114
Cl27 -0.00013 -0.00043 -0.00017
K1 0.00021 0.00132 0.00100
K2 -0.00121 -0.00042 0.00165
K3 0.00103 -0.00041 0.00159
K4 -0.00048 -0.00054 -0.00214
Cs1 -0.00123 0.00067 -0.00325
Cs2 -0.00023 -0.00039 0.00049
Cs3 -0.00022 0.00054 -0.00273
Au1 -0.00046 -0.00052 -0.00047
Au2 0.00047 0.00172 -0.00011
Hg1 -0.00140 0.00011 -0.00021
Hg2 0.00027 0.00046 0.00296
Hg3 -0.00210 0.00056 0.00156
Hg4 -0.00015 0.00034 0.00257
Hg5 -0.00011 -0.00244 -0.00335
Hg6 -0.00297 -0.00160 -0.00022
Hg7 0.00533 0.00168 -0.00992
Hg8 -0.00061 -0.00080 0.00101
Hg9 -0.00003 0.00280 -0.00346

Cl13 moved by 0.01500 0.00000 0.00002
Cl1 0.00959 0.00206 -0.00704
Cl2 0.00021 -0.00001 -0.00052
Cl3 -0.00124 -0.00176 0.00034
Cl4 0.00158 -0.00047 0.00204
Cl5 0.00073 0.00012 0.00011
Cl6 -0.00135 -0.00075 0.00012
Cl7 -0.00048 -0.00009 0.00040
Cl8 -0.00283 -0.00179 -0.00031
Cl9 0.00269 -0.00179 0.00153
Cl10 0.00118 0.00125 0.00115
Cl11 0.00355 0.00142 0.00137
Cl12 0.00527 -0.00905 -0.00084
Cl13 -0.11834 -0.01190 -0.05912
Cl14 -0.00119 0.00220 -0.00124
Cl15 0.00079 -0.00050 0.00009
Cl16 0.00053 -0.00041 0.00020
Cl17 -0.00087 -0.00033 -0.00114
Cl18 -0.00785 -0.00164 -0.00760
Cl19 -0.00028 0.00076 0.00010
Cl20 -0.00015 0.00097 -0.00223
Cl21 0.00120 -0.00045 0.00045
Cl22 0.00212 0.00048 0.00117
Cl23 -0.00049 -0.00032 0.00092
Cl24 0.00081 0.00090 0.00073
Cl25 -0.00026 0.00077 0.00073
Cl26 0.00266 0.00092 0.00024
Cl27 -0.00004 -0.00021 0.00066
K1 0.00022 0.00078 -0.00088
K2 -0.00108 -0.00010 -0.00034
K3 0.00069 -0.00053 0.00056
K4 0.00171 -0.00085 -0.00143
Cs1 0.00005 0.00021 -0.00027
Cs2 0.00089 0.00112 -0.00171
Cs3 0.00111 0.00001 -0.00005
Au1 -0.00057 0.00287 0.00307
Au2 0.00045 0.00119 -0.00018
Hg1 0.00197 0.00007 -0.00071
Hg2 0.00025 0.00006 0.00055
Hg3 -0.00234 0.00017 -0.00034
Hg4 -0.00053 0.00024 -0.00014
Hg5 -0.00098 -0.00091 0.00065
Hg6 -0.00448 -0.00191 -0.00071
Hg7 -0.00296 0.00114 -0.00030
Hg8 0.00010 -0.00021 -0.00077
Hg9 0.10796 0.01623 0.07072

Cl13 moved by -0.01500 0.00000 -0.00002
Cl1 -0.00838 -0.00246 0.00735
Cl2 0.00057 0.00021 -0.00124
Cl3 -0.00181 -0.00216 -0.00010
Cl4 0.00198 0.00066 0.00382
Cl5 0.00054 0.00009 -0.00030
Cl6 -0.00119 -0.00111 -0.00010
Cl7 -0.00047 -0.00024 -0.00049
Cl8 -0.00263 -0.00186 -0.00064
Cl9 -0.00358 -0.00001 -0.00344
Cl10 0.00194 0.00085 0.00216
Cl11 0.00370 0.00149 0.00209
Cl12 -0.00492 0.01199 0.00004
Cl13 0.11649 0.01107 0.05613
Cl14 0.00255 -0.00201 0.00087
Cl15 0.00054 -0.00056 -0.00025
Cl16 -0.00195 -0.00012 0.00014
Cl17 -0.00074 -0.00041 -0.00146
Cl18 0.00663 0.00157 0.00341
Cl19 -0.00015 0.00062 -0.00052
Cl20 0.00219 0.00281 0.00218
Cl21 0.00131 -0.00076 0.00025
Cl22 0.00174 0.00053 0.00069
Cl23 0.00010 -0.00032 0.00137
Cl24 0.00011 0.00053 0.00100
Cl25 -0.00079 0.00043 -0.00069
Cl26 -0.00785 -0.00173 -0.00347
Cl27 -0.00001 -0.00023 0.00048
K1 0.00015 0.00066 -0.00050
K2 -0.00111 0.00005 -0.00004
K3 0.00092 -0.00052 0.00119
K4 -0.00248 0.00168 0.00033
Cs1 0.00115 0.00039 -0.00016
Cs2 -0.00225 -0.00057 0.00182
Cs3 -0.00031 -0.00026 -0.00076
Au1 0.00134 -0.00336 -0.00334
Au2 0.00115 0.00161 -0.00050
Hg1 -0.00066 0.00056 -0.00068
Hg2 0.00055 0.00013 0.00162
Hg3 -0.00211 0.00025 0.00006
Hg4 -0.00053 0.00039 0.00069
Hg5 -0.00053 -0.00155 -0.00083
Hg6 -0.00017 -0.00041 -0.00139
Hg7 0.00264 -0.00217 -0.00136
Hg8 -0.00109 0.00015 0.00032
Hg9 -0.10257 -0.01590 -0.06574

Cl13 moved by -0.00055 0.01499 -0.00002
Cl1 0.00223 -0.00074 -0.00114
Cl2 0.00027 0.00005 -0.00063
Cl3 -0.00146 -0.00202 0.00025
Cl4 0.00114 0.00036 0.00348
Cl5 0.00069 0.00013 0.00005
Cl6 -0.00101 -0.00034 0.00009
Cl7 -0.00050 0.00000 0.00040
Cl8 -0.00276 -0.00196 -0.00069
Cl9 -0.00107 -0.00052 -0.00163
Cl10 0.00161 0.00140 0.00131
Cl11 0.00361 0.00134 0.00166
Cl12 -0.00420 0.00747 -0.00116
Cl13 -0.00492 -0.03095 -0.00772
Cl14 0.00418 0.00930 -0.00158
Cl15 0.00073 -0.00050 -0.00002
Cl16 -0.00076 -0.00001 0.00016
Cl17 -0.00080 -0.00041 -0.00124
Cl18 -0.00019 -0.00327 -0.00216
Cl19 -0.00025 0.00074 -0.00015
Cl20 0.00058 0.00065 0.00039
Cl21 0.00130 -0.00050 0.00026
Cl22 0.00194 0.00046 0.00102
Cl23 -0.00047 -0.00022 0.00108
Cl24 0.00058 0.00095 0.00075
Cl25 -0.00037 0.00080 0.00055
Cl26 -0.00177 -0.00030 -0.00132
Cl27 -0.00001 -0.00021 0.00061
K1 0.00020 0.00066 -0.00096
K2 -0.00111 -0.00009 -0.00020
K3 0.00067 -0.00050 0.00071
K4 -0.00308 0.00207 0.00105
Cs1 0.00069 0.00030 0.00015
Cs2 -0.00024 0.00124 -0.00091
Cs3 0.00240 0.00936 0.00309
Au1 -0.00009 0.00094 0.00139
Au2 0.00069 0.00127 -0.00031
Hg1 0.00057 0.00016 0.00074
Hg2 0.00031 -0.00003 0.00073
Hg3 -0.00220 0.00024 -0.00033
Hg4 -0.00055 0.00029 0.00011
Hg5 -0.00215 -0.00225 -0.00082
Hg6 -0.00254 -0.00091 -0.00092
Hg7 0.00067 0.00030 -0.00141
Hg8 -0.00007 -0.00041 -0.00063
Hg9 0.00752 0.00564 0.00589

Cl13 moved by 0.00055 -0.01499 0.00002
Cl1 -0.00120 0.00026 0.00160
Cl2 0.00051 0.00016 -0.00112
Cl3 -0.00158 -0.00189 -0.00002
Cl4 0.00244 -0.00017 0.00237
Cl5 0.00058 0.00008 -0.00024
Cl6 -0.00154 -0.00152 -0.00007
Cl7 -0.00045 -0.00033 -0.00050
Cl8 -0.00270 -0.00169 -0.00027
Cl9 0.00020 -0.00131 -0.00024
Cl10 0.00151 0.00069 0.00202
Cl11 0.00365 0.00159 0.00181
Cl12 0.00460 -0.00439 0.00038
Cl13 0.00918 0.03156 0.00975
Cl14 -0.00265 -0.00875 0.00116
Cl15 0.00061 -0.00056 -0.00014
Cl16 -0.00065 -0.00053 0.00018
Cl17 -0.00081 -0.00033 -0.00135
Cl18 -0.00096 0.00320 -0.00205
Cl19 -0.00019 0.00064 -0.00026
Cl20 0.00145 0.00312 -0.00046
Cl21 0.00121 -0.00071 0.00045
Cl22 0.00192 0.00055 0.00083
Cl23 0.00007 -0.00043 0.00120
Cl24 0.00035 0.00047 0.00097
Cl25 -0.00068 0.00040 -0.00051
Cl26 -0.00329 -0.00046 -0.00187
Cl27 -0.00004 -0.00023 0.00053
K1 0.00017 0.00078 -0.00042
K2 -0.00108 0.00004 -0.00018
K3 0.00094 -0.00054 0.00104
K4 0.00248 -0.00139 -0.00223
Cs1 0.00050 0.00030 -0.00057
Cs2 -0.00111 -0.00071 0.00102
Cs3 -0.00172 -0.01014 -0.00414
Au1 0.00089 -0.00144 -0.00166
Au2 0.00090 0.00153 -0.00038
Hg1 0.00074 0.00047 -0.00216
Hg2 0.00050 0.00022 0.00145
Hg3 -0.00225 0.00018 0.00004
Hg4 -0.00051 0.00033 0.00044
Hg5 0.00059 -0.00020 0.00063
Hg6 -0.00212 -0.00142 -0.00121
Hg7 -0.00102 -0.00134 -0.00026
Hg8 -0.00092 0.00036 0.00018
Hg9 -0.00851 -0.00647 -0.00572

Cl13 moved by -0.00185 -0.00308 0.01456
Cl1 -0.00084 -0.00071 -0.00028
Cl2 0.00000 -0.00002 -0.00002
Cl3 -0.00151 -0.00187 0.00026
Cl4 0.00064 0.00072 0.00311
Cl5 0.00076 0.00009 0.00037
Cl6 -0.00074 -0.00029 -0.00029
Cl7 -0.00020 -0.00026 0.00044
Cl8 -0.00261 -0.00194 -0.00033
Cl9 0.00101 -0.00173 0.00036
Cl10 0.00132 0.00075 0.00123
Cl11 0.00355 0.00157 0.00207
Cl12 0.00317 -0.00301 -0.00248
Cl13 -0.03768 -0.00285 -0.04314
Cl14 -0.00107 -0.00317 -0.00101
Cl15 0.00085 -0.00045 0.00029
Cl16 -0.00056 -0.00033 -0.00020
Cl17 -0.00062 -0.00021 -0.00074
Cl18 -0.00042 0.00004 -0.00687
Cl19 -0.00040 0.00068 0.00065
Cl20 -0.00117 0.00199 0.00617
Cl21 0.00101 -0.00046 0.00090
Cl22 0.00188 0.00045 0.00134
Cl23 -0.00066 -0.00013 0.00123
Cl24 0.00047 0.00068 0.00084
Cl25 -0.00014 0.00091 0.00113
Cl26 -0.00182 -0.00013 -0.00184
Cl27 0.00012 -0.00024 0.00116
K1 0.00020 0.00071 -0.00138
K2 -0.00114 -0.00012 -0.00082
K3 0.00059 -0.00051 0.00034
K4 -0.00263 0.00190 0.00202
Cs1 0.00055 0.00036 -0.00003
Cs2 -0.00142 -0.00059 0.00163
Cs3 0.00070 0.00054 0.00021
Au1 -0.00108 0.00205 0.00315
Au2 0.00075 0.00138 -0.00028
Hg1 0.00050 0.00122 -0.00099
Hg2 0.00025 0.00015 0.00006
Hg3 -0.00215 0.00032 -0.00150
Hg4 -0.00068 0.00011 -0.00079
Hg5 -0.00015 -0.00030 0.00144
Hg6 -0.00254 -0.00147 -0.00182
Hg7 0.00003 -0.00114 0.00044
Hg8 0.00018 -0.00069 -0.00159
Hg9 0.04373 0.00599 0.03556

Cl13 moved by 0.00185 0.00308 -0.01456
Cl1 0.00190 0.00024 0.00077
Cl2 0.00078 0.00022 -0.00174
Cl3 -0.00154 -0.00204 -0.00002
Cl4 0.00296 -0.00055 0.00275
Cl5 0.00050 0.00011 -0.00055
Cl6 -0.00180 -0.00157 0.00030
Cl7 -0.00076 -0.00006 -0.00053
Cl8 -0.00286 -0.00171 -0.00063
Cl9 -0.00190 -0.00009 -0.00225
Cl10 0.00180 0.00134 0.00208
Cl11 0.00371 0.00135 0.00139
Cl12 -0.00287 0.00613 0.00164
Cl13 0.04035 0.00254 0.04460
Cl14 0.00248 0.00339 0.00067
Cl15 0.00049 -0.00061 -0.00046
Cl16 -0.00086 -0.00020 0.00054
Cl17 -0.00099 -0.00053 -0.00186
Cl18 -0.00068 -0.00008 0.00263
Cl19 -0.00004 0.00070 -0.00107
Cl20 0.00314 0.00181 -0.00600
Cl21 0.00150 -0.00075 -0.00020
Cl22 0.00197 0.00055 0.00052
Cl23 0.00026 -0.00051 0.00105
Cl24 0.00045 0.00075 0.00089
Cl25 -0.00090 0.00029 -0.00109
Cl26 -0.00320 -0.00062 -0.00133
Cl27 -0.00017 -0.00020 -0.00002
K1 0.00018 0.00073 0.00000
K2 -0.00106 0.00007 0.00044
K3 0.00101 -0.00054 0.00142
K4 0.00209 -0.00119 -0.00325
Cs1 0.00065 0.00024 -0.00039
Cs2 0.00013 0.00122 -0.00172
Cs3 0.00011 -0.00077 -0.00103
Au1 0.00187 -0.00252 -0.00339
Au2 0.00084 0.00143 -0.00041
Hg1 0.00082 -0.00058 -0.00040
Hg2 0.00056 0.00004 0.00211
Hg3 -0.00229 0.00010 0.00121
Hg4 -0.00038 0.00052 0.00134
Hg5 -0.00139 -0.00217 -0.00162
Hg6 -0.00211 -0.00085 -0.00030
Hg7 -0.00039 0.00012 -0.00215
Hg8 -0.00116 0.00063 0.00114
Hg9 -0.04320 -0.00640 -0.03509

Cl14 moved by 0.01500 0.00000 0.00002
Cl1 0.00518 -0.00997 -0.00313
Cl2 0.00030 0.00002 -0.00053
Cl3 -0.00096 -0.00153 0.00041
Cl4 0.00071 -0.00035 0.00216
Cl5 0.00076 0.00008 -0.00032
Cl6 -0.00268 -0.00111 0.00419
Cl7 0.00040 -0.00016 0.00081
Cl8 -0.00286 -0.00176 -0.00027
Cl9 0.00350 0.00103 0.00213
Cl10 0.00189 -0.00012 0.00028
Cl11 0.00374 0.00153 0.00176
Cl12 -0.00129 0.00773 0.00165
Cl13 -0.00004 0.00344 -0.00066
Cl14 -0.17387 -0.02983 -0.03483
Cl15 0.00079 -0.00049 0.00006
Cl16 -0.00604 -0.00014 -0.00021
Cl17 -0.00082 -0.00025 -0.00117
Cl18 -0.00040 0.00018 -0.00161
Cl19 -0.00032 0.00081 0.00020
Cl20 0.00088 0.00173 -0.00018
Cl21 0.00127 -0.00055 0.00034
Cl22 0.00207 0.00052 0.00110
Cl23 0.00010 -0.00030 0.00131
Cl24 0.00289 0.00131 -0.00264
Cl25 -0.00067 0.00054 0.00014
Cl26 -0.00097 -0.00065 -0.00119
Cl27 -0.00008 -0.00023 0.00067
K1 0.00049 0.00071 -0.00058
K2 -0.00105 -0.00005 -0.00033
K3 0.00074 -0.00045 0.00065
K4 -0.00223 -0.00016 -0.00020
Cs1 0.00028 0.00009 -0.00077
Cs2 0.00029 -0.00132 -0.00180
Cs3 0.00279 -0.00530 0.00131
Au1 0.00101 0.00007 0.00035
Au2 0.00032 0.00052 -0.00059
Hg1 0.00203 0.00049 -0.00063
Hg2 -0.00060 0.00011 0.00069
Hg3 -0.00228 0.00021 -0.00040
Hg4 -0.00065 0.00022 0.00006
Hg5 0.16778 0.03566 0.03308
Hg6 -0.00404 -0.00157 -0.00142
Hg7 -0.00067 0.00098 -0.00003
Hg8 -0.00046 -0.00005 -0.00033
Hg9 0.00281 -0.00167 0.00047

Cl14 moved by -0.01500 0.00000 -0.00002
Cl1 -0.00404 0.00941 0.00352
Cl2 0.00048 0.00018 -0.00122
Cl3 -0.00209 -0.00239 -0.00017
Cl4 0.00287 0.00053 0.00371
Cl5 0.00050 0.00013 0.00013
Cl6 0.00013 -0.00075 -0.00417
Cl7 -0.00135 -0.00017 -0.00091
Cl8 -0.00260 -0.00189 -0.00068
Cl9 -0.00450 -0.00296 -0.00411
Cl10 0.00125 0.00225 0.00307
Cl11 0.00350 0.00138 0.00168
Cl12 0.00161 -0.00466 -0.00247
Cl13 0.00371 -0.00325 0.00206
Cl14 0.16473 0.02712 0.03198
Cl15 0.00054 -0.00057 -0.00023
Cl16 0.00488 -0.00029 0.00064
Cl17 -0.00079 -0.00049 -0.00142
Cl18 -0.00087 -0.00026 -0.00270
Cl19 -0.00010 0.00057 -0.00062
Cl20 0.00116 0.00206 0.00013
Cl21 0.00124 -0.00067 0.00037
Cl22 0.00178 0.00048 0.00076
Cl23 -0.00050 -0.00035 0.00097
Cl24 -0.00196 0.00013 0.00432
Cl25 -0.00037 0.00067 -0.00010
Cl26 -0.00407 -0.00009 -0.00200
Cl27 0.00002 -0.00021 0.00047
K1 -0.00012 0.00073 -0.00080
K2 -0.00114 0.00000 -0.00006
K3 0.00086 -0.00059 0.00110
K4 0.00175 0.00088 -0.00103
Cs1 0.00093 0.00051 0.00034
Cs2 -0.00167 0.00187 0.00196
Cs3 -0.00204 0.00516 -0.00218
Au1 -0.00024 -0.00055 -0.00061
Au2 0.00128 0.00228 -0.00009
Hg1 -0.00074 0.00014 -0.00077
Hg2 0.00142 0.00008 0.00148
Hg3 -0.00217 0.00021 0.00011
Hg4 -0.00041 0.00041 0.00048
Hg5 -0.15893 -0.03537 -0.03072
Hg6 -0.00059 -0.00075 -0.00067
Hg7 0.00033 -0.00198 -0.00166
Hg8 -0.00052 -0.00001 -0.00013
Hg9 -0.00314 0.00105 0.00019

Cl14 moved by -0.00055 0.01499 -0.00002
Cl1 -0.00279 0.00341 0.00133
Cl2 0.00045 0.00016 -0.00095
Cl3 -0.00164 -0.00169 -0.00016
Cl4 0.00199 0.00052 0.00290
Cl5 0.00064 0.00007 -0.00019
Cl6 -0.00153 -0.00167 0.00053
Cl7 -0.00069 -0.00028 -0.00027
Cl8 -0.00271 -0.00173 -0.00027
Cl9 0.00028 -0.00082 -0.00039
Cl10 0.00086 0.00166 0.00253
Cl11 0.00360 0.00154 0.00192
Cl12 0.00058 0.00798 0.00171
Cl13 0.00393 0.00891 -0.00042
Cl14 -0.02101 -0.03813 -0.00926
Cl15 0.00066 -0.00053 -0.00006
Cl16 -0.00167 -0.00446 0.00006
Cl17 -0.00070 -0.00014 -0.00103
Cl18 -0.00051 0.00034 -0.00211
Cl19 -0.00016 0.00054 -0.00006
Cl20 0.00104 0.00198 -0.00014
Cl21 0.00120 -0.00063 0.00052
Cl22 0.00196 0.00052 0.00096
Cl23 -0.00011 -0.00038 0.00120
Cl24 0.00107 0.00056 -0.00002
Cl25 -0.00056 0.00055 -0.00006
Cl26 -0.00291 0.00009 -0.00159
Cl27 -0.00002 -0.00025 0.00063
K1 0.00023 0.00070 -0.00052
K2 -0.00108 -0.00001 -0.00030
K3 0.00084 -0.00051 0.00092
K4 -0.00045 0.00042 -0.00047
Cs1 0.00048 0.00028 -0.00042
Cs2 -0.00117 0.00299 0.00390
Cs3 -0.00660 0.01136 -0.00382
Au1 0.00067 -0.00006 -0.00019
Au2 0.00080 0.00129 -0.00035
Hg1 0.00086 0.00002 -0.00144
Hg2 0.00045 0.00032 0.00127
Hg3 -0.00228 0.00022 -0.00021
Hg4 -0.00067 0.00027 0.00019
Hg5 0.02939 0.01012 0.00493
Hg6 -0.00209 -0.00097 -0.00160
Hg7 -0.00062 -0.00212 -0.00034
Hg8 -0.00064 0.00011 -0.00018
Hg9 0.00064 -0.00253 0.00131

Cl14 moved by 0.00055 -0.01499 0.00002
Cl1 0.00393 -0.00386 -0.00093
Cl2 0.00033 0.00004 -0.00080
Cl3 -0.00141 -0.00223 0.00039
Cl4 0.00159 -0.00033 0.00297
Cl5 0.00063 0.00014 0.00001
Cl6 -0.00100 -0.00019 -0.00056
Cl7 -0.00027 -0.00004 0.00018
Cl8 -0.00275 -0.00191 -0.00068
Cl9 -0.00115 -0.00103 -0.00149
Cl10 0.00224 0.00044 0.00080
Cl11 0.00366 0.00138 0.00153
Cl12 -0.00022 -0.00486 -0.00251
Cl13 -0.00042 -0.00906 0.00185
Cl14 0.02325 0.03871 0.00925
Cl15 0.00067 -0.00053 -0.00010
Cl16 0.00039 0.00391 0.00031
Cl17 -0.00091 -0.00060 -0.00157
Cl18 -0.00075 -0.00042 -0.00220
Cl19 -0.00027 0.00083 -0.00036
Cl20 0.00099 0.00180 0.00010
Cl21 0.00131 -0.00058 0.00018
Cl22 0.00189 0.00049 0.00090
Cl23 -0.00029 -0.00027 0.00108
Cl24 -0.00017 0.00087 0.00176
Cl25 -0.00048 0.00065 0.00010
Cl26 -0.00213 -0.00084 -0.00160
Cl27 -0.00003 -0.00018 0.00051
K1 0.00015 0.00075 -0.00085
K2 -0.00112 -0.00003 -0.00008
K3 0.00077 -0.00053 0.00084
K4 -0.00006 0.00027 -0.00074
Cs1 0.00071 0.00032 0.00000
Cs2 -0.00018 -0.00251 -0.00392
Cs3 0.00705 -0.01119 0.00283
Au1 0.00010 -0.00042 -0.00006
Au2 0.00079 0.00152 -0.00034
Hg1 0.00046 0.00062 0.00003
Hg2 0.00036 -0.00013 0.00090
Hg3 -0.00217 0.00020 -0.00008
Hg4 -0.00039 0.00036 0.00036
Hg5 -0.03150 -0.01303 -0.00524
Hg6 -0.00256 -0.00136 -0.00051
Hg7 0.00026 0.00110 -0.00134
Hg8 -0.00034 -0.00017 -0.00028
Hg9 -0.00094 0.00192 -0.00066

Cl14 moved by -0.00185 -0.00308 0.01456
Cl1 0.00048 0.00036 -0.00105
Cl2 0.00008 -0.00007 -0.00012
Cl3 -0.00160 -0.00228 0.00016
Cl4 0.00156 -0.00011 0.00258
Cl5 0.00071 0.00011 0.00033
Cl6 -0.00007 -0.00020 0.00540
Cl7 0.00053 -0.00013 0.00075
Cl8 -0.00268 -0.00177 -0.00032
Cl9 0.00012 -0.00067 -0.00099
Cl10 0.00071 0.00208 0.00240
Cl11 0.00352 0.00151 0.00178
Cl12 0.00063 0.00217 -0.00135
Cl13 0.00058 -0.00358 -0.00016
Cl14 -0.00451 0.00168 -0.01736
Cl15 0.00088 -0.00048 0.00024
Cl16 0.00041 0.00080 -0.00399
Cl17 -0.00068 -0.00012 -0.00074
Cl18 -0.00041 -0.00015 -0.00230
Cl19 -0.00024 0.00086 0.00020
Cl20 0.00074 0.00152 0.00007
Cl21 0.00105 -0.00051 0.00082
Cl22 0.00204 0.00051 0.00121
Cl23 -0.00029 -0.00028 0.00128
Cl24 -0.00107 0.00008 0.00217
Cl25 -0.00054 0.00071 0.00070
Cl26 -0.00247 -0.00048 -0.00208
Cl27 0.00007 -0.00019 0.00091
K1 0.00021 0.00089 -0.00128
K2 -0.00108 -0.00011 -0.00064
K3 0.00048 -0.00032 0.00026
K4 -0.00007 0.00034 -0.00011
Cs1 0.00046 0.00015 -0.00022
Cs2 -0.00112 0.00360 0.00515
Cs3 0.00306 -0.00447 0.00112
Au1 0.00049 0.00025 -0.00002
Au2 0.00096 0.00201 -0.00025
Hg1 0.00065 -0.00016 -0.00100
Hg2 -0.00001 -0.00013 0.00025
Hg3 -0.00230 0.00015 -0.00086
Hg4 -0.00075 0.00023 -0.00048
Hg5 0.00223 -0.00227 0.00799
Hg6 -0.00216 -0.00133 -0.00076
Hg7 -0.00007 -0.00031 0.00027
Hg8 0.00005 -0.00022 -0.00116
Hg9 -0.00058 0.00033 0.00121

Cl14 moved by 0.00185 0.00308 -0.01456
Cl1 0.00058 -0.00076 0.00149
Cl2 0.00070 0.00028 -0.00163
Cl3 -0.00145 -0.00163 0.00008
Cl4 0.00202 0.00030 0.00329
Cl5 0.00056 0.00010 -0.00051
Cl6 -0.00240 -0.00163 -0.00527
Cl7 -0.00150 -0.00019 -0.00087
Cl8 -0.00278 -0.00188 -0.00064
Cl9 -0.00099 -0.00119 -0.00087
Cl10 0.00239 0.00004 0.00093
Cl11 0.00374 0.00141 0.00168
Cl12 -0.00030 0.00084 0.00050
Cl13 0.00303 0.00373 0.00154
Cl14 0.00684 -0.00110 0.01726
Cl15 0.00045 -0.00058 -0.00041
Cl16 -0.00170 -0.00131 0.00436
Cl17 -0.00093 -0.00062 -0.00186
Cl18 -0.00085 0.00006 -0.00201
Cl19 -0.00019 0.00052 -0.00061
Cl20 0.00129 0.00226 -0.00012
Cl21 0.00145 -0.00070 -0.00012
Cl22 0.00181 0.00049 0.00065
Cl23 -0.00011 -0.00037 0.00099
Cl24 0.00200 0.00136 -0.00043
Cl25 -0.00050 0.00050 -0.00065
Cl26 -0.00257 -0.00027 -0.00111
Cl27 -0.00012 -0.00025 0.00023
K1 0.00017 0.00055 -0.00010
K2 -0.00112 0.00007 0.00025
K3 0.00112 -0.00072 0.00149
K4 -0.00043 0.00034 -0.00109
Cs1 0.00074 0.00045 -0.00020
Cs2 -0.00023 -0.00324 -0.00521
Cs3 -0.00229 0.00420 -0.00192
Au1 0.00028 -0.00074 -0.00021
Au2 0.00063 0.00079 -0.00043
Hg1 0.00066 0.00079 -0.00040
Hg2 0.00082 0.00032 0.00192
Hg3 -0.00215 0.00027 0.00058
Hg4 -0.00031 0.00039 0.00102
Hg5 -0.00480 -0.00043 -0.00842
Hg6 -0.00249 -0.00099 -0.00136
Hg7 -0.00029 -0.00071 -0.00196
Hg8 -0.00102 0.00016 0.00071
Hg9 0.00025 -0.00091 -0.00056

Cl15 moved by 0.01500 0.00000 0.00002
Cl1 0.00049 -0.00020 0.00038
Cl2 0.00468 -0.00889 -0.00202
Cl3 -0.00203 -0.00212 0.00105
Cl4 0.00202 0.00013 0.00322
Cl5 -0.00049 0.00085 -0.00096
Cl6 -0.00077 -0.00053 0.00054
Cl7 0.00007 0.00025 0.00063
Cl8 -0.00094 -0.00225 0.00098
Cl9 -0.00047 -0.00091 -0.00056
Cl10 0.00151 0.00094 0.00131
Cl11 0.00332 0.00099 0.00093
Cl12 0.00012 0.00154 -0.00009
Cl13 0.00194 0.00015 0.00091
Cl14 0.00082 0.00011 0.00005
Cl15 -0.12224 -0.00497 -0.06331
Cl16 -0.00079 -0.00025 0.00028
Cl17 -0.00763 0.00119 -0.00397
Cl18 -0.00076 0.00001 -0.00195
Cl19 -0.00146 0.00713 0.00333
Cl20 0.00137 0.00211 -0.00008
Cl21 0.00908 0.00109 -0.00530
Cl22 0.00073 0.00059 -0.00009
Cl23 -0.00047 -0.00080 0.00027
Cl24 0.00037 0.00058 0.00090
Cl25 0.00475 0.00171 0.00188
Cl26 -0.00251 -0.00035 -0.00139
Cl27 0.00122 -0.00068 0.00075
K1 -0.00071 0.00041 -0.00035
K2 0.00336 -0.00229 -0.00114
K3 0.00180 -0.00213 0.00071
K4 -0.00026 0.00037 -0.00076
Cs1 0.00189 0.00085 -0.00144
Cs2 -0.00101 0.00025 -0.00036
Cs3 0.00039 -0.00018 -0.00071
Au1 -0.00006 -0.00056 0.00010
Au2 0.00096 0.00151 -0.00020
Hg1 -0.00120 -0.00022 -0.00048
Hg2 0.00207 -0.00102 0.00068
Hg3 -0.00265 0.00064 0.00088
Hg4 0.10913 0.00631 0.06820
Hg5 -0.00070 -0.00127 -0.00055
Hg6 -0.00112 -0.00084 -0.00138
Hg7 -0.00019 -0.00061 -0.00122
Hg8 -0.00338 0.00175 0.00050
Hg9 -0.00021 -0.00040 -0.00016

Cl15 moved by -0.01500 0.00000 -0.00002
Cl1 0.00060 -0.00026 0.00003
Cl2 -0.00389 0.00901 0.00028
Cl3 -0.00101 -0.00179 -0.00081
Cl4 0.00156 0.00005 0.00264
Cl5 0.00177 -0.00064 0.00078
Cl6 -0.00177 -0.00133 -0.00053
Cl7 -0.00103 -0.00058 -0.00072
Cl8 -0.00453 -0.00137 -0.00196
Cl9 -0.00038 -0.00094 -0.00130
Cl10 0.00161 0.00115 0.00200
Cl11 0.00395 0.00194 0.00255
Cl12 0.00021 0.00154 -0.00073
Cl13 0.00168 0.00002 0.00048
Cl14 0.00057 0.00010 -0.00042
Cl15 0.11835 0.00305 0.05864
Cl16 -0.00062 -0.00028 0.00006
Cl17 0.00611 -0.00191 0.00152
Cl18 -0.00050 -0.00009 -0.00235
Cl19 0.00102 -0.00575 -0.00375
Cl20 0.00065 0.00167 0.00003
Cl21 -0.00649 -0.00226 0.00593
Cl22 0.00312 0.00041 0.00196
Cl23 0.00006 0.00016 0.00200
Cl24 0.00055 0.00085 0.00083
Cl25 -0.00594 -0.00057 -0.00188
Cl26 -0.00251 -0.00040 -0.00180
Cl27 -0.00129 0.00025 0.00039
K1 0.00109 0.00105 -0.00104
K2 -0.00601 0.00247 0.00084
K3 -0.00022 0.00112 0.00105
K4 -0.00025 0.00031 -0.00045
Cs1 -0.00070 -0.00024 0.00100
Cs2 -0.00034 0.00028 0.00049
Cs3 0.00041 -0.00011 -0.00012
Au1 0.00085 0.00008 -0.00035
Au2 0.00062 0.00129 -0.00048
Hg1 0.00253 0.00086 -0.00090
Hg2 -0.00127 0.00121 0.00150
Hg3 -0.00177 -0.00021 -0.00117
Hg4 -0.10455 -0.00504 -0.06327
Hg5 -0.00084 -0.00120 0.00038
Hg6 -0.00356 -0.00150 -0.00073
Hg7 -0.00018 -0.00040 -0.00046
Hg8 0.00245 -0.00182 -0.00094
Hg9 -0.00011 -0.00019 0.00080

Cl15 moved by -0.00055 0.01499 -0.00002
Cl1 0.00047 -0.00024 0.00039
Cl2 -0.00303 0.00487 -0.00137
Cl3 -0.00154 -0.00212 -0.00006
Cl4 0.00184 0.00006 0.00298
Cl5 0.00038 0.00120 -0.00090
Cl6 -0.00117 -0.00098 0.00015
Cl7 -0.00023 0.00027 -0.00001
Cl8 -0.00304 -0.00171 -0.00091
Cl9 -0.00038 -0.00086 -0.00067
Cl10 0.00152 0.00092 0.00155
Cl11 0.00345 0.00149 0.00192
Cl12 0.00017 0.00157 -0.00046
Cl13 0.00184 0.00012 0.00078
Cl14 0.00073 0.00011 -0.00014
Cl15 0.00156 -0.02200 -0.00704
Cl16 -0.00071 -0.00031 0.00019
Cl17 -0.00244 -0.00354 -0.00235
Cl18 -0.00061 0.00007 -0.00194
Cl19 -0.00005 0.00546 0.00275
Cl20 0.00102 0.00214 -0.00002
Cl21 0.00267 -0.00110 -0.00077
Cl22 0.00272 0.00289 0.00046
Cl23 -0.00086 -0.00016 0.00168
Cl24 0.00046 0.00078 0.00080
Cl25 0.00051 0.00064 0.00052
Cl26 -0.00252 -0.00036 -0.00163
Cl27 -0.00021 0.00017 0.00049
K1 0.00016 0.00070 -0.00036
K2 -0.00506 0.00193 0.00083
K3 0.00104 0.00568 0.00323
K4 -0.00025 0.00028 -0.00080
Cs1 0.00072 0.00096 -0.00032
Cs2 -0.00084 0.00031 -0.00009
Cs3 0.00041 -0.00016 -0.00042
Au1 0.00027 -0.00033 -0.00009
Au2 0.00083 0.00136 -0.00026
Hg1 0.00066 0.00054 -0.00037
Hg2 0.00084 -0.00194 0.00222
Hg3 -0.00307 -0.00146 -0.00020
Hg4 0.00481 0.00515 0.00366
Hg5 -0.00076 -0.00124 -0.00018
Hg6 -0.00204 -0.00120 -0.00172
Hg7 -0.00022 -0.00046 -0.00085
Hg8 0.00017 0.00089 -0.00079
Hg9 -0.00019 -0.00040 0.00012

Cl15 moved by 0.00055 -0.01499 0.00002
Cl1 0.00062 -0.00022 0.00002
Cl2 0.00387 -0.00468 -0.00035
Cl3 -0.00150 -0.00179 0.00029
Cl4 0.00174 0.00012 0.00289
Cl5 0.00090 -0.00102 0.00074
Cl6 -0.00137 -0.00088 -0.00014
Cl7 -0.00073 -0.00060 -0.00008
Cl8 -0.00243 -0.00193 -0.00005
Cl9 -0.00048 -0.00098 -0.00120
Cl10 0.00160 0.00118 0.00177
Cl11 0.00381 0.00144 0.00154
Cl12 0.00015 0.00150 -0.00036
Cl13 0.00178 0.00006 0.00061
Cl14 0.00067 0.00010 -0.00023
Cl15 0.00051 0.02153 0.00751
Cl16 -0.00070 -0.00022 0.00015
Cl17 0.00095 0.00278 -0.00017
Cl18 -0.00065 -0.00015 -0.00237
Cl19 -0.00035 -0.00412 -0.00315
Cl20 0.00100 0.00163 -0.00002
Cl21 -0.00020 -0.00012 0.00150
Cl22 0.00116 -0.00182 0.00139
Cl23 0.00047 -0.00048 0.00060
Cl24 0.00046 0.00065 0.00092
Cl25 -0.00158 0.00055 -0.00048
Cl26 -0.00251 -0.00038 -0.00156
Cl27 0.00015 -0.00061 0.00065
K1 0.00022 0.00074 -0.00102
K2 0.00278 -0.00200 -0.00121
K3 0.00051 -0.00713 -0.00170
K4 -0.00026 0.00040 -0.00041
Cs1 0.00047 -0.00036 -0.00011
Cs2 -0.00051 0.00022 0.00022
Cs3 0.00039 -0.00013 -0.00041
Au1 0.00051 -0.00015 -0.00016
Au2 0.00076 0.00144 -0.00043
Hg1 0.00067 0.00009 -0.00104
Hg2 -0.00004 0.00215 -0.00006
Hg3 -0.00139 0.00188 -0.00010
Hg4 -0.00662 -0.00463 -0.00361
Hg5 -0.00078 -0.00123 0.00001
Hg6 -0.00263 -0.00113 -0.00039
Hg7 -0.00014 -0.00056 -0.00082
Hg8 -0.00114 -0.00097 0.00033
Hg9 -0.00013 -0.00018 0.00052

Cl15 moved by -0.00185 -0.00308 0.01456
Cl1 0.00030 -0.00021 0.00087
Cl2 0.00271 -0.00335 -0.00302
Cl3 -0.00192 -0.00235 0.00190
Cl4 0.00178 0.00014 0.00328
Cl5 0.00012 -0.00026 -0.00047
Cl6 -0.00101 -0.00067 0.00029
Cl7 0.00000 0.00017 0.00033
Cl8 -0.00197 -0.00228 0.00018
Cl9 -0.00032 -0.00083 -0.00043
Cl10 0.00148 0.00107 0.00189
Cl11 0.00349 0.00176 0.00216
Cl12 0.00006 0.00148 0.00033
Cl13 0.00195 0.00014 0.00106
Cl14 0.00081 0.00013 0.00012
Cl15 -0.04338 -0.00502 -0.03879
Cl16 -0.00062 -0.00015 0.00054
Cl17 -0.00190 0.00094 -0.00585
Cl18 -0.00052 -0.00005 -0.00178
Cl19 0.00001 0.00589 0.00158
Cl20 0.00108 0.00196 -0.00002
Cl21 0.00022 -0.00100 -0.00040
Cl22 0.00090 -0.00077 0.00020
Cl23 -0.00144 0.00028 0.00140
Cl24 0.00022 0.00055 0.00112
Cl25 0.00031 0.00092 -0.00023
Cl26 -0.00242 -0.00036 -0.00092
Cl27 0.00022 -0.00040 0.00022
K1 0.00029 0.00090 -0.00048
K2 -0.00357 0.00138 0.00144
K3 0.00092 -0.00036 0.00197
K4 -0.00025 0.00028 -0.00117
Cs1 0.00045 0.00036 -0.00045
Cs2 -0.00084 0.00023 -0.00042
Cs3 0.00029 -0.00013 -0.00110
Au1 0.00022 -0.00042 0.00000
Au2 0.00113 0.00195 -0.00042
Hg1 0.00036 0.00017 -0.00129
Hg2 0.00046 -0.00054 0.00102
Hg3 -0.00201 0.00095 0.00194
Hg4 0.04596 0.00182 0.03786
Hg5 -0.00084 -0.00144 -0.00090
Hg6 -0.00210 -0.00150 -0.00219
Hg7 -0.00010 -0.00057 -0.00190
Hg8 -0.00022 -0.00050 0.00104
Hg9 -0.00027 -0.00028 -0.00054

Cl15 moved by 0.00185 0.00308 -0.01456
Cl1 0.00079 -0.00024 -0.00046
Cl2 -0.00195 0.00360 0.00127
Cl3 -0.00112 -0.00156 -0.00164
Cl4 0.00180 0.00004 0.00258
Cl5 0.00115 0.00045 0.00028
Cl6 -0.00154 -0.00120 -0.00028
Cl7 -0.00095 -0.00050 -0.00043
Cl8 -0.00352 -0.00135 -0.00115
Cl9 -0.00053 -0.00102 -0.00144
Cl10 0.00164 0.00103 0.00142
Cl11 0.00376 0.00117 0.00130
Cl12 0.00026 0.00160 -0.00116
Cl13 0.00167 0.00004 0.00033
Cl14 0.00058 0.00009 -0.00049
Cl15 0.04352 0.00361 0.03876
Cl16 -0.00079 -0.00038 -0.00020
Cl17 0.00046 -0.00166 0.00327
Cl18 -0.00075 -0.00003 -0.00253
Cl19 -0.00043 -0.00454 -0.00202
Cl20 0.00095 0.00182 -0.00003
Cl21 0.00227 -0.00022 0.00115
Cl22 0.00297 0.00180 0.00167
Cl23 0.00106 -0.00093 0.00088
Cl24 0.00071 0.00088 0.00060
Cl25 -0.00135 0.00028 0.00029
Cl26 -0.00261 -0.00039 -0.00228
Cl27 -0.00028 -0.00004 0.00092
K1 0.00009 0.00055 -0.00090
K2 0.00141 -0.00144 -0.00187
K3 0.00068 -0.00065 -0.00021
K4 -0.00026 0.00041 -0.00004
Cs1 0.00077 0.00029 -0.00008
Cs2 -0.00050 0.00030 0.00056
Cs3 0.00051 -0.00016 0.00027
Au1 0.00056 -0.00005 -0.00026
Au2 0.00046 0.00085 -0.00026
Hg1 0.00097 0.00047 -0.00012
Hg2 0.00034 0.00074 0.00116
Hg3 -0.00244 -0.00054 -0.00225
Hg4 -0.04602 -0.00096 -0.03733
Hg5 -0.00069 -0.00103 0.00073
Hg6 -0.00258 -0.00083 0.00009
Hg7 -0.00026 -0.00044 0.00023
Hg8 -0.00076 0.00044 -0.00152
Hg9 -0.00005 -0.00031 0.00118

Cl16 moved by 0.01500 0.00000 0.00002
Cl1 -0.00041 0.00601 0.00254
Cl2 0.00025 -0.00002 -0.00042
Cl3 -0.00177 -0.00225 0.00006
Cl4 0.00230 0.00045 0.00349
Cl5 0.00049 0.00007 0.00010
Cl6 0.00111 -0.00059 -0.00315
Cl7 -0.00027 -0.00016 -0.00001
Cl8 -0.00242 -0.00156 -0.00035
Cl9 0.00001 -0.00289 -0.00351
Cl10 0.00652 0.00401 0.00524
Cl11 0.00350 0.00153 0.00193
Cl12 0.00404 -0.00606 -0.00285
Cl13 0.00305 0.00008 0.00101
Cl14 -0.00489 -0.00117 -0.00010
Cl15 0.00058 -0.00054 -0.00001
Cl16 -0.16319 -0.02596 -0.03231
Cl17 -0.00066 -0.00036 -0.00112
Cl18 -0.00155 -0.00027 -0.00282
Cl19 -0.00015 0.00072 -0.00030
Cl20 0.00147 0.00234 0.00009
Cl21 0.00112 -0.00048 0.00078
Cl22 0.00193 0.00054 0.00098
Cl23 0.00092 -0.00053 0.00307
Cl24 -0.00066 0.00049 0.00521
Cl25 -0.00037 0.00060 -0.00022
Cl26 -0.00422 0.00112 -0.00267
Cl27 0.00009 -0.00018 0.00069
K1 0.00007 0.00079 -0.00095
K2 -0.00113 0.00001 -0.00031
K3 0.00114 -0.00054 0.00099
K4 0.00055 -0.00075 -0.00019
Cs1 0.00176 -0.00163 -0.00244
Cs2 -0.00111 0.00008 -0.00051
Cs3 -0.00125 -0.00051 0.00010
Au1 -0.00006 -0.00102 -0.00040
Au2 0.00135 0.00185 -0.00016
Hg1 -0.00122 -0.00059 -0.00077
Hg2 0.00062 0.00005 0.00094
Hg3 -0.00233 0.00016 -0.00030
Hg4 -0.00054 0.00031 0.00000
Hg5 0.15643 0.02877 0.02995
Hg6 -0.00063 -0.00098 -0.00082
Hg7 0.00200 -0.00156 -0.00104
Hg8 -0.00175 -0.00008 -0.00071
Hg9 -0.00070 0.00069 0.00126

Cl16 moved by -0.01500 0.00000 -0.00002
Cl1 0.00151 -0.00647 -0.00213
Cl2 0.00053 0.00022 -0.00133
Cl3 -0.00128 -0.00167 0.00018
Cl4 0.00129 -0.00026 0.00237
Cl5 0.00078 0.00014 -0.00029
Cl6 -0.00367 -0.00128 0.00320
Cl7 -0.00068 -0.00017 -0.00008
Cl8 -0.00302 -0.00207 -0.00059
Cl9 -0.00088 0.00101 0.00160
Cl10 -0.00325 -0.00181 -0.00180
Cl11 0.00376 0.00139 0.00153
Cl12 -0.00374 0.00920 0.00203
Cl13 0.00058 0.00010 0.00039
Cl14 0.00604 0.00129 -0.00036
Cl15 0.00075 -0.00052 -0.00016
Cl16 0.17235 0.02782 0.03528
Cl17 -0.00095 -0.00037 -0.00148
Cl18 0.00028 0.00019 -0.00149
Cl19 -0.00028 0.00065 -0.00011
Cl20 0.00056 0.00144 -0.00013
Cl21 0.00138 -0.00073 -0.00007
Cl22 0.00192 0.00046 0.00087
Cl23 -0.00134 -0.00012 -0.00078
Cl24 0.00160 0.00094 -0.00350
Cl25 -0.00067 0.00060 0.00027
Cl26 -0.00083 -0.00190 -0.00052
Cl27 -0.00014 -0.00025 0.00045
K1 0.00031 0.00066 -0.00043
K2 -0.00107 -0.00005 -0.00008
K3 0.00047 -0.00050 0.00076
K4 -0.00103 0.00138 -0.00100
Cs1 -0.00053 0.00222 0.00200
Cs2 -0.00025 0.00046 0.00064
Cs3 0.00207 0.00022 -0.00093
Au1 0.00084 0.00054 0.00014
Au2 0.00025 0.00096 -0.00053
Hg1 0.00251 0.00120 -0.00065
Hg2 0.00019 0.00014 0.00123
Hg3 -0.00212 0.00026 0.00001
Hg4 -0.00051 0.00031 0.00054
Hg5 -0.16848 -0.03357 -0.03275
Hg6 -0.00401 -0.00135 -0.00130
Hg7 -0.00236 0.00055 -0.00066
Hg8 0.00077 0.00003 0.00025
Hg9 0.00036 -0.00129 -0.00061

Cl16 moved by -0.00055 0.01499 -0.00002
Cl1 0.00142 0.00546 0.00233
Cl2 0.00048 0.00020 -0.00103
Cl3 -0.00150 -0.00186 0.00004
Cl4 0.00198 0.00047 0.00304
Cl5 0.00063 0.00007 -0.00014
Cl6 -0.00087 -0.00118 -0.00058
Cl7 -0.00042 -0.00023 -0.00003
Cl8 -0.00277 -0.00168 -0.00029
Cl9 -0.00163 0.00027 0.00093
Cl10 0.00269 0.00131 0.00245
Cl11 0.00366 0.00152 0.00193
Cl12 -0.00206 0.00443 0.00028
Cl13 0.00162 0.00034 0.00065
Cl14 0.00091 -0.00403 0.00001
Cl15 0.00069 -0.00057 0.00003
Cl16 -0.02175 -0.03224 -0.01016
Cl17 -0.00077 -0.00035 -0.00126
Cl18 -0.00026 0.00061 -0.00232
Cl19 -0.00031 0.00068 0.00003
Cl20 0.00094 0.00209 -0.00015
Cl21 0.00131 -0.00083 0.00046
Cl22 0.00207 0.00078 0.00126
Cl23 -0.00096 -0.00036 0.00004
Cl24 0.00034 0.00006 0.00096
Cl25 -0.00053 0.00056 -0.00004
Cl26 -0.00187 0.00640 -0.00262
Cl27 -0.00003 -0.00022 0.00060
K1 0.00024 0.00072 -0.00065
K2 -0.00108 0.00001 -0.00030
K3 0.00080 -0.00054 0.00102
K4 -0.00300 0.00769 -0.00211
Cs1 -0.00026 0.00336 0.00399
Cs2 -0.00077 0.00025 -0.00013
Cs3 0.00038 0.00015 -0.00039
Au1 0.00038 -0.00029 -0.00011
Au2 0.00092 0.00146 -0.00029
Hg1 0.00096 0.00038 -0.00117
Hg2 0.00027 0.00021 0.00112
Hg3 -0.00236 0.00019 -0.00030
Hg4 -0.00060 0.00030 0.00018
Hg5 0.02363 0.01001 0.00361
Hg6 -0.00235 -0.00139 -0.00187
Hg7 0.00088 -0.00278 0.00037
Hg8 -0.00024 0.00026 -0.00004
Hg9 -0.00077 -0.00169 0.00068

Cl16 moved by 0.00055 -0.01499 0.00002
Cl1 -0.00037 -0.00595 -0.00194
Cl2 0.00030 0.00000 -0.00072
Cl3 -0.00154 -0.00206 0.00020
Cl4 0.00160 -0.00029 0.00282
Cl5 0.00064 0.00014 -0.00004
Cl6 -0.00165 -0.00068 0.00058
Cl7 -0.00053 -0.00010 -0.00006
Cl8 -0.00269 -0.00196 -0.00066
Cl9 0.00081 -0.00213 -0.00282
Cl10 0.00045 0.00079 0.00088
Cl11 0.00359 0.00140 0.00152
Cl12 0.00237 -0.00138 -0.00111
Cl13 0.00200 -0.00016 0.00074
Cl14 0.00036 0.00424 -0.00041
Cl15 0.00065 -0.00049 -0.00019
Cl16 0.01945 0.03150 0.01013
Cl17 -0.00084 -0.00039 -0.00133
Cl18 -0.00102 -0.00070 -0.00199
Cl19 -0.00013 0.00069 -0.00044
Cl20 0.00110 0.00169 0.00010
Cl21 0.00120 -0.00039 0.00025
Cl22 0.00178 0.00023 0.00061
Cl23 0.00056 -0.00028 0.00225
Cl24 0.00058 0.00137 0.00081
Cl25 -0.00051 0.00065 0.00008
Cl26 -0.00312 -0.00689 -0.00060
Cl27 -0.00002 -0.00022 0.00054
K1 0.00014 0.00072 -0.00073
K2 -0.00111 -0.00005 -0.00009
K3 0.00080 -0.00050 0.00073
K4 0.00274 -0.00746 0.00102
Cs1 0.00143 -0.00269 -0.00425
Cs2 -0.00058 0.00028 0.00026
Cs3 0.00043 -0.00044 -0.00044
Au1 0.00040 -0.00020 -0.00014
Au2 0.00067 0.00135 -0.00040
Hg1 0.00036 0.00026 -0.00023
Hg2 0.00054 -0.00002 0.00105
Hg3 -0.00209 0.00023 0.00001
Hg4 -0.00045 0.00033 0.00036
Hg5 -0.02444 -0.01207 -0.00362
Hg6 -0.00231 -0.00094 -0.00025
Hg7 -0.00123 0.00177 -0.00204
Hg8 -0.00074 -0.00031 -0.00042
Hg9 0.00046 0.00110 -0.00004

Cl16 moved by -0.00185 -0.00308 0.01456
Cl1 0.00103 0.00072 -0.00045
Cl2 0.00002 -0.00011 0.00003
Cl3 -0.00178 -0.00223 0.00026
Cl4 0.00195 0.00003 0.00286
Cl5 0.00058 0.00014 0.00046
Cl6 -0.00257 -0.00136 0.00102
Cl7 -0.00050 -0.00015 0.00018
Cl8 -0.00287 -0.00182 -0.00045
Cl9 -0.00181 0.00078 0.00064
Cl10 0.00250 0.00154 0.00182
Cl11 0.00371 0.00156 0.00194
Cl12 0.00042 0.00149 -0.00156
Cl13 0.00172 0.00003 0.00030
Cl14 0.00089 0.00095 -0.00451
Cl15 0.00078 -0.00050 0.00028
Cl16 -0.00775 -0.00147 -0.02021
Cl17 -0.00072 -0.00035 -0.00103
Cl18 -0.00100 -0.00046 -0.00247
Cl19 -0.00045 0.00077 0.00032
Cl20 0.00098 0.00157 -0.00011
Cl21 0.00128 -0.00035 0.00068
Cl22 0.00212 0.00076 0.00148
Cl23 0.00196 -0.00069 0.00412
Cl24 0.00140 0.00092 0.00553
Cl25 -0.00042 0.00066 0.00040
Cl26 -0.00300 -0.00289 -0.00215
Cl27 0.00012 -0.00018 0.00084
K1 -0.00010 0.00087 -0.00128
K2 -0.00113 -0.00009 -0.00057
K3 0.00087 -0.00036 0.00038
K4 0.00068 -0.00210 0.00058
Cs1 -0.00031 0.00398 0.00514
Cs2 -0.00076 0.00018 0.00002
Cs3 0.00029 -0.00045 0.00030
Au1 0.00060 0.00021 -0.00003
Au2 0.00107 0.00202 -0.00050
Hg1 0.00080 0.00023 -0.00029
Hg2 0.00082 0.00000 0.00021
Hg3 -0.00246 0.00023 -0.00082
Hg4 -0.00058 0.00016 -0.00049
Hg5 0.00589 -0.00208 0.00861
Hg6 -0.00239 -0.00172 -0.00159
Hg7 -0.00073 0.00001 -0.00031
Hg8 -0.00124 -0.00051 -0.00105
Hg9 0.00008 0.00003 0.00150

Cl16 moved by 0.00185 0.00308 -0.01456
Cl1 0.00006 -0.00112 0.00088
Cl2 0.00075 0.00031 -0.00177
Cl3 -0.00127 -0.00168 -0.00002
Cl4 0.00162 0.00016 0.00301
Cl5 0.00069 0.00006 -0.00065
Cl6 0.00002 -0.00050 -0.00102
Cl7 -0.00046 -0.00018 -0.00027
Cl8 -0.00259 -0.00183 -0.00050
Cl9 0.00100 -0.00267 -0.00252
Cl10 0.00063 0.00057 0.00149
Cl11 0.00354 0.00136 0.00152
Cl12 -0.00007 0.00153 0.00072
Cl13 0.00191 0.00015 0.00110
Cl14 0.00039 -0.00078 0.00413
Cl15 0.00055 -0.00056 -0.00044
Cl16 0.00537 0.00062 0.02014
Cl17 -0.00088 -0.00039 -0.00156
Cl18 -0.00027 0.00037 -0.00184
Cl19 0.00001 0.00061 -0.00073
Cl20 0.00105 0.00221 0.00006
Cl21 0.00123 -0.00086 0.00002
Cl22 0.00173 0.00025 0.00039
Cl23 -0.00231 0.00002 -0.00174
Cl24 -0.00054 0.00049 -0.00390
Cl25 -0.00062 0.00054 -0.00036
Cl26 -0.00203 0.00217 -0.00103
Cl27 -0.00018 -0.00026 0.00030
K1 0.00048 0.00056 -0.00010
K2 -0.00106 0.00005 0.00019
K3 0.00073 -0.00068 0.00138
K4 -0.00117 0.00277 -0.00180
Cs1 0.00148 -0.00320 -0.00539
Cs2 -0.00059 0.00036 0.00011
Cs3 0.00053 0.00017 -0.00113
Au1 0.00018 -0.00069 -0.00022
Au2 0.00053 0.00079 -0.00019
Hg1 0.00051 0.00040 -0.00110
Hg2 -0.00002 0.00019 0.00196
Hg3 -0.00199 0.00019 0.00053
Hg4 -0.00048 0.00046 0.00102
Hg5 -0.00642 -0.00016 -0.00851
Hg6 -0.00227 -0.00061 -0.00053
Hg7 0.00038 -0.00104 -0.00137
Hg8 0.00025 0.00044 0.00060
Hg9 -0.00041 -0.00061 -0.00085

Cl17 moved by 0.01500 0.00000 0.00002
Cl1 0.00043 0.00005 0.00068
Cl2 -0.00105 0.00829 0.00217
Cl3 0.00145 -0.00083 -0.00277
Cl4 0.00464 -0.00023 0.00645
Cl5 0.00225 -0.00046 0.00025
Cl6 -0.00121 -0.00086 0.00000
Cl7 -0.00210 -0.00074 -0.00120
Cl8 -0.00288 -0.00187 -0.00075
Cl9 -0.00029 -0.00084 -0.00105
Cl10 0.00158 0.00115 0.00208
Cl11 0.00839 0.00396 0.00500
Cl12 -0.00015 0.00145 0.00041
Cl13 0.00175 0.00009 0.00088
Cl14 0.00068 0.00021 -0.00004
Cl15 -0.00624 -0.00248 -0.00267
Cl16 -0.00056 -0.00023 0.00028
Cl17 -0.11254 0.00354 -0.05914
Cl18 -0.00046 0.00000 -0.00190
Cl19 0.00528 -0.01114 -0.00434
Cl20 0.00086 0.00174 0.00007
Cl21 -0.00254 -0.00151 0.00451
Cl22 0.00239 0.00080 0.00161
Cl23 -0.00014 -0.00023 0.00160
Cl24 0.00090 0.00116 0.00097
Cl25 -0.00063 -0.00063 -0.00246
Cl26 -0.00237 -0.00034 -0.00163
Cl27 -0.00146 0.00059 -0.00035
K1 0.00186 -0.00110 -0.00037
K2 0.00032 0.00034 -0.00073
K3 0.00024 -0.00060 0.00053
K4 -0.00027 0.00029 -0.00082
Cs1 0.00046 0.00032 -0.00072
Cs2 -0.00001 -0.00138 -0.00107
Cs3 0.00070 -0.00009 -0.00035
Au1 0.00052 -0.00020 -0.00009
Au2 0.00036 0.00037 -0.00075
Hg1 0.00133 0.00039 -0.00137
Hg2 -0.00035 0.00215 0.00244
Hg3 -0.00020 -0.00043 -0.00059
Hg4 0.10506 0.00381 0.05863
Hg5 -0.00090 -0.00130 -0.00028
Hg6 -0.00476 -0.00173 -0.00111
Hg7 -0.00177 -0.00096 -0.00156
Hg8 0.00162 -0.00019 -0.00033
Hg9 -0.00017 -0.00036 -0.00014

Cl17 moved by -0.01500 0.00000 -0.00002
Cl1 0.00065 -0.00051 -0.00026
Cl2 0.00186 -0.00810 -0.00393
Cl3 -0.00454 -0.00311 0.00305
Cl4 -0.00106 0.00040 -0.00054
Cl5 -0.00097 0.00067 -0.00043
Cl6 -0.00133 -0.00100 0.00001
Cl7 0.00115 0.00042 0.00110
Cl8 -0.00259 -0.00178 -0.00021
Cl9 -0.00055 -0.00100 -0.00080
Cl10 0.00153 0.00095 0.00124
Cl11 -0.00098 -0.00096 -0.00144
Cl12 0.00047 0.00162 -0.00122
Cl13 0.00187 0.00009 0.00051
Cl14 0.00071 0.00000 -0.00033
Cl15 0.00750 0.00143 0.00234
Cl16 -0.00085 -0.00030 0.00006
Cl17 0.11653 -0.00440 0.06089
Cl18 -0.00081 -0.00008 -0.00240
Cl19 -0.00574 0.01263 0.00394
Cl20 0.00117 0.00203 -0.00012
Cl21 0.00505 0.00030 -0.00378
Cl22 0.00147 0.00020 0.00025
Cl23 -0.00026 -0.00041 0.00069
Cl24 0.00003 0.00027 0.00075
Cl25 -0.00042 0.00182 0.00246
Cl26 -0.00266 -0.00041 -0.00155
Cl27 0.00139 -0.00104 0.00149
K1 -0.00144 0.00243 -0.00100
K2 -0.00235 -0.00031 0.00022
K3 0.00136 -0.00043 0.00122
K4 -0.00024 0.00040 -0.00040
Cs1 0.00072 0.00028 0.00029
Cs2 -0.00131 0.00187 0.00115
Cs3 0.00011 -0.00020 -0.00047
Au1 0.00027 -0.00028 -0.00017
Au2 0.00122 0.00243 0.00007
Hg1 0.00001 0.00026 -0.00004
Hg2 0.00114 -0.00198 -0.00026
Hg3 -0.00425 0.00086 0.00030
Hg4 -0.11194 -0.00311 -0.06231
Hg5 -0.00064 -0.00117 0.00011
Hg6 0.00006 -0.00061 -0.00103
Hg7 0.00139 -0.00006 -0.00011
Hg8 -0.00257 0.00012 -0.00013
Hg9 -0.00015 -0.00023 0.00078

Cl17 moved by -0.00055 0.01499 -0.00002
Cl1 0.00063 -0.00046 0.00036
Cl2 0.00235 0.00636 0.00256
Cl3 -0.00100 -0.00212 -0.00029
Cl4 0.00081 0.00006 0.00169
Cl5 0.00011 0.00058 -0.00037
Cl6 -0.00130 -0.00098 0.00016
Cl7 0.00024 0.00104 -0.00012
Cl8 -0.00263 -0.00180 -0.00052
Cl9 -0.00045 -0.00079 -0.00069
Cl10 0.00153 0.00099 0.00147
Cl11 0.00423 0.00167 0.00199
Cl12 0.00028 0.00159 -0.00060
Cl13 0.00185 0.00005 0.00086
Cl14 0.00082 0.00034 0.00013
Cl15 0.00242 -0.00357 0.00086
Cl16 -0.00071 -0.00025 0.00019
Cl17 0.00704 -0.03010 -0.00477
Cl18 -0.00063 -0.00002 -0.00211
Cl19 -0.00441 0.00715 0.00145
Cl20 0.00103 0.00200 0.00000
Cl21 0.00185 -0.00116 -0.00248
Cl22 0.00204 0.00097 0.00102
Cl23 -0.00021 -0.00046 0.00134
Cl24 0.00041 0.00095 0.00071
Cl25 -0.00114 0.00115 0.00145
Cl26 -0.00256 -0.00044 -0.00166
Cl27 0.00008 0.00212 -0.00018
K1 -0.00347 0.00795 -0.00101
K2 0.00004 0.00141 -0.00141
K3 0.00062 -0.00061 0.00068
K4 -0.00024 0.00036 -0.00073
Cs1 0.00068 0.00033 -0.00019
Cs2 -0.00088 0.00613 0.00623
Cs3 0.00039 -0.00019 -0.00016
Au1 0.00032 -0.00025 -0.00014
Au2 0.00084 0.00127 -0.00031
Hg1 0.00043 0.00031 -0.00043
Hg2 -0.00028 -0.00236 0.00148
Hg3 -0.00150 -0.00180 0.00091
Hg4 -0.00622 0.00464 -0.00361
Hg5 -0.00096 -0.00135 -0.00015
Hg6 -0.00173 -0.00106 -0.00162
Hg7 0.00003 -0.00020 -0.00058
Hg8 -0.00055 0.00081 -0.00156
Hg9 -0.00021 -0.00029 0.00014

Cl17 moved by 0.00055 -0.01499 0.00002
Cl1 0.00046 0.00000 0.00005
Cl2 -0.00165 -0.00620 -0.00438
Cl3 -0.00203 -0.00178 0.00051
Cl4 0.00278 0.00012 0.00420
Cl5 0.00116 -0.00038 0.00019
Cl6 -0.00124 -0.00088 -0.00014
Cl7 -0.00121 -0.00139 0.00004
Cl8 -0.00284 -0.00185 -0.00043
Cl9 -0.00041 -0.00106 -0.00117
Cl10 0.00159 0.00111 0.00185
Cl11 0.00305 0.00125 0.00148
Cl12 0.00005 0.00149 -0.00021
Cl13 0.00177 0.00013 0.00054
Cl14 0.00058 -0.00012 -0.00050
Cl15 -0.00119 0.00248 -0.00109
Cl16 -0.00070 -0.00028 0.00015
Cl17 -0.00951 0.02973 0.00155
Cl18 -0.00063 -0.00006 -0.00220
Cl19 0.00392 -0.00578 -0.00188
Cl20 0.00100 0.00177 -0.00005
Cl21 0.00062 -0.00008 0.00324
Cl22 0.00181 0.00003 0.00084
Cl23 -0.00019 -0.00019 0.00094
Cl24 0.00052 0.00048 0.00102
Cl25 0.00011 0.00005 -0.00143
Cl26 -0.00247 -0.00030 -0.00152
Cl27 -0.00013 -0.00250 0.00129
K1 0.00414 -0.00694 -0.00032
K2 -0.00222 -0.00147 0.00101
K3 0.00098 -0.00043 0.00107
K4 -0.00027 0.00033 -0.00048
Cs1 0.00051 0.00027 -0.00023
Cs2 -0.00046 -0.00544 -0.00585
Cs3 0.00042 -0.00010 -0.00067
Au1 0.00046 -0.00023 -0.00011
Au2 0.00075 0.00153 -0.00037
Hg1 0.00090 0.00033 -0.00099
Hg2 0.00109 0.00256 0.00070
Hg3 -0.00294 0.00222 -0.00119
Hg4 0.00591 -0.00402 0.00460
Hg5 -0.00058 -0.00112 -0.00003
Hg6 -0.00294 -0.00126 -0.00049
Hg7 -0.00040 -0.00082 -0.00110
Hg8 -0.00042 -0.00088 0.00110
Hg9 -0.00011 -0.00030 0.00049

Cl17 moved by -0.00185 -0.00308 0.01456
Cl1 0.00048 -0.00004 0.00082
Cl2 0.00114 0.00450 -0.00097
Cl3 -0.00307 -0.00290 0.00072
Cl4 0.00481 -0.00031 0.00683
Cl5 0.00084 -0.00006 -0.00060
Cl6 -0.00144 -0.00094 0.00033
Cl7 -0.00132 -0.00094 -0.00061
Cl8 -0.00303 -0.00197 -0.00018
Cl9 -0.00054 -0.00089 -0.00088
Cl10 0.00168 0.00128 0.00266
Cl11 0.00466 0.00206 0.00230
Cl12 -0.00034 0.00146 0.00078
Cl13 0.00196 0.00016 0.00124
Cl14 0.00079 0.00031 0.00036
Cl15 -0.00153 -0.00083 -0.00510
Cl16 -0.00055 -0.00024 0.00045
Cl17 -0.04523 -0.00014 -0.05439
Cl18 -0.00056 0.00001 -0.00175
Cl19 0.00136 -0.00164 -0.00283
Cl20 0.00089 0.00174 0.00021
Cl21 -0.00060 -0.00295 0.01040
Cl22 0.00229 0.00052 0.00105
Cl23 0.00008 -0.00005 0.00153
Cl24 0.00043 0.00043 0.00091
Cl25 -0.00156 0.00177 0.00090
Cl26 -0.00230 -0.00024 -0.00111
Cl27 -0.00055 -0.00127 0.00009
K1 0.00076 0.00000 0.00026
K2 -0.00393 -0.00179 0.00396
K3 0.00074 -0.00057 0.00082
K4 -0.00031 0.00023 -0.00117
Cs1 0.00021 0.00034 -0.00091
Cs2 -0.00043 0.00485 0.00457
Cs3 0.00049 0.00010 -0.00128
Au1 0.00047 -0.00009 -0.00013
Au2 0.00084 0.00208 -0.00037
Hg1 0.00170 0.00036 -0.00246
Hg2 0.00058 0.00087 0.00288
Hg3 -0.00258 0.00080 0.00049
Hg4 0.04788 0.00019 0.03601
Hg5 -0.00096 -0.00143 -0.00079
Hg6 -0.00279 -0.00150 -0.00096
Hg7 -0.00084 -0.00106 -0.00205
Hg8 -0.00043 -0.00187 -0.00129
Hg9 -0.00019 -0.00039 -0.00072

Cl17 moved by 0.00185 0.00308 -0.01456
Cl1 0.00061 -0.00042 -0.00041
Cl2 -0.00036 -0.00425 -0.00075
Cl3 -0.00001 -0.00102 -0.00048
Cl4 -0.00114 0.00046 -0.00084
Cl5 0.00043 0.00026 0.00041
Cl6 -0.00110 -0.00093 -0.00031
Cl7 0.00035 0.00059 0.00051
Cl8 -0.00243 -0.00168 -0.00076
Cl9 -0.00031 -0.00096 -0.00098
Cl10 0.00144 0.00081 0.00065
Cl11 0.00260 0.00086 0.00116
Cl12 0.00066 0.00161 -0.00159
Cl13 0.00166 0.00002 0.00016
Cl14 0.00060 -0.00009 -0.00073
Cl15 0.00272 -0.00026 0.00493
Cl16 -0.00086 -0.00030 -0.00010
Cl17 0.04447 -0.00079 0.05192
Cl18 -0.00070 -0.00009 -0.00255
Cl19 -0.00176 0.00295 0.00239
Cl20 0.00114 0.00204 -0.00026
Cl21 0.00309 0.00180 -0.00992
Cl22 0.00157 0.00048 0.00082
Cl23 -0.00048 -0.00059 0.00076
Cl24 0.00049 0.00099 0.00081
Cl25 0.00054 -0.00058 -0.00087
Cl26 -0.00272 -0.00050 -0.00207
Cl27 0.00049 0.00084 0.00105
K1 -0.00039 0.00147 -0.00164
K2 0.00194 0.00184 -0.00448
K3 0.00086 -0.00047 0.00093
K4 -0.00020 0.00045 -0.00004
Cs1 0.00099 0.00026 0.00049
Cs2 -0.00090 -0.00416 -0.00434
Cs3 0.00032 -0.00039 0.00044
Au1 0.00032 -0.00039 -0.00013
Au2 0.00074 0.00073 -0.00032
Hg1 -0.00038 0.00027 0.00106
Hg2 0.00023 -0.00066 -0.00069
Hg3 -0.00187 -0.00039 -0.00079
Hg4 -0.04993 0.00039 -0.03545
Hg5 -0.00059 -0.00105 0.00062
Hg6 -0.00188 -0.00083 -0.00115
Hg7 0.00047 0.00003 0.00037
Hg8 -0.00054 0.00182 0.00081
Hg9 -0.00013 -0.00020 0.00135

Cl18 moved by 0.01500 0.00000 0.00002
Cl1 -0.00304 -0.00097 0.00453
Cl2 0.00048 0.00043 -0.00063
Cl3 -0.00151 -0.00194 0.00010
Cl4 0.00177 0.00018 0.00322
Cl5 0.00057 0.00013 0.00007
Cl6 -0.00136 -0.00469 -0.00061
Cl7 -0.00037 -0.00015 0.00010
Cl8 -0.00163 0.00053 -0.00296
Cl9 -0.00064 -0.00107 -0.00119
Cl10 0.00206 0.00109 0.00167
Cl11 0.00366 0.00152 0.00206
Cl12 -0.00085 0.00752 0.00178
Cl13 -0.00549 0.00018 -0.00017
Cl14 0.00093 0.00024 0.00010
Cl15 0.00054 -0.00052 0.00002
Cl16 -0.00163 0.00008 -0.00025
Cl17 -0.00063 -0.00036 -0.00120
Cl18 -0.10471 -0.01629 -0.05758
Cl19 -0.00044 0.00056 0.00040
Cl20 0.00290 0.00305 -0.00042
Cl21 0.00168 -0.00053 0.00037
Cl22 0.00427 -0.00004 0.00354
Cl23 0.00506 0.00159 0.00404
Cl24 0.00033 0.00057 0.00093
Cl25 -0.00115 0.00026 -0.00119
Cl26 -0.00253 -0.00171 -0.00402
Cl27 0.00026 -0.00015 0.00068
K1 0.00014 0.00061 -0.00068
K2 -0.00113 0.00012 -0.00010
K3 0.00211 -0.00210 -0.00137
K4 0.00401 0.00192 -0.00337
Cs1 0.00087 0.00157 -0.00020
Cs2 -0.00078 0.00033 -0.00034
Cs3 -0.00004 -0.00022 -0.00058
Au1 0.00652 -0.00465 -0.00448
Au2 0.00090 0.00143 -0.00035
Hg1 -0.00014 0.00031 -0.00020
Hg2 0.00038 0.00003 0.00078
Hg3 -0.00369 -0.00014 -0.00061
Hg4 -0.00067 0.00036 0.00007
Hg5 0.00073 -0.00194 -0.00023
Hg6 -0.00171 -0.00112 -0.00159
Hg7 0.00174 -0.00061 -0.00069
Hg8 -0.00312 0.00095 0.00002
Hg9 0.09536 0.01361 0.06052

Cl18 moved by -0.01500 0.00000 -0.00002
Cl1 0.00412 0.00051 -0.00406
Cl2 0.00029 -0.00023 -0.00111
Cl3 -0.00153 -0.00198 0.00014
Cl4 0.00181 0.00001 0.00265
Cl5 0.00070 0.00008 -0.00026
Cl6 -0.00116 0.00289 0.00063
Cl7 -0.00059 -0.00018 -0.00019
Cl8 -0.00382 -0.00421 0.00205
Cl9 -0.00022 -0.00078 -0.00068
Cl10 0.00106 0.00101 0.00165
Cl11 0.00360 0.00140 0.00141
Cl12 0.00118 -0.00446 -0.00260
Cl13 0.00901 -0.00006 0.00137
Cl14 0.00047 -0.00002 -0.00047
Cl15 0.00079 -0.00054 -0.00019
Cl16 0.00020 -0.00061 0.00059
Cl17 -0.00098 -0.00037 -0.00139
Cl18 0.10758 0.01702 0.05762
Cl19 0.00000 0.00081 -0.00081
Cl20 -0.00087 0.00072 0.00038
Cl21 0.00083 -0.00068 0.00033
Cl22 -0.00041 0.00103 -0.00164
Cl23 -0.00539 -0.00216 -0.00171
Cl24 0.00059 0.00085 0.00080
Cl25 0.00012 0.00094 0.00124
Cl26 -0.00251 0.00095 0.00079
Cl27 -0.00031 -0.00029 0.00046
K1 0.00024 0.00083 -0.00070
K2 -0.00107 -0.00017 -0.00029
K3 -0.00047 0.00105 0.00311
K4 -0.00417 -0.00110 0.00194
Cs1 0.00034 -0.00097 -0.00021
Cs2 -0.00058 0.00020 0.00046
Cs3 0.00084 -0.00007 -0.00025
Au1 -0.00583 0.00420 0.00427
Au2 0.00069 0.00138 -0.00033
Hg1 0.00144 0.00033 -0.00120
Hg2 0.00043 0.00016 0.00138
Hg3 -0.00077 0.00056 0.00032
Hg4 -0.00038 0.00027 0.00047
Hg5 -0.00227 -0.00051 0.00004
Hg6 -0.00294 -0.00121 -0.00053
Hg7 -0.00207 -0.00042 -0.00100
Hg8 0.00213 -0.00101 -0.00051
Hg9 -0.10008 -0.01516 -0.06398

Cl18 moved by -0.00055 0.01499 -0.00002
Cl1 0.00046 -0.00148 -0.00073
Cl2 0.00029 0.00001 -0.00059
Cl3 -0.00156 -0.00197 0.00023
Cl4 0.00185 0.00004 0.00322
Cl5 0.00067 0.00008 0.00013
Cl6 -0.00413 0.00399 0.00083
Cl7 -0.00045 -0.00014 0.00006
Cl8 -0.00001 0.00122 -0.00320
Cl9 -0.00039 -0.00096 -0.00092
Cl10 0.00149 0.00126 0.00156
Cl11 0.00361 0.00144 0.00170
Cl12 0.00079 0.00797 0.00220
Cl13 0.00042 -0.00320 -0.00014
Cl14 0.00091 0.00049 -0.00019
Cl15 0.00072 -0.00042 -0.00006
Cl16 -0.00090 0.00038 -0.00014
Cl17 -0.00078 -0.00035 -0.00124
Cl18 -0.01346 -0.02061 -0.01227
Cl19 -0.00023 0.00067 -0.00014
Cl20 0.00093 0.00144 -0.00003
Cl21 0.00134 -0.00020 0.00025
Cl22 0.00159 0.00051 0.00047
Cl23 0.00145 0.00097 0.00232
Cl24 0.00047 0.00075 0.00085
Cl25 -0.00047 0.00070 0.00033
Cl26 -0.00341 0.00032 -0.00023
Cl27 0.00001 -0.00025 0.00060
K1 0.00019 0.00070 -0.00087
K2 -0.00114 -0.00018 -0.00007
K3 0.00033 0.00075 0.00271
K4 0.00158 0.00122 -0.00149
Cs1 0.00068 0.00126 -0.00006
Cs2 -0.00066 0.00030 0.00001
Cs3 0.00021 -0.00027 -0.00059
Au1 -0.00049 0.00028 0.00042
Au2 0.00077 0.00139 -0.00032
Hg1 -0.00024 -0.00061 -0.00058
Hg2 0.00039 0.00009 0.00083
Hg3 -0.00226 0.00029 -0.00031
Hg4 -0.00057 0.00024 0.00017
Hg5 -0.00006 -0.00303 0.00076
Hg6 -0.00234 -0.00113 -0.00108
Hg7 -0.00001 -0.00014 -0.00222
Hg8 -0.00032 -0.00025 -0.00087
Hg9 0.01274 0.00644 0.00868

Cl18 moved by 0.00055 -0.01499 0.00002
Cl1 0.00060 0.00100 0.00122
Cl2 0.00049 0.00020 -0.00116
Cl3 -0.00149 -0.00194 0.00001
Cl4 0.00173 0.00014 0.00265
Cl5 0.00060 0.00012 -0.00031
Cl6 0.00148 -0.00572 -0.00078
Cl7 -0.00051 -0.00018 -0.00015
Cl8 -0.00552 -0.00492 0.00232
Cl9 -0.00047 -0.00089 -0.00094
Cl10 0.00163 0.00083 0.00176
Cl11 0.00365 0.00149 0.00176
Cl12 -0.00050 -0.00493 -0.00306
Cl13 0.00307 0.00340 0.00147
Cl14 0.00049 -0.00028 -0.00018
Cl15 0.00062 -0.00064 -0.00010
Cl16 -0.00051 -0.00090 0.00047
Cl17 -0.00083 -0.00039 -0.00135
Cl18 0.01179 0.02046 0.00738
Cl19 -0.00021 0.00070 -0.00027
Cl20 0.00110 0.00234 -0.00002
Cl21 0.00116 -0.00101 0.00045
Cl22 0.00227 0.00049 0.00140
Cl23 -0.00180 -0.00158 -0.00001
Cl24 0.00045 0.00068 0.00088
Cl25 -0.00058 0.00050 -0.00029
Cl26 -0.00160 -0.00107 -0.00298
Cl27 -0.00006 -0.00018 0.00054
K1 0.00018 0.00074 -0.00051
K2 -0.00106 0.00014 -0.00032
K3 0.00127 -0.00179 -0.00090
K4 -0.00209 -0.00056 0.00030
Cs1 0.00056 -0.00081 -0.00033
Cs2 -0.00069 0.00023 0.00011
Cs3 0.00060 -0.00002 -0.00023
Au1 0.00130 -0.00078 -0.00070
Au2 0.00082 0.00141 -0.00037
Hg1 0.00157 0.00124 -0.00082
Hg2 0.00042 0.00010 0.00134
Hg3 -0.00219 0.00013 0.00002
Hg4 -0.00049 0.00039 0.00036
Hg5 -0.00148 0.00057 -0.00092
Hg6 -0.00231 -0.00119 -0.00105
Hg7 -0.00034 -0.00089 0.00055
Hg8 -0.00066 0.00020 0.00042
Hg9 -0.01243 -0.00682 -0.00764

Cl18 moved by -0.00185 -0.00308 0.01456
Cl1 -0.00216 -0.00192 0.01269
Cl2 0.00027 0.00021 -0.00023
Cl3 -0.00171 -0.00196 0.00038
Cl4 0.00206 0.00044 0.00331
Cl5 0.00079 0.00010 0.00061
Cl6 -0.00130 -0.00026 -0.00101
Cl7 -0.00036 -0.00016 0.00035
Cl8 -0.00641 -0.00650 0.00172
Cl9 -0.00093 -0.00112 -0.00080
Cl10 0.00148 0.00102 0.00100
Cl11 0.00387 0.00172 0.00286
Cl12 0.00071 0.00533 -0.00078
Cl13 -0.00237 0.00048 -0.00452
Cl14 0.00115 0.00008 -0.00028
Cl15 0.00087 -0.00034 0.00035
Cl16 -0.00119 -0.00063 -0.00015
Cl17 -0.00059 -0.00032 -0.00088
Cl18 -0.03931 -0.00518 -0.06381
Cl19 -0.00070 0.00063 0.00093
Cl20 0.00106 0.00203 -0.00033
Cl21 0.00111 -0.00066 0.00066
Cl22 0.00429 -0.00012 0.00384
Cl23 0.00134 0.00041 0.00199
Cl24 0.00027 0.00043 0.00112
Cl25 -0.00068 0.00053 -0.00001
Cl26 -0.00363 0.00074 -0.00089
Cl27 0.00019 -0.00013 0.00096
K1 0.00010 0.00063 -0.00127
K2 -0.00109 0.00008 -0.00093
K3 0.00037 0.00095 0.00360
K4 -0.00553 -0.00154 0.00433
Cs1 0.00041 0.00059 0.00086
Cs2 -0.00118 0.00032 -0.00064
Cs3 0.00038 -0.00016 -0.00036
Au1 0.00131 -0.00120 -0.00108
Au2 0.00095 0.00159 -0.00032
Hg1 0.00138 0.00083 0.00149
Hg2 0.00035 0.00006 0.00004
Hg3 -0.00305 -0.00008 -0.00105
Hg4 -0.00075 0.00016 -0.00067
Hg5 -0.00118 -0.00011 0.00053
Hg6 -0.00105 -0.00112 -0.00306
Hg7 -0.00002 -0.00252 -0.00149
Hg8 -0.00094 0.00020 -0.00085
Hg9 0.05146 0.00646 0.04181

Cl18 moved by 0.00185 0.00308 -0.01456
Cl1 0.00324 0.00149 -0.01253
Cl2 0.00052 0.00000 -0.00152
Cl3 -0.00133 -0.00195 -0.00014
Cl4 0.00151 -0.00025 0.00256
Cl5 0.00048 0.00011 -0.00079
Cl6 -0.00123 -0.00162 0.00101
Cl7 -0.00060 -0.00016 -0.00043
Cl8 0.00084 0.00271 -0.00261
Cl9 0.00008 -0.00073 -0.00106
Cl10 0.00164 0.00107 0.00231
Cl11 0.00339 0.00120 0.00060
Cl12 -0.00038 -0.00221 -0.00002
Cl13 0.00586 -0.00033 0.00592
Cl14 0.00025 0.00014 -0.00009
Cl15 0.00047 -0.00072 -0.00051
Cl16 -0.00022 0.00010 0.00049
Cl17 -0.00102 -0.00042 -0.00172
Cl18 0.03929 0.00544 0.05983
Cl19 0.00026 0.00074 -0.00133
Cl20 0.00097 0.00175 0.00028
Cl21 0.00139 -0.00055 0.00005
Cl22 -0.00036 0.00109 -0.00188
Cl23 -0.00173 -0.00105 0.00029
Cl24 0.00066 0.00100 0.00060
Cl25 -0.00037 0.00067 0.00005
Cl26 -0.00138 -0.00151 -0.00230
Cl27 -0.00024 -0.00030 0.00018
K1 0.00027 0.00081 -0.00011
K2 -0.00110 -0.00012 0.00054
K3 0.00122 -0.00187 -0.00166
K4 0.00525 0.00229 -0.00560
Cs1 0.00079 0.00000 -0.00127
Cs2 -0.00017 0.00022 0.00076
Cs3 0.00042 -0.00013 -0.00047
Au1 -0.00049 0.00068 0.00080
Au2 0.00064 0.00121 -0.00036
Hg1 -0.00006 -0.00019 -0.00285
Hg2 0.00046 0.00013 0.00212
Hg3 -0.00141 0.00049 0.00076
Hg4 -0.00031 0.00046 0.00121
Hg5 -0.00035 -0.00237 -0.00071
Hg6 -0.00362 -0.00121 0.00095
Hg7 -0.00034 0.00151 -0.00020
Hg8 -0.00005 -0.00025 0.00040
Hg9 -0.05315 -0.00738 -0.04154

Cl19 moved by 0.01500 0.00000 0.00002
Cl1 0.00185 -0.00001 -0.00092
Cl2 -0.00022 0.00023 -0.00031
Cl3 -0.00158 -0.00124 -0.00002
Cl4 0.00225 0.00018 0.00294
Cl5 0.00508 -0.00330 0.00250
Cl6 -0.00115 -0.00088 -0.00019
Cl7 -0.00189 0.00102 0.00068
Cl8 -0.00273 -0.00192 -0.00076
Cl9 -0.00240 -0.00218 -0.00540
Cl10 0.00148 0.00096 0.00129
Cl11 0.01130 0.00459 0.00250
Cl12 0.00034 0.00150 -0.00086
Cl13 0.00175 0.00006 0.00050
Cl14 0.00059 0.00016 -0.00021
Cl15 -0.00055 -0.00041 0.00003
Cl16 -0.00064 -0.00035 -0.00008
Cl17 0.00472 -0.00437 0.00017
Cl18 -0.00085 -0.00006 -0.00268
Cl19 -0.02268 0.00336 0.00545
Cl20 0.00124 0.00210 -0.00049
Cl21 0.00164 -0.00141 -0.00031
Cl22 -0.00083 0.00090 -0.00141
Cl23 -0.00034 -0.00040 0.00089
Cl24 0.00080 0.00044 0.00073
Cl25 -0.00017 0.00051 0.00006
Cl26 -0.00256 -0.00032 -0.00188
Cl27 0.00736 0.00169 0.00048
K1 -0.00065 0.00056 -0.00131
K2 -0.00252 0.00001 -0.00106
K3 0.00108 -0.00062 0.00055
K4 -0.00026 0.00021 0.00023
Cs1 0.00069 0.00051 0.00038
Cs2 0.00172 0.00000 0.00141
Cs3 0.00058 0.00004 -0.00018
Au1 0.00025 -0.00048 -0.00014
Au2 0.00053 0.00153 -0.00019
Hg1 0.00046 0.00049 0.00007
Hg2 0.00170 -0.00020 -0.00066
Hg3 -0.00036 0.00042 -0.00141
Hg4 0.00008 0.00006 -0.00146
Hg5 -0.00096 -0.00105 0.00039
Hg6 -0.00255 -0.00149 -0.00038
Hg7 -0.00055 -0.00085 -0.00031
Hg8 -0.00069 0.00030 0.00018
Hg9 -0.00033 -0.00031 0.00121

Cl19 moved by -0.01500 0.00000 -0.00002
Cl1 -0.00076 -0.00045 0.00134
Cl2 0.00100 -0.00003 -0.00143
Cl3 -0.00145 -0.00268 0.00025
Cl4 0.00132 -0.00001 0.00293
Cl5 -0.00382 0.00355 -0.00270
Cl6 -0.00139 -0.00098 0.00021
Cl7 0.00089 -0.00136 -0.00080
Cl8 -0.00273 -0.00172 -0.00019
Cl9 0.00158 0.00034 0.00358
Cl10 0.00163 0.00114 0.00203
Cl11 -0.00424 -0.00176 0.00097
Cl12 -0.00002 0.00158 0.00004
Cl13 0.00187 0.00012 0.00090
Cl14 0.00081 0.00006 -0.00016
Cl15 0.00192 -0.00063 -0.00016
Cl16 -0.00077 -0.00018 0.00042
Cl17 -0.00628 0.00355 -0.00277
Cl18 -0.00041 -0.00002 -0.00162
Cl19 0.02211 -0.00195 -0.00603
Cl20 0.00079 0.00168 0.00044
Cl21 0.00086 0.00020 0.00101
Cl22 0.00468 0.00010 0.00329
Cl23 -0.00006 -0.00024 0.00139
Cl24 0.00013 0.00099 0.00099
Cl25 -0.00087 0.00069 -0.00002
Cl26 -0.00247 -0.00043 -0.00130
Cl27 -0.00727 -0.00207 0.00063
K1 0.00104 0.00088 -0.00007
K2 0.00032 -0.00004 0.00069
K3 0.00051 -0.00042 0.00120
K4 -0.00025 0.00047 -0.00144
Cs1 0.00051 0.00009 -0.00081
Cs2 -0.00292 0.00051 -0.00114
Cs3 0.00022 -0.00033 -0.00065
Au1 0.00053 0.00000 -0.00011
Au2 0.00105 0.00127 -0.00049
Hg1 0.00086 0.00015 -0.00147
Hg2 -0.00085 0.00038 0.00285
Hg3 -0.00404 0.00006 0.00094
Hg4 -0.00116 0.00054 0.00199
Hg5 -0.00058 -0.00142 -0.00056
Hg6 -0.00220 -0.00083 -0.00156
Hg7 0.00018 -0.00016 -0.00137
Hg8 -0.00028 -0.00036 -0.00064
Hg9 0.00001 -0.00028 -0.00058

Cl19 moved by -0.00055 0.01499 -0.00002
Cl1 0.00056 -0.00009 -0.00007
Cl2 0.00132 0.00428 -0.00283
Cl3 0.00023 0.00236 -0.00119
Cl4 0.00153 0.00038 0.00278
Cl5 -0.00941 0.00593 -0.00446
Cl6 -0.00116 -0.00075 0.00018
Cl7 0.00902 0.00848 0.00850
Cl8 -0.00277 -0.00211 -0.00033
Cl9 -0.00071 -0.00191 -0.00081
Cl10 0.00162 0.00112 0.00200
Cl11 0.00507 0.00116 0.00098
Cl12 0.00014 0.00156 -0.00025
Cl13 0.00188 0.00014 0.00071
Cl14 0.00082 -0.00004 -0.00003
Cl15 0.00705 0.00446 0.00707
Cl16 -0.00067 -0.00027 0.00026
Cl17 -0.01272 0.00575 -0.00391
Cl18 -0.00075 -0.00006 -0.00221
Cl19 0.00327 -0.04167 -0.00348
Cl20 0.00112 0.00197 -0.00016
Cl21 0.00033 -0.00104 0.00171
Cl22 0.00095 0.00013 -0.00188
Cl23 -0.00044 -0.00013 0.00100
Cl24 0.00079 0.00086 0.00138
Cl25 -0.00033 0.00123 0.00011
Cl26 -0.00246 -0.00028 -0.00143
Cl27 0.00209 -0.00071 0.00014
K1 0.00044 -0.00132 -0.00031
K2 -0.00145 0.00113 -0.00066
K3 0.00069 -0.00196 0.00157
K4 -0.00025 0.00032 -0.00066
Cs1 0.00066 0.00067 -0.00078
Cs2 -0.00098 0.00201 0.00072
Cs3 0.00063 -0.00075 -0.00128
Au1 0.00029 -0.00038 -0.00008
Au2 -0.00008 0.00023 -0.00109
Hg1 0.00081 0.00037 -0.00124
Hg2 -0.00293 0.00938 0.00252
Hg3 -0.00069 0.00279 -0.00165
Hg4 0.00103 -0.00064 0.00009
Hg5 -0.00085 -0.00121 -0.00040
Hg6 -0.00300 0.00061 0.00044
Hg7 0.00006 -0.00076 -0.00114
Hg8 -0.00058 -0.00098 -0.00012
Hg9 -0.00017 -0.00028 0.00030

Cl19 moved by 0.00055 -0.01499 0.00002
Cl1 0.00054 -0.00036 0.00046
Cl2 -0.00053 -0.00407 0.00106
Cl3 -0.00331 -0.00632 0.00149
Cl4 0.00205 -0.00019 0.00309
Cl5 0.01042 -0.00562 0.00416
Cl6 -0.00139 -0.00111 -0.00017
Cl7 -0.00970 -0.00862 -0.00835
Cl8 -0.00269 -0.00153 -0.00062
Cl9 -0.00016 0.00003 -0.00112
Cl10 0.00149 0.00097 0.00131
Cl11 0.00225 0.00180 0.00250
Cl12 0.00019 0.00152 -0.00057
Cl13 0.00174 0.00004 0.00068
Cl14 0.00057 0.00025 -0.00034
Cl15 -0.00588 -0.00560 -0.00741
Cl16 -0.00074 -0.00027 0.00008
Cl17 0.01143 -0.00659 0.00139
Cl18 -0.00051 -0.00002 -0.00209
Cl19 -0.00371 0.04228 0.00327
Cl20 0.00090 0.00180 0.00012
Cl21 0.00218 -0.00015 -0.00101
Cl22 0.00292 0.00085 0.00378
Cl23 0.00004 -0.00052 0.00128
Cl24 0.00013 0.00055 0.00035
Cl25 -0.00072 -0.00003 -0.00008
Cl26 -0.00257 -0.00046 -0.00176
Cl27 -0.00219 0.00024 0.00100
K1 -0.00006 0.00277 -0.00106
K2 -0.00075 -0.00120 0.00027
K3 0.00091 0.00094 0.00020
K4 -0.00027 0.00036 -0.00054
Cs1 0.00053 -0.00008 0.00036
Cs2 -0.00035 -0.00148 -0.00059
Cs3 0.00018 0.00046 0.00044
Au1 0.00050 -0.00010 -0.00017
Au2 0.00170 0.00258 0.00039
Hg1 0.00051 0.00027 -0.00016
Hg2 0.00340 -0.00785 -0.00018
Hg3 -0.00367 -0.00234 0.00122
Hg4 -0.00196 0.00064 0.00011
Hg5 -0.00069 -0.00125 0.00023
Hg6 -0.00173 -0.00295 -0.00248
Hg7 -0.00043 -0.00027 -0.00055
Hg8 -0.00039 0.00092 -0.00032
Hg9 -0.00015 -0.00031 0.00035

Cl19 moved by -0.00185 -0.00308 0.01456
Cl1 -0.00072 -0.00080 0.00268
Cl2 0.00072 -0.00122 -0.00171
Cl3 -0.00247 -0.00467 0.00045
Cl4 0.00167 -0.00018 0.00309
Cl5 0.00134 -0.00075 -0.00177
Cl6 -0.00146 -0.00104 0.00058
Cl7 0.00082 0.00172 -0.00081
Cl8 -0.00249 -0.00151 0.00026
Cl9 0.00169 0.00170 0.00820
Cl10 0.00170 0.00122 0.00245
Cl11 -0.00355 -0.00150 -0.00099
Cl12 -0.00021 0.00163 0.00074
Cl13 0.00211 0.00015 0.00163
Cl14 0.00108 0.00029 0.00028
Cl15 0.00294 0.00142 0.00131
Cl16 -0.00082 -0.00003 0.00074
Cl17 -0.00309 0.00037 -0.00376
Cl18 0.00000 0.00005 -0.00085
Cl19 0.00753 0.00578 -0.02804
Cl20 0.00058 0.00147 0.00090
Cl21 0.00067 0.00078 0.00093
Cl22 0.00649 -0.00153 0.01099
Cl23 -0.00011 -0.00024 0.00172
Cl24 -0.00003 0.00112 0.00070
Cl25 -0.00064 0.00064 0.00006
Cl26 -0.00247 -0.00053 -0.00102
Cl27 -0.00788 -0.00178 -0.00093
K1 0.00044 0.00135 0.00085
K2 -0.00081 -0.00063 0.00113
K3 0.00024 0.00009 0.00055
K4 -0.00020 0.00060 -0.00247
Cs1 0.00052 -0.00032 -0.00184
Cs2 0.00060 0.00018 0.00253
Cs3 0.00021 -0.00041 -0.00108
Au1 0.00059 0.00026 -0.00007
Au2 0.00160 0.00163 -0.00027
Hg1 0.00074 -0.00015 -0.00241
Hg2 0.00010 -0.00248 0.00474
Hg3 -0.00403 -0.00080 0.00319
Hg4 -0.00126 0.00177 0.00436
Hg5 -0.00082 -0.00182 -0.00121
Hg6 -0.00095 -0.00139 -0.00090
Hg7 0.00003 0.00029 -0.00188
Hg8 -0.00013 -0.00037 -0.00103
Hg9 -0.00028 -0.00035 -0.00201

Cl19 moved by 0.00185 0.00308 -0.01456
Cl1 0.00180 0.00034 -0.00226
Cl2 0.00005 0.00145 -0.00003
Cl3 -0.00058 0.00070 -0.00020
Cl4 0.00190 0.00036 0.00276
Cl5 -0.00001 0.00092 0.00163
Cl6 -0.00108 -0.00082 -0.00056
Cl7 -0.00182 -0.00209 0.00066
Cl8 -0.00297 -0.00214 -0.00121
Cl9 -0.00248 -0.00346 -0.00980
Cl10 0.00141 0.00087 0.00086
Cl11 0.01068 0.00437 0.00438
Cl12 0.00054 0.00144 -0.00156
Cl13 0.00151 0.00003 -0.00024
Cl14 0.00031 -0.00007 -0.00065
Cl15 -0.00159 -0.00248 -0.00144
Cl16 -0.00060 -0.00050 -0.00040
Cl17 0.00141 -0.00107 0.00116
Cl18 -0.00127 -0.00013 -0.00346
Cl19 -0.00813 -0.00456 0.02782
Cl20 0.00145 0.00231 -0.00096
Cl21 0.00184 -0.00200 -0.00023
Cl22 -0.00278 0.00260 -0.00944
Cl23 -0.00029 -0.00040 0.00057
Cl24 0.00095 0.00032 0.00101
Cl25 -0.00040 0.00056 0.00000
Cl26 -0.00256 -0.00022 -0.00217
Cl27 0.00797 0.00137 0.00211
K1 -0.00005 0.00009 -0.00222
K2 -0.00140 0.00059 -0.00152
K3 0.00137 -0.00114 0.00118
K4 -0.00031 0.00009 0.00126
Cs1 0.00067 0.00093 0.00142
Cs2 -0.00184 0.00035 -0.00231
Cs3 0.00059 0.00011 0.00026
Au1 0.00019 -0.00074 -0.00018
Au2 0.00000 0.00117 -0.00041
Hg1 0.00058 0.00079 0.00101
Hg2 0.00071 0.00270 -0.00253
Hg3 0.00000 0.00144 -0.00399
Hg4 0.00025 -0.00126 -0.00384
Hg5 -0.00072 -0.00066 0.00104
Hg6 -0.00400 -0.00097 -0.00092
Hg7 -0.00038 -0.00129 0.00021
Hg8 -0.00085 0.00031 0.00056
Hg9 -0.00004 -0.00024 0.00264

Cl20 moved by 0.01500 0.00000 0.00002
Cl1 0.00106 -0.00015 -0.00033
Cl2 0.00050 -0.00013 -0.00115
Cl3 -0.00152 -0.00194 0.00009
Cl4 0.00180 0.00005 0.00277
Cl5 0.00073 0.00005 -0.00013
Cl6 0.00006 0.00912 -0.00159
Cl7 -0.00055 -0.00018 -0.00019
Cl8 0.00155 -0.00437 0.00208
Cl9 -0.00044 -0.00092 -0.00089
Cl10 0.00077 0.00101 0.00149
Cl11 0.00366 0.00147 0.00165
Cl12 0.00037 0.00171 -0.00083
Cl13 0.00063 -0.00039 -0.00176
Cl14 0.00056 0.00013 -0.00048
Cl15 0.00103 -0.00051 0.00004
Cl16 -0.00025 -0.00033 0.00018
Cl17 -0.00096 -0.00036 -0.00144
Cl18 0.00125 -0.00005 -0.00187
Cl19 0.00001 0.00081 -0.00060
Cl20 -0.08146 -0.07143 0.01210
Cl21 0.00104 0.00014 0.00001
Cl22 0.00401 0.00100 -0.00003
Cl23 0.00108 -0.00358 0.00054
Cl24 0.00053 0.00076 0.00076
Cl25 -0.00061 0.00108 0.00096
Cl26 -0.00205 -0.00026 -0.00134
Cl27 -0.00035 -0.00023 0.00030
K1 0.00027 0.00082 -0.00067
K2 -0.00087 -0.00006 -0.00053
K3 -0.00013 -0.00034 0.00043
K4 0.00045 0.00020 -0.00040
Cs1 -0.00082 -0.00049 -0.00041
Cs2 -0.00065 0.00023 0.00035
Cs3 0.00056 -0.00010 -0.00034
Au1 0.06987 0.07066 -0.00956
Au2 0.00075 0.00138 -0.00034
Hg1 0.00400 -0.00233 -0.00155
Hg2 0.00027 0.00016 0.00137
Hg3 -0.00230 -0.00006 0.00158
Hg4 -0.00076 0.00025 0.00050
Hg5 -0.00137 -0.00122 0.00079
Hg6 -0.00255 -0.00117 -0.00080
Hg7 -0.00084 -0.00042 -0.00061
Hg8 0.00084 0.00093 0.00036
Hg9 0.00082 -0.00093 -0.00051

Cl20 moved by -0.01500 0.00000 -0.00002
Cl1 0.00003 -0.00031 0.00074
Cl2 0.00028 0.00033 -0.00060
Cl3 -0.00153 -0.00197 0.00015
Cl4 0.00177 0.00013 0.00310
Cl5 0.00053 0.00015 -0.00006
Cl6 -0.00255 -0.01070 0.00158
Cl7 -0.00040 -0.00014 0.00010
Cl8 -0.00692 0.00064 -0.00297
Cl9 -0.00041 -0.00093 -0.00097
Cl10 0.00236 0.00109 0.00184
Cl11 0.00360 0.00145 0.00181
Cl12 -0.00005 0.00137 0.00000
Cl13 0.00297 0.00057 0.00316
Cl14 0.00084 0.00009 0.00011
Cl15 0.00031 -0.00055 -0.00020
Cl16 -0.00116 -0.00020 0.00016
Cl17 -0.00065 -0.00038 -0.00115
Cl18 -0.00252 -0.00002 -0.00243
Cl19 -0.00044 0.00057 0.00019
Cl20 0.08152 0.07144 -0.01150
Cl21 0.00147 -0.00137 0.00070
Cl22 -0.00021 -0.00001 0.00194
Cl23 -0.00151 0.00302 0.00175
Cl24 0.00039 0.00067 0.00096
Cl25 -0.00044 0.00012 -0.00093
Cl26 -0.00299 -0.00049 -0.00186
Cl27 0.00030 -0.00021 0.00084
K1 0.00011 0.00062 -0.00071
K2 -0.00133 0.00002 0.00015
K3 0.00174 -0.00070 0.00132
K4 -0.00101 0.00051 -0.00086
Cs1 0.00203 0.00111 -0.00001
Cs2 -0.00070 0.00030 -0.00022
Cs3 0.00024 -0.00019 -0.00049
Au1 -0.06721 -0.06754 0.00872
Au2 0.00084 0.00143 -0.00035
Hg1 -0.00265 0.00285 0.00012
Hg2 0.00054 0.00003 0.00080
Hg3 -0.00217 0.00048 -0.00189
Hg4 -0.00030 0.00038 0.00004
Hg5 -0.00017 -0.00125 -0.00097
Hg6 -0.00211 -0.00116 -0.00132
Hg7 0.00049 -0.00060 -0.00106
Hg8 -0.00186 -0.00099 -0.00081
Hg9 -0.00108 0.00032 0.00109

Cl20 moved by -0.00055 0.01499 -0.00002
Cl1 0.00060 -0.00040 0.00005
Cl2 0.00007 -0.00049 -0.00031
Cl3 -0.00151 -0.00194 0.00014
Cl4 0.00181 0.00008 0.00297
Cl5 0.00064 -0.00002 -0.00006
Cl6 0.00918 0.00598 -0.00180
Cl7 -0.00046 -0.00019 0.00002
Cl8 -0.00826 -0.00039 -0.00349
Cl9 -0.00046 -0.00097 -0.00111
Cl10 0.00273 0.00466 0.00339
Cl11 0.00361 0.00145 0.00164
Cl12 -0.00023 0.00166 0.00001
Cl13 0.00094 -0.00116 0.00051
Cl14 0.00054 0.00019 -0.00056
Cl15 0.00088 -0.00027 0.00007
Cl16 -0.00028 -0.00005 -0.00006
Cl17 -0.00094 -0.00026 -0.00144
Cl18 0.00046 -0.00045 -0.00196
Cl19 -0.00001 0.00078 -0.00058
Cl20 -0.06990 -0.11370 0.01650
Cl21 0.00171 0.00231 -0.00053
Cl22 0.00267 0.00040 0.00000
Cl23 -0.00459 0.00369 0.00157
Cl24 0.00052 0.00076 0.00077
Cl25 0.00019 0.00166 0.00197
Cl26 -0.00227 -0.00040 -0.00141
Cl27 -0.00013 -0.00035 0.00021
K1 0.00025 0.00088 -0.00093
K2 -0.00112 -0.00073 0.00035
K3 0.00049 0.00034 0.00010
K4 -0.00124 0.00215 -0.00190
Cs1 -0.00030 -0.00135 -0.00051
Cs2 -0.00068 0.00031 0.00023
Cs3 0.00049 -0.00024 -0.00083
Au1 0.06845 0.09895 -0.01479
Au2 0.00075 0.00136 -0.00033
Hg1 0.00257 -0.00296 -0.00076
Hg2 0.00044 0.00031 0.00100
Hg3 -0.00251 0.00059 0.00167
Hg4 -0.00074 -0.00004 0.00045
Hg5 -0.00113 -0.00141 0.00114
Hg6 -0.00235 -0.00107 -0.00081
Hg7 -0.00044 -0.00035 -0.00097
Hg8 -0.00104 0.00012 0.00029
Hg9 0.00064 0.00054 0.00008

Cl20 moved by 0.00055 -0.01499 0.00002
Cl1 0.00048 -0.00006 0.00037
Cl2 0.00071 0.00069 -0.00145
Cl3 -0.00154 -0.00198 0.00010
Cl4 0.00176 0.00010 0.00289
Cl5 0.00063 0.00023 -0.00013
Cl6 -0.01139 -0.00766 0.00178
Cl7 -0.00050 -0.00014 -0.00011
Cl8 0.00295 -0.00325 0.00263
Cl9 -0.00039 -0.00088 -0.00075
Cl10 0.00035 -0.00268 -0.00014
Cl11 0.00365 0.00147 0.00183
Cl12 0.00056 0.00143 -0.00084
Cl13 0.00268 0.00135 0.00093
Cl14 0.00085 0.00002 0.00019
Cl15 0.00046 -0.00079 -0.00023
Cl16 -0.00114 -0.00049 0.00040
Cl17 -0.00066 -0.00048 -0.00115
Cl18 -0.00173 0.00037 -0.00235
Cl19 -0.00042 0.00060 0.00017
Cl20 0.06695 0.11272 -0.01563
Cl21 0.00078 -0.00358 0.00127
Cl22 0.00119 0.00062 0.00186
Cl23 0.00409 -0.00425 0.00071
Cl24 0.00041 0.00067 0.00095
Cl25 -0.00123 -0.00046 -0.00193
Cl26 -0.00277 -0.00035 -0.00178
Cl27 0.00008 -0.00009 0.00093
K1 0.00012 0.00056 -0.00045
K2 -0.00108 0.00069 -0.00075
K3 0.00112 -0.00138 0.00166
K4 0.00068 -0.00145 0.00063
Cs1 0.00151 0.00195 0.00010
Cs2 -0.00067 0.00023 -0.00011
Cs3 0.00032 -0.00006 0.00001
Au1 -0.06299 -0.09481 0.01356
Au2 0.00084 0.00145 -0.00035
Hg1 -0.00122 0.00350 -0.00066
Hg2 0.00037 -0.00012 0.00117
Hg3 -0.00194 -0.00019 -0.00197
Hg4 -0.00031 0.00067 0.00008
Hg5 -0.00040 -0.00105 -0.00131
Hg6 -0.00231 -0.00126 -0.00131
Hg7 0.00008 -0.00067 -0.00070
Hg8 0.00001 -0.00004 -0.00063
Hg9 -0.00094 -0.00117 0.00054

Cl20 moved by -0.00185 -0.00308 0.01456
Cl1 0.00011 -0.00035 0.00093
Cl2 0.00019 0.00051 -0.00066
Cl3 -0.00157 -0.00196 0.00033
Cl4 0.00172 0.00021 0.00318
Cl5 0.00072 0.00019 0.00021
Cl6 -0.00449 -0.00460 -0.00598
Cl7 -0.00041 -0.00012 0.00031
Cl8 -0.00090 -0.00309 -0.00086
Cl9 -0.00028 -0.00090 -0.00039
Cl10 0.00167 0.00074 0.00114
Cl11 0.00370 0.00149 0.00211
Cl12 0.00015 0.00200 -0.00074
Cl13 0.00002 0.00075 0.00684
Cl14 0.00059 -0.00004 -0.00002
Cl15 0.00052 -0.00059 -0.00013
Cl16 -0.00075 -0.00042 0.00012
Cl17 -0.00066 -0.00037 -0.00099
Cl18 -0.00150 0.00003 -0.00259
Cl19 -0.00075 0.00050 0.00077
Cl20 0.03696 0.05012 -0.02413
Cl21 0.00110 -0.00167 0.00057
Cl22 -0.00046 0.00001 0.00134
Cl23 -0.00040 -0.00018 0.00001
Cl24 0.00040 0.00067 0.00109
Cl25 -0.00034 0.00065 -0.00028
Cl26 -0.00240 -0.00023 -0.00148
Cl27 0.00053 -0.00029 0.00175
K1 0.00009 0.00050 -0.00113
K2 -0.00130 0.00031 -0.00042
K3 0.00101 -0.00092 0.00145
K4 0.00068 -0.00074 0.00198
Cs1 0.00111 0.00083 0.00050
Cs2 -0.00064 0.00042 -0.00078
Cs3 0.00030 -0.00052 -0.00069
Au1 -0.03126 -0.04389 0.01897
Au2 0.00081 0.00150 -0.00029
Hg1 -0.00040 0.00155 0.00114
Hg2 0.00047 -0.00006 0.00034
Hg3 -0.00065 0.00102 -0.00226
Hg4 -0.00034 0.00035 -0.00021
Hg5 -0.00047 -0.00107 -0.00037
Hg6 -0.00227 -0.00131 -0.00204
Hg7 -0.00017 -0.00079 -0.00129
Hg8 -0.00074 -0.00044 0.00085
Hg9 0.00028 0.00020 0.00183

Cl20 moved by 0.00185 0.00308 -0.01456
Cl1 0.00098 -0.00011 -0.00052
Cl2 0.00058 -0.00030 -0.00109
Cl3 -0.00148 -0.00195 -0.00009
Cl4 0.00185 -0.00003 0.00269
Cl5 0.00055 0.00002 -0.00039
Cl6 0.00200 0.00280 0.00608
Cl7 -0.00054 -0.00020 -0.00039
Cl8 -0.00457 -0.00056 -0.00013
Cl9 -0.00057 -0.00095 -0.00146
Cl10 0.00145 0.00137 0.00217
Cl11 0.00356 0.00143 0.00135
Cl12 0.00018 0.00107 -0.00008
Cl13 0.00366 -0.00058 -0.00565
Cl14 0.00080 0.00025 -0.00035
Cl15 0.00081 -0.00047 -0.00004
Cl16 -0.00067 -0.00011 0.00022
Cl17 -0.00094 -0.00037 -0.00160
Cl18 0.00022 -0.00011 -0.00172
Cl19 0.00031 0.00087 -0.00117
Cl20 -0.03540 -0.04704 0.02387
Cl21 0.00141 0.00042 0.00014
Cl22 0.00424 0.00098 0.00054
Cl23 0.00002 -0.00048 0.00225
Cl24 0.00052 0.00076 0.00064
Cl25 -0.00070 0.00055 0.00030
Cl26 -0.00262 -0.00051 -0.00170
Cl27 -0.00057 -0.00015 -0.00057
K1 0.00028 0.00094 -0.00025
K2 -0.00090 -0.00035 0.00004
K3 0.00060 -0.00012 0.00032
K4 -0.00131 0.00152 -0.00333
Cs1 0.00009 -0.00022 -0.00091
Cs2 -0.00071 0.00011 0.00090
Cs3 0.00050 0.00023 -0.00015
Au1 0.03251 0.04404 -0.01877
Au2 0.00078 0.00131 -0.00039
Hg1 0.00171 -0.00091 -0.00251
Hg2 0.00034 0.00025 0.00182
Hg3 -0.00378 -0.00059 0.00198
Hg4 -0.00071 0.00028 0.00075
Hg5 -0.00107 -0.00141 0.00018
Hg6 -0.00239 -0.00102 -0.00009
Hg7 -0.00020 -0.00022 -0.00040
Hg8 -0.00024 0.00036 -0.00128
Hg9 -0.00056 -0.00080 -0.00123

Cl21 moved by 0.01500 0.00000 0.00002
Cl1 0.00070 -0.00028 -0.00014
Cl2 -0.00009 0.00054 -0.00060
Cl3 -0.00121 -0.00171 -0.00047
Cl4 0.00156 0.00006 0.00241
Cl5 0.00111 0.00004 0.00002
Cl6 -0.00094 -0.00115 -0.00012
Cl7 -0.00068 -0.00026 -0.00034
Cl8 0.00278 0.00107 -0.00034
Cl9 -0.00049 -0.00099 -0.00128
Cl10 -0.00066 -0.00039 -0.00226
Cl11 0.00384 0.00152 0.00186
Cl12 0.00147 0.00162 -0.00161
Cl13 0.00176 0.00013 0.00045
Cl14 0.00071 0.00005 -0.00040
Cl15 0.00837 0.00117 0.00022
Cl16 -0.00084 -0.00022 0.00019
Cl17 -0.00458 0.00010 -0.00358
Cl18 -0.00020 0.00007 -0.00222
Cl19 0.00017 -0.00022 -0.00095
Cl20 0.00079 0.00235 -0.00011
Cl21 -0.02482 0.00157 0.00075
Cl22 0.00571 -0.00254 0.00217
Cl23 -0.00075 0.00072 0.00236
Cl24 0.00060 0.00083 0.00069
Cl25 0.00352 -0.00344 0.00255
Cl26 -0.00247 -0.00040 -0.00170
Cl27 -0.00142 0.00013 0.00064
K1 0.00048 0.00060 -0.00106
K2 0.00475 0.00073 0.00222
K3 -0.00012 -0.00087 0.00037
K4 -0.00010 0.00040 -0.00049
Cs1 0.00189 0.00026 0.00008
Cs2 -0.00054 0.00045 0.00058
Cs3 0.00045 -0.00020 0.00033
Au1 0.00033 -0.00022 -0.00001
Au2 0.00061 0.00111 -0.00037
Hg1 0.00136 0.00048 0.00037
Hg2 0.00005 0.00039 0.00150
Hg3 -0.00086 0.00047 -0.00082
Hg4 0.00112 -0.00008 0.00058
Hg5 -0.00095 -0.00108 0.00030
Hg6 -0.00277 -0.00111 -0.00037
Hg7 -0.00040 -0.00053 -0.00003
Hg8 0.00122 -0.00051 -0.00222
Hg9 -0.00048 -0.00064 0.00084

Cl21 moved by -0.01500 0.00000 -0.00002
Cl1 0.00039 -0.00018 0.00055
Cl2 0.00088 -0.00033 -0.00116
Cl3 -0.00184 -0.00220 0.00071
Cl4 0.00201 0.00012 0.00345
Cl5 0.00016 0.00016 -0.00021
Cl6 -0.00161 -0.00071 0.00014
Cl7 -0.00028 -0.00006 0.00025
Cl8 -0.00812 -0.00464 -0.00062
Cl9 -0.00037 -0.00086 -0.00058
Cl10 0.00373 0.00247 0.00557
Cl11 0.00342 0.00140 0.00161
Cl12 -0.00114 0.00146 0.00078
Cl13 0.00186 0.00005 0.00095
Cl14 0.00068 0.00016 0.00003
Cl15 -0.00719 -0.00227 -0.00037
Cl16 -0.00058 -0.00032 0.00015
Cl17 0.00299 -0.00083 0.00096
Cl18 -0.00106 -0.00014 -0.00209
Cl19 -0.00061 0.00160 0.00054
Cl20 0.00122 0.00144 0.00007
Cl21 0.02710 -0.00289 -0.00028
Cl22 -0.00189 0.00360 -0.00031
Cl23 0.00040 -0.00134 -0.00004
Cl24 0.00032 0.00060 0.00103
Cl25 -0.00457 0.00459 -0.00251
Cl26 -0.00256 -0.00034 -0.00149
Cl27 0.00134 -0.00058 0.00048
K1 -0.00010 0.00084 -0.00031
K2 -0.00652 -0.00073 -0.00233
K3 0.00172 -0.00017 0.00138
K4 -0.00041 0.00028 -0.00073
Cs1 -0.00082 0.00036 -0.00061
Cs2 -0.00081 0.00009 -0.00045
Cs3 0.00035 -0.00009 -0.00116
Au1 0.00045 -0.00025 -0.00025
Au2 0.00098 0.00169 -0.00032
Hg1 0.00006 0.00018 -0.00190
Hg2 0.00075 -0.00020 0.00067
Hg3 -0.00358 -0.00003 0.00055
Hg4 -0.00226 0.00065 0.00015
Hg5 -0.00059 -0.00139 -0.00047
Hg6 -0.00190 -0.00122 -0.00175
Hg7 0.00003 -0.00049 -0.00165
Hg8 -0.00223 0.00046 0.00175
Hg9 0.00016 0.00005 -0.00020

Cl21 moved by -0.00055 0.01499 -0.00002
Cl1 0.00048 -0.00020 0.00042
Cl2 0.00148 0.00471 -0.00305
Cl3 -0.00145 -0.00193 0.00001
Cl4 0.00168 0.00007 0.00283
Cl5 0.00071 0.00055 -0.00016
Cl6 -0.00114 -0.00105 0.00051
Cl7 -0.00076 0.00003 -0.00023
Cl8 -0.00076 -0.00159 -0.00121
Cl9 -0.00036 -0.00084 -0.00062
Cl10 0.00099 -0.00038 0.00151
Cl11 0.00364 0.00132 0.00189
Cl12 0.00038 0.00172 -0.00093
Cl13 0.00196 0.00020 0.00090
Cl14 0.00076 0.00009 -0.00008
Cl15 0.00208 -0.00101 -0.00036
Cl16 -0.00058 -0.00048 0.00040
Cl17 -0.00158 -0.00094 -0.00394
Cl18 -0.00058 0.00036 -0.00212
Cl19 -0.00104 0.00023 0.00105
Cl20 0.00179 0.00485 -0.00038
Cl21 0.00442 -0.03746 -0.00155
Cl22 -0.00619 0.00523 -0.00132
Cl23 0.00715 0.00637 0.00853
Cl24 0.00051 0.00083 0.00098
Cl25 -0.01112 0.00686 -0.00504
Cl26 -0.00245 -0.00032 -0.00159
Cl27 0.00459 0.00414 0.00616
K1 0.00002 -0.00049 0.00003
K2 -0.00181 0.00231 -0.00037
K3 0.00116 -0.00224 0.00118
K4 -0.00002 -0.00021 -0.00142
Cs1 0.00055 0.00192 0.00059
Cs2 -0.00065 0.00053 -0.00040
Cs3 0.00041 -0.00017 -0.00039
Au1 -0.00005 -0.00096 -0.00088
Au2 0.00076 0.00133 -0.00031
Hg1 -0.00017 0.00194 0.00160
Hg2 0.00043 -0.00076 0.00127
Hg3 -0.00061 -0.00290 -0.00135
Hg4 0.00106 0.00290 -0.00131
Hg5 -0.00091 -0.00117 -0.00042
Hg6 -0.00217 -0.00123 -0.00163
Hg7 -0.00022 -0.00054 -0.00079
Hg8 -0.00235 0.00909 0.00210
Hg9 -0.00003 -0.00069 -0.00012

Cl21 moved by 0.00055 -0.01499 0.00002
Cl1 0.00061 -0.00026 -0.00001
Cl2 -0.00072 -0.00452 0.00133
Cl3 -0.00159 -0.00197 0.00023
Cl4 0.00189 0.00011 0.00303
Cl5 0.00057 -0.00034 -0.00001
Cl6 -0.00140 -0.00079 -0.00050
Cl7 -0.00019 -0.00035 0.00015
Cl8 -0.00473 -0.00209 0.00025
Cl9 -0.00050 -0.00101 -0.00124
Cl10 0.00214 0.00250 0.00187
Cl11 0.00361 0.00160 0.00156
Cl12 -0.00007 0.00135 0.00012
Cl13 0.00165 -0.00002 0.00049
Cl14 0.00064 0.00013 -0.00029
Cl15 -0.00071 -0.00003 0.00020
Cl16 -0.00083 -0.00005 -0.00006
Cl17 -0.00004 0.00023 0.00129
Cl18 -0.00070 -0.00045 -0.00220
Cl19 0.00060 0.00112 -0.00146
Cl20 0.00026 -0.00106 0.00031
Cl21 -0.00199 0.03749 0.00231
Cl22 0.00981 -0.00414 0.00311
Cl23 -0.00776 -0.00715 -0.00644
Cl24 0.00041 0.00061 0.00075
Cl25 0.01036 -0.00577 0.00522
Cl26 -0.00258 -0.00043 -0.00160
Cl27 -0.00451 -0.00450 -0.00487
K1 0.00037 0.00192 -0.00143
K2 -0.00038 -0.00235 -0.00001
K3 0.00045 0.00119 0.00057
K4 -0.00049 0.00090 0.00022
Cs1 0.00063 -0.00132 -0.00102
Cs2 -0.00070 0.00001 0.00053
Cs3 0.00039 -0.00012 -0.00045
Au1 0.00081 0.00047 0.00064
Au2 0.00083 0.00147 -0.00037
Hg1 0.00153 -0.00128 -0.00306
Hg2 0.00038 0.00095 0.00088
Hg3 -0.00391 0.00361 0.00121
Hg4 -0.00220 -0.00229 0.00196
Hg5 -0.00063 -0.00130 0.00024
Hg6 -0.00249 -0.00109 -0.00049
Hg7 -0.00014 -0.00047 -0.00089
Hg8 0.00161 -0.01063 -0.00284
Hg9 -0.00029 0.00011 0.00077

Cl21 moved by -0.00185 -0.00308 0.01456
Cl1 0.00019 -0.00010 0.00129
Cl2 0.00055 -0.00145 -0.00158
Cl3 -0.00202 -0.00244 0.00115
Cl4 0.00243 0.00021 0.00425
Cl5 0.00042 0.00016 -0.00014
Cl6 -0.00164 -0.00052 -0.00018
Cl7 -0.00034 -0.00004 0.00053
Cl8 -0.00793 -0.00446 -0.00237
Cl9 -0.00026 -0.00076 -0.00011
Cl10 0.00317 0.00394 0.01119
Cl11 0.00388 0.00173 0.00251
Cl12 -0.00116 0.00115 0.00208
Cl13 0.00188 -0.00002 0.00123
Cl14 0.00067 0.00028 0.00032
Cl15 -0.00615 -0.00197 -0.00182
Cl16 -0.00030 -0.00011 0.00053
Cl17 0.00394 -0.00297 0.00983
Cl18 -0.00068 -0.00023 -0.00186
Cl19 -0.00074 0.00220 0.00041
Cl20 0.00055 0.00035 0.00005
Cl21 0.00459 0.00496 -0.03073
Cl22 0.00059 0.00064 -0.00111
Cl23 0.00132 0.00126 0.00090
Cl24 0.00024 0.00054 0.00140
Cl25 0.00018 -0.00051 -0.00187
Cl26 -0.00235 -0.00033 -0.00079
Cl27 0.00124 0.00127 0.00121
K1 -0.00035 0.00140 -0.00096
K2 0.00184 -0.00053 0.00368
K3 0.00099 0.00013 0.00229
K4 -0.00041 0.00019 -0.00125
Cs1 0.00106 0.00022 0.00153
Cs2 -0.00076 -0.00031 -0.00145
Cs3 0.00039 -0.00001 -0.00220
Au1 0.00090 -0.00006 0.00000
Au2 0.00105 0.00196 -0.00028
Hg1 0.00186 0.00001 -0.00086
Hg2 0.00078 -0.00028 0.00051
Hg3 -0.00247 0.00113 0.00315
Hg4 -0.00257 -0.00050 0.00373
Hg5 -0.00087 -0.00176 -0.00113
Hg6 -0.00228 -0.00156 -0.00275
Hg7 -0.00028 -0.00056 -0.00307
Hg8 -0.00117 -0.00265 0.00351
Hg9 0.00002 0.00039 -0.00075

Cl21 moved by 0.00185 0.00308 -0.01456
Cl1 0.00090 -0.00035 -0.00087
Cl2 0.00024 0.00163 -0.00019
Cl3 -0.00103 -0.00147 -0.00091
Cl4 0.00115 -0.00003 0.00161
Cl5 0.00085 0.00005 -0.00005
Cl6 -0.00090 -0.00135 0.00021
Cl7 -0.00061 -0.00028 -0.00063
Cl8 0.00257 0.00087 0.00147
Cl9 -0.00060 -0.00109 -0.00175
Cl10 -0.00011 -0.00196 -0.00819
Cl11 0.00338 0.00120 0.00094
Cl12 0.00150 0.00193 -0.00291
Cl13 0.00174 0.00021 0.00017
Cl14 0.00073 -0.00007 -0.00069
Cl15 0.00736 0.00089 0.00162
Cl16 -0.00111 -0.00043 -0.00019
Cl17 -0.00540 0.00215 -0.01207
Cl18 -0.00058 0.00015 -0.00244
Cl19 0.00030 -0.00081 -0.00082
Cl20 0.00148 0.00346 -0.00009
Cl21 -0.00200 -0.00605 0.03123
Cl22 0.00330 0.00034 0.00298
Cl23 -0.00168 -0.00187 0.00144
Cl24 0.00068 0.00089 0.00032
Cl25 -0.00129 0.00176 0.00187
Cl26 -0.00268 -0.00041 -0.00239
Cl27 -0.00130 -0.00171 -0.00009
K1 0.00072 0.00005 -0.00040
K2 -0.00393 0.00050 -0.00403
K3 0.00061 -0.00117 -0.00054
K4 -0.00010 0.00049 0.00003
Cs1 0.00006 0.00038 -0.00202
Cs2 -0.00059 0.00083 0.00157
Cs3 0.00041 -0.00028 0.00138
Au1 -0.00012 -0.00042 -0.00026
Au2 0.00055 0.00085 -0.00041
Hg1 -0.00031 0.00070 -0.00077
Hg2 0.00003 0.00047 0.00168
Hg3 -0.00201 -0.00066 -0.00342
Hg4 0.00110 0.00097 -0.00275
Hg5 -0.00067 -0.00071 0.00096
Hg6 -0.00239 -0.00077 0.00064
Hg7 -0.00009 -0.00046 0.00140
Hg8 0.00019 0.00257 -0.00399
Hg9 -0.00035 -0.00100 0.00137

Cl22 moved by 0.01500 0.00000 0.00002
Cl1 0.00024 -0.00030 0.00107
Cl2 -0.00110 0.00737 0.00138
Cl3 -0.00167 -0.00215 0.00025
Cl4 0.00194 0.00012 0.00324
Cl5 0.00090 -0.00075 -0.00198
Cl6 -0.00086 -0.00063 0.00015
Cl7 -0.00050 -0.00006 0.00031
Cl8 0.00256 0.00084 0.00257
Cl9 -0.00035 -0.00081 -0.00040
Cl10 0.00179 0.00129 0.00179
Cl11 0.00356 0.00133 0.00190
Cl12 0.00003 0.00173 0.00014
Cl13 0.00200 0.00011 0.00068
Cl14 0.00084 0.00015 -0.00004
Cl15 -0.00052 0.00020 -0.00114
Cl16 -0.00070 -0.00012 0.00041
Cl17 -0.00035 -0.00023 -0.00084
Cl18 0.00171 -0.00028 0.00047
Cl19 -0.00298 -0.00040 0.00399
Cl20 0.00314 0.00271 -0.00202
Cl21 0.00507 -0.00851 -0.00223
Cl22 -0.12935 0.00055 -0.07979
Cl23 -0.00138 -0.00067 0.00023
Cl24 0.00048 0.00078 0.00093
Cl25 0.00066 0.00016 0.00017
Cl26 -0.00254 -0.00035 -0.00132
Cl27 -0.00621 -0.00078 0.00118
K1 -0.00024 0.00042 -0.00101
K2 -0.00245 -0.00033 0.00031
K3 0.00276 -0.00371 0.00143
K4 0.00005 0.00042 -0.00072
Cs1 0.00081 -0.00118 -0.00115
Cs2 -0.00077 0.00032 -0.00055
Cs3 0.00040 -0.00019 -0.00074
Au1 0.00003 -0.00101 -0.00048
Au2 0.00091 0.00148 -0.00029
Hg1 -0.00081 -0.00039 -0.00103
Hg2 0.00209 0.00000 0.00123
Hg3 0.12508 0.00530 0.07453
Hg4 0.00110 -0.00012 0.00038
Hg5 -0.00091 -0.00132 -0.00042
Hg6 -0.00177 -0.00125 -0.00201
Hg7 -0.00023 -0.00057 -0.00146
Hg8 -0.00089 0.00146 0.00132
Hg9 -0.00155 -0.00065 -0.00044

Cl22 moved by -0.01500 0.00000 -0.00002
Cl1 0.00085 -0.00016 -0.00066
Cl2 0.00187 -0.00717 -0.00313
Cl3 -0.00137 -0.00176 -0.00001
Cl4 0.00163 0.00006 0.00262
Cl5 0.00038 0.00097 0.00183
Cl6 -0.00168 -0.00123 -0.00013
Cl7 -0.00045 -0.00027 -0.00040
Cl8 -0.00824 -0.00459 -0.00365
Cl9 -0.00050 -0.00104 -0.00146
Cl10 0.00130 0.00079 0.00150
Cl11 0.00371 0.00159 0.00156
Cl12 0.00030 0.00134 -0.00097
Cl13 0.00162 0.00007 0.00072
Cl14 0.00055 0.00006 -0.00034
Cl15 0.00187 -0.00126 0.00099
Cl16 -0.00071 -0.00041 -0.00006
Cl17 -0.00127 -0.00050 -0.00176
Cl18 -0.00298 0.00022 -0.00481
Cl19 0.00255 0.00177 -0.00442
Cl20 -0.00108 0.00108 0.00194
Cl21 -0.00255 0.00723 0.00293
Cl22 0.12726 0.00008 0.07658
Cl23 0.00098 0.00002 0.00205
Cl24 0.00045 0.00065 0.00079
Cl25 -0.00172 0.00104 -0.00012
Cl26 -0.00249 -0.00039 -0.00187
Cl27 0.00631 0.00036 0.00019
K1 0.00062 0.00101 -0.00037
K2 0.00026 0.00030 -0.00070
K3 -0.00121 0.00281 0.00031
K4 -0.00056 0.00027 -0.00049
Cs1 0.00037 0.00184 0.00079
Cs2 -0.00057 0.00021 0.00068
Cs3 0.00041 -0.00010 -0.00009
Au1 0.00076 0.00053 0.00023
Au2 0.00068 0.00132 -0.00039
Hg1 0.00215 0.00104 -0.00035
Hg2 -0.00131 0.00021 0.00096
Hg3 -0.12349 -0.00462 -0.06985
Hg4 -0.00216 0.00074 0.00016
Hg5 -0.00064 -0.00115 0.00024
Hg6 -0.00291 -0.00108 -0.00010
Hg7 -0.00014 -0.00045 -0.00021
Hg8 -0.00006 -0.00150 -0.00178
Hg9 0.00124 0.00006 0.00109

Cl22 moved by -0.00055 0.01499 -0.00002
Cl1 0.00063 -0.00019 0.00010
Cl2 0.00207 0.00714 0.00265
Cl3 -0.00151 -0.00186 0.00015
Cl4 0.00179 0.00011 0.00299
Cl5 0.00002 0.00050 0.00101
Cl6 -0.00130 -0.00069 -0.00017
Cl7 -0.00043 -0.00031 0.00018
Cl8 -0.00176 -0.00176 -0.00012
Cl9 -0.00046 -0.00097 -0.00106
Cl10 0.00150 0.00116 0.00180
Cl11 0.00377 0.00147 0.00178
Cl12 0.00029 0.00137 -0.00026
Cl13 0.00178 0.00004 0.00063
Cl14 0.00071 0.00012 -0.00017
Cl15 0.00080 0.00176 -0.00084
Cl16 -0.00067 0.00000 0.00049
Cl17 -0.00052 0.00011 -0.00115
Cl18 -0.00126 -0.00004 -0.00295
Cl19 0.00030 0.00040 -0.00256
Cl20 0.00143 0.00176 -0.00040
Cl21 -0.00193 0.00426 0.00119
Cl22 0.00756 -0.03079 -0.00826
Cl23 0.00036 0.00086 0.00085
Cl24 0.00044 0.00068 0.00099
Cl25 -0.00091 0.00107 -0.00024
Cl26 -0.00248 -0.00041 -0.00143
Cl27 0.00056 -0.00425 0.00058
K1 0.00001 0.00072 -0.00086
K2 -0.00113 0.00002 0.00004
K3 -0.00427 0.00914 0.00065
K4 -0.00024 0.00035 -0.00040
Cs1 0.00057 0.00712 0.00690
Cs2 -0.00061 0.00028 0.00008
Cs3 0.00042 -0.00015 -0.00055
Au1 0.00044 -0.00035 -0.00011
Au2 0.00075 0.00140 -0.00035
Hg1 0.00113 0.00051 -0.00094
Hg2 0.00040 0.00086 -0.00021
Hg3 -0.00315 0.00577 0.00009
Hg4 0.00015 -0.00181 0.00121
Hg5 -0.00098 -0.00135 -0.00019
Hg6 -0.00260 -0.00116 -0.00084
Hg7 -0.00024 -0.00051 -0.00103
Hg8 -0.00138 -0.00233 0.00026
Hg9 -0.00007 -0.00007 0.00049

Cl22 moved by 0.00055 -0.01499 0.00002
Cl1 0.00046 -0.00027 0.00031
Cl2 -0.00121 -0.00688 -0.00432
Cl3 -0.00154 -0.00205 0.00009
Cl4 0.00179 0.00007 0.00287
Cl5 0.00124 -0.00030 -0.00118
Cl6 -0.00125 -0.00117 0.00019
Cl7 -0.00052 -0.00002 -0.00028
Cl8 -0.00371 -0.00188 -0.00085
Cl9 -0.00039 -0.00088 -0.00081
Cl10 0.00162 0.00094 0.00151
Cl11 0.00349 0.00145 0.00168
Cl12 0.00003 0.00171 -0.00057
Cl13 0.00184 0.00014 0.00076
Cl14 0.00068 0.00009 -0.00020
Cl15 0.00052 -0.00289 0.00071
Cl16 -0.00075 -0.00054 -0.00015
Cl17 -0.00109 -0.00084 -0.00144
Cl18 -0.00002 -0.00004 -0.00137
Cl19 -0.00071 0.00100 0.00208
Cl20 0.00058 0.00200 0.00036
Cl21 0.00449 -0.00547 -0.00047
Cl22 -0.00263 0.03150 0.01090
Cl23 -0.00075 -0.00148 0.00143
Cl24 0.00049 0.00075 0.00073
Cl25 -0.00014 0.00013 0.00029
Cl26 -0.00255 -0.00034 -0.00177
Cl27 -0.00050 0.00383 0.00061
K1 0.00037 0.00073 -0.00052
K2 -0.00107 -0.00007 -0.00043
K3 0.00552 -0.00968 0.00106
K4 -0.00027 0.00034 -0.00080
Cs1 0.00061 -0.00672 -0.00762
Cs2 -0.00074 0.00025 0.00005
Cs3 0.00038 -0.00014 -0.00028
Au1 0.00035 -0.00012 -0.00014
Au2 0.00084 0.00140 -0.00034
Hg1 0.00021 0.00013 -0.00045
Hg2 0.00040 -0.00066 0.00239
Hg3 -0.00223 -0.00542 -0.00091
Hg4 -0.00122 0.00242 -0.00068
Hg5 -0.00056 -0.00111 0.00002
Hg6 -0.00208 -0.00117 -0.00126
Hg7 -0.00013 -0.00050 -0.00064
Hg8 0.00040 0.00227 -0.00072
Hg9 -0.00025 -0.00052 0.00016

Cl22 moved by -0.00185 -0.00308 0.01456
Cl1 0.00011 -0.00031 0.00129
Cl2 0.00091 0.00512 -0.00095
Cl3 -0.00170 -0.00217 0.00037
Cl4 0.00186 0.00015 0.00334
Cl5 -0.00032 0.00111 0.00069
Cl6 -0.00130 -0.00113 0.00001
Cl7 -0.00022 0.00010 0.00034
Cl8 -0.00147 -0.00093 0.00017
Cl9 -0.00025 -0.00070 0.00009
Cl10 0.00151 0.00116 0.00180
Cl11 0.00320 0.00130 0.00185
Cl12 0.00007 0.00164 0.00028
Cl13 0.00202 0.00020 0.00117
Cl14 0.00084 0.00014 0.00010
Cl15 -0.00020 -0.00160 -0.00075
Cl16 -0.00066 -0.00002 0.00069
Cl17 -0.00027 -0.00038 -0.00117
Cl18 0.00166 -0.00035 0.00071
Cl19 -0.00225 -0.00195 0.00913
Cl20 -0.00029 0.00088 0.00039
Cl21 0.00261 -0.00267 -0.00181
Cl22 -0.05885 -0.00533 -0.05543
Cl23 -0.00096 -0.00109 0.00058
Cl24 0.00029 0.00069 0.00119
Cl25 -0.00029 0.00041 -0.00050
Cl26 -0.00237 -0.00031 -0.00104
Cl27 -0.00253 0.00000 -0.00432
K1 0.00009 0.00059 -0.00079
K2 -0.00108 0.00007 0.00049
K3 0.00162 -0.00139 0.00163
K4 -0.00019 0.00056 -0.00137
Cs1 0.00108 0.00566 0.00468
Cs2 -0.00105 0.00032 -0.00069
Cs3 0.00036 -0.00025 -0.00105
Au1 0.00050 0.00039 -0.00005
Au2 0.00092 0.00158 -0.00033
Hg1 0.00028 -0.00023 -0.00092
Hg2 0.00064 -0.00147 0.00012
Hg3 0.05984 0.00223 0.04357
Hg4 -0.00075 0.00114 0.00105
Hg5 -0.00095 -0.00144 -0.00082
Hg6 -0.00115 -0.00119 -0.00293
Hg7 -0.00023 -0.00060 -0.00190
Hg8 -0.00036 0.00077 0.00183
Hg9 -0.00074 -0.00071 -0.00078

Cl22 moved by 0.00185 0.00308 -0.01456
Cl1 0.00099 -0.00015 -0.00088
Cl2 -0.00012 -0.00496 -0.00082
Cl3 -0.00134 -0.00175 -0.00013
Cl4 0.00171 0.00004 0.00252
Cl5 0.00157 -0.00089 -0.00086
Cl6 -0.00124 -0.00072 0.00001
Cl7 -0.00074 -0.00042 -0.00043
Cl8 -0.00400 -0.00272 -0.00113
Cl9 -0.00060 -0.00114 -0.00195
Cl10 0.00160 0.00094 0.00151
Cl11 0.00405 0.00162 0.00160
Cl12 0.00026 0.00143 -0.00111
Cl13 0.00159 -0.00002 0.00022
Cl14 0.00056 0.00008 -0.00047
Cl15 0.00153 0.00053 0.00059
Cl16 -0.00075 -0.00051 -0.00036
Cl17 -0.00135 -0.00036 -0.00143
Cl18 -0.00300 0.00030 -0.00512
Cl19 0.00182 0.00328 -0.00938
Cl20 0.00235 0.00292 -0.00045
Cl21 -0.00013 0.00150 0.00253
Cl22 0.06118 0.00634 0.05714
Cl23 0.00057 0.00046 0.00171
Cl24 0.00064 0.00074 0.00053
Cl25 -0.00076 0.00080 0.00055
Cl26 -0.00267 -0.00044 -0.00215
Cl27 0.00263 -0.00041 0.00545
K1 0.00029 0.00085 -0.00058
K2 -0.00113 -0.00012 -0.00087
K3 0.00000 0.00031 0.00012
K4 -0.00032 0.00012 0.00016
Cs1 0.00009 -0.00523 -0.00519
Cs2 -0.00030 0.00021 0.00082
Cs3 0.00044 -0.00004 0.00022
Au1 0.00028 -0.00088 -0.00021
Au2 0.00066 0.00122 -0.00036
Hg1 0.00105 0.00087 -0.00048
Hg2 0.00016 0.00166 0.00207
Hg3 -0.06287 -0.00164 -0.04366
Hg4 -0.00031 -0.00052 -0.00050
Hg5 -0.00059 -0.00103 0.00065
Hg6 -0.00351 -0.00114 0.00082
Hg7 -0.00013 -0.00041 0.00023
Hg8 -0.00061 -0.00083 -0.00232
Hg9 0.00043 0.00013 0.00142

Cl23 moved by 0.01500 0.00000 0.00002
Cl1 0.00062 -0.00003 0.00050
Cl2 -0.00299 -0.00136 0.00390
Cl3 -0.00160 -0.00196 0.00016
Cl4 0.00189 0.00012 0.00305
Cl5 0.00019 0.00011 -0.00047
Cl6 0.00083 0.00008 -0.00008
Cl7 -0.00030 -0.00024 0.00042
Cl8 -0.00205 -0.00184 -0.00041
Cl9 -0.00045 -0.00088 -0.00073
Cl10 0.00316 0.00420 -0.00092
Cl11 0.00369 0.00148 0.00184
Cl12 0.00062 0.00163 -0.00038
Cl13 0.00151 -0.00019 0.00012
Cl14 0.00099 0.00021 -0.00022
Cl15 0.00041 -0.00120 -0.00153
Cl16 0.00044 -0.00098 0.00236
Cl17 -0.00075 -0.00038 -0.00100
Cl18 0.00456 0.00175 0.00046
Cl19 -0.00036 0.00044 -0.00018
Cl20 0.00231 -0.00245 -0.00099
Cl21 0.00066 0.00686 0.00340
Cl22 0.00075 0.00101 0.00010
Cl23 -0.10467 -0.01277 -0.05609
Cl24 0.00046 0.00070 0.00110
Cl25 -0.00834 0.00204 -0.00211
Cl26 -0.00254 -0.00041 -0.00137
Cl27 0.00024 -0.00001 0.00096
K1 0.00006 0.00069 -0.00094
K2 -0.00170 -0.00001 -0.00042
K3 0.00628 0.00158 -0.00301
K4 0.00122 -0.00161 -0.00307
Cs1 0.00113 0.00001 0.00015
Cs2 -0.00073 0.00027 -0.00008
Cs3 0.00052 -0.00007 -0.00041
Au1 0.00577 -0.00406 -0.00396
Au2 0.00084 0.00148 -0.00036
Hg1 -0.00061 0.00076 -0.00029
Hg2 0.00114 0.00047 0.00046
Hg3 -0.00099 -0.00034 -0.00027
Hg4 0.00106 0.00045 0.00033
Hg5 -0.00231 -0.00148 -0.00040
Hg6 -0.00230 -0.00122 -0.00134
Hg7 -0.00038 -0.00053 -0.00114
Hg8 0.09412 0.00694 0.06266
Hg9 -0.00243 0.00071 0.00018

Cl23 moved by -0.01500 0.00000 -0.00002
Cl1 0.00047 -0.00043 -0.00009
Cl2 0.00378 0.00158 -0.00569
Cl3 -0.00145 -0.00196 0.00008
Cl4 0.00168 0.00006 0.00281
Cl5 0.00109 0.00009 0.00029
Cl6 -0.00340 -0.00195 0.00008
Cl7 -0.00066 -0.00009 -0.00052
Cl8 -0.00342 -0.00181 -0.00054
Cl9 -0.00041 -0.00097 -0.00113
Cl10 -0.00003 -0.00204 0.00418
Cl11 0.00356 0.00145 0.00162
Cl12 -0.00030 0.00144 -0.00045
Cl13 0.00210 0.00037 0.00127
Cl14 0.00040 0.00000 -0.00015
Cl15 0.00094 0.00015 0.00139
Cl16 -0.00183 0.00045 -0.00204
Cl17 -0.00087 -0.00036 -0.00160
Cl18 -0.00589 -0.00190 -0.00481
Cl19 -0.00008 0.00093 -0.00023
Cl20 -0.00028 0.00614 0.00093
Cl21 0.00182 -0.00805 -0.00269
Cl22 0.00311 -0.00001 0.00176
Cl23 0.10034 0.01165 0.05409
Cl24 0.00046 0.00073 0.00062
Cl25 0.00736 -0.00080 0.00232
Cl26 -0.00248 -0.00033 -0.00182
Cl27 -0.00030 -0.00043 0.00018
K1 0.00033 0.00076 -0.00044
K2 -0.00048 -0.00004 0.00003
K3 -0.00505 -0.00279 0.00504
K4 -0.00176 0.00230 0.00187
Cs1 0.00005 0.00061 -0.00058
Cs2 -0.00062 0.00026 0.00021
Cs3 0.00029 -0.00022 -0.00042
Au1 -0.00492 0.00357 0.00367
Au2 0.00075 0.00132 -0.00033
Hg1 0.00196 -0.00012 -0.00112
Hg2 -0.00035 -0.00029 0.00172
Hg3 -0.00347 0.00075 -0.00001
Hg4 -0.00214 0.00018 0.00022
Hg5 0.00077 -0.00099 0.00024
Hg6 -0.00237 -0.00111 -0.00078
Hg7 0.00002 -0.00048 -0.00054
Hg8 -0.09086 -0.00635 -0.05915
Hg9 0.00213 -0.00130 0.00048

Cl23 moved by -0.00055 0.01499 -0.00002
Cl1 0.00046 -0.00022 0.00044
Cl2 0.00069 -0.00043 -0.00266
Cl3 -0.00156 -0.00198 0.00017
Cl4 0.00181 0.00011 0.00295
Cl5 0.00070 0.00013 -0.00015
Cl6 -0.00132 -0.00134 0.00003
Cl7 -0.00052 -0.00013 -0.00014
Cl8 -0.00293 -0.00156 -0.00054
Cl9 -0.00039 -0.00093 -0.00073
Cl10 0.00480 0.00478 -0.00081
Cl11 0.00367 0.00151 0.00185
Cl12 0.00022 0.00186 -0.00072
Cl13 0.00182 0.00021 0.00094
Cl14 0.00071 0.00005 -0.00015
Cl15 0.00019 -0.00036 0.00057
Cl16 -0.00096 -0.00029 -0.00032
Cl17 -0.00072 -0.00050 -0.00105
Cl18 0.00102 0.00122 -0.00099
Cl19 -0.00029 0.00089 -0.00010
Cl20 -0.00228 0.00585 0.00055
Cl21 0.00231 0.00592 0.00343
Cl22 0.00163 0.00163 0.00038
Cl23 -0.00826 -0.02542 -0.00279
Cl24 0.00046 0.00069 0.00087
Cl25 -0.00250 -0.00203 -0.00135
Cl26 -0.00243 -0.00022 -0.00164
Cl27 0.00017 0.00012 0.00085
K1 0.00019 0.00071 -0.00064
K2 -0.00140 0.00007 -0.00041
K3 0.00360 0.00068 -0.00098
K4 -0.00109 0.00208 0.00194
Cs1 -0.00112 0.00608 -0.00091
Cs2 -0.00066 0.00024 -0.00009
Cs3 0.00040 -0.00018 -0.00025
Au1 -0.00004 0.00036 0.00020
Au2 0.00082 0.00145 -0.00033
Hg1 -0.00006 -0.00072 -0.00079
Hg2 0.00034 -0.00011 0.00125
Hg3 -0.00152 -0.00129 0.00008
Hg4 -0.00035 0.00062 -0.00088
Hg5 -0.00075 -0.00108 -0.00020
Hg6 -0.00238 -0.00126 -0.00129
Hg7 -0.00022 -0.00064 -0.00081
Hg8 0.00780 0.00390 0.00548
Hg9 -0.00005 -0.00048 -0.00026

Cl23 moved by 0.00055 -0.01499 0.00002
Cl1 0.00062 -0.00024 -0.00003
Cl2 0.00012 0.00067 0.00084
Cl3 -0.00149 -0.00193 0.00007
Cl4 0.00177 0.00007 0.00292
Cl5 0.00058 0.00008 -0.00004
Cl6 -0.00123 -0.00053 -0.00001
Cl7 -0.00043 -0.00019 0.00004
Cl8 -0.00254 -0.00209 -0.00041
Cl9 -0.00046 -0.00092 -0.00114
Cl10 -0.00160 -0.00261 0.00405
Cl11 0.00358 0.00141 0.00160
Cl12 0.00011 0.00122 -0.00011
Cl13 0.00180 -0.00003 0.00046
Cl14 0.00069 0.00017 -0.00022
Cl15 0.00114 -0.00069 -0.00072
Cl16 -0.00046 -0.00024 0.00065
Cl17 -0.00089 -0.00024 -0.00155
Cl18 -0.00233 -0.00133 -0.00334
Cl19 -0.00014 0.00049 -0.00032
Cl20 0.00441 -0.00216 -0.00062
Cl21 0.00023 -0.00712 -0.00269
Cl22 0.00223 -0.00065 0.00150
Cl23 0.00840 0.02456 0.00574
Cl24 0.00047 0.00074 0.00085
Cl25 0.00158 0.00320 0.00146
Cl26 -0.00260 -0.00052 -0.00155
Cl27 -0.00023 -0.00056 0.00029
K1 0.00019 0.00073 -0.00074
K2 -0.00079 -0.00012 0.00003
K3 -0.00200 -0.00168 0.00272
K4 0.00058 -0.00141 -0.00324
Cs1 0.00217 -0.00514 0.00042
Cs2 -0.00069 0.00029 0.00022
Cs3 0.00041 -0.00011 -0.00058
Au1 0.00078 -0.00082 -0.00042
Au2 0.00077 0.00136 -0.00035
Hg1 0.00139 0.00137 -0.00062
Hg2 0.00046 0.00030 0.00093
Hg3 -0.00294 0.00170 -0.00037
Hg4 -0.00071 0.00001 0.00142
Hg5 -0.00078 -0.00139 0.00003
Hg6 -0.00228 -0.00107 -0.00082
Hg7 -0.00014 -0.00037 -0.00086
Hg8 -0.00945 -0.00406 -0.00639
Hg9 -0.00027 -0.00012 0.00089

Cl23 moved by -0.00185 -0.00308 0.01456
Cl1 0.00048 -0.00005 0.00084
Cl2 -0.00244 -0.00363 0.01094
Cl3 -0.00167 -0.00195 0.00049
Cl4 0.00189 0.00019 0.00336
Cl5 -0.00014 0.00003 0.00017
Cl6 -0.00089 -0.00074 -0.00025
Cl7 0.00008 -0.00030 0.00138
Cl8 -0.00276 -0.00185 -0.00123
Cl9 -0.00031 -0.00088 -0.00021
Cl10 -0.00208 -0.00353 0.00274
Cl11 0.00370 0.00153 0.00211
Cl12 0.00002 0.00150 -0.00005
Cl13 0.00163 0.00004 0.00077
Cl14 0.00082 0.00017 -0.00001
Cl15 -0.00004 0.00002 0.00024
Cl16 0.00104 -0.00115 0.00289
Cl17 -0.00039 -0.00013 -0.00091
Cl18 0.00112 0.00069 -0.00127
Cl19 -0.00043 0.00053 0.00027
Cl20 0.00094 0.00204 -0.00112
Cl21 0.00227 0.00438 0.00073
Cl22 0.00126 -0.00012 0.00041
Cl23 -0.03906 0.00012 -0.06135
Cl24 0.00032 0.00062 0.00140
Cl25 -0.00468 0.00197 -0.00522
Cl26 -0.00227 -0.00012 -0.00107
Cl27 0.00039 -0.00028 0.00080
K1 -0.00028 0.00057 -0.00113
K2 -0.00128 -0.00003 -0.00008
K3 -0.00650 -0.00362 0.00758
K4 -0.00098 0.00223 0.00277
Cs1 0.00093 -0.00058 0.00106
Cs2 -0.00078 0.00032 -0.00061
Cs3 0.00047 -0.00016 -0.00126
Au1 0.00150 -0.00107 -0.00107
Au2 0.00088 0.00163 -0.00032
Hg1 0.00120 0.00068 0.00162
Hg2 0.00167 0.00103 -0.00121
Hg3 -0.00232 0.00111 0.00006
Hg4 -0.00039 -0.00095 -0.00065
Hg5 -0.00176 -0.00158 -0.00055
Hg6 -0.00227 -0.00131 -0.00215
Hg7 -0.00039 -0.00066 -0.00187
Hg8 0.05216 0.00324 0.04118
Hg9 -0.00067 0.00004 -0.00025

Cl23 moved by 0.00185 0.00308 -0.01456
Cl1 0.00061 -0.00041 -0.00043
Cl2 0.00322 0.00377 -0.01249
Cl3 -0.00137 -0.00196 -0.00025
Cl4 0.00168 -0.00001 0.00250
Cl5 0.00140 0.00017 -0.00036
Cl6 -0.00166 -0.00113 0.00027
Cl7 -0.00103 -0.00003 -0.00146
Cl8 -0.00271 -0.00180 0.00028
Cl9 -0.00055 -0.00097 -0.00166
Cl10 0.00529 0.00574 0.00055
Cl11 0.00355 0.00140 0.00134
Cl12 0.00031 0.00158 -0.00078
Cl13 0.00200 0.00015 0.00063
Cl14 0.00057 0.00005 -0.00036
Cl15 0.00137 -0.00108 -0.00039
Cl16 -0.00250 0.00066 -0.00265
Cl17 -0.00122 -0.00061 -0.00169
Cl18 -0.00240 -0.00078 -0.00304
Cl19 -0.00001 0.00084 -0.00069
Cl20 0.00108 0.00176 0.00109
Cl21 0.00023 -0.00563 -0.00006
Cl22 0.00259 0.00112 0.00145
Cl23 0.03740 -0.00091 0.06321
Cl24 0.00060 0.00081 0.00032
Cl25 0.00377 -0.00075 0.00526
Cl26 -0.00277 -0.00063 -0.00212
Cl27 -0.00045 -0.00016 0.00033
K1 0.00066 0.00087 -0.00025
K2 -0.00092 -0.00001 -0.00031
K3 0.00778 0.00247 -0.00569
K4 0.00050 -0.00170 -0.00420
Cs1 0.00026 0.00118 -0.00149
Cs2 -0.00057 0.00021 0.00075
Cs3 0.00033 -0.00013 0.00043
Au1 -0.00076 0.00062 0.00085
Au2 0.00071 0.00117 -0.00036
Hg1 0.00012 -0.00004 -0.00306
Hg2 -0.00085 -0.00083 0.00338
Hg3 -0.00213 -0.00068 -0.00034
Hg4 -0.00067 0.00157 0.00120
Hg5 0.00024 -0.00089 0.00037
Hg6 -0.00239 -0.00101 0.00004
Hg7 0.00003 -0.00036 0.00020
Hg8 -0.05169 -0.00300 -0.04123
Hg9 0.00036 -0.00064 0.00089

Cl24 moved by 0.01500 0.00000 0.00002
Cl1 0.00010 0.00139 -0.00042
Cl2 0.00083 0.00026 -0.00132
Cl3 -0.00083 0.00834 -0.00196
Cl4 0.00176 -0.00292 0.00243
Cl5 0.00011 -0.00007 -0.00292
Cl6 -0.00110 -0.00088 -0.00039
Cl7 0.00132 -0.00010 0.00054
Cl8 -0.00278 -0.00185 -0.00062
Cl9 0.00301 -0.00209 0.00136
Cl10 0.00155 0.00096 0.00157
Cl11 0.00223 0.00104 0.00113
Cl12 0.00022 0.00123 -0.00058
Cl13 0.00216 0.00022 0.00078
Cl14 0.00310 0.00081 -0.00129
Cl15 0.00058 -0.00053 -0.00034
Cl16 -0.00184 -0.00043 0.00100
Cl17 -0.00037 -0.00041 -0.00128
Cl18 -0.00076 -0.00004 -0.00237
Cl19 0.00012 0.00103 -0.00059
Cl20 0.00109 0.00195 -0.00007
Cl21 0.00139 -0.00055 0.00015
Cl22 0.00194 0.00048 0.00075
Cl23 -0.00020 -0.00033 0.00100
Cl24 -0.07144 -0.07048 0.01689
Cl25 -0.00055 0.00055 0.00001
Cl26 -0.00259 -0.00013 -0.00114
Cl27 0.00032 -0.00010 0.00075
K1 0.00106 0.00073 -0.00065
K2 -0.00097 -0.00005 -0.00002
K3 0.00082 -0.00057 0.00125
K4 -0.00017 0.00026 -0.00086
Cs1 0.00066 0.00036 -0.00002
Cs2 -0.00173 -0.00042 -0.00023
Cs3 -0.00063 0.00015 -0.00098
Au1 0.00031 -0.00039 -0.00010
Au2 0.06385 0.06742 -0.01292
Hg1 0.00059 0.00041 -0.00041
Hg2 0.00039 -0.00041 0.00043
Hg3 -0.00280 0.00021 0.00014
Hg4 -0.00112 0.00028 0.00109
Hg5 -0.00042 -0.00140 0.00208
Hg6 0.00062 -0.00303 -0.00205
Hg7 0.00128 -0.00047 -0.00064
Hg8 -0.00068 -0.00002 0.00012
Hg9 -0.00042 -0.00043 0.00070

Cl24 moved by -0.01500 0.00000 -0.00002
Cl1 0.00101 -0.00185 0.00083
Cl2 -0.00005 -0.00005 -0.00043
Cl3 -0.00219 -0.01199 0.00214
Cl4 0.00182 0.00316 0.00345
Cl5 0.00115 0.00029 0.00274
Cl6 -0.00144 -0.00098 0.00041
Cl7 -0.00230 -0.00022 -0.00065
Cl8 -0.00269 -0.00180 -0.00033
Cl9 -0.00379 0.00020 -0.00317
Cl10 0.00156 0.00114 0.00174
Cl11 0.00503 0.00188 0.00233
Cl12 0.00011 0.00185 -0.00025
Cl13 0.00146 -0.00004 0.00061
Cl14 -0.00174 -0.00060 0.00095
Cl15 0.00076 -0.00053 0.00018
Cl16 0.00041 -0.00010 -0.00066
Cl17 -0.00124 -0.00033 -0.00131
Cl18 -0.00050 -0.00004 -0.00194
Cl19 -0.00055 0.00035 0.00018
Cl20 0.00094 0.00183 0.00002
Cl21 0.00111 -0.00066 0.00055
Cl22 0.00191 0.00053 0.00111
Cl23 -0.00020 -0.00032 0.00128
Cl24 0.07078 0.06855 -0.01439
Cl25 -0.00049 0.00065 0.00003
Cl26 -0.00244 -0.00062 -0.00206
Cl27 -0.00038 -0.00034 0.00039
K1 -0.00072 0.00073 -0.00078
K2 -0.00123 0.00000 -0.00036
K3 0.00078 -0.00047 0.00050
K4 -0.00033 0.00043 -0.00035
Cs1 0.00053 0.00024 -0.00040
Cs2 0.00038 0.00095 0.00036
Cs3 0.00145 -0.00044 0.00015
Au1 0.00047 -0.00009 -0.00015
Au2 -0.06075 -0.06144 0.01158
Hg1 0.00073 0.00023 -0.00099
Hg2 0.00048 0.00058 0.00171
Hg3 -0.00165 0.00021 -0.00042
Hg4 0.00007 0.00035 -0.00055
Hg5 -0.00113 -0.00108 -0.00228
Hg6 -0.00524 0.00059 -0.00011
Hg7 -0.00166 -0.00053 -0.00103
Hg8 -0.00030 -0.00004 -0.00058
Hg9 0.00009 -0.00016 -0.00006

Cl24 moved by -0.00055 0.01499 -0.00002
Cl1 0.00123 0.00459 -0.00226
Cl2 0.00051 0.00005 -0.00110
Cl3 0.00844 0.00543 -0.00244
Cl4 -0.00242 0.00540 0.00395
Cl5 0.00025 -0.00102 -0.00150
Cl6 -0.00119 -0.00092 -0.00023
Cl7 0.00039 -0.00045 0.00023
Cl8 -0.00273 -0.00179 -0.00044
Cl9 -0.00397 -0.00027 -0.00297
Cl10 0.00153 0.00095 0.00167
Cl11 0.00473 0.00534 0.00411
Cl12 -0.00003 0.00132 0.00005
Cl13 0.00198 0.00033 0.00074
Cl14 0.00122 -0.00005 -0.00076
Cl15 0.00053 -0.00047 -0.00025
Cl16 -0.00090 -0.00092 0.00017
Cl17 -0.00037 -0.00012 -0.00148
Cl18 -0.00077 -0.00001 -0.00244
Cl19 -0.00050 0.00083 0.00021
Cl20 0.00105 0.00194 -0.00005
Cl21 0.00136 -0.00049 0.00022
Cl22 0.00199 0.00047 0.00091
Cl23 -0.00022 -0.00035 0.00104
Cl24 -0.06886 -0.11913 0.02383
Cl25 -0.00056 0.00062 -0.00019
Cl26 -0.00230 0.00026 -0.00085
Cl27 0.00017 -0.00028 0.00069
K1 -0.00070 0.00248 -0.00193
K2 -0.00119 -0.00018 -0.00058
K3 0.00080 -0.00052 0.00109
K4 -0.00027 0.00004 -0.00018
Cs1 0.00063 0.00037 -0.00020
Cs2 -0.00127 -0.00082 -0.00022
Cs3 0.00018 0.00051 -0.00116
Au1 0.00037 -0.00030 -0.00011
Au2 0.06630 0.10179 -0.01849
Hg1 0.00068 0.00031 -0.00072
Hg2 0.00066 0.00082 0.00094
Hg3 -0.00250 0.00030 -0.00019
Hg4 -0.00075 -0.00005 0.00119
Hg5 -0.00083 -0.00016 0.00158
Hg6 -0.00103 -0.00374 -0.00148
Hg7 -0.00063 -0.00141 -0.00127
Hg8 -0.00050 -0.00001 0.00004
Hg9 -0.00052 -0.00068 0.00086

Cl24 moved by 0.00055 -0.01499 0.00002
Cl1 -0.00016 -0.00517 0.00277
Cl2 0.00027 0.00015 -0.00064
Cl3 -0.01115 -0.00914 0.00257
Cl4 0.00590 -0.00510 0.00193
Cl5 0.00101 0.00124 0.00135
Cl6 -0.00135 -0.00094 0.00024
Cl7 -0.00135 0.00013 -0.00032
Cl8 -0.00274 -0.00185 -0.00052
Cl9 0.00322 -0.00158 0.00118
Cl10 0.00159 0.00115 0.00164
Cl11 0.00248 -0.00255 -0.00074
Cl12 0.00036 0.00175 -0.00087
Cl13 0.00164 -0.00015 0.00066
Cl14 0.00020 0.00027 0.00039
Cl15 0.00080 -0.00059 0.00009
Cl16 -0.00052 0.00039 0.00015
Cl17 -0.00124 -0.00062 -0.00112
Cl18 -0.00050 -0.00007 -0.00186
Cl19 0.00007 0.00057 -0.00063
Cl20 0.00098 0.00184 0.00001
Cl21 0.00114 -0.00072 0.00048
Cl22 0.00186 0.00054 0.00095
Cl23 -0.00018 -0.00030 0.00124
Cl24 0.06494 0.11561 -0.02077
Cl25 -0.00049 0.00058 0.00023
Cl26 -0.00273 -0.00102 -0.00235
Cl27 -0.00023 -0.00016 0.00045
K1 0.00102 -0.00102 0.00048
K2 -0.00101 0.00013 0.00021
K3 0.00080 -0.00052 0.00065
K4 -0.00024 0.00065 -0.00104
Cs1 0.00057 0.00023 -0.00021
Cs2 -0.00008 0.00133 0.00035
Cs3 0.00063 -0.00079 0.00034
Au1 0.00041 -0.00017 -0.00014
Au2 -0.06016 -0.09409 0.01656
Hg1 0.00065 0.00033 -0.00067
Hg2 0.00018 -0.00066 0.00121
Hg3 -0.00195 0.00012 -0.00009
Hg4 -0.00030 0.00068 -0.00064
Hg5 -0.00072 -0.00234 -0.00177
Hg6 -0.00358 0.00133 -0.00065
Hg7 0.00024 0.00049 -0.00034
Hg8 -0.00047 -0.00005 -0.00050
Hg9 0.00020 0.00009 -0.00024

Cl24 moved by -0.00185 -0.00308 0.01456
Cl1 0.00035 -0.00361 0.00106
Cl2 -0.00013 -0.00028 0.00005
Cl3 -0.00585 -0.00778 -0.00556
Cl4 0.00238 -0.00023 0.00161
Cl5 -0.00149 0.00002 0.00563
Cl6 -0.00172 -0.00112 0.00102
Cl7 -0.00113 -0.00007 -0.00045
Cl8 -0.00263 -0.00172 -0.00005
Cl9 0.00003 -0.00160 -0.00182
Cl10 0.00174 0.00133 0.00204
Cl11 0.00402 0.00172 0.00146
Cl12 0.00007 0.00221 -0.00044
Cl13 0.00159 -0.00009 0.00061
Cl14 -0.00316 -0.00095 0.00076
Cl15 0.00074 -0.00060 0.00024
Cl16 0.00378 0.00014 0.00545
Cl17 -0.00085 -0.00056 -0.00123
Cl18 -0.00052 -0.00006 -0.00180
Cl19 -0.00033 0.00111 -0.00031
Cl20 0.00090 0.00178 0.00018
Cl21 0.00105 -0.00053 0.00095
Cl22 0.00198 0.00064 0.00133
Cl23 0.00004 -0.00030 0.00176
Cl24 0.03837 0.05555 -0.03416
Cl25 -0.00032 0.00059 0.00077
Cl26 -0.00246 -0.00050 -0.00209
Cl27 0.00018 -0.00009 0.00078
K1 0.00080 -0.00022 0.00146
K2 -0.00114 -0.00008 -0.00055
K3 0.00080 -0.00034 -0.00012
K4 -0.00044 0.00092 -0.00080
Cs1 0.00057 -0.00007 -0.00103
Cs2 -0.00026 0.00066 0.00105
Cs3 0.00067 -0.00072 0.00059
Au1 0.00054 0.00013 -0.00015
Au2 -0.03243 -0.04467 0.02205
Hg1 0.00063 0.00001 -0.00154
Hg2 0.00146 0.00025 0.00201
Hg3 -0.00239 0.00000 -0.00081
Hg4 -0.00036 0.00043 -0.00042
Hg5 -0.00082 -0.00063 0.00049
Hg6 -0.00316 -0.00041 0.00093
Hg7 -0.00061 -0.00002 0.00070
Hg8 -0.00061 -0.00007 -0.00147
Hg9 0.00013 -0.00017 -0.00019

Cl24 moved by 0.00185 0.00308 -0.01456
Cl1 0.00074 0.00306 -0.00062
Cl2 0.00090 0.00048 -0.00179
Cl3 0.00288 0.00396 0.00587
Cl4 0.00122 0.00038 0.00424
Cl5 0.00284 0.00021 -0.00598
Cl6 -0.00083 -0.00074 -0.00099
Cl7 0.00016 -0.00026 0.00036
Cl8 -0.00283 -0.00193 -0.00089
Cl9 -0.00091 -0.00025 -0.00008
Cl10 0.00138 0.00077 0.00127
Cl11 0.00324 0.00123 0.00201
Cl12 0.00025 0.00088 -0.00039
Cl13 0.00202 0.00026 0.00078
Cl14 0.00444 0.00114 -0.00110
Cl15 0.00060 -0.00046 -0.00040
Cl16 -0.00504 -0.00065 -0.00493
Cl17 -0.00077 -0.00017 -0.00136
Cl18 -0.00074 -0.00002 -0.00250
Cl19 -0.00011 0.00026 -0.00010
Cl20 0.00113 0.00200 -0.00023
Cl21 0.00145 -0.00068 -0.00024
Cl22 0.00188 0.00036 0.00054
Cl23 -0.00044 -0.00035 0.00053
Cl24 -0.03813 -0.05518 0.03521
Cl25 -0.00072 0.00062 -0.00072
Cl26 -0.00257 -0.00025 -0.00111
Cl27 -0.00023 -0.00035 0.00036
K1 -0.00053 0.00175 -0.00299
K2 -0.00106 0.00003 0.00015
K3 0.00080 -0.00071 0.00187
K4 -0.00007 -0.00022 -0.00041
Cs1 0.00063 0.00067 0.00060
Cs2 -0.00109 -0.00012 -0.00090
Cs3 0.00014 0.00042 -0.00140
Au1 0.00025 -0.00060 -0.00011
Au2 0.03470 0.04844 -0.02233
Hg1 0.00069 0.00063 0.00013
Hg2 -0.00062 -0.00007 0.00012
Hg3 -0.00206 0.00042 0.00051
Hg4 -0.00069 0.00020 0.00094
Hg5 -0.00082 -0.00184 -0.00039
Hg6 -0.00150 -0.00193 -0.00302
Hg7 0.00025 -0.00099 -0.00235
Hg8 -0.00037 0.00001 0.00100
Hg9 -0.00045 -0.00042 0.00083

Cl25 moved by 0.01500 0.00000 0.00002
Cl1 0.00036 -0.00028 0.00054
Cl2 0.01117 0.00427 -0.00957
Cl3 -0.00142 -0.00195 0.00024
Cl4 0.00175 0.00015 0.00314
Cl5 0.00528 -0.00083 0.00232
Cl6 -0.00156 -0.00123 -0.00300
Cl7 -0.00093 -0.00001 -0.00081
Cl8 -0.00315 -0.00171 -0.00097
Cl9 -0.00034 -0.00090 -0.00079
Cl10 0.00150 0.00117 0.00189
Cl11 0.00385 0.00165 0.00213
Cl12 0.00008 0.00178 -0.00029
Cl13 0.00207 0.00026 0.00116
Cl14 0.00055 0.00006 -0.00024
Cl15 0.00609 0.00075 0.00173
Cl16 -0.00055 -0.00027 0.00029
Cl17 -0.00090 -0.00100 -0.00252
Cl18 -0.00127 -0.00001 -0.00239
Cl19 0.00013 0.00089 -0.00024
Cl20 0.00093 0.00259 0.00030
Cl21 0.00530 -0.01115 -0.00062
Cl22 0.00312 0.00016 0.00125
Cl23 -0.00805 -0.00265 -0.00475
Cl24 0.00043 0.00068 0.00106
Cl25 -0.10102 0.00364 -0.04348
Cl26 -0.00241 -0.00031 -0.00142
Cl27 -0.00110 -0.00030 -0.00011
K1 0.00194 0.00206 -0.00452
K2 -0.00013 -0.00151 -0.00007
K3 0.00333 -0.00151 -0.00003
K4 -0.00035 0.00041 -0.00084
Cs1 0.00007 0.00010 -0.00024
Cs2 -0.00061 0.00025 -0.00006
Cs3 0.00036 -0.00018 -0.00057
Au1 -0.00195 0.00297 0.00478
Au2 0.00068 0.00149 -0.00032
Hg1 0.00195 -0.00002 -0.00088
Hg2 -0.00250 -0.00138 0.00257
Hg3 -0.00232 0.00027 0.00082
Hg4 -0.00320 0.00137 0.00042
Hg5 -0.00083 -0.00126 0.00004
Hg6 -0.00264 -0.00127 -0.00147
Hg7 -0.00019 -0.00062 -0.00122
Hg8 0.08616 0.00398 0.05691
Hg9 0.00037 -0.00061 -0.00018

Cl25 moved by -0.01500 0.00000 -0.00002
Cl1 0.00073 -0.00018 -0.00013
Cl2 -0.01057 -0.00416 0.00796
Cl3 -0.00162 -0.00196 0.00000
Cl4 0.00183 0.00003 0.00272
Cl5 -0.00395 0.00099 -0.00245
Cl6 -0.00099 -0.00063 0.00299
Cl7 0.00000 -0.00031 0.00073
Cl8 -0.00232 -0.00193 0.00002
Cl9 -0.00051 -0.00095 -0.00106
Cl10 0.00162 0.00093 0.00143
Cl11 0.00341 0.00127 0.00133
Cl12 0.00025 0.00129 -0.00053
Cl13 0.00155 -0.00008 0.00024
Cl14 0.00085 0.00015 -0.00013
Cl15 -0.00461 -0.00175 -0.00186
Cl16 -0.00086 -0.00026 0.00005
Cl17 -0.00069 0.00026 -0.00006
Cl18 0.00000 -0.00007 -0.00192
Cl19 -0.00056 0.00048 -0.00017
Cl20 0.00110 0.00118 -0.00035
Cl21 -0.00281 0.01006 0.00132
Cl22 0.00074 0.00084 0.00061
Cl23 0.00764 0.00203 0.00695
Cl24 0.00049 0.00075 0.00066
Cl25 0.10448 -0.00236 0.04732
Cl26 -0.00262 -0.00043 -0.00177
Cl27 0.00106 -0.00013 0.00125
K1 -0.00152 -0.00062 0.00313
K2 -0.00205 0.00143 -0.00033
K3 -0.00142 0.00034 0.00167
K4 -0.00016 0.00028 -0.00037
Cs1 0.00113 0.00050 -0.00018
Cs2 -0.00074 0.00029 0.00019
Cs3 0.00044 -0.00011 -0.00027
Au1 0.00273 -0.00342 -0.00499
Au2 0.00091 0.00132 -0.00037
Hg1 -0.00062 0.00066 -0.00053
Hg2 0.00329 0.00157 -0.00043
Hg3 -0.00215 0.00014 -0.00111
Hg4 0.00210 -0.00073 0.00009
Hg5 -0.00071 -0.00121 -0.00021
Hg6 -0.00202 -0.00106 -0.00065
Hg7 -0.00017 -0.00040 -0.00046
Hg8 -0.09195 -0.00405 -0.06118
Hg9 -0.00069 0.00002 0.00081

Cl25 moved by -0.00055 0.01499 -0.00002
Cl1 0.00044 -0.00023 0.00043
Cl2 0.00217 -0.00045 -0.00185
Cl3 -0.00160 -0.00212 0.00023
Cl4 0.00183 0.00006 0.00296
Cl5 -0.00043 0.00050 -0.00092
Cl6 -0.00140 -0.00223 -0.00061
Cl7 -0.00045 -0.00012 -0.00009
Cl8 -0.00262 -0.00150 -0.00094
Cl9 -0.00037 -0.00088 -0.00081
Cl10 0.00151 0.00094 0.00134
Cl11 0.00386 0.00161 0.00215
Cl12 0.00021 0.00162 -0.00053
Cl13 0.00197 0.00029 0.00107
Cl14 0.00064 0.00005 -0.00010
Cl15 0.00162 -0.00049 0.00035
Cl16 -0.00071 -0.00031 0.00022
Cl17 -0.00203 0.00016 -0.00009
Cl18 -0.00096 0.00005 -0.00224
Cl19 -0.00032 0.00131 -0.00004
Cl20 0.00149 0.00294 0.00030
Cl21 -0.00295 0.00596 0.00000
Cl22 0.00145 0.00097 0.00076
Cl23 0.00146 -0.00281 0.00236
Cl24 0.00041 0.00073 0.00084
Cl25 0.00602 -0.02096 0.00084
Cl26 -0.00247 -0.00034 -0.00156
Cl27 0.00054 0.00160 0.00033
K1 0.00070 0.00190 -0.00330
K2 -0.00061 0.00920 0.00192
K3 -0.00117 0.00053 0.00184
K4 -0.00043 0.00037 -0.00080
Cs1 0.00076 0.00035 0.00024
Cs2 -0.00066 0.00009 -0.00015
Cs3 0.00038 -0.00016 -0.00043
Au1 -0.00004 0.00057 0.00182
Au2 0.00088 0.00150 -0.00036
Hg1 0.00046 -0.00019 0.00075
Hg2 0.00066 -0.00014 0.00130
Hg3 -0.00269 -0.00161 -0.00066
Hg4 0.00040 0.00075 -0.00050
Hg5 -0.00068 -0.00121 -0.00015
Hg6 -0.00254 -0.00137 -0.00138
Hg7 -0.00022 -0.00055 -0.00094
Hg8 -0.00477 0.00435 -0.00356
Hg9 0.00028 -0.00076 -0.00007

Cl25 moved by 0.00055 -0.01499 0.00002
Cl1 0.00065 -0.00023 -0.00001
Cl2 -0.00134 0.00069 0.00005
Cl3 -0.00144 -0.00179 0.00001
Cl4 0.00174 0.00012 0.00290
Cl5 0.00173 -0.00031 0.00075
Cl6 -0.00116 0.00036 0.00064
Cl7 -0.00050 -0.00020 -0.00001
Cl8 -0.00284 -0.00215 -0.00002
Cl9 -0.00048 -0.00097 -0.00105
Cl10 0.00161 0.00116 0.00197
Cl11 0.00340 0.00131 0.00132
Cl12 0.00012 0.00145 -0.00029
Cl13 0.00166 -0.00011 0.00033
Cl14 0.00076 0.00016 -0.00027
Cl15 -0.00027 -0.00057 -0.00051
Cl16 -0.00070 -0.00022 0.00012
Cl17 0.00041 -0.00089 -0.00249
Cl18 -0.00032 -0.00012 -0.00206
Cl19 -0.00012 0.00007 -0.00037
Cl20 0.00053 0.00084 -0.00036
Cl21 0.00539 -0.00716 0.00067
Cl22 0.00241 0.00004 0.00110
Cl23 -0.00196 0.00213 -0.00017
Cl24 0.00051 0.00070 0.00089
Cl25 -0.00766 0.02148 -0.00136
Cl26 -0.00256 -0.00041 -0.00163
Cl27 -0.00062 -0.00208 0.00083
K1 -0.00031 -0.00043 0.00192
K2 -0.00151 -0.00862 -0.00212
K3 0.00280 -0.00156 -0.00010
K4 -0.00008 0.00032 -0.00041
Cs1 0.00043 0.00025 -0.00065
Cs2 -0.00069 0.00044 0.00028
Cs3 0.00042 -0.00013 -0.00041
Au1 0.00079 -0.00101 -0.00203
Au2 0.00071 0.00130 -0.00032
Hg1 0.00087 0.00083 -0.00214
Hg2 0.00014 0.00032 0.00087
Hg3 -0.00174 0.00202 0.00038
Hg4 -0.00146 -0.00012 0.00104
Hg5 -0.00086 -0.00126 -0.00003
Hg6 -0.00213 -0.00096 -0.00074
Hg7 -0.00014 -0.00047 -0.00074
Hg8 0.00441 -0.00439 0.00353
Hg9 -0.00059 0.00016 0.00070

Cl25 moved by -0.00185 -0.00308 0.01456
Cl1 0.00010 -0.00013 0.00120
Cl2 -0.00140 -0.00045 -0.00199
Cl3 -0.00157 -0.00194 0.00043
Cl4 0.00198 0.00036 0.00376
Cl5 0.00277 -0.00061 0.00139
Cl6 -0.00469 -0.00257 0.00584
Cl7 -0.00085 -0.00022 0.00024
Cl8 -0.00299 -0.00190 -0.00109
Cl9 -0.00030 -0.00091 -0.00038
Cl10 0.00168 0.00102 0.00180
Cl11 0.00387 0.00163 0.00225
Cl12 -0.00014 0.00161 0.00027
Cl13 0.00243 0.00057 0.00188
Cl14 0.00084 0.00005 0.00048
Cl15 0.00160 -0.00015 -0.00033
Cl16 -0.00096 -0.00032 0.00048
Cl17 -0.00295 0.00093 -0.00052
Cl18 -0.00166 0.00020 -0.00222
Cl19 -0.00020 0.00063 -0.00018
Cl20 0.00184 0.00350 0.00010
Cl21 0.00405 -0.00549 -0.00204
Cl22 0.00201 0.00020 0.00036
Cl23 -0.00174 -0.00098 -0.00419
Cl24 0.00046 0.00051 0.00154
Cl25 -0.03185 0.00416 -0.05361
Cl26 -0.00234 -0.00022 -0.00107
Cl27 -0.00098 -0.00148 0.00012
K1 -0.00162 -0.00170 0.00824
K2 -0.00100 -0.00121 0.00069
K3 -0.00204 0.00080 0.00381
K4 -0.00056 0.00042 -0.00119
Cs1 0.00066 0.00044 0.00006
Cs2 -0.00068 0.00023 -0.00084
Cs3 0.00032 -0.00024 -0.00125
Au1 -0.00198 0.00374 0.00652
Au2 0.00071 0.00157 -0.00030
Hg1 0.00078 0.00077 -0.00073
Hg2 -0.00027 -0.00004 0.00053
Hg3 -0.00150 0.00154 0.00176
Hg4 -0.00017 -0.00024 0.00151
Hg5 -0.00024 -0.00126 -0.00177
Hg6 -0.00249 -0.00129 -0.00215
Hg7 -0.00026 -0.00082 -0.00226
Hg8 0.04056 0.00051 0.03411
Hg9 0.00076 -0.00123 -0.00128

Cl25 moved by 0.00185 0.00308 -0.01456
Cl1 0.00098 -0.00033 -0.00078
Cl2 0.00220 0.00067 0.00016
Cl3 -0.00148 -0.00197 -0.00019
Cl4 0.00160 -0.00018 0.00211
Cl5 -0.00145 0.00079 -0.00155
Cl6 0.00225 0.00074 -0.00605
Cl7 -0.00012 -0.00011 -0.00034
Cl8 -0.00247 -0.00175 0.00014
Cl9 -0.00056 -0.00094 -0.00148
Cl10 0.00144 0.00107 0.00152
Cl11 0.00339 0.00130 0.00120
Cl12 0.00046 0.00147 -0.00109
Cl13 0.00119 -0.00039 -0.00048
Cl14 0.00055 0.00016 -0.00084
Cl15 -0.00027 -0.00091 0.00015
Cl16 -0.00045 -0.00021 -0.00014
Cl17 0.00130 -0.00164 -0.00207
Cl18 0.00040 -0.00028 -0.00208
Cl19 -0.00023 0.00074 -0.00024
Cl20 0.00018 0.00026 -0.00015
Cl21 -0.00152 0.00422 0.00275
Cl22 0.00184 0.00081 0.00149
Cl23 0.00119 0.00030 0.00643
Cl24 0.00046 0.00092 0.00019
Cl25 0.03198 -0.00250 0.05335
Cl26 -0.00269 -0.00053 -0.00211
Cl27 0.00091 0.00102 0.00101
K1 0.00189 0.00295 -0.00894
K2 -0.00119 0.00111 -0.00107
K3 0.00368 -0.00186 -0.00204
K4 0.00005 0.00027 -0.00002
Cs1 0.00053 0.00016 -0.00049
Cs2 -0.00067 0.00031 0.00097
Cs3 0.00048 -0.00005 0.00042
Au1 0.00274 -0.00428 -0.00686
Au2 0.00087 0.00123 -0.00039
Hg1 0.00055 -0.00013 -0.00069
Hg2 0.00106 0.00022 0.00166
Hg3 -0.00295 -0.00112 -0.00203
Hg4 -0.00088 0.00087 -0.00093
Hg5 -0.00130 -0.00121 0.00160
Hg6 -0.00218 -0.00104 0.00003
Hg7 -0.00011 -0.00020 0.00057
Hg8 -0.04258 -0.00063 -0.03463
Hg9 -0.00109 0.00064 0.00191

Cl26 moved by 0.01500 0.00000 0.00002
Cl1 0.00596 -0.01215 0.00024
Cl2 0.00025 0.00004 -0.00063
Cl3 -0.00239 -0.00265 -0.00054
Cl4 -0.00515 -0.00138 -0.00287
Cl5 0.00084 0.00026 0.00050
Cl6 -0.00096 -0.00061 -0.00013
Cl7 -0.00096 -0.00026 -0.00058
Cl8 -0.00282 -0.00196 -0.00092
Cl9 -0.00084 -0.00067 -0.00160
Cl10 0.00380 0.00073 0.00294
Cl11 0.00359 0.00152 0.00190
Cl12 0.01047 0.00441 -0.00830
Cl13 0.00715 0.00107 0.00229
Cl14 0.00225 -0.00023 -0.00001
Cl15 0.00067 -0.00053 0.00002
Cl16 -0.00239 0.00031 -0.00043
Cl17 -0.00066 -0.00041 -0.00107
Cl18 -0.00063 -0.00094 -0.00350
Cl19 -0.00026 0.00074 -0.00015
Cl20 0.00149 0.00216 0.00021
Cl21 0.00129 -0.00054 0.00054
Cl22 0.00190 0.00054 0.00109
Cl23 -0.00023 -0.00024 0.00141
Cl24 0.00039 0.00093 0.00095
Cl25 -0.00042 0.00065 0.00023
Cl26 -0.11379 -0.00459 -0.05640
Cl27 0.00007 -0.00021 0.00068
K1 0.00001 0.00071 -0.00092
K2 -0.00114 -0.00007 -0.00030
K3 0.00084 -0.00047 0.00072
K4 0.00032 -0.00028 -0.00035
Cs1 0.00204 0.00130 -0.00196
Cs2 -0.00129 0.00020 0.00002
Cs3 0.00802 -0.00530 -0.00425
Au1 -0.00003 -0.00053 0.00007
Au2 -0.00005 0.00385 0.00243
Hg1 -0.00147 -0.00006 0.00015
Hg2 0.00111 -0.00015 0.00075
Hg3 -0.00226 0.00020 -0.00047
Hg4 -0.00061 0.00028 0.00007
Hg5 -0.00085 -0.00100 0.00072
Hg6 -0.00099 -0.00130 -0.00098
Hg7 0.09129 0.01550 0.06820
Hg8 -0.00057 -0.00013 -0.00071
Hg9 -0.00295 0.00128 0.00092

Cl26 moved by -0.01500 0.00000 -0.00002
Cl1 -0.00489 0.01184 0.00014
Cl2 0.00053 0.00016 -0.00112
Cl3 -0.00066 -0.00127 0.00077
Cl4 0.00870 0.00156 0.00863
Cl5 0.00043 -0.00005 -0.00067
Cl6 -0.00158 -0.00125 0.00014
Cl7 0.00000 -0.00007 0.00048
Cl8 -0.00264 -0.00168 -0.00003
Cl9 -0.00002 -0.00117 -0.00026
Cl10 -0.00066 0.00133 0.00040
Cl11 0.00367 0.00140 0.00156
Cl12 -0.01030 -0.00141 0.00759
Cl13 -0.00337 -0.00084 -0.00087
Cl14 -0.00085 0.00044 -0.00036
Cl15 0.00067 -0.00053 -0.00018
Cl16 0.00099 -0.00082 0.00077
Cl17 -0.00095 -0.00033 -0.00153
Cl18 -0.00061 0.00087 -0.00079
Cl19 -0.00018 0.00063 -0.00026
Cl20 0.00054 0.00162 -0.00025
Cl21 0.00121 -0.00067 0.00016
Cl22 0.00195 0.00046 0.00077
Cl23 -0.00017 -0.00041 0.00087
Cl24 0.00053 0.00049 0.00077
Cl25 -0.00063 0.00056 -0.00018
Cl26 0.11323 0.00486 0.05763
Cl27 -0.00013 -0.00023 0.00046
K1 0.00036 0.00074 -0.00045
K2 -0.00106 0.00002 -0.00009
K3 0.00076 -0.00058 0.00103
K4 -0.00082 0.00094 -0.00086
Cs1 -0.00083 -0.00070 0.00155
Cs2 -0.00006 0.00033 0.00011
Cs3 -0.00687 0.00474 0.00324
Au1 0.00081 0.00005 -0.00032
Au2 0.00164 -0.00103 -0.00310
Hg1 0.00279 0.00069 -0.00158
Hg2 -0.00029 0.00034 0.00142
Hg3 -0.00219 0.00022 0.00018
Hg4 -0.00044 0.00035 0.00047
Hg5 -0.00071 -0.00147 -0.00089
Hg6 -0.00366 -0.00102 -0.00115
Hg7 -0.09643 -0.01736 -0.07415
Hg8 -0.00040 0.00007 0.00025
Hg9 0.00258 -0.00185 -0.00030

Cl26 moved by -0.00055 0.01499 -0.00002
Cl1 -0.00485 0.00640 -0.00142
Cl2 0.00028 0.00006 -0.00065
Cl3 -0.00180 -0.00268 0.00023
Cl4 0.00196 -0.00321 0.00286
Cl5 0.00077 0.00028 0.00035
Cl6 -0.00118 -0.00065 -0.00004
Cl7 -0.00062 -0.00002 -0.00003
Cl8 -0.00277 -0.00198 -0.00059
Cl9 -0.00033 -0.00032 -0.00149
Cl10 0.00154 0.00118 0.00144
Cl11 0.00356 0.00133 0.00146
Cl12 0.00280 0.00108 -0.00233
Cl13 0.00295 0.00019 0.00109
Cl14 0.00036 0.00058 -0.00024
Cl15 0.00069 -0.00052 -0.00006
Cl16 0.00084 0.00628 -0.00079
Cl17 -0.00078 -0.00043 -0.00118
Cl18 -0.00197 0.00064 -0.00097
Cl19 -0.00016 0.00078 -0.00035
Cl20 0.00111 0.00186 0.00012
Cl21 0.00122 -0.00056 0.00039
Cl22 0.00195 0.00046 0.00098
Cl23 -0.00024 -0.00017 0.00142
Cl24 0.00071 0.00136 0.00090
Cl25 -0.00046 0.00064 0.00019
Cl26 -0.00331 -0.03280 -0.01178
Cl27 0.00002 -0.00019 0.00062
K1 0.00006 0.00070 -0.00088
K2 -0.00110 -0.00002 -0.00019
K3 0.00080 -0.00060 0.00057
K4 0.00130 0.00958 0.00246
Cs1 0.00110 0.00140 -0.00129
Cs2 -0.00057 0.00030 0.00049
Cs3 -0.00645 0.00379 0.00309
Au1 0.00025 -0.00038 -0.00006
Au2 0.00022 0.00232 0.00101
Hg1 0.00037 0.00052 -0.00035
Hg2 0.00071 -0.00027 0.00075
Hg3 -0.00225 0.00018 -0.00029
Hg4 -0.00052 0.00036 0.00011
Hg5 -0.00177 -0.00279 -0.00069
Hg6 -0.00236 -0.00137 0.00050
Hg7 0.00765 0.00619 0.00551
Hg8 -0.00049 -0.00017 -0.00058
Hg9 0.00075 0.00068 -0.00032

Cl26 moved by 0.00055 -0.01499 0.00002
Cl1 0.00584 -0.00685 0.00176
Cl2 0.00050 0.00014 -0.00110
Cl3 -0.00125 -0.00123 0.00002
Cl4 0.00151 0.00337 0.00290
Cl5 0.00050 -0.00007 -0.00053
Cl6 -0.00136 -0.00121 0.00006
Cl7 -0.00033 -0.00030 -0.00006
Cl8 -0.00270 -0.00167 -0.00036
Cl9 -0.00053 -0.00152 -0.00039
Cl10 0.00159 0.00091 0.00188
Cl11 0.00369 0.00159 0.00200
Cl12 -0.00242 0.00202 0.00146
Cl13 0.00070 0.00000 0.00031
Cl14 0.00103 -0.00036 -0.00013
Cl15 0.00064 -0.00054 -0.00010
Cl16 -0.00231 -0.00707 0.00116
Cl17 -0.00084 -0.00030 -0.00141
Cl18 0.00068 -0.00072 -0.00332
Cl19 -0.00027 0.00060 -0.00007
Cl20 0.00092 0.00192 -0.00017
Cl21 0.00128 -0.00065 0.00031
Cl22 0.00190 0.00054 0.00088
Cl23 -0.00016 -0.00047 0.00087
Cl24 0.00021 0.00008 0.00082
Cl25 -0.00058 0.00056 -0.00015
Cl26 -0.00244 0.03146 0.00798
Cl27 -0.00007 -0.00025 0.00052
K1 0.00031 0.00074 -0.00050
K2 -0.00110 -0.00003 -0.00020
K3 0.00080 -0.00044 0.00118
K4 -0.00168 -0.00834 -0.00343
Cs1 0.00009 -0.00080 0.00090
Cs2 -0.00078 0.00023 -0.00036
Cs3 0.00743 -0.00411 -0.00400
Au1 0.00052 -0.00010 -0.00019
Au2 0.00136 0.00050 -0.00167
Hg1 0.00095 0.00012 -0.00104
Hg2 0.00011 0.00046 0.00141
Hg3 -0.00220 0.00024 0.00000
Hg4 -0.00054 0.00026 0.00043
Hg5 0.00025 0.00031 0.00052
Hg6 -0.00229 -0.00095 -0.00260
Hg7 -0.00740 -0.00696 -0.00666
Hg8 -0.00049 0.00011 0.00012
Hg9 -0.00108 -0.00126 0.00096

Cl26 moved by -0.00185 -0.00308 0.01456
Cl1 0.00451 -0.00653 -0.00181
Cl2 0.00001 -0.00002 -0.00003
Cl3 -0.00275 -0.00218 0.00257
Cl4 0.00124 0.00000 -0.00218
Cl5 0.00097 0.00036 0.00093
Cl6 -0.00126 -0.00087 -0.00006
Cl7 -0.00085 -0.00008 -0.00002
Cl8 -0.00286 -0.00180 -0.00023
Cl9 -0.00071 -0.00133 -0.00128
Cl10 0.00247 0.00055 0.00229
Cl11 0.00376 0.00143 0.00195
Cl12 -0.00129 0.00099 -0.00172
Cl13 0.00268 0.00028 0.00044
Cl14 0.00096 0.00007 -0.00063
Cl15 0.00086 -0.00056 0.00061
Cl16 -0.00186 -0.00274 -0.00047
Cl17 -0.00087 -0.00042 -0.00089
Cl18 -0.00272 0.00120 -0.00154
Cl19 -0.00051 0.00082 0.00039
Cl20 0.00119 0.00205 0.00010
Cl21 0.00115 -0.00062 0.00111
Cl22 0.00220 0.00068 0.00153
Cl23 0.00003 -0.00040 0.00159
Cl24 0.00087 0.00130 0.00057
Cl25 -0.00038 0.00063 0.00051
Cl26 -0.04209 -0.00460 -0.04868
Cl27 0.00011 -0.00015 0.00093
K1 -0.00005 0.00071 -0.00126
K2 -0.00114 -0.00002 -0.00079
K3 0.00082 -0.00054 0.00016
K4 -0.00012 -0.00004 0.00004
Cs1 -0.00016 -0.00067 0.00154
Cs2 -0.00079 0.00033 0.00015
Cs3 -0.00447 0.00334 0.00295
Au1 0.00028 -0.00036 0.00000
Au2 -0.00054 0.00361 0.00270
Hg1 0.00037 0.00015 -0.00124
Hg2 0.00103 -0.00045 -0.00011
Hg3 -0.00243 0.00009 -0.00120
Hg4 -0.00045 0.00033 -0.00112
Hg5 -0.00017 -0.00001 0.00164
Hg6 -0.00225 -0.00046 -0.00153
Hg7 0.04578 0.00675 0.04140
Hg8 -0.00063 -0.00001 -0.00133
Hg9 0.00006 -0.00082 0.00203

Cl26 moved by 0.00185 0.00308 -0.01456
Cl1 -0.00341 0.00604 0.00224
Cl2 0.00076 0.00022 -0.00172
Cl3 -0.00028 -0.00174 -0.00240
Cl4 0.00216 0.00013 0.00798
Cl5 0.00030 -0.00015 -0.00111
Cl6 -0.00128 -0.00098 0.00008
Cl7 -0.00011 -0.00024 -0.00007
Cl8 -0.00261 -0.00185 -0.00073
Cl9 -0.00014 -0.00051 -0.00058
Cl10 0.00068 0.00153 0.00105
Cl11 0.00350 0.00149 0.00152
Cl12 0.00164 0.00210 0.00082
Cl13 0.00093 -0.00010 0.00093
Cl14 0.00044 0.00014 0.00026
Cl15 0.00047 -0.00050 -0.00076
Cl16 0.00044 0.00219 0.00079
Cl17 -0.00074 -0.00032 -0.00170
Cl18 0.00141 -0.00126 -0.00276
Cl19 0.00007 0.00056 -0.00080
Cl20 0.00085 0.00173 -0.00014
Cl21 0.00136 -0.00059 -0.00040
Cl22 0.00166 0.00032 0.00034
Cl23 -0.00043 -0.00025 0.00069
Cl24 0.00005 0.00013 0.00115
Cl25 -0.00067 0.00057 -0.00047
Cl26 0.03849 0.00439 0.04554
Cl27 -0.00017 -0.00029 0.00022
K1 0.00042 0.00073 -0.00012
K2 -0.00106 -0.00003 0.00040
K3 0.00079 -0.00050 0.00159
K4 -0.00040 0.00066 -0.00125
Cs1 0.00129 0.00116 -0.00175
Cs2 -0.00056 0.00020 -0.00003
Cs3 0.00531 -0.00366 -0.00374
Au1 0.00050 -0.00013 -0.00025
Au2 0.00213 -0.00081 -0.00339
Hg1 0.00093 0.00048 -0.00016
Hg2 -0.00021 0.00064 0.00227
Hg3 -0.00202 0.00033 0.00090
Hg4 -0.00061 0.00029 0.00165
Hg5 -0.00137 -0.00246 -0.00180
Hg6 -0.00241 -0.00187 -0.00060
Hg7 -0.04740 -0.00802 -0.04321
Hg8 -0.00035 -0.00004 0.00086
Hg9 -0.00038 0.00023 -0.00135

Cl27 moved by 0.01500 0.00000 0.00002
Cl1 0.00052 -0.00020 0.00046
Cl2 0.00400 -0.00755 -0.00173
Cl3 -0.00115 -0.00173 0.00000
Cl4 0.00172 0.00015 0.00312
Cl5 0.00641 0.00137 0.00173
Cl6 -0.00129 -0.00101 0.00000
Cl7 -0.00055 -0.00080 -0.00101
Cl8 -0.00267 -0.00208 -0.00120
Cl9 -0.00052 -0.00102 -0.00139
Cl10 0.00147 0.00103 0.00186
Cl11 0.00616 0.00107 0.00361
Cl12 0.00015 0.00157 -0.00030
Cl13 0.00180 0.00011 0.00085
Cl14 0.00065 0.00011 -0.00009
Cl15 0.00192 -0.00067 0.00031
Cl16 -0.00059 -0.00027 0.00034
Cl17 -0.00223 -0.00031 -0.00200
Cl18 -0.00035 0.00001 -0.00189
Cl19 0.00706 0.00306 -0.00689
Cl20 0.00069 0.00177 0.00048
Cl21 -0.00013 0.00391 0.00244
Cl22 -0.00438 0.00079 -0.00255
Cl23 0.00007 -0.00011 0.00166
Cl24 0.00081 0.00093 0.00117
Cl25 -0.00161 0.00114 -0.00097
Cl26 -0.00242 -0.00032 -0.00142
Cl27 -0.12893 -0.00219 -0.06252
K1 0.00072 -0.00043 -0.00087
K2 0.00111 -0.00388 -0.00116
K3 -0.00012 -0.00062 0.00107
K4 -0.00026 0.00031 -0.00079
Cs1 0.00038 0.00016 -0.00064
Cs2 0.00044 0.00071 -0.00089
Cs3 0.00041 -0.00013 -0.00052
Au1 0.00053 -0.00018 -0.00003
Au2 0.00042 0.00116 -0.00016
Hg1 0.00152 0.00060 -0.00068
Hg2 -0.00200 0.00182 0.00163
Hg3 0.11528 0.00627 0.07078
Hg4 -0.00042 0.00023 0.00080
Hg5 -0.00078 -0.00125 -0.00042
Hg6 -0.00447 -0.00174 -0.00041
Hg7 -0.00027 -0.00059 -0.00122
Hg8 0.00114 -0.00080 -0.00059
Hg9 -0.00023 -0.00039 0.00005

Cl27 moved by -0.01500 0.00000 -0.00002
Cl1 0.00057 -0.00026 -0.00005
Cl2 -0.00323 0.00783 -0.00003
Cl3 -0.00189 -0.00218 0.00024
Cl4 0.00185 0.00003 0.00274
Cl5 -0.00496 -0.00109 -0.00186
Cl6 -0.00126 -0.00085 0.00002
Cl7 -0.00039 0.00048 0.00094
Cl8 -0.00281 -0.00157 0.00023
Cl9 -0.00033 -0.00083 -0.00047
Cl10 0.00165 0.00107 0.00146
Cl11 0.00112 0.00182 -0.00011
Cl12 0.00018 0.00151 -0.00052
Cl13 0.00182 0.00008 0.00054
Cl14 0.00075 0.00010 -0.00028
Cl15 -0.00058 -0.00039 -0.00047
Cl16 -0.00082 -0.00027 0.00000
Cl17 0.00062 -0.00042 -0.00059
Cl18 -0.00092 -0.00008 -0.00242
Cl19 -0.00759 -0.00174 0.00656
Cl20 0.00134 0.00200 -0.00053
Cl21 0.00264 -0.00512 -0.00174
Cl22 0.00812 0.00020 0.00424
Cl23 -0.00047 -0.00053 0.00063
Cl24 0.00011 0.00050 0.00056
Cl25 0.00055 0.00006 0.00102
Cl26 -0.00261 -0.00042 -0.00176
Cl27 0.13546 0.00244 0.06844
K1 -0.00033 0.00182 -0.00052
K2 -0.00326 0.00369 0.00074
K3 0.00171 -0.00043 0.00069
K4 -0.00025 0.00038 -0.00042
Cs1 0.00081 0.00044 0.00022
Cs2 -0.00178 -0.00018 0.00103
Cs3 0.00040 -0.00016 -0.00031
Au1 0.00025 -0.00030 -0.00022
Au2 0.00116 0.00164 -0.00053
Hg1 -0.00018 0.00004 -0.00072
Hg2 0.00277 -0.00161 0.00053
Hg3 -0.12631 -0.00641 -0.07579
Hg4 -0.00065 0.00038 -0.00026
Hg5 -0.00076 -0.00122 0.00025
Hg6 -0.00020 -0.00059 -0.00172
Hg7 -0.00009 -0.00042 -0.00046
Hg8 -0.00212 0.00074 0.00013
Hg9 -0.00008 -0.00020 0.00059

Cl27 moved by -0.00055 0.01499 -0.00002
Cl1 0.00056 -0.00018 0.00017
Cl2 -0.00264 0.00474 -0.00134
Cl3 -0.00149 -0.00170 0.00010
Cl4 0.00181 0.00023 0.00319
Cl5 0.00177 0.00029 0.00032
Cl6 -0.00125 -0.00086 -0.00005
Cl7 -0.00148 0.00015 0.00073
Cl8 -0.00289 -0.00185 -0.00011
Cl9 -0.00050 -0.00106 -0.00105
Cl10 0.00159 0.00110 0.00191
Cl11 0.00313 0.00154 0.00114
Cl12 0.00008 0.00154 -0.00021
Cl13 0.00182 0.00010 0.00067
Cl14 0.00069 0.00007 -0.00016
Cl15 0.00016 -0.00015 -0.00026
Cl16 -0.00067 -0.00027 0.00021
Cl17 0.00005 0.00194 -0.00175
Cl18 -0.00057 -0.00007 -0.00207
Cl19 0.00142 0.00020 -0.00145
Cl20 0.00102 0.00176 -0.00014
Cl21 0.00164 0.00356 0.00276
Cl22 0.00154 -0.00357 0.00030
Cl23 0.00000 0.00002 0.00116
Cl24 0.00057 0.00065 0.00099
Cl25 -0.00056 0.00243 -0.00087
Cl26 -0.00251 -0.00034 -0.00152
Cl27 0.00207 -0.03295 -0.01020
K1 0.00073 0.00887 0.00303
K2 -0.00609 0.00956 0.00310
K3 0.00082 -0.00048 0.00120
K4 -0.00024 0.00033 -0.00061
Cs1 0.00046 0.00031 -0.00037
Cs2 -0.00064 0.00082 0.00027
Cs3 0.00042 -0.00021 -0.00062
Au1 0.00042 -0.00028 -0.00005
Au2 0.00068 0.00131 -0.00029
Hg1 0.00080 0.00028 -0.00134
Hg2 0.00119 0.00095 0.00072
Hg3 0.00124 0.00750 0.00302
Hg4 -0.00142 -0.00120 0.00024
Hg5 -0.00077 -0.00123 -0.00019
Hg6 -0.00236 -0.00089 -0.00069
Hg7 -0.00021 -0.00061 -0.00105
Hg8 -0.00016 -0.00209 0.00092
Hg9 -0.00022 -0.00025 0.00027

Cl27 moved by 0.00055 -0.01499 0.00002
Cl1 0.00053 -0.00027 0.00025
Cl2 0.00337 -0.00454 -0.00044
Cl3 -0.00156 -0.00221 0.00014
Cl4 0.00177 -0.00004 0.00268
Cl5 -0.00047 -0.00008 -0.00050
Cl6 -0.00129 -0.00100 0.00006
Cl7 0.00051 -0.00048 -0.00081
Cl8 -0.00258 -0.00179 -0.00084
Cl9 -0.00036 -0.00079 -0.00081
Cl10 0.00153 0.00099 0.00141
Cl11 0.00414 0.00138 0.00232
Cl12 0.00024 0.00154 -0.00061
Cl13 0.00180 0.00008 0.00072
Cl14 0.00070 0.00014 -0.00020
Cl15 0.00119 -0.00090 0.00010
Cl16 -0.00074 -0.00027 0.00013
Cl17 -0.00169 -0.00274 -0.00083
Cl18 -0.00069 -0.00001 -0.00223
Cl19 -0.00181 0.00120 0.00099
Cl20 0.00101 0.00201 0.00010
Cl21 0.00084 -0.00476 -0.00208
Cl22 0.00221 0.00458 0.00148
Cl23 -0.00040 -0.00066 0.00112
Cl24 0.00036 0.00078 0.00074
Cl25 -0.00048 -0.00119 0.00088
Cl26 -0.00252 -0.00040 -0.00167
Cl27 -0.00327 0.03245 0.01083
K1 -0.00028 -0.00696 -0.00413
K2 0.00425 -0.01011 -0.00368
K3 0.00078 -0.00056 0.00056
K4 -0.00027 0.00036 -0.00060
Cs1 0.00073 0.00029 -0.00006
Cs2 -0.00071 -0.00029 -0.00013
Cs3 0.00039 -0.00008 -0.00021
Au1 0.00037 -0.00020 -0.00020
Au2 0.00090 0.00150 -0.00039
Hg1 0.00052 0.00036 -0.00006
Hg2 -0.00039 -0.00074 0.00145
Hg3 -0.00488 -0.00699 -0.00276
Hg4 0.00037 0.00182 0.00031
Hg5 -0.00077 -0.00124 0.00002
Hg6 -0.00231 -0.00144 -0.00142
Hg7 -0.00015 -0.00040 -0.00063
Hg8 -0.00080 0.00202 -0.00137
Hg9 -0.00010 -0.00034 0.00036

Cl27 moved by -0.00185 -0.00308 0.01456
Cl1 0.00042 -0.00026 0.00086
Cl2 0.00242 -0.00276 -0.00271
Cl3 -0.00145 -0.00194 0.00010
Cl4 0.00191 0.00010 0.00330
Cl5 0.00144 0.00029 -0.00021
Cl6 -0.00145 -0.00103 0.00022
Cl7 -0.00214 0.00068 0.00053
Cl8 -0.00274 -0.00133 0.00019
Cl9 -0.00048 -0.00089 -0.00067
Cl10 0.00164 0.00113 0.00207
Cl11 0.00462 0.00094 0.00264
Cl12 -0.00008 0.00156 0.00025
Cl13 0.00190 0.00013 0.00130
Cl14 0.00080 0.00018 0.00016
Cl15 0.00078 -0.00066 -0.00043
Cl16 -0.00061 -0.00023 0.00043
Cl17 -0.00170 -0.00161 -0.00187
Cl18 -0.00057 -0.00001 -0.00179
Cl19 -0.00157 0.00005 -0.00072
Cl20 0.00079 0.00158 0.00098
Cl21 0.00142 0.00332 0.00138
Cl22 0.00321 0.00129 -0.00335
Cl23 0.00010 -0.00013 0.00142
Cl24 0.00057 0.00082 0.00106
Cl25 -0.00103 -0.00010 -0.00026
Cl26 -0.00242 -0.00033 -0.00125
Cl27 -0.04621 -0.00570 -0.03818
K1 0.00035 0.00178 0.00044
K2 -0.00213 0.00252 0.00135
K3 0.00078 -0.00023 0.00109
K4 -0.00035 0.00036 -0.00119
Cs1 0.00050 0.00014 -0.00073
Cs2 -0.00072 0.00055 -0.00078
Cs3 0.00041 -0.00023 -0.00099
Au1 0.00063 0.00019 -0.00024
Au2 0.00069 0.00131 -0.00023
Hg1 0.00071 -0.00010 -0.00174
Hg2 0.00067 -0.00025 0.00227
Hg3 0.04337 0.00190 0.03817
Hg4 -0.00022 0.00113 0.00222
Hg5 -0.00084 -0.00142 -0.00078
Hg6 -0.00253 -0.00140 -0.00165
Hg7 -0.00028 -0.00050 -0.00166
Hg8 -0.00047 -0.00052 -0.00036
Hg9 -0.00013 -0.00034 -0.00064

Cl27 moved by 0.00185 0.00308 -0.01456
Cl1 0.00067 -0.00020 -0.00045
Cl2 -0.00162 0.00292 0.00095
Cl3 -0.00159 -0.00197 0.00014
Cl4 0.00167 0.00008 0.00257
Cl5 -0.00017 -0.00008 0.00002
Cl6 -0.00109 -0.00083 -0.00020
Cl7 0.00115 -0.00099 -0.00061
Cl8 -0.00271 -0.00232 -0.00115
Cl9 -0.00038 -0.00096 -0.00119
Cl10 0.00148 0.00096 0.00124
Cl11 0.00267 0.00196 0.00084
Cl12 0.00040 0.00151 -0.00107
Cl13 0.00172 0.00005 0.00010
Cl14 0.00060 0.00004 -0.00053
Cl15 0.00056 -0.00040 0.00027
Cl16 -0.00080 -0.00030 -0.00009
Cl17 0.00008 0.00086 -0.00073
Cl18 -0.00069 -0.00007 -0.00251
Cl19 0.00115 0.00133 0.00026
Cl20 0.00124 0.00220 -0.00104
Cl21 0.00108 -0.00451 -0.00066
Cl22 0.00046 -0.00030 0.00516
Cl23 -0.00050 -0.00051 0.00087
Cl24 0.00036 0.00061 0.00067
Cl25 -0.00001 0.00132 0.00030
Cl26 -0.00261 -0.00042 -0.00194
Cl27 0.04719 0.00550 0.03907
K1 0.00004 -0.00037 -0.00184
K2 -0.00009 -0.00251 -0.00169
K3 0.00082 -0.00081 0.00065
K4 -0.00016 0.00032 -0.00002
Cs1 0.00069 0.00046 0.00031
Cs2 -0.00065 -0.00004 0.00097
Cs3 0.00039 -0.00006 0.00015
Au1 0.00015 -0.00067 -0.00001
Au2 0.00090 0.00149 -0.00045
Hg1 0.00062 0.00074 0.00034
Hg2 0.00014 0.00045 -0.00008
Hg3 -0.04867 -0.00167 -0.03825
Hg4 -0.00083 -0.00050 -0.00167
Hg5 -0.00070 -0.00106 0.00060
Hg6 -0.00214 -0.00093 -0.00046
Hg7 -0.00009 -0.00052 -0.00002
Hg8 -0.00050 0.00046 -0.00011
Hg9 -0.00019 -0.00025 0.00127

K1 moved by 0.01500 0.00000 0.00002
Cl1 0.00069 0.00003 0.00009
Cl2 -0.00069 -0.00017 -0.00198
Cl3 -0.00250 -0.00240 0.00021
Cl4 0.00299 -0.00039 0.00270
Cl5 0.00421 -0.00286 -0.00370
Cl6 -0.00125 -0.00094 -0.00001
Cl7 0.00727 0.00403 -0.00707
Cl8 -0.00268 -0.00181 -0.00052
Cl9 -0.00083 -0.00104 -0.00091
Cl10 0.00155 0.00102 0.00157
Cl11 0.00350 0.00124 0.00152
Cl12 0.00022 0.00149 -0.00044
Cl13 0.00184 0.00011 0.00072
Cl14 0.00100 0.00016 -0.00011
Cl15 -0.00023 -0.00059 -0.00010
Cl16 -0.00082 -0.00022 -0.00013
Cl17 0.00082 -0.00405 -0.00130
Cl18 -0.00068 -0.00004 -0.00225
Cl19 -0.00107 0.00091 -0.00001
Cl20 0.00109 0.00196 -0.00010
Cl21 0.00155 -0.00077 -0.00020
Cl22 0.00150 0.00031 0.00074
Cl23 -0.00034 -0.00032 0.00064
Cl24 0.00137 -0.00013 0.00151
Cl25 0.00119 0.00116 -0.00143
Cl26 -0.00269 -0.00050 -0.00189
Cl27 0.00050 0.00033 0.00092
K1 -0.02352 0.00213 0.00751
K2 -0.00179 0.00042 -0.00050
K3 0.00142 -0.00038 0.00044
K4 -0.00021 0.00036 -0.00048
Cs1 0.00065 0.00031 -0.00001
Cs2 -0.00113 0.00054 -0.00057
Cs3 0.00090 -0.00038 -0.00088
Au1 0.00028 -0.00025 -0.00008
Au2 0.00328 0.00243 0.00112
Hg1 0.00050 0.00035 -0.00049
Hg2 0.00783 0.00073 0.00292
Hg3 -0.00179 0.00168 0.00070
Hg4 0.00198 -0.00093 0.00107
Hg5 -0.00123 -0.00132 0.00063
Hg6 -0.00140 -0.00147 -0.00091
Hg7 -0.00095 -0.00006 -0.00052
Hg8 -0.00205 -0.00035 0.00113
Hg9 -0.00024 -0.00031 0.00046

K1 moved by -0.01500 0.00000 -0.00002
Cl1 0.00040 -0.00049 0.00032
Cl2 0.00140 0.00037 0.00021
Cl3 -0.00054 -0.00151 0.00002
Cl4 0.00061 0.00056 0.00315
Cl5 -0.00257 0.00288 0.00336
Cl6 -0.00128 -0.00092 0.00002
Cl7 -0.00876 -0.00460 0.00735
Cl8 -0.00279 -0.00184 -0.00043
Cl9 -0.00002 -0.00081 -0.00095
Cl10 0.00157 0.00108 0.00174
Cl11 0.00377 0.00168 0.00194
Cl12 0.00011 0.00158 -0.00038
Cl13 0.00177 0.00007 0.00068
Cl14 0.00039 0.00006 -0.00026
Cl15 0.00156 -0.00047 -0.00005
Cl16 -0.00059 -0.00031 0.00047
Cl17 -0.00249 0.00344 -0.00132
Cl18 -0.00058 -0.00004 -0.00206
Cl19 0.00063 0.00047 -0.00040
Cl20 0.00093 0.00182 0.00005
Cl21 0.00096 -0.00044 0.00090
Cl22 0.00235 0.00070 0.00113
Cl23 -0.00007 -0.00032 0.00165
Cl24 -0.00040 0.00152 0.00027
Cl25 -0.00227 0.00003 0.00149
Cl26 -0.00234 -0.00024 -0.00130
Cl27 -0.00055 -0.00073 0.00024
K1 0.02408 -0.00034 -0.00919
K2 -0.00042 -0.00047 0.00012
K3 0.00018 -0.00066 0.00131
K4 -0.00030 0.00033 -0.00073
Cs1 0.00055 0.00029 -0.00041
Cs2 -0.00021 -0.00001 0.00069
Cs3 -0.00010 0.00009 0.00005
Au1 0.00050 -0.00022 -0.00017
Au2 -0.00163 0.00037 -0.00174
Hg1 0.00082 0.00029 -0.00091
Hg2 -0.00702 -0.00057 -0.00075
Hg3 -0.00264 -0.00128 -0.00099
Hg4 -0.00302 0.00157 -0.00053
Hg5 -0.00031 -0.00115 -0.00080
Hg6 -0.00327 -0.00086 -0.00120
Hg7 0.00057 -0.00095 -0.00116
Hg8 0.00110 0.00029 -0.00159
Hg9 -0.00008 -0.00028 0.00018

K1 moved by -0.00055 0.01499 -0.00002
Cl1 0.00059 -0.00083 0.00006
Cl2 0.00076 0.00240 -0.00140
Cl3 -0.00130 -0.00128 -0.00017
Cl4 -0.00005 0.00189 0.00513
Cl5 -0.00117 0.00173 0.00192
Cl6 -0.00133 -0.00093 0.00016
Cl7 0.00268 0.00128 -0.00294
Cl8 -0.00283 -0.00205 -0.00065
Cl9 -0.00048 -0.00107 -0.00087
Cl10 0.00160 0.00108 0.00170
Cl11 0.00298 0.00028 0.00096
Cl12 0.00036 0.00168 -0.00097
Cl13 0.00187 0.00003 0.00068
Cl14 0.00068 0.00008 -0.00002
Cl15 0.00038 -0.00056 0.00005
Cl16 -0.00064 -0.00027 0.00035
Cl17 -0.00278 0.00738 -0.00075
Cl18 -0.00074 -0.00006 -0.00226
Cl19 -0.00035 -0.00138 -0.00002
Cl20 0.00111 0.00205 -0.00020
Cl21 0.00112 -0.00180 0.00080
Cl22 0.00165 0.00049 0.00076
Cl23 -0.00023 -0.00034 0.00099
Cl24 0.00045 0.00248 0.00022
Cl25 0.00075 0.00179 -0.00191
Cl26 -0.00252 -0.00039 -0.00159
Cl27 -0.00121 0.00738 0.00305
K1 0.00246 -0.02490 -0.00055
K2 -0.00099 0.00242 -0.00123
K3 0.00091 -0.00100 0.00119
K4 -0.00024 0.00041 -0.00060
Cs1 0.00061 0.00040 -0.00015
Cs2 -0.00055 0.00215 -0.00042
Cs3 0.00021 -0.00049 -0.00045
Au1 0.00024 -0.00031 -0.00010
Au2 0.00015 0.00003 0.00029
Hg1 0.00072 0.00045 -0.00057
Hg2 0.00002 0.00036 0.00105
Hg3 0.00118 0.00082 0.00140
Hg4 -0.00319 0.00082 -0.00151
Hg5 -0.00064 -0.00124 -0.00069
Hg6 -0.00175 -0.00041 -0.00078
Hg7 0.00125 -0.00031 0.00023
Hg8 -0.00160 -0.00015 -0.00065
Hg9 -0.00014 -0.00017 0.00044

K1 moved by 0.00055 -0.01499 0.00002
Cl1 0.00050 0.00037 0.00035
Cl2 0.00002 -0.00220 -0.00036
Cl3 -0.00174 -0.00263 0.00041
Cl4 0.00361 -0.00167 0.00085
Cl5 0.00252 -0.00153 -0.00212
Cl6 -0.00121 -0.00093 -0.00015
Cl7 -0.00367 -0.00158 0.00286
Cl8 -0.00263 -0.00160 -0.00030
Cl9 -0.00038 -0.00078 -0.00100
Cl10 0.00152 0.00101 0.00162
Cl11 0.00426 0.00263 0.00248
Cl12 -0.00004 0.00140 0.00015
Cl13 0.00175 0.00015 0.00071
Cl14 0.00071 0.00013 -0.00035
Cl15 0.00095 -0.00050 -0.00021
Cl16 -0.00078 -0.00027 -0.00001
Cl17 0.00088 -0.00766 -0.00190
Cl18 -0.00053 -0.00002 -0.00205
Cl19 -0.00008 0.00274 -0.00039
Cl20 0.00092 0.00173 0.00015
Cl21 0.00138 0.00060 -0.00009
Cl22 0.00220 0.00051 0.00110
Cl23 -0.00017 -0.00031 0.00129
Cl24 0.00051 -0.00108 0.00156
Cl25 -0.00181 -0.00060 0.00194
Cl26 -0.00251 -0.00036 -0.00159
Cl27 0.00109 -0.00832 -0.00219
K1 -0.00174 0.02636 -0.00061
K2 -0.00120 -0.00246 0.00082
K3 0.00069 -0.00004 0.00057
K4 -0.00027 0.00028 -0.00060
Cs1 0.00058 0.00019 -0.00027
Cs2 -0.00081 -0.00162 0.00056
Cs3 0.00060 0.00019 -0.00038
Au1 0.00054 -0.00017 -0.00015
Au2 0.00142 0.00277 -0.00098
Hg1 0.00061 0.00018 -0.00084
Hg2 0.00079 -0.00016 0.00113
Hg3 -0.00566 -0.00040 -0.00170
Hg4 0.00211 -0.00019 0.00204
Hg5 -0.00089 -0.00123 0.00051
Hg6 -0.00290 -0.00191 -0.00132
Hg7 -0.00161 -0.00071 -0.00191
Hg8 0.00064 0.00008 0.00020
Hg9 -0.00018 -0.00042 0.00019

K1 moved by -0.00185 -0.00308 0.01456
Cl1 0.00071 -0.00074 -0.00055
Cl2 -0.00128 -0.00056 0.00068
Cl3 -0.00200 -0.00281 0.00069
Cl4 -0.00015 0.00233 0.00600
Cl5 -0.00072 0.00141 0.00308
Cl6 -0.00089 -0.00072 -0.00091
Cl7 -0.00704 -0.00353 0.00703
Cl8 -0.00278 -0.00189 -0.00102
Cl9 -0.00047 -0.00063 -0.00096
Cl10 0.00147 0.00103 0.00101
Cl11 0.00389 0.00177 0.00277
Cl12 0.00070 0.00149 -0.00191
Cl13 0.00161 -0.00017 -0.00007
Cl14 0.00077 0.00027 -0.00077
Cl15 0.00117 -0.00018 0.00022
Cl16 -0.00095 -0.00025 -0.00045
Cl17 -0.00034 -0.00175 -0.00050
Cl18 -0.00060 -0.00021 -0.00274
Cl19 -0.00068 0.00143 0.00126
Cl20 0.00101 0.00162 -0.00046
Cl21 0.00088 0.00035 0.00015
Cl22 0.00173 0.00035 0.00081
Cl23 -0.00042 -0.00028 0.00078
Cl24 0.00046 -0.00075 0.00298
Cl25 -0.00467 -0.00228 0.00780
Cl26 -0.00272 -0.00054 -0.00219
Cl27 -0.00004 0.00157 0.00184
K1 0.01106 0.00604 -0.02798
K2 -0.00149 -0.00161 -0.00026
K3 0.00029 -0.00018 0.00150
K4 -0.00011 0.00045 0.00023
Cs1 0.00070 0.00021 0.00064
Cs2 -0.00105 -0.00061 -0.00033
Cs3 0.00000 -0.00002 0.00073
Au1 0.00062 -0.00048 -0.00018
Au2 0.00286 0.00303 -0.00016
Hg1 0.00046 0.00040 0.00066
Hg2 -0.00194 -0.00046 -0.00418
Hg3 -0.00123 0.00098 -0.00030
Hg4 0.00006 -0.00077 -0.00093
Hg5 -0.00091 -0.00123 0.00170
Hg6 -0.00203 -0.00188 -0.00209
Hg7 0.00141 0.00012 0.00175
Hg8 0.00297 -0.00053 0.00271
Hg9 -0.00034 0.00018 0.00192

K1 moved by 0.00185 0.00308 -0.01456
Cl1 0.00038 0.00028 0.00096
Cl2 0.00205 0.00076 -0.00247
Cl3 -0.00105 -0.00110 -0.00044
Cl4 0.00371 -0.00199 0.00008
Cl5 0.00203 -0.00122 -0.00325
Cl6 -0.00165 -0.00114 0.00092
Cl7 0.00574 0.00309 -0.00701
Cl8 -0.00269 -0.00176 0.00007
Cl9 -0.00038 -0.00122 -0.00089
Cl10 0.00164 0.00106 0.00231
Cl11 0.00336 0.00116 0.00070
Cl12 -0.00038 0.00158 0.00108
Cl13 0.00201 0.00035 0.00147
Cl14 0.00063 -0.00005 0.00040
Cl15 0.00015 -0.00088 -0.00038
Cl16 -0.00046 -0.00029 0.00079
Cl17 -0.00127 0.00100 -0.00209
Cl18 -0.00067 0.00013 -0.00157
Cl19 0.00025 -0.00005 -0.00167
Cl20 0.00102 0.00216 0.00042
Cl21 0.00163 -0.00158 0.00054
Cl22 0.00212 0.00065 0.00105
Cl23 0.00001 -0.00037 0.00150
Cl24 0.00056 0.00209 -0.00111
Cl25 0.00376 0.00369 -0.00848
Cl26 -0.00231 -0.00020 -0.00099
Cl27 -0.00003 -0.00201 -0.00069
K1 -0.01059 -0.00474 0.02685
K2 -0.00071 0.00158 -0.00012
K3 0.00132 -0.00086 0.00025
K4 -0.00040 0.00023 -0.00143
Cs1 0.00049 0.00040 -0.00106
Cs2 -0.00030 0.00113 0.00045
Cs3 0.00080 -0.00027 -0.00156
Au1 0.00016 0.00000 -0.00007
Au2 -0.00126 -0.00022 -0.00053
Hg1 0.00086 0.00024 -0.00206
Hg2 0.00275 0.00065 0.00635
Hg3 -0.00321 -0.00057 0.00003
Hg4 -0.00110 0.00139 0.00149
Hg5 -0.00062 -0.00124 -0.00187
Hg6 -0.00264 -0.00045 -0.00004
Hg7 -0.00177 -0.00113 -0.00342
Hg8 -0.00398 0.00048 -0.00319
Hg9 0.00002 -0.00077 -0.00128

K2 moved by 0.01500 0.00000 0.00002
Cl1 0.00068 -0.00019 0.00000
Cl2 -0.00052 0.00052 -0.00073
Cl3 -0.00174 -0.00191 -0.00003
Cl4 0.00207 0.00021 0.00302
Cl5 0.00043 -0.00018 -0.00035
Cl6 -0.00103 -0.00071 0.00005
Cl7 -0.00083 -0.00026 0.00001
Cl8 -0.00092 0.00075 -0.00408
Cl9 -0.00056 -0.00096 -0.00104
Cl10 0.00164 0.00107 0.00130
Cl11 0.00348 0.00163 0.00475
Cl12 0.00014 0.00155 -0.00030
Cl13 0.00182 0.00007 0.00066
Cl14 0.00074 0.00013 -0.00016
Cl15 0.00560 -0.00441 -0.00289
Cl16 -0.00074 -0.00025 0.00013
Cl17 0.00045 0.00076 -0.00382
Cl18 -0.00066 -0.00008 -0.00216
Cl19 -0.00164 0.00028 -0.00017
Cl20 0.00124 0.00187 -0.00020
Cl21 0.00667 -0.00113 0.00380
Cl22 0.00057 0.00042 0.00077
Cl23 -0.00081 -0.00065 0.00081
Cl24 0.00059 0.00063 0.00082
Cl25 0.00044 0.00111 0.00035
Cl26 -0.00255 -0.00037 -0.00164
Cl27 0.00213 -0.00522 -0.00125
K1 -0.00049 0.00080 -0.00117
K2 -0.02439 0.00480 0.00159
K3 0.00077 -0.00098 0.00048
K4 -0.00022 0.00037 -0.00046
Cs1 0.00131 0.00030 -0.00052
Cs2 -0.00068 0.00007 -0.00062
Cs3 0.00046 -0.00014 -0.00040
Au1 0.00021 -0.00040 -0.00005
Au2 0.00074 0.00134 -0.00030
Hg1 -0.00125 -0.00047 0.00031
Hg2 0.00128 0.00041 0.00121
Hg3 0.00166 -0.00145 0.00028
Hg4 0.00705 0.00095 0.00184
Hg5 -0.00081 -0.00121 -0.00004
Hg6 -0.00157 -0.00088 -0.00011
Hg7 -0.00031 -0.00061 -0.00078
Hg8 -0.00015 0.00268 0.00072
Hg9 -0.00031 -0.00024 0.00038

K2 moved by -0.01500 0.00000 -0.00002
Cl1 0.00041 -0.00027 0.00042
Cl2 0.00129 -0.00032 -0.00102
Cl3 -0.00130 -0.00201 0.00027
Cl4 0.00150 -0.00002 0.00284
Cl5 0.00085 0.00039 0.00016
Cl6 -0.00151 -0.00115 -0.00003
Cl7 -0.00013 -0.00006 -0.00010
Cl8 -0.00460 -0.00440 0.00312
Cl9 -0.00029 -0.00088 -0.00082
Cl10 0.00147 0.00103 0.00201
Cl11 0.00375 0.00130 -0.00131
Cl12 0.00019 0.00152 -0.00053
Cl13 0.00179 0.00011 0.00074
Cl14 0.00065 0.00009 -0.00021
Cl15 -0.00378 0.00310 0.00263
Cl16 -0.00067 -0.00028 0.00021
Cl17 -0.00223 -0.00159 0.00138
Cl18 -0.00060 0.00000 -0.00215
Cl19 0.00120 0.00108 -0.00026
Cl20 0.00078 0.00190 0.00015
Cl21 -0.00459 -0.00012 -0.00337
Cl22 0.00327 0.00058 0.00109
Cl23 0.00041 0.00001 0.00148
Cl24 0.00033 0.00080 0.00091
Cl25 -0.00149 0.00013 -0.00030
Cl26 -0.00248 -0.00037 -0.00155
Cl27 -0.00224 0.00495 0.00244
K1 0.00087 0.00065 -0.00022
K2 0.02242 -0.00466 -0.00179
K3 0.00082 -0.00007 0.00127
K4 -0.00029 0.00032 -0.00075
Cs1 -0.00012 0.00030 0.00009
Cs2 -0.00066 0.00046 0.00076
Cs3 0.00035 -0.00015 -0.00043
Au1 0.00057 -0.00008 -0.00020
Au2 0.00085 0.00146 -0.00038
Hg1 0.00260 0.00112 -0.00170
Hg2 -0.00047 -0.00021 0.00097
Hg3 -0.00610 0.00190 -0.00056
Hg4 -0.00810 -0.00035 -0.00129
Hg5 -0.00074 -0.00126 -0.00014
Hg6 -0.00312 -0.00145 -0.00201
Hg7 -0.00005 -0.00040 -0.00090
Hg8 -0.00081 -0.00276 -0.00118
Hg9 -0.00001 -0.00035 0.00026

K2 moved by -0.00055 0.01499 -0.00002
Cl1 0.00058 -0.00021 0.00012
Cl2 0.00002 -0.00197 -0.00021
Cl3 -0.00169 -0.00203 0.00038
Cl4 0.00195 0.00018 0.00312
Cl5 -0.00008 -0.00079 -0.00060
Cl6 -0.00119 -0.00088 -0.00054
Cl7 -0.00032 -0.00032 0.00001
Cl8 0.00018 0.00210 -0.00648
Cl9 -0.00043 -0.00100 -0.00104
Cl10 0.00173 0.00123 0.00171
Cl11 0.00401 0.00091 0.00301
Cl12 -0.00003 0.00154 -0.00003
Cl13 0.00173 0.00002 0.00058
Cl14 0.00067 0.00011 -0.00028
Cl15 -0.00183 0.00148 0.00156
Cl16 -0.00067 -0.00023 0.00011
Cl17 -0.00054 0.00104 -0.00272
Cl18 -0.00048 -0.00019 -0.00206
Cl19 -0.00014 0.00188 -0.00059
Cl20 0.00096 0.00118 0.00017
Cl21 0.00179 0.00177 0.00028
Cl22 0.00166 0.00054 0.00100
Cl23 -0.00016 -0.00022 0.00116
Cl24 0.00043 0.00056 0.00077
Cl25 -0.00206 0.00912 0.00042
Cl26 -0.00256 -0.00037 -0.00159
Cl27 -0.00409 0.00994 0.00490
K1 0.00065 0.00317 -0.00173
K2 0.00466 -0.02729 0.00019
K3 0.00040 0.00082 0.00094
K4 -0.00024 0.00041 -0.00050
Cs1 0.00078 -0.00014 -0.00011
Cs2 -0.00085 -0.00006 0.00048
Cs3 0.00039 -0.00010 -0.00047
Au1 0.00085 0.00001 -0.00022
Au2 0.00093 0.00157 -0.00040
Hg1 -0.00070 -0.00110 -0.00143
Hg2 0.00100 0.00041 0.00120
Hg3 -0.00574 0.00016 -0.00143
Hg4 -0.00096 -0.00054 -0.00033
Hg5 -0.00083 -0.00128 0.00015
Hg6 -0.00232 -0.00089 -0.00056
Hg7 -0.00021 -0.00055 -0.00096
Hg8 0.00307 0.00003 0.00166
Hg9 -0.00034 -0.00001 0.00038

K2 moved by 0.00055 -0.01499 0.00002
Cl1 0.00051 -0.00025 0.00030
Cl2 0.00076 0.00216 -0.00155
Cl3 -0.00136 -0.00189 -0.00014
Cl4 0.00162 0.00000 0.00274
Cl5 0.00133 0.00099 0.00040
Cl6 -0.00135 -0.00098 0.00056
Cl7 -0.00064 -0.00001 -0.00010
Cl8 -0.00561 -0.00576 0.00538
Cl9 -0.00042 -0.00085 -0.00082
Cl10 0.00138 0.00087 0.00160
Cl11 0.00325 0.00201 0.00038
Cl12 0.00036 0.00153 -0.00080
Cl13 0.00189 0.00016 0.00082
Cl14 0.00072 0.00010 -0.00009
Cl15 0.00327 -0.00255 -0.00173
Cl16 -0.00074 -0.00030 0.00023
Cl17 -0.00110 -0.00177 0.00014
Cl18 -0.00078 0.00011 -0.00224
Cl19 -0.00029 -0.00049 0.00017
Cl20 0.00106 0.00260 -0.00021
Cl21 0.00076 -0.00298 0.00044
Cl22 0.00219 0.00047 0.00086
Cl23 -0.00024 -0.00043 0.00112
Cl24 0.00049 0.00087 0.00095
Cl25 0.00096 -0.00856 -0.00055
Cl26 -0.00247 -0.00037 -0.00159
Cl27 0.00366 -0.00984 -0.00355
K1 -0.00028 -0.00174 0.00037
K2 -0.00652 0.02741 -0.00040
K3 0.00121 -0.00185 0.00080
K4 -0.00027 0.00028 -0.00071
Cs1 0.00041 0.00074 -0.00031
Cs2 -0.00049 0.00059 -0.00035
Cs3 0.00041 -0.00019 -0.00036
Au1 -0.00007 -0.00049 -0.00003
Au2 0.00066 0.00123 -0.00028
Hg1 0.00203 0.00174 0.00005
Hg2 -0.00017 -0.00022 0.00098
Hg3 0.00127 0.00026 0.00114
Hg4 -0.00010 0.00117 0.00087
Hg5 -0.00071 -0.00119 -0.00032
Hg6 -0.00237 -0.00145 -0.00156
Hg7 -0.00015 -0.00046 -0.00072
Hg8 -0.00408 -0.00008 -0.00213
Hg9 0.00002 -0.00058 0.00025

K2 moved by -0.00185 -0.00308 0.01456
Cl1 0.00121 -0.00020 -0.00138
Cl2 0.00018 0.00027 0.00030
Cl3 -0.00173 -0.00131 -0.00010
Cl4 0.00165 0.00019 0.00204
Cl5 0.00073 0.00006 0.00056
Cl6 -0.00118 -0.00153 -0.00046
Cl7 -0.00040 -0.00020 0.00003
Cl8 -0.00819 -0.00979 0.01219
Cl9 -0.00088 -0.00122 -0.00171
Cl10 0.00109 0.00070 0.00089
Cl11 0.00534 0.00197 0.01543
Cl12 0.00100 0.00160 -0.00224
Cl13 0.00168 0.00009 0.00007
Cl14 0.00057 -0.00001 -0.00066
Cl15 -0.00039 0.00051 0.00170
Cl16 -0.00082 -0.00038 -0.00023
Cl17 -0.00160 -0.00204 0.00332
Cl18 -0.00056 0.00013 -0.00287
Cl19 -0.00090 0.00001 0.00099
Cl20 0.00067 0.00255 -0.00021
Cl21 0.00258 -0.00112 0.00400
Cl22 0.00264 0.00075 0.00173
Cl23 -0.00035 -0.00052 0.00122
Cl24 0.00062 0.00038 0.00048
Cl25 -0.00022 0.00071 0.00120
Cl26 -0.00260 -0.00037 -0.00220
Cl27 -0.00043 0.00166 0.00202
K1 -0.00012 -0.00081 -0.00074
K2 0.00238 0.00501 -0.04028
K3 0.00048 -0.00073 0.00033
K4 -0.00016 0.00034 0.00020
Cs1 0.00004 0.00048 0.00050
Cs2 -0.00131 0.00075 0.00121
Cs3 0.00049 -0.00015 0.00053
Au1 0.00039 -0.00029 -0.00013
Au2 0.00071 0.00116 -0.00036
Hg1 0.00335 0.00167 0.00417
Hg2 0.00043 0.00049 0.00033
Hg3 -0.00258 -0.00055 -0.00266
Hg4 -0.00282 0.00020 -0.00389
Hg5 -0.00085 -0.00078 0.00106
Hg6 0.00039 0.00033 0.00172
Hg7 -0.00015 -0.00078 0.00098
Hg8 -0.00015 0.00143 -0.00112
Hg9 -0.00024 -0.00066 0.00202

K2 moved by 0.00185 0.00308 -0.01456
Cl1 -0.00012 -0.00026 0.00179
Cl2 0.00060 -0.00007 -0.00205
Cl3 -0.00132 -0.00260 0.00034
Cl4 0.00192 -0.00001 0.00382
Cl5 0.00054 0.00015 -0.00074
Cl6 -0.00136 -0.00032 0.00048
Cl7 -0.00056 -0.00013 -0.00012
Cl8 0.00300 0.00662 -0.01405
Cl9 0.00003 -0.00062 -0.00015
Cl10 0.00203 0.00139 0.00242
Cl11 0.00216 0.00109 -0.01117
Cl12 -0.00068 0.00147 0.00142
Cl13 0.00194 0.00009 0.00132
Cl14 0.00083 0.00023 0.00029
Cl15 0.00171 -0.00156 -0.00183
Cl16 -0.00059 -0.00015 0.00057
Cl17 -0.00020 0.00122 -0.00577
Cl18 -0.00070 -0.00020 -0.00144
Cl19 0.00046 0.00136 -0.00139
Cl20 0.00136 0.00122 0.00016
Cl21 -0.00013 -0.00010 -0.00332
Cl22 0.00120 0.00025 0.00012
Cl23 -0.00006 -0.00012 0.00106
Cl24 0.00031 0.00105 0.00124
Cl25 -0.00084 0.00053 -0.00115
Cl26 -0.00243 -0.00037 -0.00099
Cl27 0.00040 -0.00214 -0.00091
K1 0.00049 0.00223 -0.00065
K2 -0.00484 -0.00557 0.03987
K3 0.00112 -0.00030 0.00143
K4 -0.00035 0.00035 -0.00141
Cs1 0.00116 0.00012 -0.00091
Cs2 -0.00005 -0.00022 -0.00108
Cs3 0.00031 -0.00014 -0.00136
Au1 0.00039 -0.00019 -0.00013
Au2 0.00088 0.00164 -0.00033
Hg1 -0.00205 -0.00103 -0.00562
Hg2 0.00037 -0.00030 0.00183
Hg3 -0.00185 0.00096 0.00238
Hg4 0.00175 0.00043 0.00441
Hg5 -0.00069 -0.00169 -0.00123
Hg6 -0.00506 -0.00266 -0.00380
Hg7 -0.00021 -0.00023 -0.00266
Hg8 -0.00082 -0.00149 0.00069
Hg9 -0.00008 0.00007 -0.00138

K3 moved by 0.01500 0.00000 0.00002
Cl1 0.00059 -0.00027 0.00021
Cl2 0.00049 -0.00013 -0.00109
Cl3 -0.00142 -0.00188 0.00002
Cl4 0.00174 0.00009 0.00284
Cl5 0.00257 0.00083 -0.00190
Cl6 -0.00022 -0.00194 0.00078
Cl7 -0.00059 -0.00011 -0.00056
Cl8 -0.00307 -0.00218 -0.00082
Cl9 -0.00045 -0.00095 -0.00105
Cl10 0.00111 0.00093 0.00160
Cl11 0.00369 0.00148 0.00172
Cl12 0.00032 0.00178 -0.00058
Cl13 0.00170 -0.00005 0.00044
Cl14 0.00063 0.00014 -0.00051
Cl15 0.00168 -0.00024 0.00024
Cl16 -0.00037 -0.00025 0.00029
Cl17 -0.00137 -0.00057 -0.00147
Cl18 0.00065 -0.00046 -0.00250
Cl19 0.00007 0.00059 -0.00077
Cl20 0.00008 0.00154 0.00000
Cl21 0.00033 -0.00029 0.00049
Cl22 0.00394 -0.00440 0.00101
Cl23 0.00566 0.00276 -0.00501
Cl24 0.00048 0.00071 0.00087
Cl25 0.00170 -0.00123 -0.00296
Cl26 -0.00248 -0.00037 -0.00157
Cl27 -0.00094 -0.00023 0.00043
K1 0.00081 0.00085 -0.00110
K2 -0.00112 -0.00042 -0.00061
K3 -0.02159 0.00344 0.00721
K4 0.00010 0.00011 -0.00099
Cs1 0.00012 0.00051 -0.00083
Cs2 -0.00062 0.00027 0.00026
Cs3 0.00045 -0.00013 -0.00027
Au1 0.00249 0.00061 0.00123
Au2 0.00068 0.00137 -0.00031
Hg1 0.00162 0.00009 -0.00038
Hg2 -0.00133 -0.00041 0.00260
Hg3 0.00038 -0.00122 0.00102
Hg4 -0.00029 0.00178 0.00101
Hg5 -0.00132 -0.00128 0.00055
Hg6 -0.00251 -0.00112 -0.00083
Hg7 -0.00026 -0.00054 -0.00070
Hg8 0.00681 0.00070 0.00134
Hg9 -0.00094 0.00008 0.00067

K3 moved by -0.01500 0.00000 -0.00002
Cl1 0.00050 -0.00019 0.00020
Cl2 0.00042 0.00034 -0.00059
Cl3 -0.00162 -0.00203 0.00022
Cl4 0.00184 0.00009 0.00303
Cl5 -0.00127 -0.00061 0.00172
Cl6 -0.00236 0.00012 -0.00083
Cl7 -0.00036 -0.00021 0.00046
Cl8 -0.00240 -0.00146 -0.00013
Cl9 -0.00040 -0.00090 -0.00081
Cl10 0.00201 0.00116 0.00171
Cl11 0.00356 0.00144 0.00174
Cl12 0.00001 0.00129 -0.00024
Cl13 0.00192 0.00023 0.00096
Cl14 0.00076 0.00008 0.00014
Cl15 -0.00034 -0.00085 -0.00040
Cl16 -0.00104 -0.00028 0.00005
Cl17 -0.00024 -0.00017 -0.00113
Cl18 -0.00193 0.00039 -0.00179
Cl19 -0.00050 0.00079 0.00036
Cl20 0.00195 0.00224 -0.00004
Cl21 0.00218 -0.00093 0.00020
Cl22 -0.00003 0.00524 0.00087
Cl23 -0.00567 -0.00323 0.00698
Cl24 0.00044 0.00072 0.00086
Cl25 -0.00306 0.00258 0.00313
Cl26 -0.00255 -0.00038 -0.00162
Cl27 0.00089 -0.00020 0.00071
K1 -0.00043 0.00059 -0.00027
K2 -0.00107 0.00038 0.00023
K3 0.02302 -0.00469 -0.00526
K4 -0.00062 0.00058 -0.00022
Cs1 0.00107 0.00009 0.00042
Cs2 -0.00073 0.00026 -0.00014
Cs3 0.00036 -0.00016 -0.00056
Au1 -0.00176 -0.00108 -0.00153
Au2 0.00090 0.00144 -0.00038
Hg1 -0.00029 0.00055 -0.00102
Hg2 0.00212 0.00060 -0.00043
Hg3 -0.00484 0.00161 -0.00131
Hg4 -0.00079 -0.00114 -0.00047
Hg5 -0.00022 -0.00120 -0.00073
Hg6 -0.00215 -0.00121 -0.00129
Hg7 -0.00010 -0.00047 -0.00098
Hg8 -0.00778 -0.00073 -0.00180
Hg9 0.00064 -0.00067 -0.00003

K3 moved by -0.00055 0.01499 -0.00002
Cl1 0.00070 -0.00010 -0.00028
Cl2 0.00073 0.00251 -0.00136
Cl3 -0.00140 -0.00179 -0.00014
Cl4 0.00168 0.00007 0.00282
Cl5 0.00210 0.00141 -0.00234
Cl6 -0.00147 0.00119 -0.00096
Cl7 -0.00051 -0.00018 -0.00020
Cl8 -0.00363 -0.00297 -0.00139
Cl9 -0.00039 -0.00089 -0.00088
Cl10 0.00145 0.00084 0.00162
Cl11 0.00354 0.00126 0.00152
Cl12 0.00027 0.00104 -0.00060
Cl13 0.00181 0.00011 0.00073
Cl14 0.00077 0.00012 0.00004
Cl15 -0.00098 0.00603 0.00130
Cl16 -0.00074 -0.00029 0.00033
Cl17 -0.00087 -0.00045 -0.00137
Cl18 -0.00225 0.00118 -0.00067
Cl19 -0.00033 -0.00077 0.00012
Cl20 0.00123 0.00276 -0.00023
Cl21 0.00094 -0.00234 0.00061
Cl22 -0.00123 0.00970 0.00162
Cl23 0.00179 0.00082 -0.00124
Cl24 0.00041 0.00071 0.00105
Cl25 -0.00156 0.00169 0.00160
Cl26 -0.00246 -0.00045 -0.00162
Cl27 -0.00009 -0.00018 0.00087
K1 0.00031 0.00024 -0.00041
K2 -0.00156 0.00131 -0.00018
K3 0.00549 -0.02470 0.00252
K4 -0.00048 0.00002 -0.00067
Cs1 0.00073 0.00226 -0.00067
Cs2 -0.00066 0.00035 0.00009
Cs3 0.00040 -0.00009 -0.00042
Au1 -0.00051 -0.00168 0.00035
Au2 0.00064 0.00131 -0.00032
Hg1 0.00159 0.00122 0.00002
Hg2 -0.00086 -0.00011 0.00058
Hg3 -0.00470 0.00018 -0.00247
Hg4 0.00268 0.00132 0.00220
Hg5 -0.00061 -0.00127 -0.00074
Hg6 -0.00228 -0.00105 -0.00099
Hg7 -0.00014 -0.00041 -0.00071
Hg8 -0.00075 0.00028 -0.00026
Hg9 0.00116 -0.00022 0.00114

K3 moved by 0.00055 -0.01499 0.00002
Cl1 0.00039 -0.00036 0.00069
Cl2 0.00004 -0.00231 -0.00039
Cl3 -0.00164 -0.00212 0.00038
Cl4 0.00190 0.00011 0.00304
Cl5 -0.00082 -0.00119 0.00218
Cl6 -0.00113 -0.00300 0.00090
Cl7 -0.00045 -0.00015 0.00011
Cl8 -0.00182 -0.00067 0.00046
Cl9 -0.00047 -0.00096 -0.00098
Cl10 0.00166 0.00126 0.00170
Cl11 0.00372 0.00166 0.00193
Cl12 0.00006 0.00203 -0.00021
Cl13 0.00181 0.00007 0.00067
Cl14 0.00063 0.00009 -0.00041
Cl15 0.00235 -0.00664 -0.00125
Cl16 -0.00067 -0.00024 0.00001
Cl17 -0.00074 -0.00028 -0.00123
Cl18 0.00099 -0.00127 -0.00371
Cl19 -0.00011 0.00213 -0.00054
Cl20 0.00080 0.00101 0.00018
Cl21 0.00156 0.00114 0.00010
Cl22 0.00544 -0.00923 0.00028
Cl23 -0.00217 -0.00148 0.00352
Cl24 0.00051 0.00071 0.00068
Cl25 0.00046 -0.00048 -0.00154
Cl26 -0.00257 -0.00030 -0.00157
Cl27 0.00003 -0.00026 0.00027
K1 0.00007 0.00120 -0.00097
K2 -0.00065 -0.00136 -0.00020
K3 -0.00427 0.02372 -0.00093
K4 -0.00003 0.00066 -0.00053
Cs1 0.00047 -0.00165 0.00023
Cs2 -0.00069 0.00018 0.00004
Cs3 0.00040 -0.00020 -0.00041
Au1 0.00131 0.00120 -0.00059
Au2 0.00094 0.00150 -0.00037
Hg1 -0.00029 -0.00059 -0.00144
Hg2 0.00166 0.00031 0.00158
Hg3 0.00026 0.00024 0.00219
Hg4 -0.00371 -0.00069 -0.00164
Hg5 -0.00093 -0.00120 0.00057
Hg6 -0.00239 -0.00128 -0.00112
Hg7 -0.00022 -0.00060 -0.00096
Hg8 -0.00023 -0.00035 -0.00020
Hg9 -0.00148 -0.00037 -0.00050

K3 moved by -0.00185 -0.00308 0.01456
Cl1 0.00109 -0.00026 -0.00131
Cl2 -0.00073 -0.00057 0.00129
Cl3 -0.00153 -0.00219 -0.00032
Cl4 0.00184 -0.00010 0.00234
Cl5 -0.00381 -0.00335 0.00808
Cl6 -0.00104 -0.00265 0.00229
Cl7 -0.00084 -0.00016 -0.00049
Cl8 -0.00250 -0.00168 0.00044
Cl9 -0.00054 -0.00094 -0.00163
Cl10 0.00152 0.00140 0.00162
Cl11 0.00360 0.00146 0.00121
Cl12 0.00032 0.00108 -0.00115
Cl13 0.00152 -0.00007 0.00011
Cl14 0.00047 0.00013 -0.00083
Cl15 0.00072 0.00051 0.00119
Cl16 -0.00063 -0.00012 -0.00033
Cl17 -0.00106 -0.00052 -0.00140
Cl18 -0.00263 0.00138 0.00019
Cl19 -0.00055 0.00166 -0.00041
Cl20 0.00066 0.00098 0.00036
Cl21 0.00095 -0.00002 0.00169
Cl22 0.00289 -0.00097 0.00157
Cl23 -0.00510 -0.00283 0.00807
Cl24 0.00083 0.00094 -0.00008
Cl25 -0.00147 0.00155 0.00310
Cl26 -0.00268 -0.00066 -0.00239
Cl27 0.00029 0.00009 0.00084
K1 -0.00035 0.00109 -0.00006
K2 -0.00139 -0.00019 -0.00073
K3 0.00877 0.00583 -0.02545
K4 -0.00059 0.00043 0.00043
Cs1 0.00026 -0.00064 -0.00066
Cs2 -0.00055 0.00016 0.00093
Cs3 0.00053 -0.00004 0.00050
Au1 0.00223 0.00122 0.00019
Au2 0.00093 0.00115 -0.00042
Hg1 0.00079 -0.00030 -0.00163
Hg2 0.00410 -0.00033 0.00409
Hg3 -0.00174 -0.00084 -0.00113
Hg4 0.00024 0.00103 0.00009
Hg5 -0.00094 -0.00126 0.00169
Hg6 -0.00251 -0.00118 0.00044
Hg7 -0.00033 0.00002 0.00081
Hg8 -0.00261 -0.00057 -0.00596
Hg9 0.00158 0.00034 0.00283

K3 moved by 0.00185 0.00308 -0.01456
Cl1 0.00000 -0.00020 0.00172
Cl2 0.00154 0.00077 -0.00301
Cl3 -0.00152 -0.00172 0.00056
Cl4 0.00174 0.00029 0.00352
Cl5 0.00492 0.00333 -0.00758
Cl6 -0.00161 0.00089 -0.00242
Cl7 -0.00012 -0.00017 0.00040
Cl8 -0.00297 -0.00197 -0.00140
Cl9 -0.00032 -0.00091 -0.00023
Cl10 0.00160 0.00070 0.00169
Cl11 0.00366 0.00147 0.00225
Cl12 0.00001 0.00200 0.00032
Cl13 0.00210 0.00025 0.00128
Cl14 0.00092 0.00008 0.00046
Cl15 0.00063 -0.00158 -0.00135
Cl16 -0.00078 -0.00042 0.00067
Cl17 -0.00055 -0.00021 -0.00119
Cl18 0.00139 -0.00159 -0.00470
Cl19 0.00011 -0.00027 0.00001
Cl20 0.00137 0.00280 -0.00041
Cl21 0.00156 -0.00120 -0.00099
Cl22 0.00096 0.00201 0.00028
Cl23 0.00503 0.00229 -0.00594
Cl24 0.00009 0.00049 0.00180
Cl25 0.00040 -0.00033 -0.00307
Cl26 -0.00235 -0.00008 -0.00080
Cl27 -0.00034 -0.00053 0.00031
K1 0.00071 0.00035 -0.00132
K2 -0.00081 0.00014 0.00034
K3 -0.00724 -0.00678 0.02702
K4 0.00009 0.00025 -0.00164
Cs1 0.00094 0.00125 0.00024
Cs2 -0.00080 0.00037 -0.00080
Cs3 0.00027 -0.00025 -0.00133
Au1 -0.00147 -0.00171 -0.00044
Au2 0.00066 0.00166 -0.00026
Hg1 0.00053 0.00095 0.00024
Hg2 -0.00325 0.00052 -0.00190
Hg3 -0.00273 0.00125 0.00082
Hg4 -0.00131 -0.00041 0.00043
Hg5 -0.00060 -0.00121 -0.00187
Hg6 -0.00215 -0.00115 -0.00255
Hg7 -0.00004 -0.00103 -0.00248
Hg8 0.00164 0.00051 0.00551
Hg9 -0.00191 -0.00093 -0.00220

K4 moved by 0.01500 0.00000 0.00002
Cl1 -0.00064 -0.00095 -0.00052
Cl2 0.00042 0.00007 -0.00079
Cl3 -0.00137 -0.00185 0.00006
Cl4 0.00139 -0.00013 0.00274
Cl5 0.00060 0.00008 -0.00019
Cl6 -0.00218 -0.00120 0.00014
Cl7 -0.00043 -0.00018 0.00001
Cl8 -0.00319 -0.00190 -0.00050
Cl9 0.00073 -0.00001 -0.00227
Cl10 0.00136 0.00089 0.00144
Cl11 0.00365 0.00147 0.00148
Cl12 -0.00065 0.00160 -0.00027
Cl13 0.00404 -0.00271 -0.00210
Cl14 -0.00130 -0.00017 -0.00031
Cl15 0.00066 -0.00052 -0.00008
Cl16 0.00007 -0.00307 0.00061
Cl17 -0.00082 -0.00035 -0.00136
Cl18 0.00327 0.00187 -0.00664
Cl19 -0.00022 0.00070 -0.00015
Cl20 0.00177 0.00093 0.00094
Cl21 0.00140 -0.00037 0.00026
Cl22 0.00223 0.00053 0.00104
Cl23 0.00130 -0.00110 0.00041
Cl24 0.00054 0.00070 0.00068
Cl25 -0.00062 0.00042 -0.00035
Cl26 -0.00195 0.00116 -0.00106
Cl27 -0.00003 -0.00021 0.00047
K1 0.00023 0.00073 -0.00053
K2 -0.00106 -0.00001 -0.00009
K3 0.00116 -0.00073 0.00053
K4 -0.01751 0.00335 0.00434
Cs1 0.00040 0.00052 -0.00074
Cs2 -0.00018 0.00025 -0.00018
Cs3 0.00008 -0.00029 -0.00075
Au1 0.00220 0.00080 0.00060
Au2 0.00070 0.00129 -0.00030
Hg1 0.00153 -0.00017 -0.00046
Hg2 0.00029 0.00018 0.00113
Hg3 -0.00259 0.00013 0.00015
Hg4 -0.00058 0.00028 0.00036
Hg5 0.00302 -0.00255 0.00060
Hg6 -0.00351 -0.00166 -0.00035
Hg7 0.00053 0.00116 -0.00019
Hg8 -0.00149 0.00043 0.00008
Hg9 0.00675 0.00056 0.00209

K4 moved by -0.01500 0.00000 -0.00002
Cl1 0.00166 0.00050 0.00091
Cl2 0.00036 0.00013 -0.00096
Cl3 -0.00167 -0.00207 0.00017
Cl4 0.00219 0.00032 0.00312
Cl5 0.00067 0.00013 0.00000
Cl6 -0.00036 -0.00066 -0.00013
Cl7 -0.00052 -0.00015 -0.00010
Cl8 -0.00227 -0.00175 -0.00045
Cl9 -0.00161 -0.00185 0.00042
Cl10 0.00177 0.00121 0.00188
Cl11 0.00361 0.00145 0.00198
Cl12 0.00097 0.00148 -0.00055
Cl13 -0.00015 0.00271 0.00337
Cl14 0.00268 0.00037 -0.00006
Cl15 0.00068 -0.00054 -0.00008
Cl16 -0.00152 0.00261 -0.00029
Cl17 -0.00079 -0.00039 -0.00124
Cl18 -0.00491 -0.00209 0.00258
Cl19 -0.00021 0.00068 -0.00026
Cl20 0.00031 0.00281 -0.00091
Cl21 0.00110 -0.00084 0.00044
Cl22 0.00162 0.00047 0.00082
Cl23 -0.00168 0.00045 0.00186
Cl24 0.00038 0.00073 0.00105
Cl25 -0.00042 0.00078 0.00038
Cl26 -0.00308 -0.00188 -0.00213
Cl27 -0.00002 -0.00023 0.00067
K1 0.00015 0.00071 -0.00085
K2 -0.00114 -0.00004 -0.00030
K3 0.00044 -0.00031 0.00123
K4 0.01712 -0.00239 -0.00573
Cs1 0.00080 0.00008 0.00032
Cs2 -0.00117 0.00029 0.00030
Cs3 0.00072 0.00000 -0.00009
Au1 -0.00140 -0.00128 -0.00083
Au2 0.00089 0.00151 -0.00038
Hg1 -0.00022 0.00081 -0.00094
Hg2 0.00052 0.00001 0.00104
Hg3 -0.00186 0.00029 -0.00044
Hg4 -0.00048 0.00035 0.00018
Hg5 -0.00454 0.00011 -0.00077
Hg6 -0.00113 -0.00066 -0.00175
Hg7 -0.00087 -0.00219 -0.00149
Hg8 0.00049 -0.00049 -0.00054
Hg9 -0.00708 -0.00118 -0.00144

K4 moved by -0.00055 0.01499 -0.00002
Cl1 0.00061 0.00202 -0.00018
Cl2 0.00059 0.00036 -0.00144
Cl3 -0.00143 -0.00195 -0.00020
Cl4 0.00167 0.00006 0.00285
Cl5 0.00062 0.00007 -0.00020
Cl6 -0.00091 -0.00033 -0.00034
Cl7 -0.00045 -0.00022 -0.00011
Cl8 -0.00279 -0.00201 -0.00045
Cl9 0.00074 0.00040 -0.00266
Cl10 0.00080 -0.00002 0.00101
Cl11 0.00373 0.00154 0.00171
Cl12 -0.00017 -0.00019 0.00008
Cl13 0.00051 0.00186 0.00256
Cl14 0.00025 0.00017 -0.00024
Cl15 0.00070 -0.00059 -0.00016
Cl16 -0.00192 0.00761 -0.00096
Cl17 -0.00086 -0.00036 -0.00141
Cl18 0.00073 0.00084 -0.00358
Cl19 -0.00035 0.00066 0.00003
Cl20 0.00085 0.00371 -0.00084
Cl21 0.00131 -0.00117 0.00009
Cl22 0.00199 0.00050 0.00116
Cl23 -0.00222 0.00140 0.00335
Cl24 0.00037 0.00041 0.00139
Cl25 -0.00045 0.00064 0.00013
Cl26 -0.00321 0.00822 -0.00028
Cl27 -0.00006 -0.00023 0.00059
K1 0.00020 0.00079 -0.00057
K2 -0.00107 0.00004 -0.00018
K3 0.00055 -0.00084 0.00088
K4 0.00342 -0.02489 -0.00176
Cs1 0.00061 0.00204 -0.00051
Cs2 -0.00055 -0.00009 0.00022
Cs3 0.00026 0.00138 -0.00051
Au1 -0.00026 -0.00141 0.00048
Au2 0.00106 0.00156 -0.00056
Hg1 0.00141 0.00122 -0.00044
Hg2 0.00024 0.00018 0.00129
Hg3 -0.00224 0.00025 -0.00046
Hg4 -0.00054 0.00036 0.00053
Hg5 -0.00383 -0.00169 -0.00073
Hg6 -0.00321 -0.00189 -0.00118
Hg7 0.00312 -0.00007 0.00083
Hg8 0.00108 0.00002 0.00084
Hg9 -0.00089 -0.00036 -0.00005

K4 moved by 0.00055 -0.01499 0.00002
Cl1 0.00048 -0.00249 0.00059
Cl2 0.00019 -0.00016 -0.00031
Cl3 -0.00161 -0.00197 0.00045
Cl4 0.00190 0.00012 0.00301
Cl5 0.00065 0.00014 0.00002
Cl6 -0.00163 -0.00152 0.00035
Cl7 -0.00050 -0.00011 0.00002
Cl8 -0.00268 -0.00164 -0.00050
Cl9 -0.00160 -0.00227 0.00079
Cl10 0.00230 0.00211 0.00228
Cl11 0.00353 0.00138 0.00175
Cl12 0.00050 0.00326 -0.00090
Cl13 0.00319 -0.00170 -0.00120
Cl14 0.00114 0.00004 -0.00013
Cl15 0.00064 -0.00047 0.00000
Cl16 0.00027 -0.00767 0.00119
Cl17 -0.00075 -0.00038 -0.00118
Cl18 -0.00200 -0.00091 -0.00074
Cl19 -0.00009 0.00071 -0.00045
Cl20 0.00121 0.00005 0.00084
Cl21 0.00120 -0.00004 0.00061
Cl22 0.00186 0.00050 0.00070
Cl23 0.00180 -0.00201 -0.00096
Cl24 0.00055 0.00102 0.00034
Cl25 -0.00060 0.00056 -0.00008
Cl26 -0.00195 -0.00954 -0.00314
Cl27 0.00000 -0.00020 0.00055
K1 0.00017 0.00065 -0.00081
K2 -0.00112 -0.00009 -0.00020
K3 0.00105 -0.00020 0.00087
K4 -0.00359 0.02572 0.00081
Cs1 0.00058 -0.00145 0.00010
Cs2 -0.00080 0.00062 -0.00009
Cs3 0.00055 -0.00167 -0.00033
Au1 0.00103 0.00092 -0.00074
Au2 0.00053 0.00125 -0.00013
Hg1 -0.00007 -0.00057 -0.00094
Hg2 0.00057 0.00000 0.00088
Hg3 -0.00221 0.00016 0.00017
Hg4 -0.00052 0.00026 0.00001
Hg5 0.00226 -0.00078 0.00055
Hg6 -0.00144 -0.00043 -0.00092
Hg7 -0.00351 -0.00094 -0.00252
Hg8 -0.00206 -0.00008 -0.00130
Hg9 0.00058 -0.00022 0.00069

K4 moved by -0.00185 -0.00308 0.01456
Cl1 -0.00098 -0.00125 0.00179
Cl2 0.00102 0.00040 -0.00249
Cl3 -0.00143 -0.00231 -0.00021
Cl4 0.00171 -0.00008 0.00291
Cl5 0.00053 0.00015 -0.00079
Cl6 -0.00178 -0.00180 0.00068
Cl7 -0.00053 0.00005 -0.00080
Cl8 -0.00286 -0.00145 -0.00057
Cl9 -0.00357 -0.00410 0.00524
Cl10 0.00167 0.00120 0.00239
Cl11 0.00318 0.00114 0.00090
Cl12 -0.00025 0.00215 0.00099
Cl13 0.00097 0.00163 0.00353
Cl14 0.00145 0.00028 0.00041
Cl15 0.00051 -0.00071 -0.00069
Cl16 -0.00021 -0.00296 0.00126
Cl17 -0.00100 -0.00050 -0.00188
Cl18 -0.00414 -0.00147 0.00322
Cl19 0.00062 0.00066 -0.00203
Cl20 0.00123 0.00037 0.00253
Cl21 0.00134 -0.00131 -0.00037
Cl22 0.00177 0.00069 0.00013
Cl23 -0.00241 0.00194 0.00461
Cl24 0.00023 0.00119 0.00064
Cl25 -0.00075 0.00042 -0.00061
Cl26 -0.00222 0.00049 -0.00067
Cl27 -0.00020 -0.00023 -0.00003
K1 0.00030 0.00071 0.00011
K2 -0.00097 0.00008 0.00064
K3 0.00043 -0.00051 0.00189
K4 0.00622 0.00394 -0.02356
Cs1 0.00024 -0.00026 -0.00085
Cs2 -0.00111 0.00046 0.00082
Cs3 0.00010 -0.00058 -0.00075
Au1 0.00175 0.00144 -0.00019
Au2 0.00076 0.00123 -0.00035
Hg1 0.00104 -0.00056 -0.00159
Hg2 0.00038 -0.00027 0.00277
Hg3 -0.00214 0.00004 0.00168
Hg4 -0.00052 0.00079 0.00176
Hg5 0.00003 -0.00182 -0.00150
Hg6 0.00006 0.00028 0.00264
Hg7 0.00020 0.00060 -0.00123
Hg8 0.00124 0.00091 0.00259
Hg9 -0.00194 -0.00108 -0.00494

K4 moved by 0.00185 0.00308 -0.01456
Cl1 0.00206 0.00080 -0.00141
Cl2 -0.00024 -0.00020 0.00074
Cl3 -0.00161 -0.00159 0.00045
Cl4 0.00186 0.00026 0.00295
Cl5 0.00074 0.00006 0.00060
Cl6 -0.00076 -0.00006 -0.00066
Cl7 -0.00042 -0.00038 0.00070
Cl8 -0.00260 -0.00220 -0.00038
Cl9 0.00283 0.00242 -0.00770
Cl10 0.00145 0.00090 0.00093
Cl11 0.00408 0.00178 0.00256
Cl12 0.00057 0.00092 -0.00181
Cl13 0.00268 -0.00147 -0.00213
Cl14 -0.00006 -0.00006 -0.00079
Cl15 0.00082 -0.00035 0.00053
Cl16 -0.00123 0.00244 -0.00090
Cl17 -0.00061 -0.00023 -0.00071
Cl18 0.00265 0.00133 -0.00744
Cl19 -0.00106 0.00072 0.00162
Cl20 0.00091 0.00332 -0.00243
Cl21 0.00116 0.00010 0.00108
Cl22 0.00209 0.00032 0.00173
Cl23 0.00196 -0.00242 -0.00209
Cl24 0.00070 0.00024 0.00108
Cl25 -0.00029 0.00078 0.00066
Cl26 -0.00282 -0.00120 -0.00251
Cl27 0.00015 -0.00021 0.00117
K1 0.00008 0.00073 -0.00149
K2 -0.00123 -0.00012 -0.00103
K3 0.00117 -0.00053 -0.00014
K4 -0.00670 -0.00349 0.02249
Cs1 0.00095 0.00085 0.00042
Cs2 -0.00023 0.00007 -0.00069
Cs3 0.00070 0.00030 -0.00007
Au1 -0.00096 -0.00190 -0.00006
Au2 0.00082 0.00157 -0.00034
Hg1 0.00028 0.00120 0.00018
Hg2 0.00043 0.00046 -0.00060
Hg3 -0.00231 0.00038 -0.00197
Hg4 -0.00054 -0.00017 -0.00121
Hg5 -0.00156 -0.00065 0.00133
Hg6 -0.00474 -0.00262 -0.00479
Hg7 -0.00054 -0.00162 -0.00043
Hg8 -0.00221 -0.00096 -0.00303
Hg9 0.00161 0.00049 0.00557

Cs1 moved by 0.01500 0.00000 0.00002
Cl1 0.00083 -0.00025 -0.00013
Cl2 0.00065 0.00023 -0.00127
Cl3 -0.00148 -0.00196 0.00015
Cl4 0.00167 0.00008 0.00245
Cl5 0.00070 0.00010 -0.00008
Cl6 -0.00196 -0.00123 0.00001
Cl7 -0.00052 -0.00013 -0.00012
Cl8 0.00169 -0.00539 -0.00431
Cl9 -0.00041 -0.00091 -0.00095
Cl10 0.00818 -0.00247 -0.00284
Cl11 0.00363 0.00146 0.00168
Cl12 0.00342 0.00132 0.00184
Cl13 0.00126 0.00016 0.00059
Cl14 0.00037 -0.00002 -0.00039
Cl15 0.00196 -0.00035 -0.00004
Cl16 0.00043 -0.00106 -0.00076
Cl17 -0.00093 -0.00029 -0.00170
Cl18 -0.00037 0.00004 -0.00230
Cl19 -0.00013 0.00075 -0.00026
Cl20 -0.00041 0.00093 0.00012
Cl21 0.00267 -0.00060 0.00109
Cl22 0.00215 0.00048 0.00145
Cl23 0.00035 -0.00196 0.00122
Cl24 0.00053 0.00075 0.00085
Cl25 -0.00105 0.00075 0.00005
Cl26 -0.00109 0.00019 -0.00205
Cl27 -0.00024 -0.00036 0.00042
K1 0.00024 0.00074 -0.00057
K2 -0.00038 0.00018 -0.00063
K3 0.00033 -0.00040 0.00049
K4 -0.00046 0.00035 -0.00099
Cs1 -0.02482 0.00818 0.00231
Cs2 -0.00063 0.00026 0.00023
Cs3 0.00087 -0.00007 -0.00083
Au1 0.00165 0.00111 -0.00037
Au2 0.00073 0.00140 -0.00032
Hg1 0.00809 0.00225 0.00083
Hg2 0.00026 0.00005 0.00125
Hg3 -0.00253 0.00118 0.00055
Hg4 -0.00175 -0.00006 0.00112
Hg5 -0.00155 -0.00013 0.00120
Hg6 -0.00246 -0.00116 -0.00093
Hg7 -0.00163 -0.00094 0.00027
Hg8 0.00113 -0.00164 0.00057
Hg9 0.00103 -0.00156 0.00110

Cs1 moved by -0.01500 0.00000 -0.00002
Cl1 0.00026 -0.00021 0.00054
Cl2 0.00013 -0.00002 -0.00048
Cl3 -0.00156 -0.00195 0.00009
Cl4 0.00191 0.00010 0.00342
Cl5 0.00057 0.00010 -0.00010
Cl6 -0.00063 -0.00068 0.00001
Cl7 -0.00044 -0.00019 0.00003
Cl8 -0.00748 0.00191 0.00354
Cl9 -0.00045 -0.00094 -0.00091
Cl10 -0.00461 0.00441 0.00595
Cl11 0.00362 0.00146 0.00177
Cl12 -0.00327 0.00179 -0.00282
Cl13 0.00236 0.00001 0.00080
Cl14 0.00102 0.00024 0.00003
Cl15 -0.00063 -0.00071 -0.00011
Cl16 -0.00186 0.00054 0.00112
Cl17 -0.00067 -0.00045 -0.00090
Cl18 -0.00091 -0.00011 -0.00201
Cl19 -0.00031 0.00062 -0.00015
Cl20 0.00244 0.00284 -0.00017
Cl21 -0.00004 -0.00062 -0.00030
Cl22 0.00171 0.00048 0.00036
Cl23 -0.00073 0.00129 0.00107
Cl24 0.00039 0.00068 0.00088
Cl25 0.00001 0.00046 -0.00001
Cl26 -0.00395 -0.00093 -0.00116
Cl27 0.00019 -0.00008 0.00072
K1 0.00014 0.00071 -0.00081
K2 -0.00181 -0.00023 0.00025
K3 0.00128 -0.00063 0.00126
K4 -0.00006 0.00034 -0.00022
Cs1 0.02602 -0.00751 -0.00262
Cs2 -0.00072 0.00027 -0.00010
Cs3 -0.00006 -0.00022 -0.00001
Au1 -0.00087 -0.00159 0.00012
Au2 0.00085 0.00140 -0.00036
Hg1 -0.00677 -0.00160 -0.00223
Hg2 0.00055 0.00014 0.00091
Hg3 -0.00194 -0.00076 -0.00084
Hg4 0.00068 0.00068 -0.00058
Hg5 0.00003 -0.00235 -0.00138
Hg6 -0.00220 -0.00117 -0.00118
Hg7 0.00129 -0.00007 -0.00195
Hg8 -0.00212 0.00157 -0.00102
Hg9 -0.00134 0.00098 -0.00047

Cs1 moved by -0.00055 0.01499 -0.00002
Cl1 0.00044 -0.00107 0.00062
Cl2 0.00016 -0.00102 -0.00023
Cl3 -0.00157 -0.00192 0.00026
Cl4 0.00187 0.00012 0.00302
Cl5 0.00059 -0.00004 -0.00017
Cl6 -0.00158 -0.00164 -0.00004
Cl7 -0.00045 -0.00020 0.00001
Cl8 -0.00489 0.00016 0.00166
Cl9 -0.00050 -0.00113 -0.00112
Cl10 -0.00026 0.00244 0.00332
Cl11 0.00366 0.00150 0.00177
Cl12 -0.00032 0.00272 -0.00068
Cl13 0.00174 0.00008 0.00075
Cl14 0.00050 0.00009 -0.00036
Cl15 0.00117 0.00014 0.00018
Cl16 -0.00266 0.00267 0.00419
Cl17 -0.00078 -0.00034 -0.00123
Cl18 0.00061 0.00112 -0.00146
Cl19 -0.00001 0.00107 -0.00074
Cl20 0.00027 0.00024 0.00005
Cl21 0.00115 0.00101 0.00058
Cl22 0.00040 0.00748 0.00793
Cl23 -0.00045 0.00516 0.00140
Cl24 0.00052 0.00078 0.00051
Cl25 -0.00070 0.00064 0.00015
Cl26 -0.00156 0.00075 -0.00218
Cl27 -0.00016 -0.00020 0.00039
K1 0.00020 0.00083 -0.00077
K2 -0.00113 -0.00047 -0.00009
K3 0.00102 0.00144 0.00036
K4 -0.00002 0.00210 -0.00077
Cs1 0.00935 -0.02315 -0.01168
Cs2 -0.00069 0.00035 0.00012
Cs3 0.00034 -0.00054 -0.00025
Au1 0.00128 0.00134 -0.00069
Au2 0.00071 0.00133 -0.00027
Hg1 -0.00089 -0.00173 -0.00209
Hg2 0.00053 0.00034 0.00109
Hg3 -0.00032 0.00028 0.00159
Hg4 -0.00111 -0.00006 -0.00040
Hg5 0.00119 -0.00067 0.00128
Hg6 -0.00229 -0.00102 -0.00097
Hg7 -0.00098 -0.00068 -0.00162
Hg8 -0.00249 -0.00013 -0.00229
Hg9 -0.00191 -0.00017 -0.00114

Cs1 moved by 0.00055 -0.01499 0.00002
Cl1 0.00064 0.00062 -0.00020
Cl2 0.00062 0.00122 -0.00153
Cl3 -0.00148 -0.00199 -0.00002
Cl4 0.00171 0.00007 0.00284
Cl5 0.00068 0.00025 -0.00002
Cl6 -0.00100 -0.00027 0.00005
Cl7 -0.00050 -0.00013 -0.00010
Cl8 -0.00062 -0.00381 -0.00259
Cl9 -0.00035 -0.00072 -0.00074
Cl10 0.00338 -0.00033 -0.00001
Cl11 0.00360 0.00142 0.00169
Cl12 0.00065 0.00036 -0.00014
Cl13 0.00188 0.00010 0.00064
Cl14 0.00089 0.00013 -0.00001
Cl15 0.00017 -0.00121 -0.00032
Cl16 0.00127 -0.00329 -0.00401
Cl17 -0.00083 -0.00040 -0.00136
Cl18 -0.00191 -0.00104 -0.00285
Cl19 -0.00043 0.00031 0.00032
Cl20 0.00176 0.00354 -0.00010
Cl21 0.00135 -0.00223 0.00012
Cl22 0.00345 -0.00625 -0.00575
Cl23 0.00019 -0.00617 0.00093
Cl24 0.00040 0.00065 0.00122
Cl25 -0.00034 0.00056 -0.00011
Cl26 -0.00346 -0.00148 -0.00106
Cl27 0.00010 -0.00023 0.00074
K1 0.00018 0.00062 -0.00061
K2 -0.00107 0.00043 -0.00030
K3 0.00057 -0.00249 0.00140
K4 -0.00048 -0.00141 -0.00046
Cs1 -0.00822 0.02385 0.01106
Cs2 -0.00066 0.00018 0.00001
Cs3 0.00047 0.00025 -0.00057
Au1 -0.00050 -0.00181 0.00043
Au2 0.00088 0.00148 -0.00041
Hg1 0.00222 0.00236 0.00068
Hg2 0.00028 -0.00015 0.00108
Hg3 -0.00413 0.00014 -0.00186
Hg4 0.00005 0.00068 0.00094
Hg5 -0.00274 -0.00179 -0.00146
Hg6 -0.00238 -0.00131 -0.00115
Hg7 0.00062 -0.00034 -0.00005
Hg8 0.00153 0.00008 0.00186
Hg9 0.00157 -0.00044 0.00176

Cs1 moved by -0.00185 -0.00308 0.01456
Cl1 0.00031 0.00004 -0.00033
Cl2 0.00032 0.00028 -0.00146
Cl3 -0.00119 -0.00172 -0.00073
Cl4 0.00145 -0.00001 0.00218
Cl5 0.00057 -0.00001 -0.00093
Cl6 -0.00135 -0.00095 0.00081
Cl7 -0.00068 -0.00033 -0.00080
Cl8 -0.00518 0.00023 0.00275
Cl9 -0.00052 -0.00106 -0.00174
Cl10 -0.00146 0.00282 0.00477
Cl11 0.00348 0.00132 0.00089
Cl12 0.00187 0.00185 0.00276
Cl13 0.00184 0.00043 0.00094
Cl14 0.00024 -0.00010 -0.00025
Cl15 -0.00081 -0.00086 -0.00044
Cl16 -0.00260 0.00307 0.00518
Cl17 -0.00128 -0.00038 -0.00202
Cl18 -0.00093 -0.00013 -0.00119
Cl19 0.00031 0.00006 -0.00176
Cl20 0.00116 0.00205 0.00056
Cl21 0.00146 -0.00014 0.00223
Cl22 0.00127 0.00621 0.00581
Cl23 0.00016 -0.00191 0.00227
Cl24 0.00062 0.00071 0.00015
Cl25 -0.00044 0.00101 0.00036
Cl26 -0.00457 -0.00174 -0.00035
Cl27 -0.00039 -0.00037 0.00002
K1 0.00037 0.00076 0.00020
K2 -0.00149 0.00013 0.00053
K3 0.00021 -0.00141 0.00040
K4 -0.00079 -0.00033 -0.00128
Cs1 0.00454 -0.00694 -0.02568
Cs2 -0.00050 0.00028 0.00109
Cs3 0.00001 0.00009 0.00053
Au1 0.00026 -0.00014 0.00041
Au2 0.00074 0.00098 -0.00046
Hg1 -0.00016 -0.00099 -0.00519
Hg2 0.00028 0.00053 0.00273
Hg3 -0.00072 0.00090 0.00176
Hg4 0.00153 0.00048 0.00318
Hg5 0.00148 0.00011 0.00072
Hg6 -0.00252 -0.00098 0.00076
Hg7 0.00188 -0.00068 0.00221
Hg8 0.00051 -0.00148 -0.00107
Hg9 0.00073 -0.00168 -0.00052

Cs1 moved by 0.00185 0.00308 -0.01456
Cl1 0.00079 -0.00050 0.00074
Cl2 0.00046 -0.00007 -0.00028
Cl3 -0.00185 -0.00219 0.00097
Cl4 0.00212 0.00019 0.00369
Cl5 0.00070 0.00021 0.00075
Cl6 -0.00119 -0.00092 -0.00080
Cl7 -0.00027 0.00000 0.00071
Cl8 -0.00035 -0.00384 -0.00369
Cl9 -0.00033 -0.00079 -0.00012
Cl10 0.00464 -0.00075 -0.00146
Cl11 0.00378 0.00160 0.00256
Cl12 -0.00166 0.00123 -0.00368
Cl13 0.00178 -0.00025 0.00045
Cl14 0.00115 0.00031 -0.00012
Cl15 0.00210 -0.00025 0.00040
Cl16 0.00122 -0.00377 -0.00502
Cl17 -0.00033 -0.00035 -0.00057
Cl18 -0.00035 0.00006 -0.00313
Cl19 -0.00075 0.00130 0.00135
Cl20 0.00087 0.00173 -0.00061
Cl21 0.00111 -0.00107 -0.00147
Cl22 0.00260 -0.00502 -0.00383
Cl23 -0.00054 0.00124 0.00001
Cl24 0.00030 0.00072 0.00157
Cl25 -0.00060 0.00020 -0.00031
Cl26 -0.00039 0.00111 -0.00307
Cl27 0.00033 -0.00007 0.00112
K1 0.00001 0.00068 -0.00158
K2 -0.00072 -0.00017 -0.00092
K3 0.00139 0.00036 0.00134
K4 0.00028 0.00102 0.00008
Cs1 -0.00338 0.00746 0.02547
Cs2 -0.00085 0.00026 -0.00096
Cs3 0.00080 -0.00038 -0.00136
Au1 0.00052 -0.00033 -0.00066
Au2 0.00085 0.00183 -0.00023
Hg1 0.00148 0.00163 0.00378
Hg2 0.00054 -0.00033 -0.00057
Hg3 -0.00373 -0.00048 -0.00205
Hg4 -0.00256 0.00014 -0.00262
Hg5 -0.00303 -0.00259 -0.00088
Hg6 -0.00215 -0.00134 -0.00288
Hg7 -0.00227 -0.00033 -0.00391
Hg8 -0.00149 0.00141 0.00059
Hg9 -0.00105 0.00110 0.00118

Cs2 moved by 0.01500 0.00000 0.00002
Cl1 0.00446 -0.00050 0.00284
Cl2 0.00061 0.00027 -0.00127
Cl3 -0.00286 -0.00294 0.00039
Cl4 0.00212 -0.00044 0.00286
Cl5 0.00010 0.00024 -0.00006
Cl6 -0.00121 -0.00090 -0.00002
Cl7 0.00003 -0.00180 0.00014
Cl8 -0.00273 -0.00183 -0.00052
Cl9 0.00614 -0.00434 -0.00588
Cl10 0.00159 0.00105 0.00166
Cl11 0.01029 -0.00201 -0.00360
Cl12 0.00048 0.00154 -0.00083
Cl13 0.00338 0.00058 0.00021
Cl14 0.00169 -0.00036 -0.00062
Cl15 0.00033 -0.00070 -0.00033
Cl16 -0.00113 -0.00038 0.00000
Cl17 -0.00016 -0.00053 -0.00098
Cl18 -0.00073 -0.00003 -0.00269
Cl19 0.00203 0.00047 0.00124
Cl20 0.00104 0.00189 0.00001
Cl21 0.00138 -0.00058 0.00029
Cl22 0.00183 0.00056 0.00054
Cl23 -0.00025 -0.00031 0.00103
Cl24 -0.00058 0.00009 0.00102
Cl25 -0.00045 0.00062 0.00003
Cl26 -0.00313 -0.00029 -0.00178
Cl27 0.00108 -0.00014 0.00068
K1 -0.00028 0.00083 -0.00111
K2 -0.00111 -0.00020 -0.00088
K3 0.00086 -0.00050 0.00101
K4 0.00024 0.00049 -0.00096
Cs1 0.00064 0.00029 -0.00002
Cs2 -0.02946 0.00955 0.00261
Cs3 0.00020 -0.00021 -0.00090
Au1 0.00033 -0.00024 -0.00011
Au2 0.00185 0.00276 -0.00088
Hg1 0.00050 0.00033 -0.00056
Hg2 0.00212 -0.00132 0.00186
Hg3 -0.00335 -0.00017 0.00083
Hg4 -0.00093 0.00158 0.00117
Hg5 -0.00124 -0.00015 0.00117
Hg6 0.00546 0.00049 0.00071
Hg7 0.00121 -0.00197 0.00013
Hg8 -0.00063 -0.00007 -0.00002
Hg9 -0.00174 -0.00072 0.00156

Cs2 moved by -0.01500 0.00000 -0.00002
Cl1 -0.00316 0.00002 -0.00225
Cl2 0.00016 -0.00007 -0.00048
Cl3 -0.00019 -0.00096 -0.00015
Cl4 0.00148 0.00060 0.00301
Cl5 0.00117 -0.00003 -0.00012
Cl6 -0.00133 -0.00096 0.00004
Cl7 -0.00100 0.00150 -0.00024
Cl8 -0.00273 -0.00181 -0.00044
Cl9 -0.00745 0.00265 0.00425
Cl10 0.00152 0.00104 0.00165
Cl11 -0.00261 0.00478 0.00682
Cl12 -0.00015 0.00153 0.00000
Cl13 0.00024 -0.00040 0.00120
Cl14 -0.00027 0.00055 0.00022
Cl15 0.00100 -0.00035 0.00017
Cl16 -0.00028 -0.00016 0.00034
Cl17 -0.00146 -0.00017 -0.00158
Cl18 -0.00053 -0.00005 -0.00162
Cl19 -0.00261 0.00092 -0.00178
Cl20 0.00099 0.00189 -0.00006
Cl21 0.00112 -0.00063 0.00041
Cl22 0.00203 0.00044 0.00132
Cl23 -0.00015 -0.00033 0.00125
Cl24 0.00153 0.00136 0.00070
Cl25 -0.00059 0.00058 0.00001
Cl26 -0.00190 -0.00046 -0.00142
Cl27 -0.00114 -0.00030 0.00044
K1 0.00065 0.00061 -0.00027
K2 -0.00109 0.00016 0.00049
K3 0.00075 -0.00054 0.00073
K4 -0.00075 0.00020 -0.00024
Cs1 0.00056 0.00031 -0.00040
Cs2 0.02805 -0.00906 -0.00253
Cs3 0.00061 -0.00008 0.00007
Au1 0.00045 -0.00024 -0.00015
Au2 -0.00026 0.00004 0.00020
Hg1 0.00082 0.00031 -0.00084
Hg2 -0.00130 0.00153 0.00030
Hg3 -0.00108 0.00059 -0.00112
Hg4 -0.00011 -0.00096 -0.00063
Hg5 -0.00032 -0.00232 -0.00134
Hg6 -0.01012 -0.00282 -0.00283
Hg7 -0.00158 0.00094 -0.00180
Hg8 -0.00035 0.00001 -0.00044
Hg9 0.00140 0.00013 -0.00092

Cs2 moved by -0.00055 0.01499 -0.00002
Cl1 0.00012 0.00100 0.00006
Cl2 0.00016 -0.00094 -0.00026
Cl3 -0.00221 -0.00333 0.00028
Cl4 0.00243 0.00280 0.00356
Cl5 0.00048 0.00008 -0.00002
Cl6 -0.00122 -0.00091 -0.00031
Cl7 -0.00089 0.00575 -0.00033
Cl8 -0.00270 -0.00177 -0.00043
Cl9 -0.00249 0.00036 0.00094
Cl10 0.00149 0.00088 0.00153
Cl11 0.00164 0.00269 0.00384
Cl12 0.00004 0.00078 0.00010
Cl13 0.00260 0.00107 0.00012
Cl14 -0.00094 0.00285 0.00379
Cl15 0.00067 -0.00048 -0.00010
Cl16 -0.00088 -0.00029 0.00005
Cl17 -0.00246 0.00527 0.00419
Cl18 -0.00056 0.00000 -0.00206
Cl19 -0.00055 0.00244 -0.00002
Cl20 0.00098 0.00193 0.00014
Cl21 0.00143 -0.00034 -0.00015
Cl22 0.00199 0.00051 0.00101
Cl23 -0.00019 -0.00035 0.00120
Cl24 -0.00017 -0.00034 0.00093
Cl25 -0.00054 0.00043 -0.00006
Cl26 -0.00256 -0.00035 -0.00152
Cl27 0.00038 0.00036 0.00104
K1 0.00049 0.00261 -0.00114
K2 -0.00129 -0.00034 0.00024
K3 0.00081 -0.00043 0.00078
K4 -0.00029 -0.00002 -0.00047
Cs1 0.00059 0.00038 -0.00019
Cs2 0.00972 -0.02246 -0.00969
Cs3 0.00052 0.00183 -0.00049
Au1 0.00031 -0.00032 -0.00005
Au2 0.00145 0.00283 -0.00110
Hg1 0.00072 0.00044 -0.00070
Hg2 -0.00168 0.00001 -0.00082
Hg3 -0.00281 -0.00003 -0.00073
Hg4 0.00145 -0.00004 0.00158
Hg5 0.00105 -0.00076 0.00089
Hg6 -0.00385 -0.00290 -0.00240
Hg7 -0.00202 -0.00050 -0.00258
Hg8 -0.00036 0.00021 -0.00027
Hg9 -0.00083 -0.00062 -0.00038

Cs2 moved by 0.00055 -0.01499 0.00002
Cl1 0.00096 -0.00146 0.00035
Cl2 0.00062 0.00114 -0.00148
Cl3 -0.00083 -0.00059 -0.00003
Cl4 0.00122 -0.00286 0.00232
Cl5 0.00079 0.00013 -0.00016
Cl6 -0.00133 -0.00095 0.00033
Cl7 -0.00021 -0.00573 0.00015
Cl8 -0.00277 -0.00188 -0.00052
Cl9 0.00163 -0.00222 -0.00280
Cl10 0.00163 0.00122 0.00178
Cl11 0.00562 0.00025 -0.00039
Cl12 0.00029 0.00229 -0.00093
Cl13 0.00102 -0.00090 0.00131
Cl14 0.00233 -0.00257 -0.00400
Cl15 0.00067 -0.00058 -0.00006
Cl16 -0.00053 -0.00024 0.00029
Cl17 0.00085 -0.00619 -0.00705
Cl18 -0.00070 -0.00008 -0.00224
Cl19 0.00013 -0.00106 -0.00039
Cl20 0.00105 0.00185 -0.00019
Cl21 0.00108 -0.00087 0.00086
Cl22 0.00186 0.00049 0.00085
Cl23 -0.00021 -0.00029 0.00109
Cl24 0.00111 0.00181 0.00079
Cl25 -0.00050 0.00078 0.00010
Cl26 -0.00247 -0.00040 -0.00167
Cl27 -0.00043 -0.00079 0.00008
K1 -0.00010 -0.00116 -0.00025
K2 -0.00091 0.00030 -0.00062
K3 0.00080 -0.00061 0.00097
K4 -0.00022 0.00071 -0.00074
Cs1 0.00060 0.00022 -0.00023
Cs2 -0.01101 0.02295 0.00997
Cs3 0.00027 -0.00212 -0.00033
Au1 0.00047 -0.00015 -0.00020
Au2 0.00014 -0.00003 0.00042
Hg1 0.00060 0.00020 -0.00070
Hg2 0.00247 0.00017 0.00297
Hg3 -0.00164 0.00045 0.00045
Hg4 -0.00251 0.00067 -0.00105
Hg5 -0.00259 -0.00172 -0.00106
Hg6 -0.00081 0.00057 0.00028
Hg7 0.00167 -0.00050 0.00093
Hg8 -0.00062 -0.00027 -0.00019
Hg9 0.00050 0.00004 0.00101

Cs2 moved by -0.00185 -0.00308 0.01456
Cl1 0.00259 0.00015 0.00345
Cl2 0.00040 0.00024 -0.00161
Cl3 -0.00151 -0.00199 0.00084
Cl4 0.00182 -0.00042 0.00402
Cl5 0.00065 0.00047 0.00015
Cl6 -0.00116 -0.00101 -0.00070
Cl7 -0.00004 -0.00213 0.00114
Cl8 -0.00284 -0.00191 -0.00129
Cl9 -0.00409 0.00106 0.00297
Cl10 0.00149 0.00091 0.00101
Cl11 -0.00006 0.00360 0.00584
Cl12 -0.00001 0.00174 -0.00090
Cl13 -0.00031 -0.00122 0.00225
Cl14 -0.00094 0.00344 0.00491
Cl15 0.00030 -0.00068 -0.00062
Cl16 -0.00118 -0.00046 0.00006
Cl17 -0.00164 0.00423 0.00300
Cl18 -0.00102 -0.00011 -0.00286
Cl19 0.00074 0.00105 0.00224
Cl20 0.00130 0.00205 -0.00083
Cl21 0.00170 -0.00110 -0.00107
Cl22 0.00133 0.00048 0.00013
Cl23 -0.00033 -0.00048 0.00041
Cl24 0.00044 0.00073 0.00170
Cl25 -0.00064 0.00042 -0.00093
Cl26 -0.00246 0.00002 -0.00141
Cl27 -0.00117 -0.00018 -0.00054
K1 -0.00042 -0.00018 -0.00111
K2 -0.00173 0.00044 0.00095
K3 0.00099 -0.00051 0.00178
K4 -0.00055 0.00055 0.00017
Cs1 0.00075 0.00034 0.00081
Cs2 0.00350 -0.00576 -0.02630
Cs3 -0.00011 -0.00079 -0.00118
Au1 0.00045 -0.00057 -0.00019
Au2 0.00084 0.00167 0.00015
Hg1 0.00051 0.00046 0.00096
Hg2 0.00148 -0.00133 0.00064
Hg3 -0.00031 0.00014 0.00238
Hg4 0.00109 0.00114 0.00209
Hg5 0.00149 0.00002 0.00047
Hg6 -0.00332 -0.00238 -0.00611
Hg7 0.00065 -0.00207 -0.00176
Hg8 -0.00065 0.00042 0.00160
Hg9 0.00201 -0.00051 0.00331

Cs2 moved by 0.00185 0.00308 -0.01456
Cl1 -0.00139 -0.00061 -0.00295
Cl2 0.00039 -0.00004 -0.00015
Cl3 -0.00154 -0.00192 -0.00060
Cl4 0.00177 0.00059 0.00185
Cl5 0.00062 -0.00026 -0.00034
Cl6 -0.00138 -0.00085 0.00072
Cl7 -0.00094 0.00184 -0.00123
Cl8 -0.00262 -0.00174 0.00033
Cl9 0.00315 -0.00287 -0.00482
Cl10 0.00163 0.00119 0.00230
Cl11 0.00742 -0.00072 -0.00240
Cl12 0.00033 0.00135 0.00009
Cl13 0.00385 0.00131 -0.00062
Cl14 0.00232 -0.00306 -0.00508
Cl15 0.00104 -0.00038 0.00046
Cl16 -0.00024 -0.00007 0.00029
Cl17 0.00002 -0.00514 -0.00572
Cl18 -0.00024 0.00003 -0.00144
Cl19 -0.00126 0.00033 -0.00273
Cl20 0.00073 0.00172 0.00078
Cl21 0.00080 -0.00011 0.00178
Cl22 0.00252 0.00052 0.00172
Cl23 -0.00007 -0.00017 0.00187
Cl24 0.00048 0.00070 0.00002
Cl25 -0.00040 0.00078 0.00097
Cl26 -0.00256 -0.00076 -0.00177
Cl27 0.00115 -0.00024 0.00161
K1 0.00080 0.00163 -0.00025
K2 -0.00046 -0.00049 -0.00133
K3 0.00062 -0.00053 -0.00002
K4 0.00003 0.00014 -0.00138
Cs1 0.00044 0.00026 -0.00124
Cs2 -0.00482 0.00635 0.02620
Cs3 0.00091 0.00049 0.00034
Au1 0.00033 0.00009 -0.00007
Au2 0.00075 0.00113 -0.00084
Hg1 0.00081 0.00018 -0.00236
Hg2 -0.00067 0.00153 0.00154
Hg3 -0.00416 0.00028 -0.00268
Hg4 -0.00215 -0.00052 -0.00155
Hg5 -0.00302 -0.00249 -0.00065
Hg6 -0.00135 0.00005 0.00399
Hg7 -0.00101 0.00105 0.00007
Hg8 -0.00033 -0.00048 -0.00205
Hg9 -0.00230 -0.00008 -0.00266

Cs3 moved by 0.01500 0.00000 0.00002
Cl1 -0.00031 -0.00012 0.00031
Cl2 0.00043 0.00008 -0.00078
Cl3 -0.00029 -0.00404 0.00248
Cl4 0.00707 0.00292 -0.00195
Cl5 0.00055 -0.00007 -0.00044
Cl6 -0.00126 -0.00091 -0.00020
Cl7 0.00069 -0.00160 -0.00213
Cl8 -0.00274 -0.00183 -0.00072
Cl9 -0.00048 -0.00106 -0.00116
Cl10 0.00185 0.00164 0.00003
Cl11 0.00325 0.00140 0.00166
Cl12 0.00057 0.00106 0.00018
Cl13 0.00252 0.00217 0.00154
Cl14 0.00315 -0.00672 0.00148
Cl15 0.00066 -0.00052 -0.00019
Cl16 -0.00238 -0.00036 -0.00017
Cl17 -0.00051 -0.00037 -0.00117
Cl18 -0.00107 -0.00025 -0.00228
Cl19 -0.00004 0.00092 -0.00033
Cl20 0.00118 0.00198 -0.00008
Cl21 0.00130 -0.00059 0.00035
Cl22 0.00192 0.00052 0.00089
Cl23 -0.00009 -0.00032 0.00123
Cl24 -0.00058 0.00045 0.00095
Cl25 -0.00056 0.00058 -0.00007
Cl26 0.00474 -0.00690 -0.00699
Cl27 -0.00002 -0.00021 0.00058
K1 0.00069 0.00054 -0.00108
K2 -0.00104 -0.00003 -0.00010
K3 0.00085 -0.00052 0.00102
K4 -0.00057 0.00019 -0.00098
Cs1 0.00106 0.00025 -0.00056
Cs2 -0.00088 0.00039 -0.00047
Cs3 -0.02824 0.01060 0.00448
Au1 0.00031 -0.00035 -0.00006
Au2 0.00422 0.00250 0.00154
Hg1 -0.00026 0.00002 0.00017
Hg2 -0.00069 0.00047 0.00126
Hg3 -0.00230 0.00018 -0.00006
Hg4 -0.00096 0.00023 0.00061
Hg5 0.00372 -0.00219 0.00066
Hg6 -0.00161 -0.00143 -0.00067
Hg7 0.00639 0.00013 0.00054
Hg8 -0.00063 0.00001 -0.00018
Hg9 0.00043 0.00115 0.00087

Cs3 moved by -0.01500 0.00000 -0.00002
Cl1 0.00141 -0.00035 0.00009
Cl2 0.00035 0.00012 -0.00097
Cl3 -0.00278 0.00019 -0.00232
Cl4 -0.00315 -0.00257 0.00759
Cl5 0.00072 0.00028 0.00026
Cl6 -0.00127 -0.00095 0.00022
Cl7 -0.00169 0.00130 0.00207
Cl8 -0.00272 -0.00181 -0.00024
Cl9 -0.00038 -0.00079 -0.00071
Cl10 0.00130 0.00048 0.00323
Cl11 0.00401 0.00153 0.00180
Cl12 -0.00011 0.00202 -0.00093
Cl13 0.00109 -0.00201 -0.00014
Cl14 -0.00168 0.00675 -0.00179
Cl15 0.00068 -0.00054 0.00003
Cl16 0.00094 -0.00019 0.00053
Cl17 -0.00110 -0.00036 -0.00142
Cl18 -0.00019 0.00017 -0.00203
Cl19 -0.00040 0.00045 -0.00009
Cl20 0.00085 0.00180 0.00004
Cl21 0.00120 -0.00062 0.00036
Cl22 0.00193 0.00048 0.00097
Cl23 -0.00032 -0.00032 0.00105
Cl24 0.00150 0.00098 0.00078
Cl25 -0.00048 0.00062 0.00012
Cl26 -0.01015 0.00645 0.00402
Cl27 -0.00003 -0.00023 0.00056
K1 -0.00031 0.00090 -0.00031
K2 -0.00115 -0.00002 -0.00029
K3 0.00075 -0.00052 0.00073
K4 0.00007 0.00050 -0.00022
Cs1 0.00013 0.00035 0.00015
Cs2 -0.00048 0.00015 0.00059
Cs3 0.02908 -0.01124 -0.00527
Au1 0.00047 -0.00013 -0.00020
Au2 -0.00272 0.00030 -0.00231
Hg1 0.00156 0.00061 -0.00157
Hg2 0.00152 -0.00028 0.00091
Hg3 -0.00215 0.00023 -0.00022
Hg4 -0.00010 0.00040 -0.00007
Hg5 -0.00527 -0.00031 -0.00082
Hg6 -0.00305 -0.00090 -0.00145
Hg7 -0.00675 -0.00112 -0.00222
Hg8 -0.00035 -0.00007 -0.00027
Hg9 -0.00077 -0.00172 -0.00023

Cs3 moved by -0.00055 0.01499 -0.00002
Cl1 0.00022 -0.00209 0.00059
Cl2 0.00056 0.00036 -0.00136
Cl3 -0.00275 0.00007 -0.00206
Cl4 0.00411 0.00120 0.00128
Cl5 0.00069 0.00019 0.00000
Cl6 -0.00139 -0.00115 0.00052
Cl7 -0.00316 0.00287 0.00601
Cl8 -0.00267 -0.00175 -0.00053
Cl9 -0.00139 -0.00202 -0.00189
Cl10 0.00234 0.00190 -0.00145
Cl11 0.00352 0.00127 0.00165
Cl12 0.00043 0.00358 -0.00068
Cl13 0.00197 0.01004 0.00354
Cl14 -0.00444 0.01120 -0.00295
Cl15 0.00063 -0.00055 -0.00007
Cl16 -0.00102 0.00001 -0.00012
Cl17 -0.00076 -0.00041 -0.00105
Cl18 -0.00069 -0.00016 -0.00220
Cl19 -0.00004 0.00008 -0.00057
Cl20 0.00105 0.00180 -0.00042
Cl21 0.00119 -0.00063 0.00049
Cl22 0.00188 0.00050 0.00082
Cl23 -0.00013 -0.00036 0.00113
Cl24 0.00079 0.00138 0.00045
Cl25 -0.00055 0.00059 -0.00008
Cl26 -0.00790 0.00367 0.00241
Cl27 -0.00001 -0.00028 0.00048
K1 -0.00007 0.00038 -0.00065
K2 -0.00109 0.00002 -0.00019
K3 0.00081 -0.00046 0.00099
K4 -0.00039 0.00187 -0.00073
Cs1 0.00066 -0.00009 -0.00003
Cs2 -0.00073 0.00223 -0.00018
Cs3 0.01220 -0.03429 -0.00411
Au1 0.00069 -0.00001 -0.00033
Au2 0.00009 0.00017 0.00014
Hg1 0.00005 -0.00039 -0.00055
Hg2 0.00180 0.00009 0.00222
Hg3 -0.00223 0.00027 0.00014
Hg4 -0.00055 0.00047 -0.00006
Hg5 -0.00301 -0.00157 -0.00050
Hg6 -0.00136 -0.00020 -0.00029
Hg7 -0.00133 -0.00039 -0.00135
Hg8 -0.00067 0.00002 -0.00002
Hg9 0.00265 0.00058 0.00160

Cs3 moved by 0.00055 -0.01499 0.00002
Cl1 0.00087 0.00164 -0.00018
Cl2 0.00022 -0.00016 -0.00039
Cl3 -0.00034 -0.00396 0.00222
Cl4 -0.00050 -0.00103 0.00458
Cl5 0.00058 0.00001 -0.00018
Cl6 -0.00115 -0.00071 -0.00050
Cl7 0.00223 -0.00321 -0.00626
Cl8 -0.00279 -0.00189 -0.00042
Cl9 0.00055 0.00015 0.00004
Cl10 0.00079 0.00024 0.00475
Cl11 0.00374 0.00166 0.00181
Cl12 -0.00011 -0.00050 -0.00014
Cl13 0.00177 -0.00932 -0.00191
Cl14 0.00620 -0.01147 0.00275
Cl15 0.00070 -0.00051 -0.00009
Cl16 -0.00041 -0.00055 0.00047
Cl17 -0.00085 -0.00032 -0.00155
Cl18 -0.00057 0.00008 -0.00210
Cl19 -0.00039 0.00129 0.00016
Cl20 0.00098 0.00198 0.00037
Cl21 0.00131 -0.00058 0.00022
Cl22 0.00197 0.00050 0.00105
Cl23 -0.00028 -0.00029 0.00115
Cl24 0.00013 0.00004 0.00128
Cl25 -0.00049 0.00061 0.00012
Cl26 0.00268 -0.00436 -0.00551
Cl27 -0.00005 -0.00016 0.00066
K1 0.00044 0.00106 -0.00072
K2 -0.00110 -0.00007 -0.00020
K3 0.00079 -0.00058 0.00076
K4 -0.00013 -0.00118 -0.00046
Cs1 0.00054 0.00069 -0.00039
Cs2 -0.00061 -0.00170 0.00029
Cs3 -0.01175 0.03392 0.00302
Au1 0.00009 -0.00047 0.00008
Au2 0.00152 0.00264 -0.00081
Hg1 0.00126 0.00101 -0.00086
Hg2 -0.00098 0.00011 -0.00005
Hg3 -0.00222 0.00015 -0.00043
Hg4 -0.00051 0.00015 0.00060
Hg5 0.00150 -0.00091 0.00034
Hg6 -0.00332 -0.00214 -0.00185
Hg7 0.00096 -0.00064 -0.00033
Hg8 -0.00031 -0.00008 -0.00043
Hg9 -0.00294 -0.00116 -0.00095

Cs3 moved by -0.00185 -0.00308 0.01456
Cl1 0.00020 0.00047 0.00167
Cl2 0.00107 0.00041 -0.00260
Cl3 0.00006 -0.00461 0.00439
Cl4 -0.00222 -0.00158 0.00795
Cl5 0.00041 0.00001 -0.00072
Cl6 -0.00150 -0.00049 -0.00030
Cl7 -0.00409 0.00532 0.00918
Cl8 -0.00313 -0.00214 -0.00129
Cl9 -0.00029 -0.00090 0.00011
Cl10 -0.00149 -0.00329 0.01551
Cl11 0.00352 0.00173 0.00171
Cl12 -0.00037 0.00070 0.00172
Cl13 0.00204 0.00134 0.00143
Cl14 0.00319 -0.00452 0.00124
Cl15 0.00039 -0.00054 -0.00079
Cl16 0.00007 -0.00028 0.00107
Cl17 -0.00079 -0.00011 -0.00216
Cl18 -0.00073 -0.00017 -0.00213
Cl19 -0.00005 -0.00005 -0.00093
Cl20 0.00106 0.00149 -0.00028
Cl21 0.00199 -0.00055 -0.00136
Cl22 0.00162 0.00036 0.00025
Cl23 -0.00023 -0.00016 0.00032
Cl24 -0.00002 -0.00014 0.00170
Cl25 -0.00066 0.00059 -0.00080
Cl26 -0.00607 0.00301 0.00188
Cl27 -0.00014 -0.00041 -0.00004
K1 -0.00027 0.00077 0.00043
K2 -0.00109 -0.00008 0.00073
K3 0.00094 -0.00053 0.00177
K4 -0.00051 -0.00006 -0.00094
Cs1 0.00012 0.00053 0.00072
Cs2 -0.00111 -0.00025 -0.00065
Cs3 0.00647 0.00225 -0.04138
Au1 0.00042 -0.00043 -0.00014
Au2 0.00339 0.00308 0.00040
Hg1 0.00299 0.00200 0.00274
Hg2 0.00219 0.00109 0.00407
Hg3 -0.00214 0.00056 0.00136
Hg4 -0.00047 0.00022 0.00229
Hg5 -0.00059 -0.00186 -0.00173
Hg6 -0.00206 -0.00180 -0.00209
Hg7 -0.00187 -0.00123 -0.00594
Hg8 -0.00057 -0.00036 0.00175
Hg9 0.00030 0.00059 -0.00015

Cs3 moved by 0.00185 0.00308 -0.01456
Cl1 0.00090 -0.00092 -0.00127
Cl2 -0.00029 -0.00021 0.00085
Cl3 -0.00326 0.00082 -0.00434
Cl4 0.00600 0.00182 -0.00215
Cl5 0.00086 0.00019 0.00053
Cl6 -0.00105 -0.00136 0.00032
Cl7 0.00323 -0.00594 -0.00969
Cl8 -0.00233 -0.00151 0.00033
Cl9 -0.00057 -0.00095 -0.00198
Cl10 0.00452 0.00520 -0.01134
Cl11 0.00373 0.00119 0.00175
Cl12 0.00072 0.00238 -0.00251
Cl13 0.00159 -0.00119 -0.00004
Cl14 -0.00175 0.00470 -0.00164
Cl15 0.00095 -0.00052 0.00063
Cl16 -0.00149 -0.00026 -0.00071
Cl17 -0.00082 -0.00063 -0.00043
Cl18 -0.00054 0.00009 -0.00217
Cl19 -0.00038 0.00142 0.00052
Cl20 0.00097 0.00228 0.00023
Cl21 0.00052 -0.00066 0.00206
Cl22 0.00223 0.00064 0.00161
Cl23 -0.00018 -0.00048 0.00196
Cl24 0.00094 0.00157 0.00002
Cl25 -0.00039 0.00061 0.00085
Cl26 0.00099 -0.00372 -0.00509
Cl27 0.00008 -0.00002 0.00118
K1 0.00066 0.00067 -0.00181
K2 -0.00111 0.00004 -0.00111
K3 0.00067 -0.00051 -0.00002
K4 0.00000 0.00074 -0.00028
Cs1 0.00106 0.00007 -0.00115
Cs2 -0.00024 0.00078 0.00079
Cs3 -0.00569 -0.00220 0.04039
Au1 0.00036 -0.00005 -0.00012
Au2 -0.00183 -0.00029 -0.00109
Hg1 -0.00164 -0.00135 -0.00410
Hg2 -0.00139 -0.00091 -0.00192
Hg3 -0.00231 -0.00015 -0.00165
Hg4 -0.00059 0.00041 -0.00175
Hg5 -0.00098 -0.00061 0.00155
Hg6 -0.00260 -0.00052 -0.00001
Hg7 0.00152 0.00022 0.00427
Hg8 -0.00041 0.00030 -0.00221
Hg9 -0.00064 -0.00118 0.00076

Au1 moved by 0.01500 0.00000 0.00002
Cl1 0.00042 -0.00010 0.00042
Cl2 0.00009 0.00010 -0.00044
Cl3 -0.00156 -0.00200 0.00009
Cl4 0.00188 0.00007 0.00305
Cl5 0.00049 0.00017 -0.00022
Cl6 0.06528 0.06639 -0.00651
Cl7 -0.00046 -0.00015 -0.00002
Cl8 -0.00184 -0.00267 -0.00041
Cl9 -0.00049 -0.00087 -0.00101
Cl10 0.00199 0.00024 0.00156
Cl11 0.00361 0.00143 0.00173
Cl12 0.00018 0.00065 0.00028
Cl13 0.00087 -0.00043 -0.00104
Cl14 0.00131 0.00041 0.00007
Cl15 0.00021 -0.00067 -0.00034
Cl16 -0.00115 -0.00029 0.00032
Cl17 -0.00068 -0.00043 -0.00122
Cl18 0.00559 -0.00074 -0.00059
Cl19 -0.00036 0.00058 -0.00004
Cl20 0.06860 0.06821 -0.00941
Cl21 0.00119 -0.00105 0.00078
Cl22 0.00156 0.00054 0.00101
Cl23 0.00508 -0.00052 0.00292
Cl24 0.00038 0.00069 0.00100
Cl25 -0.00285 0.00009 -0.00282
Cl26 -0.00293 -0.00052 -0.00179
Cl27 0.00011 -0.00019 0.00084
K1 0.00008 0.00057 -0.00050
K2 -0.00128 0.00043 -0.00012
K3 0.00295 -0.00134 0.00290
K4 0.00153 -0.00024 0.00089
Cs1 0.00185 0.00124 0.00002
Cs2 -0.00074 0.00018 0.00010
Cs3 0.00033 0.00015 -0.00033
Au1 -0.14527 -0.12832 0.02141
Au2 0.00085 0.00145 -0.00036
Hg1 -0.00309 0.00531 -0.00004
Hg2 0.00060 0.00007 0.00102
Hg3 -0.00168 0.00030 -0.00142
Hg4 -0.00015 0.00043 0.00020
Hg5 -0.00007 -0.00124 -0.00236
Hg6 -0.00219 -0.00116 -0.00109
Hg7 0.00018 -0.00040 -0.00102
Hg8 0.00105 -0.00389 -0.00450
Hg9 -0.00149 -0.00252 -0.00300

Au1 moved by -0.01500 0.00000 -0.00002
Cl1 0.00066 -0.00037 0.00000
Cl2 0.00070 0.00011 -0.00132
Cl3 -0.00149 -0.00191 0.00015
Cl4 0.00169 0.00012 0.00282
Cl5 0.00078 0.00004 0.00004
Cl6 -0.06588 -0.06443 0.00614
Cl7 -0.00050 -0.00018 -0.00007
Cl8 -0.00362 -0.00096 -0.00054
Cl9 -0.00036 -0.00098 -0.00085
Cl10 0.00112 0.00184 0.00175
Cl11 0.00364 0.00149 0.00173
Cl12 0.00014 0.00244 -0.00111
Cl13 0.00277 0.00062 0.00246
Cl14 0.00006 -0.00021 -0.00044
Cl15 0.00113 -0.00039 0.00018
Cl16 -0.00025 -0.00024 0.00001
Cl17 -0.00093 -0.00031 -0.00138
Cl18 -0.00674 0.00060 -0.00371
Cl19 -0.00008 0.00080 -0.00037
Cl20 -0.06848 -0.06831 0.00999
Cl21 0.00131 -0.00018 -0.00008
Cl22 0.00229 0.00047 0.00086
Cl23 -0.00560 -0.00010 -0.00067
Cl24 0.00054 0.00074 0.00073
Cl25 0.00181 0.00109 0.00283
Cl26 -0.00210 -0.00022 -0.00140
Cl27 -0.00017 -0.00025 0.00030
K1 0.00030 0.00087 -0.00088
K2 -0.00092 -0.00048 -0.00027
K3 -0.00129 0.00031 -0.00110
K4 -0.00207 0.00092 -0.00212
Cs1 -0.00066 -0.00064 -0.00044
Cs2 -0.00061 0.00035 0.00002
Cs3 0.00048 -0.00044 -0.00050
Au1 0.14614 0.12789 -0.02204
Au2 0.00074 0.00135 -0.00032
Hg1 0.00441 -0.00467 -0.00136
Hg2 0.00021 0.00011 0.00115
Hg3 -0.00277 0.00011 0.00111
Hg4 -0.00091 0.00020 0.00033
Hg5 -0.00147 -0.00122 0.00222
Hg6 -0.00247 -0.00117 -0.00103
Hg7 -0.00054 -0.00062 -0.00066
Hg8 -0.00225 0.00404 0.00442
Hg9 0.00124 0.00176 0.00340

Au1 moved by -0.00055 0.01499 -0.00002
Cl1 0.00074 0.00027 -0.00009
Cl2 0.00048 0.00060 -0.00106
Cl3 -0.00155 -0.00201 0.00019
Cl4 0.00181 0.00009 0.00309
Cl5 0.00074 0.00016 0.00007
Cl6 0.06357 0.09464 -0.00928
Cl7 -0.00042 -0.00013 0.00014
Cl8 -0.00233 -0.00279 -0.00065
Cl9 -0.00034 -0.00083 -0.00077
Cl10 0.00186 0.00043 0.00138
Cl11 0.00366 0.00147 0.00188
Cl12 0.00037 0.00035 -0.00039
Cl13 0.00494 0.00142 0.00375
Cl14 0.00098 0.00029 0.00039
Cl15 0.00036 -0.00063 -0.00032
Cl16 -0.00147 -0.00034 0.00051
Cl17 -0.00077 -0.00037 -0.00114
Cl18 -0.00527 0.00036 -0.00365
Cl19 -0.00045 0.00054 0.00024
Cl20 0.06518 0.09650 -0.01469
Cl21 0.00127 -0.00131 0.00038
Cl22 0.00117 0.00036 0.00145
Cl23 -0.00418 0.00013 -0.00018
Cl24 0.00031 0.00065 0.00120
Cl25 0.00274 0.00152 0.00485
Cl26 -0.00279 -0.00052 -0.00178
Cl27 0.00003 -0.00026 0.00100
K1 0.00018 0.00066 -0.00095
K2 -0.00125 0.00021 -0.00021
K3 0.00157 -0.00189 0.00212
K4 0.00071 -0.00077 0.00095
Cs1 0.00189 0.00189 0.00039
Cs2 -0.00067 0.00018 -0.00029
Cs3 0.00029 0.00007 -0.00058
Au1 -0.12224 -0.19850 0.01349
Au2 0.00085 0.00152 -0.00034
Hg1 -0.00095 0.00526 0.00037
Hg2 0.00041 -0.00003 0.00073
Hg3 -0.00171 0.00055 -0.00198
Hg4 -0.00018 0.00038 0.00008
Hg5 0.00037 -0.00108 -0.00317
Hg6 -0.00231 -0.00126 -0.00141
Hg7 0.00015 -0.00046 -0.00109
Hg8 -0.00433 0.00111 0.00176
Hg9 -0.00341 0.00157 0.00363

Au1 moved by 0.00055 -0.01499 0.00002
Cl1 0.00035 -0.00073 0.00050
Cl2 0.00030 -0.00039 -0.00070
Cl3 -0.00150 -0.00190 0.00005
Cl4 0.00177 0.00009 0.00277
Cl5 0.00053 0.00005 -0.00026
Cl6 -0.06142 -0.09197 0.00870
Cl7 -0.00053 -0.00020 -0.00023
Cl8 -0.00312 -0.00086 -0.00028
Cl9 -0.00052 -0.00102 -0.00109
Cl10 0.00124 0.00166 0.00192
Cl11 0.00360 0.00145 0.00158
Cl12 -0.00004 0.00275 -0.00044
Cl13 -0.00134 -0.00123 -0.00242
Cl14 0.00040 -0.00008 -0.00077
Cl15 0.00097 -0.00043 0.00016
Cl16 0.00006 -0.00019 -0.00017
Cl17 -0.00084 -0.00036 -0.00145
Cl18 0.00401 -0.00041 -0.00063
Cl19 0.00002 0.00083 -0.00065
Cl20 -0.06794 -0.09731 0.01561
Cl21 0.00124 0.00008 0.00034
Cl22 0.00268 0.00065 0.00041
Cl23 0.00381 -0.00079 0.00246
Cl24 0.00061 0.00078 0.00052
Cl25 -0.00379 -0.00034 -0.00477
Cl26 -0.00224 -0.00022 -0.00141
Cl27 -0.00008 -0.00018 0.00014
K1 0.00020 0.00078 -0.00042
K2 -0.00095 -0.00025 -0.00018
K3 0.00004 0.00086 -0.00036
K4 -0.00123 0.00144 -0.00217
Cs1 -0.00071 -0.00129 -0.00082
Cs2 -0.00068 0.00035 0.00042
Cs3 0.00051 -0.00036 -0.00025
Au1 0.12316 0.19817 -0.01408
Au2 0.00073 0.00128 -0.00034
Hg1 0.00227 -0.00461 -0.00177
Hg2 0.00040 0.00022 0.00145
Hg3 -0.00274 -0.00014 0.00168
Hg4 -0.00088 0.00025 0.00046
Hg5 -0.00191 -0.00138 0.00303
Hg6 -0.00236 -0.00107 -0.00070
Hg7 -0.00051 -0.00056 -0.00059
Hg8 0.00315 -0.00104 -0.00198
Hg9 0.00327 -0.00238 -0.00325

Au1 moved by -0.00185 -0.00308 0.01456
Cl1 0.00073 -0.00038 0.00005
Cl2 0.00067 0.00013 -0.00120
Cl3 -0.00152 -0.00194 0.00016
Cl4 0.00179 0.00011 0.00293
Cl5 0.00066 0.00006 -0.00008
Cl6 -0.02865 -0.03723 0.01713
Cl7 -0.00051 -0.00016 -0.00008
Cl8 -0.00298 -0.00103 -0.00035
Cl9 -0.00041 -0.00098 -0.00091
Cl10 0.00144 0.00186 0.00187
Cl11 0.00363 0.00147 0.00173
Cl12 0.00025 0.00106 -0.00034
Cl13 0.00437 0.00149 0.00428
Cl14 0.00101 -0.00001 -0.00020
Cl15 0.00101 -0.00045 0.00017
Cl16 -0.00075 -0.00024 0.00014
Cl17 -0.00079 -0.00037 -0.00134
Cl18 -0.00473 0.00035 -0.00343
Cl19 -0.00017 0.00078 -0.00026
Cl20 -0.03084 -0.04144 0.01888
Cl21 0.00137 -0.00115 0.00028
Cl22 0.00178 0.00053 0.00086
Cl23 -0.00378 -0.00022 -0.00023
Cl24 0.00053 0.00075 0.00076
Cl25 0.00389 0.00255 0.00717
Cl26 -0.00221 -0.00025 -0.00137
Cl27 0.00003 -0.00014 0.00036
K1 0.00025 0.00078 -0.00070
K2 -0.00097 -0.00021 -0.00021
K3 0.00172 0.00038 0.00095
K4 -0.00001 0.00126 -0.00097
Cs1 -0.00007 -0.00070 0.00002
Cs2 -0.00065 0.00037 0.00009
Cs3 0.00050 -0.00042 -0.00043
Au1 0.06592 0.07144 -0.05042
Au2 0.00076 0.00137 -0.00033
Hg1 0.00183 -0.00234 -0.00087
Hg2 0.00036 0.00007 0.00112
Hg3 -0.00240 0.00009 0.00009
Hg4 -0.00084 0.00026 0.00018
Hg5 -0.00163 -0.00169 0.00055
Hg6 -0.00238 -0.00115 -0.00106
Hg7 -0.00043 -0.00054 -0.00094
Hg8 -0.00577 0.00389 0.00295
Hg9 -0.00201 0.00199 0.00300

Au1 moved by 0.00185 0.00308 -0.01456
Cl1 0.00036 -0.00008 0.00036
Cl2 0.00011 0.00008 -0.00055
Cl3 -0.00152 -0.00197 0.00008
Cl4 0.00179 0.00007 0.00294
Cl5 0.00060 0.00014 -0.00010
Cl6 0.02659 0.03595 -0.01659
Cl7 -0.00045 -0.00017 -0.00001
Cl8 -0.00248 -0.00261 -0.00059
Cl9 -0.00044 -0.00087 -0.00095
Cl10 0.00167 0.00022 0.00144
Cl11 0.00363 0.00145 0.00173
Cl12 0.00007 0.00204 -0.00050
Cl13 -0.00079 -0.00132 -0.00291
Cl14 0.00037 0.00023 -0.00019
Cl15 0.00033 -0.00061 -0.00033
Cl16 -0.00066 -0.00029 0.00020
Cl17 -0.00082 -0.00037 -0.00126
Cl18 0.00346 -0.00044 -0.00085
Cl19 -0.00027 0.00060 -0.00015
Cl20 0.03219 0.04434 -0.01939
Cl21 0.00113 -0.00009 0.00043
Cl22 0.00207 0.00048 0.00102
Cl23 0.00337 -0.00041 0.00249
Cl24 0.00039 0.00068 0.00097
Cl25 -0.00484 -0.00131 -0.00704
Cl26 -0.00282 -0.00050 -0.00182
Cl27 -0.00009 -0.00029 0.00078
K1 0.00013 0.00066 -0.00067
K2 -0.00122 0.00018 -0.00018
K3 -0.00008 -0.00141 0.00080
K4 -0.00053 -0.00058 -0.00024
Cs1 0.00126 0.00130 -0.00045
Cs2 -0.00070 0.00016 0.00004
Cs3 0.00030 0.00013 -0.00039
Au1 -0.06485 -0.07168 0.05004
Au2 0.00083 0.00143 -0.00036
Hg1 -0.00051 0.00299 -0.00053
Hg2 0.00045 0.00012 0.00105
Hg3 -0.00205 0.00032 -0.00040
Hg4 -0.00022 0.00036 0.00036
Hg5 0.00012 -0.00077 -0.00071
Hg6 -0.00228 -0.00118 -0.00105
Hg7 0.00007 -0.00048 -0.00073
Hg8 0.00445 -0.00375 -0.00319
Hg9 0.00189 -0.00279 -0.00256

Au2 moved by 0.01500 0.00000 0.00002
Cl1 0.00048 -0.00116 0.00092
Cl2 0.00015 0.00015 -0.00053
Cl3 0.06376 0.06773 -0.01655
Cl4 0.00829 -0.00082 0.00472
Cl5 -0.00112 -0.00039 -0.00232
Cl6 -0.00135 -0.00095 0.00016
Cl7 0.00392 -0.00061 0.00116
Cl8 -0.00274 -0.00185 -0.00042
Cl9 -0.00006 -0.00156 -0.00113
Cl10 0.00151 0.00110 0.00158
Cl11 0.00443 0.00055 0.00153
Cl12 -0.00001 0.00164 -0.00009
Cl13 0.00146 -0.00003 0.00059
Cl14 0.00021 0.00009 -0.00007
Cl15 0.00084 -0.00049 0.00030
Cl16 -0.00015 -0.00012 0.00055
Cl17 -0.00123 -0.00034 -0.00130
Cl18 -0.00052 -0.00006 -0.00199
Cl19 -0.00048 -0.00020 0.00039
Cl20 0.00096 0.00184 -0.00002
Cl21 0.00107 -0.00065 0.00058
Cl22 0.00204 0.00046 0.00107
Cl23 -0.00016 -0.00030 0.00124
Cl24 0.06200 0.06447 -0.01157
Cl25 -0.00063 0.00068 -0.00006
Cl26 -0.00336 -0.00099 -0.00321
Cl27 -0.00040 -0.00034 0.00039
K1 0.00261 0.00017 0.00160
K2 -0.00115 0.00011 -0.00026
K3 0.00069 -0.00067 0.00097
K4 -0.00035 0.00060 -0.00059
Cs1 0.00054 0.00022 -0.00029
Cs2 0.00038 0.00096 0.00039
Cs3 0.00393 -0.00073 0.00264
Au1 0.00045 -0.00018 -0.00014
Au2 -0.13868 -0.12674 0.03033
Hg1 0.00081 0.00032 -0.00084
Hg2 0.00112 -0.00258 -0.00159
Hg3 -0.00185 0.00032 -0.00039
Hg4 0.00038 0.00042 -0.00132
Hg5 -0.00006 -0.00120 -0.00231
Hg6 -0.00584 0.00372 0.00018
Hg7 -0.00173 -0.00230 -0.00390
Hg8 -0.00032 -0.00009 -0.00039
Hg9 0.00018 -0.00021 0.00001

Au2 moved by -0.01500 0.00000 -0.00002
Cl1 0.00061 0.00068 -0.00051
Cl2 0.00063 0.00004 -0.00121
Cl3 -0.06525 -0.06803 0.01590
Cl4 -0.00486 0.00107 0.00113
Cl5 0.00240 0.00062 0.00216
Cl6 -0.00119 -0.00091 -0.00015
Cl7 -0.00478 0.00026 -0.00123
Cl8 -0.00273 -0.00180 -0.00054
Cl9 -0.00078 -0.00027 -0.00072
Cl10 0.00161 0.00100 0.00173
Cl11 0.00282 0.00236 0.00192
Cl12 0.00035 0.00144 -0.00074
Cl13 0.00216 0.00021 0.00081
Cl14 0.00117 0.00012 -0.00029
Cl15 0.00050 -0.00057 -0.00046
Cl16 -0.00125 -0.00041 -0.00021
Cl17 -0.00037 -0.00040 -0.00130
Cl18 -0.00074 -0.00002 -0.00232
Cl19 0.00004 0.00159 -0.00081
Cl20 0.00106 0.00194 -0.00003
Cl21 0.00144 -0.00057 0.00012
Cl22 0.00181 0.00054 0.00079
Cl23 -0.00024 -0.00035 0.00104
Cl24 -0.06260 -0.06657 0.01402
Cl25 -0.00041 0.00052 0.00010
Cl26 -0.00168 0.00022 -0.00001
Cl27 0.00034 -0.00009 0.00075
K1 -0.00230 0.00125 -0.00304
K2 -0.00105 -0.00016 -0.00013
K3 0.00091 -0.00037 0.00078
K4 -0.00016 0.00009 -0.00062
Cs1 0.00066 0.00038 -0.00012
Cs2 -0.00173 -0.00042 -0.00027
Cs3 -0.00301 0.00044 -0.00338
Au1 0.00033 -0.00030 -0.00011
Au2 0.14017 0.12945 -0.03083
Hg1 0.00051 0.00032 -0.00055
Hg2 -0.00018 0.00261 0.00350
Hg3 -0.00260 0.00010 0.00010
Hg4 -0.00144 0.00020 0.00189
Hg5 -0.00148 -0.00128 0.00210
Hg6 0.00118 -0.00605 -0.00230
Hg7 0.00132 0.00144 0.00245
Hg8 -0.00065 0.00003 -0.00006
Hg9 -0.00050 -0.00037 0.00063

Au2 moved by -0.00055 0.01499 -0.00002
Cl1 0.00070 -0.00147 0.00024
Cl2 0.00042 0.00058 -0.00092
Cl3 0.06685 0.10176 -0.02366
Cl4 -0.00308 0.00046 0.00114
Cl5 0.00397 0.00126 0.00433
Cl6 -0.00141 -0.00096 0.00037
Cl7 -0.00434 0.00024 -0.00126
Cl8 -0.00271 -0.00183 -0.00029
Cl9 -0.00001 -0.00160 -0.00110
Cl10 0.00164 0.00115 0.00177
Cl11 0.00399 0.00029 0.00142
Cl12 0.00027 0.00199 -0.00064
Cl13 0.00161 -0.00004 0.00062
Cl14 -0.00017 -0.00004 0.00030
Cl15 0.00077 -0.00057 0.00048
Cl16 -0.00028 -0.00020 0.00087
Cl17 -0.00181 -0.00054 -0.00077
Cl18 -0.00061 -0.00005 -0.00196
Cl19 -0.00008 -0.00043 -0.00023
Cl20 0.00099 0.00184 0.00006
Cl21 0.00097 -0.00068 0.00086
Cl22 0.00200 0.00051 0.00112
Cl23 -0.00012 -0.00028 0.00139
Cl24 0.06025 0.09616 -0.01661
Cl25 -0.00043 0.00070 0.00023
Cl26 -0.00005 0.00064 0.00127
Cl27 -0.00025 -0.00032 0.00044
K1 0.00112 -0.00059 0.00074
K2 -0.00116 0.00014 -0.00041
K3 0.00077 -0.00061 0.00058
K4 -0.00036 0.00048 -0.00076
Cs1 0.00060 0.00023 -0.00066
Cs2 0.00065 0.00172 0.00082
Cs3 0.00137 -0.00132 0.00110
Au1 0.00044 -0.00012 -0.00013
Au2 -0.12223 -0.20444 0.03236
Hg1 0.00071 0.00023 -0.00110
Hg2 -0.00289 0.00107 0.00239
Hg3 -0.00192 0.00024 -0.00046
Hg4 0.00034 0.00088 -0.00219
Hg5 0.00016 -0.00100 -0.00345
Hg6 -0.00417 0.00375 0.00029
Hg7 -0.00216 0.00112 0.00218
Hg8 -0.00046 -0.00019 -0.00072
Hg9 0.00013 -0.00021 -0.00002

Au2 moved by 0.00055 -0.01499 0.00002
Cl1 0.00038 0.00098 0.00019
Cl2 0.00036 -0.00038 -0.00082
Cl3 -0.06510 -0.10081 0.02233
Cl4 0.00666 -0.00031 0.00470
Cl5 -0.00271 -0.00104 -0.00456
Cl6 -0.00113 -0.00090 -0.00035
Cl7 0.00337 -0.00055 0.00118
Cl8 -0.00276 -0.00182 -0.00067
Cl9 -0.00083 -0.00025 -0.00074
Cl10 0.00148 0.00095 0.00155
Cl11 0.00325 0.00263 0.00203
Cl12 0.00006 0.00108 -0.00019
Cl13 0.00200 0.00022 0.00078
Cl14 0.00155 0.00025 -0.00066
Cl15 0.00056 -0.00049 -0.00065
Cl16 -0.00112 -0.00033 -0.00052
Cl17 0.00021 -0.00020 -0.00183
Cl18 -0.00065 -0.00003 -0.00234
Cl19 -0.00035 0.00184 -0.00019
Cl20 0.00104 0.00193 -0.00011
Cl21 0.00154 -0.00053 -0.00016
Cl22 0.00185 0.00050 0.00074
Cl23 -0.00028 -0.00037 0.00089
Cl24 -0.06404 -0.09964 0.01963
Cl25 -0.00061 0.00050 -0.00019
Cl26 -0.00497 -0.00140 -0.00442
Cl27 0.00020 -0.00012 0.00070
K1 -0.00076 0.00203 -0.00213
K2 -0.00104 -0.00018 0.00002
K3 0.00083 -0.00043 0.00117
K4 -0.00015 0.00020 -0.00044
Cs1 0.00060 0.00037 0.00024
Cs2 -0.00199 -0.00119 -0.00069
Cs3 -0.00055 0.00103 -0.00191
Au1 0.00034 -0.00036 -0.00013
Au2 0.12370 0.20728 -0.03275
Hg1 0.00061 0.00041 -0.00030
Hg2 0.00389 -0.00105 -0.00044
Hg3 -0.00253 0.00017 0.00018
Hg4 -0.00140 -0.00026 0.00276
Hg5 -0.00170 -0.00148 0.00323
Hg6 -0.00049 -0.00609 -0.00241
Hg7 0.00164 -0.00193 -0.00362
Hg8 -0.00052 0.00014 0.00026
Hg9 -0.00045 -0.00037 0.00066

Au2 moved by -0.00185 -0.00308 0.01456
Cl1 0.00060 -0.00069 0.00016
Cl2 0.00060 0.00003 -0.00108
Cl3 -0.03824 -0.05284 0.02584
Cl4 -0.00262 0.00057 0.00133
Cl5 0.00448 0.00201 0.00561
Cl6 -0.00122 -0.00091 -0.00008
Cl7 -0.00355 0.00011 -0.00098
Cl8 -0.00273 -0.00181 -0.00049
Cl9 -0.00065 -0.00013 -0.00076
Cl10 0.00158 0.00101 0.00169
Cl11 0.00325 0.00245 0.00195
Cl12 0.00034 0.00146 -0.00061
Cl13 0.00205 0.00017 0.00082
Cl14 0.00070 0.00013 -0.00024
Cl15 0.00076 -0.00044 -0.00029
Cl16 -0.00069 -0.00024 -0.00014
Cl17 -0.00094 -0.00033 -0.00149
Cl18 -0.00066 -0.00001 -0.00219
Cl19 -0.00007 0.00034 -0.00035
Cl20 0.00103 0.00192 0.00001
Cl21 0.00131 -0.00056 0.00028
Cl22 0.00194 0.00051 0.00089
Cl23 -0.00024 -0.00033 0.00109
Cl24 -0.03279 -0.04597 0.02302
Cl25 -0.00050 0.00055 0.00003
Cl26 -0.00022 0.00091 0.00173
Cl27 0.00025 -0.00013 0.00077
K1 0.00104 0.00173 -0.00079
K2 -0.00104 -0.00013 -0.00016
K3 0.00086 -0.00045 0.00085
K4 -0.00018 0.00008 -0.00062
Cs1 0.00063 0.00040 -0.00020
Cs2 -0.00161 -0.00087 0.00013
Cs3 0.00164 0.00070 -0.00002
Au1 0.00035 -0.00027 -0.00011
Au2 0.07389 0.09293 -0.05945
Hg1 0.00059 0.00032 -0.00069
Hg2 -0.00300 0.00263 0.00275
Hg3 -0.00252 0.00015 -0.00020
Hg4 -0.00068 0.00014 0.00063
Hg5 -0.00140 -0.00164 0.00087
Hg6 -0.00049 -0.00444 -0.00142
Hg7 -0.00095 0.00136 0.00178
Hg8 -0.00053 -0.00003 -0.00019
Hg9 -0.00036 -0.00036 0.00031

Au2 moved by 0.00185 0.00308 -0.01456
Cl1 0.00049 0.00020 0.00027
Cl2 0.00018 0.00017 -0.00068
Cl3 0.03626 0.05037 -0.02521
Cl4 0.00621 -0.00038 0.00451
Cl5 -0.00329 -0.00184 -0.00585
Cl6 -0.00132 -0.00095 0.00009
Cl7 0.00260 -0.00044 0.00091
Cl8 -0.00274 -0.00184 -0.00047
Cl9 -0.00020 -0.00171 -0.00108
Cl10 0.00153 0.00109 0.00162
Cl11 0.00400 0.00047 0.00150
Cl12 -0.00002 0.00162 -0.00021
Cl13 0.00157 0.00001 0.00057
Cl14 0.00070 0.00009 -0.00013
Cl15 0.00057 -0.00062 0.00013
Cl16 -0.00072 -0.00030 0.00049
Cl17 -0.00067 -0.00041 -0.00112
Cl18 -0.00060 -0.00007 -0.00211
Cl19 -0.00037 0.00106 -0.00008
Cl20 0.00100 0.00186 -0.00006
Cl21 0.00120 -0.00065 0.00042
Cl22 0.00191 0.00050 0.00097
Cl23 -0.00017 -0.00032 0.00119
Cl24 0.03284 0.04622 -0.02174
Cl25 -0.00054 0.00065 0.00001
Cl26 -0.00478 -0.00165 -0.00490
Cl27 -0.00030 -0.00031 0.00037
K1 -0.00070 -0.00029 -0.00060
K2 -0.00116 0.00009 -0.00022
K3 0.00075 -0.00058 0.00089
K4 -0.00033 0.00061 -0.00059
Cs1 0.00057 0.00021 -0.00021
Cs2 0.00026 0.00141 -0.00001
Cs3 -0.00079 -0.00099 -0.00080
Au1 0.00043 -0.00021 -0.00014
Au2 -0.07254 -0.09036 0.05884
Hg1 0.00073 0.00031 -0.00071
Hg2 0.00407 -0.00261 -0.00076
Hg3 -0.00193 0.00026 -0.00008
Hg4 -0.00037 0.00049 -0.00007
Hg5 -0.00015 -0.00084 -0.00105
Hg6 -0.00418 0.00211 -0.00070
Hg7 0.00040 -0.00218 -0.00326
Hg8 -0.00044 -0.00003 -0.00026
Hg9 0.00004 -0.00022 0.00032

Hg1 moved by 0.01500 0.00000 0.00002
Cl1 0.00023 -0.00064 0.00066
Cl2 -0.00007 -0.00034 -0.00024
Cl3 -0.00179 -0.00198 0.00015
Cl4 0.00247 0.00013 0.00440
Cl5 0.00031 0.00001 -0.00030
Cl6 0.00144 0.00121 0.00011
Cl7 -0.00045 -0.00027 -0.00009
Cl8 0.08254 0.05122 0.06938
Cl9 -0.00061 -0.00104 -0.00103
Cl10 0.08897 0.05813 0.06683
Cl11 0.00351 0.00141 0.00165
Cl12 -0.00021 0.00065 0.00131
Cl13 0.00313 0.00005 0.00069
Cl14 0.00208 0.00036 0.00004
Cl15 -0.00119 -0.00061 -0.00065
Cl16 -0.00259 -0.00004 0.00013
Cl17 -0.00015 -0.00058 -0.00020
Cl18 -0.00143 -0.00098 -0.00171
Cl19 -0.00042 0.00083 -0.00012
Cl20 0.00433 0.00391 -0.00025
Cl21 0.00187 -0.00142 0.00144
Cl22 0.00046 0.00090 0.00044
Cl23 -0.00148 -0.00109 0.00138
Cl24 0.00039 0.00073 0.00082
Cl25 0.00076 0.00044 0.00027
Cl26 -0.00465 -0.00074 -0.00223
Cl27 0.00082 -0.00005 0.00076
K1 0.00003 0.00077 -0.00091
K2 -0.00302 -0.00145 0.00203
K3 0.00175 0.00045 0.00134
K4 0.00062 0.00113 0.00006
Cs1 0.00804 -0.00099 -0.00039
Cs2 -0.00084 0.00032 -0.00009
Cs3 -0.00051 -0.00079 0.00174
Au1 -0.00336 -0.00199 0.00023
Au2 0.00095 0.00145 -0.00038
Hg1 -0.18029 -0.11295 -0.13585
Hg2 0.00101 0.00015 0.00090
Hg3 -0.00149 -0.00141 -0.00095
Hg4 0.00172 0.00111 -0.00184
Hg5 0.00033 -0.00305 -0.00139
Hg6 -0.00184 -0.00105 -0.00118
Hg7 0.00260 0.00076 -0.00368
Hg8 -0.00191 0.00385 -0.00187
Hg9 -0.00206 0.00348 -0.00144

Hg1 moved by -0.01500 0.00000 -0.00002
Cl1 0.00086 0.00017 -0.00025
Cl2 0.00086 0.00055 -0.00151
Cl3 -0.00125 -0.00193 0.00009
Cl4 0.00110 0.00005 0.00147
Cl5 0.00096 0.00020 0.00012
Cl6 -0.00397 -0.00307 -0.00010
Cl7 -0.00051 -0.00005 0.00000
Cl8 -0.08536 -0.05208 -0.06656
Cl9 -0.00025 -0.00081 -0.00083
Cl10 -0.08886 -0.05932 -0.06726
Cl11 0.00375 0.00151 0.00181
Cl12 0.00057 0.00239 -0.00224
Cl13 0.00050 0.00013 0.00070
Cl14 -0.00068 -0.00014 -0.00041
Cl15 0.00253 -0.00045 0.00049
Cl16 0.00114 -0.00050 0.00021
Cl17 -0.00146 -0.00016 -0.00241
Cl18 0.00016 0.00089 -0.00260
Cl19 -0.00002 0.00054 -0.00029
Cl20 -0.00231 -0.00013 0.00022
Cl21 0.00056 0.00022 -0.00062
Cl22 0.00342 0.00009 0.00144
Cl23 0.00108 0.00045 0.00091
Cl24 0.00053 0.00070 0.00090
Cl25 -0.00181 0.00076 -0.00023
Cl26 -0.00039 -0.00001 -0.00096
Cl27 -0.00088 -0.00039 0.00038
K1 0.00035 0.00067 -0.00047
K2 0.00084 0.00143 -0.00245
K3 -0.00015 -0.00151 0.00042
K4 -0.00113 -0.00043 -0.00127
Cs1 -0.00683 0.00158 -0.00003
Cs2 -0.00051 0.00022 0.00022
Cs3 0.00131 0.00048 -0.00254
Au1 0.00414 0.00151 -0.00049
Au2 0.00064 0.00135 -0.00030
Hg1 0.18198 0.11411 0.13440
Hg2 -0.00020 0.00004 0.00127
Hg3 -0.00296 0.00184 0.00066
Hg4 -0.00279 -0.00049 0.00240
Hg5 -0.00185 0.00056 0.00120
Hg6 -0.00282 -0.00127 -0.00094
Hg7 -0.00294 -0.00177 0.00197
Hg8 0.00094 -0.00393 0.00141
Hg9 0.00172 -0.00404 0.00207

Hg1 moved by -0.00055 0.01499 -0.00002
Cl1 0.00015 -0.00058 0.00062
Cl2 0.00018 -0.00033 -0.00067
Cl3 -0.00155 -0.00183 -0.00005
Cl4 0.00186 0.00014 0.00287
Cl5 0.00052 -0.00002 -0.00031
Cl6 -0.00291 -0.00423 -0.00014
Cl7 -0.00053 -0.00030 -0.00031
Cl8 0.04817 0.04032 0.04434
Cl9 -0.00050 -0.00109 -0.00108
Cl10 0.05590 0.04805 0.04579
Cl11 0.00354 0.00145 0.00150
Cl12 -0.00047 0.00324 0.00003
Cl13 0.00151 -0.00007 0.00157
Cl14 0.00082 -0.00020 -0.00071
Cl15 0.00020 -0.00032 -0.00024
Cl16 -0.00155 -0.00025 -0.00002
Cl17 -0.00076 -0.00037 -0.00128
Cl18 -0.00062 -0.00091 -0.00184
Cl19 -0.00004 0.00074 -0.00066
Cl20 -0.00174 -0.00146 0.00021
Cl21 0.00138 0.00104 0.00031
Cl22 0.00128 0.00065 0.00034
Cl23 0.00029 -0.00133 0.00134
Cl24 0.00055 0.00071 0.00056
Cl25 -0.00091 0.00008 0.00031
Cl26 -0.00281 -0.00017 -0.00175
Cl27 0.00022 -0.00025 0.00017
K1 0.00022 0.00086 -0.00057
K2 -0.00182 -0.00140 0.00068
K3 0.00054 0.00033 0.00039
K4 -0.00078 0.00120 -0.00142
Cs1 0.00225 -0.00162 -0.00172
Cs2 -0.00066 0.00039 0.00023
Cs3 0.00014 -0.00084 0.00106
Au1 0.00552 0.00495 -0.00117
Au2 0.00079 0.00131 -0.00035
Hg1 -0.10554 -0.08986 -0.08662
Hg2 0.00055 0.00031 0.00145
Hg3 -0.00248 -0.00048 0.00116
Hg4 -0.00004 0.00051 0.00015
Hg5 -0.00092 -0.00143 0.00120
Hg6 -0.00223 -0.00108 -0.00073
Hg7 0.00007 -0.00049 -0.00073
Hg8 0.00057 0.00309 -0.00171
Hg9 0.00163 0.00158 -0.00218

Hg1 moved by 0.00055 -0.01499 0.00002
Cl1 0.00093 0.00012 -0.00020
Cl2 0.00061 0.00054 -0.00110
Cl3 -0.00149 -0.00208 0.00029
Cl4 0.00171 0.00004 0.00299
Cl5 0.00075 0.00023 0.00013
Cl6 0.00040 0.00230 0.00018
Cl7 -0.00042 -0.00003 0.00022
Cl8 -0.05213 -0.04402 -0.04397
Cl9 -0.00035 -0.00076 -0.00078
Cl10 -0.05469 -0.04622 -0.04397
Cl11 0.00371 0.00148 0.00196
Cl12 0.00077 -0.00015 -0.00082
Cl13 0.00210 0.00026 -0.00015
Cl14 0.00057 0.00041 0.00036
Cl15 0.00113 -0.00074 0.00008
Cl16 0.00010 -0.00029 0.00036
Cl17 -0.00085 -0.00037 -0.00131
Cl18 -0.00066 0.00086 -0.00246
Cl19 -0.00039 0.00064 0.00025
Cl20 0.00368 0.00535 -0.00027
Cl21 0.00114 -0.00225 0.00038
Cl22 0.00260 0.00036 0.00154
Cl23 -0.00067 0.00066 0.00094
Cl24 0.00037 0.00072 0.00117
Cl25 -0.00013 0.00111 -0.00029
Cl26 -0.00221 -0.00057 -0.00144
Cl27 -0.00027 -0.00018 0.00097
K1 0.00015 0.00058 -0.00080
K2 -0.00037 0.00138 -0.00110
K3 0.00107 -0.00139 0.00139
K4 0.00026 -0.00049 0.00019
Cs1 -0.00105 0.00223 0.00130
Cs2 -0.00069 0.00015 -0.00011
Cs3 0.00066 0.00054 -0.00186
Au1 -0.00473 -0.00541 0.00092
Au2 0.00080 0.00150 -0.00033
Hg1 0.10729 0.09073 0.08536
Hg2 0.00026 -0.00012 0.00072
Hg3 -0.00199 0.00089 -0.00144
Hg4 -0.00101 0.00012 0.00038
Hg5 -0.00059 -0.00102 -0.00141
Hg6 -0.00243 -0.00125 -0.00139
Hg7 -0.00044 -0.00053 -0.00094
Hg8 -0.00159 -0.00310 0.00130
Hg9 -0.00191 -0.00221 0.00277

Hg1 moved by -0.00185 -0.00308 0.01456
Cl1 0.00102 0.00010 -0.00061
Cl2 0.00085 0.00033 -0.00160
Cl3 -0.00119 -0.00163 -0.00082
Cl4 0.00120 0.00002 0.00065
Cl5 0.00034 -0.00006 -0.00107
Cl6 -0.00184 -0.00076 0.00164
Cl7 -0.00074 -0.00039 -0.00113
Cl8 0.04139 0.02612 0.04580
Cl9 -0.00067 -0.00108 -0.00186
Cl10 0.04530 0.03069 0.04324
Cl11 0.00329 0.00126 0.00048
Cl12 0.00123 0.00290 -0.00073
Cl13 0.00169 0.00153 0.00052
Cl14 0.00056 -0.00057 -0.00055
Cl15 0.00122 -0.00023 -0.00046
Cl16 -0.00038 -0.00076 0.00051
Cl17 -0.00154 -0.00009 -0.00324
Cl18 -0.00005 0.00040 -0.00002
Cl19 0.00053 0.00016 -0.00184
Cl20 0.00034 0.00224 0.00165
Cl21 0.00217 0.00145 0.00087
Cl22 0.00195 0.00016 0.00082
Cl23 0.00027 -0.00008 0.00346
Cl24 0.00073 0.00070 0.00013
Cl25 -0.00079 0.00214 0.00018
Cl26 -0.00135 -0.00001 -0.00184
Cl27 -0.00017 -0.00086 -0.00054
K1 0.00041 0.00082 0.00073
K2 0.00029 -0.00021 0.00421
K3 0.00104 -0.00012 0.00017
K4 -0.00002 0.00032 -0.00132
Cs1 0.00077 -0.00043 -0.00445
Cs2 -0.00052 0.00024 0.00172
Cs3 0.00140 0.00025 0.00258
Au1 0.00047 -0.00001 0.00018
Au2 0.00064 0.00102 -0.00043
Hg1 -0.08487 -0.05488 -0.09731
Hg2 0.00037 0.00054 0.00309
Hg3 -0.00322 0.00246 0.00160
Hg4 -0.00215 -0.00046 0.00446
Hg5 -0.00168 0.00151 0.00028
Hg6 -0.00248 -0.00088 0.00111
Hg7 -0.00259 -0.00199 0.00398
Hg8 -0.00145 -0.00586 -0.00286
Hg9 -0.00173 -0.00605 -0.00140

Hg1 moved by 0.00185 0.00308 -0.01456
Cl1 0.00007 -0.00057 0.00102
Cl2 -0.00007 -0.00012 -0.00015
Cl3 -0.00185 -0.00227 0.00106
Cl4 0.00237 0.00016 0.00524
Cl5 0.00093 0.00027 0.00089
Cl6 -0.00071 -0.00109 -0.00162
Cl7 -0.00021 0.00006 0.00104
Cl8 -0.04546 -0.02876 -0.04643
Cl9 -0.00018 -0.00077 0.00000
Cl10 -0.04329 -0.02947 -0.03980
Cl11 0.00396 0.00166 0.00298
Cl12 -0.00075 0.00018 -0.00026
Cl13 0.00194 -0.00137 0.00086
Cl14 0.00084 0.00080 0.00017
Cl15 0.00014 -0.00083 0.00030
Cl16 -0.00109 0.00023 -0.00018
Cl17 -0.00007 -0.00064 0.00063
Cl18 -0.00122 -0.00049 -0.00430
Cl19 -0.00096 0.00121 0.00143
Cl20 0.00172 0.00152 -0.00172
Cl21 0.00019 -0.00269 -0.00003
Cl22 0.00195 0.00083 0.00107
Cl23 -0.00066 -0.00056 -0.00116
Cl24 0.00019 0.00073 0.00159
Cl25 -0.00027 -0.00092 -0.00014
Cl26 -0.00371 -0.00075 -0.00136
Cl27 0.00011 0.00042 0.00168
K1 -0.00003 0.00061 -0.00211
K2 -0.00244 0.00019 -0.00458
K3 0.00056 -0.00094 0.00157
K4 -0.00048 0.00038 0.00013
Cs1 0.00042 0.00103 0.00403
Cs2 -0.00083 0.00029 -0.00160
Cs3 -0.00063 -0.00056 -0.00339
Au1 0.00031 -0.00047 -0.00043
Au2 0.00095 0.00178 -0.00026
Hg1 0.08585 0.05540 0.09547
Hg2 0.00044 -0.00035 -0.00092
Hg3 -0.00126 -0.00200 -0.00190
Hg4 0.00106 0.00106 -0.00388
Hg5 0.00017 -0.00403 -0.00045
Hg6 -0.00218 -0.00145 -0.00323
Hg7 0.00227 0.00100 -0.00570
Hg8 0.00048 0.00571 0.00235
Hg9 0.00142 0.00555 0.00208

Hg2 moved by 0.01500 0.00000 0.00002
Cl1 0.00023 -0.00017 0.00035
Cl2 0.00333 0.00223 -0.00493
Cl3 -0.00018 -0.00209 -0.00010
Cl4 -0.00055 0.00019 0.00219
Cl5 0.10728 0.00490 0.06020
Cl6 -0.00144 -0.00093 -0.00015
Cl7 0.10337 0.01049 0.06988
Cl8 -0.00304 -0.00201 -0.00070
Cl9 0.00077 -0.00029 -0.00099
Cl10 0.00146 0.00100 0.00148
Cl11 0.00361 0.00108 0.00213
Cl12 -0.00010 0.00143 -0.00034
Cl13 0.00166 -0.00001 0.00049
Cl14 -0.00031 0.00011 -0.00074
Cl15 0.00233 -0.00003 0.00029
Cl16 -0.00049 -0.00039 0.00060
Cl17 -0.00154 -0.00109 -0.00136
Cl18 -0.00066 -0.00006 -0.00222
Cl19 0.00103 -0.00243 -0.00102
Cl20 0.00088 0.00192 0.00003
Cl21 0.00090 -0.00059 0.00070
Cl22 0.00362 0.00056 0.00140
Cl23 0.00054 -0.00036 0.00252
Cl24 0.00040 0.00094 0.00199
Cl25 -0.00342 0.00075 -0.00100
Cl26 -0.00182 -0.00005 -0.00080
Cl27 -0.00242 0.00049 0.00069
K1 0.00762 0.00060 -0.00219
K2 -0.00023 0.00059 0.00008
K3 -0.00093 -0.00184 0.00417
K4 -0.00037 0.00017 -0.00068
Cs1 0.00046 0.00042 -0.00033
Cs2 0.00103 -0.00174 0.00096
Cs3 -0.00070 0.00120 0.00157
Au1 0.00058 -0.00023 -0.00015
Au2 0.00139 -0.00187 -0.00450
Hg1 0.00126 0.00048 -0.00062
Hg2 -0.22241 -0.01010 -0.11726
Hg3 -0.00111 -0.00337 -0.00369
Hg4 -0.00238 0.00164 -0.00024
Hg5 0.00038 -0.00096 -0.00104
Hg6 -0.00438 0.00009 -0.00239
Hg7 0.00129 -0.00158 -0.00168
Hg8 0.00279 0.00126 -0.00294
Hg9 0.00027 -0.00036 0.00033

Hg2 moved by -0.01500 0.00000 -0.00002
Cl1 0.00086 -0.00029 0.00006
Cl2 -0.00251 -0.00190 0.00287
Cl3 -0.00287 -0.00183 0.00035
Cl4 0.00414 -0.00001 0.00367
Cl5 -0.11214 -0.00488 -0.06491
Cl6 -0.00110 -0.00093 0.00017
Cl7 -0.09941 -0.01016 -0.06543
Cl8 -0.00242 -0.00164 -0.00025
Cl9 -0.00162 -0.00156 -0.00087
Cl10 0.00166 0.00110 0.00184
Cl11 0.00364 0.00185 0.00133
Cl12 0.00043 0.00165 -0.00049
Cl13 0.00196 0.00019 0.00090
Cl14 0.00171 0.00010 0.00037
Cl15 -0.00100 -0.00103 -0.00046
Cl16 -0.00092 -0.00014 -0.00026
Cl17 -0.00006 0.00034 -0.00123
Cl18 -0.00061 -0.00002 -0.00209
Cl19 -0.00152 0.00380 0.00059
Cl20 0.00114 0.00186 -0.00008
Cl21 0.00160 -0.00062 0.00001
Cl22 0.00023 0.00044 0.00046
Cl23 -0.00094 -0.00029 -0.00024
Cl24 0.00049 0.00047 -0.00024
Cl25 0.00237 0.00045 0.00104
Cl26 -0.00321 -0.00070 -0.00239
Cl27 0.00235 -0.00092 0.00045
K1 -0.00724 0.00083 0.00081
K2 -0.00197 -0.00064 -0.00047
K3 0.00253 0.00080 -0.00241
K4 -0.00014 0.00051 -0.00053
Cs1 0.00074 0.00018 -0.00009
Cs2 -0.00239 0.00228 -0.00083
Cs3 0.00151 -0.00150 -0.00241
Au1 0.00020 -0.00025 -0.00010
Au2 0.00008 0.00487 0.00404
Hg1 0.00006 0.00015 -0.00078
Hg2 0.22461 0.00955 0.11950
Hg3 -0.00335 0.00375 0.00338
Hg4 0.00132 -0.00099 0.00079
Hg5 -0.00192 -0.00152 0.00087
Hg6 -0.00026 -0.00242 0.00028
Hg7 -0.00165 0.00057 0.00001
Hg8 -0.00376 -0.00131 0.00249
Hg9 -0.00059 -0.00023 0.00031

Hg2 moved by -0.00055 0.01499 -0.00002
Cl1 0.00023 -0.00060 0.00084
Cl2 0.00127 0.00209 -0.00248
Cl3 -0.00105 -0.00240 -0.00028
Cl4 0.00296 -0.00017 0.00330
Cl5 0.00305 0.00423 0.00084
Cl6 -0.00128 -0.00094 0.00000
Cl7 0.00108 0.00415 0.00054
Cl8 -0.00280 -0.00189 -0.00075
Cl9 -0.00035 -0.00078 0.00070
Cl10 0.00150 0.00096 0.00142
Cl11 0.00261 0.00058 0.00206
Cl12 0.00032 0.00153 -0.00078
Cl13 0.00178 -0.00003 0.00073
Cl14 0.00075 0.00033 -0.00034
Cl15 -0.00049 -0.00263 -0.00132
Cl16 -0.00076 -0.00015 0.00008
Cl17 0.00126 -0.00271 -0.00076
Cl18 -0.00070 -0.00005 -0.00220
Cl19 -0.00045 0.00884 -0.00112
Cl20 0.00108 0.00210 -0.00013
Cl21 0.00155 -0.00145 -0.00018
Cl22 0.00177 0.00125 -0.00054
Cl23 0.00015 -0.00051 0.00206
Cl24 -0.00002 0.00143 0.00108
Cl25 -0.00190 0.00032 -0.00033
Cl26 -0.00279 -0.00076 -0.00230
Cl27 0.00175 0.00065 0.00060
K1 0.00056 0.00098 -0.00105
K2 -0.00083 0.00028 0.00030
K3 0.00035 -0.00071 0.00022
K4 -0.00017 0.00044 -0.00095
Cs1 0.00055 0.00054 0.00028
Cs2 -0.00215 0.00023 -0.00164
Cs3 0.00083 -0.00021 0.00057
Au1 0.00036 -0.00037 -0.00018
Au2 -0.00188 0.00249 0.00242
Hg1 0.00069 0.00053 -0.00019
Hg2 -0.00112 -0.02810 -0.00075
Hg3 -0.00638 -0.00302 0.00558
Hg4 -0.00225 0.01114 0.00293
Hg5 -0.00088 -0.00144 0.00023
Hg6 0.00187 0.00154 -0.00657
Hg7 -0.00119 0.00066 0.00010
Hg8 0.00117 0.00175 -0.00232
Hg9 -0.00006 -0.00014 0.00026

Hg2 moved by 0.00055 -0.01499 0.00002
Cl1 0.00086 0.00015 -0.00044
Cl2 -0.00049 -0.00189 0.00071
Cl3 -0.00196 -0.00144 0.00050
Cl4 0.00064 0.00037 0.00257
Cl5 -0.00157 -0.00381 -0.00085
Cl6 -0.00126 -0.00092 0.00002
Cl7 -0.00216 -0.00439 -0.00070
Cl8 -0.00267 -0.00176 -0.00020
Cl9 -0.00052 -0.00109 -0.00259
Cl10 0.00162 0.00114 0.00190
Cl11 0.00468 0.00234 0.00140
Cl12 0.00001 0.00155 -0.00005
Cl13 0.00184 0.00021 0.00066
Cl14 0.00065 -0.00012 -0.00002
Cl15 0.00185 0.00159 0.00119
Cl16 -0.00065 -0.00039 0.00026
Cl17 -0.00292 0.00200 -0.00184
Cl18 -0.00056 -0.00003 -0.00211
Cl19 0.00023 -0.00858 0.00060
Cl20 0.00094 0.00167 0.00008
Cl21 0.00094 0.00025 0.00090
Cl22 0.00210 -0.00026 0.00242
Cl23 -0.00056 -0.00013 0.00022
Cl24 0.00097 0.00001 0.00066
Cl25 0.00084 0.00090 0.00035
Cl26 -0.00224 0.00001 -0.00089
Cl27 -0.00185 -0.00111 0.00052
K1 -0.00019 0.00041 -0.00032
K2 -0.00138 -0.00032 -0.00070
K3 0.00123 -0.00035 0.00157
K4 -0.00034 0.00025 -0.00025
Cs1 0.00064 0.00006 -0.00070
Cs2 0.00082 0.00035 0.00179
Cs3 0.00000 -0.00011 -0.00143
Au1 0.00042 -0.00011 -0.00007
Au2 0.00335 0.00031 -0.00302
Hg1 0.00063 0.00011 -0.00121
Hg2 0.00169 0.02910 0.00285
Hg3 0.00201 0.00349 -0.00594
Hg4 0.00124 -0.01060 -0.00246
Hg5 -0.00067 -0.00103 -0.00041
Hg6 -0.00662 -0.00386 0.00456
Hg7 0.00081 -0.00168 -0.00178
Hg8 -0.00213 -0.00182 0.00187
Hg9 -0.00026 -0.00045 0.00038

Hg2 moved by -0.00185 -0.00308 0.01456
Cl1 0.00118 -0.00040 -0.00106
Cl2 -0.00352 -0.00288 0.00622
Cl3 -0.00168 -0.00151 0.00142
Cl4 0.00237 -0.00045 0.00240
Cl5 0.05005 0.00057 0.03595
Cl6 -0.00099 -0.00071 -0.00095
Cl7 0.04470 0.00333 0.03724
Cl8 -0.00292 -0.00204 -0.00122
Cl9 0.00022 0.00045 -0.00125
Cl10 0.00144 0.00105 0.00054
Cl11 0.00421 0.00165 0.00318
Cl12 0.00076 0.00144 -0.00217
Cl13 0.00132 -0.00024 -0.00045
Cl14 0.00044 0.00022 -0.00092
Cl15 0.00029 0.00092 0.00024
Cl16 -0.00086 -0.00025 -0.00075
Cl17 0.00017 0.00063 0.00063
Cl18 -0.00090 -0.00030 -0.00326
Cl19 -0.00204 0.00062 0.00376
Cl20 0.00130 0.00177 -0.00072
Cl21 0.00164 -0.00023 -0.00008
Cl22 0.00188 -0.00091 -0.00005
Cl23 -0.00098 -0.00015 -0.00156
Cl24 -0.00005 0.00039 0.00151
Cl25 0.00157 0.00090 -0.00011
Cl26 -0.00288 -0.00067 -0.00286
Cl27 0.00043 -0.00082 0.00170
K1 0.00093 0.00068 -0.00544
K2 -0.00115 -0.00005 -0.00104
K3 0.00256 -0.00074 0.00367
K4 -0.00021 0.00055 0.00121
Cs1 0.00079 0.00025 0.00138
Cs2 0.00016 -0.00126 -0.00045
Cs3 0.00064 0.00079 0.00236
Au1 0.00030 -0.00056 -0.00016
Au2 -0.00130 0.00296 0.00143
Hg1 0.00040 0.00061 0.00124
Hg2 -0.08503 0.00080 -0.08821
Hg3 -0.00495 0.00616 0.00021
Hg4 -0.00029 -0.00572 -0.00348
Hg5 -0.00076 -0.00099 0.00194
Hg6 -0.00437 -0.00384 -0.00238
Hg7 -0.00072 0.00019 0.00170
Hg8 -0.00407 -0.00236 0.00590
Hg9 -0.00006 0.00016 0.00276

Hg2 moved by 0.00185 0.00308 -0.01456
Cl1 -0.00008 -0.00006 0.00148
Cl2 0.00484 0.00346 -0.00859
Cl3 -0.00138 -0.00240 -0.00119
Cl4 0.00124 0.00063 0.00348
Cl5 -0.05029 -0.00057 -0.03606
Cl6 -0.00156 -0.00115 0.00097
Cl7 -0.04396 -0.00338 -0.03687
Cl8 -0.00254 -0.00161 0.00027
Cl9 -0.00107 -0.00229 -0.00059
Cl10 0.00168 0.00104 0.00278
Cl11 0.00304 0.00127 0.00028
Cl12 -0.00043 0.00164 0.00135
Cl13 0.00230 0.00042 0.00185
Cl14 0.00096 -0.00001 0.00056
Cl15 0.00105 -0.00200 -0.00040
Cl16 -0.00055 -0.00028 0.00110
Cl17 -0.00179 -0.00138 -0.00324
Cl18 -0.00036 0.00022 -0.00104
Cl19 0.00157 0.00087 -0.00417
Cl20 0.00073 0.00201 0.00068
Cl21 0.00086 -0.00099 0.00078
Cl22 0.00198 0.00193 0.00191
Cl23 0.00058 -0.00050 0.00386
Cl24 0.00097 0.00104 0.00023
Cl25 -0.00266 0.00030 0.00013
Cl26 -0.00215 -0.00007 -0.00033
Cl27 -0.00052 0.00038 -0.00059
K1 -0.00055 0.00073 0.00408
K2 -0.00104 0.00002 0.00066
K3 -0.00100 -0.00031 -0.00192
K4 -0.00030 0.00014 -0.00242
Cs1 0.00040 0.00035 -0.00180
Cs2 -0.00152 0.00182 0.00056
Cs3 0.00019 -0.00110 -0.00322
Au1 0.00048 0.00009 -0.00010
Au2 0.00274 -0.00004 -0.00200
Hg1 0.00093 0.00003 -0.00264
Hg2 0.08529 -0.00127 0.09037
Hg3 0.00055 -0.00583 -0.00047
Hg4 -0.00078 0.00643 0.00406
Hg5 -0.00079 -0.00148 -0.00212
Hg6 -0.00031 0.00149 0.00023
Hg7 0.00034 -0.00120 -0.00338
Hg8 0.00315 0.00233 -0.00642
Hg9 -0.00026 -0.00075 -0.00212

Hg3 moved by 0.01500 0.00000 0.00002
Cl1 0.00053 -0.00024 -0.00025
Cl2 0.00206 -0.00147 -0.00131
Cl3 -0.00184 -0.00219 0.00028
Cl4 0.00160 0.00002 0.00259
Cl5 -0.00198 0.00092 0.00004
Cl6 -0.00177 -0.00105 0.00006
Cl7 0.00143 0.00000 0.00026
Cl8 -0.00371 -0.00180 0.00001
Cl9 -0.00024 -0.00074 -0.00022
Cl10 0.00175 0.00111 0.00188
Cl11 0.00169 0.00127 0.00047
Cl12 -0.00002 0.00139 -0.00060
Cl13 0.00169 0.00011 0.00076
Cl14 0.00064 0.00005 -0.00028
Cl15 0.00022 -0.00138 -0.00009
Cl16 -0.00081 -0.00040 -0.00012
Cl17 0.00122 0.00043 -0.00123
Cl18 -0.00210 -0.00013 -0.00321
Cl19 0.00162 0.00221 -0.00162
Cl20 0.00095 0.00160 0.00152
Cl21 0.00260 0.00109 0.00065
Cl22 0.12320 0.00461 0.07823
Cl23 0.00104 0.00043 0.00136
Cl24 -0.00011 0.00042 0.00055
Cl25 -0.00060 0.00012 0.00066
Cl26 -0.00255 -0.00040 -0.00182
Cl27 0.12410 0.00769 0.06745
K1 0.00061 0.00416 0.00111
K2 0.00279 -0.00339 -0.00078
K3 0.00341 -0.00291 0.00121
K4 -0.00062 0.00032 -0.00056
Cs1 0.00030 0.00221 0.00171
Cs2 -0.00181 -0.00036 0.00177
Cs3 0.00033 -0.00015 -0.00033
Au1 0.00094 0.00030 -0.00013
Au2 0.00117 0.00172 -0.00053
Hg1 0.00140 0.00010 -0.00166
Hg2 0.00153 -0.00404 -0.00247
Hg3 -0.25475 -0.01015 -0.14324
Hg4 -0.00413 0.00242 0.00051
Hg5 -0.00052 -0.00120 0.00019
Hg6 0.00027 -0.00063 -0.00232
Hg7 0.00014 -0.00039 -0.00040
Hg8 -0.00272 -0.00163 -0.00091
Hg9 0.00106 -0.00003 0.00081

Hg3 moved by -0.01500 0.00000 -0.00002
Cl1 0.00056 -0.00022 0.00066
Cl2 -0.00125 0.00169 -0.00042
Cl3 -0.00120 -0.00171 -0.00004
Cl4 0.00197 0.00016 0.00327
Cl5 0.00327 -0.00073 -0.00023
Cl6 -0.00078 -0.00081 -0.00005
Cl7 -0.00239 -0.00033 -0.00035
Cl8 -0.00176 -0.00185 -0.00096
Cl9 -0.00061 -0.00110 -0.00165
Cl10 0.00136 0.00099 0.00143
Cl11 0.00558 0.00165 0.00299
Cl12 0.00035 0.00169 -0.00022
Cl13 0.00192 0.00007 0.00064
Cl14 0.00076 0.00016 -0.00009
Cl15 0.00111 0.00034 -0.00007
Cl16 -0.00060 -0.00013 0.00046
Cl17 -0.00283 -0.00116 -0.00136
Cl18 0.00083 0.00005 -0.00110
Cl19 -0.00207 -0.00090 0.00139
Cl20 0.00108 0.00217 -0.00155
Cl21 -0.00011 -0.00231 0.00004
Cl22 -0.12534 -0.00386 -0.08173
Cl23 -0.00144 -0.00108 0.00092
Cl24 0.00104 0.00102 0.00117
Cl25 -0.00044 0.00108 -0.00061
Cl26 -0.00248 -0.00034 -0.00137
Cl27 -0.11751 -0.00753 -0.06146
K1 -0.00024 -0.00273 -0.00249
K2 -0.00497 0.00334 0.00041
K3 -0.00181 0.00186 0.00053
K4 0.00011 0.00037 -0.00064
Cs1 0.00089 -0.00159 -0.00212
Cs2 0.00046 0.00089 -0.00165
Cs3 0.00048 -0.00014 -0.00049
Au1 -0.00015 -0.00077 -0.00013
Au2 0.00042 0.00108 -0.00015
Hg1 -0.00007 0.00053 0.00026
Hg2 -0.00072 0.00428 0.00466
Hg3 0.24962 0.01028 0.14323
Hg4 0.00309 -0.00182 0.00002
Hg5 -0.00102 -0.00127 -0.00036
Hg6 -0.00495 -0.00170 0.00021
Hg7 -0.00051 -0.00062 -0.00127
Hg8 0.00173 0.00157 0.00046
Hg9 -0.00138 -0.00056 -0.00017

Hg3 moved by -0.00055 0.01499 -0.00002
Cl1 0.00048 -0.00028 0.00027
Cl2 -0.00017 0.00388 0.00016
Cl3 -0.00160 -0.00233 0.00007
Cl4 0.00185 0.00001 0.00284
Cl5 0.00194 0.00061 -0.00037
Cl6 -0.00132 -0.00120 0.00011
Cl7 -0.00038 0.00035 -0.00126
Cl8 -0.00179 -0.00115 -0.00026
Cl9 -0.00026 -0.00069 -0.00037
Cl10 0.00146 0.00085 0.00074
Cl11 0.00282 0.00140 0.00136
Cl12 0.00030 0.00157 -0.00075
Cl13 0.00178 0.00012 0.00081
Cl14 0.00070 0.00012 -0.00024
Cl15 0.00112 -0.00216 0.00039
Cl16 -0.00075 -0.00029 0.00019
Cl17 -0.00154 -0.00245 -0.00122
Cl18 -0.00094 0.00003 -0.00245
Cl19 -0.00010 0.00320 -0.00074
Cl20 0.00074 0.00229 0.00080
Cl21 0.00148 -0.00400 0.00056
Cl22 0.00232 0.00614 0.00182
Cl23 -0.00078 -0.00186 0.00168
Cl24 0.00048 0.00082 0.00068
Cl25 -0.00048 -0.00119 0.00098
Cl26 -0.00252 -0.00041 -0.00172
Cl27 0.00164 0.00695 0.00228
K1 0.00166 0.00123 0.00037
K2 -0.00290 0.00003 -0.00117
K3 -0.00072 -0.00055 -0.00042
K4 -0.00033 0.00038 -0.00079
Cs1 0.00156 0.00036 0.00058
Cs2 -0.00102 0.00004 -0.00019
Cs3 0.00038 -0.00008 -0.00004
Au1 0.00047 0.00009 -0.00016
Au2 0.00089 0.00143 -0.00037
Hg1 -0.00096 -0.00040 0.00125
Hg2 -0.00323 -0.00318 0.00626
Hg3 -0.00290 -0.02708 -0.00325
Hg4 0.00104 0.01099 -0.00169
Hg5 -0.00074 -0.00121 0.00001
Hg6 -0.00122 -0.00103 -0.00218
Hg7 -0.00026 -0.00039 -0.00053
Hg8 0.00171 0.00943 -0.00434
Hg9 0.00012 -0.00040 0.00027

Hg3 moved by 0.00055 -0.01499 0.00002
Cl1 0.00061 -0.00018 0.00014
Cl2 0.00084 -0.00308 -0.00183
Cl3 -0.00143 -0.00158 0.00016
Cl4 0.00172 0.00017 0.00302
Cl5 -0.00061 -0.00038 0.00020
Cl6 -0.00122 -0.00066 -0.00008
Cl7 -0.00060 -0.00066 0.00114
Cl8 -0.00370 -0.00253 -0.00073
Cl9 -0.00059 -0.00115 -0.00149
Cl10 0.00166 0.00124 0.00259
Cl11 0.00444 0.00151 0.00211
Cl12 0.00003 0.00150 -0.00008
Cl13 0.00184 0.00006 0.00058
Cl14 0.00070 0.00010 -0.00013
Cl15 0.00025 0.00108 -0.00054
Cl16 -0.00066 -0.00025 0.00015
Cl17 -0.00010 0.00168 -0.00142
Cl18 -0.00035 -0.00011 -0.00188
Cl19 -0.00033 -0.00183 0.00033
Cl20 0.00129 0.00151 -0.00084
Cl21 0.00107 0.00260 0.00006
Cl22 0.00177 -0.00510 0.00018
Cl23 0.00040 0.00123 0.00065
Cl24 0.00045 0.00062 0.00105
Cl25 -0.00061 0.00240 -0.00095
Cl26 -0.00251 -0.00034 -0.00147
Cl27 -0.00192 -0.00744 -0.00128
K1 -0.00126 0.00015 -0.00174
K2 0.00072 0.00000 0.00081
K3 0.00231 -0.00056 0.00215
K4 -0.00019 0.00030 -0.00042
Cs1 -0.00039 0.00029 -0.00098
Cs2 -0.00033 0.00051 0.00030
Cs3 0.00042 -0.00021 -0.00079
Au1 0.00031 -0.00057 -0.00009
Au2 0.00070 0.00137 -0.00031
Hg1 0.00234 0.00107 -0.00267
Hg2 0.00396 0.00329 -0.00401
Hg3 -0.00149 0.02715 0.00292
Hg4 -0.00218 -0.01033 0.00233
Hg5 -0.00080 -0.00126 -0.00019
Hg6 -0.00345 -0.00131 0.00005
Hg7 -0.00010 -0.00062 -0.00114
Hg8 -0.00261 -0.00953 0.00377
Hg9 -0.00042 -0.00018 0.00038

Hg3 moved by -0.00185 -0.00308 0.01456
Cl1 0.00132 -0.00008 -0.00175
Cl2 -0.00087 -0.00061 0.00247
Cl3 -0.00113 -0.00145 -0.00027
Cl4 0.00164 0.00002 0.00208
Cl5 0.00105 -0.00070 0.00104
Cl6 -0.00062 -0.00024 -0.00030
Cl7 -0.00062 -0.00147 -0.00096
Cl8 -0.00298 -0.00270 -0.00099
Cl9 -0.00079 -0.00134 -0.00315
Cl10 0.00142 0.00073 0.00084
Cl11 0.00507 0.00194 0.00175
Cl12 0.00069 0.00142 -0.00199
Cl13 0.00163 -0.00011 -0.00075
Cl14 0.00046 0.00004 -0.00093
Cl15 0.00163 -0.00009 0.00205
Cl16 -0.00083 -0.00041 -0.00052
Cl17 -0.00136 0.00097 -0.00052
Cl18 -0.00084 -0.00022 -0.00297
Cl19 -0.00178 -0.00157 0.00342
Cl20 0.00275 0.00366 -0.00191
Cl21 0.00036 -0.00141 0.00321
Cl22 0.05463 0.00184 0.04323
Cl23 -0.00036 0.00011 0.00123
Cl24 0.00081 0.00069 0.00030
Cl25 0.00041 0.00057 0.00165
Cl26 -0.00282 -0.00051 -0.00266
Cl27 0.05555 0.00296 0.04007
K1 0.00065 0.00168 -0.00089
K2 -0.00083 -0.00081 -0.00264
K3 0.00191 -0.00245 -0.00020
K4 0.00008 0.00005 0.00123
Cs1 0.00111 0.00176 0.00174
Cs2 0.00050 -0.00014 0.00243
Cs3 0.00049 0.00013 0.00108
Au1 -0.00091 -0.00219 -0.00041
Au2 0.00049 0.00103 -0.00046
Hg1 0.00013 0.00173 0.00095
Hg2 -0.00246 0.00684 0.00154
Hg3 -0.10750 -0.00109 -0.08981
Hg4 -0.00012 -0.00561 -0.00512
Hg5 -0.00072 -0.00080 0.00153
Hg6 -0.00547 -0.00127 0.00357
Hg7 -0.00015 -0.00048 0.00130
Hg8 -0.00112 -0.00030 -0.00229
Hg9 -0.00047 -0.00011 0.00282

Hg3 moved by 0.00185 0.00308 -0.01456
Cl1 -0.00022 -0.00038 0.00215
Cl2 0.00167 0.00074 -0.00422
Cl3 -0.00191 -0.00245 0.00051
Cl4 0.00194 0.00016 0.00379
Cl5 0.00026 0.00090 -0.00119
Cl6 -0.00193 -0.00163 0.00031
Cl7 -0.00035 0.00112 0.00087
Cl8 -0.00250 -0.00096 0.00001
Cl9 -0.00007 -0.00051 0.00127
Cl10 0.00169 0.00136 0.00246
Cl11 0.00222 0.00098 0.00173
Cl12 -0.00036 0.00166 0.00115
Cl13 0.00198 0.00029 0.00215
Cl14 0.00093 0.00017 0.00056
Cl15 -0.00029 -0.00096 -0.00219
Cl16 -0.00058 -0.00013 0.00086
Cl17 -0.00026 -0.00169 -0.00206
Cl18 -0.00045 0.00014 -0.00136
Cl19 0.00104 0.00274 -0.00347
Cl20 -0.00074 0.00010 0.00188
Cl21 0.00214 0.00021 -0.00248
Cl22 -0.05267 -0.00102 -0.04182
Cl23 -0.00003 -0.00076 0.00104
Cl24 0.00012 0.00074 0.00142
Cl25 -0.00145 0.00064 -0.00161
Cl26 -0.00221 -0.00023 -0.00053
Cl27 -0.05417 -0.00308 -0.03912
K1 -0.00028 -0.00027 -0.00051
K2 -0.00139 0.00080 0.00225
K3 -0.00029 0.00137 0.00196
K4 -0.00060 0.00064 -0.00243
Cs1 0.00008 -0.00114 -0.00214
Cs2 -0.00183 0.00068 -0.00229
Cs3 0.00031 -0.00042 -0.00190
Au1 0.00172 0.00174 0.00016
Au2 0.00110 0.00177 -0.00022
Hg1 0.00122 -0.00110 -0.00232
Hg2 0.00322 -0.00652 0.00060
Hg3 0.10383 0.00163 0.08975
Hg4 -0.00091 0.00614 0.00559
Hg5 -0.00082 -0.00166 -0.00170
Hg6 0.00075 -0.00107 -0.00564
Hg7 -0.00021 -0.00054 -0.00297
Hg8 0.00014 0.00027 0.00187
Hg9 0.00017 -0.00048 -0.00217

Hg4 moved by 0.01500 0.00000 0.00002
Cl1 0.00036 -0.00047 0.00004
Cl2 0.00221 -0.00103 -0.00136
Cl3 -0.00199 -0.00251 0.00196
Cl4 0.00002 -0.00006 0.00158
Cl5 0.00029 -0.00029 0.00025
Cl6 -0.00196 -0.00132 -0.00036
Cl7 0.00105 0.00082 0.00034
Cl8 -0.00424 -0.00193 -0.00122
Cl9 -0.00019 -0.00082 -0.00062
Cl10 0.00174 0.00128 0.00251
Cl11 0.00218 0.00144 0.00166
Cl12 0.00010 0.00157 -0.00080
Cl13 0.00181 0.00007 0.00054
Cl14 0.00058 -0.00004 -0.00046
Cl15 0.10472 0.00886 0.06073
Cl16 -0.00072 -0.00034 0.00010
Cl17 0.11062 -0.00244 0.06478
Cl18 -0.00078 -0.00008 -0.00241
Cl19 0.00042 0.00220 -0.00057
Cl20 0.00078 0.00167 0.00009
Cl21 0.00297 0.00112 -0.00107
Cl22 0.00356 0.00124 0.00107
Cl23 0.00140 -0.00008 0.00154
Cl24 -0.00013 0.00047 0.00091
Cl25 -0.00318 0.00144 0.00023
Cl26 -0.00260 -0.00036 -0.00153
Cl27 0.00009 -0.00111 0.00071
K1 0.00269 -0.00184 -0.00031
K2 0.00650 -0.00018 -0.00162
K3 0.00105 0.00270 0.00238
K4 -0.00031 0.00034 -0.00060
Cs1 -0.00062 -0.00032 0.00161
Cs2 -0.00109 0.00223 0.00209
Cs3 -0.00003 -0.00018 -0.00041
Au1 0.00077 0.00013 -0.00032
Au2 0.00170 0.00230 -0.00020
Hg1 0.00292 0.00088 -0.00195
Hg2 -0.00144 -0.00171 0.00070
Hg3 -0.00584 0.00170 0.00012
Hg4 -0.22531 -0.00783 -0.12500
Hg5 -0.00055 -0.00120 0.00011
Hg6 -0.00119 -0.00156 -0.00221
Hg7 0.00127 -0.00018 -0.00032
Hg8 0.00026 -0.00440 -0.00336
Hg9 0.00012 -0.00016 0.00065

Hg4 moved by -0.01500 0.00000 -0.00002
Cl1 0.00073 0.00001 0.00038
Cl2 -0.00146 0.00120 -0.00041
Cl3 -0.00105 -0.00140 -0.00174
Cl4 0.00356 0.00025 0.00429
Cl5 0.00097 0.00050 -0.00044
Cl6 -0.00058 -0.00055 0.00038
Cl7 -0.00201 -0.00114 -0.00043
Cl8 -0.00122 -0.00171 0.00026
Cl9 -0.00066 -0.00103 -0.00124
Cl10 0.00138 0.00082 0.00081
Cl11 0.00509 0.00148 0.00179
Cl12 0.00022 0.00151 -0.00002
Cl13 0.00181 0.00011 0.00086
Cl14 0.00081 0.00025 0.00009
Cl15 -0.10896 -0.01065 -0.06545
Cl16 -0.00069 -0.00019 0.00024
Cl17 -0.10637 0.00155 -0.06286
Cl18 -0.00049 0.00001 -0.00190
Cl19 -0.00081 -0.00084 0.00017
Cl20 0.00124 0.00211 -0.00014
Cl21 -0.00041 -0.00226 0.00155
Cl22 0.00029 -0.00025 0.00079
Cl23 -0.00180 -0.00056 0.00074
Cl24 0.00106 0.00096 0.00082
Cl25 0.00212 -0.00023 -0.00018
Cl26 -0.00243 -0.00038 -0.00166
Cl27 -0.00014 0.00067 0.00043
K1 -0.00231 0.00329 -0.00106
K2 -0.00867 0.00013 0.00124
K3 0.00055 -0.00373 -0.00063
K4 -0.00020 0.00035 -0.00061
Cs1 0.00181 0.00092 -0.00203
Cs2 -0.00026 -0.00171 -0.00197
Cs3 0.00084 -0.00011 -0.00042
Au1 0.00001 -0.00060 0.00007
Au2 -0.00012 0.00050 -0.00049
Hg1 -0.00159 -0.00025 0.00054
Hg2 0.00226 0.00190 0.00146
Hg3 0.00138 -0.00126 -0.00039
Hg4 0.22389 0.00933 0.12586
Hg5 -0.00099 -0.00127 -0.00029
Hg6 -0.00347 -0.00076 0.00009
Hg7 -0.00164 -0.00084 -0.00136
Hg8 -0.00124 0.00430 0.00289
Hg9 -0.00044 -0.00043 -0.00001

Hg4 moved by -0.00055 0.01499 -0.00002
Cl1 0.00075 -0.00010 -0.00029
Cl2 0.00023 0.00217 0.00001
Cl3 -0.00192 -0.00155 0.00128
Cl4 0.00166 0.00018 0.00278
Cl5 0.00120 -0.00181 0.00108
Cl6 -0.00126 -0.00088 -0.00025
Cl7 -0.00170 -0.00247 -0.00002
Cl8 -0.00328 -0.00178 -0.00079
Cl9 -0.00064 -0.00118 -0.00232
Cl10 0.00167 0.00124 0.00204
Cl11 0.00523 0.00238 0.00233
Cl12 0.00012 0.00151 -0.00043
Cl13 0.00174 0.00007 0.00048
Cl14 0.00060 0.00006 -0.00028
Cl15 0.00240 0.00419 0.00080
Cl16 -0.00071 -0.00028 0.00002
Cl17 -0.00146 0.00413 -0.00248
Cl18 -0.00058 -0.00011 -0.00230
Cl19 -0.00054 0.00021 0.00131
Cl20 0.00095 0.00154 -0.00007
Cl21 0.00081 0.00191 0.00015
Cl22 0.00145 -0.00164 0.00130
Cl23 -0.00011 -0.00003 -0.00007
Cl24 0.00045 0.00036 0.00090
Cl25 0.00059 0.00103 -0.00034
Cl26 -0.00254 -0.00032 -0.00157
Cl27 -0.00013 -0.00169 0.00107
K1 -0.00115 0.00131 -0.00186
K2 -0.00073 -0.00088 -0.00034
K3 0.00223 0.00044 0.00196
K4 -0.00029 0.00039 -0.00010
Cs1 0.00027 -0.00007 -0.00022
Cs2 0.00062 -0.00014 0.00093
Cs3 0.00034 0.00002 -0.00049
Au1 0.00049 -0.00018 -0.00014
Au2 0.00088 0.00195 -0.00039
Hg1 0.00138 0.00052 -0.00129
Hg2 0.00175 0.01109 -0.00263
Hg3 0.00007 0.01088 -0.00370
Hg4 -0.00069 -0.02560 -0.00314
Hg5 -0.00072 -0.00112 0.00015
Hg6 -0.00531 -0.00199 0.00218
Hg7 -0.00003 -0.00072 -0.00084
Hg8 -0.00386 -0.00285 0.00480
Hg9 -0.00024 -0.00022 0.00081

Hg4 moved by 0.00055 -0.01499 0.00002
Cl1 0.00034 -0.00035 0.00070
Cl2 0.00064 -0.00252 -0.00184
Cl3 -0.00112 -0.00238 -0.00105
Cl4 0.00194 0.00000 0.00311
Cl5 0.00012 0.00200 -0.00126
Cl6 -0.00129 -0.00099 0.00026
Cl7 0.00071 0.00212 -0.00011
Cl8 -0.00219 -0.00185 -0.00017
Cl9 -0.00021 -0.00066 0.00043
Cl10 0.00145 0.00085 0.00127
Cl11 0.00206 0.00057 0.00116
Cl12 0.00020 0.00157 -0.00039
Cl13 0.00188 0.00011 0.00092
Cl14 0.00079 0.00015 -0.00009
Cl15 -0.00087 -0.00528 -0.00087
Cl16 -0.00071 -0.00026 0.00032
Cl17 -0.00022 -0.00493 -0.00022
Cl18 -0.00068 0.00003 -0.00200
Cl19 -0.00001 0.00162 -0.00149
Cl20 0.00107 0.00224 0.00003
Cl21 0.00167 -0.00313 0.00057
Cl22 0.00243 0.00267 0.00061
Cl23 -0.00027 -0.00063 0.00238
Cl24 0.00047 0.00107 0.00082
Cl25 -0.00170 0.00014 0.00036
Cl26 -0.00248 -0.00042 -0.00162
Cl27 0.00003 0.00127 0.00006
K1 0.00154 0.00020 0.00050
K2 -0.00146 0.00077 -0.00003
K3 -0.00066 -0.00143 -0.00022
K4 -0.00022 0.00029 -0.00110
Cs1 0.00092 0.00065 -0.00018
Cs2 -0.00194 0.00062 -0.00082
Cs3 0.00047 -0.00030 -0.00034
Au1 0.00029 -0.00029 -0.00012
Au2 0.00072 0.00086 -0.00030
Hg1 -0.00005 0.00012 -0.00010
Hg2 -0.00101 -0.01086 0.00489
Hg3 -0.00444 -0.01048 0.00331
Hg4 -0.00047 0.02636 0.00354
Hg5 -0.00082 -0.00134 -0.00032
Hg6 0.00057 -0.00036 -0.00426
Hg7 -0.00035 -0.00030 -0.00085
Hg8 0.00296 0.00286 -0.00534
Hg9 -0.00009 -0.00038 -0.00017

Hg4 moved by -0.00185 -0.00308 0.01456
Cl1 0.00107 -0.00035 -0.00130
Cl2 -0.00108 -0.00026 0.00276
Cl3 0.00056 0.00013 -0.00163
Cl4 0.00187 -0.00012 0.00226
Cl5 0.00167 -0.00018 0.00169
Cl6 -0.00104 -0.00106 -0.00060
Cl7 -0.00090 0.00000 -0.00001
Cl8 -0.00179 -0.00133 -0.00073
Cl9 -0.00058 -0.00122 -0.00179
Cl10 0.00127 0.00062 -0.00050
Cl11 0.00374 0.00096 0.00160
Cl12 0.00097 0.00165 -0.00253
Cl13 0.00142 -0.00008 -0.00039
Cl14 0.00053 0.00005 -0.00093
Cl15 0.04930 0.00300 0.03839
Cl16 -0.00097 -0.00035 -0.00060
Cl17 0.04449 -0.00278 0.03346
Cl18 -0.00081 -0.00012 -0.00308
Cl19 -0.00193 0.00056 0.00341
Cl20 0.00128 0.00218 -0.00044
Cl21 0.00146 -0.00284 0.00334
Cl22 0.00192 0.00176 0.00182
Cl23 -0.00037 -0.00152 0.00019
Cl24 0.00135 0.00175 0.00047
Cl25 -0.00027 -0.00034 0.00113
Cl26 -0.00269 -0.00055 -0.00305
Cl27 0.00048 0.00019 0.00245
K1 0.00090 -0.00073 -0.00197
K2 -0.00062 -0.00038 -0.00403
K3 0.00119 0.00078 0.00079
K4 -0.00015 0.00059 0.00084
Cs1 0.00163 -0.00016 0.00243
Cs2 -0.00001 0.00139 0.00181
Cs3 0.00080 -0.00048 0.00160
Au1 0.00026 -0.00049 -0.00024
Au2 -0.00091 -0.00131 -0.00073
Hg1 -0.00182 0.00003 0.00344
Hg2 -0.00013 0.00066 -0.00139
Hg3 -0.00198 -0.00410 -0.00516
Hg4 -0.09279 -0.00105 -0.08000
Hg5 -0.00072 -0.00081 0.00168
Hg6 -0.00319 0.00021 0.00059
Hg7 -0.00073 -0.00028 0.00184
Hg8 -0.00259 0.00664 0.00058
Hg9 -0.00012 -0.00024 0.00252

Hg4 moved by 0.00185 0.00308 -0.01456
Cl1 0.00002 -0.00010 0.00172
Cl2 0.00184 0.00053 -0.00450
Cl3 -0.00359 -0.00401 0.00189
Cl4 0.00173 0.00030 0.00363
Cl5 -0.00040 0.00039 -0.00186
Cl6 -0.00151 -0.00080 0.00061
Cl7 -0.00006 -0.00032 -0.00007
Cl8 -0.00370 -0.00232 -0.00024
Cl9 -0.00028 -0.00063 -0.00006
Cl10 0.00184 0.00148 0.00383
Cl11 0.00354 0.00197 0.00189
Cl12 -0.00065 0.00143 0.00171
Cl13 0.00219 0.00026 0.00179
Cl14 0.00087 0.00017 0.00056
Cl15 -0.04949 -0.00440 -0.03863
Cl16 -0.00044 -0.00018 0.00094
Cl17 -0.04458 0.00210 -0.03589
Cl18 -0.00045 0.00004 -0.00123
Cl19 0.00148 0.00081 -0.00386
Cl20 0.00074 0.00159 0.00039
Cl21 0.00132 0.00179 -0.00295
Cl22 0.00194 -0.00078 0.00003
Cl23 -0.00002 0.00090 0.00210
Cl24 -0.00041 -0.00030 0.00126
Cl25 -0.00081 0.00154 -0.00112
Cl26 -0.00234 -0.00020 -0.00014
Cl27 -0.00054 -0.00063 -0.00132
K1 -0.00055 0.00221 0.00058
K2 -0.00154 0.00030 0.00367
K3 0.00041 -0.00178 0.00099
K4 -0.00036 0.00009 -0.00205
Cs1 -0.00046 0.00076 -0.00285
Cs2 -0.00133 -0.00087 -0.00171
Cs3 0.00001 0.00019 -0.00243
Au1 0.00053 0.00001 -0.00002
Au2 0.00247 0.00407 0.00003
Hg1 0.00319 0.00062 -0.00487
Hg2 0.00095 -0.00050 0.00353
Hg3 -0.00248 0.00458 0.00493
Hg4 0.09148 0.00176 0.08074
Hg5 -0.00082 -0.00167 -0.00186
Hg6 -0.00150 -0.00252 -0.00274
Hg7 0.00034 -0.00074 -0.00353
Hg8 0.00165 -0.00682 -0.00101
Hg9 -0.00020 -0.00034 -0.00189

Hg5 moved by 0.01500 0.00000 0.00002
Cl1 0.00219 0.00054 -0.00011
Cl2 0.00046 0.00017 -0.00134
Cl3 -0.00205 -0.00224 0.00013
Cl4 0.00290 0.00066 0.00290
Cl5 0.00059 0.00018 0.00033
Cl6 -0.00082 -0.00088 0.00021
Cl7 -0.00163 -0.00016 -0.00082
Cl8 -0.00258 -0.00182 -0.00035
Cl9 -0.00180 -0.00072 -0.00082
Cl10 0.00013 0.00085 0.00153
Cl11 0.00385 0.00154 0.00186
Cl12 0.00164 0.00209 -0.00076
Cl13 0.00158 -0.00129 0.00101
Cl14 0.15888 0.03523 0.03063
Cl15 0.00073 -0.00052 -0.00015
Cl16 0.16697 0.03104 0.03490
Cl17 -0.00093 -0.00056 -0.00155
Cl18 0.00087 0.00073 -0.00222
Cl19 -0.00041 0.00060 -0.00030
Cl20 0.00042 0.00150 0.00012
Cl21 0.00107 -0.00075 0.00019
Cl22 0.00179 0.00029 0.00068
Cl23 -0.00174 -0.00036 -0.00010
Cl24 0.00082 0.00068 0.00088
Cl25 -0.00058 0.00069 0.00058
Cl26 -0.00258 -0.00139 -0.00120
Cl27 -0.00004 -0.00022 0.00049
K1 -0.00027 0.00083 -0.00087
K2 -0.00113 -0.00008 -0.00029
K3 0.00026 -0.00039 0.00066
K4 0.00354 -0.00256 0.00008
Cs1 -0.00020 0.00224 0.00242
Cs2 -0.00114 0.00207 0.00271
Cs3 0.00489 -0.00224 -0.00009
Au1 0.00109 0.00092 -0.00069
Au2 0.00150 0.00235 -0.00069
Hg1 0.00175 0.00019 -0.00154
Hg2 0.00155 0.00003 0.00123
Hg3 -0.00198 0.00024 -0.00005
Hg4 -0.00031 0.00037 0.00037
Hg5 -0.33225 -0.06778 -0.06684
Hg6 -0.00166 -0.00165 -0.00182
Hg7 -0.00312 -0.00074 -0.00093
Hg8 0.00114 -0.00003 0.00000
Hg9 -0.00337 0.00036 -0.00042

Hg5 moved by -0.01500 0.00000 -0.00002
Cl1 -0.00111 -0.00101 0.00052
Cl2 0.00032 0.00003 -0.00041
Cl3 -0.00099 -0.00167 0.00011
Cl4 0.00067 -0.00048 0.00297
Cl5 0.00068 0.00003 -0.00052
Cl6 -0.00172 -0.00098 -0.00014
Cl7 0.00068 -0.00017 0.00073
Cl8 -0.00288 -0.00182 -0.00060
Cl9 0.00094 -0.00112 -0.00103
Cl10 0.00300 0.00125 0.00177
Cl11 0.00341 0.00138 0.00160
Cl12 -0.00130 0.00102 -0.00005
Cl13 0.00203 0.00147 0.00038
Cl14 -0.16782 -0.03789 -0.03361
Cl15 0.00060 -0.00054 -0.00001
Cl16 -0.15792 -0.02918 -0.03184
Cl17 -0.00068 -0.00018 -0.00105
Cl18 -0.00213 -0.00081 -0.00208
Cl19 -0.00003 0.00078 -0.00011
Cl20 0.00161 0.00228 -0.00017
Cl21 0.00143 -0.00046 0.00051
Cl22 0.00206 0.00071 0.00117
Cl23 0.00134 -0.00028 0.00237
Cl24 0.00010 0.00076 0.00080
Cl25 -0.00046 0.00051 -0.00054
Cl26 -0.00244 0.00064 -0.00199
Cl27 -0.00002 -0.00022 0.00064
K1 0.00064 0.00061 -0.00051
K2 -0.00106 0.00003 -0.00010
K3 0.00135 -0.00066 0.00109
K4 -0.00402 0.00325 -0.00129
Cs1 0.00139 -0.00164 -0.00284
Cs2 -0.00021 -0.00154 -0.00258
Cs3 -0.00410 0.00195 -0.00074
Au1 -0.00031 -0.00140 0.00044
Au2 0.00009 0.00045 0.00001
Hg1 -0.00043 0.00045 0.00014
Hg2 -0.00074 0.00016 0.00093
Hg3 -0.00247 0.00017 -0.00024
Hg4 -0.00075 0.00025 0.00017
Hg5 0.33058 0.06578 0.06653
Hg6 -0.00301 -0.00068 -0.00030
Hg7 0.00275 -0.00027 -0.00075
Hg8 -0.00212 -0.00002 -0.00045
Hg9 0.00306 -0.00095 0.00106

Hg5 moved by -0.00055 0.01499 -0.00002
Cl1 -0.00058 -0.00179 0.00163
Cl2 0.00047 0.00014 -0.00114
Cl3 -0.00151 -0.00218 0.00019
Cl4 0.00118 -0.00164 0.00337
Cl5 0.00059 0.00014 -0.00011
Cl6 -0.00121 0.00032 0.00051
Cl7 -0.00068 -0.00002 -0.00023
Cl8 -0.00287 -0.00213 -0.00142
Cl9 0.00025 -0.00043 -0.00086
Cl10 0.00238 0.00171 0.00184
Cl11 0.00347 0.00124 0.00077
Cl12 -0.00004 -0.00198 0.00006
Cl13 0.00216 -0.00088 0.00148
Cl14 0.03001 0.01182 0.00488
Cl15 0.00063 -0.00053 -0.00029
Cl16 0.02437 0.01060 0.00446
Cl17 -0.00086 -0.00048 -0.00151
Cl18 -0.00141 -0.00191 -0.00148
Cl19 -0.00003 0.00071 -0.00077
Cl20 0.00105 0.00171 0.00011
Cl21 0.00141 -0.00053 -0.00015
Cl22 0.00185 0.00039 0.00070
Cl23 -0.00039 -0.00017 0.00083
Cl24 0.00028 0.00181 0.00171
Cl25 -0.00055 0.00063 -0.00002
Cl26 -0.00231 -0.00187 -0.00065
Cl27 -0.00004 -0.00022 0.00038
K1 0.00012 0.00070 -0.00069
K2 -0.00108 -0.00006 0.00027
K3 0.00078 -0.00056 0.00084
K4 -0.00171 -0.00002 -0.00151
Cs1 0.00175 0.00081 0.00135
Cs2 0.00041 0.00074 0.00151
Cs3 -0.00071 -0.00047 -0.00126
Au1 0.00036 -0.00011 -0.00055
Au2 0.00081 0.00161 -0.00068
Hg1 -0.00122 0.00003 0.00191
Hg2 0.00065 -0.00010 0.00132
Hg3 -0.00220 0.00024 0.00031
Hg4 -0.00051 0.00042 0.00073
Hg5 -0.05506 -0.03483 -0.01091
Hg6 -0.00399 -0.00157 0.00146
Hg7 0.00188 0.00929 -0.00483
Hg8 -0.00026 -0.00021 0.00001
Hg9 0.00235 0.00960 -0.00357

Hg5 moved by 0.00055 -0.01499 0.00002
Cl1 0.00177 0.00101 -0.00135
Cl2 0.00031 0.00006 -0.00061
Cl3 -0.00154 -0.00172 0.00005
Cl4 0.00242 0.00185 0.00254
Cl5 0.00069 0.00007 -0.00008
Cl6 -0.00132 -0.00219 -0.00052
Cl7 -0.00028 -0.00030 0.00014
Cl8 -0.00259 -0.00151 0.00046
Cl9 -0.00115 -0.00146 -0.00104
Cl10 0.00077 0.00043 0.00150
Cl11 0.00378 0.00168 0.00270
Cl12 0.00029 0.00526 -0.00083
Cl13 0.00151 0.00104 -0.00007
Cl14 -0.02879 -0.01124 -0.00528
Cl15 0.00070 -0.00053 0.00013
Cl16 -0.02582 -0.01155 -0.00413
Cl17 -0.00074 -0.00026 -0.00108
Cl18 0.00013 0.00180 -0.00286
Cl19 -0.00041 0.00066 0.00035
Cl20 0.00098 0.00205 -0.00016
Cl21 0.00109 -0.00068 0.00085
Cl22 0.00200 0.00062 0.00116
Cl23 -0.00001 -0.00047 0.00146
Cl24 0.00063 -0.00036 0.00005
Cl25 -0.00050 0.00058 0.00006
Cl26 -0.00278 0.00113 -0.00255
Cl27 -0.00001 -0.00022 0.00075
K1 0.00025 0.00073 -0.00069
K2 -0.00112 0.00002 -0.00066
K3 0.00082 -0.00047 0.00092
K4 0.00123 0.00078 0.00030
Cs1 -0.00052 -0.00025 -0.00177
Cs2 -0.00179 -0.00016 -0.00137
Cs3 0.00150 0.00010 0.00044
Au1 0.00043 -0.00034 0.00029
Au2 0.00078 0.00118 0.00000
Hg1 0.00247 0.00057 -0.00328
Hg2 0.00017 0.00029 0.00085
Hg3 -0.00225 0.00018 -0.00059
Hg4 -0.00055 0.00020 -0.00019
Hg5 0.05370 0.03253 0.01082
Hg6 -0.00061 -0.00073 -0.00359
Hg7 -0.00216 -0.01035 0.00306
Hg8 -0.00073 0.00014 -0.00047
Hg9 -0.00277 -0.01014 0.00430

Hg5 moved by -0.00185 -0.00308 0.01456
Cl1 -0.00041 -0.00054 0.00291
Cl2 0.00108 0.00050 -0.00237
Cl3 -0.00045 -0.00056 -0.00005
Cl4 0.00128 0.00091 0.00336
Cl5 0.00077 0.00008 -0.00178
Cl6 0.00094 0.00051 0.00032
Cl7 -0.00050 -0.00023 -0.00039
Cl8 -0.00273 -0.00204 -0.00082
Cl9 0.00051 -0.00087 0.00009
Cl10 0.00231 0.00102 0.00251
Cl11 0.00350 0.00107 0.00123
Cl12 -0.00063 0.00089 0.00244
Cl13 0.00249 -0.00021 0.00198
Cl14 0.00442 -0.00090 0.00807
Cl15 0.00021 -0.00065 -0.00092
Cl16 0.00308 -0.00187 0.00825
Cl17 -0.00096 -0.00039 -0.00196
Cl18 -0.00081 0.00106 -0.00150
Cl19 0.00023 0.00040 -0.00121
Cl20 0.00195 0.00321 0.00002
Cl21 0.00162 -0.00091 -0.00058
Cl22 0.00164 0.00044 0.00021
Cl23 -0.00027 -0.00047 0.00085
Cl24 0.00257 0.00220 0.00166
Cl25 -0.00038 0.00053 -0.00173
Cl26 -0.00178 -0.00048 -0.00015
Cl27 -0.00034 -0.00033 -0.00014
K1 0.00095 0.00016 0.00109
K2 -0.00105 0.00023 0.00093
K3 0.00150 -0.00115 0.00264
K4 0.00022 0.00023 -0.00198
Cs1 0.00173 0.00131 0.00035
Cs2 0.00037 0.00093 0.00037
Cs3 0.00077 -0.00022 -0.00189
Au1 -0.00194 -0.00353 -0.00027
Au2 -0.00142 -0.00206 -0.00024
Hg1 -0.00038 0.00161 -0.00068
Hg2 -0.00071 0.00042 0.00299
Hg3 -0.00200 0.00030 0.00142
Hg4 -0.00037 0.00052 0.00201
Hg5 -0.01089 0.00144 -0.02118
Hg6 -0.00376 0.00039 -0.00082
Hg7 -0.00027 -0.00149 -0.00385
Hg8 -0.00159 0.00033 0.00181
Hg9 -0.00050 -0.00177 -0.00301

Hg5 moved by 0.00185 0.00308 -0.01456
Cl1 0.00149 0.00013 -0.00248
Cl2 -0.00030 -0.00030 0.00062
Cl3 -0.00261 -0.00338 0.00028
Cl4 0.00230 -0.00075 0.00248
Cl5 0.00049 0.00013 0.00161
Cl6 -0.00348 -0.00235 -0.00017
Cl7 -0.00046 -0.00009 0.00029
Cl8 -0.00273 -0.00161 -0.00012
Cl9 -0.00140 -0.00099 -0.00201
Cl10 0.00084 0.00109 0.00084
Cl11 0.00376 0.00185 0.00221
Cl12 0.00097 0.00214 -0.00327
Cl13 0.00113 0.00039 -0.00057
Cl14 -0.00261 0.00120 -0.00827
Cl15 0.00112 -0.00042 0.00076
Cl16 -0.00489 0.00125 -0.00806
Cl17 -0.00065 -0.00035 -0.00063
Cl18 -0.00046 -0.00112 -0.00278
Cl19 -0.00066 0.00098 0.00078
Cl20 0.00010 0.00059 -0.00006
Cl21 0.00089 -0.00030 0.00130
Cl22 0.00221 0.00057 0.00165
Cl23 -0.00013 -0.00017 0.00145
Cl24 -0.00164 -0.00078 -0.00012
Cl25 -0.00065 0.00067 0.00176
Cl26 -0.00326 -0.00026 -0.00306
Cl27 0.00029 -0.00010 0.00128
K1 -0.00059 0.00129 -0.00247
K2 -0.00115 -0.00027 -0.00131
K3 0.00012 0.00010 -0.00088
K4 -0.00073 0.00051 0.00074
Cs1 -0.00051 -0.00071 -0.00081
Cs2 -0.00174 -0.00039 -0.00020
Cs3 0.00005 -0.00011 0.00110
Au1 0.00267 0.00300 0.00002
Au2 0.00305 0.00493 -0.00045
Hg1 0.00167 -0.00097 -0.00076
Hg2 0.00155 -0.00024 -0.00082
Hg3 -0.00246 0.00011 -0.00171
Hg4 -0.00068 0.00011 -0.00146
Hg5 0.00932 -0.00391 0.02102
Hg6 -0.00086 -0.00274 -0.00125
Hg7 -0.00009 0.00050 0.00224
Hg8 0.00058 -0.00038 -0.00227
Hg9 0.00017 0.00117 0.00358

Hg6 moved by 0.01500 0.00000 0.00002
Cl1 0.00052 -0.00095 0.00163
Cl2 0.00000 -0.00037 -0.00032
Cl3 0.00156 0.00008 -0.00019
Cl4 0.00094 -0.00076 0.00334
Cl5 0.00203 -0.00001 -0.00006
Cl6 -0.00132 -0.00093 -0.00001
Cl7 -0.00158 -0.00118 0.00016
Cl8 -0.00276 -0.00177 -0.00066
Cl9 0.08268 0.04439 0.07411
Cl10 0.00139 0.00095 0.00155
Cl11 0.09035 0.04624 0.07007
Cl12 -0.00021 0.00122 0.00012
Cl13 -0.00034 -0.00020 0.00014
Cl14 -0.00102 0.00028 -0.00020
Cl15 0.00189 -0.00019 0.00039
Cl16 0.00098 -0.00023 0.00032
Cl17 -0.00323 0.00015 -0.00197
Cl18 -0.00002 -0.00003 -0.00075
Cl19 -0.00037 0.00004 0.00114
Cl20 0.00080 0.00186 0.00001
Cl21 0.00082 -0.00046 0.00038
Cl22 0.00250 0.00026 0.00217
Cl23 -0.00017 -0.00037 0.00120
Cl24 0.00338 0.00211 0.00068
Cl25 -0.00084 0.00038 -0.00023
Cl26 -0.00119 -0.00036 -0.00134
Cl27 -0.00217 -0.00032 0.00008
K1 0.00112 0.00134 -0.00013
K2 -0.00033 0.00004 0.00275
K3 0.00062 -0.00047 0.00068
K4 -0.00144 -0.00058 0.00152
Cs1 0.00046 0.00034 -0.00041
Cs2 0.00712 -0.00097 -0.00023
Cs3 0.00112 0.00086 0.00017
Au1 0.00053 -0.00021 -0.00015
Au2 -0.00271 -0.00056 0.00069
Hg1 0.00115 0.00044 -0.00077
Hg2 -0.00167 0.00427 -0.00039
Hg3 0.00040 0.00142 -0.00277
Hg4 0.00062 -0.00261 -0.00107
Hg5 -0.00010 -0.00289 -0.00184
Hg6 -0.18239 -0.09401 -0.14443
Hg7 -0.00182 0.00293 -0.00266
Hg8 0.00007 0.00006 -0.00043
Hg9 0.00262 0.00075 -0.00230

Hg6 moved by -0.01500 0.00000 -0.00002
Cl1 0.00053 0.00051 -0.00110
Cl2 0.00077 0.00056 -0.00143
Cl3 -0.00460 -0.00399 0.00042
Cl4 0.00264 0.00094 0.00253
Cl5 -0.00075 0.00022 -0.00011
Cl6 -0.00122 -0.00093 0.00003
Cl7 0.00062 0.00085 -0.00025
Cl8 -0.00270 -0.00187 -0.00030
Cl9 -0.08098 -0.04386 -0.07198
Cl10 0.00173 0.00114 0.00176
Cl11 -0.08639 -0.04601 -0.07079
Cl12 0.00053 0.00186 -0.00095
Cl13 0.00397 0.00038 0.00125
Cl14 0.00244 -0.00007 -0.00017
Cl15 -0.00055 -0.00087 -0.00055
Cl16 -0.00240 -0.00031 0.00001
Cl17 0.00159 -0.00088 -0.00064
Cl18 -0.00125 -0.00005 -0.00356
Cl19 -0.00002 0.00131 -0.00169
Cl20 0.00123 0.00191 -0.00005
Cl21 0.00168 -0.00075 0.00032
Cl22 0.00136 0.00074 -0.00030
Cl23 -0.00023 -0.00027 0.00109
Cl24 -0.00248 -0.00065 0.00105
Cl25 -0.00021 0.00082 0.00027
Cl26 -0.00385 -0.00039 -0.00185
Cl27 0.00210 -0.00012 0.00106
K1 -0.00075 0.00011 -0.00125
K2 -0.00187 -0.00008 -0.00310
K3 0.00098 -0.00057 0.00107
K4 0.00094 0.00127 -0.00275
Cs1 0.00073 0.00026 -0.00001
Cs2 -0.00847 0.00151 0.00036
Cs3 -0.00032 -0.00116 -0.00100
Au1 0.00025 -0.00027 -0.00010
Au2 0.00430 0.00338 -0.00138
Hg1 0.00017 0.00020 -0.00063
Hg2 0.00246 -0.00405 0.00256
Hg3 -0.00482 -0.00099 0.00246
Hg4 -0.00166 0.00320 0.00160
Hg5 -0.00146 0.00044 0.00168
Hg6 0.17847 0.09195 0.14251
Hg7 0.00147 -0.00397 0.00099
Hg8 -0.00104 -0.00011 -0.00003
Hg9 -0.00296 -0.00135 0.00296

Hg6 moved by -0.00055 0.01499 -0.00002
Cl1 0.00034 0.00121 0.00050
Cl2 0.00005 -0.00031 -0.00048
Cl3 -0.00416 -0.00530 0.00041
Cl4 0.00188 -0.00088 0.00311
Cl5 0.00020 -0.00038 0.00030
Cl6 -0.00119 -0.00095 -0.00025
Cl7 -0.00022 -0.00085 0.00042
Cl8 -0.00276 -0.00178 -0.00074
Cl9 0.04131 0.03049 0.03864
Cl10 0.00149 0.00091 0.00155
Cl11 0.04693 0.03272 0.03855
Cl12 -0.00013 0.00127 -0.00009
Cl13 0.00114 0.00033 0.00035
Cl14 0.00037 0.00028 -0.00038
Cl15 0.00096 -0.00057 -0.00040
Cl16 -0.00059 -0.00049 -0.00044
Cl17 -0.00130 -0.00031 -0.00168
Cl18 -0.00061 -0.00001 -0.00214
Cl19 -0.00056 0.00248 -0.00012
Cl20 0.00102 0.00199 -0.00016
Cl21 0.00132 -0.00068 -0.00007
Cl22 0.00182 0.00051 0.00085
Cl23 -0.00025 -0.00042 0.00096
Cl24 -0.00148 -0.00190 0.00085
Cl25 -0.00061 0.00039 -0.00016
Cl26 -0.00271 -0.00060 -0.00096
Cl27 -0.00052 0.00004 0.00033
K1 -0.00016 0.00145 -0.00134
K2 -0.00084 0.00027 0.00135
K3 0.00085 -0.00040 0.00089
K4 -0.00071 -0.00037 0.00057
Cs1 0.00060 0.00045 0.00001
Cs2 0.00069 -0.00136 -0.00131
Cs3 0.00012 0.00077 -0.00091
Au1 0.00039 -0.00033 -0.00013
Au2 0.00580 0.00657 -0.00205
Hg1 0.00075 0.00041 -0.00037
Hg2 0.00176 0.00267 -0.00088
Hg3 -0.00179 0.00032 -0.00005
Hg4 -0.00096 -0.00040 0.00149
Hg5 -0.00130 -0.00163 0.00145
Hg6 -0.08819 -0.06723 -0.07511
Hg7 0.00128 0.00151 -0.00276
Hg8 -0.00037 0.00023 0.00005
Hg9 0.00036 -0.00013 0.00032

Hg6 moved by 0.00055 -0.01499 0.00002
Cl1 0.00079 -0.00168 -0.00013
Cl2 0.00072 0.00050 -0.00126
Cl3 0.00119 0.00128 -0.00017
Cl4 0.00172 0.00104 0.00275
Cl5 0.00106 0.00060 -0.00046
Cl6 -0.00135 -0.00091 0.00027
Cl7 -0.00075 0.00055 -0.00051
Cl8 -0.00270 -0.00186 -0.00022
Cl9 -0.04118 -0.03261 -0.03958
Cl10 0.00163 0.00118 0.00176
Cl11 -0.04077 -0.02954 -0.03599
Cl12 0.00047 0.00181 -0.00074
Cl13 0.00248 -0.00015 0.00104
Cl14 0.00106 -0.00006 0.00000
Cl15 0.00038 -0.00050 0.00024
Cl16 -0.00083 -0.00004 0.00076
Cl17 -0.00036 -0.00043 -0.00093
Cl18 -0.00065 -0.00007 -0.00216
Cl19 0.00009 -0.00111 -0.00025
Cl20 0.00101 0.00179 0.00011
Cl21 0.00118 -0.00053 0.00076
Cl22 0.00203 0.00049 0.00101
Cl23 -0.00015 -0.00023 0.00132
Cl24 0.00235 0.00341 0.00085
Cl25 -0.00043 0.00080 0.00020
Cl26 -0.00233 -0.00016 -0.00225
Cl27 0.00047 -0.00047 0.00081
K1 0.00052 0.00001 -0.00007
K2 -0.00135 -0.00031 -0.00170
K3 0.00075 -0.00064 0.00085
K4 0.00021 0.00107 -0.00181
Cs1 0.00059 0.00016 -0.00043
Cs2 -0.00204 0.00189 0.00144
Cs3 0.00070 -0.00108 0.00011
Au1 0.00039 -0.00014 -0.00012
Au2 -0.00422 -0.00377 0.00137
Hg1 0.00057 0.00023 -0.00102
Hg2 -0.00091 -0.00253 0.00301
Hg3 -0.00267 0.00009 -0.00023
Hg4 -0.00008 0.00105 -0.00096
Hg5 -0.00027 -0.00087 -0.00158
Hg6 0.08364 0.06495 0.07298
Hg7 -0.00167 -0.00248 0.00113
Hg8 -0.00061 -0.00028 -0.00051
Hg9 -0.00067 -0.00045 0.00030

Hg6 moved by -0.00185 -0.00308 0.01456
Cl1 0.00131 0.00143 0.00054
Cl2 0.00098 0.00040 -0.00185
Cl3 -0.00251 -0.00172 0.00200
Cl4 0.00239 0.00060 0.00512
Cl5 0.00040 0.00169 0.00005
Cl6 -0.00103 -0.00098 -0.00084
Cl7 0.00042 0.00035 0.00224
Cl8 -0.00292 -0.00192 -0.00161
Cl9 0.05041 0.02671 0.05415
Cl10 0.00136 0.00086 0.00081
Cl11 0.05378 0.02795 0.05086
Cl12 0.00067 0.00175 -0.00132
Cl13 0.00258 0.00023 0.00016
Cl14 0.00065 -0.00050 0.00000
Cl15 0.00014 -0.00122 -0.00140
Cl16 -0.00072 -0.00101 -0.00039
Cl17 -0.00046 -0.00099 -0.00118
Cl18 -0.00123 -0.00008 -0.00442
Cl19 0.00054 0.00186 -0.00011
Cl20 0.00129 0.00212 -0.00089
Cl21 0.00197 -0.00114 -0.00129
Cl22 0.00095 0.00069 -0.00116
Cl23 -0.00047 -0.00054 -0.00001
Cl24 -0.00046 0.00064 0.00264
Cl25 -0.00086 0.00034 -0.00112
Cl26 -0.00257 0.00119 -0.00189
Cl27 0.00097 0.00012 0.00024
K1 0.00029 0.00077 -0.00158
K2 -0.00034 0.00043 0.00212
K3 0.00103 -0.00047 0.00243
K4 0.00068 0.00052 0.00265
Cs1 0.00073 0.00036 0.00162
Cs2 -0.00025 -0.00048 -0.00471
Cs3 0.00074 0.00029 -0.00122
Au1 0.00034 -0.00057 -0.00020
Au2 0.00142 0.00195 -0.00004
Hg1 0.00046 0.00060 0.00146
Hg2 -0.00089 -0.00639 -0.00093
Hg3 -0.00387 -0.00108 0.00437
Hg4 -0.00169 0.00390 0.00237
Hg5 -0.00150 0.00151 0.00046
Hg6 -0.10023 -0.05280 -0.11263
Hg7 -0.00160 -0.00637 -0.00278
Hg8 -0.00061 0.00046 0.00219
Hg9 -0.00230 -0.00145 0.00508

Hg6 moved by 0.00185 0.00308 -0.01456
Cl1 -0.00039 -0.00190 0.00003
Cl2 -0.00020 -0.00021 0.00010
Cl3 -0.00055 -0.00218 -0.00175
Cl4 0.00119 -0.00040 0.00076
Cl5 0.00088 -0.00150 -0.00025
Cl6 -0.00151 -0.00089 0.00086
Cl7 -0.00138 -0.00069 -0.00235
Cl8 -0.00254 -0.00172 0.00065
Cl9 -0.04936 -0.02734 -0.05528
Cl10 0.00176 0.00124 0.00251
Cl11 -0.04816 -0.02604 -0.04766
Cl12 -0.00035 0.00133 0.00050
Cl13 0.00107 -0.00005 0.00125
Cl14 0.00079 0.00071 -0.00036
Cl15 0.00120 0.00017 0.00124
Cl16 -0.00070 0.00047 0.00073
Cl17 -0.00121 0.00026 -0.00145
Cl18 -0.00004 0.00001 0.00010
Cl19 -0.00077 -0.00045 -0.00049
Cl20 0.00073 0.00166 0.00084
Cl21 0.00054 -0.00007 0.00199
Cl22 0.00290 0.00031 0.00304
Cl23 0.00006 -0.00011 0.00229
Cl24 0.00140 0.00078 -0.00092
Cl25 -0.00019 0.00086 0.00116
Cl26 -0.00247 -0.00192 -0.00129
Cl27 -0.00106 -0.00056 0.00089
K1 0.00010 0.00069 0.00021
K2 -0.00187 -0.00048 -0.00246
K3 0.00057 -0.00056 -0.00068
K4 -0.00116 0.00018 -0.00387
Cs1 0.00046 0.00024 -0.00205
Cs2 -0.00110 0.00102 0.00483
Cs3 0.00005 -0.00060 0.00038
Au1 0.00044 0.00009 -0.00005
Au2 0.00017 0.00085 -0.00064
Hg1 0.00086 0.00003 -0.00287
Hg2 0.00170 0.00668 0.00314
Hg3 -0.00054 0.00152 -0.00470
Hg4 0.00066 -0.00334 -0.00183
Hg5 -0.00006 -0.00394 -0.00064
Hg6 0.09526 0.05026 0.11004
Hg7 0.00123 0.00526 0.00107
Hg8 -0.00037 -0.00051 -0.00264
Hg9 0.00192 0.00084 -0.00440

Hg7 moved by 0.01500 0.00000 0.00002
Cl1 0.00183 -0.00181 -0.00003
Cl2 0.00015 -0.00017 -0.00084
Cl3 -0.00095 -0.00120 0.00068
Cl4 0.08944 0.01469 0.07234
Cl5 0.00112 0.00052 0.00089
Cl6 -0.00149 -0.00142 0.00022
Cl7 -0.00233 -0.00011 -0.00057
Cl8 -0.00251 -0.00154 0.00043
Cl9 -0.00044 -0.00139 -0.00042
Cl10 -0.00021 0.00084 0.00100
Cl11 0.00477 0.00197 0.00181
Cl12 0.00380 0.00451 -0.00442
Cl13 -0.00098 0.00082 0.00071
Cl14 0.00020 -0.00035 -0.00023
Cl15 0.00066 -0.00057 -0.00001
Cl16 0.00147 0.00087 0.00011
Cl17 -0.00239 -0.00021 -0.00214
Cl18 0.00127 0.00019 -0.00170
Cl19 -0.00058 0.00092 0.00001
Cl20 0.00035 0.00161 -0.00015
Cl21 0.00104 -0.00065 0.00021
Cl22 0.00188 0.00045 0.00086
Cl23 -0.00040 -0.00037 0.00088
Cl24 0.00194 0.00034 0.00053
Cl25 -0.00054 0.00056 -0.00007
Cl26 0.09380 0.01113 0.06296
Cl27 -0.00012 -0.00025 0.00045
K1 -0.00058 0.00213 0.00115
K2 -0.00123 -0.00006 -0.00018
K3 0.00072 -0.00049 0.00072
K4 0.00044 0.00369 0.00057
Cs1 -0.00086 -0.00055 0.00156
Cs2 0.00072 -0.00153 0.00071
Cs3 0.00698 -0.00105 -0.00152
Au1 0.00075 0.00010 -0.00027
Au2 -0.00073 -0.00060 -0.00171
Hg1 0.00342 0.00067 -0.00277
Hg2 0.00188 -0.00086 0.00052
Hg3 -0.00190 0.00014 -0.00008
Hg4 0.00093 0.00053 -0.00005
Hg5 -0.00370 0.00066 -0.00016
Hg6 -0.00399 0.00025 -0.00243
Hg7 -0.19457 -0.02723 -0.12628
Hg8 -0.00009 0.00014 -0.00006
Hg9 0.00101 -0.00531 -0.00324

Hg7 moved by -0.01500 0.00000 -0.00002
Cl1 -0.00070 0.00130 0.00046
Cl2 0.00063 0.00037 -0.00090
Cl3 -0.00207 -0.00270 -0.00046
Cl4 -0.08949 -0.01546 -0.07088
Cl5 0.00015 -0.00031 -0.00107
Cl6 -0.00105 -0.00043 -0.00020
Cl7 0.00136 -0.00022 0.00047
Cl8 -0.00296 -0.00210 -0.00138
Cl9 -0.00041 -0.00046 -0.00144
Cl10 0.00334 0.00125 0.00231
Cl11 0.00249 0.00095 0.00165
Cl12 -0.00355 -0.00155 0.00395
Cl13 0.00461 -0.00066 0.00067
Cl14 0.00119 0.00057 -0.00014
Cl15 0.00068 -0.00049 -0.00015
Cl16 -0.00288 -0.00140 0.00023
Cl17 0.00077 -0.00052 -0.00046
Cl18 -0.00254 -0.00027 -0.00260
Cl19 0.00015 0.00046 -0.00042
Cl20 0.00168 0.00217 0.00010
Cl21 0.00147 -0.00056 0.00049
Cl22 0.00197 0.00056 0.00100
Cl23 0.00000 -0.00027 0.00140
Cl24 -0.00101 0.00110 0.00120
Cl25 -0.00051 0.00064 0.00011
Cl26 -0.09394 -0.01105 -0.06174
Cl27 0.00007 -0.00018 0.00069
K1 0.00095 -0.00068 -0.00252
K2 -0.00097 0.00001 -0.00020
K3 0.00088 -0.00055 0.00102
K4 -0.00096 -0.00301 -0.00178
Cs1 0.00206 0.00116 -0.00199
Cs2 -0.00206 0.00206 -0.00059
Cs3 -0.00617 0.00076 0.00069
Au1 0.00003 -0.00058 0.00002
Au2 0.00233 0.00330 0.00089
Hg1 -0.00211 -0.00003 0.00137
Hg2 -0.00106 0.00104 0.00164
Hg3 -0.00255 0.00028 -0.00021
Hg4 -0.00198 0.00010 0.00058
Hg5 0.00217 -0.00316 -0.00002
Hg6 -0.00069 -0.00257 0.00032
Hg7 0.19290 0.02655 0.12438
Hg8 -0.00089 -0.00020 -0.00039
Hg9 -0.00132 0.00477 0.00390

Hg7 moved by -0.00055 0.01499 -0.00002
Cl1 0.00012 0.01321 -0.00121
Cl2 0.00062 0.00015 -0.00128
Cl3 -0.00206 -0.00112 0.00069
Cl4 0.01148 0.00610 0.01096
Cl5 0.00035 -0.00033 -0.00111
Cl6 -0.00135 -0.00134 -0.00009
Cl7 0.00038 -0.00039 0.00030
Cl8 -0.00256 -0.00151 0.00010
Cl9 -0.00144 -0.00181 -0.00057
Cl10 0.00075 0.00077 0.00142
Cl11 0.00378 0.00170 0.00338
Cl12 0.00081 0.00461 -0.00160
Cl13 0.00359 0.00095 0.00045
Cl14 0.00221 -0.00144 -0.00012
Cl15 0.00056 -0.00048 -0.00015
Cl16 -0.00185 -0.00264 0.00008
Cl17 -0.00120 -0.00008 -0.00183
Cl18 -0.00080 0.00033 -0.00419
Cl19 -0.00056 0.00042 0.00051
Cl20 0.00113 0.00206 -0.00027
Cl21 0.00124 -0.00064 0.00029
Cl22 0.00187 0.00050 0.00083
Cl23 -0.00022 -0.00046 0.00097
Cl24 0.00044 -0.00025 0.00118
Cl25 -0.00063 0.00056 -0.00032
Cl26 0.01030 0.00624 0.00720
Cl27 -0.00011 -0.00033 0.00055
K1 0.00065 0.00090 0.00000
K2 -0.00120 -0.00007 -0.00051
K3 0.00077 -0.00043 0.00143
K4 0.00140 0.00069 0.00082
Cs1 0.00022 0.00016 -0.00057
Cs2 -0.00219 0.00027 -0.00177
Cs3 0.00078 0.00006 -0.00100
Au1 0.00049 -0.00020 -0.00013
Au2 -0.00098 0.00291 0.00154
Hg1 0.00183 0.00037 -0.00200
Hg2 -0.00071 0.00126 0.00192
Hg3 -0.00212 0.00033 -0.00008
Hg4 -0.00024 0.00011 0.00052
Hg5 -0.00093 0.00854 0.00097
Hg6 0.00122 0.00090 -0.00614
Hg7 -0.01965 -0.03716 -0.01917
Hg8 -0.00058 0.00017 0.00034
Hg9 -0.00559 -0.00362 0.00765

Hg7 moved by 0.00055 -0.01499 0.00002
Cl1 0.00078 -0.01236 0.00171
Cl2 0.00016 0.00005 -0.00047
Cl3 -0.00101 -0.00280 -0.00045
Cl4 -0.00780 -0.00588 -0.00506
Cl5 0.00092 0.00054 0.00093
Cl6 -0.00119 -0.00053 0.00010
Cl7 -0.00136 0.00005 -0.00040
Cl8 -0.00290 -0.00214 -0.00105
Cl9 0.00057 -0.00004 -0.00129
Cl10 0.00238 0.00131 0.00190
Cl11 0.00349 0.00124 0.00010
Cl12 -0.00045 -0.00151 0.00074
Cl13 0.00008 -0.00075 0.00096
Cl14 -0.00078 0.00164 -0.00025
Cl15 0.00077 -0.00058 -0.00001
Cl16 0.00042 0.00208 0.00024
Cl17 -0.00043 -0.00065 -0.00078
Cl18 -0.00048 -0.00040 -0.00014
Cl19 0.00011 0.00095 -0.00091
Cl20 0.00090 0.00172 0.00022
Cl21 0.00127 -0.00057 0.00041
Cl22 0.00198 0.00050 0.00103
Cl23 -0.00019 -0.00019 0.00131
Cl24 0.00048 0.00163 0.00055
Cl25 -0.00042 0.00064 0.00036
Cl26 -0.01538 -0.00730 -0.01046
Cl27 0.00005 -0.00011 0.00059
K1 -0.00029 0.00057 -0.00135
K2 -0.00100 0.00002 0.00012
K3 0.00083 -0.00061 0.00032
K4 -0.00188 -0.00005 -0.00201
Cs1 0.00099 0.00046 0.00012
Cs2 0.00082 0.00024 0.00188
Cs3 0.00002 -0.00030 0.00017
Au1 0.00029 -0.00029 -0.00012
Au2 0.00265 -0.00014 -0.00233
Hg1 -0.00051 0.00026 0.00059
Hg2 0.00155 -0.00107 0.00026
Hg3 -0.00232 0.00009 -0.00021
Hg4 -0.00080 0.00051 0.00003
Hg5 -0.00066 -0.01097 -0.00109
Hg6 -0.00582 -0.00323 0.00394
Hg7 0.01937 0.03518 0.01753
Hg8 -0.00039 -0.00022 -0.00079
Hg9 0.00518 0.00296 -0.00691

Hg7 moved by -0.00185 -0.00308 0.01456
Cl1 -0.00130 0.00005 0.00429
Cl2 0.00115 0.00032 -0.00274
Cl3 -0.00182 -0.00249 0.00082
Cl4 0.05007 0.00750 0.04923
Cl5 0.00023 -0.00014 -0.00164
Cl6 -0.00091 -0.00025 -0.00039
Cl7 -0.00054 -0.00050 -0.00037
Cl8 -0.00300 -0.00230 -0.00271
Cl9 0.00017 -0.00073 0.00065
Cl10 0.00302 0.00172 0.00165
Cl11 0.00416 0.00269 0.00128
Cl12 -0.00527 -0.00375 0.00794
Cl13 0.00235 -0.00072 0.00201
Cl14 0.00125 0.00101 0.00113
Cl15 0.00032 -0.00056 -0.00119
Cl16 -0.00095 0.00124 0.00095
Cl17 -0.00123 -0.00022 -0.00235
Cl18 -0.00070 -0.00149 -0.00270
Cl19 0.00041 0.00044 -0.00141
Cl20 0.00130 0.00177 -0.00040
Cl21 0.00208 -0.00051 -0.00174
Cl22 0.00134 0.00029 -0.00023
Cl23 -0.00046 -0.00028 0.00014
Cl24 0.00046 0.00051 0.00230
Cl25 -0.00086 0.00050 -0.00138
Cl26 0.05247 0.00554 0.04140
Cl27 -0.00037 -0.00041 -0.00032
K1 0.00049 0.00156 0.00179
K2 -0.00101 -0.00012 0.00167
K3 0.00096 -0.00042 0.00247
K4 -0.00006 0.00146 -0.00103
Cs1 0.00195 -0.00027 0.00268
Cs2 0.00040 -0.00119 -0.00079
Cs3 0.00080 -0.00050 -0.00519
Au1 0.00014 -0.00055 -0.00029
Au2 -0.00166 0.00397 0.00204
Hg1 -0.00271 0.00027 0.00435
Hg2 -0.00037 0.00086 0.00361
Hg3 -0.00187 0.00051 0.00209
Hg4 -0.00026 0.00036 0.00302
Hg5 -0.00043 -0.00737 -0.00418
Hg6 -0.00460 -0.00371 -0.00239
Hg7 -0.09188 -0.01170 -0.10656
Hg8 -0.00054 -0.00006 0.00232
Hg9 -0.00274 0.00766 0.00018

Hg7 moved by 0.00185 0.00308 -0.01456
Cl1 0.00242 -0.00064 -0.00389
Cl2 -0.00037 -0.00012 0.00099
Cl3 -0.00121 -0.00141 -0.00059
Cl4 -0.04862 -0.00786 -0.04432
Cl5 0.00104 0.00035 0.00146
Cl6 -0.00163 -0.00160 0.00041
Cl7 -0.00044 0.00017 0.00027
Cl8 -0.00246 -0.00135 0.00174
Cl9 -0.00102 -0.00112 -0.00252
Cl10 0.00012 0.00037 0.00168
Cl11 0.00310 0.00022 0.00217
Cl12 0.00498 0.00647 -0.00813
Cl13 0.00131 0.00090 -0.00058
Cl14 0.00015 -0.00078 -0.00149
Cl15 0.00101 -0.00050 0.00103
Cl16 -0.00048 -0.00176 -0.00060
Cl17 -0.00040 -0.00051 -0.00027
Cl18 -0.00057 0.00140 -0.00160
Cl19 -0.00085 0.00093 0.00100
Cl20 0.00073 0.00201 0.00036
Cl21 0.00044 -0.00070 0.00243
Cl22 0.00251 0.00071 0.00208
Cl23 0.00006 -0.00036 0.00214
Cl24 0.00047 0.00090 -0.00057
Cl25 -0.00018 0.00070 0.00142
Cl26 -0.05567 -0.00584 -0.04439
Cl27 0.00031 -0.00003 0.00146
K1 -0.00013 -0.00011 -0.00314
K2 -0.00119 0.00007 -0.00206
K3 0.00065 -0.00062 -0.00072
K4 -0.00046 -0.00081 -0.00019
Cs1 -0.00073 0.00088 -0.00309
Cs2 -0.00174 0.00170 0.00093
Cs3 -0.00001 0.00024 0.00434
Au1 0.00063 0.00006 0.00003
Au2 0.00338 -0.00132 -0.00289
Hg1 0.00399 0.00037 -0.00571
Hg2 0.00120 -0.00067 -0.00143
Hg3 -0.00258 -0.00009 -0.00237
Hg4 -0.00077 0.00027 -0.00247
Hg5 -0.00109 0.00482 0.00396
Hg6 -0.00005 0.00142 0.00030
Hg7 0.09225 0.01138 0.10519
Hg8 -0.00044 0.00000 -0.00277
Hg9 0.00238 -0.00814 0.00043

Hg8 moved by 0.01500 0.00000 0.00002
Cl1 0.00027 -0.00037 0.00027
Cl2 0.00356 0.00152 -0.00512
Cl3 -0.00167 -0.00192 0.00023
Cl4 0.00173 0.00006 0.00285
Cl5 -0.00238 0.00023 -0.00097
Cl6 -0.00164 -0.00080 0.00124
Cl7 0.00040 -0.00034 0.00144
Cl8 -0.00271 -0.00198 -0.00010
Cl9 -0.00048 -0.00100 -0.00098
Cl10 0.00282 0.00147 0.00196
Cl11 0.00332 0.00128 0.00141
Cl12 -0.00015 0.00162 -0.00031
Cl13 0.00240 0.00054 0.00156
Cl14 0.00073 -0.00004 0.00034
Cl15 -0.00224 0.00001 -0.00006
Cl16 -0.00197 -0.00006 -0.00072
Cl17 0.00129 -0.00036 -0.00097
Cl18 -0.00326 0.00003 -0.00293
Cl19 -0.00042 0.00058 0.00012
Cl20 0.00236 0.00142 -0.00021
Cl21 0.00301 -0.00255 -0.00052
Cl22 0.00151 -0.00040 0.00082
Cl23 0.09020 0.01145 0.06685
Cl24 0.00027 0.00069 0.00071
Cl25 0.09103 -0.00069 0.05594
Cl26 -0.00260 -0.00038 -0.00175
Cl27 0.00160 0.00017 0.00087
K1 -0.00139 -0.00045 0.00245
K2 -0.00077 0.00357 0.00096
K3 0.00809 -0.00051 -0.00039
K4 -0.00125 0.00189 0.00138
Cs1 0.00222 -0.00166 0.00061
Cs2 -0.00081 0.00039 -0.00009
Cs3 0.00026 -0.00033 -0.00055
Au1 0.00214 -0.00405 -0.00612
Au2 0.00096 0.00144 -0.00036
Hg1 -0.00077 0.00135 -0.00166
Hg2 0.00367 0.00186 -0.00183
Hg3 -0.00444 0.00227 -0.00064
Hg4 0.00023 -0.00306 -0.00253
Hg5 0.00087 -0.00094 -0.00093
Hg6 -0.00178 -0.00103 -0.00108
Hg7 0.00022 -0.00059 -0.00085
Hg8 -0.19608 -0.00882 -0.10982
Hg9 0.00165 -0.00150 -0.00046

Hg8 moved by -0.01500 0.00000 -0.00002
Cl1 0.00082 -0.00008 0.00015
Cl2 -0.00282 -0.00144 0.00371
Cl3 -0.00137 -0.00199 0.00001
Cl4 0.00184 0.00012 0.00301
Cl5 0.00366 -0.00002 0.00078
Cl6 -0.00087 -0.00104 -0.00124
Cl7 -0.00135 0.00001 -0.00153
Cl8 -0.00275 -0.00166 -0.00085
Cl9 -0.00038 -0.00085 -0.00088
Cl10 0.00030 0.00062 0.00136
Cl11 0.00394 0.00165 0.00205
Cl12 0.00047 0.00146 -0.00051
Cl13 0.00121 -0.00036 -0.00017
Cl14 0.00067 0.00026 -0.00071
Cl15 0.00359 -0.00108 -0.00011
Cl16 0.00055 -0.00047 0.00105
Cl17 -0.00290 -0.00038 -0.00162
Cl18 0.00199 -0.00011 -0.00137
Cl19 -0.00001 0.00079 -0.00053
Cl20 -0.00034 0.00237 0.00016
Cl21 -0.00045 0.00128 0.00123
Cl22 0.00234 0.00142 0.00104
Cl23 -0.09475 -0.01285 -0.06893
Cl24 0.00065 0.00074 0.00102
Cl25 -0.08710 0.00179 -0.05196
Cl26 -0.00243 -0.00037 -0.00144
Cl27 -0.00166 -0.00060 0.00027
K1 0.00177 0.00189 -0.00383
K2 -0.00143 -0.00362 -0.00134
K3 -0.00651 -0.00053 0.00215
K4 0.00073 -0.00119 -0.00258
Cs1 -0.00102 0.00225 -0.00104
Cs2 -0.00054 0.00014 0.00022
Cs3 0.00054 0.00004 -0.00028
Au1 -0.00116 0.00333 0.00553
Au2 0.00063 0.00137 -0.00032
Hg1 0.00207 -0.00070 0.00026
Hg2 -0.00287 -0.00167 0.00401
Hg3 0.00000 -0.00188 0.00035
Hg4 -0.00127 0.00371 0.00308
Hg5 -0.00240 -0.00153 0.00075
Hg6 -0.00289 -0.00130 -0.00104
Hg7 -0.00058 -0.00043 -0.00083
Hg8 0.19405 0.01001 0.10978
Hg9 -0.00197 0.00091 0.00110

Hg8 moved by -0.00055 0.01499 -0.00002
Cl1 0.00075 -0.00027 -0.00020
Cl2 0.00142 0.00186 -0.00264
Cl3 -0.00139 -0.00172 -0.00004
Cl4 0.00166 0.00007 0.00284
Cl5 -0.00038 -0.00017 -0.00019
Cl6 -0.00172 -0.00003 0.00015
Cl7 -0.00016 -0.00041 0.00070
Cl8 -0.00362 -0.00287 -0.00002
Cl9 -0.00051 -0.00101 -0.00119
Cl10 0.00148 0.00103 0.00342
Cl11 0.00348 0.00133 0.00133
Cl12 -0.00019 0.00121 0.00028
Cl13 0.00161 -0.00032 -0.00012
Cl14 0.00067 0.00025 -0.00037
Cl15 0.00258 0.00046 -0.00013
Cl16 -0.00072 0.00001 -0.00024
Cl17 -0.00104 0.00048 -0.00306
Cl18 0.00043 -0.00024 -0.00182
Cl19 0.00013 -0.00025 -0.00073
Cl20 0.00191 0.00198 -0.00028
Cl21 0.00062 0.00992 -0.00020
Cl22 0.00343 -0.00172 0.00147
Cl23 0.00303 0.00340 0.00357
Cl24 0.00048 0.00074 0.00083
Cl25 0.00008 0.00509 -0.00002
Cl26 -0.00261 -0.00052 -0.00161
Cl27 -0.00087 -0.00233 -0.00050
K1 -0.00006 0.00065 -0.00142
K2 0.00162 -0.00002 0.00166
K3 0.00125 -0.00016 0.00053
K4 0.00023 0.00037 0.00037
Cs1 -0.00107 0.00019 -0.00197
Cs2 -0.00071 0.00051 0.00058
Cs3 0.00044 -0.00009 -0.00074
Au1 -0.00356 0.00084 0.00367
Au2 0.00073 0.00123 -0.00038
Hg1 0.00464 0.00351 -0.00548
Hg2 0.00157 0.00187 -0.00068
Hg3 -0.00376 0.00959 0.00141
Hg4 -0.00494 -0.00260 0.00615
Hg5 -0.00083 -0.00142 0.00027
Hg6 -0.00227 -0.00091 -0.00049
Hg7 -0.00002 -0.00030 -0.00081
Hg8 -0.00256 -0.03013 -0.00515
Hg9 -0.00124 0.00090 0.00128

Hg8 moved by 0.00055 -0.01499 0.00002
Cl1 0.00034 -0.00020 0.00061
Cl2 -0.00063 -0.00166 0.00088
Cl3 -0.00165 -0.00219 0.00028
Cl4 0.00191 0.00011 0.00302
Cl5 0.00167 0.00036 0.00003
Cl6 -0.00085 -0.00184 -0.00015
Cl7 -0.00079 0.00008 -0.00078
Cl8 -0.00186 -0.00078 -0.00093
Cl9 -0.00035 -0.00084 -0.00067
Cl10 0.00164 0.00109 -0.00008
Cl11 0.00378 0.00159 0.00213
Cl12 0.00050 0.00187 -0.00109
Cl13 0.00201 0.00050 0.00152
Cl14 0.00072 -0.00004 0.00000
Cl15 -0.00120 -0.00150 -0.00002
Cl16 -0.00071 -0.00054 0.00057
Cl17 -0.00058 -0.00120 0.00044
Cl18 -0.00173 0.00015 -0.00250
Cl19 -0.00055 0.00162 0.00030
Cl20 0.00009 0.00172 0.00024
Cl21 0.00172 -0.00990 0.00109
Cl22 0.00045 0.00271 0.00039
Cl23 -0.00324 -0.00414 -0.00118
Cl24 0.00044 0.00069 0.00089
Cl25 -0.00122 -0.00405 -0.00004
Cl26 -0.00242 -0.00023 -0.00157
Cl27 0.00080 0.00187 0.00161
K1 0.00046 0.00081 -0.00001
K2 -0.00378 -0.00006 -0.00202
K3 0.00035 -0.00084 0.00121
K4 -0.00076 0.00035 -0.00155
Cs1 0.00225 0.00037 0.00153
Cs2 -0.00064 0.00003 -0.00045
Cs3 0.00036 -0.00020 -0.00010
Au1 0.00447 -0.00130 -0.00400
Au2 0.00086 0.00157 -0.00030
Hg1 -0.00325 -0.00287 0.00400
Hg2 -0.00077 -0.00167 0.00284
Hg3 -0.00072 -0.00912 -0.00163
Hg4 0.00382 0.00318 -0.00553
Hg5 -0.00070 -0.00105 -0.00044
Hg6 -0.00240 -0.00142 -0.00162
Hg7 -0.00034 -0.00071 -0.00087
Hg8 0.00155 0.02912 0.00459
Hg9 0.00094 -0.00148 -0.00063

Hg8 moved by -0.00185 -0.00308 0.01456
Cl1 0.00126 -0.00034 -0.00170
Cl2 -0.00493 -0.00258 0.00805
Cl3 -0.00119 -0.00199 -0.00074
Cl4 0.00155 -0.00021 0.00172
Cl5 0.00270 0.00039 -0.00049
Cl6 -0.00153 -0.00107 0.00074
Cl7 -0.00146 0.00012 -0.00291
Cl8 -0.00218 -0.00171 0.00111
Cl9 -0.00062 -0.00096 -0.00221
Cl10 0.00240 0.00271 0.00163
Cl11 0.00341 0.00128 0.00082
Cl12 0.00083 0.00131 -0.00179
Cl13 0.00125 -0.00030 -0.00077
Cl14 0.00060 0.00014 -0.00115
Cl15 0.00138 -0.00132 0.00120
Cl16 -0.00101 -0.00018 -0.00049
Cl17 -0.00113 -0.00185 -0.00232
Cl18 -0.00027 -0.00063 -0.00286
Cl19 0.00014 0.00101 -0.00086
Cl20 0.00122 0.00239 0.00129
Cl21 -0.00078 -0.00012 0.00458
Cl22 0.00318 0.00162 0.00322
Cl23 0.04515 0.00514 0.04184
Cl24 0.00083 0.00099 -0.00024
Cl25 0.04572 -0.00138 0.03439
Cl26 -0.00295 -0.00071 -0.00280
Cl27 -0.00043 0.00127 0.00081
K1 0.00178 0.00054 0.00208
K2 -0.00078 0.00135 -0.00112
K3 0.00128 -0.00056 -0.00443
K4 0.00006 0.00120 0.00202
Cs1 0.00151 -0.00143 -0.00110
Cs2 -0.00045 0.00017 0.00183
Cs3 0.00045 0.00007 0.00170
Au1 -0.00322 0.00161 0.00264
Au2 0.00062 0.00095 -0.00042
Hg1 -0.00154 -0.00198 -0.00271
Hg2 -0.00293 -0.00264 0.00723
Hg3 -0.00227 -0.00600 -0.00341
Hg4 -0.00279 0.00620 0.00086
Hg5 -0.00075 -0.00099 0.00207
Hg6 -0.00262 -0.00097 0.00128
Hg7 -0.00011 0.00002 0.00184
Hg8 -0.08059 -0.00106 -0.09363
Hg9 -0.00079 0.00049 0.00322

Hg8 moved by 0.00185 0.00308 -0.01456
Cl1 -0.00017 -0.00012 0.00211
Cl2 0.00507 0.00242 -0.00907
Cl3 -0.00185 -0.00192 0.00098
Cl4 0.00202 0.00040 0.00414
Cl5 -0.00139 -0.00019 0.00032
Cl6 -0.00102 -0.00079 -0.00074
Cl7 0.00051 -0.00044 0.00281
Cl8 -0.00328 -0.00193 -0.00207
Cl9 -0.00023 -0.00089 0.00035
Cl10 0.00072 -0.00062 0.00166
Cl11 0.00385 0.00164 0.00264
Cl12 -0.00051 0.00177 0.00097
Cl13 0.00238 0.00048 0.00216
Cl14 0.00079 0.00007 0.00079
Cl15 -0.00001 0.00026 -0.00134
Cl16 -0.00041 -0.00035 0.00081
Cl17 -0.00049 0.00109 -0.00028
Cl18 -0.00103 0.00055 -0.00147
Cl19 -0.00057 0.00037 0.00045
Cl20 0.00082 0.00138 -0.00133
Cl21 0.00332 -0.00122 -0.00391
Cl22 0.00068 -0.00060 -0.00135
Cl23 -0.04741 -0.00617 -0.04020
Cl24 0.00010 0.00044 0.00196
Cl25 -0.04516 0.00272 -0.03422
Cl26 -0.00208 -0.00004 -0.00039
Cl27 0.00036 -0.00169 0.00033
K1 -0.00137 0.00091 -0.00347
K2 -0.00143 -0.00144 0.00071
K3 0.00031 -0.00045 0.00617
K4 -0.00059 -0.00050 -0.00321
Cs1 -0.00030 0.00200 0.00070
Cs2 -0.00090 0.00036 -0.00170
Cs3 0.00035 -0.00036 -0.00253
Au1 0.00423 -0.00224 -0.00305
Au2 0.00096 0.00185 -0.00026
Hg1 0.00288 0.00265 0.00135
Hg2 0.00369 0.00280 -0.00501
Hg3 -0.00216 0.00633 0.00309
Hg4 0.00169 -0.00549 -0.00033
Hg5 -0.00077 -0.00148 -0.00224
Hg6 -0.00205 -0.00136 -0.00339
Hg7 -0.00025 -0.00104 -0.00351
Hg8 0.08026 0.00193 0.09313
Hg9 0.00049 -0.00109 -0.00257

Hg9 moved by 0.01500 0.00000 0.00002
Cl1 0.00441 0.00269 -0.00435
Cl2 0.00016 -0.00013 -0.00089
Cl3 -0.00205 -0.00216 0.00000
Cl4 0.00340 0.00049 0.00356
Cl5 0.00064 0.00008 -0.00015
Cl6 0.00032 -0.00116 -0.00029
Cl7 -0.00068 -0.00022 -0.00043
Cl8 -0.00152 -0.00132 -0.00044
Cl9 -0.00246 -0.00114 -0.00199
Cl10 0.00161 0.00069 0.00209
Cl11 0.00391 0.00167 0.00267
Cl12 0.00147 0.00082 -0.00054
Cl13 0.10416 0.01163 0.05923
Cl14 0.00367 0.00101 -0.00004
Cl15 0.00062 -0.00056 -0.00021
Cl16 -0.00123 -0.00090 0.00022
Cl17 -0.00082 -0.00042 -0.00134
Cl18 0.09924 0.01681 0.06993
Cl19 -0.00039 0.00067 -0.00036
Cl20 0.00194 0.00271 0.00073
Cl21 0.00094 -0.00049 0.00052
Cl22 0.00054 0.00054 0.00016
Cl23 -0.00247 -0.00030 0.00033
Cl24 0.00021 0.00035 0.00105
Cl25 0.00000 0.00106 0.00113
Cl26 -0.00529 0.00045 -0.00154
Cl27 -0.00010 -0.00028 0.00057
K1 0.00011 0.00074 -0.00088
K2 -0.00125 -0.00021 -0.00033
K3 0.00002 0.00077 0.00284
K4 0.00667 -0.00014 -0.00166
Cs1 0.00178 -0.00139 0.00050
Cs2 -0.00225 -0.00045 0.00194
Cs3 0.00101 0.00269 0.00074
Au1 -0.00099 -0.00355 -0.00293
Au2 0.00114 0.00171 -0.00045
Hg1 -0.00122 0.00202 -0.00221
Hg2 0.00084 0.00021 0.00127
Hg3 -0.00101 0.00052 -0.00024
Hg4 -0.00025 0.00025 0.00034
Hg5 -0.00400 0.00122 -0.00033
Hg6 0.00046 -0.00055 -0.00274
Hg7 0.00098 -0.00587 -0.00446
Hg8 0.00132 -0.00105 -0.00086
Hg9 -0.21357 -0.02950 -0.12016

Hg9 moved by -0.01500 0.00000 -0.00002
Cl1 -0.00322 -0.00303 0.00438
Cl2 0.00063 0.00034 -0.00086
Cl3 -0.00099 -0.00175 0.00024
Cl4 0.00017 -0.00031 0.00230
Cl5 0.00063 0.00013 -0.00003
Cl6 -0.00287 -0.00071 0.00031
Cl7 -0.00027 -0.00011 0.00034
Cl8 -0.00395 -0.00233 -0.00051
Cl9 0.00160 -0.00071 0.00013
Cl10 0.00150 0.00141 0.00122
Cl11 0.00335 0.00125 0.00079
Cl12 -0.00118 0.00227 -0.00030
Cl13 -0.10639 -0.01236 -0.06230
Cl14 -0.00228 -0.00079 -0.00033
Cl15 0.00072 -0.00050 0.00005
Cl16 -0.00017 0.00036 0.00012
Cl17 -0.00079 -0.00032 -0.00126
Cl18 -0.09617 -0.01582 -0.06972
Cl19 -0.00005 0.00070 -0.00005
Cl20 0.00004 0.00105 -0.00074
Cl21 0.00157 -0.00072 0.00018
Cl22 0.00332 0.00046 0.00170
Cl23 0.00209 -0.00035 0.00196
Cl24 0.00071 0.00108 0.00068
Cl25 -0.00105 0.00014 -0.00110
Cl26 0.00024 -0.00118 -0.00164
Cl27 0.00005 -0.00015 0.00057
K1 0.00027 0.00070 -0.00050
K2 -0.00095 0.00016 -0.00006
K3 0.00159 -0.00182 -0.00110
K4 -0.00717 0.00083 0.00045
Cs1 -0.00059 0.00200 -0.00092
Cs2 0.00089 0.00098 -0.00180
Cs3 -0.00020 -0.00296 -0.00157
Au1 0.00174 0.00323 0.00285
Au2 0.00045 0.00110 -0.00024
Hg1 0.00256 -0.00138 0.00080
Hg2 -0.00002 -0.00002 0.00090
Hg3 -0.00345 -0.00011 -0.00004
Hg4 -0.00081 0.00038 0.00020
Hg5 0.00244 -0.00366 0.00016
Hg6 -0.00511 -0.00178 0.00063
Hg7 -0.00135 0.00481 0.00277
Hg8 -0.00231 0.00100 0.00041
Hg9 0.21477 0.02850 0.12096

Hg9 moved by -0.00055 0.01499 -0.00002
Cl1 0.00117 0.00272 -0.00108
Cl2 0.00062 0.00017 -0.00127
Cl3 -0.00145 -0.00182 -0.00012
Cl4 0.00174 0.00039 0.00122
Cl5 0.00054 0.00007 -0.00038
Cl6 -0.00136 -0.00181 0.00029
Cl7 -0.00045 -0.00028 -0.00022
Cl8 -0.00278 -0.00154 0.00087
Cl9 -0.00127 -0.00101 -0.00141
Cl10 0.00063 0.00016 0.00193
Cl11 0.00380 0.00169 0.00223
Cl12 0.00080 0.00858 -0.00195
Cl13 0.01391 0.00645 0.00826
Cl14 -0.00077 -0.00219 -0.00020
Cl15 0.00057 -0.00064 -0.00010
Cl16 0.00029 -0.00159 0.00033
Cl17 -0.00086 -0.00036 -0.00140
Cl18 0.00998 0.00648 0.00565
Cl19 -0.00023 0.00070 -0.00025
Cl20 0.00036 0.00270 0.00056
Cl21 0.00092 -0.00102 0.00092
Cl22 0.00163 0.00071 0.00054
Cl23 0.00091 -0.00046 0.00163
Cl24 0.00033 0.00034 0.00089
Cl25 -0.00085 0.00011 -0.00112
Cl26 -0.00088 0.00061 -0.00173
Cl27 -0.00012 -0.00017 0.00052
K1 0.00017 0.00084 -0.00018
K2 -0.00104 0.00027 -0.00050
K3 0.00122 -0.00049 0.00150
K4 0.00036 0.00030 -0.00126
Cs1 -0.00071 0.00046 -0.00180
Cs2 -0.00105 -0.00006 -0.00035
Cs3 0.00180 0.00070 0.00082
Au1 -0.00176 0.00181 0.00263
Au2 0.00086 0.00148 -0.00038
Hg1 0.00446 0.00229 -0.00566
Hg2 0.00032 0.00025 0.00156
Hg3 -0.00201 0.00010 0.00006
Hg4 -0.00041 0.00040 0.00035
Hg5 0.00004 0.00856 0.00057
Hg6 -0.00138 -0.00099 -0.00199
Hg7 -0.00522 -0.00375 0.00600
Hg8 -0.00177 0.00115 0.00069
Hg9 -0.02106 -0.03228 -0.01667

Hg9 moved by 0.00055 -0.01499 0.00002
Cl1 -0.00012 -0.00320 0.00152
Cl2 0.00016 0.00004 -0.00048
Cl3 -0.00160 -0.00210 0.00036
Cl4 0.00184 -0.00021 0.00468
Cl5 0.00073 0.00014 0.00020
Cl6 -0.00117 0.00000 -0.00027
Cl7 -0.00050 -0.00005 0.00013
Cl8 -0.00269 -0.00213 -0.00184
Cl9 0.00041 -0.00083 -0.00047
Cl10 0.00251 0.00194 0.00138
Cl11 0.00346 0.00123 0.00122
Cl12 -0.00032 -0.00647 0.00107
Cl13 -0.01021 -0.00597 -0.00678
Cl14 0.00217 0.00243 -0.00015
Cl15 0.00077 -0.00042 -0.00006
Cl16 -0.00173 0.00107 0.00001
Cl17 -0.00074 -0.00038 -0.00120
Cl18 -0.01135 -0.00663 -0.00999
Cl19 -0.00021 0.00067 -0.00016
Cl20 0.00169 0.00109 -0.00060
Cl21 0.00159 -0.00019 -0.00023
Cl22 0.00224 0.00029 0.00133
Cl23 -0.00128 -0.00017 0.00067
Cl24 0.00058 0.00109 0.00084
Cl25 -0.00019 0.00109 0.00116
Cl26 -0.00421 -0.00139 -0.00148
Cl27 0.00007 -0.00027 0.00062
K1 0.00020 0.00060 -0.00120
K2 -0.00116 -0.00032 0.00012
K3 0.00040 -0.00057 0.00022
K4 -0.00087 0.00034 0.00006
Cs1 0.00192 0.00016 0.00140
Cs2 -0.00031 0.00057 0.00050
Cs3 -0.00102 -0.00094 -0.00166
Au1 0.00242 -0.00223 -0.00275
Au2 0.00073 0.00133 -0.00030
Hg1 -0.00321 -0.00165 0.00435
Hg2 0.00049 -0.00006 0.00060
Hg3 -0.00245 0.00032 -0.00035
Hg4 -0.00065 0.00023 0.00019
Hg5 -0.00151 -0.01107 -0.00079
Hg6 -0.00328 -0.00134 -0.00010
Hg7 0.00495 0.00281 -0.00778
Hg8 0.00077 -0.00121 -0.00115
Hg9 0.02069 0.03233 0.01717

Hg9 moved by -0.00185 -0.00308 0.01456
Cl1 -0.00342 -0.00460 0.00737
Cl2 0.00117 0.00037 -0.00276
Cl3 -0.00113 -0.00199 -0.00039
Cl4 0.00161 -0.00137 0.00219
Cl5 0.00034 0.00011 -0.00137
Cl6 -0.00138 -0.00120 0.00129
Cl7 -0.00082 -0.00009 -0.00101
Cl8 -0.00198 -0.00040 -0.00074
Cl9 0.00104 -0.00038 -0.00097
Cl10 0.00212 0.00126 0.00304
Cl11 0.00317 0.00095 -0.00057
Cl12 -0.00170 0.00218 0.00395
Cl13 0.05098 0.00521 0.03672
Cl14 0.00075 0.00142 0.00090
Cl15 0.00023 -0.00072 -0.00103
Cl16 0.00006 0.00047 0.00149
Cl17 -0.00123 -0.00055 -0.00240
Cl18 0.04561 0.00693 0.03892
Cl19 0.00068 0.00069 -0.00238
Cl20 0.00024 0.00136 0.00114
Cl21 0.00187 -0.00095 -0.00087
Cl22 0.00144 0.00058 -0.00004
Cl23 -0.00025 -0.00086 0.00045
Cl24 0.00088 0.00138 0.00048
Cl25 -0.00100 0.00025 -0.00163
Cl26 -0.00192 -0.00128 0.00005
Cl27 -0.00025 -0.00027 -0.00042
K1 0.00033 0.00082 0.00087
K2 -0.00104 0.00001 0.00161
K3 0.00117 0.00011 0.00320
K4 0.00044 0.00009 -0.00542
Cs1 0.00147 -0.00088 -0.00102
Cs2 0.00080 -0.00020 0.00291
Cs3 0.00056 0.00059 -0.00093
Au1 -0.00218 0.00311 0.00285
Au2 0.00044 0.00101 -0.00043
Hg1 -0.00159 -0.00280 -0.00197
Hg2 0.00038 0.00000 0.00339
Hg3 -0.00197 0.00016 0.00238
Hg4 -0.00027 0.00079 0.00259
Hg5 -0.00122 -0.00738 -0.00437
Hg6 -0.00543 -0.00135 0.00374
Hg7 -0.00274 0.00775 -0.00086
Hg8 -0.00124 0.00077 0.00265
Hg9 -0.08503 -0.01108 -0.09259

Hg9 moved by 0.00185 0.00308 -0.01456
Cl1 0.00506 0.00444 -0.00753
Cl2 -0.00039 -0.00017 0.00102
Cl3 -0.00192 -0.00192 0.00063
Cl4 0.00197 0.00157 0.00368
Cl5 0.00092 0.00010 0.00119
Cl6 -0.00118 -0.00064 -0.00128
Cl7 -0.00013 -0.00024 0.00092
Cl8 -0.00348 -0.00324 -0.00019
Cl9 -0.00193 -0.00147 -0.00091
Cl10 0.00100 0.00084 0.00028
Cl11 0.00408 0.00198 0.00404
Cl12 0.00200 0.00099 -0.00477
Cl13 -0.04878 -0.00539 -0.03519
Cl14 0.00065 -0.00121 -0.00128
Cl15 0.00110 -0.00034 0.00087
Cl16 -0.00147 -0.00101 -0.00116
Cl17 -0.00037 -0.00018 -0.00019
Cl18 -0.04508 -0.00656 -0.04258
Cl19 -0.00112 0.00069 0.00199
Cl20 0.00177 0.00241 -0.00118
Cl21 0.00064 -0.00026 0.00158
Cl22 0.00243 0.00042 0.00192
Cl23 -0.00012 0.00022 0.00185
Cl24 0.00003 0.00004 0.00124
Cl25 -0.00004 0.00095 0.00167
Cl26 -0.00315 0.00054 -0.00327
Cl27 0.00020 -0.00016 0.00156
K1 0.00004 0.00062 -0.00225
K2 -0.00116 -0.00005 -0.00200
K3 0.00045 -0.00116 -0.00148
K4 -0.00094 0.00056 0.00423
Cs1 -0.00028 0.00150 0.00059
Cs2 -0.00218 0.00073 -0.00278
Cs3 0.00024 -0.00085 0.00012
Au1 0.00282 -0.00341 -0.00294
Au2 0.00116 0.00180 -0.00025
Hg1 0.00289 0.00340 0.00053
Hg2 0.00044 0.00020 -0.00122
Hg3 -0.00250 0.00026 -0.00267
Hg4 -0.00079 -0.00017 -0.00206
Hg5 -0.00033 0.00500 0.00424
Hg6 0.00081 -0.00097 -0.00589
Hg7 0.00242 -0.00889 -0.00078
Hg8 0.00024 -0.00082 -0.00312
Hg9 0.08395 0.00987 0.09281
```

### The modes' shifts

Each relaxed mode's eigenvector was applied to the two cells' dynamical matrices, which gives its frequency in each to first order and keeps the modes paired. The bulk modulus from the two cells is 0.3918/0.02400 = 16.3 GPa. For the highest mode the slope is (364.25 − 363.78)/0.3918 = 1.20 cm⁻¹ per GPa, and its Grüneisen parameter, the modulus times the slope over the frequency, is 16.3 × 1.20/364.1 = 0.05. An error bar is half the difference between the slopes from squeezing and from stretching, so it holds both the noise and the curvature.

| cm⁻¹ | Symmetry | Squeezed | Stretched | Slope (cm⁻¹ per GPa) | Grüneisen parameter | Kinetic energy and motion |
| --- | --- | --- | --- | --- | --- | --- |
| 17.20 | A | 17.75 | 16.76 | 2.53 ± 0.23 | 2.40 | Hg 71%, Cl 18% |
| 19.77 | A | 20.20 | 19.45 | 1.93 ± 0.22 | 1.59 | Hg 58%, Cl 22% |
| 20.53 | A | 20.72 | 20.44 | 0.70 ± 0.23 | 0.56 | Hg 36%, Cl 26%, Au 22% |
| 20.76 | A | 21.51 | 20.15 | 3.47 ± 0.26 | 2.73 | Hg 67%, Cl 15% |
| 22.37 | A | 22.68 | 22.23 | 1.14 ± 0.40 | 0.83 | Hg 43%, Cl 28%, Au 15% |
| 24.84 | A | 25.41 | 24.37 | 2.66 ± 0.14 | 1.75 | Hg 45%, Au 24%, Cl 22% |
| 25.85 | A | 26.64 | 25.15 | 3.79 ± 0.13 | 2.39 | Hg 40%, Cs 25%, Cl 19% |
| 26.98 | A | 27.86 | 26.18 | 4.29 ± 0.09 | 2.60 | Hg 47%, Au 23%, Cl 21% |
| 27.50 | A | 27.94 | 27.15 | 2.04 ± 0.17 | 1.21 | Hg 49%, Cl 18%, Au 16% |
| 28.00 | A | 28.69 | 27.41 | 3.27 ± 0.17 | 1.90 | Hg 50%, Au 18%, Cl 17% |
| 29.15 | A | 29.83 | 28.63 | 3.07 ± 0.32 | 1.72 | Hg 58%, Cl 24% |
| 31.52 | A | 32.04 | 31.08 | 2.43 ± 0.14 | 1.26 | Hg 52%, Cs 20%, Cl 18% |
| 32.75 | A | 33.41 | 32.18 | 3.16 ± 0.13 | 1.57 | Hg 61%, Cl 19% |
| 33.44 | A | 34.40 | 32.59 | 4.61 ± 0.13 | 2.25 | Hg 62%, Cl 17% |
| 34.37 | A | 35.13 | 33.69 | 3.67 ± 0.08 | 1.74 | Hg 62%, Cl 17% |
| 35.39 | A | 36.24 | 34.72 | 3.89 ± 0.34 | 1.79 | Hg 54%, Cl 21%, Cs 16% |
| 36.74 | A | 37.68 | 35.91 | 4.53 ± 0.17 | 2.01 | Hg 60%, Cs 20%, Cl 16% |
| 37.31 | A | 37.87 | 36.85 | 2.59 ± 0.20 | 1.13 | Hg 49%, Cl 21%, Cs 17% |
| 38.29 | A | 39.23 | 37.43 | 4.59 ± 0.11 | 1.96 | Hg 39%, Au 22%, Cs 21% |
| 39.00 | A | 39.55 | 38.51 | 2.65 ± 0.10 | 1.11 | Hg 64%, Cl 17% |
| 40.28 | A | 41.14 | 39.50 | 4.20 ± 0.09 | 1.70 | Hg 63%, Cl 20% |
| 40.50 | A | 41.17 | 39.94 | 3.15 ± 0.21 | 1.27 | Hg 54%, Cs 20% |
| 41.02 | A | 41.88 | 40.27 | 4.11 ± 0.18 | 1.64 | Hg 54%, Cl 25% |
| 42.31 | A | 43.17 | 41.53 | 4.19 ± 0.08 | 1.62 | Hg 59%, Cl 19% |
| 43.01 | A | 43.76 | 42.34 | 3.62 ± 0.10 | 1.37 | Hg 51%, Cl 21%, Au 16% |
| 44.10 | A | 44.81 | 43.47 | 3.43 ± 0.13 | 1.27 | Hg 53%, Cl 24% |
| 44.59 | A | 45.75 | 43.50 | 5.73 ± 0.04 | 2.10 | Hg 46%, Cl 22%, Cs 17% |
| 45.38 | A | 46.11 | 44.75 | 3.47 ± 0.14 | 1.25 | Hg 50%, Cl 22%, Cs 17% |
| 46.77 | A | 47.79 | 45.83 | 5.02 ± 0.08 | 1.75 | Hg 51%, Cl 23% |
| 47.92 | A | 48.90 | 47.05 | 4.72 ± 0.15 | 1.61 | Cl 35%, Hg 33%, Cs 20% |
| 48.84 | A | 49.64 | 48.11 | 3.91 ± 0.11 | 1.31 | Hg 35%, Cs 27%, Cl 26% |
| 49.54 | A | 50.53 | 48.67 | 4.74 ± 0.16 | 1.56 | Hg 37%, Cl 37%, Cs 16% |
| 51.45 | A | 52.47 | 50.54 | 4.94 ± 0.16 | 1.57 | Hg 35%, Cl 28%, Cs 21% |
| 52.09 | A | 52.97 | 51.32 | 4.21 ± 0.18 | 1.32 | Cl 34%, Hg 33% |
| 52.70 | A | 53.95 | 51.54 | 6.14 ± 0.06 | 1.90 | Hg 49%, Cl 21%, Cs 16% |
| 54.04 | A | 55.17 | 53.03 | 5.48 ± 0.18 | 1.66 | Cl 35%, Hg 29%, Cs 21% |
| 54.56 | A | 55.77 | 53.48 | 5.83 ± 0.19 | 1.75 | Cl 34%, Hg 27%, Cs 24% |
| 56.42 | A | 57.43 | 55.53 | 4.86 ± 0.15 | 1.40 | Cl 37%, Hg 28%, Cs 20% |
| 57.20 | A | 58.09 | 56.42 | 4.26 ± 0.17 | 1.22 | Cl 48%, Hg 26% |
| 58.82 | A | 59.83 | 57.90 | 4.94 ± 0.08 | 1.37 | Cl 32%, Hg 30%, Cs 26% |
| 59.22 | A | 60.70 | 57.81 | 7.39 ± 0.01 | 2.04 | Cl 42%, Hg 33% |
| 60.85 | A | 62.37 | 59.39 | 7.61 ± 0.01 | 2.04 | Hg 43%, Cl 37% |
| 63.93 | A | 65.02 | 62.94 | 5.31 ± 0.12 | 1.36 | Cl 63% |
| 64.76 | A | 65.76 | 63.86 | 4.87 ± 0.13 | 1.23 | Hg 42%, Cl 34% |
| 65.70 | A | 66.90 | 64.60 | 5.89 ± 0.08 | 1.46 | Cl 50%, Hg 18% |
| 66.94 | A | 68.17 | 65.83 | 5.97 ± 0.17 | 1.45 | Cl 58%, Hg 18% |
| 68.70 | A | 70.02 | 67.48 | 6.50 ± 0.10 | 1.55 | Cl 62% |
| 69.98 | A | 71.04 | 69.03 | 5.14 ± 0.16 | 1.20 | Cl 46%, Hg 22%, Cs 16% |
| 71.36 | A | 72.35 | 70.47 | 4.80 ± 0.13 | 1.10 | Cl 50%, Hg 26% |
| 75.08 | A | 75.80 | 74.46 | 3.42 ± 0.17 | 0.74 | Cl 61%, K 17% |
| 75.98 | A | 77.07 | 74.96 | 5.39 ± 0.06 | 1.16 | Cl 60%, K 15% |
| 77.16 | A | 78.35 | 76.05 | 5.86 ± 0.05 | 1.24 | Cl 49%, K 25% |
| 81.28 | A | 82.58 | 80.06 | 6.44 ± 0.01 | 1.29 | Cl 73% |
| 83.48 | A | 84.89 | 82.15 | 7.00 ± 0.06 | 1.37 | Cl 68% |
| 85.37 | A | 86.78 | 84.04 | 6.99 ± 0.03 | 1.34 | Cl 71% |
| 86.48 | A | 87.87 | 85.17 | 6.89 ± 0.02 | 1.30 | Cl 70%, K 18% |
| 87.76 | A | 89.18 | 86.42 | 7.03 ± 0.02 | 1.31 | Cl 62%, K 23% |
| 87.88 | A | 89.54 | 86.32 | 8.23 ± 0.02 | 1.53 | Cl 79% |
| 89.39 | A | 90.94 | 87.92 | 7.71 ± 0.03 | 1.41 | K 42%, Cl 40% |
| 91.36 | A | 92.63 | 90.18 | 6.25 ± 0.07 | 1.12 | Cl 74%, K 17% |
| 92.79 | A | 94.22 | 91.45 | 7.07 ± 0.01 | 1.24 | Cl 73%, K 20% |
| 93.71 | A | 95.02 | 92.44 | 6.58 ± 0.07 | 1.15 | Cl 54%, K 31% |
| 95.81 | A | 97.56 | 94.13 | 8.76 ± 0.06 | 1.49 | Cl 55%, K 36% |
| 96.05 | A | 97.55 | 94.59 | 7.56 ± 0.09 | 1.29 | Cl 60%, K 28% |
| 98.35 | A | 100.00 | 96.80 | 8.17 ± 0.03 | 1.36 | Cl 71% |
| 99.44 | A | 101.00 | 97.97 | 7.73 ± 0.02 | 1.27 | Cl 76%, K 18% |
| 102.84 | A | 104.38 | 101.36 | 7.71 ± 0.02 | 1.22 | Cl 75% |
| 103.12 | A | 104.76 | 101.53 | 8.25 ± 0.08 | 1.31 | Cl 73% |
| 104.31 | A | 105.57 | 103.14 | 6.22 ± 0.06 | 0.97 | Cl 83% |
| 104.94 | A | 107.17 | 102.81 | 11.13 ± 0.06 | 1.73 | Cl 73%, K 19% |
| 108.84 | A | 110.72 | 107.02 | 9.44 ± 0.08 | 1.42 | Cl 85% |
| 109.37 | A | 110.86 | 107.95 | 7.41 ± 0.04 | 1.11 | Cl 81% |
| 110.99 | A | 112.83 | 109.22 | 9.22 ± 0.09 | 1.36 | Cl 81% |
| 111.77 | A | 113.68 | 109.93 | 9.58 ± 0.08 | 1.40 | Cl 75% |
| 113.10 | A | 115.00 | 111.29 | 9.48 ± 0.06 | 1.37 | Cl 90% |
| 115.23 | A | 117.07 | 113.44 | 9.27 ± 0.14 | 1.31 | Cl 78% |
| 115.49 | A | 117.85 | 113.19 | 11.89 ± 0.15 | 1.68 | Cl 89% |
| 116.70 | A | 118.44 | 115.02 | 8.73 ± 0.07 | 1.22 | Cl 79%, K 16% |
| 119.36 | A | 122.12 | 116.67 | 13.91 ± 0.17 | 1.90 | Cl 77%, K 20% |
| 121.50 | A | 123.24 | 119.81 | 8.77 ± 0.11 | 1.18 | Cl 86% |
| 122.34 | A | 124.34 | 120.37 | 10.12 ± 0.17 | 1.35 | Cl 76%, K 17% |
| 123.85 | A | 126.09 | 121.66 | 11.32 ± 0.16 | 1.49 | Cl 79% |
| 124.48 | A | 126.37 | 122.62 | 9.58 ± 0.17 | 1.26 | Cl 81% |
| 127.56 | A | 129.56 | 125.61 | 10.07 ± 0.17 | 1.29 | Cl 82% |
| 128.82 | A | 131.09 | 126.62 | 11.41 ± 0.16 | 1.45 | Cl 76%, K 21% |
| 129.94 | A | 131.93 | 127.99 | 10.06 ± 0.22 | 1.26 | Cl 73%, K 21% |
| 131.21 | A | 133.17 | 129.31 | 9.86 ± 0.15 | 1.23 | Cl 82% |
| 131.96 | A | 134.10 | 129.88 | 10.77 ± 0.16 | 1.33 | Cl 82% |
| 134.94 | A | 136.97 | 132.94 | 10.30 ± 0.19 | 1.25 | Cl 87% |
| 136.70 | A | 138.83 | 134.62 | 10.74 ± 0.17 | 1.28 | Cl 77%, K 19% |
| 137.87 | A | 140.04 | 135.75 | 10.94 ± 0.21 | 1.29 | Cl 91% |
| 138.09 | A | 140.21 | 136.01 | 10.74 ± 0.19 | 1.27 | Cl 88% |
| 139.92 | A | 142.82 | 137.05 | 14.74 ± 0.31 | 1.72 | Cl 75%, K 22% |
| 142.48 | A | 144.90 | 140.11 | 12.23 ± 0.22 | 1.40 | Cl 81%, K 16% |
| 142.87 | A | 145.25 | 140.52 | 12.07 ± 0.26 | 1.38 | Cl 86% |
| 144.07 | A | 146.83 | 141.35 | 14.00 ± 0.25 | 1.59 | Cl 81%, K 16% |
| 146.53 | A | 149.23 | 143.91 | 13.59 ± 0.20 | 1.51 | Cl 89% |
| 149.34 | A | 151.95 | 146.81 | 13.12 ± 0.17 | 1.43 | Cl 92% |
| 150.36 | A | 153.40 | 147.35 | 15.43 ± 0.31 | 1.68 | Cl 82%, K 16% |
| 153.25 | A | 155.85 | 150.71 | 13.12 ± 0.21 | 1.40 | Cl 89% |
| 155.19 | A | 158.36 | 152.07 | 16.05 ± 0.30 | 1.69 | Cl 79%, K 19% |
| 157.02 | A | 160.06 | 154.05 | 15.35 ± 0.26 | 1.60 | Cl 87% |
| 157.45 | A | 160.24 | 154.74 | 14.04 ± 0.21 | 1.46 | Cl 88% |
| 160.99 | A | 163.87 | 158.15 | 14.59 ± 0.27 | 1.48 | Cl 81%, K 15% |
| 164.03 | A | 167.14 | 160.97 | 15.75 ± 0.29 | 1.57 | Cl 85% |
| 166.00 | A | 169.08 | 162.96 | 15.64 ± 0.32 | 1.54 | Cl 90% |
| 167.84 | A | 170.58 | 165.12 | 13.96 ± 0.36 | 1.36 | Cl 92% |
| 169.84 | A | 172.97 | 166.77 | 15.82 ± 0.28 | 1.52 | Cl 79%, K 20% |
| 174.41 | A | 177.50 | 171.34 | 15.72 ± 0.41 | 1.47 | Cl 59%, K 40% |
| 178.38 | A | 181.86 | 174.94 | 17.66 ± 0.39 | 1.62 | Cl 87% |
| 260.53 | A | 261.58 | 259.47 | 5.39 ± 0.17 | 0.34 | Cl 99%; stretches Hg–Cl |
| 270.28 | A | 271.05 | 269.41 | 4.18 ± 0.40 | 0.25 | Cl 100%; stretches Hg–Cl |
| 275.40 | A | 276.39 | 274.33 | 5.27 ± 0.35 | 0.31 | Cl 99%; stretches Hg–Cl |
| 278.15 | A | 279.33 | 276.93 | 6.11 ± 0.26 | 0.36 | Cl 100%; stretches Hg–Cl |
| 281.84 | A | 282.88 | 280.78 | 5.38 ± 0.19 | 0.31 | Cl 100%; stretches Hg–Cl |
| 296.80 | A | 297.44 | 296.08 | 3.47 ± 0.29 | 0.19 | Cl 99%; stretches Hg–Cl |
| 299.58 | A | 299.26 | 299.75 | -1.23 ± 0.35 | -0.07 | Cl 99%; stretches Hg–Cl |
| 305.22 | A | 305.22 | 305.06 | 0.40 ± 0.47 | 0.02 | Cl 99%; stretches Hg–Cl |
| 307.73 | A | 307.98 | 307.38 | 1.53 ± 0.28 | 0.08 | Cl 99% |
| 312.25 | A | 312.45 | 311.96 | 1.26 ± 0.29 | 0.07 | Cl 99% |
| 315.94 | A | 316.88 | 314.96 | 4.91 ± 0.24 | 0.25 | Cl 78%, Hg 22%; stretches Hg–Cl |
| 316.21 | A | 316.86 | 315.54 | 3.36 ± 0.17 | 0.17 | Cl 99%; stretches Au–Cl |
| 326.56 | A | 327.48 | 325.54 | 4.97 ± 0.38 | 0.25 | Cl 77%, Hg 23%; stretches Hg–Cl |
| 328.30 | A | 328.83 | 327.72 | 2.85 ± 0.22 | 0.14 | Cl 77%, Hg 22%; stretches Hg–Cl |
| 329.34 | A | 329.73 | 328.91 | 2.09 ± 0.18 | 0.10 | Cl 75%, Au 20%; stretches Au–Cl |
| 331.69 | A | 332.91 | 330.33 | 6.59 ± 0.50 | 0.32 | Cl 77%, Hg 19%; stretches Hg–Cl |
| 333.17 | A | 333.86 | 332.42 | 3.69 ± 0.23 | 0.18 | Cl 77%, Hg 22%; stretches Hg–Cl |
| 335.41 | A | 336.26 | 334.54 | 4.40 ± 0.19 | 0.21 | Cl 75%, Au 24%; stretches Au–Cl |
| 351.01 | A | 351.61 | 350.27 | 3.44 ± 0.45 | 0.16 | Cl 76%, Hg 24%; stretches Hg–Cl |
| 355.42 | A | 355.18 | 355.48 | -0.77 ± 0.44 | -0.04 | Cl 76%, Hg 24%; stretches Hg–Cl |
| 359.26 | A | 359.20 | 359.10 | 0.25 ± 0.58 | 0.01 | Cl 77%, Hg 23%; stretches Hg–Cl |
| 364.15 | A | 364.25 | 363.78 | 1.20 ± 0.71 | 0.05 | Cl 76%, Hg 24%; stretches Hg–Cl |

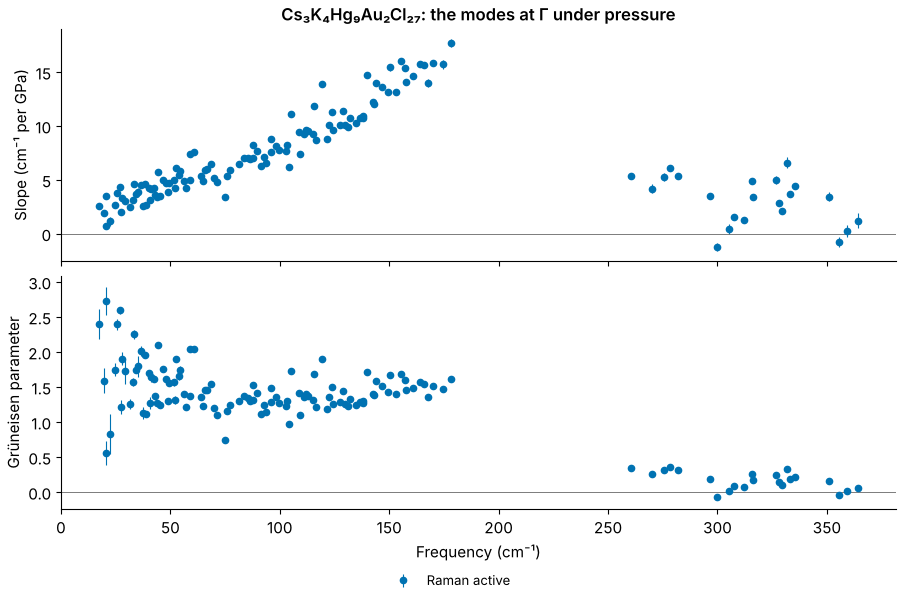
The slope with pressure (top) and the Grüneisen parameter (bottom) of each mode at Γ of ordering F1-1 (P1). An error bar is half the difference between the slopes from squeezing and from stretching.

The error bars are numerical, and rounded up. They leave out the functional's own error, which is usually the larger, and all effects of temperature.

### Ordering F1-2 (P1)

It stands for 38% of the polymorph at 300 K. Its modes are its own, so what follows isn't averaged with other orderings.

The modes are from r²SCAN+rVV10, in our DFT code.

Pressure shortens bonds and usually raises their frequencies, and a mode that falls instead may point to a coming distortion. The elastic constants and the atoms' shifts under strain, from strained cells, gave the cell and the atoms for a small pressure of each sign. Each of those cells then had its force constants calculated as the relaxed one had, by displacements of 0.015 Å in r²SCAN+rVV10, in our DFT code.

### The squeezed cell

Its vectors, as rows in Å, are:

```
 9.1931  -0.0222   0.0153
-0.3926   9.2238   0.0131
-1.9514  -3.1176  15.0899
```

It returned this stress in GPa, positive in tension:

```
-0.1982   0.0005   0.0020
 0.0005  -0.2014   0.0009
 0.0020   0.0009  -0.1985
```

So its pressure is +0.2001 GPa from the relaxed cell's -0.0007, at a volume -1.20% from it. The largest force left on an atom is 3.3 meV/Å. Its displaced cells returned these forces in eV/Å, with the shifts in Å:

```
at rest
Cl1 -0.00052 -0.00068 0.00003
Cl2 0.00048 -0.00101 0.00019
Cl3 -0.00050 0.00056 0.00020
Cl4 0.00076 0.00052 0.00137
Cl5 0.00154 -0.00010 0.00066
Cl6 0.00013 0.00085 -0.00073
Cl7 -0.00082 -0.00063 -0.00168
Cl8 -0.00162 -0.00045 -0.00164
Cl9 -0.00136 -0.00102 -0.00207
Cl10 0.00190 0.00142 0.00107
Cl11 0.00072 0.00050 -0.00023
Cl12 -0.00016 0.00025 0.00042
Cl13 0.00147 0.00003 0.00058
Cl14 0.00308 0.00108 0.00036
Cl15 0.00222 -0.00019 0.00063
Cl16 -0.00184 -0.00036 0.00005
Cl17 -0.00131 0.00092 -0.00129
Cl18 -0.00111 -0.00016 -0.00146
Cl19 -0.00017 0.00058 -0.00017
Cl20 0.00055 -0.00034 0.00000
Cl21 -0.00035 -0.00030 0.00018
Cl22 0.00085 -0.00060 0.00128
Cl23 0.00109 0.00016 0.00042
Cl24 0.00020 0.00002 0.00029
Cl25 -0.00181 -0.00019 -0.00074
Cl26 -0.00183 0.00056 -0.00114
Cl27 -0.00175 0.00074 0.00091
K1 0.00009 0.00062 -0.00039
K2 0.00011 -0.00086 -0.00062
K3 0.00026 -0.00033 0.00011
K4 -0.00105 -0.00091 0.00028
Cs1 -0.00059 -0.00059 0.00099
Cs2 0.00068 -0.00035 -0.00016
Cs3 -0.00028 -0.00005 0.00018
Au1 -0.00102 0.00024 -0.00047
Au2 0.00005 -0.00055 -0.00071
Hg1 0.00026 0.00054 0.00005
Hg2 0.00038 0.00006 -0.00021
Hg3 -0.00076 0.00175 -0.00029
Hg4 -0.00017 -0.00131 -0.00080
Hg5 0.00086 0.00061 -0.00022
Hg6 0.00073 0.00141 0.00216
Hg7 0.00019 -0.00078 0.00017
Hg8 -0.00029 -0.00072 0.00095
Hg9 0.00073 -0.00096 0.00146

Cl1 moved by 0.01500 -0.00004 0.00002
Cl1 -0.02994 -0.00028 0.00640
Cl2 0.00068 -0.00099 -0.00020
Cl3 -0.00029 0.00024 0.00010
Cl4 -0.00031 0.00103 0.00187
Cl5 0.00146 -0.00005 0.00036
Cl6 0.00017 0.00067 -0.00085
Cl7 -0.00037 -0.00056 -0.00180
Cl8 -0.00161 -0.00030 -0.00191
Cl9 0.00483 0.00209 -0.00211
Cl10 0.00215 0.00137 0.00112
Cl11 -0.00102 -0.00091 -0.00351
Cl12 -0.00087 0.00088 0.00090
Cl13 0.01136 0.00316 0.00099
Cl14 0.00737 -0.00114 0.00056
Cl15 0.00216 -0.00026 0.00037
Cl16 -0.00324 -0.00004 0.00045
Cl17 -0.00148 0.00103 -0.00137
Cl18 -0.00423 -0.00027 -0.00496
Cl19 0.00122 0.00074 -0.00122
Cl20 0.00105 -0.00034 -0.00025
Cl21 -0.00021 -0.00033 -0.00017
Cl22 0.00053 -0.00052 0.00080
Cl23 0.00110 0.00014 0.00042
Cl24 -0.00037 0.00048 0.00021
Cl25 -0.00199 -0.00030 -0.00121
Cl26 0.00420 -0.00418 0.00199
Cl27 -0.00174 0.00074 0.00083
K1 0.00025 0.00076 -0.00017
K2 0.00024 -0.00089 0.00006
K3 0.00029 -0.00016 0.00070
K4 -0.00187 -0.00121 -0.00030
Cs1 -0.00047 -0.00039 0.00046
Cs2 0.00096 -0.00044 -0.00037
Cs3 0.00407 -0.00048 0.00327
Au1 -0.00119 0.00036 -0.00026
Au2 0.00003 -0.00034 -0.00054
Hg1 -0.00010 0.00018 0.00043
Hg2 0.00007 -0.00026 0.00041
Hg3 -0.00081 0.00170 0.00046
Hg4 -0.00033 -0.00114 -0.00025
Hg5 0.00234 -0.00030 -0.00112
Hg6 0.00008 0.00105 0.00347
Hg7 0.00107 -0.00012 -0.00151
Hg8 -0.00055 -0.00058 0.00160
Hg9 0.00526 0.00012 -0.00415

Cl1 moved by -0.01500 0.00004 -0.00002
Cl1 0.02913 -0.00102 -0.00651
Cl2 0.00029 -0.00103 0.00057
Cl3 -0.00072 0.00087 0.00030
Cl4 0.00186 0.00003 0.00089
Cl5 0.00161 -0.00014 0.00096
Cl6 0.00010 0.00104 -0.00062
Cl7 -0.00126 -0.00069 -0.00155
Cl8 -0.00164 -0.00060 -0.00137
Cl9 -0.00739 -0.00404 -0.00203
Cl10 0.00165 0.00147 0.00103
Cl11 0.00242 0.00188 0.00303
Cl12 0.00055 -0.00037 -0.00007
Cl13 -0.00862 -0.00318 0.00018
Cl14 -0.00126 0.00336 0.00016
Cl15 0.00227 -0.00013 0.00089
Cl16 -0.00047 -0.00070 -0.00036
Cl17 -0.00115 0.00080 -0.00121
Cl18 0.00201 -0.00005 0.00201
Cl19 -0.00155 0.00043 0.00087
Cl20 0.00005 -0.00035 0.00026
Cl21 -0.00050 -0.00027 0.00052
Cl22 0.00116 -0.00067 0.00175
Cl23 0.00107 0.00019 0.00043
Cl24 0.00076 -0.00047 0.00039
Cl25 -0.00163 -0.00009 -0.00027
Cl26 -0.00783 0.00522 -0.00424
Cl27 -0.00176 0.00074 0.00099
K1 -0.00007 0.00048 -0.00060
K2 -0.00002 -0.00082 -0.00130
K3 0.00024 -0.00050 -0.00047
K4 -0.00024 -0.00061 0.00087
Cs1 -0.00060 -0.00077 0.00159
Cs2 0.00040 -0.00025 0.00004
Cs3 -0.00485 0.00041 -0.00313
Au1 -0.00085 0.00010 -0.00069
Au2 0.00008 -0.00076 -0.00088
Hg1 0.00062 0.00091 -0.00033
Hg2 0.00069 0.00036 -0.00083
Hg3 -0.00070 0.00181 -0.00103
Hg4 0.00000 -0.00148 -0.00133
Hg5 -0.00060 0.00157 0.00070
Hg6 0.00143 0.00176 0.00076
Hg7 -0.00070 -0.00143 0.00185
Hg8 -0.00004 -0.00086 0.00031
Hg9 -0.00392 -0.00215 0.00746

Cl1 moved by -0.00064 0.01499 0.00002
Cl1 0.00095 -0.04182 0.00413
Cl2 0.00043 -0.00099 0.00032
Cl3 -0.00025 0.00076 0.00072
Cl4 0.00707 0.00744 0.00735
Cl5 0.00180 -0.00002 0.00076
Cl6 -0.00013 0.00066 -0.00019
Cl7 -0.00064 -0.00030 -0.00157
Cl8 -0.00162 -0.00045 -0.00169
Cl9 -0.00018 -0.00138 -0.00295
Cl10 0.00208 0.00217 0.00137
Cl11 0.00057 -0.00013 0.00038
Cl12 0.00064 0.00420 -0.00093
Cl13 0.00379 -0.00041 0.00015
Cl14 -0.00582 0.00387 0.00002
Cl15 0.00224 -0.00019 0.00068
Cl16 0.00498 0.00670 0.00301
Cl17 -0.00111 0.00074 -0.00118
Cl18 -0.00166 -0.00127 -0.00339
Cl19 -0.00016 0.00073 -0.00047
Cl20 0.00067 -0.00047 -0.00007
Cl21 -0.00040 -0.00028 0.00033
Cl22 0.00081 -0.00055 0.00126
Cl23 0.00125 0.00017 0.00060
Cl24 0.00197 0.00541 -0.00236
Cl25 -0.00185 -0.00019 -0.00065
Cl26 -0.01344 0.00666 -0.00628
Cl27 -0.00174 0.00077 0.00089
K1 0.00038 0.00010 -0.00093
K2 0.00011 -0.00084 -0.00069
K3 0.00022 -0.00022 0.00007
K4 -0.00099 -0.00274 0.00066
Cs1 -0.00107 0.00147 0.00050
Cs2 0.00068 -0.00109 -0.00016
Cs3 -0.00077 0.00107 0.00058
Au1 -0.00092 0.00067 -0.00046
Au2 -0.00099 -0.00186 -0.00174
Hg1 -0.00015 0.00020 0.00016
Hg2 0.00039 -0.00024 -0.00051
Hg3 -0.00074 0.00172 -0.00026
Hg4 -0.00031 -0.00124 -0.00096
Hg5 0.00096 -0.00179 -0.00095
Hg6 0.00019 0.00298 0.00367
Hg7 -0.00081 0.00854 0.00288
Hg8 -0.00040 -0.00074 0.00079
Hg9 0.00399 0.00217 -0.00288

Cl1 moved by 0.00064 -0.01499 -0.00002
Cl1 -0.00212 0.04128 -0.00410
Cl2 0.00053 -0.00102 0.00005
Cl3 -0.00075 0.00038 -0.00032
Cl4 -0.00575 -0.00657 -0.00479
Cl5 0.00127 -0.00018 0.00055
Cl6 0.00039 0.00103 -0.00127
Cl7 -0.00100 -0.00097 -0.00179
Cl8 -0.00163 -0.00044 -0.00159
Cl9 -0.00257 -0.00070 -0.00119
Cl10 0.00173 0.00067 0.00080
Cl11 0.00088 0.00116 -0.00079
Cl12 -0.00099 -0.00370 0.00180
Cl13 -0.00078 0.00051 0.00102
Cl14 0.01173 -0.00167 0.00069
Cl15 0.00220 -0.00019 0.00058
Cl16 -0.00845 -0.00725 -0.00281
Cl17 -0.00151 0.00110 -0.00140
Cl18 -0.00058 0.00097 0.00040
Cl19 -0.00018 0.00043 0.00014
Cl20 0.00043 -0.00021 0.00007
Cl21 -0.00031 -0.00033 0.00004
Cl22 0.00089 -0.00064 0.00130
Cl23 0.00092 0.00015 0.00025
Cl24 -0.00153 -0.00529 0.00285
Cl25 -0.00177 -0.00020 -0.00083
Cl26 0.01009 -0.00563 0.00414
Cl27 -0.00177 0.00071 0.00093
K1 -0.00020 0.00115 0.00018
K2 0.00012 -0.00087 -0.00056
K3 0.00031 -0.00042 0.00016
K4 -0.00111 0.00091 -0.00009
Cs1 -0.00010 -0.00263 0.00149
Cs2 0.00068 0.00038 -0.00019
Cs3 0.00020 -0.00118 -0.00021
Au1 -0.00111 -0.00020 -0.00049
Au2 0.00107 0.00076 0.00034
Hg1 0.00067 0.00087 -0.00008
Hg2 0.00037 0.00036 0.00011
Hg3 -0.00077 0.00179 -0.00032
Hg4 -0.00002 -0.00138 -0.00064
Hg5 0.00062 0.00343 0.00065
Hg6 0.00132 -0.00014 0.00060
Hg7 0.00142 -0.01147 -0.00273
Hg8 -0.00018 -0.00070 0.00112
Hg9 -0.00263 -0.00409 0.00593

Cl1 moved by -0.00188 -0.00301 0.01457
Cl1 0.00981 0.01210 -0.03547
Cl2 0.00001 -0.00105 0.00142
Cl3 -0.00101 0.00087 -0.00014
Cl4 0.00202 0.00186 0.00070
Cl5 0.00161 -0.00025 0.00135
Cl6 0.00004 0.00135 -0.00078
Cl7 -0.00082 -0.00097 -0.00133
Cl8 -0.00177 -0.00080 -0.00102
Cl9 -0.00722 -0.00408 -0.00365
Cl10 0.00176 0.00134 0.00100
Cl11 0.00245 0.00338 0.00655
Cl12 0.00028 -0.00208 -0.00041
Cl13 -0.00793 -0.00265 -0.00196
Cl14 0.00166 0.00150 -0.00095
Cl15 0.00240 0.00000 0.00138
Cl16 -0.00081 0.00045 -0.00080
Cl17 -0.00081 0.00110 -0.00052
Cl18 0.00372 -0.00036 0.01227
Cl19 -0.00145 0.00014 0.00232
Cl20 -0.00010 -0.00053 0.00075
Cl21 -0.00071 -0.00013 0.00130
Cl22 0.00175 -0.00071 0.00256
Cl23 0.00135 0.00034 0.00105
Cl24 -0.00079 -0.00403 0.00129
Cl25 -0.00144 0.00005 0.00041
Cl26 -0.00104 -0.00067 -0.00307
Cl27 -0.00154 0.00070 0.00165
K1 -0.00014 0.00048 -0.00113
K2 -0.00008 -0.00082 -0.00231
K3 0.00029 -0.00086 -0.00160
K4 -0.00084 -0.00008 0.00182
Cs1 0.00003 -0.00122 0.00328
Cs2 0.00027 0.00028 -0.00054
Cs3 0.00222 -0.00037 0.00366
Au1 -0.00071 -0.00011 -0.00074
Au2 0.00104 -0.00031 -0.00035
Hg1 0.00091 0.00107 -0.00070
Hg2 0.00048 0.00077 -0.00147
Hg3 -0.00112 0.00179 -0.00252
Hg4 -0.00032 -0.00183 -0.00251
Hg5 0.00002 0.00242 0.00310
Hg6 0.00300 0.00154 0.00120
Hg7 0.00025 -0.00470 0.00363
Hg8 -0.00016 -0.00109 -0.00105
Hg9 -0.00654 -0.00381 0.01228

Cl1 moved by 0.00188 0.00301 -0.01457
Cl1 -0.01020 -0.01316 0.03483
Cl2 0.00095 -0.00097 -0.00104
Cl3 0.00001 0.00024 0.00055
Cl4 -0.00047 -0.00079 0.00208
Cl5 0.00147 0.00006 -0.00002
Cl6 0.00023 0.00036 -0.00070
Cl7 -0.00081 -0.00029 -0.00202
Cl8 -0.00148 -0.00010 -0.00227
Cl9 0.00463 0.00212 -0.00042
Cl10 0.00203 0.00150 0.00113
Cl11 -0.00107 -0.00248 -0.00721
Cl12 -0.00060 0.00255 0.00123
Cl13 0.01074 0.00267 0.00306
Cl14 0.00456 0.00065 0.00166
Cl15 0.00204 -0.00039 -0.00013
Cl16 -0.00290 -0.00121 0.00087
Cl17 -0.00181 0.00074 -0.00205
Cl18 -0.00579 0.00003 -0.01479
Cl19 0.00112 0.00103 -0.00266
Cl20 0.00119 -0.00015 -0.00074
Cl21 0.00001 -0.00048 -0.00095
Cl22 -0.00005 -0.00048 0.00000
Cl23 0.00082 -0.00001 -0.00021
Cl24 0.00121 0.00417 -0.00073
Cl25 -0.00218 -0.00044 -0.00189
Cl26 -0.00268 0.00183 0.00074
Cl27 -0.00196 0.00078 0.00017
K1 0.00032 0.00077 0.00034
K2 0.00030 -0.00090 0.00108
K3 0.00024 0.00020 0.00181
K4 -0.00126 -0.00173 -0.00126
Cs1 -0.00117 0.00005 -0.00126
Cs2 0.00108 -0.00096 0.00023
Cs3 -0.00293 0.00027 -0.00340
Au1 -0.00132 0.00056 -0.00021
Au2 -0.00095 -0.00079 -0.00107
Hg1 -0.00038 0.00003 0.00081
Hg2 0.00028 -0.00067 0.00105
Hg3 -0.00040 0.00171 0.00194
Hg4 -0.00002 -0.00079 0.00092
Hg5 0.00167 -0.00114 -0.00352
Hg6 -0.00140 0.00128 0.00293
Hg7 0.00014 0.00311 -0.00332
Hg8 -0.00042 -0.00035 0.00296
Hg9 0.00722 0.00154 -0.00849

Cl2 moved by 0.01500 -0.00004 0.00002
Cl1 -0.00032 -0.00072 -0.00043
Cl2 -0.02556 -0.00577 0.01495
Cl3 -0.00039 0.00027 -0.00008
Cl4 0.00082 0.00041 0.00120
Cl5 0.01124 0.00208 0.00031
Cl6 0.00057 0.00100 -0.00115
Cl7 -0.00411 -0.00055 -0.00445
Cl8 -0.00141 -0.00046 -0.00157
Cl9 -0.00139 -0.00080 -0.00248
Cl10 0.00188 0.00153 0.00073
Cl11 0.00093 0.00048 -0.00011
Cl12 0.00006 0.00022 -0.00006
Cl13 0.00133 -0.00009 0.00015
Cl14 0.00298 0.00116 0.00001
Cl15 0.00668 -0.00321 0.00302
Cl16 -0.00194 -0.00031 -0.00029
Cl17 -0.00300 0.00304 -0.00032
Cl18 -0.00099 -0.00025 -0.00160
Cl19 -0.00074 0.00145 0.00025
Cl20 0.00065 -0.00064 -0.00028
Cl21 -0.00083 0.00064 0.00052
Cl22 -0.00071 0.00090 0.00197
Cl23 -0.00273 0.00046 -0.00265
Cl24 0.00068 0.00012 -0.00011
Cl25 0.00905 0.00193 -0.00079
Cl26 -0.00201 0.00043 -0.00161
Cl27 0.00260 -0.00268 0.00319
K1 -0.00073 0.00089 -0.00208
K2 -0.00078 -0.00121 -0.00103
K3 -0.00007 -0.00001 -0.00117
K4 -0.00102 -0.00074 0.00098
Cs1 -0.00058 -0.00040 0.00178
Cs2 0.00093 -0.00057 -0.00017
Cs3 -0.00004 -0.00025 0.00011
Au1 -0.00132 0.00032 -0.00023
Au2 -0.00021 -0.00049 -0.00045
Hg1 -0.00016 0.00026 0.00053
Hg2 0.00324 0.00108 -0.00416
Hg3 0.00079 0.00071 -0.00181
Hg4 0.00144 -0.00166 -0.00214
Hg5 0.00090 0.00070 0.00054
Hg6 0.00028 0.00111 0.00253
Hg7 -0.00003 -0.00057 0.00101
Hg8 0.00356 0.00090 -0.00482
Hg9 0.00050 -0.00075 0.00228

Cl2 moved by -0.01500 0.00004 -0.00002
Cl1 -0.00071 -0.00064 0.00049
Cl2 0.02652 0.00374 -0.01448
Cl3 -0.00062 0.00085 0.00048
Cl4 0.00069 0.00062 0.00154
Cl5 -0.00838 -0.00235 0.00104
Cl6 -0.00030 0.00070 -0.00032
Cl7 0.00249 -0.00071 0.00106
Cl8 -0.00184 -0.00043 -0.00171
Cl9 -0.00132 -0.00124 -0.00165
Cl10 0.00192 0.00131 0.00142
Cl11 0.00051 0.00052 -0.00035
Cl12 -0.00038 0.00028 0.00089
Cl13 0.00162 0.00015 0.00101
Cl14 0.00317 0.00101 0.00071
Cl15 -0.00226 0.00289 -0.00178
Cl16 -0.00174 -0.00042 0.00039
Cl17 0.00033 -0.00121 -0.00227
Cl18 -0.00123 -0.00007 -0.00131
Cl19 0.00041 -0.00029 -0.00059
Cl20 0.00045 -0.00004 0.00029
Cl21 0.00011 -0.00124 -0.00015
Cl22 0.00245 -0.00208 0.00062
Cl23 0.00489 -0.00013 0.00353
Cl24 -0.00028 -0.00009 0.00071
Cl25 -0.01243 -0.00225 -0.00071
Cl26 -0.00165 0.00070 -0.00067
Cl27 -0.00608 0.00410 -0.00135
K1 0.00100 0.00036 0.00134
K2 0.00101 -0.00051 -0.00021
K3 0.00047 -0.00065 0.00132
K4 -0.00108 -0.00108 -0.00041
Cs1 -0.00061 -0.00077 0.00020
Cs2 0.00042 -0.00013 -0.00016
Cs3 -0.00052 0.00014 0.00025
Au1 -0.00071 0.00015 -0.00072
Au2 0.00031 -0.00062 -0.00096
Hg1 0.00069 0.00082 -0.00044
Hg2 -0.00253 -0.00107 0.00400
Hg3 -0.00233 0.00278 0.00122
Hg4 -0.00176 -0.00095 0.00056
Hg5 0.00082 0.00053 -0.00098
Hg6 0.00118 0.00172 0.00179
Hg7 0.00041 -0.00100 -0.00066
Hg8 -0.00408 -0.00222 0.00640
Hg9 0.00096 -0.00116 0.00063

Cl2 moved by -0.00064 0.01499 0.00002
Cl1 -0.00051 -0.00066 0.00002
Cl2 -0.00329 -0.04653 0.00575
Cl3 -0.00074 0.00000 0.00057
Cl4 0.00106 0.00042 0.00151
Cl5 0.00533 -0.00038 0.00027
Cl6 0.00024 0.00081 -0.00107
Cl7 -0.00223 -0.00115 -0.00565
Cl8 -0.00138 0.00013 -0.00140
Cl9 -0.00132 -0.00084 -0.00222
Cl10 0.00192 0.00155 0.00095
Cl11 0.00119 0.00123 0.00032
Cl12 -0.00012 0.00026 0.00038
Cl13 0.00142 -0.00001 0.00047
Cl14 0.00299 0.00117 0.00018
Cl15 -0.00694 0.00420 -0.00330
Cl16 -0.00191 -0.00030 -0.00011
Cl17 0.00778 0.00859 0.00629
Cl18 -0.00076 -0.00021 -0.00130
Cl19 0.00014 0.00502 -0.00064
Cl20 0.00025 -0.00088 0.00041
Cl21 -0.00010 0.00395 -0.00027
Cl22 0.00855 0.00659 0.00897
Cl23 -0.00053 -0.00019 -0.00407
Cl24 0.00034 -0.00006 -0.00005
Cl25 0.00186 -0.00070 -0.00096
Cl26 -0.00195 0.00050 -0.00127
Cl27 -0.01054 0.00566 -0.00268
K1 -0.00019 0.00290 -0.00056
K2 0.00056 -0.00295 -0.00079
K3 0.00001 0.00206 -0.00007
K4 -0.00109 -0.00067 0.00060
Cs1 -0.00063 -0.00035 0.00134
Cs2 0.00082 -0.00143 -0.00027
Cs3 -0.00014 -0.00111 0.00012
Au1 -0.00100 0.00077 -0.00040
Au2 0.00012 -0.00004 -0.00063
Hg1 -0.00010 0.00013 0.00015
Hg2 0.00239 0.00180 -0.00270
Hg3 -0.00274 0.00690 0.00015
Hg4 -0.00211 0.00283 -0.00069
Hg5 0.00090 0.00064 0.00017
Hg6 0.00017 0.00081 0.00221
Hg7 -0.00003 -0.00071 0.00039
Hg8 0.00182 0.00117 -0.00174
Hg9 0.00051 -0.00092 0.00164

Cl2 moved by 0.00064 -0.01499 -0.00002
Cl1 -0.00053 -0.00070 0.00005
Cl2 0.00419 0.04464 -0.00535
Cl3 -0.00027 0.00111 -0.00017
Cl4 0.00046 0.00061 0.00123
Cl5 -0.00222 0.00022 0.00105
Cl6 0.00002 0.00089 -0.00039
Cl7 0.00058 -0.00008 0.00225
Cl8 -0.00188 -0.00102 -0.00190
Cl9 -0.00139 -0.00119 -0.00191
Cl10 0.00187 0.00129 0.00119
Cl11 0.00026 -0.00023 -0.00076
Cl12 -0.00020 0.00024 0.00045
Cl13 0.00153 0.00007 0.00070
Cl14 0.00316 0.00100 0.00054
Cl15 0.01111 -0.00451 0.00444
Cl16 -0.00177 -0.00043 0.00020
Cl17 -0.01012 -0.00659 -0.00864
Cl18 -0.00146 -0.00011 -0.00161
Cl19 -0.00049 -0.00386 0.00032
Cl20 0.00085 0.00021 -0.00040
Cl21 -0.00059 -0.00456 0.00060
Cl22 -0.00710 -0.00794 -0.00664
Cl23 0.00272 0.00048 0.00497
Cl24 0.00006 0.00009 0.00064
Cl25 -0.00553 0.00028 -0.00051
Cl26 -0.00171 0.00063 -0.00101
Cl27 0.00730 -0.00426 0.00461
K1 0.00039 -0.00164 -0.00019
K2 -0.00033 0.00125 -0.00045
K3 0.00049 -0.00272 0.00027
K4 -0.00101 -0.00115 -0.00003
Cs1 -0.00055 -0.00083 0.00064
Cs2 0.00053 0.00075 -0.00004
Cs3 -0.00042 0.00098 0.00022
Au1 -0.00104 -0.00029 -0.00055
Au2 -0.00002 -0.00106 -0.00079
Hg1 0.00063 0.00096 -0.00004
Hg2 -0.00174 -0.00174 0.00246
Hg3 0.00146 -0.00430 -0.00090
Hg4 0.00157 -0.00466 -0.00077
Hg5 0.00081 0.00058 -0.00061
Hg6 0.00128 0.00200 0.00210
Hg7 0.00040 -0.00086 -0.00005
Hg8 -0.00229 -0.00256 0.00349
Hg9 0.00096 -0.00099 0.00127

Cl2 moved by -0.00188 -0.00301 0.01457
Cl1 -0.00092 -0.00057 0.00130
Cl2 0.01908 0.01486 -0.04535
Cl3 -0.00075 0.00120 0.00049
Cl4 0.00095 0.00083 0.00210
Cl5 -0.00887 -0.00163 -0.00112
Cl6 -0.00036 0.00059 0.00014
Cl7 0.00473 -0.00214 0.01152
Cl8 -0.00178 -0.00050 -0.00171
Cl9 -0.00143 -0.00151 -0.00128
Cl10 0.00179 0.00111 0.00181
Cl11 0.00048 0.00039 -0.00047
Cl12 -0.00064 0.00035 0.00171
Cl13 0.00175 0.00029 0.00159
Cl14 0.00346 0.00092 0.00134
Cl15 0.00239 -0.00118 -0.00118
Cl16 -0.00147 -0.00045 0.00096
Cl17 0.00009 0.00293 -0.00202
Cl18 -0.00102 0.00013 -0.00072
Cl19 0.00034 -0.00240 -0.00125
Cl20 0.00038 0.00028 0.00027
Cl21 -0.00003 -0.00323 -0.00087
Cl22 0.00202 0.00133 0.00080
Cl23 0.00742 -0.00225 0.01455
Cl24 -0.00035 -0.00019 0.00119
Cl25 -0.01246 -0.00163 -0.00290
Cl26 -0.00143 0.00085 -0.00006
Cl27 -0.00152 -0.00025 -0.00098
K1 -0.00069 -0.00038 0.00127
K2 0.00027 0.00026 0.00082
K3 -0.00004 -0.00140 0.00223
K4 -0.00094 -0.00149 -0.00159
Cs1 -0.00043 -0.00114 -0.00107
Cs2 0.00022 0.00053 -0.00078
Cs3 -0.00072 0.00075 -0.00036
Au1 -0.00058 -0.00003 -0.00077
Au2 0.00046 -0.00080 -0.00104
Hg1 0.00098 0.00098 -0.00087
Hg2 -0.00503 -0.00265 0.00841
Hg3 -0.00129 0.00242 0.00335
Hg4 -0.00046 -0.00120 0.00288
Hg5 0.00044 0.00031 -0.00206
Hg6 0.00151 0.00189 0.00154
Hg7 0.00025 -0.00123 -0.00198
Hg8 -0.00658 -0.00359 0.01084
Hg9 0.00080 -0.00135 -0.00068

Cl2 moved by 0.00188 0.00301 -0.01457
Cl1 -0.00011 -0.00079 -0.00124
Cl2 -0.01822 -0.01693 0.04587
Cl3 -0.00026 -0.00008 -0.00009
Cl4 0.00056 0.00020 0.00063
Cl5 0.01177 0.00141 0.00236
Cl6 0.00063 0.00111 -0.00160
Cl7 -0.00617 0.00084 -0.01447
Cl8 -0.00146 -0.00039 -0.00155
Cl9 -0.00129 -0.00053 -0.00286
Cl10 0.00201 0.00173 0.00034
Cl11 0.00095 0.00060 0.00000
Cl12 0.00031 0.00015 -0.00087
Cl13 0.00120 -0.00023 -0.00043
Cl14 0.00270 0.00125 -0.00061
Cl15 0.00212 0.00077 0.00247
Cl16 -0.00222 -0.00028 -0.00087
Cl17 -0.00276 -0.00113 -0.00062
Cl18 -0.00120 -0.00044 -0.00219
Cl19 -0.00065 0.00352 0.00089
Cl20 0.00071 -0.00097 -0.00026
Cl21 -0.00068 0.00267 0.00125
Cl22 -0.00028 -0.00248 0.00182
Cl23 -0.00546 0.00266 -0.01413
Cl24 0.00075 0.00022 -0.00061
Cl25 0.00902 0.00126 0.00150
Cl26 -0.00223 0.00028 -0.00222
Cl27 -0.00204 0.00177 0.00276
K1 0.00092 0.00162 -0.00200
K2 -0.00005 -0.00198 -0.00207
K3 0.00051 0.00075 -0.00205
K4 -0.00115 -0.00034 0.00215
Cs1 -0.00076 -0.00002 0.00306
Cs2 0.00114 -0.00124 0.00043
Cs3 0.00015 -0.00085 0.00074
Au1 -0.00147 0.00052 -0.00017
Au2 -0.00035 -0.00032 -0.00038
Hg1 -0.00046 0.00009 0.00094
Hg2 0.00515 0.00235 -0.00803
Hg3 -0.00021 0.00104 -0.00394
Hg4 0.00012 -0.00137 -0.00445
Hg5 0.00127 0.00092 0.00162
Hg6 -0.00005 0.00095 0.00281
Hg7 0.00013 -0.00034 0.00233
Hg8 0.00678 0.00259 -0.00986
Hg9 0.00066 -0.00056 0.00359

Cl3 moved by 0.01500 -0.00004 0.00002
Cl1 -0.00030 -0.00042 -0.00042
Cl2 0.00060 -0.00124 -0.00010
Cl3 -0.08477 -0.06736 0.01449
Cl4 0.00253 0.00056 0.00170
Cl5 0.00143 0.00039 0.00155
Cl6 0.00020 0.00089 -0.00084
Cl7 0.00062 -0.00420 -0.00224
Cl8 -0.00161 -0.00044 -0.00174
Cl9 -0.00214 -0.00126 -0.00232
Cl10 0.00189 0.00142 0.00112
Cl11 0.00615 -0.00222 0.00261
Cl12 0.00031 0.00032 -0.00010
Cl13 0.00194 0.00016 0.00082
Cl14 0.00354 0.00104 0.00036
Cl15 0.00188 -0.00023 0.00035
Cl16 -0.00201 -0.00035 -0.00028
Cl17 0.00135 0.00152 -0.00250
Cl18 -0.00109 -0.00019 -0.00164
Cl19 -0.00036 0.00192 -0.00072
Cl20 0.00056 -0.00033 -0.00004
Cl21 -0.00010 -0.00024 -0.00020
Cl22 0.00070 -0.00060 0.00109
Cl23 0.00101 0.00015 0.00026
Cl24 0.00185 0.00947 -0.00159
Cl25 -0.00171 -0.00025 -0.00078
Cl26 -0.00289 0.00002 -0.00370
Cl27 -0.00140 0.00077 0.00101
K1 -0.00090 0.00079 -0.00088
K2 -0.00009 -0.00099 -0.00095
K3 0.00035 -0.00023 0.00013
K4 -0.00019 -0.00114 0.00068
Cs1 -0.00043 -0.00055 0.00110
Cs2 0.00070 -0.00038 0.00014
Cs3 -0.00178 -0.00090 -0.00006
Au1 -0.00107 0.00021 -0.00047
Au2 0.06979 0.06620 -0.01201
Hg1 0.00005 0.00055 0.00032
Hg2 0.00174 0.00092 0.00035
Hg3 -0.00104 0.00170 0.00004
Hg4 -0.00032 -0.00160 0.00107
Hg5 0.00024 0.00064 0.00079
Hg6 0.00419 -0.00153 0.00121
Hg7 0.00098 -0.00141 -0.00060
Hg8 -0.00043 -0.00065 0.00127
Hg9 0.00006 -0.00091 0.00173

Cl3 moved by -0.01500 0.00004 -0.00002
Cl1 -0.00073 -0.00094 0.00048
Cl2 0.00036 -0.00078 0.00047
Cl3 0.08599 0.07231 -0.01488
Cl4 -0.00100 0.00047 0.00105
Cl5 0.00165 -0.00058 -0.00021
Cl6 0.00006 0.00081 -0.00062
Cl7 -0.00223 0.00285 -0.00113
Cl8 -0.00164 -0.00045 -0.00154
Cl9 -0.00059 -0.00079 -0.00182
Cl10 0.00191 0.00142 0.00103
Cl11 -0.00485 0.00331 -0.00313
Cl12 -0.00063 0.00018 0.00093
Cl13 0.00102 -0.00010 0.00035
Cl14 0.00262 0.00113 0.00036
Cl15 0.00256 -0.00016 0.00091
Cl16 -0.00166 -0.00037 0.00037
Cl17 -0.00391 0.00034 -0.00013
Cl18 -0.00113 -0.00012 -0.00127
Cl19 0.00001 -0.00074 0.00038
Cl20 0.00054 -0.00035 0.00005
Cl21 -0.00061 -0.00037 0.00056
Cl22 0.00099 -0.00060 0.00147
Cl23 0.00116 0.00018 0.00058
Cl24 -0.00150 -0.00973 0.00221
Cl25 -0.00191 -0.00014 -0.00070
Cl26 -0.00076 0.00110 0.00142
Cl27 -0.00210 0.00072 0.00081
K1 0.00107 0.00046 0.00011
K2 0.00031 -0.00073 -0.00029
K3 0.00018 -0.00042 0.00009
K4 -0.00188 -0.00070 -0.00006
Cs1 -0.00075 -0.00063 0.00089
Cs2 0.00066 -0.00032 -0.00047
Cs3 0.00120 0.00077 0.00042
Au1 -0.00097 0.00026 -0.00048
Au2 -0.07179 -0.07096 0.01134
Hg1 0.00048 0.00054 -0.00023
Hg2 -0.00095 -0.00081 -0.00076
Hg3 -0.00047 0.00181 -0.00062
Hg4 0.00000 -0.00102 -0.00263
Hg5 0.00146 0.00059 -0.00123
Hg6 -0.00277 0.00449 0.00314
Hg7 -0.00066 -0.00014 0.00099
Hg8 -0.00015 -0.00079 0.00063
Hg9 0.00140 -0.00100 0.00118

Cl3 moved by -0.00064 0.01499 0.00002
Cl1 -0.00084 -0.00052 0.00037
Cl2 0.00018 -0.00157 0.00070
Cl3 -0.06454 -0.10779 0.01846
Cl4 0.00177 0.00016 0.00163
Cl5 0.00218 0.00092 0.00240
Cl6 0.00018 0.00089 -0.00084
Cl7 -0.00526 0.00377 -0.00118
Cl8 -0.00162 -0.00044 -0.00178
Cl9 -0.00028 0.00292 -0.00012
Cl10 0.00187 0.00137 0.00086
Cl11 -0.00570 0.00137 -0.00342
Cl12 -0.00008 0.00011 0.00022
Cl13 0.00169 0.00002 0.00072
Cl14 0.00356 0.00133 0.00013
Cl15 0.00213 -0.00033 0.00029
Cl16 -0.00204 -0.00029 -0.00034
Cl17 -0.00063 0.00086 -0.00229
Cl18 -0.00109 -0.00017 -0.00145
Cl19 0.00058 0.00478 -0.00180
Cl20 0.00057 -0.00032 0.00001
Cl21 -0.00016 -0.00027 -0.00022
Cl22 0.00067 -0.00050 0.00107
Cl23 0.00110 0.00014 0.00047
Cl24 0.01026 0.00584 -0.00182
Cl25 -0.00182 -0.00035 -0.00075
Cl26 -0.00273 -0.00069 -0.00140
Cl27 -0.00146 0.00102 0.00109
K1 -0.00023 0.00149 -0.00122
K2 0.00015 -0.00104 0.00007
K3 0.00033 -0.00016 -0.00012
K4 -0.00203 0.00088 -0.00114
Cs1 -0.00051 -0.00066 0.00061
Cs2 0.00067 -0.00031 0.00005
Cs3 -0.00118 -0.00165 -0.00022
Au1 -0.00107 0.00018 -0.00047
Au2 0.06297 0.08952 -0.01618
Hg1 0.00024 0.00066 0.00035
Hg2 -0.00010 -0.00004 0.00032
Hg3 -0.00106 0.00134 0.00005
Hg4 -0.00044 -0.00090 0.00108
Hg5 0.00047 0.00042 0.00112
Hg6 0.00230 -0.00064 0.00229
Hg7 0.00078 -0.00001 0.00006
Hg8 -0.00024 -0.00049 0.00091
Hg9 0.00048 -0.00085 0.00141

Cl3 moved by 0.00064 -0.01499 -0.00002
Cl1 -0.00020 -0.00085 -0.00030
Cl2 0.00078 -0.00045 -0.00033
Cl3 0.06832 0.11311 -0.01910
Cl4 -0.00024 0.00087 0.00111
Cl5 0.00089 -0.00111 -0.00109
Cl6 0.00008 0.00081 -0.00063
Cl7 0.00375 -0.00514 -0.00218
Cl8 -0.00163 -0.00046 -0.00150
Cl9 -0.00240 -0.00483 -0.00394
Cl10 0.00193 0.00147 0.00128
Cl11 0.00698 -0.00039 0.00287
Cl12 -0.00024 0.00040 0.00060
Cl13 0.00126 0.00004 0.00044
Cl14 0.00260 0.00084 0.00059
Cl15 0.00231 -0.00006 0.00097
Cl16 -0.00164 -0.00043 0.00043
Cl17 -0.00201 0.00096 -0.00028
Cl18 -0.00113 -0.00015 -0.00146
Cl19 -0.00088 -0.00351 0.00139
Cl20 0.00053 -0.00036 0.00000
Cl21 -0.00055 -0.00034 0.00058
Cl22 0.00103 -0.00069 0.00148
Cl23 0.00107 0.00019 0.00038
Cl24 -0.01017 -0.00597 0.00247
Cl25 -0.00180 -0.00004 -0.00073
Cl26 -0.00093 0.00180 -0.00092
Cl27 -0.00204 0.00046 0.00073
K1 0.00040 -0.00025 0.00044
K2 0.00008 -0.00068 -0.00130
K3 0.00020 -0.00049 0.00034
K4 -0.00002 -0.00272 0.00178
Cs1 -0.00068 -0.00051 0.00136
Cs2 0.00068 -0.00039 -0.00037
Cs3 0.00060 0.00154 0.00057
Au1 -0.00097 0.00029 -0.00048
Au2 -0.06735 -0.09477 0.01586
Hg1 0.00028 0.00043 -0.00025
Hg2 0.00090 0.00000 -0.00083
Hg3 -0.00046 0.00216 -0.00061
Hg4 0.00012 -0.00169 -0.00267
Hg5 0.00124 0.00080 -0.00157
Hg6 -0.00090 0.00362 0.00206
Hg7 -0.00043 -0.00152 0.00031
Hg8 -0.00034 -0.00096 0.00100
Hg9 0.00098 -0.00106 0.00150

Cl3 moved by -0.00188 -0.00301 0.01457
Cl1 -0.00058 -0.00024 -0.00023
Cl2 0.00025 -0.00053 0.00044
Cl3 0.03896 0.05147 -0.02661
Cl4 -0.00004 0.00059 0.00095
Cl5 0.00172 -0.00012 0.00029
Cl6 0.00008 0.00081 -0.00049
Cl7 -0.00098 -0.00056 -0.00284
Cl8 -0.00158 -0.00044 -0.00122
Cl9 -0.00122 -0.00126 -0.00257
Cl10 0.00203 0.00144 0.00162
Cl11 0.00259 -0.00065 -0.00074
Cl12 -0.00061 0.00013 0.00116
Cl13 0.00162 0.00017 0.00072
Cl14 0.00305 0.00092 0.00033
Cl15 0.00295 -0.00024 0.00202
Cl16 -0.00194 -0.00051 0.00024
Cl17 -0.00417 0.00038 -0.00067
Cl18 -0.00117 -0.00005 -0.00119
Cl19 -0.00049 -0.00152 0.00037
Cl20 0.00050 -0.00034 0.00023
Cl21 -0.00091 -0.00041 0.00115
Cl22 0.00102 -0.00058 0.00163
Cl23 0.00114 0.00020 0.00080
Cl24 -0.00340 -0.00389 -0.00562
Cl25 -0.00172 -0.00006 -0.00041
Cl26 -0.00379 0.00134 0.00526
Cl27 -0.00194 0.00066 0.00085
K1 0.00033 0.00020 0.00027
K2 0.00002 -0.00064 -0.00096
K3 0.00016 -0.00057 -0.00032
K4 0.00013 -0.00228 0.00332
Cs1 -0.00069 -0.00095 0.00068
Cs2 0.00072 -0.00020 -0.00106
Cs3 0.00027 0.00048 0.00098
Au1 -0.00101 0.00033 -0.00042
Au2 -0.03486 -0.04574 0.01974
Hg1 0.00032 0.00038 -0.00097
Hg2 0.00009 -0.00004 0.00091
Hg3 -0.00050 0.00180 -0.00086
Hg4 0.00162 -0.00035 -0.00294
Hg5 0.00117 0.00077 -0.00057
Hg6 -0.00033 0.00252 0.00404
Hg7 0.00070 -0.00033 0.00161
Hg8 -0.00020 -0.00090 0.00013
Hg9 0.00072 -0.00121 0.00095

Cl3 moved by 0.00188 0.00301 -0.01457
Cl1 -0.00045 -0.00111 0.00029
Cl2 0.00071 -0.00150 -0.00007
Cl3 -0.03937 -0.04951 0.02723
Cl4 0.00157 0.00044 0.00179
Cl5 0.00136 -0.00007 0.00105
Cl6 0.00019 0.00089 -0.00098
Cl7 -0.00067 -0.00067 -0.00049
Cl8 -0.00167 -0.00045 -0.00206
Cl9 -0.00150 -0.00079 -0.00157
Cl10 0.00177 0.00139 0.00052
Cl11 -0.00113 0.00164 0.00033
Cl12 0.00029 0.00037 -0.00033
Cl13 0.00133 -0.00012 0.00044
Cl14 0.00311 0.00125 0.00039
Cl15 0.00147 -0.00014 -0.00081
Cl16 -0.00174 -0.00022 -0.00016
Cl17 0.00165 0.00148 -0.00193
Cl18 -0.00106 -0.00027 -0.00172
Cl19 0.00016 0.00277 -0.00073
Cl20 0.00060 -0.00034 -0.00023
Cl21 0.00022 -0.00019 -0.00080
Cl22 0.00067 -0.00061 0.00092
Cl23 0.00103 0.00013 0.00004
Cl24 0.00374 0.00385 0.00612
Cl25 -0.00190 -0.00033 -0.00107
Cl26 0.00006 -0.00020 -0.00734
Cl27 -0.00155 0.00083 0.00098
K1 -0.00016 0.00105 -0.00106
K2 0.00020 -0.00108 -0.00029
K3 0.00037 -0.00008 0.00055
K4 -0.00210 0.00035 -0.00259
Cs1 -0.00050 -0.00022 0.00131
Cs2 0.00064 -0.00050 0.00073
Cs3 -0.00084 -0.00060 -0.00064
Au1 -0.00102 0.00014 -0.00053
Au2 0.03434 0.04386 -0.02158
Hg1 0.00020 0.00070 0.00108
Hg2 0.00068 0.00016 -0.00134
Hg3 -0.00102 0.00170 0.00028
Hg4 -0.00197 -0.00228 0.00133
Hg5 0.00054 0.00046 0.00015
Hg6 0.00179 0.00030 0.00025
Hg7 -0.00035 -0.00123 -0.00122
Hg8 -0.00039 -0.00054 0.00179
Hg9 0.00075 -0.00070 0.00198

Cl4 moved by 0.01500 -0.00004 0.00002
Cl1 -0.00159 0.00569 0.00248
Cl2 0.00055 -0.00070 0.00045
Cl3 0.00127 0.00164 -0.00018
Cl4 -0.11115 -0.01892 -0.05504
Cl5 0.00102 -0.00048 -0.00044
Cl6 0.00000 0.00069 -0.00066
Cl7 0.00486 0.00167 0.00150
Cl8 -0.00159 -0.00035 -0.00122
Cl9 -0.00084 -0.00099 -0.00206
Cl10 0.00162 0.00127 0.00075
Cl11 0.00228 0.00352 -0.00341
Cl12 -0.00384 -0.00060 0.00523
Cl13 0.00157 -0.00142 -0.00201
Cl14 0.00207 0.00142 -0.00008
Cl15 0.00246 -0.00014 0.00069
Cl16 -0.00151 -0.00019 0.00036
Cl17 0.00073 0.00023 0.00129
Cl18 -0.00113 -0.00008 -0.00116
Cl19 0.00028 0.00064 -0.00021
Cl20 0.00055 -0.00032 -0.00003
Cl21 -0.00058 -0.00040 0.00077
Cl22 0.00100 -0.00058 0.00139
Cl23 0.00120 0.00017 0.00056
Cl24 0.00039 -0.00431 -0.00044
Cl25 -0.00187 -0.00016 -0.00057
Cl26 -0.00949 0.00071 -0.00221
Cl27 -0.00185 0.00075 0.00103
K1 0.00156 -0.00119 -0.00296
K2 0.00040 -0.00069 -0.00065
K3 0.00021 -0.00043 0.00012
K4 0.00368 0.00092 -0.00263
Cs1 -0.00104 -0.00063 0.00084
Cs2 0.00056 -0.00030 -0.00055
Cs3 0.00007 0.00095 0.00025
Au1 -0.00090 0.00026 -0.00048
Au2 0.00619 -0.00475 -0.00487
Hg1 0.00099 0.00059 -0.00052
Hg2 -0.00231 0.00112 -0.00013
Hg3 -0.00089 0.00177 -0.00050
Hg4 -0.00164 -0.00150 -0.00111
Hg5 0.00242 -0.00015 -0.00048
Hg6 -0.00019 0.00141 0.00254
Hg7 0.10209 0.01565 0.06216
Hg8 -0.00031 -0.00079 0.00065
Hg9 0.00272 -0.00097 0.00154

Cl4 moved by -0.01500 0.00004 -0.00002
Cl1 0.00055 -0.00704 -0.00242
Cl2 0.00042 -0.00131 -0.00009
Cl3 -0.00228 -0.00052 0.00057
Cl4 0.10832 0.01902 0.05350
Cl5 0.00205 0.00029 0.00176
Cl6 0.00027 0.00102 -0.00081
Cl7 -0.00657 -0.00300 -0.00492
Cl8 -0.00166 -0.00055 -0.00206
Cl9 -0.00188 -0.00105 -0.00207
Cl10 0.00219 0.00157 0.00140
Cl11 -0.00084 -0.00248 0.00290
Cl12 0.00352 0.00110 -0.00444
Cl13 0.00139 0.00150 0.00321
Cl14 0.00410 0.00075 0.00080
Cl15 0.00198 -0.00025 0.00057
Cl16 -0.00218 -0.00053 -0.00027
Cl17 -0.00335 0.00162 -0.00390
Cl18 -0.00110 -0.00024 -0.00176
Cl19 -0.00061 0.00052 -0.00013
Cl20 0.00054 -0.00036 0.00004
Cl21 -0.00013 -0.00020 -0.00042
Cl22 0.00069 -0.00061 0.00117
Cl23 0.00097 0.00016 0.00028
Cl24 0.00000 0.00427 0.00102
Cl25 -0.00175 -0.00023 -0.00090
Cl26 0.00592 0.00048 0.00012
Cl27 -0.00165 0.00074 0.00079
K1 -0.00142 0.00244 0.00219
K2 -0.00017 -0.00102 -0.00059
K3 0.00032 -0.00022 0.00011
K4 -0.00617 -0.00289 0.00344
Cs1 -0.00015 -0.00055 0.00114
Cs2 0.00080 -0.00040 0.00022
Cs3 -0.00065 -0.00106 0.00010
Au1 -0.00114 0.00021 -0.00047
Au2 -0.00599 0.00362 0.00342
Hg1 -0.00048 0.00050 0.00062
Hg2 0.00308 -0.00101 -0.00026
Hg3 -0.00062 0.00174 -0.00007
Hg4 0.00131 -0.00112 -0.00048
Hg5 -0.00071 0.00137 0.00005
Hg6 0.00168 0.00142 0.00179
Hg7 -0.09705 -0.01610 -0.05779
Hg8 -0.00028 -0.00065 0.00126
Hg9 -0.00128 -0.00092 0.00138

Cl4 moved by -0.00064 0.01499 0.00002
Cl1 0.00006 0.00610 0.00283
Cl2 0.00037 -0.00111 0.00046
Cl3 -0.00054 0.00016 0.00023
Cl4 -0.01344 -0.02302 -0.00902
Cl5 0.00157 -0.00003 0.00095
Cl6 0.00014 0.00088 -0.00074
Cl7 0.00127 0.00101 -0.00025
Cl8 -0.00163 -0.00047 -0.00168
Cl9 -0.00148 -0.00079 -0.00216
Cl10 0.00193 0.00139 0.00106
Cl11 0.00394 0.00376 -0.00346
Cl12 -0.00026 -0.00099 -0.00059
Cl13 0.00043 0.00083 0.00214
Cl14 0.00285 0.00176 0.00005
Cl15 0.00226 -0.00023 0.00065
Cl16 -0.00160 0.00004 0.00004
Cl17 -0.00173 0.00093 -0.00182
Cl18 -0.00104 -0.00021 -0.00116
Cl19 -0.00008 0.00098 -0.00032
Cl20 0.00052 -0.00035 0.00011
Cl21 -0.00036 -0.00032 0.00022
Cl22 0.00086 -0.00058 0.00133
Cl23 0.00111 0.00018 0.00052
Cl24 -0.00312 0.00522 0.00116
Cl25 -0.00176 -0.00023 -0.00051
Cl26 -0.00344 -0.00267 -0.00211
Cl27 -0.00168 0.00087 0.00093
K1 -0.00059 0.00222 0.00205
K2 0.00021 -0.00082 -0.00044
K3 0.00027 -0.00033 -0.00007
K4 0.00111 0.00000 -0.00076
Cs1 -0.00078 -0.00070 0.00083
Cs2 0.00069 -0.00032 -0.00020
Cs3 -0.00055 0.00215 0.00007
Au1 -0.00105 0.00022 -0.00045
Au2 -0.00066 -0.00003 -0.00025
Hg1 0.00024 0.00059 0.00006
Hg2 0.00049 -0.00015 -0.00078
Hg3 -0.00080 0.00166 -0.00036
Hg4 -0.00018 -0.00122 -0.00095
Hg5 0.00160 -0.00129 0.00063
Hg6 -0.00013 0.00059 0.00211
Hg7 0.01439 0.00565 0.00892
Hg8 -0.00031 -0.00072 0.00070
Hg9 0.00089 -0.00062 0.00005

Cl4 moved by 0.00064 -0.01499 -0.00002
Cl1 -0.00106 -0.00743 -0.00273
Cl2 0.00059 -0.00090 -0.00009
Cl3 -0.00048 0.00095 0.00017
Cl4 0.01533 0.02412 0.01234
Cl5 0.00150 -0.00016 0.00037
Cl6 0.00013 0.00082 -0.00073
Cl7 -0.00296 -0.00231 -0.00315
Cl8 -0.00162 -0.00042 -0.00160
Cl9 -0.00124 -0.00125 -0.00196
Cl10 0.00187 0.00146 0.00109
Cl11 -0.00244 -0.00272 0.00293
Cl12 -0.00004 0.00151 0.00134
Cl13 0.00250 -0.00076 -0.00095
Cl14 0.00330 0.00039 0.00068
Cl15 0.00218 -0.00016 0.00060
Cl16 -0.00208 -0.00076 0.00005
Cl17 -0.00089 0.00091 -0.00075
Cl18 -0.00119 -0.00011 -0.00175
Cl19 -0.00025 0.00019 -0.00002
Cl20 0.00058 -0.00033 -0.00010
Cl21 -0.00034 -0.00029 0.00014
Cl22 0.00083 -0.00062 0.00123
Cl23 0.00106 0.00015 0.00033
Cl24 0.00365 -0.00534 -0.00061
Cl25 -0.00186 -0.00016 -0.00097
Cl26 -0.00009 0.00379 -0.00011
Cl27 -0.00182 0.00061 0.00089
K1 0.00078 -0.00099 -0.00290
K2 0.00002 -0.00089 -0.00080
K3 0.00026 -0.00032 0.00029
K4 -0.00321 -0.00179 0.00131
Cs1 -0.00040 -0.00047 0.00115
Cs2 0.00067 -0.00038 -0.00013
Cs3 -0.00008 -0.00206 0.00025
Au1 -0.00099 0.00025 -0.00050
Au2 0.00073 -0.00105 -0.00114
Hg1 0.00028 0.00050 0.00004
Hg2 0.00027 0.00025 0.00037
Hg3 -0.00071 0.00184 -0.00021
Hg4 -0.00015 -0.00140 -0.00064
Hg5 0.00010 0.00251 -0.00108
Hg6 0.00158 0.00225 0.00221
Hg7 -0.01460 -0.00745 -0.00894
Hg8 -0.00027 -0.00072 0.00121
Hg9 0.00057 -0.00128 0.00285

Cl4 moved by -0.00188 -0.00301 0.01457
Cl1 0.00001 0.00300 -0.00027
Cl2 0.00033 -0.00090 0.00083
Cl3 -0.00042 0.00076 -0.00008
Cl4 -0.03477 -0.00487 -0.05926
Cl5 0.00139 -0.00021 0.00065
Cl6 -0.00006 0.00053 -0.00047
Cl7 0.00090 0.00021 -0.00075
Cl8 -0.00146 -0.00018 -0.00041
Cl9 -0.00145 -0.00105 -0.00275
Cl10 0.00134 0.00120 0.00117
Cl11 -0.00358 -0.00466 0.00241
Cl12 -0.00258 -0.00155 0.01364
Cl13 0.00023 0.00132 0.00158
Cl14 0.00259 0.00070 0.00007
Cl15 0.00242 -0.00012 0.00099
Cl16 -0.00139 -0.00038 -0.00008
Cl17 0.00099 0.00017 0.00166
Cl18 -0.00087 0.00015 -0.00113
Cl19 -0.00036 0.00048 0.00013
Cl20 0.00035 -0.00033 0.00026
Cl21 -0.00078 -0.00036 0.00128
Cl22 0.00110 -0.00054 0.00173
Cl23 0.00119 0.00015 0.00081
Cl24 0.00021 0.00066 -0.00082
Cl25 -0.00162 -0.00015 0.00002
Cl26 -0.00569 0.00098 -0.00624
Cl27 -0.00157 0.00094 0.00135
K1 -0.00062 0.00270 0.00340
K2 0.00012 -0.00074 -0.00152
K3 0.00018 -0.00041 -0.00047
K4 -0.00718 -0.00314 0.00536
Cs1 -0.00060 -0.00058 0.00107
Cs2 0.00019 -0.00031 -0.00085
Cs3 -0.00035 -0.00014 0.00133
Au1 -0.00088 0.00042 -0.00044
Au2 0.00074 -0.00137 -0.00152
Hg1 0.00172 0.00056 -0.00208
Hg2 -0.00008 0.00035 -0.00079
Hg3 -0.00100 0.00166 -0.00125
Hg4 -0.00103 -0.00155 -0.00159
Hg5 0.00038 0.00173 0.00045
Hg6 0.00159 0.00194 0.00431
Hg7 0.04987 0.00653 0.03759
Hg8 -0.00034 -0.00076 -0.00014
Hg9 0.00084 -0.00282 0.00081

Cl4 moved by 0.00188 0.00301 -0.01457
Cl1 -0.00104 -0.00442 0.00030
Cl2 0.00063 -0.00112 -0.00046
Cl3 -0.00059 0.00035 0.00048
Cl4 0.03526 0.00563 0.06190
Cl5 0.00169 0.00002 0.00068
Cl6 0.00032 0.00117 -0.00100
Cl7 -0.00255 -0.00148 -0.00261
Cl8 -0.00178 -0.00071 -0.00286
Cl9 -0.00127 -0.00098 -0.00137
Cl10 0.00245 0.00164 0.00097
Cl11 0.00514 0.00582 -0.00293
Cl12 0.00227 0.00202 -0.01254
Cl13 0.00270 -0.00124 -0.00040
Cl14 0.00357 0.00146 0.00066
Cl15 0.00202 -0.00026 0.00026
Cl16 -0.00229 -0.00035 0.00017
Cl17 -0.00369 0.00170 -0.00435
Cl18 -0.00135 -0.00046 -0.00179
Cl19 0.00003 0.00069 -0.00047
Cl20 0.00074 -0.00035 -0.00026
Cl21 0.00008 -0.00024 -0.00093
Cl22 0.00059 -0.00065 0.00083
Cl23 0.00098 0.00018 0.00003
Cl24 0.00018 -0.00061 0.00142
Cl25 -0.00200 -0.00023 -0.00150
Cl26 0.00216 0.00018 0.00395
Cl27 -0.00194 0.00054 0.00047
K1 0.00083 -0.00162 -0.00441
K2 0.00011 -0.00097 0.00028
K3 0.00034 -0.00024 0.00069
K4 0.00484 0.00125 -0.00474
Cs1 -0.00059 -0.00059 0.00092
Cs2 0.00116 -0.00039 0.00053
Cs3 -0.00022 0.00004 -0.00098
Au1 -0.00116 0.00004 -0.00050
Au2 -0.00068 0.00030 0.00014
Hg1 -0.00118 0.00052 0.00217
Hg2 0.00085 -0.00025 0.00037
Hg3 -0.00051 0.00185 0.00067
Hg4 0.00072 -0.00106 0.00000
Hg5 0.00132 -0.00050 -0.00088
Hg6 -0.00013 0.00089 -0.00003
Hg7 -0.04837 -0.00780 -0.03707
Hg8 -0.00024 -0.00068 0.00205
Hg9 0.00061 0.00090 0.00212

Cl5 moved by 0.01500 -0.00004 0.00002
Cl1 -0.00059 -0.00042 0.00014
Cl2 0.01038 0.00325 -0.00836
Cl3 -0.00061 0.00120 0.00051
Cl4 0.00025 0.00053 0.00116
Cl5 -0.11918 -0.00476 -0.05381
Cl6 0.00009 0.00081 -0.00056
Cl7 -0.00858 -0.00284 -0.00675
Cl8 -0.00141 -0.00027 -0.00132
Cl9 -0.00143 -0.00093 -0.00180
Cl10 0.00197 0.00144 0.00119
Cl11 0.00032 0.00066 -0.00068
Cl12 -0.00035 0.00019 0.00075
Cl13 0.00158 0.00009 0.00075
Cl14 0.00326 0.00109 0.00047
Cl15 0.00110 -0.00054 -0.00012
Cl16 -0.00202 -0.00041 -0.00005
Cl17 0.00032 0.00048 -0.00098
Cl18 -0.00115 -0.00011 -0.00127
Cl19 0.00468 -0.01012 -0.00128
Cl20 0.00063 -0.00034 0.00013
Cl21 0.00006 -0.00015 0.00011
Cl22 0.00102 -0.00118 0.00017
Cl23 0.00054 0.00027 -0.00041
Cl24 -0.00001 -0.00045 -0.00305
Cl25 0.00249 -0.00098 0.00155
Cl26 -0.00156 0.00074 -0.00067
Cl27 0.00482 0.00232 0.00305
K1 0.00245 -0.00067 -0.00124
K2 -0.00015 -0.00183 -0.00075
K3 0.00200 0.00123 -0.00385
K4 -0.00112 -0.00086 0.00003
Cs1 -0.00063 -0.00062 0.00085
Cs2 0.00074 -0.00040 -0.00027
Cs3 -0.00085 -0.00026 0.00012
Au1 -0.00114 0.00034 -0.00045
Au2 -0.00197 0.00278 0.00377
Hg1 -0.00001 0.00043 -0.00034
Hg2 0.10677 0.01062 0.06754
Hg3 -0.00339 0.00292 -0.00004
Hg4 -0.00048 -0.00072 0.00042
Hg5 0.00076 0.00056 0.00002
Hg6 0.00222 0.00094 0.00205
Hg7 0.00068 -0.00106 -0.00031
Hg8 -0.00317 -0.00192 0.00247
Hg9 0.00071 -0.00106 0.00110

Cl5 moved by -0.01500 0.00004 -0.00002
Cl1 -0.00044 -0.00095 -0.00008
Cl2 -0.00927 -0.00517 0.00860
Cl3 -0.00040 -0.00008 -0.00010
Cl4 0.00128 0.00050 0.00159
Cl5 0.11701 0.00408 0.05084
Cl6 0.00018 0.00090 -0.00091
Cl7 0.00699 0.00158 0.00351
Cl8 -0.00184 -0.00062 -0.00196
Cl9 -0.00129 -0.00110 -0.00233
Cl10 0.00183 0.00140 0.00095
Cl11 0.00112 0.00033 0.00023
Cl12 0.00002 0.00031 0.00008
Cl13 0.00136 -0.00003 0.00041
Cl14 0.00290 0.00108 0.00025
Cl15 0.00334 0.00014 0.00138
Cl16 -0.00166 -0.00032 0.00014
Cl17 -0.00295 0.00136 -0.00159
Cl18 -0.00107 -0.00021 -0.00164
Cl19 -0.00499 0.01116 0.00095
Cl20 0.00047 -0.00034 -0.00013
Cl21 -0.00077 -0.00045 0.00025
Cl22 0.00065 -0.00001 0.00237
Cl23 0.00161 0.00005 0.00125
Cl24 0.00044 0.00049 0.00366
Cl25 -0.00615 0.00063 -0.00307
Cl26 -0.00211 0.00039 -0.00162
Cl27 -0.00854 -0.00091 -0.00129
K1 -0.00256 0.00207 0.00058
K2 0.00036 0.00011 -0.00049
K3 -0.00152 -0.00189 0.00408
K4 -0.00098 -0.00096 0.00054
Cs1 -0.00055 -0.00055 0.00113
Cs2 0.00062 -0.00030 -0.00006
Cs3 0.00029 0.00015 0.00023
Au1 -0.00090 0.00013 -0.00050
Au2 0.00207 -0.00391 -0.00522
Hg1 0.00053 0.00065 0.00044
Hg2 -0.10041 -0.01004 -0.06368
Hg3 0.00193 0.00056 -0.00052
Hg4 0.00017 -0.00189 -0.00201
Hg5 0.00095 0.00066 -0.00046
Hg6 -0.00077 0.00188 0.00228
Hg7 -0.00031 -0.00050 0.00065
Hg8 0.00260 0.00048 -0.00054
Hg9 0.00074 -0.00085 0.00181

Cl5 moved by -0.00064 0.01499 0.00002
Cl1 -0.00047 -0.00061 -0.00011
Cl2 0.00225 -0.00140 -0.00075
Cl3 -0.00001 0.00157 0.00044
Cl4 0.00040 0.00057 0.00122
Cl5 0.00237 -0.01115 -0.00027
Cl6 0.00010 0.00086 -0.00077
Cl7 0.00027 -0.00347 -0.00091
Cl8 -0.00156 -0.00041 -0.00155
Cl9 -0.00142 -0.00110 -0.00243
Cl10 0.00193 0.00145 0.00114
Cl11 0.00089 0.00098 -0.00045
Cl12 -0.00024 0.00024 0.00055
Cl13 0.00150 0.00006 0.00058
Cl14 0.00304 0.00105 0.00037
Cl15 0.00300 0.00099 0.00061
Cl16 -0.00190 -0.00042 0.00011
Cl17 -0.00198 0.00142 -0.00144
Cl18 -0.00108 -0.00018 -0.00147
Cl19 -0.00436 0.00705 -0.00023
Cl20 0.00047 -0.00047 0.00008
Cl21 -0.00045 0.00016 0.00035
Cl22 -0.00007 -0.00020 0.00239
Cl23 0.00112 0.00019 0.00039
Cl24 -0.00002 -0.00134 -0.00007
Cl25 -0.00284 0.00019 -0.00155
Cl26 -0.00166 0.00078 -0.00079
Cl27 -0.00041 0.00095 0.00135
K1 -0.00264 0.00227 0.00089
K2 -0.00026 -0.00183 -0.00100
K3 0.00091 0.00100 -0.00313
K4 -0.00123 -0.00084 0.00019
Cs1 -0.00061 -0.00061 0.00103
Cs2 0.00068 -0.00049 -0.00033
Cs3 -0.00011 -0.00005 0.00060
Au1 -0.00094 0.00031 -0.00050
Au2 -0.00043 0.00062 0.00151
Hg1 0.00020 0.00042 -0.00016
Hg2 0.00322 0.00436 0.00065
Hg3 0.00015 0.00226 -0.00100
Hg4 -0.00054 -0.00334 -0.00163
Hg5 0.00097 0.00065 -0.00024
Hg6 0.00047 0.00066 0.00380
Hg7 0.00062 -0.00123 -0.00009
Hg8 -0.00005 -0.00093 0.00116
Hg9 0.00070 -0.00099 0.00144

Cl5 moved by 0.00064 -0.01499 -0.00002
Cl1 -0.00057 -0.00075 0.00017
Cl2 -0.00134 -0.00064 0.00117
Cl3 -0.00100 -0.00046 -0.00004
Cl4 0.00112 0.00046 0.00152
Cl5 0.00136 0.01119 0.00200
Cl6 0.00016 0.00084 -0.00069
Cl7 -0.00179 0.00225 -0.00235
Cl8 -0.00168 -0.00048 -0.00173
Cl9 -0.00130 -0.00094 -0.00170
Cl10 0.00187 0.00139 0.00100
Cl11 0.00054 0.00000 0.00000
Cl12 -0.00008 0.00026 0.00028
Cl13 0.00145 0.00000 0.00058
Cl14 0.00312 0.00112 0.00035
Cl15 0.00145 -0.00135 0.00063
Cl16 -0.00178 -0.00031 -0.00002
Cl17 -0.00065 0.00041 -0.00114
Cl18 -0.00115 -0.00014 -0.00144
Cl19 0.00410 -0.00588 -0.00007
Cl20 0.00062 -0.00021 -0.00008
Cl21 -0.00026 -0.00077 0.00000
Cl22 0.00178 -0.00100 0.00015
Cl23 0.00105 0.00013 0.00046
Cl24 0.00044 0.00137 0.00064
Cl25 -0.00081 -0.00057 0.00006
Cl26 -0.00200 0.00034 -0.00150
Cl27 -0.00312 0.00053 0.00047
K1 0.00275 -0.00103 -0.00164
K2 0.00049 0.00012 -0.00024
K3 -0.00039 -0.00169 0.00334
K4 -0.00087 -0.00098 0.00038
Cs1 -0.00058 -0.00057 0.00095
Cs2 0.00068 -0.00020 0.00000
Cs3 -0.00045 -0.00006 -0.00025
Au1 -0.00109 0.00016 -0.00045
Au2 0.00055 -0.00175 -0.00295
Hg1 0.00033 0.00067 0.00025
Hg2 -0.00319 -0.00444 -0.00155
Hg3 -0.00165 0.00124 0.00042
Hg4 0.00019 0.00073 0.00004
Hg5 0.00074 0.00057 -0.00020
Hg6 0.00097 0.00217 0.00051
Hg7 -0.00024 -0.00034 0.00044
Hg8 -0.00053 -0.00050 0.00073
Hg9 0.00076 -0.00092 0.00147

Cl5 moved by -0.00188 -0.00301 0.01457
Cl1 -0.00081 -0.00064 0.00070
Cl2 -0.00156 -0.00190 -0.00031
Cl3 0.00027 0.00201 0.00020
Cl4 -0.00017 0.00074 0.00132
Cl5 -0.03399 -0.00068 -0.05486
Cl6 0.00012 0.00065 -0.00010
Cl7 -0.00172 -0.00103 -0.00684
Cl8 -0.00141 -0.00030 -0.00118
Cl9 -0.00126 -0.00112 -0.00194
Cl10 0.00201 0.00145 0.00160
Cl11 0.00040 0.00035 -0.00079
Cl12 -0.00062 0.00034 0.00142
Cl13 0.00165 0.00018 0.00109
Cl14 0.00276 0.00100 0.00068
Cl15 0.00138 -0.00122 0.00011
Cl16 -0.00162 -0.00039 0.00074
Cl17 -0.00105 0.00060 -0.00184
Cl18 -0.00094 0.00008 -0.00065
Cl19 0.00274 -0.00374 -0.00259
Cl20 0.00050 -0.00032 0.00033
Cl21 -0.00031 -0.00045 0.00020
Cl22 -0.00095 0.00043 0.00209
Cl23 0.00074 0.00008 0.00076
Cl24 -0.00367 -0.00106 0.00741
Cl25 0.00004 -0.00082 0.00064
Cl26 -0.00120 0.00105 0.00002
Cl27 -0.00074 0.00105 0.00086
K1 -0.00270 0.00224 0.00260
K2 -0.00009 -0.00122 -0.00006
K3 -0.00176 -0.00326 0.00905
K4 -0.00134 -0.00085 -0.00028
Cs1 -0.00067 -0.00067 0.00017
Cs2 0.00067 -0.00040 -0.00105
Cs3 -0.00021 0.00008 0.00048
Au1 -0.00112 0.00041 -0.00044
Au2 -0.00211 0.00331 0.00488
Hg1 0.00016 0.00039 -0.00105
Hg2 0.04572 0.00332 0.03561
Hg3 -0.00049 0.00122 0.00072
Hg4 0.00035 0.00024 0.00122
Hg5 0.00140 0.00059 -0.00204
Hg6 0.00075 0.00188 0.00226
Hg7 0.00104 -0.00166 -0.00136
Hg8 -0.00082 -0.00071 0.00018
Hg9 0.00067 -0.00123 0.00007

Cl5 moved by 0.00188 0.00301 -0.01457
Cl1 -0.00022 -0.00072 -0.00065
Cl2 0.00251 -0.00014 0.00076
Cl3 -0.00128 -0.00088 0.00020
Cl4 0.00169 0.00029 0.00141
Cl5 0.03597 -0.00002 0.05664
Cl6 0.00015 0.00106 -0.00137
Cl7 0.00025 -0.00018 0.00352
Cl8 -0.00184 -0.00059 -0.00210
Cl9 -0.00146 -0.00092 -0.00220
Cl10 0.00179 0.00139 0.00054
Cl11 0.00104 0.00064 0.00033
Cl12 0.00030 0.00016 -0.00059
Cl13 0.00130 -0.00012 0.00006
Cl14 0.00339 0.00117 0.00004
Cl15 0.00308 0.00085 0.00116
Cl16 -0.00206 -0.00034 -0.00064
Cl17 -0.00158 0.00124 -0.00074
Cl18 -0.00128 -0.00040 -0.00227
Cl19 -0.00309 0.00497 0.00225
Cl20 0.00060 -0.00037 -0.00032
Cl21 -0.00040 -0.00015 0.00016
Cl22 0.00269 -0.00164 0.00046
Cl23 0.00144 0.00024 0.00010
Cl24 0.00396 0.00108 -0.00656
Cl25 -0.00371 0.00045 -0.00214
Cl26 -0.00246 0.00008 -0.00231
Cl27 -0.00275 0.00044 0.00098
K1 0.00285 -0.00097 -0.00340
K2 0.00031 -0.00049 -0.00119
K3 0.00242 0.00284 -0.00954
K4 -0.00076 -0.00097 0.00085
Cs1 -0.00052 -0.00051 0.00182
Cs2 0.00068 -0.00029 0.00072
Cs3 -0.00035 -0.00019 -0.00011
Au1 -0.00092 0.00006 -0.00051
Au2 0.00222 -0.00436 -0.00624
Hg1 0.00037 0.00070 0.00114
Hg2 -0.04401 -0.00309 -0.03609
Hg3 -0.00103 0.00228 -0.00132
Hg4 -0.00068 -0.00286 -0.00283
Hg5 0.00031 0.00063 0.00160
Hg6 0.00070 0.00095 0.00208
Hg7 -0.00066 0.00010 0.00172
Hg8 0.00026 -0.00073 0.00171
Hg9 0.00080 -0.00068 0.00285

Cl6 moved by 0.01500 -0.00004 0.00002
Cl1 -0.00048 -0.00094 -0.00012
Cl2 0.00092 -0.00088 -0.00024
Cl3 -0.00043 0.00061 0.00017
Cl4 0.00063 0.00052 0.00116
Cl5 0.00149 -0.00013 0.00063
Cl6 -0.07282 -0.06737 0.01291
Cl7 -0.00081 -0.00063 -0.00179
Cl8 -0.00299 -0.00093 -0.00224
Cl9 -0.00137 -0.00111 -0.00214
Cl10 0.00574 0.00025 0.00358
Cl11 0.00067 0.00047 -0.00036
Cl12 -0.00070 0.00187 -0.00027
Cl13 0.00136 0.00024 0.00099
Cl14 0.00198 0.00092 0.00118
Cl15 0.00265 -0.00009 0.00090
Cl16 0.00041 0.00026 -0.00095
Cl17 -0.00128 0.00090 -0.00147
Cl18 -0.00080 -0.00361 -0.00213
Cl19 -0.00002 0.00069 -0.00035
Cl20 0.00132 0.00978 -0.00170
Cl21 -0.00006 0.00010 -0.00019
Cl22 0.00125 -0.00062 0.00128
Cl23 0.00301 0.00020 0.00110
Cl24 0.00037 0.00008 -0.00010
Cl25 -0.00225 -0.00038 -0.00382
Cl26 -0.00149 0.00068 -0.00107
Cl27 -0.00179 0.00075 0.00068
K1 0.00011 0.00058 -0.00003
K2 0.00033 -0.00083 -0.00045
K3 0.00089 -0.00006 -0.00013
K4 -0.00099 -0.00097 0.00001
Cs1 -0.00156 -0.00035 0.00043
Cs2 -0.00031 -0.00089 -0.00041
Cs3 -0.00022 0.00000 0.00034
Au1 0.06206 0.06405 -0.01092
Au2 -0.00003 -0.00069 -0.00068
Hg1 0.00367 -0.00188 -0.00096
Hg2 0.00022 0.00005 0.00009
Hg3 -0.00131 0.00169 0.00046
Hg4 -0.00080 -0.00133 -0.00059
Hg5 0.00113 0.00049 0.00212
Hg6 0.00066 0.00149 0.00241
Hg7 -0.00007 -0.00090 0.00056
Hg8 -0.00048 -0.00124 0.00041
Hg9 0.00220 -0.00086 0.00171

Cl6 moved by -0.01500 0.00004 -0.00002
Cl1 -0.00056 -0.00042 0.00018
Cl2 0.00005 -0.00113 0.00061
Cl3 -0.00057 0.00050 0.00023
Cl4 0.00089 0.00052 0.00158
Cl5 0.00158 -0.00007 0.00069
Cl6 0.07475 0.07248 -0.01503
Cl7 -0.00082 -0.00063 -0.00156
Cl8 -0.00027 0.00003 -0.00105
Cl9 -0.00135 -0.00093 -0.00199
Cl10 -0.00202 0.00263 -0.00149
Cl11 0.00077 0.00053 -0.00009
Cl12 0.00036 -0.00138 0.00112
Cl13 0.00159 -0.00017 0.00018
Cl14 0.00418 0.00125 -0.00045
Cl15 0.00179 -0.00030 0.00036
Cl16 -0.00406 -0.00097 0.00102
Cl17 -0.00135 0.00093 -0.00110
Cl18 -0.00143 0.00322 -0.00080
Cl19 -0.00031 0.00048 0.00001
Cl20 -0.00025 -0.01074 0.00176
Cl21 -0.00064 -0.00071 0.00056
Cl22 0.00045 -0.00057 0.00128
Cl23 -0.00080 0.00013 -0.00023
Cl24 0.00003 -0.00005 0.00069
Cl25 -0.00136 -0.00001 0.00234
Cl26 -0.00217 0.00045 -0.00122
Cl27 -0.00171 0.00073 0.00114
K1 0.00007 0.00066 -0.00074
K2 -0.00010 -0.00089 -0.00079
K3 -0.00033 -0.00061 0.00039
K4 -0.00111 -0.00085 0.00056
Cs1 0.00035 -0.00082 0.00155
Cs2 0.00167 0.00020 0.00008
Cs3 -0.00035 -0.00010 0.00001
Au1 -0.06567 -0.06682 0.01052
Au2 0.00013 -0.00041 -0.00074
Hg1 -0.00318 0.00310 0.00108
Hg2 0.00054 0.00006 -0.00050
Hg3 -0.00021 0.00181 -0.00104
Hg4 0.00046 -0.00129 -0.00100
Hg5 0.00060 0.00074 -0.00253
Hg6 0.00080 0.00134 0.00191
Hg7 0.00045 -0.00067 -0.00021
Hg8 -0.00016 -0.00019 0.00153
Hg9 -0.00071 -0.00107 0.00119

Cl6 moved by -0.00064 0.01499 0.00002
Cl1 -0.00071 -0.00085 0.00048
Cl2 0.00061 -0.00105 -0.00006
Cl3 -0.00047 0.00060 0.00017
Cl4 0.00060 0.00054 0.00103
Cl5 0.00150 -0.00008 0.00045
Cl6 -0.06447 -0.11581 0.01827
Cl7 -0.00083 -0.00066 -0.00176
Cl8 -0.00057 0.00407 0.00083
Cl9 -0.00138 -0.00110 -0.00204
Cl10 -0.00223 0.00188 -0.00131
Cl11 0.00074 0.00055 -0.00019
Cl12 0.00076 0.00555 -0.00279
Cl13 0.00167 0.00069 0.00127
Cl14 0.00306 0.00045 0.00067
Cl15 0.00252 -0.00024 0.00084
Cl16 -0.00166 -0.00059 -0.00041
Cl17 -0.00126 0.00087 -0.00130
Cl18 -0.00558 0.00540 -0.00020
Cl19 -0.00008 0.00075 -0.00028
Cl20 0.01016 0.00692 -0.00193
Cl21 -0.00068 -0.00026 0.00058
Cl22 0.00128 -0.00036 0.00115
Cl23 0.00196 -0.00015 0.00071
Cl24 0.00026 0.00002 0.00009
Cl25 -0.00212 -0.00146 -0.00256
Cl26 -0.00161 0.00080 -0.00110
Cl27 -0.00186 0.00081 0.00077
K1 0.00008 0.00063 -0.00016
K2 0.00034 -0.00075 -0.00121
K3 -0.00032 0.00109 -0.00066
K4 -0.00107 -0.00115 0.00075
Cs1 -0.00080 0.00007 0.00024
Cs2 0.00021 -0.00130 -0.00046
Cs3 -0.00025 -0.00003 0.00016
Au1 0.06063 0.09578 -0.01492
Au2 0.00004 -0.00059 -0.00069
Hg1 0.00115 -0.00136 -0.00019
Hg2 0.00038 0.00007 0.00004
Hg3 -0.00097 0.00146 0.00053
Hg4 -0.00047 -0.00126 -0.00091
Hg5 0.00089 0.00178 0.00116
Hg6 0.00072 0.00137 0.00215
Hg7 -0.00024 -0.00120 0.00082
Hg8 -0.00022 0.00012 0.00098
Hg9 0.00030 -0.00203 0.00098

Cl6 moved by 0.00064 -0.01499 -0.00002
Cl1 -0.00033 -0.00050 -0.00042
Cl2 0.00035 -0.00096 0.00042
Cl3 -0.00054 0.00052 0.00022
Cl4 0.00091 0.00049 0.00169
Cl5 0.00158 -0.00011 0.00087
Cl6 0.06962 0.12238 -0.02082
Cl7 -0.00081 -0.00060 -0.00159
Cl8 -0.00264 -0.00481 -0.00402
Cl9 -0.00134 -0.00094 -0.00209
Cl10 0.00592 0.00095 0.00338
Cl11 0.00069 0.00045 -0.00027
Cl12 -0.00106 -0.00491 0.00350
Cl13 0.00127 -0.00062 -0.00011
Cl14 0.00311 0.00172 0.00008
Cl15 0.00192 -0.00015 0.00042
Cl16 -0.00204 -0.00015 0.00051
Cl17 -0.00137 0.00096 -0.00127
Cl18 0.00347 -0.00585 -0.00273
Cl19 -0.00025 0.00042 -0.00006
Cl20 -0.00941 -0.00779 0.00204
Cl21 -0.00003 -0.00037 -0.00021
Cl22 0.00042 -0.00083 0.00142
Cl23 0.00021 0.00047 0.00014
Cl24 0.00015 0.00001 0.00050
Cl25 -0.00149 0.00107 0.00106
Cl26 -0.00205 0.00033 -0.00118
Cl27 -0.00164 0.00067 0.00106
K1 0.00010 0.00062 -0.00061
K2 -0.00011 -0.00096 -0.00005
K3 0.00090 -0.00178 0.00096
K4 -0.00103 -0.00066 -0.00018
Cs1 -0.00040 -0.00125 0.00173
Cs2 0.00116 0.00063 0.00012
Cs3 -0.00031 -0.00009 0.00020
Au1 -0.06724 -0.10018 0.01501
Au2 0.00007 -0.00051 -0.00072
Hg1 -0.00072 0.00258 0.00030
Hg2 0.00038 0.00004 -0.00045
Hg3 -0.00054 0.00204 -0.00112
Hg4 0.00014 -0.00135 -0.00069
Hg5 0.00083 -0.00053 -0.00160
Hg6 0.00074 0.00145 0.00218
Hg7 0.00061 -0.00038 -0.00045
Hg8 -0.00040 -0.00153 0.00095
Hg9 0.00119 0.00002 0.00187

Cl6 moved by -0.00188 -0.00301 0.01457
Cl1 -0.00059 -0.00010 0.00002
Cl2 -0.00001 -0.00136 0.00103
Cl3 -0.00063 0.00044 0.00042
Cl4 0.00088 0.00051 0.00173
Cl5 0.00172 -0.00013 0.00136
Cl6 0.03747 0.05423 -0.03128
Cl7 -0.00060 -0.00060 -0.00112
Cl8 -0.00127 -0.00027 -0.00206
Cl9 -0.00118 -0.00073 -0.00163
Cl10 0.00267 0.00072 0.00039
Cl11 0.00084 0.00063 0.00020
Cl12 -0.00047 -0.00344 0.00163
Cl13 0.00154 -0.00007 0.00016
Cl14 0.00701 0.00160 0.00501
Cl15 0.00255 -0.00007 0.00088
Cl16 -0.00515 -0.00127 0.00087
Cl17 -0.00133 0.00106 -0.00092
Cl18 -0.00072 -0.00016 -0.00272
Cl19 -0.00041 0.00071 0.00045
Cl20 -0.00361 -0.00604 -0.00598
Cl21 -0.00046 0.00011 0.00006
Cl22 0.00083 -0.00079 0.00130
Cl23 0.00053 0.00026 0.00006
Cl24 -0.00024 -0.00020 0.00131
Cl25 -0.00420 -0.00039 0.00535
Cl26 -0.00204 0.00041 -0.00119
Cl27 -0.00173 0.00067 0.00119
K1 0.00007 0.00077 -0.00136
K2 0.00006 -0.00135 -0.00105
K3 0.00058 -0.00096 0.00181
K4 -0.00121 -0.00040 0.00004
Cs1 -0.00041 -0.00112 0.00190
Cs2 0.00102 -0.00003 0.00074
Cs3 -0.00032 -0.00037 -0.00059
Au1 -0.03361 -0.04420 0.01945
Au2 0.00021 -0.00020 -0.00074
Hg1 -0.00060 0.00128 0.00195
Hg2 0.00026 0.00000 -0.00131
Hg3 -0.00057 0.00192 -0.00087
Hg4 -0.00034 -0.00157 -0.00147
Hg5 0.00115 0.00115 -0.00061
Hg6 0.00075 0.00111 0.00131
Hg7 0.00048 -0.00068 -0.00041
Hg8 0.00083 -0.00061 0.00184
Hg9 0.00029 -0.00047 0.00285

Cl6 moved by 0.00188 0.00301 -0.01457
Cl1 -0.00044 -0.00127 0.00005
Cl2 0.00097 -0.00065 -0.00067
Cl3 -0.00038 0.00068 -0.00002
Cl4 0.00064 0.00052 0.00100
Cl5 0.00136 -0.00007 -0.00004
Cl6 -0.03664 -0.05169 0.03049
Cl7 -0.00103 -0.00066 -0.00224
Cl8 -0.00198 -0.00065 -0.00123
Cl9 -0.00154 -0.00131 -0.00250
Cl10 0.00116 0.00212 0.00179
Cl11 0.00060 0.00037 -0.00066
Cl12 0.00015 0.00404 -0.00083
Cl13 0.00141 0.00014 0.00102
Cl14 -0.00101 0.00055 -0.00445
Cl15 0.00188 -0.00032 0.00037
Cl16 0.00158 0.00057 -0.00081
Cl17 -0.00130 0.00078 -0.00166
Cl18 -0.00153 -0.00013 -0.00018
Cl19 0.00009 0.00046 -0.00080
Cl20 0.00464 0.00528 0.00592
Cl21 -0.00024 -0.00071 0.00029
Cl22 0.00087 -0.00040 0.00126
Cl23 0.00165 0.00006 0.00079
Cl24 0.00065 0.00023 -0.00074
Cl25 0.00050 -0.00003 -0.00664
Cl26 -0.00162 0.00073 -0.00109
Cl27 -0.00177 0.00082 0.00063
K1 0.00011 0.00047 0.00060
K2 0.00016 -0.00036 -0.00019
K3 0.00003 0.00022 -0.00146
K4 -0.00088 -0.00143 0.00053
Cs1 -0.00079 -0.00005 0.00006
Cs2 0.00033 -0.00067 -0.00109
Cs3 -0.00025 0.00027 0.00096
Au1 0.03106 0.04392 -0.02086
Au2 -0.00012 -0.00091 -0.00067
Hg1 0.00112 -0.00019 -0.00188
Hg2 0.00050 0.00011 0.00091
Hg3 -0.00094 0.00159 0.00031
Hg4 0.00002 -0.00105 -0.00011
Hg5 0.00065 0.00007 -0.00005
Hg6 0.00071 0.00172 0.00302
Hg7 -0.00011 -0.00089 0.00076
Hg8 -0.00143 -0.00083 0.00011
Hg9 0.00118 -0.00145 0.00003

Cl7 moved by 0.01500 -0.00004 0.00002
Cl1 -0.00007 -0.00048 0.00013
Cl2 -0.00284 -0.00257 0.00509
Cl3 0.00092 -0.00385 -0.00070
Cl4 0.00651 0.00291 0.00440
Cl5 -0.00629 0.00060 -0.00131
Cl6 0.00014 0.00084 -0.00051
Cl7 -0.11002 -0.01780 -0.05204
Cl8 -0.00157 -0.00043 -0.00154
Cl9 0.00095 0.00339 -0.00562
Cl10 0.00187 0.00146 0.00127
Cl11 0.00144 0.00051 -0.00012
Cl12 -0.00014 0.00042 0.00078
Cl13 0.00142 -0.00002 0.00081
Cl14 0.00407 0.00043 0.00237
Cl15 0.00266 0.00003 0.00114
Cl16 -0.00155 -0.00027 0.00002
Cl17 -0.00270 0.00149 -0.00213
Cl18 -0.00101 -0.00012 -0.00133
Cl19 -0.00129 0.00780 0.00255
Cl20 0.00047 -0.00033 0.00004
Cl21 -0.00051 -0.00054 0.00020
Cl22 0.00085 -0.00056 0.00153
Cl23 0.00129 0.00008 0.00095
Cl24 0.00231 0.00097 0.00018
Cl25 -0.00227 -0.00018 -0.00117
Cl26 -0.00213 0.00029 -0.00173
Cl27 -0.00186 -0.00002 -0.00064
K1 0.00816 0.00383 -0.00569
K2 -0.00021 -0.00076 -0.00059
K3 0.00015 -0.00035 -0.00021
K4 0.00057 -0.00297 -0.00255
Cs1 -0.00047 -0.00051 0.00101
Cs2 0.00063 -0.00033 -0.00033
Cs3 0.00029 -0.00036 0.00053
Au1 -0.00098 0.00030 -0.00049
Au2 0.00512 -0.00432 -0.00413
Hg1 0.00032 0.00049 -0.00025
Hg2 0.09621 0.01025 0.05829
Hg3 0.00086 0.00185 -0.00018
Hg4 0.00119 -0.00215 -0.00120
Hg5 -0.00059 0.00038 -0.00056
Hg6 -0.00072 0.00179 0.00243
Hg7 -0.00220 0.00016 -0.00009
Hg8 0.00051 -0.00038 0.00027
Hg9 0.00056 -0.00097 0.00111

Cl7 moved by -0.01500 0.00004 -0.00002
Cl1 -0.00096 -0.00087 -0.00007
Cl2 0.00380 0.00055 -0.00468
Cl3 -0.00193 0.00506 0.00110
Cl4 -0.00492 -0.00180 -0.00160
Cl5 0.00928 -0.00083 0.00244
Cl6 0.00013 0.00086 -0.00095
Cl7 0.11263 0.01722 0.05306
Cl8 -0.00167 -0.00046 -0.00174
Cl9 -0.00369 -0.00551 0.00156
Cl10 0.00193 0.00138 0.00088
Cl11 0.00001 0.00049 -0.00033
Cl12 -0.00019 0.00008 0.00006
Cl13 0.00153 0.00007 0.00035
Cl14 0.00207 0.00173 -0.00163
Cl15 0.00178 -0.00042 0.00012
Cl16 -0.00212 -0.00046 0.00007
Cl17 0.00006 0.00034 -0.00045
Cl18 -0.00121 -0.00019 -0.00158
Cl19 0.00097 -0.00664 -0.00289
Cl20 0.00062 -0.00035 -0.00003
Cl21 -0.00020 -0.00007 0.00016
Cl22 0.00085 -0.00063 0.00103
Cl23 0.00089 0.00025 -0.00009
Cl24 -0.00187 -0.00093 0.00041
Cl25 -0.00137 -0.00020 -0.00032
Cl26 -0.00152 0.00084 -0.00055
Cl27 -0.00165 0.00149 0.00244
K1 -0.00750 -0.00237 0.00458
K2 0.00044 -0.00095 -0.00065
K3 0.00037 -0.00031 0.00044
K4 -0.00263 0.00115 0.00311
Cs1 -0.00072 -0.00066 0.00097
Cs2 0.00073 -0.00036 -0.00001
Cs3 -0.00085 0.00023 -0.00016
Au1 -0.00105 0.00017 -0.00046
Au2 -0.00509 0.00322 0.00275
Hg1 0.00021 0.00060 0.00034
Hg2 -0.10013 -0.01105 -0.06274
Hg3 -0.00235 0.00164 -0.00040
Hg4 -0.00152 -0.00047 -0.00040
Hg5 0.00230 0.00085 0.00010
Hg6 0.00215 0.00103 0.00190
Hg7 0.00257 -0.00172 0.00041
Hg8 -0.00108 -0.00106 0.00163
Hg9 0.00091 -0.00094 0.00179

Cl7 moved by -0.00064 0.01499 0.00002
Cl1 -0.00047 -0.00035 -0.00024
Cl2 0.00069 -0.00150 -0.00160
Cl3 -0.00414 0.00511 0.00073
Cl4 0.00288 0.00219 0.00279
Cl5 -0.00041 -0.00307 -0.00064
Cl6 0.00013 0.00082 -0.00071
Cl7 -0.01394 -0.02806 -0.00751
Cl8 -0.00160 -0.00041 -0.00153
Cl9 0.00272 0.00361 -0.00542
Cl10 0.00193 0.00141 0.00129
Cl11 0.00050 0.00079 -0.00027
Cl12 -0.00026 0.00025 0.00066
Cl13 0.00157 0.00017 0.00054
Cl14 0.00290 0.00105 -0.00001
Cl15 0.00258 0.00018 0.00103
Cl16 -0.00182 -0.00042 0.00009
Cl17 -0.00176 0.00210 -0.00191
Cl18 -0.00109 -0.00014 -0.00144
Cl19 0.00043 0.00749 0.00279
Cl20 0.00051 -0.00036 0.00005
Cl21 -0.00043 -0.00015 0.00029
Cl22 0.00095 -0.00071 0.00150
Cl23 0.00103 0.00019 0.00032
Cl24 0.00019 -0.00033 0.00033
Cl25 -0.00171 -0.00017 -0.00076
Cl26 -0.00181 0.00069 -0.00090
Cl27 -0.00226 0.00101 0.00162
K1 0.00352 0.00168 -0.00237
K2 0.00004 -0.00098 -0.00067
K3 0.00028 -0.00035 0.00015
K4 -0.00200 0.00087 0.00327
Cs1 -0.00060 -0.00062 0.00117
Cs2 0.00069 -0.00037 -0.00033
Cs3 -0.00181 0.00530 -0.00047
Au1 -0.00100 0.00028 -0.00046
Au2 -0.00032 0.00004 -0.00043
Hg1 0.00022 0.00045 -0.00019
Hg2 0.01220 0.00532 0.00763
Hg3 -0.00066 0.00212 -0.00139
Hg4 0.00066 -0.00318 -0.00081
Hg5 0.00086 0.00076 -0.00034
Hg6 0.00001 0.00024 0.00199
Hg7 0.00027 -0.00098 -0.00037
Hg8 -0.00039 -0.00091 0.00110
Hg9 0.00069 -0.00108 0.00147

Cl7 moved by 0.00064 -0.01499 -0.00002
Cl1 -0.00057 -0.00101 0.00031
Cl2 0.00025 -0.00055 0.00204
Cl3 0.00302 -0.00388 -0.00032
Cl4 -0.00131 -0.00112 -0.00002
Cl5 0.00336 0.00290 0.00189
Cl6 0.00014 0.00088 -0.00075
Cl7 0.01182 0.02697 0.00349
Cl8 -0.00165 -0.00048 -0.00175
Cl9 -0.00554 -0.00572 0.00138
Cl10 0.00187 0.00143 0.00086
Cl11 0.00093 0.00020 -0.00019
Cl12 -0.00007 0.00025 0.00018
Cl13 0.00138 -0.00011 0.00062
Cl14 0.00325 0.00112 0.00074
Cl15 0.00186 -0.00057 0.00023
Cl16 -0.00186 -0.00031 0.00001
Cl17 -0.00086 -0.00023 -0.00068
Cl18 -0.00113 -0.00018 -0.00147
Cl19 -0.00080 -0.00635 -0.00317
Cl20 0.00058 -0.00032 -0.00004
Cl21 -0.00028 -0.00046 0.00007
Cl22 0.00075 -0.00048 0.00106
Cl23 0.00114 0.00014 0.00053
Cl24 0.00022 0.00036 0.00025
Cl25 -0.00192 -0.00022 -0.00072
Cl26 -0.00185 0.00043 -0.00138
Cl27 -0.00124 0.00047 0.00019
K1 -0.00334 -0.00048 0.00161
K2 0.00019 -0.00074 -0.00057
K3 0.00024 -0.00030 0.00007
K4 -0.00011 -0.00268 -0.00260
Cs1 -0.00059 -0.00056 0.00081
Cs2 0.00066 -0.00032 0.00000
Cs3 0.00138 -0.00574 0.00090
Au1 -0.00104 0.00019 -0.00048
Au2 0.00046 -0.00116 -0.00101
Hg1 0.00031 0.00064 0.00028
Hg2 -0.01079 -0.00504 -0.00762
Hg3 -0.00085 0.00138 0.00081
Hg4 -0.00098 0.00057 -0.00076
Hg5 0.00085 0.00046 -0.00010
Hg6 0.00144 0.00258 0.00234
Hg7 0.00010 -0.00059 0.00072
Hg8 -0.00018 -0.00052 0.00079
Hg9 0.00077 -0.00083 0.00143

Cl7 moved by -0.00188 -0.00301 0.01457
Cl1 -0.00071 -0.00068 0.00042
Cl2 -0.00183 -0.00465 0.01162
Cl3 -0.00050 0.00071 -0.00094
Cl4 0.00270 0.00141 0.00234
Cl5 -0.00209 0.00089 -0.00456
Cl6 0.00002 0.00077 -0.00024
Cl7 -0.03371 -0.00009 -0.06289
Cl8 -0.00157 -0.00038 -0.00125
Cl9 -0.00622 -0.00719 -0.00031
Cl10 0.00201 0.00147 0.00178
Cl11 0.00062 0.00041 -0.00105
Cl12 -0.00028 0.00040 0.00108
Cl13 0.00172 0.00027 0.00109
Cl14 0.00458 0.00026 0.00282
Cl15 0.00272 -0.00024 0.00092
Cl16 -0.00176 -0.00031 0.00022
Cl17 -0.00211 0.00038 -0.00172
Cl18 -0.00101 -0.00007 -0.00103
Cl19 0.00060 0.00539 -0.00009
Cl20 0.00041 -0.00032 0.00036
Cl21 -0.00057 -0.00047 0.00064
Cl22 0.00118 -0.00034 0.00167
Cl23 0.00161 0.00002 0.00186
Cl24 0.00057 0.00022 0.00002
Cl25 -0.00251 -0.00026 -0.00049
Cl26 -0.00203 0.00050 -0.00108
Cl27 -0.00236 0.00140 0.00144
K1 -0.00852 -0.00272 0.00648
K2 0.00024 -0.00082 -0.00051
K3 -0.00020 -0.00049 -0.00036
K4 -0.00210 0.00167 0.00486
Cs1 -0.00051 -0.00060 0.00013
Cs2 0.00059 -0.00029 -0.00085
Cs3 0.00008 -0.00106 0.00145
Au1 -0.00096 0.00044 -0.00046
Au2 0.00093 -0.00129 -0.00146
Hg1 0.00031 0.00037 -0.00102
Hg2 0.04931 0.00479 0.03807
Hg3 -0.00072 0.00044 -0.00123
Hg4 -0.00024 -0.00062 -0.00064
Hg5 -0.00003 0.00028 -0.00065
Hg6 0.00112 0.00182 0.00491
Hg7 -0.00032 -0.00044 -0.00040
Hg8 0.00100 0.00008 -0.00138
Hg9 0.00052 -0.00107 0.00042

Cl7 moved by 0.00188 0.00301 -0.01457
Cl1 -0.00033 -0.00069 -0.00036
Cl2 0.00277 0.00269 -0.01146
Cl3 -0.00049 0.00039 0.00133
Cl4 -0.00117 -0.00037 0.00040
Cl5 0.00502 -0.00111 0.00588
Cl6 0.00025 0.00093 -0.00122
Cl7 0.03313 -0.00102 0.05970
Cl8 -0.00168 -0.00051 -0.00202
Cl9 0.00338 0.00499 -0.00379
Cl10 0.00179 0.00137 0.00037
Cl11 0.00082 0.00058 0.00059
Cl12 -0.00005 0.00010 -0.00024
Cl13 0.00123 -0.00021 0.00007
Cl14 0.00162 0.00188 -0.00201
Cl15 0.00173 -0.00014 0.00035
Cl16 -0.00192 -0.00042 -0.00013
Cl17 -0.00051 0.00147 -0.00087
Cl18 -0.00121 -0.00025 -0.00188
Cl19 -0.00093 -0.00417 -0.00022
Cl20 0.00068 -0.00036 -0.00035
Cl21 -0.00014 -0.00014 -0.00027
Cl22 0.00052 -0.00085 0.00089
Cl23 0.00055 0.00031 -0.00102
Cl24 -0.00016 -0.00019 0.00056
Cl25 -0.00111 -0.00012 -0.00098
Cl26 -0.00164 0.00063 -0.00121
Cl27 -0.00113 0.00008 0.00037
K1 0.00905 0.00407 -0.00735
K2 -0.00001 -0.00090 -0.00074
K3 0.00073 -0.00016 0.00058
K4 -0.00005 -0.00330 -0.00403
Cs1 -0.00068 -0.00058 0.00185
Cs2 0.00076 -0.00040 0.00051
Cs3 -0.00064 0.00095 -0.00109
Au1 -0.00107 0.00004 -0.00049
Au2 -0.00080 0.00016 0.00002
Hg1 0.00021 0.00071 0.00110
Hg2 -0.04974 -0.00497 -0.03870
Hg3 -0.00079 0.00307 0.00064
Hg4 -0.00009 -0.00201 -0.00096
Hg5 0.00173 0.00094 0.00022
Hg6 0.00033 0.00100 -0.00054
Hg7 0.00068 -0.00112 0.00075
Hg8 -0.00159 -0.00153 0.00329
Hg9 0.00093 -0.00084 0.00248

Cl8 moved by 0.01500 -0.00004 0.00002
Cl1 -0.00050 -0.00068 -0.00011
Cl2 0.00069 -0.00075 0.00010
Cl3 -0.00049 0.00056 0.00025
Cl4 0.00080 0.00051 0.00154
Cl5 0.00175 -0.00003 0.00092
Cl6 -0.00123 0.00183 -0.00034
Cl7 -0.00077 -0.00060 -0.00160
Cl8 -0.10226 -0.04789 -0.05587
Cl9 -0.00131 -0.00099 -0.00196
Cl10 -0.00292 0.00056 0.00005
Cl11 0.00069 0.00046 -0.00017
Cl12 -0.00236 -0.00013 0.00218
Cl13 0.00141 -0.00003 0.00065
Cl14 0.00293 0.00110 0.00040
Cl15 0.00435 -0.00054 0.00186
Cl16 -0.00167 -0.00036 -0.00006
Cl17 -0.00148 0.00104 -0.00165
Cl18 -0.00004 0.00308 -0.00457
Cl19 -0.00018 0.00056 0.00007
Cl20 0.00551 -0.00625 0.00064
Cl21 0.00636 0.00181 -0.00510
Cl22 0.00623 0.00061 0.00361
Cl23 0.00180 0.00006 0.00059
Cl24 0.00016 0.00002 0.00038
Cl25 -0.00224 -0.00011 -0.00104
Cl26 -0.00194 0.00054 -0.00126
Cl27 -0.00178 0.00062 0.00094
K1 0.00014 0.00053 -0.00043
K2 0.00199 0.00208 -0.00679
K3 0.00000 -0.00120 0.00008
K4 -0.00103 -0.00082 -0.00005
Cs1 -0.00098 -0.00070 0.00083
Cs2 0.00707 -0.00243 -0.00341
Cs3 -0.00029 -0.00002 0.00009
Au1 -0.00016 0.00064 -0.00063
Au2 0.00004 -0.00053 -0.00071
Hg1 0.08156 0.04808 0.06610
Hg2 0.00012 -0.00001 -0.00045
Hg3 -0.00184 0.00275 -0.00035
Hg4 -0.00185 -0.00204 -0.00002
Hg5 0.00104 0.00047 -0.00027
Hg6 0.00072 0.00140 0.00198
Hg7 0.00043 -0.00061 -0.00009
Hg8 -0.00034 -0.00172 0.00124
Hg9 0.00187 -0.00090 0.00245

Cl8 moved by -0.01500 0.00004 -0.00002
Cl1 -0.00053 -0.00069 0.00017
Cl2 0.00027 -0.00126 0.00027
Cl3 -0.00052 0.00055 0.00015
Cl4 0.00072 0.00052 0.00120
Cl5 0.00133 -0.00017 0.00040
Cl6 0.00148 -0.00011 -0.00112
Cl7 -0.00087 -0.00066 -0.00175
Cl8 0.10118 0.04948 0.05629
Cl9 -0.00141 -0.00105 -0.00217
Cl10 0.00667 0.00214 0.00191
Cl11 0.00075 0.00053 -0.00029
Cl12 0.00201 0.00062 -0.00130
Cl13 0.00154 0.00009 0.00052
Cl14 0.00323 0.00107 0.00032
Cl15 0.00011 0.00014 -0.00058
Cl16 -0.00202 -0.00037 0.00015
Cl17 -0.00114 0.00080 -0.00092
Cl18 -0.00219 -0.00335 0.00161
Cl19 -0.00016 0.00061 -0.00040
Cl20 -0.00451 0.00568 -0.00067
Cl21 -0.00714 -0.00246 0.00551
Cl22 -0.00434 -0.00174 -0.00096
Cl23 0.00037 0.00027 0.00026
Cl24 0.00025 0.00001 0.00020
Cl25 -0.00137 -0.00028 -0.00043
Cl26 -0.00173 0.00059 -0.00102
Cl27 -0.00170 0.00086 0.00088
K1 0.00004 0.00071 -0.00034
K2 -0.00168 -0.00380 0.00554
K3 0.00054 0.00054 0.00014
K4 -0.00108 -0.00100 0.00063
Cs1 -0.00021 -0.00047 0.00116
Cs2 -0.00534 0.00160 0.00289
Cs3 -0.00028 -0.00009 0.00027
Au1 -0.00189 -0.00016 -0.00032
Au2 0.00006 -0.00057 -0.00071
Hg1 -0.08359 -0.04939 -0.06940
Hg2 0.00064 0.00012 0.00003
Hg3 0.00031 0.00076 -0.00025
Hg4 0.00151 -0.00058 -0.00158
Hg5 0.00068 0.00075 -0.00017
Hg6 0.00074 0.00143 0.00235
Hg7 -0.00004 -0.00096 0.00043
Hg8 -0.00026 0.00027 0.00067
Hg9 -0.00039 -0.00100 0.00046

Cl8 moved by -0.00064 0.01499 0.00002
Cl1 -0.00037 -0.00068 -0.00031
Cl2 0.00046 -0.00043 0.00025
Cl3 -0.00050 0.00057 0.00021
Cl4 0.00086 0.00049 0.00165
Cl5 0.00171 -0.00006 0.00083
Cl6 -0.00029 0.00521 0.00029
Cl7 -0.00081 -0.00059 -0.00161
Cl8 -0.04559 -0.04454 -0.03272
Cl9 -0.00134 -0.00098 -0.00205
Cl10 0.00068 -0.00333 0.00029
Cl11 0.00064 0.00040 -0.00029
Cl12 -0.00162 -0.00076 0.00314
Cl13 0.00153 -0.00011 0.00047
Cl14 0.00316 0.00117 0.00046
Cl15 0.00159 -0.00002 -0.00004
Cl16 -0.00175 -0.00025 0.00011
Cl17 -0.00140 0.00093 -0.00143
Cl18 0.00160 0.00381 -0.00553
Cl19 -0.00027 0.00031 0.00005
Cl20 -0.00288 0.00186 -0.00136
Cl21 0.00260 -0.00028 -0.00232
Cl22 0.00346 -0.00040 0.00255
Cl23 0.00108 0.00039 0.00043
Cl24 0.00018 0.00005 0.00040
Cl25 -0.00166 0.00013 -0.00077
Cl26 -0.00196 0.00043 -0.00112
Cl27 -0.00195 0.00070 0.00126
K1 0.00010 0.00043 -0.00047
K2 0.00267 0.00199 -0.00804
K3 -0.00003 -0.00147 0.00000
K4 -0.00105 -0.00084 0.00006
Cs1 -0.00065 -0.00079 0.00131
Cs2 -0.00330 0.00117 0.00203
Cs3 -0.00029 0.00000 0.00011
Au1 -0.00207 -0.00096 0.00016
Au2 0.00003 -0.00056 -0.00071
Hg1 0.04547 0.03687 0.03948
Hg2 0.00022 -0.00001 -0.00044
Hg3 -0.00079 0.00242 -0.00099
Hg4 -0.00023 -0.00126 -0.00036
Hg5 0.00093 0.00032 -0.00061
Hg6 0.00078 0.00149 0.00209
Hg7 0.00046 -0.00048 -0.00026
Hg8 -0.00057 -0.00171 0.00080
Hg9 0.00118 -0.00063 0.00300

Cl8 moved by 0.00064 -0.01499 -0.00002
Cl1 -0.00067 -0.00068 0.00036
Cl2 0.00050 -0.00157 0.00012
Cl3 -0.00051 0.00055 0.00019
Cl4 0.00066 0.00054 0.00109
Cl5 0.00137 -0.00014 0.00049
Cl6 0.00055 -0.00355 -0.00177
Cl7 -0.00083 -0.00066 -0.00175
Cl8 0.04327 0.04329 0.03036
Cl9 -0.00137 -0.00105 -0.00208
Cl10 0.00299 0.00618 0.00175
Cl11 0.00080 0.00059 -0.00017
Cl12 0.00127 0.00125 -0.00225
Cl13 0.00142 0.00017 0.00069
Cl14 0.00299 0.00100 0.00026
Cl15 0.00286 -0.00037 0.00131
Cl16 -0.00193 -0.00047 -0.00001
Cl17 -0.00122 0.00091 -0.00115
Cl18 -0.00373 -0.00405 0.00251
Cl19 -0.00007 0.00085 -0.00038
Cl20 0.00390 -0.00254 0.00133
Cl21 -0.00328 -0.00032 0.00265
Cl22 -0.00171 -0.00081 0.00004
Cl23 0.00110 -0.00006 0.00041
Cl24 0.00023 -0.00002 0.00019
Cl25 -0.00196 -0.00051 -0.00070
Cl26 -0.00171 0.00070 -0.00116
Cl27 -0.00155 0.00078 0.00057
K1 0.00008 0.00081 -0.00031
K2 -0.00246 -0.00363 0.00686
K3 0.00055 0.00080 0.00022
K4 -0.00105 -0.00098 0.00051
Cs1 -0.00054 -0.00038 0.00068
Cs2 0.00469 -0.00183 -0.00237
Cs3 -0.00027 -0.00010 0.00025
Au1 0.00003 0.00143 -0.00111
Au2 0.00008 -0.00055 -0.00071
Hg1 -0.04582 -0.03560 -0.04014
Hg2 0.00053 0.00012 0.00002
Hg3 -0.00073 0.00110 0.00040
Hg4 -0.00010 -0.00136 -0.00122
Hg5 0.00078 0.00089 0.00017
Hg6 0.00068 0.00134 0.00223
Hg7 -0.00007 -0.00108 0.00059
Hg8 -0.00001 0.00025 0.00111
Hg9 0.00028 -0.00126 -0.00007

Cl8 moved by -0.00188 -0.00301 0.01457
Cl1 -0.00082 -0.00074 0.00070
Cl2 0.00053 -0.00091 0.00016
Cl3 -0.00060 0.00041 0.00057
Cl4 0.00114 0.00050 0.00256
Cl5 0.00179 -0.00002 0.00111
Cl6 -0.00017 0.00219 -0.00100
Cl7 -0.00073 -0.00053 -0.00128
Cl8 -0.03281 -0.01731 -0.07635
Cl9 -0.00124 -0.00089 -0.00160
Cl10 0.00113 0.00179 -0.00366
Cl11 0.00116 0.00074 0.00086
Cl12 -0.00424 0.00059 0.00902
Cl13 0.00165 -0.00020 0.00075
Cl14 0.00332 0.00129 0.00059
Cl15 0.00379 -0.00065 0.00165
Cl16 -0.00192 -0.00015 0.00014
Cl17 -0.00151 0.00087 -0.00096
Cl18 -0.00425 -0.00437 0.00076
Cl19 -0.00044 0.00083 0.00053
Cl20 0.00290 -0.00261 -0.00117
Cl21 -0.00186 -0.00141 -0.00098
Cl22 0.00290 -0.00026 0.00195
Cl23 0.00099 0.00006 -0.00027
Cl24 0.00007 0.00005 0.00070
Cl25 -0.00229 -0.00079 -0.00145
Cl26 -0.00227 0.00050 -0.00087
Cl27 -0.00230 0.00106 0.00130
K1 0.00005 0.00055 -0.00100
K2 -0.00547 -0.00839 0.01769
K3 0.00004 -0.00087 0.00081
K4 -0.00131 -0.00100 -0.00041
Cs1 -0.00057 -0.00059 0.00093
Cs2 -0.00391 0.00147 0.00332
Cs3 -0.00032 -0.00004 -0.00065
Au1 -0.00108 0.00008 -0.00044
Au2 0.00010 -0.00038 -0.00071
Hg1 0.04623 0.02822 0.04765
Hg2 0.00024 -0.00021 -0.00108
Hg3 -0.00039 0.00174 -0.00044
Hg4 -0.00078 -0.00166 -0.00142
Hg5 0.00098 -0.00040 -0.00081
Hg6 0.00058 0.00108 0.00101
Hg7 0.00112 -0.00023 -0.00197
Hg8 0.00013 0.00010 0.00255
Hg9 0.00050 0.00049 0.00120

Cl8 moved by 0.00188 0.00301 -0.01457
Cl1 -0.00022 -0.00062 -0.00063
Cl2 0.00044 -0.00110 0.00020
Cl3 -0.00040 0.00070 -0.00017
Cl4 0.00038 0.00054 0.00018
Cl5 0.00129 -0.00018 0.00021
Cl6 0.00043 -0.00046 -0.00046
Cl7 -0.00090 -0.00073 -0.00207
Cl8 0.03085 0.01771 0.07229
Cl9 -0.00147 -0.00114 -0.00252
Cl10 0.00253 0.00095 0.00578
Cl11 0.00028 0.00026 -0.00130
Cl12 0.00393 -0.00012 -0.00830
Cl13 0.00130 0.00026 0.00042
Cl14 0.00284 0.00088 0.00014
Cl15 0.00067 0.00025 -0.00038
Cl16 -0.00176 -0.00057 -0.00004
Cl17 -0.00112 0.00097 -0.00162
Cl18 0.00213 0.00417 -0.00372
Cl19 0.00011 0.00034 -0.00086
Cl20 -0.00177 0.00190 0.00119
Cl21 0.00116 0.00079 0.00129
Cl22 -0.00118 -0.00093 0.00062
Cl23 0.00119 0.00026 0.00112
Cl24 0.00034 -0.00002 -0.00011
Cl25 -0.00134 0.00040 -0.00004
Cl26 -0.00139 0.00063 -0.00141
Cl27 -0.00121 0.00043 0.00052
K1 0.00013 0.00069 0.00023
K2 0.00537 0.00622 -0.01782
K3 0.00049 0.00021 -0.00057
K4 -0.00079 -0.00082 0.00097
Cs1 -0.00062 -0.00058 0.00105
Cs2 0.00536 -0.00221 -0.00364
Cs3 -0.00024 -0.00007 0.00100
Au1 -0.00096 0.00039 -0.00050
Au2 0.00000 -0.00072 -0.00071
Hg1 -0.04677 -0.02789 -0.04769
Hg2 0.00051 0.00031 0.00066
Hg3 -0.00112 0.00178 -0.00014
Hg4 0.00044 -0.00097 -0.00016
Hg5 0.00074 0.00163 0.00036
Hg6 0.00087 0.00174 0.00330
Hg7 -0.00074 -0.00134 0.00230
Hg8 -0.00072 -0.00155 -0.00062
Hg9 0.00095 -0.00239 0.00168

Cl9 moved by 0.01500 -0.00004 0.00002
Cl1 0.00556 0.00076 -0.00495
Cl2 0.00044 -0.00098 0.00011
Cl3 -0.00128 0.00158 0.00045
Cl4 0.00128 0.00042 0.00132
Cl5 0.00147 -0.00016 0.00074
Cl6 0.00012 0.00083 -0.00055
Cl7 0.00151 0.00363 -0.00547
Cl8 -0.00158 -0.00043 -0.00151
Cl9 -0.09753 -0.05836 -0.05819
Cl10 0.00203 0.00151 0.00125
Cl11 -0.00373 0.00077 0.00025
Cl12 0.00002 0.00047 0.00040
Cl13 0.00329 0.00015 0.00156
Cl14 0.00831 0.00246 0.00246
Cl15 0.00214 -0.00016 0.00071
Cl16 -0.00159 -0.00104 -0.00098
Cl17 -0.00103 0.00092 -0.00131
Cl18 -0.00143 -0.00017 -0.00195
Cl19 -0.00268 -0.00004 0.00138
Cl20 0.00058 -0.00036 0.00013
Cl21 -0.00041 -0.00024 0.00036
Cl22 0.00092 -0.00062 0.00145
Cl23 0.00110 0.00023 0.00061
Cl24 0.00400 -0.00323 0.00048
Cl25 -0.00172 -0.00014 -0.00059
Cl26 -0.00220 0.00059 -0.00144
Cl27 -0.00189 0.00067 0.00080
K1 -0.00038 0.00048 -0.00049
K2 -0.00002 -0.00079 -0.00109
K3 0.00025 -0.00029 0.00001
K4 -0.00129 -0.00179 0.00020
Cs1 -0.00054 0.00008 -0.00165
Cs2 0.00071 -0.00041 -0.00028
Cs3 0.00620 -0.00192 -0.00238
Au1 -0.00107 0.00031 -0.00045
Au2 0.00052 -0.00034 -0.00072
Hg1 0.00009 0.00045 -0.00022
Hg2 0.00166 0.00010 0.00090
Hg3 -0.00056 0.00193 -0.00060
Hg4 0.00001 -0.00148 -0.00096
Hg5 -0.00051 0.00126 0.00071
Hg6 0.08018 0.05747 0.06573
Hg7 0.00023 -0.00161 0.00059
Hg8 -0.00039 -0.00079 0.00075
Hg9 -0.00079 -0.00172 0.00243

Cl9 moved by -0.01500 0.00004 -0.00002
Cl1 -0.00667 -0.00216 0.00505
Cl2 0.00052 -0.00104 0.00026
Cl3 0.00027 -0.00045 -0.00005
Cl4 0.00024 0.00061 0.00142
Cl5 0.00161 -0.00003 0.00058
Cl6 0.00014 0.00087 -0.00091
Cl7 -0.00313 -0.00481 0.00204
Cl8 -0.00167 -0.00046 -0.00177
Cl9 0.09653 0.05911 0.05746
Cl10 0.00177 0.00133 0.00090
Cl11 0.00508 0.00005 -0.00090
Cl12 -0.00034 0.00003 0.00044
Cl13 -0.00032 -0.00010 -0.00038
Cl14 -0.00198 -0.00022 -0.00165
Cl15 0.00231 -0.00022 0.00055
Cl16 -0.00206 0.00033 0.00108
Cl17 -0.00160 0.00092 -0.00127
Cl18 -0.00079 -0.00015 -0.00096
Cl19 0.00231 0.00121 -0.00167
Cl20 0.00052 -0.00032 -0.00012
Cl21 -0.00030 -0.00037 0.00000
Cl22 0.00078 -0.00057 0.00112
Cl23 0.00107 0.00009 0.00023
Cl24 -0.00367 0.00332 0.00008
Cl25 -0.00190 -0.00025 -0.00088
Cl26 -0.00146 0.00054 -0.00085
Cl27 -0.00162 0.00081 0.00102
K1 0.00055 0.00077 -0.00028
K2 0.00024 -0.00092 -0.00014
K3 0.00027 -0.00036 0.00021
K4 -0.00080 -0.00004 0.00037
Cs1 -0.00061 -0.00124 0.00355
Cs2 0.00064 -0.00028 -0.00005
Cs3 -0.00636 0.00167 0.00258
Au1 -0.00097 0.00017 -0.00050
Au2 -0.00043 -0.00075 -0.00070
Hg1 0.00044 0.00063 0.00031
Hg2 -0.00089 0.00002 -0.00131
Hg3 -0.00094 0.00158 0.00001
Hg4 -0.00033 -0.00115 -0.00063
Hg5 0.00219 -0.00003 -0.00114
Hg6 -0.08083 -0.05732 -0.06447
Hg7 0.00014 0.00004 -0.00024
Hg8 -0.00019 -0.00065 0.00116
Hg9 0.00225 -0.00020 0.00047

Cl9 moved by -0.00064 0.01499 0.00002
Cl1 0.00230 -0.00095 -0.00261
Cl2 0.00071 -0.00082 -0.00025
Cl3 -0.00070 0.00437 0.00071
Cl4 0.00077 0.00075 0.00138
Cl5 0.00163 -0.00017 0.00054
Cl6 0.00004 0.00077 -0.00047
Cl7 0.00361 0.00410 -0.00626
Cl8 -0.00159 -0.00041 -0.00150
Cl9 -0.05523 -0.05619 -0.04661
Cl10 0.00198 0.00152 0.00121
Cl11 -0.00096 -0.00432 -0.00066
Cl12 -0.00025 0.00095 0.00054
Cl13 0.00117 0.00012 0.00010
Cl14 0.00600 0.00137 0.00124
Cl15 0.00224 -0.00010 0.00076
Cl16 -0.00313 0.00031 0.00124
Cl17 -0.00106 0.00109 -0.00113
Cl18 -0.00127 -0.00018 -0.00165
Cl19 -0.00241 -0.00093 0.00386
Cl20 0.00056 -0.00040 0.00008
Cl21 -0.00044 -0.00021 0.00040
Cl22 0.00104 -0.00067 0.00165
Cl23 0.00112 0.00015 0.00040
Cl24 -0.00159 0.00057 -0.00050
Cl25 -0.00177 -0.00013 -0.00071
Cl26 -0.00156 0.00100 -0.00136
Cl27 -0.00202 0.00056 0.00085
K1 -0.00002 0.00041 -0.00002
K2 0.00008 -0.00087 -0.00098
K3 0.00022 -0.00030 0.00011
K4 -0.00125 -0.00205 0.00013
Cs1 -0.00011 0.00020 -0.00319
Cs2 0.00068 -0.00053 -0.00039
Cs3 -0.00406 0.00151 0.00200
Au1 -0.00097 0.00035 -0.00049
Au2 -0.00079 -0.00110 -0.00011
Hg1 0.00017 0.00037 -0.00023
Hg2 0.00066 0.00032 0.00161
Hg3 -0.00041 0.00213 -0.00085
Hg4 -0.00007 -0.00175 -0.00122
Hg5 0.00063 0.00115 -0.00009
Hg6 0.05597 0.05166 0.04946
Hg7 -0.00020 -0.00169 0.00011
Hg8 -0.00035 -0.00084 0.00093
Hg9 0.00062 -0.00115 0.00198

Cl9 moved by 0.00064 -0.01499 -0.00002
Cl1 -0.00331 -0.00041 0.00264
Cl2 0.00026 -0.00119 0.00061
Cl3 -0.00031 -0.00327 -0.00032
Cl4 0.00075 0.00028 0.00135
Cl5 0.00145 -0.00002 0.00077
Cl6 0.00022 0.00093 -0.00099
Cl7 -0.00511 -0.00526 0.00278
Cl8 -0.00165 -0.00048 -0.00177
Cl9 0.05413 0.05430 0.04412
Cl10 0.00182 0.00132 0.00094
Cl11 0.00224 0.00533 0.00010
Cl12 -0.00008 -0.00044 0.00030
Cl13 0.00179 -0.00006 0.00107
Cl14 0.00020 0.00079 -0.00052
Cl15 0.00220 -0.00028 0.00050
Cl16 -0.00058 -0.00103 -0.00112
Cl17 -0.00157 0.00075 -0.00145
Cl18 -0.00096 -0.00013 -0.00127
Cl19 0.00204 0.00210 -0.00414
Cl20 0.00054 -0.00028 -0.00008
Cl21 -0.00027 -0.00040 -0.00003
Cl22 0.00066 -0.00052 0.00092
Cl23 0.00105 0.00018 0.00045
Cl24 0.00195 -0.00055 0.00107
Cl25 -0.00185 -0.00026 -0.00077
Cl26 -0.00211 0.00012 -0.00091
Cl27 -0.00149 0.00092 0.00097
K1 0.00020 0.00084 -0.00075
K2 0.00015 -0.00084 -0.00026
K3 0.00030 -0.00036 0.00011
K4 -0.00085 0.00022 0.00043
Cs1 -0.00108 -0.00132 0.00513
Cs2 0.00068 -0.00017 0.00006
Cs3 0.00353 -0.00159 -0.00165
Au1 -0.00107 0.00012 -0.00046
Au2 0.00090 0.00001 -0.00130
Hg1 0.00035 0.00071 0.00031
Hg2 0.00010 -0.00019 -0.00201
Hg3 -0.00110 0.00138 0.00027
Hg4 -0.00026 -0.00089 -0.00037
Hg5 0.00106 0.00008 -0.00034
Hg6 -0.05612 -0.04917 -0.04656
Hg7 0.00059 0.00011 0.00023
Hg8 -0.00023 -0.00061 0.00098
Hg9 0.00084 -0.00077 0.00094

Cl9 moved by -0.00188 -0.00301 0.01457
Cl1 -0.00194 -0.00168 -0.00059
Cl2 0.00003 -0.00122 0.00099
Cl3 -0.00060 0.00152 -0.00009
Cl4 0.00069 0.00039 0.00066
Cl5 0.00179 -0.00042 0.00076
Cl6 0.00007 0.00089 -0.00038
Cl7 -0.00544 -0.00554 0.00030
Cl8 -0.00153 -0.00044 -0.00121
Cl9 -0.03312 -0.02798 -0.07257
Cl10 0.00206 0.00155 0.00142
Cl11 -0.00041 0.00092 -0.00469
Cl12 -0.00013 0.00037 0.00045
Cl13 0.00236 -0.00012 0.00117
Cl14 0.00589 0.00183 0.00090
Cl15 0.00262 0.00010 0.00121
Cl16 -0.00309 0.00047 0.00082
Cl17 -0.00153 0.00112 -0.00124
Cl18 -0.00136 -0.00019 -0.00127
Cl19 -0.00493 0.00143 0.00986
Cl20 0.00072 -0.00062 0.00067
Cl21 -0.00068 -0.00003 0.00097
Cl22 0.00134 -0.00072 0.00234
Cl23 0.00123 0.00053 0.00147
Cl24 0.00194 -0.00114 -0.00056
Cl25 -0.00171 -0.00009 -0.00020
Cl26 -0.00236 0.00008 -0.00163
Cl27 -0.00223 0.00063 0.00106
K1 0.00016 0.00065 -0.00043
K2 0.00002 -0.00093 -0.00120
K3 0.00017 -0.00029 -0.00058
K4 -0.00127 -0.00147 0.00088
Cs1 -0.00208 -0.00407 0.01591
Cs2 0.00069 -0.00044 -0.00087
Cs3 -0.00429 0.00140 0.00307
Au1 -0.00111 0.00032 -0.00044
Au2 0.00007 -0.00089 -0.00064
Hg1 0.00018 0.00045 -0.00081
Hg2 0.00049 0.00150 0.00022
Hg3 0.00005 0.00231 -0.00234
Hg4 0.00013 -0.00273 -0.00182
Hg5 0.00081 0.00050 0.00064
Hg6 0.04561 0.03422 0.04547
Hg7 0.00073 -0.00018 0.00166
Hg8 -0.00040 -0.00093 -0.00039
Hg9 0.00035 -0.00107 0.00104

Cl9 moved by 0.00188 0.00301 -0.01457
Cl1 0.00091 0.00031 0.00060
Cl2 0.00093 -0.00080 -0.00061
Cl3 -0.00041 -0.00038 0.00049
Cl4 0.00083 0.00065 0.00207
Cl5 0.00129 0.00023 0.00056
Cl6 0.00019 0.00081 -0.00108
Cl7 0.00393 0.00439 -0.00367
Cl8 -0.00172 -0.00045 -0.00207
Cl9 0.03115 0.02683 0.06773
Cl10 0.00175 0.00129 0.00073
Cl11 0.00171 -0.00002 0.00423
Cl12 -0.00019 0.00014 0.00038
Cl13 0.00061 0.00017 -0.00001
Cl14 0.00033 0.00035 -0.00019
Cl15 0.00182 -0.00049 0.00005
Cl16 -0.00061 -0.00118 -0.00071
Cl17 -0.00109 0.00071 -0.00133
Cl18 -0.00087 -0.00013 -0.00164
Cl19 0.00463 -0.00033 -0.01036
Cl20 0.00039 -0.00007 -0.00065
Cl21 -0.00003 -0.00058 -0.00060
Cl22 0.00036 -0.00047 0.00023
Cl23 0.00094 -0.00020 -0.00060
Cl24 -0.00152 0.00115 0.00114
Cl25 -0.00191 -0.00029 -0.00127
Cl26 -0.00131 0.00105 -0.00066
Cl27 -0.00127 0.00085 0.00077
K1 0.00002 0.00060 -0.00035
K2 0.00020 -0.00079 -0.00005
K3 0.00036 -0.00036 0.00079
K4 -0.00083 -0.00036 -0.00029
Cs1 0.00083 0.00273 -0.01309
Cs2 0.00067 -0.00025 0.00053
Cs3 0.00378 -0.00153 -0.00269
Au1 -0.00093 0.00015 -0.00051
Au2 0.00002 -0.00020 -0.00078
Hg1 0.00034 0.00064 0.00090
Hg2 0.00024 -0.00136 -0.00071
Hg3 -0.00157 0.00119 0.00175
Hg4 -0.00046 0.00012 0.00021
Hg5 0.00089 0.00073 -0.00106
Hg6 -0.04493 -0.03209 -0.04107
Hg7 -0.00035 -0.00139 -0.00129
Hg8 -0.00018 -0.00052 0.00229
Hg9 0.00110 -0.00085 0.00188

Cl10 moved by 0.01500 -0.00004 0.00002
Cl1 -0.00027 -0.00049 -0.00004
Cl2 0.00046 -0.00098 0.00007
Cl3 -0.00051 0.00053 0.00033
Cl4 0.00048 0.00053 0.00077
Cl5 0.00161 -0.00007 0.00079
Cl6 0.00404 -0.00310 -0.00025
Cl7 -0.00084 -0.00060 -0.00156
Cl8 -0.00640 -0.00173 -0.00318
Cl9 -0.00123 -0.00094 -0.00187
Cl10 -0.10327 -0.04665 -0.06026
Cl11 0.00080 0.00055 -0.00011
Cl12 0.00823 0.00252 -0.00577
Cl13 0.00106 0.00017 0.00023
Cl14 0.00374 -0.00042 -0.00160
Cl15 0.00218 -0.00024 0.00055
Cl16 0.00340 0.00083 0.00183
Cl17 -0.00127 0.00088 -0.00112
Cl18 -0.00053 -0.00026 -0.00146
Cl19 -0.00026 0.00065 0.00000
Cl20 -0.00020 0.00063 0.00038
Cl21 -0.00230 -0.00074 0.00198
Cl22 0.00101 -0.00064 0.00121
Cl23 0.00203 0.00239 -0.00219
Cl24 0.00019 0.00000 0.00052
Cl25 -0.00183 -0.00024 -0.00059
Cl26 0.00109 0.00020 0.00045
Cl27 -0.00180 0.00079 0.00100
K1 0.00006 0.00067 -0.00048
K2 0.00015 -0.00074 -0.00103
K3 -0.00015 -0.00039 -0.00004
K4 -0.00006 0.00026 -0.00270
Cs1 -0.00062 -0.00158 0.00091
Cs2 0.00763 -0.00240 -0.00353
Cs3 -0.00026 -0.00013 0.00010
Au1 -0.00058 0.00070 -0.00053
Au2 0.00000 -0.00046 -0.00069
Hg1 0.08458 0.05185 0.07213
Hg2 0.00033 -0.00001 -0.00038
Hg3 -0.00053 0.00159 -0.00046
Hg4 0.00005 -0.00118 -0.00107
Hg5 -0.00064 0.00134 0.00073
Hg6 0.00056 0.00131 0.00188
Hg7 -0.00180 -0.00171 0.00144
Hg8 0.00092 -0.00065 0.00181
Hg9 0.00076 -0.00202 0.00182

Cl10 moved by -0.01500 0.00004 -0.00002
Cl1 -0.00077 -0.00087 0.00010
Cl2 0.00051 -0.00103 0.00030
Cl3 -0.00049 0.00059 0.00007
Cl4 0.00103 0.00050 0.00197
Cl5 0.00147 -0.00013 0.00053
Cl6 -0.00372 0.00474 -0.00119
Cl7 -0.00079 -0.00066 -0.00179
Cl8 0.00320 0.00097 0.00008
Cl9 -0.00149 -0.00110 -0.00226
Cl10 0.10477 0.04683 0.05862
Cl11 0.00064 0.00045 -0.00034
Cl12 -0.00845 -0.00197 0.00654
Cl13 0.00188 -0.00012 0.00093
Cl14 0.00237 0.00256 0.00230
Cl15 0.00226 -0.00015 0.00071
Cl16 -0.00726 -0.00161 -0.00182
Cl17 -0.00135 0.00096 -0.00146
Cl18 -0.00170 -0.00005 -0.00146
Cl19 -0.00007 0.00052 -0.00034
Cl20 0.00130 -0.00132 -0.00038
Cl21 0.00161 0.00014 -0.00165
Cl22 0.00070 -0.00055 0.00136
Cl23 0.00014 -0.00210 0.00309
Cl24 0.00021 0.00004 0.00006
Cl25 -0.00179 -0.00014 -0.00088
Cl26 -0.00478 0.00095 -0.00276
Cl27 -0.00170 0.00070 0.00082
K1 0.00012 0.00057 -0.00030
K2 0.00008 -0.00098 -0.00022
K3 0.00068 -0.00026 0.00026
K4 -0.00208 -0.00208 0.00329
Cs1 -0.00058 0.00042 0.00107
Cs2 -0.00670 0.00185 0.00341
Cs3 -0.00031 0.00003 0.00026
Au1 -0.00145 -0.00023 -0.00041
Au2 0.00010 -0.00064 -0.00072
Hg1 -0.08130 -0.04827 -0.06851
Hg2 0.00042 0.00012 -0.00003
Hg3 -0.00099 0.00192 -0.00012
Hg4 -0.00039 -0.00144 -0.00051
Hg5 0.00239 -0.00011 -0.00117
Hg6 0.00090 0.00151 0.00244
Hg7 0.00219 0.00015 -0.00108
Hg8 -0.00151 -0.00081 0.00010
Hg9 0.00072 0.00012 0.00109

Cl10 moved by -0.00064 0.01499 0.00002
Cl1 -0.00057 0.00005 0.00010
Cl2 0.00059 -0.00087 -0.00008
Cl3 -0.00050 0.00051 0.00021
Cl4 0.00062 0.00047 0.00114
Cl5 0.00156 -0.00007 0.00069
Cl6 -0.00120 0.00144 -0.00153
Cl7 -0.00077 -0.00063 -0.00163
Cl8 -0.00216 -0.00518 -0.00218
Cl9 -0.00127 -0.00092 -0.00191
Cl10 -0.04093 -0.03890 -0.03708
Cl11 0.00076 0.00056 -0.00013
Cl12 0.00324 0.00013 -0.00235
Cl13 0.00182 0.00084 0.00023
Cl14 0.00078 0.00248 0.00246
Cl15 0.00218 -0.00032 0.00064
Cl16 0.00061 -0.00013 0.00073
Cl17 -0.00123 0.00087 -0.00106
Cl18 -0.00104 0.00006 -0.00143
Cl19 -0.00026 0.00065 0.00002
Cl20 0.00045 0.00262 0.00066
Cl21 -0.00144 -0.00132 0.00227
Cl22 0.00103 -0.00047 0.00144
Cl23 0.00296 0.00247 -0.00257
Cl24 0.00009 -0.00009 0.00057
Cl25 -0.00169 -0.00029 -0.00075
Cl26 -0.00275 0.00100 -0.00205
Cl27 -0.00174 0.00080 0.00102
K1 0.00006 0.00066 -0.00041
K2 0.00012 -0.00072 -0.00094
K3 0.00018 -0.00051 0.00037
K4 -0.00021 0.00038 -0.00285
Cs1 -0.00060 -0.00120 0.00086
Cs2 -0.00360 0.00112 0.00204
Cs3 -0.00027 -0.00027 0.00000
Au1 -0.00167 -0.00041 0.00009
Au2 0.00012 -0.00044 -0.00073
Hg1 0.04489 0.03623 0.03974
Hg2 0.00032 -0.00002 -0.00027
Hg3 -0.00069 0.00156 -0.00066
Hg4 0.00001 -0.00114 -0.00111
Hg5 0.00103 0.00117 -0.00004
Hg6 0.00063 0.00122 0.00193
Hg7 0.00004 -0.00089 0.00074
Hg8 0.00025 -0.00059 0.00245
Hg9 0.00025 -0.00190 0.00138

Cl10 moved by 0.00064 -0.01499 -0.00002
Cl1 -0.00046 -0.00143 -0.00004
Cl2 0.00037 -0.00114 0.00046
Cl3 -0.00050 0.00061 0.00019
Cl4 0.00090 0.00056 0.00160
Cl5 0.00152 -0.00013 0.00063
Cl6 0.00149 0.00029 0.00008
Cl7 -0.00086 -0.00062 -0.00173
Cl8 -0.00096 0.00428 -0.00098
Cl9 -0.00145 -0.00112 -0.00223
Cl10 0.04383 0.04213 0.03842
Cl11 0.00067 0.00044 -0.00033
Cl12 -0.00360 0.00036 0.00322
Cl13 0.00114 -0.00077 0.00092
Cl14 0.00542 -0.00033 -0.00178
Cl15 0.00227 -0.00006 0.00062
Cl16 -0.00434 -0.00059 -0.00064
Cl17 -0.00140 0.00096 -0.00152
Cl18 -0.00119 -0.00038 -0.00148
Cl19 -0.00007 0.00052 -0.00037
Cl20 0.00065 -0.00329 -0.00065
Cl21 0.00075 0.00072 -0.00195
Cl22 0.00067 -0.00072 0.00112
Cl23 -0.00085 -0.00218 0.00349
Cl24 0.00032 0.00012 0.00001
Cl25 -0.00194 -0.00009 -0.00072
Cl26 -0.00093 0.00013 -0.00025
Cl27 -0.00176 0.00068 0.00080
K1 0.00012 0.00058 -0.00036
K2 0.00011 -0.00099 -0.00031
K3 0.00035 -0.00014 -0.00015
K4 -0.00189 -0.00224 0.00342
Cs1 -0.00061 -0.00002 0.00111
Cs2 0.00493 -0.00186 -0.00236
Cs3 -0.00029 0.00016 0.00036
Au1 -0.00037 0.00087 -0.00103
Au2 -0.00002 -0.00067 -0.00068
Hg1 -0.04350 -0.03537 -0.03894
Hg2 0.00044 0.00013 -0.00014
Hg3 -0.00082 0.00195 0.00008
Hg4 -0.00035 -0.00148 -0.00047
Hg5 0.00069 0.00006 -0.00041
Hg6 0.00082 0.00161 0.00239
Hg7 0.00034 -0.00067 -0.00040
Hg8 -0.00084 -0.00087 -0.00056
Hg9 0.00121 0.00001 0.00153

Cl10 moved by -0.00188 -0.00301 0.01457
Cl1 -0.00050 -0.00058 0.00002
Cl2 0.00012 -0.00117 0.00091
Cl3 -0.00046 0.00037 0.00069
Cl4 0.00051 0.00049 0.00155
Cl5 0.00164 -0.00003 0.00119
Cl6 0.00233 -0.00090 -0.00146
Cl7 -0.00063 -0.00042 -0.00094
Cl8 -0.00169 0.00000 -0.00627
Cl9 -0.00122 -0.00091 -0.00173
Cl10 -0.03388 -0.02371 -0.06475
Cl11 0.00084 0.00056 0.00024
Cl12 -0.00147 -0.00068 -0.00086
Cl13 0.00079 -0.00075 0.00015
Cl14 0.00070 0.00296 0.00201
Cl15 0.00198 -0.00025 0.00085
Cl16 0.00070 0.00029 0.00039
Cl17 -0.00095 0.00081 -0.00036
Cl18 -0.00110 -0.00031 -0.00220
Cl19 -0.00053 0.00084 0.00062
Cl20 0.00044 0.00065 -0.00017
Cl21 -0.00334 -0.00024 0.00725
Cl22 0.00089 -0.00047 0.00145
Cl23 -0.00174 -0.00285 0.00231
Cl24 0.00009 0.00002 0.00072
Cl25 -0.00161 -0.00043 -0.00061
Cl26 0.00009 0.00005 0.00011
Cl27 -0.00152 0.00096 0.00141
K1 -0.00001 0.00065 -0.00106
K2 -0.00022 -0.00087 -0.00135
K3 0.00032 -0.00025 -0.00003
K4 -0.00277 -0.00330 0.00845
Cs1 -0.00078 -0.00125 0.00182
Cs2 -0.00457 0.00150 0.00341
Cs3 -0.00031 -0.00017 -0.00058
Au1 -0.00105 0.00015 -0.00047
Au2 -0.00001 -0.00043 -0.00069
Hg1 0.04643 0.02866 0.04781
Hg2 0.00033 -0.00015 -0.00141
Hg3 -0.00057 0.00094 -0.00124
Hg4 0.00045 -0.00106 -0.00253
Hg5 0.00115 0.00055 0.00066
Hg6 0.00072 0.00130 0.00128
Hg7 -0.00045 -0.00109 -0.00023
Hg8 -0.00051 0.00087 0.00043
Hg9 0.00135 -0.00036 0.00317

Cl10 moved by 0.00188 0.00301 -0.01457
Cl1 -0.00054 -0.00079 0.00004
Cl2 0.00084 -0.00084 -0.00055
Cl3 -0.00055 0.00075 -0.00030
Cl4 0.00101 0.00054 0.00119
Cl5 0.00143 -0.00016 0.00012
Cl6 -0.00209 0.00263 0.00000
Cl7 -0.00100 -0.00084 -0.00243
Cl8 -0.00142 -0.00079 0.00303
Cl9 -0.00150 -0.00113 -0.00240
Cl10 0.03658 0.02559 0.06735
Cl11 0.00059 0.00044 -0.00070
Cl12 0.00112 0.00118 0.00177
Cl13 0.00217 0.00082 0.00101
Cl14 0.00550 -0.00084 -0.00132
Cl15 0.00246 -0.00014 0.00041
Cl16 -0.00443 -0.00102 -0.00029
Cl17 -0.00168 0.00103 -0.00222
Cl18 -0.00113 -0.00001 -0.00071
Cl19 0.00020 0.00033 -0.00097
Cl20 0.00066 -0.00135 0.00018
Cl21 0.00262 -0.00035 -0.00681
Cl22 0.00080 -0.00072 0.00111
Cl23 0.00383 0.00310 -0.00142
Cl24 0.00031 0.00001 -0.00014
Cl25 -0.00201 0.00005 -0.00087
Cl26 -0.00379 0.00110 -0.00241
Cl27 -0.00198 0.00053 0.00041
K1 0.00020 0.00060 0.00029
K2 0.00045 -0.00084 0.00011
K3 0.00021 -0.00040 0.00026
K4 0.00077 0.00164 -0.00855
Cs1 -0.00041 0.00009 0.00014
Cs2 0.00583 -0.00215 -0.00375
Cs3 -0.00026 0.00007 0.00094
Au1 -0.00098 0.00032 -0.00048
Au2 0.00011 -0.00068 -0.00073
Hg1 -0.04484 -0.02685 -0.04765
Hg2 0.00044 0.00027 0.00101
Hg3 -0.00095 0.00256 0.00067
Hg4 -0.00078 -0.00156 0.00094
Hg5 0.00057 0.00067 -0.00111
Hg6 0.00074 0.00152 0.00305
Hg7 0.00084 -0.00047 0.00056
Hg8 -0.00006 -0.00232 0.00150
Hg9 0.00011 -0.00155 -0.00028

Cl11 moved by 0.01500 -0.00004 0.00002
Cl1 -0.00224 -0.00091 0.00156
Cl2 0.00069 -0.00054 0.00007
Cl3 0.00504 -0.00562 0.00158
Cl4 0.00232 0.00374 -0.00220
Cl5 0.00114 0.00006 0.00031
Cl6 0.00008 0.00087 -0.00061
Cl7 -0.00011 -0.00081 -0.00173
Cl8 -0.00165 -0.00053 -0.00121
Cl9 -0.00575 -0.00272 -0.00401
Cl10 0.00198 0.00147 0.00122
Cl11 -0.10538 -0.05757 -0.06642
Cl12 -0.00023 0.00026 0.00038
Cl13 0.00138 -0.00001 0.00046
Cl14 0.00336 0.00108 0.00028
Cl15 0.00213 -0.00042 0.00040
Cl16 -0.00195 -0.00035 0.00011
Cl17 0.00616 0.00223 0.00176
Cl18 -0.00111 -0.00018 -0.00125
Cl19 0.00665 0.00248 -0.00535
Cl20 0.00059 -0.00035 0.00007
Cl21 -0.00022 -0.00035 0.00047
Cl22 0.00071 -0.00049 0.00088
Cl23 0.00114 0.00021 0.00051
Cl24 -0.00078 0.00048 0.00053
Cl25 -0.00152 0.00002 -0.00037
Cl26 -0.00191 0.00054 -0.00098
Cl27 -0.00003 0.00059 0.00162
K1 -0.00025 -0.00053 -0.00032
K2 -0.00003 -0.00070 0.00121
K3 0.00034 -0.00043 0.00007
K4 -0.00154 -0.00097 -0.00001
Cs1 -0.00063 -0.00055 0.00060
Cs2 0.00069 -0.00031 -0.00030
Cs3 0.00371 -0.00174 -0.00179
Au1 -0.00103 0.00026 -0.00047
Au2 0.00098 -0.00014 -0.00075
Hg1 0.00015 0.00046 -0.00030
Hg2 0.00043 -0.00078 0.00028
Hg3 -0.00228 0.00110 0.00062
Hg4 -0.00165 0.00018 -0.00067
Hg5 0.00102 0.00043 -0.00028
Hg6 0.08778 0.06287 0.07119
Hg7 0.00150 -0.00072 0.00103
Hg8 -0.00065 -0.00087 0.00067
Hg9 0.00098 -0.00075 0.00114

Cl11 moved by -0.01500 0.00004 -0.00002
Cl1 0.00122 -0.00045 -0.00153
Cl2 0.00027 -0.00148 0.00030
Cl3 -0.00594 0.00663 -0.00114
Cl4 -0.00081 -0.00276 0.00499
Cl5 0.00194 -0.00025 0.00101
Cl6 0.00018 0.00083 -0.00085
Cl7 -0.00153 -0.00044 -0.00163
Cl8 -0.00159 -0.00036 -0.00207
Cl9 0.00307 0.00083 0.00005
Cl10 0.00182 0.00137 0.00093
Cl11 0.10417 0.05554 0.06230
Cl12 -0.00010 0.00024 0.00046
Cl13 0.00157 0.00007 0.00070
Cl14 0.00281 0.00109 0.00044
Cl15 0.00229 0.00004 0.00084
Cl16 -0.00173 -0.00038 -0.00002
Cl17 -0.00904 -0.00047 -0.00445
Cl18 -0.00111 -0.00014 -0.00167
Cl19 -0.00692 -0.00127 0.00496
Cl20 0.00051 -0.00033 -0.00006
Cl21 -0.00049 -0.00026 -0.00011
Cl22 0.00099 -0.00070 0.00168
Cl23 0.00103 0.00011 0.00033
Cl24 0.00119 -0.00045 0.00006
Cl25 -0.00210 -0.00041 -0.00111
Cl26 -0.00175 0.00059 -0.00130
Cl27 -0.00348 0.00090 0.00019
K1 0.00042 0.00178 -0.00046
K2 0.00028 -0.00102 -0.00240
K3 0.00019 -0.00022 0.00015
K4 -0.00056 -0.00085 0.00058
Cs1 -0.00056 -0.00062 0.00138
Cs2 0.00067 -0.00039 -0.00003
Cs3 -0.00455 0.00176 0.00229
Au1 -0.00100 0.00021 -0.00048
Au2 -0.00087 -0.00096 -0.00066
Hg1 0.00037 0.00063 0.00039
Hg2 0.00034 0.00089 -0.00069
Hg3 0.00077 0.00241 -0.00119
Hg4 0.00134 -0.00281 -0.00090
Hg5 0.00068 0.00080 -0.00015
Hg6 -0.08338 -0.05709 -0.06350
Hg7 -0.00113 -0.00086 -0.00068
Hg8 0.00006 -0.00057 0.00124
Hg9 0.00048 -0.00116 0.00178

Cl11 moved by -0.00064 0.01499 0.00002
Cl1 -0.00184 -0.00138 0.00264
Cl2 0.00045 -0.00030 0.00023
Cl3 -0.00346 0.00159 -0.00122
Cl4 0.00366 0.00372 -0.00273
Cl5 0.00172 0.00040 0.00064
Cl6 0.00011 0.00090 -0.00060
Cl7 -0.00084 -0.00033 -0.00170
Cl8 -0.00166 -0.00054 -0.00143
Cl9 -0.00075 -0.00575 -0.00239
Cl10 0.00195 0.00148 0.00115
Cl11 -0.05218 -0.04828 -0.04022
Cl12 -0.00002 0.00029 0.00013
Cl13 0.00131 -0.00015 0.00058
Cl14 0.00340 0.00127 0.00046
Cl15 0.00178 -0.00024 0.00104
Cl16 -0.00175 -0.00024 0.00012
Cl17 0.00220 0.00088 0.00028
Cl18 -0.00105 -0.00019 -0.00113
Cl19 0.00325 0.00066 -0.00293
Cl20 0.00058 -0.00034 0.00002
Cl21 -0.00040 -0.00052 0.00046
Cl22 0.00072 -0.00058 0.00110
Cl23 0.00108 0.00022 0.00053
Cl24 0.00003 0.00260 0.00081
Cl25 -0.00158 -0.00008 -0.00047
Cl26 -0.00178 0.00040 -0.00127
Cl27 -0.00206 0.00082 0.00039
K1 -0.00036 -0.00069 -0.00049
K2 -0.00020 -0.00103 -0.00309
K3 0.00029 -0.00056 0.00001
K4 -0.00111 -0.00113 0.00062
Cs1 -0.00062 -0.00053 0.00061
Cs2 0.00068 -0.00029 -0.00028
Cs3 -0.00387 0.00187 0.00220
Au1 -0.00105 0.00023 -0.00046
Au2 -0.00071 -0.00128 -0.00026
Hg1 0.00022 0.00053 -0.00013
Hg2 0.00020 -0.00106 -0.00032
Hg3 -0.00079 0.00168 0.00032
Hg4 -0.00032 -0.00022 -0.00134
Hg5 0.00081 0.00020 -0.00050
Hg6 0.05279 0.04761 0.04541
Hg7 0.00062 -0.00023 0.00162
Hg8 -0.00049 -0.00084 0.00067
Hg9 0.00105 -0.00059 0.00093

Cl11 moved by 0.00064 -0.01499 -0.00002
Cl1 0.00083 0.00002 -0.00262
Cl2 0.00051 -0.00173 0.00014
Cl3 0.00252 -0.00045 0.00165
Cl4 -0.00223 -0.00274 0.00556
Cl5 0.00136 -0.00059 0.00067
Cl6 0.00016 0.00080 -0.00087
Cl7 -0.00079 -0.00093 -0.00165
Cl8 -0.00159 -0.00035 -0.00185
Cl9 -0.00183 0.00372 -0.00162
Cl10 0.00185 0.00136 0.00100
Cl11 0.05217 0.04926 0.03835
Cl12 -0.00031 0.00021 0.00071
Cl13 0.00164 0.00022 0.00058
Cl14 0.00276 0.00089 0.00026
Cl15 0.00266 -0.00014 0.00021
Cl16 -0.00193 -0.00049 -0.00002
Cl17 -0.00487 0.00098 -0.00288
Cl18 -0.00118 -0.00013 -0.00179
Cl19 -0.00362 0.00051 0.00263
Cl20 0.00052 -0.00034 -0.00002
Cl21 -0.00031 -0.00009 -0.00011
Cl22 0.00097 -0.00061 0.00147
Cl23 0.00109 0.00010 0.00032
Cl24 0.00037 -0.00256 -0.00022
Cl25 -0.00205 -0.00031 -0.00101
Cl26 -0.00188 0.00073 -0.00101
Cl27 -0.00145 0.00066 0.00142
K1 0.00055 0.00194 -0.00028
K2 0.00044 -0.00074 0.00196
K3 0.00024 -0.00009 0.00021
K4 -0.00098 -0.00068 -0.00006
Cs1 -0.00057 -0.00065 0.00137
Cs2 0.00068 -0.00041 -0.00005
Cs3 0.00324 -0.00199 -0.00180
Au1 -0.00099 0.00024 -0.00049
Au2 0.00081 0.00016 -0.00115
Hg1 0.00031 0.00055 0.00022
Hg2 0.00055 0.00118 -0.00009
Hg3 -0.00072 0.00183 -0.00091
Hg4 0.00000 -0.00242 -0.00023
Hg5 0.00091 0.00104 0.00006
Hg6 -0.04990 -0.04470 -0.04004
Hg7 -0.00025 -0.00136 -0.00128
Hg8 -0.00009 -0.00060 0.00125
Hg9 0.00040 -0.00133 0.00199

Cl11 moved by -0.00188 -0.00301 0.01457
Cl1 -0.00321 -0.00007 0.00589
Cl2 0.00057 -0.00069 0.00008
Cl3 0.00214 -0.00175 -0.00048
Cl4 -0.00318 -0.00388 0.00432
Cl5 0.00112 -0.00046 0.00004
Cl6 0.00001 0.00087 -0.00036
Cl7 -0.00081 -0.00070 -0.00248
Cl8 -0.00156 -0.00048 -0.00067
Cl9 -0.00025 -0.00011 -0.00615
Cl10 0.00199 0.00150 0.00154
Cl11 -0.03733 -0.02311 -0.06169
Cl12 -0.00054 0.00019 0.00118
Cl13 0.00119 -0.00004 0.00080
Cl14 0.00313 0.00122 0.00045
Cl15 0.00149 0.00003 0.00116
Cl16 -0.00164 -0.00020 0.00025
Cl17 0.00130 0.00129 -0.00057
Cl18 -0.00088 -0.00015 -0.00051
Cl19 -0.00098 -0.00045 -0.00118
Cl20 0.00046 -0.00044 0.00035
Cl21 -0.00027 -0.00016 0.00095
Cl22 0.00097 -0.00059 0.00151
Cl23 0.00115 0.00027 0.00080
Cl24 0.00001 0.00056 0.00008
Cl25 -0.00148 0.00012 -0.00021
Cl26 -0.00168 0.00040 -0.00100
Cl27 -0.00079 0.00043 0.00142
K1 -0.00017 -0.00017 0.00039
K2 0.00309 -0.00190 0.01490
K3 0.00025 -0.00051 -0.00038
K4 -0.00100 -0.00088 0.00012
Cs1 -0.00079 -0.00066 0.00023
Cs2 0.00064 -0.00030 -0.00093
Cs3 -0.00364 0.00170 0.00308
Au1 -0.00099 0.00040 -0.00044
Au2 0.00020 -0.00076 -0.00066
Hg1 0.00024 0.00032 -0.00123
Hg2 0.00075 0.00069 0.00146
Hg3 -0.00142 0.00164 -0.00076
Hg4 0.00012 -0.00116 -0.00081
Hg5 0.00094 -0.00017 -0.00069
Hg6 0.03987 0.02944 0.04055
Hg7 0.00009 0.00033 -0.00015
Hg8 -0.00056 -0.00107 0.00012
Hg9 0.00143 -0.00056 -0.00030

Cl11 moved by 0.00188 0.00301 -0.01457
Cl1 0.00217 -0.00126 -0.00576
Cl2 0.00039 -0.00133 0.00029
Cl3 -0.00316 0.00290 0.00087
Cl4 0.00458 0.00478 -0.00153
Cl5 0.00197 0.00026 0.00128
Cl6 0.00025 0.00083 -0.00111
Cl7 -0.00083 -0.00056 -0.00088
Cl8 -0.00169 -0.00042 -0.00262
Cl9 -0.00235 -0.00181 0.00206
Cl10 0.00181 0.00133 0.00060
Cl11 0.03857 0.02362 0.06225
Cl12 0.00021 0.00030 -0.00035
Cl13 0.00176 0.00010 0.00035
Cl14 0.00302 0.00095 0.00026
Cl15 0.00296 -0.00042 0.00008
Cl16 -0.00204 -0.00053 -0.00016
Cl17 -0.00396 0.00055 -0.00202
Cl18 -0.00134 -0.00017 -0.00240
Cl19 0.00061 0.00162 0.00091
Cl20 0.00063 -0.00024 -0.00034
Cl21 -0.00044 -0.00045 -0.00059
Cl22 0.00072 -0.00060 0.00105
Cl23 0.00102 0.00005 0.00004
Cl24 0.00040 -0.00054 0.00050
Cl25 -0.00214 -0.00051 -0.00127
Cl26 -0.00198 0.00072 -0.00128
Cl27 -0.00273 0.00106 0.00039
K1 0.00035 0.00143 -0.00118
K2 -0.00312 0.00019 -0.01706
K3 0.00028 -0.00014 0.00061
K4 -0.00110 -0.00094 0.00046
Cs1 -0.00040 -0.00051 0.00176
Cs2 0.00072 -0.00039 0.00061
Cs3 0.00301 -0.00177 -0.00272
Au1 -0.00105 0.00007 -0.00051
Au2 -0.00010 -0.00035 -0.00075
Hg1 0.00029 0.00077 0.00134
Hg2 0.00001 -0.00058 -0.00188
Hg3 -0.00009 0.00187 0.00017
Hg4 -0.00044 -0.00148 -0.00078
Hg5 0.00077 0.00139 0.00026
Hg6 -0.03785 -0.02620 -0.03652
Hg7 0.00030 -0.00191 0.00054
Hg8 -0.00002 -0.00037 0.00180
Hg9 0.00003 -0.00135 0.00322

Cl12 moved by 0.01500 -0.00004 0.00002
Cl1 -0.00123 0.00009 0.00056
Cl2 0.00070 -0.00096 -0.00026
Cl3 -0.00003 0.00066 -0.00018
Cl4 -0.00291 0.00026 -0.00161
Cl5 0.00136 -0.00018 0.00015
Cl6 -0.00039 0.00173 -0.00094
Cl7 -0.00079 -0.00072 -0.00181
Cl8 -0.00378 -0.00196 -0.00641
Cl9 -0.00118 -0.00109 -0.00203
Cl10 0.01013 0.00514 0.00160
Cl11 0.00065 0.00064 -0.00059
Cl12 -0.03080 0.00459 0.01010
Cl13 0.00741 -0.00535 0.00440
Cl14 0.00205 0.00192 0.00095
Cl15 0.00214 -0.00019 0.00047
Cl16 0.00367 -0.00383 -0.00016
Cl17 -0.00156 0.00101 -0.00180
Cl18 -0.00202 0.00048 -0.00080
Cl19 0.00006 0.00052 -0.00059
Cl20 0.00077 -0.00072 -0.00007
Cl21 0.00102 -0.00015 -0.00103
Cl22 0.00067 -0.00047 0.00118
Cl23 0.00148 0.00019 0.00035
Cl24 0.00017 -0.00022 0.00017
Cl25 -0.00188 -0.00014 -0.00106
Cl26 0.00711 0.00264 -0.00116
Cl27 -0.00178 0.00066 0.00061
K1 0.00014 0.00078 0.00025
K2 0.00006 -0.00104 0.00028
K3 0.00043 -0.00023 0.00035
K4 -0.00245 -0.00090 -0.00158
Cs1 -0.00147 -0.00099 0.00037
Cs2 0.00515 -0.00067 0.00292
Cs3 0.00001 -0.00015 -0.00002
Au1 -0.00110 0.00040 -0.00038
Au2 -0.00011 -0.00035 -0.00045
Hg1 0.00136 0.00039 -0.00100
Hg2 0.00015 0.00025 0.00057
Hg3 -0.00094 0.00190 0.00033
Hg4 -0.00022 -0.00133 0.00005
Hg5 0.00223 -0.00064 -0.00134
Hg6 0.00040 0.00102 0.00259
Hg7 0.00404 0.00023 -0.00408
Hg8 -0.00063 -0.00109 0.00153
Hg9 0.00194 -0.00209 -0.00045

Cl12 moved by -0.01500 0.00004 -0.00002
Cl1 0.00019 -0.00145 -0.00049
Cl2 0.00026 -0.00106 0.00063
Cl3 -0.00097 0.00046 0.00058
Cl4 0.00442 0.00077 0.00439
Cl5 0.00172 -0.00001 0.00117
Cl6 0.00067 -0.00001 -0.00054
Cl7 -0.00084 -0.00054 -0.00154
Cl8 0.00057 0.00109 0.00316
Cl9 -0.00154 -0.00094 -0.00210
Cl10 -0.00654 -0.00241 0.00055
Cl11 0.00078 0.00036 0.00014
Cl12 0.03028 -0.00410 -0.00933
Cl13 -0.00450 0.00553 -0.00328
Cl14 0.00414 0.00026 -0.00022
Cl15 0.00230 -0.00020 0.00079
Cl16 -0.00728 0.00302 0.00023
Cl17 -0.00106 0.00082 -0.00077
Cl18 -0.00023 -0.00082 -0.00214
Cl19 -0.00039 0.00065 0.00026
Cl20 0.00033 0.00004 0.00008
Cl21 -0.00173 -0.00046 0.00141
Cl22 0.00102 -0.00072 0.00138
Cl23 0.00069 0.00013 0.00050
Cl24 0.00023 0.00025 0.00042
Cl25 -0.00174 -0.00025 -0.00042
Cl26 -0.01060 -0.00145 -0.00114
Cl27 -0.00172 0.00083 0.00121
K1 0.00004 0.00046 -0.00103
K2 0.00017 -0.00067 -0.00153
K3 0.00010 -0.00042 -0.00012
K4 0.00029 -0.00092 0.00213
Cs1 0.00028 -0.00018 0.00161
Cs2 -0.00357 -0.00006 -0.00303
Cs3 -0.00058 0.00005 0.00037
Au1 -0.00094 0.00007 -0.00057
Au2 0.00021 -0.00075 -0.00097
Hg1 -0.00095 0.00070 0.00133
Hg2 0.00061 -0.00014 -0.00098
Hg3 -0.00057 0.00160 -0.00092
Hg4 -0.00011 -0.00128 -0.00165
Hg5 -0.00054 0.00184 0.00088
Hg6 0.00106 0.00180 0.00173
Hg7 -0.00356 -0.00170 0.00408
Hg8 0.00004 -0.00034 0.00037
Hg9 -0.00046 0.00016 0.00337

Cl12 moved by -0.00064 0.01499 0.00002
Cl1 0.00016 0.00326 -0.00149
Cl2 0.00044 -0.00100 0.00031
Cl3 -0.00045 0.00041 0.00007
Cl4 0.00008 -0.00077 -0.00066
Cl5 0.00149 -0.00011 0.00076
Cl6 0.00178 0.00607 -0.00321
Cl7 -0.00065 -0.00061 -0.00149
Cl8 -0.00191 -0.00141 -0.00135
Cl9 -0.00114 -0.00031 -0.00178
Cl10 0.00380 0.00126 0.00038
Cl11 0.00073 0.00053 -0.00026
Cl12 0.00546 -0.04563 0.00343
Cl13 -0.01103 0.00625 -0.00613
Cl14 0.00956 0.00725 0.00317
Cl15 0.00224 -0.00015 0.00061
Cl16 -0.01235 0.00298 0.00020
Cl17 -0.00136 0.00096 -0.00135
Cl18 0.00492 0.00702 0.00540
Cl19 -0.00024 0.00061 -0.00002
Cl20 0.00074 -0.00019 0.00041
Cl21 -0.00024 -0.00010 -0.00020
Cl22 0.00108 -0.00078 0.00139
Cl23 0.00124 0.00047 0.00050
Cl24 -0.00008 -0.00024 0.00090
Cl25 -0.00158 -0.00010 -0.00061
Cl26 0.00004 0.00012 -0.00151
Cl27 -0.00172 0.00074 0.00094
K1 0.00003 0.00075 -0.00043
K2 0.00013 -0.00086 -0.00056
K3 0.00053 -0.00080 -0.00049
K4 -0.00164 0.00119 -0.00034
Cs1 -0.00051 -0.00245 0.00137
Cs2 0.00013 0.00079 0.00027
Cs3 -0.00029 -0.00087 0.00030
Au1 -0.00194 -0.00099 -0.00141
Au2 0.00019 -0.00003 -0.00074
Hg1 -0.00056 0.00186 0.00180
Hg2 0.00027 0.00003 -0.00035
Hg3 -0.00092 0.00179 -0.00044
Hg4 -0.00017 -0.00136 -0.00071
Hg5 0.00141 0.00033 -0.00038
Hg6 0.00040 0.00103 0.00225
Hg7 0.00313 0.00197 -0.00363
Hg8 -0.00026 -0.00104 0.00065
Hg9 -0.00093 0.01214 0.00443

Cl12 moved by 0.00064 -0.01499 -0.00002
Cl1 -0.00117 -0.00463 0.00151
Cl2 0.00052 -0.00102 0.00006
Cl3 -0.00055 0.00070 0.00033
Cl4 0.00146 0.00178 0.00347
Cl5 0.00159 -0.00009 0.00056
Cl6 -0.00155 -0.00446 0.00184
Cl7 -0.00098 -0.00064 -0.00186
Cl8 -0.00135 0.00049 -0.00200
Cl9 -0.00158 -0.00173 -0.00237
Cl10 0.00004 0.00162 0.00178
Cl11 0.00070 0.00046 -0.00020
Cl12 -0.00563 0.04526 -0.00247
Cl13 0.01365 -0.00610 0.00711
Cl14 -0.00362 -0.00523 -0.00255
Cl15 0.00220 -0.00023 0.00065
Cl16 0.00897 -0.00374 -0.00011
Cl17 -0.00126 0.00088 -0.00123
Cl18 -0.00697 -0.00717 -0.00811
Cl19 -0.00009 0.00056 -0.00032
Cl20 0.00035 -0.00051 -0.00039
Cl21 -0.00046 -0.00050 0.00055
Cl22 0.00062 -0.00042 0.00117
Cl23 0.00093 -0.00014 0.00035
Cl24 0.00049 0.00028 -0.00032
Cl25 -0.00204 -0.00028 -0.00085
Cl26 -0.00376 0.00099 -0.00077
Cl27 -0.00178 0.00074 0.00088
K1 0.00015 0.00050 -0.00035
K2 0.00010 -0.00086 -0.00067
K3 0.00000 0.00014 0.00070
K4 -0.00048 -0.00302 0.00089
Cs1 -0.00068 0.00128 0.00061
Cs2 0.00123 -0.00149 -0.00061
Cs3 -0.00028 0.00077 0.00008
Au1 -0.00007 0.00146 0.00045
Au2 -0.00009 -0.00107 -0.00067
Hg1 0.00105 -0.00079 -0.00166
Hg2 0.00049 0.00008 -0.00007
Hg3 -0.00059 0.00172 -0.00014
Hg4 -0.00017 -0.00126 -0.00087
Hg5 0.00041 0.00040 -0.00026
Hg6 0.00106 0.00182 0.00209
Hg7 -0.00266 -0.00354 0.00385
Hg8 -0.00032 -0.00042 0.00125
Hg9 0.00215 -0.01262 -0.00133

Cl12 moved by -0.00188 -0.00301 0.01457
Cl1 -0.00009 -0.00287 -0.00076
Cl2 -0.00001 -0.00107 0.00144
Cl3 -0.00107 0.00037 0.00092
Cl4 0.00598 0.00005 0.01551
Cl5 0.00190 0.00006 0.00179
Cl6 -0.00082 -0.00347 0.00033
Cl7 -0.00050 -0.00037 -0.00094
Cl8 0.00044 0.00269 0.00852
Cl9 -0.00144 -0.00103 -0.00207
Cl10 -0.00565 -0.00204 -0.00160
Cl11 0.00068 0.00019 0.00053
Cl12 0.01217 0.01201 -0.03923
Cl13 0.00338 -0.00221 -0.00096
Cl14 0.00443 0.00205 -0.00025
Cl15 0.00256 -0.00022 0.00139
Cl16 -0.00426 0.00050 -0.00147
Cl17 -0.00057 0.00076 0.00002
Cl18 -0.00010 0.00107 -0.00220
Cl19 -0.00068 0.00079 0.00105
Cl20 0.00002 0.00006 -0.00027
Cl21 -0.00172 -0.00078 0.00272
Cl22 0.00137 -0.00041 0.00207
Cl23 0.00109 -0.00020 0.00065
Cl24 0.00015 0.00052 0.00026
Cl25 -0.00173 -0.00034 -0.00005
Cl26 -0.01049 -0.00125 -0.00260
Cl27 -0.00162 0.00095 0.00171
K1 0.00013 0.00009 -0.00213
K2 0.00026 -0.00047 -0.00258
K3 0.00003 -0.00046 -0.00061
K4 -0.00170 -0.00182 0.00189
Cs1 -0.00037 0.00028 0.00266
Cs2 0.00347 -0.00062 0.00346
Cs3 -0.00067 0.00056 -0.00036
Au1 -0.00005 0.00051 -0.00015
Au2 0.00031 -0.00095 -0.00098
Hg1 -0.00055 0.00031 0.00241
Hg2 0.00045 -0.00034 -0.00225
Hg3 -0.00088 0.00135 -0.00210
Hg4 -0.00054 -0.00137 -0.00302
Hg5 0.00023 0.00243 0.00287
Hg6 0.00137 0.00195 0.00127
Hg7 -0.00556 -0.00315 0.00843
Hg8 -0.00009 0.00008 -0.00025
Hg9 0.00075 -0.00416 0.00495

Cl12 moved by 0.00188 0.00301 -0.01457
Cl1 -0.00096 0.00155 0.00084
Cl2 0.00097 -0.00094 -0.00107
Cl3 0.00007 0.00075 -0.00052
Cl4 -0.00464 0.00100 -0.01321
Cl5 0.00118 -0.00025 -0.00047
Cl6 0.00107 0.00506 -0.00176
Cl7 -0.00113 -0.00089 -0.00241
Cl8 -0.00362 -0.00347 -0.01150
Cl9 -0.00127 -0.00100 -0.00205
Cl10 0.00932 0.00482 0.00367
Cl11 0.00076 0.00081 -0.00098
Cl12 -0.01284 -0.01178 0.04049
Cl13 -0.00038 0.00224 0.00218
Cl14 0.00176 0.00014 0.00100
Cl15 0.00188 -0.00016 -0.00013
Cl16 0.00052 -0.00121 0.00158
Cl17 -0.00206 0.00108 -0.00260
Cl18 -0.00216 -0.00143 -0.00077
Cl19 0.00034 0.00039 -0.00138
Cl20 0.00107 -0.00073 0.00027
Cl21 0.00100 0.00017 -0.00235
Cl22 0.00032 -0.00078 0.00049
Cl23 0.00107 0.00052 0.00020
Cl24 0.00026 -0.00049 0.00034
Cl25 -0.00189 -0.00005 -0.00143
Cl26 0.00698 0.00241 0.00036
Cl27 -0.00188 0.00053 0.00012
K1 0.00005 0.00117 0.00136
K2 -0.00003 -0.00123 0.00132
K3 0.00049 -0.00020 0.00084
K4 -0.00044 0.00000 -0.00136
Cs1 -0.00082 -0.00146 -0.00067
Cs2 -0.00197 -0.00008 -0.00369
Cs3 0.00011 -0.00068 0.00070
Au1 -0.00198 -0.00005 -0.00079
Au2 -0.00021 -0.00013 -0.00042
Hg1 0.00070 0.00074 -0.00194
Hg2 0.00031 0.00045 0.00183
Hg3 -0.00063 0.00215 0.00152
Hg4 0.00022 -0.00125 0.00142
Hg5 0.00150 -0.00126 -0.00333
Hg6 0.00008 0.00087 0.00304
Hg7 0.00666 0.00190 -0.00889
Hg8 -0.00049 -0.00151 0.00217
Hg9 0.00070 0.00227 -0.00200

Cl13 moved by 0.01500 -0.00004 0.00002
Cl1 0.00956 0.00208 -0.00778
Cl2 0.00034 -0.00107 0.00044
Cl3 -0.00004 0.00079 0.00046
Cl4 0.00084 -0.00052 -0.00012
Cl5 0.00165 -0.00006 0.00086
Cl6 0.00002 0.00105 -0.00063
Cl7 -0.00087 -0.00054 -0.00141
Cl8 -0.00169 -0.00039 -0.00145
Cl9 0.00043 -0.00124 -0.00099
Cl10 0.00149 0.00174 0.00037
Cl11 0.00062 0.00033 -0.00057
Cl12 0.00580 -0.01195 0.00064
Cl13 -0.11905 -0.00946 -0.05860
Cl14 0.00131 0.00180 -0.00027
Cl15 0.00234 -0.00018 0.00075
Cl16 -0.00022 -0.00071 0.00021
Cl17 -0.00137 0.00095 -0.00114
Cl18 -0.00802 -0.00152 -0.00708
Cl19 -0.00016 0.00065 0.00003
Cl20 -0.00026 -0.00107 -0.00077
Cl21 -0.00040 -0.00024 0.00023
Cl22 0.00099 -0.00062 0.00150
Cl23 0.00073 0.00012 -0.00008
Cl24 0.00052 0.00036 0.00015
Cl25 -0.00159 -0.00002 -0.00011
Cl26 0.00468 0.00186 0.00072
Cl27 -0.00175 0.00074 0.00101
K1 0.00012 0.00067 -0.00055
K2 0.00014 -0.00092 -0.00074
K3 0.00012 -0.00034 -0.00015
K4 -0.00058 -0.00140 0.00055
Cs1 0.00694 -0.00621 -0.00275
Cs2 0.00006 -0.00041 -0.00020
Cs3 0.00115 0.00098 -0.00162
Au1 -0.00183 0.00257 0.00211
Au2 -0.00039 -0.00082 -0.00050
Hg1 0.00180 0.00034 0.00013
Hg2 0.00030 -0.00005 -0.00068
Hg3 -0.00084 0.00172 -0.00049
Hg4 -0.00018 -0.00134 -0.00115
Hg5 0.00077 0.00078 0.00053
Hg6 -0.00104 0.00119 0.00275
Hg7 -0.00257 0.00093 0.00074
Hg8 0.00038 -0.00094 0.00055
Hg9 0.09977 0.02038 0.07509

Cl13 moved by -0.01500 0.00004 -0.00002
Cl1 -0.01044 -0.00337 0.00772
Cl2 0.00062 -0.00094 -0.00007
Cl3 -0.00097 0.00032 -0.00006
Cl4 0.00066 0.00154 0.00283
Cl5 0.00143 -0.00013 0.00045
Cl6 0.00024 0.00066 -0.00083
Cl7 -0.00076 -0.00072 -0.00194
Cl8 -0.00156 -0.00050 -0.00183
Cl9 -0.00317 -0.00077 -0.00316
Cl10 0.00231 0.00110 0.00177
Cl11 0.00081 0.00067 0.00011
Cl12 -0.00609 0.01229 0.00023
Cl13 0.11739 0.00819 0.05533
Cl14 0.00483 0.00034 0.00099
Cl15 0.00210 -0.00021 0.00050
Cl16 -0.00347 -0.00001 -0.00012
Cl17 -0.00125 0.00089 -0.00144
Cl18 0.00583 0.00123 0.00428
Cl19 -0.00017 0.00052 -0.00037
Cl20 0.00136 0.00039 0.00078
Cl21 -0.00031 -0.00037 0.00013
Cl22 0.00071 -0.00057 0.00107
Cl23 0.00145 0.00021 0.00094
Cl24 -0.00012 -0.00033 0.00043
Cl25 -0.00203 -0.00037 -0.00137
Cl26 -0.00855 -0.00080 -0.00304
Cl27 -0.00175 0.00074 0.00081
K1 0.00006 0.00057 -0.00023
K2 0.00009 -0.00080 -0.00050
K3 0.00041 -0.00031 0.00037
K4 -0.00153 -0.00039 0.00002
Cs1 -0.00846 0.00533 0.00492
Cs2 0.00130 -0.00029 -0.00013
Cs3 -0.00174 -0.00109 0.00197
Au1 -0.00021 -0.00212 -0.00307
Au2 0.00050 -0.00028 -0.00092
Hg1 -0.00128 0.00074 -0.00002
Hg2 0.00046 0.00016 0.00027
Hg3 -0.00068 0.00179 -0.00009
Hg4 -0.00015 -0.00128 -0.00044
Hg5 0.00097 0.00045 -0.00097
Hg6 0.00250 0.00164 0.00159
Hg7 0.00300 -0.00251 -0.00038
Hg8 -0.00098 -0.00050 0.00136
Hg9 -0.09337 -0.02112 -0.06790

Cl13 moved by -0.00064 0.01499 0.00002
Cl1 0.00220 -0.00113 -0.00201
Cl2 0.00036 -0.00105 0.00041
Cl3 -0.00040 0.00054 0.00035
Cl4 -0.00070 0.00129 0.00270
Cl5 0.00160 -0.00006 0.00082
Cl6 0.00034 0.00150 -0.00068
Cl7 -0.00086 -0.00049 -0.00142
Cl8 -0.00168 -0.00059 -0.00192
Cl9 -0.00131 -0.00091 -0.00223
Cl10 0.00206 0.00221 0.00049
Cl11 0.00068 0.00032 -0.00032
Cl12 -0.00577 0.00669 -0.00132
Cl13 -0.00210 -0.03504 -0.01251
Cl14 0.00480 0.00859 -0.00074
Cl15 0.00227 -0.00016 0.00068
Cl16 -0.00219 0.00014 -0.00002
Cl17 -0.00130 0.00088 -0.00124
Cl18 -0.00118 -0.00362 -0.00186
Cl19 -0.00020 0.00062 -0.00013
Cl20 0.00025 -0.00108 0.00012
Cl21 -0.00029 -0.00020 0.00004
Cl22 0.00087 -0.00066 0.00138
Cl23 0.00092 0.00032 0.00045
Cl24 0.00031 0.00031 0.00022
Cl25 -0.00165 0.00001 -0.00024
Cl26 -0.00021 0.00079 -0.00065
Cl27 -0.00173 0.00075 0.00093
K1 0.00010 0.00054 -0.00070
K2 0.00009 -0.00092 -0.00061
K3 0.00016 -0.00033 -0.00007
K4 0.00047 0.00755 0.00328
Cs1 -0.00854 0.00435 0.00496
Cs2 0.00076 -0.00031 0.00026
Cs3 0.00029 0.00114 -0.00109
Au1 -0.00166 0.00122 0.00092
Au2 -0.00010 -0.00069 -0.00064
Hg1 0.00024 0.00028 0.00179
Hg2 0.00037 -0.00009 -0.00053
Hg3 -0.00074 0.00179 -0.00045
Hg4 -0.00019 -0.00133 -0.00095
Hg5 -0.00023 -0.00091 -0.00082
Hg6 0.00047 0.00164 0.00246
Hg7 0.00102 0.00026 -0.00045
Hg8 0.00003 -0.00110 0.00059
Hg9 0.01238 0.00696 0.01071

Cl13 moved by 0.00064 -0.01499 -0.00002
Cl1 -0.00329 -0.00025 0.00213
Cl2 0.00060 -0.00096 -0.00005
Cl3 -0.00061 0.00057 0.00004
Cl4 0.00224 -0.00027 0.00002
Cl5 0.00148 -0.00013 0.00049
Cl6 -0.00008 0.00019 -0.00078
Cl7 -0.00077 -0.00077 -0.00194
Cl8 -0.00157 -0.00030 -0.00136
Cl9 -0.00141 -0.00112 -0.00190
Cl10 0.00174 0.00061 0.00167
Cl11 0.00076 0.00068 -0.00013
Cl12 0.00556 -0.00621 0.00222
Cl13 0.00574 0.03571 0.01421
Cl14 0.00142 -0.00614 0.00142
Cl15 0.00217 -0.00022 0.00057
Cl16 -0.00149 -0.00087 0.00011
Cl17 -0.00132 0.00096 -0.00134
Cl18 -0.00094 0.00331 -0.00095
Cl19 -0.00013 0.00055 -0.00021
Cl20 0.00086 0.00040 -0.00013
Cl21 -0.00042 -0.00041 0.00032
Cl22 0.00082 -0.00053 0.00118
Cl23 0.00126 0.00001 0.00040
Cl24 0.00010 -0.00028 0.00036
Cl25 -0.00197 -0.00040 -0.00124
Cl26 -0.00349 0.00033 -0.00164
Cl27 -0.00177 0.00073 0.00089
K1 0.00008 0.00071 -0.00007
K2 0.00013 -0.00080 -0.00063
K3 0.00037 -0.00033 0.00030
K4 -0.00271 -0.00989 -0.00295
Cs1 0.00712 -0.00546 -0.00289
Cs2 0.00059 -0.00039 -0.00059
Cs3 -0.00086 -0.00125 0.00141
Au1 -0.00036 -0.00076 -0.00189
Au2 0.00020 -0.00040 -0.00078
Hg1 0.00028 0.00080 -0.00171
Hg2 0.00039 0.00020 0.00013
Hg3 -0.00078 0.00172 -0.00013
Hg4 -0.00014 -0.00129 -0.00064
Hg5 0.00193 0.00215 0.00037
Hg6 0.00099 0.00118 0.00186
Hg7 -0.00062 -0.00185 0.00079
Hg8 -0.00062 -0.00034 0.00133
Hg9 -0.01147 -0.00919 -0.00827

Cl13 moved by -0.00188 -0.00301 0.01457
Cl1 -0.00203 -0.00136 -0.00101
Cl2 0.00010 -0.00112 0.00104
Cl3 -0.00036 0.00068 0.00033
Cl4 -0.00148 0.00188 0.00224
Cl5 0.00168 -0.00010 0.00114
Cl6 0.00050 0.00138 -0.00099
Cl7 -0.00058 -0.00070 -0.00123
Cl8 -0.00154 -0.00053 -0.00146
Cl9 -0.00069 -0.00143 -0.00156
Cl10 0.00158 0.00086 0.00074
Cl11 0.00062 0.00055 0.00005
Cl12 0.00389 -0.00568 -0.00165
Cl13 -0.03778 -0.00721 -0.04456
Cl14 0.00195 -0.00150 -0.00030
Cl15 0.00241 -0.00012 0.00100
Cl16 -0.00162 -0.00036 -0.00041
Cl17 -0.00111 0.00107 -0.00071
Cl18 -0.00103 -0.00004 -0.00625
Cl19 -0.00031 0.00059 0.00063
Cl20 -0.00072 -0.00038 0.00267
Cl21 -0.00060 -0.00018 0.00076
Cl22 0.00083 -0.00064 0.00169
Cl23 0.00077 0.00027 0.00049
Cl24 0.00019 0.00009 0.00021
Cl25 -0.00145 0.00011 0.00034
Cl26 -0.00086 0.00073 -0.00128
Cl27 -0.00159 0.00071 0.00157
K1 0.00011 0.00060 -0.00111
K2 0.00009 -0.00093 -0.00126
K3 0.00006 -0.00033 -0.00047
K4 -0.00089 -0.00091 0.00095
Cs1 -0.00544 0.00319 0.00417
Cs2 0.00059 -0.00026 -0.00006
Cs3 -0.00114 -0.00109 0.00206
Au1 -0.00237 0.00225 0.00232
Au2 -0.00005 -0.00065 -0.00059
Hg1 0.00026 0.00130 -0.00039
Hg2 0.00023 0.00007 -0.00126
Hg3 -0.00071 0.00182 -0.00165
Hg4 -0.00035 -0.00151 -0.00185
Hg5 0.00144 0.00181 0.00145
Hg6 0.00056 0.00130 0.00156
Hg7 0.00045 -0.00125 0.00171
Hg8 0.00032 -0.00125 -0.00034
Hg9 0.04607 0.00827 0.04128

Cl13 moved by 0.00188 0.00301 -0.01457
Cl1 0.00097 -0.00001 0.00116
Cl2 0.00086 -0.00089 -0.00067
Cl3 -0.00065 0.00044 0.00006
Cl4 0.00304 -0.00088 0.00048
Cl5 0.00140 -0.00010 0.00018
Cl6 -0.00024 0.00032 -0.00047
Cl7 -0.00105 -0.00055 -0.00212
Cl8 -0.00171 -0.00037 -0.00182
Cl9 -0.00206 -0.00059 -0.00258
Cl10 0.00221 0.00196 0.00141
Cl11 0.00082 0.00045 -0.00050
Cl12 -0.00423 0.00622 0.00246
Cl13 0.03948 0.00673 0.04581
Cl14 0.00422 0.00368 0.00104
Cl15 0.00203 -0.00027 0.00026
Cl16 -0.00206 -0.00037 0.00051
Cl17 -0.00151 0.00076 -0.00187
Cl18 -0.00102 -0.00023 0.00340
Cl19 -0.00002 0.00058 -0.00098
Cl20 0.00179 -0.00028 -0.00258
Cl21 -0.00010 -0.00043 -0.00041
Cl22 0.00086 -0.00055 0.00087
Cl23 0.00141 0.00006 0.00036
Cl24 0.00022 -0.00006 0.00038
Cl25 -0.00217 -0.00050 -0.00182
Cl26 -0.00280 0.00039 -0.00099
Cl27 -0.00191 0.00077 0.00024
K1 0.00007 0.00065 0.00034
K2 0.00013 -0.00078 0.00002
K3 0.00047 -0.00033 0.00070
K4 -0.00121 -0.00086 -0.00038
Cs1 0.00422 -0.00433 -0.00223
Cs2 0.00076 -0.00043 -0.00027
Cs3 0.00064 0.00110 -0.00193
Au1 0.00033 -0.00178 -0.00327
Au2 0.00016 -0.00045 -0.00083
Hg1 0.00025 -0.00021 0.00050
Hg2 0.00053 0.00004 0.00085
Hg3 -0.00080 0.00169 0.00107
Hg4 0.00002 -0.00111 0.00027
Hg5 0.00027 -0.00058 -0.00190
Hg6 0.00091 0.00152 0.00276
Hg7 -0.00007 -0.00032 -0.00139
Hg8 -0.00091 -0.00019 0.00226
Hg9 -0.04354 -0.00990 -0.03837

Cl14 moved by 0.01500 -0.00004 0.00002
Cl1 0.00380 -0.00932 -0.00269
Cl2 0.00038 -0.00110 0.00055
Cl3 -0.00004 0.00105 0.00033
Cl4 -0.00026 0.00025 0.00068
Cl5 0.00172 -0.00013 0.00035
Cl6 -0.00098 0.00078 0.00325
Cl7 0.00019 -0.00076 -0.00004
Cl8 -0.00177 -0.00037 -0.00139
Cl9 0.00371 0.00205 0.00204
Cl10 0.00259 -0.00085 -0.00175
Cl11 0.00098 0.00082 -0.00008
Cl12 -0.00121 0.00679 0.00300
Cl13 -0.00027 0.00165 -0.00048
Cl14 -0.16915 -0.02855 -0.03082
Cl15 0.00235 -0.00015 0.00075
Cl16 -0.00771 -0.00178 -0.00041
Cl17 -0.00133 0.00098 -0.00125
Cl18 -0.00055 0.00021 -0.00087
Cl19 -0.00040 0.00071 0.00031
Cl20 0.00031 -0.00059 -0.00009
Cl21 -0.00032 -0.00027 0.00008
Cl22 0.00099 -0.00058 0.00145
Cl23 0.00130 0.00015 0.00042
Cl24 0.00297 0.00058 -0.00336
Cl25 -0.00194 -0.00023 -0.00059
Cl26 -0.00044 0.00052 -0.00075
Cl27 -0.00184 0.00073 0.00097
K1 0.00044 0.00057 -0.00021
K2 0.00015 -0.00087 -0.00074
K3 0.00017 -0.00027 -0.00009
K4 -0.00015 -0.00235 0.00075
Cs1 -0.00176 -0.00062 0.00121
Cs2 0.00023 -0.00051 -0.00073
Cs3 0.00092 -0.00201 -0.00206
Au1 -0.00047 0.00065 -0.00027
Au2 -0.00045 -0.00138 -0.00101
Hg1 0.00214 0.00078 0.00019
Hg2 -0.00081 0.00006 -0.00061
Hg3 -0.00077 0.00176 -0.00054
Hg4 -0.00026 -0.00142 -0.00094
Hg5 0.16572 0.03508 0.03059
Hg6 -0.00083 0.00030 0.00177
Hg7 -0.00037 0.00045 0.00109
Hg8 -0.00010 -0.00076 0.00087
Hg9 0.00313 -0.00205 0.00114

Cl14 moved by -0.01500 0.00004 -0.00002
Cl1 -0.00481 0.00788 0.00274
Cl2 0.00058 -0.00092 -0.00018
Cl3 -0.00097 0.00006 0.00006
Cl4 0.00178 0.00078 0.00206
Cl5 0.00136 -0.00007 0.00097
Cl6 0.00123 0.00092 -0.00470
Cl7 -0.00181 -0.00049 -0.00331
Cl8 -0.00148 -0.00053 -0.00189
Cl9 -0.00659 -0.00419 -0.00631
Cl10 0.00123 0.00373 0.00395
Cl11 0.00043 0.00016 -0.00040
Cl12 0.00087 -0.00628 -0.00217
Cl13 0.00324 -0.00155 0.00164
Cl14 0.16492 0.02817 0.02918
Cl15 0.00209 -0.00023 0.00051
Cl16 0.00426 0.00114 0.00059
Cl17 -0.00129 0.00086 -0.00132
Cl18 -0.00168 -0.00053 -0.00205
Cl19 0.00008 0.00046 -0.00066
Cl20 0.00079 -0.00008 0.00010
Cl21 -0.00039 -0.00034 0.00029
Cl22 0.00070 -0.00061 0.00111
Cl23 0.00088 0.00018 0.00043
Cl24 -0.00255 -0.00054 0.00391
Cl25 -0.00168 -0.00016 -0.00088
Cl26 -0.00324 0.00061 -0.00154
Cl27 -0.00166 0.00075 0.00085
K1 -0.00025 0.00067 -0.00056
K2 0.00008 -0.00084 -0.00050
K3 0.00036 -0.00038 0.00032
K4 -0.00199 0.00061 -0.00020
Cs1 0.00052 -0.00057 0.00078
Cs2 0.00113 -0.00019 0.00039
Cs3 -0.00153 0.00191 0.00244
Au1 -0.00157 -0.00019 -0.00067
Au2 0.00056 0.00028 -0.00040
Hg1 -0.00165 0.00031 -0.00009
Hg2 0.00157 0.00004 0.00020
Hg3 -0.00075 0.00174 -0.00004
Hg4 -0.00008 -0.00120 -0.00065
Hg5 -0.15363 -0.03136 -0.02865
Hg6 0.00231 0.00255 0.00258
Hg7 0.00078 -0.00201 -0.00076
Hg8 -0.00049 -0.00068 0.00104
Hg9 -0.00166 0.00012 0.00179

Cl14 moved by -0.00064 0.01499 0.00002
Cl1 -0.00293 0.00237 0.00084
Cl2 0.00056 -0.00091 0.00003
Cl3 -0.00057 0.00078 0.00007
Cl4 0.00115 0.00123 0.00119
Cl5 0.00153 -0.00013 0.00058
Cl6 0.00002 0.00021 -0.00053
Cl7 -0.00150 -0.00068 -0.00267
Cl8 -0.00161 -0.00037 -0.00142
Cl9 -0.00024 -0.00081 -0.00124
Cl10 0.00036 0.00286 0.00325
Cl11 0.00070 0.00067 -0.00005
Cl12 0.00074 0.00626 0.00271
Cl13 0.00227 0.00722 -0.00040
Cl14 -0.01781 -0.03229 -0.00933
Cl15 0.00221 -0.00019 0.00065
Cl16 -0.00160 -0.00434 0.00019
Cl17 -0.00119 0.00117 -0.00098
Cl18 -0.00095 0.00021 -0.00140
Cl19 -0.00010 0.00039 -0.00004
Cl20 0.00056 -0.00024 -0.00008
Cl21 -0.00042 -0.00032 0.00040
Cl22 0.00088 -0.00058 0.00132
Cl23 0.00114 0.00009 0.00043
Cl24 0.00071 -0.00018 -0.00043
Cl25 -0.00183 -0.00024 -0.00081
Cl26 -0.00206 0.00085 -0.00117
Cl27 -0.00174 0.00070 0.00100
K1 0.00009 0.00060 -0.00022
K2 0.00014 -0.00084 -0.00075
K3 0.00031 -0.00032 0.00016
K4 -0.00448 0.00704 -0.00161
Cs1 -0.00027 -0.00010 0.00082
Cs2 0.00059 -0.00039 -0.00037
Cs3 -0.00115 0.00296 0.00426
Au1 -0.00084 0.00034 -0.00048
Au2 0.00004 -0.00064 -0.00071
Hg1 0.00028 0.00023 -0.00085
Hg2 0.00062 0.00035 -0.00003
Hg3 -0.00082 0.00176 -0.00036
Hg4 -0.00029 -0.00135 -0.00092
Hg5 0.02555 0.01123 0.00308
Hg6 0.00101 0.00142 0.00172
Hg7 -0.00041 -0.00227 0.00052
Hg8 -0.00044 -0.00058 0.00101
Hg9 0.00180 -0.00317 0.00263

Cl14 moved by 0.00064 -0.01499 -0.00002
Cl1 0.00192 -0.00370 -0.00078
Cl2 0.00040 -0.00110 0.00034
Cl3 -0.00044 0.00033 0.00033
Cl4 0.00038 -0.00019 0.00154
Cl5 0.00154 -0.00006 0.00074
Cl6 0.00025 0.00149 -0.00098
Cl7 -0.00013 -0.00058 -0.00068
Cl8 -0.00164 -0.00053 -0.00186
Cl9 -0.00249 -0.00124 -0.00290
Cl10 0.00340 -0.00001 -0.00107
Cl11 0.00073 0.00032 -0.00040
Cl12 -0.00102 -0.00574 -0.00185
Cl13 0.00063 -0.00744 0.00159
Cl14 0.02481 0.03472 0.01041
Cl15 0.00223 -0.00019 0.00060
Cl16 -0.00195 0.00362 -0.00006
Cl17 -0.00143 0.00066 -0.00160
Cl18 -0.00128 -0.00053 -0.00151
Cl19 -0.00023 0.00078 -0.00030
Cl20 0.00054 -0.00044 0.00008
Cl21 -0.00028 -0.00028 -0.00004
Cl22 0.00081 -0.00061 0.00124
Cl23 0.00103 0.00024 0.00042
Cl24 -0.00032 0.00020 0.00104
Cl25 -0.00179 -0.00015 -0.00067
Cl26 -0.00161 0.00028 -0.00111
Cl27 -0.00176 0.00079 0.00082
K1 0.00009 0.00065 -0.00055
K2 0.00009 -0.00088 -0.00049
K3 0.00022 -0.00033 0.00006
K4 0.00211 -0.00840 0.00205
Cs1 -0.00093 -0.00107 0.00116
Cs2 0.00077 -0.00031 0.00004
Cs3 0.00060 -0.00314 -0.00406
Au1 -0.00120 0.00012 -0.00046
Au2 0.00007 -0.00046 -0.00071
Hg1 0.00025 0.00086 0.00094
Hg2 0.00014 -0.00024 -0.00038
Hg3 -0.00069 0.00174 -0.00021
Hg4 -0.00004 -0.00127 -0.00066
Hg5 -0.02451 -0.01043 -0.00368
Hg6 0.00046 0.00141 0.00261
Hg7 0.00079 0.00070 -0.00018
Hg8 -0.00015 -0.00086 0.00090
Hg9 -0.00034 0.00125 0.00028

Cl14 moved by -0.00188 -0.00301 0.01457
Cl1 -0.00042 -0.00042 -0.00110
Cl2 0.00014 -0.00120 0.00106
Cl3 -0.00055 0.00022 0.00013
Cl4 0.00039 0.00009 0.00108
Cl5 0.00162 -0.00007 0.00106
Cl6 0.00112 0.00131 0.00363
Cl7 0.00110 -0.00087 0.00087
Cl8 -0.00157 -0.00037 -0.00147
Cl9 -0.00029 -0.00055 -0.00180
Cl10 0.00020 0.00344 0.00286
Cl11 0.00060 0.00051 -0.00018
Cl12 0.00038 0.00094 -0.00038
Cl13 0.00093 -0.00274 -0.00005
Cl14 0.00115 0.00099 -0.01901
Cl15 0.00241 -0.00015 0.00092
Cl16 -0.00117 0.00058 -0.00406
Cl17 -0.00118 0.00115 -0.00073
Cl18 -0.00099 -0.00024 -0.00156
Cl19 -0.00015 0.00081 0.00016
Cl20 0.00031 -0.00060 0.00014
Cl21 -0.00056 -0.00023 0.00068
Cl22 0.00095 -0.00058 0.00155
Cl23 0.00105 0.00018 0.00065
Cl24 -0.00131 -0.00056 0.00159
Cl25 -0.00183 -0.00010 -0.00014
Cl26 -0.00197 0.00051 -0.00158
Cl27 -0.00164 0.00078 0.00127
K1 0.00015 0.00079 -0.00093
K2 0.00013 -0.00093 -0.00105
K3 0.00000 -0.00017 -0.00048
K4 0.00001 -0.00350 0.00158
Cs1 -0.00124 -0.00120 0.00196
Cs2 0.00061 -0.00044 -0.00020
Cs3 -0.00120 0.00350 0.00550
Au1 -0.00086 0.00076 -0.00054
Au2 0.00028 -0.00005 -0.00057
Hg1 0.00015 -0.00007 -0.00042
Hg2 -0.00031 -0.00041 -0.00095
Hg3 -0.00082 0.00165 -0.00104
Hg4 -0.00040 -0.00136 -0.00149
Hg5 0.00313 -0.00109 0.00703
Hg6 0.00091 0.00139 0.00251
Hg7 0.00048 -0.00048 0.00136
Hg8 0.00015 -0.00084 0.00002
Hg9 0.00014 -0.00039 0.00211

Cl14 moved by 0.00188 0.00301 -0.01457
Cl1 -0.00064 -0.00088 0.00118
Cl2 0.00083 -0.00081 -0.00069
Cl3 -0.00046 0.00089 0.00027
Cl4 0.00113 0.00095 0.00166
Cl5 0.00146 -0.00013 0.00026
Cl6 -0.00079 0.00041 -0.00501
Cl7 -0.00278 -0.00036 -0.00431
Cl8 -0.00168 -0.00052 -0.00181
Cl9 -0.00245 -0.00150 -0.00233
Cl10 0.00356 -0.00055 -0.00069
Cl11 0.00083 0.00048 -0.00027
Cl12 -0.00070 -0.00051 0.00118
Cl13 0.00202 0.00278 0.00120
Cl14 0.00599 0.00152 0.02009
Cl15 0.00203 -0.00023 0.00034
Cl16 -0.00239 -0.00127 0.00418
Cl17 -0.00144 0.00068 -0.00185
Cl18 -0.00124 -0.00009 -0.00136
Cl19 -0.00018 0.00036 -0.00050
Cl20 0.00079 -0.00008 -0.00013
Cl21 -0.00015 -0.00038 -0.00033
Cl22 0.00075 -0.00062 0.00101
Cl23 0.00112 0.00015 0.00019
Cl24 0.00172 0.00060 -0.00098
Cl25 -0.00179 -0.00028 -0.00133
Cl26 -0.00170 0.00062 -0.00070
Cl27 -0.00186 0.00071 0.00055
K1 0.00003 0.00045 0.00015
K2 0.00009 -0.00079 -0.00020
K3 0.00053 -0.00048 0.00070
K4 -0.00213 0.00170 -0.00099
Cs1 0.00002 0.00000 0.00002
Cs2 0.00075 -0.00026 -0.00012
Cs3 0.00066 -0.00379 -0.00532
Au1 -0.00118 -0.00030 -0.00040
Au2 -0.00018 -0.00106 -0.00084
Hg1 0.00038 0.00116 0.00052
Hg2 0.00108 0.00053 0.00054
Hg3 -0.00069 0.00186 0.00047
Hg4 0.00007 -0.00126 -0.00010
Hg5 -0.00243 0.00207 -0.00771
Hg6 0.00056 0.00144 0.00180
Hg7 -0.00010 -0.00109 -0.00102
Hg8 -0.00073 -0.00061 0.00189
Hg9 0.00132 -0.00151 0.00082

Cl15 moved by 0.01500 -0.00004 0.00002
Cl1 -0.00057 -0.00066 0.00022
Cl2 0.00495 -0.00990 -0.00092
Cl3 -0.00085 0.00045 0.00090
Cl4 0.00100 0.00057 0.00162
Cl5 0.00043 0.00063 -0.00021
Cl6 0.00056 0.00117 -0.00027
Cl7 -0.00038 -0.00025 -0.00103
Cl8 0.00048 -0.00098 0.00011
Cl9 -0.00145 -0.00100 -0.00166
Cl10 0.00186 0.00137 0.00081
Cl11 0.00065 0.00006 -0.00107
Cl12 -0.00024 0.00026 0.00076
Cl13 0.00159 0.00008 0.00080
Cl14 0.00320 0.00108 0.00057
Cl15 -0.12940 -0.00518 -0.06627
Cl16 -0.00191 -0.00036 0.00016
Cl17 -0.00821 0.00224 -0.00389
Cl18 -0.00125 -0.00012 -0.00127
Cl19 -0.00137 0.00720 0.00356
Cl20 0.00095 -0.00011 -0.00009
Cl21 0.00672 0.00107 -0.00507
Cl22 -0.00039 -0.00037 0.00024
Cl23 0.00105 -0.00055 -0.00079
Cl24 0.00013 -0.00007 0.00033
Cl25 0.00468 0.00141 0.00137
Cl26 -0.00184 0.00059 -0.00094
Cl27 -0.00045 0.00024 0.00109
K1 -0.00081 0.00033 -0.00004
K2 0.00516 -0.00363 -0.00171
K3 0.00116 -0.00179 0.00002
K4 -0.00107 -0.00095 0.00001
Cs1 -0.00062 -0.00056 0.00082
Cs2 0.00183 0.00010 -0.00110
Cs3 -0.00062 -0.00007 -0.00027
Au1 -0.00145 -0.00005 -0.00025
Au2 0.00022 -0.00047 -0.00062
Hg1 -0.00154 0.00000 0.00023
Hg2 0.00199 -0.00109 -0.00072
Hg3 -0.00123 0.00224 0.00082
Hg4 0.11654 0.00563 0.07016
Hg5 0.00089 0.00057 -0.00067
Hg6 0.00201 0.00182 0.00188
Hg7 0.00019 -0.00089 -0.00017
Hg8 -0.00327 0.00098 0.00158
Hg9 0.00069 -0.00103 0.00097

Cl15 moved by -0.01500 0.00004 -0.00002
Cl1 -0.00046 -0.00070 -0.00016
Cl2 -0.00398 0.00781 0.00131
Cl3 -0.00016 0.00067 -0.00050
Cl4 0.00052 0.00046 0.00112
Cl5 0.00266 -0.00082 0.00153
Cl6 -0.00030 0.00053 -0.00120
Cl7 -0.00126 -0.00101 -0.00233
Cl8 -0.00375 0.00012 -0.00343
Cl9 -0.00127 -0.00104 -0.00247
Cl10 0.00194 0.00146 0.00133
Cl11 0.00080 0.00095 0.00064
Cl12 -0.00008 0.00024 0.00007
Cl13 0.00135 -0.00003 0.00036
Cl14 0.00295 0.00109 0.00014
Cl15 0.12829 0.00388 0.06282
Cl16 -0.00177 -0.00037 -0.00007
Cl17 0.00568 -0.00039 0.00147
Cl18 -0.00097 -0.00020 -0.00164
Cl19 0.00103 -0.00603 -0.00390
Cl20 0.00014 -0.00057 0.00010
Cl21 -0.00735 -0.00164 0.00536
Cl22 0.00208 -0.00083 0.00232
Cl23 0.00110 0.00087 0.00162
Cl24 0.00028 0.00010 0.00025
Cl25 -0.00849 -0.00187 -0.00290
Cl26 -0.00183 0.00054 -0.00135
Cl27 -0.00307 0.00126 0.00073
K1 0.00099 0.00093 -0.00074
K2 -0.00539 0.00216 0.00055
K3 -0.00065 0.00117 0.00021
K4 -0.00103 -0.00087 0.00056
Cs1 -0.00057 -0.00061 0.00116
Cs2 -0.00048 -0.00079 0.00075
Cs3 0.00006 -0.00004 0.00062
Au1 -0.00058 0.00052 -0.00070
Au2 -0.00012 -0.00064 -0.00080
Hg1 0.00208 0.00109 -0.00012
Hg2 -0.00124 0.00121 0.00031
Hg3 -0.00026 0.00127 -0.00140
Hg4 -0.11085 -0.00755 -0.06716
Hg5 0.00082 0.00065 0.00023
Hg6 -0.00057 0.00101 0.00245
Hg7 0.00019 -0.00068 0.00051
Hg8 0.00273 -0.00245 0.00035
Hg9 0.00077 -0.00088 0.00194

Cl15 moved by -0.00064 0.01499 0.00002
Cl1 -0.00058 -0.00068 0.00022
Cl2 -0.00272 0.00359 -0.00028
Cl3 -0.00052 0.00042 0.00009
Cl4 0.00080 0.00048 0.00143
Cl5 0.00125 0.00101 -0.00017
Cl6 0.00022 0.00080 -0.00062
Cl7 -0.00061 -0.00026 -0.00165
Cl8 -0.00206 -0.00026 -0.00219
Cl9 -0.00133 -0.00093 -0.00176
Cl10 0.00186 0.00129 0.00099
Cl11 0.00049 0.00046 0.00000
Cl12 -0.00015 0.00029 0.00038
Cl13 0.00149 0.00006 0.00066
Cl14 0.00311 0.00109 0.00040
Cl15 0.00345 -0.02375 -0.00745
Cl16 -0.00185 -0.00040 0.00006
Cl17 -0.00276 -0.00242 -0.00227
Cl18 -0.00110 -0.00006 -0.00123
Cl19 0.00009 0.00548 0.00293
Cl20 0.00058 -0.00010 0.00000
Cl21 0.00088 -0.00079 -0.00084
Cl22 0.00183 0.00241 0.00063
Cl23 0.00010 0.00051 0.00123
Cl24 0.00021 0.00006 0.00023
Cl25 -0.00034 0.00002 -0.00017
Cl26 -0.00182 0.00057 -0.00117
Cl27 -0.00197 0.00114 0.00082
K1 0.00006 0.00063 -0.00007
K2 -0.00445 0.00142 0.00060
K3 0.00062 0.00704 0.00288
K4 -0.00104 -0.00093 0.00027
Cs1 -0.00058 -0.00064 0.00079
Cs2 0.00074 0.00019 -0.00005
Cs3 -0.00046 -0.00002 0.00002
Au1 -0.00114 0.00015 -0.00043
Au2 0.00009 -0.00058 -0.00063
Hg1 0.00023 0.00081 0.00033
Hg2 0.00084 -0.00193 0.00086
Hg3 -0.00164 0.00014 -0.00038
Hg4 0.00502 0.00331 0.00250
Hg5 0.00086 0.00061 -0.00031
Hg6 0.00105 0.00140 0.00145
Hg7 0.00015 -0.00073 0.00013
Hg8 0.00040 0.00015 0.00049
Hg9 0.00070 -0.00106 0.00125

Cl15 moved by 0.00064 -0.01499 -0.00002
Cl1 -0.00045 -0.00068 -0.00016
Cl2 0.00373 -0.00560 0.00068
Cl3 -0.00048 0.00070 0.00030
Cl4 0.00072 0.00055 0.00130
Cl5 0.00183 -0.00123 0.00150
Cl6 0.00005 0.00090 -0.00085
Cl7 -0.00103 -0.00100 -0.00171
Cl8 -0.00120 -0.00063 -0.00109
Cl9 -0.00139 -0.00111 -0.00237
Cl10 0.00194 0.00155 0.00116
Cl11 0.00095 0.00053 -0.00045
Cl12 -0.00017 0.00021 0.00045
Cl13 0.00146 0.00000 0.00050
Cl14 0.00304 0.00108 0.00032
Cl15 0.00181 0.02398 0.00939
Cl16 -0.00183 -0.00033 0.00003
Cl17 0.00026 0.00424 -0.00024
Cl18 -0.00112 -0.00026 -0.00169
Cl19 -0.00039 -0.00434 -0.00326
Cl20 0.00051 -0.00059 0.00001
Cl21 -0.00163 0.00017 0.00124
Cl22 -0.00010 -0.00351 0.00190
Cl23 0.00208 -0.00018 -0.00039
Cl24 0.00019 -0.00003 0.00035
Cl25 -0.00332 -0.00042 -0.00131
Cl26 -0.00184 0.00056 -0.00112
Cl27 -0.00153 0.00034 0.00100
K1 0.00012 0.00061 -0.00071
K2 0.00457 -0.00315 -0.00183
K3 -0.00016 -0.00818 -0.00289
K4 -0.00106 -0.00089 0.00030
Cs1 -0.00061 -0.00053 0.00119
Cs2 0.00061 -0.00088 -0.00029
Cs3 -0.00011 -0.00009 0.00034
Au1 -0.00090 0.00032 -0.00052
Au2 0.00001 -0.00052 -0.00078
Hg1 0.00030 0.00028 -0.00025
Hg2 -0.00009 0.00205 -0.00128
Hg3 0.00011 0.00338 -0.00021
Hg4 -0.00616 -0.00604 -0.00460
Hg5 0.00086 0.00062 -0.00012
Hg6 0.00040 0.00142 0.00287
Hg7 0.00023 -0.00084 0.00022
Hg8 -0.00098 -0.00161 0.00141
Hg9 0.00076 -0.00085 0.00167

Cl15 moved by -0.00188 -0.00301 0.01457
Cl1 -0.00075 -0.00065 0.00070
Cl2 0.00285 -0.00438 -0.00185
Cl3 -0.00073 0.00026 0.00144
Cl4 0.00077 0.00054 0.00170
Cl5 0.00102 -0.00047 0.00032
Cl6 0.00032 0.00103 -0.00049
Cl7 -0.00042 -0.00035 -0.00134
Cl8 -0.00065 -0.00101 -0.00074
Cl9 -0.00128 -0.00091 -0.00157
Cl10 0.00184 0.00145 0.00134
Cl11 0.00056 0.00096 0.00044
Cl12 -0.00031 0.00021 0.00111
Cl13 0.00158 0.00007 0.00093
Cl14 0.00317 0.00111 0.00064
Cl15 -0.04388 -0.00574 -0.03847
Cl16 -0.00174 -0.00029 0.00041
Cl17 -0.00224 0.00209 -0.00593
Cl18 -0.00100 -0.00016 -0.00110
Cl19 0.00017 0.00595 0.00178
Cl20 0.00063 -0.00031 -0.00002
Cl21 -0.00128 -0.00073 -0.00044
Cl22 -0.00024 -0.00216 0.00063
Cl23 -0.00069 0.00112 0.00103
Cl24 -0.00001 -0.00009 0.00054
Cl25 -0.00101 0.00010 -0.00103
Cl26 -0.00175 0.00062 -0.00051
Cl27 -0.00149 0.00057 0.00057
K1 0.00021 0.00081 -0.00020
K2 -0.00242 0.00071 0.00095
K3 0.00038 0.00007 0.00116
K4 -0.00116 -0.00089 -0.00033
Cs1 -0.00058 -0.00066 0.00039
Cs2 0.00066 -0.00008 -0.00094
Cs3 -0.00045 -0.00010 -0.00030
Au1 -0.00115 0.00010 -0.00035
Au2 0.00032 -0.00011 -0.00085
Hg1 0.00001 0.00033 -0.00056
Hg2 0.00046 -0.00065 -0.00037
Hg3 -0.00056 0.00249 0.00184
Hg4 0.04822 0.00064 0.03737
Hg5 0.00081 0.00041 -0.00097
Hg6 0.00093 0.00100 0.00101
Hg7 0.00027 -0.00083 -0.00081
Hg8 0.00001 -0.00116 0.00227
Hg9 0.00064 -0.00093 0.00061

Cl15 moved by 0.00188 0.00301 -0.01457
Cl1 -0.00028 -0.00071 -0.00064
Cl2 -0.00191 0.00242 0.00222
Cl3 -0.00028 0.00086 -0.00103
Cl4 0.00074 0.00049 0.00104
Cl5 0.00206 0.00026 0.00100
Cl6 -0.00006 0.00067 -0.00098
Cl7 -0.00121 -0.00092 -0.00202
Cl8 -0.00262 0.00014 -0.00257
Cl9 -0.00144 -0.00112 -0.00257
Cl10 0.00197 0.00138 0.00081
Cl11 0.00087 0.00004 -0.00088
Cl12 -0.00001 0.00028 -0.00028
Cl13 0.00137 -0.00001 0.00022
Cl14 0.00299 0.00106 0.00008
Cl15 0.04716 0.00502 0.03990
Cl16 -0.00194 -0.00044 -0.00032
Cl17 -0.00021 -0.00025 0.00337
Cl18 -0.00122 -0.00015 -0.00181
Cl19 -0.00050 -0.00480 -0.00214
Cl20 0.00047 -0.00037 0.00003
Cl21 0.00056 0.00012 0.00084
Cl22 0.00195 0.00099 0.00195
Cl23 0.00290 -0.00081 -0.00019
Cl24 0.00042 0.00013 0.00004
Cl25 -0.00260 -0.00049 -0.00043
Cl26 -0.00192 0.00051 -0.00178
Cl27 -0.00202 0.00092 0.00125
K1 -0.00003 0.00044 -0.00057
K2 0.00269 -0.00243 -0.00224
K3 0.00014 -0.00069 -0.00092
K4 -0.00094 -0.00092 0.00090
Cs1 -0.00061 -0.00051 0.00159
Cs2 0.00072 -0.00058 0.00054
Cs3 -0.00012 -0.00001 0.00066
Au1 -0.00088 0.00037 -0.00060
Au2 -0.00022 -0.00099 -0.00057
Hg1 0.00052 0.00075 0.00065
Hg2 0.00029 0.00077 -0.00003
Hg3 -0.00096 0.00101 -0.00243
Hg4 -0.04759 -0.00303 -0.03904
Hg5 0.00091 0.00082 0.00054
Hg6 0.00052 0.00183 0.00332
Hg7 0.00011 -0.00074 0.00117
Hg8 -0.00060 -0.00029 -0.00039
Hg9 0.00083 -0.00098 0.00231

Cl16 moved by 0.01500 -0.00004 0.00002
Cl1 -0.00189 0.00597 0.00230
Cl2 0.00038 -0.00109 0.00054
Cl3 -0.00068 0.00035 0.00004
Cl4 0.00110 0.00077 0.00193
Cl5 0.00135 -0.00017 0.00085
Cl6 0.00236 0.00114 -0.00382
Cl7 -0.00053 -0.00060 -0.00155
Cl8 -0.00144 -0.00034 -0.00167
Cl9 -0.00113 -0.00230 -0.00359
Cl10 0.00732 0.00417 0.00504
Cl11 0.00060 0.00058 -0.00001
Cl12 0.00528 -0.01013 -0.00349
Cl13 0.00310 -0.00025 0.00096
Cl14 -0.00302 0.00097 0.00015
Cl15 0.00215 -0.00020 0.00072
Cl16 -0.16526 -0.02824 -0.03223
Cl17 -0.00117 0.00092 -0.00112
Cl18 -0.00213 -0.00056 -0.00225
Cl19 -0.00011 0.00063 -0.00023
Cl20 0.00110 0.00007 0.00035
Cl21 -0.00045 -0.00022 0.00061
Cl22 0.00086 -0.00049 0.00142
Cl23 0.00185 0.00011 0.00128
Cl24 -0.00127 -0.00019 0.00557
Cl25 -0.00170 -0.00021 -0.00093
Cl26 -0.00390 0.00414 -0.00261
Cl27 -0.00163 0.00078 0.00106
K1 0.00000 0.00072 -0.00065
K2 0.00009 -0.00083 -0.00075
K3 0.00052 -0.00034 0.00020
K4 -0.00323 -0.00159 0.00086
Cs1 0.00248 -0.00703 0.00305
Cs2 0.00165 -0.00200 -0.00216
Cs3 -0.00067 -0.00023 -0.00036
Au1 -0.00148 -0.00058 -0.00067
Au2 0.00075 -0.00016 -0.00019
Hg1 -0.00188 -0.00014 -0.00006
Hg2 0.00048 0.00002 -0.00027
Hg3 -0.00088 0.00170 -0.00050
Hg4 -0.00022 -0.00131 -0.00104
Hg5 0.15712 0.03710 0.02778
Hg6 0.00212 0.00154 0.00230
Hg7 0.00322 -0.00225 0.00029
Hg8 -0.00123 -0.00069 0.00054
Hg9 0.00004 0.00046 0.00236

Cl16 moved by -0.01500 0.00004 -0.00002
Cl1 0.00087 -0.00732 -0.00224
Cl2 0.00058 -0.00093 -0.00017
Cl3 -0.00033 0.00077 0.00036
Cl4 0.00043 0.00026 0.00081
Cl5 0.00172 -0.00002 0.00047
Cl6 -0.00210 0.00055 0.00239
Cl7 -0.00110 -0.00066 -0.00181
Cl8 -0.00178 -0.00054 -0.00159
Cl9 -0.00160 0.00023 -0.00057
Cl10 -0.00334 -0.00123 -0.00274
Cl11 0.00083 0.00041 -0.00044
Cl12 -0.00566 0.01074 0.00435
Cl13 -0.00014 0.00031 0.00020
Cl14 0.00894 0.00110 0.00049
Cl15 0.00229 -0.00018 0.00054
Cl16 0.17188 0.03060 0.03466
Cl17 -0.00146 0.00091 -0.00146
Cl18 -0.00009 0.00024 -0.00066
Cl19 -0.00021 0.00054 -0.00012
Cl20 0.00000 -0.00074 -0.00033
Cl21 -0.00027 -0.00039 -0.00023
Cl22 0.00083 -0.00071 0.00114
Cl23 0.00031 0.00021 -0.00043
Cl24 0.00170 0.00022 -0.00499
Cl25 -0.00192 -0.00018 -0.00054
Cl26 0.00018 -0.00303 0.00033
Cl27 -0.00187 0.00071 0.00077
K1 0.00017 0.00053 -0.00012
K2 0.00014 -0.00088 -0.00050
K3 0.00001 -0.00031 0.00003
K4 0.00110 -0.00026 -0.00027
Cs1 -0.00361 0.00568 -0.00102
Cs2 -0.00026 0.00128 0.00180
Cs3 0.00009 0.00013 0.00072
Au1 -0.00056 0.00104 -0.00028
Au2 -0.00064 -0.00094 -0.00122
Hg1 0.00238 0.00120 0.00013
Hg2 0.00029 0.00009 -0.00014
Hg3 -0.00063 0.00181 -0.00007
Hg4 -0.00011 -0.00130 -0.00055
Hg5 -0.16561 -0.03880 -0.03065
Hg6 -0.00064 0.00129 0.00202
Hg7 -0.00283 0.00070 0.00003
Hg8 0.00065 -0.00075 0.00136
Hg9 0.00139 -0.00239 0.00056

Cl16 moved by -0.00064 0.01499 0.00002
Cl1 -0.00013 0.00601 0.00226
Cl2 0.00054 -0.00094 0.00010
Cl3 -0.00049 0.00064 0.00008
Cl4 0.00092 0.00091 0.00143
Cl5 0.00150 -0.00015 0.00061
Cl6 0.00066 0.00064 -0.00152
Cl7 -0.00073 -0.00068 -0.00163
Cl8 -0.00163 -0.00034 -0.00140
Cl9 -0.00205 -0.00033 -0.00112
Cl10 0.00290 0.00159 0.00181
Cl11 0.00074 0.00062 -0.00004
Cl12 -0.00384 0.00390 0.00168
Cl13 0.00106 0.00053 0.00062
Cl14 0.00179 -0.00294 0.00027
Cl15 0.00223 -0.00023 0.00070
Cl16 -0.02457 -0.04220 -0.00978
Cl17 -0.00127 0.00093 -0.00125
Cl18 -0.00092 0.00028 -0.00154
Cl19 -0.00024 0.00058 0.00003
Cl20 0.00042 -0.00006 -0.00030
Cl21 -0.00032 -0.00046 0.00033
Cl22 0.00098 -0.00032 0.00160
Cl23 0.00083 0.00006 0.00013
Cl24 -0.00008 -0.00083 0.00105
Cl25 -0.00180 -0.00024 -0.00083
Cl26 0.00054 0.01073 -0.00259
Cl27 -0.00175 0.00075 0.00093
K1 0.00013 0.00064 -0.00036
K2 0.00013 -0.00082 -0.00072
K3 0.00030 -0.00037 0.00026
K4 -0.00128 -0.00086 0.00042
Cs1 -0.00835 0.01174 -0.00262
Cs2 0.00016 0.00261 0.00430
Cs3 -0.00042 -0.00007 -0.00004
Au1 -0.00100 0.00015 -0.00047
Au2 0.00035 -0.00034 -0.00079
Hg1 0.00052 0.00070 -0.00060
Hg2 0.00024 0.00020 -0.00019
Hg3 -0.00091 0.00172 -0.00040
Hg4 -0.00022 -0.00132 -0.00087
Hg5 0.03316 0.01244 0.00469
Hg6 0.00090 0.00109 0.00151
Hg7 0.00100 -0.00295 0.00108
Hg8 -0.00023 -0.00048 0.00114
Hg9 0.00026 -0.00250 0.00198

Cl16 moved by 0.00064 -0.01499 -0.00002
Cl1 -0.00094 -0.00741 -0.00223
Cl2 0.00042 -0.00108 0.00027
Cl3 -0.00052 0.00048 0.00032
Cl4 0.00060 0.00012 0.00130
Cl5 0.00158 -0.00005 0.00071
Cl6 -0.00038 0.00106 0.00003
Cl7 -0.00090 -0.00057 -0.00173
Cl8 -0.00162 -0.00055 -0.00188
Cl9 -0.00065 -0.00171 -0.00303
Cl10 0.00092 0.00126 0.00036
Cl11 0.00070 0.00038 -0.00042
Cl12 0.00345 -0.00341 -0.00084
Cl13 0.00190 -0.00047 0.00054
Cl14 0.00423 0.00513 0.00042
Cl15 0.00221 -0.00016 0.00056
Cl16 0.02006 0.04110 0.00950
Cl17 -0.00135 0.00090 -0.00132
Cl18 -0.00130 -0.00060 -0.00138
Cl19 -0.00009 0.00059 -0.00036
Cl20 0.00068 -0.00062 0.00031
Cl21 -0.00039 -0.00015 0.00003
Cl22 0.00072 -0.00087 0.00096
Cl23 0.00133 0.00026 0.00071
Cl24 0.00048 0.00086 -0.00040
Cl25 -0.00182 -0.00015 -0.00064
Cl26 -0.00407 -0.00923 0.00026
Cl27 -0.00175 0.00074 0.00089
K1 0.00005 0.00061 -0.00042
K2 0.00010 -0.00089 -0.00052
K3 0.00023 -0.00029 -0.00003
K4 -0.00082 -0.00096 0.00016
Cs1 0.00756 -0.01341 0.00478
Cs2 0.00119 -0.00325 -0.00447
Cs3 -0.00015 -0.00004 0.00040
Au1 -0.00104 0.00031 -0.00048
Au2 -0.00023 -0.00075 -0.00063
Hg1 -0.00001 0.00038 0.00068
Hg2 0.00052 -0.00009 -0.00023
Hg3 -0.00061 0.00179 -0.00018
Hg4 -0.00011 -0.00130 -0.00072
Hg5 -0.03093 -0.01075 -0.00501
Hg6 0.00056 0.00173 0.00281
Hg7 -0.00064 0.00141 -0.00075
Hg8 -0.00035 -0.00096 0.00077
Hg9 0.00120 0.00059 0.00093

Cl16 moved by -0.00188 -0.00301 0.01457
Cl1 -0.00002 -0.00004 -0.00090
Cl2 0.00015 -0.00118 0.00100
Cl3 -0.00080 0.00018 0.00032
Cl4 0.00099 0.00041 0.00120
Cl5 0.00148 -0.00002 0.00133
Cl6 -0.00124 0.00036 0.00045
Cl7 -0.00089 -0.00059 -0.00152
Cl8 -0.00175 -0.00043 -0.00159
Cl9 -0.00224 0.00010 -0.00120
Cl10 0.00277 0.00177 0.00113
Cl11 0.00079 0.00053 -0.00006
Cl12 -0.00033 0.00103 -0.00085
Cl13 0.00151 -0.00009 0.00007
Cl14 0.00358 0.00200 -0.00377
Cl15 0.00234 -0.00016 0.00099
Cl16 -0.00767 0.00103 -0.01890
Cl17 -0.00123 0.00092 -0.00101
Cl18 -0.00135 -0.00038 -0.00179
Cl19 -0.00041 0.00069 0.00035
Cl20 0.00048 -0.00064 0.00004
Cl21 -0.00034 -0.00013 0.00057
Cl22 0.00103 -0.00030 0.00192
Cl23 0.00222 0.00010 0.00143
Cl24 0.00176 0.00081 0.00654
Cl25 -0.00173 -0.00015 -0.00030
Cl26 -0.00310 -0.00357 -0.00195
Cl27 -0.00157 0.00079 0.00123
K1 -0.00027 0.00084 -0.00104
K2 0.00008 -0.00092 -0.00104
K3 0.00030 -0.00018 -0.00044
K4 -0.00084 -0.00095 0.00084
Cs1 0.00244 -0.00528 0.00246
Cs2 0.00018 0.00359 0.00570
Cs3 -0.00043 -0.00019 0.00021
Au1 -0.00085 0.00079 -0.00039
Au2 0.00024 -0.00007 -0.00056
Hg1 0.00046 0.00039 0.00036
Hg2 0.00092 -0.00013 -0.00112
Hg3 -0.00101 0.00173 -0.00106
Hg4 -0.00023 -0.00143 -0.00157
Hg5 0.00403 -0.00023 0.00732
Hg6 0.00072 0.00102 0.00183
Hg7 -0.00026 -0.00025 0.00114
Hg8 -0.00076 -0.00096 0.00007
Hg9 0.00086 -0.00080 0.00257

Cl16 moved by 0.00188 0.00301 -0.01457
Cl1 -0.00102 -0.00125 0.00099
Cl2 0.00081 -0.00084 -0.00062
Cl3 -0.00021 0.00094 0.00007
Cl4 0.00053 0.00063 0.00154
Cl5 0.00160 -0.00018 -0.00002
Cl6 0.00149 0.00133 -0.00193
Cl7 -0.00074 -0.00067 -0.00183
Cl8 -0.00150 -0.00046 -0.00169
Cl9 -0.00046 -0.00216 -0.00295
Cl10 0.00105 0.00108 0.00102
Cl11 0.00064 0.00046 -0.00039
Cl12 0.00004 -0.00060 0.00165
Cl13 0.00145 0.00015 0.00109
Cl14 0.00245 0.00014 0.00447
Cl15 0.00210 -0.00022 0.00027
Cl16 0.00306 -0.00216 0.01875
Cl17 -0.00139 0.00091 -0.00156
Cl18 -0.00088 0.00006 -0.00113
Cl19 0.00008 0.00048 -0.00069
Cl20 0.00061 -0.00004 -0.00003
Cl21 -0.00036 -0.00047 -0.00021
Cl22 0.00067 -0.00089 0.00065
Cl23 -0.00002 0.00022 -0.00055
Cl24 -0.00144 -0.00082 -0.00609
Cl25 -0.00189 -0.00023 -0.00117
Cl26 -0.00056 0.00473 -0.00031
Cl27 -0.00193 0.00069 0.00059
K1 0.00045 0.00041 0.00027
K2 0.00015 -0.00080 -0.00021
K3 0.00023 -0.00047 0.00067
K4 -0.00126 -0.00087 -0.00027
Cs1 -0.00360 0.00410 -0.00051
Cs2 0.00117 -0.00409 -0.00582
Cs3 -0.00014 0.00008 0.00014
Au1 -0.00118 -0.00031 -0.00056
Au2 -0.00012 -0.00101 -0.00089
Hg1 0.00005 0.00069 -0.00026
Hg2 -0.00017 0.00025 0.00071
Hg3 -0.00050 0.00178 0.00048
Hg4 -0.00011 -0.00119 -0.00002
Hg5 -0.00128 0.00171 -0.00753
Hg6 0.00074 0.00181 0.00249
Hg7 0.00064 -0.00132 -0.00081
Hg8 0.00017 -0.00049 0.00184
Hg9 0.00059 -0.00110 0.00035

Cl17 moved by 0.01500 -0.00004 0.00002
Cl1 -0.00069 -0.00049 0.00057
Cl2 -0.00116 0.00786 0.00326
Cl3 0.00211 0.00135 -0.00226
Cl4 0.00280 0.00017 0.00399
Cl5 0.00318 -0.00069 0.00102
Cl6 0.00017 0.00091 -0.00073
Cl7 -0.00220 -0.00114 -0.00279
Cl8 -0.00180 -0.00054 -0.00189
Cl9 -0.00106 -0.00074 -0.00219
Cl10 0.00194 0.00151 0.00148
Cl11 0.00845 0.00442 0.00434
Cl12 -0.00042 0.00019 0.00115
Cl13 0.00141 0.00004 0.00078
Cl14 0.00306 0.00120 0.00052
Cl15 -0.00478 -0.00199 -0.00178
Cl16 -0.00170 -0.00032 0.00016
Cl17 -0.12130 0.00358 -0.06212
Cl18 -0.00094 -0.00012 -0.00119
Cl19 0.00583 -0.01174 -0.00480
Cl20 0.00037 -0.00051 0.00012
Cl21 -0.00396 -0.00107 0.00411
Cl22 0.00136 -0.00029 0.00199
Cl23 0.00116 0.00023 0.00087
Cl24 0.00067 0.00035 0.00046
Cl25 -0.00169 -0.00153 -0.00326
Cl26 -0.00169 0.00055 -0.00127
Cl27 -0.00324 0.00169 -0.00011
K1 0.00219 -0.00226 0.00010
K2 0.00183 -0.00020 -0.00132
K3 -0.00030 -0.00043 -0.00022
K4 -0.00075 -0.00085 0.00031
Cs1 -0.00059 -0.00063 0.00074
Cs2 0.00057 -0.00033 -0.00066
Cs3 0.00029 -0.00175 -0.00098
Au1 -0.00088 0.00030 -0.00043
Au2 -0.00037 -0.00137 -0.00107
Hg1 0.00090 0.00057 -0.00066
Hg2 -0.00040 0.00220 0.00137
Hg3 0.00134 0.00099 -0.00076
Hg4 0.11007 0.00301 0.05998
Hg5 0.00074 0.00054 -0.00045
Hg6 -0.00189 0.00009 0.00222
Hg7 -0.00116 -0.00102 -0.00045
Hg8 0.00183 -0.00074 0.00092
Hg9 0.00071 -0.00099 0.00097

Cl17 moved by -0.01500 0.00004 -0.00002
Cl1 -0.00036 -0.00087 -0.00050
Cl2 0.00215 -0.00989 -0.00289
Cl3 -0.00315 -0.00026 0.00271
Cl4 -0.00129 0.00085 -0.00123
Cl5 -0.00009 0.00050 0.00030
Cl6 0.00010 0.00080 -0.00073
Cl7 0.00057 -0.00012 -0.00057
Cl8 -0.00146 -0.00035 -0.00140
Cl9 -0.00163 -0.00128 -0.00192
Cl10 0.00186 0.00133 0.00067
Cl11 -0.00675 -0.00329 -0.00464
Cl12 0.00009 0.00031 -0.00031
Cl13 0.00153 0.00002 0.00038
Cl14 0.00310 0.00096 0.00020
Cl15 0.00912 0.00160 0.00287
Cl16 -0.00198 -0.00041 -0.00007
Cl17 0.12439 -0.00178 0.06401
Cl18 -0.00128 -0.00019 -0.00172
Cl19 -0.00620 0.01304 0.00447
Cl20 0.00072 -0.00017 -0.00011
Cl21 0.00325 0.00047 -0.00371
Cl22 0.00034 -0.00090 0.00058
Cl23 0.00102 0.00010 -0.00001
Cl24 -0.00026 -0.00032 0.00013
Cl25 -0.00194 0.00112 0.00174
Cl26 -0.00197 0.00058 -0.00101
Cl27 -0.00028 -0.00022 0.00193
K1 -0.00195 0.00336 -0.00085
K2 -0.00142 -0.00144 -0.00006
K3 0.00082 -0.00022 0.00045
K4 -0.00135 -0.00097 0.00026
Cs1 -0.00060 -0.00055 0.00124
Cs2 0.00078 -0.00036 0.00033
Cs3 -0.00084 0.00159 0.00129
Au1 -0.00115 0.00017 -0.00052
Au2 0.00047 0.00027 -0.00034
Hg1 -0.00036 0.00052 0.00075
Hg2 0.00114 -0.00211 -0.00177
Hg3 -0.00285 0.00253 0.00017
Hg4 -0.11648 -0.00566 -0.06592
Hg5 0.00097 0.00068 0.00001
Hg6 0.00332 0.00271 0.00208
Hg7 0.00154 -0.00054 0.00079
Hg8 -0.00239 -0.00072 0.00098
Hg9 0.00076 -0.00092 0.00194

Cl17 moved by -0.00064 0.01499 0.00002
Cl1 -0.00039 -0.00086 0.00017
Cl2 0.00264 0.00627 0.00396
Cl3 -0.00002 0.00050 -0.00020
Cl4 -0.00002 0.00051 0.00039
Cl5 0.00103 0.00041 0.00036
Cl6 0.00011 0.00080 -0.00060
Cl7 -0.00019 0.00057 -0.00187
Cl8 -0.00150 -0.00043 -0.00166
Cl9 -0.00137 -0.00086 -0.00181
Cl10 0.00186 0.00137 0.00093
Cl11 0.00175 0.00034 0.00014
Cl12 -0.00006 0.00030 0.00025
Cl13 0.00151 -0.00001 0.00073
Cl14 0.00314 0.00134 0.00066
Cl15 0.00376 -0.00341 0.00138
Cl16 -0.00184 -0.00035 0.00005
Cl17 0.00597 -0.03146 -0.00613
Cl18 -0.00112 -0.00014 -0.00141
Cl19 -0.00471 0.00713 0.00170
Cl20 0.00058 -0.00023 0.00002
Cl21 0.00025 -0.00083 -0.00258
Cl22 0.00103 -0.00010 0.00142
Cl23 0.00109 0.00001 0.00064
Cl24 0.00017 0.00026 0.00011
Cl25 -0.00257 0.00045 0.00072
Cl26 -0.00186 0.00051 -0.00120
Cl27 -0.00161 0.00350 0.00004
K1 -0.00449 0.00898 -0.00102
K2 0.00144 0.00060 -0.00191
K3 0.00007 -0.00041 -0.00007
K4 -0.00105 -0.00094 0.00047
Cs1 -0.00057 -0.00058 0.00086
Cs2 0.00075 -0.00032 -0.00015
Cs3 -0.00047 0.00638 0.00712
Au1 -0.00108 0.00022 -0.00048
Au2 0.00010 -0.00070 -0.00070
Hg1 0.00001 0.00055 0.00031
Hg2 -0.00029 -0.00238 0.00019
Hg3 0.00006 -0.00037 0.00075
Hg4 -0.00493 0.00256 -0.00414
Hg5 0.00066 0.00049 -0.00029
Hg6 0.00142 0.00170 0.00166
Hg7 0.00038 -0.00050 0.00036
Hg8 -0.00032 0.00007 -0.00045
Hg9 0.00069 -0.00096 0.00128

Cl17 moved by 0.00064 -0.01499 -0.00002
Cl1 -0.00064 -0.00050 -0.00011
Cl2 -0.00178 -0.00835 -0.00368
Cl3 -0.00097 0.00063 0.00058
Cl4 0.00154 0.00052 0.00236
Cl5 0.00205 -0.00061 0.00096
Cl6 0.00015 0.00090 -0.00087
Cl7 -0.00145 -0.00185 -0.00148
Cl8 -0.00175 -0.00047 -0.00162
Cl9 -0.00134 -0.00118 -0.00232
Cl10 0.00194 0.00147 0.00122
Cl11 -0.00031 0.00065 -0.00059
Cl12 -0.00027 0.00020 0.00059
Cl13 0.00144 0.00007 0.00043
Cl14 0.00302 0.00083 0.00006
Cl15 0.00057 0.00299 -0.00019
Cl16 -0.00184 -0.00038 0.00004
Cl17 -0.00951 0.03365 0.00288
Cl18 -0.00110 -0.00018 -0.00150
Cl19 0.00431 -0.00596 -0.00206
Cl20 0.00052 -0.00046 -0.00001
Cl21 -0.00098 0.00020 0.00300
Cl22 0.00066 -0.00110 0.00114
Cl23 0.00109 0.00032 0.00021
Cl24 0.00024 -0.00023 0.00048
Cl25 -0.00105 -0.00084 -0.00221
Cl26 -0.00180 0.00062 -0.00108
Cl27 -0.00188 -0.00193 0.00174
K1 0.00501 -0.00819 0.00032
K2 -0.00119 -0.00233 0.00066
K3 0.00045 -0.00024 0.00029
K4 -0.00105 -0.00088 0.00009
Cs1 -0.00062 -0.00059 0.00112
Cs2 0.00060 -0.00037 -0.00018
Cs3 -0.00009 -0.00632 -0.00648
Au1 -0.00095 0.00025 -0.00047
Au2 0.00000 -0.00041 -0.00071
Hg1 0.00052 0.00053 -0.00023
Hg2 0.00105 0.00250 -0.00059
Hg3 -0.00156 0.00388 -0.00132
Hg4 0.00539 -0.00516 0.00302
Hg5 0.00105 0.00074 -0.00015
Hg6 0.00003 0.00113 0.00266
Hg7 -0.00001 -0.00107 -0.00002
Hg8 -0.00025 -0.00154 0.00235
Hg9 0.00077 -0.00095 0.00162

Cl17 moved by -0.00188 -0.00301 0.01457
Cl1 -0.00060 -0.00057 0.00071
Cl2 0.00122 0.00366 -0.00005
Cl3 -0.00212 -0.00057 0.00088
Cl4 0.00320 0.00013 0.00451
Cl5 0.00172 -0.00026 0.00013
Cl6 -0.00005 0.00083 -0.00041
Cl7 -0.00158 -0.00145 -0.00216
Cl8 -0.00198 -0.00059 -0.00135
Cl9 -0.00142 -0.00093 -0.00203
Cl10 0.00207 0.00164 0.00205
Cl11 0.00251 0.00168 0.00056
Cl12 -0.00065 0.00017 0.00159
Cl13 0.00162 0.00009 0.00114
Cl14 0.00310 0.00132 0.00091
Cl15 0.00016 -0.00041 -0.00443
Cl16 -0.00169 -0.00033 0.00034
Cl17 -0.04714 0.00011 -0.05522
Cl18 -0.00105 -0.00012 -0.00105
Cl19 0.00141 -0.00160 -0.00292
Cl20 0.00039 -0.00054 0.00025
Cl21 -0.00221 -0.00256 0.01029
Cl22 0.00122 -0.00057 0.00139
Cl23 0.00139 0.00044 0.00080
Cl24 0.00016 -0.00024 0.00033
Cl25 -0.00289 0.00103 0.00020
Cl26 -0.00165 0.00068 -0.00068
Cl27 -0.00234 -0.00043 0.00036
K1 0.00097 -0.00059 0.00049
K2 -0.00307 -0.00281 0.00363
K3 0.00022 -0.00039 0.00007
K4 -0.00099 -0.00072 -0.00045
Cs1 -0.00063 -0.00070 0.00036
Cs2 0.00031 -0.00030 -0.00087
Cs3 0.00003 0.00523 0.00531
Au1 -0.00090 0.00041 -0.00047
Au2 0.00018 0.00018 -0.00060
Hg1 0.00133 0.00052 -0.00183
Hg2 0.00058 0.00085 0.00166
Hg3 -0.00112 0.00230 0.00040
Hg4 0.04939 -0.00097 0.03543
Hg5 0.00069 0.00040 -0.00098
Hg6 0.00023 0.00077 0.00224
Hg7 -0.00043 -0.00124 -0.00088
Hg8 -0.00028 -0.00253 -0.00003
Hg9 0.00069 -0.00103 0.00039

Cl17 moved by 0.00188 0.00301 -0.01457
Cl1 -0.00044 -0.00079 -0.00065
Cl2 -0.00027 -0.00562 0.00045
Cl3 0.00108 0.00167 -0.00048
Cl4 -0.00161 0.00087 -0.00167
Cl5 0.00136 0.00006 0.00118
Cl6 0.00031 0.00087 -0.00105
Cl7 -0.00006 0.00017 -0.00121
Cl8 -0.00126 -0.00030 -0.00192
Cl9 -0.00130 -0.00110 -0.00211
Cl10 0.00173 0.00119 0.00010
Cl11 -0.00107 -0.00068 -0.00101
Cl12 0.00032 0.00033 -0.00074
Cl13 0.00133 -0.00003 0.00003
Cl14 0.00305 0.00085 -0.00018
Cl15 0.00413 -0.00001 0.00568
Cl16 -0.00199 -0.00040 -0.00024
Cl17 0.04535 0.00152 0.05274
Cl18 -0.00117 -0.00020 -0.00186
Cl19 -0.00170 0.00269 0.00255
Cl20 0.00071 -0.00014 -0.00023
Cl21 0.00149 0.00201 -0.01015
Cl22 0.00048 -0.00062 0.00118
Cl23 0.00078 -0.00011 0.00005
Cl24 0.00024 0.00026 0.00026
Cl25 -0.00071 -0.00144 -0.00169
Cl26 -0.00201 0.00045 -0.00160
Cl27 -0.00116 0.00193 0.00145
K1 -0.00080 0.00186 -0.00127
K2 0.00351 0.00119 -0.00501
K3 0.00031 -0.00026 0.00015
K4 -0.00111 -0.00110 0.00102
Cs1 -0.00056 -0.00048 0.00162
Cs2 0.00105 -0.00039 0.00054
Cs3 -0.00058 -0.00516 -0.00483
Au1 -0.00114 0.00006 -0.00048
Au2 -0.00008 -0.00127 -0.00081
Hg1 -0.00081 0.00056 0.00193
Hg2 0.00017 -0.00072 -0.00205
Hg3 -0.00039 0.00119 -0.00099
Hg4 -0.05068 -0.00170 -0.03698
Hg5 0.00102 0.00083 0.00053
Hg6 0.00121 0.00206 0.00209
Hg7 0.00080 -0.00034 0.00123
Hg8 -0.00030 0.00109 0.00192
Hg9 0.00077 -0.00088 0.00252

Cl18 moved by 0.01500 -0.00004 0.00002
Cl1 -0.00365 -0.00136 0.00443
Cl2 0.00060 -0.00065 0.00037
Cl3 -0.00049 0.00058 0.00015
Cl4 0.00075 0.00059 0.00163
Cl5 0.00149 -0.00006 0.00083
Cl6 0.00045 -0.00364 -0.00121
Cl7 -0.00071 -0.00061 -0.00155
Cl8 -0.00055 0.00223 -0.00419
Cl9 -0.00168 -0.00119 -0.00240
Cl10 0.00249 0.00152 0.00119
Cl11 0.00072 0.00056 0.00003
Cl12 -0.00104 0.00615 0.00258
Cl13 -0.00550 -0.00041 -0.00051
Cl14 0.00365 0.00127 0.00060
Cl15 0.00208 -0.00019 0.00072
Cl16 -0.00287 -0.00022 -0.00030
Cl17 -0.00114 0.00092 -0.00120
Cl18 -0.10366 -0.01890 -0.06011
Cl19 -0.00037 0.00044 0.00039
Cl20 0.00226 0.00081 -0.00050
Cl21 0.00010 -0.00027 0.00018
Cl22 0.00341 -0.00126 0.00416
Cl23 0.00578 0.00151 0.00274
Cl24 0.00007 -0.00011 0.00035
Cl25 -0.00250 -0.00058 -0.00200
Cl26 -0.00197 0.00000 -0.00241
Cl27 -0.00149 0.00082 0.00099
K1 0.00004 0.00051 -0.00037
K2 0.00011 -0.00069 -0.00051
K3 0.00150 -0.00197 -0.00232
K4 -0.00141 -0.00107 0.00015
Cs1 0.00564 0.00228 -0.00266
Cs2 0.00095 0.00041 -0.00002
Cs3 -0.00043 0.00004 -0.00017
Au1 0.00535 -0.00399 -0.00507
Au2 0.00015 -0.00053 -0.00069
Hg1 -0.00071 0.00066 0.00046
Hg2 0.00034 -0.00004 -0.00047
Hg3 -0.00231 0.00134 -0.00062
Hg4 -0.00033 -0.00124 -0.00096
Hg5 0.00192 0.00013 -0.00061
Hg6 0.00138 0.00151 0.00171
Hg7 0.00168 -0.00088 0.00024
Hg8 -0.00282 0.00036 0.00143
Hg9 0.09270 0.01519 0.06554

Cl18 moved by -0.01500 0.00004 -0.00002
Cl1 0.00261 0.00000 -0.00432
Cl2 0.00036 -0.00136 0.00000
Cl3 -0.00052 0.00054 0.00025
Cl4 0.00078 0.00044 0.00111
Cl5 0.00158 -0.00013 0.00048
Cl6 -0.00018 0.00542 -0.00025
Cl7 -0.00092 -0.00065 -0.00180
Cl8 -0.00269 -0.00316 0.00095
Cl9 -0.00105 -0.00085 -0.00174
Cl10 0.00132 0.00132 0.00096
Cl11 0.00072 0.00043 -0.00048
Cl12 0.00073 -0.00565 -0.00174
Cl13 0.00836 0.00040 0.00147
Cl14 0.00252 0.00090 0.00012
Cl15 0.00236 -0.00020 0.00053
Cl16 -0.00083 -0.00051 0.00039
Cl17 -0.00148 0.00092 -0.00137
Cl18 0.10512 0.01943 0.06154
Cl19 0.00003 0.00073 -0.00072
Cl20 -0.00118 -0.00150 0.00051
Cl21 -0.00080 -0.00033 0.00019
Cl22 -0.00171 0.00005 -0.00156
Cl23 -0.00355 -0.00112 -0.00185
Cl24 0.00033 0.00013 0.00024
Cl25 -0.00111 0.00019 0.00053
Cl26 -0.00170 0.00112 0.00011
Cl27 -0.00200 0.00067 0.00083
K1 0.00014 0.00073 -0.00041
K2 0.00012 -0.00103 -0.00073
K3 -0.00094 0.00131 0.00253
K4 -0.00070 -0.00074 0.00041
Cs1 -0.00648 -0.00330 0.00443
Cs2 0.00042 -0.00111 -0.00030
Cs3 -0.00015 -0.00015 0.00053
Au1 -0.00750 0.00450 0.00417
Au2 -0.00005 -0.00057 -0.00073
Hg1 0.00120 0.00042 -0.00036
Hg2 0.00042 0.00015 0.00005
Hg3 0.00078 0.00216 0.00003
Hg4 0.00000 -0.00138 -0.00063
Hg5 -0.00021 0.00111 0.00016
Hg6 0.00009 0.00132 0.00260
Hg7 -0.00128 -0.00070 0.00010
Hg8 0.00222 -0.00180 0.00046
Hg9 -0.09517 -0.01814 -0.06673

Cl18 moved by -0.00064 0.01499 0.00002
Cl1 -0.00051 -0.00178 -0.00054
Cl2 0.00039 -0.00108 0.00045
Cl3 -0.00054 0.00055 0.00031
Cl4 0.00084 0.00047 0.00167
Cl5 0.00159 -0.00012 0.00090
Cl6 -0.00334 0.00660 -0.00002
Cl7 -0.00079 -0.00061 -0.00158
Cl8 0.00151 0.00347 -0.00462
Cl9 -0.00136 -0.00104 -0.00209
Cl10 0.00177 0.00163 0.00094
Cl11 0.00070 0.00046 -0.00023
Cl12 0.00052 0.00711 0.00314
Cl13 0.00032 -0.00347 -0.00023
Cl14 0.00342 0.00146 0.00040
Cl15 0.00227 -0.00009 0.00065
Cl16 -0.00220 0.00005 -0.00014
Cl17 -0.00128 0.00094 -0.00124
Cl18 -0.01611 -0.02348 -0.01330
Cl19 -0.00018 0.00057 -0.00008
Cl20 0.00042 -0.00081 0.00002
Cl21 -0.00024 0.00005 0.00002
Cl22 0.00050 -0.00059 0.00075
Cl23 0.00241 0.00129 0.00130
Cl24 0.00020 0.00003 0.00032
Cl25 -0.00175 -0.00008 -0.00044
Cl26 -0.00231 0.00083 -0.00051
Cl27 -0.00172 0.00070 0.00095
K1 0.00009 0.00060 -0.00057
K2 0.00008 -0.00098 -0.00047
K3 -0.00027 0.00098 0.00244
K4 -0.00123 -0.00096 0.00011
Cs1 0.00205 0.00038 -0.00010
Cs2 0.00031 0.00187 -0.00012
Cs3 -0.00029 -0.00002 0.00010
Au1 -0.00201 0.00071 0.00009
Au2 0.00003 -0.00056 -0.00070
Hg1 -0.00056 -0.00060 0.00019
Hg2 0.00035 0.00004 -0.00048
Hg3 -0.00083 0.00184 -0.00050
Hg4 -0.00022 -0.00138 -0.00088
Hg5 0.00142 -0.00105 0.00040
Hg6 0.00076 0.00147 0.00211
Hg7 0.00047 -0.00052 -0.00114
Hg8 -0.00006 -0.00097 0.00035
Hg9 0.01537 0.00607 0.01235

Cl18 moved by 0.00064 -0.01499 -0.00002
Cl1 -0.00055 0.00041 0.00069
Cl2 0.00057 -0.00094 -0.00008
Cl3 -0.00047 0.00057 0.00009
Cl4 0.00068 0.00056 0.00106
Cl5 0.00149 -0.00007 0.00042
Cl6 0.00348 -0.00474 -0.00141
Cl7 -0.00085 -0.00065 -0.00177
Cl8 -0.00484 -0.00443 0.00143
Cl9 -0.00137 -0.00100 -0.00205
Cl10 0.00203 0.00121 0.00120
Cl11 0.00074 0.00053 -0.00022
Cl12 -0.00088 -0.00665 -0.00235
Cl13 0.00250 0.00354 0.00132
Cl14 0.00273 0.00070 0.00032
Cl15 0.00217 -0.00030 0.00061
Cl16 -0.00148 -0.00078 0.00022
Cl17 -0.00134 0.00089 -0.00134
Cl18 0.01353 0.02311 0.00979
Cl19 -0.00015 0.00060 -0.00026
Cl20 0.00068 0.00014 -0.00002
Cl21 -0.00047 -0.00066 0.00034
Cl22 0.00120 -0.00061 0.00181
Cl23 -0.00019 -0.00094 -0.00042
Cl24 0.00021 0.00000 0.00027
Cl25 -0.00187 -0.00031 -0.00104
Cl26 -0.00135 0.00030 -0.00179
Cl27 -0.00178 0.00078 0.00087
K1 0.00009 0.00064 -0.00020
K2 0.00014 -0.00074 -0.00077
K3 0.00080 -0.00164 -0.00215
K4 -0.00087 -0.00086 0.00046
Cs1 -0.00325 -0.00159 0.00209
Cs2 0.00112 -0.00277 -0.00018
Cs3 -0.00028 -0.00008 0.00025
Au1 0.00000 -0.00026 -0.00107
Au2 0.00007 -0.00054 -0.00072
Hg1 0.00109 0.00167 -0.00009
Hg2 0.00041 0.00007 0.00006
Hg3 -0.00069 0.00166 -0.00008
Hg4 -0.00012 -0.00124 -0.00072
Hg5 0.00029 0.00229 -0.00082
Hg6 0.00071 0.00136 0.00221
Hg7 -0.00009 -0.00107 0.00149
Hg8 -0.00053 -0.00047 0.00156
Hg9 -0.01331 -0.00772 -0.00903

Cl18 moved by -0.00188 -0.00301 0.01457
Cl1 -0.00351 -0.00236 0.01214
Cl2 0.00034 -0.00090 0.00085
Cl3 -0.00068 0.00056 0.00043
Cl4 0.00104 0.00082 0.00171
Cl5 0.00171 -0.00011 0.00142
Cl6 0.00014 0.00151 -0.00192
Cl7 -0.00071 -0.00062 -0.00127
Cl8 -0.00548 -0.00572 0.00035
Cl9 -0.00179 -0.00120 -0.00193
Cl10 0.00185 0.00139 0.00034
Cl11 0.00092 0.00082 0.00078
Cl12 0.00048 0.00469 0.00032
Cl13 -0.00295 0.00010 -0.00481
Cl14 0.00351 0.00106 0.00031
Cl15 0.00241 0.00002 0.00104
Cl16 -0.00241 -0.00058 -0.00032
Cl17 -0.00108 0.00097 -0.00086
Cl18 -0.04236 -0.00633 -0.06757
Cl19 -0.00068 0.00051 0.00098
Cl20 0.00054 -0.00021 -0.00035
Cl21 -0.00049 -0.00032 0.00048
Cl22 0.00350 -0.00138 0.00457
Cl23 0.00270 0.00084 0.00121
Cl24 -0.00002 -0.00029 0.00058
Cl25 -0.00199 -0.00030 -0.00080
Cl26 -0.00248 0.00107 -0.00097
Cl27 -0.00153 0.00083 0.00131
K1 0.00000 0.00053 -0.00098
K2 0.00013 -0.00075 -0.00135
K3 -0.00020 0.00163 0.00375
K4 -0.00111 -0.00095 0.00031
Cs1 -0.00699 -0.00297 0.00588
Cs2 0.00062 -0.00031 0.00099
Cs3 -0.00078 0.00000 -0.00057
Au1 0.00002 -0.00081 -0.00152
Au2 0.00020 -0.00039 -0.00070
Hg1 0.00088 0.00091 0.00247
Hg2 0.00031 0.00001 -0.00131
Hg3 -0.00164 0.00141 -0.00116
Hg4 -0.00042 -0.00147 -0.00172
Hg5 0.00049 0.00165 0.00031
Hg6 0.00196 0.00133 0.00025
Hg7 0.00048 -0.00269 -0.00051
Hg8 -0.00079 -0.00046 0.00034
Hg9 0.05586 0.00845 0.04752

Cl18 moved by 0.00188 0.00301 -0.01457
Cl1 0.00248 0.00103 -0.01230
Cl2 0.00062 -0.00111 -0.00048
Cl3 -0.00033 0.00056 -0.00003
Cl4 0.00048 0.00022 0.00104
Cl5 0.00137 -0.00009 -0.00009
Cl6 0.00014 0.00017 0.00044
Cl7 -0.00092 -0.00064 -0.00208
Cl8 0.00213 0.00468 -0.00359
Cl9 -0.00092 -0.00084 -0.00219
Cl10 0.00195 0.00145 0.00180
Cl11 0.00051 0.00017 -0.00123
Cl12 -0.00080 -0.00415 0.00054
Cl13 0.00577 -0.00008 0.00597
Cl14 0.00265 0.00111 0.00042
Cl15 0.00203 -0.00040 0.00022
Cl16 -0.00128 -0.00015 0.00041
Cl17 -0.00154 0.00087 -0.00172
Cl18 0.04167 0.00644 0.06508
Cl19 0.00034 0.00065 -0.00131
Cl20 0.00056 -0.00047 0.00035
Cl21 -0.00022 -0.00029 -0.00012
Cl22 -0.00172 0.00015 -0.00190
Cl23 -0.00051 -0.00049 -0.00036
Cl24 0.00042 0.00032 0.00002
Cl25 -0.00164 -0.00009 -0.00068
Cl26 -0.00118 0.00005 -0.00132
Cl27 -0.00196 0.00066 0.00052
K1 0.00018 0.00071 0.00021
K2 0.00010 -0.00096 0.00011
K3 0.00072 -0.00213 -0.00329
K4 -0.00099 -0.00086 0.00025
Cs1 0.00601 0.00185 -0.00394
Cs2 0.00074 -0.00038 -0.00130
Cs3 0.00022 -0.00010 0.00093
Au1 -0.00201 0.00124 0.00054
Au2 -0.00010 -0.00071 -0.00072
Hg1 -0.00035 0.00017 -0.00233
Hg2 0.00044 0.00010 0.00089
Hg3 0.00011 0.00208 0.00058
Hg4 0.00008 -0.00115 0.00013
Hg5 0.00122 -0.00043 -0.00076
Hg6 -0.00051 0.00149 0.00407
Hg7 -0.00010 0.00112 0.00084
Hg8 0.00020 -0.00098 0.00157
Hg9 -0.05604 -0.01079 -0.04517

Cl19 moved by 0.01500 -0.00004 0.00002
Cl1 0.00086 -0.00061 -0.00109
Cl2 -0.00010 -0.00073 0.00069
Cl3 -0.00068 0.00127 -0.00001
Cl4 0.00120 0.00062 0.00125
Cl5 0.00638 -0.00411 0.00345
Cl6 0.00027 0.00094 -0.00095
Cl7 -0.00198 -0.00008 -0.00095
Cl8 -0.00163 -0.00054 -0.00194
Cl9 -0.00382 -0.00332 -0.00775
Cl10 0.00180 0.00132 0.00067
Cl11 0.00742 0.00417 0.00060
Cl12 0.00006 0.00018 -0.00009
Cl13 0.00148 -0.00001 0.00043
Cl14 0.00284 0.00114 0.00035
Cl15 0.00103 0.00000 0.00086
Cl16 -0.00179 -0.00043 -0.00021
Cl17 0.00473 -0.00339 0.00021
Cl18 -0.00131 -0.00018 -0.00200
Cl19 -0.02410 0.00542 0.00817
Cl20 0.00084 -0.00008 -0.00063
Cl21 0.00002 -0.00109 -0.00046
Cl22 -0.00226 -0.00024 -0.00112
Cl23 0.00091 0.00008 0.00013
Cl24 0.00058 -0.00015 0.00020
Cl25 -0.00145 -0.00027 -0.00071
Cl26 -0.00187 0.00062 -0.00145
Cl27 0.00589 0.00273 0.00094
K1 -0.00081 0.00031 -0.00108
K2 -0.00142 -0.00075 -0.00153
K3 0.00055 -0.00045 -0.00023
K4 -0.00086 -0.00075 0.00053
Cs1 -0.00055 -0.00067 0.00191
Cs2 0.00076 -0.00013 0.00048
Cs3 0.00271 -0.00030 0.00188
Au1 -0.00119 -0.00007 -0.00050
Au2 -0.00019 -0.00048 -0.00052
Hg1 0.00006 0.00073 0.00089
Hg2 0.00143 -0.00062 -0.00242
Hg3 0.00136 0.00225 -0.00187
Hg4 0.00035 -0.00224 -0.00291
Hg5 0.00070 0.00080 0.00021
Hg6 0.00197 0.00174 0.00196
Hg7 -0.00021 -0.00117 0.00085
Hg8 -0.00050 -0.00046 0.00141
Hg9 0.00052 -0.00099 0.00238

Cl19 moved by -0.01500 0.00004 -0.00002
Cl1 -0.00190 -0.00075 0.00116
Cl2 0.00105 -0.00128 -0.00031
Cl3 -0.00031 -0.00015 0.00040
Cl4 0.00031 0.00041 0.00149
Cl5 -0.00332 0.00398 -0.00215
Cl6 -0.00001 0.00076 -0.00051
Cl7 0.00031 -0.00120 -0.00243
Cl8 -0.00162 -0.00035 -0.00134
Cl9 0.00116 0.00131 0.00366
Cl10 0.00200 0.00152 0.00148
Cl11 -0.00614 -0.00327 -0.00106
Cl12 -0.00039 0.00031 0.00093
Cl13 0.00147 0.00007 0.00073
Cl14 0.00332 0.00103 0.00037
Cl15 0.00345 -0.00037 0.00043
Cl16 -0.00189 -0.00029 0.00031
Cl17 -0.00731 0.00514 -0.00279
Cl18 -0.00091 -0.00014 -0.00090
Cl19 0.02360 -0.00421 -0.00872
Cl20 0.00025 -0.00060 0.00064
Cl21 -0.00073 0.00048 0.00082
Cl22 0.00395 -0.00095 0.00371
Cl23 0.00126 0.00025 0.00073
Cl24 -0.00017 0.00018 0.00039
Cl25 -0.00217 -0.00012 -0.00077
Cl26 -0.00179 0.00051 -0.00083
Cl27 -0.00923 -0.00120 0.00086
K1 0.00100 0.00094 0.00031
K2 0.00165 -0.00096 0.00030
K3 -0.00003 -0.00020 0.00045
K4 -0.00124 -0.00107 0.00004
Cs1 -0.00064 -0.00050 0.00006
Cs2 0.00060 -0.00056 -0.00081
Cs3 -0.00312 0.00017 -0.00135
Au1 -0.00084 0.00054 -0.00045
Au2 0.00028 -0.00062 -0.00089
Hg1 0.00047 0.00036 -0.00080
Hg2 -0.00064 0.00072 0.00203
Hg3 -0.00282 0.00132 0.00109
Hg4 -0.00071 -0.00041 0.00130
Hg5 0.00101 0.00043 -0.00065
Hg6 -0.00065 0.00106 0.00260
Hg7 0.00059 -0.00039 -0.00050
Hg8 -0.00008 -0.00099 0.00049
Hg9 0.00094 -0.00092 0.00052

Cl19 moved by -0.00064 0.01499 0.00002
Cl1 -0.00042 -0.00052 -0.00033
Cl2 0.00140 0.00347 -0.00185
Cl3 0.00083 0.00471 -0.00093
Cl4 0.00080 0.00091 0.00135
Cl5 -0.00942 0.00615 -0.00413
Cl6 0.00023 0.00101 -0.00055
Cl7 0.00656 0.00665 0.00573
Cl8 -0.00165 -0.00071 -0.00144
Cl9 -0.00188 -0.00248 -0.00134
Cl10 0.00197 0.00149 0.00138
Cl11 0.00232 0.00051 -0.00104
Cl12 -0.00024 0.00027 0.00064
Cl13 0.00154 0.00007 0.00061
Cl14 0.00321 0.00089 0.00057
Cl15 0.00880 0.00494 0.00799
Cl16 -0.00179 -0.00037 0.00017
Cl17 -0.01377 0.00707 -0.00388
Cl18 -0.00125 -0.00018 -0.00153
Cl19 0.00559 -0.04237 -0.00427
Cl20 0.00069 -0.00025 -0.00019
Cl21 -0.00117 -0.00080 0.00146
Cl22 -0.00029 -0.00099 -0.00182
Cl23 0.00077 0.00039 0.00028
Cl24 0.00038 0.00008 0.00084
Cl25 -0.00152 0.00043 -0.00057
Cl26 -0.00163 0.00066 -0.00095
Cl27 0.00042 0.00033 0.00048
K1 0.00045 -0.00142 -0.00002
K2 -0.00026 0.00041 -0.00112
K3 0.00014 -0.00182 0.00083
K4 -0.00077 -0.00146 -0.00049
Cs1 -0.00058 -0.00061 0.00093
Cs2 0.00073 0.00001 -0.00068
Cs3 -0.00072 0.00162 0.00078
Au1 -0.00111 0.00009 -0.00043
Au2 -0.00065 -0.00157 -0.00163
Hg1 0.00041 0.00054 -0.00055
Hg2 -0.00194 0.00929 0.00216
Hg3 0.00092 0.00405 -0.00178
Hg4 0.00118 -0.00066 -0.00004
Hg5 0.00075 0.00065 -0.00059
Hg6 0.00032 0.00326 0.00379
Hg7 0.00033 -0.00112 -0.00026
Hg8 -0.00038 -0.00165 0.00101
Hg9 0.00072 -0.00096 0.00143

Cl19 moved by 0.00064 -0.01499 -0.00002
Cl1 -0.00061 -0.00083 0.00037
Cl2 -0.00043 -0.00546 0.00220
Cl3 -0.00186 -0.00363 0.00138
Cl4 0.00072 0.00013 0.00139
Cl5 0.01221 -0.00623 0.00532
Cl6 0.00003 0.00069 -0.00092
Cl7 -0.00798 -0.00774 -0.00888
Cl8 -0.00160 -0.00018 -0.00184
Cl9 -0.00085 0.00039 -0.00287
Cl10 0.00183 0.00135 0.00077
Cl11 -0.00084 0.00053 0.00061
Cl12 -0.00008 0.00023 0.00020
Cl13 0.00141 -0.00001 0.00055
Cl14 0.00294 0.00128 0.00015
Cl15 -0.00453 -0.00541 -0.00691
Cl16 -0.00189 -0.00036 -0.00007
Cl17 0.01147 -0.00534 0.00138
Cl18 -0.00097 -0.00013 -0.00139
Cl19 -0.00591 0.04287 0.00417
Cl20 0.00040 -0.00043 0.00020
Cl21 0.00047 0.00021 -0.00110
Cl22 0.00200 -0.00024 0.00442
Cl23 0.00140 -0.00006 0.00057
Cl24 0.00002 -0.00006 -0.00024
Cl25 -0.00211 -0.00082 -0.00092
Cl26 -0.00203 0.00048 -0.00133
Cl27 -0.00396 0.00113 0.00133
K1 -0.00027 0.00267 -0.00075
K2 0.00048 -0.00215 -0.00013
K3 0.00038 0.00118 -0.00059
K4 -0.00132 -0.00036 0.00104
Cs1 -0.00061 -0.00057 0.00107
Cs2 0.00062 -0.00072 0.00036
Cs3 0.00017 -0.00174 -0.00041
Au1 -0.00092 0.00038 -0.00052
Au2 0.00078 0.00047 0.00020
Hg1 0.00012 0.00055 0.00064
Hg2 0.00240 -0.00786 -0.00232
Hg3 -0.00234 -0.00051 0.00107
Hg4 -0.00136 -0.00262 -0.00193
Hg5 0.00096 0.00058 0.00015
Hg6 0.00108 -0.00044 0.00061
Hg7 0.00004 -0.00046 0.00060
Hg8 -0.00020 0.00021 0.00092
Hg9 0.00074 -0.00096 0.00149

Cl19 moved by -0.00188 -0.00301 0.01457
Cl1 -0.00174 -0.00107 0.00254
Cl2 0.00078 -0.00238 -0.00058
Cl3 -0.00129 -0.00198 0.00062
Cl4 0.00065 0.00027 0.00165
Cl5 0.00202 -0.00094 -0.00133
Cl6 -0.00008 0.00069 -0.00016
Cl7 0.00051 0.00084 -0.00224
Cl8 -0.00139 -0.00016 -0.00087
Cl9 0.00059 0.00359 0.00984
Cl10 0.00207 0.00161 0.00193
Cl11 -0.00558 -0.00295 -0.00250
Cl12 -0.00059 0.00038 0.00163
Cl13 0.00165 0.00007 0.00143
Cl14 0.00356 0.00126 0.00074
Cl15 0.00467 0.00190 0.00220
Cl16 -0.00191 -0.00017 0.00061
Cl17 -0.00411 0.00190 -0.00394
Cl18 -0.00052 -0.00005 -0.00013
Cl19 0.01010 0.00473 -0.03478
Cl20 0.00003 -0.00082 0.00116
Cl21 -0.00092 0.00098 0.00078
Cl22 0.00577 -0.00277 0.01209
Cl23 0.00119 0.00026 0.00106
Cl24 -0.00025 0.00035 0.00009
Cl25 -0.00192 -0.00015 -0.00071
Cl26 -0.00178 0.00043 -0.00057
Cl27 -0.00952 -0.00088 -0.00074
K1 0.00041 0.00131 0.00119
K2 0.00037 -0.00156 0.00061
K3 -0.00031 0.00026 -0.00016
K4 -0.00127 -0.00114 -0.00038
Cs1 -0.00061 -0.00043 -0.00097
Cs2 0.00063 -0.00094 -0.00184
Cs3 0.00141 -0.00014 0.00311
Au1 -0.00078 0.00081 -0.00041
Au2 0.00085 -0.00040 -0.00058
Hg1 0.00035 0.00009 -0.00176
Hg2 -0.00009 -0.00193 0.00347
Hg3 -0.00346 0.00017 0.00381
Hg4 -0.00085 0.00067 0.00317
Hg5 0.00075 0.00001 -0.00131
Hg6 -0.00054 0.00023 0.00393
Hg7 0.00045 0.00000 -0.00098
Hg8 0.00004 -0.00099 0.00017
Hg9 0.00068 -0.00100 -0.00088

Cl19 moved by 0.00188 0.00301 -0.01457
Cl1 0.00070 -0.00030 -0.00248
Cl2 0.00017 0.00039 0.00097
Cl3 0.00028 0.00304 -0.00021
Cl4 0.00086 0.00076 0.00108
Cl5 0.00113 0.00070 0.00269
Cl6 0.00035 0.00101 -0.00130
Cl7 -0.00218 -0.00213 -0.00117
Cl8 -0.00186 -0.00074 -0.00241
Cl9 -0.00325 -0.00548 -0.01363
Cl10 0.00173 0.00122 0.00022
Cl11 0.00691 0.00388 0.00199
Cl12 0.00026 0.00012 -0.00080
Cl13 0.00129 -0.00001 -0.00028
Cl14 0.00260 0.00091 -0.00002
Cl15 -0.00023 -0.00229 -0.00092
Cl16 -0.00177 -0.00056 -0.00052
Cl17 0.00142 -0.00003 0.00136
Cl18 -0.00171 -0.00027 -0.00278
Cl19 -0.01052 -0.00373 0.03451
Cl20 0.00107 0.00015 -0.00116
Cl21 0.00021 -0.00160 -0.00042
Cl22 -0.00424 0.00165 -0.00988
Cl23 0.00099 0.00007 -0.00020
Cl24 0.00065 -0.00031 0.00049
Cl25 -0.00170 -0.00024 -0.00075
Cl26 -0.00188 0.00070 -0.00172
Cl27 0.00617 0.00240 0.00261
K1 -0.00023 -0.00007 -0.00196
K2 -0.00015 -0.00015 -0.00186
K3 0.00084 -0.00093 0.00036
K4 -0.00083 -0.00068 0.00096
Cs1 -0.00058 -0.00074 0.00294
Cs2 0.00072 0.00025 0.00152
Cs3 -0.00186 0.00003 -0.00266
Au1 -0.00126 -0.00034 -0.00054
Au2 -0.00075 -0.00071 -0.00083
Hg1 0.00018 0.00100 0.00186
Hg2 0.00085 0.00207 -0.00386
Hg3 0.00240 0.00358 -0.00491
Hg4 0.00056 -0.00340 -0.00478
Hg5 0.00096 0.00122 0.00087
Hg6 0.00159 0.00250 0.00074
Hg7 -0.00007 -0.00156 0.00134
Hg8 -0.00063 -0.00046 0.00171
Hg9 0.00079 -0.00091 0.00379

Cl20 moved by 0.01500 -0.00004 0.00002
Cl1 -0.00002 -0.00054 -0.00054
Cl2 0.00058 -0.00130 -0.00004
Cl3 -0.00050 0.00058 0.00016
Cl4 0.00076 0.00048 0.00116
Cl5 0.00162 -0.00017 0.00060
Cl6 0.00093 0.01079 -0.00287
Cl7 -0.00089 -0.00067 -0.00183
Cl8 0.00345 -0.00369 0.00079
Cl9 -0.00133 -0.00101 -0.00189
Cl10 0.00115 0.00128 0.00083
Cl11 0.00076 0.00053 -0.00030
Cl12 0.00006 0.00046 -0.00006
Cl13 0.00066 -0.00031 -0.00088
Cl14 0.00284 0.00109 0.00009
Cl15 0.00262 -0.00014 0.00078
Cl16 -0.00129 -0.00047 0.00003
Cl17 -0.00148 0.00094 -0.00147
Cl18 0.00060 -0.00021 -0.00126
Cl19 0.00013 0.00074 -0.00063
Cl20 -0.07931 -0.07413 0.01590
Cl21 -0.00057 0.00123 -0.00040
Cl22 0.00390 0.00009 0.00022
Cl23 0.00166 -0.00151 0.00036
Cl24 0.00028 0.00004 0.00017
Cl25 -0.00193 0.00042 0.00030
Cl26 -0.00156 0.00064 -0.00108
Cl27 -0.00222 0.00073 0.00048
K1 0.00018 0.00074 -0.00035
K2 0.00037 -0.00094 -0.00100
K3 -0.00067 -0.00013 -0.00042
K4 -0.00091 -0.00081 0.00043
Cs1 0.00069 -0.00200 0.00298
Cs2 -0.00066 -0.00110 -0.00045
Cs3 -0.00024 -0.00010 0.00049
Au1 0.06554 0.07118 -0.01526
Au2 0.00001 -0.00058 -0.00072
Hg1 0.00342 -0.00208 -0.00111
Hg2 0.00025 0.00017 0.00011
Hg3 -0.00112 0.00146 0.00139
Hg4 -0.00046 -0.00143 -0.00054
Hg5 0.00035 0.00063 0.00075
Hg6 0.00044 0.00136 0.00244
Hg7 -0.00033 -0.00073 0.00053
Hg8 0.00093 -0.00010 0.00107
Hg9 0.00132 -0.00144 0.00103

Cl20 moved by -0.01500 0.00004 -0.00002
Cl1 -0.00101 -0.00082 0.00060
Cl2 0.00038 -0.00071 0.00041
Cl3 -0.00051 0.00054 0.00024
Cl4 0.00075 0.00055 0.00157
Cl5 0.00146 -0.00002 0.00072
Cl6 -0.00063 -0.00882 0.00136
Cl7 -0.00074 -0.00059 -0.00152
Cl8 -0.00658 0.00269 -0.00401
Cl9 -0.00139 -0.00103 -0.00224
Cl10 0.00266 0.00156 0.00132
Cl11 0.00067 0.00047 -0.00015
Cl12 -0.00039 0.00004 0.00089
Cl13 0.00228 0.00037 0.00204
Cl14 0.00332 0.00108 0.00064
Cl15 0.00182 -0.00024 0.00048
Cl16 -0.00239 -0.00025 0.00007
Cl17 -0.00114 0.00090 -0.00111
Cl18 -0.00283 -0.00010 -0.00166
Cl19 -0.00046 0.00043 0.00030
Cl20 0.07869 0.06996 -0.01501
Cl21 -0.00012 -0.00185 0.00076
Cl22 -0.00229 -0.00131 0.00240
Cl23 0.00050 0.00189 0.00050
Cl24 0.00012 -0.00001 0.00041
Cl25 -0.00170 -0.00081 -0.00179
Cl26 -0.00211 0.00049 -0.00121
Cl27 -0.00128 0.00075 0.00134
K1 0.00000 0.00050 -0.00042
K2 -0.00014 -0.00078 -0.00024
K3 0.00121 -0.00052 0.00065
K4 -0.00119 -0.00101 0.00014
Cs1 -0.00190 0.00086 -0.00107
Cs2 0.00203 0.00041 0.00013
Cs3 -0.00033 -0.00001 -0.00013
Au1 -0.06596 -0.06732 0.01352
Au2 0.00009 -0.00052 -0.00070
Hg1 -0.00287 0.00307 0.00117
Hg2 0.00051 -0.00006 -0.00053
Hg3 -0.00040 0.00204 -0.00199
Hg4 0.00012 -0.00119 -0.00105
Hg5 0.00137 0.00060 -0.00119
Hg6 0.00102 0.00147 0.00188
Hg7 0.00072 -0.00084 -0.00018
Hg8 -0.00154 -0.00135 0.00084
Hg9 0.00018 -0.00049 0.00184

Cl20 moved by -0.00064 0.01499 0.00002
Cl1 -0.00054 -0.00082 -0.00016
Cl2 0.00017 -0.00155 0.00068
Cl3 -0.00049 0.00058 0.00021
Cl4 0.00077 0.00051 0.00139
Cl5 0.00154 -0.00022 0.00066
Cl6 0.01054 0.00833 -0.00357
Cl7 -0.00080 -0.00065 -0.00166
Cl8 -0.00770 0.00163 -0.00438
Cl9 -0.00138 -0.00108 -0.00237
Cl10 0.00289 0.00437 0.00282
Cl11 0.00071 0.00050 -0.00033
Cl12 -0.00055 0.00039 0.00082
Cl13 0.00078 -0.00072 0.00035
Cl14 0.00283 0.00117 0.00009
Cl15 0.00243 0.00006 0.00074
Cl16 -0.00146 -0.00006 -0.00015
Cl17 -0.00148 0.00103 -0.00148
Cl18 -0.00004 -0.00058 -0.00127
Cl19 0.00008 0.00068 -0.00059
Cl20 -0.07092 -0.12183 0.02712
Cl21 0.00028 0.00409 -0.00151
Cl22 0.00188 -0.00076 0.00034
Cl23 -0.00176 0.00261 0.00039
Cl24 0.00025 0.00006 0.00020
Cl25 -0.00111 0.00099 0.00122
Cl26 -0.00165 0.00051 -0.00104
Cl27 -0.00189 0.00058 0.00049
K1 0.00016 0.00077 -0.00060
K2 0.00012 -0.00152 -0.00004
K3 -0.00009 0.00045 -0.00059
K4 -0.00097 -0.00093 -0.00007
Cs1 -0.00316 0.00172 -0.00249
Cs2 -0.00027 -0.00183 -0.00059
Cs3 -0.00028 -0.00002 0.00037
Au1 0.06771 0.10365 -0.02142
Au2 0.00000 -0.00060 -0.00070
Hg1 0.00232 -0.00262 -0.00009
Hg2 0.00041 0.00026 -0.00022
Hg3 -0.00111 0.00221 0.00164
Hg4 -0.00040 -0.00166 -0.00052
Hg5 0.00060 0.00040 0.00099
Hg6 0.00070 0.00154 0.00246
Hg7 0.00002 -0.00066 0.00010
Hg8 -0.00065 -0.00084 0.00151
Hg9 0.00149 -0.00015 0.00122

Cl20 moved by 0.00064 -0.01499 -0.00002
Cl1 -0.00050 -0.00055 0.00023
Cl2 0.00079 -0.00046 -0.00031
Cl3 -0.00052 0.00054 0.00019
Cl4 0.00074 0.00052 0.00135
Cl5 0.00154 0.00003 0.00066
Cl6 -0.00994 -0.00643 0.00203
Cl7 -0.00083 -0.00061 -0.00170
Cl8 0.00463 -0.00253 0.00120
Cl9 -0.00133 -0.00096 -0.00176
Cl10 0.00087 -0.00163 -0.00075
Cl11 0.00073 0.00050 -0.00012
Cl12 0.00023 0.00012 0.00001
Cl13 0.00217 0.00079 0.00083
Cl14 0.00332 0.00100 0.00063
Cl15 0.00201 -0.00045 0.00052
Cl16 -0.00222 -0.00067 0.00024
Cl17 -0.00115 0.00081 -0.00109
Cl18 -0.00220 0.00027 -0.00164
Cl19 -0.00041 0.00049 0.00025
Cl20 0.06698 0.11629 -0.02566
Cl21 -0.00102 -0.00481 0.00194
Cl22 -0.00017 -0.00042 0.00222
Cl23 0.00387 -0.00224 0.00045
Cl24 0.00015 -0.00002 0.00039
Cl25 -0.00250 -0.00139 -0.00270
Cl26 -0.00201 0.00062 -0.00125
Cl27 -0.00161 0.00091 0.00133
K1 0.00002 0.00048 -0.00017
K2 0.00010 -0.00019 -0.00122
K3 0.00063 -0.00109 0.00082
K4 -0.00114 -0.00090 0.00065
Cs1 0.00190 -0.00287 0.00436
Cs2 0.00164 0.00114 0.00026
Cs3 -0.00028 -0.00009 -0.00001
Au1 -0.06506 -0.09841 0.01906
Au2 0.00010 -0.00050 -0.00071
Hg1 -0.00177 0.00362 0.00014
Hg2 0.00035 -0.00014 -0.00020
Hg3 -0.00041 0.00127 -0.00223
Hg4 0.00007 -0.00096 -0.00109
Hg5 0.00112 0.00083 -0.00142
Hg6 0.00076 0.00128 0.00186
Hg7 0.00036 -0.00092 0.00025
Hg8 0.00000 -0.00046 0.00050
Hg9 -0.00001 -0.00180 0.00166

Cl20 moved by -0.00188 -0.00301 0.01457
Cl1 -0.00083 -0.00075 0.00085
Cl2 0.00025 -0.00047 0.00042
Cl3 -0.00055 0.00055 0.00043
Cl4 0.00072 0.00062 0.00167
Cl5 0.00166 0.00002 0.00103
Cl6 -0.00368 -0.00390 -0.00642
Cl7 -0.00077 -0.00058 -0.00129
Cl8 -0.00043 -0.00171 -0.00278
Cl9 -0.00124 -0.00093 -0.00133
Cl10 0.00217 0.00150 0.00076
Cl11 0.00078 0.00052 0.00016
Cl12 -0.00019 0.00058 0.00020
Cl13 0.00098 0.00032 0.00334
Cl14 0.00307 0.00098 0.00056
Cl15 0.00202 -0.00026 0.00055
Cl16 -0.00166 -0.00069 0.00011
Cl17 -0.00115 0.00091 -0.00097
Cl18 -0.00206 -0.00007 -0.00193
Cl19 -0.00088 0.00032 0.00102
Cl20 0.03981 0.05901 -0.02999
Cl21 -0.00057 -0.00260 0.00070
Cl22 -0.00274 -0.00128 0.00164
Cl23 0.00075 0.00031 -0.00053
Cl24 0.00014 -0.00001 0.00060
Cl25 -0.00161 -0.00019 -0.00117
Cl26 -0.00167 0.00071 -0.00096
Cl27 -0.00079 0.00061 0.00286
K1 -0.00003 0.00034 -0.00088
K2 -0.00016 -0.00044 -0.00075
K3 0.00053 -0.00077 0.00078
K4 -0.00113 -0.00121 -0.00008
Cs1 0.00237 -0.00334 0.00640
Cs2 0.00128 0.00021 0.00076
Cs3 -0.00028 0.00008 -0.00071
Au1 -0.03741 -0.05009 0.02328
Au2 0.00005 -0.00046 -0.00067
Hg1 -0.00067 0.00162 0.00206
Hg2 0.00047 -0.00014 -0.00110
Hg3 0.00097 0.00273 -0.00188
Hg4 0.00006 -0.00125 -0.00125
Hg5 0.00099 0.00073 -0.00072
Hg6 0.00085 0.00122 0.00107
Hg7 0.00015 -0.00106 -0.00042
Hg8 -0.00061 -0.00120 0.00212
Hg9 0.00104 -0.00050 0.00248

Cl20 moved by 0.00188 0.00301 -0.01457
Cl1 -0.00021 -0.00061 -0.00078
Cl2 0.00071 -0.00153 -0.00005
Cl3 -0.00046 0.00057 -0.00003
Cl4 0.00080 0.00041 0.00107
Cl5 0.00142 -0.00021 0.00030
Cl6 0.00401 0.00569 0.00504
Cl7 -0.00086 -0.00068 -0.00206
Cl8 -0.00284 0.00083 -0.00053
Cl9 -0.00148 -0.00111 -0.00280
Cl10 0.00164 0.00136 0.00139
Cl11 0.00066 0.00048 -0.00061
Cl12 -0.00014 -0.00008 0.00064
Cl13 0.00199 -0.00025 -0.00225
Cl14 0.00309 0.00118 0.00017
Cl15 0.00241 -0.00013 0.00071
Cl16 -0.00202 -0.00003 -0.00001
Cl17 -0.00147 0.00092 -0.00161
Cl18 -0.00018 -0.00025 -0.00098
Cl19 0.00054 0.00084 -0.00134
Cl20 -0.03937 -0.06091 0.02966
Cl21 -0.00014 0.00191 -0.00032
Cl22 0.00433 0.00007 0.00092
Cl23 0.00143 0.00001 0.00136
Cl24 0.00027 0.00004 -0.00001
Cl25 -0.00200 -0.00021 -0.00032
Cl26 -0.00199 0.00042 -0.00131
Cl27 -0.00268 0.00087 -0.00098
K1 0.00021 0.00090 0.00010
K2 0.00038 -0.00127 -0.00049
K3 0.00001 0.00011 -0.00054
K4 -0.00097 -0.00061 0.00064
Cs1 -0.00373 0.00232 -0.00465
Cs2 0.00008 -0.00090 -0.00107
Cs3 -0.00029 -0.00019 0.00106
Au1 0.03618 0.05163 -0.02381
Au2 0.00005 -0.00064 -0.00074
Hg1 0.00120 -0.00053 -0.00193
Hg2 0.00029 0.00025 0.00068
Hg3 -0.00249 0.00078 0.00136
Hg4 -0.00039 -0.00137 -0.00034
Hg5 0.00073 0.00050 0.00027
Hg6 0.00061 0.00161 0.00324
Hg7 0.00022 -0.00051 0.00075
Hg8 0.00002 -0.00025 -0.00018
Hg9 0.00045 -0.00143 0.00039

Cl21 moved by 0.01500 -0.00004 0.00002
Cl1 -0.00037 -0.00072 -0.00033
Cl2 0.00001 -0.00079 0.00050
Cl3 -0.00025 0.00077 -0.00030
Cl4 0.00053 0.00050 0.00089
Cl5 0.00195 -0.00018 0.00075
Cl6 0.00042 0.00053 -0.00088
Cl7 -0.00097 -0.00071 -0.00194
Cl8 0.00520 0.00283 -0.00166
Cl9 -0.00141 -0.00111 -0.00242
Cl10 -0.00006 0.00025 -0.00248
Cl11 0.00086 0.00046 -0.00013
Cl12 0.00122 0.00042 -0.00077
Cl13 0.00143 0.00009 0.00033
Cl14 0.00311 0.00102 0.00014
Cl15 0.00917 0.00134 0.00091
Cl16 -0.00193 -0.00033 0.00005
Cl17 -0.00490 0.00139 -0.00355
Cl18 -0.00066 -0.00002 -0.00151
Cl19 0.00021 -0.00021 -0.00087
Cl20 0.00031 0.00029 -0.00011
Cl21 -0.02756 0.00134 -0.00029
Cl22 0.00532 -0.00384 0.00260
Cl23 0.00059 0.00194 0.00180
Cl24 0.00033 0.00009 0.00012
Cl25 0.00233 -0.00407 0.00185
Cl26 -0.00182 0.00054 -0.00130
Cl27 -0.00329 0.00088 0.00075
K1 0.00038 0.00054 -0.00073
K2 0.00613 -0.00006 0.00192
K3 -0.00067 -0.00057 -0.00035
K4 -0.00103 -0.00100 0.00100
Cs1 -0.00042 -0.00045 0.00111
Cs2 0.00219 -0.00048 0.00048
Cs3 -0.00016 0.00012 0.00071
Au1 -0.00111 0.00035 -0.00035
Au2 -0.00012 -0.00079 -0.00072
Hg1 0.00070 0.00035 0.00078
Hg2 0.00005 0.00035 0.00024
Hg3 0.00032 0.00195 -0.00108
Hg4 0.00136 -0.00167 -0.00034
Hg5 0.00066 0.00080 0.00022
Hg6 0.00029 0.00149 0.00285
Hg7 -0.00002 -0.00081 0.00097
Hg8 0.00121 -0.00148 -0.00082
Hg9 0.00044 -0.00133 0.00195

Cl21 moved by -0.01500 0.00004 -0.00002
Cl1 -0.00066 -0.00064 0.00039
Cl2 0.00096 -0.00122 -0.00014
Cl3 -0.00076 0.00035 0.00070
Cl4 0.00098 0.00054 0.00184
Cl5 0.00113 -0.00002 0.00057
Cl6 -0.00016 0.00116 -0.00059
Cl7 -0.00066 -0.00055 -0.00142
Cl8 -0.00829 -0.00363 -0.00163
Cl9 -0.00131 -0.00093 -0.00171
Cl10 0.00383 0.00258 0.00461
Cl11 0.00058 0.00054 -0.00032
Cl12 -0.00154 0.00008 0.00160
Cl13 0.00152 -0.00003 0.00083
Cl14 0.00304 0.00115 0.00058
Cl15 -0.00488 -0.00177 0.00035
Cl16 -0.00175 -0.00040 0.00004
Cl17 0.00229 0.00046 0.00094
Cl18 -0.00157 -0.00029 -0.00140
Cl19 -0.00054 0.00139 0.00053
Cl20 0.00077 -0.00097 0.00012
Cl21 0.02659 -0.00208 0.00049
Cl22 -0.00367 0.00271 -0.00004
Cl23 0.00164 -0.00160 -0.00092
Cl24 0.00007 -0.00006 0.00047
Cl25 -0.00596 0.00363 -0.00332
Cl26 -0.00184 0.00059 -0.00098
Cl27 -0.00023 0.00059 0.00105
K1 -0.00020 0.00071 -0.00004
K2 -0.00548 -0.00161 -0.00288
K3 0.00119 -0.00008 0.00057
K4 -0.00107 -0.00082 -0.00043
Cs1 -0.00077 -0.00073 0.00086
Cs2 -0.00096 -0.00019 -0.00092
Cs3 -0.00041 -0.00023 -0.00035
Au1 -0.00092 0.00012 -0.00060
Au2 0.00022 -0.00031 -0.00070
Hg1 -0.00009 0.00073 -0.00083
Hg2 0.00071 -0.00024 -0.00065
Hg3 -0.00183 0.00158 0.00053
Hg4 -0.00177 -0.00100 -0.00109
Hg5 0.00105 0.00043 -0.00065
Hg6 0.00116 0.00133 0.00148
Hg7 0.00039 -0.00076 -0.00062
Hg8 -0.00183 0.00005 0.00272
Hg9 0.00103 -0.00059 0.00096

Cl21 moved by -0.00064 0.01499 0.00002
Cl1 -0.00055 -0.00066 0.00022
Cl2 0.00144 0.00327 -0.00185
Cl3 -0.00045 0.00059 0.00012
Cl4 0.00067 0.00050 0.00131
Cl5 0.00168 0.00038 0.00063
Cl6 0.00052 0.00094 -0.00024
Cl7 -0.00105 -0.00048 -0.00183
Cl8 0.00019 -0.00049 -0.00248
Cl9 -0.00129 -0.00092 -0.00174
Cl10 0.00155 0.00044 0.00105
Cl11 0.00067 0.00028 -0.00013
Cl12 -0.00008 0.00045 0.00005
Cl13 0.00154 0.00014 0.00075
Cl14 0.00311 0.00107 0.00045
Cl15 0.00329 -0.00067 0.00027
Cl16 -0.00175 -0.00052 0.00020
Cl17 -0.00193 0.00037 -0.00376
Cl18 -0.00111 0.00019 -0.00139
Cl19 -0.00097 0.00007 0.00097
Cl20 0.00213 0.00418 -0.00120
Cl21 0.00239 -0.04248 -0.00178
Cl22 -0.00793 0.00410 -0.00100
Cl23 0.01052 0.00775 0.00847
Cl24 0.00027 0.00014 0.00041
Cl25 -0.01232 0.00600 -0.00575
Cl26 -0.00176 0.00062 -0.00112
Cl27 0.00293 0.00501 0.00675
K1 -0.00007 -0.00051 0.00034
K2 -0.00052 0.00136 -0.00073
K3 0.00055 -0.00212 0.00046
K4 -0.00104 -0.00093 0.00025
Cs1 -0.00032 -0.00113 0.00011
Cs2 0.00052 0.00122 0.00059
Cs3 -0.00025 0.00021 -0.00032
Au1 -0.00193 -0.00075 -0.00125
Au2 0.00000 -0.00062 -0.00067
Hg1 -0.00055 0.00206 0.00194
Hg2 0.00035 -0.00069 -0.00007
Hg3 0.00072 -0.00076 -0.00111
Hg4 0.00151 0.00114 -0.00231
Hg5 0.00078 0.00066 -0.00052
Hg6 0.00093 0.00141 0.00164
Hg7 0.00016 -0.00081 0.00016
Hg8 -0.00335 0.01122 0.00302
Hg9 0.00082 -0.00124 0.00108

Cl21 moved by 0.00064 -0.01499 -0.00002
Cl1 -0.00048 -0.00071 -0.00016
Cl2 -0.00050 -0.00530 0.00224
Cl3 -0.00055 0.00054 0.00027
Cl4 0.00085 0.00053 0.00142
Cl5 0.00141 -0.00057 0.00071
Cl6 -0.00025 0.00078 -0.00123
Cl7 -0.00059 -0.00077 -0.00152
Cl8 -0.00348 -0.00044 -0.00081
Cl9 -0.00142 -0.00112 -0.00239
Cl10 0.00226 0.00242 0.00116
Cl11 0.00077 0.00071 -0.00033
Cl12 -0.00026 0.00004 0.00080
Cl13 0.00141 -0.00008 0.00041
Cl14 0.00304 0.00110 0.00028
Cl15 0.00119 0.00031 0.00099
Cl16 -0.00193 -0.00020 -0.00011
Cl17 -0.00071 0.00150 0.00114
Cl18 -0.00112 -0.00052 -0.00153
Cl19 0.00064 0.00108 -0.00131
Cl20 -0.00100 -0.00480 0.00115
Cl21 -0.00314 0.04322 0.00219
Cl22 0.00938 -0.00521 0.00349
Cl23 -0.00861 -0.00758 -0.00785
Cl24 0.00014 -0.00011 0.00018
Cl25 0.00899 -0.00650 0.00442
Cl26 -0.00190 0.00051 -0.00116
Cl27 -0.00629 -0.00345 -0.00478
K1 0.00026 0.00174 -0.00113
K2 0.00074 -0.00306 -0.00050
K3 -0.00002 0.00146 -0.00024
K4 -0.00106 -0.00089 0.00031
Cs1 -0.00087 -0.00005 0.00189
Cs2 0.00083 -0.00191 -0.00092
Cs3 -0.00031 -0.00031 0.00068
Au1 -0.00014 0.00122 0.00032
Au2 0.00010 -0.00049 -0.00074
Hg1 0.00112 -0.00096 -0.00191
Hg2 0.00040 0.00080 -0.00036
Hg3 -0.00232 0.00458 0.00070
Hg4 -0.00191 -0.00378 0.00083
Hg5 0.00094 0.00056 0.00008
Hg6 0.00053 0.00142 0.00268
Hg7 0.00023 -0.00076 0.00018
Hg8 0.00304 -0.01430 -0.00135
Hg9 0.00064 -0.00065 0.00184

Cl21 moved by -0.00188 -0.00301 0.01457
Cl1 -0.00087 -0.00055 0.00115
Cl2 0.00068 -0.00231 -0.00056
Cl3 -0.00092 0.00011 0.00113
Cl4 0.00138 0.00058 0.00264
Cl5 0.00139 -0.00001 0.00070
Cl6 -0.00034 0.00124 -0.00090
Cl7 -0.00073 -0.00054 -0.00113
Cl8 -0.00799 -0.00347 -0.00378
Cl9 -0.00120 -0.00081 -0.00123
Cl10 0.00395 0.00385 0.00913
Cl11 0.00099 0.00084 0.00061
Cl12 -0.00156 -0.00023 0.00294
Cl13 0.00152 -0.00013 0.00115
Cl14 0.00297 0.00130 0.00091
Cl15 -0.00406 -0.00154 -0.00090
Cl16 -0.00144 -0.00018 0.00049
Cl17 0.00314 -0.00165 0.00986
Cl18 -0.00118 -0.00040 -0.00119
Cl19 -0.00068 0.00202 0.00046
Cl20 -0.00030 -0.00300 0.00034
Cl21 0.00241 0.00622 -0.02921
Cl22 -0.00098 -0.00022 -0.00092
Cl23 0.00267 0.00204 -0.00012
Cl24 -0.00001 -0.00011 0.00088
Cl25 -0.00094 -0.00145 -0.00251
Cl26 -0.00161 0.00063 -0.00026
Cl27 -0.00025 0.00243 0.00190
K1 -0.00046 0.00126 -0.00075
K2 0.00299 -0.00125 0.00339
K3 0.00046 0.00029 0.00155
K4 -0.00102 -0.00070 -0.00147
Cs1 -0.00076 -0.00089 0.00031
Cs2 0.00151 -0.00041 0.00179
Cs3 -0.00036 -0.00063 -0.00140
Au1 -0.00027 0.00043 -0.00037
Au2 0.00028 -0.00006 -0.00069
Hg1 0.00181 0.00058 -0.00013
Hg2 0.00076 -0.00033 -0.00092
Hg3 -0.00099 0.00276 0.00309
Hg4 -0.00185 -0.00201 0.00206
Hg5 0.00083 0.00002 -0.00136
Hg6 0.00081 0.00089 0.00046
Hg7 0.00009 -0.00082 -0.00207
Hg8 -0.00079 -0.00359 0.00455
Hg9 0.00090 -0.00021 0.00039

Cl21 moved by 0.00188 0.00301 -0.01457
Cl1 -0.00017 -0.00081 -0.00108
Cl2 0.00029 0.00028 0.00091
Cl3 -0.00009 0.00100 -0.00073
Cl4 0.00014 0.00045 0.00010
Cl5 0.00169 -0.00018 0.00061
Cl6 0.00061 0.00046 -0.00056
Cl7 -0.00090 -0.00072 -0.00223
Cl8 0.00487 0.00265 0.00057
Cl9 -0.00152 -0.00123 -0.00290
Cl10 -0.00022 -0.00110 -0.00723
Cl11 0.00044 0.00016 -0.00106
Cl12 0.00124 0.00074 -0.00211
Cl13 0.00143 0.00019 0.00002
Cl14 0.00319 0.00086 -0.00019
Cl15 0.00838 0.00113 0.00213
Cl16 -0.00224 -0.00055 -0.00040
Cl17 -0.00562 0.00340 -0.01209
Cl18 -0.00104 0.00009 -0.00171
Cl19 0.00035 -0.00084 -0.00081
Cl20 0.00140 0.00238 -0.00034
Cl21 -0.00309 -0.00678 0.02936
Cl22 0.00272 -0.00100 0.00349
Cl23 -0.00045 -0.00168 0.00103
Cl24 0.00041 0.00014 -0.00030
Cl25 -0.00275 0.00110 0.00099
Cl26 -0.00206 0.00050 -0.00202
Cl27 -0.00325 -0.00094 -0.00010
K1 0.00063 0.00000 0.00000
K2 -0.00266 -0.00045 -0.00460
K3 0.00006 -0.00094 -0.00132
K4 -0.00108 -0.00112 0.00205
Cs1 -0.00043 -0.00028 0.00166
Cs2 -0.00024 -0.00028 -0.00219
Cs3 -0.00021 0.00051 0.00176
Au1 -0.00177 0.00005 -0.00058
Au2 -0.00018 -0.00104 -0.00072
Hg1 -0.00106 0.00053 -0.00004
Hg2 0.00000 0.00044 0.00053
Hg3 -0.00056 0.00082 -0.00366
Hg4 0.00115 -0.00076 -0.00326
Hg5 0.00089 0.00120 0.00091
Hg6 0.00065 0.00193 0.00387
Hg7 0.00028 -0.00076 0.00242
Hg8 0.00020 0.00214 -0.00268
Hg9 0.00056 -0.00172 0.00251

Cl22 moved by 0.01500 -0.00004 0.00002
Cl1 -0.00083 -0.00073 0.00090
Cl2 -0.00110 0.00675 0.00276
Cl3 -0.00065 0.00037 0.00033
Cl4 0.00091 0.00054 0.00166
Cl5 0.00173 -0.00100 -0.00136
Cl6 0.00054 0.00130 -0.00061
Cl7 -0.00082 -0.00053 -0.00132
Cl8 0.00357 0.00231 0.00166
Cl9 -0.00129 -0.00083 -0.00151
Cl10 0.00205 0.00160 0.00117
Cl11 0.00058 0.00037 -0.00014
Cl12 -0.00033 0.00047 0.00098
Cl13 0.00162 0.00006 0.00059
Cl14 0.00322 0.00113 0.00049
Cl15 0.00099 0.00072 -0.00047
Cl16 -0.00182 -0.00023 0.00027
Cl17 -0.00080 0.00112 -0.00080
Cl18 0.00145 -0.00040 0.00150
Cl19 -0.00329 -0.00070 0.00432
Cl20 0.00367 0.00083 -0.00302
Cl21 0.00415 -0.00883 -0.00290
Cl22 -0.13023 -0.00099 -0.07575
Cl23 -0.00032 -0.00018 -0.00051
Cl24 0.00025 0.00008 0.00034
Cl25 -0.00051 -0.00065 -0.00051
Cl26 -0.00187 0.00057 -0.00090
Cl27 -0.00860 0.00002 0.00021
K1 -0.00034 0.00043 -0.00069
K2 -0.00140 -0.00135 -0.00012
K3 0.00269 -0.00431 0.00063
K4 -0.00107 -0.00096 0.00000
Cs1 -0.00031 -0.00056 0.00093
Cs2 0.00091 -0.00224 -0.00166
Cs3 -0.00040 -0.00001 -0.00040
Au1 -0.00144 -0.00078 -0.00091
Au2 0.00018 -0.00049 -0.00066
Hg1 -0.00134 -0.00008 -0.00018
Hg2 0.00209 -0.00006 -0.00018
Hg3 0.12570 0.00870 0.07312
Hg4 0.00157 -0.00184 -0.00064
Hg5 0.00071 0.00053 -0.00050
Hg6 0.00137 0.00136 0.00127
Hg7 0.00017 -0.00083 -0.00040
Hg8 -0.00066 0.00075 0.00233
Hg9 -0.00068 -0.00140 0.00069

Cl22 moved by -0.01500 0.00004 -0.00002
Cl1 -0.00020 -0.00063 -0.00085
Cl2 0.00204 -0.00876 -0.00239
Cl3 -0.00035 0.00075 0.00007
Cl4 0.00060 0.00050 0.00108
Cl5 0.00136 0.00083 0.00272
Cl6 -0.00027 0.00040 -0.00086
Cl7 -0.00082 -0.00073 -0.00204
Cl8 -0.00701 -0.00331 -0.00507
Cl9 -0.00143 -0.00121 -0.00263
Cl10 0.00173 0.00123 0.00096
Cl11 0.00086 0.00063 -0.00031
Cl12 0.00002 0.00003 -0.00015
Cl13 0.00133 0.00000 0.00057
Cl14 0.00293 0.00104 0.00023
Cl15 0.00346 -0.00109 0.00173
Cl16 -0.00185 -0.00049 -0.00017
Cl17 -0.00183 0.00071 -0.00178
Cl18 -0.00368 0.00009 -0.00445
Cl19 0.00295 0.00188 -0.00469
Cl20 -0.00252 -0.00149 0.00298
Cl21 -0.00483 0.00814 0.00326
Cl22 0.12582 -0.00073 0.07341
Cl23 0.00249 0.00050 0.00136
Cl24 0.00016 -0.00005 0.00025
Cl25 -0.00311 0.00027 -0.00096
Cl26 -0.00180 0.00056 -0.00138
Cl27 0.00523 0.00149 0.00181
K1 0.00053 0.00081 -0.00008
K2 0.00164 -0.00034 -0.00113
K3 -0.00223 0.00382 -0.00043
K4 -0.00103 -0.00086 0.00057
Cs1 -0.00088 -0.00061 0.00105
Cs2 0.00042 0.00160 0.00140
Cs3 -0.00016 -0.00009 0.00076
Au1 -0.00059 0.00125 -0.00004
Au2 -0.00008 -0.00062 -0.00075
Hg1 0.00188 0.00118 0.00030
Hg2 -0.00136 0.00018 -0.00022
Hg3 -0.12104 -0.00481 -0.06884
Hg4 -0.00190 -0.00080 -0.00095
Hg5 0.00099 0.00070 0.00007
Hg6 0.00008 0.00147 0.00306
Hg7 0.00021 -0.00073 0.00075
Hg8 0.00010 -0.00219 -0.00043
Hg9 0.00215 -0.00051 0.00222

Cl22 moved by -0.00064 0.01499 0.00002
Cl1 -0.00043 -0.00063 -0.00010
Cl2 0.00209 0.00602 0.00378
Cl3 -0.00050 0.00066 0.00023
Cl4 0.00077 0.00054 0.00142
Cl5 0.00094 0.00032 0.00182
Cl6 0.00009 0.00106 -0.00090
Cl7 -0.00078 -0.00075 -0.00145
Cl8 -0.00068 -0.00031 -0.00124
Cl9 -0.00139 -0.00110 -0.00224
Cl10 0.00185 0.00154 0.00122
Cl11 0.00083 0.00052 -0.00021
Cl12 -0.00003 0.00007 0.00056
Cl13 0.00144 -0.00003 0.00052
Cl14 0.00308 0.00110 0.00038
Cl15 0.00250 0.00269 -0.00028
Cl16 -0.00173 -0.00009 0.00041
Cl17 -0.00103 0.00142 -0.00113
Cl18 -0.00187 -0.00017 -0.00246
Cl19 0.00034 0.00029 -0.00268
Cl20 0.00111 -0.00054 -0.00049
Cl21 -0.00378 0.00457 0.00123
Cl22 0.00656 -0.03313 -0.00926
Cl23 0.00167 0.00142 0.00015
Cl24 0.00017 -0.00002 0.00045
Cl25 -0.00221 0.00027 -0.00098
Cl26 -0.00179 0.00053 -0.00097
Cl27 -0.00123 -0.00305 0.00093
K1 -0.00010 0.00060 -0.00056
K2 0.00005 -0.00080 -0.00039
K3 -0.00576 0.01054 -0.00015
K4 -0.00103 -0.00091 0.00016
Cs1 -0.00059 -0.00061 0.00123
Cs2 0.00025 0.00631 0.00769
Cs3 -0.00021 -0.00004 0.00020
Au1 -0.00096 0.00013 -0.00045
Au2 0.00000 -0.00055 -0.00073
Hg1 0.00075 0.00069 -0.00024
Hg2 0.00038 0.00080 -0.00148
Hg3 -0.00023 0.00664 0.00059
Hg4 0.00062 -0.00344 0.00016
Hg5 0.00065 0.00049 -0.00031
Hg6 0.00046 0.00141 0.00241
Hg7 0.00013 -0.00078 -0.00002
Hg8 -0.00123 -0.00299 0.00149
Hg9 0.00084 -0.00068 0.00165

Cl22 moved by 0.00064 -0.01499 -0.00002
Cl1 -0.00060 -0.00073 0.00016
Cl2 -0.00105 -0.00799 -0.00334
Cl3 -0.00051 0.00046 0.00017
Cl4 0.00075 0.00050 0.00131
Cl5 0.00213 -0.00051 -0.00049
Cl6 0.00017 0.00064 -0.00057
Cl7 -0.00085 -0.00051 -0.00191
Cl8 -0.00259 -0.00058 -0.00205
Cl9 -0.00133 -0.00094 -0.00190
Cl10 0.00195 0.00130 0.00093
Cl11 0.00061 0.00047 -0.00025
Cl12 -0.00029 0.00043 0.00027
Cl13 0.00151 0.00009 0.00064
Cl14 0.00307 0.00107 0.00034
Cl15 0.00192 -0.00317 0.00157
Cl16 -0.00195 -0.00064 -0.00032
Cl17 -0.00160 0.00042 -0.00144
Cl18 -0.00036 -0.00015 -0.00046
Cl19 -0.00064 0.00091 0.00227
Cl20 -0.00003 -0.00016 0.00052
Cl21 0.00312 -0.00518 -0.00085
Cl22 -0.00375 0.03163 0.01257
Cl23 0.00051 -0.00106 0.00070
Cl24 0.00024 0.00005 0.00014
Cl25 -0.00141 -0.00066 -0.00050
Cl26 -0.00187 0.00060 -0.00132
Cl27 -0.00215 0.00455 0.00095
K1 0.00028 0.00064 -0.00022
K2 0.00018 -0.00091 -0.00086
K3 0.00589 -0.01064 0.00033
K4 -0.00107 -0.00091 0.00041
Cs1 -0.00060 -0.00056 0.00075
Cs2 0.00110 -0.00717 -0.00832
Cs3 -0.00036 -0.00007 0.00016
Au1 -0.00107 0.00035 -0.00050
Au2 0.00010 -0.00055 -0.00069
Hg1 -0.00022 0.00039 0.00034
Hg2 0.00038 -0.00068 0.00107
Hg3 -0.00220 -0.00322 -0.00170
Hg4 -0.00096 0.00081 -0.00176
Hg5 0.00107 0.00074 -0.00013
Hg6 0.00098 0.00141 0.00193
Hg7 0.00025 -0.00079 0.00037
Hg8 0.00064 0.00154 0.00041
Hg9 0.00063 -0.00123 0.00126

Cl22 moved by -0.00188 -0.00301 0.01457
Cl1 -0.00095 -0.00073 0.00115
Cl2 0.00105 0.00415 0.00026
Cl3 -0.00067 0.00035 0.00046
Cl4 0.00084 0.00056 0.00179
Cl5 0.00056 0.00099 0.00160
Cl6 0.00009 0.00062 -0.00072
Cl7 -0.00058 -0.00040 -0.00131
Cl8 -0.00030 0.00046 -0.00095
Cl9 -0.00121 -0.00067 -0.00096
Cl10 0.00182 0.00152 0.00122
Cl11 0.00033 0.00031 -0.00011
Cl12 -0.00027 0.00036 0.00111
Cl13 0.00167 0.00014 0.00105
Cl14 0.00322 0.00112 0.00064
Cl15 0.00131 -0.00157 0.00004
Cl16 -0.00173 -0.00012 0.00066
Cl17 -0.00076 0.00095 -0.00116
Cl18 0.00143 -0.00051 0.00180
Cl19 -0.00221 -0.00235 0.00985
Cl20 -0.00102 -0.00141 0.00053
Cl21 0.00101 -0.00225 -0.00208
Cl22 -0.05604 -0.00763 -0.05442
Cl23 0.00030 -0.00055 -0.00014
Cl24 0.00002 -0.00001 0.00065
Cl25 -0.00160 -0.00038 -0.00127
Cl26 -0.00168 0.00063 -0.00058
Cl27 -0.00392 0.00091 -0.00400
K1 0.00000 0.00053 -0.00049
K2 0.00018 -0.00079 0.00007
K3 0.00117 -0.00126 0.00077
K4 -0.00111 -0.00101 -0.00031
Cs1 -0.00051 -0.00037 0.00016
Cs2 0.00083 0.00584 0.00609
Cs3 -0.00068 -0.00001 -0.00057
Au1 -0.00098 0.00092 -0.00047
Au2 0.00017 -0.00039 -0.00072
Hg1 -0.00015 0.00007 -0.00009
Hg2 0.00060 -0.00148 -0.00128
Hg3 0.05741 0.00448 0.03994
Hg4 -0.00044 -0.00051 0.00005
Hg5 0.00066 0.00040 -0.00096
Hg6 0.00199 0.00143 0.00029
Hg7 0.00016 -0.00087 -0.00089
Hg8 -0.00016 -0.00003 0.00296
Hg9 0.00016 -0.00144 0.00032

Cl22 moved by 0.00188 0.00301 -0.01457
Cl1 -0.00008 -0.00063 -0.00110
Cl2 -0.00009 -0.00620 0.00008
Cl3 -0.00033 0.00076 -0.00007
Cl4 0.00067 0.00047 0.00094
Cl5 0.00250 -0.00117 -0.00027
Cl6 0.00018 0.00108 -0.00074
Cl7 -0.00105 -0.00086 -0.00205
Cl8 -0.00295 -0.00136 -0.00233
Cl9 -0.00151 -0.00137 -0.00317
Cl10 0.00198 0.00132 0.00093
Cl11 0.00111 0.00068 -0.00035
Cl12 -0.00006 0.00014 -0.00028
Cl13 0.00127 -0.00009 0.00011
Cl14 0.00293 0.00105 0.00008
Cl15 0.00312 0.00117 0.00122
Cl16 -0.00195 -0.00061 -0.00057
Cl17 -0.00187 0.00088 -0.00142
Cl18 -0.00373 0.00022 -0.00483
Cl19 0.00189 0.00347 -0.01000
Cl20 0.00216 0.00075 -0.00053
Cl21 -0.00174 0.00168 0.00246
Cl22 0.05642 0.00651 0.05698
Cl23 0.00188 0.00089 0.00099
Cl24 0.00038 0.00004 -0.00006
Cl25 -0.00202 0.00000 -0.00020
Cl26 -0.00198 0.00050 -0.00171
Cl27 0.00057 0.00061 0.00582
K1 0.00018 0.00071 -0.00028
K2 0.00004 -0.00093 -0.00132
K3 -0.00062 0.00055 -0.00055
K4 -0.00099 -0.00081 0.00088
Cs1 -0.00068 -0.00081 0.00182
Cs2 0.00051 -0.00675 -0.00657
Cs3 0.00012 -0.00010 0.00094
Au1 -0.00105 -0.00045 -0.00047
Au2 -0.00007 -0.00071 -0.00069
Hg1 0.00069 0.00102 0.00018
Hg2 0.00016 0.00159 0.00088
Hg3 -0.05771 -0.00081 -0.04046
Hg4 0.00010 -0.00211 -0.00163
Hg5 0.00106 0.00083 0.00052
Hg6 -0.00053 0.00140 0.00403
Hg7 0.00022 -0.00069 0.00125
Hg8 -0.00042 -0.00142 -0.00107
Hg9 0.00131 -0.00046 0.00259

Cl23 moved by 0.01500 -0.00004 0.00002
Cl1 -0.00050 -0.00052 0.00033
Cl2 -0.00335 -0.00280 0.00595
Cl3 -0.00058 0.00057 0.00025
Cl4 0.00087 0.00055 0.00150
Cl5 0.00101 -0.00009 0.00024
Cl6 0.00203 0.00181 -0.00087
Cl7 -0.00062 -0.00068 -0.00112
Cl8 -0.00091 -0.00043 -0.00165
Cl9 -0.00135 -0.00098 -0.00191
Cl10 0.00284 0.00337 -0.00128
Cl11 0.00077 0.00050 -0.00015
Cl12 0.00023 0.00042 0.00052
Cl13 0.00111 -0.00016 0.00016
Cl14 0.00329 0.00115 0.00036
Cl15 0.00220 -0.00117 -0.00141
Cl16 -0.00107 -0.00058 0.00125
Cl17 -0.00125 0.00092 -0.00096
Cl18 0.00352 0.00130 0.00109
Cl19 -0.00034 0.00026 -0.00016
Cl20 0.00112 -0.00317 -0.00085
Cl21 -0.00087 0.00926 0.00369
Cl22 -0.00054 -0.00008 0.00039
Cl23 -0.11063 -0.00952 -0.05401
Cl24 0.00021 0.00001 0.00051
Cl25 -0.01031 0.00081 -0.00332
Cl26 -0.00187 0.00051 -0.00090
Cl27 -0.00139 0.00098 0.00141
K1 -0.00007 0.00055 -0.00063
K2 -0.00061 -0.00079 -0.00085
K3 0.00712 0.00277 -0.00449
K4 -0.00099 -0.00088 0.00026
Cs1 0.00101 -0.00357 -0.00397
Cs2 0.00120 -0.00093 0.00036
Cs3 -0.00033 -0.00003 0.00000
Au1 0.00372 -0.00357 -0.00411
Au2 0.00009 -0.00049 -0.00073
Hg1 -0.00095 0.00080 0.00088
Hg2 0.00121 0.00048 -0.00098
Hg3 0.00067 0.00109 -0.00058
Hg4 0.00175 -0.00115 -0.00059
Hg5 -0.00027 0.00038 -0.00050
Hg6 0.00079 0.00138 0.00194
Hg7 0.00002 -0.00078 -0.00017
Hg8 0.10333 0.00259 0.06388
Hg9 -0.00129 -0.00009 0.00120

Cl23 moved by -0.01500 0.00004 -0.00002
Cl1 -0.00053 -0.00085 -0.00028
Cl2 0.00431 0.00080 -0.00562
Cl3 -0.00043 0.00055 0.00015
Cl4 0.00065 0.00048 0.00124
Cl5 0.00208 -0.00011 0.00109
Cl6 -0.00179 -0.00011 -0.00060
Cl7 -0.00102 -0.00058 -0.00225
Cl8 -0.00234 -0.00047 -0.00163
Cl9 -0.00137 -0.00105 -0.00222
Cl10 0.00096 -0.00050 0.00339
Cl11 0.00066 0.00050 -0.00030
Cl12 -0.00056 0.00007 0.00032
Cl13 0.00183 0.00022 0.00099
Cl14 0.00286 0.00102 0.00036
Cl15 0.00225 0.00080 0.00270
Cl16 -0.00260 -0.00014 -0.00117
Cl17 -0.00138 0.00091 -0.00162
Cl18 -0.00580 -0.00168 -0.00404
Cl19 0.00001 0.00091 -0.00018
Cl20 -0.00003 0.00243 0.00086
Cl21 0.00014 -0.00982 -0.00332
Cl22 0.00225 -0.00111 0.00217
Cl23 0.10831 0.00963 0.05033
Cl24 0.00020 0.00002 0.00007
Cl25 0.00675 -0.00117 0.00200
Cl26 -0.00179 0.00062 -0.00139
Cl27 -0.00212 0.00050 0.00040
K1 0.00026 0.00070 -0.00015
K2 0.00084 -0.00093 -0.00040
K3 -0.00701 -0.00365 0.00502
K4 -0.00111 -0.00093 0.00031
Cs1 -0.00226 0.00241 0.00597
Cs2 0.00015 0.00025 -0.00070
Cs3 -0.00023 -0.00008 0.00037
Au1 -0.00570 0.00404 0.00313
Au2 0.00001 -0.00061 -0.00068
Hg1 0.00150 0.00029 -0.00080
Hg2 -0.00047 -0.00038 0.00058
Hg3 -0.00218 0.00240 0.00000
Hg4 -0.00211 -0.00146 -0.00099
Hg5 0.00199 0.00085 0.00008
Hg6 0.00066 0.00144 0.00239
Hg7 0.00036 -0.00079 0.00052
Hg8 -0.09896 -0.00361 -0.05783
Hg9 0.00277 -0.00182 0.00174

Cl23 moved by -0.00064 0.01499 0.00002
Cl1 -0.00055 -0.00068 0.00020
Cl2 0.00095 -0.00124 -0.00263
Cl3 -0.00052 0.00053 0.00023
Cl4 0.00076 0.00053 0.00135
Cl5 0.00167 -0.00006 0.00062
Cl6 0.00008 0.00050 -0.00068
Cl7 -0.00091 -0.00060 -0.00186
Cl8 -0.00176 -0.00023 -0.00171
Cl9 -0.00129 -0.00104 -0.00169
Cl10 0.00413 0.00378 -0.00112
Cl11 0.00076 0.00056 -0.00010
Cl12 -0.00015 0.00055 0.00011
Cl13 0.00144 0.00019 0.00073
Cl14 0.00306 0.00101 0.00036
Cl15 0.00150 0.00016 0.00169
Cl16 -0.00192 -0.00046 -0.00009
Cl17 -0.00125 0.00076 -0.00104
Cl18 -0.00001 0.00093 -0.00048
Cl19 -0.00025 0.00082 -0.00003
Cl20 -0.00114 0.00211 0.00046
Cl21 0.00148 0.00705 0.00380
Cl22 0.00057 0.00059 0.00080
Cl23 -0.00359 -0.02537 -0.00340
Cl24 0.00021 -0.00001 0.00027
Cl25 -0.00289 -0.00297 -0.00154
Cl26 -0.00176 0.00072 -0.00124
Cl27 -0.00155 0.00112 0.00123
K1 0.00013 0.00063 -0.00034
K2 -0.00019 -0.00078 -0.00089
K3 0.00416 0.00134 -0.00253
K4 -0.00107 -0.00096 0.00051
Cs1 -0.00253 0.00236 0.00740
Cs2 -0.00133 0.00679 -0.00169
Cs3 -0.00025 -0.00009 0.00004
Au1 -0.00169 0.00085 0.00005
Au2 0.00007 -0.00052 -0.00070
Hg1 -0.00064 -0.00023 0.00020
Hg2 0.00020 -0.00021 0.00007
Hg3 0.00003 0.00002 -0.00020
Hg4 -0.00009 -0.00093 -0.00202
Hg5 0.00097 0.00079 -0.00021
Hg6 0.00062 0.00126 0.00193
Hg7 0.00016 -0.00091 0.00028
Hg8 0.00344 0.00248 0.00280
Hg9 0.00090 -0.00117 0.00106

Cl23 moved by 0.00064 -0.01499 -0.00002
Cl1 -0.00049 -0.00068 -0.00014
Cl2 0.00004 -0.00074 0.00293
Cl3 -0.00049 0.00059 0.00017
Cl4 0.00075 0.00050 0.00138
Cl5 0.00141 -0.00013 0.00070
Cl6 0.00017 0.00120 -0.00078
Cl7 -0.00073 -0.00066 -0.00151
Cl8 -0.00149 -0.00066 -0.00157
Cl9 -0.00143 -0.00100 -0.00244
Cl10 -0.00028 -0.00090 0.00321
Cl11 0.00067 0.00044 -0.00036
Cl12 -0.00018 -0.00005 0.00073
Cl13 0.00151 -0.00013 0.00043
Cl14 0.00310 0.00116 0.00036
Cl15 0.00293 -0.00055 -0.00041
Cl16 -0.00176 -0.00027 0.00018
Cl17 -0.00137 0.00107 -0.00153
Cl18 -0.00225 -0.00128 -0.00245
Cl19 -0.00009 0.00035 -0.00031
Cl20 0.00229 -0.00283 -0.00046
Cl21 -0.00212 -0.00763 -0.00338
Cl22 0.00113 -0.00181 0.00179
Cl23 0.00647 0.02528 0.00493
Cl24 0.00019 0.00004 0.00032
Cl25 -0.00060 0.00257 0.00013
Cl26 -0.00190 0.00041 -0.00105
Cl27 -0.00195 0.00037 0.00059
K1 0.00005 0.00062 -0.00044
K2 0.00042 -0.00094 -0.00036
K3 -0.00367 -0.00195 0.00276
K4 -0.00103 -0.00086 0.00006
Cs1 0.00136 -0.00352 -0.00554
Cs2 0.00253 -0.00710 0.00125
Cs3 -0.00032 -0.00002 0.00032
Au1 -0.00038 -0.00036 -0.00097
Au2 0.00004 -0.00058 -0.00072
Hg1 0.00116 0.00132 -0.00011
Hg2 0.00055 0.00031 -0.00047
Hg3 -0.00155 0.00347 -0.00039
Hg4 -0.00025 -0.00168 0.00043
Hg5 0.00075 0.00044 -0.00022
Hg6 0.00083 0.00157 0.00240
Hg7 0.00022 -0.00066 0.00007
Hg8 -0.00478 -0.00396 -0.00136
Hg9 0.00056 -0.00075 0.00185

Cl23 moved by -0.00188 -0.00301 0.01457
Cl1 -0.00052 -0.00053 0.00062
Cl2 -0.00213 -0.00529 0.01310
Cl3 -0.00065 0.00060 0.00055
Cl4 0.00088 0.00061 0.00178
Cl5 0.00078 -0.00017 0.00093
Cl6 0.00053 0.00109 -0.00094
Cl7 -0.00032 -0.00071 -0.00023
Cl8 -0.00153 -0.00047 -0.00229
Cl9 -0.00119 -0.00104 -0.00111
Cl10 -0.00120 -0.00231 0.00270
Cl11 0.00079 0.00059 0.00015
Cl12 -0.00029 0.00024 0.00070
Cl13 0.00104 0.00002 0.00061
Cl14 0.00305 0.00110 0.00059
Cl15 0.00118 0.00062 0.00131
Cl16 -0.00111 -0.00056 0.00094
Cl17 -0.00090 0.00117 -0.00091
Cl18 0.00026 0.00034 -0.00073
Cl19 -0.00042 0.00043 0.00035
Cl20 0.00074 -0.00048 -0.00093
Cl21 0.00069 0.00490 0.00022
Cl22 0.00019 -0.00122 0.00075
Cl23 -0.03437 0.00051 -0.06560
Cl24 0.00007 -0.00005 0.00079
Cl25 -0.00578 0.00094 -0.00590
Cl26 -0.00142 0.00097 -0.00051
Cl27 -0.00133 0.00064 0.00115
K1 -0.00039 0.00046 -0.00084
K2 -0.00003 -0.00084 -0.00051
K3 -0.00830 -0.00451 0.00709
K4 -0.00099 -0.00096 -0.00053
Cs1 -0.00323 0.00494 0.01114
Cs2 0.00122 -0.00212 0.00123
Cs3 -0.00037 0.00000 -0.00052
Au1 -0.00019 -0.00056 -0.00120
Au2 0.00010 -0.00037 -0.00073
Hg1 0.00085 0.00116 0.00221
Hg2 0.00168 0.00096 -0.00268
Hg3 -0.00089 0.00279 -0.00003
Hg4 -0.00007 -0.00268 -0.00171
Hg5 0.00027 0.00040 -0.00073
Hg6 0.00078 0.00118 0.00108
Hg7 -0.00013 -0.00095 -0.00085
Hg8 0.05228 -0.00021 0.03833
Hg9 0.00039 -0.00062 0.00116

Cl23 moved by 0.00188 0.00301 -0.01457
Cl1 -0.00051 -0.00083 -0.00056
Cl2 0.00311 0.00321 -0.01249
Cl3 -0.00036 0.00052 -0.00016
Cl4 0.00064 0.00042 0.00095
Cl5 0.00230 -0.00002 0.00038
Cl6 -0.00027 0.00060 -0.00052
Cl7 -0.00131 -0.00055 -0.00313
Cl8 -0.00172 -0.00042 -0.00098
Cl9 -0.00153 -0.00100 -0.00303
Cl10 0.00509 0.00526 -0.00060
Cl11 0.00065 0.00041 -0.00061
Cl12 -0.00003 0.00026 0.00014
Cl13 0.00192 0.00004 0.00056
Cl14 0.00311 0.00107 0.00013
Cl15 0.00324 -0.00099 -0.00004
Cl16 -0.00259 -0.00016 -0.00088
Cl17 -0.00172 0.00066 -0.00167
Cl18 -0.00250 -0.00067 -0.00218
Cl19 0.00009 0.00074 -0.00070
Cl20 0.00034 -0.00018 0.00095
Cl21 -0.00140 -0.00557 0.00011
Cl22 0.00151 0.00002 0.00181
Cl23 0.03537 -0.00004 0.06638
Cl24 0.00033 0.00008 -0.00020
Cl25 0.00229 -0.00131 0.00443
Cl26 -0.00225 0.00015 -0.00178
Cl27 -0.00217 0.00084 0.00066
K1 0.00057 0.00078 0.00007
K2 0.00026 -0.00088 -0.00073
K3 0.00848 0.00372 -0.00674
K4 -0.00111 -0.00086 0.00110
Cs1 0.00215 -0.00640 -0.00959
Cs2 0.00012 0.00144 -0.00156
Cs3 -0.00020 -0.00011 0.00089
Au1 -0.00188 0.00106 0.00028
Au2 0.00000 -0.00073 -0.00069
Hg1 -0.00032 -0.00008 -0.00215
Hg2 -0.00091 -0.00084 0.00226
Hg3 -0.00063 0.00073 -0.00053
Hg4 -0.00027 0.00006 0.00013
Hg5 0.00145 0.00083 0.00029
Hg6 0.00068 0.00165 0.00326
Hg7 0.00052 -0.00062 0.00121
Hg8 -0.05161 -0.00101 -0.03621
Hg9 0.00108 -0.00130 0.00174

Cl24 moved by 0.01500 -0.00004 0.00002
Cl1 -0.00106 0.00104 -0.00071
Cl2 0.00096 -0.00085 -0.00028
Cl3 0.00120 0.01098 -0.00116
Cl4 0.00096 -0.00284 0.00071
Cl5 0.00131 -0.00032 -0.00334
Cl6 0.00030 0.00091 -0.00116
Cl7 0.00124 -0.00055 -0.00102
Cl8 -0.00167 -0.00047 -0.00179
Cl9 0.00253 -0.00266 -0.00009
Cl10 0.00189 0.00130 0.00094
Cl11 -0.00027 0.00028 -0.00060
Cl12 -0.00019 -0.00003 0.00029
Cl13 0.00179 0.00015 0.00063
Cl14 0.00581 0.00171 -0.00070
Cl15 0.00214 -0.00018 0.00040
Cl16 -0.00333 -0.00070 0.00143
Cl17 -0.00085 0.00090 -0.00127
Cl18 -0.00124 -0.00017 -0.00170
Cl19 0.00021 0.00079 -0.00055
Cl20 0.00063 -0.00029 -0.00004
Cl21 -0.00022 -0.00023 0.00000
Cl22 0.00089 -0.00063 0.00109
Cl23 0.00109 0.00018 0.00030
Cl24 -0.07984 -0.07180 0.01102
Cl25 -0.00185 -0.00024 -0.00072
Cl26 -0.00187 0.00089 -0.00047
Cl27 -0.00131 0.00087 0.00119
K1 0.00182 -0.00033 0.00116
K2 0.00026 -0.00088 -0.00049
K3 0.00028 -0.00040 0.00053
K4 -0.00200 -0.00060 -0.00034
Cs1 -0.00061 -0.00071 0.00076
Cs2 0.00074 -0.00029 -0.00001
Cs3 -0.00092 -0.00030 -0.00013
Au1 -0.00110 0.00008 -0.00046
Au2 0.06768 0.06661 -0.00958
Hg1 0.00020 0.00065 0.00035
Hg2 0.00023 -0.00044 -0.00086
Hg3 -0.00142 0.00175 -0.00004
Hg4 -0.00071 -0.00134 -0.00004
Hg5 0.00136 0.00072 0.00176
Hg6 0.00314 0.00014 0.00157
Hg7 0.00181 -0.00088 0.00027
Hg8 -0.00050 -0.00073 0.00128
Hg9 0.00049 -0.00109 0.00186

Cl24 moved by -0.01500 0.00004 -0.00002
Cl1 0.00005 -0.00239 0.00076
Cl2 0.00000 -0.00117 0.00065
Cl3 -0.00216 -0.00957 0.00151
Cl4 0.00056 0.00394 0.00204
Cl5 0.00175 0.00013 0.00465
Cl6 -0.00004 0.00079 -0.00031
Cl7 -0.00292 -0.00070 -0.00235
Cl8 -0.00158 -0.00042 -0.00149
Cl9 -0.00514 0.00056 -0.00399
Cl10 0.00191 0.00154 0.00121
Cl11 0.00171 0.00071 0.00015
Cl12 -0.00013 0.00053 0.00054
Cl13 0.00116 -0.00009 0.00054
Cl14 0.00030 0.00045 0.00145
Cl15 0.00229 -0.00020 0.00085
Cl16 -0.00037 -0.00002 -0.00135
Cl17 -0.00178 0.00094 -0.00131
Cl18 -0.00099 -0.00015 -0.00122
Cl19 -0.00054 0.00039 0.00020
Cl20 0.00047 -0.00039 0.00005
Cl21 -0.00049 -0.00038 0.00036
Cl22 0.00080 -0.00056 0.00147
Cl23 0.00108 0.00015 0.00055
Cl24 0.07814 0.06804 -0.00980
Cl25 -0.00177 -0.00015 -0.00075
Cl26 -0.00180 0.00023 -0.00182
Cl27 -0.00219 0.00061 0.00062
K1 -0.00168 0.00162 -0.00202
K2 -0.00004 -0.00083 -0.00076
K3 0.00025 -0.00025 -0.00031
K4 -0.00009 -0.00123 0.00091
Cs1 -0.00057 -0.00046 0.00122
Cs2 0.00061 -0.00040 -0.00032
Cs3 0.00032 0.00016 0.00049
Au1 -0.00094 0.00039 -0.00049
Au2 -0.06555 -0.06417 0.00769
Hg1 0.00032 0.00044 -0.00026
Hg2 0.00059 0.00053 0.00041
Hg3 -0.00008 0.00175 -0.00054
Hg4 0.00038 -0.00127 -0.00155
Hg5 0.00035 0.00050 -0.00222
Hg6 -0.00165 0.00261 0.00273
Hg7 -0.00146 -0.00067 0.00009
Hg8 -0.00009 -0.00072 0.00062
Hg9 0.00097 -0.00082 0.00105

Cl24 moved by -0.00064 0.01499 0.00002
Cl1 -0.00001 0.00455 -0.00292
Cl2 0.00056 -0.00108 0.00000
Cl3 0.00920 0.00651 -0.00122
Cl4 -0.00358 0.00582 0.00256
Cl5 0.00107 -0.00146 -0.00059
Cl6 0.00019 0.00086 -0.00092
Cl7 0.00004 -0.00093 -0.00143
Cl8 -0.00161 -0.00041 -0.00159
Cl9 -0.00474 -0.00052 -0.00363
Cl10 0.00188 0.00132 0.00106
Cl11 0.00122 0.00306 0.00093
Cl12 -0.00040 -0.00001 0.00086
Cl13 0.00180 0.00033 0.00077
Cl14 0.00352 0.00090 -0.00015
Cl15 0.00214 -0.00015 0.00052
Cl16 -0.00199 -0.00120 0.00061
Cl17 -0.00100 0.00118 -0.00145
Cl18 -0.00122 -0.00015 -0.00176
Cl19 -0.00034 0.00065 0.00017
Cl20 0.00057 -0.00030 -0.00001
Cl21 -0.00028 -0.00018 0.00010
Cl22 0.00091 -0.00062 0.00127
Cl23 0.00108 0.00014 0.00035
Cl24 -0.06887 -0.11140 0.01699
Cl25 -0.00184 -0.00018 -0.00094
Cl26 -0.00160 0.00120 -0.00029
Cl27 -0.00147 0.00072 0.00112
K1 -0.00185 0.00347 -0.00336
K2 0.00007 -0.00099 -0.00089
K3 0.00026 -0.00032 0.00028
K4 -0.00124 -0.00028 -0.00046
Cs1 -0.00058 -0.00082 0.00136
Cs2 0.00071 -0.00032 -0.00022
Cs3 -0.00045 -0.00080 -0.00004
Au1 -0.00104 0.00019 -0.00046
Au2 0.06581 0.09332 -0.01243
Hg1 0.00029 0.00055 0.00000
Hg2 0.00077 0.00075 -0.00033
Hg3 -0.00110 0.00182 -0.00037
Hg4 -0.00028 -0.00162 -0.00008
Hg5 0.00085 0.00175 0.00175
Hg6 0.00286 -0.00184 0.00180
Hg7 -0.00021 -0.00144 -0.00007
Hg8 -0.00029 -0.00071 0.00116
Hg9 0.00022 -0.00135 0.00199

Cl24 moved by 0.00064 -0.01499 -0.00002
Cl1 -0.00104 -0.00604 0.00310
Cl2 0.00040 -0.00093 0.00038
Cl3 -0.00987 -0.00523 0.00155
Cl4 0.00499 -0.00466 0.00020
Cl5 0.00200 0.00127 0.00195
Cl6 0.00008 0.00085 -0.00055
Cl7 -0.00168 -0.00032 -0.00192
Cl8 -0.00163 -0.00048 -0.00169
Cl9 0.00212 -0.00150 -0.00044
Cl10 0.00192 0.00152 0.00108
Cl11 0.00020 -0.00215 -0.00143
Cl12 0.00007 0.00050 -0.00002
Cl13 0.00114 -0.00027 0.00040
Cl14 0.00266 0.00129 0.00087
Cl15 0.00230 -0.00024 0.00073
Cl16 -0.00171 0.00047 -0.00055
Cl17 -0.00163 0.00065 -0.00113
Cl18 -0.00100 -0.00017 -0.00114
Cl19 0.00002 0.00054 -0.00052
Cl20 0.00053 -0.00038 0.00002
Cl21 -0.00042 -0.00043 0.00026
Cl22 0.00078 -0.00057 0.00129
Cl23 0.00109 0.00019 0.00049
Cl24 0.06470 0.10708 -0.01561
Cl25 -0.00178 -0.00020 -0.00053
Cl26 -0.00206 -0.00008 -0.00200
Cl27 -0.00204 0.00077 0.00070
K1 0.00194 -0.00218 0.00246
K2 0.00016 -0.00072 -0.00034
K3 0.00027 -0.00033 -0.00006
K4 -0.00085 -0.00154 0.00104
Cs1 -0.00061 -0.00036 0.00061
Cs2 0.00065 -0.00038 -0.00011
Cs3 -0.00015 0.00065 0.00040
Au1 -0.00100 0.00028 -0.00049
Au2 -0.06130 -0.09019 0.01029
Hg1 0.00024 0.00054 0.00010
Hg2 0.00002 -0.00067 -0.00010
Hg3 -0.00041 0.00168 -0.00020
Hg4 -0.00005 -0.00100 -0.00150
Hg5 0.00087 -0.00055 -0.00221
Hg6 -0.00140 0.00464 0.00251
Hg7 0.00056 -0.00003 0.00047
Hg8 -0.00029 -0.00073 0.00074
Hg9 0.00125 -0.00055 0.00090

Cl24 moved by -0.00188 -0.00301 0.01457
Cl1 -0.00064 -0.00457 0.00122
Cl2 0.00000 -0.00137 0.00107
Cl3 -0.00446 -0.00413 -0.00587
Cl4 0.00090 0.00073 0.00017
Cl5 -0.00156 -0.00027 0.00779
Cl6 -0.00029 0.00062 0.00030
Cl7 -0.00138 -0.00054 -0.00209
Cl8 -0.00153 -0.00034 -0.00119
Cl9 -0.00100 -0.00165 -0.00300
Cl10 0.00213 0.00174 0.00161
Cl11 0.00098 0.00052 -0.00048
Cl12 -0.00023 0.00093 0.00041
Cl13 0.00123 -0.00012 0.00041
Cl14 -0.00097 0.00016 0.00127
Cl15 0.00229 -0.00026 0.00093
Cl16 0.00361 0.00079 0.00703
Cl17 -0.00128 0.00069 -0.00124
Cl18 -0.00102 -0.00013 -0.00107
Cl19 -0.00027 0.00107 -0.00029
Cl20 0.00042 -0.00045 0.00028
Cl21 -0.00056 -0.00023 0.00082
Cl22 0.00087 -0.00044 0.00170
Cl23 0.00130 0.00015 0.00098
Cl24 0.03428 0.04738 -0.03700
Cl25 -0.00160 -0.00020 0.00004
Cl26 -0.00176 0.00048 -0.00171
Cl27 -0.00148 0.00089 0.00117
K1 0.00206 -0.00184 0.00388
K2 0.00006 -0.00095 -0.00101
K3 0.00027 -0.00014 -0.00092
K4 -0.00077 -0.00143 0.00126
Cs1 -0.00081 0.00002 0.00074
Cs2 0.00065 -0.00072 -0.00103
Cs3 -0.00012 0.00009 0.00109
Au1 -0.00086 0.00063 -0.00048
Au2 -0.02981 -0.03883 0.01790
Hg1 0.00023 0.00020 -0.00092
Hg2 0.00148 0.00018 0.00089
Hg3 -0.00095 0.00152 -0.00102
Hg4 -0.00004 -0.00120 -0.00140
Hg5 0.00006 0.00089 0.00149
Hg6 0.00019 0.00195 0.00390
Hg7 -0.00026 -0.00020 0.00171
Hg8 -0.00042 -0.00072 -0.00026
Hg9 0.00109 -0.00089 0.00091

Cl24 moved by 0.00188 0.00301 -0.01457
Cl1 -0.00039 0.00310 -0.00113
Cl2 0.00096 -0.00065 -0.00069
Cl3 0.00352 0.00531 0.00633
Cl4 0.00064 0.00027 0.00255
Cl5 0.00475 0.00010 -0.00671
Cl6 0.00055 0.00108 -0.00175
Cl7 -0.00026 -0.00071 -0.00127
Cl8 -0.00172 -0.00055 -0.00209
Cl9 -0.00174 -0.00038 -0.00116
Cl10 0.00167 0.00111 0.00054
Cl11 0.00046 0.00049 0.00004
Cl12 -0.00009 -0.00042 0.00042
Cl13 0.00172 0.00018 0.00074
Cl14 0.00701 0.00198 -0.00052
Cl15 0.00216 -0.00012 0.00033
Cl16 -0.00709 -0.00147 -0.00670
Cl17 -0.00135 0.00114 -0.00134
Cl18 -0.00120 -0.00018 -0.00184
Cl19 -0.00006 0.00010 -0.00004
Cl20 0.00068 -0.00023 -0.00027
Cl21 -0.00015 -0.00037 -0.00045
Cl22 0.00083 -0.00076 0.00086
Cl23 0.00087 0.00017 -0.00012
Cl24 -0.03420 -0.04800 0.03691
Cl25 -0.00202 -0.00018 -0.00151
Cl26 -0.00191 0.00064 -0.00059
Cl27 -0.00202 0.00059 0.00066
K1 -0.00205 0.00326 -0.00488
K2 0.00016 -0.00077 -0.00025
K3 0.00026 -0.00052 0.00114
K4 -0.00133 -0.00039 -0.00067
Cs1 -0.00039 -0.00118 0.00124
Cs2 0.00070 0.00002 0.00069
Cs3 -0.00044 -0.00019 -0.00072
Au1 -0.00117 -0.00016 -0.00047
Au2 0.03028 0.03822 -0.01886
Hg1 0.00030 0.00088 0.00100
Hg2 -0.00070 -0.00008 -0.00135
Hg3 -0.00057 0.00199 0.00043
Hg4 -0.00029 -0.00142 -0.00020
Hg5 0.00150 0.00034 -0.00158
Hg6 0.00127 0.00087 0.00044
Hg7 0.00063 -0.00136 -0.00133
Hg8 -0.00016 -0.00072 0.00215
Hg9 0.00037 -0.00102 0.00200

Cl25 moved by 0.01500 -0.00004 0.00002
Cl1 -0.00070 -0.00073 0.00038
Cl2 0.01115 0.00312 -0.00855
Cl3 -0.00040 0.00055 0.00031
Cl4 0.00070 0.00056 0.00156
Cl5 0.00588 -0.00095 0.00300
Cl6 -0.00032 0.00052 -0.00327
Cl7 -0.00126 -0.00054 -0.00243
Cl8 -0.00206 -0.00031 -0.00215
Cl9 -0.00127 -0.00098 -0.00194
Cl10 0.00188 0.00154 0.00130
Cl11 0.00100 0.00074 0.00020
Cl12 -0.00024 0.00048 0.00054
Cl13 0.00170 0.00020 0.00102
Cl14 0.00295 0.00106 0.00032
Cl15 0.00890 0.00162 0.00269
Cl16 -0.00173 -0.00035 0.00014
Cl17 -0.00117 0.00017 -0.00254
Cl18 -0.00181 -0.00013 -0.00172
Cl19 0.00019 0.00089 -0.00017
Cl20 0.00044 0.00035 0.00033
Cl21 0.00378 -0.01075 -0.00053
Cl22 0.00215 -0.00094 0.00159
Cl23 -0.00746 -0.00132 -0.00520
Cl24 0.00016 -0.00002 0.00050
Cl25 -0.11106 0.00358 -0.04517
Cl26 -0.00173 0.00062 -0.00097
Cl27 -0.00284 0.00072 0.00019
K1 0.00178 0.00188 -0.00442
K2 0.00105 -0.00240 -0.00051
K3 0.00473 -0.00232 -0.00148
K4 -0.00110 -0.00094 0.00014
Cs1 -0.00070 -0.00049 0.00076
Cs2 0.00018 -0.00055 -0.00022
Cs3 -0.00022 -0.00007 0.00006
Au1 -0.00334 0.00364 0.00463
Au2 -0.00008 -0.00047 -0.00070
Hg1 0.00153 0.00019 -0.00021
Hg2 -0.00233 -0.00135 0.00124
Hg3 -0.00093 0.00175 0.00073
Hg4 -0.00293 -0.00012 -0.00091
Hg5 0.00085 0.00058 -0.00016
Hg6 0.00036 0.00126 0.00174
Hg7 0.00019 -0.00088 -0.00019
Hg8 0.09287 0.00185 0.05912
Hg9 0.00126 -0.00125 0.00097

Cl25 moved by -0.01500 0.00004 -0.00002
Cl1 -0.00034 -0.00063 -0.00032
Cl2 -0.01036 -0.00522 0.00906
Cl3 -0.00061 0.00057 0.00010
Cl4 0.00082 0.00047 0.00117
Cl5 -0.00276 0.00072 -0.00163
Cl6 0.00057 0.00118 0.00179
Cl7 -0.00036 -0.00071 -0.00092
Cl8 -0.00119 -0.00058 -0.00112
Cl9 -0.00145 -0.00106 -0.00219
Cl10 0.00192 0.00130 0.00085
Cl11 0.00043 0.00025 -0.00066
Cl12 -0.00009 0.00002 0.00030
Cl13 0.00126 -0.00014 0.00015
Cl14 0.00321 0.00111 0.00040
Cl15 -0.00427 -0.00192 -0.00138
Cl16 -0.00195 -0.00037 -0.00005
Cl17 -0.00143 0.00167 -0.00001
Cl18 -0.00042 -0.00019 -0.00120
Cl19 -0.00052 0.00028 -0.00016
Cl20 0.00066 -0.00104 -0.00033
Cl21 -0.00450 0.01027 0.00088
Cl22 -0.00045 -0.00025 0.00097
Cl23 0.00961 0.00167 0.00596
Cl24 0.00024 0.00005 0.00009
Cl25 0.11223 -0.00387 0.04765
Cl26 -0.00193 0.00050 -0.00131
Cl27 -0.00065 0.00078 0.00163
K1 -0.00155 -0.00064 0.00363
K2 -0.00081 0.00064 -0.00074
K3 -0.00382 0.00148 0.00157
K4 -0.00101 -0.00088 0.00042
Cs1 -0.00049 -0.00068 0.00122
Cs2 0.00118 -0.00015 -0.00010
Cs3 -0.00035 -0.00003 0.00030
Au1 0.00131 -0.00314 -0.00553
Au2 0.00018 -0.00063 -0.00071
Hg1 -0.00100 0.00090 0.00030
Hg2 0.00307 0.00146 -0.00168
Hg3 -0.00060 0.00175 -0.00131
Hg4 0.00255 -0.00249 -0.00070
Hg5 0.00086 0.00065 -0.00028
Hg6 0.00110 0.00156 0.00258
Hg7 0.00019 -0.00069 0.00054
Hg8 -0.09867 -0.00332 -0.06115
Hg9 0.00021 -0.00067 0.00194

Cl25 moved by -0.00064 0.01499 0.00002
Cl1 -0.00062 -0.00068 0.00026
Cl2 0.00214 -0.00157 -0.00077
Cl3 -0.00056 0.00040 0.00030
Cl4 0.00079 0.00048 0.00140
Cl5 0.00057 0.00027 -0.00012
Cl6 -0.00004 -0.00041 -0.00108
Cl7 -0.00079 -0.00061 -0.00171
Cl8 -0.00152 -0.00013 -0.00215
Cl9 -0.00131 -0.00095 -0.00195
Cl10 0.00185 0.00131 0.00079
Cl11 0.00092 0.00062 0.00014
Cl12 -0.00011 0.00034 0.00029
Cl13 0.00164 0.00024 0.00095
Cl14 0.00305 0.00104 0.00044
Cl15 0.00359 0.00003 0.00112
Cl16 -0.00186 -0.00041 0.00007
Cl17 -0.00265 0.00154 -0.00001
Cl18 -0.00147 -0.00006 -0.00158
Cl19 -0.00025 0.00119 0.00000
Cl20 0.00117 0.00085 0.00033
Cl21 -0.00439 0.00622 -0.00036
Cl22 0.00034 -0.00014 0.00110
Cl23 0.00237 -0.00252 0.00133
Cl24 0.00016 0.00002 0.00027
Cl25 0.00621 -0.02204 -0.00037
Cl26 -0.00180 0.00060 -0.00110
Cl27 -0.00112 0.00276 0.00055
K1 0.00060 0.00168 -0.00307
K2 0.00050 0.00818 0.00135
K3 -0.00286 0.00113 0.00151
K4 -0.00108 -0.00094 0.00027
Cs1 -0.00079 -0.00051 0.00079
Cs2 0.00084 -0.00033 0.00027
Cs3 -0.00027 -0.00023 -0.00003
Au1 -0.00154 0.00112 0.00171
Au2 0.00014 -0.00045 -0.00072
Hg1 0.00006 0.00020 0.00156
Hg2 0.00062 -0.00014 0.00000
Hg3 -0.00122 -0.00004 -0.00082
Hg4 0.00077 -0.00089 -0.00147
Hg5 0.00095 0.00065 -0.00032
Hg6 0.00052 0.00117 0.00184
Hg7 0.00016 -0.00082 0.00007
Hg8 -0.00487 0.00327 -0.00214
Hg9 0.00118 -0.00144 0.00105

Cl25 moved by 0.00064 -0.01499 -0.00002
Cl1 -0.00042 -0.00068 -0.00020
Cl2 -0.00112 -0.00041 0.00108
Cl3 -0.00044 0.00072 0.00010
Cl4 0.00072 0.00055 0.00134
Cl5 0.00254 -0.00048 0.00145
Cl6 0.00030 0.00211 -0.00037
Cl7 -0.00085 -0.00065 -0.00165
Cl8 -0.00173 -0.00077 -0.00113
Cl9 -0.00141 -0.00108 -0.00218
Cl10 0.00195 0.00153 0.00136
Cl11 0.00051 0.00038 -0.00059
Cl12 -0.00022 0.00016 0.00055
Cl13 0.00131 -0.00018 0.00022
Cl14 0.00311 0.00113 0.00028
Cl15 0.00087 -0.00040 0.00014
Cl16 -0.00182 -0.00031 0.00002
Cl17 0.00001 0.00030 -0.00255
Cl18 -0.00076 -0.00026 -0.00134
Cl19 -0.00008 -0.00002 -0.00034
Cl20 -0.00008 -0.00153 -0.00033
Cl21 0.00362 -0.00682 0.00069
Cl22 0.00136 -0.00105 0.00146
Cl23 -0.00031 0.00281 -0.00057
Cl24 0.00025 0.00001 0.00032
Cl25 -0.01048 0.02098 -0.00164
Cl26 -0.00187 0.00053 -0.00118
Cl27 -0.00241 -0.00132 0.00129
K1 -0.00041 -0.00041 0.00229
K2 -0.00020 -0.00926 -0.00242
K3 0.00346 -0.00177 -0.00130
K4 -0.00102 -0.00088 0.00030
Cs1 -0.00040 -0.00067 0.00119
Cs2 0.00052 -0.00036 -0.00059
Cs3 -0.00029 0.00012 0.00039
Au1 -0.00052 -0.00061 -0.00262
Au2 -0.00003 -0.00065 -0.00069
Hg1 0.00047 0.00088 -0.00146
Hg2 0.00013 0.00025 -0.00040
Hg3 -0.00028 0.00354 0.00025
Hg4 -0.00111 -0.00172 -0.00012
Hg5 0.00077 0.00058 -0.00012
Hg6 0.00093 0.00165 0.00248
Hg7 0.00022 -0.00075 0.00028
Hg8 0.00494 -0.00471 0.00448
Hg9 0.00028 -0.00048 0.00186

Cl25 moved by -0.00188 -0.00301 0.01457
Cl1 -0.00093 -0.00061 0.00104
Cl2 -0.00132 -0.00166 -0.00074
Cl3 -0.00054 0.00058 0.00049
Cl4 0.00092 0.00075 0.00217
Cl5 0.00342 -0.00076 0.00206
Cl6 -0.00274 -0.00073 0.00479
Cl7 -0.00118 -0.00068 -0.00139
Cl8 -0.00188 -0.00058 -0.00222
Cl9 -0.00124 -0.00100 -0.00154
Cl10 0.00205 0.00142 0.00125
Cl11 0.00100 0.00072 0.00027
Cl12 -0.00048 0.00030 0.00110
Cl13 0.00202 0.00048 0.00172
Cl14 0.00324 0.00103 0.00095
Cl15 0.00313 0.00017 0.00035
Cl16 -0.00204 -0.00045 0.00042
Cl17 -0.00351 0.00223 -0.00046
Cl18 -0.00218 0.00006 -0.00157
Cl19 -0.00016 0.00059 -0.00015
Cl20 0.00145 0.00127 0.00000
Cl21 0.00241 -0.00507 -0.00204
Cl22 0.00100 -0.00086 0.00072
Cl23 -0.00069 -0.00003 -0.00473
Cl24 0.00023 -0.00018 0.00101
Cl25 -0.03294 0.00266 -0.05387
Cl26 -0.00163 0.00071 -0.00061
Cl27 -0.00274 -0.00065 0.00049
K1 -0.00202 -0.00189 0.00948
K2 0.00020 -0.00198 0.00029
K3 -0.00328 0.00150 0.00307
K4 -0.00113 -0.00101 -0.00048
Cs1 -0.00094 -0.00049 0.00036
Cs2 0.00071 -0.00028 0.00005
Cs3 -0.00028 -0.00009 -0.00070
Au1 -0.00320 0.00438 0.00624
Au2 -0.00005 -0.00042 -0.00071
Hg1 0.00023 0.00107 -0.00012
Hg2 -0.00016 -0.00005 -0.00081
Hg3 -0.00013 0.00308 0.00181
Hg4 0.00016 -0.00180 0.00035
Hg5 0.00130 0.00058 -0.00190
Hg6 0.00053 0.00120 0.00115
Hg7 0.00012 -0.00107 -0.00120
Hg8 0.04163 -0.00062 0.03375
Hg9 0.00163 -0.00183 -0.00016

Cl25 moved by 0.00188 0.00301 -0.01457
Cl1 -0.00010 -0.00075 -0.00098
Cl2 0.00230 -0.00033 0.00102
Cl3 -0.00046 0.00054 -0.00009
Cl4 0.00060 0.00029 0.00058
Cl5 -0.00029 0.00054 -0.00071
Cl6 0.00309 0.00247 -0.00646
Cl7 -0.00046 -0.00058 -0.00198
Cl8 -0.00137 -0.00032 -0.00106
Cl9 -0.00148 -0.00104 -0.00259
Cl10 0.00175 0.00142 0.00090
Cl11 0.00044 0.00028 -0.00073
Cl12 0.00015 0.00020 -0.00026
Cl13 0.00092 -0.00042 -0.00056
Cl14 0.00291 0.00113 -0.00023
Cl15 0.00130 -0.00056 0.00089
Cl16 -0.00164 -0.00027 -0.00033
Cl17 0.00085 -0.00037 -0.00210
Cl18 -0.00005 -0.00038 -0.00134
Cl19 -0.00016 0.00057 -0.00020
Cl20 -0.00037 -0.00197 0.00001
Cl21 -0.00310 0.00441 0.00241
Cl22 0.00070 -0.00033 0.00184
Cl23 0.00271 0.00033 0.00554
Cl24 0.00018 0.00021 -0.00042
Cl25 0.03042 -0.00258 0.05192
Cl26 -0.00203 0.00041 -0.00167
Cl27 -0.00077 0.00211 0.00133
K1 0.00207 0.00294 -0.00952
K2 0.00002 0.00021 -0.00153
K3 0.00384 -0.00218 -0.00281
K4 -0.00097 -0.00081 0.00104
Cs1 -0.00025 -0.00069 0.00161
Cs2 0.00064 -0.00042 -0.00038
Cs3 -0.00029 -0.00002 0.00106
Au1 0.00115 -0.00397 -0.00727
Au2 0.00015 -0.00068 -0.00071
Hg1 0.00030 0.00001 0.00020
Hg2 0.00090 0.00015 0.00042
Hg3 -0.00138 0.00043 -0.00237
Hg4 -0.00049 -0.00081 -0.00192
Hg5 0.00041 0.00064 0.00147
Hg6 0.00092 0.00162 0.00317
Hg7 0.00025 -0.00050 0.00154
Hg8 -0.04314 -0.00089 -0.03181
Hg9 -0.00017 -0.00008 0.00306

Cl26 moved by 0.01500 -0.00004 0.00002
Cl1 0.00547 -0.01214 -0.00075
Cl2 0.00030 -0.00114 0.00055
Cl3 -0.00158 -0.00038 -0.00211
Cl4 -0.00697 -0.00148 -0.00414
Cl5 0.00181 0.00008 0.00138
Cl6 0.00048 0.00108 -0.00085
Cl7 -0.00113 -0.00062 -0.00192
Cl8 -0.00173 -0.00057 -0.00213
Cl9 -0.00173 -0.00076 -0.00260
Cl10 0.00485 0.00061 0.00332
Cl11 0.00064 0.00055 -0.00007
Cl12 0.00864 0.00250 -0.00689
Cl13 0.00820 0.00199 0.00286
Cl14 0.00448 0.00092 0.00037
Cl15 0.00222 -0.00019 0.00072
Cl16 -0.00386 0.00185 -0.00106
Cl17 -0.00117 0.00090 -0.00109
Cl18 -0.00124 -0.00065 -0.00224
Cl19 -0.00021 0.00078 -0.00008
Cl20 0.00082 -0.00015 0.00024
Cl21 -0.00035 -0.00023 0.00043
Cl22 0.00081 -0.00056 0.00144
Cl23 0.00104 0.00023 0.00086
Cl24 0.00017 0.00024 0.00041
Cl25 -0.00171 -0.00015 -0.00051
Cl26 -0.11935 -0.01116 -0.05501
Cl27 -0.00163 0.00077 0.00107
K1 -0.00005 0.00065 -0.00068
K2 0.00007 -0.00091 -0.00076
K3 0.00030 -0.00026 -0.00010
K4 0.00195 -0.00286 -0.00088
Cs1 0.00011 -0.00037 0.00138
Cs2 0.00215 0.00043 -0.00180
Cs3 -0.00089 -0.00019 0.00013
Au1 -0.00139 0.00004 -0.00032
Au2 -0.00107 0.00275 0.00274
Hg1 -0.00209 -0.00008 0.00064
Hg2 0.00098 -0.00018 -0.00070
Hg3 -0.00077 0.00171 -0.00068
Hg4 -0.00028 -0.00138 -0.00093
Hg5 0.00054 0.00113 0.00068
Hg6 0.00195 0.00112 0.00231
Hg7 0.10390 0.01640 0.06444
Hg8 -0.00041 -0.00078 0.00038
Hg9 -0.00228 0.00043 0.00197

Cl26 moved by -0.01500 0.00004 -0.00002
Cl1 -0.00654 0.01094 0.00078
Cl2 0.00066 -0.00088 -0.00017
Cl3 0.00056 0.00150 0.00250
Cl4 0.00844 0.00250 0.00677
Cl5 0.00126 -0.00028 -0.00006
Cl6 -0.00020 0.00062 -0.00061
Cl7 -0.00051 -0.00064 -0.00144
Cl8 -0.00152 -0.00032 -0.00115
Cl9 -0.00100 -0.00128 -0.00153
Cl10 -0.00102 0.00219 -0.00112
Cl11 0.00080 0.00045 -0.00038
Cl12 -0.00909 -0.00207 0.00784
Cl13 -0.00503 -0.00185 -0.00164
Cl14 0.00168 0.00124 0.00035
Cl15 0.00222 -0.00020 0.00054
Cl16 0.00022 -0.00254 0.00115
Cl17 -0.00145 0.00094 -0.00149
Cl18 -0.00097 0.00033 -0.00066
Cl19 -0.00013 0.00039 -0.00026
Cl20 0.00027 -0.00053 -0.00023
Cl21 -0.00036 -0.00038 -0.00007
Cl22 0.00088 -0.00064 0.00112
Cl23 0.00112 0.00009 -0.00001
Cl24 0.00024 -0.00022 0.00017
Cl25 -0.00191 -0.00023 -0.00096
Cl26 0.12125 0.01337 0.05705
Cl27 -0.00187 0.00071 0.00075
K1 0.00022 0.00060 -0.00009
K2 0.00016 -0.00081 -0.00049
K3 0.00023 -0.00039 0.00032
K4 -0.00378 0.00086 0.00134
Cs1 -0.00131 -0.00085 0.00059
Cs2 -0.00079 -0.00113 0.00149
Cs3 0.00032 0.00007 0.00023
Au1 -0.00065 0.00043 -0.00062
Au2 0.00118 -0.00384 -0.00414
Hg1 0.00261 0.00116 -0.00057
Hg2 -0.00022 0.00029 0.00029
Hg3 -0.00074 0.00180 0.00010
Hg4 -0.00004 -0.00124 -0.00066
Hg5 0.00114 0.00009 -0.00112
Hg6 -0.00049 0.00172 0.00200
Hg7 -0.10938 -0.01898 -0.06837
Hg8 -0.00017 -0.00066 0.00152
Hg9 0.00369 -0.00233 0.00092

Cl26 moved by -0.00064 0.01499 0.00002
Cl1 -0.00549 0.00575 -0.00063
Cl2 0.00035 -0.00107 0.00044
Cl3 -0.00101 -0.00067 0.00078
Cl4 0.00113 -0.00264 0.00130
Cl5 0.00170 0.00012 0.00120
Cl6 0.00024 0.00108 -0.00083
Cl7 -0.00108 -0.00051 -0.00175
Cl8 -0.00164 -0.00058 -0.00172
Cl9 -0.00132 -0.00058 -0.00245
Cl10 0.00141 0.00187 0.00049
Cl11 0.00069 0.00033 -0.00043
Cl12 0.00153 -0.00018 -0.00099
Cl13 0.00254 0.00024 0.00090
Cl14 0.00297 0.00137 0.00035
Cl15 0.00225 -0.00018 0.00068
Cl16 0.00178 0.00949 -0.00158
Cl17 -0.00134 0.00086 -0.00119
Cl18 -0.00167 0.00010 -0.00092
Cl19 -0.00011 0.00067 -0.00029
Cl20 0.00061 -0.00040 0.00014
Cl21 -0.00038 -0.00025 0.00025
Cl22 0.00086 -0.00063 0.00134
Cl23 0.00103 0.00031 0.00086
Cl24 0.00054 0.00066 0.00038
Cl25 -0.00175 -0.00016 -0.00057
Cl26 -0.00944 -0.03364 -0.01132
Cl27 -0.00169 0.00078 0.00098
K1 -0.00007 0.00065 -0.00057
K2 0.00011 -0.00087 -0.00064
K3 0.00028 -0.00036 -0.00017
K4 -0.00455 0.00136 0.00224
Cs1 0.00175 0.01000 0.00519
Cs2 0.00105 0.00057 -0.00098
Cs3 -0.00018 -0.00005 0.00056
Au1 -0.00113 0.00011 -0.00045
Au2 -0.00043 0.00071 0.00097
Hg1 0.00003 0.00078 0.00022
Hg2 0.00080 -0.00038 -0.00056
Hg3 -0.00077 0.00172 -0.00046
Hg4 -0.00013 -0.00126 -0.00101
Hg5 -0.00054 -0.00051 -0.00102
Hg6 0.00063 0.00134 0.00360
Hg7 0.00922 0.00507 0.00630
Hg8 -0.00037 -0.00085 0.00056
Hg9 0.00158 -0.00020 0.00082

Cl26 moved by 0.00064 -0.01499 -0.00002
Cl1 0.00437 -0.00711 0.00064
Cl2 0.00060 -0.00095 -0.00006
Cl3 0.00000 0.00179 -0.00036
Cl4 0.00027 0.00365 0.00134
Cl5 0.00138 -0.00032 0.00013
Cl6 0.00003 0.00062 -0.00064
Cl7 -0.00055 -0.00075 -0.00161
Cl8 -0.00160 -0.00032 -0.00156
Cl9 -0.00140 -0.00144 -0.00169
Cl10 0.00240 0.00096 0.00167
Cl11 0.00074 0.00066 -0.00002
Cl12 -0.00180 0.00070 0.00178
Cl13 0.00044 -0.00017 0.00027
Cl14 0.00318 0.00080 0.00037
Cl15 0.00219 -0.00020 0.00057
Cl16 -0.00560 -0.01059 0.00174
Cl17 -0.00129 0.00097 -0.00138
Cl18 -0.00056 -0.00042 -0.00199
Cl19 -0.00022 0.00050 -0.00005
Cl20 0.00049 -0.00028 -0.00013
Cl21 -0.00033 -0.00036 0.00011
Cl22 0.00084 -0.00056 0.00122
Cl23 0.00114 0.00002 0.00000
Cl24 -0.00013 -0.00063 0.00020
Cl25 -0.00187 -0.00023 -0.00090
Cl26 0.00511 0.03435 0.00841
Cl27 -0.00181 0.00071 0.00084
K1 0.00025 0.00060 -0.00021
K2 0.00012 -0.00084 -0.00061
K3 0.00025 -0.00029 0.00039
K4 0.00257 -0.00320 -0.00172
Cs1 -0.00280 -0.01067 -0.00296
Cs2 0.00030 -0.00127 0.00067
Cs3 -0.00039 -0.00006 -0.00020
Au1 -0.00091 0.00036 -0.00050
Au2 0.00051 -0.00180 -0.00236
Hg1 0.00049 0.00031 -0.00011
Hg2 -0.00004 0.00049 0.00015
Hg3 -0.00074 0.00179 -0.00012
Hg4 -0.00020 -0.00136 -0.00058
Hg5 0.00228 0.00170 0.00059
Hg6 0.00083 0.00149 0.00073
Hg7 -0.00817 -0.00637 -0.00551
Hg8 -0.00022 -0.00060 0.00134
Hg9 -0.00013 -0.00169 0.00209

Cl26 moved by -0.00188 -0.00301 0.01457
Cl1 0.00270 -0.00539 -0.00227
Cl2 0.00007 -0.00113 0.00108
Cl3 -0.00273 0.00057 0.00619
Cl4 0.00050 0.00038 -0.00338
Cl5 0.00193 0.00020 0.00176
Cl6 0.00014 0.00082 -0.00073
Cl7 -0.00129 -0.00045 -0.00160
Cl8 -0.00173 -0.00039 -0.00130
Cl9 -0.00161 -0.00137 -0.00249
Cl10 0.00318 0.00061 0.00220
Cl11 0.00089 0.00040 -0.00007
Cl12 -0.00169 -0.00032 0.00009
Cl13 0.00220 0.00029 0.00041
Cl14 0.00330 0.00104 -0.00003
Cl15 0.00241 -0.00021 0.00126
Cl16 -0.00375 -0.00413 -0.00079
Cl17 -0.00145 0.00086 -0.00090
Cl18 -0.00222 0.00043 -0.00132
Cl19 -0.00047 0.00071 0.00042
Cl20 0.00057 -0.00025 0.00015
Cl21 -0.00050 -0.00031 0.00100
Cl22 0.00109 -0.00041 0.00188
Cl23 0.00134 0.00004 0.00093
Cl24 0.00080 0.00071 -0.00004
Cl25 -0.00167 -0.00016 -0.00024
Cl26 -0.03820 -0.00256 -0.04210
Cl27 -0.00160 0.00081 0.00128
K1 -0.00016 0.00065 -0.00091
K2 0.00007 -0.00085 -0.00124
K3 0.00027 -0.00033 -0.00060
K4 -0.00355 0.00092 0.00293
Cs1 -0.00022 0.00040 0.00167
Cs2 -0.00001 -0.00113 0.00120
Cs3 -0.00031 0.00000 0.00040
Au1 -0.00107 0.00021 -0.00040
Au2 -0.00141 0.00196 0.00269
Hg1 0.00005 0.00028 -0.00072
Hg2 0.00103 -0.00061 -0.00149
Hg3 -0.00091 0.00160 -0.00139
Hg4 -0.00004 -0.00126 -0.00226
Hg5 0.00146 0.00159 0.00145
Hg6 0.00052 0.00234 0.00184
Hg7 0.04162 0.00570 0.03296
Hg8 -0.00043 -0.00068 -0.00017
Hg9 0.00087 -0.00160 0.00264

Cl26 moved by 0.00188 0.00301 -0.01457
Cl1 -0.00371 0.00397 0.00234
Cl2 0.00089 -0.00089 -0.00070
Cl3 0.00178 0.00052 -0.00601
Cl4 0.00086 0.00060 0.00606
Cl5 0.00115 -0.00039 -0.00043
Cl6 0.00012 0.00089 -0.00074
Cl7 -0.00034 -0.00081 -0.00176
Cl8 -0.00153 -0.00051 -0.00198
Cl9 -0.00111 -0.00066 -0.00164
Cl10 0.00066 0.00220 -0.00003
Cl11 0.00055 0.00059 -0.00038
Cl12 0.00138 0.00083 0.00067
Cl13 0.00074 -0.00023 0.00073
Cl14 0.00286 0.00113 0.00075
Cl15 0.00203 -0.00018 0.00000
Cl16 0.00005 0.00339 0.00085
Cl17 -0.00117 0.00097 -0.00167
Cl18 -0.00003 -0.00073 -0.00159
Cl19 0.00014 0.00046 -0.00075
Cl20 0.00053 -0.00043 -0.00014
Cl21 -0.00020 -0.00030 -0.00064
Cl22 0.00061 -0.00078 0.00068
Cl23 0.00083 0.00028 -0.00008
Cl24 -0.00040 -0.00068 0.00063
Cl25 -0.00195 -0.00023 -0.00123
Cl26 0.03533 0.00416 0.03972
Cl27 -0.00190 0.00067 0.00054
K1 0.00033 0.00060 0.00013
K2 0.00016 -0.00086 0.00000
K3 0.00026 -0.00032 0.00082
K4 0.00147 -0.00276 -0.00233
Cs1 -0.00097 -0.00163 0.00029
Cs2 0.00131 0.00035 -0.00134
Cs3 -0.00026 -0.00011 -0.00005
Au1 -0.00097 0.00025 -0.00055
Au2 0.00151 -0.00307 -0.00412
Hg1 0.00046 0.00080 0.00083
Hg2 -0.00027 0.00072 0.00107
Hg3 -0.00061 0.00190 0.00080
Hg4 -0.00030 -0.00136 0.00067
Hg5 0.00025 -0.00036 -0.00188
Hg6 0.00094 0.00049 0.00247
Hg7 -0.04193 -0.00742 -0.03238
Hg8 -0.00016 -0.00076 0.00207
Hg9 0.00059 -0.00031 0.00029

Cl27 moved by 0.01500 -0.00004 0.00002
Cl1 -0.00051 -0.00066 0.00025
Cl2 0.00480 -0.00971 -0.00080
Cl3 -0.00015 0.00087 0.00011
Cl4 0.00066 0.00058 0.00156
Cl5 0.00832 0.00158 0.00293
Cl6 0.00009 0.00074 -0.00074
Cl7 -0.00091 -0.00114 -0.00242
Cl8 -0.00166 -0.00065 -0.00226
Cl9 -0.00149 -0.00128 -0.00263
Cl10 0.00185 0.00142 0.00130
Cl11 0.00245 0.00025 0.00096
Cl12 -0.00020 0.00028 0.00055
Cl13 0.00147 0.00005 0.00075
Cl14 0.00299 0.00109 0.00046
Cl15 0.00353 -0.00036 0.00103
Cl16 -0.00172 -0.00036 0.00025
Cl17 -0.00279 0.00099 -0.00207
Cl18 -0.00086 -0.00012 -0.00119
Cl19 0.00735 0.00308 -0.00670
Cl20 0.00007 -0.00050 0.00088
Cl21 -0.00188 0.00424 0.00246
Cl22 -0.00611 -0.00042 -0.00197
Cl23 0.00145 0.00038 0.00095
Cl24 0.00064 0.00032 0.00069
Cl25 -0.00291 0.00040 -0.00177
Cl26 -0.00171 0.00063 -0.00096
Cl27 -0.12566 -0.00213 -0.06006
K1 0.00062 -0.00049 -0.00053
K2 0.00286 -0.00577 -0.00198
K3 -0.00072 -0.00054 0.00037
K4 -0.00104 -0.00088 0.00016
Cs1 -0.00059 -0.00061 0.00078
Cs2 0.00047 -0.00045 -0.00058
Cs3 0.00093 0.00049 -0.00101
Au1 -0.00086 0.00033 -0.00034
Au2 -0.00040 -0.00081 -0.00050
Hg1 0.00107 0.00076 -0.00006
Hg2 -0.00217 0.00176 0.00032
Hg3 0.11112 0.00962 0.06822
Hg4 -0.00010 -0.00121 -0.00028
Hg5 0.00090 0.00060 -0.00062
Hg6 -0.00138 0.00102 0.00293
Hg7 0.00012 -0.00091 -0.00024
Hg8 0.00137 -0.00141 0.00061
Hg9 0.00067 -0.00106 0.00116

Cl27 moved by -0.01500 0.00004 -0.00002
Cl1 -0.00053 -0.00070 -0.00019
Cl2 -0.00386 0.00780 0.00116
Cl3 -0.00085 0.00025 0.00029
Cl4 0.00085 0.00045 0.00118
Cl5 -0.00503 -0.00169 -0.00154
Cl6 0.00017 0.00096 -0.00072
Cl7 -0.00070 -0.00012 -0.00092
Cl8 -0.00159 -0.00025 -0.00103
Cl9 -0.00122 -0.00075 -0.00150
Cl10 0.00195 0.00142 0.00085
Cl11 -0.00100 0.00072 -0.00139
Cl12 -0.00013 0.00022 0.00028
Cl13 0.00147 0.00001 0.00041
Cl14 0.00317 0.00108 0.00026
Cl15 0.00091 -0.00003 0.00022
Cl16 -0.00196 -0.00037 -0.00016
Cl17 0.00018 0.00086 -0.00051
Cl18 -0.00137 -0.00020 -0.00172
Cl19 -0.00779 -0.00197 0.00645
Cl20 0.00102 -0.00018 -0.00087
Cl21 0.00117 -0.00485 -0.00210
Cl22 0.00771 -0.00079 0.00438
Cl23 0.00072 -0.00005 -0.00010
Cl24 -0.00024 -0.00028 -0.00010
Cl25 -0.00073 -0.00079 0.00029
Cl26 -0.00195 0.00050 -0.00132
Cl27 0.12825 0.00439 0.06654
K1 -0.00043 0.00169 -0.00026
K2 -0.00258 0.00388 0.00068
K3 0.00124 -0.00013 -0.00015
K4 -0.00106 -0.00094 0.00040
Cs1 -0.00060 -0.00057 0.00120
Cs2 0.00088 -0.00025 0.00025
Cs3 -0.00149 -0.00060 0.00138
Au1 -0.00118 0.00015 -0.00061
Au2 0.00050 -0.00030 -0.00091
Hg1 -0.00053 0.00033 0.00015
Hg2 0.00289 -0.00163 -0.00074
Hg3 -0.11876 -0.00677 -0.07338
Hg4 -0.00025 -0.00142 -0.00131
Hg5 0.00081 0.00062 0.00018
Hg6 0.00283 0.00181 0.00138
Hg7 0.00027 -0.00066 0.00058
Hg8 -0.00195 -0.00003 0.00129
Hg9 0.00080 -0.00085 0.00175

Cl27 moved by -0.00064 0.01499 0.00002
Cl1 -0.00052 -0.00065 -0.00001
Cl2 -0.00310 0.00417 -0.00028
Cl3 -0.00049 0.00083 0.00018
Cl4 0.00077 0.00064 0.00159
Cl5 0.00289 0.00012 0.00115
Cl6 0.00014 0.00093 -0.00079
Cl7 -0.00157 -0.00037 -0.00101
Cl8 -0.00174 -0.00048 -0.00131
Cl9 -0.00142 -0.00119 -0.00220
Cl10 0.00195 0.00148 0.00130
Cl11 0.00050 0.00058 -0.00061
Cl12 -0.00025 0.00025 0.00062
Cl13 0.00148 0.00004 0.00055
Cl14 0.00307 0.00104 0.00038
Cl15 0.00166 0.00019 0.00044
Cl16 -0.00181 -0.00036 0.00010
Cl17 -0.00030 0.00362 -0.00177
Cl18 -0.00105 -0.00020 -0.00138
Cl19 0.00150 0.00018 -0.00141
Cl20 0.00055 -0.00050 -0.00019
Cl21 -0.00015 0.00375 0.00271
Cl22 0.00034 -0.00444 0.00064
Cl23 0.00131 0.00054 0.00041
Cl24 0.00032 -0.00002 0.00045
Cl25 -0.00179 0.00184 -0.00171
Cl26 -0.00181 0.00060 -0.00106
Cl27 -0.00032 -0.03439 -0.01091
K1 0.00072 0.00902 0.00348
K2 -0.00588 0.00992 0.00329
K3 0.00027 -0.00028 0.00044
K4 -0.00104 -0.00098 0.00008
Cs1 -0.00058 -0.00060 0.00099
Cs2 0.00055 -0.00033 -0.00031
Cs3 -0.00018 0.00066 0.00012
Au1 -0.00099 0.00020 -0.00039
Au2 -0.00007 -0.00066 -0.00067
Hg1 0.00043 0.00049 -0.00058
Hg2 0.00115 0.00090 -0.00069
Hg3 0.00407 0.00866 0.00347
Hg4 -0.00105 -0.00288 -0.00093
Hg5 0.00087 0.00061 -0.00034
Hg6 0.00074 0.00164 0.00256
Hg7 0.00016 -0.00091 -0.00003
Hg8 0.00001 -0.00277 0.00221
Hg9 0.00068 -0.00091 0.00142

Cl27 moved by 0.00064 -0.01499 -0.00002
Cl1 -0.00052 -0.00071 0.00007
Cl2 0.00401 -0.00619 0.00061
Cl3 -0.00051 0.00029 0.00022
Cl4 0.00075 0.00039 0.00115
Cl5 0.00022 -0.00031 0.00018
Cl6 0.00012 0.00077 -0.00067
Cl7 -0.00007 -0.00089 -0.00234
Cl8 -0.00151 -0.00041 -0.00197
Cl9 -0.00130 -0.00085 -0.00193
Cl10 0.00185 0.00136 0.00084
Cl11 0.00095 0.00042 0.00016
Cl12 -0.00008 0.00025 0.00022
Cl13 0.00147 0.00002 0.00061
Cl14 0.00308 0.00113 0.00034
Cl15 0.00279 -0.00058 0.00081
Cl16 -0.00187 -0.00037 0.00000
Cl17 -0.00235 -0.00187 -0.00079
Cl18 -0.00117 -0.00012 -0.00153
Cl19 -0.00178 0.00102 0.00102
Cl20 0.00054 -0.00019 0.00022
Cl21 -0.00058 -0.00434 -0.00236
Cl22 0.00124 0.00325 0.00185
Cl23 0.00086 -0.00021 0.00044
Cl24 0.00009 0.00005 0.00015
Cl25 -0.00183 -0.00218 0.00021
Cl26 -0.00185 0.00053 -0.00122
Cl27 -0.00431 0.03579 0.01227
K1 -0.00047 -0.00729 -0.00397
K2 0.00651 -0.01218 -0.00476
K3 0.00026 -0.00037 -0.00022
K4 -0.00106 -0.00084 0.00048
Cs1 -0.00061 -0.00057 0.00099
Cs2 0.00080 -0.00037 -0.00002
Cs3 -0.00039 -0.00077 0.00024
Au1 -0.00104 0.00028 -0.00056
Au2 0.00017 -0.00045 -0.00074
Hg1 0.00010 0.00060 0.00067
Hg2 -0.00040 -0.00077 0.00028
Hg3 -0.00481 -0.00502 -0.00352
Hg4 0.00073 0.00025 -0.00065
Hg5 0.00084 0.00061 -0.00011
Hg6 0.00071 0.00119 0.00177
Hg7 0.00022 -0.00066 0.00037
Hg8 -0.00058 0.00132 -0.00029
Hg9 0.00079 -0.00101 0.00149

Cl27 moved by -0.00188 -0.00301 0.01457
Cl1 -0.00060 -0.00072 0.00074
Cl2 0.00283 -0.00435 -0.00189
Cl3 -0.00046 0.00065 0.00020
Cl4 0.00088 0.00051 0.00176
Cl5 0.00248 0.00016 0.00057
Cl6 -0.00009 0.00070 -0.00050
Cl7 -0.00216 0.00002 -0.00124
Cl8 -0.00157 -0.00007 -0.00116
Cl9 -0.00143 -0.00101 -0.00185
Cl10 0.00199 0.00152 0.00154
Cl11 0.00123 0.00003 0.00020
Cl12 -0.00043 0.00026 0.00112
Cl13 0.00157 0.00005 0.00125
Cl14 0.00315 0.00118 0.00073
Cl15 0.00233 -0.00033 0.00028
Cl16 -0.00172 -0.00034 0.00035
Cl17 -0.00232 -0.00052 -0.00194
Cl18 -0.00108 -0.00011 -0.00109
Cl19 -0.00146 -0.00007 -0.00082
Cl20 0.00018 -0.00072 0.00170
Cl21 -0.00034 0.00388 0.00151
Cl22 0.00101 0.00011 -0.00321
Cl23 0.00148 0.00039 0.00073
Cl24 0.00040 0.00020 0.00055
Cl25 -0.00237 -0.00105 -0.00100
Cl26 -0.00170 0.00062 -0.00077
Cl27 -0.04600 -0.00545 -0.03816
K1 0.00030 0.00177 0.00080
K2 -0.00130 0.00231 0.00118
K3 0.00031 -0.00006 0.00036
K4 -0.00104 -0.00098 -0.00029
Cs1 -0.00068 -0.00056 0.00032
Cs2 0.00055 -0.00047 -0.00070
Cs3 -0.00052 -0.00005 -0.00001
Au1 -0.00069 0.00077 -0.00058
Au2 -0.00010 -0.00068 -0.00059
Hg1 0.00042 0.00017 -0.00104
Hg2 0.00060 -0.00028 0.00087
Hg3 0.04442 0.00426 0.03767
Hg4 0.00017 -0.00046 0.00121
Hg5 0.00079 0.00040 -0.00102
Hg6 0.00050 0.00133 0.00162
Hg7 0.00007 -0.00079 -0.00070
Hg8 -0.00035 -0.00122 0.00089
Hg9 0.00077 -0.00102 0.00040

Cl27 moved by 0.00188 0.00301 -0.01457
Cl1 -0.00044 -0.00065 -0.00068
Cl2 -0.00184 0.00229 0.00226
Cl3 -0.00055 0.00047 0.00020
Cl4 0.00063 0.00052 0.00098
Cl5 0.00059 -0.00035 0.00073
Cl6 0.00035 0.00100 -0.00097
Cl7 0.00050 -0.00127 -0.00211
Cl8 -0.00168 -0.00082 -0.00212
Cl9 -0.00129 -0.00102 -0.00229
Cl10 0.00181 0.00132 0.00062
Cl11 0.00022 0.00095 -0.00064
Cl12 0.00011 0.00023 -0.00028
Cl13 0.00138 0.00001 -0.00008
Cl14 0.00300 0.00099 -0.00001
Cl15 0.00211 -0.00006 0.00098
Cl16 -0.00196 -0.00039 -0.00026
Cl17 -0.00032 0.00234 -0.00064
Cl18 -0.00114 -0.00021 -0.00182
Cl19 0.00115 0.00125 0.00043
Cl20 0.00091 0.00004 -0.00170
Cl21 -0.00038 -0.00447 -0.00113
Cl22 0.00052 -0.00132 0.00573
Cl23 0.00069 -0.00006 0.00012
Cl24 0.00001 -0.00017 0.00004
Cl25 -0.00125 0.00069 -0.00048
Cl26 -0.00196 0.00051 -0.00151
Cl27 0.04361 0.00719 0.03978
K1 -0.00011 -0.00055 -0.00159
K2 0.00150 -0.00398 -0.00236
K3 0.00022 -0.00060 -0.00014
K4 -0.00106 -0.00084 0.00085
Cs1 -0.00050 -0.00061 0.00166
Cs2 0.00080 -0.00022 0.00037
Cs3 -0.00008 -0.00010 0.00047
Au1 -0.00134 -0.00030 -0.00036
Au2 0.00020 -0.00043 -0.00082
Hg1 0.00012 0.00092 0.00112
Hg2 0.00015 0.00039 -0.00127
Hg3 -0.04683 -0.00095 -0.03813
Hg4 -0.00050 -0.00216 -0.00279
Hg5 0.00092 0.00082 0.00058
Hg6 0.00094 0.00150 0.00271
Hg7 0.00030 -0.00077 0.00105
Hg8 -0.00023 -0.00023 0.00101
Hg9 0.00069 -0.00090 0.00250

K1 moved by 0.01500 -0.00004 0.00002
Cl1 -0.00036 -0.00038 -0.00012
Cl2 -0.00043 -0.00134 -0.00083
Cl3 -0.00149 0.00020 0.00025
Cl4 0.00226 -0.00011 0.00068
Cl5 0.00420 -0.00278 -0.00247
Cl6 0.00016 0.00085 -0.00075
Cl7 0.00677 0.00304 -0.00872
Cl8 -0.00157 -0.00043 -0.00168
Cl9 -0.00182 -0.00115 -0.00208
Cl10 0.00187 0.00139 0.00095
Cl11 0.00039 0.00003 -0.00063
Cl12 -0.00012 0.00019 0.00045
Cl13 0.00150 0.00004 0.00060
Cl14 0.00342 0.00110 0.00047
Cl15 0.00132 -0.00026 0.00063
Cl16 -0.00192 -0.00033 -0.00033
Cl17 0.00072 -0.00369 -0.00109
Cl18 -0.00116 -0.00016 -0.00155
Cl19 -0.00108 0.00092 0.00012
Cl20 0.00063 -0.00027 -0.00009
Cl21 -0.00006 -0.00045 -0.00038
Cl22 0.00041 -0.00080 0.00109
Cl23 0.00092 0.00020 -0.00009
Cl24 0.00197 -0.00185 0.00231
Cl25 -0.00017 0.00037 -0.00248
Cl26 -0.00197 0.00040 -0.00145
Cl27 -0.00122 0.00136 0.00132
K1 -0.02386 0.00448 0.00589
K2 -0.00059 -0.00050 -0.00093
K3 0.00088 -0.00019 -0.00035
K4 -0.00059 -0.00114 -0.00009
Cs1 -0.00055 -0.00058 0.00114
Cs2 0.00072 -0.00034 0.00004
Cs3 -0.00075 0.00020 -0.00046
Au1 -0.00113 0.00021 -0.00043
Au2 0.00288 0.00035 0.00118
Hg1 0.00012 0.00058 0.00027
Hg2 0.00756 0.00085 0.00148
Hg3 -0.00038 0.00322 0.00053
Hg4 0.00244 -0.00257 0.00008
Hg5 0.00027 0.00056 0.00054
Hg6 0.00180 0.00126 0.00246
Hg7 -0.00080 -0.00039 0.00054
Hg8 -0.00182 -0.00108 0.00239
Hg9 0.00064 -0.00100 0.00160

K1 moved by -0.01500 0.00004 -0.00002
Cl1 -0.00068 -0.00098 0.00019
Cl2 0.00131 -0.00068 0.00118
Cl3 0.00048 0.00092 0.00015
Cl4 -0.00072 0.00113 0.00204
Cl5 -0.00081 0.00240 0.00366
Cl6 0.00011 0.00086 -0.00072
Cl7 -0.00891 -0.00451 0.00574
Cl8 -0.00168 -0.00046 -0.00160
Cl9 -0.00089 -0.00089 -0.00205
Cl10 0.00193 0.00145 0.00119
Cl11 0.00105 0.00097 0.00018
Cl12 -0.00021 0.00031 0.00038
Cl13 0.00144 0.00002 0.00056
Cl14 0.00273 0.00107 0.00025
Cl15 0.00312 -0.00013 0.00064
Cl16 -0.00175 -0.00040 0.00042
Cl17 -0.00341 0.00568 -0.00151
Cl18 -0.00106 -0.00016 -0.00136
Cl19 0.00074 0.00026 -0.00045
Cl20 0.00046 -0.00042 0.00010
Cl21 -0.00065 -0.00016 0.00074
Cl22 0.00128 -0.00039 0.00147
Cl23 0.00125 0.00013 0.00094
Cl24 -0.00152 0.00182 -0.00164
Cl25 -0.00349 -0.00077 0.00102
Cl26 -0.00170 0.00073 -0.00084
Cl27 -0.00228 0.00016 0.00052
K1 0.02427 -0.00294 -0.00703
K2 0.00081 -0.00123 -0.00031
K3 -0.00036 -0.00046 0.00057
K4 -0.00150 -0.00068 0.00066
Cs1 -0.00064 -0.00060 0.00084
Cs2 0.00063 -0.00036 -0.00037
Cs3 0.00019 -0.00031 0.00082
Au1 -0.00091 0.00026 -0.00052
Au2 -0.00271 -0.00146 -0.00252
Hg1 0.00041 0.00050 -0.00018
Hg2 -0.00681 -0.00077 -0.00188
Hg3 -0.00110 0.00028 -0.00111
Hg4 -0.00277 -0.00002 -0.00167
Hg5 0.00144 0.00066 -0.00098
Hg6 -0.00035 0.00157 0.00187
Hg7 0.00116 -0.00118 -0.00020
Hg8 0.00127 -0.00036 -0.00048
Hg9 0.00082 -0.00092 0.00131

K1 moved by -0.00064 0.01499 0.00002
Cl1 -0.00038 -0.00121 -0.00021
Cl2 0.00078 0.00129 -0.00030
Cl3 -0.00030 0.00145 -0.00004
Cl4 -0.00113 0.00208 0.00375
Cl5 0.00011 0.00159 0.00258
Cl6 0.00009 0.00086 -0.00059
Cl7 0.00194 0.00044 -0.00420
Cl8 -0.00172 -0.00064 -0.00176
Cl9 -0.00149 -0.00123 -0.00210
Cl10 0.00195 0.00147 0.00112
Cl11 -0.00043 -0.00084 -0.00147
Cl12 0.00000 0.00038 -0.00009
Cl13 0.00152 -0.00005 0.00054
Cl14 0.00301 0.00105 0.00052
Cl15 0.00196 -0.00019 0.00078
Cl16 -0.00174 -0.00035 0.00030
Cl17 -0.00436 0.00983 -0.00121
Cl18 -0.00122 -0.00018 -0.00156
Cl19 -0.00044 -0.00149 0.00006
Cl20 0.00066 -0.00019 -0.00024
Cl21 -0.00046 -0.00143 0.00061
Cl22 0.00068 -0.00062 0.00117
Cl23 0.00102 0.00017 0.00027
Cl24 -0.00080 0.00285 -0.00190
Cl25 -0.00063 0.00087 -0.00274
Cl26 -0.00180 0.00060 -0.00109
Cl27 -0.00288 0.00857 0.00348
K1 0.00493 -0.02678 0.00180
K2 0.00019 0.00150 -0.00169
K3 0.00034 -0.00080 0.00044
K4 -0.00127 -0.00122 0.00022
Cs1 -0.00060 -0.00053 0.00100
Cs2 0.00070 -0.00026 -0.00013
Cs3 -0.00016 0.00195 -0.00030
Au1 -0.00116 0.00015 -0.00045
Au2 -0.00086 -0.00209 -0.00018
Hg1 0.00028 0.00063 0.00012
Hg2 -0.00017 0.00040 -0.00045
Hg3 0.00251 0.00239 0.00129
Hg4 -0.00274 -0.00095 -0.00251
Hg5 0.00104 0.00059 -0.00094
Hg6 0.00199 0.00239 0.00288
Hg7 0.00157 -0.00069 0.00107
Hg8 -0.00130 -0.00091 0.00055
Hg9 0.00076 -0.00085 0.00160

K1 moved by 0.00064 -0.01499 -0.00002
Cl1 -0.00065 -0.00015 0.00026
Cl2 0.00017 -0.00330 0.00066
Cl3 -0.00071 -0.00032 0.00044
Cl4 0.00263 -0.00103 -0.00091
Cl5 0.00305 -0.00180 -0.00129
Cl6 0.00017 0.00085 -0.00088
Cl7 -0.00359 -0.00166 0.00084
Cl8 -0.00153 -0.00025 -0.00151
Cl9 -0.00123 -0.00081 -0.00203
Cl10 0.00185 0.00137 0.00103
Cl11 0.00185 0.00184 0.00100
Cl12 -0.00032 0.00011 0.00093
Cl13 0.00143 0.00011 0.00062
Cl14 0.00314 0.00111 0.00020
Cl15 0.00248 -0.00019 0.00048
Cl16 -0.00194 -0.00038 -0.00020
Cl17 0.00140 -0.00750 -0.00145
Cl18 -0.00100 -0.00013 -0.00135
Cl19 0.00012 0.00265 -0.00041
Cl20 0.00043 -0.00049 0.00025
Cl21 -0.00025 0.00083 -0.00024
Cl22 0.00102 -0.00058 0.00140
Cl23 0.00115 0.00016 0.00058
Cl24 0.00127 -0.00287 0.00259
Cl25 -0.00301 -0.00128 0.00126
Cl26 -0.00186 0.00053 -0.00119
Cl27 -0.00069 -0.00760 -0.00194
K1 -0.00440 0.02805 -0.00235
K2 0.00005 -0.00321 0.00042
K3 0.00018 0.00015 -0.00022
K4 -0.00083 -0.00060 0.00034
Cs1 -0.00059 -0.00065 0.00098
Cs2 0.00066 -0.00044 -0.00020
Cs3 -0.00042 -0.00207 0.00068
Au1 -0.00088 0.00033 -0.00050
Au2 0.00094 0.00098 -0.00125
Hg1 0.00025 0.00045 -0.00003
Hg2 0.00093 -0.00028 0.00004
Hg3 -0.00405 0.00111 -0.00188
Hg4 0.00239 -0.00167 0.00090
Hg5 0.00068 0.00063 0.00050
Hg6 -0.00051 0.00044 0.00146
Hg7 -0.00119 -0.00088 -0.00072
Hg8 0.00073 -0.00054 0.00137
Hg9 0.00070 -0.00106 0.00131

K1 moved by -0.00188 -0.00301 0.01457
Cl1 -0.00036 -0.00114 -0.00072
Cl2 -0.00113 -0.00168 0.00177
Cl3 -0.00090 -0.00040 0.00067
Cl4 -0.00159 0.00266 0.00518
Cl5 0.00063 0.00109 0.00382
Cl6 0.00049 0.00109 -0.00165
Cl7 -0.00760 -0.00356 0.00569
Cl8 -0.00166 -0.00049 -0.00225
Cl9 -0.00137 -0.00061 -0.00204
Cl10 0.00181 0.00139 0.00039
Cl11 0.00106 0.00073 0.00085
Cl12 0.00042 0.00022 -0.00115
Cl13 0.00130 -0.00026 -0.00023
Cl14 0.00322 0.00126 -0.00017
Cl15 0.00273 0.00014 0.00089
Cl16 -0.00211 -0.00035 -0.00064
Cl17 -0.00055 -0.00084 -0.00053
Cl18 -0.00106 -0.00033 -0.00205
Cl19 -0.00067 0.00128 0.00130
Cl20 0.00055 -0.00059 -0.00046
Cl21 -0.00070 0.00063 -0.00011
Cl22 0.00064 -0.00074 0.00115
Cl23 0.00088 0.00020 0.00005
Cl24 0.00179 -0.00317 0.00460
Cl25 -0.00613 -0.00317 0.00794
Cl26 -0.00211 0.00039 -0.00171
Cl27 -0.00173 0.00265 0.00225
K1 0.00874 0.00794 -0.03194
K2 -0.00027 -0.00243 -0.00064
K3 -0.00028 0.00007 0.00076
K4 -0.00141 -0.00084 0.00129
Cs1 -0.00047 -0.00050 0.00190
Cs2 0.00080 -0.00043 0.00073
Cs3 -0.00067 -0.00100 -0.00032
Au1 -0.00084 -0.00002 -0.00055
Au2 0.00238 0.00103 -0.00030
Hg1 0.00004 0.00059 0.00157
Hg2 -0.00179 -0.00075 -0.00557
Hg3 0.00023 0.00252 -0.00036
Hg4 0.00040 -0.00238 -0.00187
Hg5 0.00066 0.00057 0.00170
Hg6 0.00085 0.00085 0.00104
Hg7 0.00200 0.00002 0.00270
Hg8 0.00321 -0.00116 0.00388
Hg9 0.00059 -0.00047 0.00312

K1 moved by 0.00188 0.00301 -0.01457
Cl1 -0.00068 -0.00022 0.00078
Cl2 0.00208 -0.00033 -0.00143
Cl3 -0.00011 0.00151 -0.00027
Cl4 0.00307 -0.00147 -0.00218
Cl5 0.00248 -0.00130 -0.00249
Cl6 -0.00022 0.00062 0.00018
Cl7 0.00562 0.00219 -0.00892
Cl8 -0.00159 -0.00041 -0.00103
Cl9 -0.00135 -0.00143 -0.00209
Cl10 0.00199 0.00145 0.00176
Cl11 0.00038 0.00027 -0.00130
Cl12 -0.00075 0.00028 0.00199
Cl13 0.00164 0.00032 0.00139
Cl14 0.00294 0.00091 0.00089
Cl15 0.00171 -0.00053 0.00036
Cl16 -0.00157 -0.00037 0.00073
Cl17 -0.00207 0.00265 -0.00204
Cl18 -0.00116 0.00002 -0.00086
Cl19 0.00033 -0.00011 -0.00164
Cl20 0.00055 -0.00009 0.00047
Cl21 0.00000 -0.00126 0.00046
Cl22 0.00105 -0.00045 0.00141
Cl23 0.00128 0.00013 0.00080
Cl24 -0.00122 0.00304 -0.00378
Cl25 0.00266 0.00299 -0.01018
Cl26 -0.00156 0.00073 -0.00058
Cl27 -0.00178 -0.00117 -0.00042
K1 -0.00851 -0.00677 0.03132
K2 0.00050 0.00074 -0.00060
K3 0.00081 -0.00072 -0.00054
K4 -0.00070 -0.00098 -0.00073
Cs1 -0.00072 -0.00067 0.00008
Cs2 0.00056 -0.00027 -0.00105
Cs3 0.00010 0.00089 0.00068
Au1 -0.00120 0.00049 -0.00040
Au2 -0.00226 -0.00212 -0.00112
Hg1 0.00049 0.00050 -0.00147
Hg2 0.00255 0.00086 0.00515
Hg3 -0.00173 0.00098 -0.00020
Hg4 -0.00072 -0.00024 0.00030
Hg5 0.00106 0.00065 -0.00213
Hg6 0.00061 0.00198 0.00327
Hg7 -0.00161 -0.00158 -0.00234
Hg8 -0.00382 -0.00028 -0.00200
Hg9 0.00088 -0.00144 -0.00021

K2 moved by 0.01500 -0.00004 0.00002
Cl1 -0.00039 -0.00068 -0.00015
Cl2 -0.00042 -0.00059 0.00032
Cl3 -0.00071 0.00058 0.00008
Cl4 0.00104 0.00062 0.00143
Cl5 0.00129 -0.00048 0.00034
Cl6 0.00035 0.00108 -0.00071
Cl7 -0.00114 -0.00072 -0.00161
Cl8 0.00018 0.00218 -0.00639
Cl9 -0.00149 -0.00106 -0.00219
Cl10 0.00193 0.00143 0.00073
Cl11 0.00055 0.00016 0.00289
Cl12 -0.00021 0.00026 0.00056
Cl13 0.00150 0.00001 0.00056
Cl14 0.00311 0.00111 0.00039
Cl15 0.00774 -0.00463 -0.00226
Cl16 -0.00187 -0.00035 0.00001
Cl17 0.00023 0.00225 -0.00408
Cl18 -0.00112 -0.00019 -0.00145
Cl19 -0.00171 0.00014 -0.00020
Cl20 0.00080 -0.00032 -0.00024
Cl21 0.00524 -0.00072 0.00363
Cl22 -0.00068 -0.00073 0.00113
Cl23 0.00036 -0.00017 0.00012
Cl24 0.00035 -0.00002 0.00025
Cl25 -0.00087 0.00020 -0.00044
Cl26 -0.00187 0.00056 -0.00120
Cl27 0.00093 -0.00526 -0.00142
K1 -0.00061 0.00066 -0.00087
K2 -0.02436 0.00594 0.00290
K3 0.00021 -0.00070 -0.00030
K4 -0.00101 -0.00091 0.00032
Cs1 -0.00056 -0.00056 0.00115
Cs2 0.00134 -0.00037 -0.00041
Cs3 -0.00023 -0.00023 -0.00056
Au1 -0.00124 0.00006 -0.00039
Au2 0.00002 -0.00060 -0.00064
Hg1 -0.00160 -0.00016 0.00103
Hg2 0.00126 0.00041 -0.00004
Hg3 0.00341 0.00006 0.00022
Hg4 0.00727 -0.00074 0.00080
Hg5 0.00081 0.00062 -0.00018
Hg6 0.00143 0.00167 0.00327
Hg7 0.00007 -0.00089 0.00028
Hg8 0.00007 0.00196 0.00182
Hg9 0.00058 -0.00090 0.00150

K2 moved by -0.01500 0.00004 -0.00002
Cl1 -0.00065 -0.00068 0.00021
Cl2 0.00137 -0.00142 0.00005
Cl3 -0.00030 0.00053 0.00031
Cl4 0.00047 0.00041 0.00130
Cl5 0.00180 0.00029 0.00098
Cl6 -0.00008 0.00062 -0.00076
Cl7 -0.00049 -0.00054 -0.00175
Cl8 -0.00349 -0.00309 0.00310
Cl9 -0.00123 -0.00098 -0.00195
Cl10 0.00186 0.00141 0.00142
Cl11 0.00086 0.00084 -0.00337
Cl12 -0.00011 0.00024 0.00027
Cl13 0.00145 0.00005 0.00060
Cl14 0.00304 0.00106 0.00033
Cl15 -0.00281 0.00396 0.00341
Cl16 -0.00181 -0.00037 0.00008
Cl17 -0.00304 -0.00052 0.00167
Cl18 -0.00110 -0.00013 -0.00146
Cl19 0.00137 0.00102 -0.00016
Cl20 0.00029 -0.00036 0.00025
Cl21 -0.00636 0.00007 -0.00354
Cl22 0.00236 -0.00047 0.00144
Cl23 0.00181 0.00050 0.00074
Cl24 0.00005 0.00005 0.00034
Cl25 -0.00275 -0.00055 -0.00103
Cl26 -0.00179 0.00057 -0.00108
Cl27 -0.00450 0.00693 0.00330
K1 0.00079 0.00059 0.00009
K2 0.02485 -0.00745 -0.00397
K3 0.00031 0.00005 0.00052
K4 -0.00109 -0.00091 0.00025
Cs1 -0.00063 -0.00061 0.00083
Cs2 0.00002 -0.00032 0.00007
Cs3 -0.00033 0.00012 0.00093
Au1 -0.00080 0.00041 -0.00055
Au2 0.00008 -0.00050 -0.00077
Hg1 0.00215 0.00125 -0.00093
Hg2 -0.00051 -0.00029 -0.00036
Hg3 -0.00492 0.00348 -0.00079
Hg4 -0.00759 -0.00190 -0.00239
Hg5 0.00090 0.00060 -0.00026
Hg6 0.00000 0.00115 0.00106
Hg7 0.00030 -0.00068 0.00007
Hg8 -0.00063 -0.00343 0.00009
Hg9 0.00088 -0.00101 0.00141

K2 moved by -0.00064 0.01499 0.00002
Cl1 -0.00056 -0.00067 0.00007
Cl2 0.00016 -0.00314 0.00085
Cl3 -0.00063 0.00037 0.00038
Cl4 0.00091 0.00055 0.00151
Cl5 0.00057 -0.00110 -0.00004
Cl6 0.00015 0.00095 -0.00121
Cl7 -0.00071 -0.00074 -0.00165
Cl8 0.00125 0.00235 -0.00797
Cl9 -0.00129 -0.00103 -0.00213
Cl10 0.00202 0.00156 0.00111
Cl11 0.00088 0.00039 -0.00146
Cl12 -0.00034 0.00024 0.00077
Cl13 0.00141 -0.00003 0.00048
Cl14 0.00306 0.00110 0.00029
Cl15 -0.00083 0.00214 0.00242
Cl16 -0.00182 -0.00033 0.00000
Cl17 -0.00077 0.00236 -0.00282
Cl18 -0.00095 -0.00027 -0.00135
Cl19 0.00001 0.00189 -0.00061
Cl20 0.00046 -0.00101 0.00029
Cl21 0.00020 0.00196 0.00020
Cl22 0.00040 -0.00056 0.00130
Cl23 0.00119 0.00026 0.00048
Cl24 0.00017 -0.00012 0.00017
Cl25 -0.00337 0.00813 -0.00036
Cl26 -0.00188 0.00055 -0.00115
Cl27 -0.00688 0.01213 0.00599
K1 0.00049 0.00298 -0.00145
K2 0.00797 -0.02865 0.00186
K3 -0.00004 0.00112 0.00009
K4 -0.00106 -0.00087 0.00025
Cs1 -0.00058 -0.00053 0.00107
Cs2 0.00083 -0.00073 -0.00008
Cs3 -0.00043 -0.00041 0.00065
Au1 -0.00058 0.00053 -0.00058
Au2 0.00023 -0.00039 -0.00077
Hg1 -0.00082 -0.00065 -0.00043
Hg2 0.00117 0.00024 0.00006
Hg3 -0.00426 0.00172 -0.00160
Hg4 -0.00076 -0.00210 -0.00145
Hg5 0.00081 0.00054 -0.00001
Hg6 0.00031 0.00123 0.00254
Hg7 0.00015 -0.00075 0.00008
Hg8 0.00317 -0.00050 0.00271
Hg9 0.00059 -0.00070 0.00148

K2 moved by 0.00064 -0.01499 -0.00002
Cl1 -0.00048 -0.00069 -0.00001
Cl2 0.00080 0.00112 -0.00048
Cl3 -0.00038 0.00074 0.00002
Cl4 0.00061 0.00048 0.00122
Cl5 0.00249 0.00090 0.00134
Cl6 0.00011 0.00075 -0.00025
Cl7 -0.00093 -0.00052 -0.00171
Cl8 -0.00448 -0.00329 0.00461
Cl9 -0.00143 -0.00101 -0.00200
Cl10 0.00178 0.00128 0.00103
Cl11 0.00055 0.00064 0.00092
Cl12 0.00002 0.00026 0.00006
Cl13 0.00154 0.00009 0.00068
Cl14 0.00309 0.00107 0.00043
Cl15 0.00540 -0.00254 -0.00119
Cl16 -0.00186 -0.00040 0.00010
Cl17 -0.00188 -0.00052 0.00025
Cl18 -0.00128 -0.00005 -0.00156
Cl19 -0.00033 -0.00071 0.00027
Cl20 0.00064 0.00033 -0.00028
Cl21 -0.00087 -0.00256 0.00018
Cl22 0.00129 -0.00063 0.00126
Cl23 0.00098 0.00007 0.00036
Cl24 0.00023 0.00015 0.00042
Cl25 -0.00029 -0.00915 -0.00128
Cl26 -0.00178 0.00058 -0.00114
Cl27 0.00296 -0.01007 -0.00393
K1 -0.00032 -0.00175 0.00070
K2 -0.00736 0.02707 -0.00302
K3 0.00058 -0.00177 0.00013
K4 -0.00104 -0.00095 0.00032
Cs1 -0.00061 -0.00064 0.00090
Cs2 0.00053 0.00004 -0.00025
Cs3 -0.00013 0.00030 -0.00029
Au1 -0.00146 -0.00006 -0.00037
Au2 -0.00012 -0.00071 -0.00065
Hg1 0.00136 0.00174 0.00054
Hg2 -0.00040 -0.00014 -0.00046
Hg3 0.00272 0.00178 0.00102
Hg4 0.00043 -0.00052 -0.00015
Hg5 0.00090 0.00068 -0.00043
Hg6 0.00113 0.00159 0.00178
Hg7 0.00022 -0.00081 0.00027
Hg8 -0.00379 -0.00093 -0.00082
Hg9 0.00087 -0.00121 0.00143

K2 moved by -0.00188 -0.00301 0.01457
Cl1 0.00013 -0.00072 -0.00157
Cl2 0.00026 -0.00082 0.00139
Cl3 -0.00077 0.00125 -0.00006
Cl4 0.00066 0.00067 0.00046
Cl5 0.00164 -0.00022 0.00132
Cl6 0.00026 0.00025 -0.00116
Cl7 -0.00076 -0.00064 -0.00158
Cl8 -0.00832 -0.00866 0.01511
Cl9 -0.00181 -0.00138 -0.00275
Cl10 0.00148 0.00107 0.00026
Cl11 0.00256 -0.00185 0.01579
Cl12 0.00076 0.00034 -0.00149
Cl13 0.00137 0.00005 -0.00005
Cl14 0.00296 0.00095 -0.00010
Cl15 0.00103 0.00105 0.00235
Cl16 -0.00196 -0.00047 -0.00039
Cl17 -0.00236 -0.00089 0.00346
Cl18 -0.00104 0.00002 -0.00216
Cl19 -0.00089 -0.00014 0.00094
Cl20 0.00017 0.00035 -0.00009
Cl21 0.00105 -0.00073 0.00398
Cl22 0.00163 -0.00034 0.00211
Cl23 0.00094 -0.00008 0.00048
Cl24 0.00032 -0.00022 -0.00009
Cl25 -0.00152 -0.00013 0.00044
Cl26 -0.00194 0.00055 -0.00178
Cl27 -0.00240 0.00316 0.00261
K1 -0.00020 -0.00090 -0.00038
K2 0.00513 0.00627 -0.04723
K3 -0.00007 -0.00062 -0.00045
K4 -0.00097 -0.00094 0.00119
Cs1 -0.00049 -0.00054 0.00185
Cs2 0.00016 -0.00018 0.00053
Cs3 -0.00094 0.00048 0.00141
Au1 -0.00105 0.00015 -0.00048
Au2 -0.00004 -0.00082 -0.00068
Hg1 0.00285 0.00213 0.00476
Hg2 0.00039 0.00045 -0.00094
Hg3 -0.00120 0.00093 -0.00308
Hg4 -0.00243 -0.00149 -0.00491
Hg5 0.00077 0.00110 0.00096
Hg6 0.00371 0.00324 0.00479
Hg7 0.00018 -0.00110 0.00210
Hg8 0.00009 0.00077 -0.00003
Hg9 0.00067 -0.00136 0.00318

K2 moved by 0.00188 0.00301 -0.01457
Cl1 -0.00117 -0.00064 0.00163
Cl2 0.00069 -0.00120 -0.00101
Cl3 -0.00024 -0.00013 0.00046
Cl4 0.00085 0.00036 0.00227
Cl5 0.00144 0.00003 0.00001
Cl6 0.00000 0.00146 -0.00030
Cl7 -0.00087 -0.00062 -0.00177
Cl8 0.00541 0.00824 -0.01955
Cl9 -0.00090 -0.00065 -0.00138
Cl10 0.00232 0.00177 0.00188
Cl11 -0.00086 0.00282 -0.01527
Cl12 -0.00109 0.00015 0.00233
Cl13 0.00158 0.00001 0.00121
Cl14 0.00320 0.00122 0.00082
Cl15 0.00339 -0.00143 -0.00106
Cl16 -0.00172 -0.00025 0.00048
Cl17 -0.00046 0.00263 -0.00589
Cl18 -0.00119 -0.00034 -0.00075
Cl19 0.00055 0.00131 -0.00127
Cl20 0.00093 -0.00103 0.00009
Cl21 -0.00182 0.00011 -0.00365
Cl22 0.00006 -0.00086 0.00045
Cl23 0.00123 0.00040 0.00037
Cl24 0.00009 0.00025 0.00068
Cl25 -0.00211 -0.00022 -0.00191
Cl26 -0.00172 0.00058 -0.00051
Cl27 -0.00107 -0.00172 -0.00083
K1 0.00038 0.00213 -0.00040
K2 -0.00523 -0.00833 0.04605
K3 0.00060 -0.00003 0.00068
K4 -0.00113 -0.00088 -0.00063
Cs1 -0.00070 -0.00064 0.00014
Cs2 0.00120 -0.00051 -0.00086
Cs3 0.00037 -0.00058 -0.00104
Au1 -0.00098 0.00032 -0.00047
Au2 0.00014 -0.00028 -0.00074
Hg1 -0.00234 -0.00104 -0.00471
Hg2 0.00037 -0.00034 0.00052
Hg3 -0.00030 0.00257 0.00252
Hg4 0.00209 -0.00113 0.00329
Hg5 0.00095 0.00012 -0.00139
Hg6 -0.00224 -0.00042 -0.00043
Hg7 0.00020 -0.00047 -0.00175
Hg8 -0.00066 -0.00221 0.00196
Hg9 0.00080 -0.00055 -0.00027

K3 moved by 0.01500 -0.00004 0.00002
Cl1 -0.00049 -0.00072 0.00005
Cl2 0.00027 -0.00126 -0.00015
Cl3 -0.00041 0.00063 0.00012
Cl4 0.00070 0.00052 0.00128
Cl5 0.00331 0.00063 -0.00110
Cl6 0.00073 0.00027 -0.00051
Cl7 -0.00093 -0.00061 -0.00217
Cl8 -0.00190 -0.00075 -0.00196
Cl9 -0.00137 -0.00106 -0.00217
Cl10 0.00149 0.00132 0.00106
Cl11 0.00080 0.00052 -0.00023
Cl12 0.00000 0.00052 0.00026
Cl13 0.00133 -0.00008 0.00033
Cl14 0.00298 0.00112 0.00008
Cl15 0.00313 0.00020 0.00095
Cl16 -0.00158 -0.00032 0.00013
Cl17 -0.00187 0.00070 -0.00145
Cl18 0.00010 -0.00063 -0.00186
Cl19 0.00013 0.00049 -0.00074
Cl20 -0.00040 -0.00074 0.00007
Cl21 -0.00128 -0.00006 0.00031
Cl22 0.00334 -0.00644 0.00134
Cl23 0.00838 0.00450 -0.00657
Cl24 0.00022 0.00001 0.00030
Cl25 0.00227 -0.00307 -0.00438
Cl26 -0.00180 0.00058 -0.00113
Cl27 -0.00272 0.00071 0.00082
K1 0.00071 0.00073 -0.00084
K2 0.00007 -0.00117 -0.00104
K3 -0.02559 0.00394 0.00859
K4 -0.00101 -0.00090 0.00041
Cs1 -0.00011 -0.00079 0.00062
Cs2 0.00027 -0.00016 -0.00079
Cs3 -0.00023 -0.00004 0.00036
Au1 0.00131 0.00111 0.00109
Au2 -0.00007 -0.00057 -0.00067
Hg1 0.00119 0.00024 0.00031
Hg2 -0.00125 -0.00041 0.00127
Hg3 0.00209 0.00032 0.00080
Hg4 0.00010 0.00020 -0.00005
Hg5 0.00044 0.00057 0.00039
Hg6 0.00053 0.00145 0.00237
Hg7 0.00011 -0.00082 0.00031
Hg8 0.00709 -0.00008 0.00244
Hg9 -0.00006 -0.00061 0.00175

K3 moved by -0.01500 0.00004 -0.00002
Cl1 -0.00054 -0.00064 0.00001
Cl2 0.00081 -0.00074 0.00058
Cl3 -0.00059 0.00049 0.00029
Cl4 0.00081 0.00051 0.00146
Cl5 -0.00020 -0.00081 0.00240
Cl6 -0.00049 0.00146 -0.00100
Cl7 -0.00070 -0.00065 -0.00119
Cl8 -0.00136 -0.00015 -0.00132
Cl9 -0.00135 -0.00098 -0.00196
Cl10 0.00231 0.00152 0.00109
Cl11 0.00064 0.00047 -0.00023
Cl12 -0.00033 -0.00003 0.00058
Cl13 0.00162 0.00014 0.00084
Cl14 0.00317 0.00105 0.00064
Cl15 0.00131 -0.00062 0.00030
Cl16 -0.00210 -0.00041 -0.00003
Cl17 -0.00075 0.00113 -0.00113
Cl18 -0.00234 0.00032 -0.00104
Cl19 -0.00045 0.00068 0.00040
Cl20 0.00149 0.00006 -0.00006
Cl21 0.00058 -0.00056 0.00004
Cl22 -0.00157 0.00506 0.00124
Cl23 -0.00576 -0.00394 0.00708
Cl24 0.00019 0.00002 0.00029
Cl25 -0.00629 0.00289 0.00307
Cl26 -0.00187 0.00055 -0.00116
Cl27 -0.00077 0.00078 0.00099
K1 -0.00052 0.00051 0.00008
K2 0.00017 -0.00054 -0.00021
K3 0.02597 -0.00487 -0.00815
K4 -0.00109 -0.00092 0.00016
Cs1 -0.00108 -0.00038 0.00136
Cs2 0.00108 -0.00053 0.00046
Cs3 -0.00034 -0.00007 0.00000
Au1 -0.00340 -0.00064 -0.00210
Au2 0.00017 -0.00053 -0.00075
Hg1 -0.00066 0.00084 -0.00022
Hg2 0.00198 0.00052 -0.00169
Hg3 -0.00361 0.00316 -0.00137
Hg4 -0.00045 -0.00280 -0.00154
Hg5 0.00128 0.00065 -0.00083
Hg6 0.00093 0.00138 0.00195
Hg7 0.00027 -0.00075 0.00004
Hg8 -0.00767 -0.00134 -0.00054
Hg9 0.00154 -0.00130 0.00116

K3 moved by -0.00064 0.01499 0.00002
Cl1 -0.00035 -0.00057 -0.00047
Cl2 0.00082 0.00141 -0.00036
Cl3 -0.00041 0.00072 0.00000
Cl4 0.00066 0.00050 0.00126
Cl5 0.00303 0.00129 -0.00188
Cl6 0.00037 0.00234 -0.00104
Cl7 -0.00083 -0.00065 -0.00183
Cl8 -0.00247 -0.00160 -0.00252
Cl9 -0.00133 -0.00099 -0.00201
Cl10 0.00185 0.00124 0.00110
Cl11 0.00061 0.00025 -0.00049
Cl12 -0.00008 -0.00023 0.00021
Cl13 0.00146 0.00003 0.00059
Cl14 0.00313 0.00109 0.00054
Cl15 0.00074 0.00760 0.00250
Cl16 -0.00186 -0.00040 0.00019
Cl17 -0.00139 0.00084 -0.00138
Cl18 -0.00280 0.00109 0.00050
Cl19 -0.00031 -0.00092 0.00013
Cl20 0.00078 0.00045 -0.00027
Cl21 -0.00057 -0.00211 0.00040
Cl22 -0.00309 0.00977 0.00200
Cl23 0.00402 0.00176 -0.00273
Cl24 0.00013 0.00002 0.00048
Cl25 -0.00393 0.00130 0.00137
Cl26 -0.00177 0.00053 -0.00115
Cl27 -0.00191 0.00078 0.00117
K1 0.00019 0.00014 -0.00004
K2 -0.00026 0.00058 -0.00066
K3 0.00549 -0.02720 0.00050
K4 -0.00104 -0.00086 0.00029
Cs1 -0.00077 -0.00089 0.00090
Cs2 0.00073 0.00140 -0.00049
Cs3 -0.00027 0.00004 0.00022
Au1 -0.00182 -0.00119 0.00004
Au2 -0.00011 -0.00063 -0.00069
Hg1 0.00103 0.00147 0.00060
Hg2 -0.00089 -0.00012 -0.00065
Hg3 -0.00333 0.00170 -0.00248
Hg4 0.00309 -0.00023 0.00114
Hg5 0.00101 0.00060 -0.00080
Hg6 0.00083 0.00159 0.00226
Hg7 0.00021 -0.00070 0.00029
Hg8 -0.00058 -0.00045 0.00095
Hg9 0.00198 -0.00081 0.00233

K3 moved by 0.00064 -0.01499 -0.00002
Cl1 -0.00069 -0.00079 0.00053
Cl2 0.00014 -0.00342 0.00073
Cl3 -0.00060 0.00040 0.00040
Cl4 0.00086 0.00053 0.00147
Cl5 0.00006 -0.00146 0.00322
Cl6 -0.00014 -0.00060 -0.00048
Cl7 -0.00080 -0.00061 -0.00152
Cl8 -0.00076 0.00072 -0.00074
Cl9 -0.00139 -0.00105 -0.00212
Cl10 0.00195 0.00161 0.00105
Cl11 0.00083 0.00074 0.00003
Cl12 -0.00025 0.00073 0.00063
Cl13 0.00148 0.00002 0.00057
Cl14 0.00302 0.00108 0.00018
Cl15 0.00374 -0.00747 -0.00101
Cl16 -0.00182 -0.00032 -0.00009
Cl17 -0.00123 0.00100 -0.00120
Cl18 0.00058 -0.00143 -0.00349
Cl19 -0.00002 0.00208 -0.00048
Cl20 0.00031 -0.00114 0.00028
Cl21 -0.00014 0.00152 -0.00004
Cl22 0.00519 -0.01155 0.00060
Cl23 -0.00180 -0.00146 0.00356
Cl24 0.00028 0.00001 0.00011
Cl25 0.00023 -0.00169 -0.00282
Cl26 -0.00190 0.00060 -0.00113
Cl27 -0.00159 0.00070 0.00065
K1 -0.00001 0.00110 -0.00073
K2 0.00048 -0.00230 -0.00058
K3 -0.00541 0.02660 -0.00047
K4 -0.00106 -0.00096 0.00028
Cs1 -0.00042 -0.00029 0.00108
Cs2 0.00063 -0.00209 0.00015
Cs3 -0.00030 -0.00015 0.00014
Au1 -0.00020 0.00166 -0.00097
Au2 0.00021 -0.00047 -0.00073
Hg1 -0.00052 -0.00039 -0.00053
Hg2 0.00164 0.00024 0.00023
Hg3 0.00184 0.00180 0.00191
Hg4 -0.00340 -0.00239 -0.00271
Hg5 0.00070 0.00063 0.00037
Hg6 0.00062 0.00124 0.00207
Hg7 0.00017 -0.00087 0.00006
Hg8 -0.00001 -0.00101 0.00096
Hg9 -0.00051 -0.00110 0.00059

K3 moved by -0.00188 -0.00301 0.01457
Cl1 0.00002 -0.00071 -0.00151
Cl2 -0.00075 -0.00168 0.00230
Cl3 -0.00051 0.00029 -0.00022
Cl4 0.00079 0.00035 0.00078
Cl5 -0.00295 -0.00392 0.00989
Cl6 -0.00030 -0.00013 0.00067
Cl7 -0.00111 -0.00060 -0.00208
Cl8 -0.00145 -0.00028 -0.00075
Cl9 -0.00146 -0.00102 -0.00276
Cl10 0.00182 0.00172 0.00096
Cl11 0.00069 0.00044 -0.00069
Cl12 0.00002 -0.00026 -0.00033
Cl13 0.00125 -0.00014 -0.00004
Cl14 0.00288 0.00112 -0.00025
Cl15 0.00232 0.00103 0.00184
Cl16 -0.00178 -0.00022 -0.00051
Cl17 -0.00155 0.00077 -0.00137
Cl18 -0.00328 0.00171 0.00173
Cl19 -0.00051 0.00158 -0.00031
Cl20 0.00010 -0.00115 0.00050
Cl21 -0.00063 0.00034 0.00156
Cl22 0.00186 -0.00216 0.00181
Cl23 -0.00491 -0.00344 0.00765
Cl24 0.00063 0.00020 -0.00068
Cl25 -0.00346 0.00121 0.00235
Cl26 -0.00205 0.00029 -0.00194
Cl27 -0.00133 0.00107 0.00122
K1 -0.00047 0.00101 0.00026
K2 -0.00021 -0.00114 -0.00118
K3 0.01075 0.00542 -0.02768
K4 -0.00091 -0.00079 0.00114
Cs1 -0.00093 -0.00052 0.00210
Cs2 0.00036 -0.00106 -0.00055
Cs3 -0.00016 -0.00017 0.00103
Au1 0.00106 0.00172 -0.00009
Au2 0.00025 -0.00076 -0.00071
Hg1 0.00057 -0.00023 -0.00077
Hg2 0.00405 -0.00028 0.00284
Hg3 -0.00028 0.00070 -0.00153
Hg4 0.00059 -0.00061 -0.00107
Hg5 0.00067 0.00062 0.00153
Hg6 0.00049 0.00142 0.00355
Hg7 0.00001 -0.00027 0.00179
Hg8 -0.00258 -0.00114 -0.00454
Hg9 0.00242 -0.00030 0.00408

K3 moved by 0.00188 0.00301 -0.01457
Cl1 -0.00105 -0.00065 0.00157
Cl2 0.00174 -0.00034 -0.00190
Cl3 -0.00049 0.00082 0.00062
Cl4 0.00073 0.00069 0.00195
Cl5 0.00587 0.00348 -0.00783
Cl6 0.00049 0.00191 -0.00225
Cl7 -0.00052 -0.00065 -0.00127
Cl8 -0.00180 -0.00061 -0.00253
Cl9 -0.00126 -0.00101 -0.00137
Cl10 0.00198 0.00112 0.00119
Cl11 0.00075 0.00055 0.00024
Cl12 -0.00035 0.00076 0.00117
Cl13 0.00170 0.00020 0.00120
Cl14 0.00328 0.00105 0.00097
Cl15 0.00214 -0.00143 -0.00059
Cl16 -0.00190 -0.00051 0.00060
Cl17 -0.00108 0.00106 -0.00121
Cl18 0.00109 -0.00218 -0.00489
Cl19 0.00017 -0.00040 -0.00001
Cl20 0.00099 0.00048 -0.00049
Cl21 -0.00007 -0.00096 -0.00120
Cl22 -0.00017 0.00101 0.00074
Cl23 0.00743 0.00390 -0.00694
Cl24 -0.00022 -0.00016 0.00127
Cl25 -0.00019 -0.00158 -0.00384
Cl26 -0.00161 0.00084 -0.00035
Cl27 -0.00216 0.00042 0.00061
K1 0.00064 0.00024 -0.00104
K2 0.00043 -0.00058 -0.00007
K3 -0.01035 -0.00594 0.02768
K4 -0.00119 -0.00103 -0.00057
Cs1 -0.00026 -0.00066 -0.00012
Cs2 0.00099 0.00037 0.00023
Cs3 -0.00040 0.00006 -0.00068
Au1 -0.00312 -0.00126 -0.00086
Au2 -0.00015 -0.00034 -0.00070
Hg1 -0.00004 0.00132 0.00088
Hg2 -0.00326 0.00038 -0.00323
Hg3 -0.00125 0.00281 0.00093
Hg4 -0.00093 -0.00201 -0.00054
Hg5 0.00104 0.00061 -0.00197
Hg6 0.00096 0.00141 0.00078
Hg7 0.00037 -0.00129 -0.00145
Hg8 0.00200 -0.00030 0.00646
Hg9 -0.00096 -0.00161 -0.00118

K4 moved by 0.01500 -0.00004 0.00002
Cl1 -0.00133 -0.00065 0.00015
Cl2 0.00051 -0.00105 0.00029
Cl3 0.00032 -0.00040 0.00123
Cl4 0.00589 0.00298 -0.00381
Cl5 0.00147 -0.00028 0.00032
Cl6 0.00020 0.00083 -0.00090
Cl7 0.00077 -0.00150 -0.00270
Cl8 -0.00160 -0.00044 -0.00191
Cl9 -0.00160 -0.00123 -0.00237
Cl10 0.00293 0.00231 -0.00042
Cl11 0.00023 0.00041 -0.00026
Cl12 -0.00151 -0.00040 -0.00053
Cl13 0.00195 0.00161 0.00114
Cl14 0.00402 -0.00224 0.00093
Cl15 0.00220 -0.00018 0.00051
Cl16 -0.00400 -0.00068 -0.00008
Cl17 -0.00101 0.00093 -0.00119
Cl18 -0.00147 -0.00036 -0.00161
Cl19 0.00002 0.00087 -0.00031
Cl20 0.00069 -0.00025 -0.00004
Cl21 -0.00033 -0.00030 0.00021
Cl22 0.00083 -0.00058 0.00122
Cl23 0.00114 0.00015 0.00049
Cl24 -0.00075 -0.00023 0.00041
Cl25 -0.00185 -0.00022 -0.00083
Cl26 0.00089 -0.00277 -0.00400
Cl27 -0.00174 0.00075 0.00092
K1 0.00054 0.00042 -0.00074
K2 0.00016 -0.00086 -0.00053
K3 0.00030 -0.00032 0.00026
K4 -0.02000 0.00282 0.00596
Cs1 -0.00098 -0.00064 0.00064
Cs2 0.00114 -0.00038 -0.00044
Cs3 -0.00049 0.00017 -0.00037
Au1 -0.00109 0.00013 -0.00044
Au2 0.00209 0.00041 0.00036
Hg1 -0.00094 0.00009 0.00097
Hg2 -0.00072 0.00047 0.00010
Hg3 -0.00082 0.00171 -0.00019
Hg4 -0.00056 -0.00139 -0.00041
Hg5 0.00496 -0.00058 0.00052
Hg6 0.00159 0.00094 0.00253
Hg7 0.00697 0.00007 0.00188
Hg8 -0.00040 -0.00065 0.00101
Hg9 0.00144 0.00050 0.00206

K4 moved by -0.01500 0.00004 -0.00002
Cl1 0.00030 -0.00071 -0.00009
Cl2 0.00045 -0.00096 0.00008
Cl3 -0.00137 0.00156 -0.00090
Cl4 -0.00396 -0.00178 0.00628
Cl5 0.00161 0.00008 0.00100
Cl6 0.00007 0.00087 -0.00057
Cl7 -0.00243 0.00025 -0.00065
Cl8 -0.00165 -0.00045 -0.00137
Cl9 -0.00112 -0.00081 -0.00176
Cl10 0.00091 0.00055 0.00255
Cl11 0.00121 0.00058 -0.00019
Cl12 0.00123 0.00089 0.00137
Cl13 0.00099 -0.00158 0.00002
Cl14 0.00218 0.00431 -0.00018
Cl15 0.00224 -0.00020 0.00074
Cl16 0.00033 -0.00004 0.00018
Cl17 -0.00161 0.00091 -0.00139
Cl18 -0.00076 0.00004 -0.00131
Cl19 -0.00035 0.00030 -0.00003
Cl20 0.00040 -0.00043 0.00005
Cl21 -0.00037 -0.00031 0.00015
Cl22 0.00086 -0.00062 0.00134
Cl23 0.00103 0.00018 0.00036
Cl24 0.00116 0.00026 0.00018
Cl25 -0.00176 -0.00017 -0.00064
Cl26 -0.00484 0.00411 0.00185
Cl27 -0.00176 0.00073 0.00090
K1 -0.00037 0.00082 -0.00004
K2 0.00007 -0.00085 -0.00071
K3 0.00023 -0.00033 -0.00004
K4 0.01778 -0.00496 -0.00517
Cs1 -0.00020 -0.00053 0.00135
Cs2 0.00022 -0.00031 0.00012
Cs3 -0.00008 -0.00028 0.00073
Au1 -0.00095 0.00034 -0.00051
Au2 -0.00203 -0.00151 -0.00182
Hg1 0.00145 0.00099 -0.00088
Hg2 0.00150 -0.00036 -0.00051
Hg3 -0.00069 0.00179 -0.00039
Hg4 0.00023 -0.00123 -0.00118
Hg5 -0.00326 0.00177 -0.00095
Hg6 -0.00013 0.00189 0.00179
Hg7 -0.00659 -0.00162 -0.00154
Hg8 -0.00018 -0.00079 0.00090
Hg9 0.00000 -0.00240 0.00085

K4 moved by -0.00064 0.01499 0.00002
Cl1 -0.00079 -0.00251 0.00046
Cl2 0.00065 -0.00075 -0.00034
Cl3 -0.00077 0.00240 -0.00088
Cl4 0.00246 0.00138 -0.00021
Cl5 0.00159 -0.00002 0.00076
Cl6 0.00006 0.00060 -0.00025
Cl7 -0.00293 0.00108 0.00095
Cl8 -0.00153 -0.00037 -0.00169
Cl9 -0.00222 -0.00218 -0.00297
Cl10 0.00303 0.00276 -0.00096
Cl11 0.00068 0.00028 -0.00025
Cl12 -0.00009 0.00238 -0.00004
Cl13 0.00104 0.00894 0.00239
Cl14 0.00171 0.00865 -0.00088
Cl15 0.00218 -0.00021 0.00064
Cl16 -0.00242 -0.00033 -0.00007
Cl17 -0.00126 0.00089 -0.00110
Cl18 -0.00126 -0.00021 -0.00153
Cl19 -0.00002 0.00002 -0.00049
Cl20 0.00064 -0.00035 -0.00030
Cl21 -0.00045 -0.00033 0.00038
Cl22 0.00080 -0.00059 0.00117
Cl23 0.00111 0.00011 0.00036
Cl24 0.00056 0.00067 -0.00007
Cl25 -0.00184 -0.00022 -0.00085
Cl26 -0.00387 0.00293 0.00112
Cl27 -0.00172 0.00068 0.00082
K1 -0.00016 0.00031 -0.00040
K2 0.00011 -0.00082 -0.00065
K3 0.00028 -0.00027 0.00024
K4 0.00342 -0.02694 -0.00095
Cs1 -0.00065 0.00104 0.00076
Cs2 0.00078 -0.00070 0.00000
Cs3 -0.00029 0.00172 -0.00014
Au1 -0.00077 0.00038 -0.00068
Au2 -0.00066 -0.00180 -0.00012
Hg1 -0.00064 -0.00025 0.00010
Hg2 0.00191 0.00010 0.00083
Hg3 -0.00076 0.00181 -0.00002
Hg4 -0.00014 -0.00118 -0.00111
Hg5 -0.00204 0.00016 -0.00060
Hg6 0.00149 0.00248 0.00270
Hg7 -0.00071 -0.00079 -0.00025
Hg8 -0.00046 -0.00064 0.00118
Hg9 0.00396 -0.00032 0.00293

K4 moved by 0.00064 -0.01499 -0.00002
Cl1 -0.00025 0.00116 -0.00039
Cl2 0.00031 -0.00126 0.00071
Cl3 -0.00028 -0.00126 0.00122
Cl4 -0.00093 -0.00037 0.00296
Cl5 0.00148 -0.00017 0.00056
Cl6 0.00020 0.00110 -0.00121
Cl7 0.00132 -0.00237 -0.00442
Cl8 -0.00171 -0.00052 -0.00158
Cl9 -0.00048 0.00014 -0.00114
Cl10 0.00077 0.00011 0.00310
Cl11 0.00076 0.00072 -0.00020
Cl12 -0.00023 -0.00188 0.00087
Cl13 0.00204 -0.00832 -0.00099
Cl14 0.00471 -0.00694 0.00172
Cl15 0.00226 -0.00017 0.00062
Cl16 -0.00127 -0.00040 0.00016
Cl17 -0.00136 0.00094 -0.00148
Cl18 -0.00096 -0.00011 -0.00138
Cl19 -0.00031 0.00114 0.00016
Cl20 0.00046 -0.00033 0.00030
Cl21 -0.00026 -0.00028 -0.00001
Cl22 0.00089 -0.00060 0.00139
Cl23 0.00106 0.00021 0.00049
Cl24 -0.00016 -0.00064 0.00066
Cl25 -0.00178 -0.00016 -0.00062
Cl26 0.00008 -0.00176 -0.00335
Cl27 -0.00178 0.00081 0.00099
K1 0.00034 0.00093 -0.00037
K2 0.00012 -0.00090 -0.00060
K3 0.00025 -0.00038 -0.00001
K4 -0.00585 0.02497 0.00124
Cs1 -0.00055 -0.00222 0.00123
Cs2 0.00058 0.00001 -0.00034
Cs3 -0.00027 -0.00182 0.00048
Au1 -0.00127 0.00009 -0.00027
Au2 0.00077 0.00070 -0.00129
Hg1 0.00116 0.00132 -0.00002
Hg2 -0.00115 0.00002 -0.00124
Hg3 -0.00075 0.00169 -0.00056
Hg4 -0.00019 -0.00144 -0.00048
Hg5 0.00378 0.00107 0.00017
Hg6 -0.00005 0.00034 0.00160
Hg7 0.00108 -0.00079 0.00059
Hg8 -0.00013 -0.00080 0.00074
Hg9 -0.00248 -0.00158 -0.00001

K4 moved by -0.00188 -0.00301 0.01457
Cl1 -0.00093 0.00003 0.00146
Cl2 0.00112 -0.00071 -0.00144
Cl3 -0.00027 -0.00104 0.00289
Cl4 -0.00308 -0.00109 0.00676
Cl5 0.00129 -0.00019 0.00006
Cl6 -0.00013 0.00135 -0.00099
Cl7 -0.00332 0.00178 0.00244
Cl8 -0.00198 -0.00070 -0.00238
Cl9 -0.00124 -0.00091 -0.00130
Cl10 -0.00145 -0.00225 0.00949
Cl11 0.00050 0.00087 -0.00036
Cl12 -0.00179 -0.00078 0.00190
Cl13 0.00178 0.00110 0.00149
Cl14 0.00372 -0.00182 0.00152
Cl15 0.00196 -0.00022 -0.00002
Cl16 -0.00088 -0.00018 0.00075
Cl17 -0.00134 0.00111 -0.00203
Cl18 -0.00116 -0.00030 -0.00144
Cl19 0.00002 -0.00007 -0.00088
Cl20 0.00065 -0.00069 -0.00034
Cl21 0.00036 -0.00030 -0.00154
Cl22 0.00059 -0.00073 0.00065
Cl23 0.00105 0.00039 -0.00035
Cl24 -0.00035 -0.00084 0.00108
Cl25 -0.00193 -0.00020 -0.00148
Cl26 -0.00291 0.00244 0.00167
Cl27 -0.00187 0.00055 0.00030
K1 -0.00028 0.00064 0.00061
K2 0.00014 -0.00090 0.00028
K3 0.00038 -0.00033 0.00094
K4 0.00597 0.00312 -0.02610
Cs1 -0.00092 -0.00120 0.00067
Cs2 0.00021 -0.00011 0.00064
Cs3 -0.00066 -0.00060 -0.00050
Au1 -0.00104 0.00004 -0.00048
Au2 0.00173 0.00112 -0.00069
Hg1 0.00293 0.00213 0.00357
Hg2 0.00222 0.00104 0.00248
Hg3 -0.00071 0.00212 0.00121
Hg4 -0.00016 -0.00138 0.00107
Hg5 0.00153 0.00005 -0.00186
Hg6 0.00117 0.00044 0.00132
Hg7 -0.00166 -0.00170 -0.00492
Hg8 -0.00036 -0.00108 0.00275
Hg9 0.00113 -0.00002 0.00108

K4 moved by 0.00188 0.00301 -0.01457
Cl1 -0.00011 -0.00139 -0.00141
Cl2 -0.00016 -0.00130 0.00181
Cl3 -0.00085 0.00226 -0.00266
Cl4 0.00484 0.00219 -0.00410
Cl5 0.00179 0.00000 0.00125
Cl6 0.00039 0.00036 -0.00047
Cl7 0.00176 -0.00323 -0.00607
Cl8 -0.00127 -0.00020 -0.00090
Cl9 -0.00148 -0.00113 -0.00284
Cl10 0.00514 0.00490 -0.00666
Cl11 0.00093 0.00012 -0.00010
Cl12 0.00147 0.00127 -0.00104
Cl13 0.00118 -0.00108 -0.00034
Cl14 0.00246 0.00397 -0.00082
Cl15 0.00248 -0.00017 0.00127
Cl16 -0.00279 -0.00055 -0.00065
Cl17 -0.00129 0.00073 -0.00054
Cl18 -0.00106 -0.00002 -0.00146
Cl19 -0.00035 0.00125 0.00054
Cl20 0.00044 0.00001 0.00035
Cl21 -0.00107 -0.00031 0.00189
Cl22 0.00111 -0.00046 0.00191
Cl23 0.00112 -0.00007 0.00119
Cl24 0.00076 0.00087 -0.00049
Cl25 -0.00169 -0.00018 0.00001
Cl26 -0.00078 -0.00129 -0.00397
Cl27 -0.00163 0.00093 0.00152
K1 0.00047 0.00061 -0.00138
K2 0.00009 -0.00082 -0.00152
K3 0.00015 -0.00032 -0.00072
K4 -0.00813 -0.00469 0.02651
Cs1 -0.00027 0.00001 0.00130
Cs2 0.00114 -0.00058 -0.00097
Cs3 0.00010 0.00050 0.00087
Au1 -0.00100 0.00043 -0.00047
Au2 -0.00164 -0.00223 -0.00073
Hg1 -0.00239 -0.00103 -0.00345
Hg2 -0.00146 -0.00094 -0.00291
Hg3 -0.00080 0.00138 -0.00179
Hg4 -0.00018 -0.00124 -0.00266
Hg5 0.00016 0.00117 0.00142
Hg6 0.00028 0.00239 0.00302
Hg7 0.00205 0.00013 0.00528
Hg8 -0.00023 -0.00036 -0.00084
Hg9 0.00031 -0.00189 0.00182

Cs1 moved by 0.01500 -0.00004 0.00002
Cl1 -0.00052 -0.00118 0.00053
Cl2 0.00050 -0.00105 0.00035
Cl3 -0.00034 0.00065 0.00014
Cl4 0.00031 0.00031 0.00127
Cl5 0.00150 -0.00012 0.00057
Cl6 -0.00082 0.00061 -0.00071
Cl7 -0.00069 -0.00063 -0.00158
Cl8 -0.00201 -0.00052 -0.00168
Cl9 -0.00135 -0.00055 -0.00340
Cl10 0.00188 0.00143 0.00089
Cl11 0.00068 0.00047 -0.00044
Cl12 -0.00104 0.00030 0.00055
Cl13 0.00935 -0.00764 -0.00506
Cl14 0.00197 0.00138 -0.00039
Cl15 0.00219 -0.00018 0.00064
Cl16 0.00116 -0.00813 0.00190
Cl17 -0.00131 0.00094 -0.00132
Cl18 0.00476 0.00267 -0.00662
Cl19 -0.00012 0.00060 -0.00018
Cl20 0.00185 -0.00287 0.00286
Cl21 -0.00017 -0.00002 0.00009
Cl22 0.00113 -0.00058 0.00141
Cl23 0.00274 -0.00171 -0.00252
Cl24 0.00018 0.00003 0.00008
Cl25 -0.00192 -0.00039 -0.00115
Cl26 -0.00111 0.00286 -0.00019
Cl27 -0.00174 0.00076 0.00082
K1 0.00014 0.00062 -0.00025
K2 0.00015 -0.00085 -0.00050
K3 0.00075 -0.00048 -0.00020
K4 -0.00144 -0.00098 -0.00012
Cs1 -0.03241 0.01222 0.00624
Cs2 0.00049 -0.00026 -0.00070
Cs3 0.00020 -0.00012 -0.00024
Au1 0.00296 0.00128 0.00198
Au2 -0.00004 -0.00066 -0.00062
Hg1 0.00105 0.00036 0.00043
Hg2 0.00025 0.00010 -0.00019
Hg3 -0.00116 0.00167 0.00000
Hg4 -0.00024 -0.00134 -0.00074
Hg5 0.00568 -0.00029 0.00053
Hg6 0.00001 0.00116 0.00285
Hg7 0.00079 0.00068 0.00072
Hg8 -0.00160 -0.00033 0.00113
Hg9 0.00735 -0.00024 0.00282

Cs1 moved by -0.01500 0.00004 -0.00002
Cl1 -0.00064 -0.00019 -0.00053
Cl2 0.00046 -0.00097 0.00002
Cl3 -0.00066 0.00047 0.00026
Cl4 0.00120 0.00073 0.00147
Cl5 0.00158 -0.00008 0.00075
Cl6 0.00109 0.00109 -0.00076
Cl7 -0.00093 -0.00063 -0.00178
Cl8 -0.00124 -0.00037 -0.00160
Cl9 -0.00140 -0.00151 -0.00068
Cl10 0.00193 0.00142 0.00127
Cl11 0.00075 0.00052 -0.00001
Cl12 0.00071 0.00020 0.00029
Cl13 -0.00605 0.00738 0.00600
Cl14 0.00425 0.00082 0.00107
Cl15 0.00224 -0.00020 0.00062
Cl16 -0.00492 0.00761 -0.00187
Cl17 -0.00132 0.00089 -0.00126
Cl18 -0.00737 -0.00316 0.00396
Cl19 -0.00021 0.00057 -0.00016
Cl20 -0.00074 0.00212 -0.00276
Cl21 -0.00053 -0.00058 0.00027
Cl22 0.00056 -0.00061 0.00115
Cl23 -0.00052 0.00202 0.00336
Cl24 0.00022 0.00000 0.00051
Cl25 -0.00170 0.00000 -0.00033
Cl26 -0.00254 -0.00172 -0.00209
Cl27 -0.00176 0.00073 0.00100
K1 0.00004 0.00062 -0.00052
K2 0.00008 -0.00087 -0.00074
K3 -0.00022 -0.00017 0.00043
K4 -0.00067 -0.00084 0.00068
Cs1 0.03121 -0.01307 -0.00435
Cs2 0.00088 -0.00044 0.00037
Cs3 -0.00077 0.00001 0.00059
Au1 -0.00490 -0.00080 -0.00283
Au2 0.00014 -0.00044 -0.00080
Hg1 -0.00053 0.00073 -0.00033
Hg2 0.00051 0.00001 -0.00022
Hg3 -0.00035 0.00184 -0.00058
Hg4 -0.00010 -0.00128 -0.00085
Hg5 -0.00396 0.00155 -0.00098
Hg6 0.00147 0.00168 0.00148
Hg7 -0.00039 -0.00226 -0.00038
Hg8 0.00100 -0.00111 0.00077
Hg9 -0.00588 -0.00170 0.00010

Cs1 moved by -0.00064 0.01499 0.00002
Cl1 -0.00032 0.00140 -0.00019
Cl2 0.00067 -0.00076 -0.00032
Cl3 -0.00047 0.00048 -0.00018
Cl4 0.00074 0.00041 0.00135
Cl5 0.00151 -0.00012 0.00057
Cl6 0.00041 0.00154 -0.00112
Cl7 -0.00075 -0.00065 -0.00169
Cl8 -0.00173 -0.00066 -0.00170
Cl9 -0.00070 -0.00027 -0.00522
Cl10 0.00090 0.00082 0.00013
Cl11 0.00075 0.00056 -0.00028
Cl12 -0.00054 -0.00164 0.00087
Cl13 -0.00450 0.00496 0.00485
Cl14 0.00312 0.00156 -0.00013
Cl15 0.00225 -0.00025 0.00054
Cl16 -0.00849 0.01254 -0.00322
Cl17 -0.00135 0.00092 -0.00140
Cl18 0.00140 0.00083 -0.00311
Cl19 -0.00025 0.00056 -0.00003
Cl20 -0.00090 0.00199 -0.00269
Cl21 -0.00022 -0.00085 -0.00022
Cl22 0.00086 -0.00062 0.00150
Cl23 -0.00200 0.00306 0.00666
Cl24 0.00008 -0.00022 0.00086
Cl25 -0.00171 -0.00010 -0.00059
Cl26 -0.00166 0.01054 0.00191
Cl27 -0.00177 0.00073 0.00093
K1 0.00010 0.00068 -0.00029
K2 0.00014 -0.00080 -0.00056
K3 0.00004 -0.00063 0.00011
K4 -0.00108 0.00073 0.00000
Cs1 0.01349 -0.03827 -0.00182
Cs2 0.00060 0.00165 -0.00036
Cs3 -0.00024 -0.00045 0.00040
Au1 -0.00184 -0.00108 -0.00006
Au2 0.00036 -0.00032 -0.00090
Hg1 0.00151 0.00169 0.00085
Hg2 0.00022 0.00010 -0.00002
Hg3 -0.00075 0.00183 -0.00062
Hg4 -0.00019 -0.00125 -0.00051
Hg5 -0.00138 0.00029 -0.00081
Hg6 0.00024 0.00076 0.00224
Hg7 0.00297 0.00009 0.00137
Hg8 0.00109 -0.00087 0.00205
Hg9 -0.00059 -0.00091 0.00090

Cs1 moved by 0.00064 -0.01499 -0.00002
Cl1 -0.00071 -0.00276 0.00025
Cl2 0.00029 -0.00126 0.00070
Cl3 -0.00054 0.00063 0.00059
Cl4 0.00078 0.00062 0.00139
Cl5 0.00157 -0.00008 0.00075
Cl6 -0.00014 0.00017 -0.00035
Cl7 -0.00088 -0.00060 -0.00166
Cl8 -0.00152 -0.00024 -0.00158
Cl9 -0.00203 -0.00180 0.00111
Cl10 0.00290 0.00208 0.00201
Cl11 0.00068 0.00043 -0.00018
Cl12 0.00021 0.00213 -0.00003
Cl13 0.00768 -0.00499 -0.00380
Cl14 0.00306 0.00061 0.00085
Cl15 0.00219 -0.00014 0.00071
Cl16 0.00440 -0.01274 0.00313
Cl17 -0.00127 0.00092 -0.00117
Cl18 -0.00365 -0.00113 0.00020
Cl19 -0.00008 0.00061 -0.00031
Cl20 0.00205 -0.00269 0.00279
Cl21 -0.00049 0.00024 0.00058
Cl22 0.00084 -0.00057 0.00106
Cl23 0.00414 -0.00272 -0.00566
Cl24 0.00033 0.00025 -0.00027
Cl25 -0.00190 -0.00028 -0.00089
Cl26 -0.00213 -0.00996 -0.00445
Cl27 -0.00173 0.00076 0.00089
K1 0.00008 0.00056 -0.00048
K2 0.00009 -0.00091 -0.00069
K3 0.00049 -0.00003 0.00011
K4 -0.00101 -0.00254 0.00055
Cs1 -0.01433 0.03717 0.00412
Cs2 0.00074 -0.00234 0.00005
Cs3 -0.00033 0.00034 -0.00004
Au1 -0.00022 0.00154 -0.00090
Au2 -0.00026 -0.00078 -0.00051
Hg1 -0.00096 -0.00059 -0.00073
Hg2 0.00054 0.00000 -0.00039
Hg3 -0.00077 0.00168 0.00004
Hg4 -0.00014 -0.00137 -0.00108
Hg5 0.00306 0.00094 0.00036
Hg6 0.00122 0.00208 0.00210
Hg7 -0.00261 -0.00166 -0.00104
Hg8 -0.00167 -0.00059 -0.00014
Hg9 0.00206 -0.00099 0.00202

Cs1 moved by -0.00188 -0.00301 0.01457
Cl1 -0.00113 -0.00154 0.00208
Cl2 0.00121 -0.00068 -0.00162
Cl3 -0.00043 0.00020 -0.00010
Cl4 0.00067 0.00040 0.00140
Cl5 0.00142 -0.00005 -0.00015
Cl6 -0.00034 0.00000 0.00004
Cl7 -0.00083 -0.00045 -0.00251
Cl8 -0.00171 -0.00010 -0.00164
Cl9 -0.00402 -0.00532 0.01163
Cl10 0.00202 0.00142 0.00210
Cl11 0.00033 0.00011 -0.00108
Cl12 -0.00058 0.00096 0.00197
Cl13 -0.00204 0.00367 0.00394
Cl14 0.00345 0.00080 0.00151
Cl15 0.00205 -0.00039 -0.00002
Cl16 0.00099 -0.00535 0.00146
Cl17 -0.00154 0.00078 -0.00195
Cl18 -0.00600 -0.00199 0.00384
Cl19 0.00075 0.00056 -0.00204
Cl20 0.00271 -0.00381 0.00540
Cl21 -0.00028 -0.00109 -0.00056
Cl22 0.00075 -0.00036 0.00043
Cl23 -0.00342 0.00606 0.01081
Cl24 0.00001 0.00041 0.00000
Cl25 -0.00203 -0.00039 -0.00141
Cl26 -0.00159 0.00219 -0.00034
Cl27 -0.00195 0.00074 0.00022
K1 0.00023 0.00063 0.00051
K2 0.00025 -0.00078 0.00024
K3 -0.00012 -0.00035 0.00120
K4 -0.00134 -0.00147 -0.00002
Cs1 0.00611 0.00254 -0.04307
Cs2 0.00024 -0.00087 -0.00088
Cs3 -0.00079 0.00020 0.00112
Au1 0.00204 0.00196 0.00057
Au2 0.00006 -0.00075 -0.00070
Hg1 0.00057 -0.00010 -0.00108
Hg2 0.00032 -0.00033 0.00180
Hg3 -0.00071 0.00156 0.00174
Hg4 -0.00012 -0.00079 0.00078
Hg5 0.00089 -0.00007 -0.00179
Hg6 0.00259 0.00315 0.00584
Hg7 0.00073 0.00008 -0.00027
Hg8 0.00149 0.00036 0.00419
Hg9 -0.00093 -0.00173 -0.00360

Cs1 moved by 0.00188 0.00301 -0.01457
Cl1 0.00007 0.00018 -0.00206
Cl2 -0.00025 -0.00134 0.00199
Cl3 -0.00058 0.00092 0.00049
Cl4 0.00084 0.00063 0.00133
Cl5 0.00166 -0.00014 0.00147
Cl6 0.00061 0.00170 -0.00150
Cl7 -0.00081 -0.00081 -0.00084
Cl8 -0.00154 -0.00080 -0.00163
Cl9 0.00137 0.00347 -0.01665
Cl10 0.00178 0.00142 0.00006
Cl11 0.00110 0.00089 0.00063
Cl12 0.00025 -0.00047 -0.00113
Cl13 0.00503 -0.00365 -0.00275
Cl14 0.00274 0.00139 -0.00081
Cl15 0.00239 0.00000 0.00128
Cl16 -0.00471 0.00466 -0.00133
Cl17 -0.00108 0.00105 -0.00063
Cl18 0.00356 0.00161 -0.00668
Cl19 -0.00108 0.00061 0.00170
Cl20 -0.00144 0.00298 -0.00516
Cl21 -0.00043 0.00048 0.00093
Cl22 0.00094 -0.00083 0.00213
Cl23 0.00545 -0.00542 -0.00950
Cl24 0.00040 -0.00039 0.00058
Cl25 -0.00158 0.00000 -0.00006
Cl26 -0.00209 -0.00103 -0.00193
Cl27 -0.00155 0.00075 0.00160
K1 -0.00005 0.00062 -0.00128
K2 -0.00003 -0.00093 -0.00149
K3 0.00064 -0.00030 -0.00097
K4 -0.00076 -0.00034 0.00059
Cs1 -0.00726 -0.00404 0.04516
Cs2 0.00111 0.00017 0.00054
Cs3 0.00023 -0.00031 -0.00076
Au1 -0.00403 -0.00147 -0.00151
Au2 0.00005 -0.00035 -0.00072
Hg1 -0.00005 0.00118 0.00116
Hg2 0.00044 0.00045 -0.00221
Hg3 -0.00080 0.00194 -0.00232
Hg4 -0.00021 -0.00183 -0.00238
Hg5 0.00084 0.00130 0.00136
Hg6 -0.00115 -0.00033 -0.00156
Hg7 -0.00034 -0.00165 0.00064
Hg8 -0.00206 -0.00180 -0.00227
Hg9 0.00238 -0.00018 0.00650

Cs2 moved by 0.01500 -0.00004 0.00002
Cl1 -0.00024 -0.00067 -0.00035
Cl2 0.00074 -0.00085 -0.00022
Cl3 -0.00048 0.00056 0.00024
Cl4 0.00064 0.00052 0.00086
Cl5 0.00160 -0.00009 0.00066
Cl6 -0.00088 0.00032 -0.00061
Cl7 -0.00086 -0.00062 -0.00177
Cl8 0.00437 -0.00409 -0.00627
Cl9 -0.00133 -0.00102 -0.00205
Cl10 0.00930 -0.00262 -0.00430
Cl11 0.00073 0.00050 -0.00027
Cl12 0.00408 -0.00011 0.00361
Cl13 0.00086 0.00009 0.00043
Cl14 0.00263 0.00097 0.00021
Cl15 0.00337 -0.00008 0.00077
Cl16 -0.00089 -0.00083 -0.00042
Cl17 -0.00142 0.00099 -0.00167
Cl18 -0.00086 -0.00055 -0.00156
Cl19 -0.00009 0.00064 -0.00019
Cl20 -0.00079 -0.00135 0.00023
Cl21 0.00129 -0.00041 0.00132
Cl22 0.00110 -0.00104 0.00136
Cl23 0.00162 -0.00177 0.00067
Cl24 0.00027 0.00005 0.00028
Cl25 -0.00231 -0.00006 -0.00074
Cl26 -0.00037 0.00100 -0.00155
Cl27 -0.00195 0.00061 0.00073
K1 0.00014 0.00064 -0.00025
K2 0.00078 -0.00068 -0.00103
K3 -0.00013 -0.00030 -0.00026
K4 -0.00059 -0.00079 -0.00012
Cs1 -0.00079 -0.00067 0.00050
Cs2 -0.02817 0.00999 0.00222
Cs3 -0.00024 -0.00007 0.00034
Au1 0.00012 0.00167 -0.00096
Au2 -0.00001 -0.00055 -0.00069
Hg1 0.00802 0.00225 0.00158
Hg2 0.00026 0.00000 -0.00003
Hg3 -0.00122 0.00269 0.00043
Hg4 -0.00133 -0.00163 0.00000
Hg5 0.00037 0.00170 0.00101
Hg6 0.00058 0.00142 0.00227
Hg7 -0.00127 -0.00119 0.00140
Hg8 0.00126 -0.00226 0.00175
Hg9 0.00214 -0.00232 0.00241

Cs2 moved by -0.01500 0.00004 -0.00002
Cl1 -0.00080 -0.00069 0.00041
Cl2 0.00023 -0.00116 0.00059
Cl3 -0.00052 0.00056 0.00016
Cl4 0.00088 0.00051 0.00188
Cl5 0.00148 -0.00010 0.00066
Cl6 0.00111 0.00136 -0.00085
Cl7 -0.00077 -0.00064 -0.00158
Cl8 -0.00803 0.00337 0.00321
Cl9 -0.00139 -0.00102 -0.00208
Cl10 -0.00503 0.00529 0.00620
Cl11 0.00071 0.00050 -0.00019
Cl12 -0.00463 0.00063 -0.00298
Cl13 0.00209 -0.00003 0.00074
Cl14 0.00353 0.00120 0.00052
Cl15 0.00107 -0.00030 0.00049
Cl16 -0.00281 0.00012 0.00055
Cl17 -0.00120 0.00084 -0.00091
Cl18 -0.00138 0.00025 -0.00135
Cl19 -0.00025 0.00053 -0.00014
Cl20 0.00190 0.00067 -0.00023
Cl21 -0.00186 -0.00022 -0.00085
Cl22 0.00061 -0.00020 0.00115
Cl23 0.00056 0.00208 0.00019
Cl24 0.00014 -0.00002 0.00030
Cl25 -0.00131 -0.00033 -0.00074
Cl26 -0.00330 0.00013 -0.00075
Cl27 -0.00155 0.00087 0.00109
K1 0.00004 0.00060 -0.00052
K2 -0.00055 -0.00104 -0.00020
K3 0.00067 -0.00035 0.00048
K4 -0.00151 -0.00103 0.00068
Cs1 -0.00041 -0.00051 0.00148
Cs2 0.02961 -0.01063 -0.00242
Cs3 -0.00033 -0.00004 0.00002
Au1 -0.00216 -0.00119 0.00001
Au2 0.00011 -0.00055 -0.00073
Hg1 -0.00749 -0.00116 -0.00149
Hg2 0.00050 0.00011 -0.00039
Hg3 -0.00031 0.00082 -0.00102
Hg4 0.00098 -0.00099 -0.00159
Hg5 0.00137 -0.00047 -0.00146
Hg6 0.00087 0.00141 0.00205
Hg7 0.00167 -0.00037 -0.00106
Hg8 -0.00186 0.00080 0.00017
Hg9 -0.00067 0.00043 0.00049

Cs2 moved by -0.00064 0.01499 0.00002
Cl1 -0.00063 -0.00142 0.00052
Cl2 0.00025 -0.00211 0.00085
Cl3 -0.00053 0.00060 0.00035
Cl4 0.00081 0.00055 0.00144
Cl5 0.00149 -0.00024 0.00056
Cl6 -0.00038 -0.00013 -0.00068
Cl7 -0.00080 -0.00066 -0.00162
Cl8 -0.00392 0.00112 0.00050
Cl9 -0.00142 -0.00120 -0.00221
Cl10 -0.00052 0.00300 0.00319
Cl11 0.00076 0.00056 -0.00016
Cl12 -0.00064 0.00139 0.00021
Cl13 0.00144 0.00007 0.00067
Cl14 0.00294 0.00104 0.00024
Cl15 0.00262 0.00035 0.00106
Cl16 -0.00351 0.00248 0.00432
Cl17 -0.00129 0.00094 -0.00122
Cl18 -0.00039 0.00232 -0.00084
Cl19 0.00005 0.00096 -0.00068
Cl20 -0.00015 -0.00181 0.00016
Cl21 -0.00056 0.00125 0.00037
Cl22 -0.00109 0.00618 0.00904
Cl23 0.00057 0.00695 -0.00001
Cl24 0.00026 0.00005 -0.00007
Cl25 -0.00199 -0.00020 -0.00069
Cl26 -0.00111 0.00150 -0.00160
Cl27 -0.00184 0.00076 0.00078
K1 0.00010 0.00071 -0.00045
K2 0.00006 -0.00125 -0.00052
K3 0.00047 0.00142 -0.00022
K4 -0.00111 -0.00127 0.00047
Cs1 -0.00048 0.00142 0.00089
Cs2 0.01213 -0.02546 -0.01262
Cs3 -0.00029 0.00003 0.00021
Au1 -0.00028 0.00178 -0.00120
Au2 -0.00003 -0.00064 -0.00063
Hg1 -0.00136 -0.00144 -0.00135
Hg2 0.00051 0.00029 -0.00021
Hg3 0.00113 0.00184 0.00133
Hg4 -0.00067 -0.00168 -0.00145
Hg5 0.00266 0.00117 0.00081
Hg6 0.00074 0.00152 0.00221
Hg7 -0.00043 -0.00112 -0.00046
Hg8 -0.00245 -0.00061 -0.00101
Hg9 -0.00104 -0.00099 -0.00026

Cs2 moved by 0.00064 -0.01499 -0.00002
Cl1 -0.00041 0.00006 -0.00045
Cl2 0.00072 0.00010 -0.00049
Cl3 -0.00047 0.00052 0.00005
Cl4 0.00070 0.00048 0.00129
Cl5 0.00159 0.00005 0.00075
Cl6 0.00062 0.00180 -0.00078
Cl7 -0.00083 -0.00060 -0.00173
Cl8 0.00064 -0.00203 -0.00376
Cl9 -0.00129 -0.00084 -0.00192
Cl10 0.00434 -0.00014 -0.00105
Cl11 0.00068 0.00044 -0.00029
Cl12 0.00033 -0.00089 0.00064
Cl13 0.00151 0.00000 0.00049
Cl14 0.00322 0.00113 0.00048
Cl15 0.00182 -0.00074 0.00021
Cl16 -0.00015 -0.00328 -0.00439
Cl17 -0.00133 0.00089 -0.00136
Cl18 -0.00190 -0.00242 -0.00209
Cl19 -0.00038 0.00022 0.00034
Cl20 0.00125 0.00114 -0.00015
Cl21 -0.00015 -0.00187 -0.00002
Cl22 0.00277 -0.00718 -0.00617
Cl23 0.00176 -0.00705 0.00096
Cl24 0.00015 -0.00002 0.00066
Cl25 -0.00163 -0.00020 -0.00078
Cl26 -0.00255 -0.00036 -0.00072
Cl27 -0.00166 0.00072 0.00104
K1 0.00008 0.00054 -0.00032
K2 0.00017 -0.00046 -0.00073
K3 0.00005 -0.00208 0.00046
K4 -0.00099 -0.00055 0.00011
Cs1 -0.00069 -0.00259 0.00107
Cs2 -0.01085 0.02489 0.01206
Cs3 -0.00028 -0.00014 0.00015
Au1 -0.00175 -0.00131 0.00025
Au2 0.00014 -0.00046 -0.00078
Hg1 0.00189 0.00253 0.00144
Hg2 0.00025 -0.00018 -0.00019
Hg3 -0.00264 0.00167 -0.00190
Hg4 0.00034 -0.00093 -0.00014
Hg5 -0.00095 0.00007 -0.00125
Hg6 0.00072 0.00130 0.00211
Hg7 0.00082 -0.00045 0.00082
Hg8 0.00189 -0.00083 0.00295
Hg9 0.00248 -0.00094 0.00315

Cs2 moved by -0.00188 -0.00301 0.01457
Cl1 -0.00073 -0.00053 -0.00043
Cl2 0.00048 -0.00091 -0.00052
Cl3 -0.00020 0.00077 -0.00065
Cl4 0.00039 0.00046 0.00067
Cl5 0.00144 -0.00023 -0.00026
Cl6 0.00012 0.00082 0.00006
Cl7 -0.00097 -0.00079 -0.00241
Cl8 -0.00510 0.00176 0.00207
Cl9 -0.00146 -0.00120 -0.00280
Cl10 -0.00190 0.00361 0.00490
Cl11 0.00058 0.00037 -0.00105
Cl12 0.00218 0.00061 0.00403
Cl13 0.00153 0.00042 0.00077
Cl14 0.00262 0.00088 0.00025
Cl15 0.00107 -0.00025 -0.00028
Cl16 -0.00355 0.00321 0.00551
Cl17 -0.00178 0.00090 -0.00202
Cl18 -0.00117 -0.00054 -0.00040
Cl19 0.00041 0.00002 -0.00176
Cl20 0.00059 -0.00033 0.00073
Cl21 0.00019 0.00015 0.00227
Cl22 -0.00027 0.00595 0.00756
Cl23 0.00166 -0.00241 0.00166
Cl24 0.00034 -0.00004 -0.00048
Cl25 -0.00176 0.00020 -0.00045
Cl26 -0.00374 -0.00051 -0.00022
Cl27 -0.00211 0.00060 0.00034
K1 0.00028 0.00065 0.00053
K2 -0.00020 -0.00073 0.00009
K3 -0.00033 -0.00102 -0.00031
K4 -0.00137 -0.00070 0.00111
Cs1 -0.00111 -0.00119 0.00026
Cs2 0.00451 -0.00857 -0.02810
Cs3 -0.00011 -0.00003 0.00122
Au1 -0.00103 0.00049 0.00004
Au2 0.00006 -0.00090 -0.00071
Hg1 -0.00063 -0.00073 -0.00488
Hg2 0.00021 0.00051 0.00157
Hg3 0.00093 0.00253 0.00172
Hg4 0.00172 -0.00118 0.00197
Hg5 0.00311 0.00192 0.00048
Hg6 0.00050 0.00157 0.00390
Hg7 0.00230 -0.00099 0.00311
Hg8 0.00079 -0.00218 0.00040
Hg9 0.00155 -0.00242 0.00051

Cs2 moved by 0.00188 0.00301 -0.01457
Cl1 -0.00030 -0.00084 0.00048
Cl2 0.00047 -0.00110 0.00090
Cl3 -0.00081 0.00035 0.00105
Cl4 0.00112 0.00057 0.00206
Cl5 0.00164 0.00004 0.00158
Cl6 0.00014 0.00088 -0.00153
Cl7 -0.00066 -0.00047 -0.00095
Cl8 0.00176 -0.00262 -0.00534
Cl9 -0.00126 -0.00083 -0.00133
Cl10 0.00579 -0.00081 -0.00277
Cl11 0.00086 0.00063 0.00059
Cl12 -0.00262 -0.00011 -0.00329
Cl13 0.00141 -0.00037 0.00039
Cl14 0.00354 0.00128 0.00047
Cl15 0.00334 -0.00016 0.00162
Cl16 -0.00011 -0.00412 -0.00563
Cl17 -0.00084 0.00093 -0.00056
Cl18 -0.00106 0.00023 -0.00252
Cl19 -0.00074 0.00114 0.00142
Cl20 0.00051 -0.00035 -0.00073
Cl21 -0.00082 -0.00076 -0.00184
Cl22 0.00198 -0.00691 -0.00482
Cl23 0.00054 0.00270 -0.00081
Cl24 0.00007 0.00007 0.00107
Cl25 -0.00185 -0.00059 -0.00102
Cl26 0.00015 0.00172 -0.00227
Cl27 -0.00139 0.00089 0.00148
K1 -0.00010 0.00060 -0.00131
K2 0.00042 -0.00098 -0.00134
K3 0.00086 0.00036 0.00053
K4 -0.00072 -0.00112 -0.00054
Cs1 -0.00008 0.00003 0.00173
Cs2 -0.00317 0.00780 0.02796
Cs3 -0.00046 -0.00008 -0.00086
Au1 -0.00101 -0.00002 -0.00099
Au2 0.00004 -0.00020 -0.00070
Hg1 0.00116 0.00182 0.00498
Hg2 0.00055 -0.00040 -0.00198
Hg3 -0.00244 0.00099 -0.00230
Hg4 -0.00203 -0.00144 -0.00354
Hg5 -0.00141 -0.00069 -0.00091
Hg6 0.00096 0.00126 0.00042
Hg7 -0.00195 -0.00057 -0.00278
Hg8 -0.00138 0.00073 0.00148
Hg9 -0.00008 0.00051 0.00243

Cs3 moved by 0.01500 -0.00004 0.00002
Cl1 0.00405 -0.00099 0.00331
Cl2 0.00072 -0.00086 -0.00020
Cl3 -0.00200 -0.00039 0.00038
Cl4 0.00112 0.00029 0.00131
Cl5 0.00097 0.00005 0.00069
Cl6 0.00020 0.00088 -0.00075
Cl7 -0.00026 -0.00220 -0.00156
Cl8 -0.00163 -0.00046 -0.00169
Cl9 0.00470 -0.00446 -0.00604
Cl10 0.00193 0.00143 0.00105
Cl11 0.00500 -0.00296 -0.00390
Cl12 0.00014 0.00026 0.00005
Cl13 0.00292 0.00066 0.00000
Cl14 0.00431 0.00025 -0.00062
Cl15 0.00188 -0.00038 0.00038
Cl16 -0.00222 -0.00051 -0.00018
Cl17 -0.00075 0.00077 -0.00092
Cl18 -0.00125 -0.00017 -0.00199
Cl19 0.00266 0.00027 0.00176
Cl20 0.00059 -0.00034 0.00002
Cl21 -0.00023 -0.00027 0.00012
Cl22 0.00072 -0.00053 0.00087
Cl23 0.00104 0.00019 0.00034
Cl24 -0.00039 -0.00013 0.00034
Cl25 -0.00174 -0.00018 -0.00072
Cl26 -0.00243 0.00065 -0.00123
Cl27 -0.00055 0.00090 0.00087
K1 -0.00039 0.00073 -0.00082
K2 0.00016 -0.00100 -0.00132
K3 0.00032 -0.00031 0.00025
K4 -0.00125 -0.00093 -0.00014
Cs1 -0.00011 -0.00052 0.00055
Cs2 0.00072 -0.00035 0.00002
Cs3 -0.02747 0.00846 0.00007
Au1 -0.00108 0.00023 -0.00046
Au2 0.00142 0.00076 -0.00106
Hg1 0.00011 0.00055 0.00020
Hg2 0.00210 -0.00149 0.00064
Hg3 -0.00193 0.00134 0.00071
Hg4 -0.00060 0.00001 0.00016
Hg5 0.00003 0.00181 0.00117
Hg6 0.00816 0.00339 0.00346
Hg7 0.00154 -0.00223 0.00101
Hg8 -0.00045 -0.00077 0.00116
Hg9 -0.00078 -0.00145 0.00273

Cs3 moved by -0.01500 0.00004 -0.00002
Cl1 -0.00487 -0.00039 -0.00305
Cl2 0.00024 -0.00116 0.00057
Cl3 0.00099 0.00151 0.00002
Cl4 0.00041 0.00073 0.00143
Cl5 0.00211 -0.00025 0.00063
Cl6 0.00007 0.00082 -0.00071
Cl7 -0.00139 0.00097 -0.00180
Cl8 -0.00162 -0.00044 -0.00159
Cl9 -0.00786 0.00259 0.00210
Cl10 0.00187 0.00141 0.00109
Cl11 -0.00326 0.00380 0.00328
Cl12 -0.00046 0.00024 0.00078
Cl13 0.00004 -0.00060 0.00118
Cl14 0.00186 0.00190 0.00132
Cl15 0.00256 0.00000 0.00088
Cl16 -0.00146 -0.00021 0.00027
Cl17 -0.00188 0.00111 -0.00161
Cl18 -0.00097 -0.00015 -0.00092
Cl19 -0.00317 0.00092 -0.00224
Cl20 0.00050 -0.00034 -0.00001
Cl21 -0.00048 -0.00034 0.00024
Cl22 0.00097 -0.00067 0.00170
Cl23 0.00113 0.00013 0.00051
Cl24 0.00085 0.00021 0.00024
Cl25 -0.00188 -0.00021 -0.00075
Cl26 -0.00123 0.00048 -0.00106
Cl27 -0.00296 0.00059 0.00094
K1 0.00056 0.00052 0.00004
K2 0.00006 -0.00071 0.00007
K3 0.00021 -0.00035 -0.00003
K4 -0.00084 -0.00089 0.00071
Cs1 -0.00108 -0.00065 0.00144
Cs2 0.00064 -0.00034 -0.00035
Cs3 0.02694 -0.00865 0.00020
Au1 -0.00096 0.00024 -0.00049
Au2 -0.00131 -0.00187 -0.00035
Hg1 0.00042 0.00054 -0.00010
Hg2 -0.00133 0.00162 -0.00106
Hg3 0.00043 0.00216 -0.00129
Hg4 0.00029 -0.00264 -0.00175
Hg5 0.00165 -0.00058 -0.00160
Hg6 -0.00670 -0.00058 0.00085
Hg7 -0.00117 0.00065 -0.00066
Hg8 -0.00014 -0.00068 0.00075
Hg9 0.00222 -0.00047 0.00018

Cs3 moved by -0.00064 0.01499 0.00002
Cl1 -0.00115 0.00044 -0.00026
Cl2 0.00027 -0.00207 0.00078
Cl3 -0.00128 -0.00104 0.00030
Cl4 0.00178 0.00257 0.00186
Cl5 0.00136 -0.00010 0.00077
Cl6 0.00018 0.00088 -0.00105
Cl7 -0.00119 0.00512 -0.00164
Cl8 -0.00159 -0.00040 -0.00161
Cl9 -0.00343 0.00060 -0.00031
Cl10 0.00182 0.00120 0.00089
Cl11 -0.00118 0.00249 0.00185
Cl12 -0.00028 -0.00058 0.00088
Cl13 0.00245 0.00124 -0.00010
Cl14 0.00105 0.00413 0.00460
Cl15 0.00222 -0.00015 0.00060
Cl16 -0.00200 -0.00038 -0.00011
Cl17 -0.00299 0.00710 0.00498
Cl18 -0.00102 -0.00013 -0.00136
Cl19 -0.00051 0.00227 -0.00001
Cl20 0.00050 -0.00030 0.00014
Cl21 -0.00018 -0.00004 -0.00033
Cl22 0.00089 -0.00058 0.00135
Cl23 0.00111 0.00012 0.00048
Cl24 0.00002 -0.00068 0.00025
Cl25 -0.00183 -0.00037 -0.00081
Cl26 -0.00194 0.00056 -0.00110
Cl27 -0.00126 0.00148 0.00115
K1 0.00037 0.00265 -0.00090
K2 -0.00007 -0.00122 -0.00014
K3 0.00027 -0.00023 0.00001
K4 -0.00082 0.00087 0.00014
Cs1 -0.00069 -0.00099 0.00118
Cs2 0.00066 -0.00027 -0.00013
Cs3 0.00940 -0.02401 -0.01030
Au1 -0.00109 0.00017 -0.00040
Au2 0.00099 0.00106 -0.00132
Hg1 0.00035 0.00071 0.00009
Hg2 -0.00163 -0.00010 -0.00213
Hg3 -0.00139 0.00149 -0.00092
Hg4 0.00181 -0.00157 0.00051
Hg5 0.00280 0.00119 0.00109
Hg6 -0.00087 -0.00076 0.00074
Hg7 -0.00169 -0.00067 -0.00133
Hg8 -0.00017 -0.00047 0.00093
Hg9 -0.00006 -0.00124 0.00068

Cs3 moved by 0.00064 -0.01499 -0.00002
Cl1 0.00010 -0.00180 0.00031
Cl2 0.00068 0.00005 -0.00040
Cl3 0.00027 0.00215 0.00010
Cl4 -0.00021 -0.00175 0.00090
Cl5 0.00172 -0.00009 0.00055
Cl6 0.00009 0.00082 -0.00041
Cl7 -0.00058 -0.00603 -0.00177
Cl8 -0.00166 -0.00050 -0.00167
Cl9 0.00069 -0.00264 -0.00382
Cl10 0.00198 0.00164 0.00125
Cl11 0.00267 -0.00150 -0.00233
Cl12 -0.00005 0.00107 -0.00005
Cl13 0.00050 -0.00119 0.00131
Cl14 0.00507 -0.00188 -0.00371
Cl15 0.00222 -0.00023 0.00066
Cl16 -0.00168 -0.00034 0.00021
Cl17 0.00038 -0.00546 -0.00785
Cl18 -0.00121 -0.00019 -0.00155
Cl19 0.00020 -0.00110 -0.00032
Cl20 0.00060 -0.00038 -0.00014
Cl21 -0.00052 -0.00057 0.00069
Cl22 0.00080 -0.00061 0.00121
Cl23 0.00106 0.00020 0.00037
Cl24 0.00043 0.00077 0.00033
Cl25 -0.00179 -0.00002 -0.00066
Cl26 -0.00173 0.00056 -0.00119
Cl27 -0.00224 0.00002 0.00065
K1 -0.00018 -0.00139 0.00011
K2 0.00029 -0.00050 -0.00110
K3 0.00025 -0.00042 0.00022
K4 -0.00129 -0.00269 0.00045
Cs1 -0.00050 -0.00018 0.00080
Cs2 0.00069 -0.00043 -0.00020
Cs3 -0.00993 0.02383 0.01081
Au1 -0.00095 0.00030 -0.00054
Au2 -0.00089 -0.00216 -0.00009
Hg1 0.00018 0.00038 0.00001
Hg2 0.00237 0.00020 0.00169
Hg3 -0.00012 0.00201 0.00034
Hg4 -0.00214 -0.00104 -0.00210
Hg5 -0.00109 0.00003 -0.00152
Hg6 0.00232 0.00359 0.00358
Hg7 0.00209 -0.00088 0.00171
Hg8 -0.00041 -0.00097 0.00097
Hg9 0.00152 -0.00067 0.00222

Cs3 moved by -0.00188 -0.00301 0.01457
Cl1 0.00218 -0.00036 0.00375
Cl2 0.00042 -0.00087 -0.00046
Cl3 -0.00038 0.00061 0.00085
Cl4 0.00059 0.00002 0.00243
Cl5 0.00160 0.00030 0.00100
Cl6 0.00028 0.00083 -0.00142
Cl7 -0.00051 -0.00218 -0.00053
Cl8 -0.00172 -0.00052 -0.00249
Cl9 -0.00422 0.00081 0.00104
Cl10 0.00183 0.00128 0.00030
Cl11 -0.00140 0.00239 0.00286
Cl12 -0.00037 0.00051 -0.00016
Cl13 -0.00071 -0.00165 0.00243
Cl14 0.00111 0.00463 0.00570
Cl15 0.00183 -0.00035 0.00009
Cl16 -0.00228 -0.00057 0.00003
Cl17 -0.00215 0.00614 0.00359
Cl18 -0.00145 -0.00025 -0.00221
Cl19 0.00103 0.00093 0.00271
Cl20 0.00086 -0.00015 -0.00083
Cl21 0.00011 -0.00082 -0.00132
Cl22 0.00029 -0.00061 0.00049
Cl23 0.00091 0.00003 -0.00034
Cl24 0.00003 -0.00004 0.00112
Cl25 -0.00193 -0.00037 -0.00166
Cl26 -0.00178 0.00092 -0.00084
Cl27 -0.00315 0.00049 0.00039
K1 -0.00052 -0.00030 -0.00091
K2 -0.00058 -0.00035 0.00059
K3 0.00043 -0.00030 0.00100
K4 -0.00160 -0.00159 -0.00045
Cs1 -0.00105 -0.00032 0.00194
Cs2 0.00083 -0.00033 0.00087
Cs3 0.00140 -0.00657 -0.02785
Au1 -0.00103 -0.00016 -0.00057
Au2 0.00000 -0.00037 -0.00022
Hg1 0.00008 0.00071 0.00186
Hg2 0.00141 -0.00134 -0.00103
Hg3 0.00125 0.00172 0.00248
Hg4 0.00147 -0.00046 0.00106
Hg5 0.00315 0.00207 0.00044
Hg6 0.00018 0.00011 -0.00234
Hg7 0.00114 -0.00227 -0.00075
Hg8 -0.00040 -0.00032 0.00274
Hg9 0.00283 -0.00108 0.00460

Cs3 moved by 0.00188 0.00301 -0.01457
Cl1 -0.00309 -0.00101 -0.00359
Cl2 0.00054 -0.00115 0.00082
Cl3 -0.00063 0.00050 -0.00045
Cl4 0.00094 0.00100 0.00032
Cl5 0.00148 -0.00049 0.00031
Cl6 -0.00001 0.00087 -0.00004
Cl7 -0.00114 0.00094 -0.00283
Cl8 -0.00153 -0.00037 -0.00079
Cl9 0.00145 -0.00282 -0.00517
Cl10 0.00197 0.00156 0.00184
Cl11 0.00290 -0.00143 -0.00332
Cl12 0.00004 -0.00001 0.00100
Cl13 0.00358 0.00159 -0.00102
Cl14 0.00501 -0.00228 -0.00478
Cl15 0.00261 -0.00004 0.00116
Cl16 -0.00140 -0.00016 0.00006
Cl17 -0.00048 -0.00450 -0.00630
Cl18 -0.00077 -0.00007 -0.00069
Cl19 -0.00146 0.00024 -0.00314
Cl20 0.00024 -0.00053 0.00084
Cl21 -0.00082 0.00022 0.00168
Cl22 0.00140 -0.00058 0.00207
Cl23 0.00126 0.00030 0.00118
Cl24 0.00038 0.00008 -0.00053
Cl25 -0.00169 -0.00002 0.00019
Cl26 -0.00188 0.00021 -0.00144
Cl27 -0.00031 0.00104 0.00131
K1 0.00070 0.00155 0.00015
K2 0.00081 -0.00138 -0.00184
K3 0.00010 -0.00035 -0.00078
K4 -0.00050 -0.00024 0.00101
Cs1 -0.00015 -0.00085 0.00004
Cs2 0.00052 -0.00037 -0.00120
Cs3 -0.00193 0.00655 0.02801
Au1 -0.00100 0.00063 -0.00037
Au2 0.00010 -0.00074 -0.00120
Hg1 0.00045 0.00037 -0.00177
Hg2 -0.00065 0.00146 0.00064
Hg3 -0.00279 0.00179 -0.00308
Hg4 -0.00181 -0.00217 -0.00265
Hg5 -0.00142 -0.00084 -0.00089
Hg6 0.00127 0.00272 0.00666
Hg7 -0.00076 0.00069 0.00108
Hg8 -0.00018 -0.00113 -0.00082
Hg9 -0.00134 -0.00083 -0.00167

Au1 moved by 0.01500 -0.00004 0.00002
Cl1 -0.00069 -0.00060 0.00035
Cl2 0.00018 -0.00100 0.00060
Cl3 -0.00055 0.00051 0.00019
Cl4 0.00088 0.00049 0.00152
Cl5 0.00142 -0.00003 0.00056
Cl6 0.06479 0.06909 -0.01221
Cl7 -0.00078 -0.00061 -0.00161
Cl8 -0.00076 -0.00145 -0.00180
Cl9 -0.00141 -0.00097 -0.00216
Cl10 0.00233 0.00078 0.00096
Cl11 0.00070 0.00047 -0.00020
Cl12 -0.00025 -0.00068 0.00120
Cl13 0.00067 -0.00065 -0.00105
Cl14 0.00362 0.00128 0.00063
Cl15 0.00179 -0.00033 0.00041
Cl16 -0.00229 -0.00037 0.00015
Cl17 -0.00118 0.00086 -0.00116
Cl18 0.00538 -0.00092 0.00027
Cl19 -0.00034 0.00048 0.00004
Cl20 0.06546 0.06677 -0.01453
Cl21 -0.00045 -0.00121 0.00076
Cl22 0.00042 -0.00056 0.00127
Cl23 0.00575 -0.00028 0.00179
Cl24 0.00012 -0.00001 0.00043
Cl25 -0.00413 -0.00081 -0.00342
Cl26 -0.00220 0.00044 -0.00127
Cl27 -0.00159 0.00077 0.00127
K1 -0.00002 0.00048 -0.00024
K2 -0.00010 -0.00043 -0.00060
K3 0.00265 -0.00103 0.00245
K4 -0.00112 -0.00067 0.00031
Cs1 0.00327 -0.00123 0.00443
Cs2 0.00182 0.00043 0.00013
Cs3 -0.00035 -0.00013 0.00014
Au1 -0.14363 -0.12946 0.02701
Au2 0.00011 -0.00050 -0.00072
Hg1 -0.00353 0.00552 0.00116
Hg2 0.00055 0.00002 -0.00033
Hg3 0.00008 0.00184 -0.00184
Hg4 0.00023 -0.00119 -0.00094
Hg5 0.00146 0.00060 -0.00223
Hg6 0.00089 0.00142 0.00206
Hg7 0.00053 -0.00070 -0.00012
Hg8 0.00121 -0.00388 -0.00210
Hg9 -0.00093 -0.00260 -0.00157

Au1 moved by -0.01500 0.00004 -0.00002
Cl1 -0.00035 -0.00077 -0.00027
Cl2 0.00079 -0.00101 -0.00024
Cl3 -0.00046 0.00061 0.00021
Cl4 0.00064 0.00054 0.00121
Cl5 0.00166 -0.00017 0.00076
Cl6 -0.06295 -0.06379 0.01012
Cl7 -0.00085 -0.00065 -0.00174
Cl8 -0.00248 0.00057 -0.00148
Cl9 -0.00131 -0.00107 -0.00197
Cl10 0.00147 0.00204 0.00118
Cl11 0.00073 0.00053 -0.00025
Cl12 -0.00008 0.00120 -0.00038
Cl13 0.00229 0.00072 0.00223
Cl14 0.00252 0.00088 0.00009
Cl15 0.00265 -0.00006 0.00085
Cl16 -0.00138 -0.00036 -0.00007
Cl17 -0.00144 0.00098 -0.00141
Cl18 -0.00746 0.00055 -0.00317
Cl19 0.00001 0.00069 -0.00037
Cl20 -0.06604 -0.07115 0.01539
Cl21 -0.00025 0.00059 -0.00039
Cl22 0.00127 -0.00063 0.00130
Cl23 -0.00367 0.00063 -0.00097
Cl24 0.00028 0.00004 0.00015
Cl25 0.00051 0.00040 0.00191
Cl26 -0.00146 0.00069 -0.00101
Cl27 -0.00191 0.00071 0.00055
K1 0.00020 0.00077 -0.00053
K2 0.00033 -0.00129 -0.00065
K3 -0.00205 0.00039 -0.00216
K4 -0.00098 -0.00116 0.00026
Cs1 -0.00458 0.00005 -0.00256
Cs2 -0.00047 -0.00113 -0.00046
Cs3 -0.00022 0.00002 0.00022
Au1 0.14182 0.13002 -0.02824
Au2 -0.00001 -0.00061 -0.00069
Hg1 0.00406 -0.00444 -0.00106
Hg2 0.00021 0.00009 -0.00008
Hg3 -0.00159 0.00166 0.00124
Hg4 -0.00057 -0.00143 -0.00066
Hg5 0.00025 0.00063 0.00182
Hg6 0.00057 0.00140 0.00226
Hg7 -0.00015 -0.00087 0.00046
Hg8 -0.00199 0.00262 0.00434
Hg9 0.00245 0.00055 0.00427

Au1 moved by -0.00064 0.01499 0.00002
Cl1 -0.00038 -0.00024 -0.00022
Cl2 0.00058 -0.00047 0.00000
Cl3 -0.00053 0.00051 0.00028
Cl4 0.00078 0.00050 0.00156
Cl5 0.00165 -0.00002 0.00088
Cl6 0.06543 0.10123 -0.01680
Cl7 -0.00075 -0.00058 -0.00146
Cl8 -0.00126 -0.00158 -0.00197
Cl9 -0.00129 -0.00091 -0.00194
Cl10 0.00234 0.00083 0.00091
Cl11 0.00074 0.00050 -0.00006
Cl12 0.00000 -0.00092 0.00043
Cl13 0.00384 0.00115 0.00323
Cl14 0.00347 0.00120 0.00097
Cl15 0.00195 -0.00028 0.00044
Cl16 -0.00263 -0.00048 0.00048
Cl17 -0.00125 0.00091 -0.00111
Cl18 -0.00563 0.00019 -0.00306
Cl19 -0.00046 0.00043 0.00035
Cl20 0.06482 0.09833 -0.02047
Cl21 -0.00024 -0.00126 0.00017
Cl22 -0.00015 -0.00075 0.00182
Cl23 -0.00290 0.00062 -0.00087
Cl24 0.00005 -0.00003 0.00066
Cl25 0.00167 0.00082 0.00435
Cl26 -0.00201 0.00044 -0.00121
Cl27 -0.00166 0.00070 0.00145
K1 0.00007 0.00054 -0.00068
K2 -0.00006 -0.00059 -0.00068
K3 0.00104 -0.00168 0.00138
K4 -0.00115 -0.00078 0.00010
Cs1 0.00027 -0.00183 0.00247
Cs2 0.00206 0.00122 0.00060
Cs3 -0.00029 -0.00012 -0.00024
Au1 -0.12506 -0.20587 0.02721
Au2 0.00011 -0.00043 -0.00071
Hg1 -0.00173 0.00586 0.00138
Hg2 0.00038 -0.00010 -0.00064
Hg3 0.00002 0.00215 -0.00264
Hg4 0.00016 -0.00124 -0.00104
Hg5 0.00181 0.00076 -0.00338
Hg6 0.00081 0.00133 0.00176
Hg7 0.00047 -0.00070 -0.00018
Hg8 -0.00415 0.00051 0.00263
Hg9 -0.00094 0.00011 0.00383

Au1 moved by 0.00064 -0.01499 -0.00002
Cl1 -0.00066 -0.00112 0.00028
Cl2 0.00038 -0.00154 0.00036
Cl3 -0.00048 0.00061 0.00012
Cl4 0.00074 0.00053 0.00118
Cl5 0.00142 -0.00017 0.00044
Cl6 -0.06042 -0.09463 0.01424
Cl7 -0.00088 -0.00068 -0.00190
Cl8 -0.00198 0.00068 -0.00128
Cl9 -0.00143 -0.00113 -0.00219
Cl10 0.00145 0.00201 0.00122
Cl11 0.00069 0.00050 -0.00040
Cl12 -0.00033 0.00145 0.00038
Cl13 -0.00091 -0.00109 -0.00211
Cl14 0.00268 0.00097 -0.00026
Cl15 0.00249 -0.00010 0.00081
Cl16 -0.00104 -0.00025 -0.00039
Cl17 -0.00137 0.00093 -0.00147
Cl18 0.00341 -0.00048 0.00017
Cl19 0.00013 0.00074 -0.00068
Cl20 -0.06852 -0.10374 0.02190
Cl21 -0.00047 0.00062 0.00020
Cl22 0.00184 -0.00044 0.00074
Cl23 0.00510 -0.00031 0.00171
Cl24 0.00036 0.00006 -0.00008
Cl25 -0.00530 -0.00124 -0.00578
Cl26 -0.00165 0.00069 -0.00107
Cl27 -0.00183 0.00078 0.00037
K1 0.00011 0.00071 -0.00009
K2 0.00028 -0.00113 -0.00057
K3 -0.00050 0.00104 -0.00114
K4 -0.00095 -0.00104 0.00047
Cs1 -0.00147 0.00065 -0.00050
Cs2 -0.00071 -0.00192 -0.00093
Cs3 -0.00028 0.00001 0.00060
Au1 0.12315 0.20618 -0.02854
Au2 -0.00001 -0.00067 -0.00070
Hg1 0.00226 -0.00477 -0.00128
Hg2 0.00038 0.00021 0.00023
Hg3 -0.00152 0.00135 0.00203
Hg4 -0.00049 -0.00138 -0.00055
Hg5 -0.00009 0.00048 0.00298
Hg6 0.00065 0.00149 0.00256
Hg7 -0.00010 -0.00088 0.00053
Hg8 0.00335 -0.00180 -0.00049
Hg9 0.00254 -0.00219 -0.00114

Au1 moved by -0.00188 -0.00301 0.01457
Cl1 -0.00031 -0.00076 -0.00019
Cl2 0.00074 -0.00103 -0.00009
Cl3 -0.00049 0.00058 0.00024
Cl4 0.00073 0.00054 0.00134
Cl5 0.00156 -0.00014 0.00066
Cl6 -0.03121 -0.04228 0.01984
Cl7 -0.00085 -0.00063 -0.00172
Cl8 -0.00196 0.00053 -0.00141
Cl9 -0.00134 -0.00106 -0.00204
Cl10 0.00169 0.00216 0.00122
Cl11 0.00072 0.00051 -0.00023
Cl12 -0.00009 -0.00028 0.00044
Cl13 0.00360 0.00136 0.00368
Cl14 0.00312 0.00104 0.00015
Cl15 0.00255 -0.00010 0.00086
Cl16 -0.00181 -0.00034 0.00000
Cl17 -0.00130 0.00092 -0.00133
Cl18 -0.00555 0.00024 -0.00288
Cl19 -0.00011 0.00067 -0.00023
Cl20 -0.03623 -0.05086 0.02360
Cl21 -0.00024 -0.00077 0.00008
Cl22 0.00068 -0.00056 0.00113
Cl23 -0.00226 0.00048 -0.00063
Cl24 0.00026 0.00004 0.00020
Cl25 0.00278 0.00201 0.00652
Cl26 -0.00160 0.00064 -0.00101
Cl27 -0.00166 0.00084 0.00068
K1 0.00015 0.00069 -0.00041
K2 0.00025 -0.00107 -0.00063
K3 0.00137 0.00060 0.00026
K4 -0.00099 -0.00117 0.00028
Cs1 0.00101 0.00025 0.00166
Cs2 -0.00023 -0.00150 -0.00005
Cs3 -0.00026 0.00004 0.00019
Au1 0.07026 0.08752 -0.05806
Au2 0.00001 -0.00058 -0.00069
Hg1 0.00203 -0.00269 -0.00029
Hg2 0.00034 0.00004 -0.00018
Hg3 -0.00096 0.00160 0.00008
Hg4 -0.00049 -0.00138 -0.00089
Hg5 0.00021 0.00025 0.00067
Hg6 0.00066 0.00142 0.00217
Hg7 0.00000 -0.00084 0.00015
Hg8 -0.00510 0.00265 0.00319
Hg9 0.00030 0.00039 0.00368

Au1 moved by 0.00188 0.00301 -0.01457
Cl1 -0.00072 -0.00061 0.00025
Cl2 0.00022 -0.00098 0.00046
Cl3 -0.00052 0.00054 0.00016
Cl4 0.00078 0.00049 0.00139
Cl5 0.00152 -0.00005 0.00065
Cl6 0.03220 0.04497 -0.02081
Cl7 -0.00079 -0.00063 -0.00164
Cl8 -0.00128 -0.00142 -0.00186
Cl9 -0.00138 -0.00098 -0.00209
Cl10 0.00210 0.00067 0.00091
Cl11 0.00071 0.00048 -0.00023
Cl12 -0.00023 0.00080 0.00038
Cl13 -0.00069 -0.00131 -0.00254
Cl14 0.00303 0.00114 0.00056
Cl15 0.00189 -0.00028 0.00040
Cl16 -0.00187 -0.00039 0.00009
Cl17 -0.00132 0.00091 -0.00124
Cl18 0.00333 -0.00057 -0.00001
Cl19 -0.00023 0.00050 -0.00011
Cl20 0.03635 0.04890 -0.02402
Cl21 -0.00046 0.00013 0.00030
Cl22 0.00101 -0.00063 0.00145
Cl23 0.00442 -0.00015 0.00146
Cl24 0.00015 -0.00001 0.00038
Cl25 -0.00630 -0.00235 -0.00791
Cl26 -0.00206 0.00049 -0.00127
Cl27 -0.00184 0.00065 0.00114
K1 0.00003 0.00056 -0.00036
K2 -0.00003 -0.00064 -0.00062
K3 -0.00080 -0.00125 -0.00003
K4 -0.00111 -0.00066 0.00029
Cs1 -0.00225 -0.00143 0.00031
Cs2 0.00158 0.00080 -0.00028
Cs3 -0.00031 -0.00015 0.00017
Au1 -0.07195 -0.08682 0.05696
Au2 0.00009 -0.00052 -0.00072
Hg1 -0.00150 0.00378 0.00039
Hg2 0.00042 0.00007 -0.00024
Hg3 -0.00056 0.00190 -0.00068
Hg4 0.00015 -0.00124 -0.00070
Hg5 0.00152 0.00098 -0.00110
Hg6 0.00079 0.00140 0.00215
Hg7 0.00038 -0.00073 0.00020
Hg8 0.00419 -0.00391 -0.00108
Hg9 0.00134 -0.00248 -0.00096

Au2 moved by 0.01500 -0.00004 0.00002
Cl1 -0.00054 -0.00172 0.00084
Cl2 0.00022 -0.00095 0.00058
Cl3 0.07135 0.07053 -0.01247
Cl4 0.00679 0.00010 0.00280
Cl5 -0.00048 -0.00066 -0.00193
Cl6 0.00005 0.00083 -0.00058
Cl7 0.00434 -0.00082 -0.00015
Cl8 -0.00163 -0.00047 -0.00160
Cl9 -0.00088 -0.00183 -0.00214
Cl10 0.00185 0.00149 0.00102
Cl11 0.00163 -0.00023 -0.00010
Cl12 -0.00032 0.00038 0.00068
Cl13 0.00103 -0.00014 0.00038
Cl14 0.00257 0.00105 0.00052
Cl15 0.00239 -0.00014 0.00094
Cl16 -0.00113 -0.00004 0.00039
Cl17 -0.00173 0.00095 -0.00121
Cl18 -0.00101 -0.00018 -0.00129
Cl19 -0.00041 -0.00014 0.00047
Cl20 0.00051 -0.00039 -0.00001
Cl21 -0.00052 -0.00036 0.00038
Cl22 0.00097 -0.00064 0.00141
Cl23 0.00112 0.00018 0.00048
Cl24 0.06579 0.06428 -0.00796
Cl25 -0.00194 -0.00012 -0.00084
Cl26 -0.00297 0.00004 -0.00291
Cl27 -0.00220 0.00060 0.00066
K1 0.00284 -0.00017 0.00216
K2 0.00009 -0.00069 -0.00068
K3 0.00015 -0.00049 0.00027
K4 0.00103 -0.00153 0.00217
Cs1 -0.00069 -0.00028 0.00105
Cs2 0.00061 -0.00044 -0.00018
Cs3 0.00108 0.00094 0.00051
Au1 -0.00096 0.00029 -0.00049
Au2 -0.15090 -0.12786 0.02598
Hg1 0.00041 0.00053 -0.00005
Hg2 0.00209 -0.00424 -0.00496
Hg3 -0.00032 0.00187 -0.00049
Hg4 0.00050 -0.00122 -0.00232
Hg5 0.00171 0.00061 -0.00291
Hg6 -0.00300 0.00613 0.00295
Hg7 -0.00054 -0.00349 -0.00337
Hg8 -0.00010 -0.00076 0.00083
Hg9 0.00116 -0.00082 0.00118

Au2 moved by -0.01500 0.00004 -0.00002
Cl1 -0.00049 0.00034 -0.00078
Cl2 0.00074 -0.00107 -0.00021
Cl3 -0.07022 -0.06544 0.01208
Cl4 -0.00539 0.00098 -0.00006
Cl5 0.00356 0.00048 0.00328
Cl6 0.00022 0.00087 -0.00089
Cl7 -0.00586 -0.00047 -0.00318
Cl8 -0.00161 -0.00042 -0.00168
Cl9 -0.00183 -0.00019 -0.00198
Cl10 0.00195 0.00135 0.00113
Cl11 -0.00020 0.00121 -0.00036
Cl12 0.00000 0.00012 0.00014
Cl13 0.00192 0.00020 0.00078
Cl14 0.00358 0.00112 0.00020
Cl15 0.00205 -0.00024 0.00032
Cl16 -0.00253 -0.00068 -0.00029
Cl17 -0.00089 0.00089 -0.00138
Cl18 -0.00121 -0.00014 -0.00162
Cl19 0.00007 0.00132 -0.00081
Cl20 0.00059 -0.00029 0.00002
Cl21 -0.00018 -0.00025 -0.00002
Cl22 0.00072 -0.00055 0.00115
Cl23 0.00105 0.00015 0.00037
Cl24 -0.06744 -0.06813 0.00908
Cl25 -0.00168 -0.00027 -0.00063
Cl26 -0.00072 0.00107 0.00060
Cl27 -0.00130 0.00088 0.00115
K1 -0.00275 0.00140 -0.00301
K2 0.00014 -0.00103 -0.00056
K3 0.00038 -0.00016 -0.00005
K4 -0.00308 -0.00028 -0.00156
Cs1 -0.00050 -0.00089 0.00093
Cs2 0.00074 -0.00026 -0.00014
Cs3 -0.00165 -0.00105 -0.00015
Au1 -0.00108 0.00018 -0.00046
Au2 0.15085 0.12669 -0.02702
Hg1 0.00012 0.00055 0.00015
Hg2 -0.00113 0.00412 0.00419
Hg3 -0.00119 0.00164 -0.00009
Hg4 -0.00083 -0.00140 0.00075
Hg5 -0.00001 0.00060 0.00244
Hg6 0.00446 -0.00331 0.00137
Hg7 0.00083 0.00212 0.00399
Hg8 -0.00048 -0.00068 0.00108
Hg9 0.00030 -0.00108 0.00173

Au2 moved by -0.00064 0.01499 0.00002
Cl1 -0.00031 -0.00196 0.00001
Cl2 0.00056 -0.00050 0.00004
Cl3 0.06756 0.09479 -0.01735
Cl4 -0.00368 0.00086 -0.00003
Cl5 0.00497 0.00126 0.00540
Cl6 0.00000 0.00080 -0.00040
Cl7 -0.00481 -0.00017 -0.00288
Cl8 -0.00161 -0.00045 -0.00147
Cl9 -0.00116 -0.00153 -0.00249
Cl10 0.00200 0.00154 0.00124
Cl11 0.00108 -0.00016 -0.00055
Cl12 0.00005 0.00077 0.00011
Cl13 0.00122 -0.00012 0.00042
Cl14 0.00226 0.00096 0.00074
Cl15 0.00230 -0.00022 0.00107
Cl16 -0.00148 -0.00016 0.00062
Cl17 -0.00211 0.00073 -0.00069
Cl18 -0.00110 -0.00017 -0.00130
Cl19 -0.00008 -0.00039 -0.00025
Cl20 0.00052 -0.00039 0.00009
Cl21 -0.00059 -0.00038 0.00063
Cl22 0.00091 -0.00059 0.00144
Cl23 0.00114 0.00020 0.00062
Cl24 0.06064 0.08960 -0.01056
Cl25 -0.00173 -0.00010 -0.00057
Cl26 0.00152 0.00198 0.00226
Cl27 -0.00199 0.00063 0.00073
K1 0.00087 -0.00084 0.00093
K2 0.00006 -0.00071 -0.00087
K3 0.00025 -0.00040 -0.00013
K4 -0.00018 -0.00209 0.00181
Cs1 -0.00070 -0.00037 0.00081
Cs2 0.00068 -0.00044 -0.00054
Cs3 0.00098 0.00157 0.00087
Au1 -0.00097 0.00035 -0.00047
Au2 -0.12120 -0.19433 0.01646
Hg1 0.00027 0.00043 -0.00032
Hg2 -0.00419 0.00161 0.00235
Hg3 -0.00044 0.00180 -0.00055
Hg4 0.00038 -0.00083 -0.00286
Hg5 0.00201 0.00082 -0.00360
Hg6 -0.00078 0.00640 0.00334
Hg7 -0.00388 0.00193 0.00413
Hg8 -0.00027 -0.00086 0.00056
Hg9 0.00105 -0.00087 0.00118

Au2 moved by 0.00064 -0.01499 -0.00002
Cl1 -0.00073 0.00057 0.00007
Cl2 0.00040 -0.00152 0.00034
Cl3 -0.06396 -0.08955 0.01665
Cl4 0.00520 0.00015 0.00275
Cl5 -0.00190 -0.00144 -0.00414
Cl6 0.00027 0.00090 -0.00106
Cl7 0.00316 -0.00107 -0.00047
Cl8 -0.00164 -0.00044 -0.00181
Cl9 -0.00153 -0.00052 -0.00162
Cl10 0.00181 0.00130 0.00091
Cl11 0.00034 0.00118 0.00007
Cl12 -0.00037 -0.00027 0.00072
Cl13 0.00173 0.00018 0.00074
Cl14 0.00388 0.00121 -0.00002
Cl15 0.00214 -0.00017 0.00018
Cl16 -0.00219 -0.00057 -0.00051
Cl17 -0.00050 0.00110 -0.00188
Cl18 -0.00112 -0.00015 -0.00161
Cl19 -0.00025 0.00159 -0.00010
Cl20 0.00057 -0.00029 -0.00008
Cl21 -0.00012 -0.00023 -0.00027
Cl22 0.00079 -0.00060 0.00112
Cl23 0.00103 0.00013 0.00023
Cl24 -0.06485 -0.09384 0.01191
Cl25 -0.00189 -0.00029 -0.00090
Cl26 -0.00516 -0.00085 -0.00449
Cl27 -0.00152 0.00085 0.00109
K1 -0.00070 0.00208 -0.00171
K2 0.00016 -0.00101 -0.00038
K3 0.00028 -0.00025 0.00035
K4 -0.00191 0.00028 -0.00123
Cs1 -0.00049 -0.00080 0.00117
Cs2 0.00067 -0.00026 0.00021
Cs3 -0.00154 -0.00168 -0.00051
Au1 -0.00107 0.00012 -0.00047
Au2 0.12127 0.19331 -0.01757
Hg1 0.00025 0.00066 0.00041
Hg2 0.00519 -0.00165 -0.00301
Hg3 -0.00107 0.00170 -0.00002
Hg4 -0.00071 -0.00179 0.00129
Hg5 -0.00029 0.00040 0.00312
Hg6 0.00225 -0.00358 0.00099
Hg7 0.00404 -0.00327 -0.00349
Hg8 -0.00031 -0.00058 0.00134
Hg9 0.00042 -0.00104 0.00172

Au2 moved by -0.00188 -0.00301 0.01457
Cl1 -0.00039 -0.00131 0.00011
Cl2 0.00075 -0.00103 -0.00012
Cl3 -0.03421 -0.04268 0.02135
Cl4 -0.00319 0.00077 0.00015
Cl5 0.00544 0.00203 0.00664
Cl6 0.00020 0.00088 -0.00085
Cl7 -0.00404 -0.00056 -0.00277
Cl8 -0.00163 -0.00044 -0.00168
Cl9 -0.00147 -0.00022 -0.00177
Cl10 0.00190 0.00136 0.00106
Cl11 0.00047 0.00116 -0.00005
Cl12 0.00007 0.00010 0.00019
Cl13 0.00179 0.00016 0.00080
Cl14 0.00301 0.00110 0.00036
Cl15 0.00227 -0.00012 0.00038
Cl16 -0.00150 -0.00051 0.00012
Cl17 -0.00144 0.00094 -0.00137
Cl18 -0.00111 -0.00015 -0.00149
Cl19 0.00003 0.00002 -0.00029
Cl20 0.00055 -0.00032 0.00002
Cl21 -0.00029 -0.00025 0.00008
Cl22 0.00086 -0.00061 0.00122
Cl23 0.00104 0.00016 0.00035
Cl24 -0.03010 -0.03910 0.01837
Cl25 -0.00180 -0.00024 -0.00076
Cl26 0.00101 0.00211 0.00262
Cl27 -0.00144 0.00083 0.00113
K1 0.00134 0.00161 -0.00024
K2 0.00019 -0.00097 -0.00054
K3 0.00032 -0.00027 0.00014
K4 -0.00042 0.00003 0.00001
Cs1 -0.00047 -0.00086 0.00100
Cs2 0.00070 -0.00025 -0.00007
Cs3 -0.00106 -0.00113 0.00031
Au1 -0.00105 0.00020 -0.00046
Au2 0.07041 0.07309 -0.05484
Hg1 0.00021 0.00057 0.00012
Hg2 -0.00472 0.00408 0.00312
Hg3 -0.00108 0.00173 -0.00030
Hg4 -0.00037 -0.00144 -0.00047
Hg5 -0.00017 0.00005 0.00053
Hg6 0.00200 -0.00138 0.00174
Hg7 -0.00269 0.00257 0.00368
Hg8 -0.00034 -0.00074 0.00106
Hg9 0.00044 -0.00099 0.00142

Au2 moved by 0.00188 0.00301 -0.01457
Cl1 -0.00064 -0.00008 -0.00003
Cl2 0.00021 -0.00099 0.00049
Cl3 0.03405 0.04481 -0.02052
Cl4 0.00471 0.00027 0.00257
Cl5 -0.00245 -0.00227 -0.00537
Cl6 0.00007 0.00082 -0.00062
Cl7 0.00242 -0.00071 -0.00057
Cl8 -0.00162 -0.00045 -0.00160
Cl9 -0.00124 -0.00180 -0.00235
Cl10 0.00190 0.00148 0.00108
Cl11 0.00095 -0.00017 -0.00041
Cl12 -0.00039 0.00039 0.00065
Cl13 0.00116 -0.00010 0.00036
Cl14 0.00315 0.00107 0.00037
Cl15 0.00217 -0.00027 0.00087
Cl16 -0.00216 -0.00023 0.00001
Cl17 -0.00118 0.00089 -0.00122
Cl18 -0.00112 -0.00017 -0.00142
Cl19 -0.00036 0.00118 -0.00007
Cl20 0.00054 -0.00036 -0.00002
Cl21 -0.00041 -0.00036 0.00027
Cl22 0.00083 -0.00059 0.00134
Cl23 0.00113 0.00016 0.00049
Cl24 0.02989 0.03841 -0.01830
Cl25 -0.00181 -0.00015 -0.00071
Cl26 -0.00463 -0.00097 -0.00489
Cl27 -0.00206 0.00066 0.00069
K1 -0.00120 -0.00037 -0.00054
K2 0.00004 -0.00075 -0.00070
K3 0.00021 -0.00038 0.00008
K4 -0.00164 -0.00184 0.00055
Cs1 -0.00071 -0.00032 0.00098
Cs2 0.00065 -0.00045 -0.00025
Cs3 0.00050 0.00102 0.00005
Au1 -0.00098 0.00027 -0.00049
Au2 -0.07058 -0.07445 0.05352
Hg1 0.00032 0.00052 -0.00002
Hg2 0.00581 -0.00418 -0.00374
Hg3 -0.00044 0.00178 -0.00027
Hg4 0.00004 -0.00117 -0.00109
Hg5 0.00185 0.00116 -0.00098
Hg6 -0.00053 0.00420 0.00258
Hg7 0.00283 -0.00389 -0.00312
Hg8 -0.00025 -0.00071 0.00085
Hg9 0.00102 -0.00092 0.00149

Hg1 moved by 0.01500 -0.00004 0.00002
Cl1 -0.00088 -0.00111 0.00056
Cl2 0.00005 -0.00139 0.00078
Cl3 -0.00072 0.00053 0.00023
Cl4 0.00149 0.00052 0.00296
Cl5 0.00127 -0.00017 0.00050
Cl6 0.00358 0.00192 -0.00096
Cl7 -0.00076 -0.00067 -0.00163
Cl8 0.08226 0.04998 0.06898
Cl9 -0.00153 -0.00111 -0.00219
Cl10 0.08340 0.04773 0.06672
Cl11 0.00061 0.00045 -0.00027
Cl12 0.00103 -0.00052 -0.00034
Cl13 0.00302 0.00008 0.00079
Cl14 0.00497 0.00118 0.00051
Cl15 0.00042 -0.00030 0.00011
Cl16 -0.00399 -0.00019 0.00002
Cl17 -0.00068 0.00069 -0.00016
Cl18 -0.00207 -0.00102 -0.00112
Cl19 -0.00037 0.00072 -0.00008
Cl20 0.00370 0.00185 -0.00009
Cl21 0.00002 -0.00111 0.00160
Cl22 -0.00074 -0.00018 0.00073
Cl23 -0.00014 -0.00078 0.00067
Cl24 0.00014 0.00004 0.00025
Cl25 -0.00055 -0.00034 -0.00064
Cl26 -0.00419 0.00024 -0.00172
Cl27 -0.00095 0.00094 0.00121
K1 -0.00005 0.00063 -0.00063
K2 -0.00176 -0.00202 0.00155
K3 0.00119 0.00048 0.00072
K4 -0.00225 -0.00187 0.00269
Cs1 0.00020 0.00069 0.00167
Cs2 0.00843 -0.00164 -0.00036
Cs3 -0.00044 0.00003 -0.00001
Au1 -0.00483 -0.00194 0.00041
Au2 0.00020 -0.00054 -0.00075
Hg1 -0.17541 -0.09834 -0.13421
Hg2 0.00088 0.00009 -0.00045
Hg3 0.00018 0.00004 -0.00118
Hg4 0.00209 -0.00050 -0.00285
Hg5 0.00174 -0.00143 -0.00207
Hg6 0.00122 0.00155 0.00203
Hg7 0.00325 0.00047 -0.00299
Hg8 -0.00189 0.00320 -0.00050
Hg9 -0.00114 0.00311 -0.00049

Hg1 moved by -0.01500 0.00004 -0.00002
Cl1 -0.00016 -0.00026 -0.00050
Cl2 0.00091 -0.00062 -0.00041
Cl3 -0.00029 0.00059 0.00017
Cl4 0.00003 0.00051 -0.00021
Cl5 0.00181 -0.00002 0.00082
Cl6 -0.00329 -0.00026 -0.00053
Cl7 -0.00087 -0.00059 -0.00173
Cl8 -0.08288 -0.04821 -0.06845
Cl9 -0.00118 -0.00092 -0.00194
Cl10 -0.08247 -0.04760 -0.06844
Cl11 0.00083 0.00055 -0.00018
Cl12 -0.00127 0.00099 0.00096
Cl13 -0.00006 -0.00002 0.00037
Cl14 0.00118 0.00099 0.00022
Cl15 0.00403 -0.00008 0.00115
Cl16 0.00027 -0.00054 0.00008
Cl17 -0.00194 0.00115 -0.00243
Cl18 -0.00016 0.00070 -0.00180
Cl19 0.00003 0.00045 -0.00025
Cl20 -0.00261 -0.00254 0.00011
Cl21 -0.00077 0.00053 -0.00113
Cl22 0.00247 -0.00102 0.00184
Cl23 0.00231 0.00112 0.00018
Cl24 0.00026 -0.00001 0.00033
Cl25 -0.00308 -0.00004 -0.00084
Cl26 0.00051 0.00089 -0.00056
Cl27 -0.00255 0.00054 0.00061
K1 0.00023 0.00061 -0.00014
K2 0.00200 0.00032 -0.00283
K3 -0.00067 -0.00115 -0.00049
K4 0.00014 0.00003 -0.00209
Cs1 -0.00139 -0.00185 0.00030
Cs2 -0.00707 0.00095 0.00003
Cs3 -0.00013 -0.00013 0.00037
Au1 0.00279 0.00240 -0.00136
Au2 -0.00010 -0.00057 -0.00067
Hg1 0.17611 0.09953 0.13450
Hg2 -0.00013 0.00002 0.00003
Hg3 -0.00171 0.00348 0.00060
Hg4 -0.00243 -0.00213 0.00128
Hg5 -0.00001 0.00264 0.00161
Hg6 0.00024 0.00128 0.00229
Hg7 -0.00285 -0.00203 0.00331
Hg8 0.00131 -0.00467 0.00241
Hg9 0.00259 -0.00499 0.00340

Hg1 moved by -0.00064 0.01499 0.00002
Cl1 -0.00087 -0.00102 0.00043
Cl2 0.00022 -0.00141 0.00048
Cl3 -0.00049 0.00067 0.00006
Cl4 0.00077 0.00056 0.00133
Cl5 0.00144 -0.00022 0.00046
Cl6 -0.00246 -0.00134 -0.00071
Cl7 -0.00087 -0.00073 -0.00189
Cl8 0.04431 0.03573 0.03916
Cl9 -0.00144 -0.00119 -0.00220
Cl10 0.04785 0.03740 0.04059
Cl11 0.00064 0.00048 -0.00047
Cl12 -0.00039 0.00160 0.00051
Cl13 0.00121 -0.00024 0.00128
Cl14 0.00324 0.00077 -0.00030
Cl15 0.00175 0.00005 0.00041
Cl16 -0.00244 -0.00025 -0.00016
Cl17 -0.00131 0.00094 -0.00136
Cl18 -0.00096 -0.00124 -0.00130
Cl19 0.00003 0.00058 -0.00062
Cl20 -0.00221 -0.00361 0.00011
Cl21 -0.00054 0.00124 0.00042
Cl22 0.00030 -0.00048 0.00077
Cl23 0.00140 -0.00057 0.00093
Cl24 0.00031 0.00002 -0.00004
Cl25 -0.00222 -0.00055 -0.00033
Cl26 -0.00235 0.00079 -0.00142
Cl27 -0.00157 0.00069 0.00053
K1 0.00014 0.00072 -0.00030
K2 -0.00051 -0.00203 0.00056
K3 -0.00007 0.00055 -0.00055
K4 -0.00145 -0.00168 0.00160
Cs1 -0.00082 0.00051 0.00050
Cs2 0.00206 -0.00221 -0.00165
Cs3 -0.00027 0.00011 0.00040
Au1 0.00414 0.00585 -0.00205
Au2 0.00003 -0.00066 -0.00070
Hg1 -0.09133 -0.07448 -0.07746
Hg2 0.00049 0.00028 0.00012
Hg3 -0.00102 0.00119 0.00106
Hg4 0.00023 -0.00118 -0.00073
Hg5 0.00034 0.00035 0.00142
Hg6 0.00080 0.00152 0.00251
Hg7 0.00059 -0.00070 0.00025
Hg8 0.00083 0.00172 -0.00084
Hg9 0.00249 0.00146 -0.00080

Hg1 moved by 0.00064 -0.01499 -0.00002
Cl1 -0.00017 -0.00034 -0.00035
Cl2 0.00075 -0.00059 -0.00013
Cl3 -0.00052 0.00045 0.00034
Cl4 0.00074 0.00047 0.00140
Cl5 0.00164 0.00003 0.00085
Cl6 0.00282 0.00291 -0.00073
Cl7 -0.00076 -0.00054 -0.00147
Cl8 -0.04626 -0.03670 -0.04129
Cl9 -0.00128 -0.00085 -0.00192
Cl10 -0.04533 -0.03440 -0.03952
Cl11 0.00080 0.00051 0.00002
Cl12 0.00001 -0.00110 0.00038
Cl13 0.00174 0.00031 -0.00010
Cl14 0.00292 0.00139 0.00104
Cl15 0.00269 -0.00044 0.00084
Cl16 -0.00128 -0.00049 0.00026
Cl17 -0.00131 0.00090 -0.00122
Cl18 -0.00128 0.00095 -0.00161
Cl19 -0.00036 0.00059 0.00028
Cl20 0.00323 0.00304 -0.00011
Cl21 -0.00013 -0.00185 -0.00009
Cl22 0.00143 -0.00070 0.00181
Cl23 0.00079 0.00087 -0.00008
Cl24 0.00009 0.00001 0.00062
Cl25 -0.00140 0.00015 -0.00117
Cl26 -0.00131 0.00034 -0.00086
Cl27 -0.00194 0.00080 0.00129
K1 0.00004 0.00053 -0.00047
K2 0.00074 0.00033 -0.00184
K3 0.00061 -0.00122 0.00080
K4 -0.00065 -0.00015 -0.00100
Cs1 -0.00038 -0.00165 0.00145
Cs2 -0.00070 0.00151 0.00132
Cs3 -0.00030 -0.00021 -0.00004
Au1 -0.00617 -0.00539 0.00110
Au2 0.00007 -0.00044 -0.00071
Hg1 0.09182 0.07550 0.07745
Hg2 0.00027 -0.00017 -0.00053
Hg3 -0.00051 0.00230 -0.00163
Hg4 -0.00056 -0.00143 -0.00087
Hg5 0.00140 0.00090 -0.00190
Hg6 0.00066 0.00131 0.00181
Hg7 -0.00021 -0.00088 0.00011
Hg8 -0.00146 -0.00312 0.00279
Hg9 -0.00100 -0.00341 0.00366

Hg1 moved by -0.00188 -0.00301 0.01457
Cl1 -0.00003 -0.00043 -0.00080
Cl2 0.00106 -0.00076 -0.00078
Cl3 -0.00021 0.00085 -0.00070
Cl4 0.00011 0.00050 -0.00103
Cl5 0.00122 -0.00028 -0.00047
Cl6 -0.00080 0.00086 0.00102
Cl7 -0.00110 -0.00085 -0.00279
Cl8 0.04478 0.02765 0.04600
Cl9 -0.00158 -0.00125 -0.00297
Cl10 0.04894 0.02838 0.04888
Cl11 0.00042 0.00032 -0.00153
Cl12 -0.00126 0.00173 0.00273
Cl13 0.00140 0.00177 0.00032
Cl14 0.00293 0.00027 -0.00016
Cl15 0.00274 0.00006 0.00022
Cl16 -0.00156 -0.00104 0.00026
Cl17 -0.00208 0.00118 -0.00336
Cl18 -0.00062 0.00031 0.00094
Cl19 0.00065 0.00002 -0.00190
Cl20 -0.00043 -0.00014 0.00181
Cl21 0.00034 0.00139 0.00048
Cl22 0.00097 -0.00097 0.00125
Cl23 0.00201 0.00063 0.00262
Cl24 0.00049 -0.00002 -0.00057
Cl25 -0.00215 0.00137 -0.00073
Cl26 -0.00084 0.00075 -0.00167
Cl27 -0.00200 0.00011 -0.00027
K1 0.00032 0.00068 0.00120
K2 0.00146 -0.00088 0.00361
K3 0.00046 -0.00006 -0.00051
K4 0.00007 -0.00055 0.00335
Cs1 -0.00028 -0.00018 0.00009
Cs2 0.00086 -0.00109 -0.00484
Cs3 -0.00012 -0.00005 0.00201
Au1 -0.00046 0.00074 -0.00020
Au2 -0.00007 -0.00089 -0.00072
Hg1 -0.08830 -0.05184 -0.10637
Hg2 0.00030 0.00052 0.00209
Hg3 -0.00173 0.00424 0.00162
Hg4 -0.00177 -0.00205 0.00343
Hg5 -0.00006 0.00375 0.00041
Hg6 0.00047 0.00173 0.00436
Hg7 -0.00222 -0.00217 0.00534
Hg8 -0.00148 -0.00691 -0.00091
Hg9 -0.00082 -0.00744 -0.00078

Hg1 moved by 0.00188 0.00301 -0.01457
Cl1 -0.00101 -0.00094 0.00086
Cl2 -0.00010 -0.00125 0.00115
Cl3 -0.00080 0.00027 0.00110
Cl4 0.00141 0.00053 0.00378
Cl5 0.00186 0.00008 0.00179
Cl6 0.00104 0.00087 -0.00248
Cl7 -0.00053 -0.00041 -0.00056
Cl8 -0.04650 -0.02749 -0.04891
Cl9 -0.00114 -0.00079 -0.00117
Cl10 -0.04669 -0.02658 -0.04702
Cl11 0.00102 0.00067 0.00108
Cl12 0.00123 -0.00120 -0.00215
Cl13 0.00156 -0.00173 0.00083
Cl14 0.00324 0.00191 0.00087
Cl15 0.00173 -0.00045 0.00105
Cl16 -0.00218 0.00031 -0.00018
Cl17 -0.00055 0.00066 0.00076
Cl18 -0.00161 -0.00065 -0.00387
Cl19 -0.00098 0.00114 0.00157
Cl20 0.00154 -0.00056 -0.00181
Cl21 -0.00121 -0.00202 0.00005
Cl22 0.00078 -0.00023 0.00134
Cl23 0.00017 -0.00029 -0.00175
Cl24 -0.00008 0.00005 0.00115
Cl25 -0.00149 -0.00173 -0.00074
Cl26 -0.00285 0.00038 -0.00062
Cl27 -0.00151 0.00137 0.00209
K1 -0.00013 0.00056 -0.00197
K2 -0.00119 -0.00080 -0.00486
K3 0.00005 -0.00061 0.00073
K4 -0.00220 -0.00130 -0.00277
Cs1 -0.00090 -0.00097 0.00191
Cs2 0.00050 0.00039 0.00452
Cs3 -0.00045 -0.00005 -0.00164
Au1 -0.00158 -0.00027 -0.00075
Au2 0.00017 -0.00021 -0.00069
Hg1 0.08870 0.05288 0.10646
Hg2 0.00046 -0.00041 -0.00251
Hg3 0.00018 -0.00069 -0.00221
Hg4 0.00139 -0.00059 -0.00499
Hg5 0.00180 -0.00257 -0.00085
Hg6 0.00099 0.00110 -0.00004
Hg7 0.00266 0.00063 -0.00504
Hg8 0.00089 0.00537 0.00278
Hg9 0.00229 0.00563 0.00374

Hg2 moved by 0.01500 -0.00004 0.00002
Cl1 -0.00082 -0.00068 0.00009
Cl2 0.00338 0.00124 -0.00435
Cl3 0.00084 0.00011 -0.00002
Cl4 -0.00193 0.00051 0.00054
Cl5 0.10226 0.00724 0.05967
Cl6 -0.00002 0.00084 -0.00088
Cl7 0.09966 0.01548 0.06752
Cl8 -0.00188 -0.00061 -0.00185
Cl9 -0.00008 -0.00068 -0.00170
Cl10 0.00186 0.00136 0.00100
Cl11 0.00076 0.00033 0.00013
Cl12 -0.00040 0.00013 0.00043
Cl13 0.00139 0.00002 0.00041
Cl14 0.00189 0.00128 -0.00047
Cl15 0.00384 0.00034 0.00103
Cl16 -0.00174 -0.00050 0.00059
Cl17 -0.00208 0.00021 -0.00132
Cl18 -0.00115 -0.00019 -0.00154
Cl19 0.00083 -0.00155 -0.00096
Cl20 0.00042 -0.00032 0.00008
Cl21 -0.00068 -0.00034 0.00052
Cl22 0.00257 -0.00052 0.00175
Cl23 0.00192 0.00002 0.00182
Cl24 0.00000 0.00037 0.00148
Cl25 -0.00451 -0.00006 -0.00160
Cl26 -0.00123 0.00101 -0.00030
Cl27 -0.00429 0.00141 0.00096
K1 0.00728 0.00038 -0.00175
K2 0.00100 -0.00003 -0.00033
K3 -0.00136 -0.00167 0.00340
K4 -0.00215 0.00057 0.00234
Cs1 -0.00073 -0.00075 0.00089
Cs2 0.00056 -0.00022 -0.00032
Cs3 0.00143 -0.00198 0.00107
Au1 -0.00085 0.00024 -0.00049
Au2 0.00157 -0.00503 -0.00671
Hg1 0.00077 0.00067 0.00006
Hg2 -0.21405 -0.01846 -0.11509
Hg3 0.00038 -0.00162 -0.00360
Hg4 -0.00197 -0.00009 -0.00149
Hg5 0.00241 0.00091 -0.00117
Hg6 -0.00102 0.00293 0.00094
Hg7 0.00202 -0.00190 -0.00047
Hg8 0.00282 0.00064 -0.00176
Hg9 0.00111 -0.00102 0.00148

Hg2 moved by -0.01500 0.00004 -0.00002
Cl1 -0.00021 -0.00068 -0.00003
Cl2 -0.00239 -0.00313 0.00442
Cl3 -0.00184 0.00099 0.00042
Cl4 0.00346 0.00052 0.00220
Cl5 -0.10491 -0.00782 -0.06276
Cl6 0.00029 0.00086 -0.00059
Cl7 -0.09668 -0.01572 -0.06644
Cl8 -0.00137 -0.00028 -0.00143
Cl9 -0.00264 -0.00136 -0.00243
Cl10 0.00194 0.00148 0.00115
Cl11 0.00067 0.00067 -0.00058
Cl12 0.00007 0.00037 0.00041
Cl13 0.00155 0.00004 0.00075
Cl14 0.00427 0.00089 0.00119
Cl15 0.00060 -0.00073 0.00022
Cl16 -0.00194 -0.00023 -0.00050
Cl17 -0.00054 0.00161 -0.00126
Cl18 -0.00107 -0.00013 -0.00137
Cl19 -0.00123 0.00273 0.00060
Cl20 0.00068 -0.00036 -0.00007
Cl21 -0.00002 -0.00026 -0.00016
Cl22 -0.00087 -0.00066 0.00081
Cl23 0.00025 0.00030 -0.00098
Cl24 0.00036 -0.00036 -0.00087
Cl25 0.00088 -0.00032 0.00013
Cl26 -0.00243 0.00012 -0.00198
Cl27 0.00077 0.00009 0.00087
K1 -0.00709 0.00087 0.00098
K2 -0.00077 -0.00168 -0.00091
K3 0.00188 0.00101 -0.00317
K4 0.00006 -0.00239 -0.00178
Cs1 -0.00046 -0.00042 0.00110
Cs2 0.00080 -0.00047 0.00000
Cs3 -0.00200 0.00188 -0.00070
Au1 -0.00119 0.00023 -0.00046
Au2 -0.00165 0.00420 0.00562
Hg1 -0.00024 0.00041 0.00003
Hg2 0.21617 0.01758 0.11463
Hg3 -0.00190 0.00510 0.00301
Hg4 0.00163 -0.00250 -0.00009
Hg5 -0.00071 0.00031 0.00074
Hg6 0.00250 -0.00010 0.00338
Hg7 -0.00164 0.00033 0.00082
Hg8 -0.00340 -0.00208 0.00366
Hg9 0.00035 -0.00089 0.00144

Hg2 moved by -0.00064 0.01499 0.00002
Cl1 -0.00081 -0.00099 0.00066
Cl2 0.00143 0.00072 -0.00167
Cl3 0.00032 0.00064 0.00022
Cl4 0.00195 0.00037 0.00182
Cl5 0.00763 0.00456 0.00383
Cl6 0.00014 0.00087 -0.00078
Cl7 0.00568 0.00434 0.00308
Cl8 -0.00168 -0.00051 -0.00192
Cl9 -0.00138 -0.00079 -0.00056
Cl10 0.00184 0.00134 0.00084
Cl11 -0.00011 -0.00065 0.00006
Cl12 0.00004 0.00024 0.00003
Cl13 0.00137 -0.00012 0.00056
Cl14 0.00314 0.00137 -0.00002
Cl15 0.00101 -0.00224 -0.00067
Cl16 -0.00187 -0.00022 -0.00015
Cl17 0.00085 -0.00139 -0.00069
Cl18 -0.00121 -0.00018 -0.00152
Cl19 -0.00076 0.00867 -0.00059
Cl20 0.00067 -0.00014 -0.00014
Cl21 -0.00006 -0.00103 -0.00034
Cl22 0.00067 0.00013 -0.00017
Cl23 0.00148 -0.00007 0.00129
Cl24 -0.00026 0.00069 0.00046
Cl25 -0.00311 -0.00045 -0.00105
Cl26 -0.00209 0.00010 -0.00199
Cl27 0.00003 0.00161 0.00096
K1 0.00060 0.00098 -0.00097
K2 0.00043 -0.00068 -0.00015
K3 -0.00014 -0.00048 -0.00045
K4 -0.00058 -0.00093 0.00127
Cs1 -0.00054 -0.00053 0.00062
Cs2 0.00063 -0.00013 0.00035
Cs3 -0.00190 -0.00017 -0.00153
Au1 -0.00106 0.00008 -0.00053
Au2 -0.00428 0.00110 0.00362
Hg1 0.00028 0.00076 0.00058
Hg2 -0.00876 -0.03121 -0.00993
Hg3 -0.00476 -0.00147 0.00520
Hg4 -0.00208 0.00929 0.00176
Hg5 0.00074 0.00040 0.00020
Hg6 0.00536 0.00544 -0.00319
Hg7 -0.00092 0.00048 0.00108
Hg8 0.00122 0.00097 -0.00096
Hg9 0.00086 -0.00077 0.00148

Hg2 moved by 0.00064 -0.01499 -0.00002
Cl1 -0.00021 -0.00036 -0.00061
Cl2 -0.00047 -0.00273 0.00203
Cl3 -0.00130 0.00057 0.00017
Cl4 -0.00040 0.00068 0.00093
Cl5 -0.00439 -0.00447 -0.00236
Cl6 0.00013 0.00083 -0.00069
Cl7 -0.00742 -0.00559 -0.00648
Cl8 -0.00157 -0.00038 -0.00135
Cl9 -0.00135 -0.00128 -0.00359
Cl10 0.00196 0.00150 0.00131
Cl11 0.00157 0.00165 -0.00052
Cl12 -0.00037 0.00026 0.00080
Cl13 0.00157 0.00018 0.00060
Cl14 0.00302 0.00079 0.00075
Cl15 0.00345 0.00188 0.00196
Cl16 -0.00180 -0.00051 0.00024
Cl17 -0.00352 0.00325 -0.00189
Cl18 -0.00101 -0.00014 -0.00139
Cl19 0.00065 -0.00860 0.00009
Cl20 0.00043 -0.00055 0.00015
Cl21 -0.00066 0.00043 0.00072
Cl22 0.00105 -0.00133 0.00276
Cl23 0.00069 0.00040 -0.00045
Cl24 0.00069 -0.00066 0.00014
Cl25 -0.00054 0.00007 -0.00044
Cl26 -0.00157 0.00103 -0.00030
Cl27 -0.00358 -0.00015 0.00084
K1 -0.00042 0.00021 0.00021
K2 -0.00021 -0.00103 -0.00110
K3 0.00065 -0.00019 0.00072
K4 -0.00150 -0.00092 -0.00073
Cs1 -0.00064 -0.00064 0.00137
Cs2 0.00073 -0.00057 -0.00068
Cs3 0.00135 0.00010 0.00191
Au1 -0.00098 0.00040 -0.00042
Au2 0.00422 -0.00219 -0.00492
Hg1 0.00025 0.00032 -0.00049
Hg2 0.00937 0.03213 0.00944
Hg3 0.00332 0.00503 -0.00584
Hg4 0.00180 -0.01199 -0.00342
Hg5 0.00096 0.00082 -0.00065
Hg6 -0.00401 -0.00262 0.00761
Hg7 0.00127 -0.00205 -0.00075
Hg8 -0.00179 -0.00242 0.00288
Hg9 0.00060 -0.00115 0.00144

Hg2 moved by -0.00188 -0.00301 0.01457
Cl1 0.00019 -0.00089 -0.00134
Cl2 -0.00380 -0.00415 0.00796
Cl3 -0.00032 0.00120 0.00153
Cl4 0.00097 0.00000 0.00071
Cl5 0.04934 0.00160 0.03669
Cl6 0.00044 0.00110 -0.00173
Cl7 0.04427 0.00632 0.03664
Cl8 -0.00181 -0.00064 -0.00250
Cl9 -0.00045 0.00069 -0.00142
Cl10 0.00175 0.00137 -0.00011
Cl11 0.00135 0.00066 0.00138
Cl12 0.00058 0.00017 -0.00147
Cl13 0.00104 -0.00028 -0.00058
Cl14 0.00284 0.00115 -0.00021
Cl15 0.00176 0.00117 0.00081
Cl16 -0.00191 -0.00035 -0.00091
Cl17 -0.00013 0.00191 0.00073
Cl18 -0.00134 -0.00042 -0.00262
Cl19 -0.00234 0.00127 0.00383
Cl20 0.00085 -0.00038 -0.00083
Cl21 0.00006 0.00001 -0.00040
Cl22 0.00068 -0.00198 0.00018
Cl23 0.00014 0.00047 -0.00245
Cl24 -0.00029 -0.00031 0.00112
Cl25 0.00021 0.00010 -0.00095
Cl26 -0.00234 0.00023 -0.00250
Cl27 -0.00129 0.00002 0.00192
K1 0.00067 0.00040 -0.00526
K2 0.00009 -0.00074 -0.00141
K3 0.00197 -0.00049 0.00294
K4 -0.00069 -0.00010 0.00274
Cs1 -0.00058 -0.00040 0.00312
Cs2 0.00087 -0.00041 0.00155
Cs3 0.00064 -0.00158 -0.00070
Au1 -0.00115 -0.00016 -0.00054
Au2 -0.00387 0.00223 0.00269
Hg1 -0.00004 0.00079 0.00227
Hg2 -0.08060 -0.00557 -0.09287
Hg3 -0.00342 0.00773 0.00071
Hg4 -0.00005 -0.00717 -0.00413
Hg5 0.00079 0.00088 0.00184
Hg6 -0.00171 -0.00168 -0.00045
Hg7 -0.00037 -0.00010 0.00281
Hg8 -0.00381 -0.00314 0.00714
Hg9 0.00080 -0.00051 0.00404

Hg2 moved by 0.00188 0.00301 -0.01457
Cl1 -0.00122 -0.00047 0.00141
Cl2 0.00533 0.00252 -0.00826
Cl3 -0.00070 -0.00007 -0.00114
Cl4 0.00059 0.00104 0.00204
Cl5 -0.04779 -0.00201 -0.03538
Cl6 -0.00018 0.00060 0.00026
Cl7 -0.04423 -0.00720 -0.03953
Cl8 -0.00144 -0.00025 -0.00078
Cl9 -0.00226 -0.00273 -0.00266
Cl10 0.00205 0.00147 0.00226
Cl11 0.00009 0.00033 -0.00183
Cl12 -0.00091 0.00033 0.00231
Cl13 0.00190 0.00034 0.00174
Cl14 0.00333 0.00101 0.00095
Cl15 0.00269 -0.00157 0.00044
Cl16 -0.00177 -0.00037 0.00100
Cl17 -0.00250 -0.00009 -0.00332
Cl18 -0.00088 0.00010 -0.00029
Cl19 0.00198 0.00001 -0.00414
Cl20 0.00024 -0.00030 0.00084
Cl21 -0.00077 -0.00062 0.00075
Cl22 0.00103 0.00081 0.00238
Cl23 0.00203 -0.00014 0.00332
Cl24 0.00070 0.00034 -0.00052
Cl25 -0.00387 -0.00048 -0.00054
Cl26 -0.00132 0.00090 0.00021
Cl27 -0.00226 0.00146 -0.00013
K1 -0.00048 0.00081 0.00451
K2 0.00014 -0.00097 0.00017
K3 -0.00149 -0.00017 -0.00270
K4 -0.00139 -0.00173 -0.00220
Cs1 -0.00061 -0.00077 -0.00114
Cs2 0.00048 -0.00028 -0.00188
Cs3 -0.00121 0.00149 0.00104
Au1 -0.00088 0.00064 -0.00041
Au2 0.00375 -0.00317 -0.00395
Hg1 0.00057 0.00030 -0.00218
Hg2 0.08089 0.00488 0.09250
Hg3 0.00196 -0.00432 -0.00127
Hg4 -0.00029 0.00464 0.00258
Hg5 0.00090 0.00034 -0.00228
Hg6 0.00313 0.00447 0.00472
Hg7 0.00072 -0.00146 -0.00247
Hg8 0.00329 0.00173 -0.00528
Hg9 0.00066 -0.00141 -0.00113

Hg3 moved by 0.01500 -0.00004 0.00002
Cl1 -0.00057 -0.00067 -0.00035
Cl2 0.00206 -0.00304 -0.00058
Cl3 -0.00079 0.00025 0.00037
Cl4 0.00062 0.00047 0.00109
Cl5 -0.00111 0.00068 0.00076
Cl6 -0.00042 0.00061 -0.00066
Cl7 0.00079 -0.00047 -0.00139
Cl8 -0.00270 -0.00052 -0.00142
Cl9 -0.00117 -0.00067 -0.00114
Cl10 0.00213 0.00149 0.00131
Cl11 -0.00080 0.00040 -0.00113
Cl12 -0.00035 0.00008 0.00023
Cl13 0.00139 0.00004 0.00062
Cl14 0.00307 0.00102 0.00028
Cl15 0.00173 -0.00108 0.00059
Cl16 -0.00197 -0.00052 -0.00027
Cl17 0.00079 0.00183 -0.00120
Cl18 -0.00266 -0.00029 -0.00258
Cl19 0.00192 0.00226 -0.00244
Cl20 0.00018 -0.00071 0.00167
Cl21 0.00071 0.00127 0.00042
Cl22 0.12113 0.00533 0.07524
Cl23 0.00251 0.00102 0.00065
Cl24 -0.00047 -0.00036 -0.00007
Cl25 -0.00197 -0.00067 -0.00022
Cl26 -0.00185 0.00055 -0.00131
Cl27 0.11629 0.01033 0.06711
K1 0.00045 0.00391 0.00135
K2 0.00428 -0.00418 -0.00123
K3 0.00311 -0.00280 0.00046
K4 -0.00112 -0.00092 0.00032
Cs1 -0.00100 -0.00059 0.00099
Cs2 0.00022 0.00152 0.00191
Cs3 -0.00147 -0.00074 0.00196
Au1 -0.00018 0.00104 -0.00041
Au2 0.00049 -0.00022 -0.00091
Hg1 0.00122 0.00033 -0.00086
Hg2 0.00152 -0.00390 -0.00365
Hg3 -0.24624 -0.01182 -0.13861
Hg4 -0.00392 0.00087 -0.00055
Hg5 0.00108 0.00065 0.00003
Hg6 0.00334 0.00189 0.00062
Hg7 0.00049 -0.00066 0.00053
Hg8 -0.00275 -0.00237 0.00056
Hg9 0.00201 -0.00066 0.00193

Hg3 moved by -0.01500 0.00004 -0.00002
Cl1 -0.00046 -0.00069 0.00041
Cl2 -0.00106 0.00105 0.00097
Cl3 -0.00022 0.00087 0.00003
Cl4 0.00089 0.00057 0.00165
Cl5 0.00421 -0.00089 0.00056
Cl6 0.00068 0.00109 -0.00080
Cl7 -0.00242 -0.00079 -0.00196
Cl8 -0.00055 -0.00037 -0.00186
Cl9 -0.00155 -0.00137 -0.00299
Cl10 0.00167 0.00135 0.00083
Cl11 0.00224 0.00060 0.00068
Cl12 0.00002 0.00042 0.00061
Cl13 0.00156 0.00002 0.00054
Cl14 0.00309 0.00115 0.00044
Cl15 0.00271 0.00071 0.00067
Cl16 -0.00171 -0.00021 0.00036
Cl17 -0.00341 0.00002 -0.00137
Cl18 0.00043 -0.00003 -0.00033
Cl19 -0.00227 -0.00117 0.00231
Cl20 0.00091 0.00002 -0.00164
Cl21 -0.00144 -0.00188 -0.00007
Cl22 -0.12559 -0.00691 -0.07790
Cl23 -0.00034 -0.00069 0.00020
Cl24 0.00088 0.00039 0.00065
Cl25 -0.00164 0.00028 -0.00126
Cl26 -0.00181 0.00058 -0.00098
Cl27 -0.11362 -0.00815 -0.06055
K1 -0.00027 -0.00268 -0.00212
K2 -0.00404 0.00246 -0.00001
K3 -0.00258 0.00214 -0.00025
K4 -0.00098 -0.00090 0.00025
Cs1 -0.00019 -0.00058 0.00099
Cs2 0.00113 -0.00221 -0.00222
Cs3 0.00090 0.00063 -0.00161
Au1 -0.00185 -0.00056 -0.00054
Au2 -0.00039 -0.00089 -0.00050
Hg1 -0.00069 0.00075 0.00096
Hg2 -0.00076 0.00405 0.00326
Hg3 0.24470 0.01508 0.13825
Hg4 0.00361 -0.00352 -0.00105
Hg5 0.00063 0.00058 -0.00047
Hg6 -0.00190 0.00093 0.00372
Hg7 -0.00011 -0.00091 -0.00018
Hg8 0.00215 0.00092 0.00135
Hg9 -0.00054 -0.00125 0.00099

Hg3 moved by -0.00064 0.01499 0.00002
Cl1 -0.00057 -0.00072 0.00006
Cl2 -0.00069 0.00499 0.00201
Cl3 -0.00054 0.00016 0.00015
Cl4 0.00077 0.00043 0.00126
Cl5 0.00287 0.00044 0.00039
Cl6 0.00010 0.00057 -0.00063
Cl7 -0.00078 -0.00025 -0.00296
Cl8 -0.00060 0.00024 -0.00141
Cl9 -0.00120 -0.00065 -0.00143
Cl10 0.00173 0.00121 0.00017
Cl11 0.00013 0.00039 -0.00041
Cl12 0.00000 0.00029 0.00004
Cl13 0.00144 0.00006 0.00065
Cl14 0.00308 0.00110 0.00026
Cl15 0.00274 -0.00176 0.00114
Cl16 -0.00189 -0.00040 0.00002
Cl17 -0.00219 -0.00129 -0.00128
Cl18 -0.00146 -0.00008 -0.00180
Cl19 0.00022 0.00281 -0.00128
Cl20 0.00027 0.00015 0.00100
Cl21 -0.00020 -0.00314 0.00059
Cl22 0.00257 0.00439 0.00283
Cl23 0.00038 -0.00162 0.00105
Cl24 0.00024 0.00011 0.00009
Cl25 -0.00183 -0.00196 0.00023
Cl26 -0.00187 0.00053 -0.00130
Cl27 0.00156 0.00749 0.00344
K1 0.00156 0.00116 0.00067
K2 -0.00176 -0.00078 -0.00168
K3 -0.00128 -0.00037 -0.00120
K4 -0.00109 -0.00085 0.00067
Cs1 -0.00066 -0.00052 0.00080
Cs2 0.00161 -0.00027 0.00070
Cs3 -0.00064 -0.00030 -0.00005
Au1 -0.00097 0.00059 -0.00053
Au2 0.00014 -0.00051 -0.00070
Hg1 -0.00147 -0.00007 0.00225
Hg2 -0.00309 -0.00320 0.00503
Hg3 -0.00397 -0.02807 -0.00532
Hg4 0.00137 0.00993 -0.00278
Hg5 0.00089 0.00066 -0.00008
Hg6 0.00178 0.00157 0.00102
Hg7 0.00013 -0.00065 0.00053
Hg8 0.00217 0.00925 -0.00365
Hg9 0.00102 -0.00106 0.00144

Hg3 moved by 0.00064 -0.01499 -0.00002
Cl1 -0.00046 -0.00064 -0.00001
Cl2 0.00150 -0.00629 -0.00151
Cl3 -0.00046 0.00096 0.00025
Cl4 0.00074 0.00060 0.00147
Cl5 0.00028 -0.00061 0.00095
Cl6 0.00017 0.00113 -0.00083
Cl7 -0.00086 -0.00099 -0.00042
Cl8 -0.00268 -0.00117 -0.00190
Cl9 -0.00152 -0.00139 -0.00270
Cl10 0.00207 0.00162 0.00199
Cl11 0.00131 0.00059 -0.00004
Cl12 -0.00032 0.00020 0.00080
Cl13 0.00150 -0.00001 0.00052
Cl14 0.00307 0.00107 0.00046
Cl15 0.00174 0.00136 0.00013
Cl16 -0.00179 -0.00033 0.00008
Cl17 -0.00046 0.00310 -0.00133
Cl18 -0.00078 -0.00024 -0.00113
Cl19 -0.00054 -0.00164 0.00094
Cl20 0.00082 -0.00081 -0.00097
Cl21 -0.00045 0.00232 -0.00034
Cl22 -0.00065 -0.00551 -0.00014
Cl23 0.00183 0.00196 -0.00015
Cl24 0.00018 -0.00007 0.00051
Cl25 -0.00184 0.00158 -0.00171
Cl26 -0.00179 0.00060 -0.00098
Cl27 -0.00525 -0.00609 -0.00173
K1 -0.00135 0.00003 -0.00144
K2 0.00200 -0.00086 0.00046
K3 0.00179 -0.00035 0.00141
K4 -0.00101 -0.00097 -0.00010
Cs1 -0.00053 -0.00067 0.00118
Cs2 -0.00028 -0.00037 -0.00101
Cs3 0.00008 0.00020 0.00039
Au1 -0.00107 -0.00014 -0.00042
Au2 -0.00005 -0.00059 -0.00071
Hg1 0.00206 0.00118 -0.00219
Hg2 0.00377 0.00325 -0.00537
Hg3 0.00252 0.03114 0.00465
Hg4 -0.00178 -0.01253 0.00129
Hg5 0.00083 0.00057 -0.00036
Hg6 -0.00032 0.00126 0.00329
Hg7 0.00026 -0.00092 -0.00018
Hg8 -0.00268 -0.01072 0.00545
Hg9 0.00046 -0.00085 0.00147

Hg3 moved by -0.00188 -0.00301 0.01457
Cl1 0.00023 -0.00061 -0.00206
Cl2 -0.00098 -0.00147 0.00347
Cl3 -0.00013 0.00102 -0.00027
Cl4 0.00056 0.00046 0.00042
Cl5 0.00189 -0.00099 0.00163
Cl6 0.00094 0.00177 -0.00109
Cl7 -0.00094 -0.00180 -0.00260
Cl8 -0.00175 -0.00126 -0.00203
Cl9 -0.00171 -0.00170 -0.00452
Cl10 0.00174 0.00109 0.00017
Cl11 0.00193 0.00116 -0.00028
Cl12 0.00044 0.00015 -0.00124
Cl13 0.00130 -0.00014 -0.00086
Cl14 0.00283 0.00101 -0.00041
Cl15 0.00326 0.00021 0.00281
Cl16 -0.00202 -0.00045 -0.00073
Cl17 -0.00188 0.00223 -0.00046
Cl18 -0.00116 -0.00037 -0.00221
Cl19 -0.00214 -0.00166 0.00444
Cl20 0.00229 0.00156 -0.00143
Cl21 -0.00131 -0.00088 0.00315
Cl22 0.05199 0.00147 0.04052
Cl23 0.00076 0.00049 0.00050
Cl24 0.00053 -0.00002 -0.00032
Cl25 -0.00080 -0.00026 0.00111
Cl26 -0.00220 0.00039 -0.00227
Cl27 0.05160 0.00455 0.03990
K1 0.00055 0.00162 -0.00049
K2 0.00041 -0.00165 -0.00332
K3 0.00125 -0.00210 -0.00119
K4 -0.00094 -0.00066 0.00177
Cs1 -0.00026 -0.00091 0.00303
Cs2 0.00125 0.00100 0.00183
Cs3 0.00093 -0.00049 0.00277
Au1 -0.00263 -0.00226 -0.00077
Au2 -0.00023 -0.00087 -0.00077
Hg1 -0.00036 0.00196 0.00180
Hg2 -0.00231 0.00653 0.00086
Hg3 -0.10120 -0.00082 -0.08798
Hg4 0.00016 -0.00714 -0.00639
Hg5 0.00090 0.00109 0.00156
Hg6 -0.00258 0.00117 0.00694
Hg7 0.00020 -0.00074 0.00245
Hg8 -0.00074 -0.00093 -0.00156
Hg9 0.00032 -0.00076 0.00413

Hg3 moved by 0.00188 0.00301 -0.01457
Cl1 -0.00126 -0.00075 0.00210
Cl2 0.00196 -0.00063 -0.00312
Cl3 -0.00087 0.00011 0.00067
Cl4 0.00095 0.00057 0.00231
Cl5 0.00124 0.00079 -0.00027
Cl6 -0.00068 -0.00008 -0.00038
Cl7 -0.00070 0.00052 -0.00076
Cl8 -0.00152 0.00036 -0.00128
Cl9 -0.00101 -0.00035 0.00038
Cl10 0.00206 0.00175 0.00197
Cl11 -0.00047 -0.00016 -0.00015
Cl12 -0.00077 0.00035 0.00207
Cl13 0.00165 0.00020 0.00202
Cl14 0.00332 0.00116 0.00113
Cl15 0.00119 -0.00059 -0.00154
Cl16 -0.00166 -0.00028 0.00082
Cl17 -0.00076 -0.00038 -0.00211
Cl18 -0.00108 0.00006 -0.00073
Cl19 0.00147 0.00261 -0.00439
Cl20 -0.00120 -0.00226 0.00142
Cl21 0.00061 0.00028 -0.00276
Cl22 -0.05202 -0.00286 -0.03824
Cl23 0.00142 -0.00017 0.00034
Cl24 -0.00012 0.00006 0.00091
Cl25 -0.00282 -0.00013 -0.00259
Cl26 -0.00146 0.00074 -0.00001
Cl27 -0.05362 -0.00275 -0.03814
K1 -0.00037 -0.00041 -0.00031
K2 -0.00021 -0.00002 0.00208
K3 -0.00070 0.00141 0.00143
K4 -0.00116 -0.00116 -0.00120
Cs1 -0.00094 -0.00025 -0.00105
Cs2 0.00010 -0.00168 -0.00213
Cs3 -0.00147 0.00038 -0.00241
Au1 0.00062 0.00277 -0.00017
Au2 0.00032 -0.00023 -0.00064
Hg1 0.00091 -0.00088 -0.00168
Hg2 0.00302 -0.00630 -0.00129
Hg3 0.10027 0.00449 0.08735
Hg4 -0.00048 0.00442 0.00472
Hg5 0.00082 0.00014 -0.00200
Hg6 0.00397 0.00164 -0.00257
Hg7 0.00018 -0.00084 -0.00210
Hg8 0.00015 -0.00049 0.00351
Hg9 0.00117 -0.00115 -0.00121

Hg4 moved by 0.01500 -0.00004 0.00002
Cl1 -0.00068 -0.00083 -0.00018
Cl2 0.00206 -0.00280 -0.00028
Cl3 -0.00066 0.00027 0.00195
Cl4 -0.00072 0.00044 0.00026
Cl5 0.00121 -0.00047 0.00107
Cl6 -0.00050 0.00052 -0.00107
Cl7 0.00054 0.00025 -0.00140
Cl8 -0.00330 -0.00058 -0.00252
Cl9 -0.00119 -0.00092 -0.00171
Cl10 0.00212 0.00160 0.00177
Cl11 -0.00077 0.00027 -0.00018
Cl12 -0.00022 0.00025 0.00002
Cl13 0.00146 0.00000 0.00038
Cl14 0.00299 0.00096 0.00008
Cl15 0.11294 0.00976 0.06450
Cl16 -0.00189 -0.00042 -0.00003
Cl17 0.11499 0.00044 0.06720
Cl18 -0.00127 -0.00021 -0.00174
Cl19 0.00039 0.00187 -0.00055
Cl20 0.00026 -0.00059 0.00015
Cl21 0.00125 0.00151 -0.00090
Cl22 0.00259 0.00027 0.00140
Cl23 0.00301 0.00033 0.00081
Cl24 -0.00034 -0.00012 0.00032
Cl25 -0.00456 0.00063 -0.00058
Cl26 -0.00195 0.00059 -0.00102
Cl27 -0.00168 -0.00015 0.00108
K1 0.00269 -0.00183 0.00002
K2 0.00756 -0.00114 -0.00205
K3 0.00054 0.00294 0.00160
K4 -0.00145 -0.00091 0.00024
Cs1 -0.00066 -0.00062 0.00103
Cs2 -0.00048 -0.00091 0.00150
Cs3 -0.00073 0.00190 0.00221
Au1 -0.00062 0.00058 -0.00068
Au2 0.00071 0.00002 -0.00072
Hg1 0.00253 0.00104 -0.00118
Hg2 -0.00142 -0.00198 -0.00073
Hg3 -0.00453 0.00315 -0.00015
Hg4 -0.23649 -0.01054 -0.13076
Hg5 0.00109 0.00064 0.00004
Hg6 0.00205 0.00124 0.00084
Hg7 0.00148 -0.00051 0.00060
Hg8 0.00064 -0.00512 -0.00248
Hg9 0.00102 -0.00083 0.00184

Hg4 moved by -0.01500 0.00004 -0.00002
Cl1 -0.00035 -0.00053 0.00024
Cl2 -0.00113 0.00075 0.00063
Cl3 -0.00034 0.00085 -0.00157
Cl4 0.00224 0.00059 0.00248
Cl5 0.00186 0.00028 0.00025
Cl6 0.00076 0.00118 -0.00040
Cl7 -0.00217 -0.00151 -0.00196
Cl8 0.00005 -0.00031 -0.00076
Cl9 -0.00153 -0.00112 -0.00241
Cl10 0.00168 0.00124 0.00038
Cl11 0.00222 0.00072 -0.00028
Cl12 -0.00011 0.00025 0.00082
Cl13 0.00149 0.00006 0.00078
Cl14 0.00317 0.00121 0.00064
Cl15 -0.11447 -0.01093 -0.06799
Cl16 -0.00179 -0.00031 0.00013
Cl17 -0.11152 0.00135 -0.06511
Cl18 -0.00095 -0.00010 -0.00117
Cl19 -0.00067 -0.00072 0.00022
Cl20 0.00084 -0.00010 -0.00014
Cl21 -0.00190 -0.00204 0.00104
Cl22 -0.00089 -0.00147 0.00115
Cl23 -0.00084 0.00000 0.00004
Cl24 0.00075 0.00015 0.00027
Cl25 0.00092 -0.00101 -0.00089
Cl26 -0.00171 0.00053 -0.00127
Cl27 -0.00182 0.00162 0.00074
K1 -0.00251 0.00308 -0.00079
K2 -0.00731 -0.00058 0.00081
K3 -0.00002 -0.00358 -0.00138
K4 -0.00065 -0.00091 0.00032
Cs1 -0.00053 -0.00056 0.00095
Cs2 0.00183 0.00021 -0.00183
Cs3 0.00016 -0.00202 -0.00186
Au1 -0.00142 -0.00011 -0.00027
Au2 -0.00062 -0.00112 -0.00070
Hg1 -0.00199 0.00005 0.00127
Hg2 0.00220 0.00210 0.00031
Hg3 0.00300 0.00038 -0.00042
Hg4 0.23594 0.00874 0.12952
Hg5 0.00062 0.00059 -0.00047
Hg6 -0.00059 0.00159 0.00348
Hg7 -0.00110 -0.00105 -0.00025
Hg8 -0.00123 0.00362 0.00437
Hg9 0.00045 -0.00109 0.00106

Hg4 moved by -0.00064 0.01499 0.00002
Cl1 -0.00034 -0.00059 -0.00046
Cl2 0.00011 0.00249 0.00098
Cl3 -0.00078 0.00094 0.00115
Cl4 0.00064 0.00060 0.00116
Cl5 0.00216 -0.00210 0.00190
Cl6 0.00014 0.00090 -0.00098
Cl7 -0.00173 -0.00259 -0.00150
Cl8 -0.00228 -0.00042 -0.00205
Cl9 -0.00153 -0.00146 -0.00367
Cl10 0.00202 0.00159 0.00135
Cl11 0.00230 0.00169 0.00039
Cl12 -0.00019 0.00020 0.00035
Cl13 0.00144 0.00001 0.00037
Cl14 0.00297 0.00105 0.00030
Cl15 0.00419 0.00432 0.00170
Cl16 -0.00184 -0.00037 -0.00008
Cl17 -0.00173 0.00494 -0.00231
Cl18 -0.00103 -0.00023 -0.00161
Cl19 -0.00117 0.00172 0.00216
Cl20 0.00044 -0.00069 -0.00002
Cl21 -0.00076 0.00206 0.00005
Cl22 0.00026 -0.00277 0.00161
Cl23 0.00117 0.00053 -0.00089
Cl24 0.00019 -0.00029 0.00033
Cl25 -0.00054 0.00022 -0.00102
Cl26 -0.00190 0.00061 -0.00110
Cl27 -0.00168 -0.00077 0.00147
K1 -0.00129 0.00107 -0.00160
K2 0.00038 -0.00165 -0.00083
K3 0.00173 0.00071 0.00119
K4 -0.00111 -0.00078 0.00024
Cs1 -0.00062 -0.00053 0.00154
Cs2 0.00040 -0.00072 -0.00021
Cs3 0.00107 -0.00037 0.00110
Au1 -0.00091 0.00030 -0.00051
Au2 0.00011 -0.00008 -0.00073
Hg1 0.00098 0.00068 -0.00050
Hg2 0.00166 0.01086 -0.00384
Hg3 0.00167 0.01301 -0.00367
Hg4 -0.00007 -0.02987 -0.00577
Hg5 0.00091 0.00072 0.00002
Hg6 -0.00237 0.00025 0.00552
Hg7 0.00034 -0.00098 0.00027
Hg8 -0.00405 -0.00333 0.00625
Hg9 0.00064 -0.00089 0.00195

Hg4 moved by 0.00064 -0.01499 -0.00002
Cl1 -0.00070 -0.00076 0.00052
Cl2 0.00096 -0.00512 -0.00069
Cl3 -0.00022 0.00015 -0.00076
Cl4 0.00089 0.00043 0.00159
Cl5 0.00097 0.00189 -0.00058
Cl6 0.00012 0.00079 -0.00049
Cl7 0.00007 0.00131 -0.00190
Cl8 -0.00097 -0.00046 -0.00124
Cl9 -0.00118 -0.00058 -0.00049
Cl10 0.00178 0.00125 0.00079
Cl11 -0.00082 -0.00065 -0.00080
Cl12 -0.00014 0.00030 0.00048
Cl13 0.00150 0.00005 0.00079
Cl14 0.00318 0.00112 0.00042
Cl15 0.00048 -0.00472 -0.00033
Cl16 -0.00184 -0.00035 0.00017
Cl17 -0.00097 -0.00318 -0.00037
Cl18 -0.00119 -0.00009 -0.00130
Cl19 0.00071 -0.00005 -0.00222
Cl20 0.00065 0.00001 0.00004
Cl21 0.00003 -0.00267 0.00032
Cl22 0.00146 0.00160 0.00100
Cl23 0.00102 -0.00022 0.00177
Cl24 0.00022 0.00032 0.00025
Cl25 -0.00314 -0.00064 -0.00048
Cl26 -0.00176 0.00052 -0.00119
Cl27 -0.00187 0.00228 0.00034
K1 0.00148 0.00025 0.00084
K2 -0.00015 -0.00013 -0.00041
K3 -0.00124 -0.00130 -0.00099
K4 -0.00099 -0.00103 0.00034
Cs1 -0.00057 -0.00065 0.00044
Cs2 0.00095 0.00001 -0.00010
Cs3 -0.00161 0.00021 -0.00075
Au1 -0.00112 0.00018 -0.00044
Au2 0.00000 -0.00100 -0.00068
Hg1 -0.00045 0.00040 0.00061
Hg2 -0.00097 -0.01071 0.00352
Hg3 -0.00310 -0.00952 0.00299
Hg4 -0.00041 0.02739 0.00398
Hg5 0.00080 0.00051 -0.00045
Hg6 0.00374 0.00254 -0.00116
Hg7 0.00003 -0.00059 0.00008
Hg8 0.00356 0.00196 -0.00443
Hg9 0.00082 -0.00103 0.00096

Hg4 moved by -0.00188 -0.00301 0.01457
Cl1 0.00000 -0.00081 -0.00151
Cl2 -0.00098 -0.00151 0.00357
Cl3 0.00139 0.00243 -0.00174
Cl4 0.00069 0.00035 0.00070
Cl5 0.00264 -0.00041 0.00238
Cl6 0.00041 0.00079 -0.00132
Cl7 -0.00121 -0.00039 -0.00165
Cl8 -0.00052 0.00001 -0.00188
Cl9 -0.00150 -0.00136 -0.00291
Cl10 0.00158 0.00104 -0.00090
Cl11 0.00073 -0.00023 -0.00045
Cl12 0.00068 0.00037 -0.00160
Cl13 0.00114 -0.00012 -0.00049
Cl14 0.00297 0.00098 -0.00033
Cl15 0.05249 0.00357 0.03967
Cl16 -0.00206 -0.00043 -0.00074
Cl17 0.04539 -0.00075 0.03403
Cl18 -0.00127 -0.00022 -0.00235
Cl19 -0.00210 0.00105 0.00330
Cl20 0.00086 0.00005 -0.00037
Cl21 -0.00002 -0.00246 0.00260
Cl22 0.00089 0.00066 0.00225
Cl23 0.00102 -0.00111 -0.00050
Cl24 0.00102 0.00082 -0.00007
Cl25 -0.00183 -0.00105 0.00027
Cl26 -0.00193 0.00034 -0.00270
Cl27 -0.00129 0.00105 0.00281
K1 0.00086 -0.00073 -0.00151
K2 0.00064 -0.00124 -0.00439
K3 0.00066 0.00095 -0.00007
K4 -0.00061 -0.00123 0.00216
Cs1 -0.00053 -0.00031 0.00252
Cs2 0.00164 -0.00081 0.00235
Cs3 0.00044 0.00104 0.00195
Au1 -0.00123 -0.00007 -0.00060
Au2 -0.00156 -0.00282 -0.00102
Hg1 -0.00217 0.00043 0.00425
Hg2 -0.00031 0.00064 -0.00235
Hg3 -0.00049 -0.00263 -0.00554
Hg4 -0.09491 -0.00421 -0.08091
Hg5 0.00084 0.00107 0.00150
Hg6 -0.00035 0.00303 0.00386
Hg7 -0.00035 -0.00058 0.00265
Hg8 -0.00252 0.00576 0.00145
Hg9 0.00079 -0.00093 0.00363

Hg4 moved by 0.00188 0.00301 -0.01457
Cl1 -0.00103 -0.00055 0.00158
Cl2 0.00192 -0.00042 -0.00320
Cl3 -0.00238 -0.00129 0.00214
Cl4 0.00085 0.00068 0.00206
Cl5 0.00044 0.00022 -0.00105
Cl6 -0.00015 0.00091 -0.00015
Cl7 -0.00043 -0.00086 -0.00169
Cl8 -0.00276 -0.00091 -0.00141
Cl9 -0.00121 -0.00067 -0.00121
Cl10 0.00222 0.00180 0.00307
Cl11 0.00074 0.00124 0.00003
Cl12 -0.00101 0.00012 0.00245
Cl13 0.00181 0.00018 0.00165
Cl14 0.00318 0.00119 0.00106
Cl15 -0.04954 -0.00429 -0.03841
Cl16 -0.00161 -0.00029 0.00083
Cl17 -0.04652 0.00266 -0.03647
Cl18 -0.00095 -0.00010 -0.00056
Cl19 0.00176 0.00011 -0.00369
Cl20 0.00023 -0.00074 0.00038
Cl21 -0.00046 0.00200 -0.00250
Cl22 0.00081 -0.00186 0.00030
Cl23 0.00117 0.00145 0.00135
Cl24 -0.00060 -0.00078 0.00067
Cl25 -0.00183 0.00066 -0.00177
Cl26 -0.00172 0.00079 0.00041
Cl27 -0.00222 0.00043 -0.00101
K1 -0.00070 0.00202 0.00072
K2 -0.00037 -0.00050 0.00318
K3 -0.00013 -0.00157 0.00032
K4 -0.00148 -0.00060 -0.00159
Cs1 -0.00066 -0.00086 -0.00054
Cs2 -0.00031 0.00011 -0.00268
Cs3 -0.00100 -0.00117 -0.00162
Au1 -0.00080 0.00054 -0.00035
Au2 0.00163 0.00168 -0.00040
Hg1 0.00275 0.00067 -0.00419
Hg2 0.00108 -0.00056 0.00190
Hg3 -0.00104 0.00620 0.00502
Hg4 0.09434 0.00164 0.07946
Hg5 0.00087 0.00015 -0.00194
Hg6 0.00178 -0.00019 0.00043
Hg7 0.00071 -0.00099 -0.00231
Hg8 0.00198 -0.00733 0.00049
Hg9 0.00067 -0.00097 -0.00072

Hg5 moved by 0.01500 -0.00004 0.00002
Cl1 0.00094 -0.00046 -0.00059
Cl2 0.00052 -0.00096 -0.00023
Cl3 -0.00111 0.00015 0.00036
Cl4 0.00232 0.00134 0.00125
Cl5 0.00144 0.00001 0.00122
Cl6 0.00040 0.00090 -0.00042
Cl7 -0.00225 -0.00069 -0.00278
Cl8 -0.00144 -0.00036 -0.00147
Cl9 -0.00271 -0.00129 -0.00233
Cl10 0.00039 0.00152 0.00119
Cl11 0.00089 0.00045 -0.00012
Cl12 0.00124 0.00082 0.00007
Cl13 0.00137 -0.00105 0.00094
Cl14 0.15758 0.03162 0.02924
Cl15 0.00225 -0.00019 0.00058
Cl16 0.16458 0.04007 0.03297
Cl17 -0.00143 0.00072 -0.00152
Cl18 -0.00005 0.00046 -0.00157
Cl19 -0.00032 0.00047 -0.00032
Cl20 0.00004 -0.00062 0.00002
Cl21 -0.00055 -0.00039 0.00011
Cl22 0.00071 -0.00081 0.00101
Cl23 -0.00005 0.00023 -0.00031
Cl24 0.00071 0.00003 -0.00041
Cl25 -0.00182 -0.00011 -0.00026
Cl26 -0.00214 -0.00086 -0.00085
Cl27 -0.00171 0.00076 0.00085
K1 -0.00049 0.00078 -0.00064
K2 0.00007 -0.00091 -0.00073
K3 -0.00016 -0.00019 -0.00010
K4 0.00304 -0.00365 0.00095
Cs1 0.00423 -0.00260 0.00122
Cs2 0.00018 0.00143 0.00246
Cs3 -0.00109 0.00186 0.00282
Au1 -0.00041 0.00121 -0.00086
Au2 0.00091 0.00063 -0.00139
Hg1 0.00114 0.00005 -0.00091
Hg2 0.00194 0.00001 -0.00007
Hg3 -0.00053 0.00179 -0.00021
Hg4 0.00007 -0.00124 -0.00077
Hg5 -0.32571 -0.07028 -0.06189
Hg6 0.00163 0.00147 0.00152
Hg7 -0.00311 -0.00035 -0.00046
Hg8 0.00088 -0.00079 0.00105
Hg9 -0.00240 -0.00098 0.00135

Hg5 moved by -0.01500 0.00004 -0.00002
Cl1 -0.00200 -0.00094 0.00063
Cl2 0.00044 -0.00105 0.00060
Cl3 0.00010 0.00097 0.00004
Cl4 -0.00081 -0.00031 0.00148
Cl5 0.00163 -0.00020 0.00009
Cl6 -0.00014 0.00081 -0.00102
Cl7 0.00063 -0.00057 -0.00057
Cl8 -0.00181 -0.00053 -0.00180
Cl9 -0.00001 -0.00074 -0.00179
Cl10 0.00342 0.00131 0.00095
Cl11 0.00054 0.00054 -0.00033
Cl12 -0.00154 -0.00031 0.00078
Cl13 0.00158 0.00112 0.00021
Cl14 -0.16175 -0.03201 -0.03097
Cl15 0.00219 -0.00019 0.00067
Cl16 -0.15813 -0.03776 -0.03035
Cl17 -0.00120 0.00112 -0.00106
Cl18 -0.00217 -0.00078 -0.00134
Cl19 -0.00001 0.00070 -0.00002
Cl20 0.00106 -0.00006 -0.00001
Cl21 -0.00016 -0.00022 0.00026
Cl22 0.00099 -0.00038 0.00155
Cl23 0.00221 0.00010 0.00116
Cl24 -0.00031 0.00000 0.00093
Cl25 -0.00180 -0.00028 -0.00121
Cl26 -0.00153 0.00199 -0.00143
Cl27 -0.00179 0.00073 0.00097
K1 0.00067 0.00047 -0.00014
K2 0.00016 -0.00081 -0.00052
K3 0.00068 -0.00046 0.00033
K4 -0.00517 0.00183 -0.00039
Cs1 -0.00541 0.00143 0.00076
Cs2 0.00118 -0.00213 -0.00279
Cs3 0.00053 -0.00196 -0.00246
Au1 -0.00163 -0.00073 -0.00008
Au2 -0.00081 -0.00173 -0.00003
Hg1 -0.00061 0.00103 0.00100
Hg2 -0.00118 0.00009 -0.00035
Hg3 -0.00098 0.00171 -0.00037
Hg4 -0.00040 -0.00137 -0.00083
Hg5 0.32763 0.07103 0.06141
Hg6 -0.00018 0.00135 0.00280
Hg7 0.00348 -0.00122 0.00081
Hg8 -0.00146 -0.00065 0.00086
Hg9 0.00386 -0.00093 0.00156

Hg5 moved by -0.00064 0.01499 0.00002
Cl1 -0.00147 -0.00348 0.00117
Cl2 0.00057 -0.00097 -0.00010
Cl3 -0.00045 0.00040 0.00032
Cl4 -0.00007 -0.00144 0.00204
Cl5 0.00150 -0.00007 0.00061
Cl6 0.00001 0.00200 0.00002
Cl7 -0.00100 -0.00049 -0.00197
Cl8 -0.00177 -0.00074 -0.00278
Cl9 -0.00067 -0.00047 -0.00198
Cl10 0.00271 0.00202 0.00124
Cl11 0.00052 0.00007 -0.00114
Cl12 -0.00152 0.00033 0.00223
Cl13 0.00166 -0.00146 0.00151
Cl14 0.02949 0.01218 0.00430
Cl15 0.00218 -0.00020 0.00042
Cl16 0.02936 0.01100 0.00537
Cl17 -0.00138 0.00080 -0.00153
Cl18 -0.00166 -0.00189 -0.00082
Cl19 0.00003 0.00063 -0.00076
Cl20 0.00059 -0.00054 0.00008
Cl21 -0.00016 -0.00024 -0.00039
Cl22 0.00077 -0.00071 0.00103
Cl23 0.00090 0.00032 0.00024
Cl24 0.00029 0.00118 0.00088
Cl25 -0.00185 -0.00016 -0.00079
Cl26 -0.00133 -0.00045 -0.00031
Cl27 -0.00176 0.00074 0.00069
K1 0.00007 0.00059 -0.00042
K2 0.00012 -0.00093 -0.00012
K3 0.00024 -0.00035 0.00012
K4 -0.00241 -0.00134 -0.00058
Cs1 -0.00171 -0.00083 0.00007
Cs2 0.00180 0.00015 0.00133
Cs3 0.00093 0.00052 0.00185
Au1 -0.00106 0.00034 -0.00081
Au2 0.00001 -0.00041 -0.00120
Hg1 -0.00186 0.00019 0.00302
Hg2 0.00061 -0.00014 0.00007
Hg3 -0.00073 0.00180 0.00021
Hg4 -0.00015 -0.00120 -0.00030
Hg5 -0.05603 -0.03621 -0.01172
Hg6 -0.00087 0.00129 0.00455
Hg7 0.00266 0.00991 -0.00391
Hg8 -0.00010 -0.00093 0.00122
Hg9 0.00298 0.00917 -0.00296

Hg5 moved by 0.00064 -0.01499 -0.00002
Cl1 0.00056 0.00185 -0.00122
Cl2 0.00039 -0.00104 0.00047
Cl3 -0.00055 0.00073 0.00008
Cl4 0.00160 0.00250 0.00073
Cl5 0.00158 -0.00013 0.00070
Cl6 0.00027 -0.00031 -0.00151
Cl7 -0.00064 -0.00077 -0.00139
Cl8 -0.00148 -0.00015 -0.00052
Cl9 -0.00208 -0.00161 -0.00218
Cl10 0.00113 0.00086 0.00094
Cl11 0.00091 0.00092 0.00070
Cl12 0.00108 0.00055 -0.00125
Cl13 0.00134 0.00150 -0.00034
Cl14 -0.02337 -0.00959 -0.00357
Cl15 0.00226 -0.00019 0.00084
Cl16 -0.03280 -0.01210 -0.00524
Cl17 -0.00124 0.00103 -0.00104
Cl18 -0.00058 0.00155 -0.00214
Cl19 -0.00036 0.00054 0.00041
Cl20 0.00051 -0.00014 -0.00007
Cl21 -0.00055 -0.00037 0.00075
Cl22 0.00093 -0.00048 0.00153
Cl23 0.00127 0.00000 0.00061
Cl24 0.00010 -0.00113 -0.00025
Cl25 -0.00178 -0.00023 -0.00069
Cl26 -0.00239 0.00160 -0.00199
Cl27 -0.00174 0.00074 0.00112
K1 0.00011 0.00065 -0.00035
K2 0.00010 -0.00079 -0.00112
K3 0.00028 -0.00030 0.00011
K4 0.00028 -0.00056 0.00115
Cs1 0.00054 -0.00027 0.00190
Cs2 -0.00041 -0.00089 -0.00166
Cs3 -0.00153 -0.00058 -0.00149
Au1 -0.00098 0.00015 -0.00014
Au2 0.00008 -0.00072 -0.00021
Hg1 0.00231 0.00086 -0.00289
Hg2 0.00015 0.00025 -0.00048
Hg3 -0.00078 0.00171 -0.00079
Hg4 -0.00018 -0.00142 -0.00129
Hg5 0.05756 0.03729 0.01118
Hg6 0.00239 0.00157 -0.00025
Hg7 -0.00217 -0.01153 0.00417
Hg8 -0.00049 -0.00051 0.00069
Hg9 -0.00161 -0.01105 0.00597

Hg5 moved by -0.00188 -0.00301 0.01457
Cl1 -0.00141 -0.00098 0.00291
Cl2 0.00120 -0.00060 -0.00136
Cl3 0.00054 0.00199 0.00020
Cl4 0.00046 0.00161 0.00204
Cl5 0.00179 -0.00013 -0.00119
Cl6 0.00239 0.00205 -0.00055
Cl7 -0.00091 -0.00078 -0.00198
Cl8 -0.00167 -0.00078 -0.00210
Cl9 -0.00044 -0.00095 -0.00107
Cl10 0.00288 0.00152 0.00210
Cl11 0.00067 0.00032 -0.00060
Cl12 -0.00117 0.00006 0.00304
Cl13 0.00218 -0.00008 0.00201
Cl14 0.00530 -0.00083 0.00762
Cl15 0.00179 -0.00030 -0.00016
Cl16 -0.00157 -0.00204 0.00700
Cl17 -0.00150 0.00089 -0.00201
Cl18 -0.00153 0.00069 -0.00096
Cl19 0.00024 0.00025 -0.00114
Cl20 0.00156 0.00097 -0.00013
Cl21 0.00005 -0.00058 -0.00083
Cl22 0.00061 -0.00064 0.00057
Cl23 0.00100 0.00012 0.00002
Cl24 0.00207 0.00178 0.00235
Cl25 -0.00174 -0.00030 -0.00249
Cl26 -0.00103 0.00022 0.00026
Cl27 -0.00214 0.00061 0.00009
K1 0.00089 -0.00006 0.00152
K2 0.00015 -0.00063 0.00052
K3 0.00092 -0.00089 0.00186
K4 -0.00061 -0.00083 -0.00123
Cs1 -0.00028 -0.00077 -0.00047
Cs2 0.00173 0.00036 0.00022
Cs3 0.00092 0.00090 0.00062
Au1 -0.00309 -0.00312 -0.00038
Au2 -0.00263 -0.00409 -0.00080
Hg1 -0.00124 0.00222 0.00027
Hg2 -0.00079 0.00047 0.00174
Hg3 -0.00055 0.00188 0.00144
Hg4 0.00005 -0.00110 0.00090
Hg5 -0.00377 0.00384 -0.02009
Hg6 -0.00039 0.00250 0.00225
Hg7 -0.00015 -0.00232 -0.00333
Hg8 -0.00135 -0.00041 0.00303
Hg9 0.00057 -0.00202 -0.00168

Hg5 moved by 0.00188 0.00301 -0.01457
Cl1 0.00036 -0.00034 -0.00283
Cl2 -0.00024 -0.00141 0.00173
Cl3 -0.00156 -0.00090 0.00020
Cl4 0.00106 -0.00060 0.00067
Cl5 0.00127 -0.00007 0.00253
Cl6 -0.00212 -0.00034 -0.00078
Cl7 -0.00073 -0.00048 -0.00138
Cl8 -0.00158 -0.00012 -0.00117
Cl9 -0.00231 -0.00111 -0.00310
Cl10 0.00095 0.00134 0.00010
Cl11 0.00076 0.00067 0.00013
Cl12 0.00085 0.00038 -0.00223
Cl13 0.00077 0.00013 -0.00083
Cl14 0.00125 0.00310 -0.00676
Cl15 0.00265 -0.00009 0.00141
Cl16 -0.00252 0.00122 -0.00701
Cl17 -0.00112 0.00094 -0.00057
Cl18 -0.00071 -0.00099 -0.00193
Cl19 -0.00057 0.00092 0.00079
Cl20 -0.00045 -0.00162 0.00015
Cl21 -0.00076 -0.00003 0.00120
Cl22 0.00109 -0.00055 0.00199
Cl23 0.00118 0.00021 0.00084
Cl24 -0.00162 -0.00176 -0.00200
Cl25 -0.00187 -0.00009 0.00101
Cl26 -0.00264 0.00092 -0.00257
Cl27 -0.00136 0.00087 0.00174
K1 -0.00073 0.00132 -0.00230
K2 0.00007 -0.00108 -0.00176
K3 -0.00038 0.00023 -0.00163
K4 -0.00148 -0.00104 0.00184
Cs1 -0.00092 -0.00035 0.00241
Cs2 -0.00036 -0.00106 -0.00060
Cs3 -0.00150 -0.00101 -0.00022
Au1 0.00101 0.00353 -0.00056
Au2 0.00280 0.00306 -0.00062
Hg1 0.00173 -0.00112 -0.00023
Hg2 0.00158 -0.00037 -0.00215
Hg3 -0.00097 0.00162 -0.00202
Hg4 -0.00037 -0.00152 -0.00249
Hg5 0.00545 -0.00261 0.01975
Hg6 0.00187 0.00033 0.00212
Hg7 0.00054 0.00077 0.00374
Hg8 0.00074 -0.00103 -0.00112
Hg9 0.00089 0.00010 0.00453

Hg6 moved by 0.01500 -0.00004 0.00002
Cl1 -0.00121 -0.00126 0.00212
Cl2 0.00003 -0.00159 0.00081
Cl3 0.00299 0.00231 -0.00009
Cl4 -0.00018 -0.00038 0.00195
Cl5 0.00304 -0.00028 0.00084
Cl6 0.00006 0.00084 -0.00072
Cl7 -0.00225 -0.00141 -0.00162
Cl8 -0.00163 -0.00039 -0.00179
Cl9 0.08021 0.05988 0.06896
Cl10 0.00173 0.00132 0.00102
Cl11 0.08474 0.05382 0.06037
Cl12 -0.00050 -0.00009 0.00097
Cl13 -0.00029 -0.00031 0.00010
Cl14 0.00153 0.00129 0.00038
Cl15 0.00351 0.00018 0.00108
Cl16 -0.00046 -0.00013 0.00026
Cl17 -0.00394 0.00151 -0.00202
Cl18 -0.00047 -0.00011 -0.00010
Cl19 0.00121 0.00026 -0.00128
Cl20 0.00026 -0.00038 0.00008
Cl21 -0.00079 -0.00012 0.00024
Cl22 0.00149 -0.00083 0.00262
Cl23 0.00115 0.00006 0.00046
Cl24 0.00260 0.00225 0.00052
Cl25 -0.00218 -0.00041 -0.00103
Cl26 -0.00061 0.00052 -0.00121
Cl27 -0.00386 0.00067 0.00039
K1 0.00117 0.00193 0.00014
K2 0.00082 -0.00125 0.00247
K3 0.00006 -0.00023 -0.00013
K4 -0.00019 -0.00012 0.00102
Cs1 -0.00133 -0.00110 0.00270
Cs2 0.00053 -0.00035 -0.00042
Cs3 0.00714 -0.00133 0.00031
Au1 -0.00086 0.00032 -0.00050
Au2 -0.00370 -0.00223 -0.00023
Hg1 0.00075 0.00064 -0.00013
Hg2 -0.00138 0.00467 -0.00197
Hg3 0.00188 0.00292 -0.00308
Hg4 0.00116 -0.00431 -0.00234
Hg5 0.00175 -0.00097 -0.00158
Hg6 -0.17589 -0.11815 -0.12718
Hg7 -0.00155 0.00288 -0.00194
Hg8 0.00037 -0.00062 0.00070
Hg9 0.00309 0.00009 -0.00114

Hg6 moved by -0.01500 0.00004 -0.00002
Cl1 0.00015 -0.00007 -0.00199
Cl2 0.00093 -0.00044 -0.00044
Cl3 -0.00399 -0.00119 0.00047
Cl4 0.00170 0.00141 0.00079
Cl5 0.00005 0.00008 0.00049
Cl6 0.00020 0.00087 -0.00074
Cl7 0.00062 0.00014 -0.00175
Cl8 -0.00162 -0.00050 -0.00150
Cl9 -0.08079 -0.05890 -0.06961
Cl10 0.00207 0.00152 0.00113
Cl11 -0.08641 -0.05603 -0.06449
Cl12 0.00017 0.00060 -0.00013
Cl13 0.00325 0.00037 0.00106
Cl14 0.00466 0.00088 0.00034
Cl15 0.00093 -0.00057 0.00017
Cl16 -0.00322 -0.00059 -0.00017
Cl17 0.00127 0.00034 -0.00058
Cl18 -0.00176 -0.00021 -0.00283
Cl19 -0.00141 0.00091 0.00069
Cl20 0.00084 -0.00030 -0.00007
Cl21 0.00008 -0.00048 0.00011
Cl22 0.00021 -0.00036 -0.00005
Cl23 0.00102 0.00027 0.00039
Cl24 -0.00220 -0.00223 0.00007
Cl25 -0.00144 0.00002 -0.00044
Cl26 -0.00306 0.00060 -0.00107
Cl27 0.00035 0.00082 0.00143
K1 -0.00099 -0.00066 -0.00092
K2 -0.00059 -0.00048 -0.00368
K3 0.00046 -0.00042 0.00036
K4 -0.00192 -0.00172 -0.00045
Cs1 0.00014 -0.00006 -0.00075
Cs2 0.00082 -0.00035 0.00009
Cs3 -0.00771 0.00122 0.00005
Au1 -0.00118 0.00015 -0.00044
Au2 0.00380 0.00114 -0.00118
Hg1 -0.00023 0.00045 0.00023
Hg2 0.00213 -0.00453 0.00156
Hg3 -0.00337 0.00059 0.00248
Hg4 -0.00147 0.00167 0.00075
Hg5 -0.00006 0.00221 0.00116
Hg6 0.17823 0.12115 0.13189
Hg7 0.00195 -0.00447 0.00228
Hg8 -0.00095 -0.00082 0.00121
Hg9 -0.00164 -0.00201 0.00407

Hg6 moved by -0.00064 0.01499 0.00002
Cl1 -0.00083 0.00089 0.00033
Cl2 0.00019 -0.00160 0.00048
Cl3 -0.00360 -0.00186 0.00050
Cl4 0.00080 -0.00029 0.00171
Cl5 0.00100 -0.00086 0.00092
Cl6 0.00021 0.00082 -0.00104
Cl7 -0.00039 -0.00174 -0.00145
Cl8 -0.00164 -0.00038 -0.00196
Cl9 0.05366 0.04953 0.04838
Cl10 0.00181 0.00123 0.00091
Cl11 0.05619 0.04679 0.04291
Cl12 -0.00053 -0.00015 0.00081
Cl13 0.00132 0.00026 0.00050
Cl14 0.00204 0.00104 0.00018
Cl15 0.00257 -0.00020 0.00023
Cl16 -0.00177 -0.00069 -0.00042
Cl17 -0.00253 0.00112 -0.00205
Cl18 -0.00104 -0.00010 -0.00157
Cl19 0.00010 0.00246 -0.00084
Cl20 0.00050 -0.00021 -0.00018
Cl21 -0.00025 -0.00031 -0.00035
Cl22 0.00077 -0.00059 0.00123
Cl23 0.00105 0.00001 0.00015
Cl24 -0.00115 -0.00335 -0.00001
Cl25 -0.00194 -0.00043 -0.00101
Cl26 -0.00218 0.00047 -0.00026
Cl27 -0.00205 0.00096 0.00084
K1 -0.00012 0.00155 -0.00083
K2 0.00034 -0.00102 0.00115
K3 0.00031 -0.00015 0.00017
K4 -0.00155 0.00009 -0.00058
Cs1 -0.00083 -0.00124 0.00252
Cs2 0.00069 -0.00024 0.00004
Cs3 0.00138 -0.00210 -0.00135
Au1 -0.00101 0.00015 -0.00048
Au2 0.00494 0.00470 -0.00191
Hg1 0.00038 0.00065 0.00043
Hg2 0.00200 0.00393 -0.00228
Hg3 -0.00039 0.00187 -0.00030
Hg4 -0.00039 -0.00233 0.00066
Hg5 0.00086 0.00054 0.00095
Hg6 -0.11161 -0.09861 -0.08770
Hg7 0.00199 0.00086 -0.00244
Hg8 -0.00012 -0.00044 0.00135
Hg9 0.00085 -0.00104 0.00167

Hg6 moved by 0.00064 -0.01499 -0.00002
Cl1 -0.00018 -0.00226 -0.00030
Cl2 0.00076 -0.00043 -0.00010
Cl3 0.00273 0.00281 -0.00010
Cl4 0.00073 0.00130 0.00102
Cl5 0.00207 0.00068 0.00042
Cl6 0.00005 0.00089 -0.00042
Cl7 -0.00126 0.00051 -0.00191
Cl8 -0.00161 -0.00052 -0.00132
Cl9 -0.05441 -0.05112 -0.05076
Cl10 0.00200 0.00161 0.00124
Cl11 -0.05662 -0.04593 -0.04477
Cl12 0.00022 0.00065 0.00002
Cl13 0.00162 -0.00020 0.00066
Cl14 0.00415 0.00114 0.00054
Cl15 0.00187 -0.00019 0.00102
Cl16 -0.00191 -0.00004 0.00050
Cl17 -0.00013 0.00071 -0.00054
Cl18 -0.00118 -0.00022 -0.00134
Cl19 -0.00047 -0.00130 0.00054
Cl20 0.00059 -0.00047 0.00019
Cl21 -0.00046 -0.00030 0.00071
Cl22 0.00093 -0.00060 0.00133
Cl23 0.00112 0.00032 0.00071
Cl24 0.00154 0.00342 0.00057
Cl25 -0.00168 0.00004 -0.00046
Cl26 -0.00148 0.00065 -0.00205
Cl27 -0.00145 0.00053 0.00098
K1 0.00028 -0.00028 0.00003
K2 -0.00011 -0.00071 -0.00235
K3 0.00022 -0.00050 0.00005
K4 -0.00054 -0.00194 0.00118
Cs1 -0.00036 0.00007 -0.00057
Cs2 0.00066 -0.00046 -0.00036
Cs3 -0.00195 0.00198 0.00171
Au1 -0.00102 0.00032 -0.00047
Au2 -0.00485 -0.00583 0.00050
Hg1 0.00015 0.00044 -0.00033
Hg2 -0.00120 -0.00386 0.00182
Hg3 -0.00112 0.00163 -0.00027
Hg4 0.00008 -0.00027 -0.00226
Hg5 0.00082 0.00067 -0.00135
Hg6 0.11290 0.10130 0.09168
Hg7 -0.00165 -0.00239 0.00282
Hg8 -0.00046 -0.00100 0.00055
Hg9 0.00062 -0.00087 0.00124

Hg6 moved by -0.00188 -0.00301 0.01457
Cl1 0.00091 0.00064 -0.00063
Cl2 0.00096 -0.00075 -0.00054
Cl3 -0.00129 0.00088 0.00197
Cl4 0.00124 0.00076 0.00344
Cl5 0.00134 0.00166 0.00098
Cl6 0.00037 0.00086 -0.00149
Cl7 -0.00046 -0.00047 0.00098
Cl8 -0.00180 -0.00054 -0.00274
Cl9 0.04085 0.03073 0.04043
Cl10 0.00167 0.00124 0.00014
Cl11 0.04282 0.02768 0.03881
Cl12 0.00038 0.00048 -0.00054
Cl13 0.00232 0.00035 0.00021
Cl14 0.00314 0.00061 0.00061
Cl15 0.00170 -0.00094 -0.00069
Cl16 -0.00191 -0.00096 -0.00033
Cl17 -0.00069 0.00032 -0.00107
Cl18 -0.00164 -0.00024 -0.00360
Cl19 -0.00058 0.00181 0.00186
Cl20 0.00087 -0.00005 -0.00095
Cl21 0.00035 -0.00080 -0.00144
Cl22 -0.00009 -0.00037 -0.00082
Cl23 0.00087 -0.00003 -0.00069
Cl24 -0.00042 0.00002 0.00190
Cl25 -0.00214 -0.00044 -0.00177
Cl26 -0.00178 0.00200 -0.00132
Cl27 -0.00066 0.00113 0.00063
K1 0.00028 0.00098 -0.00130
K2 0.00104 -0.00037 0.00147
K3 0.00049 -0.00027 0.00157
K4 -0.00071 -0.00068 -0.00033
Cs1 0.00023 -0.00028 0.00424
Cs2 0.00080 -0.00032 0.00159
Cs3 -0.00034 -0.00079 -0.00414
Au1 -0.00114 -0.00015 -0.00056
Au2 0.00035 -0.00021 -0.00061
Hg1 0.00004 0.00084 0.00225
Hg2 -0.00090 -0.00660 -0.00336
Hg3 -0.00268 0.00040 0.00438
Hg4 -0.00156 0.00245 0.00133
Hg5 0.00010 0.00317 0.00020
Hg6 -0.07896 -0.05502 -0.08784
Hg7 -0.00169 -0.00628 -0.00129
Hg8 -0.00037 -0.00030 0.00312
Hg9 -0.00129 -0.00214 0.00594

Hg6 moved by 0.00188 0.00301 -0.01457
Cl1 -0.00204 -0.00200 0.00080
Cl2 0.00000 -0.00128 0.00090
Cl3 0.00026 0.00026 -0.00156
Cl4 0.00028 0.00028 -0.00069
Cl5 0.00174 -0.00188 0.00032
Cl6 -0.00011 0.00084 0.00003
Cl7 -0.00118 -0.00081 -0.00436
Cl8 -0.00145 -0.00035 -0.00054
Cl9 -0.04235 -0.03171 -0.04436
Cl10 0.00213 0.00160 0.00201
Cl11 -0.04243 -0.02747 -0.03912
Cl12 -0.00070 0.00003 0.00138
Cl13 0.00066 -0.00028 0.00097
Cl14 0.00308 0.00155 0.00012
Cl15 0.00275 0.00056 0.00195
Cl16 -0.00178 0.00022 0.00043
Cl17 -0.00200 0.00153 -0.00154
Cl18 -0.00058 -0.00007 0.00067
Cl19 0.00051 -0.00058 -0.00243
Cl20 0.00023 -0.00063 0.00096
Cl21 -0.00106 0.00020 0.00180
Cl22 0.00179 -0.00083 0.00340
Cl23 0.00130 0.00035 0.00154
Cl24 0.00083 0.00000 -0.00132
Cl25 -0.00148 0.00005 0.00029
Cl26 -0.00189 -0.00085 -0.00096
Cl27 -0.00286 0.00035 0.00118
K1 -0.00009 0.00029 0.00054
K2 -0.00082 -0.00136 -0.00267
K3 0.00004 -0.00037 -0.00134
K4 -0.00140 -0.00116 0.00089
Cs1 -0.00139 -0.00087 -0.00229
Cs2 0.00056 -0.00038 -0.00193
Cs3 -0.00023 0.00068 0.00450
Au1 -0.00090 0.00062 -0.00039
Au2 -0.00024 -0.00089 -0.00081
Hg1 0.00048 0.00025 -0.00216
Hg2 0.00166 0.00680 0.00301
Hg3 0.00121 0.00312 -0.00500
Hg4 0.00126 -0.00514 -0.00292
Hg5 0.00158 -0.00190 -0.00064
Hg6 0.08011 0.05752 0.09192
Hg7 0.00205 0.00463 0.00160
Hg8 -0.00021 -0.00115 -0.00121
Hg9 0.00270 0.00020 -0.00299

Hg7 moved by 0.01500 -0.00004 0.00002
Cl1 0.00038 -0.00179 0.00000
Cl2 0.00026 -0.00123 0.00017
Cl3 0.00034 0.00120 0.00096
Cl4 0.09802 0.01856 0.06652
Cl5 0.00203 0.00036 0.00169
Cl6 -0.00012 0.00042 -0.00055
Cl7 -0.00321 -0.00065 -0.00251
Cl8 -0.00139 -0.00017 -0.00060
Cl9 -0.00131 -0.00141 -0.00158
Cl10 -0.00009 0.00119 0.00011
Cl11 0.00203 0.00099 -0.00007
Cl12 0.00360 0.00324 -0.00453
Cl13 -0.00130 0.00072 0.00063
Cl14 0.00249 0.00046 0.00046
Cl15 0.00222 -0.00024 0.00070
Cl16 0.00119 0.00059 0.00017
Cl17 -0.00266 0.00106 -0.00207
Cl18 0.00037 0.00018 -0.00089
Cl19 -0.00057 0.00071 0.00007
Cl20 0.00002 -0.00054 -0.00014
Cl21 -0.00056 -0.00035 0.00004
Cl22 0.00083 -0.00066 0.00124
Cl23 0.00091 0.00012 0.00006
Cl24 0.00184 -0.00028 -0.00001
Cl25 -0.00181 -0.00023 -0.00081
Cl26 0.10780 0.01422 0.06064
Cl27 -0.00183 0.00071 0.00077
K1 -0.00090 0.00197 0.00163
K2 0.00000 -0.00090 -0.00065
K3 0.00019 -0.00031 -0.00008
K4 0.00573 -0.00152 -0.00088
Cs1 0.00000 0.00222 0.00220
Cs2 -0.00079 -0.00104 0.00169
Cs3 0.00107 -0.00189 0.00095
Au1 -0.00068 0.00054 -0.00056
Au2 -0.00061 -0.00463 -0.00456
Hg1 0.00331 0.00108 -0.00195
Hg2 0.00222 -0.00097 -0.00074
Hg3 -0.00046 0.00170 -0.00025
Hg4 0.00113 -0.00110 -0.00113
Hg5 -0.00243 0.00285 -0.00054
Hg6 -0.00104 0.00316 0.00038
Hg7 -0.21844 -0.03192 -0.11494
Hg8 0.00013 -0.00058 0.00114
Hg9 0.00209 -0.00586 -0.00217

Hg7 moved by -0.01500 0.00004 -0.00002
Cl1 -0.00138 0.00040 0.00008
Cl2 0.00070 -0.00078 0.00020
Cl3 -0.00130 -0.00007 -0.00059
Cl4 -0.10110 -0.01877 -0.06822
Cl5 0.00105 -0.00055 -0.00037
Cl6 0.00039 0.00128 -0.00091
Cl7 0.00156 -0.00061 -0.00085
Cl8 -0.00186 -0.00072 -0.00267
Cl9 -0.00140 -0.00063 -0.00255
Cl10 0.00389 0.00165 0.00204
Cl11 -0.00060 0.00000 -0.00039
Cl12 -0.00402 -0.00286 0.00575
Cl13 0.00427 -0.00068 0.00052
Cl14 0.00365 0.00171 0.00026
Cl15 0.00222 -0.00015 0.00056
Cl16 -0.00486 -0.00132 -0.00007
Cl17 0.00003 0.00078 -0.00051
Cl18 -0.00259 -0.00050 -0.00202
Cl19 0.00023 0.00046 -0.00040
Cl20 0.00107 -0.00014 0.00015
Cl21 -0.00015 -0.00026 0.00032
Cl22 0.00087 -0.00053 0.00133
Cl23 0.00126 0.00020 0.00079
Cl24 -0.00143 0.00033 0.00060
Cl25 -0.00181 -0.00016 -0.00066
Cl26 -0.10547 -0.01210 -0.05853
Cl27 -0.00167 0.00077 0.00105
K1 0.00107 -0.00071 -0.00239
K2 0.00023 -0.00082 -0.00059
K3 0.00034 -0.00034 0.00030
K4 -0.00783 -0.00030 0.00145
Cs1 -0.00119 -0.00341 -0.00022
Cs2 0.00215 0.00035 -0.00202
Cs3 -0.00163 0.00178 -0.00059
Au1 -0.00136 -0.00007 -0.00039
Au2 0.00076 0.00334 0.00294
Hg1 -0.00279 0.00001 0.00204
Hg2 -0.00145 0.00107 0.00032
Hg3 -0.00105 0.00180 -0.00034
Hg4 -0.00145 -0.00152 -0.00047
Hg5 0.00415 -0.00164 0.00010
Hg6 0.00247 -0.00032 0.00395
Hg7 0.21737 0.03090 0.11515
Hg8 -0.00072 -0.00087 0.00077
Hg9 -0.00061 0.00400 0.00510

Hg7 moved by -0.00064 0.01499 0.00002
Cl1 0.00004 0.00998 -0.00178
Cl2 0.00071 -0.00091 -0.00023
Cl3 -0.00119 0.00126 0.00069
Cl4 0.01249 0.00698 0.00949
Cl5 0.00124 -0.00057 -0.00042
Cl6 0.00003 0.00045 -0.00074
Cl7 0.00021 -0.00079 -0.00121
Cl8 -0.00146 -0.00015 -0.00103
Cl9 -0.00219 -0.00194 -0.00175
Cl10 0.00106 0.00127 0.00065
Cl11 0.00073 0.00106 0.00105
Cl12 0.00066 0.00293 -0.00125
Cl13 0.00334 0.00114 0.00057
Cl14 0.00434 -0.00033 0.00053
Cl15 0.00212 -0.00014 0.00058
Cl16 -0.00345 -0.00266 -0.00007
Cl17 -0.00150 0.00119 -0.00170
Cl18 -0.00127 0.00010 -0.00341
Cl19 -0.00054 0.00023 0.00051
Cl20 0.00063 -0.00020 -0.00024
Cl21 -0.00037 -0.00033 0.00014
Cl22 0.00080 -0.00059 0.00118
Cl23 0.00110 0.00004 0.00024
Cl24 0.00003 -0.00071 0.00074
Cl25 -0.00190 -0.00023 -0.00105
Cl26 0.01137 0.00631 0.00672
Cl27 -0.00188 0.00062 0.00086
K1 0.00051 0.00069 0.00044
K2 0.00001 -0.00083 -0.00095
K3 0.00023 -0.00024 0.00066
K4 -0.00049 -0.00082 -0.00050
Cs1 0.00086 0.00021 0.00221
Cs2 0.00034 -0.00066 -0.00059
Cs3 -0.00179 0.00006 -0.00156
Au1 -0.00095 0.00031 -0.00049
Au2 -0.00265 0.00206 0.00284
Hg1 0.00138 0.00067 -0.00111
Hg2 -0.00080 0.00132 0.00063
Hg3 -0.00064 0.00190 -0.00019
Hg4 0.00006 -0.00151 -0.00057
Hg5 0.00142 0.01127 0.00050
Hg6 0.00452 0.00312 -0.00257
Hg7 -0.02208 -0.03680 -0.01811
Hg8 -0.00039 -0.00056 0.00149
Hg9 -0.00468 -0.00418 0.00880

Hg7 moved by 0.00064 -0.01499 -0.00002
Cl1 -0.00125 -0.01019 0.00192
Cl2 0.00025 -0.00110 0.00060
Cl3 0.00015 -0.00015 -0.00030
Cl4 -0.01092 -0.00587 -0.00674
Cl5 0.00184 0.00038 0.00175
Cl6 0.00024 0.00125 -0.00074
Cl7 -0.00187 -0.00048 -0.00216
Cl8 -0.00179 -0.00073 -0.00224
Cl9 -0.00054 -0.00010 -0.00237
Cl10 0.00275 0.00155 0.00151
Cl11 0.00071 -0.00004 -0.00149
Cl12 -0.00095 -0.00240 0.00206
Cl13 -0.00033 -0.00105 0.00062
Cl14 0.00184 0.00248 0.00019
Cl15 0.00232 -0.00024 0.00068
Cl16 -0.00023 0.00190 0.00015
Cl17 -0.00113 0.00065 -0.00088
Cl18 -0.00097 -0.00041 0.00047
Cl19 0.00020 0.00094 -0.00083
Cl20 0.00047 -0.00048 0.00024
Cl21 -0.00034 -0.00028 0.00022
Cl22 0.00090 -0.00060 0.00138
Cl23 0.00107 0.00028 0.00060
Cl24 0.00038 0.00068 -0.00015
Cl25 -0.00172 -0.00016 -0.00042
Cl26 -0.01509 -0.00551 -0.00908
Cl27 -0.00162 0.00087 0.00096
K1 -0.00035 0.00059 -0.00119
K2 0.00021 -0.00089 -0.00030
K3 0.00029 -0.00041 -0.00043
K4 -0.00161 -0.00095 0.00106
Cs1 -0.00203 -0.00143 -0.00022
Cs2 0.00103 -0.00002 0.00024
Cs3 0.00120 -0.00019 0.00190
Au1 -0.00109 0.00015 -0.00045
Au2 0.00290 -0.00323 -0.00442
Hg1 -0.00086 0.00041 0.00119
Hg2 0.00158 -0.00121 -0.00103
Hg3 -0.00087 0.00161 -0.00039
Hg4 -0.00037 -0.00112 -0.00102
Hg5 0.00022 -0.01000 -0.00089
Hg6 -0.00299 -0.00031 0.00681
Hg7 0.02254 0.03447 0.01860
Hg8 -0.00019 -0.00088 0.00042
Hg9 0.00604 0.00220 -0.00579

Hg7 moved by -0.00188 -0.00301 0.01457
Cl1 -0.00238 0.00004 0.00421
Cl2 0.00128 -0.00074 -0.00173
Cl3 -0.00125 0.00018 0.00127
Cl4 0.04248 0.00761 0.03764
Cl5 0.00107 -0.00034 -0.00092
Cl6 0.00057 0.00163 -0.00116
Cl7 -0.00096 -0.00114 -0.00239
Cl8 -0.00194 -0.00097 -0.00416
Cl9 -0.00080 -0.00082 -0.00068
Cl10 0.00358 0.00209 0.00118
Cl11 0.00137 0.00176 -0.00046
Cl12 -0.00512 -0.00468 0.00912
Cl13 0.00204 -0.00087 0.00210
Cl14 0.00380 0.00183 0.00170
Cl15 0.00191 -0.00025 -0.00042
Cl16 -0.00180 0.00086 0.00124
Cl17 -0.00170 0.00100 -0.00221
Cl18 -0.00122 -0.00154 -0.00207
Cl19 0.00062 0.00025 -0.00149
Cl20 0.00095 -0.00040 -0.00048
Cl21 0.00046 -0.00026 -0.00194
Cl22 0.00030 -0.00080 0.00011
Cl23 0.00077 0.00028 -0.00055
Cl24 0.00011 -0.00007 0.00173
Cl25 -0.00214 -0.00029 -0.00210
Cl26 0.04629 0.00620 0.03195
Cl27 -0.00211 0.00056 -0.00003
K1 0.00048 0.00132 0.00194
K2 0.00024 -0.00095 0.00137
K3 0.00041 -0.00023 0.00169
K4 -0.00041 -0.00116 -0.00437
Cs1 -0.00043 0.00005 0.00043
Cs2 0.00215 -0.00077 0.00265
Cs3 0.00064 -0.00129 -0.00068
Au1 -0.00137 -0.00018 -0.00059
Au2 -0.00279 0.00291 0.00264
Hg1 -0.00347 0.00037 0.00535
Hg2 -0.00024 0.00080 0.00244
Hg3 -0.00047 0.00209 0.00208
Hg4 0.00004 -0.00119 0.00176
Hg5 0.00056 -0.00582 -0.00477
Hg6 -0.00183 -0.00179 0.00110
Hg7 -0.07737 -0.01152 -0.08742
Hg8 -0.00036 -0.00083 0.00341
Hg9 -0.00193 0.00707 0.00152

Hg7 moved by 0.00188 0.00301 -0.01457
Cl1 0.00138 -0.00151 -0.00417
Cl2 -0.00032 -0.00127 0.00209
Cl3 0.00025 0.00094 -0.00089
Cl4 -0.04253 -0.00700 -0.03536
Cl5 0.00201 0.00014 0.00224
Cl6 -0.00029 0.00008 -0.00030
Cl7 -0.00070 -0.00013 -0.00099
Cl8 -0.00131 0.00007 0.00087
Cl9 -0.00192 -0.00121 -0.00346
Cl10 0.00025 0.00075 0.00098
Cl11 0.00006 -0.00077 -0.00002
Cl12 0.00421 0.00486 -0.00765
Cl13 0.00095 0.00093 -0.00090
Cl14 0.00236 0.00035 -0.00097
Cl15 0.00253 -0.00013 0.00167
Cl16 -0.00189 -0.00159 -0.00113
Cl17 -0.00094 0.00084 -0.00039
Cl18 -0.00101 0.00121 -0.00084
Cl19 -0.00095 0.00092 0.00115
Cl20 0.00015 -0.00028 0.00049
Cl21 -0.00116 -0.00034 0.00229
Cl22 0.00139 -0.00039 0.00244
Cl23 0.00140 0.00005 0.00140
Cl24 0.00031 0.00009 -0.00113
Cl25 -0.00148 -0.00009 0.00063
Cl26 -0.04868 -0.00475 -0.03442
Cl27 -0.00139 0.00092 0.00185
K1 -0.00032 -0.00006 -0.00268
K2 -0.00002 -0.00077 -0.00261
K3 0.00012 -0.00042 -0.00146
K4 -0.00170 -0.00063 0.00492
Cs1 -0.00076 -0.00126 0.00153
Cs2 -0.00076 0.00008 -0.00297
Cs3 -0.00121 0.00116 0.00105
Au1 -0.00068 0.00065 -0.00035
Au2 0.00306 -0.00420 -0.00424
Hg1 0.00394 0.00071 -0.00521
Hg2 0.00103 -0.00069 -0.00284
Hg3 -0.00104 0.00142 -0.00265
Hg4 -0.00035 -0.00142 -0.00334
Hg5 0.00116 0.00696 0.00428
Hg6 0.00332 0.00466 0.00325
Hg7 0.07844 0.01064 0.08801
Hg8 -0.00023 -0.00062 -0.00149
Hg9 0.00335 -0.00886 0.00136

Hg8 moved by 0.01500 -0.00004 0.00002
Cl1 -0.00077 -0.00080 0.00011
Cl2 0.00428 0.00114 -0.00551
Cl3 -0.00064 0.00060 0.00029
Cl4 0.00074 0.00050 0.00131
Cl5 -0.00134 0.00002 -0.00024
Cl6 -0.00001 0.00094 0.00042
Cl7 -0.00002 -0.00070 -0.00026
Cl8 -0.00166 -0.00073 -0.00126
Cl9 -0.00146 -0.00108 -0.00221
Cl10 0.00312 0.00202 0.00112
Cl11 0.00036 0.00028 -0.00060
Cl12 -0.00050 0.00027 0.00058
Cl13 0.00215 0.00038 0.00137
Cl14 0.00327 0.00095 0.00081
Cl15 -0.00078 0.00036 0.00067
Cl16 -0.00279 -0.00034 -0.00055
Cl17 0.00079 0.00097 -0.00099
Cl18 -0.00364 -0.00003 -0.00227
Cl19 -0.00037 0.00049 0.00013
Cl20 0.00178 -0.00061 -0.00021
Cl21 0.00119 -0.00349 -0.00077
Cl22 0.00046 -0.00154 0.00116
Cl23 0.09979 0.00823 0.06651
Cl24 0.00000 0.00001 0.00013
Cl25 0.09664 -0.00117 0.05720
Cl26 -0.00195 0.00049 -0.00131
Cl27 -0.00009 0.00111 0.00114
K1 -0.00146 -0.00046 0.00281
K2 0.00046 0.00264 0.00053
K3 0.00764 -0.00029 -0.00129
K4 -0.00116 -0.00108 0.00017
Cs1 -0.00190 0.00074 0.00294
Cs2 0.00224 -0.00246 0.00072
Cs3 -0.00044 0.00006 0.00007
Au1 0.00067 -0.00356 -0.00596
Au2 0.00024 -0.00052 -0.00072
Hg1 -0.00135 0.00162 -0.00114
Hg2 0.00349 0.00169 -0.00310
Hg3 -0.00319 0.00403 -0.00060
Hg4 0.00077 -0.00504 -0.00377
Hg5 0.00203 0.00087 -0.00109
Hg6 0.00139 0.00161 0.00221
Hg7 0.00061 -0.00087 0.00015
Hg8 -0.21098 -0.00519 -0.10931
Hg9 0.00238 -0.00205 0.00063

Hg8 moved by -0.01500 0.00004 -0.00002
Cl1 -0.00026 -0.00056 -0.00004
Cl2 -0.00337 -0.00330 0.00627
Cl3 -0.00036 0.00051 0.00011
Cl4 0.00077 0.00053 0.00143
Cl5 0.00442 -0.00022 0.00156
Cl6 0.00031 0.00078 -0.00190
Cl7 -0.00161 -0.00055 -0.00309
Cl8 -0.00159 -0.00017 -0.00201
Cl9 -0.00126 -0.00096 -0.00192
Cl10 0.00068 0.00082 0.00103
Cl11 0.00107 0.00072 0.00014
Cl12 0.00017 0.00023 0.00026
Cl13 0.00079 -0.00033 -0.00021
Cl14 0.00288 0.00122 -0.00008
Cl15 0.00523 -0.00076 0.00058
Cl16 -0.00090 -0.00039 0.00064
Cl17 -0.00342 0.00086 -0.00158
Cl18 0.00141 -0.00029 -0.00064
Cl19 0.00004 0.00068 -0.00047
Cl20 -0.00069 -0.00007 0.00022
Cl21 -0.00183 0.00283 0.00114
Cl22 0.00123 0.00036 0.00139
Cl23 -0.10250 -0.00841 -0.07021
Cl24 0.00041 0.00002 0.00046
Cl25 -0.09490 0.00070 -0.05461
Cl26 -0.00172 0.00064 -0.00097
Cl27 -0.00341 0.00038 0.00068
K1 0.00164 0.00171 -0.00359
K2 -0.00024 -0.00436 -0.00177
K3 -0.00713 -0.00036 0.00151
K4 -0.00094 -0.00074 0.00040
Cs1 0.00070 -0.00191 -0.00094
Cs2 -0.00088 0.00176 -0.00105
Cs3 -0.00013 -0.00017 0.00028
Au1 -0.00253 0.00380 0.00471
Au2 -0.00014 -0.00058 -0.00069
Hg1 0.00186 -0.00052 0.00124
Hg2 -0.00273 -0.00158 0.00269
Hg3 0.00169 -0.00055 0.00001
Hg4 -0.00109 0.00246 0.00219
Hg5 -0.00031 0.00036 0.00064
Hg6 0.00006 0.00122 0.00212
Hg7 -0.00023 -0.00070 0.00020
Hg8 0.20970 0.00472 0.11161
Hg9 -0.00092 0.00014 0.00228

Hg8 moved by -0.00064 0.01499 0.00002
Cl1 -0.00036 -0.00069 -0.00034
Cl2 0.00189 0.00084 -0.00213
Cl3 -0.00042 0.00080 0.00007
Cl4 0.00069 0.00052 0.00132
Cl5 0.00047 -0.00037 0.00051
Cl6 -0.00040 0.00165 -0.00057
Cl7 -0.00051 -0.00081 -0.00090
Cl8 -0.00263 -0.00146 -0.00114
Cl9 -0.00142 -0.00114 -0.00231
Cl10 0.00193 0.00155 0.00277
Cl11 0.00058 0.00038 -0.00061
Cl12 -0.00053 -0.00008 0.00112
Cl13 0.00123 -0.00038 -0.00011
Cl14 0.00303 0.00123 0.00025
Cl15 0.00409 0.00075 0.00061
Cl16 -0.00177 -0.00012 -0.00012
Cl17 -0.00142 0.00173 -0.00301
Cl18 0.00006 -0.00038 -0.00106
Cl19 0.00011 -0.00033 -0.00062
Cl20 0.00110 -0.00053 -0.00042
Cl21 -0.00125 0.01325 -0.00011
Cl22 0.00235 -0.00277 0.00174
Cl23 0.00007 0.00310 -0.00085
Cl24 0.00021 0.00002 0.00030
Cl25 -0.00325 0.00388 -0.00178
Cl26 -0.00189 0.00044 -0.00113
Cl27 -0.00252 -0.00135 -0.00014
K1 -0.00020 0.00047 -0.00108
K2 0.00281 -0.00070 0.00129
K3 0.00059 0.00001 -0.00012
K4 -0.00098 -0.00082 -0.00006
Cs1 -0.00016 -0.00075 0.00206
Cs2 -0.00092 -0.00023 -0.00190
Cs3 -0.00032 0.00019 0.00065
Au1 -0.00427 0.00141 0.00287
Au2 0.00000 -0.00070 -0.00076
Hg1 0.00432 0.00309 -0.00522
Hg2 0.00160 0.00174 -0.00205
Hg3 -0.00230 0.01159 0.00137
Hg4 -0.00463 -0.00400 0.00494
Hg5 0.00074 0.00039 0.00009
Hg6 0.00079 0.00169 0.00267
Hg7 0.00032 -0.00061 0.00012
Hg8 0.00347 -0.03271 0.00143
Hg9 -0.00027 0.00021 0.00237

Hg8 moved by 0.00064 -0.01499 -0.00002
Cl1 -0.00067 -0.00068 0.00040
Cl2 -0.00091 -0.00284 0.00248
Cl3 -0.00058 0.00033 0.00033
Cl4 0.00083 0.00052 0.00142
Cl5 0.00263 0.00017 0.00083
Cl6 0.00063 0.00004 -0.00090
Cl7 -0.00112 -0.00045 -0.00245
Cl8 -0.00064 0.00057 -0.00213
Cl9 -0.00130 -0.00090 -0.00183
Cl10 0.00188 0.00132 -0.00059
Cl11 0.00085 0.00062 0.00016
Cl12 0.00019 0.00058 -0.00027
Cl13 0.00172 0.00044 0.00127
Cl14 0.00312 0.00094 0.00048
Cl15 0.00040 -0.00111 0.00066
Cl16 -0.00191 -0.00060 0.00021
Cl17 -0.00123 0.00012 0.00041
Cl18 -0.00231 0.00004 -0.00186
Cl19 -0.00043 0.00150 0.00026
Cl20 -0.00004 -0.00023 0.00044
Cl21 0.00036 -0.01247 0.00063
Cl22 -0.00062 0.00156 0.00082
Cl23 0.00229 -0.00290 0.00181
Cl24 0.00020 0.00001 0.00029
Cl25 -0.00047 -0.00439 0.00021
Cl26 -0.00177 0.00069 -0.00116
Cl27 -0.00099 0.00282 0.00193
K1 0.00039 0.00079 0.00026
K2 -0.00254 -0.00106 -0.00251
K3 -0.00006 -0.00061 0.00034
K4 -0.00113 -0.00100 0.00062
Cs1 -0.00105 -0.00039 -0.00005
Cs2 0.00226 -0.00051 0.00155
Cs3 -0.00025 -0.00030 -0.00029
Au1 0.00237 -0.00093 -0.00391
Au2 0.00010 -0.00041 -0.00066
Hg1 -0.00371 -0.00201 0.00522
Hg2 -0.00085 -0.00163 0.00162
Hg3 0.00074 -0.00803 -0.00188
Hg4 0.00422 0.00134 -0.00647
Hg5 0.00098 0.00083 -0.00053
Hg6 0.00066 0.00114 0.00165
Hg7 0.00007 -0.00096 0.00022
Hg8 -0.00406 0.03017 0.00040
Hg9 0.00175 -0.00212 0.00055

Hg8 moved by -0.00188 -0.00301 0.01457
Cl1 0.00011 -0.00079 -0.00186
Cl2 -0.00614 -0.00467 0.01090
Cl3 -0.00019 0.00048 -0.00058
Cl4 0.00048 0.00026 0.00020
Cl5 0.00363 0.00021 0.00030
Cl6 -0.00029 0.00067 -0.00014
Cl7 -0.00164 -0.00046 -0.00443
Cl8 -0.00114 -0.00034 -0.00020
Cl9 -0.00153 -0.00102 -0.00337
Cl10 0.00257 0.00281 0.00060
Cl11 0.00051 0.00026 -0.00104
Cl12 0.00052 0.00004 -0.00094
Cl13 0.00105 -0.00031 -0.00081
Cl14 0.00298 0.00112 -0.00062
Cl15 0.00287 -0.00088 0.00196
Cl16 -0.00213 -0.00025 -0.00075
Cl17 -0.00161 -0.00062 -0.00225
Cl18 -0.00056 -0.00070 -0.00211
Cl19 0.00026 0.00085 -0.00082
Cl20 0.00038 0.00022 0.00139
Cl21 -0.00210 -0.00050 0.00419
Cl22 0.00195 0.00055 0.00352
Cl23 0.04594 0.00279 0.03715
Cl24 0.00055 0.00024 -0.00081
Cl25 0.04473 -0.00161 0.03216
Cl26 -0.00236 0.00020 -0.00240
Cl27 -0.00215 0.00233 0.00124
K1 0.00177 0.00046 0.00237
K2 0.00037 0.00037 -0.00169
K3 0.00066 -0.00031 -0.00497
K4 -0.00100 -0.00069 0.00221
Cs1 -0.00035 0.00034 0.00400
Cs2 0.00156 -0.00200 -0.00076
Cs3 -0.00006 -0.00014 0.00190
Au1 -0.00360 0.00181 0.00152
Au2 -0.00009 -0.00091 -0.00069
Hg1 -0.00174 -0.00192 -0.00113
Hg2 -0.00296 -0.00251 0.00604
Hg3 -0.00051 -0.00501 -0.00409
Hg4 -0.00274 0.00482 -0.00046
Hg5 0.00082 0.00088 0.00198
Hg6 0.00037 0.00171 0.00427
Hg7 0.00029 -0.00028 0.00277
Hg8 -0.07963 0.00276 -0.08802
Hg9 0.00017 -0.00024 0.00425

Hg8 moved by 0.00188 0.00301 -0.01457
Cl1 -0.00115 -0.00057 0.00191
Cl2 0.00641 0.00225 -0.00974
Cl3 -0.00082 0.00064 0.00098
Cl4 0.00104 0.00077 0.00254
Cl5 -0.00051 -0.00041 0.00103
Cl6 0.00055 0.00103 -0.00134
Cl7 0.00001 -0.00080 0.00106
Cl8 -0.00210 -0.00054 -0.00308
Cl9 -0.00119 -0.00102 -0.00076
Cl10 0.00123 0.00002 0.00153
Cl11 0.00092 0.00074 0.00059
Cl12 -0.00085 0.00045 0.00177
Cl13 0.00191 0.00037 0.00197
Cl14 0.00317 0.00104 0.00134
Cl15 0.00161 0.00050 -0.00068
Cl16 -0.00156 -0.00048 0.00083
Cl17 -0.00103 0.00244 -0.00033
Cl18 -0.00170 0.00038 -0.00082
Cl19 -0.00059 0.00033 0.00048
Cl20 0.00073 -0.00090 -0.00137
Cl21 0.00143 -0.00027 -0.00384
Cl22 -0.00024 -0.00173 -0.00094
Cl23 -0.04547 -0.00271 -0.03674
Cl24 -0.00015 -0.00020 0.00139
Cl25 -0.04684 0.00138 -0.03359
Cl26 -0.00130 0.00093 0.00011
Cl27 -0.00136 -0.00082 0.00058
K1 -0.00155 0.00080 -0.00315
K2 -0.00015 -0.00212 0.00043
K3 -0.00014 -0.00031 0.00517
K4 -0.00110 -0.00113 -0.00164
Cs1 -0.00086 -0.00151 -0.00200
Cs2 -0.00019 0.00127 0.00045
Cs3 -0.00050 0.00003 -0.00154
Au1 0.00175 -0.00147 -0.00259
Au2 0.00019 -0.00019 -0.00073
Hg1 0.00228 0.00303 0.00125
Hg2 0.00366 0.00259 -0.00640
Hg3 -0.00099 0.00843 0.00348
Hg4 0.00236 -0.00736 -0.00116
Hg5 0.00091 0.00035 -0.00241
Hg6 0.00108 0.00112 0.00006
Hg7 0.00009 -0.00129 -0.00242
Hg8 0.07972 -0.00340 0.08966
Hg9 0.00131 -0.00168 -0.00133

Hg9 moved by 0.01500 -0.00004 0.00002
Cl1 0.00412 0.00288 -0.00590
Cl2 0.00026 -0.00124 0.00018
Cl3 -0.00118 0.00028 0.00004
Cl4 0.00276 0.00076 0.00180
Cl5 0.00152 -0.00012 0.00059
Cl6 0.00158 0.00046 -0.00108
Cl7 -0.00099 -0.00068 -0.00192
Cl8 -0.00049 0.00006 -0.00163
Cl9 -0.00288 -0.00119 -0.00268
Cl10 0.00192 0.00094 0.00162
Cl11 0.00097 0.00083 0.00059
Cl12 0.00101 -0.00124 0.00029
Cl13 0.09551 0.01540 0.06036
Cl14 0.00547 0.00227 0.00031
Cl15 0.00218 -0.00022 0.00052
Cl16 -0.00251 -0.00086 0.00000
Cl17 -0.00134 0.00087 -0.00134
Cl18 0.09474 0.01867 0.07440
Cl19 -0.00037 0.00056 -0.00026
Cl20 0.00111 0.00043 0.00055
Cl21 -0.00065 -0.00022 0.00033
Cl22 -0.00056 -0.00055 0.00052
Cl23 -0.00093 0.00025 -0.00018
Cl24 -0.00004 -0.00051 0.00052
Cl25 -0.00129 0.00027 0.00035
Cl26 -0.00483 0.00130 -0.00123
Cl27 -0.00181 0.00068 0.00093
K1 0.00000 0.00065 -0.00054
K2 -0.00004 -0.00100 -0.00073
K3 -0.00053 0.00088 0.00199
K4 -0.00032 0.00235 0.00147
Cs1 0.00602 -0.00164 -0.00009
Cs2 0.00208 -0.00205 0.00051
Cs3 -0.00179 -0.00091 0.00196
Au1 -0.00271 -0.00152 -0.00153
Au2 0.00048 -0.00022 -0.00088
Hg1 -0.00160 0.00220 -0.00145
Hg2 0.00076 0.00020 -0.00005
Hg3 0.00051 0.00209 -0.00048
Hg4 0.00012 -0.00139 -0.00071
Hg5 -0.00227 0.00276 -0.00034
Hg6 0.00309 0.00163 0.00047
Hg7 0.00153 -0.00609 -0.00348
Hg8 0.00135 -0.00166 0.00039
Hg9 -0.19994 -0.03637 -0.12416

Hg9 moved by -0.01500 0.00004 -0.00002
Cl1 -0.00507 -0.00412 0.00556
Cl2 0.00071 -0.00077 0.00019
Cl3 0.00017 0.00084 0.00036
Cl4 -0.00124 0.00027 0.00094
Cl5 0.00155 -0.00007 0.00073
Cl6 -0.00133 0.00122 -0.00039
Cl7 -0.00064 -0.00058 -0.00143
Cl8 -0.00276 -0.00095 -0.00165
Cl9 0.00015 -0.00085 -0.00145
Cl10 0.00188 0.00189 0.00053
Cl11 0.00047 0.00016 -0.00104
Cl12 -0.00139 0.00177 0.00053
Cl13 -0.09763 -0.01653 -0.06361
Cl14 0.00068 -0.00010 0.00041
Cl15 0.00226 -0.00016 0.00074
Cl16 -0.00116 0.00012 0.00010
Cl17 -0.00128 0.00096 -0.00124
Cl18 -0.09311 -0.01785 -0.07278
Cl19 0.00004 0.00060 -0.00008
Cl20 -0.00003 -0.00111 -0.00053
Cl21 -0.00006 -0.00038 0.00003
Cl22 0.00227 -0.00064 0.00205
Cl23 0.00313 0.00008 0.00103
Cl24 0.00044 0.00054 0.00007
Cl25 -0.00234 -0.00067 -0.00184
Cl26 0.00115 -0.00016 -0.00105
Cl27 -0.00169 0.00080 0.00089
K1 0.00018 0.00059 -0.00023
K2 0.00027 -0.00071 -0.00051
K3 0.00107 -0.00154 -0.00178
K4 -0.00178 -0.00416 -0.00090
Cs1 -0.00721 0.00046 0.00206
Cs2 -0.00073 0.00136 -0.00084
Cs3 0.00121 0.00080 -0.00159
Au1 0.00067 0.00210 0.00072
Au2 -0.00038 -0.00088 -0.00054
Hg1 0.00215 -0.00112 0.00153
Hg2 0.00000 -0.00009 -0.00036
Hg3 -0.00204 0.00141 -0.00009
Hg4 -0.00045 -0.00123 -0.00088
Hg5 0.00397 -0.00151 -0.00009
Hg6 -0.00163 0.00120 0.00386
Hg7 -0.00116 0.00447 0.00382
Hg8 -0.00195 0.00023 0.00153
Hg9 0.20265 0.03428 0.12723

Hg9 moved by -0.00064 0.01499 0.00002
Cl1 0.00040 0.00233 -0.00164
Cl2 0.00069 -0.00095 -0.00018
Cl3 -0.00043 0.00068 -0.00003
Cl4 0.00066 0.00083 -0.00048
Cl5 0.00144 -0.00014 0.00036
Cl6 0.00017 -0.00013 -0.00041
Cl7 -0.00082 -0.00075 -0.00181
Cl8 -0.00163 -0.00016 -0.00010
Cl9 -0.00206 -0.00123 -0.00230
Cl10 0.00084 0.00044 0.00132
Cl11 0.00091 0.00086 0.00024
Cl12 -0.00121 0.01203 -0.00052
Cl13 0.01818 0.00848 0.01189
Cl14 0.00189 -0.00121 0.00034
Cl15 0.00214 -0.00030 0.00062
Cl16 -0.00041 -0.00182 0.00008
Cl17 -0.00135 0.00092 -0.00137
Cl18 0.01159 0.00660 0.00910
Cl19 -0.00019 0.00058 -0.00022
Cl20 0.00006 0.00044 0.00057
Cl21 -0.00070 -0.00062 0.00083
Cl22 0.00047 -0.00035 0.00081
Cl23 0.00205 -0.00001 0.00088
Cl24 0.00008 -0.00037 0.00026
Cl25 -0.00212 -0.00071 -0.00183
Cl26 -0.00036 0.00133 -0.00146
Cl27 -0.00185 0.00079 0.00084
K1 0.00005 0.00072 0.00014
K2 0.00018 -0.00059 -0.00097
K3 0.00065 -0.00023 0.00077
K4 0.00036 -0.00033 0.00152
Cs1 -0.00015 -0.00050 0.00034
Cs2 -0.00074 -0.00035 -0.00189
Cs3 -0.00071 -0.00033 -0.00013
Au1 -0.00256 0.00141 0.00112
Au2 0.00016 -0.00047 -0.00070
Hg1 0.00436 0.00309 -0.00550
Hg2 0.00030 0.00023 0.00028
Hg3 -0.00052 0.00164 -0.00006
Hg4 -0.00005 -0.00123 -0.00074
Hg5 0.00101 0.01060 0.00075
Hg6 0.00168 0.00137 0.00117
Hg7 -0.00477 -0.00392 0.00713
Hg8 -0.00147 0.00043 0.00181
Hg9 -0.02623 -0.03910 -0.02081

Hg9 moved by 0.00064 -0.01499 -0.00002
Cl1 -0.00148 -0.00372 0.00174
Cl2 0.00027 -0.00106 0.00056
Cl3 -0.00058 0.00043 0.00043
Cl4 0.00087 0.00019 0.00325
Cl5 0.00164 -0.00006 0.00097
Cl6 0.00010 0.00188 -0.00105
Cl7 -0.00081 -0.00051 -0.00154
Cl8 -0.00163 -0.00076 -0.00320
Cl9 -0.00067 -0.00080 -0.00184
Cl10 0.00298 0.00240 0.00083
Cl11 0.00052 0.00013 -0.00070
Cl12 0.00110 -0.01277 0.00126
Cl13 -0.01526 -0.00806 -0.01072
Cl14 0.00427 0.00340 0.00039
Cl15 0.00230 -0.00009 0.00063
Cl16 -0.00331 0.00111 0.00002
Cl17 -0.00127 0.00092 -0.00121
Cl18 -0.01389 -0.00704 -0.01203
Cl19 -0.00015 0.00059 -0.00012
Cl20 0.00106 -0.00111 -0.00055
Cl21 0.00001 0.00001 -0.00048
Cl22 0.00124 -0.00085 0.00176
Cl23 0.00015 0.00035 -0.00002
Cl24 0.00032 0.00040 0.00034
Cl25 -0.00150 0.00031 0.00034
Cl26 -0.00336 -0.00022 -0.00084
Cl27 -0.00165 0.00069 0.00098
K1 0.00013 0.00052 -0.00091
K2 0.00005 -0.00112 -0.00027
K3 -0.00010 -0.00045 -0.00058
K4 -0.00248 -0.00144 -0.00097
Cs1 -0.00105 -0.00073 0.00164
Cs2 0.00211 -0.00032 0.00158
Cs3 0.00014 0.00020 0.00052
Au1 0.00045 -0.00091 -0.00198
Au2 -0.00006 -0.00062 -0.00071
Hg1 -0.00392 -0.00200 0.00569
Hg2 0.00046 -0.00013 -0.00070
Hg3 -0.00101 0.00186 -0.00052
Hg4 -0.00028 -0.00139 -0.00084
Hg5 0.00076 -0.00941 -0.00124
Hg6 -0.00021 0.00146 0.00317
Hg7 0.00524 0.00242 -0.00688
Hg8 0.00086 -0.00188 0.00009
Hg9 0.02766 0.03816 0.02371

Hg9 moved by -0.00188 -0.00301 0.01457
Cl1 -0.00666 -0.00612 0.00950
Cl2 0.00127 -0.00077 -0.00173
Cl3 -0.00016 0.00054 -0.00022
Cl4 0.00059 -0.00093 0.00076
Cl5 0.00122 -0.00011 -0.00071
Cl6 0.00018 0.00069 0.00060
Cl7 -0.00112 -0.00059 -0.00269
Cl8 -0.00080 0.00096 -0.00174
Cl9 -0.00007 -0.00041 -0.00213
Cl10 0.00247 0.00162 0.00271
Cl11 0.00034 -0.00014 -0.00234
Cl12 -0.00196 0.00073 0.00442
Cl13 0.05373 0.00810 0.04129
Cl14 0.00269 0.00252 0.00121
Cl15 0.00177 -0.00039 -0.00031
Cl16 -0.00117 0.00054 0.00138
Cl17 -0.00177 0.00074 -0.00243
Cl18 0.04893 0.00935 0.04434
Cl19 0.00077 0.00059 -0.00236
Cl20 0.00017 -0.00084 0.00077
Cl21 0.00025 -0.00060 -0.00104
Cl22 0.00038 -0.00050 0.00029
Cl23 0.00092 -0.00021 0.00002
Cl24 0.00065 0.00070 -0.00011
Cl25 -0.00229 -0.00056 -0.00242
Cl26 -0.00125 -0.00029 0.00003
Cl27 -0.00200 0.00070 -0.00017
K1 0.00025 0.00074 0.00124
K2 0.00016 -0.00087 0.00120
K3 0.00059 0.00034 0.00256
K4 -0.00084 0.00002 -0.00011
Cs1 -0.00024 -0.00097 -0.00371
Cs2 0.00171 -0.00172 -0.00109
Cs3 0.00122 -0.00059 0.00315
Au1 -0.00339 0.00261 0.00187
Au2 -0.00029 -0.00088 -0.00081
Hg1 -0.00222 -0.00246 -0.00161
Hg2 0.00036 0.00002 0.00226
Hg3 -0.00053 0.00173 0.00242
Hg4 0.00015 -0.00082 0.00151
Hg5 0.00114 -0.00599 -0.00439
Hg6 -0.00230 0.00149 0.00673
Hg7 -0.00248 0.00744 0.00033
Hg8 -0.00109 0.00002 0.00371
Hg9 -0.08925 -0.01546 -0.10221

Hg9 moved by 0.00188 0.00301 -0.01457
Cl1 0.00630 0.00513 -0.01015
Cl2 -0.00031 -0.00124 0.00210
Cl3 -0.00085 0.00058 0.00062
Cl4 0.00094 0.00198 0.00198
Cl5 0.00186 -0.00008 0.00203
Cl6 0.00008 0.00103 -0.00207
Cl7 -0.00051 -0.00067 -0.00067
Cl8 -0.00244 -0.00185 -0.00152
Cl9 -0.00266 -0.00163 -0.00201
Cl10 0.00133 0.00122 -0.00056
Cl11 0.00110 0.00114 0.00189
Cl12 0.00160 -0.00011 -0.00357
Cl13 -0.05243 -0.00852 -0.04017
Cl14 0.00348 -0.00035 -0.00050
Cl15 0.00267 0.00000 0.00157
Cl16 -0.00252 -0.00128 -0.00130
Cl17 -0.00085 0.00110 -0.00015
Cl18 -0.04913 -0.00911 -0.04640
Cl19 -0.00111 0.00057 0.00204
Cl20 0.00091 0.00015 -0.00075
Cl21 -0.00095 -0.00001 0.00140
Cl22 0.00134 -0.00070 0.00229
Cl23 0.00128 0.00054 0.00084
Cl24 -0.00026 -0.00068 0.00070
Cl25 -0.00133 0.00017 0.00095
Cl26 -0.00246 0.00142 -0.00235
Cl27 -0.00150 0.00079 0.00199
K1 -0.00007 0.00050 -0.00202
K2 0.00006 -0.00085 -0.00244
K3 -0.00004 -0.00100 -0.00236
K4 -0.00126 -0.00179 0.00070
Cs1 -0.00094 -0.00024 0.00571
Cs2 -0.00036 0.00105 0.00075
Cs3 -0.00182 0.00047 -0.00280
Au1 0.00123 -0.00200 -0.00266
Au2 0.00040 -0.00022 -0.00060
Hg1 0.00273 0.00351 0.00167
Hg2 0.00040 0.00010 -0.00268
Hg3 -0.00100 0.00177 -0.00300
Hg4 -0.00048 -0.00180 -0.00311
Hg5 0.00056 0.00730 0.00400
Hg6 0.00380 0.00134 -0.00244
Hg7 0.00291 -0.00914 0.00005
Hg8 0.00049 -0.00146 -0.00182
Hg9 0.08982 0.01288 0.10482
```

### The stretched cell

Its vectors, as rows in Å, are:

```
 9.2465   0.0047   0.0133
-0.3675   9.3277  -0.0130
-1.9754  -3.2019  15.2035
```

It returned this stress in GPa, positive in tension:

```
0.1910  0.0007  0.0024
0.0007  0.1878  0.0008
0.0024  0.0008  0.1905
```

So its pressure is -0.1890 GPa from the relaxed cell's -0.0007, at a volume +1.20% from it. The largest force left on an atom is 3.0 meV/Å. Its displaced cells returned these forces in eV/Å, with the shifts in Å:

```
at rest
Cl1 -0.00053 -0.00058 0.00001
Cl2 0.00047 -0.00099 0.00020
Cl3 -0.00032 0.00067 0.00007
Cl4 0.00073 0.00047 0.00135
Cl5 0.00150 -0.00014 0.00064
Cl6 0.00029 0.00097 -0.00078
Cl7 -0.00082 -0.00059 -0.00167
Cl8 -0.00160 -0.00037 -0.00163
Cl9 -0.00142 -0.00089 -0.00212
Cl10 0.00189 0.00121 0.00103
Cl11 0.00076 0.00039 -0.00017
Cl12 -0.00013 0.00018 0.00043
Cl13 0.00140 -0.00006 0.00056
Cl14 0.00283 0.00096 0.00041
Cl15 0.00220 -0.00019 0.00059
Cl16 -0.00177 -0.00029 0.00006
Cl17 -0.00132 0.00092 -0.00124
Cl18 -0.00105 -0.00010 -0.00146
Cl19 -0.00015 0.00045 -0.00018
Cl20 0.00037 -0.00048 0.00016
Cl21 -0.00037 -0.00012 0.00016
Cl22 0.00082 -0.00061 0.00127
Cl23 0.00103 0.00014 0.00042
Cl24 0.00008 -0.00009 0.00034
Cl25 -0.00176 -0.00022 -0.00072
Cl26 -0.00175 0.00065 -0.00114
Cl27 -0.00166 0.00076 0.00096
K1 0.00009 0.00065 -0.00035
K2 0.00007 -0.00084 -0.00068
K3 0.00025 -0.00033 0.00008
K4 -0.00106 -0.00095 0.00027
Cs1 -0.00037 -0.00034 0.00095
Cs2 0.00065 -0.00034 -0.00017
Cs3 -0.00027 -0.00007 0.00017
Au1 -0.00099 0.00021 -0.00049
Au2 0.00004 -0.00055 -0.00067
Hg1 0.00023 0.00055 0.00009
Hg2 0.00035 0.00011 -0.00014
Hg3 -0.00073 0.00169 -0.00041
Hg4 -0.00019 -0.00128 -0.00074
Hg5 0.00088 0.00059 -0.00023
Hg6 0.00072 0.00144 0.00221
Hg7 0.00022 -0.00091 0.00014
Hg8 -0.00026 -0.00080 0.00089
Hg9 0.00067 -0.00086 0.00152

Cl1 moved by 0.01500 0.00001 0.00002
Cl1 -0.02857 -0.00112 0.00542
Cl2 0.00065 -0.00097 -0.00016
Cl3 -0.00011 0.00035 -0.00003
Cl4 -0.00034 0.00101 0.00185
Cl5 0.00143 -0.00011 0.00034
Cl6 0.00033 0.00078 -0.00089
Cl7 -0.00039 -0.00053 -0.00176
Cl8 -0.00158 -0.00024 -0.00187
Cl9 0.00428 0.00183 -0.00219
Cl10 0.00217 0.00118 0.00110
Cl11 -0.00089 -0.00081 -0.00321
Cl12 -0.00084 0.00087 0.00092
Cl13 0.01157 0.00302 0.00102
Cl14 0.00658 -0.00113 0.00066
Cl15 0.00215 -0.00026 0.00035
Cl16 -0.00312 0.00007 0.00042
Cl17 -0.00145 0.00103 -0.00131
Cl18 -0.00406 -0.00018 -0.00505
Cl19 0.00116 0.00062 -0.00121
Cl20 0.00088 -0.00049 -0.00008
Cl21 -0.00023 -0.00015 -0.00016
Cl22 0.00050 -0.00054 0.00080
Cl23 0.00107 0.00013 0.00045
Cl24 -0.00041 0.00033 0.00028
Cl25 -0.00193 -0.00032 -0.00117
Cl26 0.00380 -0.00382 0.00184
Cl27 -0.00165 0.00077 0.00089
K1 0.00024 0.00076 -0.00015
K2 0.00020 -0.00085 -0.00003
K3 0.00029 -0.00014 0.00066
K4 -0.00188 -0.00128 -0.00029
Cs1 0.00000 -0.00007 0.00058
Cs2 0.00094 -0.00044 -0.00038
Cs3 0.00353 -0.00046 0.00275
Au1 -0.00115 0.00032 -0.00031
Au2 0.00003 -0.00035 -0.00052
Hg1 -0.00014 0.00020 0.00044
Hg2 0.00004 -0.00017 0.00042
Hg3 -0.00077 0.00163 0.00032
Hg4 -0.00035 -0.00112 -0.00023
Hg5 0.00248 0.00011 -0.00095
Hg6 -0.00015 0.00107 0.00404
Hg7 0.00134 0.00012 -0.00147
Hg8 -0.00054 -0.00066 0.00149
Hg9 0.00490 0.00002 -0.00360

Cl1 moved by -0.01500 -0.00001 -0.00002
Cl1 0.02774 0.00002 -0.00560
Cl2 0.00029 -0.00101 0.00056
Cl3 -0.00055 0.00098 0.00017
Cl4 0.00183 -0.00005 0.00087
Cl5 0.00158 -0.00018 0.00094
Cl6 0.00025 0.00116 -0.00067
Cl7 -0.00125 -0.00064 -0.00158
Cl8 -0.00162 -0.00050 -0.00139
Cl9 -0.00698 -0.00353 -0.00206
Cl10 0.00162 0.00124 0.00096
Cl11 0.00237 0.00157 0.00284
Cl12 0.00060 -0.00051 -0.00006
Cl13 -0.00899 -0.00323 0.00012
Cl14 -0.00097 0.00310 0.00016
Cl15 0.00225 -0.00013 0.00084
Cl16 -0.00044 -0.00067 -0.00030
Cl17 -0.00118 0.00082 -0.00117
Cl18 0.00196 -0.00002 0.00211
Cl19 -0.00145 0.00028 0.00083
Cl20 -0.00014 -0.00048 0.00040
Cl21 -0.00050 -0.00010 0.00048
Cl22 0.00114 -0.00068 0.00173
Cl23 0.00099 0.00015 0.00040
Cl24 0.00055 -0.00052 0.00042
Cl25 -0.00160 -0.00012 -0.00027
Cl26 -0.00728 0.00504 -0.00410
Cl27 -0.00167 0.00076 0.00104
K1 -0.00007 0.00053 -0.00055
K2 -0.00006 -0.00082 -0.00132
K3 0.00022 -0.00050 -0.00048
K4 -0.00026 -0.00063 0.00083
Cs1 -0.00061 -0.00059 0.00140
Cs2 0.00036 -0.00024 0.00004
Cs3 -0.00426 0.00036 -0.00261
Au1 -0.00084 0.00009 -0.00068
Au2 0.00006 -0.00074 -0.00082
Hg1 0.00058 0.00091 -0.00026
Hg2 0.00066 0.00039 -0.00071
Hg3 -0.00069 0.00175 -0.00113
Hg4 -0.00002 -0.00144 -0.00124
Hg5 -0.00071 0.00111 0.00052
Hg6 0.00163 0.00180 0.00030
Hg7 -0.00091 -0.00193 0.00175
Hg8 0.00000 -0.00095 0.00029
Hg9 -0.00367 -0.00185 0.00703

Cl1 moved by -0.00059 0.01499 -0.00002
Cl1 -0.00004 -0.03839 0.00401
Cl2 0.00042 -0.00097 0.00032
Cl3 -0.00011 0.00083 0.00059
Cl4 0.00709 0.00733 0.00752
Cl5 0.00175 -0.00006 0.00076
Cl6 0.00000 0.00078 -0.00022
Cl7 -0.00071 -0.00027 -0.00161
Cl8 -0.00159 -0.00037 -0.00170
Cl9 -0.00024 -0.00118 -0.00292
Cl10 0.00202 0.00190 0.00124
Cl11 0.00056 -0.00032 0.00017
Cl12 0.00072 0.00409 -0.00095
Cl13 0.00385 -0.00054 0.00021
Cl14 -0.00533 0.00374 -0.00003
Cl15 0.00222 -0.00019 0.00063
Cl16 0.00461 0.00630 0.00310
Cl17 -0.00111 0.00074 -0.00112
Cl18 -0.00159 -0.00117 -0.00344
Cl19 -0.00010 0.00060 -0.00053
Cl20 0.00049 -0.00063 0.00008
Cl21 -0.00040 -0.00009 0.00028
Cl22 0.00077 -0.00057 0.00123
Cl23 0.00121 0.00015 0.00061
Cl24 0.00171 0.00460 -0.00179
Cl25 -0.00180 -0.00022 -0.00063
Cl26 -0.01297 0.00660 -0.00623
Cl27 -0.00165 0.00080 0.00093
K1 0.00035 0.00011 -0.00091
K2 0.00007 -0.00082 -0.00071
K3 0.00021 -0.00021 0.00005
K4 -0.00096 -0.00273 0.00061
Cs1 -0.00091 0.00173 0.00047
Cs2 0.00064 -0.00109 -0.00015
Cs3 -0.00064 0.00111 0.00063
Au1 -0.00090 0.00065 -0.00047
Au2 -0.00094 -0.00184 -0.00161
Hg1 -0.00016 0.00025 0.00024
Hg2 0.00041 -0.00021 -0.00045
Hg3 -0.00072 0.00165 -0.00034
Hg4 -0.00035 -0.00120 -0.00089
Hg5 0.00138 -0.00304 -0.00144
Hg6 0.00012 0.00307 0.00384
Hg7 -0.00073 0.00745 0.00260
Hg8 -0.00038 -0.00083 0.00072
Hg9 0.00375 0.00248 -0.00270

Cl1 moved by 0.00059 -0.01499 0.00002
Cl1 -0.00114 0.03810 -0.00400
Cl2 0.00051 -0.00101 0.00007
Cl3 -0.00053 0.00052 -0.00046
Cl4 -0.00582 -0.00654 -0.00501
Cl5 0.00126 -0.00024 0.00051
Cl6 0.00058 0.00115 -0.00134
Cl7 -0.00093 -0.00092 -0.00174
Cl8 -0.00160 -0.00036 -0.00156
Cl9 -0.00263 -0.00064 -0.00133
Cl10 0.00178 0.00053 0.00084
Cl11 0.00097 0.00111 -0.00047
Cl12 -0.00099 -0.00371 0.00186
Cl13 -0.00100 0.00045 0.00092
Cl14 0.01076 -0.00178 0.00083
Cl15 0.00217 -0.00019 0.00055
Cl16 -0.00794 -0.00672 -0.00287
Cl17 -0.00152 0.00111 -0.00136
Cl18 -0.00053 0.00099 0.00045
Cl19 -0.00020 0.00030 0.00018
Cl20 0.00025 -0.00034 0.00023
Cl21 -0.00033 -0.00015 0.00004
Cl22 0.00087 -0.00065 0.00131
Cl23 0.00085 0.00012 0.00024
Cl24 -0.00153 -0.00471 0.00240
Cl25 -0.00172 -0.00022 -0.00081
Cl26 0.00976 -0.00539 0.00409
Cl27 -0.00168 0.00073 0.00100
K1 -0.00018 0.00119 0.00023
K2 0.00006 -0.00085 -0.00065
K3 0.00029 -0.00043 0.00013
K4 -0.00117 0.00080 -0.00007
Cs1 0.00019 -0.00238 0.00144
Cs2 0.00066 0.00040 -0.00022
Cs3 0.00010 -0.00125 -0.00029
Au1 -0.00109 -0.00023 -0.00051
Au2 0.00099 0.00074 0.00028
Hg1 0.00061 0.00084 -0.00008
Hg2 0.00029 0.00045 0.00017
Hg3 -0.00074 0.00173 -0.00047
Hg4 -0.00002 -0.00137 -0.00059
Hg5 0.00027 0.00455 0.00110
Hg6 0.00137 -0.00018 0.00052
Hg7 0.00138 -0.01059 -0.00251
Hg8 -0.00015 -0.00078 0.00105
Hg9 -0.00251 -0.00421 0.00588

Cl1 moved by -0.00189 -0.00307 0.01456
Cl1 0.00886 0.01153 -0.03291
Cl2 0.00002 -0.00104 0.00139
Cl3 -0.00080 0.00100 -0.00026
Cl4 0.00200 0.00185 0.00074
Cl5 0.00157 -0.00030 0.00131
Cl6 0.00021 0.00147 -0.00084
Cl7 -0.00080 -0.00090 -0.00134
Cl8 -0.00174 -0.00069 -0.00105
Cl9 -0.00689 -0.00358 -0.00362
Cl10 0.00174 0.00111 0.00094
Cl11 0.00234 0.00287 0.00624
Cl12 0.00031 -0.00220 -0.00042
Cl13 -0.00816 -0.00264 -0.00212
Cl14 0.00172 0.00125 -0.00085
Cl15 0.00237 0.00000 0.00132
Cl16 -0.00092 0.00038 -0.00076
Cl17 -0.00084 0.00111 -0.00050
Cl18 0.00353 -0.00033 0.01177
Cl19 -0.00140 -0.00001 0.00225
Cl20 -0.00026 -0.00066 0.00090
Cl21 -0.00070 0.00004 0.00124
Cl22 0.00174 -0.00071 0.00254
Cl23 0.00125 0.00032 0.00103
Cl24 -0.00082 -0.00348 0.00104
Cl25 -0.00142 0.00002 0.00038
Cl26 -0.00093 -0.00056 -0.00296
Cl27 -0.00145 0.00072 0.00170
K1 -0.00012 0.00055 -0.00108
K2 -0.00013 -0.00083 -0.00233
K3 0.00025 -0.00087 -0.00159
K4 -0.00087 -0.00012 0.00176
Cs1 0.00042 -0.00095 0.00333
Cs2 0.00024 0.00029 -0.00053
Cs3 0.00171 -0.00039 0.00330
Au1 -0.00071 -0.00013 -0.00071
Au2 0.00094 -0.00027 -0.00038
Hg1 0.00085 0.00105 -0.00061
Hg2 0.00044 0.00079 -0.00135
Hg3 -0.00112 0.00174 -0.00260
Hg4 -0.00033 -0.00177 -0.00239
Hg5 0.00007 0.00226 0.00312
Hg6 0.00355 0.00162 0.00059
Hg7 0.00015 -0.00491 0.00373
Hg8 -0.00011 -0.00119 -0.00106
Hg9 -0.00578 -0.00342 0.01165

Cl1 moved by 0.00189 0.00307 -0.01456
Cl1 -0.00926 -0.01239 0.03223
Cl2 0.00091 -0.00094 -0.00099
Cl3 0.00015 0.00032 0.00041
Cl4 -0.00051 -0.00087 0.00201
Cl5 0.00144 0.00001 -0.00002
Cl6 0.00037 0.00046 -0.00073
Cl7 -0.00083 -0.00027 -0.00199
Cl8 -0.00146 -0.00005 -0.00222
Cl9 0.00416 0.00186 -0.00056
Cl10 0.00204 0.00130 0.00111
Cl11 -0.00088 -0.00218 -0.00678
Cl12 -0.00056 0.00253 0.00127
Cl13 0.01081 0.00248 0.00318
Cl14 0.00398 0.00065 0.00166
Cl15 0.00202 -0.00039 -0.00014
Cl16 -0.00264 -0.00100 0.00087
Cl17 -0.00179 0.00074 -0.00199
Cl18 -0.00549 0.00013 -0.01432
Cl19 0.00112 0.00092 -0.00262
Cl20 0.00100 -0.00030 -0.00058
Cl21 -0.00003 -0.00028 -0.00093
Cl22 -0.00009 -0.00051 0.00000
Cl23 0.00081 -0.00004 -0.00019
Cl24 0.00098 0.00338 -0.00037
Cl25 -0.00211 -0.00046 -0.00182
Cl26 -0.00264 0.00190 0.00064
Cl27 -0.00187 0.00081 0.00023
K1 0.00030 0.00075 0.00037
K2 0.00027 -0.00084 0.00099
K3 0.00026 0.00021 0.00175
K4 -0.00126 -0.00178 -0.00123
Cs1 -0.00110 0.00029 -0.00139
Cs2 0.00105 -0.00095 0.00020
Cs3 -0.00238 0.00026 -0.00306
Au1 -0.00127 0.00053 -0.00028
Au2 -0.00087 -0.00082 -0.00097
Hg1 -0.00040 0.00006 0.00080
Hg2 0.00026 -0.00058 0.00105
Hg3 -0.00035 0.00164 0.00179
Hg4 -0.00005 -0.00079 0.00093
Hg5 0.00167 -0.00103 -0.00356
Hg6 -0.00200 0.00126 0.00367
Hg7 0.00029 0.00306 -0.00348
Hg8 -0.00041 -0.00042 0.00283
Hg9 0.00637 0.00136 -0.00777

Cl2 moved by 0.01500 0.00001 0.00002
Cl1 -0.00035 -0.00062 -0.00043
Cl2 -0.02465 -0.00589 0.01322
Cl3 -0.00021 0.00037 -0.00021
Cl4 0.00082 0.00038 0.00120
Cl5 0.01104 0.00190 0.00028
Cl6 0.00072 0.00112 -0.00120
Cl7 -0.00402 -0.00049 -0.00450
Cl8 -0.00138 -0.00036 -0.00155
Cl9 -0.00145 -0.00070 -0.00248
Cl10 0.00187 0.00131 0.00071
Cl11 0.00099 0.00039 -0.00004
Cl12 0.00008 0.00016 -0.00002
Cl13 0.00126 -0.00018 0.00015
Cl14 0.00271 0.00104 0.00006
Cl15 0.00621 -0.00303 0.00275
Cl16 -0.00188 -0.00024 -0.00027
Cl17 -0.00290 0.00298 -0.00031
Cl18 -0.00091 -0.00018 -0.00158
Cl19 -0.00074 0.00135 0.00024
Cl20 0.00046 -0.00079 -0.00012
Cl21 -0.00088 0.00085 0.00052
Cl22 -0.00060 0.00089 0.00197
Cl23 -0.00268 0.00042 -0.00268
Cl24 0.00056 0.00002 -0.00005
Cl25 0.00897 0.00190 -0.00079
Cl26 -0.00193 0.00052 -0.00160
Cl27 0.00228 -0.00254 0.00303
K1 -0.00062 0.00093 -0.00198
K2 -0.00081 -0.00122 -0.00108
K3 -0.00012 0.00000 -0.00123
K4 -0.00103 -0.00077 0.00094
Cs1 -0.00034 -0.00015 0.00171
Cs2 0.00089 -0.00057 -0.00019
Cs3 -0.00003 -0.00027 0.00009
Au1 -0.00128 0.00027 -0.00027
Au2 -0.00021 -0.00051 -0.00043
Hg1 -0.00017 0.00028 0.00055
Hg2 0.00288 0.00075 -0.00315
Hg3 0.00097 0.00102 -0.00176
Hg4 0.00158 -0.00124 -0.00189
Hg5 0.00094 0.00067 0.00050
Hg6 0.00028 0.00115 0.00256
Hg7 -0.00002 -0.00068 0.00095
Hg8 0.00323 0.00044 -0.00395
Hg9 0.00044 -0.00065 0.00231

Cl2 moved by -0.01500 -0.00001 -0.00002
Cl1 -0.00071 -0.00055 0.00045
Cl2 0.02558 0.00390 -0.01273
Cl3 -0.00043 0.00097 0.00035
Cl4 0.00063 0.00057 0.00149
Cl5 -0.00824 -0.00225 0.00103
Cl6 -0.00014 0.00081 -0.00037
Cl7 0.00239 -0.00068 0.00113
Cl8 -0.00182 -0.00038 -0.00170
Cl9 -0.00139 -0.00108 -0.00175
Cl10 0.00191 0.00111 0.00135
Cl11 0.00053 0.00038 -0.00031
Cl12 -0.00033 0.00020 0.00089
Cl13 0.00153 0.00005 0.00098
Cl14 0.00294 0.00088 0.00075
Cl15 -0.00183 0.00271 -0.00158
Cl16 -0.00165 -0.00034 0.00039
Cl17 0.00022 -0.00114 -0.00219
Cl18 -0.00119 -0.00002 -0.00133
Cl19 0.00046 -0.00045 -0.00062
Cl20 0.00028 -0.00018 0.00044
Cl21 0.00014 -0.00109 -0.00020
Cl22 0.00229 -0.00209 0.00059
Cl23 0.00473 -0.00015 0.00356
Cl24 -0.00041 -0.00020 0.00074
Cl25 -0.01226 -0.00228 -0.00068
Cl26 -0.00158 0.00079 -0.00068
Cl27 -0.00559 0.00401 -0.00109
K1 0.00089 0.00036 0.00133
K2 0.00095 -0.00046 -0.00028
K3 0.00049 -0.00066 0.00133
K4 -0.00110 -0.00113 -0.00040
Cs1 -0.00039 -0.00052 0.00020
Cs2 0.00040 -0.00011 -0.00016
Cs3 -0.00051 0.00013 0.00025
Au1 -0.00071 0.00015 -0.00071
Au2 0.00028 -0.00059 -0.00091
Hg1 0.00062 0.00082 -0.00037
Hg2 -0.00223 -0.00062 0.00310
Hg3 -0.00245 0.00235 0.00093
Hg4 -0.00195 -0.00132 0.00043
Hg5 0.00082 0.00051 -0.00095
Hg6 0.00115 0.00173 0.00186
Hg7 0.00045 -0.00114 -0.00066
Hg8 -0.00369 -0.00193 0.00541
Hg9 0.00091 -0.00106 0.00073

Cl2 moved by -0.00059 0.01499 -0.00002
Cl1 -0.00051 -0.00057 -0.00001
Cl2 -0.00347 -0.04234 0.00527
Cl3 -0.00056 0.00012 0.00041
Cl4 0.00105 0.00038 0.00150
Cl5 0.00531 -0.00045 0.00033
Cl6 0.00040 0.00092 -0.00113
Cl7 -0.00217 -0.00108 -0.00555
Cl8 -0.00139 0.00013 -0.00144
Cl9 -0.00139 -0.00074 -0.00228
Cl10 0.00191 0.00132 0.00089
Cl11 0.00118 0.00106 0.00031
Cl12 -0.00008 0.00020 0.00038
Cl13 0.00135 -0.00010 0.00045
Cl14 0.00273 0.00104 0.00022
Cl15 -0.00636 0.00398 -0.00301
Cl16 -0.00185 -0.00023 -0.00010
Cl17 0.00713 0.00822 0.00598
Cl18 -0.00068 -0.00015 -0.00128
Cl19 0.00017 0.00485 -0.00069
Cl20 0.00007 -0.00102 0.00054
Cl21 -0.00009 0.00409 -0.00034
Cl22 0.00812 0.00620 0.00878
Cl23 -0.00058 -0.00021 -0.00401
Cl24 0.00021 -0.00016 0.00000
Cl25 0.00205 -0.00070 -0.00088
Cl26 -0.00187 0.00059 -0.00128
Cl27 -0.01014 0.00563 -0.00245
K1 -0.00018 0.00293 -0.00053
K2 0.00051 -0.00290 -0.00086
K3 0.00001 0.00208 -0.00009
K4 -0.00110 -0.00070 0.00059
Cs1 -0.00040 -0.00009 0.00130
Cs2 0.00079 -0.00143 -0.00026
Cs3 -0.00013 -0.00111 0.00013
Au1 -0.00097 0.00071 -0.00043
Au2 0.00012 -0.00008 -0.00060
Hg1 -0.00013 0.00019 0.00022
Hg2 0.00188 0.00186 -0.00204
Hg3 -0.00225 0.00551 -0.00029
Hg4 -0.00158 0.00105 -0.00103
Hg5 0.00094 0.00063 0.00017
Hg6 0.00017 0.00089 0.00229
Hg7 -0.00002 -0.00084 0.00037
Hg8 0.00137 0.00113 -0.00123
Hg9 0.00044 -0.00083 0.00169

Cl2 moved by 0.00059 -0.01499 0.00002
Cl1 -0.00054 -0.00060 0.00004
Cl2 0.00433 0.04051 -0.00482
Cl3 -0.00009 0.00121 -0.00027
Cl4 0.00041 0.00056 0.00119
Cl5 -0.00227 0.00019 0.00095
Cl6 0.00018 0.00100 -0.00044
Cl7 0.00053 -0.00006 0.00217
Cl8 -0.00181 -0.00087 -0.00183
Cl9 -0.00145 -0.00103 -0.00195
Cl10 0.00187 0.00109 0.00117
Cl11 0.00035 -0.00028 -0.00064
Cl12 -0.00017 0.00016 0.00048
Cl13 0.00145 -0.00002 0.00068
Cl14 0.00292 0.00088 0.00059
Cl15 0.01050 -0.00429 0.00408
Cl16 -0.00168 -0.00036 0.00023
Cl17 -0.00950 -0.00621 -0.00824
Cl18 -0.00142 -0.00005 -0.00163
Cl19 -0.00048 -0.00396 0.00035
Cl20 0.00067 0.00007 -0.00022
Cl21 -0.00062 -0.00434 0.00063
Cl22 -0.00670 -0.00757 -0.00646
Cl23 0.00265 0.00045 0.00491
Cl24 -0.00006 -0.00002 0.00068
Cl25 -0.00563 0.00022 -0.00055
Cl26 -0.00164 0.00071 -0.00100
Cl27 0.00707 -0.00420 0.00448
K1 0.00037 -0.00163 -0.00015
K2 -0.00037 0.00124 -0.00048
K3 0.00046 -0.00274 0.00024
K4 -0.00103 -0.00120 -0.00005
Cs1 -0.00034 -0.00059 0.00060
Cs2 0.00050 0.00076 -0.00007
Cs3 -0.00040 0.00095 0.00019
Au1 -0.00102 -0.00030 -0.00055
Au2 -0.00004 -0.00102 -0.00074
Hg1 0.00059 0.00093 -0.00003
Hg2 -0.00128 -0.00170 0.00191
Hg3 0.00099 -0.00297 -0.00067
Hg4 0.00104 -0.00292 -0.00034
Hg5 0.00082 0.00055 -0.00062
Hg6 0.00126 0.00197 0.00211
Hg7 0.00044 -0.00097 -0.00008
Hg8 -0.00178 -0.00268 0.00284
Hg9 0.00092 -0.00088 0.00134

Cl2 moved by -0.00189 -0.00307 0.01456
Cl1 -0.00090 -0.00047 0.00124
Cl2 0.01724 0.01346 -0.04155
Cl3 -0.00056 0.00132 0.00036
Cl4 0.00088 0.00079 0.00206
Cl5 -0.00869 -0.00153 -0.00116
Cl6 -0.00019 0.00069 0.00008
Cl7 0.00433 -0.00206 0.01090
Cl8 -0.00176 -0.00044 -0.00170
Cl9 -0.00150 -0.00132 -0.00139
Cl10 0.00179 0.00093 0.00174
Cl11 0.00051 0.00026 -0.00042
Cl12 -0.00058 0.00028 0.00169
Cl13 0.00166 0.00019 0.00155
Cl14 0.00325 0.00081 0.00137
Cl15 0.00242 -0.00119 -0.00112
Cl16 -0.00136 -0.00037 0.00096
Cl17 -0.00009 0.00279 -0.00203
Cl18 -0.00099 0.00019 -0.00075
Cl19 0.00037 -0.00252 -0.00128
Cl20 0.00021 0.00015 0.00043
Cl21 -0.00002 -0.00305 -0.00092
Cl22 0.00185 0.00119 0.00074
Cl23 0.00704 -0.00215 0.01397
Cl24 -0.00046 -0.00032 0.00123
Cl25 -0.01233 -0.00165 -0.00290
Cl26 -0.00136 0.00094 -0.00008
Cl27 -0.00131 -0.00028 -0.00082
K1 -0.00069 -0.00036 0.00133
K2 0.00022 0.00030 0.00075
K3 -0.00008 -0.00141 0.00220
K4 -0.00099 -0.00155 -0.00157
Cs1 -0.00024 -0.00090 -0.00105
Cs2 0.00020 0.00053 -0.00078
Cs3 -0.00070 0.00073 -0.00037
Au1 -0.00059 -0.00001 -0.00075
Au2 0.00041 -0.00074 -0.00097
Hg1 0.00090 0.00097 -0.00081
Hg2 -0.00374 -0.00182 0.00687
Hg3 -0.00125 0.00234 0.00337
Hg4 -0.00047 -0.00119 0.00308
Hg5 0.00042 0.00029 -0.00201
Hg6 0.00147 0.00188 0.00160
Hg7 0.00030 -0.00138 -0.00197
Hg8 -0.00537 -0.00307 0.00945
Hg9 0.00076 -0.00125 -0.00057

Cl2 moved by 0.00189 0.00307 -0.01456
Cl1 -0.00015 -0.00070 -0.00122
Cl2 -0.01642 -0.01551 0.04212
Cl3 -0.00009 0.00002 -0.00023
Cl4 0.00058 0.00016 0.00063
Cl5 0.01152 0.00122 0.00237
Cl6 0.00077 0.00125 -0.00165
Cl7 -0.00579 0.00084 -0.01386
Cl8 -0.00144 -0.00030 -0.00155
Cl9 -0.00135 -0.00047 -0.00285
Cl10 0.00200 0.00150 0.00033
Cl11 0.00100 0.00050 0.00006
Cl12 0.00033 0.00008 -0.00082
Cl13 0.00113 -0.00032 -0.00043
Cl14 0.00240 0.00111 -0.00055
Cl15 0.00203 0.00078 0.00233
Cl16 -0.00218 -0.00022 -0.00084
Cl17 -0.00259 -0.00098 -0.00051
Cl18 -0.00111 -0.00039 -0.00217
Cl19 -0.00065 0.00337 0.00089
Cl20 0.00053 -0.00112 -0.00011
Cl21 -0.00072 0.00285 0.00125
Cl22 -0.00016 -0.00237 0.00187
Cl23 -0.00518 0.00250 -0.01352
Cl24 0.00061 0.00013 -0.00054
Cl25 0.00897 0.00123 0.00154
Cl26 -0.00214 0.00037 -0.00220
Cl27 -0.00208 0.00184 0.00270
K1 0.00091 0.00165 -0.00197
K2 -0.00008 -0.00197 -0.00210
K3 0.00053 0.00076 -0.00208
K4 -0.00113 -0.00037 0.00210
Cs1 -0.00050 0.00023 0.00297
Cs2 0.00110 -0.00123 0.00041
Cs3 0.00016 -0.00086 0.00072
Au1 -0.00141 0.00044 -0.00023
Au2 -0.00033 -0.00038 -0.00038
Hg1 -0.00045 0.00013 0.00097
Hg2 0.00386 0.00168 -0.00645
Hg3 -0.00019 0.00099 -0.00419
Hg4 0.00008 -0.00132 -0.00453
Hg5 0.00134 0.00088 0.00156
Hg6 -0.00002 0.00101 0.00283
Hg7 0.00014 -0.00044 0.00225
Hg8 0.00557 0.00188 -0.00854
Hg9 0.00058 -0.00046 0.00360

Cl3 moved by 0.01500 0.00001 0.00002
Cl1 -0.00030 -0.00037 -0.00041
Cl2 0.00058 -0.00123 -0.00008
Cl3 -0.08218 -0.06779 0.01399
Cl4 0.00256 0.00050 0.00167
Cl5 0.00138 0.00033 0.00152
Cl6 0.00036 0.00100 -0.00089
Cl7 0.00045 -0.00396 -0.00224
Cl8 -0.00159 -0.00037 -0.00173
Cl9 -0.00219 -0.00099 -0.00232
Cl10 0.00188 0.00121 0.00108
Cl11 0.00550 -0.00212 0.00242
Cl12 0.00036 0.00025 -0.00007
Cl13 0.00187 0.00006 0.00081
Cl14 0.00330 0.00091 0.00041
Cl15 0.00185 -0.00023 0.00031
Cl16 -0.00193 -0.00028 -0.00025
Cl17 0.00095 0.00144 -0.00228
Cl18 -0.00103 -0.00013 -0.00163
Cl19 -0.00030 0.00159 -0.00065
Cl20 0.00038 -0.00047 0.00012
Cl21 -0.00012 -0.00006 -0.00022
Cl22 0.00068 -0.00061 0.00109
Cl23 0.00095 0.00012 0.00027
Cl24 0.00160 0.00953 -0.00155
Cl25 -0.00166 -0.00027 -0.00075
Cl26 -0.00284 0.00015 -0.00363
Cl27 -0.00132 0.00079 0.00106
K1 -0.00090 0.00082 -0.00084
K2 -0.00014 -0.00097 -0.00097
K3 0.00034 -0.00023 0.00010
K4 -0.00035 -0.00104 0.00040
Cs1 -0.00020 -0.00030 0.00104
Cs2 0.00066 -0.00037 0.00013
Cs3 -0.00174 -0.00091 -0.00006
Au1 -0.00104 0.00018 -0.00049
Au2 0.06880 0.06597 -0.01173
Hg1 0.00002 0.00056 0.00035
Hg2 0.00176 0.00100 0.00042
Hg3 -0.00100 0.00164 -0.00009
Hg4 -0.00032 -0.00161 0.00117
Hg5 0.00026 0.00059 0.00075
Hg6 0.00410 -0.00131 0.00135
Hg7 0.00097 -0.00153 -0.00056
Hg8 -0.00041 -0.00073 0.00120
Hg9 0.00000 -0.00080 0.00177

Cl3 moved by -0.01500 -0.00001 -0.00002
Cl1 -0.00074 -0.00081 0.00043
Cl2 0.00036 -0.00076 0.00048
Cl3 0.08365 0.07293 -0.01463
Cl4 -0.00109 0.00044 0.00102
Cl5 0.00163 -0.00061 -0.00023
Cl6 0.00022 0.00093 -0.00068
Cl7 -0.00206 0.00270 -0.00112
Cl8 -0.00161 -0.00037 -0.00153
Cl9 -0.00066 -0.00080 -0.00193
Cl10 0.00191 0.00121 0.00099
Cl11 -0.00409 0.00298 -0.00282
Cl12 -0.00061 0.00011 0.00094
Cl13 0.00093 -0.00019 0.00032
Cl14 0.00236 0.00101 0.00040
Cl15 0.00254 -0.00016 0.00087
Cl16 -0.00160 -0.00031 0.00038
Cl17 -0.00353 0.00042 -0.00025
Cl18 -0.00107 -0.00006 -0.00128
Cl19 0.00000 -0.00068 0.00028
Cl20 0.00036 -0.00049 0.00020
Cl21 -0.00061 -0.00018 0.00053
Cl22 0.00096 -0.00061 0.00145
Cl23 0.00110 0.00016 0.00058
Cl24 -0.00150 -0.01000 0.00226
Cl25 -0.00187 -0.00017 -0.00069
Cl26 -0.00065 0.00115 0.00135
Cl27 -0.00200 0.00074 0.00087
K1 0.00106 0.00048 0.00014
K2 0.00027 -0.00070 -0.00038
K3 0.00016 -0.00042 0.00006
K4 -0.00174 -0.00089 0.00019
Cs1 -0.00053 -0.00038 0.00087
Cs2 0.00063 -0.00031 -0.00047
Cs3 0.00119 0.00075 0.00040
Au1 -0.00095 0.00023 -0.00050
Au2 -0.07074 -0.07070 0.01111
Hg1 0.00043 0.00055 -0.00018
Hg2 -0.00102 -0.00078 -0.00071
Hg3 -0.00046 0.00174 -0.00072
Hg4 -0.00004 -0.00096 -0.00262
Hg5 0.00149 0.00058 -0.00120
Hg6 -0.00269 0.00431 0.00309
Hg7 -0.00060 -0.00026 0.00089
Hg8 -0.00012 -0.00087 0.00058
Hg9 0.00134 -0.00091 0.00126

Cl3 moved by -0.00059 0.01499 -0.00002
Cl1 -0.00085 -0.00046 0.00037
Cl2 0.00016 -0.00154 0.00073
Cl3 -0.06495 -0.10760 0.01804
Cl4 0.00179 0.00009 0.00160
Cl5 0.00212 0.00082 0.00238
Cl6 0.00034 0.00101 -0.00089
Cl7 -0.00502 0.00354 -0.00116
Cl8 -0.00160 -0.00036 -0.00178
Cl9 -0.00030 0.00292 -0.00016
Cl10 0.00186 0.00116 0.00083
Cl11 -0.00540 0.00145 -0.00329
Cl12 -0.00004 0.00002 0.00024
Cl13 0.00163 -0.00009 0.00072
Cl14 0.00330 0.00120 0.00018
Cl15 0.00210 -0.00033 0.00025
Cl16 -0.00197 -0.00022 -0.00031
Cl17 -0.00068 0.00086 -0.00216
Cl18 -0.00103 -0.00011 -0.00145
Cl19 0.00050 0.00405 -0.00153
Cl20 0.00039 -0.00046 0.00017
Cl21 -0.00017 -0.00010 -0.00025
Cl22 0.00065 -0.00052 0.00108
Cl23 0.00104 0.00011 0.00047
Cl24 0.01025 0.00605 -0.00176
Cl25 -0.00177 -0.00038 -0.00072
Cl26 -0.00260 -0.00060 -0.00155
Cl27 -0.00140 0.00104 0.00113
K1 -0.00026 0.00146 -0.00119
K2 0.00012 -0.00098 0.00002
K3 0.00032 -0.00016 -0.00015
K4 -0.00189 0.00075 -0.00089
Cs1 -0.00027 -0.00040 0.00055
Cs2 0.00064 -0.00030 0.00004
Cs3 -0.00118 -0.00166 -0.00021
Au1 -0.00104 0.00015 -0.00049
Au2 0.06263 0.09071 -0.01625
Hg1 0.00021 0.00066 0.00039
Hg2 -0.00009 -0.00008 0.00027
Hg3 -0.00100 0.00128 -0.00008
Hg4 -0.00052 -0.00092 0.00117
Hg5 0.00048 0.00039 0.00111
Hg6 0.00245 -0.00111 0.00226
Hg7 0.00083 -0.00006 -0.00001
Hg8 -0.00022 -0.00056 0.00083
Hg9 0.00041 -0.00073 0.00144

Cl3 moved by 0.00059 -0.01499 0.00002
Cl1 -0.00020 -0.00072 -0.00034
Cl2 0.00077 -0.00044 -0.00032
Cl3 0.06914 0.11332 -0.01895
Cl4 -0.00032 0.00085 0.00110
Cl5 0.00088 -0.00110 -0.00110
Cl6 0.00024 0.00092 -0.00068
Cl7 0.00349 -0.00481 -0.00219
Cl8 -0.00160 -0.00038 -0.00148
Cl9 -0.00250 -0.00458 -0.00400
Cl10 0.00193 0.00126 0.00123
Cl11 0.00675 -0.00069 0.00285
Cl12 -0.00020 0.00034 0.00062
Cl13 0.00116 -0.00004 0.00040
Cl14 0.00235 0.00072 0.00064
Cl15 0.00229 -0.00006 0.00094
Cl16 -0.00156 -0.00036 0.00044
Cl17 -0.00197 0.00097 -0.00033
Cl18 -0.00107 -0.00009 -0.00147
Cl19 -0.00077 -0.00308 0.00110
Cl20 0.00035 -0.00050 0.00015
Cl21 -0.00056 -0.00015 0.00056
Cl22 0.00099 -0.00070 0.00146
Cl23 0.00102 0.00017 0.00038
Cl24 -0.01041 -0.00640 0.00250
Cl25 -0.00176 -0.00006 -0.00072
Cl26 -0.00090 0.00190 -0.00076
Cl27 -0.00192 0.00049 0.00080
K1 0.00042 -0.00017 0.00048
K2 0.00002 -0.00069 -0.00136
K3 0.00018 -0.00049 0.00031
K4 -0.00019 -0.00267 0.00149
Cs1 -0.00046 -0.00027 0.00135
Cs2 0.00065 -0.00038 -0.00038
Cs3 0.00063 0.00152 0.00054
Au1 -0.00095 0.00026 -0.00050
Au2 -0.06710 -0.09612 0.01601
Hg1 0.00024 0.00045 -0.00021
Hg2 0.00084 0.00016 -0.00066
Hg3 -0.00046 0.00209 -0.00072
Hg4 0.00015 -0.00162 -0.00263
Hg5 0.00127 0.00078 -0.00156
Hg6 -0.00105 0.00413 0.00217
Hg7 -0.00042 -0.00172 0.00032
Hg8 -0.00031 -0.00104 0.00094
Hg9 0.00093 -0.00098 0.00159

Cl3 moved by -0.00189 -0.00307 0.01456
Cl1 -0.00059 -0.00013 -0.00025
Cl2 0.00024 -0.00054 0.00045
Cl3 0.03872 0.05160 -0.02546
Cl4 -0.00011 0.00055 0.00091
Cl5 0.00168 -0.00014 0.00027
Cl6 0.00024 0.00092 -0.00055
Cl7 -0.00095 -0.00053 -0.00280
Cl8 -0.00154 -0.00036 -0.00122
Cl9 -0.00132 -0.00122 -0.00267
Cl10 0.00203 0.00123 0.00155
Cl11 0.00266 -0.00077 -0.00055
Cl12 -0.00057 0.00006 0.00117
Cl13 0.00152 0.00008 0.00068
Cl14 0.00278 0.00080 0.00037
Cl15 0.00283 -0.00023 0.00184
Cl16 -0.00185 -0.00043 0.00024
Cl17 -0.00374 0.00047 -0.00073
Cl18 -0.00110 0.00001 -0.00120
Cl19 -0.00041 -0.00119 0.00021
Cl20 0.00033 -0.00048 0.00037
Cl21 -0.00088 -0.00022 0.00108
Cl22 0.00099 -0.00059 0.00161
Cl23 0.00109 0.00018 0.00079
Cl24 -0.00362 -0.00419 -0.00557
Cl25 -0.00168 -0.00009 -0.00041
Cl26 -0.00362 0.00134 0.00499
Cl27 -0.00184 0.00068 0.00091
K1 0.00032 0.00024 0.00030
K2 -0.00003 -0.00063 -0.00103
K3 0.00015 -0.00056 -0.00034
K4 -0.00014 -0.00206 0.00288
Cs1 -0.00046 -0.00071 0.00067
Cs2 0.00069 -0.00019 -0.00104
Cs3 0.00029 0.00047 0.00093
Au1 -0.00099 0.00030 -0.00043
Au2 -0.03450 -0.04621 0.01981
Hg1 0.00026 0.00040 -0.00089
Hg2 0.00007 -0.00012 0.00092
Hg3 -0.00050 0.00173 -0.00095
Hg4 0.00155 -0.00033 -0.00306
Hg5 0.00118 0.00075 -0.00057
Hg6 -0.00041 0.00270 0.00407
Hg7 0.00074 -0.00047 0.00158
Hg8 -0.00017 -0.00098 0.00009
Hg9 0.00068 -0.00112 0.00103

Cl3 moved by 0.00189 0.00307 -0.01456
Cl1 -0.00046 -0.00103 0.00027
Cl2 0.00069 -0.00146 -0.00006
Cl3 -0.03874 -0.04940 0.02582
Cl4 0.00158 0.00039 0.00179
Cl5 0.00133 -0.00014 0.00102
Cl6 0.00034 0.00101 -0.00102
Cl7 -0.00070 -0.00063 -0.00053
Cl8 -0.00166 -0.00038 -0.00205
Cl9 -0.00153 -0.00058 -0.00156
Cl10 0.00176 0.00119 0.00051
Cl11 -0.00112 0.00155 0.00024
Cl12 0.00032 0.00030 -0.00031
Cl13 0.00127 -0.00021 0.00044
Cl14 0.00288 0.00112 0.00044
Cl15 0.00154 -0.00015 -0.00070
Cl16 -0.00169 -0.00016 -0.00012
Cl17 0.00119 0.00139 -0.00177
Cl18 -0.00100 -0.00021 -0.00172
Cl19 0.00013 0.00215 -0.00058
Cl20 0.00041 -0.00048 -0.00006
Cl21 0.00016 -0.00002 -0.00078
Cl22 0.00065 -0.00063 0.00093
Cl23 0.00097 0.00010 0.00005
Cl24 0.00372 0.00394 0.00617
Cl25 -0.00185 -0.00035 -0.00103
Cl26 0.00005 -0.00003 -0.00708
Cl27 -0.00148 0.00084 0.00102
K1 -0.00016 0.00106 -0.00101
K2 0.00017 -0.00105 -0.00032
K3 0.00036 -0.00009 0.00051
K4 -0.00187 0.00007 -0.00220
Cs1 -0.00027 0.00004 0.00125
Cs2 0.00061 -0.00048 0.00070
Cs3 -0.00083 -0.00062 -0.00061
Au1 -0.00100 0.00011 -0.00055
Au2 0.03395 0.04432 -0.02157
Hg1 0.00019 0.00070 0.00108
Hg2 0.00063 0.00036 -0.00123
Hg3 -0.00097 0.00165 0.00014
Hg4 -0.00195 -0.00224 0.00158
Hg5 0.00057 0.00043 0.00013
Hg6 0.00186 0.00017 0.00031
Hg7 -0.00034 -0.00134 -0.00125
Hg8 -0.00036 -0.00063 0.00169
Hg9 0.00068 -0.00060 0.00201

Cl4 moved by 0.01500 0.00001 0.00002
Cl1 -0.00162 0.00585 0.00251
Cl2 0.00056 -0.00067 0.00044
Cl3 0.00150 0.00180 -0.00033
Cl4 -0.10716 -0.01678 -0.05572
Cl5 0.00099 -0.00050 -0.00045
Cl6 0.00016 0.00082 -0.00071
Cl7 0.00422 0.00122 0.00106
Cl8 -0.00157 -0.00029 -0.00123
Cl9 -0.00092 -0.00086 -0.00211
Cl10 0.00165 0.00106 0.00074
Cl11 0.00200 0.00297 -0.00291
Cl12 -0.00368 -0.00064 0.00489
Cl13 0.00137 -0.00147 -0.00193
Cl14 0.00183 0.00130 -0.00003
Cl15 0.00244 -0.00014 0.00066
Cl16 -0.00148 -0.00011 0.00037
Cl17 0.00081 0.00023 0.00136
Cl18 -0.00107 -0.00003 -0.00115
Cl19 0.00030 0.00042 -0.00024
Cl20 0.00038 -0.00046 0.00013
Cl21 -0.00059 -0.00022 0.00077
Cl22 0.00097 -0.00060 0.00138
Cl23 0.00114 0.00015 0.00057
Cl24 0.00008 -0.00411 -0.00028
Cl25 -0.00182 -0.00019 -0.00055
Cl26 -0.00919 0.00107 -0.00219
Cl27 -0.00174 0.00078 0.00109
K1 0.00150 -0.00111 -0.00271
K2 0.00035 -0.00067 -0.00072
K3 0.00020 -0.00043 0.00008
K4 0.00306 0.00064 -0.00234
Cs1 -0.00083 -0.00039 0.00078
Cs2 0.00054 -0.00029 -0.00056
Cs3 0.00007 0.00103 0.00024
Au1 -0.00088 0.00023 -0.00050
Au2 0.00619 -0.00487 -0.00485
Hg1 0.00091 0.00060 -0.00048
Hg2 -0.00226 0.00114 0.00001
Hg3 -0.00088 0.00171 -0.00062
Hg4 -0.00169 -0.00145 -0.00109
Hg5 0.00241 -0.00016 -0.00048
Hg6 -0.00013 0.00142 0.00263
Hg7 0.09949 0.01374 0.06232
Hg8 -0.00029 -0.00089 0.00058
Hg9 0.00268 -0.00085 0.00157

Cl4 moved by -0.01500 -0.00001 -0.00002
Cl1 0.00056 -0.00701 -0.00249
Cl2 0.00037 -0.00132 -0.00004
Cl3 -0.00215 -0.00047 0.00046
Cl4 0.10442 0.01687 0.05415
Cl5 0.00200 0.00021 0.00173
Cl6 0.00042 0.00112 -0.00086
Cl7 -0.00592 -0.00245 -0.00445
Cl8 -0.00163 -0.00045 -0.00203
Cl9 -0.00193 -0.00092 -0.00212
Cl10 0.00215 0.00136 0.00133
Cl11 -0.00049 -0.00216 0.00251
Cl12 0.00344 0.00101 -0.00407
Cl13 0.00143 0.00136 0.00309
Cl14 0.00384 0.00062 0.00085
Cl15 0.00195 -0.00024 0.00052
Cl16 -0.00206 -0.00047 -0.00025
Cl17 -0.00344 0.00163 -0.00388
Cl18 -0.00103 -0.00017 -0.00178
Cl19 -0.00059 0.00047 -0.00013
Cl20 0.00036 -0.00050 0.00019
Cl21 -0.00014 -0.00002 -0.00046
Cl22 0.00067 -0.00063 0.00115
Cl23 0.00092 0.00013 0.00028
Cl24 0.00006 0.00387 0.00096
Cl25 -0.00170 -0.00026 -0.00089
Cl26 0.00578 0.00029 0.00010
Cl27 -0.00158 0.00075 0.00084
K1 -0.00136 0.00241 0.00202
K2 -0.00022 -0.00100 -0.00063
K3 0.00031 -0.00022 0.00009
K4 -0.00555 -0.00268 0.00310
Cs1 0.00010 -0.00029 0.00112
Cs2 0.00076 -0.00039 0.00022
Cs3 -0.00062 -0.00117 0.00009
Au1 -0.00111 0.00018 -0.00049
Au2 -0.00602 0.00375 0.00347
Hg1 -0.00048 0.00050 0.00066
Hg2 0.00298 -0.00092 -0.00027
Hg3 -0.00058 0.00167 -0.00019
Hg4 0.00133 -0.00111 -0.00037
Hg5 -0.00066 0.00132 0.00004
Hg6 0.00159 0.00146 0.00178
Hg7 -0.09458 -0.01455 -0.05803
Hg8 -0.00024 -0.00072 0.00120
Hg9 -0.00136 -0.00084 0.00148

Cl4 moved by -0.00059 0.01499 -0.00002
Cl1 0.00006 0.00613 0.00287
Cl2 0.00037 -0.00109 0.00048
Cl3 -0.00037 0.00024 0.00009
Cl4 -0.01161 -0.02160 -0.00817
Cl5 0.00153 -0.00008 0.00092
Cl6 0.00029 0.00100 -0.00078
Cl7 0.00080 0.00067 -0.00053
Cl8 -0.00161 -0.00039 -0.00167
Cl9 -0.00152 -0.00068 -0.00221
Cl10 0.00193 0.00118 0.00102
Cl11 0.00362 0.00337 -0.00299
Cl12 -0.00020 -0.00099 -0.00060
Cl13 0.00041 0.00065 0.00202
Cl14 0.00258 0.00160 0.00011
Cl15 0.00224 -0.00022 0.00062
Cl16 -0.00153 0.00010 0.00007
Cl17 -0.00172 0.00092 -0.00174
Cl18 -0.00098 -0.00015 -0.00114
Cl19 -0.00007 0.00083 -0.00034
Cl20 0.00034 -0.00050 0.00027
Cl21 -0.00038 -0.00014 0.00020
Cl22 0.00084 -0.00059 0.00132
Cl23 0.00106 0.00016 0.00053
Cl24 -0.00295 0.00477 0.00106
Cl25 -0.00172 -0.00025 -0.00049
Cl26 -0.00341 -0.00254 -0.00215
Cl27 -0.00160 0.00090 0.00099
K1 -0.00051 0.00221 0.00181
K2 0.00017 -0.00079 -0.00050
K3 0.00026 -0.00034 -0.00010
K4 0.00093 0.00000 -0.00071
Cs1 -0.00057 -0.00044 0.00078
Cs2 0.00066 -0.00031 -0.00021
Cs3 -0.00042 0.00181 0.00015
Au1 -0.00102 0.00019 -0.00047
Au2 -0.00074 -0.00003 -0.00020
Hg1 0.00020 0.00059 0.00010
Hg2 0.00045 -0.00011 -0.00075
Hg3 -0.00078 0.00160 -0.00049
Hg4 -0.00021 -0.00120 -0.00089
Hg5 0.00160 -0.00127 0.00060
Hg6 -0.00014 0.00065 0.00218
Hg7 0.01314 0.00540 0.00824
Hg8 -0.00028 -0.00080 0.00062
Hg9 0.00087 -0.00047 0.00009

Cl4 moved by 0.00059 -0.01499 0.00002
Cl1 -0.00107 -0.00727 -0.00281
Cl2 0.00057 -0.00089 -0.00009
Cl3 -0.00029 0.00109 0.00005
Cl4 0.01346 0.02259 0.01143
Cl5 0.00148 -0.00021 0.00036
Cl6 0.00029 0.00093 -0.00078
Cl7 -0.00248 -0.00188 -0.00284
Cl8 -0.00159 -0.00035 -0.00160
Cl9 -0.00132 -0.00111 -0.00201
Cl10 0.00186 0.00124 0.00104
Cl11 -0.00204 -0.00255 0.00257
Cl12 -0.00002 0.00138 0.00139
Cl13 0.00237 -0.00077 -0.00086
Cl14 0.00307 0.00031 0.00071
Cl15 0.00216 -0.00016 0.00056
Cl16 -0.00200 -0.00068 0.00006
Cl17 -0.00091 0.00093 -0.00075
Cl18 -0.00113 -0.00005 -0.00177
Cl19 -0.00022 0.00007 -0.00003
Cl20 0.00040 -0.00047 0.00005
Cl21 -0.00035 -0.00011 0.00011
Cl22 0.00080 -0.00063 0.00122
Cl23 0.00100 0.00012 0.00032
Cl24 0.00322 -0.00509 -0.00040
Cl25 -0.00181 -0.00019 -0.00095
Cl26 0.00003 0.00382 -0.00006
Cl27 -0.00173 0.00063 0.00093
K1 0.00068 -0.00093 -0.00259
K2 -0.00003 -0.00088 -0.00085
K3 0.00025 -0.00031 0.00027
K4 -0.00305 -0.00188 0.00123
Cs1 -0.00017 -0.00023 0.00113
Cs2 0.00064 -0.00037 -0.00014
Cs3 -0.00018 -0.00176 0.00015
Au1 -0.00097 0.00022 -0.00052
Au2 0.00078 -0.00105 -0.00112
Hg1 0.00024 0.00052 0.00008
Hg2 0.00026 0.00033 0.00046
Hg3 -0.00068 0.00178 -0.00032
Hg4 -0.00016 -0.00136 -0.00057
Hg5 0.00016 0.00244 -0.00107
Hg6 0.00157 0.00223 0.00223
Hg7 -0.01331 -0.00741 -0.00833
Hg8 -0.00025 -0.00080 0.00116
Hg9 0.00047 -0.00123 0.00294

Cl4 moved by -0.00189 -0.00307 0.01456
Cl1 -0.00002 0.00326 -0.00021
Cl2 0.00033 -0.00087 0.00083
Cl3 -0.00025 0.00085 -0.00023
Cl4 -0.03624 -0.00461 -0.05853
Cl5 0.00135 -0.00025 0.00062
Cl6 0.00011 0.00067 -0.00053
Cl7 0.00066 0.00008 -0.00088
Cl8 -0.00144 -0.00014 -0.00043
Cl9 -0.00152 -0.00093 -0.00279
Cl10 0.00134 0.00100 0.00114
Cl11 -0.00302 -0.00418 0.00198
Cl12 -0.00266 -0.00164 0.01298
Cl13 0.00021 0.00114 0.00144
Cl14 0.00236 0.00061 0.00008
Cl15 0.00241 -0.00012 0.00096
Cl16 -0.00134 -0.00030 -0.00004
Cl17 0.00105 0.00020 0.00170
Cl18 -0.00080 0.00022 -0.00110
Cl19 -0.00030 0.00031 0.00009
Cl20 0.00019 -0.00047 0.00041
Cl21 -0.00080 -0.00019 0.00126
Cl22 0.00108 -0.00055 0.00171
Cl23 0.00113 0.00013 0.00082
Cl24 0.00011 0.00047 -0.00076
Cl25 -0.00158 -0.00018 0.00002
Cl26 -0.00559 0.00128 -0.00626
Cl27 -0.00148 0.00096 0.00139
K1 -0.00045 0.00238 0.00274
K2 0.00008 -0.00072 -0.00156
K3 0.00017 -0.00041 -0.00049
K4 -0.00678 -0.00306 0.00532
Cs1 -0.00039 -0.00035 0.00101
Cs2 0.00017 -0.00030 -0.00087
Cs3 -0.00037 -0.00003 0.00131
Au1 -0.00087 0.00039 -0.00045
Au2 0.00082 -0.00143 -0.00156
Hg1 0.00163 0.00061 -0.00201
Hg2 -0.00010 0.00038 -0.00070
Hg3 -0.00098 0.00160 -0.00134
Hg4 -0.00109 -0.00150 -0.00157
Hg5 0.00046 0.00166 0.00038
Hg6 0.00157 0.00194 0.00428
Hg7 0.05032 0.00565 0.03917
Hg8 -0.00031 -0.00086 -0.00020
Hg9 0.00081 -0.00269 0.00083

Cl4 moved by 0.00189 0.00307 -0.01456
Cl1 -0.00103 -0.00448 0.00020
Cl2 0.00060 -0.00111 -0.00043
Cl3 -0.00041 0.00047 0.00037
Cl4 0.03661 0.00527 0.06102
Cl5 0.00166 -0.00003 0.00067
Cl6 0.00046 0.00126 -0.00104
Cl7 -0.00231 -0.00126 -0.00246
Cl8 -0.00176 -0.00060 -0.00283
Cl9 -0.00132 -0.00086 -0.00143
Cl10 0.00244 0.00142 0.00092
Cl11 0.00465 0.00509 -0.00238
Cl12 0.00242 0.00197 -0.01188
Cl13 0.00257 -0.00125 -0.00030
Cl14 0.00330 0.00131 0.00073
Cl15 0.00198 -0.00026 0.00022
Cl16 -0.00220 -0.00029 0.00016
Cl17 -0.00376 0.00168 -0.00430
Cl18 -0.00130 -0.00041 -0.00182
Cl19 0.00002 0.00060 -0.00046
Cl20 0.00055 -0.00050 -0.00009
Cl21 0.00007 -0.00006 -0.00096
Cl22 0.00056 -0.00067 0.00082
Cl23 0.00092 0.00014 0.00003
Cl24 0.00003 -0.00064 0.00146
Cl25 -0.00194 -0.00026 -0.00147
Cl26 0.00222 0.00007 0.00398
Cl27 -0.00185 0.00056 0.00053
K1 0.00063 -0.00123 -0.00364
K2 0.00005 -0.00095 0.00022
K3 0.00033 -0.00024 0.00067
K4 0.00442 0.00108 -0.00472
Cs1 -0.00034 -0.00032 0.00090
Cs2 0.00112 -0.00038 0.00052
Cs3 -0.00018 -0.00011 -0.00099
Au1 -0.00112 0.00002 -0.00053
Au2 -0.00079 0.00037 0.00024
Hg1 -0.00117 0.00050 0.00219
Hg2 0.00081 -0.00017 0.00041
Hg3 -0.00047 0.00178 0.00053
Hg4 0.00074 -0.00106 0.00010
Hg5 0.00130 -0.00047 -0.00082
Hg6 -0.00014 0.00094 0.00009
Hg7 -0.04868 -0.00715 -0.03863
Hg8 -0.00021 -0.00075 0.00199
Hg9 0.00053 0.00098 0.00222

Cl5 moved by 0.01500 0.00001 0.00002
Cl1 -0.00060 -0.00034 0.00012
Cl2 0.01019 0.00321 -0.00814
Cl3 -0.00045 0.00129 0.00036
Cl4 0.00023 0.00047 0.00112
Cl5 -0.11737 -0.00393 -0.05497
Cl6 0.00025 0.00092 -0.00061
Cl7 -0.00827 -0.00273 -0.00668
Cl8 -0.00141 -0.00022 -0.00133
Cl9 -0.00150 -0.00081 -0.00187
Cl10 0.00197 0.00123 0.00115
Cl11 0.00036 0.00053 -0.00062
Cl12 -0.00030 0.00013 0.00075
Cl13 0.00150 0.00000 0.00073
Cl14 0.00301 0.00096 0.00053
Cl15 0.00108 -0.00054 -0.00013
Cl16 -0.00193 -0.00033 -0.00003
Cl17 0.00023 0.00050 -0.00094
Cl18 -0.00109 -0.00005 -0.00128
Cl19 0.00438 -0.00977 -0.00126
Cl20 0.00046 -0.00047 0.00028
Cl21 0.00006 -0.00005 0.00005
Cl22 0.00091 -0.00114 0.00022
Cl23 0.00052 0.00024 -0.00040
Cl24 -0.00018 -0.00051 -0.00273
Cl25 0.00264 -0.00102 0.00162
Cl26 -0.00149 0.00081 -0.00069
Cl27 0.00371 0.00193 0.00278
K1 0.00182 -0.00028 -0.00099
K2 -0.00018 -0.00167 -0.00078
K3 0.00210 0.00122 -0.00378
K4 -0.00113 -0.00092 0.00000
Cs1 -0.00041 -0.00037 0.00082
Cs2 0.00071 -0.00038 -0.00027
Cs3 -0.00083 -0.00024 0.00011
Au1 -0.00112 0.00031 -0.00045
Au2 -0.00194 0.00266 0.00370
Hg1 -0.00004 0.00046 -0.00028
Hg2 0.10685 0.00936 0.06815
Hg3 -0.00332 0.00283 -0.00001
Hg4 -0.00048 -0.00071 0.00043
Hg5 0.00077 0.00054 -0.00001
Hg6 0.00217 0.00101 0.00209
Hg7 0.00068 -0.00117 -0.00030
Hg8 -0.00322 -0.00199 0.00238
Hg9 0.00066 -0.00095 0.00117

Cl5 moved by -0.01500 -0.00001 -0.00002
Cl1 -0.00045 -0.00083 -0.00010
Cl2 -0.00912 -0.00511 0.00843
Cl3 -0.00020 0.00005 -0.00022
Cl4 0.00124 0.00047 0.00158
Cl5 0.11507 0.00324 0.05192
Cl6 0.00034 0.00101 -0.00096
Cl7 0.00669 0.00156 0.00346
Cl8 -0.00179 -0.00052 -0.00193
Cl9 -0.00134 -0.00098 -0.00236
Cl10 0.00182 0.00119 0.00091
Cl11 0.00117 0.00024 0.00027
Cl12 0.00005 0.00024 0.00012
Cl13 0.00129 -0.00012 0.00039
Cl14 0.00264 0.00096 0.00028
Cl15 0.00331 0.00015 0.00132
Cl16 -0.00160 -0.00026 0.00016
Cl17 -0.00287 0.00135 -0.00155
Cl18 -0.00101 -0.00015 -0.00164
Cl19 -0.00465 0.01055 0.00090
Cl20 0.00028 -0.00050 0.00004
Cl21 -0.00080 -0.00020 0.00027
Cl22 0.00072 -0.00009 0.00230
Cl23 0.00153 0.00003 0.00124
Cl24 0.00035 0.00033 0.00343
Cl25 -0.00622 0.00061 -0.00311
Cl26 -0.00201 0.00050 -0.00159
Cl27 -0.00721 -0.00047 -0.00091
K1 -0.00192 0.00171 0.00039
K2 0.00031 0.00000 -0.00057
K3 -0.00164 -0.00187 0.00395
K4 -0.00100 -0.00099 0.00053
Cs1 -0.00033 -0.00030 0.00109
Cs2 0.00059 -0.00030 -0.00008
Cs3 0.00029 0.00011 0.00023
Au1 -0.00087 0.00010 -0.00053
Au2 0.00202 -0.00379 -0.00508
Hg1 0.00049 0.00065 0.00046
Hg2 -0.10055 -0.00877 -0.06413
Hg3 0.00191 0.00053 -0.00079
Hg4 0.00012 -0.00185 -0.00190
Hg5 0.00099 0.00064 -0.00044
Hg6 -0.00074 0.00186 0.00233
Hg7 -0.00026 -0.00064 0.00059
Hg8 0.00271 0.00039 -0.00058
Hg9 0.00069 -0.00076 0.00187

Cl5 moved by -0.00059 0.01499 -0.00002
Cl1 -0.00048 -0.00050 -0.00012
Cl2 0.00214 -0.00141 -0.00065
Cl3 0.00015 0.00162 0.00032
Cl4 0.00040 0.00052 0.00121
Cl5 0.00290 -0.01054 0.00058
Cl6 0.00026 0.00098 -0.00082
Cl7 0.00037 -0.00347 -0.00079
Cl8 -0.00154 -0.00034 -0.00155
Cl9 -0.00148 -0.00096 -0.00246
Cl10 0.00192 0.00124 0.00110
Cl11 0.00092 0.00082 -0.00038
Cl12 -0.00020 0.00017 0.00055
Cl13 0.00142 -0.00003 0.00056
Cl14 0.00280 0.00092 0.00042
Cl15 0.00296 0.00093 0.00060
Cl16 -0.00182 -0.00034 0.00011
Cl17 -0.00194 0.00141 -0.00139
Cl18 -0.00102 -0.00012 -0.00147
Cl19 -0.00409 0.00670 -0.00018
Cl20 0.00030 -0.00061 0.00023
Cl21 -0.00045 0.00032 0.00032
Cl22 0.00002 -0.00026 0.00227
Cl23 0.00106 0.00017 0.00039
Cl24 -0.00009 -0.00134 -0.00008
Cl25 -0.00279 0.00016 -0.00152
Cl26 -0.00160 0.00086 -0.00080
Cl27 -0.00074 0.00088 0.00131
K1 -0.00214 0.00200 0.00070
K2 -0.00024 -0.00173 -0.00099
K3 0.00088 0.00097 -0.00289
K4 -0.00123 -0.00090 0.00018
Cs1 -0.00038 -0.00036 0.00100
Cs2 0.00065 -0.00048 -0.00033
Cs3 -0.00010 -0.00006 0.00058
Au1 -0.00092 0.00027 -0.00052
Au2 -0.00041 0.00049 0.00137
Hg1 0.00016 0.00044 -0.00010
Hg2 0.00205 0.00457 -0.00012
Hg3 0.00017 0.00220 -0.00111
Hg4 -0.00056 -0.00326 -0.00155
Hg5 0.00097 0.00062 -0.00022
Hg6 0.00047 0.00069 0.00375
Hg7 0.00063 -0.00132 -0.00010
Hg8 -0.00002 -0.00102 0.00109
Hg9 0.00065 -0.00089 0.00151

Cl5 moved by 0.00059 -0.01499 0.00002
Cl1 -0.00057 -0.00067 0.00015
Cl2 -0.00125 -0.00060 0.00109
Cl3 -0.00079 -0.00029 -0.00018
Cl4 0.00106 0.00042 0.00149
Cl5 0.00076 0.01045 0.00112
Cl6 0.00032 0.00095 -0.00074
Cl7 -0.00189 0.00233 -0.00246
Cl8 -0.00166 -0.00040 -0.00171
Cl9 -0.00136 -0.00082 -0.00177
Cl10 0.00187 0.00118 0.00097
Cl11 0.00059 -0.00006 0.00004
Cl12 -0.00005 0.00019 0.00031
Cl13 0.00137 -0.00009 0.00056
Cl14 0.00286 0.00100 0.00040
Cl15 0.00144 -0.00129 0.00057
Cl16 -0.00171 -0.00025 0.00002
Cl17 -0.00069 0.00044 -0.00110
Cl18 -0.00109 -0.00008 -0.00144
Cl19 0.00386 -0.00580 -0.00016
Cl20 0.00044 -0.00036 0.00009
Cl21 -0.00028 -0.00057 -0.00001
Cl22 0.00164 -0.00096 0.00025
Cl23 0.00100 0.00011 0.00046
Cl24 0.00025 0.00117 0.00076
Cl25 -0.00076 -0.00059 0.00006
Cl26 -0.00190 0.00045 -0.00148
Cl27 -0.00261 0.00063 0.00061
K1 0.00226 -0.00072 -0.00138
K2 0.00039 0.00007 -0.00035
K3 -0.00038 -0.00165 0.00305
K4 -0.00089 -0.00101 0.00036
Cs1 -0.00035 -0.00032 0.00091
Cs2 0.00065 -0.00020 -0.00002
Cs3 -0.00044 -0.00007 -0.00025
Au1 -0.00107 0.00014 -0.00047
Au2 0.00050 -0.00162 -0.00274
Hg1 0.00029 0.00067 0.00028
Hg2 -0.00209 -0.00450 -0.00067
Hg3 -0.00163 0.00117 0.00030
Hg4 0.00018 0.00070 0.00008
Hg5 0.00079 0.00055 -0.00022
Hg6 0.00096 0.00219 0.00064
Hg7 -0.00020 -0.00049 0.00039
Hg8 -0.00050 -0.00058 0.00068
Hg9 0.00070 -0.00082 0.00152

Cl5 moved by -0.00189 -0.00307 0.01456
Cl1 -0.00081 -0.00052 0.00067
Cl2 -0.00155 -0.00179 -0.00035
Cl3 0.00045 0.00211 0.00007
Cl4 -0.00019 0.00069 0.00129
Cl5 -0.03545 -0.00015 -0.05417
Cl6 0.00027 0.00077 -0.00017
Cl7 -0.00152 -0.00094 -0.00684
Cl8 -0.00139 -0.00024 -0.00118
Cl9 -0.00133 -0.00097 -0.00201
Cl10 0.00201 0.00123 0.00155
Cl11 0.00044 0.00024 -0.00073
Cl12 -0.00057 0.00027 0.00141
Cl13 0.00156 0.00008 0.00106
Cl14 0.00253 0.00089 0.00071
Cl15 0.00135 -0.00120 0.00007
Cl16 -0.00156 -0.00032 0.00072
Cl17 -0.00109 0.00060 -0.00178
Cl18 -0.00087 0.00014 -0.00066
Cl19 0.00264 -0.00375 -0.00254
Cl20 0.00032 -0.00045 0.00047
Cl21 -0.00031 -0.00031 0.00015
Cl22 -0.00085 0.00036 0.00194
Cl23 0.00069 0.00006 0.00075
Cl24 -0.00346 -0.00126 0.00671
Cl25 0.00013 -0.00085 0.00067
Cl26 -0.00114 0.00113 0.00002
Cl27 -0.00078 0.00104 0.00089
K1 -0.00253 0.00205 0.00259
K2 -0.00011 -0.00110 -0.00012
K3 -0.00167 -0.00298 0.00811
K4 -0.00134 -0.00090 -0.00030
Cs1 -0.00045 -0.00042 0.00015
Cs2 0.00064 -0.00039 -0.00104
Cs3 -0.00020 0.00008 0.00045
Au1 -0.00109 0.00038 -0.00044
Au2 -0.00214 0.00319 0.00486
Hg1 0.00011 0.00042 -0.00097
Hg2 0.04634 0.00270 0.03684
Hg3 -0.00044 0.00113 0.00070
Hg4 0.00035 0.00023 0.00120
Hg5 0.00139 0.00058 -0.00195
Hg6 0.00075 0.00189 0.00230
Hg7 0.00107 -0.00180 -0.00137
Hg8 -0.00082 -0.00078 0.00012
Hg9 0.00061 -0.00113 0.00015

Cl5 moved by 0.00189 0.00307 -0.01456
Cl1 -0.00024 -0.00065 -0.00065
Cl2 0.00246 -0.00021 0.00083
Cl3 -0.00110 -0.00077 0.00006
Cl4 0.00165 0.00025 0.00140
Cl5 0.03730 -0.00063 0.05586
Cl6 0.00030 0.00117 -0.00140
Cl7 0.00005 -0.00020 0.00354
Cl8 -0.00181 -0.00050 -0.00208
Cl9 -0.00151 -0.00081 -0.00223
Cl10 0.00178 0.00119 0.00052
Cl11 0.00108 0.00053 0.00038
Cl12 0.00032 0.00009 -0.00055
Cl13 0.00123 -0.00021 0.00006
Cl14 0.00312 0.00103 0.00010
Cl15 0.00305 0.00083 0.00113
Cl16 -0.00197 -0.00027 -0.00059
Cl17 -0.00155 0.00125 -0.00070
Cl18 -0.00123 -0.00034 -0.00226
Cl19 -0.00295 0.00471 0.00217
Cl20 0.00041 -0.00052 -0.00015
Cl21 -0.00043 0.00007 0.00017
Cl22 0.00253 -0.00160 0.00058
Cl23 0.00138 0.00022 0.00010
Cl24 0.00351 0.00106 -0.00580
Cl25 -0.00371 0.00043 -0.00214
Cl26 -0.00236 0.00018 -0.00230
Cl27 -0.00254 0.00048 0.00105
K1 0.00267 -0.00073 -0.00332
K2 0.00025 -0.00056 -0.00124
K3 0.00230 0.00254 -0.00861
K4 -0.00078 -0.00101 0.00084
Cs1 -0.00029 -0.00025 0.00177
Cs2 0.00065 -0.00029 0.00070
Cs3 -0.00034 -0.00021 -0.00010
Au1 -0.00090 0.00003 -0.00055
Au2 0.00223 -0.00424 -0.00616
Hg1 0.00034 0.00069 0.00115
Hg2 -0.04463 -0.00236 -0.03717
Hg3 -0.00102 0.00225 -0.00154
Hg4 -0.00073 -0.00281 -0.00270
Hg5 0.00037 0.00060 0.00150
Hg6 0.00068 0.00098 0.00213
Hg7 -0.00064 -0.00002 0.00167
Hg8 0.00031 -0.00082 0.00164
Hg9 0.00074 -0.00058 0.00289

Cl6 moved by 0.01500 0.00001 0.00002
Cl1 -0.00049 -0.00087 -0.00012
Cl2 0.00090 -0.00086 -0.00021
Cl3 -0.00026 0.00072 0.00004
Cl4 0.00060 0.00047 0.00115
Cl5 0.00146 -0.00017 0.00061
Cl6 -0.07066 -0.06726 0.01287
Cl7 -0.00081 -0.00059 -0.00179
Cl8 -0.00300 -0.00078 -0.00222
Cl9 -0.00143 -0.00098 -0.00219
Cl10 0.00551 0.00009 0.00343
Cl11 0.00071 0.00036 -0.00031
Cl12 -0.00061 0.00168 -0.00016
Cl13 0.00129 0.00014 0.00097
Cl14 0.00173 0.00080 0.00106
Cl15 0.00261 -0.00009 0.00084
Cl16 0.00046 0.00029 -0.00093
Cl17 -0.00128 0.00091 -0.00142
Cl18 -0.00094 -0.00314 -0.00205
Cl19 -0.00001 0.00055 -0.00036
Cl20 0.00097 0.00971 -0.00158
Cl21 -0.00007 0.00021 -0.00020
Cl22 0.00121 -0.00063 0.00127
Cl23 0.00287 0.00016 0.00105
Cl24 0.00024 -0.00002 -0.00005
Cl25 -0.00224 -0.00040 -0.00351
Cl26 -0.00141 0.00077 -0.00105
Cl27 -0.00170 0.00077 0.00074
K1 0.00011 0.00061 0.00000
K2 0.00028 -0.00081 -0.00051
K3 0.00072 0.00011 -0.00042
K4 -0.00099 -0.00102 -0.00001
Cs1 -0.00135 -0.00007 0.00040
Cs2 -0.00043 -0.00102 -0.00042
Cs3 -0.00021 -0.00001 0.00033
Au1 0.06110 0.06348 -0.01089
Au2 -0.00004 -0.00069 -0.00065
Hg1 0.00358 -0.00176 -0.00086
Hg2 0.00020 0.00011 0.00015
Hg3 -0.00126 0.00163 0.00029
Hg4 -0.00080 -0.00130 -0.00053
Hg5 0.00118 0.00045 0.00212
Hg6 0.00065 0.00151 0.00245
Hg7 -0.00003 -0.00101 0.00049
Hg8 -0.00049 -0.00128 0.00043
Hg9 0.00212 -0.00075 0.00174

Cl6 moved by -0.01500 -0.00001 -0.00002
Cl1 -0.00056 -0.00030 0.00015
Cl2 0.00004 -0.00112 0.00061
Cl3 -0.00039 0.00061 0.00010
Cl4 0.00085 0.00047 0.00154
Cl5 0.00155 -0.00011 0.00067
Cl6 0.07283 0.07256 -0.01509
Cl7 -0.00082 -0.00059 -0.00155
Cl8 -0.00021 0.00003 -0.00105
Cl9 -0.00141 -0.00081 -0.00204
Cl10 -0.00180 0.00238 -0.00142
Cl11 0.00081 0.00041 -0.00004
Cl12 0.00034 -0.00131 0.00103
Cl13 0.00151 -0.00026 0.00016
Cl14 0.00393 0.00112 -0.00024
Cl15 0.00179 -0.00029 0.00035
Cl16 -0.00395 -0.00087 0.00103
Cl17 -0.00135 0.00094 -0.00107
Cl18 -0.00117 0.00288 -0.00087
Cl19 -0.00028 0.00035 0.00000
Cl20 -0.00025 -0.01094 0.00196
Cl21 -0.00066 -0.00046 0.00052
Cl22 0.00043 -0.00059 0.00127
Cl23 -0.00078 0.00011 -0.00019
Cl24 -0.00009 -0.00016 0.00074
Cl25 -0.00128 -0.00005 0.00207
Cl26 -0.00210 0.00054 -0.00123
Cl27 -0.00163 0.00075 0.00118
K1 0.00006 0.00068 -0.00069
K2 -0.00014 -0.00086 -0.00084
K3 -0.00019 -0.00078 0.00061
K4 -0.00115 -0.00088 0.00055
Cs1 0.00060 -0.00060 0.00151
Cs2 0.00173 0.00035 0.00007
Cs3 -0.00033 -0.00013 0.00000
Au1 -0.06460 -0.06626 0.01046
Au2 0.00012 -0.00041 -0.00070
Hg1 -0.00317 0.00301 0.00107
Hg2 0.00050 0.00011 -0.00043
Hg3 -0.00021 0.00175 -0.00110
Hg4 0.00042 -0.00127 -0.00094
Hg5 0.00059 0.00073 -0.00254
Hg6 0.00078 0.00136 0.00196
Hg7 0.00047 -0.00081 -0.00020
Hg8 -0.00010 -0.00031 0.00137
Hg9 -0.00074 -0.00098 0.00128

Cl6 moved by -0.00059 0.01499 -0.00002
Cl1 -0.00072 -0.00076 0.00047
Cl2 0.00061 -0.00103 -0.00006
Cl3 -0.00029 0.00071 0.00004
Cl4 0.00059 0.00050 0.00103
Cl5 0.00146 -0.00013 0.00043
Cl6 -0.06429 -0.11530 0.01811
Cl7 -0.00083 -0.00061 -0.00177
Cl8 -0.00049 0.00417 0.00098
Cl9 -0.00144 -0.00097 -0.00209
Cl10 -0.00220 0.00178 -0.00132
Cl11 0.00078 0.00043 -0.00013
Cl12 0.00071 0.00484 -0.00230
Cl13 0.00159 0.00058 0.00127
Cl14 0.00275 0.00035 0.00058
Cl15 0.00248 -0.00025 0.00078
Cl16 -0.00149 -0.00052 -0.00041
Cl17 -0.00126 0.00088 -0.00125
Cl18 -0.00512 0.00504 -0.00030
Cl19 -0.00006 0.00061 -0.00030
Cl20 0.01015 0.00718 -0.00187
Cl21 -0.00070 -0.00014 0.00058
Cl22 0.00122 -0.00038 0.00114
Cl23 0.00194 -0.00020 0.00070
Cl24 0.00014 -0.00008 0.00013
Cl25 -0.00206 -0.00142 -0.00253
Cl26 -0.00157 0.00089 -0.00112
Cl27 -0.00177 0.00084 0.00082
K1 0.00008 0.00065 -0.00011
K2 0.00030 -0.00071 -0.00128
K3 -0.00014 0.00094 -0.00039
K4 -0.00109 -0.00123 0.00075
Cs1 -0.00062 0.00029 0.00017
Cs2 0.00002 -0.00138 -0.00046
Cs3 -0.00024 -0.00003 0.00015
Au1 0.05993 0.09627 -0.01524
Au2 0.00002 -0.00060 -0.00066
Hg1 0.00117 -0.00151 -0.00019
Hg2 0.00035 0.00013 0.00012
Hg3 -0.00093 0.00140 0.00039
Hg4 -0.00048 -0.00123 -0.00085
Hg5 0.00088 0.00178 0.00120
Hg6 0.00070 0.00140 0.00219
Hg7 -0.00017 -0.00132 0.00075
Hg8 -0.00023 0.00012 0.00096
Hg9 0.00029 -0.00198 0.00092

Cl6 moved by 0.00059 -0.01499 0.00002
Cl1 -0.00033 -0.00040 -0.00045
Cl2 0.00033 -0.00095 0.00045
Cl3 -0.00036 0.00063 0.00010
Cl4 0.00087 0.00044 0.00165
Cl5 0.00155 -0.00016 0.00085
Cl6 0.06980 0.12223 -0.02081
Cl7 -0.00080 -0.00056 -0.00157
Cl8 -0.00267 -0.00476 -0.00414
Cl9 -0.00140 -0.00081 -0.00214
Cl10 0.00587 0.00064 0.00331
Cl11 0.00074 0.00034 -0.00021
Cl12 -0.00093 -0.00436 0.00306
Cl13 0.00120 -0.00070 -0.00013
Cl14 0.00292 0.00157 0.00026
Cl15 0.00191 -0.00014 0.00040
Cl16 -0.00206 -0.00008 0.00054
Cl17 -0.00137 0.00097 -0.00123
Cl18 0.00311 -0.00535 -0.00263
Cl19 -0.00023 0.00029 -0.00006
Cl20 -0.00975 -0.00835 0.00229
Cl21 -0.00004 -0.00012 -0.00025
Cl22 0.00042 -0.00084 0.00141
Cl23 0.00012 0.00047 0.00015
Cl24 0.00001 -0.00011 0.00056
Cl25 -0.00146 0.00097 0.00106
Cl26 -0.00193 0.00042 -0.00117
Cl27 -0.00155 0.00069 0.00111
K1 0.00009 0.00064 -0.00058
K2 -0.00016 -0.00095 -0.00008
K3 0.00069 -0.00162 0.00063
K4 -0.00104 -0.00068 -0.00020
Cs1 -0.00013 -0.00097 0.00173
Cs2 0.00128 0.00072 0.00011
Cs3 -0.00030 -0.00011 0.00018
Au1 -0.06653 -0.10086 0.01532
Au2 0.00005 -0.00050 -0.00068
Hg1 -0.00081 0.00274 0.00038
Hg2 0.00035 0.00010 -0.00040
Hg3 -0.00053 0.00198 -0.00122
Hg4 0.00011 -0.00133 -0.00062
Hg5 0.00088 -0.00058 -0.00165
Hg6 0.00073 0.00147 0.00221
Hg7 0.00059 -0.00050 -0.00045
Hg8 -0.00033 -0.00169 0.00084
Hg9 0.00109 0.00018 0.00206

Cl6 moved by -0.00189 -0.00307 0.01456
Cl1 -0.00060 0.00002 -0.00002
Cl2 -0.00002 -0.00135 0.00104
Cl3 -0.00044 0.00055 0.00028
Cl4 0.00085 0.00047 0.00170
Cl5 0.00169 -0.00017 0.00132
Cl6 0.03751 0.05446 -0.02990
Cl7 -0.00059 -0.00055 -0.00111
Cl8 -0.00126 -0.00022 -0.00210
Cl9 -0.00125 -0.00064 -0.00171
Cl10 0.00268 0.00051 0.00040
Cl11 0.00088 0.00051 0.00024
Cl12 -0.00037 -0.00297 0.00135
Cl13 0.00146 -0.00018 0.00013
Cl14 0.00653 0.00138 0.00490
Cl15 0.00250 -0.00007 0.00082
Cl16 -0.00508 -0.00115 0.00082
Cl17 -0.00132 0.00106 -0.00088
Cl18 -0.00059 -0.00025 -0.00269
Cl19 -0.00039 0.00056 0.00042
Cl20 -0.00385 -0.00635 -0.00579
Cl21 -0.00048 0.00030 0.00004
Cl22 0.00079 -0.00080 0.00130
Cl23 0.00044 0.00024 0.00005
Cl24 -0.00036 -0.00031 0.00132
Cl25 -0.00394 -0.00040 0.00482
Cl26 -0.00195 0.00050 -0.00119
Cl27 -0.00164 0.00069 0.00123
K1 0.00007 0.00080 -0.00131
K2 0.00002 -0.00134 -0.00109
K3 0.00031 -0.00069 0.00135
K4 -0.00124 -0.00044 0.00003
Cs1 -0.00013 -0.00088 0.00186
Cs2 0.00103 0.00003 0.00074
Cs3 -0.00030 -0.00039 -0.00059
Au1 -0.03342 -0.04486 0.01977
Au2 0.00020 -0.00020 -0.00069
Hg1 -0.00067 0.00137 0.00201
Hg2 0.00023 0.00005 -0.00123
Hg3 -0.00055 0.00185 -0.00098
Hg4 -0.00036 -0.00153 -0.00139
Hg5 0.00132 0.00112 -0.00089
Hg6 0.00072 0.00116 0.00138
Hg7 0.00050 -0.00082 -0.00041
Hg8 0.00088 -0.00069 0.00170
Hg9 0.00024 -0.00042 0.00292

Cl6 moved by 0.00189 0.00307 -0.01456
Cl1 -0.00045 -0.00120 0.00005
Cl2 0.00095 -0.00063 -0.00065
Cl3 -0.00020 0.00079 -0.00014
Cl4 0.00061 0.00048 0.00099
Cl5 0.00132 -0.00011 -0.00004
Cl6 -0.03634 -0.05164 0.02900
Cl7 -0.00104 -0.00063 -0.00223
Cl8 -0.00195 -0.00054 -0.00118
Cl9 -0.00159 -0.00115 -0.00253
Cl10 0.00113 0.00191 0.00170
Cl11 0.00064 0.00026 -0.00059
Cl12 0.00012 0.00343 -0.00051
Cl13 0.00134 0.00005 0.00101
Cl14 -0.00101 0.00052 -0.00424
Cl15 0.00188 -0.00032 0.00035
Cl16 0.00165 0.00059 -0.00072
Cl17 -0.00131 0.00079 -0.00161
Cl18 -0.00154 0.00008 -0.00021
Cl19 0.00010 0.00033 -0.00080
Cl20 0.00453 0.00531 0.00604
Cl21 -0.00024 -0.00055 0.00027
Cl22 0.00086 -0.00042 0.00124
Cl23 0.00163 0.00003 0.00080
Cl24 0.00052 0.00013 -0.00065
Cl25 0.00034 -0.00007 -0.00610
Cl26 -0.00155 0.00081 -0.00109
Cl27 -0.00168 0.00083 0.00069
K1 0.00010 0.00050 0.00062
K2 0.00012 -0.00034 -0.00025
K3 0.00027 -0.00003 -0.00107
K4 -0.00089 -0.00148 0.00051
Cs1 -0.00062 0.00021 0.00003
Cs2 0.00025 -0.00072 -0.00111
Cs3 -0.00024 0.00026 0.00093
Au1 0.03089 0.04446 -0.02120
Au2 -0.00012 -0.00090 -0.00065
Hg1 0.00113 -0.00026 -0.00186
Hg2 0.00047 0.00017 0.00096
Hg3 -0.00091 0.00153 0.00018
Hg4 -0.00001 -0.00103 -0.00007
Hg5 0.00052 0.00005 0.00023
Hg6 0.00071 0.00172 0.00304
Hg7 -0.00007 -0.00100 0.00070
Hg8 -0.00143 -0.00091 0.00011
Hg9 0.00112 -0.00130 0.00008

Cl7 moved by 0.01500 0.00001 0.00002
Cl1 -0.00009 -0.00046 0.00011
Cl2 -0.00275 -0.00247 0.00472
Cl3 0.00093 -0.00350 -0.00078
Cl4 0.00583 0.00235 0.00395
Cl5 -0.00603 0.00068 -0.00106
Cl6 0.00029 0.00095 -0.00055
Cl7 -0.10688 -0.01578 -0.05341
Cl8 -0.00154 -0.00036 -0.00152
Cl9 0.00038 0.00277 -0.00512
Cl10 0.00187 0.00126 0.00124
Cl11 0.00146 0.00039 -0.00009
Cl12 -0.00008 0.00037 0.00076
Cl13 0.00136 -0.00010 0.00079
Cl14 0.00392 0.00032 0.00245
Cl15 0.00262 0.00004 0.00108
Cl16 -0.00148 -0.00020 0.00005
Cl17 -0.00267 0.00149 -0.00207
Cl18 -0.00095 -0.00006 -0.00132
Cl19 -0.00133 0.00762 0.00250
Cl20 0.00030 -0.00048 0.00020
Cl21 -0.00052 -0.00035 0.00019
Cl22 0.00081 -0.00058 0.00152
Cl23 0.00121 0.00007 0.00092
Cl24 0.00210 0.00088 0.00021
Cl25 -0.00217 -0.00021 -0.00112
Cl26 -0.00209 0.00039 -0.00174
Cl27 -0.00186 0.00002 -0.00051
K1 0.00731 0.00348 -0.00512
K2 -0.00025 -0.00074 -0.00064
K3 0.00016 -0.00033 -0.00028
K4 0.00046 -0.00287 -0.00223
Cs1 -0.00026 -0.00026 0.00096
Cs2 0.00060 -0.00033 -0.00034
Cs3 0.00025 -0.00018 0.00049
Au1 -0.00096 0.00028 -0.00050
Au2 0.00504 -0.00428 -0.00409
Hg1 0.00026 0.00049 -0.00022
Hg2 0.09503 0.00926 0.05865
Hg3 0.00089 0.00181 -0.00034
Hg4 0.00115 -0.00216 -0.00110
Hg5 -0.00060 0.00033 -0.00053
Hg6 -0.00060 0.00181 0.00257
Hg7 -0.00207 0.00000 -0.00005
Hg8 0.00050 -0.00048 0.00021
Hg9 0.00049 -0.00087 0.00117

Cl7 moved by -0.01500 -0.00001 -0.00002
Cl1 -0.00095 -0.00070 -0.00009
Cl2 0.00368 0.00048 -0.00428
Cl3 -0.00158 0.00491 0.00092
Cl4 -0.00430 -0.00135 -0.00121
Cl5 0.00894 -0.00099 0.00215
Cl6 0.00029 0.00098 -0.00101
Cl7 0.10943 0.01523 0.05447
Cl8 -0.00165 -0.00038 -0.00174
Cl9 -0.00323 -0.00462 0.00094
Cl10 0.00192 0.00116 0.00082
Cl11 0.00007 0.00038 -0.00026
Cl12 -0.00018 -0.00001 0.00011
Cl13 0.00143 -0.00003 0.00033
Cl14 0.00171 0.00160 -0.00162
Cl15 0.00178 -0.00042 0.00010
Cl16 -0.00205 -0.00039 0.00008
Cl17 0.00002 0.00036 -0.00042
Cl18 -0.00115 -0.00013 -0.00159
Cl19 0.00105 -0.00672 -0.00287
Cl20 0.00044 -0.00049 0.00012
Cl21 -0.00021 0.00011 0.00013
Cl22 0.00084 -0.00065 0.00102
Cl23 0.00085 0.00021 -0.00007
Cl24 -0.00192 -0.00106 0.00049
Cl25 -0.00137 -0.00023 -0.00033
Cl26 -0.00141 0.00092 -0.00053
Cl27 -0.00148 0.00150 0.00242
K1 -0.00669 -0.00199 0.00411
K2 0.00039 -0.00093 -0.00071
K3 0.00034 -0.00032 0.00045
K4 -0.00256 0.00096 0.00277
Cs1 -0.00047 -0.00041 0.00095
Cs2 0.00069 -0.00035 -0.00001
Cs3 -0.00078 0.00003 -0.00014
Au1 -0.00103 0.00013 -0.00049
Au2 -0.00503 0.00319 0.00278
Hg1 0.00019 0.00061 0.00039
Hg2 -0.09889 -0.00988 -0.06298
Hg3 -0.00232 0.00156 -0.00048
Hg4 -0.00152 -0.00040 -0.00038
Hg5 0.00236 0.00085 0.00007
Hg6 0.00202 0.00106 0.00185
Hg7 0.00249 -0.00182 0.00032
Hg8 -0.00101 -0.00112 0.00155
Hg9 0.00086 -0.00084 0.00185

Cl7 moved by -0.00059 0.01499 -0.00002
Cl1 -0.00049 -0.00026 -0.00024
Cl2 0.00068 -0.00145 -0.00155
Cl3 -0.00375 0.00493 0.00058
Cl4 0.00238 0.00176 0.00247
Cl5 -0.00040 -0.00315 -0.00061
Cl6 0.00029 0.00094 -0.00076
Cl7 -0.01219 -0.02620 -0.00706
Cl8 -0.00157 -0.00034 -0.00152
Cl9 0.00210 0.00326 -0.00503
Cl10 0.00193 0.00121 0.00124
Cl11 0.00057 0.00067 -0.00022
Cl12 -0.00021 0.00019 0.00067
Cl13 0.00148 0.00008 0.00053
Cl14 0.00265 0.00091 0.00006
Cl15 0.00255 0.00018 0.00098
Cl16 -0.00174 -0.00034 0.00010
Cl17 -0.00179 0.00199 -0.00183
Cl18 -0.00103 -0.00008 -0.00144
Cl19 0.00043 0.00728 0.00280
Cl20 0.00034 -0.00050 0.00020
Cl21 -0.00044 0.00003 0.00027
Cl22 0.00093 -0.00073 0.00150
Cl23 0.00098 0.00017 0.00033
Cl24 0.00007 -0.00045 0.00038
Cl25 -0.00166 -0.00019 -0.00074
Cl26 -0.00175 0.00078 -0.00091
Cl27 -0.00213 0.00098 0.00160
K1 0.00323 0.00171 -0.00218
K2 0.00000 -0.00096 -0.00073
K3 0.00027 -0.00035 0.00011
K4 -0.00186 0.00072 0.00282
Cs1 -0.00037 -0.00037 0.00112
Cs2 0.00066 -0.00036 -0.00034
Cs3 -0.00161 0.00471 -0.00033
Au1 -0.00097 0.00025 -0.00048
Au2 -0.00034 0.00004 -0.00040
Hg1 0.00018 0.00046 -0.00016
Hg2 0.01121 0.00560 0.00714
Hg3 -0.00060 0.00209 -0.00152
Hg4 0.00062 -0.00314 -0.00077
Hg5 0.00087 0.00073 -0.00036
Hg6 -0.00003 0.00031 0.00212
Hg7 0.00029 -0.00112 -0.00041
Hg8 -0.00037 -0.00100 0.00103
Hg9 0.00063 -0.00098 0.00152

Cl7 moved by 0.00059 -0.01499 0.00002
Cl1 -0.00056 -0.00090 0.00027
Cl2 0.00023 -0.00056 0.00201
Cl3 0.00300 -0.00349 -0.00043
Cl4 -0.00087 -0.00079 0.00025
Cl5 0.00328 0.00289 0.00182
Cl6 0.00029 0.00099 -0.00081
Cl7 0.01006 0.02519 0.00308
Cl8 -0.00163 -0.00040 -0.00174
Cl9 -0.00504 -0.00512 0.00088
Cl10 0.00186 0.00121 0.00082
Cl11 0.00094 0.00010 -0.00013
Cl12 -0.00004 0.00017 0.00020
Cl13 0.00131 -0.00021 0.00060
Cl14 0.00300 0.00101 0.00075
Cl15 0.00184 -0.00057 0.00020
Cl16 -0.00179 -0.00024 0.00002
Cl17 -0.00084 -0.00012 -0.00068
Cl18 -0.00107 -0.00012 -0.00148
Cl19 -0.00076 -0.00640 -0.00320
Cl20 0.00040 -0.00046 0.00012
Cl21 -0.00029 -0.00028 0.00005
Cl22 0.00072 -0.00049 0.00104
Cl23 0.00108 0.00011 0.00053
Cl24 0.00010 0.00027 0.00031
Cl25 -0.00187 -0.00025 -0.00070
Cl26 -0.00175 0.00053 -0.00137
Cl27 -0.00119 0.00054 0.00031
K1 -0.00306 -0.00046 0.00150
K2 0.00014 -0.00070 -0.00062
K3 0.00023 -0.00030 0.00006
K4 -0.00027 -0.00261 -0.00219
Cs1 -0.00036 -0.00030 0.00079
Cs2 0.00063 -0.00031 -0.00001
Cs3 0.00120 -0.00516 0.00073
Au1 -0.00102 0.00016 -0.00050
Au2 0.00045 -0.00115 -0.00097
Hg1 0.00027 0.00064 0.00033
Hg2 -0.00984 -0.00523 -0.00699
Hg3 -0.00085 0.00129 0.00071
Hg4 -0.00099 0.00058 -0.00069
Hg5 0.00089 0.00045 -0.00010
Hg6 0.00147 0.00256 0.00230
Hg7 0.00014 -0.00069 0.00070
Hg8 -0.00015 -0.00060 0.00073
Hg9 0.00072 -0.00073 0.00151

Cl7 moved by -0.00189 -0.00307 0.01456
Cl1 -0.00067 -0.00061 0.00038
Cl2 -0.00190 -0.00452 0.01108
Cl3 -0.00034 0.00084 -0.00103
Cl4 0.00240 0.00120 0.00217
Cl5 -0.00210 0.00096 -0.00460
Cl6 0.00017 0.00088 -0.00029
Cl7 -0.03569 -0.00025 -0.06199
Cl8 -0.00153 -0.00031 -0.00124
Cl9 -0.00561 -0.00632 -0.00067
Cl10 0.00200 0.00126 0.00171
Cl11 0.00066 0.00031 -0.00097
Cl12 -0.00022 0.00034 0.00108
Cl13 0.00164 0.00018 0.00107
Cl14 0.00442 0.00018 0.00284
Cl15 0.00269 -0.00023 0.00088
Cl16 -0.00165 -0.00023 0.00024
Cl17 -0.00209 0.00047 -0.00170
Cl18 -0.00094 0.00000 -0.00103
Cl19 0.00057 0.00527 -0.00009
Cl20 0.00024 -0.00046 0.00050
Cl21 -0.00058 -0.00029 0.00060
Cl22 0.00115 -0.00036 0.00167
Cl23 0.00154 0.00001 0.00182
Cl24 0.00043 0.00010 0.00007
Cl25 -0.00246 -0.00030 -0.00048
Cl26 -0.00196 0.00060 -0.00109
Cl27 -0.00223 0.00137 0.00140
K1 -0.00790 -0.00245 0.00631
K2 0.00019 -0.00079 -0.00056
K3 -0.00021 -0.00048 -0.00039
K4 -0.00183 0.00112 0.00391
Cs1 -0.00030 -0.00035 0.00012
Cs2 0.00056 -0.00029 -0.00085
Cs3 0.00002 -0.00086 0.00141
Au1 -0.00094 0.00041 -0.00046
Au2 0.00095 -0.00129 -0.00144
Hg1 0.00025 0.00039 -0.00096
Hg2 0.04990 0.00430 0.03966
Hg3 -0.00068 0.00042 -0.00132
Hg4 -0.00022 -0.00067 -0.00061
Hg5 -0.00005 0.00025 -0.00064
Hg6 0.00112 0.00182 0.00482
Hg7 -0.00026 -0.00061 -0.00040
Hg8 0.00101 -0.00001 -0.00142
Hg9 0.00046 -0.00098 0.00050

Cl7 moved by 0.00189 0.00307 -0.01456
Cl1 -0.00038 -0.00056 -0.00035
Cl2 0.00282 0.00259 -0.01087
Cl3 -0.00029 0.00047 0.00116
Cl4 -0.00092 -0.00024 0.00052
Cl5 0.00497 -0.00127 0.00587
Cl6 0.00040 0.00105 -0.00127
Cl7 0.03517 -0.00075 0.05890
Cl8 -0.00166 -0.00043 -0.00201
Cl9 0.00266 0.00440 -0.00353
Cl10 0.00179 0.00117 0.00036
Cl11 0.00086 0.00046 0.00061
Cl12 -0.00003 0.00002 -0.00021
Cl13 0.00115 -0.00030 0.00006
Cl14 0.00128 0.00171 -0.00193
Cl15 0.00171 -0.00015 0.00031
Cl16 -0.00188 -0.00035 -0.00012
Cl17 -0.00055 0.00139 -0.00079
Cl18 -0.00116 -0.00019 -0.00188
Cl19 -0.00086 -0.00432 -0.00025
Cl20 0.00050 -0.00050 -0.00018
Cl21 -0.00016 0.00005 -0.00028
Cl22 0.00050 -0.00087 0.00088
Cl23 0.00052 0.00027 -0.00098
Cl24 -0.00026 -0.00028 0.00061
Cl25 -0.00106 -0.00014 -0.00096
Cl26 -0.00156 0.00070 -0.00120
Cl27 -0.00109 0.00014 0.00052
K1 0.00841 0.00385 -0.00711
K2 -0.00006 -0.00088 -0.00079
K3 0.00072 -0.00017 0.00056
K4 -0.00033 -0.00288 -0.00315
Cs1 -0.00044 -0.00033 0.00179
Cs2 0.00073 -0.00039 0.00050
Cs3 -0.00055 0.00072 -0.00107
Au1 -0.00105 0.00000 -0.00052
Au2 -0.00083 0.00016 0.00007
Hg1 0.00020 0.00071 0.00112
Hg2 -0.05046 -0.00437 -0.04023
Hg3 -0.00077 0.00296 0.00050
Hg4 -0.00015 -0.00191 -0.00088
Hg5 0.00180 0.00092 0.00020
Hg6 0.00031 0.00106 -0.00037
Hg7 0.00068 -0.00120 0.00069
Hg8 -0.00155 -0.00160 0.00319
Hg9 0.00088 -0.00073 0.00253

Cl8 moved by 0.01500 0.00001 0.00002
Cl1 -0.00050 -0.00058 -0.00013
Cl2 0.00069 -0.00077 0.00011
Cl3 -0.00031 0.00067 0.00013
Cl4 0.00076 0.00047 0.00152
Cl5 0.00169 -0.00008 0.00089
Cl6 -0.00111 0.00201 -0.00039
Cl7 -0.00076 -0.00055 -0.00159
Cl8 -0.10193 -0.04603 -0.05756
Cl9 -0.00137 -0.00086 -0.00200
Cl10 -0.00273 0.00063 0.00048
Cl11 0.00073 0.00035 -0.00010
Cl12 -0.00223 -0.00021 0.00210
Cl13 0.00133 -0.00013 0.00063
Cl14 0.00267 0.00098 0.00045
Cl15 0.00442 -0.00054 0.00186
Cl16 -0.00161 -0.00031 -0.00006
Cl17 -0.00145 0.00105 -0.00160
Cl18 -0.00025 0.00275 -0.00421
Cl19 -0.00015 0.00045 0.00006
Cl20 0.00458 -0.00602 0.00079
Cl21 0.00594 0.00193 -0.00486
Cl22 0.00505 0.00031 0.00313
Cl23 0.00174 0.00005 0.00059
Cl24 0.00003 -0.00008 0.00043
Cl25 -0.00219 -0.00014 -0.00103
Cl26 -0.00184 0.00063 -0.00126
Cl27 -0.00172 0.00065 0.00099
K1 0.00013 0.00056 -0.00040
K2 0.00211 0.00202 -0.00668
K3 0.00003 -0.00106 0.00008
K4 -0.00102 -0.00085 -0.00011
Cs1 -0.00075 -0.00046 0.00081
Cs2 0.00717 -0.00236 -0.00348
Cs3 -0.00027 -0.00004 0.00007
Au1 -0.00017 0.00060 -0.00067
Au2 0.00003 -0.00053 -0.00067
Hg1 0.08315 0.04633 0.06727
Hg2 0.00010 0.00004 -0.00039
Hg3 -0.00174 0.00260 -0.00052
Hg4 -0.00193 -0.00203 0.00004
Hg5 0.00108 0.00047 -0.00028
Hg6 0.00071 0.00142 0.00200
Hg7 0.00045 -0.00074 -0.00012
Hg8 -0.00032 -0.00179 0.00119
Hg9 0.00179 -0.00078 0.00246

Cl8 moved by -0.01500 -0.00001 -0.00002
Cl1 -0.00055 -0.00059 0.00015
Cl2 0.00025 -0.00121 0.00029
Cl3 -0.00034 0.00067 0.00001
Cl4 0.00070 0.00048 0.00118
Cl5 0.00131 -0.00021 0.00039
Cl6 0.00168 -0.00007 -0.00117
Cl7 -0.00087 -0.00062 -0.00175
Cl8 0.10100 0.04774 0.05813
Cl9 -0.00147 -0.00092 -0.00223
Cl10 0.00646 0.00166 0.00138
Cl11 0.00078 0.00041 -0.00025
Cl12 0.00195 0.00057 -0.00120
Cl13 0.00146 0.00000 0.00050
Cl14 0.00298 0.00094 0.00036
Cl15 0.00000 0.00014 -0.00065
Cl16 -0.00193 -0.00027 0.00018
Cl17 -0.00117 0.00080 -0.00089
Cl18 -0.00186 -0.00290 0.00125
Cl19 -0.00015 0.00045 -0.00042
Cl20 -0.00392 0.00515 -0.00051
Cl21 -0.00675 -0.00221 0.00522
Cl22 -0.00326 -0.00148 -0.00052
Cl23 0.00033 0.00023 0.00027
Cl24 0.00012 -0.00010 0.00025
Cl25 -0.00133 -0.00029 -0.00041
Cl26 -0.00168 0.00068 -0.00102
Cl27 -0.00159 0.00087 0.00094
K1 0.00004 0.00073 -0.00029
K2 -0.00190 -0.00369 0.00533
K3 0.00048 0.00040 0.00009
K4 -0.00111 -0.00107 0.00066
Cs1 0.00001 -0.00021 0.00110
Cs2 -0.00549 0.00155 0.00293
Cs3 -0.00027 -0.00010 0.00027
Au1 -0.00183 -0.00019 -0.00032
Au2 0.00005 -0.00057 -0.00067
Hg1 -0.08534 -0.04756 -0.07061
Hg2 0.00060 0.00019 0.00010
Hg3 0.00026 0.00079 -0.00031
Hg4 0.00155 -0.00054 -0.00152
Hg5 0.00069 0.00070 -0.00017
Hg6 0.00074 0.00146 0.00241
Hg7 0.00000 -0.00107 0.00040
Hg8 -0.00022 0.00018 0.00059
Hg9 -0.00043 -0.00091 0.00057

Cl8 moved by -0.00059 0.01499 -0.00002
Cl1 -0.00039 -0.00059 -0.00030
Cl2 0.00047 -0.00049 0.00024
Cl3 -0.00032 0.00067 0.00008
Cl4 0.00080 0.00045 0.00158
Cl5 0.00165 -0.00011 0.00079
Cl6 -0.00006 0.00535 0.00024
Cl7 -0.00081 -0.00055 -0.00160
Cl8 -0.04389 -0.04177 -0.03278
Cl9 -0.00141 -0.00086 -0.00210
Cl10 0.00076 -0.00352 0.00041
Cl11 0.00069 0.00030 -0.00022
Cl12 -0.00135 -0.00083 0.00271
Cl13 0.00145 -0.00019 0.00046
Cl14 0.00290 0.00102 0.00051
Cl15 0.00162 -0.00008 -0.00001
Cl16 -0.00171 -0.00021 0.00012
Cl17 -0.00141 0.00093 -0.00138
Cl18 0.00122 0.00349 -0.00504
Cl19 -0.00023 0.00020 0.00002
Cl20 -0.00272 0.00186 -0.00113
Cl21 0.00224 -0.00011 -0.00205
Cl22 0.00289 -0.00038 0.00228
Cl23 0.00102 0.00035 0.00044
Cl24 0.00005 -0.00006 0.00044
Cl25 -0.00161 0.00008 -0.00077
Cl26 -0.00183 0.00053 -0.00111
Cl27 -0.00187 0.00073 0.00127
K1 0.00009 0.00047 -0.00041
K2 0.00256 0.00186 -0.00760
K3 0.00003 -0.00138 0.00001
K4 -0.00105 -0.00088 0.00005
Cs1 -0.00042 -0.00052 0.00124
Cs2 -0.00323 0.00104 0.00196
Cs3 -0.00028 -0.00003 0.00010
Au1 -0.00206 -0.00105 0.00017
Au2 0.00002 -0.00055 -0.00067
Hg1 0.04423 0.03491 0.03869
Hg2 0.00021 0.00005 -0.00035
Hg3 -0.00070 0.00226 -0.00103
Hg4 -0.00027 -0.00124 -0.00035
Hg5 0.00097 0.00038 -0.00061
Hg6 0.00077 0.00150 0.00214
Hg7 0.00044 -0.00065 -0.00022
Hg8 -0.00057 -0.00171 0.00076
Hg9 0.00112 -0.00065 0.00302

Cl8 moved by 0.00059 -0.01499 0.00002
Cl1 -0.00066 -0.00058 0.00032
Cl2 0.00047 -0.00148 0.00016
Cl3 -0.00033 0.00066 0.00006
Cl4 0.00066 0.00049 0.00112
Cl5 0.00136 -0.00017 0.00050
Cl6 0.00064 -0.00346 -0.00183
Cl7 -0.00083 -0.00062 -0.00173
Cl8 0.04149 0.04060 0.03032
Cl9 -0.00143 -0.00092 -0.00213
Cl10 0.00291 0.00596 0.00154
Cl11 0.00083 0.00047 -0.00013
Cl12 0.00107 0.00119 -0.00179
Cl13 0.00135 0.00005 0.00066
Cl14 0.00276 0.00090 0.00030
Cl15 0.00278 -0.00031 0.00120
Cl16 -0.00183 -0.00038 0.00001
Cl17 -0.00123 0.00092 -0.00111
Cl18 -0.00324 -0.00360 0.00203
Cl19 -0.00006 0.00069 -0.00037
Cl20 0.00338 -0.00282 0.00142
Cl21 -0.00295 -0.00012 0.00233
Cl22 -0.00120 -0.00085 0.00028
Cl23 0.00104 -0.00007 0.00041
Cl24 0.00010 -0.00012 0.00025
Cl25 -0.00192 -0.00053 -0.00066
Cl26 -0.00168 0.00078 -0.00117
Cl27 -0.00145 0.00079 0.00066
K1 0.00008 0.00082 -0.00028
K2 -0.00244 -0.00345 0.00630
K3 0.00047 0.00071 0.00015
K4 -0.00108 -0.00103 0.00048
Cs1 -0.00031 -0.00015 0.00067
Cs2 0.00455 -0.00168 -0.00231
Cs3 -0.00026 -0.00011 0.00023
Au1 0.00007 0.00146 -0.00116
Au2 0.00006 -0.00055 -0.00068
Hg1 -0.04452 -0.03354 -0.03917
Hg2 0.00049 0.00018 0.00005
Hg3 -0.00077 0.00113 0.00020
Hg4 -0.00010 -0.00133 -0.00111
Hg5 0.00079 0.00079 0.00016
Hg6 0.00067 0.00138 0.00227
Hg7 0.00001 -0.00116 0.00049
Hg8 0.00005 0.00009 0.00101
Hg9 0.00023 -0.00104 0.00003

Cl8 moved by -0.00189 -0.00307 0.01456
Cl1 -0.00079 -0.00066 0.00064
Cl2 0.00051 -0.00093 0.00018
Cl3 -0.00042 0.00052 0.00043
Cl4 0.00110 0.00046 0.00253
Cl5 0.00174 -0.00007 0.00108
Cl6 -0.00003 0.00240 -0.00106
Cl7 -0.00072 -0.00048 -0.00127
Cl8 -0.03452 -0.01798 -0.07654
Cl9 -0.00129 -0.00077 -0.00166
Cl10 0.00116 0.00168 -0.00369
Cl11 0.00120 0.00064 0.00087
Cl12 -0.00401 0.00027 0.00873
Cl13 0.00158 -0.00030 0.00074
Cl14 0.00305 0.00117 0.00064
Cl15 0.00381 -0.00062 0.00163
Cl16 -0.00182 -0.00009 0.00014
Cl17 -0.00149 0.00087 -0.00091
Cl18 -0.00373 -0.00379 0.00036
Cl19 -0.00041 0.00070 0.00050
Cl20 0.00255 -0.00273 -0.00089
Cl21 -0.00185 -0.00116 -0.00097
Cl22 0.00245 -0.00038 0.00185
Cl23 0.00093 0.00003 -0.00027
Cl24 -0.00006 -0.00006 0.00074
Cl25 -0.00225 -0.00083 -0.00141
Cl26 -0.00219 0.00059 -0.00087
Cl27 -0.00222 0.00108 0.00133
K1 0.00004 0.00057 -0.00096
K2 -0.00530 -0.00773 0.01635
K3 0.00007 -0.00074 0.00080
K4 -0.00134 -0.00103 -0.00045
Cs1 -0.00035 -0.00033 0.00090
Cs2 -0.00409 0.00145 0.00337
Cs3 -0.00031 -0.00006 -0.00065
Au1 -0.00108 0.00011 -0.00050
Au2 0.00008 -0.00038 -0.00066
Hg1 0.04767 0.02765 0.04991
Hg2 0.00023 -0.00016 -0.00100
Hg3 -0.00032 0.00166 -0.00057
Hg4 -0.00084 -0.00164 -0.00135
Hg5 0.00098 -0.00039 -0.00079
Hg6 0.00053 0.00112 0.00108
Hg7 0.00114 -0.00037 -0.00196
Hg8 0.00017 0.00004 0.00247
Hg9 0.00045 0.00066 0.00118

Cl8 moved by 0.00189 0.00307 -0.01456
Cl1 -0.00026 -0.00051 -0.00060
Cl2 0.00042 -0.00105 0.00022
Cl3 -0.00022 0.00081 -0.00029
Cl4 0.00036 0.00049 0.00017
Cl5 0.00127 -0.00022 0.00020
Cl6 0.00060 -0.00044 -0.00050
Cl7 -0.00091 -0.00069 -0.00207
Cl8 0.03273 0.01854 0.07262
Cl9 -0.00155 -0.00101 -0.00257
Cl10 0.00248 0.00064 0.00574
Cl11 0.00032 0.00014 -0.00120
Cl12 0.00377 0.00006 -0.00797
Cl13 0.00121 0.00017 0.00040
Cl14 0.00260 0.00075 0.00018
Cl15 0.00061 0.00023 -0.00043
Cl16 -0.00171 -0.00050 -0.00001
Cl17 -0.00115 0.00097 -0.00158
Cl18 0.00171 0.00369 -0.00331
Cl19 0.00012 0.00020 -0.00086
Cl20 -0.00179 0.00174 0.00122
Cl21 0.00113 0.00091 0.00123
Cl22 -0.00079 -0.00084 0.00069
Cl23 0.00113 0.00025 0.00111
Cl24 0.00021 -0.00013 -0.00005
Cl25 -0.00129 0.00039 -0.00004
Cl26 -0.00132 0.00072 -0.00140
Cl27 -0.00112 0.00044 0.00060
K1 0.00014 0.00072 0.00026
K2 0.00512 0.00564 -0.01664
K3 0.00044 0.00009 -0.00062
K4 -0.00079 -0.00087 0.00098
Cs1 -0.00038 -0.00034 0.00101
Cs2 0.00548 -0.00217 -0.00371
Cs3 -0.00023 -0.00008 0.00098
Au1 -0.00091 0.00030 -0.00049
Au2 0.00000 -0.00071 -0.00068
Hg1 -0.04838 -0.02733 -0.04996
Hg2 0.00047 0.00038 0.00070
Hg3 -0.00114 0.00172 -0.00024
Hg4 0.00046 -0.00093 -0.00011
Hg5 0.00078 0.00157 0.00033
Hg6 0.00090 0.00175 0.00332
Hg7 -0.00071 -0.00145 0.00224
Hg8 -0.00070 -0.00165 -0.00068
Hg9 0.00089 -0.00236 0.00183

Cl9 moved by 0.01500 0.00001 0.00002
Cl1 0.00508 0.00081 -0.00463
Cl2 0.00044 -0.00096 0.00012
Cl3 -0.00109 0.00175 0.00030
Cl4 0.00124 0.00039 0.00130
Cl5 0.00143 -0.00020 0.00071
Cl6 0.00028 0.00095 -0.00061
Cl7 0.00100 0.00308 -0.00496
Cl8 -0.00155 -0.00035 -0.00149
Cl9 -0.09838 -0.05684 -0.06045
Cl10 0.00202 0.00129 0.00121
Cl11 -0.00348 0.00082 0.00071
Cl12 0.00007 0.00036 0.00040
Cl13 0.00334 0.00000 0.00165
Cl14 0.00743 0.00221 0.00222
Cl15 0.00211 -0.00016 0.00068
Cl16 -0.00155 -0.00084 -0.00078
Cl17 -0.00103 0.00091 -0.00127
Cl18 -0.00133 -0.00010 -0.00191
Cl19 -0.00256 -0.00017 0.00130
Cl20 0.00039 -0.00050 0.00028
Cl21 -0.00041 -0.00006 0.00034
Cl22 0.00090 -0.00064 0.00144
Cl23 0.00105 0.00020 0.00060
Cl24 0.00350 -0.00318 0.00049
Cl25 -0.00167 -0.00016 -0.00057
Cl26 -0.00212 0.00066 -0.00143
Cl27 -0.00179 0.00069 0.00086
K1 -0.00037 0.00050 -0.00043
K2 -0.00007 -0.00078 -0.00120
K3 0.00024 -0.00030 -0.00002
K4 -0.00126 -0.00171 0.00022
Cs1 -0.00011 0.00040 -0.00178
Cs2 0.00068 -0.00040 -0.00029
Cs3 0.00613 -0.00176 -0.00237
Au1 -0.00104 0.00028 -0.00046
Au2 0.00045 -0.00028 -0.00071
Hg1 0.00005 0.00047 -0.00019
Hg2 0.00162 0.00017 0.00090
Hg3 -0.00055 0.00186 -0.00072
Hg4 -0.00001 -0.00144 -0.00090
Hg5 -0.00044 0.00119 0.00057
Hg6 0.08244 0.05602 0.06721
Hg7 0.00023 -0.00171 0.00058
Hg8 -0.00036 -0.00088 0.00068
Hg9 -0.00091 -0.00162 0.00241

Cl9 moved by -0.01500 -0.00001 -0.00002
Cl1 -0.00619 -0.00201 0.00470
Cl2 0.00049 -0.00102 0.00028
Cl3 0.00044 -0.00040 -0.00016
Cl4 0.00023 0.00055 0.00140
Cl5 0.00158 -0.00009 0.00057
Cl6 0.00030 0.00098 -0.00095
Cl7 -0.00262 -0.00419 0.00156
Cl8 -0.00165 -0.00038 -0.00177
Cl9 0.09739 0.05784 0.05977
Cl10 0.00177 0.00113 0.00086
Cl11 0.00490 -0.00023 -0.00126
Cl12 -0.00032 0.00000 0.00046
Cl13 -0.00052 -0.00014 -0.00050
Cl14 -0.00163 -0.00023 -0.00133
Cl15 0.00229 -0.00022 0.00051
Cl16 -0.00196 0.00026 0.00092
Cl17 -0.00161 0.00094 -0.00122
Cl18 -0.00077 -0.00010 -0.00100
Cl19 0.00224 0.00107 -0.00162
Cl20 0.00035 -0.00046 0.00004
Cl21 -0.00032 -0.00019 -0.00002
Cl22 0.00075 -0.00059 0.00111
Cl23 0.00101 0.00007 0.00024
Cl24 -0.00340 0.00305 0.00017
Cl25 -0.00186 -0.00028 -0.00087
Cl26 -0.00139 0.00065 -0.00085
Cl27 -0.00154 0.00083 0.00106
K1 0.00054 0.00079 -0.00026
K2 0.00021 -0.00089 -0.00015
K3 0.00026 -0.00035 0.00019
K4 -0.00086 -0.00021 0.00032
Cs1 -0.00059 -0.00106 0.00362
Cs2 0.00062 -0.00028 -0.00005
Cs3 -0.00626 0.00149 0.00254
Au1 -0.00095 0.00013 -0.00053
Au2 -0.00039 -0.00081 -0.00064
Hg1 0.00040 0.00064 0.00036
Hg2 -0.00090 0.00007 -0.00119
Hg3 -0.00090 0.00152 -0.00010
Hg4 -0.00035 -0.00114 -0.00057
Hg5 0.00217 -0.00001 -0.00102
Hg6 -0.08323 -0.05580 -0.06602
Hg7 0.00019 -0.00011 -0.00029
Hg8 -0.00016 -0.00073 0.00110
Hg9 0.00225 -0.00010 0.00061

Cl9 moved by -0.00059 0.01499 -0.00002
Cl1 0.00195 -0.00080 -0.00231
Cl2 0.00066 -0.00084 -0.00018
Cl3 -0.00040 0.00436 0.00050
Cl4 0.00074 0.00069 0.00136
Cl5 0.00159 -0.00021 0.00055
Cl6 0.00020 0.00088 -0.00055
Cl7 0.00287 0.00365 -0.00573
Cl8 -0.00157 -0.00034 -0.00150
Cl9 -0.05394 -0.05253 -0.04621
Cl10 0.00197 0.00130 0.00116
Cl11 -0.00069 -0.00442 -0.00038
Cl12 -0.00019 0.00083 0.00053
Cl13 0.00104 0.00001 0.00006
Cl14 0.00542 0.00125 0.00123
Cl15 0.00221 -0.00012 0.00070
Cl16 -0.00283 0.00024 0.00105
Cl17 -0.00109 0.00108 -0.00110
Cl18 -0.00119 -0.00012 -0.00163
Cl19 -0.00209 -0.00107 0.00329
Cl20 0.00038 -0.00053 0.00023
Cl21 -0.00044 -0.00003 0.00036
Cl22 0.00099 -0.00068 0.00160
Cl23 0.00106 0.00012 0.00041
Cl24 -0.00151 0.00055 -0.00040
Cl25 -0.00173 -0.00016 -0.00069
Cl26 -0.00152 0.00100 -0.00132
Cl27 -0.00189 0.00060 0.00091
K1 -0.00003 0.00045 0.00000
K2 0.00003 -0.00086 -0.00104
K3 0.00022 -0.00030 0.00008
K4 -0.00123 -0.00203 0.00016
Cs1 0.00019 0.00052 -0.00299
Cs2 0.00065 -0.00051 -0.00038
Cs3 -0.00385 0.00133 0.00192
Au1 -0.00095 0.00031 -0.00050
Au2 -0.00080 -0.00119 -0.00007
Hg1 0.00013 0.00040 -0.00017
Hg2 0.00070 0.00025 0.00168
Hg3 -0.00042 0.00203 -0.00092
Hg4 -0.00010 -0.00163 -0.00113
Hg5 0.00071 0.00109 -0.00017
Hg6 0.05466 0.04911 0.04863
Hg7 -0.00016 -0.00173 0.00012
Hg8 -0.00032 -0.00091 0.00085
Hg9 0.00058 -0.00103 0.00199

Cl9 moved by 0.00059 -0.01499 0.00002
Cl1 -0.00297 -0.00036 0.00230
Cl2 0.00028 -0.00114 0.00058
Cl3 -0.00026 -0.00304 -0.00037
Cl4 0.00072 0.00025 0.00133
Cl5 0.00141 -0.00008 0.00073
Cl6 0.00037 0.00105 -0.00101
Cl7 -0.00439 -0.00474 0.00228
Cl8 -0.00163 -0.00040 -0.00176
Cl9 0.05257 0.05076 0.04347
Cl10 0.00182 0.00112 0.00091
Cl11 0.00206 0.00521 -0.00007
Cl12 -0.00007 -0.00046 0.00034
Cl13 0.00176 -0.00014 0.00106
Cl14 0.00028 0.00067 -0.00041
Cl15 0.00219 -0.00026 0.00048
Cl16 -0.00072 -0.00082 -0.00090
Cl17 -0.00155 0.00077 -0.00139
Cl18 -0.00091 -0.00007 -0.00129
Cl19 0.00177 0.00197 -0.00360
Cl20 0.00036 -0.00043 0.00009
Cl21 -0.00029 -0.00021 -0.00004
Cl22 0.00065 -0.00055 0.00095
Cl23 0.00099 0.00016 0.00044
Cl24 0.00162 -0.00074 0.00107
Cl25 -0.00180 -0.00028 -0.00075
Cl26 -0.00198 0.00031 -0.00095
Cl27 -0.00144 0.00092 0.00101
K1 0.00020 0.00084 -0.00069
K2 0.00010 -0.00081 -0.00031
K3 0.00029 -0.00035 0.00009
K4 -0.00091 0.00010 0.00037
Cs1 -0.00092 -0.00114 0.00487
Cs2 0.00065 -0.00017 0.00003
Cs3 0.00334 -0.00143 -0.00159
Au1 -0.00104 0.00010 -0.00048
Au2 0.00088 0.00010 -0.00127
Hg1 0.00032 0.00070 0.00034
Hg2 0.00001 -0.00001 -0.00195
Hg3 -0.00103 0.00135 0.00010
Hg4 -0.00027 -0.00095 -0.00035
Hg5 0.00104 0.00009 -0.00028
Hg6 -0.05465 -0.04641 -0.04551
Hg7 0.00060 -0.00010 0.00017
Hg8 -0.00021 -0.00069 0.00092
Hg9 0.00077 -0.00068 0.00105

Cl9 moved by -0.00189 -0.00307 0.01456
Cl1 -0.00184 -0.00151 -0.00061
Cl2 0.00007 -0.00120 0.00094
Cl3 -0.00040 0.00164 -0.00024
Cl4 0.00067 0.00034 0.00065
Cl5 0.00174 -0.00045 0.00072
Cl6 0.00023 0.00100 -0.00045
Cl7 -0.00469 -0.00487 0.00000
Cl8 -0.00150 -0.00036 -0.00120
Cl9 -0.03514 -0.02813 -0.07192
Cl10 0.00204 0.00132 0.00136
Cl11 -0.00031 0.00088 -0.00464
Cl12 -0.00009 0.00026 0.00046
Cl13 0.00238 -0.00023 0.00124
Cl14 0.00528 0.00162 0.00081
Cl15 0.00257 0.00009 0.00115
Cl16 -0.00285 0.00040 0.00069
Cl17 -0.00150 0.00113 -0.00118
Cl18 -0.00128 -0.00012 -0.00126
Cl19 -0.00475 0.00097 0.00950
Cl20 0.00053 -0.00073 0.00078
Cl21 -0.00068 0.00016 0.00093
Cl22 0.00132 -0.00074 0.00233
Cl23 0.00120 0.00049 0.00142
Cl24 0.00170 -0.00123 -0.00047
Cl25 -0.00166 -0.00012 -0.00020
Cl26 -0.00226 0.00020 -0.00165
Cl27 -0.00217 0.00064 0.00110
K1 0.00016 0.00068 -0.00038
K2 -0.00002 -0.00091 -0.00128
K3 0.00016 -0.00029 -0.00059
K4 -0.00126 -0.00140 0.00088
Cs1 -0.00199 -0.00359 0.01429
Cs2 0.00065 -0.00043 -0.00087
Cs3 -0.00435 0.00131 0.00309
Au1 -0.00108 0.00029 -0.00044
Au2 0.00001 -0.00079 -0.00063
Hg1 0.00014 0.00047 -0.00075
Hg2 0.00036 0.00170 0.00002
Hg3 0.00008 0.00228 -0.00245
Hg4 0.00010 -0.00265 -0.00173
Hg5 0.00083 0.00049 0.00057
Hg6 0.04698 0.03368 0.04774
Hg7 0.00073 -0.00028 0.00160
Hg8 -0.00038 -0.00102 -0.00042
Hg9 0.00025 -0.00098 0.00108

Cl9 moved by 0.00189 0.00307 -0.01456
Cl1 0.00080 0.00033 0.00059
Cl2 0.00086 -0.00078 -0.00053
Cl3 -0.00025 -0.00028 0.00038
Cl4 0.00080 0.00060 0.00204
Cl5 0.00127 0.00016 0.00056
Cl6 0.00035 0.00093 -0.00112
Cl7 0.00316 0.00380 -0.00335
Cl8 -0.00169 -0.00038 -0.00206
Cl9 0.03316 0.02729 0.06710
Cl10 0.00175 0.00110 0.00070
Cl11 0.00169 -0.00021 0.00430
Cl12 -0.00016 0.00011 0.00040
Cl13 0.00043 0.00010 -0.00010
Cl14 0.00042 0.00031 -0.00001
Cl15 0.00182 -0.00048 0.00004
Cl16 -0.00070 -0.00097 -0.00055
Cl17 -0.00113 0.00072 -0.00130
Cl18 -0.00082 -0.00008 -0.00166
Cl19 0.00448 -0.00013 -0.01002
Cl20 0.00021 -0.00024 -0.00046
Cl21 -0.00005 -0.00041 -0.00061
Cl22 0.00032 -0.00048 0.00022
Cl23 0.00086 -0.00020 -0.00056
Cl24 -0.00153 0.00103 0.00116
Cl25 -0.00187 -0.00032 -0.00124
Cl26 -0.00125 0.00111 -0.00064
Cl27 -0.00115 0.00088 0.00083
K1 0.00002 0.00061 -0.00033
K2 0.00015 -0.00076 -0.00008
K3 0.00034 -0.00036 0.00075
K4 -0.00087 -0.00052 -0.00033
Cs1 0.00118 0.00276 -0.01161
Cs2 0.00064 -0.00024 0.00051
Cs3 0.00387 -0.00148 -0.00273
Au1 -0.00091 0.00012 -0.00055
Au2 0.00006 -0.00030 -0.00071
Hg1 0.00031 0.00064 0.00092
Hg2 0.00032 -0.00145 -0.00037
Hg3 -0.00155 0.00109 0.00163
Hg4 -0.00047 0.00009 0.00025
Hg5 0.00091 0.00069 -0.00101
Hg6 -0.04640 -0.03154 -0.04332
Hg7 -0.00030 -0.00154 -0.00130
Hg8 -0.00016 -0.00059 0.00217
Hg9 0.00109 -0.00073 0.00197

Cl10 moved by 0.01500 0.00001 0.00002
Cl1 -0.00025 -0.00045 -0.00008
Cl2 0.00045 -0.00097 0.00009
Cl3 -0.00034 0.00063 0.00020
Cl4 0.00047 0.00049 0.00075
Cl5 0.00158 -0.00012 0.00077
Cl6 0.00397 -0.00296 -0.00032
Cl7 -0.00084 -0.00055 -0.00155
Cl8 -0.00617 -0.00157 -0.00308
Cl9 -0.00130 -0.00081 -0.00193
Cl10 -0.10447 -0.04546 -0.06244
Cl11 0.00084 0.00043 -0.00005
Cl12 0.00805 0.00248 -0.00569
Cl13 0.00097 0.00005 0.00023
Cl14 0.00339 -0.00037 -0.00133
Cl15 0.00218 -0.00024 0.00052
Cl16 0.00275 0.00071 0.00151
Cl17 -0.00128 0.00089 -0.00108
Cl18 -0.00049 -0.00018 -0.00145
Cl19 -0.00024 0.00052 -0.00001
Cl20 -0.00036 0.00050 0.00052
Cl21 -0.00217 -0.00056 0.00175
Cl22 0.00096 -0.00067 0.00119
Cl23 0.00169 0.00204 -0.00186
Cl24 0.00008 -0.00011 0.00055
Cl25 -0.00179 -0.00027 -0.00057
Cl26 0.00140 0.00022 0.00059
Cl27 -0.00172 0.00081 0.00105
K1 0.00006 0.00069 -0.00044
K2 0.00013 -0.00070 -0.00111
K3 -0.00015 -0.00039 -0.00006
K4 0.00009 0.00025 -0.00266
Cs1 -0.00043 -0.00136 0.00087
Cs2 0.00715 -0.00209 -0.00338
Cs3 -0.00024 -0.00015 0.00009
Au1 -0.00058 0.00068 -0.00056
Au2 -0.00002 -0.00046 -0.00065
Hg1 0.08713 0.05045 0.07401
Hg2 0.00030 0.00004 -0.00032
Hg3 -0.00050 0.00156 -0.00056
Hg4 0.00001 -0.00117 -0.00100
Hg5 -0.00059 0.00134 0.00065
Hg6 0.00055 0.00135 0.00193
Hg7 -0.00187 -0.00185 0.00137
Hg8 0.00092 -0.00075 0.00169
Hg9 0.00069 -0.00193 0.00190

Cl10 moved by -0.01500 -0.00001 -0.00002
Cl1 -0.00080 -0.00072 0.00011
Cl2 0.00049 -0.00101 0.00031
Cl3 -0.00031 0.00070 -0.00006
Cl4 0.00098 0.00045 0.00194
Cl5 0.00143 -0.00017 0.00051
Cl6 -0.00335 0.00483 -0.00122
Cl7 -0.00079 -0.00062 -0.00178
Cl8 0.00302 0.00095 0.00001
Cl9 -0.00154 -0.00097 -0.00230
Cl10 0.10575 0.04524 0.06056
Cl11 0.00068 0.00034 -0.00029
Cl12 -0.00821 -0.00208 0.00650
Cl13 0.00182 -0.00019 0.00090
Cl14 0.00222 0.00227 0.00212
Cl15 0.00222 -0.00015 0.00066
Cl16 -0.00644 -0.00135 -0.00146
Cl17 -0.00135 0.00096 -0.00140
Cl18 -0.00162 -0.00001 -0.00146
Cl19 -0.00005 0.00038 -0.00035
Cl20 0.00110 -0.00147 -0.00020
Cl21 0.00146 0.00032 -0.00146
Cl22 0.00069 -0.00055 0.00135
Cl23 0.00037 -0.00180 0.00275
Cl24 0.00008 -0.00007 0.00013
Cl25 -0.00174 -0.00017 -0.00087
Cl26 -0.00494 0.00112 -0.00290
Cl27 -0.00160 0.00072 0.00087
K1 0.00011 0.00060 -0.00025
K2 0.00001 -0.00097 -0.00024
K3 0.00066 -0.00027 0.00023
K4 -0.00226 -0.00216 0.00321
Cs1 -0.00032 0.00070 0.00103
Cs2 -0.00626 0.00155 0.00324
Cs3 -0.00029 0.00001 0.00025
Au1 -0.00140 -0.00027 -0.00043
Au2 0.00010 -0.00064 -0.00069
Hg1 -0.08374 -0.04688 -0.07015
Hg2 0.00039 0.00018 0.00004
Hg3 -0.00096 0.00182 -0.00025
Hg4 -0.00039 -0.00140 -0.00046
Hg5 0.00238 -0.00016 -0.00110
Hg6 0.00089 0.00153 0.00248
Hg7 0.00232 0.00004 -0.00107
Hg8 -0.00147 -0.00087 0.00009
Hg9 0.00067 0.00023 0.00113

Cl10 moved by -0.00059 0.01499 -0.00002
Cl1 -0.00056 0.00009 0.00006
Cl2 0.00057 -0.00087 -0.00005
Cl3 -0.00032 0.00062 0.00007
Cl4 0.00059 0.00043 0.00113
Cl5 0.00152 -0.00012 0.00066
Cl6 -0.00099 0.00166 -0.00155
Cl7 -0.00077 -0.00059 -0.00162
Cl8 -0.00186 -0.00508 -0.00204
Cl9 -0.00134 -0.00081 -0.00198
Cl10 -0.03950 -0.03566 -0.03563
Cl11 0.00080 0.00044 -0.00008
Cl12 0.00305 0.00008 -0.00213
Cl13 0.00170 0.00062 0.00027
Cl14 0.00076 0.00217 0.00226
Cl15 0.00218 -0.00031 0.00061
Cl16 0.00032 -0.00010 0.00065
Cl17 -0.00125 0.00089 -0.00105
Cl18 -0.00098 0.00012 -0.00142
Cl19 -0.00022 0.00051 -0.00001
Cl20 0.00037 0.00236 0.00073
Cl21 -0.00126 -0.00110 0.00184
Cl22 0.00096 -0.00050 0.00140
Cl23 0.00255 0.00218 -0.00222
Cl24 -0.00003 -0.00020 0.00058
Cl25 -0.00166 -0.00031 -0.00073
Cl26 -0.00271 0.00104 -0.00206
Cl27 -0.00167 0.00081 0.00106
K1 0.00006 0.00069 -0.00036
K2 0.00010 -0.00070 -0.00097
K3 0.00017 -0.00050 0.00033
K4 -0.00019 0.00036 -0.00264
Cs1 -0.00049 -0.00137 0.00076
Cs2 -0.00323 0.00094 0.00186
Cs3 -0.00026 -0.00027 0.00001
Au1 -0.00165 -0.00050 0.00008
Au2 0.00010 -0.00045 -0.00070
Hg1 0.04329 0.03411 0.03850
Hg2 0.00029 0.00004 -0.00020
Hg3 -0.00067 0.00154 -0.00073
Hg4 -0.00005 -0.00114 -0.00100
Hg5 0.00111 0.00115 -0.00009
Hg6 0.00062 0.00127 0.00200
Hg7 0.00007 -0.00103 0.00067
Hg8 0.00028 -0.00076 0.00232
Hg9 0.00021 -0.00175 0.00145

Cl10 moved by 0.00059 -0.01499 0.00002
Cl1 -0.00049 -0.00127 -0.00003
Cl2 0.00037 -0.00111 0.00045
Cl3 -0.00033 0.00071 0.00007
Cl4 0.00086 0.00051 0.00157
Cl5 0.00149 -0.00017 0.00062
Cl6 0.00159 0.00030 0.00000
Cl7 -0.00086 -0.00058 -0.00172
Cl8 -0.00121 0.00434 -0.00110
Cl9 -0.00150 -0.00098 -0.00225
Cl10 0.04250 0.03853 0.03701
Cl11 0.00071 0.00033 -0.00027
Cl12 -0.00334 0.00027 0.00303
Cl13 0.00110 -0.00074 0.00084
Cl14 0.00493 -0.00027 -0.00149
Cl15 0.00222 -0.00007 0.00058
Cl16 -0.00389 -0.00048 -0.00053
Cl17 -0.00139 0.00096 -0.00144
Cl18 -0.00112 -0.00032 -0.00149
Cl19 -0.00006 0.00039 -0.00036
Cl20 0.00037 -0.00331 -0.00041
Cl21 0.00055 0.00086 -0.00156
Cl22 0.00068 -0.00072 0.00114
Cl23 -0.00054 -0.00194 0.00313
Cl24 0.00019 0.00002 0.00010
Cl25 -0.00187 -0.00013 -0.00070
Cl26 -0.00081 0.00027 -0.00022
Cl27 -0.00166 0.00071 0.00087
K1 0.00011 0.00061 -0.00033
K2 0.00004 -0.00097 -0.00037
K3 0.00034 -0.00015 -0.00016
K4 -0.00194 -0.00231 0.00318
Cs1 -0.00025 0.00068 0.00115
Cs2 0.00451 -0.00166 -0.00220
Cs3 -0.00028 0.00014 0.00034
Au1 -0.00034 0.00090 -0.00107
Au2 -0.00003 -0.00065 -0.00065
Hg1 -0.04211 -0.03331 -0.03774
Hg2 0.00041 0.00018 -0.00009
Hg3 -0.00079 0.00184 -0.00008
Hg4 -0.00033 -0.00143 -0.00046
Hg5 0.00067 0.00002 -0.00037
Hg6 0.00082 0.00161 0.00241
Hg7 0.00036 -0.00078 -0.00040
Hg8 -0.00081 -0.00086 -0.00057
Hg9 0.00114 0.00005 0.00159

Cl10 moved by -0.00189 -0.00307 0.01456
Cl1 -0.00049 -0.00055 -0.00002
Cl2 0.00014 -0.00116 0.00089
Cl3 -0.00028 0.00049 0.00054
Cl4 0.00051 0.00045 0.00154
Cl5 0.00161 -0.00009 0.00116
Cl6 0.00241 -0.00080 -0.00148
Cl7 -0.00062 -0.00038 -0.00095
Cl8 -0.00127 0.00024 -0.00620
Cl9 -0.00128 -0.00079 -0.00179
Cl10 -0.03574 -0.02334 -0.06415
Cl11 0.00088 0.00044 0.00028
Cl12 -0.00146 -0.00071 -0.00081
Cl13 0.00075 -0.00079 0.00012
Cl14 0.00066 0.00264 0.00186
Cl15 0.00196 -0.00025 0.00081
Cl16 0.00033 0.00023 0.00026
Cl17 -0.00095 0.00082 -0.00034
Cl18 -0.00106 -0.00025 -0.00220
Cl19 -0.00050 0.00071 0.00059
Cl20 0.00028 0.00048 -0.00004
Cl21 -0.00310 -0.00023 0.00669
Cl22 0.00088 -0.00049 0.00145
Cl23 -0.00131 -0.00245 0.00197
Cl24 -0.00003 -0.00008 0.00074
Cl25 -0.00157 -0.00045 -0.00058
Cl26 0.00030 0.00012 0.00019
Cl27 -0.00146 0.00096 0.00144
K1 -0.00001 0.00067 -0.00101
K2 -0.00025 -0.00084 -0.00142
K3 0.00030 -0.00024 -0.00005
K4 -0.00274 -0.00313 0.00740
Cs1 -0.00053 -0.00087 0.00180
Cs2 -0.00449 0.00136 0.00339
Cs3 -0.00029 -0.00019 -0.00057
Au1 -0.00105 0.00016 -0.00051
Au2 -0.00002 -0.00043 -0.00064
Hg1 0.04715 0.02768 0.04951
Hg2 0.00029 -0.00011 -0.00131
Hg3 -0.00056 0.00096 -0.00132
Hg4 0.00041 -0.00103 -0.00244
Hg5 0.00119 0.00055 0.00062
Hg6 0.00069 0.00134 0.00135
Hg7 -0.00044 -0.00121 -0.00030
Hg8 -0.00049 0.00078 0.00030
Hg9 0.00127 -0.00024 0.00321

Cl10 moved by 0.00189 0.00307 -0.01456
Cl1 -0.00056 -0.00063 0.00004
Cl2 0.00080 -0.00082 -0.00050
Cl3 -0.00037 0.00084 -0.00040
Cl4 0.00096 0.00049 0.00115
Cl5 0.00140 -0.00020 0.00011
Cl6 -0.00185 0.00275 -0.00008
Cl7 -0.00101 -0.00080 -0.00240
Cl8 -0.00178 -0.00088 0.00298
Cl9 -0.00156 -0.00099 -0.00244
Cl10 0.03835 0.02480 0.06658
Cl11 0.00063 0.00033 -0.00063
Cl12 0.00119 0.00108 0.00174
Cl13 0.00206 0.00067 0.00101
Cl14 0.00503 -0.00076 -0.00108
Cl15 0.00243 -0.00013 0.00037
Cl16 -0.00390 -0.00082 -0.00013
Cl17 -0.00168 0.00103 -0.00215
Cl18 -0.00105 0.00006 -0.00071
Cl19 0.00021 0.00019 -0.00097
Cl20 0.00046 -0.00146 0.00036
Cl21 0.00237 0.00001 -0.00631
Cl22 0.00076 -0.00073 0.00109
Cl23 0.00330 0.00266 -0.00109
Cl24 0.00018 -0.00010 -0.00005
Cl25 -0.00196 0.00001 -0.00087
Cl26 -0.00385 0.00121 -0.00249
Cl27 -0.00186 0.00056 0.00049
K1 0.00019 0.00062 0.00032
K2 0.00038 -0.00083 0.00008
K3 0.00020 -0.00041 0.00022
K4 0.00072 0.00138 -0.00747
Cs1 -0.00020 0.00020 0.00009
Cs2 0.00569 -0.00199 -0.00374
Cs3 -0.00025 0.00005 0.00091
Au1 -0.00094 0.00024 -0.00047
Au2 0.00010 -0.00067 -0.00071
Hg1 -0.04558 -0.02585 -0.04923
Hg2 0.00041 0.00033 0.00103
Hg3 -0.00090 0.00242 0.00052
Hg4 -0.00078 -0.00153 0.00098
Hg5 0.00058 0.00062 -0.00109
Hg6 0.00075 0.00153 0.00307
Hg7 0.00089 -0.00060 0.00057
Hg8 -0.00004 -0.00240 0.00150
Hg9 0.00008 -0.00147 -0.00020

Cl11 moved by 0.01500 0.00001 0.00002
Cl1 -0.00215 -0.00086 0.00140
Cl2 0.00070 -0.00057 0.00007
Cl3 0.00451 -0.00527 0.00142
Cl4 0.00198 0.00332 -0.00181
Cl5 0.00110 0.00000 0.00029
Cl6 0.00024 0.00099 -0.00066
Cl7 -0.00012 -0.00074 -0.00172
Cl8 -0.00163 -0.00044 -0.00119
Cl9 -0.00558 -0.00236 -0.00394
Cl10 0.00198 0.00126 0.00118
Cl11 -0.10659 -0.05639 -0.06763
Cl12 -0.00018 0.00020 0.00039
Cl13 0.00132 -0.00010 0.00045
Cl14 0.00312 0.00094 0.00032
Cl15 0.00208 -0.00042 0.00038
Cl16 -0.00188 -0.00028 0.00013
Cl17 0.00512 0.00206 0.00138
Cl18 -0.00106 -0.00012 -0.00126
Cl19 0.00645 0.00234 -0.00527
Cl20 0.00041 -0.00049 0.00023
Cl21 -0.00020 -0.00015 0.00046
Cl22 0.00070 -0.00050 0.00087
Cl23 0.00109 0.00019 0.00052
Cl24 -0.00094 0.00040 0.00057
Cl25 -0.00149 0.00001 -0.00036
Cl26 -0.00184 0.00062 -0.00098
Cl27 0.00017 0.00058 0.00172
K1 -0.00021 -0.00039 -0.00026
K2 -0.00001 -0.00063 0.00101
K3 0.00033 -0.00043 0.00004
K4 -0.00155 -0.00102 -0.00001
Cs1 -0.00039 -0.00029 0.00052
Cs2 0.00066 -0.00030 -0.00032
Cs3 0.00388 -0.00177 -0.00190
Au1 -0.00101 0.00023 -0.00048
Au2 0.00094 -0.00010 -0.00074
Hg1 0.00010 0.00046 -0.00027
Hg2 0.00040 -0.00073 0.00034
Hg3 -0.00234 0.00101 0.00052
Hg4 -0.00162 0.00017 -0.00068
Hg5 0.00104 0.00044 -0.00030
Hg6 0.09068 0.06160 0.07278
Hg7 0.00152 -0.00084 0.00095
Hg8 -0.00062 -0.00096 0.00059
Hg9 0.00091 -0.00067 0.00121

Cl11 moved by -0.01500 -0.00001 -0.00002
Cl1 0.00112 -0.00031 -0.00140
Cl2 0.00023 -0.00142 0.00033
Cl3 -0.00508 0.00651 -0.00124
Cl4 -0.00052 -0.00243 0.00455
Cl5 0.00191 -0.00029 0.00099
Cl6 0.00034 0.00094 -0.00091
Cl7 -0.00152 -0.00043 -0.00162
Cl8 -0.00157 -0.00030 -0.00207
Cl9 0.00279 0.00073 -0.00012
Cl10 0.00181 0.00116 0.00088
Cl11 0.10525 0.05411 0.06346
Cl12 -0.00007 0.00016 0.00047
Cl13 0.00148 -0.00003 0.00068
Cl14 0.00254 0.00098 0.00049
Cl15 0.00229 0.00004 0.00079
Cl16 -0.00165 -0.00031 -0.00001
Cl17 -0.00798 -0.00028 -0.00396
Cl18 -0.00104 -0.00008 -0.00166
Cl19 -0.00668 -0.00140 0.00486
Cl20 0.00033 -0.00047 0.00008
Cl21 -0.00053 -0.00009 -0.00014
Cl22 0.00094 -0.00072 0.00167
Cl23 0.00097 0.00009 0.00033
Cl24 0.00110 -0.00058 0.00011
Cl25 -0.00204 -0.00045 -0.00108
Cl26 -0.00167 0.00068 -0.00130
Cl27 -0.00350 0.00096 0.00020
K1 0.00038 0.00169 -0.00044
K2 0.00016 -0.00104 -0.00231
K3 0.00018 -0.00022 0.00012
K4 -0.00058 -0.00089 0.00055
Cs1 -0.00034 -0.00038 0.00139
Cs2 0.00064 -0.00037 -0.00003
Cs3 -0.00471 0.00177 0.00239
Au1 -0.00098 0.00018 -0.00051
Au2 -0.00086 -0.00100 -0.00060
Hg1 0.00035 0.00064 0.00044
Hg2 0.00032 0.00096 -0.00063
Hg3 0.00089 0.00237 -0.00133
Hg4 0.00127 -0.00275 -0.00077
Hg5 0.00071 0.00074 -0.00015
Hg6 -0.08608 -0.05577 -0.06485
Hg7 -0.00110 -0.00099 -0.00066
Hg8 0.00009 -0.00064 0.00118
Hg9 0.00043 -0.00105 0.00183

Cl11 moved by -0.00059 0.01499 -0.00002
Cl1 -0.00164 -0.00133 0.00221
Cl2 0.00046 -0.00034 0.00022
Cl3 -0.00303 0.00188 -0.00129
Cl4 0.00321 0.00339 -0.00228
Cl5 0.00166 0.00029 0.00062
Cl6 0.00026 0.00101 -0.00066
Cl7 -0.00084 -0.00030 -0.00168
Cl8 -0.00163 -0.00045 -0.00141
Cl9 -0.00066 -0.00562 -0.00235
Cl10 0.00194 0.00126 0.00110
Cl11 -0.05075 -0.04551 -0.04011
Cl12 0.00000 0.00021 0.00018
Cl13 0.00127 -0.00023 0.00058
Cl14 0.00312 0.00112 0.00050
Cl15 0.00176 -0.00023 0.00096
Cl16 -0.00169 -0.00020 0.00015
Cl17 0.00178 0.00098 0.00013
Cl18 -0.00100 -0.00013 -0.00117
Cl19 0.00298 0.00052 -0.00273
Cl20 0.00040 -0.00048 0.00018
Cl21 -0.00038 -0.00032 0.00043
Cl22 0.00070 -0.00060 0.00109
Cl23 0.00103 0.00020 0.00052
Cl24 -0.00006 0.00244 0.00086
Cl25 -0.00154 -0.00010 -0.00047
Cl26 -0.00170 0.00051 -0.00126
Cl27 -0.00197 0.00081 0.00047
K1 -0.00033 -0.00064 -0.00043
K2 -0.00016 -0.00107 -0.00258
K3 0.00027 -0.00056 -0.00001
K4 -0.00112 -0.00116 0.00058
Cs1 -0.00038 -0.00027 0.00058
Cs2 0.00065 -0.00028 -0.00029
Cs3 -0.00389 0.00177 0.00221
Au1 -0.00102 0.00021 -0.00048
Au2 -0.00071 -0.00139 -0.00021
Hg1 0.00018 0.00053 -0.00009
Hg2 0.00018 -0.00093 -0.00023
Hg3 -0.00077 0.00162 0.00017
Hg4 -0.00027 -0.00026 -0.00124
Hg5 0.00083 0.00026 -0.00051
Hg6 0.05178 0.04531 0.04449
Hg7 0.00065 -0.00047 0.00159
Hg8 -0.00047 -0.00093 0.00062
Hg9 0.00094 -0.00054 0.00105

Cl11 moved by 0.00059 -0.01499 0.00002
Cl1 0.00061 0.00017 -0.00223
Cl2 0.00048 -0.00165 0.00017
Cl3 0.00244 -0.00053 0.00146
Cl4 -0.00183 -0.00250 0.00507
Cl5 0.00135 -0.00058 0.00066
Cl6 0.00032 0.00092 -0.00091
Cl7 -0.00079 -0.00088 -0.00165
Cl8 -0.00157 -0.00029 -0.00184
Cl9 -0.00204 0.00384 -0.00175
Cl10 0.00185 0.00116 0.00096
Cl11 0.05095 0.04638 0.03848
Cl12 -0.00025 0.00015 0.00069
Cl13 0.00153 0.00011 0.00055
Cl14 0.00253 0.00079 0.00031
Cl15 0.00263 -0.00015 0.00021
Cl16 -0.00184 -0.00039 -0.00002
Cl17 -0.00446 0.00089 -0.00264
Cl18 -0.00110 -0.00007 -0.00175
Cl19 -0.00330 0.00037 0.00240
Cl20 0.00034 -0.00048 0.00014
Cl21 -0.00035 0.00008 -0.00012
Cl22 0.00095 -0.00062 0.00146
Cl23 0.00103 0.00008 0.00033
Cl24 0.00022 -0.00261 -0.00016
Cl25 -0.00199 -0.00034 -0.00097
Cl26 -0.00180 0.00080 -0.00102
Cl27 -0.00136 0.00072 0.00146
K1 0.00051 0.00195 -0.00027
K2 0.00032 -0.00063 0.00133
K3 0.00023 -0.00009 0.00018
K4 -0.00100 -0.00075 -0.00005
Cs1 -0.00036 -0.00040 0.00133
Cs2 0.00065 -0.00039 -0.00006
Cs3 0.00329 -0.00193 -0.00184
Au1 -0.00097 0.00021 -0.00051
Au2 0.00079 0.00029 -0.00113
Hg1 0.00027 0.00057 0.00027
Hg2 0.00052 0.00116 -0.00006
Hg3 -0.00069 0.00177 -0.00099
Hg4 -0.00009 -0.00233 -0.00022
Hg5 0.00092 0.00093 0.00006
Hg6 -0.04904 -0.04246 -0.03913
Hg7 -0.00022 -0.00137 -0.00131
Hg8 -0.00006 -0.00068 0.00116
Hg9 0.00040 -0.00118 0.00199

Cl11 moved by -0.00189 -0.00307 0.01456
Cl1 -0.00303 -0.00018 0.00557
Cl2 0.00057 -0.00072 0.00009
Cl3 0.00213 -0.00165 -0.00050
Cl4 -0.00263 -0.00337 0.00379
Cl5 0.00110 -0.00047 0.00004
Cl6 0.00017 0.00099 -0.00042
Cl7 -0.00082 -0.00066 -0.00244
Cl8 -0.00152 -0.00038 -0.00070
Cl9 0.00003 0.00022 -0.00615
Cl10 0.00199 0.00129 0.00149
Cl11 -0.03822 -0.02383 -0.06063
Cl12 -0.00046 0.00012 0.00114
Cl13 0.00111 -0.00013 0.00078
Cl14 0.00292 0.00110 0.00050
Cl15 0.00149 0.00002 0.00108
Cl16 -0.00158 -0.00013 0.00027
Cl17 0.00092 0.00121 -0.00061
Cl18 -0.00082 -0.00008 -0.00053
Cl19 -0.00091 -0.00051 -0.00118
Cl20 0.00029 -0.00058 0.00049
Cl21 -0.00027 0.00003 0.00090
Cl22 0.00096 -0.00061 0.00150
Cl23 0.00110 0.00025 0.00080
Cl24 -0.00013 0.00047 0.00013
Cl25 -0.00144 0.00010 -0.00021
Cl26 -0.00161 0.00050 -0.00100
Cl27 -0.00064 0.00044 0.00150
K1 -0.00013 -0.00001 0.00044
K2 0.00287 -0.00137 0.01359
K3 0.00024 -0.00051 -0.00039
K4 -0.00103 -0.00092 0.00011
Cs1 -0.00056 -0.00040 0.00018
Cs2 0.00061 -0.00030 -0.00092
Cs3 -0.00382 0.00172 0.00314
Au1 -0.00097 0.00037 -0.00045
Au2 0.00017 -0.00066 -0.00065
Hg1 0.00018 0.00034 -0.00114
Hg2 0.00071 0.00074 0.00148
Hg3 -0.00143 0.00157 -0.00086
Hg4 0.00012 -0.00112 -0.00077
Hg5 0.00094 -0.00014 -0.00068
Hg6 0.04048 0.02858 0.04170
Hg7 0.00012 0.00029 -0.00033
Hg8 -0.00053 -0.00115 0.00007
Hg9 0.00136 -0.00046 -0.00020

Cl11 moved by 0.00189 0.00307 -0.01456
Cl1 0.00197 -0.00096 -0.00548
Cl2 0.00036 -0.00127 0.00031
Cl3 -0.00279 0.00301 0.00063
Cl4 0.00399 0.00421 -0.00106
Cl5 0.00192 0.00019 0.00125
Cl6 0.00041 0.00095 -0.00115
Cl7 -0.00081 -0.00051 -0.00089
Cl8 -0.00168 -0.00035 -0.00257
Cl9 -0.00274 -0.00189 0.00196
Cl10 0.00180 0.00113 0.00057
Cl11 0.03949 0.02412 0.06123
Cl12 0.00021 0.00024 -0.00028
Cl13 0.00168 0.00000 0.00034
Cl14 0.00273 0.00082 0.00031
Cl15 0.00291 -0.00041 0.00009
Cl16 -0.00195 -0.00046 -0.00015
Cl17 -0.00358 0.00064 -0.00189
Cl18 -0.00128 -0.00011 -0.00239
Cl19 0.00058 0.00142 0.00087
Cl20 0.00045 -0.00038 -0.00018
Cl21 -0.00047 -0.00027 -0.00060
Cl22 0.00068 -0.00062 0.00104
Cl23 0.00096 0.00002 0.00005
Cl24 0.00029 -0.00067 0.00055
Cl25 -0.00209 -0.00054 -0.00123
Cl26 -0.00190 0.00081 -0.00128
Cl27 -0.00270 0.00109 0.00041
K1 0.00030 0.00131 -0.00115
K2 -0.00298 -0.00033 -0.01578
K3 0.00027 -0.00013 0.00057
K4 -0.00110 -0.00099 0.00043
Cs1 -0.00017 -0.00027 0.00173
Cs2 0.00069 -0.00038 0.00058
Cs3 0.00321 -0.00182 -0.00281
Au1 -0.00102 0.00004 -0.00054
Au2 -0.00008 -0.00045 -0.00069
Hg1 0.00027 0.00077 0.00133
Hg2 -0.00001 -0.00051 -0.00178
Hg3 -0.00002 0.00182 0.00004
Hg4 -0.00049 -0.00146 -0.00069
Hg5 0.00082 0.00131 0.00024
Hg6 -0.03845 -0.02528 -0.03757
Hg7 0.00033 -0.00212 0.00065
Hg8 0.00000 -0.00045 0.00171
Hg9 -0.00001 -0.00125 0.00325

Cl12 moved by 0.01500 0.00001 0.00002
Cl1 -0.00125 0.00025 0.00054
Cl2 0.00067 -0.00093 -0.00022
Cl3 0.00016 0.00076 -0.00031
Cl4 -0.00282 0.00023 -0.00175
Cl5 0.00133 -0.00022 0.00014
Cl6 -0.00018 0.00177 -0.00094
Cl7 -0.00076 -0.00067 -0.00177
Cl8 -0.00366 -0.00166 -0.00615
Cl9 -0.00123 -0.00094 -0.00206
Cl10 0.00991 0.00468 0.00146
Cl11 0.00070 0.00051 -0.00050
Cl12 -0.02873 0.00359 0.00930
Cl13 0.00676 -0.00515 0.00412
Cl14 0.00181 0.00181 0.00097
Cl15 0.00211 -0.00018 0.00043
Cl16 0.00316 -0.00359 0.00000
Cl17 -0.00158 0.00102 -0.00175
Cl18 -0.00193 0.00059 -0.00078
Cl19 0.00007 0.00039 -0.00058
Cl20 0.00059 -0.00087 0.00008
Cl21 0.00093 0.00005 -0.00104
Cl22 0.00069 -0.00050 0.00118
Cl23 0.00142 0.00018 0.00038
Cl24 0.00005 -0.00033 0.00022
Cl25 -0.00184 -0.00017 -0.00103
Cl26 0.00733 0.00265 -0.00111
Cl27 -0.00169 0.00068 0.00068
K1 0.00014 0.00081 0.00028
K2 0.00001 -0.00101 0.00020
K3 0.00041 -0.00026 0.00030
K4 -0.00234 -0.00091 -0.00154
Cs1 -0.00124 -0.00073 0.00036
Cs2 0.00421 -0.00060 0.00212
Cs3 0.00003 -0.00017 -0.00002
Au1 -0.00106 0.00036 -0.00042
Au2 -0.00010 -0.00037 -0.00044
Hg1 0.00099 0.00032 -0.00035
Hg2 0.00010 0.00031 0.00060
Hg3 -0.00092 0.00183 0.00018
Hg4 -0.00023 -0.00131 0.00010
Hg5 0.00241 -0.00034 -0.00120
Hg6 0.00039 0.00107 0.00261
Hg7 0.00368 -0.00015 -0.00342
Hg8 -0.00059 -0.00116 0.00143
Hg9 0.00210 -0.00160 -0.00030

Cl12 moved by -0.01500 -0.00001 -0.00002
Cl1 0.00019 -0.00141 -0.00051
Cl2 0.00026 -0.00105 0.00063
Cl3 -0.00081 0.00057 0.00044
Cl4 0.00428 0.00071 0.00448
Cl5 0.00167 -0.00007 0.00114
Cl6 0.00078 0.00017 -0.00064
Cl7 -0.00087 -0.00051 -0.00156
Cl8 0.00050 0.00093 0.00293
Cl9 -0.00161 -0.00084 -0.00217
Cl10 -0.00633 -0.00236 0.00061
Cl11 0.00082 0.00026 0.00015
Cl12 0.02831 -0.00322 -0.00846
Cl13 -0.00399 0.00513 -0.00302
Cl14 0.00388 0.00012 -0.00015
Cl15 0.00228 -0.00020 0.00075
Cl16 -0.00663 0.00292 0.00011
Cl17 -0.00105 0.00083 -0.00073
Cl18 -0.00020 -0.00081 -0.00217
Cl19 -0.00036 0.00051 0.00022
Cl20 0.00016 -0.00008 0.00024
Cl21 -0.00166 -0.00030 0.00136
Cl22 0.00096 -0.00072 0.00136
Cl23 0.00064 0.00010 0.00047
Cl24 0.00011 0.00014 0.00047
Cl25 -0.00169 -0.00028 -0.00041
Cl26 -0.01066 -0.00129 -0.00118
Cl27 -0.00164 0.00085 0.00125
K1 0.00003 0.00048 -0.00098
K2 0.00013 -0.00066 -0.00156
K3 0.00010 -0.00039 -0.00013
K4 0.00014 -0.00100 0.00206
Cs1 0.00050 0.00005 0.00155
Cs2 -0.00272 -0.00011 -0.00228
Cs3 -0.00057 0.00003 0.00036
Au1 -0.00094 0.00005 -0.00057
Au2 0.00018 -0.00072 -0.00090
Hg1 -0.00065 0.00078 0.00074
Hg2 0.00060 -0.00008 -0.00089
Hg3 -0.00054 0.00155 -0.00100
Hg4 -0.00014 -0.00125 -0.00158
Hg5 -0.00066 0.00149 0.00074
Hg6 0.00105 0.00181 0.00180
Hg7 -0.00315 -0.00158 0.00338
Hg8 0.00006 -0.00043 0.00034
Hg9 -0.00073 -0.00013 0.00334

Cl12 moved by -0.00059 0.01499 -0.00002
Cl1 0.00020 0.00331 -0.00154
Cl2 0.00043 -0.00097 0.00032
Cl3 -0.00028 0.00051 -0.00007
Cl4 0.00005 -0.00075 -0.00074
Cl5 0.00146 -0.00016 0.00074
Cl6 0.00179 0.00556 -0.00286
Cl7 -0.00063 -0.00057 -0.00147
Cl8 -0.00192 -0.00136 -0.00166
Cl9 -0.00125 -0.00024 -0.00189
Cl10 0.00388 0.00109 0.00040
Cl11 0.00078 0.00041 -0.00022
Cl12 0.00448 -0.04278 0.00334
Cl13 -0.01066 0.00607 -0.00600
Cl14 0.00902 0.00690 0.00330
Cl15 0.00221 -0.00015 0.00056
Cl16 -0.01161 0.00312 -0.00001
Cl17 -0.00138 0.00096 -0.00132
Cl18 0.00493 0.00695 0.00552
Cl19 -0.00021 0.00047 -0.00005
Cl20 0.00052 -0.00035 0.00057
Cl21 -0.00023 0.00008 -0.00026
Cl22 0.00107 -0.00079 0.00140
Cl23 0.00112 0.00044 0.00047
Cl24 -0.00023 -0.00037 0.00097
Cl25 -0.00155 -0.00012 -0.00059
Cl26 0.00025 0.00019 -0.00143
Cl27 -0.00162 0.00076 0.00099
K1 0.00003 0.00078 -0.00038
K2 0.00008 -0.00085 -0.00058
K3 0.00049 -0.00082 -0.00053
K4 -0.00171 0.00120 -0.00036
Cs1 -0.00024 -0.00216 0.00128
Cs2 0.00023 0.00089 0.00033
Cs3 -0.00027 -0.00090 0.00029
Au1 -0.00184 -0.00100 -0.00132
Au2 0.00018 -0.00004 -0.00069
Hg1 -0.00063 0.00201 0.00189
Hg2 0.00023 0.00008 -0.00028
Hg3 -0.00091 0.00172 -0.00056
Hg4 -0.00019 -0.00133 -0.00062
Hg5 0.00161 -0.00058 -0.00077
Hg6 0.00040 0.00109 0.00231
Hg7 0.00285 0.00196 -0.00331
Hg8 -0.00019 -0.00115 0.00059
Hg9 -0.00073 0.01090 0.00422

Cl12 moved by 0.00059 -0.01499 0.00002
Cl1 -0.00123 -0.00448 0.00153
Cl2 0.00050 -0.00101 0.00009
Cl3 -0.00038 0.00082 0.00021
Cl4 0.00143 0.00167 0.00350
Cl5 0.00155 -0.00013 0.00054
Cl6 -0.00124 -0.00369 0.00137
Cl7 -0.00100 -0.00061 -0.00187
Cl8 -0.00129 0.00060 -0.00167
Cl9 -0.00159 -0.00155 -0.00236
Cl10 -0.00005 0.00137 0.00168
Cl11 0.00074 0.00035 -0.00013
Cl12 -0.00459 0.04228 -0.00236
Cl13 0.01314 -0.00611 0.00695
Cl14 -0.00357 -0.00512 -0.00259
Cl15 0.00218 -0.00023 0.00062
Cl16 0.00836 -0.00375 0.00014
Cl17 -0.00125 0.00088 -0.00117
Cl18 -0.00686 -0.00699 -0.00824
Cl19 -0.00008 0.00043 -0.00032
Cl20 0.00021 -0.00063 -0.00025
Cl21 -0.00050 -0.00031 0.00056
Cl22 0.00058 -0.00043 0.00114
Cl23 0.00095 -0.00015 0.00039
Cl24 0.00039 0.00019 -0.00029
Cl25 -0.00197 -0.00032 -0.00084
Cl26 -0.00381 0.00110 -0.00084
Cl27 -0.00170 0.00076 0.00093
K1 0.00014 0.00051 -0.00032
K2 0.00006 -0.00082 -0.00076
K3 0.00001 0.00017 0.00069
K4 -0.00044 -0.00312 0.00088
Cs1 -0.00049 0.00149 0.00062
Cs2 0.00107 -0.00157 -0.00068
Cs3 -0.00027 0.00077 0.00007
Au1 -0.00012 0.00141 0.00032
Au2 -0.00011 -0.00107 -0.00065
Hg1 0.00104 -0.00092 -0.00167
Hg2 0.00047 0.00014 -0.00001
Hg3 -0.00055 0.00166 -0.00025
Hg4 -0.00019 -0.00124 -0.00084
Hg5 0.00023 0.00130 0.00015
Hg6 0.00104 0.00180 0.00212
Hg7 -0.00232 -0.00376 0.00346
Hg8 -0.00033 -0.00047 0.00117
Hg9 0.00186 -0.01124 -0.00101

Cl12 moved by -0.00189 -0.00307 0.01456
Cl1 -0.00010 -0.00282 -0.00080
Cl2 0.00000 -0.00107 0.00142
Cl3 -0.00089 0.00048 0.00077
Cl4 0.00559 -0.00002 0.01481
Cl5 0.00184 0.00000 0.00173
Cl6 -0.00054 -0.00276 -0.00002
Cl7 -0.00054 -0.00034 -0.00096
Cl8 0.00037 0.00231 0.00815
Cl9 -0.00151 -0.00092 -0.00212
Cl10 -0.00558 -0.00201 -0.00155
Cl11 0.00073 0.00011 0.00053
Cl12 0.01130 0.01136 -0.03580
Cl13 0.00331 -0.00226 -0.00086
Cl14 0.00401 0.00183 -0.00022
Cl15 0.00254 -0.00023 0.00134
Cl16 -0.00376 0.00040 -0.00145
Cl17 -0.00055 0.00077 0.00005
Cl18 -0.00006 0.00113 -0.00218
Cl19 -0.00064 0.00064 0.00100
Cl20 -0.00012 -0.00006 -0.00011
Cl21 -0.00171 -0.00062 0.00265
Cl22 0.00131 -0.00042 0.00203
Cl23 0.00103 -0.00021 0.00063
Cl24 0.00003 0.00042 0.00030
Cl25 -0.00169 -0.00038 -0.00005
Cl26 -0.01046 -0.00105 -0.00274
Cl27 -0.00155 0.00097 0.00173
K1 0.00010 0.00010 -0.00206
K2 0.00023 -0.00046 -0.00261
K3 0.00004 -0.00040 -0.00062
K4 -0.00167 -0.00188 0.00193
Cs1 -0.00014 0.00051 0.00257
Cs2 0.00272 -0.00062 0.00295
Cs3 -0.00066 0.00054 -0.00036
Au1 -0.00012 0.00050 -0.00023
Au2 0.00026 -0.00093 -0.00091
Hg1 0.00019 0.00042 0.00176
Hg2 0.00044 -0.00029 -0.00212
Hg3 -0.00084 0.00132 -0.00215
Hg4 -0.00058 -0.00133 -0.00293
Hg5 0.00030 0.00212 0.00290
Hg6 0.00134 0.00194 0.00135
Hg7 -0.00446 -0.00282 0.00736
Hg8 -0.00007 -0.00002 -0.00029
Hg9 0.00057 -0.00399 0.00516

Cl12 moved by 0.00189 0.00307 -0.01456
Cl1 -0.00096 0.00169 0.00085
Cl2 0.00093 -0.00091 -0.00102
Cl3 0.00025 0.00085 -0.00064
Cl4 -0.00430 0.00098 -0.01254
Cl5 0.00117 -0.00029 -0.00045
Cl6 0.00111 0.00460 -0.00153
Cl7 -0.00109 -0.00084 -0.00238
Cl8 -0.00350 -0.00295 -0.01112
Cl9 -0.00133 -0.00086 -0.00210
Cl10 0.00923 0.00437 0.00354
Cl11 0.00079 0.00066 -0.00087
Cl12 -0.01186 -0.01126 0.03706
Cl13 -0.00046 0.00210 0.00205
Cl14 0.00167 0.00011 0.00106
Cl15 0.00185 -0.00016 -0.00016
Cl16 0.00017 -0.00097 0.00159
Cl17 -0.00209 0.00108 -0.00254
Cl18 -0.00207 -0.00137 -0.00079
Cl19 0.00035 0.00026 -0.00136
Cl20 0.00086 -0.00090 0.00042
Cl21 0.00097 0.00037 -0.00233
Cl22 0.00034 -0.00080 0.00050
Cl23 0.00102 0.00049 0.00021
Cl24 0.00012 -0.00061 0.00039
Cl25 -0.00184 -0.00007 -0.00140
Cl26 0.00710 0.00239 0.00051
Cl27 -0.00178 0.00055 0.00020
K1 0.00007 0.00120 0.00137
K2 -0.00009 -0.00120 0.00125
K3 0.00046 -0.00025 0.00080
K4 -0.00050 -0.00004 -0.00144
Cs1 -0.00059 -0.00119 -0.00066
Cs2 -0.00131 -0.00006 -0.00321
Cs3 0.00012 -0.00069 0.00068
Au1 -0.00186 -0.00009 -0.00075
Au2 -0.00019 -0.00015 -0.00043
Hg1 -0.00008 0.00065 -0.00124
Hg2 0.00026 0.00051 0.00183
Hg3 -0.00062 0.00206 0.00134
Hg4 0.00021 -0.00123 0.00145
Hg5 0.00148 -0.00099 -0.00336
Hg6 0.00010 0.00092 0.00304
Hg7 0.00556 0.00130 -0.00781
Hg8 -0.00046 -0.00158 0.00207
Hg9 0.00078 0.00231 -0.00209

Cl13 moved by 0.01500 0.00001 0.00002
Cl1 0.00984 0.00227 -0.00789
Cl2 0.00033 -0.00105 0.00045
Cl3 0.00014 0.00092 0.00031
Cl4 0.00069 -0.00052 -0.00009
Cl5 0.00161 -0.00012 0.00083
Cl6 0.00018 0.00116 -0.00070
Cl7 -0.00085 -0.00050 -0.00140
Cl8 -0.00167 -0.00032 -0.00144
Cl9 0.00050 -0.00116 -0.00093
Cl10 0.00148 0.00149 0.00036
Cl11 0.00068 0.00025 -0.00051
Cl12 0.00527 -0.01160 0.00062
Cl13 -0.11619 -0.00774 -0.05858
Cl14 0.00113 0.00155 -0.00020
Cl15 0.00231 -0.00017 0.00071
Cl16 -0.00023 -0.00065 0.00025
Cl17 -0.00137 0.00096 -0.00109
Cl18 -0.00768 -0.00141 -0.00720
Cl19 -0.00015 0.00051 0.00003
Cl20 -0.00046 -0.00119 -0.00058
Cl21 -0.00042 -0.00007 0.00021
Cl22 0.00099 -0.00064 0.00150
Cl23 0.00064 0.00008 -0.00006
Cl24 0.00040 0.00023 0.00020
Cl25 -0.00156 -0.00006 -0.00013
Cl26 0.00357 0.00153 0.00047
Cl27 -0.00167 0.00076 0.00106
K1 0.00012 0.00070 -0.00050
K2 0.00009 -0.00089 -0.00079
K3 0.00011 -0.00035 -0.00017
K4 -0.00053 -0.00161 0.00049
Cs1 0.00692 -0.00535 -0.00267
Cs2 0.00005 -0.00039 -0.00021
Cs3 0.00120 0.00094 -0.00159
Au1 -0.00179 0.00251 0.00206
Au2 -0.00039 -0.00084 -0.00047
Hg1 0.00173 0.00039 0.00011
Hg2 0.00026 0.00002 -0.00060
Hg3 -0.00082 0.00166 -0.00062
Hg4 -0.00021 -0.00132 -0.00107
Hg5 0.00083 0.00075 0.00049
Hg6 -0.00107 0.00113 0.00275
Hg7 -0.00247 0.00091 0.00076
Hg8 0.00040 -0.00102 0.00050
Hg9 0.09805 0.01823 0.07534

Cl13 moved by -0.01500 -0.00001 -0.00002
Cl1 -0.01074 -0.00336 0.00780
Cl2 0.00060 -0.00093 -0.00005
Cl3 -0.00079 0.00041 -0.00018
Cl4 0.00075 0.00145 0.00276
Cl5 0.00140 -0.00017 0.00044
Cl6 0.00040 0.00077 -0.00087
Cl7 -0.00077 -0.00067 -0.00194
Cl8 -0.00153 -0.00042 -0.00182
Cl9 -0.00336 -0.00060 -0.00333
Cl10 0.00232 0.00093 0.00170
Cl11 0.00083 0.00051 0.00016
Cl12 -0.00550 0.01181 0.00028
Cl13 0.11442 0.00641 0.05527
Cl14 0.00451 0.00034 0.00102
Cl15 0.00208 -0.00021 0.00047
Cl16 -0.00332 0.00007 -0.00013
Cl17 -0.00126 0.00089 -0.00139
Cl18 0.00561 0.00123 0.00439
Cl19 -0.00014 0.00039 -0.00040
Cl20 0.00120 0.00023 0.00090
Cl21 -0.00031 -0.00018 0.00010
Cl22 0.00066 -0.00058 0.00104
Cl23 0.00143 0.00020 0.00092
Cl24 -0.00025 -0.00041 0.00049
Cl25 -0.00197 -0.00038 -0.00132
Cl26 -0.00724 -0.00028 -0.00278
Cl27 -0.00166 0.00076 0.00087
K1 0.00005 0.00060 -0.00020
K2 0.00005 -0.00078 -0.00056
K3 0.00040 -0.00030 0.00034
K4 -0.00161 -0.00027 0.00005
Cs1 -0.00800 0.00495 0.00476
Cs2 0.00125 -0.00029 -0.00014
Cs3 -0.00176 -0.00107 0.00191
Au1 -0.00019 -0.00211 -0.00306
Au2 0.00047 -0.00026 -0.00088
Hg1 -0.00129 0.00071 0.00007
Hg2 0.00044 0.00020 0.00032
Hg3 -0.00065 0.00172 -0.00019
Hg4 -0.00017 -0.00125 -0.00040
Hg5 0.00095 0.00044 -0.00094
Hg6 0.00252 0.00176 0.00168
Hg7 0.00295 -0.00274 -0.00045
Hg8 -0.00094 -0.00059 0.00128
Hg9 -0.09183 -0.01892 -0.06802

Cl13 moved by -0.00059 0.01499 -0.00002
Cl1 0.00216 -0.00108 -0.00196
Cl2 0.00036 -0.00103 0.00042
Cl3 -0.00022 0.00064 0.00022
Cl4 -0.00067 0.00116 0.00258
Cl5 0.00156 -0.00011 0.00080
Cl6 0.00049 0.00160 -0.00074
Cl7 -0.00085 -0.00045 -0.00141
Cl8 -0.00166 -0.00049 -0.00191
Cl9 -0.00143 -0.00080 -0.00231
Cl10 0.00203 0.00188 0.00048
Cl11 0.00073 0.00022 -0.00027
Cl12 -0.00543 0.00653 -0.00121
Cl13 -0.00067 -0.03218 -0.01065
Cl14 0.00444 0.00769 -0.00058
Cl15 0.00224 -0.00016 0.00064
Cl16 -0.00209 0.00018 0.00001
Cl17 -0.00130 0.00088 -0.00119
Cl18 -0.00096 -0.00352 -0.00168
Cl19 -0.00018 0.00048 -0.00014
Cl20 0.00009 -0.00123 0.00025
Cl21 -0.00031 -0.00001 0.00003
Cl22 0.00086 -0.00067 0.00137
Cl23 0.00086 0.00028 0.00044
Cl24 0.00018 0.00019 0.00028
Cl25 -0.00162 -0.00003 -0.00025
Cl26 -0.00054 0.00075 -0.00072
Cl27 -0.00164 0.00077 0.00098
K1 0.00009 0.00055 -0.00065
K2 0.00005 -0.00089 -0.00066
K3 0.00015 -0.00033 -0.00010
K4 0.00028 0.00717 0.00300
Cs1 -0.00759 0.00378 0.00455
Cs2 0.00074 -0.00030 0.00024
Cs3 0.00027 0.00107 -0.00098
Au1 -0.00160 0.00114 0.00083
Au2 -0.00010 -0.00069 -0.00060
Hg1 0.00021 0.00026 0.00177
Hg2 0.00034 -0.00003 -0.00047
Hg3 -0.00072 0.00172 -0.00055
Hg4 -0.00022 -0.00130 -0.00087
Hg5 -0.00015 -0.00093 -0.00082
Hg6 0.00047 0.00166 0.00249
Hg7 0.00108 0.00016 -0.00046
Hg8 0.00006 -0.00117 0.00052
Hg9 0.01021 0.00662 0.00930

Cl13 moved by 0.00059 -0.01499 0.00002
Cl1 -0.00327 -0.00011 0.00203
Cl2 0.00058 -0.00095 -0.00002
Cl3 -0.00043 0.00069 -0.00008
Cl4 0.00215 -0.00023 0.00009
Cl5 0.00145 -0.00018 0.00048
Cl6 0.00009 0.00032 -0.00082
Cl7 -0.00079 -0.00073 -0.00194
Cl8 -0.00154 -0.00024 -0.00135
Cl9 -0.00142 -0.00098 -0.00192
Cl10 0.00176 0.00053 0.00160
Cl11 0.00079 0.00055 -0.00008
Cl12 0.00528 -0.00618 0.00214
Cl13 0.00415 0.03266 0.01234
Cl14 0.00127 -0.00552 0.00136
Cl15 0.00215 -0.00022 0.00054
Cl16 -0.00144 -0.00077 0.00011
Cl17 -0.00133 0.00096 -0.00129
Cl18 -0.00105 0.00333 -0.00113
Cl19 -0.00011 0.00041 -0.00022
Cl20 0.00066 0.00026 0.00006
Cl21 -0.00042 -0.00023 0.00029
Cl22 0.00078 -0.00055 0.00117
Cl23 0.00120 0.00000 0.00042
Cl24 -0.00003 -0.00038 0.00041
Cl25 -0.00191 -0.00041 -0.00119
Cl26 -0.00300 0.00056 -0.00156
Cl27 -0.00168 0.00075 0.00094
K1 0.00008 0.00074 -0.00004
K2 0.00009 -0.00078 -0.00069
K3 0.00036 -0.00032 0.00027
K4 -0.00254 -0.00960 -0.00269
Cs1 0.00667 -0.00443 -0.00257
Cs2 0.00056 -0.00038 -0.00059
Cs3 -0.00081 -0.00121 0.00129
Au1 -0.00038 -0.00074 -0.00184
Au2 0.00018 -0.00040 -0.00074
Hg1 0.00023 0.00084 -0.00160
Hg2 0.00036 0.00025 0.00018
Hg3 -0.00074 0.00166 -0.00025
Hg4 -0.00016 -0.00126 -0.00059
Hg5 0.00189 0.00212 0.00036
Hg6 0.00097 0.00122 0.00191
Hg7 -0.00064 -0.00200 0.00075
Hg8 -0.00059 -0.00044 0.00126
Hg9 -0.00944 -0.00861 -0.00677

Cl13 moved by -0.00189 -0.00307 0.01456
Cl1 -0.00203 -0.00120 -0.00115
Cl2 0.00011 -0.00110 0.00103
Cl3 -0.00017 0.00080 0.00019
Cl4 -0.00140 0.00175 0.00211
Cl5 0.00164 -0.00015 0.00110
Cl6 0.00065 0.00151 -0.00105
Cl7 -0.00058 -0.00065 -0.00123
Cl8 -0.00152 -0.00045 -0.00144
Cl9 -0.00065 -0.00131 -0.00153
Cl10 0.00160 0.00074 0.00069
Cl11 0.00066 0.00045 0.00010
Cl12 0.00371 -0.00568 -0.00156
Cl13 -0.03843 -0.00618 -0.04540
Cl14 0.00172 -0.00143 -0.00022
Cl15 0.00238 -0.00012 0.00095
Cl16 -0.00156 -0.00032 -0.00037
Cl17 -0.00111 0.00108 -0.00067
Cl18 -0.00083 0.00005 -0.00625
Cl19 -0.00029 0.00044 0.00062
Cl20 -0.00085 -0.00055 0.00273
Cl21 -0.00061 0.00000 0.00073
Cl22 0.00084 -0.00066 0.00169
Cl23 0.00070 0.00024 0.00048
Cl24 0.00007 -0.00002 0.00026
Cl25 -0.00142 0.00007 0.00032
Cl26 -0.00084 0.00082 -0.00133
Cl27 -0.00151 0.00074 0.00160
K1 0.00010 0.00062 -0.00106
K2 0.00005 -0.00091 -0.00130
K3 0.00005 -0.00033 -0.00050
K4 -0.00094 -0.00118 0.00094
Cs1 -0.00521 0.00315 0.00416
Cs2 0.00055 -0.00025 -0.00008
Cs3 -0.00104 -0.00098 0.00184
Au1 -0.00232 0.00218 0.00230
Au2 -0.00007 -0.00065 -0.00056
Hg1 0.00027 0.00129 -0.00035
Hg2 0.00020 0.00013 -0.00117
Hg3 -0.00070 0.00176 -0.00171
Hg4 -0.00037 -0.00147 -0.00177
Hg5 0.00148 0.00177 0.00141
Hg6 0.00052 0.00130 0.00161
Hg7 0.00051 -0.00138 0.00174
Hg8 0.00035 -0.00134 -0.00039
Hg9 0.04633 0.00743 0.04251

Cl13 moved by 0.00189 0.00307 -0.01456
Cl1 0.00096 0.00002 0.00125
Cl2 0.00083 -0.00088 -0.00063
Cl3 -0.00048 0.00053 -0.00006
Cl4 0.00290 -0.00084 0.00057
Cl5 0.00136 -0.00014 0.00017
Cl6 -0.00007 0.00043 -0.00052
Cl7 -0.00105 -0.00052 -0.00211
Cl8 -0.00168 -0.00030 -0.00182
Cl9 -0.00222 -0.00046 -0.00271
Cl10 0.00219 0.00167 0.00138
Cl11 0.00086 0.00032 -0.00044
Cl12 -0.00398 0.00608 0.00240
Cl13 0.03991 0.00551 0.04656
Cl14 0.00394 0.00336 0.00105
Cl15 0.00202 -0.00027 0.00023
Cl16 -0.00197 -0.00026 0.00050
Cl17 -0.00152 0.00077 -0.00182
Cl18 -0.00110 -0.00020 0.00340
Cl19 0.00000 0.00046 -0.00099
Cl20 0.00157 -0.00040 -0.00234
Cl21 -0.00012 -0.00025 -0.00042
Cl22 0.00081 -0.00056 0.00085
Cl23 0.00136 0.00004 0.00037
Cl24 0.00008 -0.00016 0.00044
Cl25 -0.00210 -0.00051 -0.00177
Cl26 -0.00266 0.00048 -0.00093
Cl27 -0.00182 0.00079 0.00032
K1 0.00007 0.00067 0.00036
K2 0.00009 -0.00076 -0.00004
K3 0.00045 -0.00032 0.00067
K4 -0.00119 -0.00067 -0.00040
Cs1 0.00445 -0.00379 -0.00230
Cs2 0.00075 -0.00042 -0.00026
Cs3 0.00056 0.00095 -0.00171
Au1 0.00034 -0.00176 -0.00329
Au2 0.00015 -0.00044 -0.00079
Hg1 0.00017 -0.00018 0.00054
Hg2 0.00051 0.00009 0.00088
Hg3 -0.00075 0.00162 0.00091
Hg4 0.00000 -0.00109 0.00031
Hg5 0.00027 -0.00060 -0.00187
Hg6 0.00093 0.00158 0.00279
Hg7 -0.00008 -0.00044 -0.00149
Hg8 -0.00088 -0.00026 0.00217
Hg9 -0.04383 -0.00887 -0.03943

Cl14 moved by 0.01500 0.00001 0.00002
Cl1 0.00327 -0.00852 -0.00233
Cl2 0.00035 -0.00109 0.00060
Cl3 0.00014 0.00115 0.00018
Cl4 -0.00028 0.00018 0.00067
Cl5 0.00169 -0.00017 0.00036
Cl6 -0.00082 0.00084 0.00294
Cl7 0.00030 -0.00072 0.00006
Cl8 -0.00175 -0.00031 -0.00140
Cl9 0.00303 0.00182 0.00150
Cl10 0.00249 -0.00083 -0.00155
Cl11 0.00104 0.00068 0.00002
Cl12 -0.00117 0.00645 0.00282
Cl13 -0.00028 0.00147 -0.00048
Cl14 -0.16903 -0.02756 -0.03375
Cl15 0.00232 -0.00015 0.00072
Cl16 -0.00718 -0.00143 -0.00019
Cl17 -0.00133 0.00098 -0.00119
Cl18 -0.00058 0.00024 -0.00089
Cl19 -0.00035 0.00059 0.00029
Cl20 0.00015 -0.00074 0.00009
Cl21 -0.00034 -0.00008 0.00009
Cl22 0.00096 -0.00059 0.00145
Cl23 0.00125 0.00014 0.00047
Cl24 0.00273 0.00052 -0.00316
Cl25 -0.00188 -0.00025 -0.00057
Cl26 -0.00045 0.00061 -0.00079
Cl27 -0.00174 0.00075 0.00104
K1 0.00044 0.00061 -0.00019
K2 0.00010 -0.00085 -0.00081
K3 0.00016 -0.00028 -0.00014
K4 -0.00033 -0.00189 0.00064
Cs1 -0.00203 -0.00067 0.00142
Cs2 0.00024 -0.00053 -0.00076
Cs3 0.00092 -0.00200 -0.00200
Au1 -0.00049 0.00060 -0.00031
Au2 -0.00045 -0.00139 -0.00098
Hg1 0.00202 0.00079 0.00023
Hg2 -0.00090 0.00009 -0.00058
Hg3 -0.00075 0.00169 -0.00069
Hg4 -0.00028 -0.00139 -0.00090
Hg5 0.16697 0.03318 0.03329
Hg6 -0.00075 0.00050 0.00173
Hg7 -0.00027 0.00027 0.00107
Hg8 -0.00010 -0.00084 0.00075
Hg9 0.00298 -0.00188 0.00124

Cl14 moved by -0.01500 -0.00001 -0.00002
Cl1 -0.00430 0.00729 0.00235
Cl2 0.00058 -0.00089 -0.00020
Cl3 -0.00080 0.00017 -0.00005
Cl4 0.00173 0.00075 0.00203
Cl5 0.00132 -0.00012 0.00092
Cl6 0.00139 0.00109 -0.00450
Cl7 -0.00191 -0.00046 -0.00340
Cl8 -0.00144 -0.00043 -0.00186
Cl9 -0.00602 -0.00370 -0.00586
Cl10 0.00132 0.00329 0.00366
Cl11 0.00046 0.00007 -0.00039
Cl12 0.00091 -0.00609 -0.00196
Cl13 0.00310 -0.00157 0.00161
Cl14 0.16420 0.02704 0.03198
Cl15 0.00207 -0.00023 0.00047
Cl16 0.00389 0.00093 0.00041
Cl17 -0.00130 0.00087 -0.00129
Cl18 -0.00153 -0.00044 -0.00203
Cl19 0.00008 0.00032 -0.00066
Cl20 0.00059 -0.00022 0.00023
Cl21 -0.00039 -0.00017 0.00023
Cl22 0.00068 -0.00063 0.00109
Cl23 0.00081 0.00014 0.00039
Cl24 -0.00256 -0.00069 0.00381
Cl25 -0.00164 -0.00019 -0.00087
Cl26 -0.00307 0.00070 -0.00149
Cl27 -0.00158 0.00077 0.00089
K1 -0.00027 0.00068 -0.00051
K2 0.00004 -0.00082 -0.00054
K3 0.00035 -0.00037 0.00031
K4 -0.00183 0.00005 -0.00011
Cs1 0.00128 -0.00001 0.00048
Cs2 0.00107 -0.00015 0.00041
Cs3 -0.00150 0.00187 0.00235
Au1 -0.00150 -0.00020 -0.00068
Au2 0.00053 0.00030 -0.00036
Hg1 -0.00160 0.00032 -0.00005
Hg2 0.00160 0.00013 0.00029
Hg3 -0.00072 0.00169 -0.00012
Hg4 -0.00010 -0.00117 -0.00057
Hg5 -0.15479 -0.02964 -0.03114
Hg6 0.00221 0.00240 0.00271
Hg7 0.00073 -0.00207 -0.00079
Hg8 -0.00044 -0.00076 0.00103
Hg9 -0.00163 0.00015 0.00181

Cl14 moved by -0.00059 0.01499 -0.00002
Cl1 -0.00278 0.00242 0.00071
Cl2 0.00055 -0.00090 0.00006
Cl3 -0.00039 0.00088 -0.00006
Cl4 0.00111 0.00114 0.00120
Cl5 0.00149 -0.00018 0.00057
Cl6 0.00018 0.00035 -0.00067
Cl7 -0.00150 -0.00066 -0.00263
Cl8 -0.00158 -0.00031 -0.00141
Cl9 -0.00039 -0.00066 -0.00136
Cl10 0.00054 0.00246 0.00297
Cl11 0.00073 0.00054 -0.00001
Cl12 0.00077 0.00599 0.00262
Cl13 0.00205 0.00638 -0.00037
Cl14 -0.01736 -0.03046 -0.00953
Cl15 0.00219 -0.00019 0.00062
Cl16 -0.00153 -0.00443 0.00021
Cl17 -0.00120 0.00117 -0.00094
Cl18 -0.00090 0.00027 -0.00139
Cl19 -0.00008 0.00025 -0.00006
Cl20 0.00039 -0.00038 0.00008
Cl21 -0.00043 -0.00015 0.00037
Cl22 0.00086 -0.00059 0.00131
Cl23 0.00109 0.00007 0.00044
Cl24 0.00055 -0.00029 -0.00033
Cl25 -0.00178 -0.00026 -0.00078
Cl26 -0.00197 0.00093 -0.00119
Cl27 -0.00165 0.00072 0.00105
K1 0.00009 0.00063 -0.00019
K2 0.00009 -0.00082 -0.00080
K3 0.00029 -0.00033 0.00013
K4 -0.00399 0.00641 -0.00136
Cs1 -0.00037 -0.00002 0.00096
Cs2 0.00056 -0.00037 -0.00037
Cs3 -0.00111 0.00289 0.00406
Au1 -0.00085 0.00028 -0.00047
Au2 0.00003 -0.00063 -0.00067
Hg1 0.00024 0.00029 -0.00080
Hg2 0.00059 0.00039 0.00003
Hg3 -0.00080 0.00170 -0.00048
Hg4 -0.00031 -0.00132 -0.00087
Hg5 0.02465 0.01150 0.00342
Hg6 0.00098 0.00147 0.00179
Hg7 -0.00037 -0.00239 0.00049
Hg8 -0.00041 -0.00068 0.00094
Hg9 0.00173 -0.00311 0.00273

Cl14 moved by 0.00059 -0.01499 0.00002
Cl1 0.00175 -0.00356 -0.00067
Cl2 0.00039 -0.00108 0.00034
Cl3 -0.00026 0.00045 0.00019
Cl4 0.00036 -0.00019 0.00150
Cl5 0.00151 -0.00011 0.00071
Cl6 0.00041 0.00158 -0.00094
Cl7 -0.00013 -0.00052 -0.00071
Cl8 -0.00162 -0.00043 -0.00185
Cl9 -0.00246 -0.00112 -0.00288
Cl10 0.00322 -0.00003 -0.00088
Cl11 0.00079 0.00023 -0.00034
Cl12 -0.00098 -0.00560 -0.00173
Cl13 0.00070 -0.00675 0.00153
Cl14 0.02387 0.03262 0.01070
Cl15 0.00220 -0.00019 0.00056
Cl16 -0.00187 0.00384 -0.00006
Cl17 -0.00144 0.00068 -0.00155
Cl18 -0.00121 -0.00046 -0.00152
Cl19 -0.00021 0.00065 -0.00031
Cl20 0.00035 -0.00058 0.00024
Cl21 -0.00030 -0.00010 -0.00005
Cl22 0.00078 -0.00063 0.00123
Cl23 0.00097 0.00021 0.00041
Cl24 -0.00042 0.00010 0.00104
Cl25 -0.00175 -0.00018 -0.00066
Cl26 -0.00154 0.00038 -0.00109
Cl27 -0.00168 0.00081 0.00087
K1 0.00008 0.00067 -0.00051
K2 0.00005 -0.00085 -0.00054
K3 0.00021 -0.00033 0.00004
K4 0.00162 -0.00788 0.00178
Cs1 -0.00037 -0.00065 0.00095
Cs2 0.00074 -0.00031 0.00003
Cs3 0.00059 -0.00310 -0.00388
Au1 -0.00115 0.00013 -0.00052
Au2 0.00006 -0.00046 -0.00067
Hg1 0.00021 0.00082 0.00098
Hg2 0.00012 -0.00017 -0.00032
Hg3 -0.00066 0.00168 -0.00032
Hg4 -0.00006 -0.00125 -0.00060
Hg5 -0.02360 -0.01074 -0.00405
Hg6 0.00047 0.00140 0.00262
Hg7 0.00080 0.00057 -0.00021
Hg8 -0.00012 -0.00093 0.00084
Hg9 -0.00039 0.00139 0.00030

Cl14 moved by -0.00189 -0.00307 0.01456
Cl1 -0.00034 -0.00052 -0.00112
Cl2 0.00013 -0.00119 0.00105
Cl3 -0.00037 0.00033 0.00000
Cl4 0.00036 0.00007 0.00103
Cl5 0.00160 -0.00012 0.00102
Cl6 0.00111 0.00130 0.00342
Cl7 0.00112 -0.00080 0.00084
Cl8 -0.00154 -0.00028 -0.00145
Cl9 -0.00053 -0.00045 -0.00195
Cl10 0.00039 0.00301 0.00262
Cl11 0.00064 0.00040 -0.00014
Cl12 0.00038 0.00100 -0.00031
Cl13 0.00090 -0.00259 -0.00002
Cl14 -0.00196 0.00011 -0.01858
Cl15 0.00238 -0.00015 0.00087
Cl16 -0.00106 0.00067 -0.00416
Cl17 -0.00119 0.00115 -0.00072
Cl18 -0.00091 -0.00016 -0.00155
Cl19 -0.00015 0.00069 0.00016
Cl20 0.00013 -0.00075 0.00029
Cl21 -0.00056 -0.00005 0.00065
Cl22 0.00093 -0.00059 0.00154
Cl23 0.00099 0.00016 0.00065
Cl24 -0.00136 -0.00067 0.00150
Cl25 -0.00178 -0.00014 -0.00015
Cl26 -0.00186 0.00060 -0.00156
Cl27 -0.00156 0.00080 0.00131
K1 0.00014 0.00082 -0.00088
K2 0.00009 -0.00090 -0.00109
K3 -0.00001 -0.00017 -0.00049
K4 -0.00018 -0.00328 0.00152
Cs1 -0.00053 -0.00066 0.00168
Cs2 0.00057 -0.00043 -0.00023
Cs3 -0.00114 0.00333 0.00519
Au1 -0.00081 0.00078 -0.00061
Au2 0.00026 -0.00005 -0.00055
Hg1 0.00013 -0.00007 -0.00039
Hg2 -0.00034 -0.00035 -0.00089
Hg3 -0.00080 0.00159 -0.00113
Hg4 -0.00041 -0.00133 -0.00141
Hg5 0.00551 -0.00070 0.00812
Hg6 0.00086 0.00139 0.00256
Hg7 0.00048 -0.00058 0.00132
Hg8 0.00016 -0.00091 -0.00003
Hg9 0.00010 -0.00029 0.00207

Cl14 moved by 0.00189 0.00307 -0.01456
Cl1 -0.00074 -0.00059 0.00116
Cl2 0.00081 -0.00079 -0.00065
Cl3 -0.00028 0.00100 0.00014
Cl4 0.00110 0.00088 0.00167
Cl5 0.00140 -0.00017 0.00026
Cl6 -0.00048 0.00065 -0.00491
Cl7 -0.00280 -0.00036 -0.00426
Cl8 -0.00166 -0.00045 -0.00182
Cl9 -0.00233 -0.00134 -0.00228
Cl10 0.00336 -0.00055 -0.00054
Cl11 0.00087 0.00037 -0.00021
Cl12 -0.00063 -0.00070 0.00114
Cl13 0.00190 0.00244 0.00113
Cl14 0.00857 0.00213 0.01979
Cl15 0.00201 -0.00023 0.00031
Cl16 -0.00235 -0.00122 0.00431
Cl17 -0.00145 0.00070 -0.00177
Cl18 -0.00120 -0.00004 -0.00137
Cl19 -0.00014 0.00021 -0.00052
Cl20 0.00061 -0.00022 0.00003
Cl21 -0.00017 -0.00019 -0.00034
Cl22 0.00071 -0.00063 0.00100
Cl23 0.00107 0.00012 0.00020
Cl24 0.00152 0.00049 -0.00080
Cl25 -0.00174 -0.00030 -0.00129
Cl26 -0.00165 0.00071 -0.00072
Cl27 -0.00177 0.00073 0.00062
K1 0.00003 0.00047 0.00018
K2 0.00005 -0.00077 -0.00026
K3 0.00051 -0.00048 0.00066
K4 -0.00197 0.00139 -0.00096
Cs1 -0.00022 -0.00003 0.00023
Cs2 0.00072 -0.00024 -0.00011
Cs3 0.00062 -0.00364 -0.00503
Au1 -0.00118 -0.00038 -0.00037
Au2 -0.00018 -0.00105 -0.00079
Hg1 0.00032 0.00117 0.00057
Hg2 0.00106 0.00058 0.00060
Hg3 -0.00066 0.00179 0.00032
Hg4 0.00003 -0.00124 -0.00006
Hg5 -0.00476 0.00166 -0.00885
Hg6 0.00059 0.00150 0.00184
Hg7 -0.00004 -0.00125 -0.00105
Hg8 -0.00069 -0.00070 0.00180
Hg9 0.00124 -0.00141 0.00097

Cl15 moved by 0.01500 0.00001 0.00002
Cl1 -0.00057 -0.00056 0.00019
Cl2 0.00450 -0.00931 -0.00081
Cl3 -0.00067 0.00056 0.00066
Cl4 0.00098 0.00052 0.00161
Cl5 0.00039 0.00057 -0.00023
Cl6 0.00070 0.00127 -0.00035
Cl7 -0.00040 -0.00022 -0.00104
Cl8 0.00060 -0.00084 0.00019
Cl9 -0.00151 -0.00089 -0.00174
Cl10 0.00187 0.00119 0.00078
Cl11 0.00066 -0.00005 -0.00100
Cl12 -0.00021 0.00019 0.00078
Cl13 0.00151 -0.00001 0.00077
Cl14 0.00295 0.00096 0.00061
Cl15 -0.12751 -0.00532 -0.06575
Cl16 -0.00182 -0.00029 0.00017
Cl17 -0.00792 0.00242 -0.00402
Cl18 -0.00116 -0.00006 -0.00127
Cl19 -0.00135 0.00687 0.00333
Cl20 0.00075 -0.00028 0.00007
Cl21 0.00698 0.00134 -0.00532
Cl22 -0.00038 -0.00046 0.00027
Cl23 0.00090 -0.00052 -0.00071
Cl24 0.00001 -0.00017 0.00038
Cl25 0.00385 0.00103 0.00112
Cl26 -0.00176 0.00068 -0.00095
Cl27 -0.00041 0.00030 0.00114
K1 -0.00079 0.00040 -0.00005
K2 0.00396 -0.00294 -0.00155
K3 0.00120 -0.00189 -0.00006
K4 -0.00108 -0.00100 0.00000
Cs1 -0.00039 -0.00031 0.00080
Cs2 0.00181 0.00011 -0.00110
Cs3 -0.00060 -0.00011 -0.00028
Au1 -0.00140 -0.00009 -0.00028
Au2 0.00019 -0.00047 -0.00058
Hg1 -0.00159 -0.00005 0.00026
Hg2 0.00196 -0.00105 -0.00060
Hg3 -0.00114 0.00209 0.00067
Hg4 0.11636 0.00496 0.07019
Hg5 0.00090 0.00055 -0.00065
Hg6 0.00197 0.00185 0.00195
Hg7 0.00020 -0.00101 -0.00020
Hg8 -0.00314 0.00094 0.00153
Hg9 0.00062 -0.00092 0.00105

Cl15 moved by -0.01500 -0.00001 -0.00002
Cl1 -0.00048 -0.00061 -0.00017
Cl2 -0.00356 0.00725 0.00123
Cl3 0.00002 0.00077 -0.00053
Cl4 0.00048 0.00042 0.00108
Cl5 0.00262 -0.00086 0.00151
Cl6 -0.00012 0.00066 -0.00122
Cl7 -0.00124 -0.00096 -0.00231
Cl8 -0.00382 0.00013 -0.00348
Cl9 -0.00133 -0.00090 -0.00249
Cl10 0.00192 0.00123 0.00128
Cl11 0.00087 0.00083 0.00067
Cl12 -0.00004 0.00017 0.00008
Cl13 0.00128 -0.00011 0.00035
Cl14 0.00270 0.00096 0.00020
Cl15 0.12623 0.00405 0.06225
Cl16 -0.00171 -0.00030 -0.00005
Cl17 0.00538 -0.00055 0.00169
Cl18 -0.00093 -0.00014 -0.00165
Cl19 0.00105 -0.00597 -0.00370
Cl20 -0.00002 -0.00068 0.00025
Cl21 -0.00763 -0.00154 0.00556
Cl22 0.00201 -0.00077 0.00227
Cl23 0.00115 0.00080 0.00155
Cl24 0.00014 -0.00001 0.00031
Cl25 -0.00754 -0.00154 -0.00261
Cl26 -0.00175 0.00063 -0.00133
Cl27 -0.00293 0.00123 0.00079
K1 0.00096 0.00090 -0.00065
K2 -0.00424 0.00147 0.00028
K3 -0.00071 0.00127 0.00023
K4 -0.00104 -0.00091 0.00054
Cs1 -0.00035 -0.00036 0.00111
Cs2 -0.00052 -0.00078 0.00073
Cs3 0.00007 -0.00004 0.00062
Au1 -0.00059 0.00050 -0.00071
Au2 -0.00011 -0.00063 -0.00076
Hg1 0.00206 0.00116 -0.00006
Hg2 -0.00126 0.00127 0.00032
Hg3 -0.00029 0.00129 -0.00149
Hg4 -0.11066 -0.00684 -0.06708
Hg5 0.00086 0.00063 0.00021
Hg6 -0.00055 0.00102 0.00246
Hg7 0.00023 -0.00080 0.00048
Hg8 0.00267 -0.00257 0.00026
Hg9 0.00073 -0.00079 0.00199

Cl15 moved by -0.00059 0.01499 -0.00002
Cl1 -0.00059 -0.00059 0.00019
Cl2 -0.00254 0.00336 -0.00028
Cl3 -0.00034 0.00053 -0.00003
Cl4 0.00077 0.00044 0.00140
Cl5 0.00121 0.00091 -0.00017
Cl6 0.00037 0.00090 -0.00067
Cl7 -0.00061 -0.00022 -0.00163
Cl8 -0.00203 -0.00024 -0.00217
Cl9 -0.00139 -0.00082 -0.00182
Cl10 0.00185 0.00109 0.00095
Cl11 0.00054 0.00035 0.00004
Cl12 -0.00011 0.00022 0.00039
Cl13 0.00141 -0.00004 0.00064
Cl14 0.00286 0.00096 0.00044
Cl15 0.00302 -0.02199 -0.00687
Cl16 -0.00177 -0.00033 0.00008
Cl17 -0.00281 -0.00246 -0.00230
Cl18 -0.00103 0.00001 -0.00123
Cl19 0.00012 0.00527 0.00280
Cl20 0.00040 -0.00024 0.00016
Cl21 0.00096 -0.00063 -0.00092
Cl22 0.00163 0.00194 0.00073
Cl23 0.00009 0.00042 0.00115
Cl24 0.00009 -0.00004 0.00029
Cl25 -0.00059 -0.00011 -0.00023
Cl26 -0.00175 0.00066 -0.00116
Cl27 -0.00185 0.00115 0.00088
K1 0.00007 0.00065 -0.00003
K2 -0.00366 0.00104 0.00036
K3 0.00051 0.00637 0.00255
K4 -0.00105 -0.00097 0.00026
Cs1 -0.00036 -0.00039 0.00075
Cs2 0.00070 0.00018 -0.00002
Cs3 -0.00045 -0.00004 0.00001
Au1 -0.00111 0.00012 -0.00044
Au2 0.00008 -0.00058 -0.00060
Hg1 0.00019 0.00082 0.00037
Hg2 0.00081 -0.00186 0.00089
Hg3 -0.00159 0.00007 -0.00044
Hg4 0.00481 0.00378 0.00262
Hg5 0.00088 0.00059 -0.00032
Hg6 0.00103 0.00144 0.00151
Hg7 0.00017 -0.00086 0.00010
Hg8 0.00042 0.00008 0.00044
Hg9 0.00065 -0.00095 0.00131

Cl15 moved by 0.00059 -0.01499 0.00002
Cl1 -0.00046 -0.00058 -0.00017
Cl2 0.00352 -0.00534 0.00071
Cl3 -0.00030 0.00080 0.00016
Cl4 0.00069 0.00050 0.00129
Cl5 0.00180 -0.00122 0.00147
Cl6 0.00020 0.00103 -0.00090
Cl7 -0.00103 -0.00096 -0.00171
Cl8 -0.00118 -0.00049 -0.00110
Cl9 -0.00145 -0.00097 -0.00241
Cl10 0.00194 0.00133 0.00112
Cl11 0.00098 0.00042 -0.00039
Cl12 -0.00014 0.00014 0.00047
Cl13 0.00138 -0.00009 0.00049
Cl14 0.00279 0.00096 0.00037
Cl15 0.00216 0.02220 0.00871
Cl16 -0.00176 -0.00026 0.00005
Cl17 0.00029 0.00428 -0.00012
Cl18 -0.00107 -0.00021 -0.00169
Cl19 -0.00038 -0.00440 -0.00316
Cl20 0.00034 -0.00073 0.00016
Cl21 -0.00173 0.00037 0.00127
Cl22 0.00004 -0.00308 0.00178
Cl23 0.00198 -0.00015 -0.00031
Cl24 0.00007 -0.00014 0.00040
Cl25 -0.00296 -0.00034 -0.00122
Cl26 -0.00176 0.00065 -0.00112
Cl27 -0.00148 0.00037 0.00105
K1 0.00010 0.00064 -0.00067
K2 0.00372 -0.00273 -0.00170
K3 -0.00006 -0.00747 -0.00261
K4 -0.00107 -0.00094 0.00028
Cs1 -0.00038 -0.00028 0.00116
Cs2 0.00059 -0.00085 -0.00033
Cs3 -0.00009 -0.00010 0.00033
Au1 -0.00088 0.00029 -0.00054
Au2 0.00000 -0.00052 -0.00074
Hg1 0.00027 0.00029 -0.00021
Hg2 -0.00012 0.00209 -0.00119
Hg3 0.00013 0.00331 -0.00038
Hg4 -0.00598 -0.00644 -0.00461
Hg5 0.00088 0.00059 -0.00013
Hg6 0.00041 0.00144 0.00291
Hg7 0.00026 -0.00096 0.00019
Hg8 -0.00094 -0.00170 0.00133
Hg9 0.00071 -0.00076 0.00173

Cl15 moved by -0.00189 -0.00307 0.01456
Cl1 -0.00074 -0.00056 0.00065
Cl2 0.00264 -0.00411 -0.00172
Cl3 -0.00055 0.00036 0.00117
Cl4 0.00075 0.00050 0.00168
Cl5 0.00101 -0.00048 0.00030
Cl6 0.00045 0.00113 -0.00056
Cl7 -0.00044 -0.00031 -0.00134
Cl8 -0.00060 -0.00086 -0.00070
Cl9 -0.00133 -0.00079 -0.00164
Cl10 0.00184 0.00125 0.00130
Cl11 0.00061 0.00081 0.00045
Cl12 -0.00027 0.00014 0.00111
Cl13 0.00149 -0.00002 0.00091
Cl14 0.00292 0.00099 0.00067
Cl15 -0.04344 -0.00528 -0.03789
Cl16 -0.00166 -0.00021 0.00042
Cl17 -0.00170 0.00218 -0.00578
Cl18 -0.00094 -0.00010 -0.00111
Cl19 0.00019 0.00552 0.00155
Cl20 0.00044 -0.00046 0.00014
Cl21 -0.00137 -0.00053 -0.00045
Cl22 -0.00018 -0.00195 0.00061
Cl23 -0.00063 0.00101 0.00092
Cl24 -0.00013 -0.00020 0.00058
Cl25 -0.00101 0.00006 -0.00100
Cl26 -0.00167 0.00070 -0.00053
Cl27 -0.00142 0.00059 0.00062
K1 0.00017 0.00084 -0.00017
K2 -0.00224 0.00051 0.00091
K3 0.00034 -0.00010 0.00111
K4 -0.00117 -0.00094 -0.00033
Cs1 -0.00036 -0.00041 0.00038
Cs2 0.00066 -0.00004 -0.00103
Cs3 -0.00042 -0.00013 -0.00031
Au1 -0.00112 0.00008 -0.00037
Au2 0.00029 -0.00012 -0.00079
Hg1 -0.00002 0.00032 -0.00052
Hg2 0.00043 -0.00055 -0.00030
Hg3 -0.00053 0.00240 0.00167
Hg4 0.04708 0.00036 0.03718
Hg5 0.00081 0.00040 -0.00095
Hg6 0.00088 0.00104 0.00109
Hg7 0.00028 -0.00096 -0.00082
Hg8 0.00006 -0.00126 0.00220
Hg9 0.00058 -0.00083 0.00069

Cl15 moved by 0.00189 0.00307 -0.01456
Cl1 -0.00031 -0.00061 -0.00063
Cl2 -0.00173 0.00217 0.00212
Cl3 -0.00010 0.00097 -0.00103
Cl4 0.00071 0.00044 0.00101
Cl5 0.00200 0.00018 0.00098
Cl6 0.00012 0.00080 -0.00101
Cl7 -0.00119 -0.00086 -0.00201
Cl8 -0.00262 0.00014 -0.00258
Cl9 -0.00151 -0.00099 -0.00260
Cl10 0.00195 0.00117 0.00077
Cl11 0.00090 -0.00004 -0.00078
Cl12 0.00002 0.00022 -0.00025
Cl13 0.00130 -0.00011 0.00022
Cl14 0.00273 0.00093 0.00014
Cl15 0.04671 0.00457 0.03926
Cl16 -0.00187 -0.00038 -0.00030
Cl17 -0.00076 -0.00032 0.00332
Cl18 -0.00116 -0.00010 -0.00181
Cl19 -0.00047 -0.00465 -0.00193
Cl20 0.00029 -0.00051 0.00018
Cl21 0.00063 0.00028 0.00081
Cl22 0.00184 0.00075 0.00194
Cl23 0.00272 -0.00075 -0.00009
Cl24 0.00028 0.00002 0.00010
Cl25 -0.00251 -0.00051 -0.00043
Cl26 -0.00184 0.00061 -0.00175
Cl27 -0.00191 0.00093 0.00130
K1 0.00001 0.00046 -0.00053
K2 0.00241 -0.00218 -0.00230
K3 0.00016 -0.00052 -0.00094
K4 -0.00096 -0.00097 0.00087
Cs1 -0.00038 -0.00026 0.00154
Cs2 0.00066 -0.00061 0.00061
Cs3 -0.00012 -0.00002 0.00065
Au1 -0.00087 0.00034 -0.00062
Au2 -0.00022 -0.00098 -0.00056
Hg1 0.00048 0.00079 0.00070
Hg2 0.00027 0.00078 0.00003
Hg3 -0.00093 0.00097 -0.00250
Hg4 -0.04653 -0.00269 -0.03875
Hg5 0.00095 0.00078 0.00050
Hg6 0.00055 0.00183 0.00333
Hg7 0.00015 -0.00086 0.00112
Hg8 -0.00059 -0.00035 -0.00045
Hg9 0.00077 -0.00088 0.00234

Cl16 moved by 0.01500 0.00001 0.00002
Cl1 -0.00187 0.00565 0.00204
Cl2 0.00035 -0.00108 0.00059
Cl3 -0.00049 0.00045 -0.00008
Cl4 0.00102 0.00072 0.00188
Cl5 0.00134 -0.00021 0.00082
Cl6 0.00249 0.00133 -0.00387
Cl7 -0.00053 -0.00055 -0.00151
Cl8 -0.00143 -0.00030 -0.00164
Cl9 -0.00122 -0.00195 -0.00343
Cl10 0.00657 0.00355 0.00435
Cl11 0.00064 0.00045 0.00001
Cl12 0.00476 -0.00957 -0.00301
Cl13 0.00295 -0.00033 0.00092
Cl14 -0.00284 0.00087 0.00029
Cl15 0.00214 -0.00020 0.00069
Cl16 -0.16580 -0.02705 -0.03422
Cl17 -0.00118 0.00093 -0.00107
Cl18 -0.00206 -0.00050 -0.00224
Cl19 -0.00011 0.00051 -0.00021
Cl20 0.00092 -0.00007 0.00047
Cl21 -0.00043 -0.00002 0.00055
Cl22 0.00084 -0.00050 0.00142
Cl23 0.00190 0.00009 0.00137
Cl24 -0.00138 -0.00037 0.00512
Cl25 -0.00165 -0.00023 -0.00090
Cl26 -0.00370 0.00388 -0.00259
Cl27 -0.00154 0.00079 0.00111
K1 0.00000 0.00073 -0.00062
K2 0.00004 -0.00081 -0.00080
K3 0.00053 -0.00033 0.00016
K4 -0.00307 -0.00152 0.00076
Cs1 0.00231 -0.00612 0.00277
Cs2 0.00158 -0.00198 -0.00211
Cs3 -0.00061 -0.00028 -0.00038
Au1 -0.00143 -0.00063 -0.00071
Au2 0.00069 -0.00018 -0.00021
Hg1 -0.00183 0.00007 -0.00002
Hg2 0.00043 0.00007 -0.00026
Hg3 -0.00086 0.00164 -0.00063
Hg4 -0.00024 -0.00129 -0.00100
Hg5 0.15892 0.03528 0.03073
Hg6 0.00199 0.00157 0.00236
Hg7 0.00307 -0.00223 0.00024
Hg8 -0.00127 -0.00080 0.00045
Hg9 0.00008 0.00050 0.00241

Cl16 moved by -0.01500 -0.00001 -0.00002
Cl1 0.00082 -0.00682 -0.00201
Cl2 0.00058 -0.00090 -0.00019
Cl3 -0.00016 0.00088 0.00022
Cl4 0.00045 0.00023 0.00082
Cl5 0.00167 -0.00008 0.00046
Cl6 -0.00192 0.00059 0.00233
Cl7 -0.00110 -0.00062 -0.00183
Cl8 -0.00174 -0.00043 -0.00160
Cl9 -0.00163 0.00014 -0.00083
Cl10 -0.00262 -0.00104 -0.00216
Cl11 0.00087 0.00032 -0.00036
Cl12 -0.00505 0.01003 0.00389
Cl13 -0.00014 0.00020 0.00021
Cl14 0.00824 0.00096 0.00042
Cl15 0.00226 -0.00018 0.00049
Cl16 0.17272 0.02938 0.03695
Cl17 -0.00145 0.00092 -0.00142
Cl18 -0.00004 0.00030 -0.00068
Cl19 -0.00018 0.00039 -0.00016
Cl20 -0.00018 -0.00089 -0.00014
Cl21 -0.00031 -0.00022 -0.00023
Cl22 0.00080 -0.00072 0.00112
Cl23 0.00015 0.00019 -0.00052
Cl24 0.00155 0.00019 -0.00444
Cl25 -0.00187 -0.00021 -0.00054
Cl26 0.00014 -0.00259 0.00031
Cl27 -0.00178 0.00073 0.00082
K1 0.00017 0.00056 -0.00008
K2 0.00009 -0.00086 -0.00056
K3 -0.00002 -0.00032 0.00001
K4 0.00091 -0.00042 -0.00020
Cs1 -0.00299 0.00529 -0.00082
Cs2 -0.00025 0.00128 0.00173
Cs3 0.00006 0.00014 0.00072
Au1 -0.00056 0.00104 -0.00028
Au2 -0.00060 -0.00092 -0.00113
Hg1 0.00224 0.00103 0.00018
Hg2 0.00028 0.00015 -0.00003
Hg3 -0.00059 0.00173 -0.00018
Hg4 -0.00013 -0.00127 -0.00047
Hg5 -0.16748 -0.03687 -0.03384
Hg6 -0.00052 0.00131 0.00205
Hg7 -0.00263 0.00043 0.00003
Hg8 0.00074 -0.00080 0.00132
Hg9 0.00124 -0.00223 0.00063

Cl16 moved by -0.00059 0.01499 -0.00002
Cl1 -0.00013 0.00567 0.00205
Cl2 0.00052 -0.00092 0.00013
Cl3 -0.00030 0.00074 -0.00005
Cl4 0.00090 0.00086 0.00143
Cl5 0.00147 -0.00019 0.00059
Cl6 0.00079 0.00075 -0.00153
Cl7 -0.00074 -0.00064 -0.00161
Cl8 -0.00162 -0.00029 -0.00140
Cl9 -0.00197 -0.00034 -0.00133
Cl10 0.00275 0.00135 0.00163
Cl11 0.00078 0.00048 0.00001
Cl12 -0.00360 0.00387 0.00155
Cl13 0.00098 0.00041 0.00057
Cl14 0.00180 -0.00321 0.00034
Cl15 0.00221 -0.00022 0.00067
Cl16 -0.02361 -0.03959 -0.00995
Cl17 -0.00128 0.00094 -0.00120
Cl18 -0.00085 0.00034 -0.00153
Cl19 -0.00022 0.00044 0.00001
Cl20 0.00024 -0.00022 -0.00012
Cl21 -0.00032 -0.00029 0.00030
Cl22 0.00095 -0.00034 0.00158
Cl23 0.00079 0.00003 0.00015
Cl24 -0.00018 -0.00088 0.00088
Cl25 -0.00176 -0.00027 -0.00080
Cl26 0.00027 0.00966 -0.00254
Cl27 -0.00166 0.00077 0.00099
K1 0.00012 0.00065 -0.00032
K2 0.00008 -0.00080 -0.00078
K3 0.00029 -0.00036 0.00023
K4 -0.00128 -0.00090 0.00042
Cs1 -0.00748 0.01144 -0.00227
Cs2 0.00015 0.00264 0.00421
Cs3 -0.00040 -0.00008 -0.00004
Au1 -0.00098 0.00013 -0.00049
Au2 0.00027 -0.00039 -0.00067
Hg1 0.00049 0.00076 -0.00052
Hg2 0.00022 0.00023 -0.00013
Hg3 -0.00088 0.00166 -0.00053
Hg4 -0.00024 -0.00129 -0.00082
Hg5 0.03148 0.01240 0.00504
Hg6 0.00087 0.00116 0.00158
Hg7 0.00108 -0.00318 0.00117
Hg8 -0.00021 -0.00058 0.00107
Hg9 0.00021 -0.00242 0.00204

Cl16 moved by 0.00059 -0.01499 0.00002
Cl1 -0.00096 -0.00688 -0.00205
Cl2 0.00041 -0.00106 0.00027
Cl3 -0.00035 0.00059 0.00018
Cl4 0.00056 0.00008 0.00126
Cl5 0.00153 -0.00010 0.00069
Cl6 -0.00020 0.00118 -0.00006
Cl7 -0.00090 -0.00054 -0.00173
Cl8 -0.00157 -0.00045 -0.00185
Cl9 -0.00086 -0.00144 -0.00291
Cl10 0.00106 0.00107 0.00045
Cl11 0.00074 0.00029 -0.00036
Cl12 0.00329 -0.00352 -0.00068
Cl13 0.00182 -0.00054 0.00056
Cl14 0.00372 0.00515 0.00044
Cl15 0.00219 -0.00016 0.00052
Cl16 0.01921 0.03866 0.00969
Cl17 -0.00136 0.00091 -0.00128
Cl18 -0.00125 -0.00054 -0.00139
Cl19 -0.00007 0.00046 -0.00037
Cl20 0.00051 -0.00074 0.00045
Cl21 -0.00041 0.00004 0.00002
Cl22 0.00069 -0.00088 0.00096
Cl23 0.00127 0.00024 0.00070
Cl24 0.00033 0.00069 -0.00014
Cl25 -0.00177 -0.00018 -0.00064
Cl26 -0.00367 -0.00802 0.00022
Cl27 -0.00166 0.00076 0.00094
K1 0.00005 0.00064 -0.00037
K2 0.00006 -0.00087 -0.00058
K3 0.00022 -0.00030 -0.00006
K4 -0.00086 -0.00101 0.00012
Cs1 0.00713 -0.01260 0.00434
Cs2 0.00114 -0.00326 -0.00440
Cs3 -0.00014 -0.00006 0.00038
Au1 -0.00102 0.00027 -0.00050
Au2 -0.00019 -0.00070 -0.00068
Hg1 -0.00005 0.00035 0.00068
Hg2 0.00048 -0.00001 -0.00016
Hg3 -0.00058 0.00172 -0.00029
Hg4 -0.00013 -0.00127 -0.00065
Hg5 -0.02913 -0.01077 -0.00536
Hg6 0.00057 0.00171 0.00283
Hg7 -0.00065 0.00138 -0.00090
Hg8 -0.00032 -0.00103 0.00071
Hg9 0.00113 0.00071 0.00099

Cl16 moved by -0.00189 -0.00307 0.01456
Cl1 -0.00008 0.00024 -0.00082
Cl2 0.00015 -0.00116 0.00099
Cl3 -0.00061 0.00031 0.00017
Cl4 0.00096 0.00038 0.00120
Cl5 0.00144 -0.00009 0.00127
Cl6 -0.00107 0.00045 0.00032
Cl7 -0.00088 -0.00054 -0.00151
Cl8 -0.00173 -0.00035 -0.00160
Cl9 -0.00215 0.00004 -0.00141
Cl10 0.00255 0.00151 0.00099
Cl11 0.00084 0.00044 0.00000
Cl12 -0.00011 0.00063 -0.00089
Cl13 0.00147 -0.00017 0.00010
Cl14 0.00342 0.00192 -0.00383
Cl15 0.00231 -0.00016 0.00094
Cl16 -0.00961 0.00037 -0.01842
Cl17 -0.00122 0.00093 -0.00097
Cl18 -0.00130 -0.00033 -0.00182
Cl19 -0.00038 0.00055 0.00033
Cl20 0.00031 -0.00078 0.00018
Cl21 -0.00036 0.00005 0.00055
Cl22 0.00101 -0.00033 0.00187
Cl23 0.00216 0.00009 0.00142
Cl24 0.00131 0.00045 0.00622
Cl25 -0.00168 -0.00018 -0.00031
Cl26 -0.00292 -0.00306 -0.00185
Cl27 -0.00149 0.00081 0.00127
K1 -0.00025 0.00085 -0.00098
K2 0.00003 -0.00090 -0.00108
K3 0.00029 -0.00017 -0.00046
K4 -0.00086 -0.00095 0.00076
Cs1 0.00236 -0.00470 0.00232
Cs2 0.00021 0.00351 0.00543
Cs3 -0.00041 -0.00021 0.00016
Au1 -0.00084 0.00076 -0.00041
Au2 0.00030 0.00002 -0.00068
Hg1 0.00037 0.00036 0.00044
Hg2 0.00086 -0.00006 -0.00102
Hg3 -0.00098 0.00168 -0.00115
Hg4 -0.00025 -0.00140 -0.00148
Hg5 0.00634 0.00017 0.00832
Hg6 0.00073 0.00104 0.00184
Hg7 -0.00025 -0.00033 0.00095
Hg8 -0.00073 -0.00103 0.00002
Hg9 0.00079 -0.00066 0.00264

Cl16 moved by 0.00189 0.00307 -0.01456
Cl1 -0.00097 -0.00134 0.00088
Cl2 0.00078 -0.00082 -0.00058
Cl3 -0.00004 0.00103 -0.00004
Cl4 0.00050 0.00057 0.00149
Cl5 0.00157 -0.00020 0.00000
Cl6 0.00163 0.00147 -0.00190
Cl7 -0.00075 -0.00063 -0.00182
Cl8 -0.00147 -0.00039 -0.00166
Cl9 -0.00067 -0.00184 -0.00284
Cl10 0.00125 0.00092 0.00108
Cl11 0.00068 0.00033 -0.00035
Cl12 -0.00011 -0.00033 0.00173
Cl13 0.00133 0.00004 0.00103
Cl14 0.00212 -0.00003 0.00463
Cl15 0.00208 -0.00022 0.00025
Cl16 0.00516 -0.00134 0.01826
Cl17 -0.00141 0.00092 -0.00152
Cl18 -0.00080 0.00013 -0.00111
Cl19 0.00009 0.00035 -0.00069
Cl20 0.00043 -0.00018 0.00014
Cl21 -0.00037 -0.00030 -0.00023
Cl22 0.00064 -0.00089 0.00067
Cl23 -0.00008 0.00018 -0.00054
Cl24 -0.00124 -0.00067 -0.00565
Cl25 -0.00184 -0.00026 -0.00113
Cl26 -0.00058 0.00440 -0.00041
Cl27 -0.00183 0.00072 0.00066
K1 0.00043 0.00044 0.00029
K2 0.00010 -0.00077 -0.00027
K3 0.00022 -0.00048 0.00063
K4 -0.00127 -0.00095 -0.00022
Cs1 -0.00307 0.00402 -0.00044
Cs2 0.00109 -0.00400 -0.00559
Cs3 -0.00013 0.00007 0.00017
Au1 -0.00115 -0.00035 -0.00057
Au2 -0.00021 -0.00111 -0.00069
Hg1 0.00007 0.00074 -0.00026
Hg2 -0.00016 0.00028 0.00073
Hg3 -0.00049 0.00170 0.00033
Hg4 -0.00012 -0.00117 0.00000
Hg5 -0.00355 0.00124 -0.00849
Hg6 0.00071 0.00184 0.00256
Hg7 0.00069 -0.00150 -0.00068
Hg8 0.00019 -0.00057 0.00176
Hg9 0.00056 -0.00105 0.00040

Cl17 moved by 0.01500 0.00001 0.00002
Cl1 -0.00067 -0.00038 0.00053
Cl2 -0.00109 0.00728 0.00302
Cl3 0.00190 0.00138 -0.00201
Cl4 0.00285 0.00015 0.00405
Cl5 0.00306 -0.00071 0.00096
Cl6 0.00032 0.00102 -0.00077
Cl7 -0.00216 -0.00112 -0.00275
Cl8 -0.00174 -0.00046 -0.00185
Cl9 -0.00112 -0.00064 -0.00221
Cl10 0.00193 0.00128 0.00143
Cl11 0.00742 0.00383 0.00378
Cl12 -0.00039 0.00011 0.00118
Cl13 0.00134 -0.00005 0.00077
Cl14 0.00281 0.00108 0.00056
Cl15 -0.00451 -0.00201 -0.00124
Cl16 -0.00163 -0.00025 0.00019
Cl17 -0.11790 0.00374 -0.06251
Cl18 -0.00088 -0.00006 -0.00118
Cl19 0.00533 -0.01119 -0.00438
Cl20 0.00021 -0.00065 0.00027
Cl21 -0.00397 -0.00089 0.00411
Cl22 0.00128 -0.00034 0.00194
Cl23 0.00108 0.00022 0.00087
Cl24 0.00052 0.00022 0.00049
Cl25 -0.00169 -0.00149 -0.00317
Cl26 -0.00160 0.00065 -0.00123
Cl27 -0.00313 0.00165 -0.00002
K1 0.00176 -0.00135 0.00005
K2 0.00153 -0.00031 -0.00116
K3 -0.00030 -0.00047 -0.00026
K4 -0.00077 -0.00088 0.00028
Cs1 -0.00037 -0.00038 0.00070
Cs2 0.00054 -0.00031 -0.00070
Cs3 0.00035 -0.00165 -0.00086
Au1 -0.00087 0.00027 -0.00045
Au2 -0.00034 -0.00133 -0.00101
Hg1 0.00084 0.00058 -0.00064
Hg2 -0.00040 0.00220 0.00139
Hg3 0.00131 0.00101 -0.00086
Hg4 0.10891 0.00242 0.05956
Hg5 0.00077 0.00052 -0.00046
Hg6 -0.00183 0.00027 0.00224
Hg7 -0.00116 -0.00118 -0.00051
Hg8 0.00183 -0.00089 0.00089
Hg9 0.00065 -0.00090 0.00101

Cl17 moved by -0.01500 -0.00001 -0.00002
Cl1 -0.00039 -0.00078 -0.00050
Cl2 0.00205 -0.00927 -0.00262
Cl3 -0.00258 -0.00008 0.00218
Cl4 -0.00140 0.00078 -0.00133
Cl5 -0.00004 0.00042 0.00032
Cl6 0.00025 0.00091 -0.00080
Cl7 0.00053 -0.00005 -0.00059
Cl8 -0.00146 -0.00027 -0.00142
Cl9 -0.00170 -0.00112 -0.00201
Cl10 0.00186 0.00114 0.00064
Cl11 -0.00568 -0.00294 -0.00399
Cl12 0.00014 0.00025 -0.00031
Cl13 0.00145 -0.00008 0.00035
Cl14 0.00284 0.00084 0.00024
Cl15 0.00880 0.00163 0.00224
Cl16 -0.00190 -0.00034 -0.00006
Cl17 0.12087 -0.00201 0.06454
Cl18 -0.00122 -0.00014 -0.00173
Cl19 -0.00565 0.01220 0.00403
Cl20 0.00053 -0.00032 0.00005
Cl21 0.00323 0.00064 -0.00376
Cl22 0.00037 -0.00088 0.00060
Cl23 0.00098 0.00006 -0.00001
Cl24 -0.00036 -0.00040 0.00020
Cl25 -0.00185 0.00103 0.00169
Cl26 -0.00190 0.00066 -0.00104
Cl27 -0.00021 -0.00013 0.00195
K1 -0.00154 0.00254 -0.00073
K2 -0.00122 -0.00128 -0.00032
K3 0.00080 -0.00017 0.00042
K4 -0.00136 -0.00103 0.00027
Cs1 -0.00037 -0.00030 0.00121
Cs2 0.00075 -0.00036 0.00035
Cs3 -0.00087 0.00146 0.00116
Au1 -0.00112 0.00014 -0.00053
Au2 0.00042 0.00023 -0.00034
Hg1 -0.00038 0.00053 0.00081
Hg2 0.00108 -0.00199 -0.00167
Hg3 -0.00277 0.00238 0.00004
Hg4 -0.11520 -0.00495 -0.06538
Hg5 0.00100 0.00065 0.00001
Hg6 0.00324 0.00258 0.00215
Hg7 0.00159 -0.00063 0.00080
Hg8 -0.00233 -0.00073 0.00087
Hg9 0.00071 -0.00081 0.00202

Cl17 moved by -0.00059 0.01499 -0.00002
Cl1 -0.00041 -0.00077 0.00016
Cl2 0.00254 0.00595 0.00379
Cl3 0.00011 0.00061 -0.00027
Cl4 -0.00005 0.00045 0.00038
Cl5 0.00102 0.00035 0.00034
Cl6 0.00027 0.00092 -0.00065
Cl7 -0.00020 0.00050 -0.00180
Cl8 -0.00147 -0.00035 -0.00165
Cl9 -0.00144 -0.00075 -0.00187
Cl10 0.00186 0.00117 0.00090
Cl11 0.00167 0.00034 0.00015
Cl12 -0.00002 0.00023 0.00027
Cl13 0.00143 -0.00010 0.00071
Cl14 0.00289 0.00120 0.00069
Cl15 0.00389 -0.00345 0.00142
Cl16 -0.00176 -0.00028 0.00007
Cl17 0.00593 -0.02957 -0.00512
Cl18 -0.00106 -0.00007 -0.00141
Cl19 -0.00442 0.00682 0.00152
Cl20 0.00040 -0.00037 0.00017
Cl21 0.00026 -0.00067 -0.00257
Cl22 0.00098 -0.00013 0.00139
Cl23 0.00103 -0.00002 0.00063
Cl24 0.00004 0.00015 0.00017
Cl25 -0.00247 0.00036 0.00069
Cl26 -0.00178 0.00060 -0.00120
Cl27 -0.00157 0.00326 0.00016
K1 -0.00364 0.00793 -0.00079
K2 0.00126 0.00060 -0.00189
K3 0.00007 -0.00041 -0.00010
K4 -0.00106 -0.00098 0.00046
Cs1 -0.00035 -0.00033 0.00083
Cs2 0.00073 -0.00031 -0.00016
Cs3 -0.00040 0.00594 0.00641
Au1 -0.00106 0.00019 -0.00049
Au2 0.00008 -0.00069 -0.00067
Hg1 -0.00002 0.00056 0.00035
Hg2 -0.00030 -0.00229 0.00023
Hg3 0.00003 -0.00041 0.00064
Hg4 -0.00578 0.00315 -0.00447
Hg5 0.00069 0.00047 -0.00030
Hg6 0.00138 0.00169 0.00171
Hg7 0.00041 -0.00063 0.00034
Hg8 -0.00031 0.00001 -0.00050
Hg9 0.00063 -0.00086 0.00135

Cl17 moved by 0.00059 -0.01499 0.00002
Cl1 -0.00064 -0.00039 -0.00013
Cl2 -0.00169 -0.00799 -0.00348
Cl3 -0.00075 0.00073 0.00040
Cl4 0.00152 0.00049 0.00233
Cl5 0.00199 -0.00064 0.00094
Cl6 0.00030 0.00102 -0.00091
Cl7 -0.00144 -0.00170 -0.00154
Cl8 -0.00173 -0.00039 -0.00161
Cl9 -0.00139 -0.00104 -0.00236
Cl10 0.00193 0.00125 0.00117
Cl11 -0.00015 0.00042 -0.00048
Cl12 -0.00023 0.00013 0.00061
Cl13 0.00136 -0.00003 0.00042
Cl14 0.00277 0.00072 0.00012
Cl15 0.00039 0.00303 -0.00030
Cl16 -0.00177 -0.00031 0.00006
Cl17 -0.00944 0.03177 0.00199
Cl18 -0.00104 -0.00012 -0.00150
Cl19 0.00406 -0.00592 -0.00190
Cl20 0.00034 -0.00060 0.00014
Cl21 -0.00101 0.00040 0.00295
Cl22 0.00066 -0.00110 0.00114
Cl23 0.00103 0.00030 0.00022
Cl24 0.00012 -0.00033 0.00052
Cl25 -0.00105 -0.00081 -0.00215
Cl26 -0.00172 0.00071 -0.00107
Cl27 -0.00174 -0.00166 0.00173
K1 0.00410 -0.00706 0.00016
K2 -0.00110 -0.00228 0.00053
K3 0.00044 -0.00025 0.00027
K4 -0.00106 -0.00093 0.00008
Cs1 -0.00039 -0.00034 0.00108
Cs2 0.00057 -0.00037 -0.00020
Cs3 -0.00013 -0.00592 -0.00581
Au1 -0.00093 0.00022 -0.00049
Au2 0.00000 -0.00041 -0.00068
Hg1 0.00048 0.00055 -0.00018
Hg2 0.00100 0.00252 -0.00051
Hg3 -0.00148 0.00380 -0.00144
Hg4 0.00619 -0.00571 0.00346
Hg5 0.00107 0.00070 -0.00016
Hg6 0.00005 0.00120 0.00270
Hg7 0.00001 -0.00119 -0.00006
Hg8 -0.00022 -0.00163 0.00227
Hg9 0.00071 -0.00086 0.00168

Cl17 moved by -0.00189 -0.00307 0.01456
Cl1 -0.00060 -0.00046 0.00068
Cl2 0.00115 0.00344 -0.00009
Cl3 -0.00171 -0.00035 0.00062
Cl4 0.00318 0.00013 0.00449
Cl5 0.00169 -0.00030 0.00013
Cl6 0.00011 0.00095 -0.00047
Cl7 -0.00157 -0.00134 -0.00219
Cl8 -0.00195 -0.00051 -0.00133
Cl9 -0.00148 -0.00081 -0.00207
Cl10 0.00205 0.00140 0.00198
Cl11 0.00228 0.00139 0.00053
Cl12 -0.00061 0.00009 0.00158
Cl13 0.00154 0.00000 0.00111
Cl14 0.00286 0.00119 0.00093
Cl15 -0.00010 -0.00048 -0.00451
Cl16 -0.00162 -0.00026 0.00035
Cl17 -0.04794 0.00075 -0.05508
Cl18 -0.00098 -0.00005 -0.00105
Cl19 0.00142 -0.00178 -0.00286
Cl20 0.00022 -0.00066 0.00039
Cl21 -0.00228 -0.00230 0.01006
Cl22 0.00118 -0.00060 0.00137
Cl23 0.00135 0.00043 0.00081
Cl24 0.00004 -0.00034 0.00038
Cl25 -0.00281 0.00094 0.00011
Cl26 -0.00155 0.00077 -0.00067
Cl27 -0.00222 -0.00031 0.00042
K1 0.00075 -0.00025 0.00059
K2 -0.00285 -0.00266 0.00347
K3 0.00020 -0.00040 0.00005
K4 -0.00101 -0.00075 -0.00047
Cs1 -0.00041 -0.00044 0.00034
Cs2 0.00027 -0.00029 -0.00088
Cs3 0.00007 0.00456 0.00462
Au1 -0.00089 0.00038 -0.00048
Au2 0.00017 0.00013 -0.00059
Hg1 0.00125 0.00055 -0.00174
Hg2 0.00055 0.00093 0.00168
Hg3 -0.00107 0.00225 0.00025
Hg4 0.05042 -0.00120 0.03680
Hg5 0.00071 0.00039 -0.00096
Hg6 0.00021 0.00085 0.00227
Hg7 -0.00042 -0.00137 -0.00094
Hg8 -0.00023 -0.00266 -0.00006
Hg9 0.00063 -0.00094 0.00046

Cl17 moved by 0.00189 0.00307 -0.01456
Cl1 -0.00045 -0.00071 -0.00065
Cl2 -0.00022 -0.00537 0.00051
Cl3 0.00103 0.00167 -0.00048
Cl4 -0.00165 0.00079 -0.00169
Cl5 0.00132 0.00001 0.00115
Cl6 0.00046 0.00098 -0.00109
Cl7 -0.00007 0.00015 -0.00116
Cl8 -0.00125 -0.00023 -0.00192
Cl9 -0.00137 -0.00097 -0.00216
Cl10 0.00174 0.00102 0.00009
Cl11 -0.00076 -0.00061 -0.00087
Cl12 0.00036 0.00027 -0.00071
Cl13 0.00125 -0.00013 0.00002
Cl14 0.00279 0.00073 -0.00011
Cl15 0.00435 0.00006 0.00569
Cl16 -0.00191 -0.00033 -0.00022
Cl17 0.04622 0.00091 0.05276
Cl18 -0.00112 -0.00015 -0.00186
Cl19 -0.00168 0.00261 0.00246
Cl20 0.00051 -0.00030 -0.00007
Cl21 0.00154 0.00210 -0.00995
Cl22 0.00047 -0.00062 0.00117
Cl23 0.00071 -0.00015 0.00005
Cl24 0.00011 0.00015 0.00030
Cl25 -0.00069 -0.00140 -0.00156
Cl26 -0.00195 0.00054 -0.00160
Cl27 -0.00111 0.00185 0.00150
K1 -0.00058 0.00157 -0.00128
K2 0.00320 0.00108 -0.00495
K3 0.00030 -0.00026 0.00012
K4 -0.00112 -0.00115 0.00101
Cs1 -0.00033 -0.00023 0.00157
Cs2 0.00102 -0.00038 0.00053
Cs3 -0.00058 -0.00454 -0.00418
Au1 -0.00110 0.00003 -0.00051
Au2 -0.00009 -0.00121 -0.00075
Hg1 -0.00080 0.00056 0.00192
Hg2 0.00015 -0.00069 -0.00194
Hg3 -0.00038 0.00113 -0.00108
Hg4 -0.05185 -0.00141 -0.03829
Hg5 0.00105 0.00079 0.00050
Hg6 0.00122 0.00202 0.00214
Hg7 0.00085 -0.00045 0.00122
Hg8 -0.00029 0.00106 0.00182
Hg9 0.00072 -0.00078 0.00256

Cl18 moved by 0.01500 0.00001 0.00002
Cl1 -0.00356 -0.00123 0.00418
Cl2 0.00061 -0.00061 0.00037
Cl3 -0.00031 0.00069 0.00002
Cl4 0.00071 0.00055 0.00162
Cl5 0.00146 -0.00011 0.00083
Cl6 0.00041 -0.00311 -0.00114
Cl7 -0.00071 -0.00056 -0.00154
Cl8 -0.00079 0.00187 -0.00384
Cl9 -0.00171 -0.00105 -0.00243
Cl10 0.00247 0.00130 0.00112
Cl11 0.00075 0.00043 0.00007
Cl12 -0.00099 0.00607 0.00259
Cl13 -0.00530 -0.00031 -0.00032
Cl14 0.00331 0.00114 0.00066
Cl15 0.00208 -0.00018 0.00069
Cl16 -0.00279 -0.00013 -0.00029
Cl17 -0.00114 0.00092 -0.00115
Cl18 -0.09949 -0.01658 -0.06079
Cl19 -0.00036 0.00030 0.00040
Cl20 0.00214 0.00071 -0.00036
Cl21 0.00008 -0.00017 0.00014
Cl22 0.00349 -0.00123 0.00417
Cl23 0.00516 0.00108 0.00238
Cl24 -0.00005 -0.00020 0.00040
Cl25 -0.00243 -0.00058 -0.00193
Cl26 -0.00197 0.00010 -0.00239
Cl27 -0.00139 0.00084 0.00106
K1 0.00004 0.00054 -0.00034
K2 0.00006 -0.00067 -0.00057
K3 0.00142 -0.00191 -0.00213
K4 -0.00144 -0.00113 0.00012
Cs1 0.00514 0.00225 -0.00234
Cs2 0.00089 0.00053 -0.00004
Cs3 -0.00040 0.00002 -0.00020
Au1 0.00526 -0.00411 -0.00506
Au2 0.00014 -0.00053 -0.00065
Hg1 -0.00067 0.00064 0.00057
Hg2 0.00031 0.00000 -0.00042
Hg3 -0.00230 0.00128 -0.00080
Hg4 -0.00036 -0.00121 -0.00091
Hg5 0.00196 0.00010 -0.00059
Hg6 0.00134 0.00154 0.00176
Hg7 0.00172 -0.00103 0.00020
Hg8 -0.00270 0.00023 0.00142
Hg9 0.08991 0.01352 0.06547

Cl18 moved by -0.01500 -0.00001 -0.00002
Cl1 0.00249 0.00006 -0.00410
Cl2 0.00032 -0.00137 0.00004
Cl3 -0.00035 0.00064 0.00011
Cl4 0.00075 0.00040 0.00108
Cl5 0.00154 -0.00018 0.00045
Cl6 0.00018 0.00511 -0.00042
Cl7 -0.00092 -0.00061 -0.00180
Cl8 -0.00240 -0.00264 0.00061
Cl9 -0.00114 -0.00074 -0.00181
Cl10 0.00133 0.00112 0.00095
Cl11 0.00077 0.00034 -0.00042
Cl12 0.00075 -0.00570 -0.00172
Cl13 0.00800 0.00013 0.00124
Cl14 0.00236 0.00079 0.00016
Cl15 0.00231 -0.00021 0.00049
Cl16 -0.00076 -0.00045 0.00042
Cl17 -0.00149 0.00093 -0.00133
Cl18 0.10089 0.01715 0.06216
Cl19 0.00007 0.00060 -0.00075
Cl20 -0.00142 -0.00168 0.00068
Cl21 -0.00080 -0.00007 0.00018
Cl22 -0.00183 -0.00001 -0.00158
Cl23 -0.00306 -0.00076 -0.00150
Cl24 0.00020 0.00002 0.00029
Cl25 -0.00108 0.00013 0.00050
Cl26 -0.00155 0.00120 0.00009
Cl27 -0.00193 0.00069 0.00087
K1 0.00013 0.00076 -0.00036
K2 0.00008 -0.00100 -0.00078
K3 -0.00088 0.00125 0.00229
K4 -0.00070 -0.00077 0.00042
Cs1 -0.00556 -0.00278 0.00406
Cs2 0.00042 -0.00122 -0.00030
Cs3 -0.00014 -0.00016 0.00054
Au1 -0.00736 0.00456 0.00413
Au2 -0.00005 -0.00057 -0.00069
Hg1 0.00109 0.00046 -0.00039
Hg2 0.00040 0.00022 0.00013
Hg3 0.00083 0.00210 -0.00002
Hg4 -0.00001 -0.00136 -0.00057
Hg5 -0.00020 0.00109 0.00013
Hg6 0.00011 0.00134 0.00264
Hg7 -0.00126 -0.00080 0.00007
Hg8 0.00216 -0.00183 0.00033
Hg9 -0.09228 -0.01615 -0.06650

Cl18 moved by -0.00059 0.01499 -0.00002
Cl1 -0.00050 -0.00165 -0.00060
Cl2 0.00038 -0.00106 0.00047
Cl3 -0.00036 0.00065 0.00018
Cl4 0.00080 0.00042 0.00166
Cl5 0.00155 -0.00017 0.00089
Cl6 -0.00279 0.00627 -0.00024
Cl7 -0.00079 -0.00056 -0.00157
Cl8 0.00116 0.00316 -0.00422
Cl9 -0.00141 -0.00091 -0.00213
Cl10 0.00179 0.00142 0.00090
Cl11 0.00074 0.00035 -0.00017
Cl12 0.00058 0.00693 0.00318
Cl13 0.00029 -0.00352 -0.00020
Cl14 0.00315 0.00133 0.00045
Cl15 0.00224 -0.00008 0.00062
Cl16 -0.00212 0.00012 -0.00012
Cl17 -0.00129 0.00095 -0.00119
Cl18 -0.01403 -0.02170 -0.01224
Cl19 -0.00017 0.00043 -0.00009
Cl20 0.00022 -0.00099 0.00017
Cl21 -0.00026 0.00023 0.00000
Cl22 0.00051 -0.00061 0.00078
Cl23 0.00194 0.00096 0.00106
Cl24 0.00007 -0.00007 0.00037
Cl25 -0.00171 -0.00010 -0.00042
Cl26 -0.00222 0.00089 -0.00053
Cl27 -0.00163 0.00073 0.00101
K1 0.00009 0.00063 -0.00054
K2 0.00003 -0.00096 -0.00053
K3 -0.00020 0.00095 0.00210
K4 -0.00126 -0.00100 0.00008
Cs1 0.00207 0.00066 -0.00005
Cs2 0.00041 0.00152 -0.00005
Cs3 -0.00027 -0.00004 0.00009
Au1 -0.00206 0.00071 0.00012
Au2 0.00002 -0.00055 -0.00066
Hg1 -0.00061 -0.00058 0.00027
Hg2 0.00032 0.00009 -0.00043
Hg3 -0.00081 0.00177 -0.00062
Hg4 -0.00024 -0.00136 -0.00082
Hg5 0.00143 -0.00106 0.00038
Hg6 0.00075 0.00149 0.00215
Hg7 0.00052 -0.00060 -0.00117
Hg8 -0.00004 -0.00108 0.00025
Hg9 0.01372 0.00598 0.01144

Cl18 moved by 0.00059 -0.01499 0.00002
Cl1 -0.00058 0.00046 0.00071
Cl2 0.00056 -0.00092 -0.00007
Cl3 -0.00029 0.00068 -0.00004
Cl4 0.00066 0.00052 0.00104
Cl5 0.00145 -0.00012 0.00040
Cl6 0.00325 -0.00420 -0.00130
Cl7 -0.00085 -0.00061 -0.00177
Cl8 -0.00443 -0.00397 0.00104
Cl9 -0.00143 -0.00087 -0.00210
Cl10 0.00200 0.00100 0.00116
Cl11 0.00078 0.00042 -0.00017
Cl12 -0.00087 -0.00659 -0.00236
Cl13 0.00238 0.00341 0.00126
Cl14 0.00251 0.00059 0.00036
Cl15 0.00215 -0.00030 0.00057
Cl16 -0.00141 -0.00071 0.00024
Cl17 -0.00135 0.00090 -0.00130
Cl18 0.01154 0.02148 0.00872
Cl19 -0.00013 0.00047 -0.00028
Cl20 0.00053 0.00003 0.00015
Cl21 -0.00047 -0.00047 0.00031
Cl22 0.00114 -0.00062 0.00177
Cl23 0.00015 -0.00066 -0.00019
Cl24 0.00008 -0.00011 0.00031
Cl25 -0.00182 -0.00034 -0.00102
Cl26 -0.00128 0.00042 -0.00176
Cl27 -0.00169 0.00080 0.00092
K1 0.00008 0.00067 -0.00015
K2 0.00011 -0.00071 -0.00082
K3 0.00071 -0.00160 -0.00187
K4 -0.00087 -0.00091 0.00046
Cs1 -0.00281 -0.00136 0.00197
Cs2 0.00096 -0.00238 -0.00027
Cs3 -0.00027 -0.00010 0.00025
Au1 0.00010 -0.00032 -0.00113
Au2 0.00006 -0.00054 -0.00068
Hg1 0.00107 0.00167 -0.00009
Hg2 0.00038 0.00013 0.00014
Hg3 -0.00065 0.00161 -0.00020
Hg4 -0.00014 -0.00121 -0.00065
Hg5 0.00033 0.00224 -0.00081
Hg6 0.00070 0.00139 0.00225
Hg7 -0.00008 -0.00123 0.00146
Hg8 -0.00049 -0.00052 0.00153
Hg9 -0.01176 -0.00747 -0.00797

Cl18 moved by -0.00189 -0.00307 0.01456
Cl1 -0.00361 -0.00228 0.01166
Cl2 0.00035 -0.00086 0.00085
Cl3 -0.00049 0.00067 0.00029
Cl4 0.00102 0.00079 0.00172
Cl5 0.00167 -0.00015 0.00139
Cl6 0.00032 0.00154 -0.00193
Cl7 -0.00071 -0.00057 -0.00126
Cl8 -0.00497 -0.00500 -0.00003
Cl9 -0.00183 -0.00105 -0.00197
Cl10 0.00185 0.00119 0.00031
Cl11 0.00095 0.00067 0.00081
Cl12 0.00051 0.00474 0.00039
Cl13 -0.00318 0.00015 -0.00484
Cl14 0.00326 0.00095 0.00037
Cl15 0.00239 0.00002 0.00100
Cl16 -0.00231 -0.00050 -0.00033
Cl17 -0.00108 0.00097 -0.00082
Cl18 -0.04371 -0.00583 -0.06737
Cl19 -0.00066 0.00036 0.00098
Cl20 0.00034 -0.00037 -0.00021
Cl21 -0.00047 -0.00017 0.00043
Cl22 0.00353 -0.00135 0.00456
Cl23 0.00243 0.00066 0.00108
Cl24 -0.00013 -0.00037 0.00062
Cl25 -0.00195 -0.00031 -0.00079
Cl26 -0.00242 0.00115 -0.00101
Cl27 -0.00142 0.00084 0.00137
K1 0.00000 0.00055 -0.00095
K2 0.00008 -0.00073 -0.00139
K3 -0.00005 0.00122 0.00286
K4 -0.00115 -0.00102 0.00028
Cs1 -0.00625 -0.00257 0.00573
Cs2 0.00055 -0.00017 0.00098
Cs3 -0.00077 -0.00001 -0.00060
Au1 0.00013 -0.00090 -0.00162
Au2 0.00017 -0.00039 -0.00066
Hg1 0.00082 0.00092 0.00245
Hg2 0.00028 0.00005 -0.00124
Hg3 -0.00164 0.00137 -0.00134
Hg4 -0.00044 -0.00143 -0.00164
Hg5 0.00056 0.00154 0.00027
Hg6 0.00190 0.00139 0.00034
Hg7 0.00054 -0.00284 -0.00056
Hg8 -0.00075 -0.00057 0.00031
Hg9 0.05635 0.00770 0.04950

Cl18 moved by 0.00189 0.00307 -0.01456
Cl1 0.00257 0.00114 -0.01183
Cl2 0.00059 -0.00112 -0.00045
Cl3 -0.00016 0.00066 -0.00015
Cl4 0.00044 0.00015 0.00098
Cl5 0.00133 -0.00014 -0.00010
Cl6 0.00027 0.00037 0.00035
Cl7 -0.00093 -0.00060 -0.00208
Cl8 0.00168 0.00413 -0.00319
Cl9 -0.00101 -0.00073 -0.00226
Cl10 0.00194 0.00123 0.00175
Cl11 0.00056 0.00010 -0.00115
Cl12 -0.00076 -0.00434 0.00050
Cl13 0.00585 -0.00033 0.00597
Cl14 0.00240 0.00097 0.00045
Cl15 0.00201 -0.00040 0.00019
Cl16 -0.00122 -0.00009 0.00045
Cl17 -0.00155 0.00088 -0.00167
Cl18 0.04323 0.00608 0.06504
Cl19 0.00037 0.00054 -0.00133
Cl20 0.00040 -0.00059 0.00053
Cl21 -0.00026 -0.00008 -0.00012
Cl22 -0.00180 0.00010 -0.00191
Cl23 -0.00036 -0.00037 -0.00024
Cl24 0.00028 0.00019 0.00007
Cl25 -0.00158 -0.00013 -0.00066
Cl26 -0.00108 0.00016 -0.00127
Cl27 -0.00189 0.00068 0.00056
K1 0.00018 0.00074 0.00025
K2 0.00006 -0.00094 0.00004
K3 0.00055 -0.00174 -0.00250
K4 -0.00099 -0.00089 0.00025
Cs1 0.00572 0.00196 -0.00387
Cs2 0.00075 -0.00051 -0.00131
Cs3 0.00023 -0.00013 0.00093
Au1 -0.00207 0.00128 0.00060
Au2 -0.00010 -0.00071 -0.00069
Hg1 -0.00037 0.00019 -0.00224
Hg2 0.00042 0.00017 0.00095
Hg3 0.00016 0.00201 0.00053
Hg4 0.00007 -0.00114 0.00016
Hg5 0.00121 -0.00038 -0.00073
Hg6 -0.00046 0.00149 0.00407
Hg7 -0.00010 0.00103 0.00083
Hg8 0.00021 -0.00103 0.00147
Hg9 -0.05677 -0.00986 -0.04715

Cl19 moved by 0.01500 0.00001 0.00002
Cl1 0.00078 -0.00049 -0.00109
Cl2 -0.00014 -0.00068 0.00071
Cl3 -0.00047 0.00130 -0.00010
Cl4 0.00117 0.00057 0.00126
Cl5 0.00600 -0.00391 0.00329
Cl6 0.00043 0.00106 -0.00099
Cl7 -0.00202 -0.00004 -0.00099
Cl8 -0.00160 -0.00045 -0.00192
Cl9 -0.00378 -0.00291 -0.00757
Cl10 0.00180 0.00113 0.00064
Cl11 0.00724 0.00374 0.00062
Cl12 0.00009 0.00012 -0.00006
Cl13 0.00139 -0.00010 0.00040
Cl14 0.00261 0.00102 0.00039
Cl15 0.00103 0.00003 0.00084
Cl16 -0.00173 -0.00036 -0.00019
Cl17 0.00418 -0.00313 0.00021
Cl18 -0.00126 -0.00013 -0.00202
Cl19 -0.02273 0.00417 0.00716
Cl20 0.00065 -0.00023 -0.00043
Cl21 0.00001 -0.00095 -0.00049
Cl22 -0.00216 -0.00022 -0.00124
Cl23 0.00085 0.00005 0.00013
Cl24 0.00046 -0.00027 0.00025
Cl25 -0.00139 -0.00029 -0.00067
Cl26 -0.00180 0.00070 -0.00144
Cl27 0.00614 0.00275 0.00095
K1 -0.00079 0.00033 -0.00105
K2 -0.00144 -0.00071 -0.00155
K3 0.00055 -0.00046 -0.00026
K4 -0.00089 -0.00083 0.00051
Cs1 -0.00033 -0.00042 0.00187
Cs2 0.00073 -0.00012 0.00046
Cs3 0.00230 -0.00027 0.00146
Au1 -0.00116 -0.00009 -0.00052
Au2 -0.00019 -0.00050 -0.00050
Hg1 0.00004 0.00072 0.00091
Hg2 0.00162 -0.00002 -0.00221
Hg3 0.00125 0.00203 -0.00178
Hg4 0.00061 -0.00179 -0.00256
Hg5 0.00073 0.00075 0.00021
Hg6 0.00140 0.00157 0.00279
Hg7 -0.00018 -0.00127 0.00078
Hg8 -0.00048 -0.00052 0.00133
Hg9 0.00049 -0.00088 0.00244

Cl19 moved by -0.01500 -0.00001 -0.00002
Cl1 -0.00183 -0.00068 0.00112
Cl2 0.00106 -0.00130 -0.00031
Cl3 -0.00017 0.00003 0.00023
Cl4 0.00028 0.00037 0.00143
Cl5 -0.00301 0.00368 -0.00203
Cl6 0.00015 0.00087 -0.00057
Cl7 0.00035 -0.00115 -0.00238
Cl8 -0.00160 -0.00029 -0.00134
Cl9 0.00100 0.00115 0.00338
Cl10 0.00199 0.00129 0.00142
Cl11 -0.00587 -0.00306 -0.00097
Cl12 -0.00034 0.00024 0.00092
Cl13 0.00140 -0.00003 0.00072
Cl14 0.00304 0.00090 0.00042
Cl15 0.00340 -0.00040 0.00037
Cl16 -0.00180 -0.00022 0.00032
Cl17 -0.00677 0.00490 -0.00270
Cl18 -0.00084 -0.00007 -0.00089
Cl19 0.02226 -0.00323 -0.00770
Cl20 0.00009 -0.00073 0.00075
Cl21 -0.00074 0.00070 0.00080
Cl22 0.00381 -0.00101 0.00380
Cl23 0.00120 0.00023 0.00073
Cl24 -0.00030 0.00009 0.00044
Cl25 -0.00214 -0.00015 -0.00077
Cl26 -0.00171 0.00061 -0.00083
Cl27 -0.00931 -0.00117 0.00095
K1 0.00097 0.00096 0.00035
K2 0.00158 -0.00095 0.00021
K3 -0.00005 -0.00019 0.00043
K4 -0.00124 -0.00108 0.00004
Cs1 -0.00040 -0.00025 0.00003
Cs2 0.00056 -0.00056 -0.00081
Cs3 -0.00269 0.00011 -0.00098
Au1 -0.00083 0.00050 -0.00046
Au2 0.00026 -0.00060 -0.00084
Hg1 0.00041 0.00039 -0.00073
Hg2 -0.00089 0.00023 0.00194
Hg3 -0.00266 0.00142 0.00076
Hg4 -0.00101 -0.00081 0.00107
Hg5 0.00103 0.00042 -0.00067
Hg6 -0.00009 0.00129 0.00182
Hg7 0.00061 -0.00054 -0.00050
Hg8 -0.00004 -0.00109 0.00044
Hg9 0.00086 -0.00083 0.00058

Cl19 moved by -0.00059 0.01499 -0.00002
Cl1 -0.00040 -0.00043 -0.00038
Cl2 0.00140 0.00345 -0.00181
Cl3 0.00081 0.00424 -0.00072
Cl4 0.00069 0.00085 0.00128
Cl5 -0.00896 0.00590 -0.00396
Cl6 0.00038 0.00113 -0.00061
Cl7 0.00648 0.00660 0.00578
Cl8 -0.00160 -0.00061 -0.00141
Cl9 -0.00196 -0.00238 -0.00180
Cl10 0.00196 0.00128 0.00133
Cl11 0.00240 0.00042 -0.00091
Cl12 -0.00020 0.00020 0.00064
Cl13 0.00146 -0.00002 0.00057
Cl14 0.00297 0.00076 0.00063
Cl15 0.00857 0.00485 0.00763
Cl16 -0.00171 -0.00030 0.00018
Cl17 -0.01306 0.00693 -0.00379
Cl18 -0.00119 -0.00012 -0.00155
Cl19 0.00446 -0.03823 -0.00337
Cl20 0.00051 -0.00040 -0.00003
Cl21 -0.00123 -0.00059 0.00150
Cl22 -0.00030 -0.00099 -0.00180
Cl23 0.00073 0.00037 0.00027
Cl24 0.00022 -0.00008 0.00088
Cl25 -0.00154 0.00040 -0.00060
Cl26 -0.00157 0.00075 -0.00094
Cl27 0.00069 0.00032 0.00058
K1 0.00043 -0.00136 0.00001
K2 -0.00031 0.00037 -0.00119
K3 0.00013 -0.00183 0.00080
K4 -0.00082 -0.00152 -0.00052
Cs1 -0.00036 -0.00036 0.00093
Cs2 0.00070 0.00003 -0.00068
Cs3 -0.00061 0.00166 0.00080
Au1 -0.00109 0.00006 -0.00045
Au2 -0.00059 -0.00149 -0.00148
Hg1 0.00036 0.00054 -0.00050
Hg2 -0.00164 0.00742 0.00173
Hg3 0.00074 0.00413 -0.00177
Hg4 0.00141 -0.00206 -0.00090
Hg5 0.00076 0.00062 -0.00058
Hg6 0.00015 0.00340 0.00400
Hg7 0.00041 -0.00127 -0.00027
Hg8 -0.00032 -0.00179 0.00098
Hg9 0.00066 -0.00086 0.00153

Cl19 moved by 0.00059 -0.01499 0.00002
Cl1 -0.00064 -0.00073 0.00039
Cl2 -0.00045 -0.00541 0.00219
Cl3 -0.00148 -0.00293 0.00089
Cl4 0.00078 0.00010 0.00142
Cl5 0.01169 -0.00608 0.00512
Cl6 0.00019 0.00080 -0.00096
Cl7 -0.00791 -0.00761 -0.00891
Cl8 -0.00160 -0.00013 -0.00185
Cl9 -0.00090 0.00056 -0.00252
Cl10 0.00183 0.00114 0.00073
Cl11 -0.00084 0.00038 0.00058
Cl12 -0.00005 0.00016 0.00022
Cl13 0.00134 -0.00010 0.00055
Cl14 0.00268 0.00116 0.00019
Cl15 -0.00433 -0.00532 -0.00662
Cl16 -0.00182 -0.00029 -0.00005
Cl17 0.01073 -0.00519 0.00138
Cl18 -0.00091 -0.00007 -0.00137
Cl19 -0.00474 0.03848 0.00322
Cl20 0.00023 -0.00057 0.00035
Cl21 0.00050 0.00037 -0.00119
Cl22 0.00197 -0.00026 0.00438
Cl23 0.00133 -0.00009 0.00057
Cl24 -0.00007 -0.00012 -0.00018
Cl25 -0.00200 -0.00084 -0.00086
Cl26 -0.00193 0.00056 -0.00134
Cl27 -0.00405 0.00117 0.00135
K1 -0.00026 0.00266 -0.00070
K2 0.00044 -0.00206 -0.00017
K3 0.00037 0.00119 -0.00061
K4 -0.00130 -0.00039 0.00105
Cs1 -0.00038 -0.00031 0.00099
Cs2 0.00059 -0.00071 0.00034
Cs3 0.00009 -0.00180 -0.00046
Au1 -0.00090 0.00035 -0.00054
Au2 0.00069 0.00039 0.00012
Hg1 0.00009 0.00057 0.00068
Hg2 0.00207 -0.00599 -0.00179
Hg3 -0.00211 -0.00072 0.00082
Hg4 -0.00165 -0.00111 -0.00090
Hg5 0.00100 0.00056 0.00013
Hg6 0.00123 -0.00054 0.00049
Hg7 0.00002 -0.00056 0.00055
Hg8 -0.00020 0.00018 0.00081
Hg9 0.00068 -0.00086 0.00152

Cl19 moved by -0.00189 -0.00307 0.01456
Cl1 -0.00172 -0.00102 0.00247
Cl2 0.00077 -0.00241 -0.00059
Cl3 -0.00099 -0.00147 0.00032
Cl4 0.00062 0.00023 0.00161
Cl5 0.00200 -0.00093 -0.00127
Cl6 0.00008 0.00080 -0.00023
Cl7 0.00045 0.00088 -0.00224
Cl8 -0.00137 -0.00011 -0.00089
Cl9 0.00044 0.00317 0.00937
Cl10 0.00206 0.00138 0.00186
Cl11 -0.00542 -0.00279 -0.00238
Cl12 -0.00053 0.00030 0.00161
Cl13 0.00159 -0.00002 0.00142
Cl14 0.00329 0.00114 0.00079
Cl15 0.00445 0.00178 0.00194
Cl16 -0.00181 -0.00010 0.00062
Cl17 -0.00373 0.00174 -0.00378
Cl18 -0.00044 0.00003 -0.00011
Cl19 0.00913 0.00475 -0.03222
Cl20 -0.00013 -0.00096 0.00125
Cl21 -0.00093 0.00121 0.00073
Cl22 0.00561 -0.00270 0.01173
Cl23 0.00114 0.00024 0.00105
Cl24 -0.00035 0.00028 0.00014
Cl25 -0.00191 -0.00019 -0.00072
Cl26 -0.00170 0.00052 -0.00058
Cl27 -0.00968 -0.00084 -0.00070
K1 0.00039 0.00134 0.00122
K2 0.00038 -0.00155 0.00057
K3 -0.00032 0.00029 -0.00018
K4 -0.00127 -0.00113 -0.00038
Cs1 -0.00038 -0.00017 -0.00100
Cs2 0.00059 -0.00094 -0.00182
Cs3 0.00101 -0.00017 0.00278
Au1 -0.00076 0.00078 -0.00041
Au2 0.00075 -0.00038 -0.00056
Hg1 0.00028 0.00014 -0.00168
Hg2 -0.00017 -0.00198 0.00369
Hg3 -0.00299 0.00034 0.00335
Hg4 -0.00083 0.00014 0.00320
Hg5 0.00075 0.00002 -0.00130
Hg6 0.00050 0.00051 0.00302
Hg7 0.00046 -0.00014 -0.00097
Hg8 0.00009 -0.00108 0.00013
Hg9 0.00059 -0.00091 -0.00083

Cl19 moved by 0.00189 0.00307 -0.01456
Cl1 0.00066 -0.00016 -0.00244
Cl2 0.00015 0.00046 0.00100
Cl3 0.00034 0.00276 -0.00018
Cl4 0.00083 0.00071 0.00108
Cl5 0.00107 0.00060 0.00259
Cl6 0.00050 0.00114 -0.00134
Cl7 -0.00212 -0.00209 -0.00116
Cl8 -0.00183 -0.00063 -0.00237
Cl9 -0.00322 -0.00481 -0.01327
Cl10 0.00173 0.00104 0.00020
Cl11 0.00683 0.00350 0.00199
Cl12 0.00028 0.00006 -0.00075
Cl13 0.00120 -0.00011 -0.00030
Cl14 0.00237 0.00079 0.00002
Cl15 -0.00005 -0.00216 -0.00073
Cl16 -0.00173 -0.00049 -0.00049
Cl17 0.00103 0.00014 0.00129
Cl18 -0.00167 -0.00022 -0.00280
Cl19 -0.00955 -0.00404 0.03196
Cl20 0.00087 -0.00001 -0.00093
Cl21 0.00020 -0.00147 -0.00040
Cl22 -0.00412 0.00155 -0.00952
Cl23 0.00092 0.00004 -0.00020
Cl24 0.00051 -0.00045 0.00054
Cl25 -0.00162 -0.00025 -0.00071
Cl26 -0.00181 0.00078 -0.00170
Cl27 0.00651 0.00239 0.00268
K1 -0.00021 -0.00005 -0.00192
K2 -0.00025 -0.00012 -0.00193
K3 0.00083 -0.00096 0.00033
K4 -0.00087 -0.00078 0.00093
Cs1 -0.00036 -0.00050 0.00290
Cs2 0.00071 0.00028 0.00148
Cs3 -0.00144 0.00003 -0.00235
Au1 -0.00123 -0.00037 -0.00057
Au2 -0.00067 -0.00073 -0.00078
Hg1 0.00017 0.00097 0.00185
Hg2 0.00086 0.00224 -0.00395
Hg3 0.00197 0.00328 -0.00469
Hg4 0.00050 -0.00280 -0.00469
Hg5 0.00101 0.00115 0.00086
Hg6 0.00058 0.00228 0.00171
Hg7 -0.00003 -0.00166 0.00128
Hg8 -0.00062 -0.00053 0.00163
Hg9 0.00076 -0.00080 0.00386

Cl20 moved by 0.01500 0.00001 0.00002
Cl1 -0.00002 -0.00044 -0.00054
Cl2 0.00056 -0.00128 -0.00002
Cl3 -0.00032 0.00068 0.00003
Cl4 0.00074 0.00044 0.00115
Cl5 0.00159 -0.00021 0.00059
Cl6 0.00091 0.01108 -0.00295
Cl7 -0.00089 -0.00062 -0.00182
Cl8 0.00270 -0.00330 0.00057
Cl9 -0.00140 -0.00088 -0.00195
Cl10 0.00117 0.00118 0.00084
Cl11 0.00080 0.00042 -0.00024
Cl12 0.00009 0.00035 -0.00001
Cl13 0.00056 -0.00038 -0.00086
Cl14 0.00261 0.00097 0.00014
Cl15 0.00258 -0.00014 0.00073
Cl16 -0.00121 -0.00041 0.00005
Cl17 -0.00148 0.00094 -0.00141
Cl18 0.00073 -0.00018 -0.00127
Cl19 0.00013 0.00060 -0.00063
Cl20 -0.07680 -0.07467 0.01570
Cl21 -0.00053 0.00116 -0.00032
Cl22 0.00350 0.00001 0.00030
Cl23 0.00150 -0.00148 0.00032
Cl24 0.00015 -0.00007 0.00023
Cl25 -0.00188 0.00034 0.00028
Cl26 -0.00147 0.00073 -0.00106
Cl27 -0.00211 0.00075 0.00055
K1 0.00017 0.00076 -0.00031
K2 0.00032 -0.00092 -0.00102
K3 -0.00068 -0.00014 -0.00043
K4 -0.00092 -0.00086 0.00040
Cs1 0.00093 -0.00157 0.00277
Cs2 -0.00067 -0.00109 -0.00045
Cs3 -0.00023 -0.00012 0.00047
Au1 0.06411 0.07098 -0.01506
Au2 0.00000 -0.00058 -0.00068
Hg1 0.00329 -0.00189 -0.00095
Hg2 0.00022 0.00022 0.00016
Hg3 -0.00104 0.00138 0.00135
Hg4 -0.00046 -0.00139 -0.00049
Hg5 0.00036 0.00060 0.00072
Hg6 0.00045 0.00138 0.00246
Hg7 -0.00030 -0.00085 0.00047
Hg8 0.00101 -0.00015 0.00102
Hg9 0.00124 -0.00135 0.00117

Cl20 moved by -0.01500 -0.00001 -0.00002
Cl1 -0.00104 -0.00073 0.00057
Cl2 0.00038 -0.00069 0.00042
Cl3 -0.00033 0.00065 0.00011
Cl4 0.00072 0.00050 0.00154
Cl5 0.00142 -0.00008 0.00069
Cl6 -0.00031 -0.00888 0.00134
Cl7 -0.00074 -0.00055 -0.00152
Cl8 -0.00580 0.00246 -0.00379
Cl9 -0.00144 -0.00090 -0.00229
Cl10 0.00263 0.00124 0.00123
Cl11 0.00072 0.00035 -0.00010
Cl12 -0.00034 0.00002 0.00087
Cl13 0.00222 0.00025 0.00198
Cl14 0.00305 0.00095 0.00068
Cl15 0.00181 -0.00024 0.00045
Cl16 -0.00232 -0.00018 0.00008
Cl17 -0.00115 0.00090 -0.00108
Cl18 -0.00283 -0.00002 -0.00164
Cl19 -0.00043 0.00030 0.00027
Cl20 0.07598 0.07026 -0.01453
Cl21 -0.00018 -0.00142 0.00064
Cl22 -0.00194 -0.00125 0.00228
Cl23 0.00055 0.00180 0.00053
Cl24 0.00000 -0.00011 0.00046
Cl25 -0.00165 -0.00079 -0.00173
Cl26 -0.00204 0.00058 -0.00122
Cl27 -0.00121 0.00077 0.00138
K1 0.00000 0.00053 -0.00038
K2 -0.00018 -0.00075 -0.00033
K3 0.00119 -0.00052 0.00061
K4 -0.00121 -0.00105 0.00014
Cs1 -0.00169 0.00094 -0.00092
Cs2 0.00198 0.00043 0.00011
Cs3 -0.00031 -0.00002 -0.00014
Au1 -0.06461 -0.06724 0.01330
Au2 0.00008 -0.00052 -0.00066
Hg1 -0.00282 0.00290 0.00110
Hg2 0.00048 0.00000 -0.00045
Hg3 -0.00043 0.00200 -0.00219
Hg4 0.00009 -0.00117 -0.00098
Hg5 0.00141 0.00058 -0.00117
Hg6 0.00099 0.00150 0.00195
Hg7 0.00074 -0.00097 -0.00018
Hg8 -0.00157 -0.00146 0.00076
Hg9 0.00015 -0.00038 0.00182

Cl20 moved by -0.00059 0.01499 -0.00002
Cl1 -0.00055 -0.00074 -0.00018
Cl2 0.00016 -0.00154 0.00070
Cl3 -0.00032 0.00069 0.00008
Cl4 0.00075 0.00046 0.00137
Cl5 0.00151 -0.00027 0.00065
Cl6 0.01075 0.00885 -0.00367
Cl7 -0.00081 -0.00061 -0.00165
Cl8 -0.00726 0.00185 -0.00425
Cl9 -0.00144 -0.00094 -0.00239
Cl10 0.00288 0.00404 0.00274
Cl11 0.00075 0.00038 -0.00027
Cl12 -0.00053 0.00030 0.00085
Cl13 0.00072 -0.00082 0.00029
Cl14 0.00258 0.00105 0.00013
Cl15 0.00238 0.00005 0.00069
Cl16 -0.00138 -0.00002 -0.00013
Cl17 -0.00147 0.00103 -0.00142
Cl18 0.00007 -0.00056 -0.00130
Cl19 0.00010 0.00054 -0.00060
Cl20 -0.07160 -0.12290 0.02709
Cl21 0.00016 0.00356 -0.00117
Cl22 0.00183 -0.00078 0.00040
Cl23 -0.00173 0.00248 0.00043
Cl24 0.00013 -0.00005 0.00025
Cl25 -0.00110 0.00091 0.00118
Cl26 -0.00156 0.00059 -0.00103
Cl27 -0.00180 0.00061 0.00054
K1 0.00016 0.00080 -0.00056
K2 0.00007 -0.00151 -0.00010
K3 -0.00011 0.00041 -0.00063
K4 -0.00097 -0.00097 -0.00009
Cs1 -0.00271 0.00179 -0.00208
Cs2 -0.00032 -0.00183 -0.00057
Cs3 -0.00027 -0.00003 0.00035
Au1 0.06742 0.10590 -0.02181
Au2 -0.00001 -0.00060 -0.00067
Hg1 0.00242 -0.00311 -0.00018
Hg2 0.00038 0.00031 -0.00016
Hg3 -0.00114 0.00215 0.00155
Hg4 -0.00039 -0.00162 -0.00047
Hg5 0.00062 0.00037 0.00100
Hg6 0.00069 0.00155 0.00250
Hg7 0.00004 -0.00077 0.00005
Hg8 -0.00056 -0.00105 0.00130
Hg9 0.00148 0.00002 0.00124

Cl20 moved by 0.00059 -0.01499 0.00002
Cl1 -0.00050 -0.00043 0.00021
Cl2 0.00078 -0.00044 -0.00030
Cl3 -0.00034 0.00064 0.00006
Cl4 0.00071 0.00048 0.00132
Cl5 0.00149 -0.00002 0.00062
Cl6 -0.00984 -0.00671 0.00203
Cl7 -0.00083 -0.00057 -0.00169
Cl8 0.00423 -0.00260 0.00108
Cl9 -0.00140 -0.00084 -0.00184
Cl10 0.00087 -0.00171 -0.00074
Cl11 0.00077 0.00039 -0.00007
Cl12 0.00028 0.00007 0.00000
Cl13 0.00207 0.00070 0.00085
Cl14 0.00307 0.00087 0.00068
Cl15 0.00201 -0.00044 0.00049
Cl16 -0.00215 -0.00058 0.00026
Cl17 -0.00116 0.00082 -0.00106
Cl18 -0.00218 0.00037 -0.00162
Cl19 -0.00039 0.00036 0.00024
Cl20 0.06724 0.11680 -0.02528
Cl21 -0.00091 -0.00389 0.00154
Cl22 -0.00017 -0.00043 0.00214
Cl23 0.00374 -0.00216 0.00042
Cl24 0.00003 -0.00013 0.00044
Cl25 -0.00242 -0.00136 -0.00262
Cl26 -0.00195 0.00072 -0.00125
Cl27 -0.00152 0.00092 0.00139
K1 0.00001 0.00049 -0.00013
K2 0.00006 -0.00016 -0.00126
K3 0.00063 -0.00105 0.00080
K4 -0.00116 -0.00095 0.00064
Cs1 0.00190 -0.00245 0.00389
Cs2 0.00163 0.00116 0.00023
Cs3 -0.00027 -0.00011 -0.00002
Au1 -0.06465 -0.10047 0.01937
Au2 0.00009 -0.00050 -0.00068
Hg1 -0.00196 0.00415 0.00032
Hg2 0.00033 -0.00009 -0.00012
Hg3 -0.00032 0.00121 -0.00237
Hg4 0.00002 -0.00094 -0.00101
Hg5 0.00114 0.00082 -0.00144
Hg6 0.00075 0.00132 0.00191
Hg7 0.00040 -0.00106 0.00024
Hg8 -0.00003 -0.00042 0.00057
Hg9 -0.00011 -0.00176 0.00177

Cl20 moved by -0.00189 -0.00307 0.01456
Cl1 -0.00083 -0.00065 0.00082
Cl2 0.00024 -0.00047 0.00043
Cl3 -0.00037 0.00066 0.00028
Cl4 0.00070 0.00058 0.00164
Cl5 0.00161 -0.00004 0.00098
Cl6 -0.00357 -0.00402 -0.00645
Cl7 -0.00077 -0.00053 -0.00129
Cl8 -0.00037 -0.00165 -0.00262
Cl9 -0.00130 -0.00081 -0.00143
Cl10 0.00214 0.00120 0.00067
Cl11 0.00083 0.00041 0.00021
Cl12 -0.00015 0.00053 0.00022
Cl13 0.00094 0.00020 0.00323
Cl14 0.00284 0.00086 0.00060
Cl15 0.00201 -0.00026 0.00052
Cl16 -0.00162 -0.00060 0.00011
Cl17 -0.00116 0.00092 -0.00093
Cl18 -0.00203 0.00000 -0.00195
Cl19 -0.00081 0.00020 0.00094
Cl20 0.03915 0.05909 -0.02855
Cl21 -0.00053 -0.00186 0.00051
Cl22 -0.00234 -0.00121 0.00159
Cl23 0.00075 0.00028 -0.00049
Cl24 0.00002 -0.00012 0.00063
Cl25 -0.00158 -0.00020 -0.00116
Cl26 -0.00161 0.00080 -0.00097
Cl27 -0.00084 0.00063 0.00270
K1 -0.00003 0.00037 -0.00083
K2 -0.00020 -0.00042 -0.00083
K3 0.00052 -0.00076 0.00074
K4 -0.00115 -0.00127 -0.00007
Cs1 0.00234 -0.00271 0.00583
Cs2 0.00125 0.00022 0.00071
Cs3 -0.00026 0.00007 -0.00069
Au1 -0.03701 -0.05107 0.02342
Au2 0.00004 -0.00046 -0.00063
Hg1 -0.00079 0.00175 0.00209
Hg2 0.00044 -0.00008 -0.00100
Hg3 0.00103 0.00265 -0.00234
Hg4 0.00002 -0.00123 -0.00117
Hg5 0.00101 0.00071 -0.00071
Hg6 0.00082 0.00126 0.00116
Hg7 0.00020 -0.00119 -0.00042
Hg8 -0.00057 -0.00141 0.00200
Hg9 0.00102 -0.00039 0.00253

Cl20 moved by 0.00189 0.00307 -0.01456
Cl1 -0.00023 -0.00052 -0.00079
Cl2 0.00069 -0.00150 -0.00003
Cl3 -0.00029 0.00067 -0.00014
Cl4 0.00076 0.00036 0.00106
Cl5 0.00140 -0.00025 0.00030
Cl6 0.00422 0.00604 0.00496
Cl7 -0.00087 -0.00064 -0.00204
Cl8 -0.00285 0.00092 -0.00067
Cl9 -0.00154 -0.00097 -0.00280
Cl10 0.00166 0.00123 0.00140
Cl11 0.00069 0.00036 -0.00055
Cl12 -0.00011 -0.00017 0.00065
Cl13 0.00188 -0.00033 -0.00217
Cl14 0.00282 0.00106 0.00022
Cl15 0.00237 -0.00013 0.00066
Cl16 -0.00191 0.00002 0.00002
Cl17 -0.00147 0.00093 -0.00155
Cl18 -0.00009 -0.00019 -0.00096
Cl19 0.00051 0.00069 -0.00129
Cl20 -0.03910 -0.06131 0.02854
Cl21 -0.00020 0.00155 -0.00018
Cl22 0.00389 -0.00003 0.00095
Cl23 0.00132 -0.00001 0.00133
Cl24 0.00014 -0.00007 0.00006
Cl25 -0.00194 -0.00025 -0.00030
Cl26 -0.00189 0.00051 -0.00130
Cl27 -0.00245 0.00089 -0.00072
K1 0.00020 0.00092 0.00013
K2 0.00033 -0.00124 -0.00051
K3 0.00000 0.00010 -0.00056
K4 -0.00098 -0.00064 0.00060
Cs1 -0.00324 0.00217 -0.00412
Cs2 0.00005 -0.00089 -0.00104
Cs3 -0.00028 -0.00020 0.00102
Au1 0.03583 0.05259 -0.02398
Au2 0.00004 -0.00064 -0.00071
Hg1 0.00123 -0.00064 -0.00188
Hg2 0.00027 0.00030 0.00070
Hg3 -0.00249 0.00074 0.00156
Hg4 -0.00039 -0.00133 -0.00030
Hg5 0.00076 0.00047 0.00025
Hg6 0.00062 0.00162 0.00324
Hg7 0.00023 -0.00063 0.00070
Hg8 0.00003 -0.00021 -0.00020
Hg9 0.00036 -0.00134 0.00046

Cl21 moved by 0.01500 0.00001 0.00002
Cl1 -0.00039 -0.00061 -0.00032
Cl2 -0.00004 -0.00074 0.00054
Cl3 -0.00008 0.00087 -0.00039
Cl4 0.00050 0.00045 0.00087
Cl5 0.00194 -0.00022 0.00074
Cl6 0.00058 0.00064 -0.00094
Cl7 -0.00097 -0.00067 -0.00192
Cl8 0.00481 0.00251 -0.00176
Cl9 -0.00147 -0.00097 -0.00246
Cl10 0.00008 0.00023 -0.00222
Cl11 0.00092 0.00038 -0.00005
Cl12 0.00117 0.00037 -0.00074
Cl13 0.00134 -0.00001 0.00032
Cl14 0.00285 0.00089 0.00019
Cl15 0.00942 0.00142 0.00086
Cl16 -0.00182 -0.00025 0.00007
Cl17 -0.00490 0.00141 -0.00358
Cl18 -0.00061 0.00003 -0.00148
Cl19 0.00023 -0.00040 -0.00089
Cl20 0.00019 0.00004 0.00008
Cl21 -0.02679 0.00083 -0.00127
Cl22 0.00473 -0.00362 0.00251
Cl23 0.00046 0.00189 0.00175
Cl24 0.00020 -0.00002 0.00018
Cl25 0.00223 -0.00398 0.00180
Cl26 -0.00175 0.00063 -0.00129
Cl27 -0.00316 0.00098 0.00086
K1 0.00038 0.00055 -0.00070
K2 0.00625 -0.00006 0.00197
K3 -0.00066 -0.00058 -0.00037
K4 -0.00105 -0.00104 0.00096
Cs1 -0.00020 -0.00023 0.00107
Cs2 0.00189 -0.00043 0.00021
Cs3 -0.00014 0.00011 0.00068
Au1 -0.00108 0.00030 -0.00039
Au2 -0.00012 -0.00078 -0.00069
Hg1 0.00030 0.00030 0.00152
Hg2 0.00002 0.00042 0.00027
Hg3 0.00053 0.00218 -0.00097
Hg4 0.00133 -0.00174 -0.00020
Hg5 0.00068 0.00076 0.00020
Hg6 0.00028 0.00150 0.00287
Hg7 0.00003 -0.00092 0.00093
Hg8 0.00148 -0.00121 -0.00079
Hg9 0.00039 -0.00120 0.00199

Cl21 moved by -0.01500 -0.00001 -0.00002
Cl1 -0.00066 -0.00056 0.00035
Cl2 0.00098 -0.00124 -0.00015
Cl3 -0.00057 0.00046 0.00053
Cl4 0.00096 0.00049 0.00182
Cl5 0.00107 -0.00007 0.00054
Cl6 -0.00001 0.00128 -0.00063
Cl7 -0.00066 -0.00050 -0.00142
Cl8 -0.00786 -0.00317 -0.00152
Cl9 -0.00137 -0.00081 -0.00177
Cl10 0.00369 0.00218 0.00427
Cl11 0.00060 0.00040 -0.00029
Cl12 -0.00142 0.00000 0.00160
Cl13 0.00145 -0.00012 0.00081
Cl14 0.00280 0.00103 0.00062
Cl15 -0.00517 -0.00184 0.00034
Cl16 -0.00171 -0.00034 0.00006
Cl17 0.00228 0.00044 0.00106
Cl18 -0.00149 -0.00022 -0.00143
Cl19 -0.00052 0.00130 0.00053
Cl20 0.00054 -0.00101 0.00025
Cl21 0.02580 -0.00119 0.00137
Cl22 -0.00313 0.00246 0.00003
Cl23 0.00166 -0.00160 -0.00087
Cl24 -0.00005 -0.00017 0.00051
Cl25 -0.00577 0.00349 -0.00324
Cl26 -0.00175 0.00068 -0.00099
Cl27 -0.00019 0.00053 0.00105
K1 -0.00021 0.00075 0.00001
K2 -0.00568 -0.00157 -0.00303
K3 0.00116 -0.00007 0.00054
K4 -0.00108 -0.00086 -0.00042
Cs1 -0.00054 -0.00045 0.00083
Cs2 -0.00071 -0.00023 -0.00066
Cs3 -0.00040 -0.00025 -0.00034
Au1 -0.00090 0.00011 -0.00060
Au2 0.00020 -0.00031 -0.00066
Hg1 0.00023 0.00081 -0.00147
Hg2 0.00068 -0.00020 -0.00055
Hg3 -0.00199 0.00122 0.00018
Hg4 -0.00178 -0.00087 -0.00110
Hg5 0.00108 0.00042 -0.00065
Hg6 0.00115 0.00138 0.00154
Hg7 0.00041 -0.00090 -0.00063
Hg8 -0.00205 -0.00038 0.00256
Hg9 0.00096 -0.00052 0.00105

Cl21 moved by -0.00059 0.01499 -0.00002
Cl1 -0.00055 -0.00056 0.00019
Cl2 0.00145 0.00325 -0.00182
Cl3 -0.00027 0.00069 -0.00001
Cl4 0.00064 0.00046 0.00128
Cl5 0.00157 0.00030 0.00055
Cl6 0.00061 0.00099 -0.00030
Cl7 -0.00104 -0.00044 -0.00183
Cl8 0.00021 -0.00041 -0.00241
Cl9 -0.00136 -0.00080 -0.00178
Cl10 0.00153 0.00026 0.00079
Cl11 0.00072 0.00018 -0.00007
Cl12 -0.00001 0.00037 0.00004
Cl13 0.00145 0.00004 0.00073
Cl14 0.00287 0.00094 0.00049
Cl15 0.00338 -0.00069 0.00026
Cl16 -0.00166 -0.00045 0.00022
Cl17 -0.00195 0.00035 -0.00367
Cl18 -0.00112 0.00024 -0.00144
Cl19 -0.00098 -0.00004 0.00101
Cl20 0.00168 0.00329 -0.00065
Cl21 0.00168 -0.03887 -0.00126
Cl22 -0.00727 0.00396 -0.00094
Cl23 0.01031 0.00768 0.00853
Cl24 0.00015 0.00003 0.00045
Cl25 -0.01199 0.00574 -0.00561
Cl26 -0.00169 0.00072 -0.00113
Cl27 0.00275 0.00487 0.00647
K1 -0.00008 -0.00049 0.00037
K2 -0.00061 0.00140 -0.00083
K3 0.00054 -0.00207 0.00043
K4 -0.00106 -0.00098 0.00027
Cs1 -0.00012 -0.00088 0.00009
Cs2 0.00059 0.00125 0.00062
Cs3 -0.00024 0.00019 -0.00032
Au1 -0.00178 -0.00072 -0.00116
Au2 -0.00001 -0.00062 -0.00064
Hg1 -0.00069 0.00213 0.00212
Hg2 0.00036 -0.00066 0.00003
Hg3 0.00100 -0.00182 -0.00182
Hg4 0.00147 0.00138 -0.00234
Hg5 0.00079 0.00064 -0.00051
Hg6 0.00091 0.00144 0.00168
Hg7 0.00018 -0.00093 0.00016
Hg8 -0.00314 0.00980 0.00259
Hg9 0.00081 -0.00117 0.00116

Cl21 moved by 0.00059 -0.01499 0.00002
Cl1 -0.00050 -0.00061 -0.00017
Cl2 -0.00053 -0.00523 0.00224
Cl3 -0.00038 0.00065 0.00014
Cl4 0.00082 0.00049 0.00141
Cl5 0.00145 -0.00059 0.00074
Cl6 -0.00003 0.00096 -0.00127
Cl7 -0.00059 -0.00074 -0.00150
Cl8 -0.00344 -0.00036 -0.00086
Cl9 -0.00149 -0.00099 -0.00245
Cl10 0.00227 0.00218 0.00133
Cl11 0.00079 0.00058 -0.00028
Cl12 -0.00025 -0.00002 0.00084
Cl13 0.00134 -0.00018 0.00039
Cl14 0.00278 0.00098 0.00033
Cl15 0.00106 0.00033 0.00092
Cl16 -0.00187 -0.00013 -0.00010
Cl17 -0.00070 0.00152 0.00114
Cl18 -0.00099 -0.00045 -0.00148
Cl19 0.00069 0.00092 -0.00137
Cl20 -0.00092 -0.00422 0.00093
Cl21 -0.00247 0.03997 0.00163
Cl22 0.00868 -0.00511 0.00341
Cl23 -0.00851 -0.00755 -0.00791
Cl24 0.00001 -0.00021 0.00024
Cl25 0.00874 -0.00629 0.00430
Cl26 -0.00182 0.00059 -0.00115
Cl27 -0.00595 -0.00327 -0.00440
K1 0.00026 0.00177 -0.00108
K2 0.00074 -0.00307 -0.00052
K3 -0.00003 0.00141 -0.00026
K4 -0.00107 -0.00093 0.00026
Cs1 -0.00062 0.00021 0.00184
Cs2 0.00069 -0.00192 -0.00098
Cs3 -0.00030 -0.00032 0.00065
Au1 -0.00024 0.00112 0.00018
Au2 0.00008 -0.00048 -0.00071
Hg1 0.00119 -0.00101 -0.00201
Hg2 0.00034 0.00088 -0.00034
Hg3 -0.00252 0.00547 0.00115
Hg4 -0.00193 -0.00396 0.00098
Hg5 0.00098 0.00053 0.00006
Hg6 0.00053 0.00144 0.00273
Hg7 0.00025 -0.00088 0.00012
Hg8 0.00288 -0.01296 -0.00103
Hg9 0.00054 -0.00053 0.00188

Cl21 moved by -0.00189 -0.00307 0.01456
Cl1 -0.00085 -0.00048 0.00109
Cl2 0.00069 -0.00236 -0.00058
Cl3 -0.00074 0.00023 0.00094
Cl4 0.00137 0.00055 0.00263
Cl5 0.00132 -0.00007 0.00065
Cl6 -0.00016 0.00139 -0.00093
Cl7 -0.00072 -0.00050 -0.00114
Cl8 -0.00765 -0.00304 -0.00365
Cl9 -0.00125 -0.00070 -0.00131
Cl10 0.00373 0.00322 0.00847
Cl11 0.00103 0.00071 0.00063
Cl12 -0.00149 -0.00032 0.00291
Cl13 0.00145 -0.00021 0.00112
Cl14 0.00275 0.00118 0.00094
Cl15 -0.00435 -0.00159 -0.00098
Cl16 -0.00140 -0.00012 0.00050
Cl17 0.00317 -0.00158 0.00970
Cl18 -0.00111 -0.00033 -0.00121
Cl19 -0.00065 0.00195 0.00042
Cl20 -0.00034 -0.00263 0.00033
Cl21 0.00155 0.00636 -0.02736
Cl22 -0.00064 -0.00041 -0.00080
Cl23 0.00258 0.00205 -0.00011
Cl24 -0.00013 -0.00022 0.00090
Cl25 -0.00088 -0.00143 -0.00244
Cl26 -0.00151 0.00072 -0.00026
Cl27 -0.00036 0.00229 0.00172
K1 -0.00046 0.00131 -0.00069
K2 0.00312 -0.00125 0.00346
K3 0.00042 0.00030 0.00150
K4 -0.00103 -0.00074 -0.00145
Cs1 -0.00052 -0.00058 0.00028
Cs2 0.00116 -0.00040 0.00151
Cs3 -0.00036 -0.00066 -0.00138
Au1 -0.00035 0.00042 -0.00040
Au2 0.00026 -0.00006 -0.00064
Hg1 0.00258 0.00074 -0.00101
Hg2 0.00073 -0.00030 -0.00081
Hg3 -0.00094 0.00249 0.00300
Hg4 -0.00178 -0.00189 0.00218
Hg5 0.00083 0.00004 -0.00134
Hg6 0.00076 0.00095 0.00055
Hg7 0.00009 -0.00096 -0.00208
Hg8 -0.00076 -0.00391 0.00465
Hg9 0.00083 -0.00014 0.00048

Cl21 moved by 0.00189 0.00307 -0.01456
Cl1 -0.00020 -0.00069 -0.00107
Cl2 0.00026 0.00036 0.00096
Cl3 0.00008 0.00110 -0.00080
Cl4 0.00009 0.00039 0.00006
Cl5 0.00168 -0.00022 0.00062
Cl6 0.00074 0.00053 -0.00063
Cl7 -0.00092 -0.00068 -0.00221
Cl8 0.00457 0.00236 0.00046
Cl9 -0.00159 -0.00109 -0.00293
Cl10 -0.00001 -0.00088 -0.00664
Cl11 0.00048 0.00006 -0.00098
Cl12 0.00124 0.00069 -0.00205
Cl13 0.00135 0.00009 0.00001
Cl14 0.00291 0.00074 -0.00013
Cl15 0.00863 0.00118 0.00212
Cl16 -0.00213 -0.00047 -0.00037
Cl17 -0.00566 0.00335 -0.01185
Cl18 -0.00098 0.00014 -0.00169
Cl19 0.00036 -0.00104 -0.00079
Cl20 0.00108 0.00171 -0.00001
Cl21 -0.00219 -0.00652 0.02739
Cl22 0.00233 -0.00084 0.00335
Cl23 -0.00047 -0.00173 0.00103
Cl24 0.00028 0.00003 -0.00022
Cl25 -0.00271 0.00103 0.00096
Cl26 -0.00200 0.00059 -0.00202
Cl27 -0.00297 -0.00077 0.00018
K1 0.00062 0.00000 0.00002
K2 -0.00287 -0.00040 -0.00477
K3 0.00009 -0.00095 -0.00134
K4 -0.00110 -0.00117 0.00200
Cs1 -0.00021 -0.00009 0.00162
Cs2 0.00005 -0.00027 -0.00192
Cs3 -0.00018 0.00051 0.00171
Au1 -0.00164 0.00000 -0.00059
Au2 -0.00018 -0.00103 -0.00070
Hg1 -0.00196 0.00040 0.00097
Hg2 -0.00003 0.00052 0.00054
Hg3 -0.00055 0.00096 -0.00380
Hg4 0.00102 -0.00082 -0.00323
Hg5 0.00093 0.00114 0.00088
Hg6 0.00067 0.00192 0.00386
Hg7 0.00034 -0.00086 0.00237
Hg8 0.00022 0.00228 -0.00292
Hg9 0.00052 -0.00159 0.00255

Cl22 moved by 0.01500 0.00001 0.00002
Cl1 -0.00085 -0.00065 0.00090
Cl2 -0.00099 0.00639 0.00260
Cl3 -0.00046 0.00049 0.00019
Cl4 0.00088 0.00050 0.00164
Cl5 0.00161 -0.00095 -0.00124
Cl6 0.00068 0.00138 -0.00068
Cl7 -0.00083 -0.00049 -0.00132
Cl8 0.00248 0.00180 0.00100
Cl9 -0.00135 -0.00072 -0.00156
Cl10 0.00202 0.00135 0.00114
Cl11 0.00064 0.00025 -0.00007
Cl12 -0.00026 0.00042 0.00096
Cl13 0.00156 -0.00002 0.00061
Cl14 0.00297 0.00100 0.00055
Cl15 0.00101 0.00056 -0.00045
Cl16 -0.00174 -0.00016 0.00029
Cl17 -0.00086 0.00110 -0.00078
Cl18 0.00161 -0.00030 0.00157
Cl19 -0.00314 -0.00080 0.00418
Cl20 0.00311 0.00063 -0.00248
Cl21 0.00358 -0.00799 -0.00251
Cl22 -0.12637 -0.00054 -0.07659
Cl23 -0.00033 -0.00022 -0.00050
Cl24 0.00012 -0.00002 0.00040
Cl25 -0.00053 -0.00064 -0.00054
Cl26 -0.00178 0.00067 -0.00089
Cl27 -0.00815 0.00016 0.00094
K1 -0.00034 0.00040 -0.00067
K2 -0.00134 -0.00123 -0.00019
K3 0.00232 -0.00357 0.00057
K4 -0.00108 -0.00101 -0.00002
Cs1 -0.00008 -0.00029 0.00087
Cs2 0.00091 -0.00205 -0.00144
Cs3 -0.00038 -0.00002 -0.00044
Au1 -0.00138 -0.00076 -0.00090
Au2 0.00015 -0.00049 -0.00062
Hg1 -0.00125 0.00007 -0.00017
Hg2 0.00202 -0.00004 -0.00011
Hg3 0.12348 0.00731 0.07304
Hg4 0.00149 -0.00173 -0.00058
Hg5 0.00073 0.00050 -0.00052
Hg6 0.00133 0.00140 0.00130
Hg7 0.00019 -0.00098 -0.00044
Hg8 -0.00064 0.00059 0.00228
Hg9 -0.00075 -0.00133 0.00068

Cl22 moved by -0.01500 -0.00001 -0.00002
Cl1 -0.00020 -0.00052 -0.00088
Cl2 0.00191 -0.00836 -0.00220
Cl3 -0.00019 0.00084 -0.00006
Cl4 0.00058 0.00044 0.00105
Cl5 0.00141 0.00067 0.00255
Cl6 -0.00010 0.00055 -0.00089
Cl7 -0.00081 -0.00069 -0.00203
Cl8 -0.00583 -0.00263 -0.00436
Cl9 -0.00149 -0.00107 -0.00268
Cl10 0.00175 0.00106 0.00091
Cl11 0.00088 0.00052 -0.00027
Cl12 0.00001 -0.00006 -0.00011
Cl13 0.00123 -0.00011 0.00052
Cl14 0.00268 0.00092 0.00027
Cl15 0.00340 -0.00094 0.00164
Cl16 -0.00179 -0.00042 -0.00016
Cl17 -0.00178 0.00074 -0.00171
Cl18 -0.00372 0.00011 -0.00453
Cl19 0.00285 0.00170 -0.00457
Cl20 -0.00233 -0.00158 0.00276
Cl21 -0.00429 0.00767 0.00283
Cl22 0.12213 -0.00112 0.07418
Cl23 0.00239 0.00049 0.00135
Cl24 0.00003 -0.00016 0.00029
Cl25 -0.00300 0.00020 -0.00090
Cl26 -0.00173 0.00064 -0.00139
Cl27 0.00496 0.00138 0.00120
K1 0.00052 0.00088 -0.00003
K2 0.00149 -0.00042 -0.00117
K3 -0.00187 0.00306 -0.00041
K4 -0.00104 -0.00090 0.00056
Cs1 -0.00066 -0.00038 0.00103
Cs2 0.00036 0.00143 0.00115
Cs3 -0.00015 -0.00012 0.00078
Au1 -0.00060 0.00117 -0.00009
Au2 -0.00008 -0.00061 -0.00072
Hg1 0.00172 0.00105 0.00037
Hg2 -0.00135 0.00028 -0.00017
Hg3 -0.11902 -0.00363 -0.06899
Hg4 -0.00187 -0.00085 -0.00089
Hg5 0.00102 0.00067 0.00007
Hg6 0.00010 0.00148 0.00312
Hg7 0.00024 -0.00084 0.00074
Hg8 0.00014 -0.00218 -0.00052
Hg9 0.00211 -0.00037 0.00236

Cl22 moved by -0.00059 0.01499 -0.00002
Cl1 -0.00044 -0.00054 -0.00011
Cl2 0.00204 0.00568 0.00363
Cl3 -0.00032 0.00077 0.00010
Cl4 0.00074 0.00049 0.00140
Cl5 0.00097 0.00021 0.00173
Cl6 0.00025 0.00117 -0.00094
Cl7 -0.00078 -0.00071 -0.00144
Cl8 -0.00088 -0.00019 -0.00133
Cl9 -0.00145 -0.00097 -0.00229
Cl10 0.00183 0.00131 0.00117
Cl11 0.00088 0.00041 -0.00015
Cl12 -0.00001 0.00000 0.00058
Cl13 0.00136 -0.00012 0.00050
Cl14 0.00284 0.00098 0.00043
Cl15 0.00240 0.00226 -0.00019
Cl16 -0.00166 -0.00003 0.00041
Cl17 -0.00107 0.00141 -0.00111
Cl18 -0.00177 -0.00011 -0.00242
Cl19 0.00039 0.00017 -0.00261
Cl20 0.00088 -0.00068 -0.00029
Cl21 -0.00354 0.00460 0.00103
Cl22 0.00668 -0.03125 -0.00805
Cl23 0.00163 0.00135 0.00017
Cl24 0.00004 -0.00013 0.00049
Cl25 -0.00215 0.00023 -0.00096
Cl26 -0.00171 0.00062 -0.00097
Cl27 -0.00113 -0.00311 0.00098
K1 -0.00010 0.00064 -0.00053
K2 0.00002 -0.00080 -0.00044
K3 -0.00499 0.00955 -0.00002
K4 -0.00105 -0.00095 0.00015
Cs1 -0.00036 -0.00035 0.00120
Cs2 0.00033 0.00596 0.00689
Cs3 -0.00020 -0.00006 0.00019
Au1 -0.00094 0.00011 -0.00047
Au2 -0.00001 -0.00055 -0.00069
Hg1 0.00067 0.00067 -0.00019
Hg2 0.00035 0.00086 -0.00139
Hg3 -0.00110 0.00712 0.00010
Hg4 0.00053 -0.00337 0.00022
Hg5 0.00068 0.00048 -0.00031
Hg6 0.00046 0.00143 0.00245
Hg7 0.00016 -0.00091 -0.00005
Hg8 -0.00119 -0.00307 0.00141
Hg9 0.00077 -0.00061 0.00172

Cl22 moved by 0.00059 -0.01499 0.00002
Cl1 -0.00061 -0.00063 0.00013
Cl2 -0.00104 -0.00762 -0.00316
Cl3 -0.00033 0.00057 0.00003
Cl4 0.00072 0.00045 0.00129
Cl5 0.00203 -0.00050 -0.00044
Cl6 0.00032 0.00075 -0.00063
Cl7 -0.00085 -0.00047 -0.00190
Cl8 -0.00233 -0.00055 -0.00194
Cl9 -0.00139 -0.00082 -0.00195
Cl10 0.00196 0.00111 0.00090
Cl11 0.00065 0.00037 -0.00019
Cl12 -0.00024 0.00037 0.00028
Cl13 0.00143 0.00000 0.00063
Cl14 0.00281 0.00094 0.00038
Cl15 0.00198 -0.00272 0.00140
Cl16 -0.00188 -0.00056 -0.00029
Cl17 -0.00157 0.00044 -0.00137
Cl18 -0.00034 -0.00009 -0.00051
Cl19 -0.00065 0.00077 0.00218
Cl20 -0.00016 -0.00030 0.00062
Cl21 0.00286 -0.00485 -0.00070
Cl22 -0.00396 0.02971 0.01134
Cl23 0.00044 -0.00105 0.00068
Cl24 0.00011 -0.00005 0.00020
Cl25 -0.00138 -0.00067 -0.00048
Cl26 -0.00179 0.00069 -0.00131
Cl27 -0.00207 0.00464 0.00100
K1 0.00027 0.00066 -0.00017
K2 0.00012 -0.00087 -0.00092
K3 0.00513 -0.00969 0.00016
K4 -0.00108 -0.00096 0.00039
Cs1 -0.00037 -0.00032 0.00071
Cs2 0.00096 -0.00680 -0.00752
Cs3 -0.00034 -0.00008 0.00015
Au1 -0.00104 0.00031 -0.00051
Au2 0.00009 -0.00055 -0.00066
Hg1 -0.00021 0.00044 0.00037
Hg2 0.00035 -0.00062 0.00111
Hg3 -0.00126 -0.00381 -0.00144
Hg4 -0.00092 0.00079 -0.00171
Hg5 0.00109 0.00070 -0.00014
Hg6 0.00097 0.00145 0.00197
Hg7 0.00028 -0.00091 0.00034
Hg8 0.00066 0.00146 0.00036
Hg9 0.00059 -0.00110 0.00132

Cl22 moved by -0.00189 -0.00307 0.01456
Cl1 -0.00095 -0.00064 0.00111
Cl2 0.00102 0.00407 0.00026
Cl3 -0.00048 0.00048 0.00032
Cl4 0.00082 0.00052 0.00177
Cl5 0.00058 0.00084 0.00143
Cl6 0.00025 0.00074 -0.00076
Cl7 -0.00058 -0.00034 -0.00129
Cl8 -0.00053 0.00034 -0.00102
Cl9 -0.00127 -0.00058 -0.00101
Cl10 0.00181 0.00130 0.00118
Cl11 0.00036 0.00020 -0.00006
Cl12 -0.00022 0.00031 0.00111
Cl13 0.00160 0.00005 0.00104
Cl14 0.00298 0.00100 0.00069
Cl15 0.00134 -0.00136 -0.00002
Cl16 -0.00165 -0.00006 0.00064
Cl17 -0.00078 0.00095 -0.00112
Cl18 0.00148 -0.00042 0.00179
Cl19 -0.00230 -0.00243 0.00946
Cl20 -0.00105 -0.00147 0.00061
Cl21 0.00096 -0.00209 -0.00201
Cl22 -0.05734 -0.00679 -0.05506
Cl23 0.00023 -0.00057 -0.00016
Cl24 -0.00009 -0.00011 0.00068
Cl25 -0.00154 -0.00041 -0.00124
Cl26 -0.00160 0.00072 -0.00058
Cl27 -0.00415 0.00097 -0.00394
K1 -0.00002 0.00055 -0.00046
K2 0.00010 -0.00076 0.00001
K3 0.00099 -0.00100 0.00083
K4 -0.00112 -0.00106 -0.00032
Cs1 -0.00028 -0.00010 0.00010
Cs2 0.00088 0.00509 0.00516
Cs3 -0.00067 -0.00003 -0.00059
Au1 -0.00096 0.00085 -0.00051
Au2 0.00015 -0.00039 -0.00067
Hg1 -0.00018 0.00014 -0.00007
Hg2 0.00060 -0.00143 -0.00119
Hg3 0.05927 0.00394 0.04206
Hg4 -0.00043 -0.00047 0.00009
Hg5 0.00067 0.00039 -0.00094
Hg6 0.00195 0.00148 0.00036
Hg7 0.00018 -0.00101 -0.00091
Hg8 -0.00015 -0.00009 0.00289
Hg9 0.00011 -0.00133 0.00033

Cl22 moved by 0.00189 0.00307 -0.01456
Cl1 -0.00009 -0.00053 -0.00110
Cl2 -0.00008 -0.00609 0.00012
Cl3 -0.00017 0.00086 -0.00019
Cl4 0.00064 0.00042 0.00092
Cl5 0.00241 -0.00112 -0.00013
Cl6 0.00033 0.00120 -0.00080
Cl7 -0.00106 -0.00083 -0.00206
Cl8 -0.00266 -0.00108 -0.00224
Cl9 -0.00157 -0.00121 -0.00322
Cl10 0.00198 0.00112 0.00088
Cl11 0.00115 0.00057 -0.00030
Cl12 -0.00003 0.00005 -0.00025
Cl13 0.00119 -0.00018 0.00008
Cl14 0.00267 0.00092 0.00012
Cl15 0.00305 0.00096 0.00120
Cl16 -0.00188 -0.00053 -0.00052
Cl17 -0.00186 0.00090 -0.00137
Cl18 -0.00366 0.00025 -0.00482
Cl19 0.00203 0.00328 -0.00966
Cl20 0.00182 0.00052 -0.00030
Cl21 -0.00171 0.00189 0.00234
Cl22 0.05753 0.00560 0.05749
Cl23 0.00184 0.00086 0.00102
Cl24 0.00025 -0.00008 0.00000
Cl25 -0.00199 -0.00003 -0.00020
Cl26 -0.00191 0.00059 -0.00170
Cl27 0.00098 0.00059 0.00586
K1 0.00019 0.00074 -0.00023
K2 0.00003 -0.00091 -0.00136
K3 -0.00047 0.00030 -0.00066
K4 -0.00101 -0.00085 0.00086
Cs1 -0.00046 -0.00058 0.00181
Cs2 0.00039 -0.00596 -0.00563
Cs3 0.00013 -0.00012 0.00093
Au1 -0.00103 -0.00045 -0.00047
Au2 -0.00007 -0.00071 -0.00067
Hg1 0.00063 0.00097 0.00025
Hg2 0.00010 0.00165 0.00091
Hg3 -0.05937 -0.00039 -0.04270
Hg4 0.00005 -0.00209 -0.00155
Hg5 0.00109 0.00079 0.00050
Hg6 -0.00051 0.00140 0.00405
Hg7 0.00025 -0.00081 0.00120
Hg8 -0.00038 -0.00152 -0.00114
Hg9 0.00125 -0.00037 0.00271

Cl23 moved by 0.01500 0.00001 0.00002
Cl1 -0.00049 -0.00041 0.00028
Cl2 -0.00325 -0.00275 0.00564
Cl3 -0.00040 0.00067 0.00012
Cl4 0.00084 0.00050 0.00147
Cl5 0.00101 -0.00013 0.00023
Cl6 0.00210 0.00195 -0.00096
Cl7 -0.00064 -0.00063 -0.00113
Cl8 -0.00090 -0.00035 -0.00164
Cl9 -0.00140 -0.00086 -0.00192
Cl10 0.00255 0.00279 -0.00094
Cl11 0.00082 0.00039 -0.00009
Cl12 0.00026 0.00028 0.00051
Cl13 0.00099 -0.00025 0.00012
Cl14 0.00304 0.00103 0.00041
Cl15 0.00208 -0.00114 -0.00133
Cl16 -0.00089 -0.00050 0.00128
Cl17 -0.00127 0.00092 -0.00091
Cl18 0.00304 0.00094 0.00072
Cl19 -0.00032 0.00014 -0.00016
Cl20 0.00085 -0.00323 -0.00065
Cl21 -0.00099 0.00931 0.00364
Cl22 -0.00053 -0.00007 0.00038
Cl23 -0.10667 -0.00865 -0.05495
Cl24 0.00008 -0.00010 0.00057
Cl25 -0.01004 0.00083 -0.00306
Cl26 -0.00177 0.00062 -0.00089
Cl27 -0.00133 0.00099 0.00144
K1 -0.00007 0.00059 -0.00062
K2 -0.00065 -0.00079 -0.00091
K3 0.00638 0.00235 -0.00399
K4 -0.00102 -0.00092 0.00024
Cs1 0.00102 -0.00306 -0.00332
Cs2 0.00114 -0.00065 0.00028
Cs3 -0.00031 -0.00005 -0.00002
Au1 0.00373 -0.00355 -0.00420
Au2 0.00007 -0.00049 -0.00069
Hg1 -0.00087 0.00078 0.00092
Hg2 0.00117 0.00052 -0.00090
Hg3 0.00066 0.00104 -0.00062
Hg4 0.00174 -0.00109 -0.00059
Hg5 -0.00030 0.00035 -0.00046
Hg6 0.00076 0.00139 0.00197
Hg7 0.00003 -0.00091 -0.00019
Hg8 0.10096 0.00219 0.06357
Hg9 -0.00123 -0.00001 0.00135

Cl23 moved by -0.01500 -0.00001 -0.00002
Cl1 -0.00056 -0.00076 -0.00026
Cl2 0.00418 0.00078 -0.00527
Cl3 -0.00025 0.00066 0.00001
Cl4 0.00062 0.00044 0.00122
Cl5 0.00201 -0.00016 0.00106
Cl6 -0.00155 -0.00002 -0.00062
Cl7 -0.00100 -0.00054 -0.00222
Cl8 -0.00231 -0.00039 -0.00162
Cl9 -0.00144 -0.00093 -0.00230
Cl10 0.00124 -0.00034 0.00298
Cl11 0.00070 0.00038 -0.00026
Cl12 -0.00052 0.00008 0.00035
Cl13 0.00179 0.00012 0.00100
Cl14 0.00261 0.00089 0.00040
Cl15 0.00233 0.00077 0.00255
Cl16 -0.00264 -0.00009 -0.00117
Cl17 -0.00137 0.00092 -0.00158
Cl18 -0.00519 -0.00118 -0.00367
Cl19 0.00003 0.00076 -0.00021
Cl20 -0.00011 0.00221 0.00096
Cl21 0.00023 -0.00952 -0.00332
Cl22 0.00219 -0.00115 0.00216
Cl23 0.10437 0.00871 0.05130
Cl24 0.00007 -0.00008 0.00012
Cl25 0.00658 -0.00125 0.00178
Cl26 -0.00173 0.00070 -0.00139
Cl27 -0.00200 0.00053 0.00048
K1 0.00025 0.00071 -0.00008
K2 0.00080 -0.00088 -0.00044
K3 -0.00627 -0.00320 0.00445
K4 -0.00111 -0.00098 0.00030
Cs1 -0.00182 0.00240 0.00526
Cs2 0.00015 -0.00002 -0.00064
Cs3 -0.00022 -0.00009 0.00036
Au1 -0.00567 0.00396 0.00318
Au2 0.00000 -0.00061 -0.00065
Hg1 0.00134 0.00033 -0.00075
Hg2 -0.00048 -0.00030 0.00062
Hg3 -0.00213 0.00233 -0.00019
Hg4 -0.00214 -0.00147 -0.00087
Hg5 0.00207 0.00083 0.00003
Hg6 0.00067 0.00148 0.00244
Hg7 0.00040 -0.00091 0.00048
Hg8 -0.09672 -0.00340 -0.05769
Hg9 0.00259 -0.00170 0.00171

Cl23 moved by -0.00059 0.01499 -0.00002
Cl1 -0.00054 -0.00058 0.00018
Cl2 0.00092 -0.00121 -0.00249
Cl3 -0.00034 0.00064 0.00010
Cl4 0.00074 0.00049 0.00134
Cl5 0.00163 -0.00011 0.00059
Cl6 0.00024 0.00060 -0.00073
Cl7 -0.00090 -0.00056 -0.00184
Cl8 -0.00172 -0.00017 -0.00171
Cl9 -0.00136 -0.00091 -0.00176
Cl10 0.00381 0.00330 -0.00084
Cl11 0.00081 0.00045 -0.00004
Cl12 -0.00010 0.00047 0.00013
Cl13 0.00135 0.00008 0.00070
Cl14 0.00281 0.00089 0.00041
Cl15 0.00154 0.00011 0.00155
Cl16 -0.00186 -0.00039 -0.00006
Cl17 -0.00125 0.00077 -0.00098
Cl18 -0.00031 0.00070 -0.00072
Cl19 -0.00023 0.00069 -0.00005
Cl20 -0.00126 0.00186 0.00060
Cl21 0.00142 0.00720 0.00384
Cl22 0.00053 0.00054 0.00078
Cl23 -0.00305 -0.02397 -0.00351
Cl24 0.00009 -0.00011 0.00032
Cl25 -0.00285 -0.00302 -0.00150
Cl26 -0.00169 0.00082 -0.00122
Cl27 -0.00148 0.00114 0.00127
K1 0.00013 0.00065 -0.00030
K2 -0.00025 -0.00076 -0.00095
K3 0.00378 0.00128 -0.00232
K4 -0.00108 -0.00101 0.00048
Cs1 -0.00200 0.00258 0.00691
Cs2 -0.00111 0.00592 -0.00144
Cs3 -0.00024 -0.00011 0.00003
Au1 -0.00166 0.00080 0.00002
Au2 0.00006 -0.00052 -0.00066
Hg1 -0.00067 -0.00018 0.00027
Hg2 0.00018 -0.00015 0.00013
Hg3 0.00005 0.00000 -0.00029
Hg4 -0.00007 -0.00090 -0.00199
Hg5 0.00098 0.00075 -0.00023
Hg6 0.00061 0.00129 0.00197
Hg7 0.00018 -0.00103 0.00023
Hg8 0.00333 0.00276 0.00266
Hg9 0.00084 -0.00108 0.00111

Cl23 moved by 0.00059 -0.01499 0.00002
Cl1 -0.00051 -0.00059 -0.00016
Cl2 0.00004 -0.00073 0.00282
Cl3 -0.00031 0.00070 0.00004
Cl4 0.00072 0.00045 0.00135
Cl5 0.00138 -0.00018 0.00069
Cl6 0.00033 0.00133 -0.00083
Cl7 -0.00074 -0.00062 -0.00151
Cl8 -0.00148 -0.00057 -0.00155
Cl9 -0.00148 -0.00088 -0.00247
Cl10 0.00002 -0.00085 0.00286
Cl11 0.00071 0.00033 -0.00031
Cl12 -0.00015 -0.00011 0.00073
Cl13 0.00144 -0.00021 0.00042
Cl14 0.00284 0.00103 0.00041
Cl15 0.00285 -0.00049 -0.00035
Cl16 -0.00168 -0.00019 0.00018
Cl17 -0.00139 0.00108 -0.00151
Cl18 -0.00182 -0.00091 -0.00221
Cl19 -0.00006 0.00021 -0.00032
Cl20 0.00205 -0.00286 -0.00029
Cl21 -0.00209 -0.00742 -0.00346
Cl22 0.00112 -0.00179 0.00178
Cl23 0.00579 0.02386 0.00501
Cl24 0.00007 -0.00007 0.00036
Cl25 -0.00055 0.00256 0.00013
Cl26 -0.00182 0.00049 -0.00106
Cl27 -0.00185 0.00039 0.00066
K1 0.00005 0.00064 -0.00039
K2 0.00038 -0.00092 -0.00040
K3 -0.00330 -0.00189 0.00249
K4 -0.00105 -0.00090 0.00006
Cs1 0.00129 -0.00326 -0.00512
Cs2 0.00226 -0.00625 0.00099
Cs3 -0.00030 -0.00003 0.00031
Au1 -0.00035 -0.00037 -0.00098
Au2 0.00002 -0.00058 -0.00068
Hg1 0.00112 0.00129 -0.00010
Hg2 0.00051 0.00037 -0.00040
Hg3 -0.00151 0.00337 -0.00053
Hg4 -0.00031 -0.00166 0.00052
Hg5 0.00078 0.00042 -0.00022
Hg6 0.00083 0.00159 0.00245
Hg7 0.00025 -0.00078 0.00006
Hg8 -0.00461 -0.00440 -0.00136
Hg9 0.00052 -0.00063 0.00192

Cl23 moved by -0.00189 -0.00307 0.01456
Cl1 -0.00050 -0.00043 0.00059
Cl2 -0.00216 -0.00517 0.01253
Cl3 -0.00047 0.00071 0.00041
Cl4 0.00085 0.00057 0.00176
Cl5 0.00075 -0.00022 0.00091
Cl6 0.00065 0.00120 -0.00100
Cl7 -0.00034 -0.00066 -0.00026
Cl8 -0.00152 -0.00039 -0.00227
Cl9 -0.00126 -0.00090 -0.00121
Cl10 -0.00078 -0.00206 0.00232
Cl11 0.00083 0.00047 0.00020
Cl12 -0.00023 0.00014 0.00070
Cl13 0.00099 -0.00008 0.00058
Cl14 0.00284 0.00098 0.00064
Cl15 0.00124 0.00055 0.00117
Cl16 -0.00096 -0.00047 0.00096
Cl17 -0.00092 0.00118 -0.00086
Cl18 0.00012 0.00028 -0.00085
Cl19 -0.00039 0.00029 0.00034
Cl20 0.00054 -0.00059 -0.00074
Cl21 0.00063 0.00513 0.00021
Cl22 0.00017 -0.00121 0.00072
Cl23 -0.03594 -0.00002 -0.06403
Cl24 -0.00005 -0.00017 0.00083
Cl25 -0.00582 0.00097 -0.00589
Cl26 -0.00134 0.00107 -0.00050
Cl27 -0.00124 0.00066 0.00120
K1 -0.00041 0.00049 -0.00081
K2 -0.00009 -0.00082 -0.00057
K3 -0.00765 -0.00416 0.00680
K4 -0.00101 -0.00101 -0.00053
Cs1 -0.00241 0.00473 0.00997
Cs2 0.00109 -0.00175 0.00118
Cs3 -0.00035 -0.00001 -0.00053
Au1 -0.00015 -0.00060 -0.00128
Au2 0.00008 -0.00037 -0.00068
Hg1 0.00083 0.00114 0.00214
Hg2 0.00164 0.00099 -0.00255
Hg3 -0.00083 0.00271 -0.00016
Hg4 -0.00008 -0.00260 -0.00163
Hg5 0.00024 0.00037 -0.00072
Hg6 0.00075 0.00122 0.00113
Hg7 -0.00011 -0.00109 -0.00088
Hg8 0.05246 -0.00049 0.03941
Hg9 0.00035 -0.00056 0.00124

Cl23 moved by 0.00189 0.00307 -0.01456
Cl1 -0.00055 -0.00074 -0.00057
Cl2 0.00311 0.00313 -0.01192
Cl3 -0.00018 0.00062 -0.00028
Cl4 0.00060 0.00037 0.00093
Cl5 0.00226 -0.00007 0.00036
Cl6 -0.00008 0.00073 -0.00056
Cl7 -0.00129 -0.00051 -0.00307
Cl8 -0.00169 -0.00034 -0.00098
Cl9 -0.00158 -0.00088 -0.00303
Cl10 0.00465 0.00458 -0.00030
Cl11 0.00068 0.00030 -0.00055
Cl12 -0.00002 0.00022 0.00017
Cl13 0.00182 -0.00005 0.00055
Cl14 0.00281 0.00094 0.00018
Cl15 0.00314 -0.00092 0.00003
Cl16 -0.00259 -0.00011 -0.00087
Cl17 -0.00172 0.00067 -0.00163
Cl18 -0.00224 -0.00048 -0.00206
Cl19 0.00011 0.00061 -0.00071
Cl20 0.00019 -0.00036 0.00107
Cl21 -0.00136 -0.00543 0.00007
Cl22 0.00148 -0.00002 0.00182
Cl23 0.03679 0.00041 0.06472
Cl24 0.00021 -0.00002 -0.00015
Cl25 0.00243 -0.00140 0.00445
Cl26 -0.00217 0.00023 -0.00178
Cl27 -0.00209 0.00086 0.00072
K1 0.00058 0.00080 0.00012
K2 0.00024 -0.00085 -0.00078
K3 0.00783 0.00338 -0.00651
K4 -0.00112 -0.00090 0.00107
Cs1 0.00176 -0.00567 -0.00844
Cs2 0.00019 0.00108 -0.00153
Cs3 -0.00018 -0.00013 0.00087
Au1 -0.00187 0.00104 0.00032
Au2 0.00000 -0.00073 -0.00066
Hg1 -0.00039 -0.00004 -0.00200
Hg2 -0.00093 -0.00076 0.00226
Hg3 -0.00064 0.00068 -0.00064
Hg4 -0.00030 0.00003 0.00017
Hg5 0.00153 0.00080 0.00027
Hg6 0.00069 0.00166 0.00329
Hg7 0.00055 -0.00073 0.00117
Hg8 -0.05167 -0.00089 -0.03737
Hg9 0.00101 -0.00116 0.00178

Cl24 moved by 0.01500 0.00001 0.00002
Cl1 -0.00099 0.00101 -0.00065
Cl2 0.00095 -0.00084 -0.00026
Cl3 0.00125 0.01121 -0.00136
Cl4 0.00074 -0.00258 0.00074
Cl5 0.00124 -0.00033 -0.00301
Cl6 0.00046 0.00103 -0.00120
Cl7 0.00118 -0.00052 -0.00105
Cl8 -0.00164 -0.00039 -0.00178
Cl9 0.00207 -0.00234 -0.00028
Cl10 0.00189 0.00110 0.00090
Cl11 -0.00026 0.00021 -0.00055
Cl12 -0.00015 -0.00013 0.00031
Cl13 0.00172 0.00005 0.00063
Cl14 0.00544 0.00154 -0.00060
Cl15 0.00213 -0.00018 0.00037
Cl16 -0.00323 -0.00060 0.00112
Cl17 -0.00088 0.00090 -0.00123
Cl18 -0.00118 -0.00011 -0.00169
Cl19 0.00023 0.00061 -0.00054
Cl20 0.00045 -0.00043 0.00012
Cl21 -0.00024 -0.00005 -0.00002
Cl22 0.00087 -0.00065 0.00109
Cl23 0.00103 0.00015 0.00030
Cl24 -0.07774 -0.07235 0.01119
Cl25 -0.00181 -0.00027 -0.00071
Cl26 -0.00179 0.00099 -0.00045
Cl27 -0.00123 0.00089 0.00123
K1 0.00159 0.00004 0.00073
K2 0.00021 -0.00087 -0.00054
K3 0.00026 -0.00040 0.00049
K4 -0.00203 -0.00062 -0.00034
Cs1 -0.00036 -0.00048 0.00072
Cs2 0.00071 -0.00027 -0.00002
Cs3 -0.00107 -0.00053 -0.00013
Au1 -0.00107 0.00005 -0.00048
Au2 0.06682 0.06626 -0.00945
Hg1 0.00017 0.00065 0.00039
Hg2 0.00011 -0.00033 -0.00070
Hg3 -0.00139 0.00170 -0.00016
Hg4 -0.00071 -0.00132 -0.00003
Hg5 0.00138 0.00066 0.00189
Hg6 0.00304 0.00030 0.00168
Hg7 0.00185 -0.00100 0.00021
Hg8 -0.00046 -0.00081 0.00121
Hg9 0.00044 -0.00097 0.00190

Cl24 moved by -0.01500 -0.00001 -0.00002
Cl1 -0.00004 -0.00218 0.00066
Cl2 -0.00002 -0.00114 0.00066
Cl3 -0.00185 -0.00959 0.00144
Cl4 0.00073 0.00359 0.00196
Cl5 0.00175 0.00005 0.00429
Cl6 0.00012 0.00090 -0.00037
Cl7 -0.00285 -0.00065 -0.00231
Cl8 -0.00155 -0.00035 -0.00148
Cl9 -0.00483 0.00051 -0.00390
Cl10 0.00189 0.00132 0.00116
Cl11 0.00178 0.00056 0.00021
Cl12 -0.00009 0.00049 0.00055
Cl13 0.00108 -0.00018 0.00050
Cl14 0.00017 0.00037 0.00144
Cl15 0.00226 -0.00020 0.00081
Cl16 -0.00031 0.00002 -0.00101
Cl17 -0.00176 0.00094 -0.00126
Cl18 -0.00093 -0.00009 -0.00123
Cl19 -0.00053 0.00029 0.00018
Cl20 0.00029 -0.00054 0.00020
Cl21 -0.00049 -0.00020 0.00034
Cl22 0.00077 -0.00058 0.00145
Cl23 0.00102 0.00013 0.00055
Cl24 0.07587 0.06841 -0.00988
Cl25 -0.00172 -0.00018 -0.00073
Cl26 -0.00173 0.00031 -0.00184
Cl27 -0.00210 0.00063 0.00069
K1 -0.00147 0.00129 -0.00150
K2 -0.00007 -0.00080 -0.00081
K3 0.00024 -0.00025 -0.00033
K4 -0.00009 -0.00129 0.00088
Cs1 -0.00037 -0.00020 0.00119
Cs2 0.00058 -0.00040 -0.00033
Cs3 0.00051 0.00037 0.00047
Au1 -0.00092 0.00036 -0.00050
Au2 -0.06478 -0.06384 0.00763
Hg1 0.00028 0.00046 -0.00021
Hg2 0.00065 0.00054 0.00038
Hg3 -0.00007 0.00168 -0.00065
Hg4 0.00034 -0.00125 -0.00144
Hg5 0.00038 0.00051 -0.00236
Hg6 -0.00157 0.00251 0.00271
Hg7 -0.00144 -0.00081 0.00009
Hg8 -0.00007 -0.00080 0.00056
Hg9 0.00091 -0.00074 0.00114

Cl24 moved by -0.00059 0.01499 -0.00002
Cl1 -0.00009 0.00397 -0.00241
Cl2 0.00056 -0.00106 -0.00001
Cl3 0.00954 0.00695 -0.00143
Cl4 -0.00331 0.00543 0.00244
Cl5 0.00110 -0.00141 -0.00072
Cl6 0.00035 0.00098 -0.00098
Cl7 0.00007 -0.00090 -0.00144
Cl8 -0.00159 -0.00034 -0.00158
Cl9 -0.00462 -0.00031 -0.00361
Cl10 0.00188 0.00111 0.00102
Cl11 0.00127 0.00290 0.00100
Cl12 -0.00036 -0.00010 0.00088
Cl13 0.00170 0.00023 0.00074
Cl14 0.00334 0.00077 -0.00011
Cl15 0.00211 -0.00014 0.00049
Cl16 -0.00200 -0.00107 0.00036
Cl17 -0.00102 0.00118 -0.00140
Cl18 -0.00115 -0.00008 -0.00174
Cl19 -0.00034 0.00046 0.00018
Cl20 0.00039 -0.00044 0.00015
Cl21 -0.00029 0.00000 0.00007
Cl22 0.00089 -0.00064 0.00126
Cl23 0.00102 0.00012 0.00035
Cl24 -0.06955 -0.11123 0.01680
Cl25 -0.00179 -0.00021 -0.00091
Cl26 -0.00151 0.00129 -0.00026
Cl27 -0.00138 0.00073 0.00116
K1 -0.00151 0.00318 -0.00275
K2 0.00002 -0.00098 -0.00096
K3 0.00025 -0.00032 0.00026
K4 -0.00130 -0.00033 -0.00050
Cs1 -0.00034 -0.00060 0.00132
Cs2 0.00068 -0.00029 -0.00022
Cs3 -0.00066 -0.00097 -0.00005
Au1 -0.00101 0.00016 -0.00049
Au2 0.06554 0.09432 -0.01268
Hg1 0.00025 0.00056 0.00004
Hg2 0.00069 0.00088 -0.00024
Hg3 -0.00107 0.00178 -0.00050
Hg4 -0.00029 -0.00160 -0.00005
Hg5 0.00081 0.00175 0.00178
Hg6 0.00293 -0.00204 0.00182
Hg7 -0.00014 -0.00161 -0.00018
Hg8 -0.00026 -0.00080 0.00111
Hg9 0.00020 -0.00124 0.00200

Cl24 moved by 0.00059 -0.01499 0.00002
Cl1 -0.00098 -0.00525 0.00253
Cl2 0.00037 -0.00092 0.00042
Cl3 -0.00986 -0.00545 0.00149
Cl4 0.00467 -0.00436 0.00027
Cl5 0.00190 0.00112 0.00203
Cl6 0.00023 0.00095 -0.00059
Cl7 -0.00171 -0.00026 -0.00190
Cl8 -0.00161 -0.00040 -0.00168
Cl9 0.00187 -0.00146 -0.00056
Cl10 0.00191 0.00131 0.00104
Cl11 0.00022 -0.00221 -0.00140
Cl12 0.00011 0.00045 -0.00002
Cl13 0.00109 -0.00036 0.00039
Cl14 0.00233 0.00116 0.00092
Cl15 0.00228 -0.00024 0.00069
Cl16 -0.00154 0.00049 -0.00027
Cl17 -0.00161 0.00067 -0.00109
Cl18 -0.00095 -0.00012 -0.00117
Cl19 0.00005 0.00045 -0.00056
Cl20 0.00035 -0.00052 0.00017
Cl21 -0.00044 -0.00024 0.00024
Cl22 0.00075 -0.00058 0.00127
Cl23 0.00104 0.00016 0.00050
Cl24 0.06505 0.10654 -0.01530
Cl25 -0.00173 -0.00024 -0.00053
Cl26 -0.00200 0.00001 -0.00203
Cl27 -0.00194 0.00080 0.00076
K1 0.00161 -0.00186 0.00195
K2 0.00012 -0.00069 -0.00038
K3 0.00026 -0.00033 -0.00010
K4 -0.00083 -0.00156 0.00105
Cs1 -0.00039 -0.00008 0.00058
Cs2 0.00062 -0.00038 -0.00012
Cs3 0.00010 0.00080 0.00039
Au1 -0.00098 0.00025 -0.00050
Au2 -0.06101 -0.09106 0.01058
Hg1 0.00020 0.00055 0.00014
Hg2 0.00004 -0.00069 -0.00007
Hg3 -0.00039 0.00160 -0.00031
Hg4 -0.00008 -0.00097 -0.00141
Hg5 0.00094 -0.00061 -0.00225
Hg6 -0.00150 0.00490 0.00258
Hg7 0.00055 -0.00011 0.00053
Hg8 -0.00027 -0.00081 0.00067
Hg9 0.00116 -0.00046 0.00101

Cl24 moved by -0.00189 -0.00307 0.01456
Cl1 -0.00062 -0.00382 0.00089
Cl2 0.00000 -0.00134 0.00107
Cl3 -0.00432 -0.00412 -0.00597
Cl4 0.00096 0.00056 0.00015
Cl5 -0.00133 -0.00037 0.00707
Cl6 -0.00013 0.00073 0.00021
Cl7 -0.00141 -0.00050 -0.00209
Cl8 -0.00151 -0.00028 -0.00119
Cl9 -0.00108 -0.00152 -0.00300
Cl10 0.00210 0.00149 0.00152
Cl11 0.00102 0.00040 -0.00044
Cl12 -0.00019 0.00089 0.00042
Cl13 0.00115 -0.00021 0.00039
Cl14 -0.00107 0.00011 0.00120
Cl15 0.00226 -0.00026 0.00088
Cl16 0.00319 0.00062 0.00665
Cl17 -0.00130 0.00071 -0.00119
Cl18 -0.00096 -0.00007 -0.00108
Cl19 -0.00025 0.00094 -0.00031
Cl20 0.00024 -0.00060 0.00042
Cl21 -0.00056 -0.00006 0.00077
Cl22 0.00086 -0.00046 0.00168
Cl23 0.00125 0.00013 0.00098
Cl24 0.03421 0.04722 -0.03409
Cl25 -0.00156 -0.00024 0.00003
Cl26 -0.00169 0.00056 -0.00172
Cl27 -0.00140 0.00091 0.00120
K1 0.00160 -0.00129 0.00321
K2 0.00003 -0.00091 -0.00104
K3 0.00026 -0.00014 -0.00093
K4 -0.00074 -0.00148 0.00122
Cs1 -0.00059 0.00027 0.00072
Cs2 0.00062 -0.00071 -0.00102
Cs3 -0.00003 0.00015 0.00109
Au1 -0.00085 0.00060 -0.00048
Au2 -0.02985 -0.03957 0.01820
Hg1 0.00018 0.00025 -0.00084
Hg2 0.00149 0.00022 0.00090
Hg3 -0.00093 0.00147 -0.00110
Hg4 -0.00007 -0.00118 -0.00132
Hg5 0.00047 0.00088 0.00064
Hg6 0.00016 0.00204 0.00394
Hg7 -0.00024 -0.00039 0.00166
Hg8 -0.00040 -0.00081 -0.00030
Hg9 0.00102 -0.00081 0.00100

Cl24 moved by 0.00189 0.00307 -0.01456
Cl1 -0.00043 0.00257 -0.00084
Cl2 0.00093 -0.00064 -0.00066
Cl3 0.00374 0.00552 0.00617
Cl4 0.00053 0.00036 0.00252
Cl5 0.00444 0.00010 -0.00599
Cl6 0.00070 0.00120 -0.00176
Cl7 -0.00024 -0.00067 -0.00125
Cl8 -0.00169 -0.00046 -0.00206
Cl9 -0.00179 -0.00026 -0.00125
Cl10 0.00169 0.00094 0.00055
Cl11 0.00051 0.00039 0.00009
Cl12 -0.00006 -0.00052 0.00044
Cl13 0.00164 0.00008 0.00072
Cl14 0.00661 0.00179 -0.00036
Cl15 0.00214 -0.00013 0.00031
Cl16 -0.00655 -0.00117 -0.00630
Cl17 -0.00134 0.00114 -0.00129
Cl18 -0.00115 -0.00013 -0.00183
Cl19 -0.00004 -0.00004 -0.00005
Cl20 0.00049 -0.00037 -0.00010
Cl21 -0.00018 -0.00019 -0.00044
Cl22 0.00079 -0.00077 0.00087
Cl23 0.00081 0.00015 -0.00012
Cl24 -0.03442 -0.04808 0.03411
Cl25 -0.00197 -0.00020 -0.00146
Cl26 -0.00182 0.00075 -0.00058
Cl27 -0.00192 0.00061 0.00073
K1 -0.00159 0.00273 -0.00411
K2 0.00011 -0.00076 -0.00032
K3 0.00025 -0.00051 0.00109
K4 -0.00138 -0.00044 -0.00066
Cs1 -0.00015 -0.00093 0.00120
Cs2 0.00068 0.00003 0.00066
Cs3 -0.00050 -0.00029 -0.00074
Au1 -0.00114 -0.00018 -0.00051
Au2 0.03032 0.03901 -0.01909
Hg1 0.00026 0.00085 0.00100
Hg2 -0.00076 0.00000 -0.00123
Hg3 -0.00054 0.00191 0.00027
Hg4 -0.00031 -0.00139 -0.00016
Hg5 0.00116 0.00030 -0.00080
Hg6 0.00129 0.00083 0.00048
Hg7 0.00066 -0.00142 -0.00134
Hg8 -0.00013 -0.00080 0.00207
Hg9 0.00034 -0.00090 0.00203

Cl25 moved by 0.01500 0.00001 0.00002
Cl1 -0.00069 -0.00063 0.00034
Cl2 0.01101 0.00322 -0.00843
Cl3 -0.00022 0.00067 0.00017
Cl4 0.00067 0.00052 0.00153
Cl5 0.00596 -0.00100 0.00304
Cl6 -0.00020 0.00063 -0.00312
Cl7 -0.00121 -0.00050 -0.00242
Cl8 -0.00203 -0.00024 -0.00215
Cl9 -0.00133 -0.00085 -0.00199
Cl10 0.00187 0.00132 0.00125
Cl11 0.00103 0.00062 0.00024
Cl12 -0.00020 0.00039 0.00055
Cl13 0.00161 0.00009 0.00098
Cl14 0.00270 0.00094 0.00037
Cl15 0.00797 0.00126 0.00242
Cl16 -0.00165 -0.00028 0.00016
Cl17 -0.00123 0.00022 -0.00246
Cl18 -0.00173 -0.00007 -0.00173
Cl19 0.00023 0.00069 -0.00023
Cl20 0.00026 0.00018 0.00047
Cl21 0.00364 -0.01028 -0.00054
Cl22 0.00206 -0.00095 0.00159
Cl23 -0.00728 -0.00134 -0.00527
Cl24 0.00003 -0.00012 0.00054
Cl25 -0.10824 0.00356 -0.04539
Cl26 -0.00166 0.00071 -0.00097
Cl27 -0.00274 0.00073 0.00027
K1 0.00191 0.00193 -0.00421
K2 0.00107 -0.00244 -0.00058
K3 0.00373 -0.00178 -0.00118
K4 -0.00111 -0.00098 0.00013
Cs1 -0.00048 -0.00026 0.00072
Cs2 0.00015 -0.00053 -0.00024
Cs3 -0.00020 -0.00009 0.00006
Au1 -0.00321 0.00347 0.00446
Au2 -0.00009 -0.00047 -0.00066
Hg1 0.00146 0.00023 -0.00013
Hg2 -0.00246 -0.00128 0.00127
Hg3 -0.00087 0.00163 0.00055
Hg4 -0.00294 -0.00018 -0.00068
Hg5 0.00087 0.00055 -0.00018
Hg6 0.00035 0.00130 0.00181
Hg7 0.00022 -0.00100 -0.00021
Hg8 0.09181 0.00155 0.05879
Hg9 0.00118 -0.00114 0.00105

Cl25 moved by -0.01500 -0.00001 -0.00002
Cl1 -0.00036 -0.00054 -0.00031
Cl2 -0.01024 -0.00529 0.00897
Cl3 -0.00043 0.00067 -0.00003
Cl4 0.00079 0.00043 0.00116
Cl5 -0.00290 0.00068 -0.00171
Cl6 0.00076 0.00130 0.00154
Cl7 -0.00041 -0.00067 -0.00092
Cl8 -0.00117 -0.00050 -0.00111
Cl9 -0.00151 -0.00093 -0.00224
Cl10 0.00192 0.00110 0.00082
Cl11 0.00048 0.00015 -0.00059
Cl12 -0.00005 -0.00003 0.00032
Cl13 0.00119 -0.00022 0.00015
Cl14 0.00295 0.00098 0.00045
Cl15 -0.00342 -0.00157 -0.00120
Cl16 -0.00188 -0.00030 -0.00004
Cl17 -0.00138 0.00163 -0.00001
Cl18 -0.00038 -0.00013 -0.00119
Cl19 -0.00052 0.00021 -0.00013
Cl20 0.00048 -0.00115 -0.00015
Cl21 -0.00438 0.01016 0.00085
Cl22 -0.00041 -0.00028 0.00095
Cl23 0.00933 0.00164 0.00603
Cl24 0.00012 -0.00006 0.00015
Cl25 0.10952 -0.00393 0.04787
Cl26 -0.00185 0.00060 -0.00131
Cl27 -0.00058 0.00081 0.00165
K1 -0.00170 -0.00064 0.00351
K2 -0.00092 0.00073 -0.00078
K3 -0.00289 0.00097 0.00122
K4 -0.00102 -0.00093 0.00041
Cs1 -0.00027 -0.00041 0.00118
Cs2 0.00115 -0.00015 -0.00011
Cs3 -0.00034 -0.00005 0.00028
Au1 0.00123 -0.00303 -0.00541
Au2 0.00017 -0.00062 -0.00068
Hg1 -0.00100 0.00088 0.00030
Hg2 0.00314 0.00149 -0.00158
Hg3 -0.00061 0.00175 -0.00136
Hg4 0.00252 -0.00237 -0.00081
Hg5 0.00089 0.00062 -0.00027
Hg6 0.00110 0.00158 0.00260
Hg7 0.00021 -0.00081 0.00050
Hg8 -0.09751 -0.00315 -0.06093
Hg9 0.00017 -0.00057 0.00198

Cl25 moved by -0.00059 0.01499 -0.00002
Cl1 -0.00062 -0.00059 0.00023
Cl2 0.00217 -0.00152 -0.00077
Cl3 -0.00038 0.00050 0.00016
Cl4 0.00077 0.00044 0.00138
Cl5 0.00053 0.00022 -0.00014
Cl6 0.00013 -0.00022 -0.00114
Cl7 -0.00080 -0.00056 -0.00172
Cl8 -0.00151 -0.00007 -0.00216
Cl9 -0.00136 -0.00083 -0.00200
Cl10 0.00185 0.00112 0.00076
Cl11 0.00098 0.00051 0.00020
Cl12 -0.00007 0.00028 0.00030
Cl13 0.00155 0.00013 0.00091
Cl14 0.00280 0.00092 0.00047
Cl15 0.00326 -0.00008 0.00102
Cl16 -0.00178 -0.00034 0.00009
Cl17 -0.00258 0.00149 -0.00003
Cl18 -0.00138 0.00001 -0.00156
Cl19 -0.00023 0.00106 -0.00002
Cl20 0.00094 0.00065 0.00049
Cl21 -0.00429 0.00615 -0.00035
Cl22 0.00035 -0.00016 0.00110
Cl23 0.00234 -0.00257 0.00139
Cl24 0.00003 -0.00008 0.00031
Cl25 0.00602 -0.02142 0.00017
Cl26 -0.00172 0.00069 -0.00111
Cl27 -0.00110 0.00258 0.00071
K1 0.00060 0.00176 -0.00277
K2 0.00036 0.00795 0.00116
K3 -0.00224 0.00090 0.00124
K4 -0.00109 -0.00098 0.00026
Cs1 -0.00055 -0.00027 0.00076
Cs2 0.00080 -0.00032 0.00025
Cs3 -0.00026 -0.00025 -0.00004
Au1 -0.00148 0.00101 0.00153
Au2 0.00012 -0.00046 -0.00069
Hg1 0.00006 0.00023 0.00154
Hg2 0.00059 -0.00011 0.00009
Hg3 -0.00118 -0.00005 -0.00090
Hg4 0.00074 -0.00086 -0.00142
Hg5 0.00096 0.00062 -0.00031
Hg6 0.00050 0.00120 0.00189
Hg7 0.00018 -0.00094 0.00005
Hg8 -0.00509 0.00358 -0.00243
Hg9 0.00110 -0.00131 0.00112

Cl25 moved by 0.00059 -0.01499 0.00002
Cl1 -0.00043 -0.00058 -0.00021
Cl2 -0.00118 -0.00043 0.00112
Cl3 -0.00027 0.00083 -0.00002
Cl4 0.00069 0.00050 0.00132
Cl5 0.00251 -0.00053 0.00144
Cl6 0.00044 0.00215 -0.00041
Cl7 -0.00084 -0.00061 -0.00163
Cl8 -0.00169 -0.00067 -0.00110
Cl9 -0.00148 -0.00095 -0.00223
Cl10 0.00194 0.00130 0.00131
Cl11 0.00054 0.00026 -0.00054
Cl12 -0.00018 0.00009 0.00057
Cl13 0.00125 -0.00026 0.00022
Cl14 0.00285 0.00100 0.00034
Cl15 0.00115 -0.00030 0.00017
Cl16 -0.00175 -0.00025 0.00004
Cl17 -0.00007 0.00036 -0.00244
Cl18 -0.00073 -0.00020 -0.00135
Cl19 -0.00006 -0.00016 -0.00034
Cl20 -0.00020 -0.00161 -0.00017
Cl21 0.00350 -0.00639 0.00063
Cl22 0.00129 -0.00106 0.00144
Cl23 -0.00039 0.00282 -0.00062
Cl24 0.00012 -0.00010 0.00037
Cl25 -0.01017 0.02032 -0.00215
Cl26 -0.00178 0.00062 -0.00117
Cl27 -0.00225 -0.00109 0.00123
K1 -0.00042 -0.00044 0.00207
K2 -0.00016 -0.00900 -0.00234
K3 0.00279 -0.00154 -0.00108
K4 -0.00104 -0.00093 0.00028
Cs1 -0.00018 -0.00040 0.00115
Cs2 0.00049 -0.00036 -0.00060
Cs3 -0.00028 0.00011 0.00038
Au1 -0.00053 -0.00056 -0.00248
Au2 -0.00005 -0.00064 -0.00066
Hg1 0.00040 0.00088 -0.00136
Hg2 0.00011 0.00032 -0.00036
Hg3 -0.00026 0.00343 0.00009
Hg4 -0.00111 -0.00170 -0.00005
Hg5 0.00081 0.00055 -0.00014
Hg6 0.00094 0.00167 0.00251
Hg7 0.00025 -0.00087 0.00023
Hg8 0.00521 -0.00519 0.00464
Hg9 0.00025 -0.00040 0.00191

Cl25 moved by -0.00189 -0.00307 0.01456
Cl1 -0.00092 -0.00050 0.00099
Cl2 -0.00134 -0.00160 -0.00074
Cl3 -0.00036 0.00070 0.00035
Cl4 0.00090 0.00071 0.00213
Cl5 0.00343 -0.00079 0.00205
Cl6 -0.00229 -0.00058 0.00423
Cl7 -0.00116 -0.00064 -0.00138
Cl8 -0.00186 -0.00051 -0.00219
Cl9 -0.00130 -0.00087 -0.00161
Cl10 0.00205 0.00121 0.00122
Cl11 0.00103 0.00059 0.00030
Cl12 -0.00043 0.00024 0.00111
Cl13 0.00191 0.00036 0.00166
Cl14 0.00299 0.00092 0.00098
Cl15 0.00302 0.00015 0.00032
Cl16 -0.00195 -0.00037 0.00042
Cl17 -0.00345 0.00220 -0.00052
Cl18 -0.00207 0.00012 -0.00156
Cl19 -0.00013 0.00042 -0.00019
Cl20 0.00124 0.00108 0.00015
Cl21 0.00236 -0.00478 -0.00202
Cl22 0.00093 -0.00089 0.00071
Cl23 -0.00056 -0.00002 -0.00470
Cl24 0.00010 -0.00028 0.00103
Cl25 -0.03340 0.00304 -0.05197
Cl26 -0.00156 0.00080 -0.00062
Cl27 -0.00260 -0.00049 0.00050
K1 -0.00187 -0.00160 0.00817
K2 0.00015 -0.00204 0.00027
K3 -0.00295 0.00123 0.00296
K4 -0.00115 -0.00106 -0.00048
Cs1 -0.00071 -0.00025 0.00033
Cs2 0.00068 -0.00026 0.00002
Cs3 -0.00027 -0.00010 -0.00069
Au1 -0.00311 0.00409 0.00597
Au2 -0.00007 -0.00043 -0.00066
Hg1 0.00019 0.00109 -0.00010
Hg2 -0.00021 0.00001 -0.00076
Hg3 -0.00010 0.00298 0.00160
Hg4 0.00015 -0.00181 0.00053
Hg5 0.00130 0.00057 -0.00184
Hg6 0.00051 0.00125 0.00124
Hg7 0.00015 -0.00121 -0.00120
Hg8 0.04118 -0.00095 0.03405
Hg9 0.00154 -0.00170 -0.00006

Cl25 moved by 0.00189 0.00307 -0.01456
Cl1 -0.00013 -0.00066 -0.00096
Cl2 0.00230 -0.00035 0.00106
Cl3 -0.00029 0.00063 -0.00021
Cl4 0.00056 0.00024 0.00056
Cl5 -0.00037 0.00048 -0.00075
Cl6 0.00295 0.00254 -0.00598
Cl7 -0.00049 -0.00054 -0.00197
Cl8 -0.00134 -0.00022 -0.00107
Cl9 -0.00154 -0.00091 -0.00262
Cl10 0.00174 0.00121 0.00085
Cl11 0.00049 0.00019 -0.00065
Cl12 0.00018 0.00012 -0.00023
Cl13 0.00088 -0.00049 -0.00053
Cl14 0.00266 0.00100 -0.00016
Cl15 0.00136 -0.00053 0.00085
Cl16 -0.00157 -0.00021 -0.00029
Cl17 0.00077 -0.00033 -0.00196
Cl18 -0.00003 -0.00032 -0.00135
Cl19 -0.00015 0.00048 -0.00019
Cl20 -0.00051 -0.00205 0.00017
Cl21 -0.00307 0.00448 0.00235
Cl22 0.00072 -0.00033 0.00182
Cl23 0.00246 0.00027 0.00551
Cl24 0.00006 0.00009 -0.00034
Cl25 0.03099 -0.00303 0.05011
Cl26 -0.00194 0.00051 -0.00166
Cl27 -0.00073 0.00200 0.00142
K1 0.00192 0.00271 -0.00820
K2 -0.00002 0.00031 -0.00161
K3 0.00349 -0.00190 -0.00276
K4 -0.00098 -0.00085 0.00101
Cs1 -0.00003 -0.00042 0.00158
Cs2 0.00061 -0.00042 -0.00037
Cs3 -0.00027 -0.00004 0.00102
Au1 0.00111 -0.00374 -0.00703
Au2 0.00014 -0.00067 -0.00068
Hg1 0.00026 0.00001 0.00026
Hg2 0.00089 0.00020 0.00049
Hg3 -0.00136 0.00040 -0.00239
Hg4 -0.00052 -0.00076 -0.00198
Hg5 0.00046 0.00061 0.00139
Hg6 0.00092 0.00163 0.00317
Hg7 0.00028 -0.00061 0.00148
Hg8 -0.04265 -0.00072 -0.03225
Hg9 -0.00019 -0.00001 0.00308

Cl26 moved by 0.01500 0.00001 0.00002
Cl1 0.00501 -0.01167 -0.00075
Cl2 0.00029 -0.00111 0.00056
Cl3 -0.00143 -0.00023 -0.00214
Cl4 -0.00677 -0.00156 -0.00414
Cl5 0.00176 0.00002 0.00134
Cl6 0.00064 0.00116 -0.00091
Cl7 -0.00116 -0.00060 -0.00193
Cl8 -0.00168 -0.00045 -0.00210
Cl9 -0.00179 -0.00068 -0.00264
Cl10 0.00508 0.00037 0.00343
Cl11 0.00067 0.00043 -0.00003
Cl12 0.00882 0.00252 -0.00689
Cl13 0.00689 0.00142 0.00253
Cl14 0.00414 0.00079 0.00043
Cl15 0.00219 -0.00019 0.00068
Cl16 -0.00367 0.00162 -0.00099
Cl17 -0.00117 0.00090 -0.00103
Cl18 -0.00125 -0.00058 -0.00227
Cl19 -0.00019 0.00063 -0.00009
Cl20 0.00066 -0.00028 0.00038
Cl21 -0.00037 -0.00006 0.00043
Cl22 0.00080 -0.00057 0.00143
Cl23 0.00101 0.00021 0.00086
Cl24 0.00005 0.00015 0.00045
Cl25 -0.00167 -0.00019 -0.00050
Cl26 -0.11577 -0.00868 -0.05557
Cl27 -0.00155 0.00079 0.00112
K1 -0.00005 0.00066 -0.00065
K2 0.00003 -0.00088 -0.00081
K3 0.00029 -0.00026 -0.00012
K4 0.00133 -0.00239 -0.00067
Cs1 0.00038 -0.00027 0.00129
Cs2 0.00214 0.00042 -0.00179
Cs3 -0.00086 -0.00018 0.00010
Au1 -0.00134 0.00000 -0.00034
Au2 -0.00110 0.00275 0.00281
Hg1 -0.00221 -0.00019 0.00069
Hg2 0.00097 -0.00012 -0.00064
Hg3 -0.00075 0.00165 -0.00079
Hg4 -0.00030 -0.00135 -0.00090
Hg5 0.00065 0.00104 0.00063
Hg6 0.00190 0.00118 0.00233
Hg7 0.10211 0.01405 0.06471
Hg8 -0.00039 -0.00085 0.00033
Hg9 -0.00229 0.00055 0.00214

Cl26 moved by -0.01500 -0.00001 -0.00002
Cl1 -0.00608 0.01064 0.00075
Cl2 0.00064 -0.00087 -0.00015
Cl3 0.00077 0.00156 0.00228
Cl4 0.00819 0.00249 0.00672
Cl5 0.00124 -0.00031 -0.00006
Cl6 -0.00005 0.00077 -0.00066
Cl7 -0.00048 -0.00058 -0.00142
Cl8 -0.00151 -0.00029 -0.00115
Cl9 -0.00106 -0.00111 -0.00159
Cl10 -0.00126 0.00201 -0.00132
Cl11 0.00085 0.00034 -0.00032
Cl12 -0.00919 -0.00222 0.00787
Cl13 -0.00393 -0.00148 -0.00136
Cl14 0.00152 0.00112 0.00038
Cl15 0.00220 -0.00020 0.00050
Cl16 0.00017 -0.00218 0.00112
Cl17 -0.00147 0.00095 -0.00146
Cl18 -0.00084 0.00038 -0.00063
Cl19 -0.00010 0.00027 -0.00027
Cl20 0.00008 -0.00068 -0.00006
Cl21 -0.00037 -0.00019 -0.00011
Cl22 0.00085 -0.00065 0.00110
Cl23 0.00104 0.00007 -0.00001
Cl24 0.00011 -0.00034 0.00023
Cl25 -0.00186 -0.00026 -0.00094
Cl26 0.11775 0.01089 0.05762
Cl27 -0.00177 0.00073 0.00081
K1 0.00022 0.00063 -0.00005
K2 0.00011 -0.00079 -0.00054
K3 0.00021 -0.00039 0.00028
K4 -0.00320 0.00032 0.00111
Cs1 -0.00111 -0.00045 0.00061
Cs2 -0.00083 -0.00111 0.00146
Cs3 0.00032 0.00004 0.00024
Au1 -0.00065 0.00041 -0.00064
Au2 0.00119 -0.00383 -0.00413
Hg1 0.00265 0.00129 -0.00054
Hg2 -0.00026 0.00034 0.00035
Hg3 -0.00070 0.00173 -0.00002
Hg4 -0.00007 -0.00122 -0.00057
Hg5 0.00109 0.00013 -0.00109
Hg6 -0.00045 0.00170 0.00207
Hg7 -0.10741 -0.01669 -0.06871
Hg8 -0.00013 -0.00075 0.00144
Hg9 0.00359 -0.00225 0.00087

Cl26 moved by -0.00059 0.01499 -0.00002
Cl1 -0.00521 0.00568 -0.00059
Cl2 0.00034 -0.00105 0.00045
Cl3 -0.00078 -0.00057 0.00053
Cl4 0.00137 -0.00262 0.00153
Cl5 0.00165 0.00006 0.00116
Cl6 0.00039 0.00120 -0.00087
Cl7 -0.00107 -0.00048 -0.00172
Cl8 -0.00162 -0.00049 -0.00171
Cl9 -0.00140 -0.00055 -0.00249
Cl10 0.00133 0.00161 0.00040
Cl11 0.00073 0.00023 -0.00038
Cl12 0.00152 -0.00028 -0.00089
Cl13 0.00210 0.00001 0.00081
Cl14 0.00272 0.00124 0.00040
Cl15 0.00222 -0.00018 0.00064
Cl16 0.00148 0.00843 -0.00140
Cl17 -0.00133 0.00087 -0.00115
Cl18 -0.00160 0.00014 -0.00094
Cl19 -0.00009 0.00054 -0.00029
Cl20 0.00043 -0.00055 0.00029
Cl21 -0.00039 -0.00006 0.00022
Cl22 0.00084 -0.00064 0.00133
Cl23 0.00099 0.00030 0.00087
Cl24 0.00042 0.00055 0.00042
Cl25 -0.00171 -0.00018 -0.00056
Cl26 -0.00716 -0.03043 -0.00936
Cl27 -0.00161 0.00079 0.00103
K1 -0.00007 0.00066 -0.00053
K2 0.00006 -0.00084 -0.00069
K3 0.00027 -0.00037 -0.00020
K4 -0.00393 0.00084 0.00194
Cs1 0.00175 0.00968 0.00475
Cs2 0.00099 0.00053 -0.00091
Cs3 -0.00016 -0.00007 0.00055
Au1 -0.00110 0.00008 -0.00046
Au2 -0.00042 0.00064 0.00091
Hg1 0.00002 0.00079 0.00026
Hg2 0.00077 -0.00030 -0.00052
Hg3 -0.00075 0.00165 -0.00058
Hg4 -0.00016 -0.00124 -0.00094
Hg5 -0.00041 -0.00052 -0.00097
Hg6 0.00063 0.00136 0.00358
Hg7 0.00675 0.00457 0.00470
Hg8 -0.00034 -0.00093 0.00049
Hg9 0.00155 -0.00008 0.00088

Cl26 moved by 0.00059 -0.01499 0.00002
Cl1 0.00409 -0.00685 0.00057
Cl2 0.00059 -0.00093 -0.00005
Cl3 0.00012 0.00190 -0.00037
Cl4 -0.00002 0.00354 0.00107
Cl5 0.00136 -0.00035 0.00012
Cl6 0.00019 0.00074 -0.00070
Cl7 -0.00056 -0.00070 -0.00162
Cl8 -0.00158 -0.00025 -0.00155
Cl9 -0.00145 -0.00122 -0.00175
Cl10 0.00248 0.00080 0.00168
Cl11 0.00079 0.00054 0.00003
Cl12 -0.00171 0.00066 0.00171
Cl13 0.00073 -0.00014 0.00032
Cl14 0.00293 0.00069 0.00041
Cl15 0.00217 -0.00020 0.00054
Cl16 -0.00514 -0.00935 0.00158
Cl17 -0.00131 0.00098 -0.00134
Cl18 -0.00051 -0.00033 -0.00197
Cl19 -0.00020 0.00036 -0.00007
Cl20 0.00031 -0.00041 0.00003
Cl21 -0.00034 -0.00018 0.00009
Cl22 0.00081 -0.00058 0.00121
Cl23 0.00107 -0.00002 -0.00001
Cl24 -0.00026 -0.00073 0.00026
Cl25 -0.00182 -0.00026 -0.00088
Cl26 0.00299 0.03133 0.00643
Cl27 -0.00172 0.00073 0.00090
K1 0.00024 0.00063 -0.00016
K2 0.00007 -0.00083 -0.00066
K3 0.00024 -0.00028 0.00036
K4 0.00189 -0.00275 -0.00143
Cs1 -0.00236 -0.00986 -0.00262
Cs2 0.00030 -0.00121 0.00058
Cs3 -0.00038 -0.00007 -0.00021
Au1 -0.00089 0.00033 -0.00052
Au2 0.00048 -0.00171 -0.00223
Hg1 0.00043 0.00032 -0.00007
Hg2 -0.00007 0.00052 0.00022
Hg3 -0.00071 0.00173 -0.00024
Hg4 -0.00021 -0.00132 -0.00054
Hg5 0.00219 0.00167 0.00053
Hg6 0.00081 0.00153 0.00084
Hg7 -0.00563 -0.00616 -0.00394
Hg8 -0.00019 -0.00068 0.00128
Hg9 -0.00022 -0.00161 0.00216

Cl26 moved by -0.00189 -0.00307 0.01456
Cl1 0.00258 -0.00530 -0.00222
Cl2 0.00007 -0.00111 0.00108
Cl3 -0.00248 0.00056 0.00579
Cl4 0.00041 0.00029 -0.00349
Cl5 0.00187 0.00014 0.00173
Cl6 0.00031 0.00092 -0.00078
Cl7 -0.00131 -0.00041 -0.00160
Cl8 -0.00170 -0.00031 -0.00130
Cl9 -0.00166 -0.00118 -0.00255
Cl10 0.00330 0.00040 0.00225
Cl11 0.00093 0.00030 -0.00001
Cl12 -0.00161 -0.00032 -0.00002
Cl13 0.00211 0.00020 0.00035
Cl14 0.00301 0.00089 0.00002
Cl15 0.00238 -0.00021 0.00120
Cl16 -0.00359 -0.00377 -0.00070
Cl17 -0.00143 0.00087 -0.00085
Cl18 -0.00213 0.00048 -0.00137
Cl19 -0.00045 0.00059 0.00039
Cl20 0.00040 -0.00038 0.00030
Cl21 -0.00051 -0.00014 0.00097
Cl22 0.00107 -0.00043 0.00187
Cl23 0.00129 0.00002 0.00093
Cl24 0.00069 0.00063 0.00002
Cl25 -0.00162 -0.00019 -0.00023
Cl26 -0.03941 -0.00139 -0.04338
Cl27 -0.00152 0.00083 0.00133
K1 -0.00016 0.00067 -0.00087
K2 0.00002 -0.00083 -0.00129
K3 0.00026 -0.00033 -0.00062
K4 -0.00345 0.00064 0.00292
Cs1 -0.00005 0.00035 0.00159
Cs2 0.00002 -0.00103 0.00103
Cs3 -0.00031 -0.00002 0.00037
Au1 -0.00105 0.00018 -0.00042
Au2 -0.00146 0.00200 0.00280
Hg1 -0.00002 0.00026 -0.00065
Hg2 0.00103 -0.00057 -0.00142
Hg3 -0.00089 0.00155 -0.00148
Hg4 -0.00007 -0.00123 -0.00214
Hg5 0.00151 0.00157 0.00142
Hg6 0.00057 0.00235 0.00189
Hg7 0.04264 0.00476 0.03457
Hg8 -0.00040 -0.00076 -0.00021
Hg9 0.00083 -0.00152 0.00280

Cl26 moved by 0.00189 0.00307 -0.01456
Cl1 -0.00361 0.00407 0.00225
Cl2 0.00086 -0.00087 -0.00067
Cl3 0.00189 0.00075 -0.00586
Cl4 0.00089 0.00061 0.00613
Cl5 0.00113 -0.00043 -0.00045
Cl6 0.00027 0.00101 -0.00079
Cl7 -0.00033 -0.00076 -0.00173
Cl8 -0.00150 -0.00043 -0.00196
Cl9 -0.00118 -0.00060 -0.00168
Cl10 0.00053 0.00199 -0.00016
Cl11 0.00059 0.00047 -0.00033
Cl12 0.00139 0.00070 0.00082
Cl13 0.00068 -0.00033 0.00076
Cl14 0.00264 0.00103 0.00079
Cl15 0.00201 -0.00017 -0.00002
Cl16 0.00005 0.00317 0.00080
Cl17 -0.00120 0.00098 -0.00163
Cl18 0.00000 -0.00066 -0.00155
Cl19 0.00016 0.00031 -0.00075
Cl20 0.00034 -0.00058 0.00002
Cl21 -0.00022 -0.00010 -0.00065
Cl22 0.00058 -0.00079 0.00068
Cl23 0.00078 0.00025 -0.00008
Cl24 -0.00054 -0.00082 0.00067
Cl25 -0.00190 -0.00025 -0.00121
Cl26 0.03681 0.00316 0.04105
Cl27 -0.00180 0.00069 0.00060
K1 0.00033 0.00062 0.00017
K2 0.00011 -0.00084 -0.00006
K3 0.00024 -0.00032 0.00078
K4 0.00135 -0.00258 -0.00235
Cs1 -0.00069 -0.00107 0.00031
Cs2 0.00122 0.00027 -0.00120
Cs3 -0.00023 -0.00012 -0.00004
Au1 -0.00094 0.00023 -0.00057
Au2 0.00152 -0.00311 -0.00416
Hg1 0.00046 0.00084 0.00084
Hg2 -0.00033 0.00079 0.00112
Hg3 -0.00057 0.00183 0.00066
Hg4 -0.00031 -0.00134 0.00066
Hg5 0.00025 -0.00038 -0.00186
Hg6 0.00088 0.00053 0.00251
Hg7 -0.04302 -0.00673 -0.03411
Hg8 -0.00013 -0.00085 0.00198
Hg9 0.00052 -0.00019 0.00026

Cl27 moved by 0.01500 0.00001 0.00002
Cl1 -0.00052 -0.00057 0.00024
Cl2 0.00440 -0.00940 -0.00068
Cl3 0.00002 0.00094 -0.00002
Cl4 0.00065 0.00053 0.00154
Cl5 0.00705 0.00105 0.00252
Cl6 0.00025 0.00085 -0.00079
Cl7 -0.00100 -0.00106 -0.00238
Cl8 -0.00167 -0.00059 -0.00225
Cl9 -0.00154 -0.00113 -0.00270
Cl10 0.00184 0.00120 0.00123
Cl11 0.00260 0.00015 0.00109
Cl12 -0.00015 0.00022 0.00055
Cl13 0.00139 -0.00004 0.00073
Cl14 0.00274 0.00097 0.00050
Cl15 0.00346 -0.00032 0.00098
Cl16 -0.00165 -0.00029 0.00026
Cl17 -0.00278 0.00096 -0.00200
Cl18 -0.00078 -0.00006 -0.00117
Cl19 0.00753 0.00309 -0.00692
Cl20 -0.00008 -0.00064 0.00090
Cl21 -0.00186 0.00418 0.00222
Cl22 -0.00578 -0.00041 -0.00227
Cl23 0.00137 0.00034 0.00095
Cl24 0.00051 0.00021 0.00073
Cl25 -0.00285 0.00031 -0.00171
Cl26 -0.00164 0.00072 -0.00097
Cl27 -0.12383 -0.00128 -0.05951
K1 0.00068 -0.00061 -0.00055
K2 0.00244 -0.00489 -0.00172
K3 -0.00070 -0.00049 0.00032
K4 -0.00105 -0.00093 0.00016
Cs1 -0.00036 -0.00036 0.00076
Cs2 0.00045 -0.00045 -0.00059
Cs3 0.00095 0.00045 -0.00099
Au1 -0.00085 0.00029 -0.00036
Au2 -0.00039 -0.00082 -0.00047
Hg1 0.00100 0.00078 0.00003
Hg2 -0.00209 0.00182 0.00041
Hg3 0.11074 0.00845 0.06830
Hg4 -0.00008 -0.00127 -0.00026
Hg5 0.00091 0.00058 -0.00060
Hg6 -0.00146 0.00097 0.00300
Hg7 0.00013 -0.00103 -0.00025
Hg8 0.00141 -0.00147 0.00055
Hg9 0.00060 -0.00096 0.00122

Cl27 moved by -0.01500 -0.00001 -0.00002
Cl1 -0.00054 -0.00060 -0.00021
Cl2 -0.00348 0.00751 0.00107
Cl3 -0.00066 0.00039 0.00015
Cl4 0.00081 0.00041 0.00115
Cl5 -0.00387 -0.00127 -0.00119
Cl6 0.00032 0.00108 -0.00077
Cl7 -0.00062 -0.00011 -0.00095
Cl8 -0.00154 -0.00016 -0.00101
Cl9 -0.00129 -0.00066 -0.00152
Cl10 0.00195 0.00122 0.00083
Cl11 -0.00107 0.00060 -0.00142
Cl12 -0.00010 0.00014 0.00031
Cl13 0.00140 -0.00008 0.00040
Cl14 0.00291 0.00095 0.00031
Cl15 0.00094 -0.00006 0.00020
Cl16 -0.00188 -0.00030 -0.00013
Cl17 0.00015 0.00090 -0.00049
Cl18 -0.00132 -0.00014 -0.00175
Cl19 -0.00793 -0.00225 0.00664
Cl20 0.00082 -0.00033 -0.00058
Cl21 0.00113 -0.00443 -0.00190
Cl22 0.00733 -0.00083 0.00465
Cl23 0.00069 -0.00006 -0.00010
Cl24 -0.00035 -0.00039 -0.00004
Cl25 -0.00069 -0.00076 0.00027
Cl26 -0.00186 0.00059 -0.00131
Cl27 0.12669 0.00349 0.06608
K1 -0.00050 0.00186 -0.00016
K2 -0.00226 0.00307 0.00033
K3 0.00120 -0.00017 -0.00015
K4 -0.00108 -0.00098 0.00038
Cs1 -0.00038 -0.00032 0.00115
Cs2 0.00084 -0.00022 0.00024
Cs3 -0.00148 -0.00060 0.00135
Au1 -0.00113 0.00012 -0.00062
Au2 0.00046 -0.00028 -0.00087
Hg1 -0.00054 0.00033 0.00014
Hg2 0.00275 -0.00158 -0.00071
Hg3 -0.11837 -0.00564 -0.07368
Hg4 -0.00032 -0.00131 -0.00121
Hg5 0.00085 0.00060 0.00015
Hg6 0.00289 0.00190 0.00139
Hg7 0.00030 -0.00079 0.00054
Hg8 -0.00194 -0.00014 0.00122
Hg9 0.00075 -0.00075 0.00181

Cl27 moved by -0.00059 0.01499 -0.00002
Cl1 -0.00052 -0.00055 -0.00003
Cl2 -0.00299 0.00413 -0.00029
Cl3 -0.00032 0.00094 0.00005
Cl4 0.00075 0.00061 0.00158
Cl5 0.00249 -0.00002 0.00105
Cl6 0.00030 0.00105 -0.00084
Cl7 -0.00155 -0.00038 -0.00106
Cl8 -0.00171 -0.00039 -0.00130
Cl9 -0.00149 -0.00105 -0.00226
Cl10 0.00194 0.00126 0.00125
Cl11 0.00050 0.00043 -0.00057
Cl12 -0.00021 0.00018 0.00063
Cl13 0.00140 -0.00005 0.00053
Cl14 0.00282 0.00092 0.00043
Cl15 0.00169 0.00018 0.00042
Cl16 -0.00174 -0.00029 0.00011
Cl17 -0.00039 0.00338 -0.00167
Cl18 -0.00099 -0.00013 -0.00138
Cl19 0.00154 0.00001 -0.00142
Cl20 0.00038 -0.00063 -0.00003
Cl21 -0.00010 0.00379 0.00253
Cl22 0.00042 -0.00452 0.00067
Cl23 0.00124 0.00051 0.00041
Cl24 0.00019 -0.00013 0.00050
Cl25 -0.00176 0.00161 -0.00159
Cl26 -0.00173 0.00069 -0.00106
Cl27 0.00047 -0.03212 -0.00947
K1 0.00056 0.00838 0.00316
K2 -0.00519 0.00898 0.00281
K3 0.00027 -0.00028 0.00042
K4 -0.00105 -0.00102 0.00007
Cs1 -0.00035 -0.00035 0.00096
Cs2 0.00053 -0.00032 -0.00032
Cs3 -0.00018 0.00061 0.00018
Au1 -0.00097 0.00016 -0.00041
Au2 -0.00008 -0.00065 -0.00063
Hg1 0.00037 0.00050 -0.00052
Hg2 0.00112 0.00096 -0.00062
Hg3 0.00299 0.00893 0.00278
Hg4 -0.00107 -0.00286 -0.00085
Hg5 0.00089 0.00059 -0.00034
Hg6 0.00074 0.00166 0.00261
Hg7 0.00019 -0.00103 -0.00005
Hg8 0.00000 -0.00284 0.00213
Hg9 0.00062 -0.00081 0.00149

Cl27 moved by 0.00059 -0.01499 0.00002
Cl1 -0.00053 -0.00062 0.00006
Cl2 0.00387 -0.00611 0.00066
Cl3 -0.00033 0.00040 0.00009
Cl4 0.00071 0.00034 0.00112
Cl5 0.00054 -0.00027 0.00024
Cl6 0.00028 0.00088 -0.00073
Cl7 -0.00009 -0.00080 -0.00227
Cl8 -0.00149 -0.00035 -0.00196
Cl9 -0.00135 -0.00074 -0.00198
Cl10 0.00185 0.00116 0.00082
Cl11 0.00103 0.00034 0.00023
Cl12 -0.00004 0.00019 0.00024
Cl13 0.00139 -0.00008 0.00060
Cl14 0.00283 0.00100 0.00038
Cl15 0.00272 -0.00056 0.00077
Cl16 -0.00179 -0.00030 0.00002
Cl17 -0.00228 -0.00161 -0.00080
Cl18 -0.00111 -0.00006 -0.00153
Cl19 -0.00178 0.00092 0.00101
Cl20 0.00036 -0.00034 0.00037
Cl21 -0.00065 -0.00402 -0.00223
Cl22 0.00112 0.00330 0.00179
Cl23 0.00082 -0.00024 0.00044
Cl24 -0.00003 -0.00005 0.00020
Cl25 -0.00177 -0.00201 0.00013
Cl26 -0.00178 0.00062 -0.00121
Cl27 -0.00488 0.03359 0.01093
K1 -0.00032 -0.00663 -0.00359
K2 0.00569 -0.01116 -0.00436
K3 0.00023 -0.00036 -0.00024
K4 -0.00107 -0.00089 0.00047
Cs1 -0.00038 -0.00032 0.00095
Cs2 0.00077 -0.00036 -0.00003
Cs3 -0.00035 -0.00075 0.00016
Au1 -0.00101 0.00025 -0.00057
Au2 0.00016 -0.00044 -0.00071
Hg1 0.00009 0.00061 0.00069
Hg2 -0.00042 -0.00072 0.00034
Hg3 -0.00368 -0.00544 -0.00306
Hg4 0.00071 0.00028 -0.00061
Hg5 0.00087 0.00059 -0.00012
Hg6 0.00069 0.00122 0.00181
Hg7 0.00024 -0.00079 0.00034
Hg8 -0.00051 0.00123 -0.00034
Hg9 0.00073 -0.00090 0.00154

Cl27 moved by -0.00189 -0.00307 0.01456
Cl1 -0.00060 -0.00063 0.00071
Cl2 0.00266 -0.00421 -0.00178
Cl3 -0.00028 0.00074 0.00007
Cl4 0.00086 0.00047 0.00173
Cl5 0.00236 0.00009 0.00054
Cl6 0.00008 0.00081 -0.00056
Cl7 -0.00208 0.00001 -0.00132
Cl8 -0.00154 -0.00004 -0.00119
Cl9 -0.00149 -0.00088 -0.00190
Cl10 0.00198 0.00130 0.00147
Cl11 0.00131 -0.00005 0.00029
Cl12 -0.00038 0.00020 0.00111
Cl13 0.00149 -0.00005 0.00120
Cl14 0.00291 0.00106 0.00076
Cl15 0.00231 -0.00033 0.00024
Cl16 -0.00165 -0.00027 0.00036
Cl17 -0.00228 -0.00040 -0.00189
Cl18 -0.00101 -0.00005 -0.00108
Cl19 -0.00151 -0.00019 -0.00082
Cl20 0.00002 -0.00086 0.00166
Cl21 -0.00032 0.00379 0.00127
Cl22 0.00156 0.00013 -0.00309
Cl23 0.00140 0.00035 0.00073
Cl24 0.00026 0.00009 0.00058
Cl25 -0.00229 -0.00093 -0.00102
Cl26 -0.00162 0.00071 -0.00078
Cl27 -0.04570 -0.00445 -0.03756
K1 0.00026 0.00157 0.00080
K2 -0.00112 0.00197 0.00107
K3 0.00025 -0.00004 0.00032
K4 -0.00106 -0.00103 -0.00028
Cs1 -0.00046 -0.00031 0.00030
Cs2 0.00053 -0.00048 -0.00071
Cs3 -0.00045 0.00001 -0.00018
Au1 -0.00069 0.00073 -0.00058
Au2 -0.00011 -0.00068 -0.00056
Hg1 0.00034 0.00021 -0.00095
Hg2 0.00059 -0.00024 0.00096
Hg3 0.04351 0.00367 0.03754
Hg4 0.00014 -0.00045 0.00123
Hg5 0.00080 0.00039 -0.00099
Hg6 0.00048 0.00133 0.00167
Hg7 0.00010 -0.00092 -0.00070
Hg8 -0.00028 -0.00125 0.00082
Hg9 0.00070 -0.00092 0.00049

Cl27 moved by 0.00189 0.00307 -0.01456
Cl1 -0.00045 -0.00054 -0.00068
Cl2 -0.00170 0.00218 0.00218
Cl3 -0.00037 0.00060 0.00006
Cl4 0.00060 0.00047 0.00097
Cl5 0.00065 -0.00038 0.00073
Cl6 0.00050 0.00112 -0.00101
Cl7 0.00042 -0.00117 -0.00202
Cl8 -0.00165 -0.00070 -0.00207
Cl9 -0.00135 -0.00090 -0.00234
Cl10 0.00181 0.00112 0.00060
Cl11 0.00022 0.00081 -0.00063
Cl12 0.00013 0.00016 -0.00024
Cl13 0.00131 -0.00008 -0.00007
Cl14 0.00274 0.00086 0.00005
Cl15 0.00209 -0.00006 0.00094
Cl16 -0.00188 -0.00032 -0.00023
Cl17 -0.00037 0.00223 -0.00061
Cl18 -0.00109 -0.00015 -0.00183
Cl19 0.00123 0.00110 0.00040
Cl20 0.00071 -0.00011 -0.00135
Cl21 -0.00042 -0.00402 -0.00094
Cl22 -0.00010 -0.00137 0.00559
Cl23 0.00066 -0.00007 0.00013
Cl24 -0.00010 -0.00027 0.00011
Cl25 -0.00124 0.00051 -0.00043
Cl26 -0.00188 0.00060 -0.00149
Cl27 0.04345 0.00622 0.03928
K1 -0.00008 -0.00030 -0.00151
K2 0.00123 -0.00360 -0.00236
K3 0.00025 -0.00061 -0.00016
K4 -0.00107 -0.00088 0.00082
Cs1 -0.00028 -0.00036 0.00160
Cs2 0.00076 -0.00020 0.00036
Cs3 -0.00012 -0.00019 0.00062
Au1 -0.00130 -0.00032 -0.00040
Au2 0.00018 -0.00042 -0.00079
Hg1 0.00012 0.00090 0.00111
Hg2 0.00011 0.00047 -0.00123
Hg3 -0.04586 -0.00048 -0.03822
Hg4 -0.00051 -0.00211 -0.00269
Hg5 0.00096 0.00078 0.00054
Hg6 0.00095 0.00154 0.00275
Hg7 0.00033 -0.00090 0.00099
Hg8 -0.00024 -0.00037 0.00094
Hg9 0.00065 -0.00079 0.00254

K1 moved by 0.01500 0.00001 0.00002
Cl1 -0.00037 -0.00031 -0.00013
Cl2 -0.00033 -0.00130 -0.00080
Cl3 -0.00131 0.00029 0.00011
Cl4 0.00217 -0.00007 0.00086
Cl5 0.00352 -0.00236 -0.00231
Cl6 0.00031 0.00096 -0.00080
Cl7 0.00595 0.00272 -0.00826
Cl8 -0.00155 -0.00036 -0.00167
Cl9 -0.00187 -0.00102 -0.00213
Cl10 0.00187 0.00119 0.00092
Cl11 0.00047 -0.00005 -0.00052
Cl12 -0.00007 0.00013 0.00044
Cl13 0.00143 -0.00006 0.00058
Cl14 0.00318 0.00098 0.00051
Cl15 0.00132 -0.00025 0.00055
Cl16 -0.00185 -0.00026 -0.00029
Cl17 0.00030 -0.00281 -0.00116
Cl18 -0.00110 -0.00010 -0.00156
Cl19 -0.00103 0.00077 0.00008
Cl20 0.00046 -0.00041 0.00007
Cl21 -0.00007 -0.00028 -0.00039
Cl22 0.00039 -0.00082 0.00107
Cl23 0.00087 0.00017 -0.00010
Cl24 0.00163 -0.00161 0.00191
Cl25 0.00002 0.00035 -0.00230
Cl26 -0.00189 0.00049 -0.00145
Cl27 -0.00107 0.00125 0.00132
K1 -0.02166 0.00314 0.00580
K2 -0.00060 -0.00046 -0.00096
K3 0.00088 -0.00018 -0.00035
K4 -0.00065 -0.00119 -0.00012
Cs1 -0.00032 -0.00033 0.00110
Cs2 0.00069 -0.00033 0.00004
Cs3 -0.00075 0.00019 -0.00046
Au1 -0.00110 0.00018 -0.00045
Au2 0.00254 0.00040 0.00088
Hg1 0.00009 0.00059 0.00031
Hg2 0.00757 0.00088 0.00165
Hg3 -0.00036 0.00318 0.00041
Hg4 0.00226 -0.00255 0.00015
Hg5 0.00030 0.00053 0.00051
Hg6 0.00174 0.00126 0.00245
Hg7 -0.00070 -0.00049 0.00051
Hg8 -0.00188 -0.00118 0.00230
Hg9 0.00059 -0.00089 0.00166

K1 moved by -0.01500 -0.00001 -0.00002
Cl1 -0.00068 -0.00086 0.00015
Cl2 0.00118 -0.00069 0.00117
Cl3 0.00066 0.00104 0.00002
Cl4 -0.00069 0.00100 0.00181
Cl5 -0.00022 0.00191 0.00346
Cl6 0.00027 0.00097 -0.00077
Cl7 -0.00806 -0.00410 0.00527
Cl8 -0.00164 -0.00038 -0.00159
Cl9 -0.00097 -0.00076 -0.00210
Cl10 0.00192 0.00123 0.00114
Cl11 0.00106 0.00082 0.00018
Cl12 -0.00018 0.00023 0.00043
Cl13 0.00136 -0.00007 0.00054
Cl14 0.00247 0.00094 0.00030
Cl15 0.00307 -0.00014 0.00064
Cl16 -0.00168 -0.00033 0.00042
Cl17 -0.00300 0.00480 -0.00135
Cl18 -0.00100 -0.00010 -0.00136
Cl19 0.00074 0.00014 -0.00044
Cl20 0.00028 -0.00056 0.00025
Cl21 -0.00067 0.00003 0.00071
Cl22 0.00125 -0.00040 0.00148
Cl23 0.00119 0.00010 0.00095
Cl24 -0.00143 0.00138 -0.00115
Cl25 -0.00358 -0.00080 0.00087
Cl26 -0.00162 0.00082 -0.00083
Cl27 -0.00225 0.00031 0.00062
K1 0.02205 -0.00157 -0.00682
K2 0.00073 -0.00122 -0.00038
K3 -0.00038 -0.00047 0.00051
K4 -0.00147 -0.00071 0.00067
Cs1 -0.00041 -0.00035 0.00081
Cs2 0.00060 -0.00035 -0.00038
Cs3 0.00022 -0.00033 0.00080
Au1 -0.00089 0.00023 -0.00054
Au2 -0.00240 -0.00150 -0.00217
Hg1 0.00036 0.00051 -0.00014
Hg2 -0.00687 -0.00069 -0.00193
Hg3 -0.00108 0.00019 -0.00123
Hg4 -0.00262 0.00001 -0.00162
Hg5 0.00146 0.00065 -0.00096
Hg6 -0.00031 0.00162 0.00196
Hg7 0.00111 -0.00132 -0.00022
Hg8 0.00138 -0.00043 -0.00053
Hg9 0.00076 -0.00082 0.00137

K1 moved by -0.00059 0.01499 -0.00002
Cl1 -0.00042 -0.00113 -0.00018
Cl2 0.00078 0.00132 -0.00028
Cl3 -0.00011 0.00151 -0.00016
Cl4 -0.00109 0.00201 0.00336
Cl5 0.00047 0.00126 0.00232
Cl6 0.00025 0.00097 -0.00063
Cl7 0.00164 0.00049 -0.00405
Cl8 -0.00169 -0.00055 -0.00175
Cl9 -0.00155 -0.00109 -0.00214
Cl10 0.00194 0.00125 0.00108
Cl11 -0.00027 -0.00094 -0.00126
Cl12 0.00004 0.00032 -0.00008
Cl13 0.00145 -0.00015 0.00052
Cl14 0.00278 0.00094 0.00057
Cl15 0.00198 -0.00019 0.00075
Cl16 -0.00168 -0.00028 0.00030
Cl17 -0.00348 0.00872 -0.00091
Cl18 -0.00116 -0.00012 -0.00157
Cl19 -0.00042 -0.00159 0.00006
Cl20 0.00048 -0.00033 -0.00007
Cl21 -0.00048 -0.00125 0.00061
Cl22 0.00060 -0.00062 0.00114
Cl23 0.00098 0.00014 0.00028
Cl24 -0.00058 0.00244 -0.00130
Cl25 -0.00055 0.00090 -0.00248
Cl26 -0.00173 0.00068 -0.00109
Cl27 -0.00295 0.00796 0.00319
K1 0.00346 -0.02439 0.00144
K2 0.00014 0.00146 -0.00167
K3 0.00035 -0.00080 0.00039
K4 -0.00130 -0.00128 0.00022
Cs1 -0.00037 -0.00028 0.00096
Cs2 0.00066 -0.00025 -0.00013
Cs3 -0.00013 0.00193 -0.00035
Au1 -0.00113 0.00012 -0.00046
Au2 -0.00083 -0.00200 -0.00013
Hg1 0.00024 0.00064 0.00017
Hg2 -0.00009 0.00042 -0.00031
Hg3 0.00261 0.00226 0.00115
Hg4 -0.00274 -0.00087 -0.00255
Hg5 0.00104 0.00056 -0.00091
Hg6 0.00182 0.00232 0.00279
Hg7 0.00164 -0.00079 0.00106
Hg8 -0.00132 -0.00099 0.00046
Hg9 0.00071 -0.00075 0.00166

K1 moved by 0.00059 -0.01499 0.00002
Cl1 -0.00063 -0.00004 0.00021
Cl2 0.00015 -0.00329 0.00068
Cl3 -0.00053 -0.00017 0.00029
Cl4 0.00254 -0.00104 -0.00057
Cl5 0.00260 -0.00156 -0.00106
Cl6 0.00033 0.00096 -0.00094
Cl7 -0.00329 -0.00163 0.00070
Cl8 -0.00151 -0.00019 -0.00150
Cl9 -0.00129 -0.00070 -0.00210
Cl10 0.00185 0.00117 0.00099
Cl11 0.00177 0.00170 0.00090
Cl12 -0.00029 0.00004 0.00095
Cl13 0.00135 0.00003 0.00060
Cl14 0.00287 0.00098 0.00024
Cl15 0.00241 -0.00019 0.00043
Cl16 -0.00186 -0.00030 -0.00017
Cl17 0.00055 -0.00642 -0.00164
Cl18 -0.00094 -0.00007 -0.00135
Cl19 0.00013 0.00248 -0.00042
Cl20 0.00025 -0.00064 0.00039
Cl21 -0.00026 0.00101 -0.00028
Cl22 0.00104 -0.00060 0.00140
Cl23 0.00108 0.00014 0.00057
Cl24 0.00079 -0.00267 0.00208
Cl25 -0.00299 -0.00136 0.00103
Cl26 -0.00177 0.00063 -0.00118
Cl27 -0.00043 -0.00692 -0.00153
K1 -0.00297 0.02571 -0.00193
K2 0.00001 -0.00312 0.00029
K3 0.00015 0.00015 -0.00022
K4 -0.00083 -0.00063 0.00032
Cs1 -0.00037 -0.00040 0.00095
Cs2 0.00063 -0.00043 -0.00022
Cs3 -0.00042 -0.00208 0.00070
Au1 -0.00085 0.00029 -0.00053
Au2 0.00089 0.00090 -0.00123
Hg1 0.00021 0.00046 0.00001
Hg2 0.00079 -0.00019 0.00004
Hg3 -0.00410 0.00111 -0.00198
Hg4 0.00235 -0.00169 0.00107
Hg5 0.00072 0.00061 0.00046
Hg6 -0.00036 0.00056 0.00163
Hg7 -0.00121 -0.00103 -0.00077
Hg8 0.00080 -0.00062 0.00133
Hg9 0.00064 -0.00097 0.00138

K1 moved by -0.00189 -0.00307 0.01456
Cl1 -0.00037 -0.00106 -0.00074
Cl2 -0.00111 -0.00166 0.00180
Cl3 -0.00071 -0.00029 0.00053
Cl4 -0.00141 0.00236 0.00444
Cl5 0.00081 0.00084 0.00376
Cl6 0.00063 0.00121 -0.00168
Cl7 -0.00691 -0.00327 0.00550
Cl8 -0.00164 -0.00040 -0.00223
Cl9 -0.00142 -0.00051 -0.00207
Cl10 0.00180 0.00118 0.00036
Cl11 0.00110 0.00064 0.00089
Cl12 0.00045 0.00015 -0.00110
Cl13 0.00124 -0.00035 -0.00022
Cl14 0.00294 0.00113 -0.00012
Cl15 0.00265 0.00014 0.00085
Cl16 -0.00203 -0.00029 -0.00060
Cl17 -0.00075 -0.00056 -0.00044
Cl18 -0.00101 -0.00028 -0.00206
Cl19 -0.00065 0.00115 0.00128
Cl20 0.00037 -0.00073 -0.00030
Cl21 -0.00072 0.00081 -0.00012
Cl22 0.00061 -0.00077 0.00113
Cl23 0.00080 0.00017 0.00003
Cl24 0.00117 -0.00271 0.00391
Cl25 -0.00594 -0.00292 0.00668
Cl26 -0.00203 0.00048 -0.00171
Cl27 -0.00169 0.00245 0.00226
K1 0.00855 0.00725 -0.02867
K2 -0.00032 -0.00235 -0.00072
K3 -0.00026 0.00004 0.00071
K4 -0.00143 -0.00087 0.00129
Cs1 -0.00024 -0.00025 0.00186
Cs2 0.00077 -0.00042 0.00071
Cs3 -0.00065 -0.00105 -0.00032
Au1 -0.00082 -0.00006 -0.00060
Au2 0.00211 0.00104 -0.00041
Hg1 0.00004 0.00059 0.00158
Hg2 -0.00183 -0.00064 -0.00558
Hg3 0.00026 0.00249 -0.00049
Hg4 0.00040 -0.00236 -0.00173
Hg5 0.00071 0.00056 0.00163
Hg6 0.00083 0.00089 0.00109
Hg7 0.00197 -0.00014 0.00265
Hg8 0.00321 -0.00126 0.00382
Hg9 0.00053 -0.00038 0.00316

K1 moved by 0.00189 0.00307 -0.01456
Cl1 -0.00068 -0.00011 0.00077
Cl2 0.00203 -0.00031 -0.00143
Cl3 0.00006 0.00162 -0.00039
Cl4 0.00284 -0.00127 -0.00153
Cl5 0.00222 -0.00114 -0.00247
Cl6 -0.00005 0.00072 0.00011
Cl7 0.00494 0.00199 -0.00871
Cl8 -0.00156 -0.00034 -0.00103
Cl9 -0.00142 -0.00128 -0.00215
Cl10 0.00199 0.00124 0.00171
Cl11 0.00042 0.00013 -0.00123
Cl12 -0.00070 0.00021 0.00196
Cl13 0.00155 0.00022 0.00135
Cl14 0.00271 0.00080 0.00093
Cl15 0.00174 -0.00052 0.00033
Cl16 -0.00150 -0.00030 0.00073
Cl17 -0.00189 0.00240 -0.00204
Cl18 -0.00109 0.00009 -0.00086
Cl19 0.00036 -0.00024 -0.00165
Cl20 0.00037 -0.00023 0.00062
Cl21 0.00000 -0.00107 0.00043
Cl22 0.00103 -0.00045 0.00141
Cl23 0.00126 0.00011 0.00082
Cl24 -0.00087 0.00240 -0.00302
Cl25 0.00256 0.00268 -0.00881
Cl26 -0.00148 0.00083 -0.00057
Cl27 -0.00165 -0.00093 -0.00033
K1 -0.00832 -0.00605 0.02813
K2 0.00045 0.00070 -0.00063
K3 0.00077 -0.00070 -0.00054
K4 -0.00071 -0.00104 -0.00075
Cs1 -0.00050 -0.00043 0.00005
Cs2 0.00053 -0.00026 -0.00105
Cs3 0.00011 0.00090 0.00065
Au1 -0.00117 0.00047 -0.00038
Au2 -0.00202 -0.00213 -0.00094
Hg1 0.00042 0.00052 -0.00140
Hg2 0.00253 0.00086 0.00528
Hg3 -0.00170 0.00088 -0.00031
Hg4 -0.00076 -0.00021 0.00028
Hg5 0.00105 0.00062 -0.00208
Hg6 0.00061 0.00198 0.00331
Hg7 -0.00153 -0.00167 -0.00235
Hg8 -0.00377 -0.00034 -0.00207
Hg9 0.00082 -0.00133 -0.00013

K2 moved by 0.01500 0.00001 0.00002
Cl1 -0.00040 -0.00057 -0.00017
Cl2 -0.00041 -0.00058 0.00033
Cl3 -0.00053 0.00071 -0.00005
Cl4 0.00101 0.00058 0.00142
Cl5 0.00126 -0.00047 0.00035
Cl6 0.00050 0.00121 -0.00076
Cl7 -0.00114 -0.00067 -0.00160
Cl8 0.00037 0.00219 -0.00618
Cl9 -0.00156 -0.00093 -0.00223
Cl10 0.00195 0.00124 0.00072
Cl11 0.00066 0.00015 0.00279
Cl12 -0.00018 0.00019 0.00059
Cl13 0.00142 -0.00008 0.00054
Cl14 0.00286 0.00098 0.00044
Cl15 0.00652 -0.00384 -0.00206
Cl16 -0.00179 -0.00028 0.00003
Cl17 -0.00003 0.00210 -0.00384
Cl18 -0.00106 -0.00013 -0.00146
Cl19 -0.00166 0.00001 -0.00015
Cl20 0.00062 -0.00047 -0.00008
Cl21 0.00538 -0.00058 0.00379
Cl22 -0.00059 -0.00072 0.00111
Cl23 0.00031 -0.00020 0.00009
Cl24 0.00022 -0.00013 0.00031
Cl25 -0.00077 0.00011 -0.00044
Cl26 -0.00180 0.00065 -0.00119
Cl27 0.00066 -0.00449 -0.00104
K1 -0.00057 0.00068 -0.00082
K2 -0.02313 0.00446 0.00199
K3 0.00023 -0.00075 -0.00032
K4 -0.00102 -0.00096 0.00029
Cs1 -0.00033 -0.00031 0.00111
Cs2 0.00131 -0.00035 -0.00039
Cs3 -0.00024 -0.00025 -0.00056
Au1 -0.00120 0.00002 -0.00042
Au2 0.00001 -0.00060 -0.00062
Hg1 -0.00164 -0.00017 0.00096
Hg2 0.00120 0.00043 -0.00001
Hg3 0.00324 0.00004 0.00004
Hg4 0.00728 -0.00062 0.00085
Hg5 0.00084 0.00060 -0.00019
Hg6 0.00150 0.00171 0.00327
Hg7 0.00010 -0.00101 0.00023
Hg8 0.00007 0.00193 0.00176
Hg9 0.00052 -0.00079 0.00157

K2 moved by -0.01500 -0.00001 -0.00002
Cl1 -0.00066 -0.00059 0.00020
Cl2 0.00134 -0.00139 0.00007
Cl3 -0.00012 0.00062 0.00019
Cl4 0.00044 0.00036 0.00127
Cl5 0.00175 0.00018 0.00093
Cl6 0.00008 0.00072 -0.00081
Cl7 -0.00050 -0.00050 -0.00174
Cl8 -0.00363 -0.00294 0.00291
Cl9 -0.00128 -0.00085 -0.00200
Cl10 0.00183 0.00118 0.00135
Cl11 0.00083 0.00063 -0.00315
Cl12 -0.00007 0.00017 0.00027
Cl13 0.00137 -0.00005 0.00059
Cl14 0.00279 0.00094 0.00038
Cl15 -0.00168 0.00323 0.00315
Cl16 -0.00174 -0.00030 0.00010
Cl17 -0.00278 -0.00035 0.00151
Cl18 -0.00104 -0.00006 -0.00146
Cl19 0.00136 0.00088 -0.00023
Cl20 0.00012 -0.00050 0.00040
Cl21 -0.00654 0.00029 -0.00376
Cl22 0.00223 -0.00051 0.00143
Cl23 0.00175 0.00049 0.00076
Cl24 -0.00006 -0.00005 0.00038
Cl25 -0.00276 -0.00051 -0.00100
Cl26 -0.00171 0.00066 -0.00108
Cl27 -0.00405 0.00619 0.00302
K1 0.00075 0.00061 0.00013
K2 0.02355 -0.00595 -0.00315
K3 0.00027 0.00009 0.00048
K4 -0.00111 -0.00095 0.00025
Cs1 -0.00041 -0.00036 0.00079
Cs2 -0.00002 -0.00032 0.00004
Cs3 -0.00029 0.00011 0.00090
Au1 -0.00079 0.00039 -0.00056
Au2 0.00007 -0.00050 -0.00073
Hg1 0.00212 0.00128 -0.00077
Hg2 -0.00050 -0.00020 -0.00027
Hg3 -0.00469 0.00337 -0.00084
Hg4 -0.00765 -0.00197 -0.00231
Hg5 0.00092 0.00058 -0.00026
Hg6 -0.00009 0.00115 0.00114
Hg7 0.00033 -0.00080 0.00006
Hg8 -0.00058 -0.00356 0.00001
Hg9 0.00082 -0.00092 0.00146

K2 moved by -0.00059 0.01499 -0.00002
Cl1 -0.00055 -0.00057 0.00003
Cl2 0.00013 -0.00309 0.00087
Cl3 -0.00045 0.00051 0.00024
Cl4 0.00088 0.00052 0.00150
Cl5 0.00067 -0.00107 0.00006
Cl6 0.00031 0.00108 -0.00127
Cl7 -0.00071 -0.00071 -0.00164
Cl8 0.00120 0.00227 -0.00743
Cl9 -0.00136 -0.00091 -0.00219
Cl10 0.00203 0.00135 0.00108
Cl11 0.00096 0.00019 -0.00091
Cl12 -0.00030 0.00016 0.00078
Cl13 0.00134 -0.00012 0.00047
Cl14 0.00281 0.00097 0.00034
Cl15 -0.00012 0.00175 0.00216
Cl16 -0.00174 -0.00026 0.00001
Cl17 -0.00090 0.00234 -0.00269
Cl18 -0.00088 -0.00021 -0.00136
Cl19 0.00004 0.00169 -0.00065
Cl20 0.00027 -0.00116 0.00044
Cl21 0.00017 0.00216 0.00015
Cl22 0.00047 -0.00059 0.00130
Cl23 0.00110 0.00023 0.00047
Cl24 0.00004 -0.00023 0.00023
Cl25 -0.00341 0.00786 -0.00045
Cl26 -0.00180 0.00064 -0.00114
Cl27 -0.00593 0.01116 0.00559
K1 0.00049 0.00295 -0.00135
K2 0.00638 -0.02684 0.00125
K3 -0.00011 0.00105 0.00011
K4 -0.00107 -0.00091 0.00023
Cs1 -0.00036 -0.00028 0.00105
Cs2 0.00081 -0.00072 -0.00009
Cs3 -0.00042 -0.00042 0.00064
Au1 -0.00056 0.00049 -0.00061
Au2 0.00020 -0.00040 -0.00073
Hg1 -0.00088 -0.00060 -0.00043
Hg2 0.00102 0.00034 0.00006
Hg3 -0.00429 0.00169 -0.00171
Hg4 -0.00068 -0.00210 -0.00129
Hg5 0.00084 0.00053 -0.00002
Hg6 0.00038 0.00135 0.00262
Hg7 0.00018 -0.00090 0.00005
Hg8 0.00328 -0.00057 0.00269
Hg9 0.00053 -0.00061 0.00155

K2 moved by 0.00059 -0.01499 0.00002
Cl1 -0.00050 -0.00060 0.00000
Cl2 0.00081 0.00110 -0.00048
Cl3 -0.00020 0.00081 -0.00010
Cl4 0.00058 0.00042 0.00120
Cl5 0.00231 0.00077 0.00120
Cl6 0.00027 0.00085 -0.00029
Cl7 -0.00093 -0.00046 -0.00170
Cl8 -0.00439 -0.00306 0.00410
Cl9 -0.00148 -0.00087 -0.00204
Cl10 0.00176 0.00107 0.00098
Cl11 0.00055 0.00060 0.00048
Cl12 0.00005 0.00020 0.00008
Cl13 0.00145 -0.00001 0.00066
Cl14 0.00285 0.00095 0.00048
Cl15 0.00461 -0.00214 -0.00099
Cl16 -0.00179 -0.00033 0.00011
Cl17 -0.00176 -0.00049 0.00022
Cl18 -0.00122 0.00002 -0.00156
Cl19 -0.00033 -0.00078 0.00028
Cl20 0.00047 0.00020 -0.00011
Cl21 -0.00086 -0.00240 0.00019
Cl22 0.00117 -0.00063 0.00123
Cl23 0.00096 0.00004 0.00037
Cl24 0.00012 0.00005 0.00045
Cl25 -0.00016 -0.00893 -0.00114
Cl26 -0.00171 0.00066 -0.00114
Cl27 0.00223 -0.00910 -0.00345
K1 -0.00033 -0.00167 0.00067
K2 -0.00587 0.02532 -0.00252
K3 0.00062 -0.00170 0.00005
K4 -0.00106 -0.00099 0.00031
Cs1 -0.00038 -0.00040 0.00086
Cs2 0.00048 0.00004 -0.00025
Cs3 -0.00011 0.00028 -0.00030
Au1 -0.00143 -0.00007 -0.00037
Au2 -0.00012 -0.00070 -0.00062
Hg1 0.00133 0.00171 0.00062
Hg2 -0.00030 -0.00012 -0.00034
Hg3 0.00280 0.00168 0.00090
Hg4 0.00030 -0.00047 -0.00019
Hg5 0.00092 0.00065 -0.00043
Hg6 0.00105 0.00152 0.00179
Hg7 0.00025 -0.00092 0.00024
Hg8 -0.00384 -0.00103 -0.00093
Hg9 0.00082 -0.00110 0.00148

K2 moved by -0.00189 -0.00307 0.01456
Cl1 0.00009 -0.00060 -0.00154
Cl2 0.00026 -0.00081 0.00138
Cl3 -0.00056 0.00135 -0.00020
Cl4 0.00062 0.00061 0.00044
Cl5 0.00160 -0.00023 0.00127
Cl6 0.00042 0.00034 -0.00121
Cl7 -0.00077 -0.00060 -0.00158
Cl8 -0.00812 -0.00801 0.01388
Cl9 -0.00192 -0.00125 -0.00283
Cl10 0.00144 0.00087 0.00019
Cl11 0.00245 -0.00135 0.01453
Cl12 0.00077 0.00030 -0.00145
Cl13 0.00129 -0.00004 -0.00006
Cl14 0.00269 0.00082 -0.00005
Cl15 0.00123 0.00085 0.00232
Cl16 -0.00188 -0.00040 -0.00036
Cl17 -0.00210 -0.00076 0.00339
Cl18 -0.00098 0.00008 -0.00215
Cl19 -0.00084 -0.00027 0.00094
Cl20 0.00002 0.00020 0.00005
Cl21 0.00111 -0.00058 0.00406
Cl22 0.00155 -0.00035 0.00208
Cl23 0.00088 -0.00011 0.00047
Cl24 0.00020 -0.00033 -0.00003
Cl25 -0.00147 -0.00026 0.00048
Cl26 -0.00187 0.00063 -0.00177
Cl27 -0.00213 0.00283 0.00260
K1 -0.00019 -0.00080 -0.00037
K2 0.00434 0.00551 -0.04444
K3 -0.00006 -0.00055 -0.00048
K4 -0.00098 -0.00099 0.00118
Cs1 -0.00026 -0.00029 0.00180
Cs2 0.00012 -0.00019 0.00050
Cs3 -0.00092 0.00046 0.00138
Au1 -0.00103 0.00014 -0.00051
Au2 -0.00006 -0.00080 -0.00066
Hg1 0.00281 0.00208 0.00478
Hg2 0.00035 0.00049 -0.00086
Hg3 -0.00112 0.00089 -0.00308
Hg4 -0.00245 -0.00141 -0.00491
Hg5 0.00081 0.00105 0.00092
Hg6 0.00374 0.00320 0.00477
Hg7 0.00022 -0.00120 0.00203
Hg8 0.00009 0.00072 -0.00010
Hg9 0.00061 -0.00125 0.00320

K2 moved by 0.00189 0.00307 -0.01456
Cl1 -0.00114 -0.00057 0.00157
Cl2 0.00067 -0.00116 -0.00097
Cl3 -0.00009 -0.00002 0.00034
Cl4 0.00084 0.00033 0.00225
Cl5 0.00141 -0.00006 0.00001
Cl6 0.00016 0.00160 -0.00036
Cl7 -0.00087 -0.00057 -0.00176
Cl8 0.00526 0.00770 -0.01823
Cl9 -0.00092 -0.00053 -0.00141
Cl10 0.00235 0.00155 0.00187
Cl11 -0.00068 0.00214 -0.01398
Cl12 -0.00103 0.00005 0.00232
Cl13 0.00150 -0.00009 0.00118
Cl14 0.00296 0.00110 0.00086
Cl15 0.00315 -0.00123 -0.00111
Cl16 -0.00165 -0.00018 0.00049
Cl17 -0.00072 0.00251 -0.00573
Cl18 -0.00112 -0.00027 -0.00077
Cl19 0.00054 0.00117 -0.00129
Cl20 0.00072 -0.00117 0.00027
Cl21 -0.00191 0.00033 -0.00377
Cl22 0.00009 -0.00087 0.00045
Cl23 0.00118 0.00038 0.00037
Cl24 -0.00004 0.00015 0.00072
Cl25 -0.00206 -0.00015 -0.00192
Cl26 -0.00164 0.00067 -0.00051
Cl27 -0.00117 -0.00135 -0.00071
K1 0.00036 0.00208 -0.00033
K2 -0.00453 -0.00752 0.04317
K3 0.00057 -0.00010 0.00065
K4 -0.00114 -0.00092 -0.00064
Cs1 -0.00047 -0.00038 0.00011
Cs2 0.00118 -0.00049 -0.00085
Cs3 0.00037 -0.00060 -0.00103
Au1 -0.00096 0.00027 -0.00047
Au2 0.00013 -0.00030 -0.00068
Hg1 -0.00238 -0.00098 -0.00465
Hg2 0.00035 -0.00026 0.00057
Hg3 -0.00032 0.00248 0.00228
Hg4 0.00206 -0.00116 0.00341
Hg5 0.00095 0.00012 -0.00137
Hg6 -0.00229 -0.00033 -0.00032
Hg7 0.00022 -0.00061 -0.00174
Hg8 -0.00061 -0.00232 0.00190
Hg9 0.00074 -0.00046 -0.00016

K3 moved by 0.01500 0.00001 0.00002
Cl1 -0.00049 -0.00062 0.00000
Cl2 0.00022 -0.00122 -0.00017
Cl3 -0.00024 0.00074 -0.00001
Cl4 0.00068 0.00047 0.00126
Cl5 0.00339 0.00056 -0.00101
Cl6 0.00073 0.00058 -0.00081
Cl7 -0.00091 -0.00057 -0.00216
Cl8 -0.00183 -0.00060 -0.00190
Cl9 -0.00143 -0.00093 -0.00222
Cl10 0.00149 0.00111 0.00101
Cl11 0.00083 0.00041 -0.00018
Cl12 0.00003 0.00042 0.00028
Cl13 0.00126 -0.00018 0.00031
Cl14 0.00273 0.00100 0.00014
Cl15 0.00315 0.00012 0.00088
Cl16 -0.00149 -0.00025 0.00015
Cl17 -0.00186 0.00072 -0.00141
Cl18 0.00009 -0.00050 -0.00169
Cl19 0.00016 0.00034 -0.00076
Cl20 -0.00056 -0.00089 0.00022
Cl21 -0.00128 0.00012 0.00026
Cl22 0.00295 -0.00567 0.00126
Cl23 0.00756 0.00403 -0.00608
Cl24 0.00009 -0.00010 0.00035
Cl25 0.00137 -0.00253 -0.00403
Cl26 -0.00171 0.00067 -0.00112
Cl27 -0.00261 0.00075 0.00084
K1 0.00072 0.00077 -0.00076
K2 0.00005 -0.00120 -0.00108
K3 -0.02313 0.00284 0.00813
K4 -0.00103 -0.00094 0.00039
Cs1 0.00009 -0.00055 0.00056
Cs2 0.00023 -0.00014 -0.00079
Cs3 -0.00021 -0.00006 0.00036
Au1 0.00100 0.00110 0.00076
Au2 -0.00008 -0.00057 -0.00063
Hg1 0.00111 0.00023 0.00032
Hg2 -0.00134 -0.00034 0.00129
Hg3 0.00196 0.00025 0.00071
Hg4 0.00008 0.00020 0.00001
Hg5 0.00046 0.00054 0.00038
Hg6 0.00052 0.00147 0.00242
Hg7 0.00014 -0.00093 0.00028
Hg8 0.00714 -0.00016 0.00246
Hg9 -0.00002 -0.00050 0.00181

K3 moved by -0.01500 -0.00001 -0.00002
Cl1 -0.00056 -0.00055 0.00002
Cl2 0.00083 -0.00075 0.00063
Cl3 -0.00041 0.00059 0.00015
Cl4 0.00078 0.00047 0.00144
Cl5 -0.00035 -0.00084 0.00228
Cl6 -0.00018 0.00138 -0.00080
Cl7 -0.00073 -0.00060 -0.00118
Cl8 -0.00138 -0.00014 -0.00136
Cl9 -0.00141 -0.00086 -0.00201
Cl10 0.00230 0.00131 0.00105
Cl11 0.00068 0.00036 -0.00017
Cl12 -0.00028 -0.00006 0.00058
Cl13 0.00154 0.00005 0.00081
Cl14 0.00292 0.00092 0.00068
Cl15 0.00125 -0.00054 0.00030
Cl16 -0.00204 -0.00034 -0.00002
Cl17 -0.00077 0.00113 -0.00108
Cl18 -0.00221 0.00031 -0.00121
Cl19 -0.00044 0.00056 0.00039
Cl20 0.00130 -0.00007 0.00010
Cl21 0.00055 -0.00037 0.00005
Cl22 -0.00125 0.00428 0.00130
Cl23 -0.00509 -0.00354 0.00661
Cl24 0.00006 -0.00008 0.00034
Cl25 -0.00526 0.00226 0.00274
Cl26 -0.00179 0.00064 -0.00116
Cl27 -0.00071 0.00078 0.00109
K1 -0.00054 0.00052 0.00008
K2 0.00009 -0.00047 -0.00027
K3 0.02348 -0.00374 -0.00777
K4 -0.00110 -0.00097 0.00014
Cs1 -0.00083 -0.00012 0.00135
Cs2 0.00106 -0.00054 0.00045
Cs3 -0.00033 -0.00008 -0.00002
Au1 -0.00304 -0.00069 -0.00179
Au2 0.00015 -0.00053 -0.00071
Hg1 -0.00066 0.00088 -0.00015
Hg2 0.00201 0.00056 -0.00158
Hg3 -0.00343 0.00311 -0.00153
Hg4 -0.00048 -0.00276 -0.00148
Hg5 0.00130 0.00064 -0.00083
Hg6 0.00092 0.00141 0.00199
Hg7 0.00029 -0.00088 0.00001
Hg8 -0.00766 -0.00142 -0.00069
Hg9 0.00139 -0.00121 0.00123

K3 moved by -0.00059 0.01499 -0.00002
Cl1 -0.00035 -0.00047 -0.00050
Cl2 0.00081 0.00144 -0.00035
Cl3 -0.00023 0.00084 -0.00012
Cl4 0.00063 0.00046 0.00124
Cl5 0.00299 0.00121 -0.00164
Cl6 0.00070 0.00230 -0.00081
Cl7 -0.00082 -0.00061 -0.00181
Cl8 -0.00231 -0.00143 -0.00236
Cl9 -0.00139 -0.00086 -0.00207
Cl10 0.00185 0.00104 0.00107
Cl11 0.00065 0.00015 -0.00043
Cl12 -0.00007 -0.00032 0.00027
Cl13 0.00138 -0.00007 0.00056
Cl14 0.00288 0.00096 0.00058
Cl15 0.00060 0.00689 0.00214
Cl16 -0.00178 -0.00032 0.00021
Cl17 -0.00144 0.00085 -0.00135
Cl18 -0.00267 0.00112 0.00008
Cl19 -0.00029 -0.00107 0.00014
Cl20 0.00059 0.00027 -0.00011
Cl21 -0.00058 -0.00188 0.00039
Cl22 -0.00240 0.00880 0.00218
Cl23 0.00358 0.00167 -0.00250
Cl24 0.00000 -0.00009 0.00053
Cl25 -0.00330 0.00104 0.00109
Cl26 -0.00169 0.00061 -0.00114
Cl27 -0.00178 0.00079 0.00125
K1 0.00021 0.00017 -0.00003
K2 -0.00035 0.00054 -0.00065
K3 0.00425 -0.02505 0.00044
K4 -0.00106 -0.00090 0.00027
Cs1 -0.00055 -0.00065 0.00088
Cs2 0.00072 0.00142 -0.00053
Cs3 -0.00025 0.00003 0.00022
Au1 -0.00174 -0.00115 0.00004
Au2 -0.00012 -0.00063 -0.00065
Hg1 0.00086 0.00140 0.00052
Hg2 -0.00094 -0.00005 -0.00061
Hg3 -0.00328 0.00165 -0.00274
Hg4 0.00313 -0.00021 0.00117
Hg5 0.00101 0.00057 -0.00079
Hg6 0.00083 0.00161 0.00230
Hg7 0.00024 -0.00081 0.00025
Hg8 -0.00047 -0.00058 0.00094
Hg9 0.00195 -0.00069 0.00244

K3 moved by 0.00059 -0.01499 0.00002
Cl1 -0.00070 -0.00070 0.00052
Cl2 0.00012 -0.00342 0.00075
Cl3 -0.00042 0.00050 0.00026
Cl4 0.00083 0.00049 0.00145
Cl5 0.00003 -0.00148 0.00295
Cl6 -0.00015 -0.00033 -0.00080
Cl7 -0.00081 -0.00057 -0.00152
Cl8 -0.00087 0.00070 -0.00088
Cl9 -0.00145 -0.00092 -0.00217
Cl10 0.00194 0.00138 0.00099
Cl11 0.00087 0.00062 0.00008
Cl12 -0.00018 0.00068 0.00060
Cl13 0.00142 -0.00006 0.00057
Cl14 0.00278 0.00096 0.00023
Cl15 0.00384 -0.00680 -0.00074
Cl16 -0.00175 -0.00026 -0.00008
Cl17 -0.00119 0.00100 -0.00114
Cl18 0.00057 -0.00134 -0.00308
Cl19 0.00000 0.00196 -0.00052
Cl20 0.00014 -0.00124 0.00043
Cl21 -0.00015 0.00165 -0.00007
Cl22 0.00441 -0.01057 0.00039
Cl23 -0.00148 -0.00142 0.00334
Cl24 0.00015 -0.00009 0.00016
Cl25 -0.00029 -0.00148 -0.00252
Cl26 -0.00182 0.00069 -0.00113
Cl27 -0.00154 0.00073 0.00068
K1 -0.00003 0.00112 -0.00067
K2 0.00048 -0.00221 -0.00069
K3 -0.00417 0.02445 -0.00045
K4 -0.00107 -0.00101 0.00027
Cs1 -0.00019 -0.00002 0.00104
Cs2 0.00058 -0.00209 0.00017
Cs3 -0.00029 -0.00017 0.00012
Au1 -0.00023 0.00156 -0.00102
Au2 0.00020 -0.00047 -0.00069
Hg1 -0.00043 -0.00030 -0.00037
Hg2 0.00163 0.00028 0.00032
Hg3 0.00184 0.00172 0.00194
Hg4 -0.00348 -0.00235 -0.00262
Hg5 0.00074 0.00060 0.00034
Hg6 0.00061 0.00127 0.00211
Hg7 0.00019 -0.00100 0.00003
Hg8 -0.00006 -0.00104 0.00083
Hg9 -0.00059 -0.00102 0.00060

K3 moved by -0.00189 -0.00307 0.01456
Cl1 -0.00001 -0.00062 -0.00149
Cl2 -0.00079 -0.00166 0.00232
Cl3 -0.00034 0.00040 -0.00035
Cl4 0.00076 0.00029 0.00076
Cl5 -0.00289 -0.00366 0.00891
Cl6 -0.00039 0.00027 0.00021
Cl7 -0.00116 -0.00057 -0.00209
Cl8 -0.00143 -0.00019 -0.00075
Cl9 -0.00153 -0.00090 -0.00280
Cl10 0.00181 0.00149 0.00092
Cl11 0.00073 0.00034 -0.00062
Cl12 0.00005 -0.00033 -0.00032
Cl13 0.00117 -0.00023 -0.00006
Cl14 0.00261 0.00099 -0.00019
Cl15 0.00226 0.00086 0.00179
Cl16 -0.00173 -0.00015 -0.00048
Cl17 -0.00155 0.00078 -0.00132
Cl18 -0.00302 0.00149 0.00093
Cl19 -0.00049 0.00145 -0.00032
Cl20 -0.00006 -0.00129 0.00064
Cl21 -0.00064 0.00052 0.00152
Cl22 0.00170 -0.00197 0.00188
Cl23 -0.00427 -0.00311 0.00740
Cl24 0.00049 0.00010 -0.00061
Cl25 -0.00308 0.00093 0.00229
Cl26 -0.00197 0.00038 -0.00193
Cl27 -0.00128 0.00109 0.00126
K1 -0.00045 0.00101 0.00028
K2 -0.00023 -0.00106 -0.00124
K3 0.01021 0.00507 -0.02507
K4 -0.00092 -0.00083 0.00112
Cs1 -0.00071 -0.00024 0.00207
Cs2 0.00033 -0.00109 -0.00055
Cs3 -0.00015 -0.00019 0.00101
Au1 0.00082 0.00167 -0.00024
Au2 0.00024 -0.00077 -0.00070
Hg1 0.00051 -0.00021 -0.00071
Hg2 0.00401 -0.00027 0.00290
Hg3 -0.00024 0.00063 -0.00158
Hg4 0.00056 -0.00059 -0.00104
Hg5 0.00073 0.00060 0.00148
Hg6 0.00051 0.00145 0.00355
Hg7 0.00004 -0.00039 0.00175
Hg8 -0.00255 -0.00119 -0.00466
Hg9 0.00230 -0.00027 0.00414

K3 moved by 0.00189 0.00307 -0.01456
Cl1 -0.00104 -0.00054 0.00151
Cl2 0.00175 -0.00032 -0.00188
Cl3 -0.00032 0.00093 0.00049
Cl4 0.00070 0.00065 0.00193
Cl5 0.00575 0.00314 -0.00694
Cl6 0.00091 0.00173 -0.00188
Cl7 -0.00048 -0.00060 -0.00124
Cl8 -0.00178 -0.00055 -0.00251
Cl9 -0.00131 -0.00088 -0.00143
Cl10 0.00198 0.00093 0.00114
Cl11 0.00078 0.00043 0.00028
Cl12 -0.00030 0.00070 0.00118
Cl13 0.00162 0.00011 0.00119
Cl14 0.00304 0.00093 0.00100
Cl15 0.00214 -0.00126 -0.00061
Cl16 -0.00180 -0.00043 0.00061
Cl17 -0.00109 0.00107 -0.00117
Cl18 0.00093 -0.00182 -0.00406
Cl19 0.00019 -0.00054 -0.00003
Cl20 0.00080 0.00033 -0.00032
Cl21 -0.00009 -0.00077 -0.00121
Cl22 -0.00007 0.00079 0.00065
Cl23 0.00666 0.00352 -0.00669
Cl24 -0.00034 -0.00028 0.00130
Cl25 -0.00048 -0.00136 -0.00375
Cl26 -0.00154 0.00093 -0.00035
Cl27 -0.00204 0.00044 0.00067
K1 0.00061 0.00029 -0.00097
K2 0.00037 -0.00062 -0.00012
K3 -0.00982 -0.00559 0.02500
K4 -0.00121 -0.00108 -0.00058
Cs1 -0.00002 -0.00043 -0.00017
Cs2 0.00096 0.00042 0.00021
Cs3 -0.00039 0.00005 -0.00068
Au1 -0.00283 -0.00127 -0.00074
Au2 -0.00016 -0.00033 -0.00065
Hg1 -0.00006 0.00132 0.00090
Hg2 -0.00328 0.00048 -0.00316
Hg3 -0.00123 0.00275 0.00074
Hg4 -0.00095 -0.00198 -0.00045
Hg5 0.00103 0.00058 -0.00193
Hg6 0.00092 0.00143 0.00086
Hg7 0.00040 -0.00143 -0.00146
Hg8 0.00203 -0.00041 0.00645
Hg9 -0.00095 -0.00145 -0.00111

K4 moved by 0.01500 0.00001 0.00002
Cl1 -0.00133 -0.00051 0.00013
Cl2 0.00050 -0.00102 0.00027
Cl3 0.00035 -0.00014 0.00085
Cl4 0.00523 0.00270 -0.00353
Cl5 0.00144 -0.00032 0.00031
Cl6 0.00037 0.00095 -0.00096
Cl7 0.00068 -0.00132 -0.00239
Cl8 -0.00156 -0.00036 -0.00190
Cl9 -0.00162 -0.00106 -0.00238
Cl10 0.00309 0.00213 -0.00040
Cl11 0.00028 0.00031 -0.00022
Cl12 -0.00133 -0.00051 -0.00046
Cl13 0.00194 0.00136 0.00107
Cl14 0.00360 -0.00185 0.00086
Cl15 0.00218 -0.00018 0.00048
Cl16 -0.00375 -0.00058 -0.00004
Cl17 -0.00102 0.00093 -0.00114
Cl18 -0.00142 -0.00031 -0.00163
Cl19 0.00003 0.00069 -0.00032
Cl20 0.00052 -0.00038 0.00011
Cl21 -0.00035 -0.00012 0.00020
Cl22 0.00080 -0.00060 0.00121
Cl23 0.00108 0.00012 0.00048
Cl24 -0.00089 -0.00036 0.00049
Cl25 -0.00180 -0.00025 -0.00082
Cl26 0.00037 -0.00208 -0.00384
Cl27 -0.00165 0.00077 0.00097
K1 0.00049 0.00043 -0.00071
K2 0.00011 -0.00084 -0.00059
K3 0.00029 -0.00031 0.00024
K4 -0.01856 0.00169 0.00568
Cs1 -0.00069 -0.00047 0.00062
Cs2 0.00112 -0.00036 -0.00042
Cs3 -0.00048 0.00016 -0.00037
Au1 -0.00107 0.00009 -0.00046
Au2 0.00187 0.00049 0.00015
Hg1 -0.00108 0.00007 0.00100
Hg2 -0.00064 0.00056 0.00017
Hg3 -0.00079 0.00166 -0.00030
Hg4 -0.00057 -0.00136 -0.00039
Hg5 0.00470 -0.00067 0.00047
Hg6 0.00155 0.00093 0.00254
Hg7 0.00708 -0.00007 0.00191
Hg8 -0.00038 -0.00073 0.00095
Hg9 0.00136 0.00069 0.00214

K4 moved by -0.01500 -0.00001 -0.00002
Cl1 0.00029 -0.00066 -0.00010
Cl2 0.00043 -0.00096 0.00013
Cl3 -0.00104 0.00151 -0.00078
Cl4 -0.00338 -0.00161 0.00597
Cl5 0.00157 0.00003 0.00097
Cl6 0.00021 0.00098 -0.00061
Cl7 -0.00234 0.00015 -0.00094
Cl8 -0.00164 -0.00038 -0.00136
Cl9 -0.00122 -0.00072 -0.00185
Cl10 0.00073 0.00030 0.00245
Cl11 0.00124 0.00046 -0.00013
Cl12 0.00114 0.00087 0.00135
Cl13 0.00085 -0.00151 0.00006
Cl14 0.00209 0.00369 -0.00002
Cl15 0.00222 -0.00020 0.00070
Cl16 0.00023 0.00000 0.00017
Cl17 -0.00161 0.00091 -0.00134
Cl18 -0.00068 0.00011 -0.00128
Cl19 -0.00032 0.00020 -0.00005
Cl20 0.00022 -0.00058 0.00021
Cl21 -0.00038 -0.00013 0.00012
Cl22 0.00084 -0.00063 0.00133
Cl23 0.00098 0.00015 0.00037
Cl24 0.00104 0.00018 0.00020
Cl25 -0.00172 -0.00019 -0.00062
Cl26 -0.00416 0.00357 0.00169
Cl27 -0.00167 0.00075 0.00095
K1 -0.00033 0.00086 0.00001
K2 0.00003 -0.00083 -0.00076
K3 0.00022 -0.00034 -0.00007
K4 0.01632 -0.00389 -0.00495
Cs1 -0.00003 -0.00021 0.00129
Cs2 0.00018 -0.00032 0.00008
Cs3 -0.00006 -0.00030 0.00071
Au1 -0.00092 0.00032 -0.00052
Au2 -0.00183 -0.00158 -0.00153
Hg1 0.00151 0.00103 -0.00083
Hg2 0.00137 -0.00034 -0.00046
Hg3 -0.00067 0.00172 -0.00051
Hg4 0.00020 -0.00121 -0.00109
Hg5 -0.00296 0.00182 -0.00092
Hg6 -0.00010 0.00194 0.00187
Hg7 -0.00664 -0.00172 -0.00162
Hg8 -0.00015 -0.00087 0.00082
Hg9 -0.00004 -0.00238 0.00090

K4 moved by -0.00059 0.01499 -0.00002
Cl1 -0.00082 -0.00236 0.00045
Cl2 0.00064 -0.00074 -0.00033
Cl3 -0.00044 0.00242 -0.00074
Cl4 0.00223 0.00138 -0.00017
Cl5 0.00154 -0.00008 0.00072
Cl6 0.00022 0.00069 -0.00031
Cl7 -0.00278 0.00102 0.00044
Cl8 -0.00149 -0.00029 -0.00167
Cl9 -0.00215 -0.00198 -0.00288
Cl10 0.00307 0.00257 -0.00078
Cl11 0.00071 0.00018 -0.00019
Cl12 -0.00003 0.00237 -0.00002
Cl13 0.00076 0.00851 0.00207
Cl14 0.00194 0.00796 -0.00059
Cl15 0.00215 -0.00021 0.00060
Cl16 -0.00224 -0.00025 0.00001
Cl17 -0.00125 0.00090 -0.00103
Cl18 -0.00121 -0.00014 -0.00155
Cl19 -0.00003 -0.00012 -0.00046
Cl20 0.00046 -0.00049 -0.00015
Cl21 -0.00046 -0.00015 0.00036
Cl22 0.00077 -0.00061 0.00116
Cl23 0.00106 0.00008 0.00036
Cl24 0.00045 0.00054 -0.00002
Cl25 -0.00179 -0.00025 -0.00083
Cl26 -0.00325 0.00253 0.00083
Cl27 -0.00164 0.00069 0.00088
K1 -0.00017 0.00032 -0.00034
K2 0.00006 -0.00079 -0.00071
K3 0.00027 -0.00027 0.00022
K4 0.00226 -0.02537 -0.00087
Cs1 -0.00050 0.00120 0.00084
Cs2 0.00077 -0.00069 -0.00002
Cs3 -0.00026 0.00168 -0.00016
Au1 -0.00074 0.00036 -0.00070
Au2 -0.00064 -0.00174 -0.00008
Hg1 -0.00074 -0.00024 0.00009
Hg2 0.00192 0.00018 0.00089
Hg3 -0.00073 0.00175 -0.00014
Hg4 -0.00019 -0.00116 -0.00103
Hg5 -0.00211 0.00010 -0.00071
Hg6 0.00139 0.00239 0.00263
Hg7 -0.00053 -0.00088 -0.00024
Hg8 -0.00044 -0.00071 0.00111
Hg9 0.00398 -0.00032 0.00308

K4 moved by 0.00059 -0.01499 0.00002
Cl1 -0.00024 0.00120 -0.00042
Cl2 0.00029 -0.00124 0.00073
Cl3 -0.00024 -0.00106 0.00083
Cl4 -0.00076 -0.00045 0.00287
Cl5 0.00147 -0.00021 0.00056
Cl6 0.00036 0.00124 -0.00126
Cl7 0.00117 -0.00222 -0.00389
Cl8 -0.00171 -0.00045 -0.00159
Cl9 -0.00067 0.00020 -0.00134
Cl10 0.00073 -0.00013 0.00285
Cl11 0.00081 0.00059 -0.00016
Cl12 -0.00022 -0.00201 0.00089
Cl13 0.00215 -0.00809 -0.00072
Cl14 0.00395 -0.00648 0.00152
Cl15 0.00224 -0.00017 0.00058
Cl16 -0.00130 -0.00034 0.00012
Cl17 -0.00138 0.00095 -0.00145
Cl18 -0.00089 -0.00005 -0.00136
Cl19 -0.00027 0.00102 0.00010
Cl20 0.00028 -0.00047 0.00047
Cl21 -0.00027 -0.00009 -0.00004
Cl22 0.00087 -0.00061 0.00138
Cl23 0.00100 0.00019 0.00049
Cl24 -0.00030 -0.00073 0.00071
Cl25 -0.00174 -0.00019 -0.00061
Cl26 -0.00036 -0.00119 -0.00307
Cl27 -0.00169 0.00083 0.00105
K1 0.00034 0.00097 -0.00035
K2 0.00007 -0.00088 -0.00064
K3 0.00024 -0.00038 -0.00005
K4 -0.00471 0.02332 0.00116
Cs1 -0.00024 -0.00188 0.00108
Cs2 0.00053 0.00001 -0.00033
Cs3 -0.00027 -0.00182 0.00048
Au1 -0.00125 0.00005 -0.00029
Au2 0.00073 0.00065 -0.00125
Hg1 0.00118 0.00134 0.00007
Hg2 -0.00121 0.00005 -0.00118
Hg3 -0.00073 0.00163 -0.00067
Hg4 -0.00018 -0.00141 -0.00044
Hg5 0.00389 0.00108 0.00027
Hg6 0.00004 0.00048 0.00176
Hg7 0.00096 -0.00095 0.00052
Hg8 -0.00009 -0.00089 0.00066
Hg9 -0.00260 -0.00138 -0.00003

K4 moved by -0.00189 -0.00307 0.01456
Cl1 -0.00090 0.00008 0.00140
Cl2 0.00108 -0.00070 -0.00138
Cl3 -0.00035 -0.00069 0.00236
Cl4 -0.00269 -0.00101 0.00671
Cl5 0.00125 -0.00023 0.00004
Cl6 0.00002 0.00147 -0.00103
Cl7 -0.00302 0.00144 0.00157
Cl8 -0.00200 -0.00061 -0.00239
Cl9 -0.00130 -0.00075 -0.00135
Cl10 -0.00142 -0.00221 0.00836
Cl11 0.00056 0.00073 -0.00030
Cl12 -0.00172 -0.00084 0.00198
Cl13 0.00168 0.00080 0.00149
Cl14 0.00331 -0.00166 0.00153
Cl15 0.00195 -0.00021 -0.00004
Cl16 -0.00093 -0.00010 0.00068
Cl17 -0.00137 0.00111 -0.00200
Cl18 -0.00111 -0.00025 -0.00146
Cl19 0.00004 -0.00022 -0.00089
Cl20 0.00046 -0.00085 -0.00016
Cl21 0.00033 -0.00009 -0.00152
Cl22 0.00056 -0.00074 0.00065
Cl23 0.00099 0.00036 -0.00033
Cl24 -0.00046 -0.00096 0.00110
Cl25 -0.00188 -0.00023 -0.00145
Cl26 -0.00264 0.00227 0.00169
Cl27 -0.00177 0.00058 0.00037
K1 -0.00030 0.00068 0.00066
K2 0.00009 -0.00088 0.00022
K3 0.00037 -0.00034 0.00090
K4 0.00573 0.00295 -0.02343
Cs1 -0.00067 -0.00081 0.00061
Cs2 0.00020 -0.00012 0.00062
Cs3 -0.00063 -0.00063 -0.00049
Au1 -0.00101 0.00002 -0.00051
Au2 0.00151 0.00112 -0.00074
Hg1 0.00297 0.00204 0.00360
Hg2 0.00215 0.00103 0.00250
Hg3 -0.00068 0.00203 0.00105
Hg4 -0.00016 -0.00135 0.00108
Hg5 0.00165 0.00004 -0.00176
Hg6 0.00110 0.00050 0.00139
Hg7 -0.00166 -0.00178 -0.00505
Hg8 -0.00033 -0.00114 0.00263
Hg9 0.00105 0.00016 0.00112

K4 moved by 0.00189 0.00307 -0.01456
Cl1 -0.00014 -0.00125 -0.00138
Cl2 -0.00015 -0.00128 0.00178
Cl3 -0.00041 0.00210 -0.00237
Cl4 0.00438 0.00202 -0.00410
Cl5 0.00176 -0.00006 0.00123
Cl6 0.00055 0.00046 -0.00053
Cl7 0.00144 -0.00278 -0.00515
Cl8 -0.00120 -0.00013 -0.00087
Cl9 -0.00155 -0.00103 -0.00289
Cl10 0.00509 0.00446 -0.00566
Cl11 0.00095 0.00004 -0.00005
Cl12 0.00148 0.00120 -0.00108
Cl13 0.00112 -0.00097 -0.00037
Cl14 0.00237 0.00356 -0.00073
Cl15 0.00245 -0.00017 0.00122
Cl16 -0.00259 -0.00049 -0.00055
Cl17 -0.00127 0.00073 -0.00048
Cl18 -0.00099 0.00006 -0.00145
Cl19 -0.00033 0.00112 0.00053
Cl20 0.00028 -0.00012 0.00048
Cl21 -0.00105 -0.00016 0.00184
Cl22 0.00109 -0.00048 0.00189
Cl23 0.00107 -0.00008 0.00118
Cl24 0.00061 0.00078 -0.00041
Cl25 -0.00164 -0.00022 0.00001
Cl26 -0.00089 -0.00094 -0.00397
Cl27 -0.00155 0.00095 0.00155
K1 0.00048 0.00061 -0.00135
K2 0.00005 -0.00079 -0.00157
K3 0.00014 -0.00032 -0.00074
K4 -0.00791 -0.00463 0.02380
Cs1 -0.00006 0.00013 0.00129
Cs2 0.00109 -0.00055 -0.00096
Cs3 0.00009 0.00050 0.00084
Au1 -0.00098 0.00039 -0.00047
Au2 -0.00144 -0.00222 -0.00060
Hg1 -0.00249 -0.00093 -0.00339
Hg2 -0.00145 -0.00081 -0.00279
Hg3 -0.00078 0.00135 -0.00186
Hg4 -0.00022 -0.00122 -0.00256
Hg5 0.00010 0.00113 0.00130
Hg6 0.00034 0.00238 0.00303
Hg7 0.00210 -0.00003 0.00535
Hg8 -0.00020 -0.00047 -0.00086
Hg9 0.00029 -0.00186 0.00190

Cs1 moved by 0.01500 0.00001 0.00002
Cl1 -0.00029 -0.00113 0.00069
Cl2 0.00049 -0.00102 0.00033
Cl3 -0.00016 0.00076 0.00001
Cl4 0.00027 0.00025 0.00122
Cl5 0.00146 -0.00016 0.00055
Cl6 -0.00068 0.00068 -0.00072
Cl7 -0.00071 -0.00059 -0.00158
Cl8 -0.00198 -0.00044 -0.00168
Cl9 -0.00120 -0.00035 -0.00356
Cl10 0.00184 0.00109 0.00083
Cl11 0.00074 0.00037 -0.00038
Cl12 -0.00100 0.00028 0.00057
Cl13 0.00905 -0.00706 -0.00499
Cl14 0.00119 0.00091 0.00001
Cl15 0.00217 -0.00018 0.00060
Cl16 0.00085 -0.00739 0.00166
Cl17 -0.00132 0.00094 -0.00128
Cl18 0.00412 0.00247 -0.00625
Cl19 -0.00011 0.00046 -0.00019
Cl20 0.00169 -0.00277 0.00278
Cl21 -0.00019 0.00013 0.00007
Cl22 0.00111 -0.00060 0.00140
Cl23 0.00247 -0.00145 -0.00186
Cl24 0.00008 -0.00007 0.00012
Cl25 -0.00187 -0.00041 -0.00112
Cl26 -0.00100 0.00276 -0.00027
Cl27 -0.00165 0.00078 0.00087
K1 0.00013 0.00065 -0.00020
K2 0.00011 -0.00082 -0.00056
K3 0.00071 -0.00049 -0.00024
K4 -0.00140 -0.00110 -0.00012
Cs1 -0.02994 0.01153 0.00574
Cs2 0.00045 -0.00023 -0.00070
Cs3 0.00022 -0.00012 -0.00020
Au1 0.00252 0.00130 0.00148
Au2 -0.00005 -0.00066 -0.00059
Hg1 0.00100 0.00033 0.00043
Hg2 0.00022 0.00016 -0.00011
Hg3 -0.00112 0.00160 -0.00014
Hg4 -0.00025 -0.00131 -0.00067
Hg5 0.00544 -0.00037 0.00055
Hg6 -0.00004 0.00114 0.00285
Hg7 0.00081 0.00063 0.00071
Hg8 -0.00148 -0.00039 0.00107
Hg9 0.00733 -0.00013 0.00288

Cs1 moved by -0.01500 -0.00001 -0.00002
Cl1 -0.00089 -0.00005 -0.00074
Cl2 0.00044 -0.00096 0.00007
Cl3 -0.00049 0.00057 0.00013
Cl4 0.00119 0.00069 0.00148
Cl5 0.00154 -0.00013 0.00073
Cl6 0.00127 0.00125 -0.00085
Cl7 -0.00092 -0.00059 -0.00175
Cl8 -0.00122 -0.00030 -0.00158
Cl9 -0.00167 -0.00146 -0.00063
Cl10 0.00196 0.00134 0.00124
Cl11 0.00078 0.00040 0.00004
Cl12 0.00074 0.00009 0.00030
Cl13 -0.00588 0.00662 0.00590
Cl14 0.00450 0.00103 0.00079
Cl15 0.00222 -0.00020 0.00058
Cl16 -0.00445 0.00700 -0.00159
Cl17 -0.00132 0.00090 -0.00120
Cl18 -0.00658 -0.00283 0.00357
Cl19 -0.00018 0.00044 -0.00018
Cl20 -0.00092 0.00174 -0.00237
Cl21 -0.00053 -0.00037 0.00024
Cl22 0.00053 -0.00063 0.00114
Cl23 -0.00037 0.00172 0.00270
Cl24 0.00007 -0.00012 0.00057
Cl25 -0.00166 -0.00003 -0.00032
Cl26 -0.00249 -0.00143 -0.00201
Cl27 -0.00167 0.00075 0.00105
K1 0.00004 0.00064 -0.00049
K2 0.00003 -0.00085 -0.00079
K3 -0.00020 -0.00016 0.00042
K4 -0.00074 -0.00081 0.00065
Cs1 0.02919 -0.01187 -0.00389
Cs2 0.00086 -0.00044 0.00035
Cs3 -0.00076 -0.00002 0.00053
Au1 -0.00442 -0.00088 -0.00239
Au2 0.00014 -0.00044 -0.00075
Hg1 -0.00056 0.00078 -0.00025
Hg2 0.00048 0.00006 -0.00017
Hg3 -0.00034 0.00178 -0.00067
Hg4 -0.00012 -0.00126 -0.00080
Hg5 -0.00366 0.00157 -0.00101
Hg6 0.00150 0.00174 0.00156
Hg7 -0.00035 -0.00246 -0.00042
Hg8 0.00093 -0.00121 0.00070
Hg9 -0.00598 -0.00160 0.00016

Cs1 moved by -0.00059 0.01499 -0.00002
Cl1 -0.00028 0.00150 -0.00019
Cl2 0.00065 -0.00073 -0.00031
Cl3 -0.00029 0.00059 -0.00032
Cl4 0.00070 0.00038 0.00130
Cl5 0.00147 -0.00016 0.00055
Cl6 0.00059 0.00162 -0.00118
Cl7 -0.00074 -0.00062 -0.00168
Cl8 -0.00171 -0.00056 -0.00168
Cl9 -0.00070 -0.00007 -0.00506
Cl10 0.00086 0.00017 0.00012
Cl11 0.00081 0.00045 -0.00021
Cl12 -0.00048 -0.00167 0.00086
Cl13 -0.00395 0.00408 0.00445
Cl14 0.00257 0.00127 0.00012
Cl15 0.00222 -0.00025 0.00051
Cl16 -0.00777 0.01204 -0.00283
Cl17 -0.00136 0.00093 -0.00136
Cl18 0.00124 0.00092 -0.00304
Cl19 -0.00023 0.00042 -0.00003
Cl20 -0.00091 0.00167 -0.00214
Cl21 -0.00026 -0.00067 -0.00019
Cl22 0.00085 -0.00063 0.00151
Cl23 -0.00178 0.00302 0.00616
Cl24 -0.00006 -0.00036 0.00090
Cl25 -0.00168 -0.00015 -0.00059
Cl26 -0.00176 0.01008 0.00151
Cl27 -0.00168 0.00075 0.00099
K1 0.00009 0.00071 -0.00025
K2 0.00009 -0.00077 -0.00062
K3 0.00002 -0.00064 0.00010
K4 -0.00118 0.00059 0.00010
Cs1 0.01269 -0.03515 -0.00200
Cs2 0.00060 0.00162 -0.00038
Cs3 -0.00021 -0.00047 0.00036
Au1 -0.00173 -0.00103 -0.00003
Au2 0.00036 -0.00032 -0.00086
Hg1 0.00134 0.00155 0.00075
Hg2 0.00018 0.00017 0.00004
Hg3 -0.00074 0.00175 -0.00074
Hg4 -0.00021 -0.00122 -0.00046
Hg5 -0.00144 0.00029 -0.00081
Hg6 0.00020 0.00078 0.00222
Hg7 0.00302 -0.00016 0.00142
Hg8 0.00113 -0.00090 0.00198
Hg9 -0.00055 -0.00080 0.00101

Cs1 moved by 0.00059 -0.01499 0.00002
Cl1 -0.00077 -0.00267 0.00021
Cl2 0.00028 -0.00125 0.00071
Cl3 -0.00036 0.00074 0.00046
Cl4 0.00076 0.00057 0.00139
Cl5 0.00153 -0.00012 0.00073
Cl6 -0.00001 0.00032 -0.00039
Cl7 -0.00089 -0.00055 -0.00166
Cl8 -0.00149 -0.00019 -0.00158
Cl9 -0.00215 -0.00175 0.00084
Cl10 0.00291 0.00228 0.00193
Cl11 0.00071 0.00031 -0.00014
Cl12 0.00023 0.00202 0.00000
Cl13 0.00693 -0.00427 -0.00342
Cl14 0.00310 0.00066 0.00069
Cl15 0.00217 -0.00014 0.00068
Cl16 0.00385 -0.01211 0.00279
Cl17 -0.00128 0.00092 -0.00113
Cl18 -0.00337 -0.00110 0.00013
Cl19 -0.00005 0.00048 -0.00034
Cl20 0.00170 -0.00265 0.00254
Cl21 -0.00047 0.00043 0.00050
Cl22 0.00079 -0.00060 0.00102
Cl23 0.00381 -0.00272 -0.00516
Cl24 0.00022 0.00018 -0.00020
Cl25 -0.00185 -0.00029 -0.00084
Cl26 -0.00186 -0.00930 -0.00403
Cl27 -0.00164 0.00078 0.00094
K1 0.00008 0.00059 -0.00045
K2 0.00004 -0.00090 -0.00073
K3 0.00048 -0.00001 0.00007
K4 -0.00094 -0.00249 0.00042
Cs1 -0.01306 0.03453 0.00419
Cs2 0.00068 -0.00230 0.00005
Cs3 -0.00033 0.00033 -0.00002
Au1 -0.00028 0.00144 -0.00097
Au2 -0.00028 -0.00078 -0.00048
Hg1 -0.00087 -0.00043 -0.00055
Hg2 0.00052 0.00005 -0.00033
Hg3 -0.00072 0.00163 -0.00008
Hg4 -0.00017 -0.00134 -0.00101
Hg5 0.00316 0.00090 0.00035
Hg6 0.00124 0.00211 0.00220
Hg7 -0.00261 -0.00166 -0.00115
Hg8 -0.00166 -0.00072 -0.00021
Hg9 0.00191 -0.00090 0.00203

Cs1 moved by -0.00189 -0.00307 0.01456
Cl1 -0.00103 -0.00142 0.00215
Cl2 0.00116 -0.00067 -0.00155
Cl3 -0.00027 0.00029 -0.00021
Cl4 0.00063 0.00034 0.00137
Cl5 0.00138 -0.00010 -0.00015
Cl6 -0.00018 0.00009 -0.00003
Cl7 -0.00084 -0.00042 -0.00248
Cl8 -0.00166 -0.00005 -0.00163
Cl9 -0.00419 -0.00495 0.01006
Cl10 0.00204 0.00126 0.00205
Cl11 0.00033 -0.00001 -0.00105
Cl12 -0.00052 0.00084 0.00193
Cl13 -0.00208 0.00330 0.00396
Cl14 0.00356 0.00094 0.00130
Cl15 0.00204 -0.00038 -0.00004
Cl16 0.00079 -0.00492 0.00138
Cl17 -0.00156 0.00079 -0.00189
Cl18 -0.00545 -0.00179 0.00372
Cl19 0.00076 0.00045 -0.00205
Cl20 0.00233 -0.00351 0.00501
Cl21 -0.00029 -0.00089 -0.00059
Cl22 0.00070 -0.00037 0.00038
Cl23 -0.00283 0.00560 0.00964
Cl24 -0.00012 0.00031 0.00006
Cl25 -0.00199 -0.00041 -0.00139
Cl26 -0.00154 0.00200 -0.00037
Cl27 -0.00185 0.00076 0.00029
K1 0.00022 0.00064 0.00054
K2 0.00021 -0.00075 0.00018
K3 -0.00015 -0.00033 0.00118
K4 -0.00132 -0.00137 -0.00005
Cs1 0.00571 0.00219 -0.03899
Cs2 0.00023 -0.00088 -0.00087
Cs3 -0.00075 0.00016 0.00107
Au1 0.00162 0.00191 0.00031
Au2 0.00005 -0.00073 -0.00067
Hg1 0.00048 -0.00005 -0.00102
Hg2 0.00030 -0.00025 0.00178
Hg3 -0.00065 0.00149 0.00159
Hg4 -0.00014 -0.00078 0.00080
Hg5 0.00103 -0.00007 -0.00176
Hg6 0.00260 0.00310 0.00588
Hg7 0.00073 0.00000 -0.00030
Hg8 0.00147 0.00023 0.00403
Hg9 -0.00098 -0.00158 -0.00359

Cs1 moved by 0.00189 0.00307 -0.01456
Cl1 -0.00005 0.00025 -0.00215
Cl2 -0.00023 -0.00131 0.00195
Cl3 -0.00038 0.00105 0.00034
Cl4 0.00083 0.00060 0.00132
Cl5 0.00162 -0.00019 0.00143
Cl6 0.00076 0.00184 -0.00154
Cl7 -0.00080 -0.00075 -0.00086
Cl8 -0.00153 -0.00069 -0.00163
Cl9 0.00143 0.00335 -0.01511
Cl10 0.00176 0.00117 0.00002
Cl11 0.00119 0.00078 0.00070
Cl12 0.00026 -0.00048 -0.00106
Cl13 0.00492 -0.00347 -0.00281
Cl14 0.00210 0.00099 -0.00050
Cl15 0.00235 0.00000 0.00122
Cl16 -0.00436 0.00436 -0.00122
Cl17 -0.00108 0.00106 -0.00060
Cl18 0.00314 0.00153 -0.00657
Cl19 -0.00105 0.00044 0.00168
Cl20 -0.00143 0.00241 -0.00448
Cl21 -0.00044 0.00064 0.00091
Cl22 0.00094 -0.00085 0.00215
Cl23 0.00478 -0.00504 -0.00838
Cl24 0.00028 -0.00050 0.00062
Cl25 -0.00154 -0.00003 -0.00005
Cl26 -0.00198 -0.00067 -0.00189
Cl27 -0.00148 0.00076 0.00163
K1 -0.00005 0.00065 -0.00123
K2 -0.00008 -0.00092 -0.00153
K3 0.00065 -0.00032 -0.00101
K4 -0.00080 -0.00053 0.00060
Cs1 -0.00642 -0.00317 0.04101
Cs2 0.00107 0.00019 0.00051
Cs3 0.00022 -0.00030 -0.00073
Au1 -0.00358 -0.00149 -0.00129
Au2 0.00003 -0.00037 -0.00067
Hg1 -0.00003 0.00115 0.00119
Hg2 0.00040 0.00047 -0.00206
Hg3 -0.00081 0.00189 -0.00240
Hg4 -0.00024 -0.00178 -0.00227
Hg5 0.00076 0.00125 0.00131
Hg6 -0.00118 -0.00023 -0.00151
Hg7 -0.00028 -0.00182 0.00060
Hg8 -0.00199 -0.00182 -0.00224
Hg9 0.00232 -0.00014 0.00661

Cs2 moved by 0.01500 0.00001 0.00002
Cl1 -0.00024 -0.00059 -0.00037
Cl2 0.00072 -0.00084 -0.00020
Cl3 -0.00031 0.00066 0.00011
Cl4 0.00062 0.00048 0.00085
Cl5 0.00156 -0.00014 0.00064
Cl6 -0.00081 0.00028 -0.00066
Cl7 -0.00086 -0.00057 -0.00176
Cl8 0.00452 -0.00394 -0.00639
Cl9 -0.00139 -0.00089 -0.00211
Cl10 0.00883 -0.00248 -0.00422
Cl11 0.00077 0.00039 -0.00021
Cl12 0.00324 -0.00009 0.00282
Cl13 0.00080 0.00000 0.00040
Cl14 0.00241 0.00085 0.00025
Cl15 0.00336 -0.00009 0.00077
Cl16 -0.00086 -0.00073 -0.00034
Cl17 -0.00142 0.00100 -0.00163
Cl18 -0.00083 -0.00036 -0.00159
Cl19 -0.00006 0.00051 -0.00022
Cl20 -0.00096 -0.00151 0.00039
Cl21 0.00099 -0.00013 0.00095
Cl22 0.00110 -0.00093 0.00149
Cl23 0.00153 -0.00154 0.00060
Cl24 0.00014 -0.00006 0.00032
Cl25 -0.00226 -0.00009 -0.00072
Cl26 -0.00027 0.00106 -0.00148
Cl27 -0.00186 0.00063 0.00079
K1 0.00013 0.00066 -0.00021
K2 0.00074 -0.00064 -0.00109
K3 -0.00016 -0.00027 -0.00028
K4 -0.00059 -0.00082 -0.00010
Cs1 -0.00058 -0.00039 0.00048
Cs2 -0.02649 0.00897 0.00311
Cs3 -0.00023 -0.00008 0.00033
Au1 0.00006 0.00162 -0.00097
Au2 -0.00002 -0.00055 -0.00065
Hg1 0.00790 0.00225 0.00181
Hg2 0.00023 0.00006 0.00003
Hg3 -0.00112 0.00259 0.00027
Hg4 -0.00136 -0.00162 0.00009
Hg5 0.00042 0.00165 0.00097
Hg6 0.00058 0.00145 0.00232
Hg7 -0.00125 -0.00130 0.00131
Hg8 0.00128 -0.00232 0.00165
Hg9 0.00201 -0.00218 0.00246

Cs2 moved by -0.01500 -0.00001 -0.00002
Cl1 -0.00081 -0.00058 0.00040
Cl2 0.00022 -0.00114 0.00060
Cl3 -0.00034 0.00067 0.00003
Cl4 0.00084 0.00047 0.00185
Cl5 0.00144 -0.00015 0.00064
Cl6 0.00136 0.00163 -0.00090
Cl7 -0.00077 -0.00060 -0.00157
Cl8 -0.00814 0.00336 0.00336
Cl9 -0.00145 -0.00089 -0.00212
Cl10 -0.00459 0.00475 0.00605
Cl11 0.00075 0.00038 -0.00013
Cl12 -0.00369 0.00047 -0.00213
Cl13 0.00200 -0.00013 0.00073
Cl14 0.00324 0.00107 0.00056
Cl15 0.00103 -0.00030 0.00043
Cl16 -0.00269 0.00017 0.00050
Cl17 -0.00121 0.00085 -0.00086
Cl18 -0.00129 0.00017 -0.00133
Cl19 -0.00023 0.00039 -0.00014
Cl20 0.00170 0.00054 -0.00008
Cl21 -0.00160 -0.00013 -0.00054
Cl22 0.00056 -0.00034 0.00101
Cl23 0.00054 0.00179 0.00025
Cl24 0.00001 -0.00012 0.00036
Cl25 -0.00126 -0.00035 -0.00072
Cl26 -0.00324 0.00025 -0.00081
Cl27 -0.00146 0.00089 0.00113
K1 0.00004 0.00063 -0.00048
K2 -0.00060 -0.00103 -0.00025
K3 0.00067 -0.00038 0.00045
K4 -0.00154 -0.00109 0.00064
Cs1 -0.00017 -0.00029 0.00143
Cs2 0.02787 -0.00960 -0.00336
Cs3 -0.00031 -0.00006 0.00000
Au1 -0.00205 -0.00121 -0.00002
Au2 0.00010 -0.00055 -0.00069
Hg1 -0.00745 -0.00115 -0.00163
Hg2 0.00047 0.00016 -0.00032
Hg3 -0.00036 0.00080 -0.00108
Hg4 0.00098 -0.00095 -0.00156
Hg5 0.00136 -0.00048 -0.00142
Hg6 0.00086 0.00143 0.00209
Hg7 0.00170 -0.00052 -0.00102
Hg8 -0.00182 0.00069 0.00013
Hg9 -0.00065 0.00049 0.00057

Cs2 moved by -0.00059 0.01499 -0.00002
Cl1 -0.00064 -0.00134 0.00050
Cl2 0.00023 -0.00210 0.00086
Cl3 -0.00036 0.00071 0.00022
Cl4 0.00079 0.00050 0.00142
Cl5 0.00146 -0.00029 0.00055
Cl6 -0.00036 -0.00010 -0.00072
Cl7 -0.00081 -0.00061 -0.00162
Cl8 -0.00381 0.00104 0.00044
Cl9 -0.00148 -0.00106 -0.00226
Cl10 -0.00018 0.00259 0.00297
Cl11 0.00079 0.00044 -0.00011
Cl12 -0.00050 0.00142 0.00028
Cl13 0.00137 -0.00003 0.00066
Cl14 0.00265 0.00093 0.00028
Cl15 0.00259 0.00033 0.00106
Cl16 -0.00342 0.00257 0.00425
Cl17 -0.00129 0.00095 -0.00117
Cl18 -0.00022 0.00200 -0.00076
Cl19 0.00007 0.00083 -0.00070
Cl20 -0.00034 -0.00196 0.00030
Cl21 -0.00052 0.00145 0.00038
Cl22 -0.00094 0.00581 0.00819
Cl23 0.00076 0.00609 0.00024
Cl24 0.00014 -0.00004 -0.00002
Cl25 -0.00193 -0.00022 -0.00066
Cl26 -0.00105 0.00154 -0.00152
Cl27 -0.00177 0.00078 0.00081
K1 0.00009 0.00074 -0.00042
K2 0.00003 -0.00122 -0.00059
K3 0.00046 0.00143 -0.00027
K4 -0.00111 -0.00131 0.00043
Cs1 -0.00025 0.00163 0.00084
Cs2 0.01098 -0.02355 -0.01198
Cs3 -0.00028 0.00001 0.00020
Au1 -0.00030 0.00170 -0.00122
Au2 -0.00005 -0.00064 -0.00060
Hg1 -0.00132 -0.00130 -0.00126
Hg2 0.00048 0.00034 -0.00015
Hg3 0.00113 0.00177 0.00128
Hg4 -0.00071 -0.00165 -0.00139
Hg5 0.00273 0.00110 0.00081
Hg6 0.00072 0.00155 0.00226
Hg7 -0.00042 -0.00119 -0.00050
Hg8 -0.00238 -0.00073 -0.00109
Hg9 -0.00105 -0.00089 -0.00021

Cs2 moved by 0.00059 -0.01499 0.00002
Cl1 -0.00042 0.00017 -0.00046
Cl2 0.00071 0.00012 -0.00047
Cl3 -0.00029 0.00063 -0.00009
Cl4 0.00067 0.00044 0.00127
Cl5 0.00155 0.00000 0.00073
Cl6 0.00092 0.00200 -0.00085
Cl7 -0.00083 -0.00056 -0.00172
Cl8 0.00059 -0.00180 -0.00369
Cl9 -0.00136 -0.00072 -0.00197
Cl10 0.00398 -0.00015 -0.00091
Cl11 0.00072 0.00033 -0.00023
Cl12 0.00026 -0.00105 0.00060
Cl13 0.00142 -0.00009 0.00047
Cl14 0.00300 0.00099 0.00053
Cl15 0.00180 -0.00073 0.00014
Cl16 -0.00009 -0.00323 -0.00429
Cl17 -0.00135 0.00090 -0.00131
Cl18 -0.00194 -0.00200 -0.00217
Cl19 -0.00036 0.00008 0.00033
Cl20 0.00107 0.00100 0.00001
Cl21 -0.00021 -0.00171 -0.00006
Cl22 0.00258 -0.00684 -0.00535
Cl23 0.00144 -0.00619 0.00070
Cl24 0.00001 -0.00014 0.00070
Cl25 -0.00159 -0.00023 -0.00078
Cl26 -0.00246 -0.00023 -0.00079
Cl27 -0.00155 0.00074 0.00111
K1 0.00008 0.00055 -0.00028
K2 0.00011 -0.00045 -0.00077
K3 0.00003 -0.00209 0.00046
K4 -0.00102 -0.00059 0.00012
Cs1 -0.00048 -0.00230 0.00105
Cs2 -0.00977 0.02298 0.01143
Cs3 -0.00026 -0.00015 0.00013
Au1 -0.00169 -0.00129 0.00023
Au2 0.00013 -0.00046 -0.00074
Hg1 0.00177 0.00241 0.00144
Hg2 0.00022 -0.00012 -0.00013
Hg3 -0.00259 0.00161 -0.00208
Hg4 0.00033 -0.00092 -0.00009
Hg5 -0.00097 0.00009 -0.00126
Hg6 0.00071 0.00133 0.00215
Hg7 0.00086 -0.00064 0.00080
Hg8 0.00187 -0.00087 0.00289
Hg9 0.00238 -0.00084 0.00322

Cs2 moved by -0.00189 -0.00307 0.01456
Cl1 -0.00074 -0.00041 -0.00043
Cl2 0.00047 -0.00088 -0.00049
Cl3 -0.00003 0.00088 -0.00076
Cl4 0.00036 0.00041 0.00064
Cl5 0.00142 -0.00027 -0.00025
Cl6 0.00032 0.00098 0.00002
Cl7 -0.00097 -0.00076 -0.00240
Cl8 -0.00516 0.00181 0.00216
Cl9 -0.00153 -0.00107 -0.00284
Cl10 -0.00175 0.00324 0.00485
Cl11 0.00061 0.00026 -0.00098
Cl12 0.00157 0.00055 0.00357
Cl13 0.00144 0.00032 0.00073
Cl14 0.00235 0.00076 0.00027
Cl15 0.00106 -0.00022 -0.00040
Cl16 -0.00341 0.00320 0.00528
Cl17 -0.00182 0.00091 -0.00197
Cl18 -0.00114 -0.00036 -0.00041
Cl19 0.00042 -0.00011 -0.00174
Cl20 0.00042 -0.00044 0.00085
Cl21 -0.00005 0.00035 0.00198
Cl22 -0.00012 0.00520 0.00662
Cl23 0.00149 -0.00207 0.00162
Cl24 0.00021 -0.00015 -0.00041
Cl25 -0.00172 0.00017 -0.00046
Cl26 -0.00364 -0.00033 -0.00038
Cl27 -0.00202 0.00062 0.00040
K1 0.00028 0.00067 0.00057
K2 -0.00022 -0.00071 0.00002
K3 -0.00034 -0.00106 -0.00033
K4 -0.00136 -0.00076 0.00108
Cs1 -0.00087 -0.00096 0.00024
Cs2 0.00535 -0.00813 -0.02588
Cs3 -0.00009 -0.00004 0.00120
Au1 -0.00101 0.00043 0.00004
Au2 0.00006 -0.00089 -0.00070
Hg1 -0.00081 -0.00069 -0.00483
Hg2 0.00018 0.00057 0.00159
Hg3 0.00086 0.00241 0.00158
Hg4 0.00172 -0.00115 0.00196
Hg5 0.00313 0.00182 0.00047
Hg6 0.00052 0.00159 0.00390
Hg7 0.00232 -0.00113 0.00303
Hg8 0.00080 -0.00227 0.00036
Hg9 0.00147 -0.00230 0.00060

Cs2 moved by 0.00189 0.00307 -0.01456
Cl1 -0.00030 -0.00076 0.00044
Cl2 0.00046 -0.00110 0.00090
Cl3 -0.00062 0.00046 0.00089
Cl4 0.00110 0.00053 0.00205
Cl5 0.00159 -0.00002 0.00154
Cl6 0.00025 0.00095 -0.00159
Cl7 -0.00066 -0.00042 -0.00094
Cl8 0.00187 -0.00251 -0.00540
Cl9 -0.00131 -0.00072 -0.00139
Cl10 0.00563 -0.00086 -0.00280
Cl11 0.00090 0.00051 0.00063
Cl12 -0.00192 -0.00018 -0.00279
Cl13 0.00135 -0.00045 0.00039
Cl14 0.00330 0.00116 0.00054
Cl15 0.00330 -0.00019 0.00166
Cl16 -0.00011 -0.00396 -0.00535
Cl17 -0.00082 0.00094 -0.00051
Cl18 -0.00097 0.00017 -0.00252
Cl19 -0.00071 0.00101 0.00138
Cl20 0.00032 -0.00052 -0.00054
Cl21 -0.00061 -0.00060 -0.00160
Cl22 0.00178 -0.00622 -0.00394
Cl23 0.00060 0.00231 -0.00077
Cl24 -0.00005 -0.00003 0.00109
Cl25 -0.00180 -0.00061 -0.00098
Cl26 0.00021 0.00172 -0.00210
Cl27 -0.00131 0.00091 0.00153
K1 -0.00011 0.00062 -0.00126
K2 0.00035 -0.00096 -0.00138
K3 0.00084 0.00040 0.00049
K4 -0.00077 -0.00115 -0.00053
Cs1 0.00014 0.00030 0.00168
Cs2 -0.00408 0.00741 0.02574
Cs3 -0.00045 -0.00010 -0.00086
Au1 -0.00098 -0.00002 -0.00103
Au2 0.00002 -0.00020 -0.00064
Hg1 0.00126 0.00179 0.00501
Hg2 0.00052 -0.00035 -0.00188
Hg3 -0.00232 0.00097 -0.00240
Hg4 -0.00207 -0.00142 -0.00342
Hg5 -0.00138 -0.00064 -0.00091
Hg6 0.00091 0.00129 0.00051
Hg7 -0.00192 -0.00068 -0.00276
Hg8 -0.00134 0.00065 0.00139
Hg9 -0.00012 0.00060 0.00245

Cs3 moved by 0.01500 0.00001 0.00002
Cl1 0.00346 -0.00081 0.00268
Cl2 0.00070 -0.00085 -0.00018
Cl3 -0.00179 -0.00029 0.00025
Cl4 0.00109 0.00036 0.00127
Cl5 0.00094 0.00000 0.00067
Cl6 0.00035 0.00100 -0.00081
Cl7 -0.00031 -0.00196 -0.00160
Cl8 -0.00160 -0.00038 -0.00167
Cl9 0.00456 -0.00417 -0.00615
Cl10 0.00192 0.00122 0.00101
Cl11 0.00521 -0.00312 -0.00404
Cl12 0.00018 0.00019 0.00007
Cl13 0.00288 0.00053 0.00007
Cl14 0.00405 0.00016 -0.00051
Cl15 0.00186 -0.00038 0.00035
Cl16 -0.00210 -0.00043 -0.00016
Cl17 -0.00071 0.00084 -0.00082
Cl18 -0.00118 -0.00011 -0.00200
Cl19 0.00227 0.00021 0.00129
Cl20 0.00041 -0.00048 0.00017
Cl21 -0.00023 -0.00009 0.00009
Cl22 0.00070 -0.00054 0.00086
Cl23 0.00098 0.00017 0.00034
Cl24 -0.00069 -0.00048 0.00040
Cl25 -0.00169 -0.00021 -0.00071
Cl26 -0.00234 0.00074 -0.00124
Cl27 -0.00045 0.00090 0.00097
K1 -0.00040 0.00077 -0.00077
K2 0.00009 -0.00099 -0.00137
K3 0.00031 -0.00031 0.00022
K4 -0.00127 -0.00096 -0.00013
Cs1 0.00012 -0.00026 0.00054
Cs2 0.00069 -0.00034 0.00002
Cs3 -0.02627 0.00800 0.00111
Au1 -0.00106 0.00020 -0.00048
Au2 0.00132 0.00076 -0.00102
Hg1 0.00007 0.00056 0.00024
Hg2 0.00205 -0.00139 0.00067
Hg3 -0.00192 0.00128 0.00060
Hg4 -0.00058 0.00001 0.00018
Hg5 0.00007 0.00174 0.00110
Hg6 0.00811 0.00346 0.00370
Hg7 0.00150 -0.00235 0.00095
Hg8 -0.00042 -0.00084 0.00109
Hg9 -0.00087 -0.00135 0.00277

Cs3 moved by -0.01500 -0.00001 -0.00002
Cl1 -0.00432 -0.00038 -0.00247
Cl2 0.00023 -0.00113 0.00058
Cl3 0.00114 0.00164 -0.00012
Cl4 0.00039 0.00057 0.00142
Cl5 0.00207 -0.00029 0.00061
Cl6 0.00023 0.00093 -0.00076
Cl7 -0.00134 0.00081 -0.00175
Cl8 -0.00160 -0.00036 -0.00158
Cl9 -0.00784 0.00254 0.00211
Cl10 0.00187 0.00120 0.00105
Cl11 -0.00338 0.00374 0.00352
Cl12 -0.00043 0.00017 0.00079
Cl13 -0.00008 -0.00066 0.00107
Cl14 0.00163 0.00175 0.00130
Cl15 0.00253 0.00000 0.00083
Cl16 -0.00143 -0.00015 0.00028
Cl17 -0.00193 0.00104 -0.00163
Cl18 -0.00092 -0.00009 -0.00092
Cl19 -0.00272 0.00071 -0.00178
Cl20 0.00033 -0.00048 0.00015
Cl21 -0.00050 -0.00015 0.00022
Cl22 0.00094 -0.00068 0.00168
Cl23 0.00107 0.00011 0.00051
Cl24 0.00089 0.00034 0.00029
Cl25 -0.00183 -0.00023 -0.00073
Cl26 -0.00116 0.00057 -0.00104
Cl27 -0.00288 0.00063 0.00094
K1 0.00057 0.00052 0.00008
K2 0.00004 -0.00068 0.00002
K3 0.00019 -0.00034 -0.00005
K4 -0.00085 -0.00094 0.00067
Cs1 -0.00086 -0.00042 0.00137
Cs2 0.00061 -0.00033 -0.00036
Cs3 0.02578 -0.00820 -0.00085
Au1 -0.00093 0.00021 -0.00051
Au2 -0.00124 -0.00186 -0.00032
Hg1 0.00038 0.00055 -0.00006
Hg2 -0.00134 0.00163 -0.00096
Hg3 0.00047 0.00211 -0.00142
Hg4 0.00022 -0.00258 -0.00164
Hg5 0.00167 -0.00056 -0.00154
Hg6 -0.00666 -0.00059 0.00070
Hg7 -0.00108 0.00052 -0.00066
Hg8 -0.00011 -0.00076 0.00069
Hg9 0.00220 -0.00037 0.00027

Cs3 moved by -0.00059 0.01499 -0.00002
Cl1 -0.00110 0.00059 -0.00024
Cl2 0.00025 -0.00203 0.00080
Cl3 -0.00109 -0.00092 0.00017
Cl4 0.00183 0.00221 0.00193
Cl5 0.00135 -0.00015 0.00076
Cl6 0.00034 0.00101 -0.00110
Cl7 -0.00101 0.00456 -0.00149
Cl8 -0.00157 -0.00033 -0.00160
Cl9 -0.00329 0.00055 -0.00045
Cl10 0.00181 0.00100 0.00086
Cl11 -0.00115 0.00230 0.00193
Cl12 -0.00024 -0.00066 0.00088
Cl13 0.00235 0.00108 -0.00001
Cl14 0.00082 0.00395 0.00446
Cl15 0.00218 -0.00015 0.00055
Cl16 -0.00196 -0.00031 -0.00010
Cl17 -0.00290 0.00670 0.00432
Cl18 -0.00095 -0.00007 -0.00135
Cl19 -0.00043 0.00218 -0.00001
Cl20 0.00032 -0.00045 0.00030
Cl21 -0.00019 0.00014 -0.00036
Cl22 0.00088 -0.00060 0.00134
Cl23 0.00105 0.00010 0.00048
Cl24 -0.00032 -0.00096 0.00032
Cl25 -0.00178 -0.00040 -0.00079
Cl26 -0.00184 0.00065 -0.00110
Cl27 -0.00118 0.00146 0.00127
K1 0.00037 0.00266 -0.00089
K2 -0.00011 -0.00118 -0.00020
K3 0.00026 -0.00023 -0.00002
K4 -0.00083 0.00081 0.00012
Cs1 -0.00044 -0.00074 0.00111
Cs2 0.00063 -0.00026 -0.00014
Cs3 0.00890 -0.02229 -0.00977
Au1 -0.00107 0.00014 -0.00042
Au2 0.00095 0.00100 -0.00129
Hg1 0.00032 0.00072 0.00013
Hg2 -0.00162 -0.00007 -0.00206
Hg3 -0.00137 0.00145 -0.00102
Hg4 0.00176 -0.00159 0.00060
Hg5 0.00285 0.00114 0.00108
Hg6 -0.00084 -0.00060 0.00081
Hg7 -0.00165 -0.00078 -0.00136
Hg8 -0.00014 -0.00055 0.00086
Hg9 -0.00013 -0.00108 0.00072

Cs3 moved by 0.00059 -0.01499 0.00002
Cl1 0.00003 -0.00176 0.00026
Cl2 0.00068 0.00005 -0.00039
Cl3 0.00045 0.00225 -0.00003
Cl4 -0.00033 -0.00146 0.00079
Cl5 0.00166 -0.00013 0.00052
Cl6 0.00024 0.00092 -0.00046
Cl7 -0.00075 -0.00541 -0.00190
Cl8 -0.00163 -0.00041 -0.00166
Cl9 0.00044 -0.00235 -0.00378
Cl10 0.00197 0.00142 0.00121
Cl11 0.00272 -0.00153 -0.00230
Cl12 -0.00001 0.00102 -0.00003
Cl13 0.00044 -0.00122 0.00118
Cl14 0.00480 -0.00194 -0.00349
Cl15 0.00222 -0.00023 0.00064
Cl16 -0.00157 -0.00028 0.00023
Cl17 0.00027 -0.00504 -0.00707
Cl18 -0.00115 -0.00013 -0.00156
Cl19 0.00015 -0.00128 -0.00035
Cl20 0.00042 -0.00052 0.00002
Cl21 -0.00054 -0.00039 0.00068
Cl22 0.00077 -0.00062 0.00120
Cl23 0.00101 0.00018 0.00037
Cl24 0.00051 0.00082 0.00037
Cl25 -0.00174 -0.00004 -0.00065
Cl26 -0.00167 0.00066 -0.00118
Cl27 -0.00214 0.00007 0.00063
K1 -0.00019 -0.00136 0.00017
K2 0.00025 -0.00048 -0.00115
K3 0.00024 -0.00043 0.00019
K4 -0.00131 -0.00272 0.00044
Cs1 -0.00030 0.00006 0.00079
Cs2 0.00066 -0.00042 -0.00021
Cs3 -0.00939 0.02209 0.01024
Au1 -0.00092 0.00027 -0.00056
Au2 -0.00087 -0.00210 -0.00005
Hg1 0.00013 0.00039 0.00005
Hg2 0.00231 0.00028 0.00175
Hg3 -0.00009 0.00193 0.00021
Hg4 -0.00214 -0.00097 -0.00208
Hg5 -0.00108 0.00003 -0.00152
Hg6 0.00228 0.00348 0.00360
Hg7 0.00210 -0.00102 0.00167
Hg8 -0.00039 -0.00106 0.00091
Hg9 0.00147 -0.00062 0.00230

Cs3 moved by -0.00189 -0.00307 0.01456
Cl1 0.00172 -0.00025 0.00340
Cl2 0.00041 -0.00083 -0.00044
Cl3 -0.00020 0.00075 0.00069
Cl4 0.00054 0.00011 0.00241
Cl5 0.00155 0.00024 0.00096
Cl6 0.00043 0.00094 -0.00146
Cl7 -0.00057 -0.00191 -0.00055
Cl8 -0.00170 -0.00044 -0.00247
Cl9 -0.00429 0.00089 0.00104
Cl10 0.00183 0.00109 0.00029
Cl11 -0.00147 0.00233 0.00300
Cl12 -0.00033 0.00046 -0.00013
Cl13 -0.00073 -0.00160 0.00218
Cl14 0.00093 0.00433 0.00543
Cl15 0.00181 -0.00035 0.00005
Cl16 -0.00222 -0.00050 0.00001
Cl17 -0.00207 0.00556 0.00299
Cl18 -0.00141 -0.00020 -0.00223
Cl19 0.00071 0.00079 0.00239
Cl20 0.00067 -0.00030 -0.00065
Cl21 0.00008 -0.00063 -0.00130
Cl22 0.00024 -0.00063 0.00047
Cl23 0.00085 0.00000 -0.00033
Cl24 -0.00002 -0.00007 0.00118
Cl25 -0.00187 -0.00040 -0.00162
Cl26 -0.00172 0.00101 -0.00086
Cl27 -0.00304 0.00059 0.00029
K1 -0.00051 -0.00031 -0.00085
K2 -0.00060 -0.00032 0.00052
K3 0.00042 -0.00030 0.00097
K4 -0.00161 -0.00165 -0.00045
Cs1 -0.00078 -0.00009 0.00187
Cs2 0.00080 -0.00031 0.00085
Cs3 0.00237 -0.00630 -0.02587
Au1 -0.00100 -0.00019 -0.00062
Au2 -0.00002 -0.00039 -0.00017
Hg1 0.00007 0.00071 0.00186
Hg2 0.00136 -0.00128 -0.00091
Hg3 0.00130 0.00163 0.00228
Hg4 0.00137 -0.00048 0.00112
Hg5 0.00313 0.00198 0.00046
Hg6 0.00003 0.00014 -0.00229
Hg7 0.00116 -0.00241 -0.00076
Hg8 -0.00038 -0.00039 0.00264
Hg9 0.00277 -0.00101 0.00463

Cs3 moved by 0.00189 0.00307 -0.01456
Cl1 -0.00266 -0.00093 -0.00327
Cl2 0.00053 -0.00116 0.00083
Cl3 -0.00046 0.00058 -0.00055
Cl4 0.00093 0.00082 0.00030
Cl5 0.00145 -0.00053 0.00032
Cl6 0.00015 0.00099 -0.00011
Cl7 -0.00109 0.00076 -0.00279
Cl8 -0.00150 -0.00029 -0.00079
Cl9 0.00139 -0.00264 -0.00527
Cl10 0.00196 0.00133 0.00178
Cl11 0.00305 -0.00159 -0.00336
Cl12 0.00007 -0.00009 0.00101
Cl13 0.00345 0.00136 -0.00082
Cl14 0.00469 -0.00224 -0.00444
Cl15 0.00258 -0.00003 0.00113
Cl16 -0.00131 -0.00009 0.00012
Cl17 -0.00057 -0.00388 -0.00560
Cl18 -0.00069 0.00000 -0.00068
Cl19 -0.00109 0.00011 -0.00284
Cl20 0.00007 -0.00067 0.00097
Cl21 -0.00081 0.00039 0.00162
Cl22 0.00141 -0.00060 0.00206
Cl23 0.00121 0.00028 0.00118
Cl24 0.00018 -0.00010 -0.00049
Cl25 -0.00165 -0.00005 0.00018
Cl26 -0.00178 0.00030 -0.00141
Cl27 -0.00025 0.00098 0.00153
K1 0.00069 0.00161 0.00017
K2 0.00075 -0.00136 -0.00188
K3 0.00008 -0.00035 -0.00080
K4 -0.00052 -0.00027 0.00098
Cs1 0.00003 -0.00058 0.00004
Cs2 0.00049 -0.00036 -0.00120
Cs3 -0.00286 0.00624 0.02600
Au1 -0.00098 0.00060 -0.00036
Au2 0.00010 -0.00071 -0.00117
Hg1 0.00038 0.00039 -0.00168
Hg2 -0.00065 0.00151 0.00065
Hg3 -0.00279 0.00176 -0.00311
Hg4 -0.00174 -0.00209 -0.00258
Hg5 -0.00136 -0.00080 -0.00091
Hg6 0.00141 0.00273 0.00670
Hg7 -0.00072 0.00059 0.00103
Hg8 -0.00015 -0.00122 -0.00087
Hg9 -0.00139 -0.00071 -0.00158

Au1 moved by 0.01500 0.00001 0.00002
Cl1 -0.00068 -0.00050 0.00030
Cl2 0.00019 -0.00097 0.00059
Cl3 -0.00037 0.00062 0.00006
Cl4 0.00084 0.00045 0.00148
Cl5 0.00138 -0.00008 0.00054
Cl6 0.06390 0.06848 -0.01221
Cl7 -0.00078 -0.00057 -0.00161
Cl8 -0.00077 -0.00140 -0.00183
Cl9 -0.00147 -0.00085 -0.00220
Cl10 0.00230 0.00057 0.00089
Cl11 0.00074 0.00036 -0.00015
Cl12 -0.00019 -0.00067 0.00114
Cl13 0.00061 -0.00070 -0.00103
Cl14 0.00333 0.00113 0.00070
Cl15 0.00179 -0.00032 0.00038
Cl16 -0.00220 -0.00029 0.00016
Cl17 -0.00119 0.00087 -0.00113
Cl18 0.00532 -0.00096 0.00032
Cl19 -0.00031 0.00035 0.00002
Cl20 0.06396 0.06630 -0.01414
Cl21 -0.00045 -0.00091 0.00065
Cl22 0.00042 -0.00058 0.00127
Cl23 0.00568 -0.00032 0.00181
Cl24 0.00000 -0.00011 0.00048
Cl25 -0.00397 -0.00079 -0.00331
Cl26 -0.00210 0.00054 -0.00126
Cl27 -0.00152 0.00079 0.00130
K1 -0.00002 0.00050 -0.00021
K2 -0.00014 -0.00041 -0.00065
K3 0.00230 -0.00099 0.00211
K4 -0.00114 -0.00071 0.00029
Cs1 0.00305 -0.00093 0.00392
Cs2 0.00170 0.00039 0.00010
Cs3 -0.00033 -0.00015 0.00013
Au1 -0.13980 -0.12938 0.02661
Au2 0.00010 -0.00049 -0.00069
Hg1 -0.00344 0.00559 0.00118
Hg2 0.00051 0.00008 -0.00026
Hg3 0.00005 0.00178 -0.00182
Hg4 0.00018 -0.00117 -0.00087
Hg5 0.00149 0.00059 -0.00215
Hg6 0.00087 0.00145 0.00212
Hg7 0.00053 -0.00083 -0.00012
Hg8 0.00079 -0.00356 -0.00173
Hg9 -0.00114 -0.00222 -0.00119

Au1 moved by -0.01500 -0.00001 -0.00002
Cl1 -0.00037 -0.00068 -0.00027
Cl2 0.00075 -0.00100 -0.00019
Cl3 -0.00028 0.00071 0.00008
Cl4 0.00062 0.00050 0.00121
Cl5 0.00162 -0.00021 0.00074
Cl6 -0.06180 -0.06300 0.01002
Cl7 -0.00085 -0.00061 -0.00173
Cl8 -0.00243 0.00067 -0.00143
Cl9 -0.00137 -0.00094 -0.00203
Cl10 0.00148 0.00184 0.00117
Cl11 0.00077 0.00042 -0.00019
Cl12 -0.00007 0.00105 -0.00028
Cl13 0.00219 0.00059 0.00218
Cl14 0.00231 0.00079 0.00011
Cl15 0.00260 -0.00006 0.00080
Cl16 -0.00132 -0.00030 -0.00004
Cl17 -0.00144 0.00098 -0.00135
Cl18 -0.00728 0.00070 -0.00323
Cl19 0.00002 0.00055 -0.00038
Cl20 -0.06476 -0.07089 0.01528
Cl21 -0.00027 0.00064 -0.00033
Cl22 0.00121 -0.00064 0.00128
Cl23 -0.00371 0.00062 -0.00099
Cl24 0.00016 -0.00007 0.00021
Cl25 0.00045 0.00033 0.00183
Cl26 -0.00141 0.00077 -0.00102
Cl27 -0.00180 0.00074 0.00062
K1 0.00019 0.00079 -0.00048
K2 0.00027 -0.00126 -0.00070
K3 -0.00174 0.00036 -0.00189
K4 -0.00099 -0.00121 0.00024
Cs1 -0.00389 0.00024 -0.00211
Cs2 -0.00041 -0.00108 -0.00045
Cs3 -0.00021 0.00001 0.00020
Au1 0.13796 0.12987 -0.02785
Au2 -0.00002 -0.00060 -0.00066
Hg1 0.00390 -0.00449 -0.00099
Hg2 0.00019 0.00015 -0.00003
Hg3 -0.00150 0.00160 0.00099
Hg4 -0.00056 -0.00140 -0.00061
Hg5 0.00027 0.00059 0.00174
Hg6 0.00057 0.00142 0.00229
Hg7 -0.00010 -0.00099 0.00040
Hg8 -0.00150 0.00213 0.00380
Hg9 0.00254 0.00038 0.00402

Au1 moved by -0.00059 0.01499 -0.00002
Cl1 -0.00041 -0.00015 -0.00023
Cl2 0.00054 -0.00048 0.00006
Cl3 -0.00035 0.00062 0.00015
Cl4 0.00075 0.00046 0.00153
Cl5 0.00161 -0.00008 0.00085
Cl6 0.06502 0.10200 -0.01721
Cl7 -0.00074 -0.00054 -0.00144
Cl8 -0.00123 -0.00157 -0.00192
Cl9 -0.00135 -0.00079 -0.00199
Cl10 0.00235 0.00056 0.00090
Cl11 0.00079 0.00039 -0.00001
Cl12 0.00003 -0.00097 0.00047
Cl13 0.00372 0.00100 0.00315
Cl14 0.00320 0.00104 0.00106
Cl15 0.00192 -0.00028 0.00041
Cl16 -0.00258 -0.00040 0.00050
Cl17 -0.00126 0.00092 -0.00106
Cl18 -0.00562 0.00029 -0.00313
Cl19 -0.00044 0.00030 0.00033
Cl20 0.06449 0.10024 -0.02067
Cl21 -0.00027 -0.00102 0.00018
Cl22 -0.00013 -0.00075 0.00178
Cl23 -0.00288 0.00058 -0.00087
Cl24 -0.00008 -0.00015 0.00071
Cl25 0.00156 0.00070 0.00404
Cl26 -0.00194 0.00053 -0.00122
Cl27 -0.00158 0.00072 0.00149
K1 0.00006 0.00056 -0.00065
K2 -0.00011 -0.00058 -0.00071
K3 0.00107 -0.00161 0.00136
K4 -0.00117 -0.00081 0.00010
Cs1 0.00057 -0.00151 0.00246
Cs2 0.00202 0.00118 0.00056
Cs3 -0.00028 -0.00014 -0.00025
Au1 -0.12499 -0.20772 0.02872
Au2 0.00010 -0.00043 -0.00067
Hg1 -0.00172 0.00571 0.00135
Hg2 0.00035 -0.00004 -0.00059
Hg3 0.00002 0.00207 -0.00262
Hg4 0.00014 -0.00122 -0.00098
Hg5 0.00183 0.00076 -0.00336
Hg6 0.00079 0.00136 0.00181
Hg7 0.00051 -0.00084 -0.00020
Hg8 -0.00355 0.00014 0.00216
Hg9 -0.00075 -0.00007 0.00365

Au1 moved by 0.00059 -0.01499 0.00002
Cl1 -0.00065 -0.00102 0.00026
Cl2 0.00040 -0.00149 0.00033
Cl3 -0.00030 0.00072 -0.00001
Cl4 0.00071 0.00048 0.00115
Cl5 0.00139 -0.00021 0.00043
Cl6 -0.05969 -0.09506 0.01452
Cl7 -0.00089 -0.00064 -0.00190
Cl8 -0.00195 0.00083 -0.00132
Cl9 -0.00149 -0.00100 -0.00224
Cl10 0.00142 0.00187 0.00114
Cl11 0.00073 0.00038 -0.00034
Cl12 -0.00028 0.00136 0.00038
Cl13 -0.00094 -0.00112 -0.00206
Cl14 0.00244 0.00087 -0.00026
Cl15 0.00247 -0.00010 0.00077
Cl16 -0.00094 -0.00019 -0.00037
Cl17 -0.00137 0.00093 -0.00142
Cl18 0.00353 -0.00046 0.00023
Cl19 0.00014 0.00060 -0.00069
Cl20 -0.06860 -0.10617 0.02244
Cl21 -0.00046 0.00075 0.00015
Cl22 0.00177 -0.00047 0.00076
Cl23 0.00497 -0.00032 0.00172
Cl24 0.00023 -0.00004 -0.00002
Cl25 -0.00509 -0.00117 -0.00544
Cl26 -0.00156 0.00078 -0.00106
Cl27 -0.00174 0.00081 0.00044
K1 0.00011 0.00073 -0.00004
K2 0.00024 -0.00109 -0.00064
K3 -0.00055 0.00097 -0.00118
K4 -0.00096 -0.00109 0.00045
Cs1 -0.00132 0.00083 -0.00057
Cs2 -0.00073 -0.00186 -0.00091
Cs3 -0.00026 0.00000 0.00059
Au1 0.12317 0.20811 -0.03008
Au2 -0.00002 -0.00067 -0.00067
Hg1 0.00218 -0.00460 -0.00117
Hg2 0.00035 0.00026 0.00030
Hg3 -0.00147 0.00130 0.00179
Hg4 -0.00052 -0.00134 -0.00049
Hg5 -0.00007 0.00042 0.00294
Hg6 0.00065 0.00151 0.00260
Hg7 -0.00007 -0.00098 0.00049
Hg8 0.00282 -0.00160 -0.00017
Hg9 0.00223 -0.00182 -0.00082

Au1 moved by -0.00189 -0.00307 0.01456
Cl1 -0.00035 -0.00066 -0.00016
Cl2 0.00070 -0.00103 -0.00004
Cl3 -0.00031 0.00069 0.00011
Cl4 0.00070 0.00050 0.00133
Cl5 0.00153 -0.00019 0.00066
Cl6 -0.03089 -0.04270 0.02012
Cl7 -0.00084 -0.00059 -0.00169
Cl8 -0.00195 0.00065 -0.00143
Cl9 -0.00140 -0.00093 -0.00207
Cl10 0.00168 0.00198 0.00116
Cl11 0.00077 0.00041 -0.00016
Cl12 -0.00008 -0.00024 0.00042
Cl13 0.00349 0.00120 0.00365
Cl14 0.00286 0.00095 0.00014
Cl15 0.00252 -0.00010 0.00082
Cl16 -0.00175 -0.00028 0.00001
Cl17 -0.00130 0.00093 -0.00127
Cl18 -0.00542 0.00036 -0.00294
Cl19 -0.00009 0.00054 -0.00023
Cl20 -0.03613 -0.05195 0.02391
Cl21 -0.00027 -0.00050 0.00007
Cl22 0.00067 -0.00058 0.00110
Cl23 -0.00238 0.00046 -0.00070
Cl24 0.00013 -0.00007 0.00027
Cl25 0.00268 0.00183 0.00627
Cl26 -0.00152 0.00073 -0.00100
Cl27 -0.00157 0.00085 0.00075
K1 0.00015 0.00071 -0.00040
K2 0.00020 -0.00106 -0.00071
K3 0.00107 0.00059 0.00009
K4 -0.00100 -0.00122 0.00025
Cs1 0.00083 0.00051 0.00139
Cs2 -0.00023 -0.00147 -0.00003
Cs3 -0.00024 0.00002 0.00015
Au1 0.06963 0.08973 -0.05692
Au2 0.00000 -0.00058 -0.00066
Hg1 0.00199 -0.00268 -0.00012
Hg2 0.00031 0.00010 -0.00015
Hg3 -0.00090 0.00156 -0.00007
Hg4 -0.00049 -0.00136 -0.00085
Hg5 0.00030 0.00024 0.00061
Hg6 0.00066 0.00144 0.00218
Hg7 0.00004 -0.00097 0.00010
Hg8 -0.00434 0.00207 0.00274
Hg9 0.00059 0.00008 0.00330

Au1 moved by 0.00189 0.00307 -0.01456
Cl1 -0.00070 -0.00051 0.00019
Cl2 0.00023 -0.00095 0.00044
Cl3 -0.00034 0.00064 0.00002
Cl4 0.00076 0.00044 0.00136
Cl5 0.00147 -0.00010 0.00061
Cl6 0.03221 0.04566 -0.02120
Cl7 -0.00079 -0.00058 -0.00165
Cl8 -0.00124 -0.00139 -0.00182
Cl9 -0.00144 -0.00086 -0.00216
Cl10 0.00211 0.00043 0.00089
Cl11 0.00075 0.00036 -0.00019
Cl12 -0.00018 0.00063 0.00043
Cl13 -0.00073 -0.00134 -0.00254
Cl14 0.00279 0.00097 0.00066
Cl15 0.00187 -0.00028 0.00036
Cl16 -0.00178 -0.00031 0.00011
Cl17 -0.00133 0.00091 -0.00121
Cl18 0.00332 -0.00056 0.00005
Cl19 -0.00020 0.00036 -0.00014
Cl20 0.03589 0.04967 -0.02402
Cl21 -0.00046 0.00022 0.00026
Cl22 0.00097 -0.00064 0.00145
Cl23 0.00443 -0.00017 0.00153
Cl24 0.00003 -0.00011 0.00042
Cl25 -0.00611 -0.00223 -0.00763
Cl26 -0.00198 0.00058 -0.00128
Cl27 -0.00175 0.00068 0.00117
K1 0.00002 0.00058 -0.00029
K2 -0.00006 -0.00061 -0.00065
K3 -0.00053 -0.00124 0.00009
K4 -0.00113 -0.00069 0.00029
Cs1 -0.00160 -0.00119 0.00051
Cs2 0.00152 0.00079 -0.00031
Cs3 -0.00030 -0.00016 0.00019
Au1 -0.07130 -0.08909 0.05579
Au2 0.00008 -0.00052 -0.00069
Hg1 -0.00153 0.00379 0.00031
Hg2 0.00039 0.00012 -0.00014
Hg3 -0.00056 0.00182 -0.00077
Hg4 0.00012 -0.00120 -0.00063
Hg5 0.00148 0.00094 -0.00105
Hg6 0.00078 0.00144 0.00223
Hg7 0.00040 -0.00085 0.00019
Hg8 0.00351 -0.00351 -0.00077
Hg9 0.00092 -0.00195 -0.00044

Au2 moved by 0.01500 0.00001 0.00002
Cl1 -0.00054 -0.00156 0.00074
Cl2 0.00022 -0.00092 0.00057
Cl3 0.07047 0.07029 -0.01226
Cl4 0.00676 -0.00002 0.00285
Cl5 -0.00046 -0.00067 -0.00195
Cl6 0.00021 0.00095 -0.00063
Cl7 0.00427 -0.00079 -0.00013
Cl8 -0.00161 -0.00039 -0.00159
Cl9 -0.00100 -0.00171 -0.00226
Cl10 0.00184 0.00127 0.00097
Cl11 0.00166 -0.00034 -0.00008
Cl12 -0.00026 0.00032 0.00067
Cl13 0.00097 -0.00023 0.00036
Cl14 0.00233 0.00093 0.00056
Cl15 0.00235 -0.00014 0.00088
Cl16 -0.00111 -0.00003 0.00046
Cl17 -0.00169 0.00095 -0.00116
Cl18 -0.00096 -0.00012 -0.00131
Cl19 -0.00037 -0.00019 0.00038
Cl20 0.00033 -0.00053 0.00014
Cl21 -0.00053 -0.00017 0.00035
Cl22 0.00094 -0.00066 0.00138
Cl23 0.00106 0.00016 0.00048
Cl24 0.06488 0.06391 -0.00795
Cl25 -0.00189 -0.00014 -0.00083
Cl26 -0.00290 0.00015 -0.00293
Cl27 -0.00209 0.00063 0.00073
K1 0.00252 -0.00012 0.00191
K2 0.00004 -0.00068 -0.00074
K3 0.00014 -0.00049 0.00025
K4 0.00081 -0.00156 0.00191
Cs1 -0.00046 -0.00002 0.00102
Cs2 0.00058 -0.00043 -0.00018
Cs3 0.00101 0.00089 0.00047
Au1 -0.00094 0.00027 -0.00051
Au2 -0.14777 -0.12806 0.02533
Hg1 0.00036 0.00055 0.00000
Hg2 0.00159 -0.00371 -0.00431
Hg3 -0.00032 0.00180 -0.00059
Hg4 0.00043 -0.00118 -0.00213
Hg5 0.00173 0.00059 -0.00277
Hg6 -0.00287 0.00624 0.00296
Hg7 -0.00070 -0.00342 -0.00314
Hg8 -0.00008 -0.00085 0.00078
Hg9 0.00108 -0.00073 0.00128

Au2 moved by -0.01500 -0.00001 -0.00002
Cl1 -0.00051 0.00038 -0.00071
Cl2 0.00071 -0.00107 -0.00016
Cl3 -0.06907 -0.06503 0.01163
Cl4 -0.00542 0.00101 -0.00017
Cl5 0.00347 0.00040 0.00326
Cl6 0.00037 0.00098 -0.00093
Cl7 -0.00578 -0.00041 -0.00318
Cl8 -0.00159 -0.00035 -0.00167
Cl9 -0.00184 -0.00006 -0.00197
Cl10 0.00195 0.00115 0.00109
Cl11 -0.00014 0.00109 -0.00027
Cl12 0.00002 0.00004 0.00019
Cl13 0.00183 0.00010 0.00076
Cl14 0.00331 0.00099 0.00026
Cl15 0.00204 -0.00024 0.00030
Cl16 -0.00240 -0.00055 -0.00033
Cl17 -0.00093 0.00090 -0.00134
Cl18 -0.00115 -0.00008 -0.00161
Cl19 0.00008 0.00111 -0.00075
Cl20 0.00041 -0.00043 0.00017
Cl21 -0.00020 -0.00007 -0.00004
Cl22 0.00071 -0.00056 0.00115
Cl23 0.00100 0.00012 0.00037
Cl24 -0.06672 -0.06793 0.00918
Cl25 -0.00164 -0.00030 -0.00061
Cl26 -0.00063 0.00114 0.00063
Cl27 -0.00124 0.00090 0.00119
K1 -0.00242 0.00140 -0.00267
K2 0.00010 -0.00099 -0.00061
K3 0.00037 -0.00016 -0.00008
K4 -0.00289 -0.00034 -0.00134
Cs1 -0.00027 -0.00065 0.00089
Cs2 0.00071 -0.00024 -0.00016
Cs3 -0.00155 -0.00103 -0.00014
Au1 -0.00105 0.00015 -0.00047
Au2 0.14773 0.12689 -0.02635
Hg1 0.00008 0.00056 0.00018
Hg2 -0.00069 0.00373 0.00369
Hg3 -0.00113 0.00158 -0.00022
Hg4 -0.00081 -0.00138 0.00068
Hg5 0.00003 0.00057 0.00228
Hg6 0.00431 -0.00337 0.00145
Hg7 0.00105 0.00179 0.00368
Hg8 -0.00045 -0.00076 0.00099
Hg9 0.00027 -0.00098 0.00176

Au2 moved by -0.00059 0.01499 -0.00002
Cl1 -0.00033 -0.00184 0.00003
Cl2 0.00051 -0.00052 0.00011
Cl3 0.06755 0.09625 -0.01754
Cl4 -0.00381 0.00082 -0.00013
Cl5 0.00479 0.00107 0.00520
Cl6 0.00015 0.00091 -0.00046
Cl7 -0.00475 -0.00013 -0.00287
Cl8 -0.00158 -0.00037 -0.00146
Cl9 -0.00117 -0.00150 -0.00245
Cl10 0.00199 0.00131 0.00119
Cl11 0.00116 -0.00041 -0.00041
Cl12 0.00006 0.00070 0.00015
Cl13 0.00113 -0.00021 0.00039
Cl14 0.00200 0.00085 0.00079
Cl15 0.00227 -0.00022 0.00102
Cl16 -0.00142 -0.00013 0.00072
Cl17 -0.00208 0.00075 -0.00070
Cl18 -0.00103 -0.00010 -0.00130
Cl19 -0.00009 -0.00045 -0.00022
Cl20 0.00034 -0.00053 0.00024
Cl21 -0.00059 -0.00020 0.00060
Cl22 0.00088 -0.00060 0.00143
Cl23 0.00109 0.00017 0.00063
Cl24 0.06016 0.09037 -0.01091
Cl25 -0.00168 -0.00013 -0.00056
Cl26 0.00158 0.00198 0.00228
Cl27 -0.00191 0.00065 0.00078
K1 0.00093 -0.00074 0.00101
K2 0.00002 -0.00069 -0.00091
K3 0.00024 -0.00040 -0.00017
K4 -0.00010 -0.00208 0.00182
Cs1 -0.00047 -0.00012 0.00080
Cs2 0.00065 -0.00043 -0.00055
Cs3 0.00099 0.00150 0.00083
Au1 -0.00094 0.00033 -0.00049
Au2 -0.12154 -0.19540 0.01759
Hg1 0.00023 0.00045 -0.00027
Hg2 -0.00357 0.00128 0.00179
Hg3 -0.00040 0.00172 -0.00067
Hg4 0.00035 -0.00081 -0.00267
Hg5 0.00201 0.00080 -0.00351
Hg6 -0.00076 0.00620 0.00330
Hg7 -0.00361 0.00165 0.00380
Hg8 -0.00024 -0.00094 0.00049
Hg9 0.00100 -0.00079 0.00125

Au2 moved by 0.00059 -0.01499 0.00002
Cl1 -0.00072 0.00065 0.00001
Cl2 0.00042 -0.00146 0.00030
Cl3 -0.06354 -0.09063 0.01658
Cl4 0.00527 0.00010 0.00281
Cl5 -0.00178 -0.00134 -0.00397
Cl6 0.00043 0.00102 -0.00111
Cl7 0.00309 -0.00103 -0.00047
Cl8 -0.00162 -0.00037 -0.00180
Cl9 -0.00166 -0.00029 -0.00176
Cl10 0.00180 0.00111 0.00087
Cl11 0.00034 0.00118 0.00004
Cl12 -0.00031 -0.00033 0.00070
Cl13 0.00167 0.00008 0.00073
Cl14 0.00364 0.00108 0.00003
Cl15 0.00212 -0.00016 0.00015
Cl16 -0.00210 -0.00045 -0.00058
Cl17 -0.00055 0.00109 -0.00179
Cl18 -0.00107 -0.00009 -0.00162
Cl19 -0.00020 0.00137 -0.00016
Cl20 0.00040 -0.00043 0.00008
Cl21 -0.00014 -0.00005 -0.00029
Cl22 0.00077 -0.00062 0.00110
Cl23 0.00097 0.00011 0.00022
Cl24 -0.06465 -0.09494 0.01239
Cl25 -0.00184 -0.00031 -0.00088
Cl26 -0.00506 -0.00067 -0.00450
Cl27 -0.00141 0.00087 0.00114
K1 -0.00077 0.00202 -0.00172
K2 0.00012 -0.00098 -0.00044
K3 0.00027 -0.00025 0.00033
K4 -0.00201 0.00017 -0.00127
Cs1 -0.00026 -0.00055 0.00111
Cs2 0.00064 -0.00025 0.00020
Cs3 -0.00153 -0.00163 -0.00049
Au1 -0.00105 0.00009 -0.00050
Au2 0.12157 0.19434 -0.01866
Hg1 0.00022 0.00066 0.00045
Hg2 0.00448 -0.00120 -0.00231
Hg3 -0.00106 0.00165 -0.00014
Hg4 -0.00073 -0.00175 0.00123
Hg5 -0.00025 0.00037 0.00302
Hg6 0.00221 -0.00333 0.00111
Hg7 0.00384 -0.00324 -0.00323
Hg8 -0.00029 -0.00067 0.00128
Hg9 0.00035 -0.00092 0.00178

Au2 moved by -0.00189 -0.00307 0.01456
Cl1 -0.00042 -0.00113 0.00005
Cl2 0.00072 -0.00102 -0.00008
Cl3 -0.03376 -0.04307 0.02123
Cl4 -0.00319 0.00076 0.00007
Cl5 0.00531 0.00183 0.00654
Cl6 0.00035 0.00099 -0.00088
Cl7 -0.00402 -0.00052 -0.00277
Cl8 -0.00160 -0.00036 -0.00166
Cl9 -0.00156 -0.00007 -0.00186
Cl10 0.00190 0.00116 0.00104
Cl11 0.00048 0.00109 -0.00004
Cl12 0.00008 0.00004 0.00024
Cl13 0.00171 0.00006 0.00078
Cl14 0.00276 0.00098 0.00039
Cl15 0.00225 -0.00012 0.00037
Cl16 -0.00147 -0.00034 -0.00004
Cl17 -0.00143 0.00095 -0.00134
Cl18 -0.00105 -0.00008 -0.00149
Cl19 0.00004 -0.00004 -0.00029
Cl20 0.00037 -0.00046 0.00018
Cl21 -0.00031 -0.00007 0.00007
Cl22 0.00084 -0.00062 0.00122
Cl23 0.00099 0.00014 0.00037
Cl24 -0.03012 -0.03985 0.01874
Cl25 -0.00175 -0.00026 -0.00073
Cl26 0.00110 0.00212 0.00268
Cl27 -0.00136 0.00085 0.00118
K1 0.00104 0.00162 -0.00035
K2 0.00014 -0.00094 -0.00061
K3 0.00031 -0.00027 0.00010
K4 -0.00068 -0.00004 -0.00010
Cs1 -0.00025 -0.00060 0.00095
Cs2 0.00067 -0.00024 -0.00011
Cs3 -0.00104 -0.00113 0.00032
Au1 -0.00103 0.00017 -0.00048
Au2 0.06970 0.07478 -0.05374
Hg1 0.00017 0.00057 0.00013
Hg2 -0.00415 0.00365 0.00269
Hg3 -0.00104 0.00166 -0.00043
Hg4 -0.00036 -0.00141 -0.00046
Hg5 -0.00002 0.00009 0.00046
Hg6 0.00199 -0.00131 0.00191
Hg7 -0.00238 0.00214 0.00333
Hg8 -0.00031 -0.00081 0.00096
Hg9 0.00039 -0.00089 0.00147

Au2 moved by 0.00189 0.00307 -0.01456
Cl1 -0.00063 -0.00007 0.00000
Cl2 0.00021 -0.00096 0.00048
Cl3 0.03394 0.04544 -0.02067
Cl4 0.00466 0.00019 0.00261
Cl5 -0.00238 -0.00216 -0.00532
Cl6 0.00023 0.00094 -0.00068
Cl7 0.00239 -0.00067 -0.00055
Cl8 -0.00160 -0.00038 -0.00160
Cl9 -0.00128 -0.00170 -0.00236
Cl10 0.00189 0.00126 0.00102
Cl11 0.00102 -0.00032 -0.00032
Cl12 -0.00033 0.00032 0.00062
Cl13 0.00109 -0.00019 0.00035
Cl14 0.00290 0.00095 0.00043
Cl15 0.00214 -0.00026 0.00081
Cl16 -0.00205 -0.00025 0.00019
Cl17 -0.00120 0.00090 -0.00116
Cl18 -0.00105 -0.00011 -0.00143
Cl19 -0.00033 0.00096 -0.00008
Cl20 0.00037 -0.00050 0.00013
Cl21 -0.00042 -0.00018 0.00024
Cl22 0.00080 -0.00060 0.00132
Cl23 0.00107 0.00014 0.00048
Cl24 0.02965 0.03891 -0.01856
Cl25 -0.00177 -0.00018 -0.00071
Cl26 -0.00456 -0.00080 -0.00494
Cl27 -0.00196 0.00068 0.00074
K1 -0.00091 -0.00034 -0.00035
K2 0.00000 -0.00073 -0.00074
K3 0.00020 -0.00038 0.00007
K4 -0.00142 -0.00186 0.00064
Cs1 -0.00048 -0.00007 0.00096
Cs2 0.00062 -0.00044 -0.00023
Cs3 0.00050 0.00099 0.00002
Au1 -0.00096 0.00024 -0.00051
Au2 -0.06988 -0.07613 0.05249
Hg1 0.00028 0.00054 0.00005
Hg2 0.00516 -0.00363 -0.00318
Hg3 -0.00042 0.00171 -0.00037
Hg4 -0.00001 -0.00115 -0.00099
Hg5 0.00175 0.00107 -0.00092
Hg6 -0.00054 0.00417 0.00250
Hg7 0.00259 -0.00372 -0.00284
Hg8 -0.00022 -0.00079 0.00081
Hg9 0.00096 -0.00081 0.00156

Hg1 moved by 0.01500 0.00001 0.00002
Cl1 -0.00089 -0.00099 0.00052
Cl2 0.00007 -0.00136 0.00076
Cl3 -0.00053 0.00065 0.00008
Cl4 0.00142 0.00048 0.00288
Cl5 0.00124 -0.00022 0.00047
Cl6 0.00367 0.00207 -0.00104
Cl7 -0.00078 -0.00063 -0.00165
Cl8 0.08399 0.04884 0.07095
Cl9 -0.00159 -0.00099 -0.00225
Cl10 0.08580 0.04616 0.06775
Cl11 0.00064 0.00033 -0.00025
Cl12 0.00073 -0.00063 0.00042
Cl13 0.00291 -0.00002 0.00082
Cl14 0.00464 0.00105 0.00056
Cl15 0.00038 -0.00031 0.00007
Cl16 -0.00382 -0.00010 -0.00001
Cl17 -0.00071 0.00070 -0.00016
Cl18 -0.00193 -0.00097 -0.00114
Cl19 -0.00033 0.00057 -0.00012
Cl20 0.00342 0.00183 0.00001
Cl21 -0.00035 -0.00105 0.00234
Cl22 -0.00065 -0.00023 0.00074
Cl23 -0.00008 -0.00080 0.00072
Cl24 0.00002 -0.00007 0.00030
Cl25 -0.00054 -0.00034 -0.00062
Cl26 -0.00419 0.00035 -0.00177
Cl27 -0.00090 0.00093 0.00121
K1 -0.00005 0.00066 -0.00056
K2 -0.00180 -0.00200 0.00149
K3 0.00113 0.00035 0.00064
K4 -0.00237 -0.00197 0.00272
Cs1 0.00041 0.00081 0.00156
Cs2 0.00833 -0.00159 -0.00052
Cs3 -0.00042 0.00002 0.00001
Au1 -0.00466 -0.00189 0.00040
Au2 0.00018 -0.00054 -0.00071
Hg1 -0.17855 -0.09526 -0.13892
Hg2 0.00084 0.00015 -0.00033
Hg3 0.00007 0.00013 -0.00114
Hg4 0.00204 -0.00046 -0.00275
Hg5 0.00172 -0.00141 -0.00198
Hg6 0.00120 0.00157 0.00213
Hg7 0.00331 0.00033 -0.00286
Hg8 -0.00187 0.00286 -0.00049
Hg9 -0.00113 0.00299 -0.00030

Hg1 moved by -0.01500 -0.00001 -0.00002
Cl1 -0.00016 -0.00019 -0.00050
Cl2 0.00087 -0.00061 -0.00036
Cl3 -0.00012 0.00069 0.00006
Cl4 0.00004 0.00046 -0.00018
Cl5 0.00177 -0.00007 0.00081
Cl6 -0.00307 -0.00018 -0.00054
Cl7 -0.00085 -0.00054 -0.00169
Cl8 -0.08449 -0.04700 -0.07028
Cl9 -0.00125 -0.00079 -0.00199
Cl10 -0.08507 -0.04641 -0.06969
Cl11 0.00088 0.00044 -0.00009
Cl12 -0.00091 0.00097 0.00026
Cl13 -0.00010 -0.00011 0.00031
Cl14 0.00102 0.00088 0.00026
Cl15 0.00403 -0.00008 0.00111
Cl16 0.00025 -0.00049 0.00013
Cl17 -0.00193 0.00115 -0.00233
Cl18 -0.00017 0.00077 -0.00178
Cl19 0.00004 0.00032 -0.00024
Cl20 -0.00269 -0.00280 0.00032
Cl21 -0.00041 0.00082 -0.00195
Cl22 0.00232 -0.00100 0.00181
Cl23 0.00214 0.00108 0.00014
Cl24 0.00013 -0.00011 0.00039
Cl25 -0.00300 -0.00010 -0.00082
Cl26 0.00067 0.00095 -0.00051
Cl27 -0.00243 0.00059 0.00071
K1 0.00022 0.00063 -0.00014
K2 0.00196 0.00035 -0.00288
K3 -0.00063 -0.00102 -0.00047
K4 0.00023 0.00005 -0.00215
Cs1 -0.00115 -0.00147 0.00035
Cs2 -0.00703 0.00091 0.00017
Cs3 -0.00012 -0.00015 0.00032
Au1 0.00267 0.00229 -0.00139
Au2 -0.00010 -0.00056 -0.00063
Hg1 0.17930 0.09650 0.13932
Hg2 -0.00014 0.00007 0.00004
Hg3 -0.00154 0.00326 0.00033
Hg4 -0.00244 -0.00211 0.00129
Hg5 0.00005 0.00257 0.00151
Hg6 0.00024 0.00130 0.00228
Hg7 -0.00285 -0.00213 0.00312
Hg8 0.00135 -0.00449 0.00227
Hg9 0.00247 -0.00468 0.00334

Hg1 moved by -0.00059 0.01499 -0.00002
Cl1 -0.00087 -0.00088 0.00040
Cl2 0.00021 -0.00135 0.00049
Cl3 -0.00031 0.00077 -0.00006
Cl4 0.00075 0.00051 0.00136
Cl5 0.00142 -0.00026 0.00047
Cl6 -0.00218 -0.00136 -0.00070
Cl7 -0.00088 -0.00068 -0.00186
Cl8 0.04240 0.03374 0.03801
Cl9 -0.00149 -0.00104 -0.00224
Cl10 0.04639 0.03514 0.03912
Cl11 0.00068 0.00037 -0.00040
Cl12 -0.00041 0.00167 0.00061
Cl13 0.00117 -0.00035 0.00124
Cl14 0.00300 0.00070 -0.00026
Cl15 0.00166 0.00005 0.00034
Cl16 -0.00218 -0.00012 -0.00015
Cl17 -0.00131 0.00093 -0.00128
Cl18 -0.00094 -0.00117 -0.00132
Cl19 0.00003 0.00044 -0.00059
Cl20 -0.00217 -0.00425 0.00030
Cl21 -0.00061 0.00147 0.00053
Cl22 0.00041 -0.00053 0.00083
Cl23 0.00131 -0.00056 0.00089
Cl24 0.00018 -0.00008 0.00005
Cl25 -0.00213 -0.00056 -0.00029
Cl26 -0.00239 0.00087 -0.00146
Cl27 -0.00147 0.00071 0.00062
K1 0.00013 0.00074 -0.00027
K2 -0.00058 -0.00196 0.00044
K3 -0.00010 0.00048 -0.00058
K4 -0.00150 -0.00172 0.00148
Cs1 -0.00063 0.00061 0.00048
Cs2 0.00205 -0.00207 -0.00158
Cs3 -0.00026 0.00009 0.00037
Au1 0.00419 0.00563 -0.00208
Au2 0.00003 -0.00066 -0.00068
Hg1 -0.08819 -0.06965 -0.07515
Hg2 0.00045 0.00032 0.00015
Hg3 -0.00101 0.00117 0.00079
Hg4 0.00027 -0.00111 -0.00072
Hg5 0.00029 0.00021 0.00140
Hg6 0.00080 0.00153 0.00252
Hg7 0.00072 -0.00075 0.00013
Hg8 0.00079 0.00148 -0.00078
Hg9 0.00230 0.00151 -0.00055

Hg1 moved by 0.00059 -0.01499 0.00002
Cl1 -0.00019 -0.00029 -0.00036
Cl2 0.00073 -0.00062 -0.00011
Cl3 -0.00034 0.00056 0.00020
Cl4 0.00071 0.00044 0.00133
Cl5 0.00159 -0.00003 0.00081
Cl6 0.00285 0.00316 -0.00084
Cl7 -0.00076 -0.00050 -0.00148
Cl8 -0.04442 -0.03463 -0.04022
Cl9 -0.00135 -0.00074 -0.00199
Cl10 -0.04375 -0.03247 -0.03802
Cl11 0.00084 0.00041 0.00006
Cl12 0.00011 -0.00131 0.00030
Cl13 0.00162 0.00024 -0.00010
Cl14 0.00266 0.00122 0.00108
Cl15 0.00273 -0.00044 0.00084
Cl16 -0.00139 -0.00048 0.00028
Cl17 -0.00132 0.00091 -0.00120
Cl18 -0.00118 0.00100 -0.00159
Cl19 -0.00032 0.00046 0.00023
Cl20 0.00285 0.00337 0.00001
Cl21 -0.00009 -0.00172 -0.00024
Cl22 0.00127 -0.00069 0.00173
Cl23 0.00077 0.00082 -0.00004
Cl24 -0.00002 -0.00010 0.00064
Cl25 -0.00139 0.00010 -0.00118
Cl26 -0.00111 0.00044 -0.00081
Cl27 -0.00186 0.00082 0.00130
K1 0.00004 0.00055 -0.00041
K2 0.00073 0.00031 -0.00183
K3 0.00062 -0.00115 0.00078
K4 -0.00063 -0.00020 -0.00091
Cs1 -0.00012 -0.00126 0.00140
Cs2 -0.00075 0.00140 0.00124
Cs3 -0.00028 -0.00023 -0.00004
Au1 -0.00617 -0.00523 0.00109
Au2 0.00005 -0.00044 -0.00067
Hg1 0.08859 0.07070 0.07521
Hg2 0.00025 -0.00010 -0.00043
Hg3 -0.00047 0.00219 -0.00159
Hg4 -0.00064 -0.00145 -0.00076
Hg5 0.00149 0.00099 -0.00189
Hg6 0.00064 0.00134 0.00189
Hg7 -0.00030 -0.00108 0.00017
Hg8 -0.00136 -0.00303 0.00260
Hg9 -0.00092 -0.00326 0.00354

Hg1 moved by -0.00189 -0.00307 0.01456
Cl1 -0.00007 -0.00031 -0.00076
Cl2 0.00102 -0.00072 -0.00074
Cl3 -0.00004 0.00094 -0.00079
Cl4 0.00008 0.00045 -0.00103
Cl5 0.00120 -0.00031 -0.00045
Cl6 -0.00060 0.00098 0.00098
Cl7 -0.00110 -0.00081 -0.00276
Cl8 0.04581 0.02730 0.04827
Cl9 -0.00165 -0.00111 -0.00300
Cl10 0.05023 0.02745 0.05061
Cl11 0.00045 0.00021 -0.00144
Cl12 -0.00058 0.00171 0.00206
Cl13 0.00126 0.00162 0.00029
Cl14 0.00269 0.00015 -0.00012
Cl15 0.00272 0.00006 0.00019
Cl16 -0.00153 -0.00094 0.00033
Cl17 -0.00210 0.00118 -0.00326
Cl18 -0.00050 0.00043 0.00091
Cl19 0.00065 -0.00011 -0.00188
Cl20 -0.00052 -0.00030 0.00194
Cl21 0.00107 0.00173 -0.00051
Cl22 0.00087 -0.00096 0.00119
Cl23 0.00194 0.00063 0.00252
Cl24 0.00035 -0.00013 -0.00048
Cl25 -0.00206 0.00128 -0.00073
Cl26 -0.00071 0.00083 -0.00162
Cl27 -0.00186 0.00015 -0.00016
K1 0.00031 0.00071 0.00120
K2 0.00131 -0.00090 0.00352
K3 0.00043 -0.00015 -0.00054
K4 0.00006 -0.00062 0.00332
Cs1 -0.00009 -0.00003 0.00005
Cs2 0.00101 -0.00107 -0.00480
Cs3 -0.00011 -0.00006 0.00195
Au1 -0.00051 0.00064 -0.00010
Au2 -0.00006 -0.00088 -0.00072
Hg1 -0.09252 -0.05082 -0.10860
Hg2 0.00028 0.00059 0.00209
Hg3 -0.00163 0.00392 0.00140
Hg4 -0.00172 -0.00202 0.00342
Hg5 0.00001 0.00364 0.00032
Hg6 0.00052 0.00174 0.00434
Hg7 -0.00220 -0.00230 0.00521
Hg8 -0.00136 -0.00667 -0.00089
Hg9 -0.00074 -0.00713 -0.00073

Hg1 moved by 0.00189 0.00307 -0.01456
Cl1 -0.00099 -0.00087 0.00078
Cl2 -0.00009 -0.00125 0.00114
Cl3 -0.00061 0.00039 0.00093
Cl4 0.00138 0.00049 0.00374
Cl5 0.00181 0.00002 0.00174
Cl6 0.00116 0.00098 -0.00255
Cl7 -0.00053 -0.00036 -0.00057
Cl8 -0.04738 -0.02696 -0.05106
Cl9 -0.00119 -0.00068 -0.00124
Cl10 -0.04805 -0.02606 -0.04884
Cl11 0.00107 0.00056 0.00109
Cl12 0.00060 -0.00132 -0.00143
Cl13 0.00154 -0.00177 0.00083
Cl14 0.00297 0.00178 0.00093
Cl15 0.00170 -0.00044 0.00101
Cl16 -0.00205 0.00036 -0.00021
Cl17 -0.00054 0.00067 0.00076
Cl18 -0.00161 -0.00064 -0.00385
Cl19 -0.00093 0.00100 0.00152
Cl20 0.00127 -0.00068 -0.00164
Cl21 -0.00193 -0.00199 0.00095
Cl22 0.00082 -0.00027 0.00137
Cl23 0.00013 -0.00034 -0.00165
Cl24 -0.00020 -0.00005 0.00116
Cl25 -0.00147 -0.00170 -0.00070
Cl26 -0.00282 0.00047 -0.00067
Cl27 -0.00147 0.00136 0.00209
K1 -0.00014 0.00058 -0.00190
K2 -0.00113 -0.00074 -0.00487
K3 0.00006 -0.00052 0.00070
K4 -0.00222 -0.00131 -0.00277
Cs1 -0.00064 -0.00063 0.00188
Cs2 0.00028 0.00039 0.00446
Cs3 -0.00043 -0.00007 -0.00161
Au1 -0.00148 -0.00023 -0.00089
Au2 0.00014 -0.00022 -0.00063
Hg1 0.09280 0.05184 0.10872
Hg2 0.00042 -0.00037 -0.00239
Hg3 0.00015 -0.00050 -0.00223
Hg4 0.00130 -0.00057 -0.00485
Hg5 0.00178 -0.00251 -0.00077
Hg6 0.00092 0.00115 0.00008
Hg7 0.00268 0.00050 -0.00497
Hg8 0.00083 0.00497 0.00262
Hg9 0.00210 0.00551 0.00380

Hg2 moved by 0.01500 0.00001 0.00002
Cl1 -0.00083 -0.00053 0.00008
Cl2 0.00304 0.00074 -0.00315
Cl3 0.00107 0.00025 -0.00012
Cl4 -0.00188 0.00046 0.00054
Cl5 0.10235 0.00596 0.06016
Cl6 0.00014 0.00096 -0.00093
Cl7 0.09838 0.01435 0.06798
Cl8 -0.00185 -0.00052 -0.00182
Cl9 -0.00016 -0.00049 -0.00184
Cl10 0.00185 0.00115 0.00095
Cl11 0.00080 0.00021 0.00017
Cl12 -0.00038 0.00005 0.00046
Cl13 0.00131 -0.00008 0.00039
Cl14 0.00158 0.00114 -0.00044
Cl15 0.00380 0.00033 0.00099
Cl16 -0.00169 -0.00042 0.00057
Cl17 -0.00205 0.00024 -0.00127
Cl18 -0.00110 -0.00013 -0.00154
Cl19 0.00108 -0.00134 -0.00093
Cl20 0.00024 -0.00046 0.00023
Cl21 -0.00070 -0.00013 0.00051
Cl22 0.00251 -0.00055 0.00176
Cl23 0.00185 0.00001 0.00182
Cl24 -0.00021 0.00021 0.00155
Cl25 -0.00456 -0.00009 -0.00163
Cl26 -0.00114 0.00110 -0.00027
Cl27 -0.00409 0.00144 0.00104
K1 0.00732 0.00049 -0.00170
K2 0.00092 -0.00014 -0.00042
K3 -0.00143 -0.00167 0.00335
K4 -0.00207 0.00057 0.00231
Cs1 -0.00050 -0.00051 0.00085
Cs2 0.00053 -0.00021 -0.00033
Cs3 0.00143 -0.00197 0.00103
Au1 -0.00083 0.00021 -0.00051
Au2 0.00110 -0.00442 -0.00601
Hg1 0.00071 0.00067 0.00010
Hg2 -0.21230 -0.01644 -0.11790
Hg3 0.00029 -0.00164 -0.00370
Hg4 -0.00193 -0.00010 -0.00143
Hg5 0.00246 0.00090 -0.00114
Hg6 -0.00103 0.00279 0.00107
Hg7 0.00201 -0.00205 -0.00055
Hg8 0.00292 0.00056 -0.00181
Hg9 0.00105 -0.00092 0.00154

Hg2 moved by -0.01500 -0.00001 -0.00002
Cl1 -0.00022 -0.00063 -0.00005
Cl2 -0.00207 -0.00261 0.00328
Cl3 -0.00172 0.00107 0.00026
Cl4 0.00335 0.00048 0.00216
Cl5 -0.10507 -0.00654 -0.06332
Cl6 0.00044 0.00098 -0.00064
Cl7 -0.09551 -0.01459 -0.06688
Cl8 -0.00135 -0.00022 -0.00144
Cl9 -0.00268 -0.00129 -0.00239
Cl10 0.00194 0.00127 0.00111
Cl11 0.00072 0.00056 -0.00052
Cl12 0.00013 0.00031 0.00040
Cl13 0.00149 -0.00005 0.00074
Cl14 0.00407 0.00077 0.00125
Cl15 0.00059 -0.00072 0.00019
Cl16 -0.00184 -0.00017 -0.00045
Cl17 -0.00058 0.00160 -0.00121
Cl18 -0.00101 -0.00007 -0.00137
Cl19 -0.00142 0.00225 0.00055
Cl20 0.00050 -0.00050 0.00009
Cl21 -0.00003 -0.00011 -0.00019
Cl22 -0.00086 -0.00067 0.00078
Cl23 0.00021 0.00027 -0.00098
Cl24 0.00033 -0.00042 -0.00084
Cl25 0.00103 -0.00035 0.00019
Cl26 -0.00236 0.00021 -0.00201
Cl27 0.00075 0.00009 0.00089
K1 -0.00713 0.00080 0.00100
K2 -0.00078 -0.00153 -0.00093
K3 0.00193 0.00102 -0.00317
K4 -0.00005 -0.00249 -0.00178
Cs1 -0.00024 -0.00016 0.00106
Cs2 0.00076 -0.00046 -0.00001
Cs3 -0.00197 0.00183 -0.00069
Au1 -0.00116 0.00020 -0.00048
Au2 -0.00118 0.00356 0.00495
Hg1 -0.00026 0.00043 0.00007
Hg2 0.21443 0.01570 0.11760
Hg3 -0.00176 0.00499 0.00287
Hg4 0.00155 -0.00244 -0.00004
Hg5 -0.00071 0.00027 0.00069
Hg6 0.00249 0.00008 0.00334
Hg7 -0.00158 0.00024 0.00084
Hg8 -0.00345 -0.00217 0.00358
Hg9 0.00029 -0.00079 0.00149

Hg2 moved by -0.00059 0.01499 -0.00002
Cl1 -0.00079 -0.00092 0.00060
Cl2 0.00105 0.00075 -0.00101
Cl3 0.00052 0.00064 -0.00008
Cl4 0.00188 0.00030 0.00177
Cl5 0.00646 0.00463 0.00304
Cl6 0.00030 0.00098 -0.00083
Cl7 0.00477 0.00464 0.00250
Cl8 -0.00166 -0.00043 -0.00192
Cl9 -0.00143 -0.00079 -0.00049
Cl10 0.00183 0.00114 0.00079
Cl11 -0.00007 -0.00068 0.00012
Cl12 0.00008 0.00016 0.00005
Cl13 0.00131 -0.00021 0.00055
Cl14 0.00286 0.00123 0.00003
Cl15 0.00099 -0.00223 -0.00067
Cl16 -0.00180 -0.00017 -0.00011
Cl17 0.00078 -0.00136 -0.00063
Cl18 -0.00115 -0.00012 -0.00154
Cl19 -0.00023 0.00672 -0.00101
Cl20 0.00048 -0.00028 0.00002
Cl21 -0.00005 -0.00088 -0.00039
Cl22 0.00061 0.00011 -0.00018
Cl23 0.00140 -0.00010 0.00127
Cl24 -0.00033 0.00067 0.00052
Cl25 -0.00305 -0.00049 -0.00103
Cl26 -0.00200 0.00022 -0.00199
Cl27 0.00010 0.00163 0.00099
K1 0.00058 0.00097 -0.00088
K2 0.00035 -0.00061 -0.00021
K3 -0.00014 -0.00046 -0.00051
K4 -0.00057 -0.00095 0.00119
Cs1 -0.00031 -0.00027 0.00061
Cs2 0.00060 -0.00012 0.00035
Cs3 -0.00184 -0.00021 -0.00154
Au1 -0.00103 0.00005 -0.00054
Au2 -0.00380 0.00070 0.00308
Hg1 0.00025 0.00076 0.00062
Hg2 -0.00717 -0.02861 -0.00829
Hg3 -0.00473 -0.00159 0.00513
Hg4 -0.00203 0.00897 0.00178
Hg5 0.00079 0.00041 0.00017
Hg6 0.00509 0.00523 -0.00295
Hg7 -0.00091 0.00032 0.00106
Hg8 0.00123 0.00091 -0.00101
Hg9 0.00080 -0.00067 0.00155

Hg2 moved by 0.00059 -0.01499 0.00002
Cl1 -0.00025 -0.00024 -0.00059
Cl2 -0.00012 -0.00273 0.00140
Cl3 -0.00114 0.00078 0.00021
Cl4 -0.00039 0.00066 0.00094
Cl5 -0.00328 -0.00466 -0.00160
Cl6 0.00028 0.00095 -0.00073
Cl7 -0.00652 -0.00579 -0.00590
Cl8 -0.00153 -0.00031 -0.00134
Cl9 -0.00142 -0.00102 -0.00377
Cl10 0.00196 0.00128 0.00128
Cl11 0.00162 0.00146 -0.00047
Cl12 -0.00033 0.00020 0.00082
Cl13 0.00148 0.00008 0.00058
Cl14 0.00280 0.00068 0.00080
Cl15 0.00342 0.00187 0.00188
Cl16 -0.00172 -0.00042 0.00024
Cl17 -0.00346 0.00323 -0.00186
Cl18 -0.00094 -0.00007 -0.00138
Cl19 0.00013 -0.00681 0.00050
Cl20 0.00025 -0.00069 0.00030
Cl21 -0.00069 0.00064 0.00072
Cl22 0.00105 -0.00135 0.00275
Cl23 0.00065 0.00038 -0.00042
Cl24 0.00051 -0.00084 0.00018
Cl25 -0.00050 0.00006 -0.00043
Cl26 -0.00150 0.00109 -0.00029
Cl27 -0.00348 -0.00013 0.00091
K1 -0.00041 0.00028 0.00019
K2 -0.00022 -0.00105 -0.00115
K3 0.00063 -0.00021 0.00072
K4 -0.00154 -0.00099 -0.00068
Cs1 -0.00042 -0.00040 0.00131
Cs2 0.00069 -0.00056 -0.00070
Cs3 0.00132 0.00011 0.00189
Au1 -0.00095 0.00036 -0.00045
Au2 0.00373 -0.00180 -0.00433
Hg1 0.00021 0.00034 -0.00045
Hg2 0.00773 0.02954 0.00793
Hg3 0.00334 0.00502 -0.00602
Hg4 0.00170 -0.01162 -0.00332
Hg5 0.00096 0.00077 -0.00063
Hg6 -0.00375 -0.00236 0.00746
Hg7 0.00131 -0.00215 -0.00078
Hg8 -0.00175 -0.00253 0.00279
Hg9 0.00055 -0.00104 0.00149

Hg2 moved by -0.00189 -0.00307 0.01456
Cl1 0.00012 -0.00080 -0.00131
Cl2 -0.00279 -0.00343 0.00642
Cl3 -0.00014 0.00121 0.00137
Cl4 0.00100 -0.00007 0.00072
Cl5 0.04990 0.00082 0.03780
Cl6 0.00059 0.00123 -0.00176
Cl7 0.04481 0.00586 0.03823
Cl8 -0.00179 -0.00054 -0.00247
Cl9 -0.00058 0.00084 -0.00177
Cl10 0.00174 0.00117 -0.00011
Cl11 0.00140 0.00056 0.00140
Cl12 0.00059 0.00010 -0.00140
Cl13 0.00098 -0.00037 -0.00056
Cl14 0.00257 0.00103 -0.00016
Cl15 0.00179 0.00114 0.00078
Cl16 -0.00187 -0.00029 -0.00086
Cl17 -0.00018 0.00190 0.00072
Cl18 -0.00129 -0.00037 -0.00262
Cl19 -0.00231 0.00099 0.00399
Cl20 0.00066 -0.00054 -0.00064
Cl21 0.00001 0.00023 -0.00036
Cl22 0.00068 -0.00197 0.00020
Cl23 0.00011 0.00043 -0.00238
Cl24 -0.00032 -0.00039 0.00113
Cl25 0.00024 0.00009 -0.00093
Cl26 -0.00226 0.00030 -0.00250
Cl27 -0.00118 0.00005 0.00200
K1 0.00077 0.00047 -0.00527
K2 0.00003 -0.00077 -0.00146
K3 0.00192 -0.00052 0.00290
K4 -0.00072 -0.00015 0.00269
Cs1 -0.00033 -0.00015 0.00300
Cs2 0.00084 -0.00040 0.00150
Cs3 0.00061 -0.00159 -0.00067
Au1 -0.00112 -0.00020 -0.00059
Au2 -0.00333 0.00165 0.00220
Hg1 -0.00002 0.00078 0.00225
Hg2 -0.08378 -0.00469 -0.09324
Hg3 -0.00324 0.00755 0.00040
Hg4 -0.00014 -0.00687 -0.00392
Hg5 0.00088 0.00083 0.00179
Hg6 -0.00152 -0.00133 -0.00030
Hg7 -0.00036 -0.00017 0.00278
Hg8 -0.00371 -0.00320 0.00695
Hg9 0.00075 -0.00040 0.00405

Hg2 moved by 0.00189 0.00307 -0.01456
Cl1 -0.00117 -0.00036 0.00133
Cl2 0.00423 0.00179 -0.00661
Cl3 -0.00052 0.00013 -0.00124
Cl4 0.00049 0.00102 0.00199
Cl5 -0.04847 -0.00132 -0.03655
Cl6 -0.00001 0.00070 0.00019
Cl7 -0.04470 -0.00664 -0.04105
Cl8 -0.00141 -0.00020 -0.00079
Cl9 -0.00226 -0.00262 -0.00243
Cl10 0.00205 0.00125 0.00218
Cl11 0.00012 0.00020 -0.00175
Cl12 -0.00084 0.00027 0.00227
Cl13 0.00181 0.00024 0.00169
Cl14 0.00309 0.00089 0.00099
Cl15 0.00262 -0.00154 0.00040
Cl16 -0.00165 -0.00029 0.00099
Cl17 -0.00247 -0.00006 -0.00322
Cl18 -0.00081 0.00018 -0.00029
Cl19 0.00199 0.00001 -0.00433
Cl20 0.00008 -0.00043 0.00096
Cl21 -0.00074 -0.00048 0.00067
Cl22 0.00097 0.00077 0.00234
Cl23 0.00195 -0.00016 0.00325
Cl24 0.00048 0.00021 -0.00043
Cl25 -0.00380 -0.00053 -0.00053
Cl26 -0.00125 0.00100 0.00022
Cl27 -0.00218 0.00147 -0.00010
K1 -0.00059 0.00079 0.00460
K2 0.00012 -0.00089 0.00012
K3 -0.00146 -0.00015 -0.00273
K4 -0.00139 -0.00177 -0.00218
Cs1 -0.00040 -0.00053 -0.00109
Cs2 0.00045 -0.00028 -0.00185
Cs3 -0.00116 0.00148 0.00099
Au1 -0.00087 0.00061 -0.00040
Au2 0.00321 -0.00260 -0.00340
Hg1 0.00048 0.00033 -0.00208
Hg2 0.08403 0.00417 0.09290
Hg3 0.00183 -0.00426 -0.00119
Hg4 -0.00024 0.00439 0.00249
Hg5 0.00086 0.00034 -0.00225
Hg6 0.00293 0.00417 0.00466
Hg7 0.00078 -0.00164 -0.00250
Hg8 0.00325 0.00163 -0.00523
Hg9 0.00060 -0.00131 -0.00102

Hg3 moved by 0.01500 0.00001 0.00002
Cl1 -0.00057 -0.00057 -0.00040
Cl2 0.00219 -0.00253 -0.00044
Cl3 -0.00060 0.00039 0.00021
Cl4 0.00058 0.00041 0.00105
Cl5 -0.00110 0.00065 0.00076
Cl6 -0.00024 0.00074 -0.00072
Cl7 0.00079 -0.00040 -0.00138
Cl8 -0.00261 -0.00037 -0.00134
Cl9 -0.00125 -0.00058 -0.00119
Cl10 0.00212 0.00128 0.00125
Cl11 -0.00085 0.00028 -0.00113
Cl12 -0.00031 -0.00001 0.00025
Cl13 0.00131 -0.00006 0.00058
Cl14 0.00281 0.00089 0.00032
Cl15 0.00177 -0.00106 0.00056
Cl16 -0.00190 -0.00045 -0.00024
Cl17 0.00072 0.00177 -0.00116
Cl18 -0.00262 -0.00024 -0.00262
Cl19 0.00180 0.00192 -0.00206
Cl20 0.00006 -0.00090 0.00185
Cl21 0.00089 0.00168 0.00050
Cl22 0.11912 0.00421 0.07666
Cl23 0.00242 0.00097 0.00068
Cl24 -0.00058 -0.00046 -0.00002
Cl25 -0.00189 -0.00069 -0.00018
Cl26 -0.00178 0.00063 -0.00131
Cl27 0.11602 0.00901 0.06601
K1 0.00044 0.00402 0.00142
K2 0.00405 -0.00423 -0.00128
K3 0.00295 -0.00279 0.00042
K4 -0.00113 -0.00095 0.00032
Cs1 -0.00076 -0.00036 0.00098
Cs2 0.00026 0.00152 0.00181
Cs3 -0.00146 -0.00076 0.00198
Au1 -0.00022 0.00098 -0.00040
Au2 0.00044 -0.00021 -0.00087
Hg1 0.00103 0.00032 -0.00077
Hg2 0.00138 -0.00386 -0.00345
Hg3 -0.24376 -0.01003 -0.13990
Hg4 -0.00388 0.00089 -0.00044
Hg5 0.00111 0.00062 0.00002
Hg6 0.00338 0.00198 0.00069
Hg7 0.00052 -0.00078 0.00052
Hg8 -0.00261 -0.00232 0.00042
Hg9 0.00194 -0.00055 0.00205

Hg3 moved by -0.01500 -0.00001 -0.00002
Cl1 -0.00048 -0.00059 0.00042
Cl2 -0.00122 0.00057 0.00085
Cl3 -0.00005 0.00095 -0.00008
Cl4 0.00088 0.00053 0.00164
Cl5 0.00413 -0.00095 0.00051
Cl6 0.00081 0.00118 -0.00085
Cl7 -0.00242 -0.00078 -0.00196
Cl8 -0.00060 -0.00037 -0.00192
Cl9 -0.00160 -0.00121 -0.00304
Cl10 0.00167 0.00114 0.00082
Cl11 0.00237 0.00049 0.00079
Cl12 0.00006 0.00037 0.00061
Cl13 0.00148 -0.00007 0.00055
Cl14 0.00284 0.00103 0.00049
Cl15 0.00262 0.00069 0.00063
Cl16 -0.00163 -0.00014 0.00037
Cl17 -0.00336 0.00009 -0.00133
Cl18 0.00051 0.00004 -0.00030
Cl19 -0.00211 -0.00109 0.00189
Cl20 0.00067 -0.00007 -0.00152
Cl21 -0.00163 -0.00193 -0.00020
Cl22 -0.12336 -0.00573 -0.07937
Cl23 -0.00037 -0.00069 0.00017
Cl24 0.00074 0.00028 0.00071
Cl25 -0.00163 0.00024 -0.00126
Cl26 -0.00173 0.00068 -0.00096
Cl27 -0.11311 -0.00689 -0.05937
K1 -0.00027 -0.00273 -0.00211
K2 -0.00390 0.00256 -0.00006
K3 -0.00245 0.00213 -0.00026
K4 -0.00100 -0.00095 0.00022
Cs1 0.00003 -0.00031 0.00093
Cs2 0.00103 -0.00219 -0.00215
Cs3 0.00093 0.00062 -0.00164
Au1 -0.00176 -0.00056 -0.00058
Au2 -0.00037 -0.00089 -0.00047
Hg1 -0.00058 0.00079 0.00095
Hg2 -0.00068 0.00413 0.00318
Hg3 0.24193 0.01317 0.13937
Hg4 0.00352 -0.00349 -0.00104
Hg5 0.00066 0.00055 -0.00047
Hg6 -0.00196 0.00089 0.00373
Hg7 -0.00009 -0.00104 -0.00023
Hg8 0.00207 0.00071 0.00136
Hg9 -0.00058 -0.00116 0.00099

Hg3 moved by -0.00059 0.01499 -0.00002
Cl1 -0.00058 -0.00063 0.00007
Cl2 -0.00033 0.00361 0.00177
Cl3 -0.00036 0.00027 0.00001
Cl4 0.00075 0.00038 0.00125
Cl5 0.00279 0.00040 0.00033
Cl6 0.00025 0.00069 -0.00068
Cl7 -0.00076 -0.00018 -0.00290
Cl8 -0.00067 0.00022 -0.00144
Cl9 -0.00126 -0.00056 -0.00144
Cl10 0.00176 0.00105 0.00023
Cl11 0.00015 0.00028 -0.00037
Cl12 0.00002 0.00022 0.00009
Cl13 0.00137 -0.00004 0.00064
Cl14 0.00283 0.00098 0.00032
Cl15 0.00263 -0.00177 0.00104
Cl16 -0.00180 -0.00032 0.00005
Cl17 -0.00209 -0.00126 -0.00123
Cl18 -0.00141 -0.00003 -0.00179
Cl19 0.00009 0.00283 -0.00106
Cl20 0.00006 0.00000 0.00114
Cl21 0.00009 -0.00390 0.00019
Cl22 0.00152 0.00489 0.00232
Cl23 0.00035 -0.00160 0.00104
Cl24 0.00011 0.00002 0.00015
Cl25 -0.00185 -0.00193 0.00020
Cl26 -0.00179 0.00062 -0.00129
Cl27 0.00066 0.00787 0.00299
K1 0.00158 0.00112 0.00075
K2 -0.00174 -0.00072 -0.00168
K3 -0.00129 -0.00036 -0.00123
K4 -0.00109 -0.00089 0.00063
Cs1 -0.00044 -0.00028 0.00075
Cs2 0.00154 -0.00028 0.00063
Cs3 -0.00063 -0.00029 -0.00009
Au1 -0.00093 0.00056 -0.00054
Au2 0.00013 -0.00053 -0.00067
Hg1 -0.00135 0.00001 0.00206
Hg2 -0.00304 -0.00320 0.00494
Hg3 -0.00251 -0.02618 -0.00373
Hg4 0.00126 0.00960 -0.00270
Hg5 0.00091 0.00062 -0.00012
Hg6 0.00181 0.00164 0.00100
Hg7 0.00015 -0.00077 0.00047
Hg8 0.00216 0.00879 -0.00360
Hg9 0.00097 -0.00095 0.00147

Hg3 moved by 0.00059 -0.01499 0.00002
Cl1 -0.00047 -0.00054 -0.00005
Cl2 0.00114 -0.00493 -0.00125
Cl3 -0.00028 0.00106 0.00012
Cl4 0.00070 0.00056 0.00144
Cl5 0.00028 -0.00066 0.00097
Cl6 0.00033 0.00125 -0.00088
Cl7 -0.00089 -0.00098 -0.00047
Cl8 -0.00256 -0.00098 -0.00185
Cl9 -0.00158 -0.00122 -0.00279
Cl10 0.00203 0.00137 0.00184
Cl11 0.00137 0.00048 0.00003
Cl12 -0.00028 0.00014 0.00077
Cl13 0.00142 -0.00010 0.00048
Cl14 0.00282 0.00095 0.00050
Cl15 0.00180 0.00137 0.00015
Cl16 -0.00172 -0.00027 0.00008
Cl17 -0.00057 0.00308 -0.00130
Cl18 -0.00071 -0.00017 -0.00115
Cl19 -0.00038 -0.00193 0.00070
Cl20 0.00067 -0.00094 -0.00081
Cl21 -0.00077 0.00349 0.00005
Cl22 0.00035 -0.00607 0.00035
Cl23 0.00174 0.00189 -0.00014
Cl24 0.00005 -0.00019 0.00054
Cl25 -0.00173 0.00151 -0.00165
Cl26 -0.00171 0.00069 -0.00099
Cl27 -0.00418 -0.00642 -0.00118
K1 -0.00138 0.00012 -0.00143
K2 0.00190 -0.00087 0.00036
K3 0.00178 -0.00037 0.00138
K4 -0.00103 -0.00102 -0.00009
Cs1 -0.00030 -0.00040 0.00116
Cs2 -0.00027 -0.00035 -0.00096
Cs3 0.00010 0.00017 0.00041
Au1 -0.00106 -0.00016 -0.00045
Au2 -0.00006 -0.00058 -0.00067
Hg1 0.00185 0.00113 -0.00191
Hg2 0.00366 0.00336 -0.00516
Hg3 0.00110 0.02914 0.00282
Hg4 -0.00171 -0.01214 0.00131
Hg5 0.00085 0.00055 -0.00034
Hg6 -0.00038 0.00124 0.00340
Hg7 0.00028 -0.00105 -0.00018
Hg8 -0.00262 -0.01043 0.00527
Hg9 0.00040 -0.00076 0.00157

Hg3 moved by -0.00189 -0.00307 0.01456
Cl1 0.00020 -0.00049 -0.00203
Cl2 -0.00091 -0.00155 0.00361
Cl3 0.00003 0.00111 -0.00038
Cl4 0.00054 0.00041 0.00042
Cl5 0.00200 -0.00103 0.00173
Cl6 0.00104 0.00185 -0.00114
Cl7 -0.00098 -0.00179 -0.00259
Cl8 -0.00177 -0.00110 -0.00203
Cl9 -0.00177 -0.00152 -0.00458
Cl10 0.00174 0.00091 0.00016
Cl11 0.00201 0.00102 -0.00021
Cl12 0.00044 0.00007 -0.00117
Cl13 0.00121 -0.00023 -0.00082
Cl14 0.00255 0.00088 -0.00035
Cl15 0.00322 0.00027 0.00274
Cl16 -0.00195 -0.00039 -0.00069
Cl17 -0.00188 0.00225 -0.00044
Cl18 -0.00116 -0.00032 -0.00228
Cl19 -0.00187 -0.00164 0.00404
Cl20 0.00218 0.00143 -0.00158
Cl21 -0.00119 -0.00107 0.00312
Cl22 0.05232 0.00103 0.04245
Cl23 0.00078 0.00049 0.00050
Cl24 0.00040 -0.00014 -0.00024
Cl25 -0.00081 -0.00025 0.00103
Cl26 -0.00211 0.00049 -0.00224
Cl27 0.05200 0.00400 0.04007
K1 0.00053 0.00162 -0.00048
K2 0.00033 -0.00163 -0.00328
K3 0.00130 -0.00225 -0.00118
K4 -0.00095 -0.00071 0.00172
Cs1 -0.00005 -0.00065 0.00296
Cs2 0.00116 0.00107 0.00183
Cs3 0.00096 -0.00048 0.00268
Au1 -0.00246 -0.00215 -0.00078
Au2 -0.00022 -0.00087 -0.00075
Hg1 -0.00026 0.00182 0.00177
Hg2 -0.00232 0.00667 0.00075
Hg3 -0.10270 0.00032 -0.08960
Hg4 0.00020 -0.00707 -0.00623
Hg5 0.00098 0.00103 0.00149
Hg6 -0.00258 0.00113 0.00695
Hg7 0.00023 -0.00085 0.00236
Hg8 -0.00075 -0.00106 -0.00152
Hg9 0.00035 -0.00066 0.00418

Hg3 moved by 0.00189 0.00307 -0.01456
Cl1 -0.00125 -0.00068 0.00205
Cl2 0.00187 -0.00050 -0.00322
Cl3 -0.00067 0.00023 0.00051
Cl4 0.00092 0.00054 0.00227
Cl5 0.00105 0.00074 -0.00042
Cl6 -0.00047 0.00006 -0.00043
Cl7 -0.00067 0.00059 -0.00075
Cl8 -0.00144 0.00036 -0.00126
Cl9 -0.00107 -0.00027 0.00033
Cl10 0.00205 0.00151 0.00190
Cl11 -0.00047 -0.00025 -0.00012
Cl12 -0.00069 0.00029 0.00203
Cl13 0.00158 0.00010 0.00195
Cl14 0.00309 0.00104 0.00116
Cl15 0.00118 -0.00064 -0.00154
Cl16 -0.00158 -0.00020 0.00081
Cl17 -0.00077 -0.00039 -0.00204
Cl18 -0.00097 0.00012 -0.00066
Cl19 0.00124 0.00233 -0.00401
Cl20 -0.00146 -0.00242 0.00189
Cl21 0.00046 0.00083 -0.00279
Cl22 -0.05253 -0.00245 -0.04033
Cl23 0.00129 -0.00022 0.00034
Cl24 -0.00024 -0.00004 0.00093
Cl25 -0.00271 -0.00019 -0.00248
Cl26 -0.00139 0.00083 -0.00004
Cl27 -0.05385 -0.00217 -0.03825
K1 -0.00036 -0.00037 -0.00024
K2 -0.00021 0.00000 0.00192
K3 -0.00078 0.00156 0.00136
K4 -0.00118 -0.00120 -0.00117
Cs1 -0.00070 -0.00002 -0.00105
Cs2 0.00013 -0.00173 -0.00215
Cs3 -0.00147 0.00035 -0.00234
Au1 0.00050 0.00260 -0.00020
Au2 0.00029 -0.00023 -0.00059
Hg1 0.00073 -0.00073 -0.00157
Hg2 0.00297 -0.00633 -0.00106
Hg3 0.10197 0.00322 0.08889
Hg4 -0.00055 0.00441 0.00468
Hg5 0.00079 0.00015 -0.00194
Hg6 0.00396 0.00174 -0.00249
Hg7 0.00020 -0.00097 -0.00206
Hg8 0.00021 -0.00053 0.00333
Hg9 0.00103 -0.00105 -0.00114

Hg4 moved by 0.01500 0.00001 0.00002
Cl1 -0.00069 -0.00075 -0.00019
Cl2 0.00222 -0.00225 -0.00012
Cl3 -0.00047 0.00033 0.00177
Cl4 -0.00078 0.00039 0.00019
Cl5 0.00120 -0.00053 0.00108
Cl6 -0.00032 0.00065 -0.00111
Cl7 0.00051 0.00027 -0.00135
Cl8 -0.00334 -0.00052 -0.00255
Cl9 -0.00125 -0.00080 -0.00178
Cl10 0.00209 0.00136 0.00170
Cl11 -0.00068 0.00024 -0.00008
Cl12 -0.00017 0.00018 0.00002
Cl13 0.00138 -0.00009 0.00036
Cl14 0.00274 0.00083 0.00014
Cl15 0.11269 0.00940 0.06339
Cl16 -0.00182 -0.00035 -0.00003
Cl17 0.11369 -0.00062 0.06812
Cl18 -0.00122 -0.00016 -0.00176
Cl19 0.00068 0.00201 -0.00042
Cl20 0.00010 -0.00070 0.00029
Cl21 0.00122 0.00168 -0.00082
Cl22 0.00250 0.00017 0.00141
Cl23 0.00297 0.00034 0.00083
Cl24 -0.00045 -0.00022 0.00037
Cl25 -0.00450 0.00060 -0.00056
Cl26 -0.00187 0.00068 -0.00103
Cl27 -0.00154 -0.00013 0.00113
K1 0.00253 -0.00180 0.00005
K2 0.00755 -0.00104 -0.00207
K3 0.00053 0.00300 0.00159
K4 -0.00145 -0.00097 0.00025
Cs1 -0.00043 -0.00036 0.00099
Cs2 -0.00053 -0.00090 0.00151
Cs3 -0.00067 0.00187 0.00213
Au1 -0.00063 0.00055 -0.00069
Au2 0.00066 0.00001 -0.00065
Hg1 0.00247 0.00110 -0.00106
Hg2 -0.00138 -0.00181 -0.00073
Hg3 -0.00444 0.00304 -0.00022
Hg4 -0.23521 -0.00989 -0.13112
Hg5 0.00111 0.00062 0.00002
Hg6 0.00194 0.00124 0.00091
Hg7 0.00152 -0.00063 0.00060
Hg8 0.00059 -0.00529 -0.00242
Hg9 0.00096 -0.00073 0.00191

Hg4 moved by -0.01500 -0.00001 -0.00002
Cl1 -0.00036 -0.00041 0.00022
Cl2 -0.00131 0.00023 0.00050
Cl3 -0.00018 0.00100 -0.00165
Cl4 0.00224 0.00056 0.00251
Cl5 0.00180 0.00024 0.00020
Cl6 0.00090 0.00128 -0.00046
Cl7 -0.00215 -0.00144 -0.00199
Cl8 0.00014 -0.00022 -0.00070
Cl9 -0.00159 -0.00098 -0.00245
Cl10 0.00170 0.00106 0.00037
Cl11 0.00221 0.00053 -0.00027
Cl12 -0.00008 0.00018 0.00085
Cl13 0.00142 -0.00003 0.00077
Cl14 0.00291 0.00109 0.00067
Cl15 -0.11433 -0.01056 -0.06694
Cl16 -0.00171 -0.00023 0.00015
Cl17 -0.11040 0.00236 -0.06592
Cl18 -0.00088 -0.00004 -0.00116
Cl19 -0.00093 -0.00113 0.00006
Cl20 0.00064 -0.00027 0.00003
Cl21 -0.00189 -0.00185 0.00092
Cl22 -0.00086 -0.00141 0.00113
Cl23 -0.00091 -0.00006 0.00002
Cl24 0.00060 0.00004 0.00032
Cl25 0.00096 -0.00103 -0.00088
Cl26 -0.00163 0.00063 -0.00125
Cl27 -0.00178 0.00164 0.00079
K1 -0.00235 0.00310 -0.00074
K2 -0.00739 -0.00064 0.00072
K3 -0.00003 -0.00364 -0.00143
K4 -0.00068 -0.00094 0.00029
Cs1 -0.00030 -0.00032 0.00091
Cs2 0.00182 0.00022 -0.00186
Cs3 0.00013 -0.00202 -0.00180
Au1 -0.00136 -0.00014 -0.00030
Au2 -0.00058 -0.00111 -0.00069
Hg1 -0.00201 0.00001 0.00123
Hg2 0.00209 0.00204 0.00044
Hg3 0.00296 0.00036 -0.00058
Hg4 0.23485 0.00820 0.12995
Hg5 0.00065 0.00056 -0.00047
Hg6 -0.00050 0.00165 0.00350
Hg7 -0.00109 -0.00119 -0.00032
Hg8 -0.00112 0.00363 0.00418
Hg9 0.00039 -0.00098 0.00112

Hg4 moved by -0.00059 0.01499 -0.00002
Cl1 -0.00036 -0.00049 -0.00044
Cl2 0.00048 0.00078 0.00067
Cl3 -0.00065 0.00101 0.00101
Cl4 0.00063 0.00055 0.00117
Cl5 0.00211 -0.00209 0.00185
Cl6 0.00029 0.00103 -0.00102
Cl7 -0.00176 -0.00253 -0.00158
Cl8 -0.00228 -0.00035 -0.00206
Cl9 -0.00157 -0.00124 -0.00364
Cl10 0.00200 0.00135 0.00131
Cl11 0.00229 0.00151 0.00044
Cl12 -0.00016 0.00014 0.00039
Cl13 0.00137 -0.00008 0.00037
Cl14 0.00272 0.00093 0.00035
Cl15 0.00364 0.00473 0.00148
Cl16 -0.00177 -0.00030 -0.00006
Cl17 -0.00217 0.00552 -0.00244
Cl18 -0.00096 -0.00016 -0.00160
Cl19 -0.00072 0.00011 0.00128
Cl20 0.00027 -0.00082 0.00012
Cl21 -0.00088 0.00246 0.00014
Cl22 0.00033 -0.00272 0.00162
Cl23 0.00115 0.00051 -0.00083
Cl24 0.00006 -0.00041 0.00038
Cl25 -0.00059 0.00020 -0.00104
Cl26 -0.00181 0.00069 -0.00109
Cl27 -0.00168 -0.00076 0.00147
K1 -0.00128 0.00114 -0.00155
K2 0.00045 -0.00165 -0.00082
K3 0.00170 0.00070 0.00116
K4 -0.00112 -0.00083 0.00022
Cs1 -0.00039 -0.00028 0.00147
Cs2 0.00035 -0.00070 -0.00021
Cs3 0.00105 -0.00043 0.00102
Au1 -0.00089 0.00026 -0.00054
Au2 0.00012 -0.00009 -0.00069
Hg1 0.00097 0.00073 -0.00046
Hg2 0.00156 0.01054 -0.00354
Hg3 0.00165 0.01258 -0.00377
Hg4 0.00017 -0.02714 -0.00414
Hg5 0.00094 0.00069 0.00000
Hg6 -0.00229 0.00027 0.00538
Hg7 0.00035 -0.00110 0.00020
Hg8 -0.00389 -0.00346 0.00602
Hg9 0.00058 -0.00079 0.00198

Hg4 moved by 0.00059 -0.01499 0.00002
Cl1 -0.00069 -0.00068 0.00047
Cl2 0.00054 -0.00329 -0.00033
Cl3 0.00000 0.00030 -0.00088
Cl4 0.00085 0.00039 0.00154
Cl5 0.00094 0.00178 -0.00057
Cl6 0.00028 0.00090 -0.00055
Cl7 0.00010 0.00133 -0.00181
Cl8 -0.00092 -0.00038 -0.00121
Cl9 -0.00127 -0.00054 -0.00062
Cl10 0.00179 0.00107 0.00075
Cl11 -0.00073 -0.00070 -0.00075
Cl12 -0.00010 0.00023 0.00048
Cl13 0.00143 -0.00004 0.00076
Cl14 0.00293 0.00099 0.00046
Cl15 0.00098 -0.00515 -0.00018
Cl16 -0.00176 -0.00029 0.00018
Cl17 -0.00055 -0.00374 -0.00014
Cl18 -0.00113 -0.00003 -0.00131
Cl19 0.00032 0.00122 -0.00142
Cl20 0.00047 -0.00014 0.00020
Cl21 0.00013 -0.00271 0.00018
Cl22 0.00134 0.00153 0.00096
Cl23 0.00092 -0.00025 0.00170
Cl24 0.00009 0.00022 0.00030
Cl25 -0.00300 -0.00067 -0.00042
Cl26 -0.00169 0.00062 -0.00119
Cl27 -0.00170 0.00231 0.00044
K1 0.00146 0.00022 0.00087
K2 -0.00031 -0.00009 -0.00053
K3 -0.00123 -0.00129 -0.00101
K4 -0.00100 -0.00107 0.00032
Cs1 -0.00035 -0.00040 0.00044
Cs2 0.00093 0.00001 -0.00011
Cs3 -0.00157 0.00024 -0.00070
Au1 -0.00109 0.00016 -0.00045
Au2 -0.00004 -0.00100 -0.00065
Hg1 -0.00051 0.00038 0.00065
Hg2 -0.00092 -0.01028 0.00335
Hg3 -0.00302 -0.00922 0.00286
Hg4 -0.00068 0.02471 0.00248
Hg5 0.00082 0.00049 -0.00044
Hg6 0.00365 0.00257 -0.00094
Hg7 0.00007 -0.00072 0.00008
Hg8 0.00345 0.00192 -0.00433
Hg9 0.00076 -0.00092 0.00105

Hg4 moved by -0.00189 -0.00307 0.01456
Cl1 -0.00004 -0.00071 -0.00148
Cl2 -0.00090 -0.00158 0.00372
Cl3 0.00161 0.00256 -0.00204
Cl4 0.00062 0.00030 0.00064
Cl5 0.00256 -0.00044 0.00228
Cl6 0.00056 0.00089 -0.00135
Cl7 -0.00116 -0.00036 -0.00165
Cl8 -0.00049 0.00004 -0.00186
Cl9 -0.00157 -0.00122 -0.00294
Cl10 0.00159 0.00089 -0.00091
Cl11 0.00070 -0.00031 -0.00043
Cl12 0.00070 0.00032 -0.00155
Cl13 0.00108 -0.00021 -0.00048
Cl14 0.00270 0.00085 -0.00027
Cl15 0.05247 0.00349 0.03961
Cl16 -0.00201 -0.00038 -0.00069
Cl17 0.04513 -0.00119 0.03522
Cl18 -0.00121 -0.00017 -0.00233
Cl19 -0.00192 0.00028 0.00325
Cl20 0.00066 -0.00012 -0.00020
Cl21 0.00008 -0.00241 0.00257
Cl22 0.00085 0.00066 0.00222
Cl23 0.00089 -0.00117 -0.00051
Cl24 0.00084 0.00068 -0.00001
Cl25 -0.00161 -0.00108 0.00043
Cl26 -0.00188 0.00044 -0.00263
Cl27 -0.00122 0.00110 0.00283
K1 0.00089 -0.00082 -0.00141
K2 0.00055 -0.00114 -0.00450
K3 0.00063 0.00091 -0.00013
K4 -0.00066 -0.00125 0.00209
Cs1 -0.00029 -0.00007 0.00244
Cs2 0.00165 -0.00079 0.00228
Cs3 0.00040 0.00107 0.00196
Au1 -0.00119 -0.00009 -0.00064
Au2 -0.00143 -0.00268 -0.00100
Hg1 -0.00217 0.00040 0.00421
Hg2 -0.00034 0.00068 -0.00215
Hg3 -0.00042 -0.00263 -0.00554
Hg4 -0.09539 -0.00306 -0.08174
Hg5 0.00091 0.00102 0.00143
Hg6 -0.00018 0.00294 0.00386
Hg7 -0.00025 -0.00069 0.00259
Hg8 -0.00249 0.00590 0.00121
Hg9 0.00073 -0.00084 0.00364

Hg4 moved by 0.00189 0.00307 -0.01456
Cl1 -0.00101 -0.00046 0.00152
Cl2 0.00182 -0.00033 -0.00332
Cl3 -0.00223 -0.00121 0.00217
Cl4 0.00086 0.00064 0.00208
Cl5 0.00045 0.00015 -0.00099
Cl6 0.00001 0.00104 -0.00023
Cl7 -0.00048 -0.00081 -0.00168
Cl8 -0.00274 -0.00079 -0.00141
Cl9 -0.00127 -0.00057 -0.00128
Cl10 0.00220 0.00154 0.00298
Cl11 0.00085 0.00109 0.00012
Cl12 -0.00096 0.00003 0.00243
Cl13 0.00171 0.00008 0.00161
Cl14 0.00295 0.00108 0.00109
Cl15 -0.04954 -0.00421 -0.03838
Cl16 -0.00152 -0.00021 0.00082
Cl17 -0.04620 0.00311 -0.03749
Cl18 -0.00089 -0.00003 -0.00059
Cl19 0.00162 0.00062 -0.00366
Cl20 0.00007 -0.00086 0.00052
Cl21 -0.00057 0.00231 -0.00252
Cl22 0.00080 -0.00189 0.00031
Cl23 0.00118 0.00147 0.00136
Cl24 -0.00068 -0.00085 0.00070
Cl25 -0.00196 0.00064 -0.00190
Cl26 -0.00162 0.00087 0.00035
Cl27 -0.00211 0.00042 -0.00092
K1 -0.00074 0.00215 0.00071
K2 -0.00037 -0.00056 0.00319
K3 -0.00013 -0.00153 0.00033
K4 -0.00146 -0.00066 -0.00155
Cs1 -0.00044 -0.00060 -0.00054
Cs2 -0.00037 0.00011 -0.00263
Cs3 -0.00093 -0.00123 -0.00165
Au1 -0.00079 0.00051 -0.00035
Au2 0.00149 0.00155 -0.00035
Hg1 0.00267 0.00072 -0.00407
Hg2 0.00105 -0.00048 0.00183
Hg3 -0.00106 0.00607 0.00480
Hg4 0.09467 0.00058 0.08031
Hg5 0.00084 0.00016 -0.00188
Hg6 0.00159 -0.00005 0.00052
Hg7 0.00065 -0.00113 -0.00231
Hg8 0.00200 -0.00763 0.00059
Hg9 0.00062 -0.00087 -0.00061

Hg5 moved by 0.01500 0.00001 0.00002
Cl1 0.00106 0.00001 -0.00047
Cl2 0.00053 -0.00093 -0.00025
Cl3 -0.00094 0.00025 0.00021
Cl4 0.00226 0.00125 0.00128
Cl5 0.00139 -0.00005 0.00116
Cl6 0.00059 0.00098 -0.00031
Cl7 -0.00229 -0.00066 -0.00282
Cl8 -0.00140 -0.00028 -0.00148
Cl9 -0.00272 -0.00111 -0.00237
Cl10 0.00042 0.00137 0.00119
Cl11 0.00092 0.00034 -0.00010
Cl12 0.00142 0.00094 0.00019
Cl13 0.00134 -0.00109 0.00096
Cl14 0.15851 0.03031 0.03173
Cl15 0.00222 -0.00019 0.00052
Cl16 0.16656 0.03800 0.03553
Cl17 -0.00143 0.00073 -0.00148
Cl18 0.00003 0.00050 -0.00153
Cl19 -0.00029 0.00032 -0.00036
Cl20 -0.00015 -0.00076 0.00016
Cl21 -0.00056 -0.00023 0.00006
Cl22 0.00068 -0.00082 0.00099
Cl23 -0.00016 0.00019 -0.00039
Cl24 0.00058 -0.00013 0.00002
Cl25 -0.00178 -0.00015 -0.00028
Cl26 -0.00197 -0.00066 -0.00079
Cl27 -0.00163 0.00078 0.00088
K1 -0.00049 0.00078 -0.00057
K2 0.00003 -0.00088 -0.00076
K3 -0.00017 -0.00021 -0.00009
K4 0.00276 -0.00381 0.00096
Cs1 0.00419 -0.00246 0.00123
Cs2 0.00018 0.00150 0.00247
Cs3 -0.00107 0.00187 0.00279
Au1 -0.00039 0.00117 -0.00082
Au2 0.00089 0.00061 -0.00123
Hg1 0.00106 -0.00001 -0.00083
Hg2 0.00193 0.00009 0.00006
Hg3 -0.00051 0.00173 -0.00027
Hg4 0.00004 -0.00121 -0.00065
Hg5 -0.32883 -0.06713 -0.06814
Hg6 0.00158 0.00144 0.00167
Hg7 -0.00294 -0.00059 -0.00050
Hg8 0.00094 -0.00086 0.00105
Hg9 -0.00234 -0.00096 0.00137

Hg5 moved by -0.01500 -0.00001 -0.00002
Cl1 -0.00213 -0.00122 0.00048
Cl2 0.00041 -0.00105 0.00066
Cl3 0.00029 0.00108 -0.00008
Cl4 -0.00081 -0.00031 0.00141
Cl5 0.00162 -0.00023 0.00012
Cl6 -0.00001 0.00095 -0.00122
Cl7 0.00067 -0.00052 -0.00051
Cl8 -0.00179 -0.00046 -0.00178
Cl9 -0.00012 -0.00067 -0.00186
Cl10 0.00338 0.00105 0.00087
Cl11 0.00060 0.00042 -0.00025
Cl12 -0.00165 -0.00056 0.00068
Cl13 0.00145 0.00097 0.00016
Cl14 -0.16324 -0.03083 -0.03359
Cl15 0.00217 -0.00019 0.00066
Cl16 -0.15982 -0.03571 -0.03265
Cl17 -0.00120 0.00112 -0.00101
Cl18 -0.00213 -0.00069 -0.00139
Cl19 0.00000 0.00058 0.00000
Cl20 0.00089 -0.00020 0.00016
Cl21 -0.00017 -0.00002 0.00026
Cl22 0.00097 -0.00040 0.00155
Cl23 0.00221 0.00009 0.00123
Cl24 -0.00043 -0.00005 0.00061
Cl25 -0.00175 -0.00030 -0.00116
Cl26 -0.00153 0.00197 -0.00148
Cl27 -0.00169 0.00075 0.00104
K1 0.00066 0.00051 -0.00013
K2 0.00011 -0.00079 -0.00059
K3 0.00067 -0.00044 0.00026
K4 -0.00491 0.00190 -0.00043
Cs1 -0.00491 0.00179 0.00067
Cs2 0.00112 -0.00218 -0.00282
Cs3 0.00053 -0.00201 -0.00245
Au1 -0.00160 -0.00076 -0.00017
Au2 -0.00081 -0.00171 -0.00012
Hg1 -0.00061 0.00112 0.00101
Hg2 -0.00123 0.00013 -0.00035
Hg3 -0.00095 0.00165 -0.00054
Hg4 -0.00042 -0.00135 -0.00082
Hg5 0.33071 0.06788 0.06765
Hg6 -0.00014 0.00144 0.00274
Hg7 0.00336 -0.00123 0.00079
Hg8 -0.00146 -0.00075 0.00073
Hg9 0.00370 -0.00076 0.00166

Hg5 moved by -0.00059 0.01499 -0.00002
Cl1 -0.00104 -0.00453 0.00082
Cl2 0.00055 -0.00095 -0.00007
Cl3 -0.00029 0.00049 0.00019
Cl4 -0.00006 -0.00143 0.00198
Cl5 0.00146 -0.00012 0.00061
Cl6 0.00014 0.00213 -0.00003
Cl7 -0.00102 -0.00046 -0.00198
Cl8 -0.00172 -0.00058 -0.00271
Cl9 -0.00079 -0.00038 -0.00204
Cl10 0.00273 0.00182 0.00123
Cl11 0.00060 0.00004 -0.00101
Cl12 -0.00116 -0.00066 0.00178
Cl13 0.00158 -0.00155 0.00147
Cl14 0.02780 0.01231 0.00457
Cl15 0.00216 -0.00019 0.00039
Cl16 0.02784 0.01107 0.00559
Cl17 -0.00138 0.00081 -0.00147
Cl18 -0.00160 -0.00180 -0.00091
Cl19 0.00003 0.00049 -0.00073
Cl20 0.00040 -0.00070 0.00024
Cl21 -0.00019 -0.00005 -0.00037
Cl22 0.00074 -0.00072 0.00104
Cl23 0.00084 0.00029 0.00024
Cl24 0.00012 0.00110 0.00092
Cl25 -0.00180 -0.00019 -0.00075
Cl26 -0.00132 -0.00036 -0.00032
Cl27 -0.00167 0.00076 0.00076
K1 0.00005 0.00061 -0.00039
K2 0.00008 -0.00090 -0.00021
K3 0.00022 -0.00034 0.00009
K4 -0.00247 -0.00142 -0.00059
Cs1 -0.00151 -0.00056 0.00006
Cs2 0.00174 0.00012 0.00124
Cs3 0.00089 0.00047 0.00177
Au1 -0.00102 0.00035 -0.00081
Au2 0.00002 -0.00039 -0.00110
Hg1 -0.00184 0.00009 0.00294
Hg2 0.00061 -0.00005 0.00011
Hg3 -0.00070 0.00173 0.00006
Hg4 -0.00017 -0.00119 -0.00027
Hg5 -0.05347 -0.03354 -0.01151
Hg6 -0.00071 0.00125 0.00437
Hg7 0.00259 0.00921 -0.00369
Hg8 -0.00005 -0.00100 0.00112
Hg9 0.00281 0.00889 -0.00262

Hg5 moved by 0.00059 -0.01499 0.00002
Cl1 0.00008 0.00315 -0.00087
Cl2 0.00039 -0.00103 0.00047
Cl3 -0.00036 0.00085 -0.00005
Cl4 0.00154 0.00239 0.00076
Cl5 0.00155 -0.00017 0.00067
Cl6 0.00045 -0.00021 -0.00156
Cl7 -0.00062 -0.00072 -0.00137
Cl8 -0.00148 -0.00015 -0.00057
Cl9 -0.00209 -0.00144 -0.00222
Cl10 0.00111 0.00064 0.00087
Cl11 0.00091 0.00072 0.00067
Cl12 0.00080 0.00136 -0.00079
Cl13 0.00127 0.00141 -0.00033
Cl14 -0.02213 -0.00999 -0.00374
Cl15 0.00224 -0.00019 0.00079
Cl16 -0.03122 -0.01203 -0.00543
Cl17 -0.00125 0.00103 -0.00101
Cl18 -0.00052 0.00158 -0.00205
Cl19 -0.00032 0.00040 0.00036
Cl20 0.00034 -0.00027 0.00008
Cl21 -0.00054 -0.00019 0.00069
Cl22 0.00090 -0.00050 0.00150
Cl23 0.00123 -0.00001 0.00062
Cl24 0.00002 -0.00127 -0.00021
Cl25 -0.00173 -0.00025 -0.00069
Cl26 -0.00224 0.00169 -0.00196
Cl27 -0.00165 0.00076 0.00116
K1 0.00013 0.00067 -0.00031
K2 0.00006 -0.00078 -0.00115
K3 0.00029 -0.00030 0.00008
K4 0.00031 -0.00056 0.00113
Cs1 0.00079 -0.00004 0.00184
Cs2 -0.00042 -0.00083 -0.00159
Cs3 -0.00146 -0.00057 -0.00143
Au1 -0.00097 0.00008 -0.00018
Au2 0.00005 -0.00074 -0.00024
Hg1 0.00221 0.00098 -0.00274
Hg2 0.00010 0.00028 -0.00039
Hg3 -0.00075 0.00165 -0.00086
Hg4 -0.00021 -0.00138 -0.00120
Hg5 0.05509 0.03457 0.01096
Hg6 0.00221 0.00166 0.00002
Hg7 -0.00206 -0.01108 0.00389
Hg8 -0.00048 -0.00061 0.00065
Hg9 -0.00155 -0.01057 0.00575

Hg5 moved by -0.00189 -0.00307 0.01456
Cl1 -0.00135 -0.00112 0.00289
Cl2 0.00115 -0.00060 -0.00129
Cl3 0.00069 0.00208 0.00008
Cl4 0.00044 0.00155 0.00195
Cl5 0.00173 -0.00016 -0.00111
Cl6 0.00255 0.00220 -0.00090
Cl7 -0.00087 -0.00074 -0.00195
Cl8 -0.00165 -0.00072 -0.00207
Cl9 -0.00062 -0.00089 -0.00121
Cl10 0.00279 0.00125 0.00200
Cl11 0.00070 0.00018 -0.00054
Cl12 -0.00107 -0.00022 0.00310
Cl13 0.00206 -0.00017 0.00194
Cl14 0.00756 -0.00050 0.00883
Cl15 0.00178 -0.00030 -0.00016
Cl16 0.00139 -0.00134 0.00809
Cl17 -0.00152 0.00089 -0.00194
Cl18 -0.00144 0.00074 -0.00098
Cl19 0.00027 0.00013 -0.00115
Cl20 0.00136 0.00083 0.00004
Cl21 0.00004 -0.00039 -0.00083
Cl22 0.00058 -0.00065 0.00058
Cl23 0.00099 0.00008 0.00005
Cl24 0.00207 0.00170 0.00158
Cl25 -0.00170 -0.00032 -0.00240
Cl26 -0.00099 0.00035 0.00024
Cl27 -0.00203 0.00064 0.00018
K1 0.00087 0.00000 0.00150
K2 0.00011 -0.00061 0.00044
K3 0.00091 -0.00087 0.00178
K4 -0.00062 -0.00096 -0.00117
Cs1 0.00001 -0.00051 -0.00047
Cs2 0.00166 0.00036 0.00022
Cs3 0.00087 0.00088 0.00064
Au1 -0.00298 -0.00312 -0.00046
Au2 -0.00249 -0.00398 -0.00083
Hg1 -0.00119 0.00226 0.00026
Hg2 -0.00079 0.00050 0.00176
Hg3 -0.00053 0.00179 0.00125
Hg4 0.00002 -0.00108 0.00089
Hg5 -0.00959 0.00306 -0.02134
Hg6 -0.00030 0.00251 0.00229
Hg7 -0.00009 -0.00238 -0.00318
Hg8 -0.00132 -0.00050 0.00292
Hg9 0.00055 -0.00187 -0.00151

Hg5 moved by 0.00189 0.00307 -0.01456
Cl1 0.00028 -0.00001 -0.00285
Cl2 -0.00022 -0.00138 0.00169
Cl3 -0.00136 -0.00077 0.00005
Cl4 0.00103 -0.00063 0.00071
Cl5 0.00126 -0.00013 0.00241
Cl6 -0.00196 -0.00026 -0.00055
Cl7 -0.00077 -0.00043 -0.00140
Cl8 -0.00154 -0.00002 -0.00118
Cl9 -0.00225 -0.00091 -0.00306
Cl10 0.00103 0.00119 0.00011
Cl11 0.00082 0.00059 0.00019
Cl12 0.00083 0.00053 -0.00226
Cl13 0.00073 0.00004 -0.00081
Cl14 -0.00152 0.00250 -0.00784
Cl15 0.00260 -0.00009 0.00134
Cl16 -0.00533 0.00066 -0.00811
Cl17 -0.00112 0.00095 -0.00054
Cl18 -0.00067 -0.00092 -0.00191
Cl19 -0.00056 0.00078 0.00077
Cl20 -0.00060 -0.00177 0.00028
Cl21 -0.00077 0.00014 0.00115
Cl22 0.00107 -0.00057 0.00196
Cl23 0.00107 0.00019 0.00081
Cl24 -0.00189 -0.00190 -0.00110
Cl25 -0.00181 -0.00012 0.00095
Cl26 -0.00252 0.00097 -0.00254
Cl27 -0.00129 0.00089 0.00175
K1 -0.00072 0.00130 -0.00221
K2 0.00003 -0.00105 -0.00179
K3 -0.00039 0.00021 -0.00161
K4 -0.00150 -0.00100 0.00174
Cs1 -0.00075 -0.00011 0.00234
Cs2 -0.00035 -0.00105 -0.00061
Cs3 -0.00142 -0.00101 -0.00026
Au1 0.00095 0.00347 -0.00052
Au2 0.00263 0.00295 -0.00052
Hg1 0.00160 -0.00114 -0.00013
Hg2 0.00152 -0.00028 -0.00204
Hg3 -0.00094 0.00158 -0.00206
Hg4 -0.00039 -0.00148 -0.00236
Hg5 0.01133 -0.00188 0.02096
Hg6 0.00176 0.00036 0.00216
Hg7 0.00053 0.00058 0.00354
Hg8 0.00076 -0.00110 -0.00115
Hg9 0.00080 0.00015 0.00448

Hg6 moved by 0.01500 0.00001 0.00002
Cl1 -0.00143 -0.00122 0.00264
Cl2 0.00003 -0.00156 0.00079
Cl3 0.00307 0.00255 -0.00026
Cl4 -0.00013 -0.00042 0.00194
Cl5 0.00296 -0.00033 0.00083
Cl6 0.00022 0.00095 -0.00079
Cl7 -0.00213 -0.00139 -0.00159
Cl8 -0.00161 -0.00032 -0.00181
Cl9 0.08253 0.05876 0.07091
Cl10 0.00172 0.00110 0.00096
Cl11 0.08749 0.05291 0.06155
Cl12 -0.00046 -0.00015 0.00096
Cl13 -0.00039 -0.00038 0.00005
Cl14 0.00136 0.00116 0.00040
Cl15 0.00346 0.00017 0.00100
Cl16 -0.00051 -0.00010 0.00028
Cl17 -0.00388 0.00149 -0.00198
Cl18 -0.00044 -0.00005 -0.00016
Cl19 0.00065 -0.00006 -0.00034
Cl20 0.00010 -0.00052 0.00022
Cl21 -0.00080 0.00005 0.00018
Cl22 0.00144 -0.00084 0.00257
Cl23 0.00107 0.00003 0.00044
Cl24 0.00237 0.00221 0.00055
Cl25 -0.00214 -0.00046 -0.00103
Cl26 -0.00058 0.00061 -0.00115
Cl27 -0.00384 0.00070 0.00043
K1 0.00111 0.00179 0.00014
K2 0.00086 -0.00114 0.00249
K3 0.00005 -0.00022 -0.00013
K4 -0.00024 -0.00025 0.00092
Cs1 -0.00113 -0.00088 0.00268
Cs2 0.00051 -0.00034 -0.00039
Cs3 0.00712 -0.00134 0.00014
Au1 -0.00085 0.00028 -0.00052
Au2 -0.00355 -0.00217 -0.00018
Hg1 0.00070 0.00065 -0.00003
Hg2 -0.00141 0.00447 -0.00175
Hg3 0.00195 0.00289 -0.00318
Hg4 0.00104 -0.00422 -0.00210
Hg5 0.00173 -0.00083 -0.00147
Hg6 -0.17998 -0.11557 -0.13208
Hg7 -0.00146 0.00250 -0.00185
Hg8 0.00039 -0.00070 0.00069
Hg9 0.00301 0.00015 -0.00094

Hg6 moved by -0.01500 -0.00001 -0.00002
Cl1 0.00035 0.00008 -0.00257
Cl2 0.00090 -0.00043 -0.00039
Cl3 -0.00371 -0.00122 0.00039
Cl4 0.00159 0.00136 0.00076
Cl5 0.00005 0.00004 0.00046
Cl6 0.00035 0.00098 -0.00077
Cl7 0.00049 0.00021 -0.00176
Cl8 -0.00158 -0.00041 -0.00145
Cl9 -0.08311 -0.05757 -0.07151
Cl10 0.00207 0.00132 0.00110
Cl11 -0.08929 -0.05534 -0.06571
Cl12 0.00020 0.00052 -0.00009
Cl13 0.00320 0.00026 0.00107
Cl14 0.00433 0.00076 0.00042
Cl15 0.00094 -0.00055 0.00018
Cl16 -0.00302 -0.00049 -0.00016
Cl17 0.00120 0.00036 -0.00052
Cl18 -0.00167 -0.00015 -0.00277
Cl19 -0.00083 0.00096 -0.00025
Cl20 0.00064 -0.00045 0.00010
Cl21 0.00007 -0.00029 0.00013
Cl22 0.00021 -0.00039 -0.00003
Cl23 0.00099 0.00024 0.00041
Cl24 -0.00223 -0.00240 0.00014
Cl25 -0.00139 0.00001 -0.00041
Cl26 -0.00293 0.00069 -0.00113
Cl27 0.00051 0.00082 0.00150
K1 -0.00094 -0.00048 -0.00084
K2 -0.00072 -0.00054 -0.00381
K3 0.00045 -0.00043 0.00030
K4 -0.00189 -0.00167 -0.00038
Cs1 0.00041 0.00022 -0.00080
Cs2 0.00079 -0.00034 0.00004
Cs3 -0.00766 0.00120 0.00019
Au1 -0.00114 0.00013 -0.00046
Au2 0.00362 0.00108 -0.00117
Hg1 -0.00025 0.00045 0.00021
Hg2 0.00210 -0.00422 0.00147
Hg3 -0.00339 0.00050 0.00235
Hg4 -0.00140 0.00162 0.00063
Hg5 0.00001 0.00202 0.00103
Hg6 0.18240 0.11865 0.13686
Hg7 0.00191 -0.00434 0.00213
Hg8 -0.00092 -0.00091 0.00109
Hg9 -0.00168 -0.00187 0.00400

Hg6 moved by -0.00059 0.01499 -0.00002
Cl1 -0.00085 0.00104 0.00038
Cl2 0.00019 -0.00152 0.00048
Cl3 -0.00320 -0.00221 0.00045
Cl4 0.00075 -0.00030 0.00166
Cl5 0.00102 -0.00090 0.00090
Cl6 0.00037 0.00093 -0.00106
Cl7 -0.00040 -0.00165 -0.00147
Cl8 -0.00162 -0.00031 -0.00193
Cl9 0.05189 0.04693 0.04716
Cl10 0.00181 0.00104 0.00089
Cl11 0.05485 0.04443 0.04166
Cl12 -0.00048 -0.00018 0.00081
Cl13 0.00115 0.00015 0.00044
Cl14 0.00196 0.00096 0.00023
Cl15 0.00256 -0.00019 0.00023
Cl16 -0.00168 -0.00057 -0.00040
Cl17 -0.00239 0.00110 -0.00193
Cl18 -0.00097 -0.00005 -0.00153
Cl19 -0.00005 0.00244 -0.00065
Cl20 0.00032 -0.00037 -0.00001
Cl21 -0.00029 -0.00013 -0.00033
Cl22 0.00076 -0.00061 0.00125
Cl23 0.00099 -0.00001 0.00016
Cl24 -0.00111 -0.00368 0.00006
Cl25 -0.00189 -0.00045 -0.00097
Cl26 -0.00206 0.00055 -0.00027
Cl27 -0.00204 0.00097 0.00086
K1 -0.00014 0.00148 -0.00078
K2 0.00032 -0.00090 0.00106
K3 0.00029 -0.00016 0.00014
K4 -0.00159 -0.00006 -0.00058
Cs1 -0.00064 -0.00099 0.00240
Cs2 0.00066 -0.00023 0.00001
Cs3 0.00146 -0.00199 -0.00131
Au1 -0.00099 0.00013 -0.00051
Au2 0.00497 0.00446 -0.00184
Hg1 0.00034 0.00065 0.00044
Hg2 0.00180 0.00377 -0.00194
Hg3 -0.00029 0.00186 -0.00050
Hg4 -0.00043 -0.00232 0.00058
Hg5 0.00083 0.00043 0.00091
Hg6 -0.10883 -0.09279 -0.08574
Hg7 0.00190 0.00063 -0.00227
Hg8 -0.00010 -0.00053 0.00125
Hg9 0.00088 -0.00087 0.00166

Hg6 moved by 0.00059 -0.01499 0.00002
Cl1 -0.00018 -0.00222 -0.00037
Cl2 0.00073 -0.00047 -0.00006
Cl3 0.00267 0.00340 -0.00030
Cl4 0.00072 0.00122 0.00103
Cl5 0.00198 0.00062 0.00040
Cl6 0.00021 0.00100 -0.00050
Cl7 -0.00125 0.00050 -0.00187
Cl8 -0.00158 -0.00043 -0.00133
Cl9 -0.05292 -0.04842 -0.04976
Cl10 0.00198 0.00138 0.00117
Cl11 -0.05507 -0.04369 -0.04331
Cl12 0.00024 0.00054 0.00005
Cl13 0.00164 -0.00029 0.00069
Cl14 0.00373 0.00097 0.00058
Cl15 0.00183 -0.00020 0.00096
Cl16 -0.00185 -0.00002 0.00052
Cl17 -0.00029 0.00075 -0.00057
Cl18 -0.00113 -0.00015 -0.00138
Cl19 -0.00027 -0.00155 0.00031
Cl20 0.00042 -0.00060 0.00033
Cl21 -0.00044 -0.00012 0.00065
Cl22 0.00088 -0.00061 0.00128
Cl23 0.00107 0.00029 0.00069
Cl24 0.00126 0.00353 0.00060
Cl25 -0.00164 0.00001 -0.00047
Cl26 -0.00145 0.00074 -0.00203
Cl27 -0.00128 0.00056 0.00107
K1 0.00030 -0.00017 0.00006
K2 -0.00017 -0.00078 -0.00237
K3 0.00022 -0.00049 0.00003
K4 -0.00052 -0.00187 0.00115
Cs1 -0.00009 0.00032 -0.00052
Cs2 0.00063 -0.00045 -0.00036
Cs3 -0.00200 0.00184 0.00164
Au1 -0.00100 0.00028 -0.00048
Au2 -0.00491 -0.00557 0.00050
Hg1 0.00011 0.00046 -0.00025
Hg2 -0.00105 -0.00359 0.00161
Hg3 -0.00117 0.00151 -0.00030
Hg4 0.00007 -0.00023 -0.00205
Hg5 0.00090 0.00073 -0.00132
Hg6 0.11014 0.09556 0.08982
Hg7 -0.00151 -0.00242 0.00260
Hg8 -0.00042 -0.00107 0.00052
Hg9 0.00047 -0.00083 0.00137

Hg6 moved by -0.00189 -0.00307 0.01456
Cl1 0.00144 0.00085 -0.00133
Cl2 0.00092 -0.00071 -0.00049
Cl3 -0.00104 0.00101 0.00181
Cl4 0.00126 0.00075 0.00336
Cl5 0.00129 0.00153 0.00094
Cl6 0.00052 0.00097 -0.00152
Cl7 -0.00039 -0.00034 0.00089
Cl8 -0.00178 -0.00046 -0.00270
Cl9 0.04192 0.03045 0.04265
Cl10 0.00167 0.00105 0.00013
Cl11 0.04378 0.02704 0.04009
Cl12 0.00039 0.00041 -0.00049
Cl13 0.00222 0.00024 0.00020
Cl14 0.00276 0.00051 0.00066
Cl15 0.00171 -0.00093 -0.00069
Cl16 -0.00181 -0.00087 -0.00034
Cl17 -0.00075 0.00034 -0.00105
Cl18 -0.00158 -0.00019 -0.00356
Cl19 0.00031 0.00186 0.00090
Cl20 0.00066 -0.00021 -0.00076
Cl21 0.00032 -0.00062 -0.00142
Cl22 -0.00012 -0.00039 -0.00081
Cl23 0.00081 -0.00006 -0.00068
Cl24 -0.00049 -0.00006 0.00195
Cl25 -0.00207 -0.00046 -0.00171
Cl26 -0.00173 0.00202 -0.00133
Cl27 -0.00052 0.00115 0.00070
K1 0.00024 0.00091 -0.00128
K2 0.00094 -0.00034 0.00135
K3 0.00048 -0.00027 0.00149
K4 -0.00074 -0.00081 -0.00033
Cs1 0.00043 -0.00008 0.00419
Cs2 0.00077 -0.00030 0.00154
Cs3 -0.00015 -0.00081 -0.00410
Au1 -0.00110 -0.00017 -0.00061
Au2 0.00024 -0.00027 -0.00047
Hg1 0.00006 0.00083 0.00222
Hg2 -0.00079 -0.00628 -0.00323
Hg3 -0.00264 0.00029 0.00424
Hg4 -0.00155 0.00231 0.00132
Hg5 0.00024 0.00292 0.00015
Hg6 -0.08299 -0.05434 -0.08946
Hg7 -0.00151 -0.00609 -0.00131
Hg8 -0.00035 -0.00036 0.00300
Hg9 -0.00126 -0.00201 0.00588

Hg6 moved by 0.00189 0.00307 -0.01456
Cl1 -0.00256 -0.00202 0.00143
Cl2 0.00001 -0.00128 0.00088
Cl3 0.00036 0.00035 -0.00166
Cl4 0.00021 0.00021 -0.00065
Cl5 0.00172 -0.00184 0.00033
Cl6 0.00006 0.00096 -0.00004
Cl7 -0.00126 -0.00085 -0.00425
Cl8 -0.00141 -0.00028 -0.00056
Cl9 -0.04346 -0.03115 -0.04661
Cl10 0.00212 0.00137 0.00193
Cl11 -0.04335 -0.02705 -0.04029
Cl12 -0.00064 -0.00004 0.00136
Cl13 0.00060 -0.00036 0.00094
Cl14 0.00295 0.00141 0.00016
Cl15 0.00269 0.00056 0.00188
Cl16 -0.00173 0.00027 0.00047
Cl17 -0.00195 0.00152 -0.00147
Cl18 -0.00053 -0.00001 0.00063
Cl19 -0.00038 -0.00091 -0.00146
Cl20 0.00007 -0.00076 0.00108
Cl21 -0.00106 0.00039 0.00173
Cl22 0.00177 -0.00084 0.00337
Cl23 0.00125 0.00034 0.00153
Cl24 0.00065 -0.00013 -0.00127
Cl25 -0.00146 0.00002 0.00026
Cl26 -0.00179 -0.00069 -0.00094
Cl27 -0.00283 0.00038 0.00121
K1 -0.00006 0.00041 0.00060
K2 -0.00081 -0.00134 -0.00265
K3 0.00002 -0.00038 -0.00133
K4 -0.00139 -0.00112 0.00086
Cs1 -0.00114 -0.00057 -0.00231
Cs2 0.00053 -0.00038 -0.00189
Cs3 -0.00039 0.00067 0.00444
Au1 -0.00089 0.00059 -0.00038
Au2 -0.00016 -0.00083 -0.00088
Hg1 0.00039 0.00028 -0.00205
Hg2 0.00150 0.00660 0.00300
Hg3 0.00122 0.00311 -0.00509
Hg4 0.00121 -0.00495 -0.00279
Hg5 0.00149 -0.00170 -0.00061
Hg6 0.08409 0.05686 0.09355
Hg7 0.00193 0.00419 0.00157
Hg8 -0.00018 -0.00125 -0.00123
Hg9 0.00257 0.00027 -0.00281

Hg7 moved by 0.01500 0.00001 0.00002
Cl1 0.00062 -0.00159 -0.00011
Cl2 0.00023 -0.00123 0.00020
Cl3 0.00048 0.00133 0.00085
Cl4 0.09554 0.01708 0.06645
Cl5 0.00197 0.00029 0.00167
Cl6 0.00004 0.00058 -0.00061
Cl7 -0.00310 -0.00060 -0.00245
Cl8 -0.00137 -0.00014 -0.00061
Cl9 -0.00140 -0.00127 -0.00166
Cl10 -0.00019 0.00098 0.00003
Cl11 0.00207 0.00087 -0.00001
Cl12 0.00325 0.00284 -0.00352
Cl13 -0.00131 0.00068 0.00067
Cl14 0.00233 0.00035 0.00049
Cl15 0.00218 -0.00023 0.00065
Cl16 0.00109 0.00069 0.00016
Cl17 -0.00270 0.00107 -0.00205
Cl18 0.00044 0.00025 -0.00086
Cl19 -0.00054 0.00063 0.00005
Cl20 -0.00015 -0.00068 0.00003
Cl21 -0.00056 -0.00016 -0.00001
Cl22 0.00080 -0.00067 0.00122
Cl23 0.00084 0.00009 0.00005
Cl24 0.00173 -0.00036 0.00004
Cl25 -0.00176 -0.00026 -0.00080
Cl26 0.10595 0.01147 0.06109
Cl27 -0.00175 0.00073 0.00083
K1 -0.00083 0.00204 0.00164
K2 -0.00005 -0.00087 -0.00070
K3 0.00018 -0.00030 -0.00010
K4 0.00579 -0.00143 -0.00089
Cs1 0.00021 0.00250 0.00215
Cs2 -0.00083 -0.00104 0.00167
Cs3 0.00102 -0.00190 0.00092
Au1 -0.00068 0.00051 -0.00058
Au2 -0.00082 -0.00439 -0.00423
Hg1 0.00330 0.00118 -0.00189
Hg2 0.00215 -0.00093 -0.00071
Hg3 -0.00043 0.00164 -0.00036
Hg4 0.00112 -0.00109 -0.00099
Hg5 -0.00226 0.00277 -0.00050
Hg6 -0.00097 0.00307 0.00055
Hg7 -0.21366 -0.02805 -0.11677
Hg8 0.00016 -0.00066 0.00108
Hg9 0.00188 -0.00576 -0.00209

Hg7 moved by -0.01500 -0.00001 -0.00002
Cl1 -0.00163 0.00040 0.00015
Cl2 0.00070 -0.00075 0.00020
Cl3 -0.00109 0.00002 -0.00074
Cl4 -0.09850 -0.01727 -0.06817
Cl5 0.00103 -0.00057 -0.00039
Cl6 0.00054 0.00135 -0.00096
Cl7 0.00145 -0.00058 -0.00089
Cl8 -0.00182 -0.00059 -0.00265
Cl9 -0.00144 -0.00051 -0.00257
Cl10 0.00399 0.00144 0.00204
Cl11 -0.00055 -0.00010 -0.00034
Cl12 -0.00358 -0.00259 0.00474
Cl13 0.00412 -0.00082 0.00045
Cl14 0.00332 0.00157 0.00033
Cl15 0.00221 -0.00015 0.00053
Cl16 -0.00461 -0.00127 -0.00003
Cl17 0.00006 0.00078 -0.00044
Cl18 -0.00254 -0.00045 -0.00205
Cl19 0.00025 0.00027 -0.00042
Cl20 0.00089 -0.00028 0.00029
Cl21 -0.00018 -0.00008 0.00032
Cl22 0.00085 -0.00055 0.00132
Cl23 0.00122 0.00018 0.00080
Cl24 -0.00157 0.00020 0.00065
Cl25 -0.00177 -0.00018 -0.00064
Cl26 -0.10359 -0.00938 -0.05895
Cl27 -0.00158 0.00080 0.00110
K1 0.00099 -0.00074 -0.00233
K2 0.00018 -0.00080 -0.00065
K3 0.00033 -0.00035 0.00027
K4 -0.00793 -0.00047 0.00143
Cs1 -0.00095 -0.00318 -0.00024
Cs2 0.00212 0.00036 -0.00203
Cs3 -0.00156 0.00175 -0.00058
Au1 -0.00131 -0.00010 -0.00041
Au2 0.00094 0.00312 0.00269
Hg1 -0.00285 -0.00008 0.00206
Hg2 -0.00144 0.00115 0.00042
Hg3 -0.00103 0.00174 -0.00046
Hg4 -0.00149 -0.00148 -0.00049
Hg5 0.00404 -0.00162 0.00004
Hg6 0.00239 -0.00019 0.00386
Hg7 0.21260 0.02686 0.11690
Hg8 -0.00069 -0.00094 0.00070
Hg9 -0.00051 0.00409 0.00514

Hg7 moved by -0.00059 0.01499 -0.00002
Cl1 0.00037 0.00906 -0.00201
Cl2 0.00070 -0.00091 -0.00023
Cl3 -0.00100 0.00144 0.00056
Cl4 0.01098 0.00677 0.00853
Cl5 0.00122 -0.00059 -0.00044
Cl6 0.00020 0.00057 -0.00080
Cl7 0.00016 -0.00077 -0.00127
Cl8 -0.00144 -0.00012 -0.00103
Cl9 -0.00223 -0.00173 -0.00177
Cl10 0.00104 0.00105 0.00061
Cl11 0.00078 0.00083 0.00117
Cl12 0.00047 0.00297 -0.00085
Cl13 0.00336 0.00108 0.00057
Cl14 0.00403 -0.00046 0.00060
Cl15 0.00209 -0.00015 0.00053
Cl16 -0.00321 -0.00268 -0.00001
Cl17 -0.00155 0.00119 -0.00167
Cl18 -0.00122 0.00020 -0.00344
Cl19 -0.00050 0.00008 0.00048
Cl20 0.00045 -0.00032 -0.00009
Cl21 -0.00037 -0.00014 0.00011
Cl22 0.00076 -0.00061 0.00116
Cl23 0.00103 0.00001 0.00023
Cl24 -0.00009 -0.00086 0.00071
Cl25 -0.00186 -0.00026 -0.00104
Cl26 0.00932 0.00606 0.00555
Cl27 -0.00178 0.00064 0.00092
K1 0.00052 0.00074 0.00045
K2 -0.00003 -0.00083 -0.00099
K3 0.00023 -0.00023 0.00064
K4 -0.00050 -0.00085 -0.00046
Cs1 0.00116 0.00034 0.00222
Cs2 0.00032 -0.00059 -0.00061
Cs3 -0.00176 0.00005 -0.00159
Au1 -0.00093 0.00027 -0.00052
Au2 -0.00246 0.00191 0.00256
Hg1 0.00133 0.00074 -0.00109
Hg2 -0.00085 0.00134 0.00074
Hg3 -0.00061 0.00184 -0.00030
Hg4 0.00005 -0.00147 -0.00050
Hg5 0.00128 0.01068 0.00047
Hg6 0.00424 0.00303 -0.00226
Hg7 -0.01855 -0.03442 -0.01619
Hg8 -0.00036 -0.00064 0.00145
Hg9 -0.00481 -0.00427 0.00891

Hg7 moved by 0.00059 -0.01499 0.00002
Cl1 -0.00158 -0.00913 0.00211
Cl2 0.00023 -0.00108 0.00063
Cl3 0.00033 -0.00012 -0.00044
Cl4 -0.00944 -0.00579 -0.00581
Cl5 0.00179 0.00030 0.00172
Cl6 0.00038 0.00136 -0.00077
Cl7 -0.00183 -0.00042 -0.00209
Cl8 -0.00175 -0.00062 -0.00222
Cl9 -0.00063 -0.00006 -0.00246
Cl10 0.00276 0.00136 0.00147
Cl11 0.00074 -0.00004 -0.00150
Cl12 -0.00069 -0.00259 0.00169
Cl13 -0.00050 -0.00117 0.00058
Cl14 0.00165 0.00236 0.00022
Cl15 0.00230 -0.00024 0.00065
Cl16 -0.00033 0.00207 0.00012
Cl17 -0.00110 0.00067 -0.00083
Cl18 -0.00089 -0.00039 0.00049
Cl19 0.00020 0.00082 -0.00083
Cl20 0.00029 -0.00063 0.00041
Cl21 -0.00036 -0.00010 0.00021
Cl22 0.00089 -0.00061 0.00138
Cl23 0.00102 0.00026 0.00062
Cl24 0.00024 0.00063 -0.00002
Cl25 -0.00167 -0.00018 -0.00040
Cl26 -0.01292 -0.00506 -0.00793
Cl27 -0.00154 0.00088 0.00101
K1 -0.00037 0.00058 -0.00112
K2 0.00017 -0.00084 -0.00036
K3 0.00028 -0.00042 -0.00047
K4 -0.00162 -0.00101 0.00099
Cs1 -0.00187 -0.00106 -0.00030
Cs2 0.00098 -0.00007 0.00023
Cs3 0.00120 -0.00022 0.00191
Au1 -0.00106 0.00014 -0.00046
Au2 0.00268 -0.00307 -0.00405
Hg1 -0.00089 0.00037 0.00124
Hg2 0.00158 -0.00112 -0.00102
Hg3 -0.00085 0.00154 -0.00051
Hg4 -0.00041 -0.00110 -0.00096
Hg5 0.00040 -0.00947 -0.00087
Hg6 -0.00274 -0.00016 0.00660
Hg7 0.01908 0.03190 0.01662
Hg8 -0.00017 -0.00097 0.00033
Hg9 0.00606 0.00248 -0.00577

Hg7 moved by -0.00189 -0.00307 0.01456
Cl1 -0.00244 0.00006 0.00436
Cl2 0.00123 -0.00073 -0.00167
Cl3 -0.00100 0.00024 0.00113
Cl4 0.04310 0.00708 0.03925
Cl5 0.00106 -0.00037 -0.00091
Cl6 0.00068 0.00170 -0.00119
Cl7 -0.00091 -0.00110 -0.00234
Cl8 -0.00190 -0.00081 -0.00410
Cl9 -0.00084 -0.00067 -0.00075
Cl10 0.00355 0.00184 0.00110
Cl11 0.00136 0.00167 -0.00057
Cl12 -0.00428 -0.00431 0.00797
Cl13 0.00197 -0.00096 0.00214
Cl14 0.00355 0.00172 0.00174
Cl15 0.00189 -0.00025 -0.00043
Cl16 -0.00176 0.00107 0.00111
Cl17 -0.00173 0.00102 -0.00219
Cl18 -0.00116 -0.00150 -0.00210
Cl19 0.00060 0.00013 -0.00147
Cl20 0.00075 -0.00056 -0.00031
Cl21 0.00042 -0.00006 -0.00193
Cl22 0.00027 -0.00082 0.00012
Cl23 0.00073 0.00024 -0.00054
Cl24 -0.00005 -0.00026 0.00174
Cl25 -0.00209 -0.00031 -0.00205
Cl26 0.04725 0.00509 0.03354
Cl27 -0.00201 0.00058 0.00005
K1 0.00045 0.00136 0.00197
K2 0.00018 -0.00092 0.00127
K3 0.00040 -0.00023 0.00164
K4 -0.00038 -0.00120 -0.00447
Cs1 -0.00021 0.00039 0.00042
Cs2 0.00205 -0.00078 0.00258
Cs3 0.00065 -0.00131 -0.00066
Au1 -0.00131 -0.00020 -0.00063
Au2 -0.00256 0.00265 0.00238
Hg1 -0.00335 0.00030 0.00530
Hg2 -0.00031 0.00087 0.00249
Hg3 -0.00043 0.00200 0.00190
Hg4 0.00004 -0.00119 0.00178
Hg5 0.00061 -0.00552 -0.00457
Hg6 -0.00168 -0.00153 0.00114
Hg7 -0.08019 -0.01065 -0.08905
Hg8 -0.00032 -0.00089 0.00330
Hg9 -0.00188 0.00713 0.00150

Hg7 moved by 0.00189 0.00307 -0.01456
Cl1 0.00141 -0.00134 -0.00435
Cl2 -0.00030 -0.00125 0.00207
Cl3 0.00035 0.00110 -0.00101
Cl4 -0.04329 -0.00658 -0.03709
Cl5 0.00194 0.00009 0.00219
Cl6 -0.00009 0.00024 -0.00038
Cl7 -0.00075 -0.00009 -0.00101
Cl8 -0.00129 0.00007 0.00082
Cl9 -0.00200 -0.00111 -0.00349
Cl10 0.00027 0.00058 0.00098
Cl11 0.00016 -0.00090 0.00020
Cl12 0.00350 0.00438 -0.00652
Cl13 0.00086 0.00082 -0.00098
Cl14 0.00211 0.00022 -0.00092
Cl15 0.00250 -0.00013 0.00161
Cl16 -0.00178 -0.00166 -0.00097
Cl17 -0.00092 0.00083 -0.00032
Cl18 -0.00095 0.00128 -0.00082
Cl19 -0.00090 0.00077 0.00110
Cl20 0.00000 -0.00040 0.00063
Cl21 -0.00115 -0.00018 0.00223
Cl22 0.00137 -0.00041 0.00241
Cl23 0.00133 0.00004 0.00139
Cl24 0.00022 0.00006 -0.00105
Cl25 -0.00144 -0.00013 0.00061
Cl26 -0.04938 -0.00346 -0.03595
Cl27 -0.00132 0.00094 0.00187
K1 -0.00030 -0.00005 -0.00264
K2 -0.00005 -0.00075 -0.00262
K3 0.00011 -0.00042 -0.00147
K4 -0.00176 -0.00068 0.00500
Cs1 -0.00053 -0.00110 0.00147
Cs2 -0.00073 0.00010 -0.00293
Cs3 -0.00118 0.00115 0.00101
Au1 -0.00069 0.00060 -0.00036
Au2 0.00279 -0.00392 -0.00389
Hg1 0.00374 0.00080 -0.00508
Hg2 0.00103 -0.00065 -0.00277
Hg3 -0.00102 0.00138 -0.00270
Hg4 -0.00040 -0.00137 -0.00324
Hg5 0.00117 0.00661 0.00407
Hg6 0.00315 0.00445 0.00330
Hg7 0.08125 0.00951 0.08961
Hg8 -0.00021 -0.00072 -0.00152
Hg9 0.00318 -0.00872 0.00150

Hg8 moved by 0.01500 0.00001 0.00002
Cl1 -0.00080 -0.00071 0.00010
Cl2 0.00390 0.00064 -0.00443
Cl3 -0.00047 0.00071 0.00015
Cl4 0.00070 0.00045 0.00129
Cl5 -0.00146 -0.00002 -0.00030
Cl6 0.00011 0.00102 0.00039
Cl7 -0.00006 -0.00066 -0.00027
Cl8 -0.00165 -0.00068 -0.00125
Cl9 -0.00152 -0.00095 -0.00225
Cl10 0.00309 0.00180 0.00108
Cl11 0.00040 0.00017 -0.00054
Cl12 -0.00045 0.00024 0.00060
Cl13 0.00207 0.00029 0.00136
Cl14 0.00299 0.00083 0.00084
Cl15 -0.00070 0.00037 0.00066
Cl16 -0.00277 -0.00028 -0.00054
Cl17 0.00076 0.00096 -0.00093
Cl18 -0.00348 0.00003 -0.00224
Cl19 -0.00036 0.00038 0.00014
Cl20 0.00166 -0.00069 -0.00003
Cl21 0.00143 -0.00308 -0.00073
Cl22 0.00043 -0.00155 0.00114
Cl23 0.09750 0.00787 0.06642
Cl24 -0.00012 -0.00010 0.00018
Cl25 0.09556 -0.00163 0.05658
Cl26 -0.00188 0.00057 -0.00132
Cl27 0.00001 0.00109 0.00122
K1 -0.00154 -0.00048 0.00280
K2 0.00039 0.00274 0.00048
K3 0.00765 -0.00024 -0.00131
K4 -0.00118 -0.00113 0.00016
Cs1 -0.00158 0.00102 0.00288
Cs2 0.00220 -0.00241 0.00069
Cs3 -0.00042 0.00005 0.00006
Au1 0.00023 -0.00305 -0.00519
Au2 0.00022 -0.00052 -0.00069
Hg1 -0.00140 0.00156 -0.00104
Hg2 0.00353 0.00172 -0.00297
Hg3 -0.00307 0.00397 -0.00073
Hg4 0.00067 -0.00490 -0.00369
Hg5 0.00208 0.00085 -0.00109
Hg6 0.00137 0.00163 0.00225
Hg7 0.00064 -0.00099 0.00013
Hg8 -0.20695 -0.00493 -0.11070
Hg9 0.00225 -0.00196 0.00067

Hg8 moved by -0.01500 -0.00001 -0.00002
Cl1 -0.00026 -0.00046 -0.00008
Cl2 -0.00301 -0.00276 0.00519
Cl3 -0.00018 0.00062 -0.00001
Cl4 0.00076 0.00049 0.00141
Cl5 0.00447 -0.00027 0.00158
Cl6 0.00050 0.00093 -0.00197
Cl7 -0.00157 -0.00051 -0.00307
Cl8 -0.00155 -0.00006 -0.00201
Cl9 -0.00132 -0.00083 -0.00198
Cl10 0.00070 0.00061 0.00098
Cl11 0.00111 0.00060 0.00019
Cl12 0.00020 0.00012 0.00027
Cl13 0.00072 -0.00042 -0.00023
Cl14 0.00266 0.00109 -0.00002
Cl15 0.00511 -0.00076 0.00051
Cl16 -0.00076 -0.00031 0.00066
Cl17 -0.00340 0.00089 -0.00155
Cl18 0.00137 -0.00022 -0.00067
Cl19 0.00007 0.00052 -0.00050
Cl20 -0.00092 -0.00026 0.00035
Cl21 -0.00210 0.00279 0.00105
Cl22 0.00121 0.00034 0.00140
Cl23 -0.10015 -0.00807 -0.07007
Cl24 0.00027 -0.00008 0.00051
Cl25 -0.09377 0.00108 -0.05398
Cl26 -0.00162 0.00074 -0.00096
Cl27 -0.00333 0.00044 0.00070
K1 0.00172 0.00177 -0.00350
K2 -0.00026 -0.00442 -0.00183
K3 -0.00716 -0.00041 0.00148
K4 -0.00095 -0.00078 0.00038
Cs1 0.00084 -0.00168 -0.00095
Cs2 -0.00090 0.00173 -0.00104
Cs3 -0.00012 -0.00019 0.00028
Au1 -0.00206 0.00324 0.00392
Au2 -0.00014 -0.00058 -0.00065
Hg1 0.00183 -0.00045 0.00122
Hg2 -0.00284 -0.00150 0.00268
Hg3 0.00162 -0.00062 -0.00009
Hg4 -0.00103 0.00237 0.00223
Hg5 -0.00032 0.00033 0.00063
Hg6 0.00006 0.00125 0.00217
Hg7 -0.00021 -0.00083 0.00016
Hg8 0.20562 0.00426 0.11285
Hg9 -0.00090 0.00024 0.00237

Hg8 moved by -0.00059 0.01499 -0.00002
Cl1 -0.00037 -0.00060 -0.00037
Cl2 0.00153 0.00090 -0.00161
Cl3 -0.00025 0.00091 -0.00005
Cl4 0.00065 0.00047 0.00128
Cl5 0.00044 -0.00042 0.00050
Cl6 -0.00020 0.00185 -0.00060
Cl7 -0.00053 -0.00078 -0.00090
Cl8 -0.00259 -0.00130 -0.00110
Cl9 -0.00149 -0.00100 -0.00237
Cl10 0.00191 0.00125 0.00270
Cl11 0.00061 0.00026 -0.00057
Cl12 -0.00048 -0.00017 0.00111
Cl13 0.00116 -0.00045 -0.00012
Cl14 0.00278 0.00109 0.00030
Cl15 0.00409 0.00076 0.00055
Cl16 -0.00173 -0.00007 -0.00011
Cl17 -0.00149 0.00175 -0.00302
Cl18 0.00006 -0.00035 -0.00111
Cl19 0.00015 -0.00052 -0.00066
Cl20 0.00096 -0.00080 -0.00042
Cl21 -0.00095 0.01200 -0.00059
Cl22 0.00224 -0.00279 0.00172
Cl23 -0.00006 0.00344 -0.00092
Cl24 0.00008 -0.00009 0.00035
Cl25 -0.00328 0.00426 -0.00188
Cl26 -0.00180 0.00053 -0.00112
Cl27 -0.00240 -0.00132 -0.00004
K1 -0.00022 0.00050 -0.00107
K2 0.00281 -0.00066 0.00128
K3 0.00059 -0.00005 -0.00012
K4 -0.00099 -0.00086 -0.00005
Cs1 0.00008 -0.00045 0.00198
Cs2 -0.00092 -0.00027 -0.00191
Cs3 -0.00030 0.00018 0.00065
Au1 -0.00382 0.00110 0.00231
Au2 -0.00001 -0.00069 -0.00072
Hg1 0.00400 0.00290 -0.00492
Hg2 0.00159 0.00183 -0.00198
Hg3 -0.00218 0.01118 0.00119
Hg4 -0.00471 -0.00403 0.00520
Hg5 0.00079 0.00038 0.00007
Hg6 0.00080 0.00171 0.00273
Hg7 0.00034 -0.00073 0.00011
Hg8 0.00345 -0.03112 0.00183
Hg9 -0.00032 0.00028 0.00245

Hg8 moved by 0.00059 -0.01499 0.00002
Cl1 -0.00068 -0.00057 0.00039
Cl2 -0.00058 -0.00287 0.00199
Cl3 -0.00040 0.00043 0.00019
Cl4 0.00081 0.00047 0.00141
Cl5 0.00259 0.00012 0.00080
Cl6 0.00075 0.00008 -0.00097
Cl7 -0.00111 -0.00040 -0.00244
Cl8 -0.00063 0.00055 -0.00216
Cl9 -0.00135 -0.00078 -0.00187
Cl10 0.00189 0.00119 -0.00061
Cl11 0.00090 0.00051 0.00022
Cl12 0.00022 0.00053 -0.00023
Cl13 0.00163 0.00032 0.00125
Cl14 0.00287 0.00083 0.00051
Cl15 0.00035 -0.00112 0.00064
Cl16 -0.00181 -0.00052 0.00022
Cl17 -0.00117 0.00012 0.00051
Cl18 -0.00219 0.00014 -0.00181
Cl19 -0.00043 0.00142 0.00028
Cl20 -0.00025 -0.00024 0.00075
Cl21 0.00003 -0.01094 0.00104
Cl22 -0.00056 0.00155 0.00082
Cl23 0.00231 -0.00330 0.00188
Cl24 0.00007 -0.00010 0.00034
Cl25 -0.00036 -0.00481 0.00033
Cl26 -0.00171 0.00077 -0.00116
Cl27 -0.00094 0.00283 0.00193
K1 0.00040 0.00081 0.00033
K2 -0.00263 -0.00105 -0.00260
K3 -0.00009 -0.00055 0.00028
K4 -0.00114 -0.00105 0.00058
Cs1 -0.00083 -0.00020 -0.00004
Cs2 0.00220 -0.00045 0.00155
Cs3 -0.00023 -0.00032 -0.00031
Au1 0.00195 -0.00067 -0.00337
Au2 0.00009 -0.00041 -0.00063
Hg1 -0.00348 -0.00181 0.00500
Hg2 -0.00090 -0.00160 0.00168
Hg3 0.00068 -0.00775 -0.00193
Hg4 0.00427 0.00142 -0.00660
Hg5 0.00099 0.00079 -0.00052
Hg6 0.00064 0.00117 0.00168
Hg7 0.00010 -0.00108 0.00018
Hg8 -0.00396 0.02850 -0.00015
Hg9 0.00169 -0.00198 0.00058

Hg8 moved by -0.00189 -0.00307 0.01456
Cl1 0.00007 -0.00070 -0.00182
Cl2 -0.00509 -0.00395 0.00952
Cl3 -0.00002 0.00057 -0.00069
Cl4 0.00045 0.00020 0.00017
Cl5 0.00358 0.00015 0.00028
Cl6 -0.00005 0.00082 -0.00024
Cl7 -0.00163 -0.00042 -0.00439
Cl8 -0.00110 -0.00024 -0.00020
Cl9 -0.00160 -0.00090 -0.00338
Cl10 0.00251 0.00255 0.00049
Cl11 0.00055 0.00017 -0.00096
Cl12 0.00052 -0.00001 -0.00089
Cl13 0.00098 -0.00041 -0.00081
Cl14 0.00268 0.00099 -0.00056
Cl15 0.00284 -0.00086 0.00193
Cl16 -0.00207 -0.00018 -0.00072
Cl17 -0.00156 -0.00061 -0.00215
Cl18 -0.00044 -0.00067 -0.00207
Cl19 0.00026 0.00076 -0.00080
Cl20 0.00020 -0.00004 0.00150
Cl21 -0.00212 -0.00044 0.00437
Cl22 0.00195 0.00053 0.00352
Cl23 0.04588 0.00259 0.03824
Cl24 0.00042 0.00013 -0.00073
Cl25 0.04460 -0.00198 0.03257
Cl26 -0.00227 0.00029 -0.00237
Cl27 -0.00207 0.00234 0.00128
K1 0.00176 0.00047 0.00242
K2 0.00032 0.00041 -0.00175
K3 0.00072 -0.00026 -0.00503
K4 -0.00101 -0.00073 0.00215
Cs1 -0.00013 0.00059 0.00389
Cs2 0.00150 -0.00200 -0.00075
Cs3 -0.00005 -0.00015 0.00186
Au1 -0.00315 0.00142 0.00110
Au2 -0.00008 -0.00091 -0.00068
Hg1 -0.00165 -0.00175 -0.00102
Hg2 -0.00298 -0.00241 0.00598
Hg3 -0.00056 -0.00493 -0.00409
Hg4 -0.00261 0.00470 -0.00063
Hg5 0.00090 0.00084 0.00193
Hg6 0.00042 0.00171 0.00426
Hg7 0.00032 -0.00038 0.00271
Hg8 -0.08127 0.00284 -0.08773
Hg9 0.00009 -0.00011 0.00429

Hg8 moved by 0.00189 0.00307 -0.01456
Cl1 -0.00112 -0.00047 0.00184
Cl2 0.00539 0.00159 -0.00840
Cl3 -0.00063 0.00076 0.00082
Cl4 0.00101 0.00074 0.00252
Cl5 -0.00053 -0.00044 0.00101
Cl6 0.00062 0.00111 -0.00134
Cl7 -0.00001 -0.00075 0.00103
Cl8 -0.00209 -0.00049 -0.00306
Cl9 -0.00124 -0.00088 -0.00086
Cl10 0.00128 -0.00014 0.00157
Cl11 0.00096 0.00061 0.00062
Cl12 -0.00078 0.00037 0.00175
Cl13 0.00182 0.00028 0.00194
Cl14 0.00297 0.00093 0.00137
Cl15 0.00159 0.00048 -0.00072
Cl16 -0.00147 -0.00040 0.00083
Cl17 -0.00108 0.00243 -0.00034
Cl18 -0.00170 0.00047 -0.00086
Cl19 -0.00054 0.00015 0.00044
Cl20 0.00055 -0.00093 -0.00118
Cl21 0.00142 0.00006 -0.00406
Cl22 -0.00030 -0.00174 -0.00096
Cl23 -0.04558 -0.00256 -0.03789
Cl24 -0.00027 -0.00032 0.00142
Cl25 -0.04661 0.00169 -0.03396
Cl26 -0.00124 0.00102 0.00009
Cl27 -0.00127 -0.00080 0.00065
K1 -0.00155 0.00083 -0.00312
K2 -0.00019 -0.00212 0.00038
K3 -0.00023 -0.00035 0.00518
K4 -0.00112 -0.00118 -0.00161
Cs1 -0.00063 -0.00125 -0.00195
Cs2 -0.00020 0.00129 0.00041
Cs3 -0.00049 0.00001 -0.00152
Au1 0.00134 -0.00112 -0.00221
Au2 0.00016 -0.00018 -0.00066
Hg1 0.00212 0.00288 0.00122
Hg2 0.00363 0.00260 -0.00621
Hg3 -0.00088 0.00822 0.00324
Hg4 0.00219 -0.00718 -0.00086
Hg5 0.00088 0.00034 -0.00238
Hg6 0.00102 0.00116 0.00015
Hg7 0.00012 -0.00144 -0.00242
Hg8 0.08143 -0.00369 0.08934
Hg9 0.00128 -0.00161 -0.00125

Hg9 moved by 0.01500 0.00001 0.00002
Cl1 0.00380 0.00276 -0.00516
Cl2 0.00024 -0.00124 0.00020
Cl3 -0.00100 0.00038 -0.00008
Cl4 0.00275 0.00075 0.00181
Cl5 0.00149 -0.00017 0.00057
Cl6 0.00171 0.00061 -0.00112
Cl7 -0.00100 -0.00064 -0.00192
Cl8 -0.00049 0.00012 -0.00161
Cl9 -0.00300 -0.00104 -0.00278
Cl10 0.00190 0.00075 0.00155
Cl11 0.00100 0.00067 0.00062
Cl12 0.00127 -0.00103 0.00025
Cl13 0.09385 0.01311 0.06012
Cl14 0.00513 0.00211 0.00036
Cl15 0.00214 -0.00022 0.00048
Cl16 -0.00234 -0.00078 0.00000
Cl17 -0.00135 0.00088 -0.00130
Cl18 0.09184 0.01687 0.07445
Cl19 -0.00033 0.00043 -0.00030
Cl20 0.00090 0.00033 0.00075
Cl21 -0.00065 0.00000 0.00031
Cl22 -0.00060 -0.00058 0.00050
Cl23 -0.00087 0.00022 -0.00015
Cl24 -0.00016 -0.00058 0.00056
Cl25 -0.00126 0.00022 0.00032
Cl26 -0.00470 0.00143 -0.00120
Cl27 -0.00174 0.00070 0.00097
K1 0.00001 0.00068 -0.00049
K2 -0.00008 -0.00098 -0.00079
K3 -0.00045 0.00092 0.00193
K4 -0.00036 0.00238 0.00145
Cs1 0.00629 -0.00131 -0.00010
Cs2 0.00197 -0.00200 0.00047
Cs3 -0.00181 -0.00093 0.00194
Au1 -0.00284 -0.00131 -0.00117
Au2 0.00044 -0.00021 -0.00084
Hg1 -0.00156 0.00209 -0.00129
Hg2 0.00073 0.00025 0.00002
Hg3 0.00052 0.00202 -0.00052
Hg4 0.00010 -0.00136 -0.00065
Hg5 -0.00215 0.00266 -0.00031
Hg6 0.00306 0.00174 0.00061
Hg7 0.00141 -0.00632 -0.00344
Hg8 0.00131 -0.00174 0.00029
Hg9 -0.19510 -0.03264 -0.12529

Hg9 moved by -0.01500 -0.00001 -0.00002
Cl1 -0.00477 -0.00382 0.00482
Cl2 0.00070 -0.00074 0.00019
Cl3 0.00034 0.00095 0.00021
Cl4 -0.00129 0.00020 0.00088
Cl5 0.00152 -0.00012 0.00071
Cl6 -0.00115 0.00130 -0.00045
Cl7 -0.00063 -0.00054 -0.00142
Cl8 -0.00271 -0.00086 -0.00165
Cl9 0.00015 -0.00074 -0.00145
Cl10 0.00188 0.00167 0.00051
Cl11 0.00052 0.00010 -0.00097
Cl12 -0.00156 0.00143 0.00061
Cl13 -0.09606 -0.01426 -0.06340
Cl14 0.00052 -0.00019 0.00045
Cl15 0.00225 -0.00016 0.00070
Cl16 -0.00118 0.00019 0.00012
Cl17 -0.00129 0.00097 -0.00119
Cl18 -0.09032 -0.01606 -0.07289
Cl19 0.00004 0.00047 -0.00006
Cl20 -0.00018 -0.00130 -0.00042
Cl21 -0.00008 -0.00025 0.00001
Cl22 0.00226 -0.00064 0.00204
Cl23 0.00295 0.00006 0.00100
Cl24 0.00031 0.00039 0.00013
Cl25 -0.00227 -0.00067 -0.00178
Cl26 0.00118 -0.00011 -0.00108
Cl27 -0.00158 0.00082 0.00096
K1 0.00017 0.00061 -0.00020
K2 0.00022 -0.00068 -0.00056
K3 0.00096 -0.00158 -0.00177
K4 -0.00176 -0.00427 -0.00091
Cs1 -0.00703 0.00063 0.00200
Cs2 -0.00068 0.00133 -0.00081
Cs3 0.00126 0.00079 -0.00159
Au1 0.00084 0.00181 0.00030
Au2 -0.00036 -0.00089 -0.00050
Hg1 0.00203 -0.00099 0.00146
Hg2 -0.00003 -0.00003 -0.00030
Hg3 -0.00200 0.00135 -0.00029
Hg4 -0.00048 -0.00121 -0.00081
Hg5 0.00390 -0.00146 -0.00013
Hg6 -0.00162 0.00114 0.00380
Hg7 -0.00098 0.00446 0.00372
Hg8 -0.00185 0.00014 0.00149
Hg9 0.19785 0.03074 0.12852

Hg9 moved by -0.00059 0.01499 -0.00002
Cl1 0.00023 0.00266 -0.00141
Cl2 0.00068 -0.00095 -0.00017
Cl3 -0.00024 0.00080 -0.00016
Cl4 0.00065 0.00083 -0.00047
Cl5 0.00140 -0.00018 0.00034
Cl6 0.00035 -0.00008 -0.00053
Cl7 -0.00082 -0.00071 -0.00182
Cl8 -0.00158 -0.00020 -0.00004
Cl9 -0.00212 -0.00109 -0.00236
Cl10 0.00083 0.00029 0.00130
Cl11 0.00094 0.00070 0.00030
Cl12 -0.00083 0.01067 -0.00062
Cl13 0.01610 0.00790 0.01064
Cl14 0.00173 -0.00137 0.00038
Cl15 0.00213 -0.00029 0.00059
Cl16 -0.00039 -0.00177 0.00012
Cl17 -0.00136 0.00092 -0.00133
Cl18 0.01002 0.00652 0.00804
Cl19 -0.00016 0.00045 -0.00024
Cl20 -0.00012 0.00036 0.00074
Cl21 -0.00069 -0.00046 0.00078
Cl22 0.00041 -0.00039 0.00080
Cl23 0.00196 -0.00005 0.00083
Cl24 -0.00003 -0.00047 0.00029
Cl25 -0.00207 -0.00071 -0.00177
Cl26 -0.00026 0.00143 -0.00148
Cl27 -0.00176 0.00081 0.00089
K1 0.00006 0.00075 0.00017
K2 0.00014 -0.00058 -0.00101
K3 0.00065 -0.00021 0.00069
K4 0.00042 -0.00047 0.00158
Cs1 0.00010 -0.00025 0.00038
Cs2 -0.00073 -0.00034 -0.00187
Cs3 -0.00070 -0.00029 -0.00016
Au1 -0.00225 0.00110 0.00062
Au2 0.00015 -0.00049 -0.00068
Hg1 0.00410 0.00302 -0.00528
Hg2 0.00027 0.00029 0.00035
Hg3 -0.00048 0.00160 -0.00018
Hg4 -0.00008 -0.00121 -0.00069
Hg5 0.00092 0.01022 0.00075
Hg6 0.00165 0.00145 0.00123
Hg7 -0.00471 -0.00423 0.00700
Hg8 -0.00144 0.00032 0.00176
Hg9 -0.02303 -0.03631 -0.01830

Hg9 moved by 0.00059 -0.01499 0.00002
Cl1 -0.00132 -0.00386 0.00147
Cl2 0.00026 -0.00103 0.00057
Cl3 -0.00041 0.00052 0.00030
Cl4 0.00082 0.00010 0.00319
Cl5 0.00160 -0.00011 0.00094
Cl6 0.00023 0.00206 -0.00104
Cl7 -0.00081 -0.00046 -0.00152
Cl8 -0.00162 -0.00056 -0.00324
Cl9 -0.00073 -0.00069 -0.00188
Cl10 0.00299 0.00214 0.00076
Cl11 0.00058 0.00006 -0.00065
Cl12 0.00077 -0.01148 0.00140
Cl13 -0.01329 -0.00770 -0.00947
Cl14 0.00394 0.00331 0.00045
Cl15 0.00226 -0.00009 0.00059
Cl16 -0.00317 0.00120 0.00000
Cl17 -0.00127 0.00092 -0.00116
Cl18 -0.01222 -0.00680 -0.01099
Cl19 -0.00013 0.00045 -0.00013
Cl20 0.00088 -0.00132 -0.00042
Cl21 -0.00003 0.00021 -0.00048
Cl22 0.00125 -0.00084 0.00175
Cl23 0.00012 0.00034 0.00003
Cl24 0.00018 0.00029 0.00041
Cl25 -0.00146 0.00026 0.00032
Cl26 -0.00330 -0.00014 -0.00081
Cl27 -0.00156 0.00072 0.00103
K1 0.00012 0.00054 -0.00086
K2 0.00000 -0.00109 -0.00033
K3 -0.00012 -0.00047 -0.00055
K4 -0.00258 -0.00139 -0.00106
Cs1 -0.00084 -0.00048 0.00153
Cs2 0.00204 -0.00031 0.00154
Cs3 0.00016 0.00013 0.00053
Au1 0.00020 -0.00067 -0.00153
Au2 -0.00006 -0.00060 -0.00067
Hg1 -0.00373 -0.00192 0.00555
Hg2 0.00043 -0.00007 -0.00064
Hg3 -0.00100 0.00178 -0.00064
Hg4 -0.00030 -0.00135 -0.00077
Hg5 0.00089 -0.00908 -0.00125
Hg6 -0.00020 0.00144 0.00319
Hg7 0.00523 0.00248 -0.00681
Hg8 0.00088 -0.00193 0.00001
Hg9 0.02434 0.03550 0.02133

Hg9 moved by -0.00189 -0.00307 0.01456
Cl1 -0.00611 -0.00587 0.00876
Cl2 0.00122 -0.00077 -0.00167
Cl3 -0.00001 0.00062 -0.00034
Cl4 0.00053 -0.00101 0.00068
Cl5 0.00119 -0.00016 -0.00071
Cl6 0.00030 0.00069 0.00054
Cl7 -0.00112 -0.00057 -0.00266
Cl8 -0.00083 0.00102 -0.00184
Cl9 -0.00020 -0.00034 -0.00221
Cl10 0.00248 0.00141 0.00265
Cl11 0.00039 -0.00019 -0.00224
Cl12 -0.00194 0.00061 0.00458
Cl13 0.05425 0.00689 0.04241
Cl14 0.00247 0.00245 0.00118
Cl15 0.00176 -0.00039 -0.00032
Cl16 -0.00111 0.00062 0.00140
Cl17 -0.00179 0.00075 -0.00237
Cl18 0.04945 0.00865 0.04636
Cl19 0.00079 0.00049 -0.00237
Cl20 0.00008 -0.00104 0.00090
Cl21 0.00020 -0.00040 -0.00104
Cl22 0.00030 -0.00050 0.00022
Cl23 0.00094 -0.00023 0.00005
Cl24 0.00049 0.00054 -0.00004
Cl25 -0.00222 -0.00058 -0.00236
Cl26 -0.00107 -0.00020 0.00015
Cl27 -0.00191 0.00072 -0.00009
K1 0.00024 0.00076 0.00126
K2 0.00012 -0.00083 0.00111
K3 0.00056 0.00038 0.00255
K4 -0.00086 0.00006 -0.00014
Cs1 -0.00002 -0.00070 -0.00380
Cs2 0.00167 -0.00174 -0.00107
Cs3 0.00122 -0.00063 0.00311
Au1 -0.00308 0.00237 0.00144
Au2 -0.00027 -0.00087 -0.00078
Hg1 -0.00210 -0.00223 -0.00156
Hg2 0.00034 0.00009 0.00228
Hg3 -0.00045 0.00164 0.00228
Hg4 0.00013 -0.00082 0.00152
Hg5 0.00114 -0.00570 -0.00427
Hg6 -0.00217 0.00145 0.00665
Hg7 -0.00242 0.00743 0.00024
Hg8 -0.00108 -0.00003 0.00363
Hg9 -0.09149 -0.01386 -0.10406

Hg9 moved by 0.00189 0.00307 -0.01456
Cl1 0.00571 0.00506 -0.00941
Cl2 -0.00029 -0.00121 0.00207
Cl3 -0.00065 0.00071 0.00047
Cl4 0.00094 0.00198 0.00202
Cl5 0.00182 -0.00013 0.00199
Cl6 0.00027 0.00126 -0.00211
Cl7 -0.00051 -0.00061 -0.00068
Cl8 -0.00236 -0.00175 -0.00140
Cl9 -0.00266 -0.00144 -0.00203
Cl10 0.00130 0.00101 -0.00058
Cl11 0.00112 0.00096 0.00190
Cl12 0.00166 -0.00014 -0.00371
Cl13 -0.05317 -0.00749 -0.04136
Cl14 0.00319 -0.00054 -0.00038
Cl15 0.00263 0.00001 0.00151
Cl16 -0.00243 -0.00122 -0.00129
Cl17 -0.00084 0.00110 -0.00011
Cl18 -0.04942 -0.00828 -0.04830
Cl19 -0.00108 0.00041 0.00202
Cl20 0.00065 0.00006 -0.00057
Cl21 -0.00093 0.00016 0.00135
Cl22 0.00137 -0.00073 0.00234
Cl23 0.00114 0.00051 0.00082
Cl24 -0.00035 -0.00073 0.00073
Cl25 -0.00131 0.00014 0.00092
Cl26 -0.00248 0.00152 -0.00245
Cl27 -0.00141 0.00080 0.00202
K1 -0.00007 0.00053 -0.00196
K2 0.00001 -0.00084 -0.00246
K3 -0.00003 -0.00105 -0.00241
K4 -0.00126 -0.00193 0.00070
Cs1 -0.00070 -0.00001 0.00572
Cs2 -0.00038 0.00108 0.00071
Cs3 -0.00179 0.00049 -0.00278
Au1 0.00099 -0.00183 -0.00228
Au2 0.00035 -0.00023 -0.00057
Hg1 0.00254 0.00331 0.00171
Hg2 0.00037 0.00013 -0.00257
Hg3 -0.00103 0.00173 -0.00310
Hg4 -0.00051 -0.00175 -0.00299
Hg5 0.00060 0.00696 0.00386
Hg6 0.00364 0.00143 -0.00227
Hg7 0.00289 -0.00937 0.00008
Hg8 0.00053 -0.00158 -0.00187
Hg9 0.09193 0.01150 0.10670
```

### The modes' shifts

Each relaxed mode's eigenvector was applied to the two cells' dynamical matrices, which gives its frequency in each to first order and keeps the modes paired. The bulk modulus from the two cells is 0.3891/0.02400 = 16.2 GPa. For the highest mode the slope is (365.91 − 365.56)/0.3891 = 0.90 cm⁻¹ per GPa, and its Grüneisen parameter, the modulus times the slope over the frequency, is 16.2 × 0.90/365.8 = 0.04. An error bar is half the difference between the slopes from squeezing and from stretching, so it holds both the noise and the curvature.

| cm⁻¹ | Symmetry | Squeezed | Stretched | Slope (cm⁻¹ per GPa) | Grüneisen parameter | Kinetic energy and motion |
| --- | --- | --- | --- | --- | --- | --- |
| 16.94 | A | 17.40 | 16.56 | 2.15 ± 0.14 | 2.05 | Hg 75%, Cl 16% |
| 18.83 | A | 19.46 | 18.30 | 2.98 ± 0.17 | 2.56 | Hg 64%, Cl 19% |
| 20.02 | A | 20.60 | 19.56 | 2.67 ± 0.24 | 2.16 | Hg 60%, Cl 20%, Cs 17% |
| 20.52 | A | 20.64 | 20.47 | 0.45 ± 0.18 | 0.35 | Hg 34%, Cl 28%, Au 22% |
| 22.76 | A | 23.31 | 22.38 | 2.39 ± 0.38 | 1.70 | Hg 45%, Cl 23%, Au 18% |
| 24.41 | A | 24.96 | 23.95 | 2.59 ± 0.16 | 1.72 | Hg 29%, Au 28%, Cl 24% |
| 25.09 | A | 25.95 | 24.32 | 4.21 ± 0.14 | 2.72 | Hg 39%, Au 29%, Cl 22% |
| 26.56 | A | 27.12 | 26.06 | 2.73 ± 0.07 | 1.67 | Hg 57%, Cl 20% |
| 27.35 | A | 27.80 | 26.97 | 2.12 ± 0.15 | 1.25 | Hg 54%, Cs 20% |
| 27.97 | A | 28.73 | 27.32 | 3.62 ± 0.17 | 2.10 | Hg 48%, Au 21%, Cl 20% |
| 29.09 | A | 29.70 | 28.58 | 2.87 ± 0.19 | 1.60 | Hg 43%, Cl 23%, Au 16% |
| 30.50 | A | 30.99 | 30.09 | 2.31 ± 0.15 | 1.23 | Hg 57%, Cs 20%, Cl 17% |
| 32.22 | A | 33.01 | 31.50 | 3.90 ± 0.06 | 1.96 | Hg 68%, Cl 18% |
| 32.96 | A | 34.11 | 31.96 | 5.51 ± 0.23 | 2.71 | Hg 58%, Cl 20% |
| 34.99 | A | 35.78 | 34.33 | 3.71 ± 0.24 | 1.72 | Hg 49%, Cs 34% |
| 35.31 | A | 35.99 | 34.68 | 3.38 ± 0.06 | 1.55 | Hg 69%, Cl 18% |
| 36.78 | A | 37.56 | 36.10 | 3.76 ± 0.14 | 1.66 | Hg 59%, Cl 23% |
| 37.06 | A | 37.82 | 36.37 | 3.71 ± 0.08 | 1.62 | Hg 60% |
| 38.01 | A | 38.64 | 37.46 | 3.03 ± 0.15 | 1.29 | Hg 50%, Cl 27% |
| 38.96 | A | 39.76 | 38.25 | 3.90 ± 0.11 | 1.62 | Hg 53%, Cl 18%, Au 16% |
| 40.13 | A | 40.96 | 39.37 | 4.09 ± 0.08 | 1.65 | Hg 55%, Cl 18% |
| 40.47 | A | 41.20 | 39.86 | 3.45 ± 0.22 | 1.38 | Hg 48%, Cs 24%, Cl 17% |
| 41.50 | A | 42.24 | 40.83 | 3.63 ± 0.11 | 1.42 | Hg 57%, Cl 21% |
| 41.89 | A | 42.77 | 41.06 | 4.39 ± 0.03 | 1.70 | Hg 61%, Cl 18%, Au 16% |
| 42.96 | A | 43.86 | 42.13 | 4.44 ± 0.10 | 1.68 | Hg 51%, Cl 24% |
| 44.43 | A | 45.05 | 43.88 | 3.02 ± 0.09 | 1.10 | Hg 44%, Au 21%, Cl 20% |
| 44.90 | A | 46.12 | 43.76 | 6.05 ± 0.02 | 2.19 | Hg 56%, Cl 20%, Cs 16% |
| 45.11 | A | 45.96 | 44.34 | 4.15 ± 0.10 | 1.49 | Hg 53%, Cl 23% |
| 46.86 | A | 47.76 | 46.05 | 4.39 ± 0.13 | 1.52 | Hg 42%, Cl 35% |
| 47.53 | A | 48.31 | 46.82 | 3.85 ± 0.08 | 1.31 | Hg 44%, Cl 21%, Cs 21% |
| 48.84 | A | 49.78 | 47.96 | 4.69 ± 0.05 | 1.56 | Hg 37%, Cl 27%, Cs 21% |
| 49.56 | A | 50.60 | 48.63 | 5.06 ± 0.14 | 1.66 | Hg 37%, Cl 34%, Cs 21% |
| 51.00 | A | 52.01 | 50.09 | 4.95 ± 0.13 | 1.57 | Hg 38%, Cl 35% |
| 52.32 | A | 53.24 | 51.46 | 4.58 ± 0.04 | 1.42 | Hg 34%, Cl 24%, Cs 18% |
| 53.12 | A | 54.24 | 52.08 | 5.55 ± 0.06 | 1.70 | Hg 35%, Cl 27%, Cs 22% |
| 53.81 | A | 54.84 | 52.87 | 5.05 ± 0.10 | 1.52 | Hg 40%, Cl 26%, Cs 23% |
| 54.92 | A | 55.96 | 53.97 | 5.11 ± 0.10 | 1.51 | Cl 38%, Hg 25%, Cs 18% |
| 55.84 | A | 56.67 | 55.11 | 4.00 ± 0.17 | 1.16 | Cl 45%, Hg 26%, Cs 21% |
| 57.91 | A | 59.06 | 56.86 | 5.66 ± 0.09 | 1.58 | Cl 39%, Cs 24%, Hg 20% |
| 58.92 | A | 60.35 | 57.57 | 7.15 ± 0.01 | 1.97 | Cl 52%, Hg 32% |
| 59.47 | A | 60.77 | 58.26 | 6.47 ± 0.03 | 1.76 | Hg 45%, Cl 29% |
| 61.37 | A | 62.38 | 60.46 | 4.94 ± 0.13 | 1.30 | Cl 43%, Hg 25%, Cs 17% |
| 63.64 | A | 64.57 | 62.80 | 4.55 ± 0.13 | 1.16 | Cl 47%, Hg 30% |
| 63.88 | A | 64.96 | 62.91 | 5.27 ± 0.14 | 1.34 | Cl 56%, Hg 19% |
| 65.17 | A | 66.22 | 64.21 | 5.18 ± 0.07 | 1.29 | Cl 53%, Hg 22% |
| 66.76 | A | 68.03 | 65.56 | 6.33 ± 0.03 | 1.54 | Cl 60%, Hg 23% |
| 69.13 | A | 70.16 | 68.21 | 5.01 ± 0.12 | 1.18 | Cl 54%, K 18%, Hg 15% |
| 70.12 | A | 70.98 | 69.35 | 4.19 ± 0.10 | 0.97 | Cl 46%, Hg 29% |
| 71.01 | A | 72.31 | 69.82 | 6.39 ± 0.09 | 1.46 | Cl 52%, Hg 21%, Cs 15% |
| 74.25 | A | 75.15 | 73.45 | 4.39 ± 0.12 | 0.96 | Cl 55% |
| 76.14 | A | 77.26 | 75.08 | 5.60 ± 0.02 | 1.19 | Cl 61% |
| 77.31 | A | 78.43 | 76.29 | 5.50 ± 0.07 | 1.15 | Cl 54%, K 25% |
| 79.56 | A | 80.87 | 78.32 | 6.54 ± 0.01 | 1.33 | Cl 64% |
| 83.36 | A | 84.85 | 81.96 | 7.43 ± 0.01 | 1.45 | Cl 69%, K 17% |
| 83.90 | A | 85.34 | 82.54 | 7.21 ± 0.01 | 1.39 | Cl 71%, K 17% |
| 85.91 | A | 87.21 | 84.67 | 6.53 ± 0.03 | 1.23 | Cl 69%, K 23% |
| 87.09 | A | 88.24 | 86.04 | 5.64 ± 0.10 | 1.05 | Cl 74% |
| 87.61 | A | 88.82 | 86.46 | 6.06 ± 0.03 | 1.12 | Cl 45%, K 33% |
| 87.96 | A | 89.63 | 86.37 | 8.37 ± 0.05 | 1.54 | Cl 66%, K 23% |
| 91.78 | A | 92.84 | 90.77 | 5.33 ± 0.03 | 0.94 | Cl 43%, K 39% |
| 92.02 | A | 93.55 | 90.58 | 7.62 ± 0.03 | 1.34 | Cl 71%, K 19% |
| 93.39 | A | 94.88 | 91.97 | 7.48 ± 0.04 | 1.30 | Cl 65%, K 26% |
| 94.50 | A | 95.92 | 93.15 | 7.13 ± 0.04 | 1.22 | Cl 71% |
| 96.96 | A | 98.65 | 95.37 | 8.42 ± 0.01 | 1.41 | Cl 65%, K 23% |
| 98.43 | A | 100.04 | 96.89 | 8.10 ± 0.08 | 1.33 | Cl 65%, K 21% |
| 99.44 | A | 100.89 | 98.04 | 7.33 ± 0.07 | 1.19 | Cl 72%, K 18% |
| 101.72 | A | 102.92 | 100.59 | 5.98 ± 0.03 | 0.95 | Cl 77% |
| 103.97 | A | 105.81 | 102.22 | 9.23 ± 0.05 | 1.44 | Cl 73%, K 17% |
| 105.12 | A | 106.71 | 103.61 | 7.96 ± 0.01 | 1.23 | Cl 83% |
| 106.15 | A | 107.83 | 104.53 | 8.46 ± 0.10 | 1.29 | Cl 77% |
| 107.48 | A | 109.31 | 105.72 | 9.22 ± 0.08 | 1.39 | Cl 83% |
| 110.03 | A | 111.85 | 108.27 | 9.21 ± 0.12 | 1.36 | Cl 76% |
| 110.91 | A | 112.65 | 109.25 | 8.74 ± 0.06 | 1.28 | Cl 83% |
| 112.20 | A | 113.84 | 110.65 | 8.19 ± 0.03 | 1.18 | Cl 81% |
| 113.01 | A | 114.89 | 111.19 | 9.51 ± 0.13 | 1.36 | Cl 90% |
| 114.16 | A | 115.71 | 112.67 | 7.82 ± 0.08 | 1.11 | Cl 80% |
| 115.62 | A | 117.78 | 113.52 | 10.96 ± 0.14 | 1.54 | Cl 91% |
| 117.84 | A | 119.62 | 116.13 | 8.98 ± 0.07 | 1.24 | Cl 76%, K 17% |
| 119.73 | A | 122.81 | 116.73 | 15.62 ± 0.26 | 2.12 | Cl 72%, K 23% |
| 121.27 | A | 122.97 | 119.62 | 8.61 ± 0.12 | 1.15 | Cl 74%, K 19% |
| 121.89 | A | 123.82 | 120.00 | 9.80 ± 0.17 | 1.30 | Cl 74%, K 19% |
| 122.60 | A | 124.52 | 120.74 | 9.71 ± 0.15 | 1.28 | Cl 88% |
| 126.31 | A | 128.63 | 124.05 | 11.78 ± 0.18 | 1.51 | Cl 79% |
| 127.75 | A | 130.04 | 125.50 | 11.65 ± 0.24 | 1.48 | Cl 73%, K 23% |
| 128.53 | A | 130.80 | 126.28 | 11.61 ± 0.25 | 1.47 | Cl 84% |
| 130.90 | A | 132.84 | 128.98 | 9.92 ± 0.21 | 1.23 | Cl 85% |
| 131.08 | A | 132.96 | 129.25 | 9.56 ± 0.14 | 1.18 | Cl 84% |
| 132.51 | A | 134.78 | 130.29 | 11.52 ± 0.19 | 1.41 | Cl 82% |
| 135.32 | A | 137.37 | 133.28 | 10.51 ± 0.26 | 1.26 | Cl 79%, K 19% |
| 135.91 | A | 138.03 | 133.85 | 10.75 ± 0.18 | 1.28 | Cl 71%, K 26% |
| 137.13 | A | 138.96 | 135.32 | 9.34 ± 0.21 | 1.10 | Cl 88% |
| 138.03 | A | 140.01 | 136.09 | 10.08 ± 0.22 | 1.18 | Cl 89% |
| 142.04 | A | 144.39 | 139.74 | 11.96 ± 0.23 | 1.37 | Cl 87% |
| 142.83 | A | 145.11 | 140.59 | 11.62 ± 0.26 | 1.32 | Cl 86% |
| 144.03 | A | 146.55 | 141.55 | 12.83 ± 0.27 | 1.44 | Cl 86% |
| 144.70 | A | 147.43 | 142.02 | 13.91 ± 0.26 | 1.56 | Cl 82% |
| 146.73 | A | 149.32 | 144.22 | 13.12 ± 0.19 | 1.45 | Cl 92% |
| 149.48 | A | 152.21 | 146.82 | 13.85 ± 0.22 | 1.50 | Cl 90% |
| 150.65 | A | 153.63 | 147.72 | 15.19 ± 0.30 | 1.64 | Cl 85% |
| 153.71 | A | 156.56 | 150.91 | 14.52 ± 0.27 | 1.53 | Cl 80%, K 18% |
| 155.75 | A | 158.62 | 152.92 | 14.64 ± 0.31 | 1.52 | Cl 81%, K 18% |
| 157.33 | A | 160.55 | 154.17 | 16.41 ± 0.31 | 1.69 | Cl 84%, K 15% |
| 158.50 | A | 161.17 | 155.91 | 13.53 ± 0.21 | 1.38 | Cl 91% |
| 160.23 | A | 162.99 | 157.50 | 14.11 ± 0.31 | 1.43 | Cl 81%, K 15% |
| 165.27 | A | 168.10 | 162.48 | 14.45 ± 0.29 | 1.42 | Cl 93% |
| 165.66 | A | 168.80 | 162.58 | 15.98 ± 0.34 | 1.56 | Cl 91% |
| 167.72 | A | 170.67 | 164.79 | 15.09 ± 0.38 | 1.46 | Cl 88% |
| 169.76 | A | 172.83 | 166.74 | 15.65 ± 0.33 | 1.49 | Cl 78%, K 21% |
| 176.94 | A | 180.39 | 173.53 | 17.62 ± 0.38 | 1.61 | Cl 90% |
| 183.29 | A | 186.15 | 180.43 | 14.69 ± 0.44 | 1.30 | Cl 56%, K 43% |
| 263.74 | A | 264.79 | 262.67 | 5.44 ± 0.20 | 0.33 | Cl 99%; stretches Hg–Cl |
| 267.87 | A | 268.49 | 267.17 | 3.38 ± 0.31 | 0.20 | Cl 100%; stretches Hg–Cl |
| 274.76 | A | 275.74 | 273.69 | 5.27 ± 0.35 | 0.31 | Cl 99%; stretches Hg–Cl |
| 279.42 | A | 280.79 | 277.97 | 7.24 ± 0.41 | 0.42 | Cl 100%; stretches Hg–Cl |
| 286.33 | A | 287.37 | 285.30 | 5.30 ± 0.14 | 0.30 | Cl 100%; stretches Hg–Cl |
| 291.83 | A | 292.52 | 291.10 | 3.64 ± 0.19 | 0.20 | Cl 99%; stretches Hg–Cl |
| 297.95 | A | 297.65 | 298.13 | -1.24 ± 0.30 | -0.07 | Cl 99%; stretches Hg–Cl |
| 303.09 | A | 303.12 | 302.96 | 0.42 ± 0.30 | 0.02 | Cl 99%; stretches Hg–Cl |
| 308.84 | A | 309.25 | 308.40 | 2.20 ± 0.15 | 0.12 | Cl 100%; stretches Au–Cl |
| 314.47 | A | 314.64 | 314.18 | 1.19 ± 0.37 | 0.06 | Cl 99%; stretches Hg–Cl |
| 316.27 | A | 316.70 | 315.80 | 2.32 ± 0.14 | 0.12 | Cl 99%; stretches Au–Cl |
| 318.56 | A | 319.48 | 317.60 | 4.83 ± 0.23 | 0.25 | Cl 77%, Hg 23%; stretches Hg–Cl |
| 324.78 | A | 325.30 | 324.18 | 2.89 ± 0.31 | 0.14 | Cl 77%, Hg 22%; stretches Hg–Cl |
| 329.00 | A | 330.01 | 327.91 | 5.42 ± 0.35 | 0.27 | Cl 77%, Hg 21%; stretches Hg–Cl |
| 329.55 | A | 330.24 | 328.82 | 3.63 ± 0.19 | 0.18 | Cl 75%, Au 20%; stretches Au–Cl |
| 331.47 | A | 332.73 | 330.10 | 6.77 ± 0.49 | 0.33 | Cl 77%, Hg 20%; stretches Hg–Cl |
| 335.33 | A | 335.85 | 334.79 | 2.74 ± 0.15 | 0.13 | Cl 75%, Au 24%; stretches Au–Cl |
| 338.15 | A | 338.99 | 337.28 | 4.40 ± 0.18 | 0.21 | Cl 77%, Hg 23%; stretches Hg–Cl |
| 346.17 | A | 346.69 | 345.55 | 2.94 ± 0.34 | 0.14 | Cl 77%, Hg 23%; stretches Hg–Cl |
| 354.26 | A | 354.00 | 354.36 | -0.93 ± 0.37 | -0.04 | Cl 76%, Hg 24%; stretches Hg–Cl |
| 357.34 | A | 357.31 | 357.21 | 0.26 ± 0.41 | 0.01 | Cl 76%, Hg 24%; stretches Hg–Cl |
| 365.84 | A | 365.91 | 365.56 | 0.90 ± 0.56 | 0.04 | Cl 76%, Hg 23%; stretches Hg–Cl |

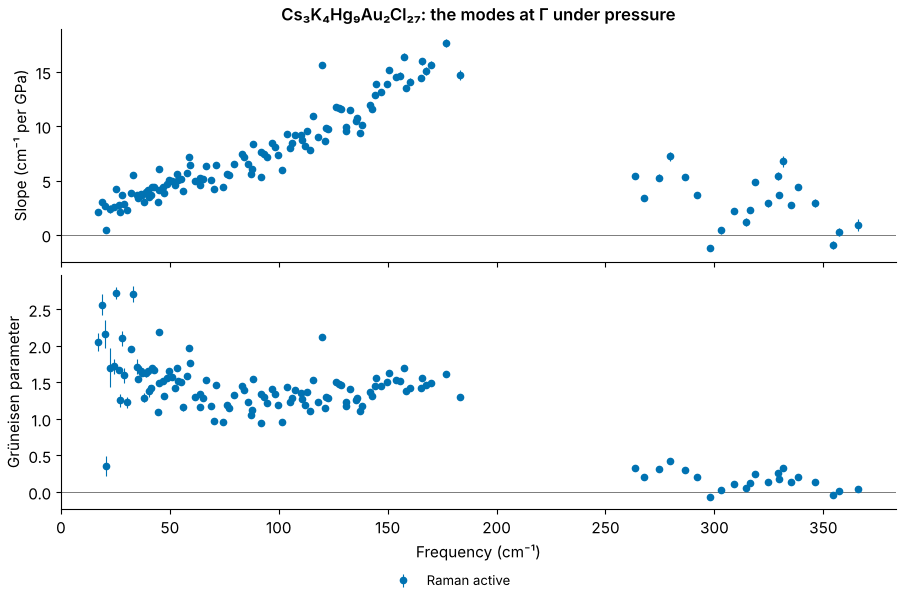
The slope with pressure (top) and the Grüneisen parameter (bottom) of each mode at Γ of ordering F1-2 (P1). An error bar is half the difference between the slopes from squeezing and from stretching.

The error bars are numerical, and rounded up. They leave out the functional's own error, which is usually the larger, and all effects of temperature.

```
Our DFT code, r²SCAN+rVV10, the forces in the squeezed cell: 45 atoms (P1 at rest), 3×3×2 k-points, 500 eV, 5 s (median of 230 runs) on one NVIDIA GB200 GPU
Our DFT code, r²SCAN+rVV10, the forces in the squeezed cell: 45 atoms (P1 at rest), 3×3×2 k-points, 500 eV, 8 s (median of 41 runs) on one NVIDIA H100 GPU
Our DFT code, r²SCAN+rVV10, the forces in the stretched cell: 45 atoms (P1 at rest), 3×3×2 k-points, 500 eV, 8 s (median of 271 runs) on one NVIDIA H100 GPU
```

## Photoelasticity: polymorph F1 of Cs3K4Hg9Au2Cl27

### Ordering F1-1 (P1)

It stands for 51% of the polymorph at 300 K. Its modes are its own, so what follows isn't averaged with other orderings.

The modes are from r²SCAN+rVV10, and the response to a field from r²SCAN, in our DFT code.

A strain changes the refractive indices. The photoelastic tensor p is the slope of the inverse of ε∞ against the strain.

The relaxed cell was strained in each of the six ways, in both senses, with the atoms held at their fractional places. The stress in GPa, positive in tension, and the forces in eV/Å are from r²SCAN+rVV10 on a mesh of 3×3×2 k-points. ε∞ is from r²SCAN on a mesh of 2×2×2. Shears are engineering strains, and tensors are listed as xx, yy, zz, yz, xz and xy. Our DFT code returned:

```
strain xx +1%
stress 0.8574 0.2808 0.3517 0.0612 0.2388 0.1177
ε∞ 3.400536 3.188645 3.193482 0.153299 0.059464 0.085298
Cl1 -0.01670 -0.00717 0.00871
Cl2 0.00090 -0.00004 -0.00202
Cl3 -0.06902 -0.07861 0.01512
Cl4 0.09549 0.00646 0.08017
Cl5 0.13200 0.01128 0.08260
Cl6 -0.07116 -0.08144 -0.00030
Cl7 -0.10626 -0.00350 -0.08346
Cl8 -0.07606 -0.05701 -0.07511
Cl9 -0.07080 -0.05014 -0.08071
Cl10 0.07773 0.06108 0.07892
Cl11 0.08792 0.05325 0.08775
Cl12 0.01644 0.01177 -0.01004
Cl13 0.12892 0.01871 0.08094
Cl14 0.21396 0.04983 0.03708
Cl15 0.11937 0.01152 0.07776
Cl16 -0.21328 -0.04159 -0.04043
Cl17 -0.12372 0.00128 -0.07602
Cl18 -0.10691 -0.00939 -0.07767
Cl19 0.00891 0.00598 -0.00567
Cl20 0.07899 0.08408 -0.00624
Cl21 0.00273 -0.00886 0.01087
Cl22 0.13873 0.00843 0.08553
Cl23 0.09944 0.00210 0.07741
Cl24 0.06499 0.07674 -0.00593
Cl25 -0.11004 -0.00207 -0.07124
Cl26 -0.10821 -0.02135 -0.08602
Cl27 -0.14824 -0.01167 -0.08336
K1 -0.00779 -0.00752 0.00969
K2 -0.00876 -0.00469 -0.00383
K3 0.00825 0.00428 -0.00593
K4 -0.00769 -0.00452 0.00645
Cs1 0.00058 -0.00189 -0.00454
Cs2 0.00146 0.00127 0.00311
Cs3 0.00003 0.00899 -0.00389
Au1 -0.00250 -0.00219 0.00677
Au2 0.00238 0.00326 -0.00393
Hg1 -0.00467 -0.00675 -0.00421
Hg2 -0.01071 0.00213 -0.01370
Hg3 -0.00312 0.00197 0.00589
Hg4 0.00873 -0.00617 -0.00823
Hg5 0.00123 -0.00732 -0.00087
Hg6 -0.01579 -0.00723 -0.00448
Hg7 0.00701 0.00287 0.01245
Hg8 -0.00159 -0.00524 0.00208
Hg9 -0.01316 -0.00090 -0.01147

strain xx -1%
stress -0.9218 -0.2949 -0.3859 -0.0653 -0.2625 -0.1235
ε∞ 3.392384 3.191817 3.207222 0.151045 0.057264 0.088186
Cl1 0.01827 0.00721 -0.00908
Cl2 -0.00014 0.00071 0.00092
Cl3 0.06837 0.07944 -0.01701
Cl4 -0.09890 -0.00696 -0.08399
Cl5 -0.14298 -0.01219 -0.09211
Cl6 0.07128 0.08347 -0.00042
Cl7 0.11414 0.00313 0.09261
Cl8 0.07405 0.05777 0.07924
Cl9 0.07328 0.05423 0.08576
Cl10 -0.07996 -0.06595 -0.08238
Cl11 -0.08568 -0.05531 -0.09065
Cl12 -0.01608 -0.01037 0.00944
Cl13 -0.13888 -0.02091 -0.09032
Cl14 -0.23865 -0.05701 -0.04222
Cl15 -0.12696 -0.01411 -0.08608
Cl16 0.24035 0.04815 0.04633
Cl17 0.13343 -0.00303 0.08266
Cl18 0.11375 0.01048 0.08296
Cl19 -0.00979 -0.00581 0.00526
Cl20 -0.08015 -0.08535 0.00758
Cl21 -0.00113 0.00859 -0.01172
Cl22 -0.14756 -0.00752 -0.09419
Cl23 -0.10678 -0.00290 -0.08420
Cl24 -0.06659 -0.07928 0.00858
Cl25 0.11856 0.00362 0.07881
Cl26 0.11229 0.02338 0.09274
Cl27 0.16208 0.01256 0.09346
K1 0.00789 0.00945 -0.01130
K2 0.00639 0.00558 0.00322
K3 -0.00707 -0.00569 0.00775
K4 0.00699 0.00629 -0.00830
Cs1 -0.00054 0.00222 0.00462
Cs2 -0.00226 -0.00040 -0.00330
Cs3 0.00024 -0.01256 0.00426
Au1 0.00381 0.00218 -0.00791
Au2 -0.00109 -0.00106 0.00336
Hg1 0.00825 0.00976 0.00515
Hg2 0.01446 -0.00346 0.01645
Hg3 -0.00063 -0.00196 -0.00627
Hg4 -0.01139 0.00747 0.00938
Hg5 -0.00449 0.00595 0.00036
Hg6 0.01302 0.00584 0.00347
Hg7 -0.00959 -0.00334 -0.01511
Hg8 -0.00154 0.00743 -0.00245
Hg9 0.01795 0.00028 0.01462

strain yy +1%
stress 0.2782 0.4376 0.1650 0.0263 0.0242 0.0849
ε∞ 3.375366 3.162743 3.180857 0.146349 0.057437 0.092973
Cl1 0.00500 -0.02436 0.00438
Cl2 -0.00020 -0.00098 -0.00074
Cl3 -0.10646 -0.13738 0.03202
Cl4 0.02611 0.01385 0.00660
Cl5 0.01541 -0.00208 0.00953
Cl6 -0.09439 -0.12675 0.01036
Cl7 -0.02021 -0.02187 -0.00263
Cl8 -0.04043 -0.03180 -0.03649
Cl9 -0.02702 -0.01539 -0.02644
Cl10 0.04281 0.03214 0.04165
Cl11 0.03083 0.01819 0.03500
Cl12 -0.00334 0.01772 -0.00029
Cl13 0.02054 -0.00483 0.00082
Cl14 0.01494 0.00753 -0.00164
Cl15 0.01771 -0.00893 0.00890
Cl16 -0.01670 -0.00405 0.00081
Cl17 -0.01778 -0.00661 -0.00583
Cl18 -0.02326 -0.00990 -0.00338
Cl19 -0.00127 0.01990 0.00028
Cl20 0.10521 0.13440 -0.01827
Cl21 0.00627 -0.02962 -0.00022
Cl22 0.01193 0.01152 0.00230
Cl23 0.01995 0.01981 0.00276
Cl24 0.09618 0.13317 -0.02467
Cl25 -0.01622 0.02470 -0.00601
Cl26 -0.01859 0.00664 -0.01078
Cl27 -0.00673 -0.00246 -0.00853
K1 -0.01303 -0.00441 -0.00684
K2 -0.01462 -0.00338 -0.00674
K3 0.01480 0.00062 0.00430
K4 -0.01055 -0.00718 -0.00820
Cs1 0.00284 -0.00336 0.00665
Cs2 -0.00275 0.00294 -0.00536
Cs3 0.01369 0.00480 0.00948
Au1 -0.00355 -0.00454 0.00533
Au2 0.00396 0.00264 -0.00665
Hg1 -0.00636 -0.00518 -0.00471
Hg2 0.01311 -0.01518 -0.00584
Hg3 -0.00917 0.00231 0.00555
Hg4 0.00842 0.00382 -0.00042
Hg5 -0.00699 -0.00805 -0.00263
Hg6 -0.00203 -0.00042 -0.00457
Hg7 -0.00767 0.01884 0.00816
Hg8 -0.00672 0.01151 0.00993
Hg9 0.00633 -0.00831 -0.00693

strain yy -1%
stress -0.2978 -0.4751 -0.1772 -0.0287 -0.0244 -0.0826
ε∞ 3.416915 3.217332 3.219327 0.157931 0.059258 0.080504
Cl1 -0.00433 0.02768 -0.00522
Cl2 0.00094 0.00198 -0.00072
Cl3 0.11264 0.14231 -0.03564
Cl4 -0.02490 -0.01561 -0.00340
Cl5 -0.01707 0.00243 -0.01100
Cl6 0.10036 0.13217 -0.01144
Cl7 0.02068 0.02352 0.00323
Cl8 0.03840 0.02960 0.03783
Cl9 0.02914 0.01605 0.02780
Cl10 -0.04526 -0.03345 -0.04248
Cl11 -0.02717 -0.01704 -0.03372
Cl12 0.00413 -0.01840 -0.00017
Cl13 -0.02134 0.00568 -0.00075
Cl14 -0.01517 -0.00777 0.00174
Cl15 -0.01797 0.00963 -0.00882
Cl16 0.01924 0.00534 -0.00066
Cl17 0.01761 0.00644 0.00442
Cl18 0.02398 0.01122 0.00112
Cl19 0.00074 -0.02288 0.00059
Cl20 -0.11232 -0.13869 0.02027
Cl21 -0.00400 0.03393 0.00014
Cl22 -0.01052 -0.01145 -0.00258
Cl23 -0.02127 -0.02234 -0.00203
Cl24 -0.10446 -0.14040 0.02863
Cl25 0.01703 -0.02663 0.00584
Cl26 0.01574 -0.00799 0.00906
Cl27 0.00773 0.00224 0.00972
K1 0.01422 0.00530 0.00708
K2 0.01364 0.00433 0.00573
K3 -0.01488 -0.00108 -0.00374
K4 0.01083 0.00852 0.00811
Cs1 -0.00275 0.00417 -0.00757
Cs2 0.00220 -0.00217 0.00594
Cs3 -0.01499 -0.00758 -0.01075
Au1 0.00454 0.00460 -0.00613
Au2 -0.00251 0.00002 0.00627
Hg1 0.01038 0.00716 0.00572
Hg2 -0.01357 0.01940 0.00778
Hg3 0.00752 -0.00354 -0.00511
Hg4 -0.01033 -0.00275 0.00078
Hg5 0.00482 0.00619 0.00261
Hg6 -0.00150 -0.00122 0.00291
Hg7 0.00863 -0.02450 -0.00966
Hg8 0.00693 -0.01610 -0.01047
Hg9 -0.00576 0.01169 0.00877

strain zz +1%
stress 0.3571 0.1678 0.4496 0.0573 0.1218 0.0583
ε∞ 3.377491 3.177069 3.184659 0.155254 0.065583 0.085534
Cl1 -0.00804 -0.01809 0.01169
Cl2 0.00273 -0.00098 -0.00421
Cl3 -0.00930 -0.01499 0.01394
Cl4 0.06695 0.00755 0.06200
Cl5 0.05626 0.01688 0.03202
Cl6 -0.01338 -0.00887 -0.00239
Cl7 -0.06262 0.00966 -0.03620
Cl8 -0.06623 -0.05952 -0.04660
Cl9 -0.06959 -0.04808 -0.06375
Cl10 0.05707 0.05184 0.03090
Cl11 0.05719 0.04181 0.04242
Cl12 0.00982 0.01768 -0.01306
Cl13 0.05132 0.01585 0.04256
Cl14 0.02553 0.00129 0.00171
Cl15 0.06208 0.00810 0.03784
Cl16 -0.01946 -0.00186 0.00503
Cl17 -0.04815 0.01128 -0.03655
Cl18 -0.06300 -0.00846 -0.05973
Cl19 0.00263 0.00714 -0.00635
Cl20 0.01217 0.00810 -0.01899
Cl21 0.00477 -0.01348 0.00697
Cl22 0.06789 -0.00785 0.04032
Cl23 0.06004 0.00064 0.05607
Cl24 0.01496 0.00805 0.00156
Cl25 -0.05223 -0.01046 -0.03330
Cl26 -0.06126 -0.01678 -0.04504
Cl27 -0.05884 -0.00717 -0.03378
K1 0.00091 0.00168 -0.00725
K2 0.00247 0.01081 0.00319
K3 0.00047 -0.00058 0.00797
K4 0.00018 0.00143 -0.00426
Cs1 -0.00014 0.00715 -0.00554
Cs2 0.00071 -0.00546 0.00497
Cs3 -0.00211 -0.00898 0.00131
Au1 -0.00129 0.00236 0.00826
Au2 0.00291 0.00140 -0.00377
Hg1 0.00731 0.00110 0.01085
Hg2 0.01242 0.00203 -0.00637
Hg3 -0.02721 0.00247 0.00522
Hg4 0.00440 -0.00172 -0.01262
Hg5 -0.00299 -0.00206 -0.00096
Hg6 0.00252 0.00341 0.00877
Hg7 -0.02412 0.00479 0.00157
Hg8 -0.01901 -0.00586 0.00120
Hg9 0.02325 -0.00327 0.00239

strain zz -1%
stress -0.3800 -0.1743 -0.4843 -0.0564 -0.1230 -0.0572
ε∞ 3.414982 3.202883 3.215803 0.148931 0.051050 0.088008
Cl1 0.00972 0.01876 -0.01328
Cl2 -0.00218 0.00174 0.00313
Cl3 0.00638 0.01307 -0.01526
Cl4 -0.06819 -0.00782 -0.06004
Cl5 -0.05942 -0.01802 -0.03223
Cl6 0.01150 0.00798 0.00332
Cl7 0.06586 -0.01161 0.03665
Cl8 0.06661 0.06045 0.04637
Cl9 0.07527 0.05185 0.06473
Cl10 -0.06056 -0.05543 -0.02787
Cl11 -0.05442 -0.04169 -0.03812
Cl12 -0.00989 -0.01697 0.01330
Cl13 -0.05331 -0.01668 -0.04428
Cl14 -0.02762 -0.00124 -0.00146
Cl15 -0.06397 -0.00932 -0.03796
Cl16 0.02310 0.00257 -0.00569
Cl17 0.04907 -0.01373 0.03558
Cl18 0.06566 0.00882 0.05862
Cl19 -0.00359 -0.00751 0.00692
Cl20 -0.01089 -0.00596 0.02084
Cl21 -0.00234 0.01400 -0.00742
Cl22 -0.06900 0.01008 -0.04125
Cl23 -0.06394 -0.00082 -0.05640
Cl24 -0.01485 -0.00803 -0.00096
Cl25 0.05476 0.01252 0.03294
Cl26 0.06101 0.01746 0.04432
Cl27 0.06244 0.00727 0.03478
K1 -0.00167 -0.00243 0.00772
K2 -0.00639 -0.01300 -0.00640
K3 0.00137 0.00139 -0.00760
K4 -0.00177 -0.00199 0.00386
Cs1 0.00047 -0.00733 0.00605
Cs2 -0.00128 0.00680 -0.00593
Cs3 0.00278 0.00879 -0.00244
Au1 0.00226 -0.00270 -0.00887
Au2 -0.00143 0.00122 0.00305
Hg1 -0.00474 0.00109 -0.01045
Hg2 -0.01290 -0.00406 0.00835
Hg3 0.02679 -0.00147 -0.00537
Hg4 -0.00646 0.00190 0.01392
Hg5 0.00057 0.00005 0.00089
Hg6 -0.00725 -0.00584 -0.01125
Hg7 0.02604 -0.00375 -0.00247
Hg8 0.02024 0.00821 -0.00119
Hg9 -0.02384 0.00135 -0.00114

strain yz +2%
stress 0.1203 0.0485 0.1056 0.2192 0.1099 0.0050
ε∞ 3.402313 3.187194 3.211878 0.151803 0.059007 0.092570
Cl1 -0.00204 0.00451 -0.01945
Cl2 0.00016 0.00224 -0.00173
Cl3 0.03865 0.06102 -0.02058
Cl4 0.04631 -0.00693 0.02523
Cl5 -0.00171 -0.00091 0.03074
Cl6 0.01803 0.01764 -0.00965
Cl7 -0.03136 0.00960 0.01709
Cl8 -0.07597 -0.06587 -0.10360
Cl9 -0.08049 -0.04788 -0.08357
Cl10 0.09152 0.07156 0.09156
Cl11 0.07899 0.06149 0.07374
Cl12 -0.00448 -0.00339 0.02073
Cl13 0.01082 -0.01799 0.02869
Cl14 0.04308 -0.00994 0.00133
Cl15 0.02112 -0.00324 0.02715
Cl16 -0.03161 0.00664 -0.00205
Cl17 -0.01952 0.00720 0.01759
Cl18 -0.03465 0.00818 -0.02341
Cl19 -0.00106 -0.00058 0.01839
Cl20 -0.02437 -0.03295 0.00480
Cl21 0.00427 -0.00076 -0.02416
Cl22 0.01866 -0.01240 -0.01234
Cl23 0.03135 -0.00930 0.00970
Cl24 -0.03752 -0.04945 0.01104
Cl25 0.00457 0.01556 -0.02240
Cl26 -0.00292 0.00543 -0.02975
Cl27 -0.00916 -0.00169 -0.01841
K1 0.00823 -0.01430 0.00541
K2 -0.01022 -0.00688 0.02349
K3 -0.00520 0.00535 -0.00182
K4 0.00293 -0.01685 0.00619
Cs1 0.00126 0.01474 0.01179
Cs2 0.00146 -0.01057 -0.01080
Cs3 -0.00815 0.01998 -0.01957
Au1 0.00495 0.00904 0.00476
Au2 -0.00467 -0.00815 -0.00344
Hg1 -0.00867 -0.00317 0.00168
Hg2 0.00382 -0.00778 0.02355
Hg3 0.00214 0.00816 0.00292
Hg4 -0.02004 -0.00341 -0.01167
Hg5 -0.00287 -0.00420 -0.00049
Hg6 -0.00353 -0.00094 -0.00142
Hg7 -0.00847 0.00466 -0.01430
Hg8 -0.00923 0.00621 -0.03364
Hg9 0.00560 0.00032 0.01070

strain yz -2%
stress -0.1324 -0.0615 -0.1221 -0.2241 -0.1105 -0.0020
ε∞ 3.390355 3.193066 3.188974 0.152252 0.057674 0.081067
Cl1 0.00374 -0.00617 0.01855
Cl2 0.00066 -0.00142 -0.00011
Cl3 -0.04062 -0.06242 0.01982
Cl4 -0.04511 0.00645 -0.02005
Cl5 0.00050 0.00051 -0.03061
Cl6 -0.02129 -0.02048 0.00959
Cl7 0.03232 -0.00956 -0.01900
Cl8 0.07939 0.06677 0.10640
Cl9 0.08713 0.04991 0.08739
Cl10 -0.09893 -0.07515 -0.09423
Cl11 -0.07879 -0.06128 -0.07502
Cl12 0.00444 0.00632 -0.02124
Cl13 -0.01123 0.01951 -0.02880
Cl14 -0.04414 0.01013 0.00116
Cl15 -0.02113 0.00315 -0.02667
Cl16 0.03438 -0.00639 -0.00045
Cl17 0.01893 -0.01035 -0.02139
Cl18 0.03530 -0.00737 0.01949
Cl19 -0.00065 0.00284 -0.01580
Cl20 0.02618 0.03551 -0.00494
Cl21 -0.00110 0.00005 0.02242
Cl22 -0.01730 0.01597 0.01522
Cl23 -0.03313 0.00860 -0.00754
Cl24 0.03747 0.05017 -0.00977
Cl25 -0.00415 -0.01471 0.02175
Cl26 -0.00003 -0.00686 0.02753
Cl27 0.01045 0.00094 0.01852
K1 -0.00829 0.01635 -0.00734
K2 0.00801 0.00626 -0.02300
K3 0.00669 -0.00731 0.00417
K4 -0.00387 0.01810 -0.00906
Cs1 -0.00136 -0.01640 -0.01247
Cs2 -0.00179 0.01263 0.01106
Cs3 0.00824 -0.02292 0.02286
Au1 -0.00349 -0.00790 -0.00428
Au2 0.00554 0.00967 0.00214
Hg1 0.01228 0.00588 -0.00101
Hg2 -0.00298 0.00673 -0.02231
Hg3 -0.00449 -0.00695 -0.00238
Hg4 0.01892 0.00207 0.01177
Hg5 0.00055 0.00250 0.00029
Hg6 -0.00063 -0.00097 -0.00093
Hg7 0.00791 -0.00455 0.01479
Hg8 0.00890 -0.00600 0.03446
Hg9 -0.00345 -0.00185 -0.01099

strain xz +2%
stress 0.4648 0.0426 0.2269 0.1068 0.4888 0.0596
ε∞ 3.426114 3.212923 3.239660 0.156439 0.053239 0.086399
Cl1 -0.00020 -0.02518 -0.01574
Cl2 -0.00390 0.00517 0.00107
Cl3 0.03364 0.05028 -0.01018
Cl4 0.13773 0.03047 0.09239
Cl5 0.13025 -0.00170 0.08667
Cl6 0.00974 0.02873 -0.01907
Cl7 -0.15061 -0.03000 -0.09702
Cl8 -0.13094 -0.07194 -0.10225
Cl9 -0.13109 -0.07282 -0.10792
Cl10 0.12501 0.08234 0.09176
Cl11 0.14481 0.06950 0.08261
Cl12 -0.00095 0.01687 0.00837
Cl13 0.13067 0.00253 0.08007
Cl14 0.07291 0.02844 0.02209
Cl15 0.14868 0.00240 0.10069
Cl16 -0.07942 -0.02140 -0.01715
Cl17 -0.13765 -0.01128 -0.07251
Cl18 -0.13673 -0.02339 -0.08645
Cl19 0.00612 0.01016 0.00037
Cl20 -0.01439 -0.03638 0.01655
Cl21 0.00488 -0.01377 0.01081
Cl22 0.16961 0.01321 0.10988
Cl23 0.13179 0.02061 0.08711
Cl24 -0.02212 -0.04858 0.02325
Cl25 -0.10316 0.00657 -0.07338
Cl26 -0.14080 0.00519 -0.09700
Cl27 -0.15673 -0.00147 -0.10339
K1 0.02273 0.01288 -0.00245
K2 -0.00287 -0.01065 0.01372
K3 -0.01648 -0.00931 0.00170
K4 0.01407 0.00361 -0.00032
Cs1 -0.00689 0.00077 0.00032
Cs2 0.00542 0.00066 0.00201
Cs3 -0.00765 -0.00893 -0.00167
Au1 0.00954 0.00632 0.00128
Au2 -0.00413 -0.00460 0.00290
Hg1 0.00170 0.00134 0.00845
Hg2 -0.01125 0.00398 0.02335
Hg3 -0.00903 0.00017 -0.03098
Hg4 -0.01742 -0.00967 -0.00205
Hg5 0.00135 -0.00078 0.00338
Hg6 -0.01002 -0.00309 0.00505
Hg7 0.00763 0.00191 -0.01862
Hg8 -0.00844 -0.00116 -0.03546
Hg9 -0.00539 0.00203 0.01779

strain xz -2%
stress -0.5384 -0.0546 -0.2633 -0.1139 -0.5189 -0.0661
ε∞ 3.367755 3.167522 3.162471 0.147816 0.063057 0.087293
Cl1 0.00393 0.02636 0.01580
Cl2 0.00503 -0.00441 -0.00223
Cl3 -0.03676 -0.05150 0.00809
Cl4 -0.15256 -0.03489 -0.10351
Cl5 -0.14820 0.00059 -0.09607
Cl6 -0.01360 -0.03072 0.01800
Cl7 0.16682 0.03134 0.10918
Cl8 0.13871 0.07996 0.11248
Cl9 0.14498 0.08353 0.12157
Cl10 -0.13569 -0.09252 -0.09921
Cl11 -0.15328 -0.07801 -0.09218
Cl12 0.00015 -0.01614 -0.00976
Cl13 -0.14825 -0.00591 -0.09014
Cl14 -0.07442 -0.03001 -0.02071
Cl15 -0.16636 -0.00529 -0.11013
Cl16 0.08254 0.02332 0.01602
Cl17 0.15234 0.01056 0.08001
Cl18 0.15343 0.02798 0.09667
Cl19 -0.00869 -0.01041 -0.00124
Cl20 0.01719 0.03929 -0.01488
Cl21 -0.00281 0.01416 -0.01092
Cl22 -0.18878 -0.01391 -0.12137
Cl23 -0.14903 -0.02342 -0.09980
Cl24 0.02336 0.04864 -0.02123
Cl25 0.11902 -0.00516 0.08271
Cl26 0.15568 -0.00173 0.10749
Cl27 0.17723 0.00322 0.11309
K1 -0.02220 -0.01039 -0.00031
K2 0.00421 0.01071 -0.01479
K3 0.01652 0.00719 0.00142
K4 -0.01474 -0.00169 -0.00257
Cs1 0.00813 -0.00070 0.00018
Cs2 -0.00703 0.00036 -0.00246
Cs3 0.00839 0.00494 0.00397
Au1 -0.00754 -0.00627 -0.00172
Au2 0.00387 0.00668 -0.00413
Hg1 0.00070 0.00075 -0.00898
Hg2 0.01017 -0.00573 -0.02166
Hg3 0.01034 0.00020 0.03203
Hg4 0.01583 0.01128 0.00529
Hg5 -0.00384 -0.00136 -0.00357
Hg6 0.00605 0.00113 -0.00762
Hg7 -0.00547 -0.00260 0.01770
Hg8 0.01095 0.00372 0.03672
Hg9 0.00368 -0.00313 -0.01725

strain xy +2%
stress 0.2279 0.1536 0.1091 0.0049 0.0626 0.3829
ε∞ 3.402583 3.213507 3.206186 0.157675 0.056871 0.090206
Cl1 -0.00177 0.00630 -0.00672
Cl2 0.00247 -0.00180 -0.00034
Cl3 -0.14374 -0.19458 0.04246
Cl4 0.02214 0.01613 0.03992
Cl5 0.01067 0.01107 -0.00436
Cl6 -0.15277 -0.17363 0.01901
Cl7 -0.00835 -0.00380 -0.02984
Cl8 -0.09710 -0.06451 -0.06917
Cl9 -0.08932 -0.04511 -0.07759
Cl10 0.11039 0.07181 0.09050
Cl11 0.08983 0.04660 0.07074
Cl12 0.00749 -0.00561 0.00061
Cl13 0.03500 0.01540 0.00714
Cl14 0.09997 -0.00674 0.03347
Cl15 0.02978 0.00811 0.00762
Cl16 -0.07573 -0.00449 -0.02196
Cl17 0.01465 0.00432 -0.00516
Cl18 -0.02582 -0.01652 -0.03147
Cl19 -0.00643 0.00741 0.01339
Cl20 0.15411 0.18589 -0.02877
Cl21 0.00494 0.00404 -0.00868
Cl22 0.00942 -0.00909 0.00994
Cl23 0.01196 0.00803 0.02805
Cl24 0.14407 0.17639 -0.03577
Cl25 0.00572 -0.01225 0.00893
Cl26 -0.04538 -0.00819 0.00006
Cl27 -0.02409 0.00835 -0.00280
K1 -0.01992 -0.02445 0.00512
K2 -0.00689 -0.02284 -0.00816
K3 0.01142 0.02593 -0.00347
K4 -0.01157 -0.01889 0.00007
Cs1 -0.00272 0.00491 -0.00039
Cs2 0.00174 -0.00428 0.00301
Cs3 0.02177 0.02655 -0.00608
Au1 0.00024 -0.00530 0.00342
Au2 0.00449 0.00877 -0.00638
Hg1 -0.01695 -0.01643 -0.01049
Hg2 0.02135 0.00946 0.01196
Hg3 0.01352 0.00007 0.00364
Hg4 -0.03646 -0.00139 -0.02034
Hg5 -0.01836 -0.00580 -0.00101
Hg6 -0.00921 -0.00138 -0.00320
Hg7 -0.00010 -0.00778 -0.00699
Hg8 -0.03829 -0.00131 -0.01771
Hg9 0.00382 0.01061 0.00779

strain xy -2%
stress -0.2542 -0.1820 -0.1219 -0.0020 -0.0627 -0.3839
ε∞ 3.390631 3.167739 3.194573 0.146439 0.059973 0.083536
Cl1 0.00291 -0.00575 0.00530
Cl2 -0.00137 0.00242 -0.00130
Cl3 0.15850 0.21631 -0.05002
Cl4 -0.01876 -0.01584 -0.03675
Cl5 -0.00896 -0.01017 0.00432
Cl6 0.16919 0.19778 -0.02220
Cl7 0.00609 0.00380 0.03003
Cl8 0.10125 0.06605 0.07810
Cl9 0.09592 0.04740 0.08434
Cl10 -0.12045 -0.07762 -0.09939
Cl11 -0.09190 -0.04659 -0.07563
Cl12 -0.00685 0.00646 -0.00076
Cl13 -0.03375 -0.01406 -0.00788
Cl14 -0.10443 0.00481 -0.03323
Cl15 -0.02687 -0.00815 -0.00733
Cl16 0.08001 0.00582 0.02249
Cl17 -0.01739 -0.00407 0.00342
Cl18 0.02466 0.01580 0.02887
Cl19 0.00517 -0.00730 -0.01298
Cl20 -0.17201 -0.20946 0.03342
Cl21 -0.00231 -0.00417 0.00860
Cl22 -0.00606 0.00857 -0.00944
Cl23 -0.01146 -0.00847 -0.02639
Cl24 -0.16040 -0.20081 0.04323
Cl25 -0.00768 0.01231 -0.00979
Cl26 0.04019 0.00671 -0.00041
Cl27 0.02335 -0.00725 0.00366
K1 0.02065 0.02342 -0.00617
K2 0.00468 0.02092 0.00620
K3 -0.01101 -0.02417 0.00513
K4 0.01041 0.01895 -0.00111
Cs1 0.00411 -0.00344 0.00002
Cs2 -0.00277 0.00445 -0.00305
Cs3 -0.02066 -0.02727 0.00498
Au1 0.00137 0.00534 -0.00553
Au2 -0.00354 -0.00597 0.00672
Hg1 0.02242 0.02026 0.01231
Hg2 -0.01993 -0.00985 -0.01097
Hg3 -0.01632 0.00030 -0.00352
Hg4 0.03529 0.00139 0.02125
Hg5 0.01771 0.00377 0.00113
Hg6 0.00657 -0.00013 0.00182
Hg7 -0.00026 0.00744 0.00691
Hg8 0.03706 0.00140 0.01920
Hg9 -0.00236 -0.01129 -0.00758
```

For the strain xx, ε∞ xx has the slope (3.400536 − 3.392384)/0.02 = 0.4076. The slope of the inverse is −ε∞⁻¹ (slope) ε∞⁻¹. Here and for the indices, ε∞ is the unstrained one of the permittivity's run, from a mesh of 2×2×2, whose xx, yy, zz, yz, xz and xy are 3.4222, 3.2066, 3.2052, 0.1538, 0.0594, 0.0881. With the light's pairs xx, yy, zz, yz, xz and xy as rows and the strains as columns, and averaged over the symmetry, p with the atoms held is:

```
-0.035   0.181   0.162  -0.024  -0.126  -0.025
 0.016   0.265   0.129   0.016  -0.110  -0.109
 0.069   0.183   0.158  -0.056  -0.188  -0.026
-0.015   0.036  -0.043   0.004  -0.008  -0.021
-0.011   0.004  -0.071   0.000   0.028   0.009
 0.014  -0.070   0.008  -0.026   0.007  -0.012
```

The strain's forces shift the atoms by the inverse of the force constants times those forces, and the Raman tensors turn the shifts into a further change of ε∞, 4π/V times their product. That adds:

```
 0.301   0.102   0.142   0.016   0.148   0.088
 0.228   0.077   0.134   0.011   0.079   0.071
 0.197   0.042   0.083   0.043   0.128   0.023
 0.042   0.023   0.026  -0.008   0.008   0.018
 0.038  -0.032   0.009   0.005   0.024   0.005
 0.064   0.060   0.035   0.000   0.020   0.045
```

So the whole tensor is:

```
 0.266   0.283   0.304  -0.008   0.022   0.063
 0.244   0.342   0.263   0.026  -0.030  -0.038
 0.265   0.225   0.241  -0.013  -0.060  -0.003
 0.027   0.059  -0.017  -0.005   0.000  -0.003
 0.027  -0.028  -0.062   0.004   0.052   0.014
 0.078  -0.009   0.042  -0.026   0.027   0.034
```

The strain yy was repeated from a mesh of 3×3×2, which returned these values of ε∞ for its two senses:

```
3.395645 3.174173 3.183086 0.147655 0.058765 0.094317
3.437916 3.230868 3.221729 0.159565 0.060638 0.081493
```

Its largest entry is p₂₂ = 0.342. The tests of the frequencies move the ions' part by up to 0.0004, and the Raman tensors' error by up to 0.0050. That repeat moves its column by up to 0.0102. In quadrature, and rounded up, that is ±0.012. The cutoff and the size of the strains weren't tested.

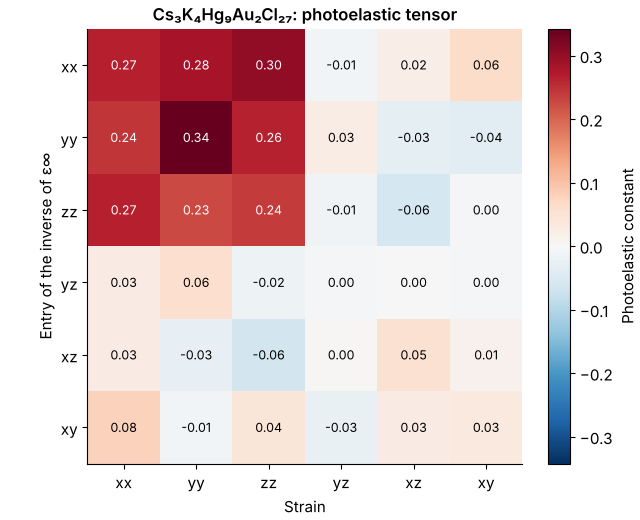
The photoelastic constants of ordering F1-1 (P1), with the atoms free: the change of each entry of the inverse of ε∞ for each strain.

The same stresses and forces give the elastic constants in GPa, with the atoms free:

```
29.9  12.1  12.6  -0.2   1.2  -1.6
12.1  23.9  11.9   1.7  -1.1  -3.6
12.6  11.9  28.3   2.0   0.4   0.8
-0.2   1.7   2.0   5.2  -0.1  -0.2
 1.2  -1.1   0.4  -0.1   7.1   0.8
-1.6  -3.6   0.8  -0.2   0.8   7.4
```

Their inverse gives the strains for a pressure of 1 GPa as -1.5325, -2.9023, -1.6885, 1.4813, 0.0599, -1.5098%. Through p, ε∞ then changes by 0.21747, 0.18043 and 0.15437 along x, y and z, and over 2n that is 0.05878, 0.05038 and 0.04311 in the index for each GPa.

Sound bends light in proportion to n⁶p²/ρv³. The density ρ is 4760 kg/m³, and the speed v of a compression along each axis, taken as √(C/ρ) with that axis's own constant, is 2505, 2239 and 2440 m/s. With the light's polarisation as rows and the sound's direction as columns, the figures in 10⁻¹⁵ s³/kg are:

```
37.79  59.92  53.47
26.24  72.34  33.02
30.98  31.30  27.54
```

That leaves out the coupling to shear waves along an axis of low symmetry.

The error bars are numerical, and rounded up. They leave out the functional's own error, which is usually the larger, and all effects of temperature.

### Ordering F1-2 (P1)

It stands for 38% of the polymorph at 300 K. Its modes are its own, so what follows isn't averaged with other orderings.

The modes are from r²SCAN+rVV10, and the response to a field from r²SCAN, in our DFT code.

A strain changes the refractive indices. The photoelastic tensor p is the slope of the inverse of ε∞ against the strain.

The relaxed cell was strained in each of the six ways, in both senses, with the atoms held at their fractional places. The stress in GPa, positive in tension, and the forces in eV/Å are from r²SCAN+rVV10 on a mesh of 3×3×2 k-points. ε∞ is from r²SCAN on a mesh of 2×2×2. Shears are engineering strains, and tensors are listed as xx, yy, zz, yz, xz and xy. Our DFT code returned:

```
strain xx +1%
stress 0.8565 0.2819 0.3511 0.0618 0.2390 0.1184
ε∞ 3.400344 3.186944 3.186202 0.155366 0.059341 0.089530
Cl1 -0.02027 -0.01228 0.01207
Cl2 0.00396 -0.00136 -0.00399
Cl3 -0.08078 -0.08051 0.00912
Cl4 0.10688 0.01041 0.07501
Cl5 0.12802 0.01133 0.08177
Cl6 -0.06586 -0.07479 0.00414
Cl7 -0.10373 -0.00691 -0.08006
Cl8 -0.07696 -0.05069 -0.07927
Cl9 -0.06722 -0.05540 -0.07811
Cl10 0.07938 0.05526 0.08083
Cl11 0.08452 0.06027 0.07917
Cl12 0.01416 0.00583 -0.00626
Cl13 0.10937 0.02413 0.08552
Cl14 0.21370 0.04264 0.04120
Cl15 0.12992 0.01201 0.08250
Cl16 -0.21304 -0.05067 -0.03833
Cl17 -0.12236 0.00260 -0.07848
Cl18 -0.09474 -0.00813 -0.07957
Cl19 0.01259 0.00425 -0.00750
Cl20 0.06830 0.07732 -0.01284
Cl21 0.00397 -0.01035 0.00827
Cl22 0.13838 0.00839 0.08387
Cl23 0.10631 -0.00077 0.08132
Cl24 0.06926 0.08196 -0.00196
Cl25 -0.11518 -0.00288 -0.07309
Cl26 -0.12795 -0.01615 -0.08021
Cl27 -0.14188 -0.01092 -0.08001
K1 -0.00855 -0.00500 0.01087
K2 -0.00976 -0.00528 -0.00471
K3 0.00742 0.00603 -0.00626
K4 0.00608 0.00464 -0.00705
Cs1 -0.00109 -0.00858 0.00524
Cs2 -0.00269 -0.00264 -0.00485
Cs3 -0.00183 0.00074 0.00370
Au1 -0.00527 -0.00034 0.00509
Au2 0.00181 0.00187 -0.00583
Hg1 -0.00022 -0.00261 -0.00779
Hg2 -0.01162 0.00553 -0.00934
Hg3 -0.00750 0.00419 0.00448
Hg4 0.00272 -0.00679 -0.00961
Hg5 0.00135 0.00792 -0.00067
Hg6 -0.01090 -0.00584 -0.00523
Hg7 0.01314 -0.00156 0.01215
Hg8 -0.00537 -0.00104 0.00719
Hg9 -0.00650 -0.00580 -0.01249

strain xx -1%
stress -0.9188 -0.2995 -0.3823 -0.0671 -0.2621 -0.1278
ε∞ 3.392444 3.190161 3.200171 0.153156 0.057299 0.092301
Cl1 0.01996 0.01298 -0.01311
Cl2 -0.00326 -0.00009 0.00520
Cl3 0.08365 0.08678 -0.01067
Cl4 -0.11376 -0.01072 -0.08178
Cl5 -0.13598 -0.01287 -0.08897
Cl6 0.06883 0.08013 -0.00637
Cl7 0.10950 0.00652 0.08616
Cl8 0.07745 0.05415 0.08219
Cl9 0.06695 0.05906 0.07945
Cl10 -0.07988 -0.05904 -0.08556
Cl11 -0.08725 -0.06460 -0.08409
Cl12 -0.01428 -0.00589 0.00715
Cl13 -0.11601 -0.02743 -0.09435
Cl14 -0.23580 -0.04771 -0.04560
Cl15 -0.13536 -0.01401 -0.08990
Cl16 0.23538 0.05741 0.04378
Cl17 0.13046 -0.00199 0.08552
Cl18 0.09975 0.00884 0.08653
Cl19 -0.01340 -0.00434 0.00689
Cl20 -0.07003 -0.08315 0.01527
Cl21 -0.00546 0.01148 -0.00970
Cl22 -0.14919 -0.01010 -0.09131
Cl23 -0.11274 0.00129 -0.08955
Cl24 -0.07172 -0.08663 0.00362
Cl25 0.12184 0.00272 0.07974
Cl26 0.13811 0.01952 0.08860
Cl27 0.15172 0.01370 0.09051
K1 0.00875 0.00688 -0.01212
K2 0.00978 0.00447 0.00326
K3 -0.00721 -0.00702 0.00645
K4 -0.00795 -0.00762 0.00813
Cs1 0.00096 0.01125 -0.00457
Cs2 0.00334 0.00139 0.00475
Cs3 0.00235 -0.00075 -0.00393
Au1 0.00367 0.00133 -0.00643
Au2 -0.00209 -0.00343 0.00510
Hg1 0.00090 0.00440 0.00935
Hg2 0.01542 -0.00717 0.00966
Hg3 0.00666 -0.00128 -0.00560
Hg4 -0.00418 0.00488 0.00884
Hg5 0.00118 -0.00783 0.00008
Hg6 0.01294 0.00888 0.01018
Hg7 -0.01777 0.00036 -0.01424
Hg8 0.00342 0.00143 -0.00527
Hg9 0.01038 0.00383 0.01670

strain yy +1%
stress 0.2818 0.4351 0.1662 0.0263 0.0249 0.0844
ε∞ 3.375390 3.161216 3.173830 0.148464 0.057386 0.097182
Cl1 0.00197 -0.02082 0.00110
Cl2 0.00204 -0.00281 -0.00134
Cl3 -0.10302 -0.12603 0.02056
Cl4 0.02493 0.01196 0.00280
Cl5 0.01831 -0.00229 0.01052
Cl6 -0.09793 -0.13158 0.02098
Cl7 -0.02272 -0.01950 -0.00281
Cl8 -0.03291 -0.02231 -0.03419
Cl9 -0.04137 -0.03161 -0.04512
Cl10 0.03199 0.01869 0.02768
Cl11 0.03968 0.02761 0.04250
Cl12 -0.00553 0.01985 -0.00307
Cl13 0.01733 -0.00542 0.00944
Cl14 0.02018 0.00484 0.00057
Cl15 0.01842 -0.00926 0.00834
Cl16 -0.01509 -0.00846 0.00211
Cl17 -0.01848 -0.00586 -0.00565
Cl18 -0.02427 -0.01313 -0.00391
Cl19 -0.00319 0.01514 -0.00059
Cl20 0.10656 0.13968 -0.03067
Cl21 0.00290 -0.03261 -0.00170
Cl22 0.01094 0.01114 0.00389
Cl23 0.01972 0.02173 0.00336
Cl24 0.09174 0.12651 -0.01421
Cl25 -0.01735 0.02237 -0.00782
Cl26 -0.02100 0.00613 -0.00169
Cl27 -0.00950 -0.00250 -0.00951
K1 -0.01271 -0.00499 -0.00586
K2 -0.01415 -0.00468 -0.00577
K3 0.01521 0.00073 0.00443
K4 0.00890 0.00659 0.00742
Cs1 -0.01388 -0.00427 -0.00949
Cs2 0.00271 -0.00428 0.00654
Cs3 -0.00207 0.00294 -0.00469
Au1 -0.00431 -0.00159 0.00714
Au2 0.00341 0.00109 -0.00546
Hg1 0.00481 0.00110 0.00079
Hg2 0.00986 -0.01096 -0.00582
Hg3 -0.00760 0.00608 0.00539
Hg4 0.00911 0.00243 -0.00108
Hg5 0.00527 0.00631 0.00201
Hg6 0.00936 0.00611 0.00252
Hg7 -0.00748 0.00953 0.00715
Hg8 -0.00826 0.01422 0.01170
Hg9 0.00747 -0.01782 -0.00846

strain yy -1%
stress -0.2998 -0.4756 -0.1756 -0.0297 -0.0243 -0.0854
ε∞ 3.416768 3.215496 3.212030 0.159988 0.059225 0.084640
Cl1 -0.00290 0.02399 -0.00209
Cl2 -0.00145 0.00173 0.00237
Cl3 0.11132 0.13454 -0.02282
Cl4 -0.02548 -0.01258 -0.00199
Cl5 -0.01778 0.00205 -0.01017
Cl6 0.10802 0.14172 -0.02442
Cl7 0.02210 0.02043 0.00088
Cl8 0.03296 0.02295 0.03384
Cl9 0.04206 0.03238 0.04464
Cl10 -0.03168 -0.01859 -0.02831
Cl11 -0.04157 -0.02831 -0.04428
Cl12 0.00613 -0.02268 0.00466
Cl13 -0.01684 0.00569 -0.00979
Cl14 -0.01809 -0.00444 0.00074
Cl15 -0.01547 0.01064 -0.00673
Cl16 0.01322 0.00849 -0.00206
Cl17 0.01716 0.00804 0.00457
Cl18 0.02479 0.01482 0.00380
Cl19 0.00289 -0.01818 0.00118
Cl20 -0.11526 -0.15018 0.03478
Cl21 -0.00362 0.03860 0.00091
Cl22 -0.01127 -0.01361 -0.00317
Cl23 -0.01890 -0.02349 -0.00343
Cl24 -0.09956 -0.13437 0.01633
Cl25 0.01581 -0.02597 0.00642
Cl26 0.02190 -0.00565 0.00067
Cl27 0.00745 0.00416 0.01163
K1 0.01382 0.00601 0.00649
K2 0.01541 0.00400 0.00379
K3 -0.01644 -0.00077 -0.00554
K4 -0.01174 -0.00911 -0.00809
Cs1 0.01525 0.00603 0.01184
Cs2 -0.00252 0.00353 -0.00764
Cs3 0.00228 -0.00314 0.00520
Au1 0.00237 0.00220 -0.00862
Au2 -0.00329 -0.00239 0.00446
Hg1 -0.00459 0.00029 0.00002
Hg2 -0.01019 0.01483 0.00552
Hg3 0.00821 -0.00471 -0.00619
Hg4 -0.01069 -0.00451 -0.00097
Hg5 -0.00373 -0.00589 -0.00284
Hg6 -0.00904 -0.00318 0.00094
Hg7 0.00710 -0.01541 -0.00803
Hg8 0.00920 -0.02042 -0.00986
Hg9 -0.00732 0.02042 0.01139

strain zz +1%
stress 0.3560 0.1660 0.4488 0.0565 0.1197 0.0578
ε∞ 3.377424 3.175294 3.177464 0.157354 0.065599 0.089686
Cl1 -0.01458 -0.01697 0.01887
Cl2 0.00192 -0.00015 -0.00477
Cl3 -0.01229 -0.00637 0.01859
Cl4 0.05993 0.00822 0.05390
Cl5 0.05744 0.01779 0.03704
Cl6 -0.01423 -0.00481 -0.00191
Cl7 -0.05951 -0.00307 -0.05257
Cl8 -0.06980 -0.05727 -0.04857
Cl9 -0.06160 -0.05790 -0.04401
Cl10 0.06578 0.04596 0.05171
Cl11 0.04533 0.04362 0.02526
Cl12 0.00441 0.01756 -0.00592
Cl13 0.05942 0.01775 0.04264
Cl14 0.02143 0.00267 -0.00425
Cl15 0.06287 0.00751 0.03727
Cl16 -0.02731 -0.00102 -0.00189
Cl17 -0.05097 0.01225 -0.03817
Cl18 -0.06935 -0.01022 -0.06498
Cl19 0.00140 0.00890 -0.00200
Cl20 0.00687 0.01230 -0.01471
Cl21 0.00216 -0.01105 0.01206
Cl22 0.06632 -0.00933 0.03955
Cl23 0.06464 -0.01129 0.04114
Cl24 0.01164 0.00934 0.00270
Cl25 -0.05446 -0.01139 -0.03093
Cl26 -0.05011 -0.01412 -0.04234
Cl27 -0.06118 -0.00747 -0.03549
K1 0.00177 -0.00033 -0.00472
K2 0.00525 0.00601 -0.00138
K3 0.00113 -0.00176 0.00852
K4 -0.00151 -0.00219 0.00415
Cs1 0.00196 0.00705 -0.00045
Cs2 -0.00159 0.00559 -0.00482
Cs3 -0.00016 -0.00613 0.00504
Au1 -0.00513 0.00216 0.00708
Au2 0.00090 -0.00156 -0.00579
Hg1 0.00877 0.00096 0.00115
Hg2 0.01134 0.00439 -0.00434
Hg3 -0.02474 0.00422 0.00652
Hg4 0.00733 -0.00299 -0.01131
Hg5 0.00448 0.00209 -0.00282
Hg6 0.01280 0.01014 0.00914
Hg7 -0.02019 0.00075 -0.00010
Hg8 -0.01825 -0.00277 0.00612
Hg9 0.02968 -0.00708 -0.00019

strain zz -1%
stress -0.3769 -0.1757 -0.4808 -0.0563 -0.1199 -0.0600
ε∞ 3.414921 3.201295 3.208670 0.151002 0.050944 0.092201
Cl1 0.01495 0.01836 -0.02108
Cl2 -0.00123 -0.00136 0.00583
Cl3 0.01253 0.00907 -0.02046
Cl4 -0.06222 -0.00761 -0.05405
Cl5 -0.05840 -0.01953 -0.03563
Cl6 0.01567 0.00765 0.00138
Cl7 0.06124 0.00178 0.05154
Cl8 0.07313 0.06123 0.04635
Cl9 0.06384 0.06143 0.04009
Cl10 -0.06823 -0.04859 -0.05121
Cl11 -0.04682 -0.04562 -0.02280
Cl12 -0.00453 -0.01829 0.00800
Cl13 -0.06146 -0.01942 -0.04390
Cl14 -0.02031 -0.00178 0.00635
Cl15 -0.06137 -0.00804 -0.03599
Cl16 0.02740 0.00058 0.00177
Cl17 0.05089 -0.01225 0.03763
Cl18 0.07257 0.01075 0.06633
Cl19 -0.00203 -0.00965 0.00214
Cl20 -0.00625 -0.01558 0.01682
Cl21 -0.00268 0.01283 -0.01342
Cl22 -0.06922 0.00921 -0.03923
Cl23 -0.06676 0.01313 -0.04131
Cl24 -0.01180 -0.01090 -0.00306
Cl25 0.05459 0.01176 0.02912
Cl26 0.05212 0.01623 0.04313
Cl27 0.06191 0.00954 0.03734
K1 -0.00257 -0.00001 0.00537
K2 -0.00718 -0.00927 -0.00200
K3 -0.00041 0.00332 -0.00988
K4 0.00046 0.00156 -0.00462
Cs1 -0.00258 -0.00761 0.00257
Cs2 0.00195 -0.00727 0.00531
Cs3 0.00031 0.00664 -0.00572
Au1 0.00326 -0.00167 -0.00838
Au2 -0.00087 0.00029 0.00444
Hg1 -0.00867 0.00032 -0.00011
Hg2 -0.01204 -0.00653 0.00375
Hg3 0.02635 -0.00039 -0.00758
Hg4 -0.00931 -0.00014 0.01044
Hg5 -0.00295 -0.00154 0.00253
Hg6 -0.01289 -0.00869 -0.00580
Hg7 0.02068 -0.00088 -0.00028
Hg8 0.01984 0.00350 -0.00423
Hg9 -0.03093 0.00345 0.00251

strain yz +2%
stress 0.1235 0.0478 0.1063 0.2186 0.1114 0.0038
ε∞ 3.402167 3.185796 3.204796 0.153947 0.058926 0.096817
Cl1 0.00326 0.00265 -0.01912
Cl2 -0.00021 -0.00281 0.00414
Cl3 0.03218 0.04025 -0.00741
Cl4 0.03562 -0.00864 0.02208
Cl5 0.00280 -0.00217 0.03388
Cl6 0.03593 0.04491 -0.00824
Cl7 -0.03201 0.00929 -0.01088
Cl8 -0.07094 -0.05744 -0.10513
Cl9 -0.09728 -0.08024 -0.10020
Cl10 0.07994 0.04761 0.08037
Cl11 0.08285 0.07618 0.07616
Cl12 0.00088 -0.00607 0.02318
Cl13 0.00511 -0.00501 0.03056
Cl14 0.03407 -0.00487 0.00316
Cl15 0.02467 -0.00388 0.02561
Cl16 -0.04599 0.01037 -0.00020
Cl17 -0.01958 0.00931 0.01804
Cl18 -0.04496 0.00651 -0.02693
Cl19 -0.00531 -0.00428 0.02302
Cl20 -0.03399 -0.06063 0.01867
Cl21 -0.00162 -0.00425 -0.02053
Cl22 0.02070 -0.01172 -0.01154
Cl23 0.03051 -0.00932 -0.01762
Cl24 -0.02291 -0.02612 0.01225
Cl25 0.00438 0.01191 -0.02304
Cl26 -0.00878 0.01897 -0.02778
Cl27 -0.00921 -0.00239 -0.02061
K1 0.00328 -0.01184 0.00121
K2 -0.01167 -0.00468 0.01408
K3 -0.01008 0.00826 -0.00631
K4 -0.00525 0.01541 -0.00687
Cs1 0.00716 -0.02164 0.01710
Cs2 -0.00053 0.01392 0.01052
Cs3 0.00040 -0.00981 -0.01095
Au1 0.00303 0.01176 0.00499
Au2 -0.00501 -0.00891 -0.00360
Hg1 0.00221 -0.00014 0.00409
Hg2 0.01007 -0.00218 0.02940
Hg3 0.00385 0.01078 0.00289
Hg4 -0.01810 -0.00545 -0.01212
Hg5 0.00401 0.00347 0.00078
Hg6 0.01473 0.00787 0.00821
Hg7 -0.00691 -0.00048 -0.01382
Hg8 0.00010 0.01043 -0.02249
Hg9 0.00862 -0.00488 0.01098

strain yz -2%
stress -0.1341 -0.0640 -0.1197 -0.2248 -0.1115 -0.0044
ε∞ 3.390368 3.191115 3.181725 0.154284 0.057667 0.085169
Cl1 -0.00337 -0.00351 0.01816
Cl2 0.00086 0.00154 -0.00314
Cl3 -0.03208 -0.03765 0.00749
Cl4 -0.03630 0.00878 -0.01946
Cl5 -0.00189 0.00117 -0.03205
Cl6 -0.03485 -0.04330 0.00755
Cl7 0.03205 -0.00981 0.00763
Cl8 0.07559 0.05967 0.10604
Cl9 0.10363 0.08379 0.10260
Cl10 -0.08412 -0.04916 -0.08304
Cl11 -0.08886 -0.07887 -0.08114
Cl12 -0.00135 0.00765 -0.02157
Cl13 -0.00477 0.00551 -0.03040
Cl14 -0.03217 0.00617 0.00072
Cl15 -0.02150 0.00435 -0.02377
Cl16 0.04499 -0.01112 -0.00238
Cl17 0.01765 -0.00996 -0.02167
Cl18 0.04557 -0.00567 0.02520
Cl19 0.00397 0.00593 -0.02074
Cl20 0.03401 0.05719 -0.01729
Cl21 0.00184 0.00449 0.01805
Cl22 -0.02137 0.01279 0.01551
Cl23 -0.02992 0.00938 0.01992
Cl24 0.02364 0.02596 -0.01127
Cl25 -0.00639 -0.01268 0.02109
Cl26 0.00921 -0.01911 0.02710
Cl27 0.00744 0.00360 0.02161
K1 -0.00356 0.01428 -0.00288
K2 0.01193 0.00270 -0.01483
K3 0.01021 -0.00948 0.00690
K4 0.00348 -0.01788 0.00893
Cs1 -0.00725 0.02392 -0.01914
Cs2 0.00065 -0.01647 -0.01153
Cs3 0.00006 0.01134 0.01113
Au1 -0.00418 -0.00990 -0.00569
Au2 0.00459 0.00639 0.00139
Hg1 -0.00187 0.00113 -0.00354
Hg2 -0.00960 0.00150 -0.03091
Hg3 -0.00382 -0.00681 -0.00336
Hg4 0.01753 0.00087 0.00990
Hg5 -0.00230 -0.00306 -0.00149
Hg6 -0.01522 -0.00676 -0.00616
Hg7 0.00502 -0.00005 0.01515
Hg8 -0.00016 -0.01123 0.02523
Hg9 -0.00702 0.00237 -0.00988

strain xz +2%
stress 0.4656 0.0415 0.2234 0.1075 0.4866 0.0595
ε∞ 3.425824 3.211234 3.232294 0.158671 0.053260 0.090539
Cl1 0.00320 -0.01645 -0.01515
Cl2 -0.00324 0.00228 0.00207
Cl3 0.02189 0.04475 -0.01947
Cl4 0.13129 0.02313 0.08186
Cl5 0.12734 0.00148 0.08682
Cl6 0.01741 0.04863 -0.02269
Cl7 -0.13983 -0.02490 -0.08973
Cl8 -0.13143 -0.06169 -0.10808
Cl9 -0.12531 -0.08554 -0.09410
Cl10 0.13112 0.07342 0.10412
Cl11 0.13182 0.08089 0.07023
Cl12 0.00327 0.02287 0.01092
Cl13 0.13993 -0.00245 0.09585
Cl14 0.07944 0.02190 0.01719
Cl15 0.15791 0.00543 0.10573
Cl16 -0.07845 -0.03034 -0.02366
Cl17 -0.14565 -0.01050 -0.07782
Cl18 -0.14126 -0.03201 -0.09452
Cl19 0.00801 0.00762 -0.00516
Cl20 -0.02974 -0.04825 0.00720
Cl21 0.00320 -0.01567 0.00731
Cl22 0.16180 0.01369 0.10732
Cl23 0.14263 0.02570 0.09576
Cl24 -0.01838 -0.03338 0.01948
Cl25 -0.10808 0.00803 -0.07645
Cl26 -0.12856 0.00026 -0.07711
Cl27 -0.15208 0.00184 -0.10018
K1 0.02507 0.00885 -0.00031
K2 -0.00108 -0.01423 0.01642
K3 -0.01563 -0.01244 0.00310
K4 -0.01651 -0.00497 0.00134
Cs1 0.00861 0.00798 0.00287
Cs2 -0.00718 -0.00154 -0.00170
Cs3 0.00687 -0.00083 0.00058
Au1 0.00332 0.00629 -0.00393
Au2 -0.00934 -0.00616 -0.00082
Hg1 -0.00903 -0.00234 0.00436
Hg2 -0.00776 0.00617 0.02214
Hg3 -0.00922 0.00301 -0.03193
Hg4 -0.01687 -0.00948 -0.00307
Hg5 0.00535 0.00070 -0.00132
Hg6 -0.01293 -0.00183 0.01157
Hg7 0.00757 -0.00092 -0.01668
Hg8 -0.00538 0.00073 -0.03353
Hg9 -0.00412 0.00030 0.02317

strain xz -2%
stress -0.5372 -0.0568 -0.2563 -0.1156 -0.5156 -0.0699
ε∞ 3.367909 3.165873 3.155502 0.149772 0.062957 0.091493
Cl1 -0.00174 0.01783 0.01463
Cl2 0.00394 -0.00383 -0.00068
Cl3 -0.02293 -0.04253 0.01779
Cl4 -0.14719 -0.02684 -0.09262
Cl5 -0.14334 -0.00342 -0.09542
Cl6 -0.01720 -0.04637 0.02096
Cl7 0.15507 0.02696 0.10057
Cl8 0.14251 0.07248 0.11788
Cl9 0.13409 0.09546 0.10092
Cl10 -0.14215 -0.08334 -0.11568
Cl11 -0.14294 -0.09091 -0.07927
Cl12 -0.00513 -0.02400 -0.01069
Cl13 -0.15713 -0.00245 -0.10805
Cl14 -0.07787 -0.02227 -0.01454
Cl15 -0.17291 -0.00772 -0.11345
Cl16 0.07828 0.03164 0.02253
Cl17 0.15982 0.01215 0.08630
Cl18 0.15814 0.03686 0.10917
Cl19 -0.01000 -0.00800 0.00349
Cl20 0.03075 0.04454 -0.00450
Cl21 -0.00407 0.01757 -0.00848
Cl22 -0.18241 -0.01695 -0.11750
Cl23 -0.15768 -0.02627 -0.10780
Cl24 0.02006 0.03247 -0.01769
Cl25 0.12156 -0.00841 0.08365
Cl26 0.14586 0.00414 0.08592
Cl27 0.16928 0.00189 0.11119
K1 -0.02436 -0.00623 -0.00239
K2 0.00485 0.01280 -0.01812
K3 0.01466 0.01089 -0.00187
K4 0.01462 0.00190 0.00080
Cs1 -0.00920 -0.00490 -0.00436
Cs2 0.00853 0.00035 0.00208
Cs3 -0.00756 0.00116 -0.00114
Au1 -0.00315 -0.00517 0.00331
Au2 0.00868 0.00450 -0.00058
Hg1 0.00934 0.00378 -0.00259
Hg2 0.00708 -0.00868 -0.02327
Hg3 0.01249 0.00014 0.03137
Hg4 0.01512 0.00784 0.00327
Hg5 -0.00396 -0.00013 0.00079
Hg6 0.01334 0.00360 -0.00749
Hg7 -0.00634 0.00023 0.01659
Hg8 0.00884 -0.00063 0.03626
Hg9 0.00235 -0.00215 -0.02131

strain xy +2%
stress 0.2333 0.1541 0.1127 0.0049 0.0648 0.3861
ε∞ 3.402750 3.212177 3.199152 0.159829 0.056624 0.094440
Cl1 -0.00990 0.00676 0.00082
Cl2 -0.00097 0.00061 0.00289
Cl3 -0.15345 -0.17914 0.03509
Cl4 0.02805 0.01818 0.03222
Cl5 0.01133 0.01492 -0.00088
Cl6 -0.14260 -0.17996 0.03424
Cl7 -0.01634 -0.01248 -0.02891
Cl8 -0.08790 -0.04912 -0.06519
Cl9 -0.10225 -0.06707 -0.09229
Cl10 0.09751 0.05265 0.07854
Cl11 0.10102 0.06811 0.08089
Cl12 0.00105 -0.00578 0.00786
Cl13 0.05088 0.00977 0.00363
Cl14 0.07978 0.00635 0.02326
Cl15 0.03136 0.00712 0.01054
Cl16 -0.10049 0.00770 -0.03392
Cl17 0.01528 0.00521 -0.00554
Cl18 -0.02288 -0.01763 -0.03821
Cl19 -0.00704 0.00535 0.01071
Cl20 0.14291 0.19563 -0.03729
Cl21 0.00318 0.00329 -0.01228
Cl22 0.01185 -0.01093 0.01266
Cl23 0.00488 0.00139 0.02828
Cl24 0.15531 0.16874 -0.02198
Cl25 0.00262 -0.01160 0.00857
Cl26 -0.02953 -0.01370 -0.00385
Cl27 -0.02513 0.00780 0.00043
K1 -0.01523 -0.02235 0.00211
K2 -0.00499 -0.02569 -0.01145
K3 0.01320 0.02879 -0.00676
K4 0.01137 0.01753 -0.00133
Cs1 -0.02052 -0.02767 0.00593
Cs2 -0.00210 0.00536 -0.00263
Cs3 0.00217 -0.00304 0.00106
Au1 -0.00275 -0.00956 0.00361
Au2 0.00099 0.00123 -0.00538
Hg1 -0.00245 -0.00177 -0.00270
Hg2 0.02945 0.00572 0.01490
Hg3 0.01250 0.00038 0.00397
Hg4 -0.03672 -0.00222 -0.01908
Hg5 0.01714 0.00423 -0.00072
Hg6 0.00061 0.00816 0.00421
Hg7 -0.01130 -0.01327 -0.01113
Hg8 -0.02604 -0.00399 -0.01066
Hg9 -0.00388 0.00598 0.00577

strain xy -2%
stress -0.2587 -0.1859 -0.1229 -0.0032 -0.0642 -0.3907
ε∞ 3.390327 3.165725 3.187278 0.148468 0.060118 0.087643
Cl1 0.00924 -0.00553 -0.00227
Cl2 0.00175 -0.00211 -0.00218
Cl3 0.17313 0.20705 -0.04073
Cl4 -0.02685 -0.01657 -0.03118
Cl5 -0.00790 -0.01434 0.00263
Cl6 0.16064 0.20750 -0.04060
Cl7 0.01404 0.01142 0.02624
Cl8 0.09352 0.05126 0.07088
Cl9 0.10937 0.07189 0.09952
Cl10 -0.10258 -0.05487 -0.08525
Cl11 -0.11068 -0.07349 -0.09127
Cl12 -0.00080 0.00522 -0.00579
Cl13 -0.04854 -0.00922 -0.00570
Cl14 -0.07952 -0.00615 -0.02235
Cl15 -0.02500 -0.00667 -0.00864
Cl16 0.10275 -0.00599 0.03384
Cl17 -0.01927 -0.00245 0.00406
Cl18 0.02148 0.01732 0.03805
Cl19 0.00633 -0.00520 -0.01048
Cl20 -0.16017 -0.22296 0.04492
Cl21 -0.00322 -0.00174 0.01163
Cl22 -0.01036 0.00804 -0.01112
Cl23 -0.00127 -0.00132 -0.02775
Cl24 -0.17383 -0.19534 0.02698
Cl25 -0.00738 0.01013 -0.01074
Cl26 0.02806 0.01378 0.00350
Cl27 0.02170 -0.00485 0.00159
K1 0.01577 0.02142 -0.00284
K2 0.00518 0.02206 0.00858
K3 -0.01413 -0.02651 0.00680
K4 -0.01287 -0.01887 0.00158
Cs1 0.01939 0.02727 -0.00376
Cs2 0.00296 -0.00585 0.00223
Cs3 -0.00296 0.00208 -0.00096
Au1 0.00146 0.00992 -0.00611
Au2 -0.00167 -0.00259 0.00544
Hg1 0.00306 0.00337 0.00386
Hg2 -0.02850 -0.00620 -0.01691
Hg3 -0.01302 0.00286 -0.00495
Hg4 0.03609 -0.00089 0.01770
Hg5 -0.01695 -0.00355 -0.00032
Hg6 0.00104 -0.00572 -0.00026
Hg7 0.01010 0.01183 0.01227
Hg8 0.02502 0.00283 0.01379
Hg9 0.00540 -0.00825 -0.00394
```

For the strain xx, ε∞ xx has the slope (3.400344 − 3.392444)/0.02 = 0.3950. The slope of the inverse is −ε∞⁻¹ (slope) ε∞⁻¹. Here and for the indices, ε∞ is the unstrained one of the permittivity's run, from a mesh of 2×2×2, whose xx, yy, zz, yz, xz and xy are 3.4228, 3.2051, 3.1981, 0.1560, 0.0596, 0.0924. With the light's pairs xx, yy, zz, yz, xz and xy as rows and the strains as columns, and averaged over the symmetry, p with the atoms held is:

```
-0.034   0.180   0.162  -0.024  -0.125  -0.026
 0.016   0.264   0.130   0.014  -0.110  -0.110
 0.070   0.183   0.159  -0.057  -0.188  -0.027
-0.015   0.036  -0.043   0.003  -0.008  -0.021
-0.010   0.004  -0.072   0.000   0.028   0.010
 0.014  -0.070   0.007  -0.026   0.008  -0.012
```

The strain's forces shift the atoms by the inverse of the force constants times those forces, and the Raman tensors turn the shifts into a further change of ε∞, 4π/V times their product. That adds:

```
 0.285   0.099   0.134   0.017   0.139   0.085
 0.220   0.078   0.134   0.013   0.075   0.071
 0.198   0.047   0.081   0.045   0.128   0.023
 0.039   0.021   0.025  -0.008   0.005   0.017
 0.038  -0.028   0.005   0.004   0.028   0.007
 0.059   0.053   0.034  -0.002   0.017   0.045
```

So the whole tensor is:

```
 0.251   0.279   0.296  -0.007   0.014   0.058
 0.236   0.342   0.264   0.027  -0.034  -0.039
 0.268   0.229   0.240  -0.012  -0.059  -0.004
 0.024   0.057  -0.018  -0.004  -0.003  -0.004
 0.028  -0.024  -0.067   0.004   0.056   0.017
 0.073  -0.017   0.041  -0.028   0.024   0.033
```

The strain yy was repeated from a mesh of 3×3×2, which returned these values of ε∞ for its two senses:

```
3.396309 3.172758 3.176098 0.149829 0.058858 0.098598
3.438407 3.229157 3.214474 0.161686 0.060749 0.085691
```

Its largest entry is p₂₂ = 0.342. The tests of the frequencies move the ions' part by up to 0.0004, and an error of 4% in every Raman tensor, half of the largest change that the finer mesh made in a tensor's square, by up to 0.0114. That repeat moves its column by up to 0.0103. In quadrature, and rounded up, that is ±0.016. The cutoff and the size of the strains weren't tested.

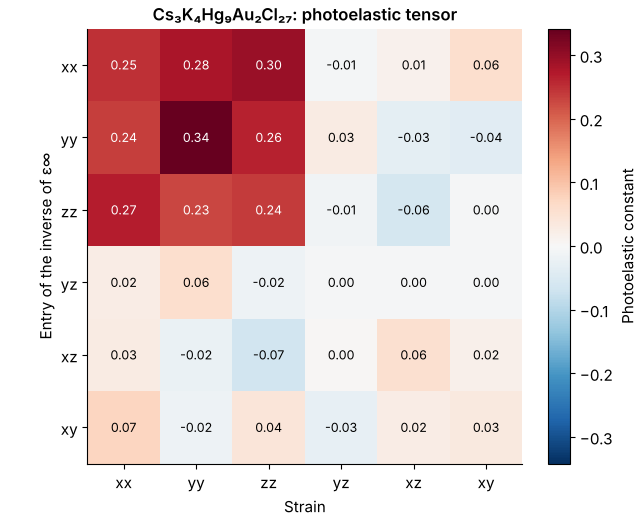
The photoelastic constants of ordering F1-2 (P1), with the atoms free: the change of each entry of the inverse of ε∞ for each strain.

The same stresses and forces give the elastic constants in GPa, with the atoms free:

```
29.7  12.1  12.6  -0.3   1.3  -1.4
12.1  23.7  11.7   1.6  -1.0  -3.6
12.6  11.7  27.8   2.0   0.1   0.7
-0.3   1.6   2.0   5.1   0.0  -0.2
 1.3  -1.0   0.1   0.0   7.2   1.1
-1.4  -3.6   0.7  -0.2   1.1   7.4
```

Their inverse gives the strains for a pressure of 1 GPa as -1.4880, -2.9085, -1.7688, 1.4491, 0.1161, -1.5081%. Through p, ε∞ then changes by 0.21240, 0.18006 and 0.15620 along x, y and z, and over 2n that is 0.05740, 0.05029 and 0.04367 in the index for each GPa.

Sound bends light in proportion to n⁶p²/ρv³. The density ρ is 4757 kg/m³, and the speed v of a compression along each axis, taken as √(C/ρ) with that axis's own constant, is 2500, 2231 and 2416 m/s. With the light's polarisation as rows and the sound's direction as columns, the figures in 10⁻¹⁵ s³/kg are:

```
33.97  58.94  52.34
24.76  72.86  34.20
31.71  32.59  28.16
```

That leaves out the coupling to shear waves along an axis of low symmetry.

The error bars are numerical, and rounded up. They leave out the functional's own error, which is usually the larger, and all effects of temperature.

```
Our DFT code, r²SCAN+rVV10, the stress and forces of a strained cell: 45 atoms (P1 at rest), 3×3×2 k-points, 500 eV, 17 s (median of 12 runs) on one NVIDIA GB200 GPU
Our DFT code, r²SCAN, ε∞ of a strained cell: 45 atoms (P1 at rest), 2×2×2 k-points, 500 eV, 61 s (median of 12 runs) on one NVIDIA GB200 GPU
Our DFT code, r²SCAN, ε∞ of a strained cell, from a finer mesh: 45 atoms (P1 at rest), 3×3×2 k-points, 500 eV, 173 s (median of 2 runs) on one NVIDIA H100 GPU
```
